# Simulated properties of Cs6SrCaEuHg2PbCl18, polymorph F1 (part 1 of 2)

The nominal charges in Cs6SrCaEuHg2PbCl18 are Cs +1, Sr +2, Ca +2, Eu +2, Hg +2, Pb +2 and Cl -1. A structure search gave the polymorphs and their orderings their names. “The learned potential” is the interatomic potential of that search. PET-MAD and PET-OMat are open learned potentials, and are named wherever they're used. Our DFT code, like VASP, is a plane-wave DFT code. These logs supplement a report on the compound, whose other calculations supply the inputs that aren't derived here.

F1-1, one ordering of polymorph F1, as relaxed in r²SCAN+rVV10 with no U, in fractional coordinates:
P4bm; a 7.590, b 7.590, c 33.214, α 90.0, β 90.0, γ 90.0
Cs 2b 0.500 0.000 0.576
Cs 2b 0.000 0.500 0.091
Cs 2b 0.000 0.500 0.246
Cs 2b 0.500 0.000 0.758
Cs 2b 0.500 0.000 0.908
Cs 2b 0.000 0.500 0.427
Sr 2a 0.500 0.500 0.336
Ca 2a 0.500 0.500 0.168
Eu 2a 0.000 0.000 0.001
Hg 2a 0.000 0.000 0.833
Hg 2a 0.500 0.500 0.502
Pb 2a 0.000 0.000 0.667
Cl 4c 0.170 0.330 0.668
Cl 4c 0.821 0.321 0.003
Cl 4c 0.253 0.753 0.166
Cl 4c 0.750 0.750 0.501
Cl 2a 0.000 0.000 0.581
Cl 2a 0.500 0.500 0.085
Cl 4c 0.672 0.828 0.334
Cl 4c 0.750 0.250 0.836
Cl 2a 0.500 0.500 0.248
Cl 2a 0.000 0.000 0.753
Cl 2a 0.000 0.000 0.919
Cl 2a 0.500 0.500 0.421
Cs has 10 Cl at 3.45–3.81 Å; Sr has 6 Cl at 2.81–2.91 Å; Ca has 6 Cl at 2.67–2.74 Å; Eu has 6 Cl at 2.72–2.82 Å; Hg has 6 Cl at 2.63–2.83 Å; Pb has 6 Cl at 2.82–2.86 Å.
By those neighbours, the Cs polyhedra share corners, edges and faces with one another and form a three-dimensional network; the Sr polyhedra share corners with one another and form sheets; the Ca polyhedra share corners with one another and form sheets; the Eu polyhedra share corners with one another and form sheets; the Hg polyhedra share corners with one another and form sheets; the Pb polyhedra share corners with one another and form sheets. All the bonds between cations and anions together form a three-dimensional network.

F1-441, an ordering of polymorph F1, as partly relaxed in r²SCAN+rVV10 with no U, in fractional coordinates:
P1; a 7.624, b 7.626, c 33.238, α 90.0, β 89.9, γ 90.0
Cs 0.001 0.500 0.586
Cs 0.499 0.004 0.087
Cs 0.502 0.002 0.253
Cs 0.999 0.498 0.735
Cs 0.999 0.492 0.910
Cs 0.503 0.000 0.435
Cs 0.502 0.001 0.586
Cs 0.002 0.503 0.087
Cs 0.000 0.502 0.253
Cs 0.500 0.000 0.736
Cs 0.494 0.992 0.910
Cs 0.005 0.501 0.435
Sr 0.501 0.503 0.170
Sr 0.502 0.501 0.342
Ca 0.001 0.002 0.171
Ca 0.498 0.496 0.826
Eu 0.002 0.001 0.340
Eu 0.997 0.995 0.828
Hg 0.503 0.498 0.507
Hg 0.003 0.998 0.506
Hg 0.000 0.999 0.663
Hg 0.499 0.500 0.664
Pb 0.998 0.000 0.000
Pb 0.499 0.500 0.996
Cl 0.744 0.256 0.665
Cl 0.672 0.826 0.999
Cl 0.198 0.292 0.170
Cl 0.253 0.751 0.507
Cl 0.998 0.002 0.585
Cl 0.497 0.503 0.084
Cl 0.176 0.683 0.339
Cl 0.756 0.757 0.664
Cl 0.697 0.791 0.827
Cl 0.291 0.806 0.171
Cl 0.504 0.501 0.255
Cl 0.005 0.994 0.746
Cl 0.824 0.325 0.000
Cl 0.319 0.176 0.340
Cl 0.251 0.249 0.506
Cl 0.792 0.296 0.827
Cl 0.992 0.998 0.912
Cl 0.501 0.502 0.426
Cl 0.257 0.742 0.664
Cl 0.322 0.175 0.998
Cl 0.804 0.713 0.170
Cl 0.754 0.248 0.505
Cl 0.502 0.500 0.585
Cl 0.003 0.001 0.088
Cl 0.829 0.320 0.340
Cl 0.244 0.242 0.664
Cl 0.295 0.204 0.829
Cl 0.711 0.199 0.170
Cl 0.999 0.003 0.254
Cl 0.494 0.499 0.746
Cl 0.173 0.675 0.998
Cl 0.684 0.827 0.339
Cl 0.754 0.750 0.506
Cl 0.205 0.697 0.829
Cl 0.503 0.496 0.909
Cl 0.007 0.998 0.423
Cs has 8 to 12 Cl at 3.46–4.14 Å (uncounted ones from 4.21); Sr has 6 Cl at 2.79–2.88 Å; Ca has 6 Cl at 2.66–2.77 Å; Eu has 6 Cl at 2.73–2.84 Å; Hg has 6 Cl at 2.60–2.77 Å; Pb has 6 Cl at 2.81–2.92 Å.
By those neighbours, the Cs polyhedra share corners, edges and faces with one another and form a three-dimensional network; the Sr polyhedra share corners with one another and form isolated groups; no two Ca share an anion; no two Eu share an anion; the Hg polyhedra share corners with one another and form sheets; the Pb polyhedra share corners with one another and form sheets. All the bonds between cations and anions together form a three-dimensional network.

A calculation below may use another cell or other axes, or relax the structure again.

## Magnetism of Cs6SrCaEuHg2PbCl18, polymorph F1

The report has this polymorph's magnetic study, which fixed its Hubbard U as follows.

Our DFT code, linear response in r²SCAN+U, polymorph F1, in a first state, with U in = Eu 4.0 eV, cell repeated 1×1×1
Crystal: 60 atoms, lattice volume = 1913.589 Å³
Eu (atom 52 and its equivalents): n₀ = 6.8154, χ₀ = -1.6441 eV⁻¹, χ = -0.1044 eV⁻¹, U = 9.137 eV

Our DFT code, linear response in r²SCAN+U, polymorph F1, in the lowest state of an earlier search, with U in = Eu 9.14 eV, cell repeated 1×1×1
Crystal: 60 atoms, lattice volume = 1913.589 Å³
Eu (atom 52 and its equivalents): n₀ = 6.9956, χ₀ = -0.0240 eV⁻¹, χ = -0.0190 eV⁻¹, U = 10.915 eV

Our DFT code, linear response in r²SCAN+U, polymorph F1, in the lowest state of an earlier search, with U in = Eu 10.91 eV, cell repeated 1×1×1
Crystal: 60 atoms, lattice volume = 1913.589 Å³
Eu (atom 52 and its equivalents): n₀ = 7.0025, χ₀ = -0.0063 eV⁻¹, χ = -0.0060 eV⁻¹, U = 9.084 eV

Our DFT code, linear response in r²SCAN+U, polymorph F1, in the lowest state of that study, with U in = Eu 6.97 eV, cell repeated 1×1×1
Crystal: 60 atoms, lattice volume = 1913.589 Å³
Eu (atom 52 and its equivalents): n₀ = 6.9409, χ₀ = -0.8335 eV⁻¹, χ = -0.0959 eV⁻¹, U = 9.472 eV

U by element, polymorph F1. The U used comes from the state before the last search, as the mean over that element's sites, and the last column is how far it moves when recalculated in that search's lowest state
element  U used (eV)  from              change (eV)
Eu       6.97         matched to HSE06  2.5
Eu's change is to a value by linear response, so it mixes two definitions of U

## Elastic constants of Cs6SrCaEuHg2PbCl18, polymorph F1

The elastic tensor says how hard the crystal is to deform in each way, and so whether it is mechanically stable, how stiff a polycrystal or a film of it would be, and how fast sound travels in it. It is found here by straining the cell a little, relaxing the atoms and reading the stress.

This polymorph has several orderings, and the values are for one of them: F1-1, 60 atoms in P4bm, standing for 63% of the weight at 300 K.

### The set-up

The calculations are in VASP, with the projector augmented-wave method, plane waves up to 600 eV and r²SCAN+rVV10 with a Hubbard U of 5.7 eV on Eu's f shell (fitted to HSE06's gap). The cell has 60 atoms, and its k-mesh is 3×3×1, centred on Γ. There is no spin–orbit coupling. Every distorted cell keeps that mesh and the same Fourier grids, of which the finer is 120×120×480, so that the errors of the grids cancel between cells. VASP calculates one fixed geometry at a time, which is called a point, and a quasi-Newton optimiser outside it moves the atoms between points, with a first guess at the curvatures that it corrects as it goes. The U comes from a separate calculation on this compound, and is held fixed as the cell is strained. No error bar here covers its uncertainty. The spins are in the lowest collinear order that was found for this structure. The cell's moment is 0.00 μB, and the moments within the atoms' spheres are -6.86, 6.86 μB on Eu.

The U and these settings move the minimum a little, so the cell was relaxed again, from where an earlier relaxation had ended, and then the atoms alone. The points' volumes were 1913.59, 1952.12, 1913.30, 1913.30, 1951.82, 1918.55, 1918.57, 1918.57, 1957.19, 1918.94, 1918.94, 1918.94, 1918.94, 1918.94, 1918.94, 1918.94 and 1918.94 Å³. The second is a deliberate change, which tests the stress against the energy. A soft crystal's stress depends strongly on where its atoms sit, so the limit on forces is 3 meV/Å, or 6 after eight points. VASP's input for the last of these points was:

```
ENCUT = 600
PREC = Normal
LASPH = True
GGA_COMPAT = False
LMAXMIX = 6
LREAL = False
ISIF = 2
ALGO = Normal
EDIFF = 3e-06
NELM = 100
NELMIN = 14
NBANDS = 333
ISMEAR = 0
SIGMA = 0.03
NGXF = 120
NGYF = 120
NGZF = 480
NGX = 48
NGY = 48
NGZ = 216
AMIX = 0.2
AMIX_MAG = 0.6
BMIX_MAG = 0.3
AMIN = 0.03
ISPIN = 2
MAGMOM = 0.0 0.0 0.0 0.0 0.0 0.0 0.0 0.0 0.0 0.0 0.0 0.0 0.0 0.0 0.0 0.0 0.0 0.0 0.0 0.0 0.0 0.0 0.0 0.0 0.0 0.0 0.0 0.0 0.0 0.0 0.0 0.0 0.0 0.0 0.0 0.0 0.0 0.0 0.0 0.0 0.0 0.0 0.0 0.0 0.0 0.0 0.0 0.0 0.0 0.0 0.0 0.0 -6.28 6.28 0.0 0.0 0.0 0.0 0.0 0.0
LDAU = True
LDAUTYPE = 2
LDAUL = -1 -1 -1 -1 3 -1 -1
LDAUU = 0.0 0.0 0.0 0.0 5.7 0.0 0.0
LDAUJ = 0 0 0 0 0 0 0
METAGGA = R2SCAN
LUSE_VDW = True
IVDW_NL = 2
BPARAM = 11.95
CPARAM = 0.0093
```

The run was last resumed at point 11, which starts the electrons afresh. There they settled in these cycles, whose columns are the step, the energy in eV, its change, the change of the band energy, the number of evaluations, and the residuals of the orbitals and of the density:

```
DAV:   1     0.813668419444E+04    0.81367E+04   -0.24255E+05  4288   0.177E+03
DAV:   2     0.993749601873E+03   -0.71429E+04   -0.67715E+04  4704   0.594E+02
DAV:   3    -0.938593050858E+03   -0.19323E+04   -0.18414E+04  6744   0.335E+02
DAV:   4    -0.122305114140E+04   -0.28446E+03   -0.27915E+03  7560   0.165E+02
DAV:   5    -0.124496126751E+04   -0.21910E+02   -0.21659E+02  7472   0.529E+01
DAV:   6    -0.124723436156E+04   -0.22731E+01   -0.22556E+01  7904   0.153E+01    0.738E+01
DAV:   7    -0.109803149907E+04    0.14920E+03   -0.37638E+01  6008   0.295E+01    0.516E+01
DAV:   8    -0.109334563172E+04    0.46859E+01   -0.23335E+01  7136   0.145E+01    0.400E+01
DAV:   9    -0.109329845544E+04    0.47176E-01   -0.52350E+00  7176   0.607E+00    0.389E+01
DAV:  10    -0.109342932823E+04   -0.13087E+00   -0.10800E+00  8000   0.312E+00    0.300E+01
DAV:  11    -0.109453473372E+04   -0.11054E+01   -0.62179E+00  6096   0.642E+00    0.374E+01
DAV:  12    -0.109416058178E+04    0.37415E+00   -0.10282E+00  7208   0.332E+00    0.280E+01
DAV:  13    -0.109413795509E+04    0.22627E-01   -0.81610E-01  7720   0.177E+00    0.781E+00
DAV:  14    -0.109403520103E+04    0.10275E+00   -0.68833E-01  7312   0.205E+00    0.521E+00
DAV:  15    -0.109405946843E+04   -0.24267E-01   -0.13738E-01  7640   0.946E-01    0.167E+00
DAV:  16    -0.109405676990E+04    0.26985E-02   -0.69953E-02  7744   0.885E-01    0.120E+00
DAV:  17    -0.109405296386E+04    0.38060E-02   -0.51066E-02  7704   0.639E-01    0.774E-01
DAV:  18    -0.109405377843E+04   -0.81457E-03   -0.24847E-02  8000   0.431E-01    0.653E-01
DAV:  19    -0.109405368679E+04    0.91636E-04   -0.12069E-02  7936   0.324E-01    0.378E-01
DAV:  20    -0.109405338227E+04    0.30452E-03   -0.87193E-03  8040   0.255E-01    0.385E-01
DAV:  21    -0.109405307627E+04    0.30600E-03   -0.56127E-03  7944   0.213E-01    0.121E-01
DAV:  22    -0.109405313875E+04   -0.62482E-04   -0.44719E-03  7984   0.165E-01    0.109E-01
DAV:  23    -0.109405334225E+04   -0.20350E-03   -0.27509E-03  7576   0.115E-01    0.102E-01
DAV:  24    -0.109405351687E+04   -0.17461E-03   -0.17578E-03  8040   0.852E-02    0.964E-02
DAV:  25    -0.109405365100E+04   -0.13413E-03   -0.12399E-03  7856   0.700E-02    0.108E-01
DAV:  26    -0.109405347431E+04    0.17669E-03   -0.10650E-03  6704   0.101E-01    0.124E-01
DAV:  27    -0.109405336939E+04    0.10491E-03   -0.88448E-04  6752   0.821E-02    0.237E-01
DAV:  28    -0.109405341201E+04   -0.42620E-04   -0.77641E-04  6992   0.587E-02    0.221E-01
DAV:  29    -0.109405340972E+04    0.22915E-05   -0.38458E-04  6752   0.484E-02    0.189E-01
DAV:  30    -0.109405341443E+04   -0.47078E-05   -0.33019E-04  7064   0.446E-02    0.190E-01
DAV:  31    -0.109405342925E+04   -0.14817E-04   -0.26443E-04  7080   0.333E-02    0.178E-01
DAV:  32    -0.109405343804E+04   -0.87900E-05   -0.17449E-04  4752   0.331E-02    0.146E-01
DAV:  33    -0.109405345045E+04   -0.12414E-04   -0.16436E-04  5960   0.228E-02    0.144E-01
DAV:  34    -0.109405345998E+04   -0.95311E-05   -0.10513E-04  3696   0.195E-02    0.154E-01
DAV:  35    -0.109405346648E+04   -0.64961E-05   -0.79531E-05  3592   0.163E-02    0.166E-01
DAV:  36    -0.109405347100E+04   -0.45175E-05   -0.64272E-05  3904   0.179E-02    0.182E-01
DAV:  37    -0.109405347615E+04   -0.51499E-05   -0.52017E-05  3872   0.144E-02    0.196E-01
DAV:  38    -0.109405347993E+04   -0.37865E-05   -0.39091E-05  3440   0.138E-02    0.202E-01
DAV:  39    -0.109405348288E+04   -0.29512E-05   -0.30151E-05  3312   0.114E-02    0.207E-01
DAV:  40    -0.109405348520E+04   -0.23176E-05   -0.23254E-05  3232   0.106E-02
```

For each point the next listing has VASP's last cycle, its energy in eV and its stress, and then the largest force. The stress is in kbar, in the order xx, yy, zz, xy, yz, zx, and is positive in compression. Below, stresses are multiplied by −0.1, to be in GPa and positive in tension, and are put in the order xx, yy, zz, yz, xz, xy.

```
point 1
DAV:  43    -0.109391270156E+04   -0.21042E-05   -0.22794E-05  2984   0.806E-03
   1 F= -.10939127E+04 E0= -.10939092E+04  d E =-.690834E-02  mag=     0.0000
  in kB       0.75338     0.75338    -0.44043     0.00000    -0.00000     0.00000
  largest force 493.9 meV/Å
point 2
DAV:  21    -0.109384753605E+04   -0.21043E-05   -0.18314E-05  4320   0.965E-03
   1 F= -.10938475E+04 E0= -.10938442E+04  d E =-.673551E-02  mag=     0.0000
  in kB      -4.64499    -4.64499    -5.99823     0.00000     0.00000    -0.00000
  largest force 481.7 meV/Å
point 3
DAV:  27    -0.109404209740E+04   -0.21931E-05   -0.27567E-05  3760   0.861E-03
   1 F= -.10940421E+04 E0= -.10940407E+04  d E =-.279211E-02  mag=    -0.0000
  in kB       0.13926     0.13926     0.57412     0.00000     0.00000     0.00000
  largest force 95.5 meV/Å
point 4
DAV:  43    -0.109404209313E+04   -0.22192E-05   -0.29122E-05  3120   0.103E-02
   1 F= -.10940421E+04 E0= -.10940407E+04  d E =-.277759E-02  mag=    -0.0000
  in kB       0.16087     0.16087     0.59846     0.00000     0.00000     0.00000
  largest force 97.4 meV/Å
point 5
DAV:  21    -0.109399605848E+04   -0.27534E-05   -0.17254E-05  4312   0.915E-03
   1 F= -.10939961E+04 E0= -.10939948E+04  d E =-.259793E-02  mag=     0.0000
  in kB      -5.15895    -5.15895    -4.89606     0.00000     0.00000     0.00000
  largest force 83.1 meV/Å
point 6
DAV:  24    -0.109405308474E+04   -0.18074E-05   -0.13640E-05  3768   0.921E-03
   1 F= -.10940531E+04 E0= -.10940527E+04  d E =-.862563E-03  mag=     0.0000
  in kB      -0.50766    -0.50766    -0.62013     0.00000     0.00000     0.00000
  largest force 29.7 meV/Å
point 7
DAV:   8    -0.109405347460E+04   -0.27516E-06   -0.28013E-05  4184   0.126E-02
   1 F= -.10940535E+04 E0= -.10940532E+04  d E =-.607796E-03  mag=    -0.0000
  in kB      -0.53068    -0.53068    -0.60736     0.00000     0.00000     0.00000
  largest force 20.4 meV/Å
point 8
DAV:  44    -0.109405346226E+04   -0.25729E-05   -0.26474E-05  2848   0.796E-03
   1 F= -.10940535E+04 E0= -.10940532E+04  d E =-.600199E-03  mag=     0.0000
  in kB      -0.48870    -0.48870    -0.54543     0.00000     0.00000     0.00000
  largest force 8.4 meV/Å
point 9
DAV:  19    -0.109398973341E+04   -0.13372E-05   -0.22351E-05  4824   0.108E-02
   1 F= -.10939897E+04 E0= -.10939895E+04  d E =-.415645E-03  mag=    -0.0000
  in kB      -5.81545    -5.81545    -6.03752     0.00000     0.00000    -0.00000
  largest force 27.9 meV/Å
point 10
DAV:  21    -0.109405348324E+04   -0.86246E-06   -0.26342E-05  5000   0.122E-02
   1 F= -.10940535E+04 E0= -.10940532E+04  d E =-.564701E-03  mag=    -0.0000
  in kB      -0.64117    -0.64117    -0.64209     0.00000     0.00000     0.00000
  largest force 11.6 meV/Å
point 11
DAV:  40    -0.109405348520E+04   -0.23176E-05   -0.23254E-05  3232   0.106E-02
   1 F= -.10940535E+04 E0= -.10940532E+04  d E =-.562425E-03  mag=    -0.0000
  in kB      -0.46737    -0.46737    -0.45712     0.00000     0.00000     0.00000
  largest force 3.0 meV/Å
point 12
DAV:   7    -0.109405337307E+04   -0.27145E-05   -0.20285E-05  4448   0.145E-02
   1 F= -.10940534E+04 E0= -.10940531E+04  d E =-.580483E-03  mag=     0.0000
  in kB      -0.54318    -0.54318    -0.53484     0.00000    -0.00000     0.00000
  largest force 4.0 meV/Å
point 13
DAV:   7    -0.109405345891E+04   -0.10516E-05   -0.12792E-05  3440   0.103E-02
   1 F= -.10940535E+04 E0= -.10940532E+04  d E =-.563393E-03  mag=    -0.0000
  in kB      -0.55174    -0.55174    -0.55011     0.00000     0.00000     0.00000
  largest force 9.0 meV/Å
point 14
DAV:   8    -0.109405345779E+04   -0.22072E-05   -0.24613E-05  3632   0.929E-03
   1 F= -.10940535E+04 E0= -.10940532E+04  d E =-.542568E-03  mag=     0.0000
  in kB      -0.56403    -0.56403    -0.57768     0.00000     0.00000     0.00000
  largest force 23.1 meV/Å
point 15
DAV:  14    -0.109405345428E+04   -0.22717E-06   -0.29332E-06  2784   0.514E-03
   1 F= -.10940535E+04 E0= -.10940532E+04  d E =-.530446E-03  mag=     0.0000
  in kB      -0.54765    -0.54765    -0.57066     0.00000     0.00000    -0.00000
  largest force 6.4 meV/Å
point 16
DAV:  14    -0.109405347687E+04   -0.31388E-07   -0.35913E-07  2304   0.345E-03
   1 F= -.10940535E+04 E0= -.10940532E+04  d E =-.542139E-03  mag=     0.0000
  in kB      -0.55194    -0.55194    -0.57157     0.00000     0.00000     0.00000
  largest force 2.1 meV/Å
point 17
DAV:  14    -0.109405347694E+04   -0.19885E-07   -0.21341E-07  2176   0.258E-03
   1 F= -.10940535E+04 E0= -.10940532E+04  d E =-.542825E-03  mag=     0.0000
  in kB      -0.55122    -0.55122    -0.57044     0.00000     0.00000     0.00000
  largest force 1.7 meV/Å
```

The last point's cell, and its atoms' positions in Å and forces in eV/Å, follow. The atoms are in the order 36 Cl, 2 Ca, 2 Sr, 12 Cs, 2 Eu, 4 Hg and 2 Pb.

```
  volume of cell :     1918.94
      direct lattice vectors                 reciprocal lattice vectors
     7.626553700  0.000000000  0.000000000     0.131120823  0.000000000  0.000000000
     0.000000000  7.626553700  0.000000000     0.000000000  0.131120823  0.000000000
     0.000000000  0.000000000 32.991754000     0.000000000  0.000000000  0.030310604

 POSITION                                       TOTAL-FORCE (eV/Angst)
 -----------------------------------------------------------------------------------
      1.31592      2.49736     22.03525         0.000139     -0.000139      0.000528
      6.29329      2.48001     32.98856         0.000056      0.000056      0.000452
      1.92747      5.74075      5.51549         0.000085      0.000085      0.001655
      5.71883      5.72100     16.56074         0.000001     -0.000001     -0.000500
      0.00000      0.00000     19.16330        -0.000000      0.000000      0.000057
      3.81328      3.81328      2.83159        -0.000000      0.000000      0.001219
      5.13463      6.30520     11.07753         0.000013     -0.000013     -0.000927
      5.12920      1.31592     22.03525         0.000139      0.000139      0.000528
      5.72069      1.90742     27.52401        -0.000024     -0.000024     -0.000508
      5.74075      5.69908      5.51549         0.000085     -0.000085      0.001655
      3.81328      3.81328      8.21245        -0.000000      0.000000      0.000138
      0.00000      0.00000     24.89510        -0.000000      0.000000      0.000258
      2.48001      1.33327     32.98856         0.000056     -0.000056      0.000452
      1.32135      5.13463     11.07753         0.000013      0.000013     -0.000927
      1.90555      5.71883     16.56074         0.000001      0.000001     -0.000500
      1.90742      1.90586     27.52401        -0.000024      0.000024     -0.000508
      0.00000      0.00000     30.14508        -0.000000      0.000000     -0.000538
      3.81328      3.81328     13.95697        -0.000000      0.000000     -0.001700
      6.31063      5.12920     22.03525        -0.000139      0.000139      0.000528
      1.33327      5.14654     32.98856        -0.000056     -0.000056      0.000452
      5.69908      1.88580      5.51549        -0.000085     -0.000085      0.001655
      1.90773      1.90555     16.56074        -0.000001      0.000001     -0.000500
      3.81328      3.81328     19.16330        -0.000000      0.000000      0.000057
      0.00000      0.00000      2.83159        -0.000000      0.000000      0.001219
      2.49192      1.32135     11.07753        -0.000013      0.000013     -0.000927
      2.49736      6.31063     22.03525        -0.000139     -0.000139      0.000528
      1.90586      5.71914     27.52401         0.000024      0.000024     -0.000508
      1.88580      1.92747      5.51549        -0.000085      0.000085      0.001655
      0.00000      0.00000      8.21245        -0.000000      0.000000      0.000138
      3.81328      3.81328     24.89510        -0.000000      0.000000      0.000258
      5.14654      6.29329     32.98856        -0.000056      0.000056      0.000452
      6.30520      2.49192     11.07753        -0.000013     -0.000013     -0.000927
      5.72100      1.90773     16.56074        -0.000001     -0.000001     -0.000500
      5.71914      5.72069     27.52401         0.000024     -0.000024     -0.000508
      3.81328      3.81328     30.14508        -0.000000      0.000000     -0.000538
      0.00000      0.00000     13.95697        -0.000000      0.000000     -0.001700
      3.81328      3.81328      5.52900        -0.000000      0.000000     -0.000387
      0.00000      0.00000      5.52900        -0.000000      0.000000     -0.000387
      3.81328      3.81328     11.08531        -0.000000      0.000000     -0.001110
      0.00000      0.00000     11.08531        -0.000000      0.000000     -0.001110
      3.81328      0.00000     19.02453        -0.000000      0.000000     -0.000354
      0.00000      3.81328      2.96300        -0.000000      0.000000     -0.000305
      0.00000      3.81328      8.11120        -0.000000      0.000000      0.000713
      3.81328      0.00000     25.04284        -0.000000      0.000000      0.000169
      3.81328      0.00000     29.95367        -0.000000      0.000000      0.000470
      0.00000      3.81328     14.11428        -0.000000      0.000000      0.000006
      0.00000      3.81328     19.02453        -0.000000      0.000000     -0.000354
      3.81328      0.00000      2.96300        -0.000000      0.000000     -0.000305
      3.81328      0.00000      8.11120        -0.000000      0.000000      0.000713
      0.00000      3.81328     25.04284        -0.000000      0.000000      0.000169
      0.00000      3.81328     29.95367        -0.000000      0.000000      0.000470
      3.81328      0.00000     14.11428        -0.000000      0.000000      0.000006
      0.00000      0.00000     32.97827        -0.000000      0.000000     -0.001048
      3.81328      3.81328     32.97827        -0.000000      0.000000     -0.001048
      0.00000      0.00000     27.50973        -0.000000      0.000000      0.000826
      3.81328      3.81328     16.56408        -0.000000      0.000000     -0.000663
      3.81328      3.81328     27.50973        -0.000000      0.000000      0.000826
      0.00000      0.00000     16.56408        -0.000000      0.000000     -0.000663
      0.00000      0.00000     22.03396        -0.000000      0.000000      0.000851
      3.81328      3.81328     22.03396        -0.000000      0.000000      0.000851
 -----------------------------------------------------------------------------------
    total drift:                                0.000000      0.000000     -0.004046
```

This is the unstrained structure of polymorph F1. Reduced by its symmetry, with the conventional cell in Å and degrees and one atom of each site, it is:

```
P4bm; a 7.627, b 7.627, c 32.992, α 90.0, β 90.0, γ 90.0
Cs 2b 0.500 0.000 0.577
Cs 2b 0.000 0.500 0.090
Cs 2b 0.000 0.500 0.246
Cs 2b 0.500 0.000 0.759
Cs 2b 0.500 0.000 0.908
Cs 2b 0.000 0.500 0.428
Sr 2a 0.500 0.500 0.336
Ca 2a 0.500 0.500 0.168
Eu 2a 0.000 0.000 0.000
Hg 2a 0.000 0.000 0.834
Hg 2a 0.500 0.500 0.502
Pb 2a 0.000 0.000 0.668
Cl 4c 0.173 0.327 0.668
Cl 4c 0.825 0.325 0.000
Cl 4c 0.253 0.753 0.167
Cl 4c 0.750 0.750 0.502
Cl 2a 0.000 0.000 0.581
Cl 2a 0.500 0.500 0.086
Cl 4c 0.673 0.827 0.336
Cl 4c 0.750 0.250 0.834
Cl 2a 0.500 0.500 0.249
Cl 2a 0.000 0.000 0.755
Cl 2a 0.000 0.000 0.914
Cl 2a 0.500 0.500 0.423
Cs has 10 Cl at 3.51–3.82 Å; Sr has 6 Cl at 2.82–2.87 Å; Ca has 6 Cl at 2.68–2.70 Å; Eu has 6 Cl at 2.82–2.85 Å; Hg has 6 Cl at 2.60–2.70 Å; Pb has 6 Cl at 2.82–2.87 Å.
```

Tensors and directions refer to the frame that has x along a, y along b and z along c. In it the conventional cell's vectors, in Å, are:

```
a = 7.6266 0.0000 0.0000
b = 0.0000 7.6266 0.0000
c = 0.0000 0.0000 32.9918
```

### The strained cells

Hooke's law in Voigt's notation is σ = C ε, where the indices 1 to 6 stand for xx, yy, zz, yz, xz and xy, and a shear is the engineering strain, twice the tensor's entry. The symmetry of this cell leaves 6 independent constants. Each strain gives six stresses, and 2 strains fix them all. Each is taken with both signs, and half the difference of the two stresses is used, which cancels the stress at rest and the term of second order. In each run the first point has the atoms carried along by the strain, and the later ones relax them at a fixed cell. The last geometry is calculated again, from its own orbitals, since the stress settles later than the energy. The forces' change between such repeats is their noise, and can take them a little over the limit.

Strain 1 is ε₁ = 1%, ε₄ = 1.5%.

```
point 1
DAV:  45    -0.109401065557E+04   -0.14400E-05   -0.22381E-05  4704   0.121E-02
   1 F= -.10940107E+04 E0= -.10940104E+04  d E =-.441992E-03  mag=    -0.0000
  in kB      -5.33099    -3.02109    -2.17034     0.00000    -1.61052     0.00000
  largest force 54.8 meV/Å
point 2
DAV:  15    -0.109401958877E+04   -0.14726E-05   -0.14083E-05  4600   0.115E-02
   1 F= -.10940196E+04 E0= -.10940194E+04  d E =-.282928E-03  mag=    -0.0000
  in kB      -4.32036    -2.75626    -2.40519     0.00000    -1.23653     0.00000
  largest force 17.5 meV/Å
point 3
DAV:  43    -0.109401958279E+04   -0.26301E-05   -0.27661E-05  3952   0.867E-03
   1 F= -.10940196E+04 E0= -.10940194E+04  d E =-.282266E-03  mag=    -0.0000
  in kB      -4.31138    -2.75357    -2.40239     0.00000    -1.23462     0.00000
  largest force 15.7 meV/Å
point 4
DAV:  12    -0.109402025890E+04   -0.23267E-05   -0.23722E-05  4824   0.941E-03
   1 F= -.10940203E+04 E0= -.10940201E+04  d E =-.243340E-03  mag=     0.0000
  in kB      -4.30140    -2.65526    -2.43198     0.00000    -1.25887     0.00000
  largest force 20.1 meV/Å
point 5
DAV:  42    -0.109402025521E+04   -0.23528E-05   -0.24312E-05  4104   0.101E-02
   1 F= -.10940203E+04 E0= -.10940201E+04  d E =-.241953E-03  mag=    -0.0000
  in kB      -4.29742    -2.65049    -2.42755     0.00000    -1.25836     0.00000
  largest force 3.7 meV/Å
point 6
DAV:  10    -0.109402034103E+04   -0.27464E-05   -0.28145E-05  4768   0.126E-02
   1 F= -.10940203E+04 E0= -.10940202E+04  d E =-.225600E-03  mag=     0.0000
  in kB      -4.30840    -2.67160    -2.45312     0.00000    -1.23763     0.00000
  largest force 17.7 meV/Å
point 7
DAV:  20    -0.109400353923E+04   -0.29522E-05   -0.26833E-05  4496   0.102E-02
   1 F= -.10940035E+04 E0= -.10940035E+04  d E =-.622073E-04  mag=     0.0000
  in kB      -4.19468    -2.67956    -2.56218     0.00000    -0.92222     0.00000
  largest force 70.0 meV/Å
point 8
DAV:  19    -0.109402032532E+04   -0.15047E-05   -0.22979E-05  4968   0.109E-02
   1 F= -.10940203E+04 E0= -.10940202E+04  d E =-.209195E-03  mag=     0.0000
  in kB      -4.32943    -2.70559    -2.50162     0.00000    -1.21311     0.00000
  largest force 22.6 meV/Å
point 9
DAV:  16    -0.109401731858E+04   -0.19116E-05   -0.25687E-05  4496   0.103E-02
   1 F= -.10940173E+04 E0= -.10940172E+04  d E =-.144405E-03  mag=    -0.0000
  in kB      -4.22595    -2.66995    -2.56136     0.00000    -1.10564     0.00000
  largest force 24.9 meV/Å
point 10
DAV:  15    -0.109402026080E+04   -0.23600E-05   -0.23680E-05  4424   0.848E-03
   1 F= -.10940203E+04 E0= -.10940202E+04  d E =-.204127E-03  mag=    -0.0000
  in kB      -4.28540    -2.66056    -2.46909     0.00000    -1.19934     0.00000
  largest force 21.5 meV/Å
point 11
DAV:  42    -0.109402025521E+04   -0.23528E-05   -0.24312E-05  4104   0.101E-02
   1 F= -.10940203E+04 E0= -.10940201E+04  d E =-.241953E-03  mag=    -0.0000
  in kB      -4.29742    -2.65049    -2.42755     0.00000    -1.25837     0.00000
  largest force 3.7 meV/Å
point 12
DAV:  42    -0.109402025521E+04   -0.23533E-05   -0.24311E-05  4104   0.101E-02
   1 F= -.10940203E+04 E0= -.10940201E+04  d E =-.241953E-03  mag=     0.0000
  in kB      -4.29742    -2.65049    -2.42755     0.00000    -1.25837     0.00000
  largest force 3.7 meV/Å
point 13
DAV:  14    -0.109402034554E+04   -0.50778E-06   -0.58074E-06  3936   0.626E-03
   1 F= -.10940203E+04 E0= -.10940202E+04  d E =-.224030E-03  mag=     0.0000
  in kB      -4.29573    -2.65957    -2.44161     0.00000    -1.23656     0.00000
  largest force 11.7 meV/Å
point 14
DAV:  15    -0.109402023187E+04   -0.20635E-05   -0.20202E-05  3968   0.709E-03
   1 F= -.10940202E+04 E0= -.10940201E+04  d E =-.204969E-03  mag=     0.0000
  in kB      -4.28943    -2.66278    -2.45882     0.00000    -1.21334     0.00000
  largest force 24.0 meV/Å
point 15
DAV:  14    -0.109402034978E+04   -0.18854E-05   -0.16982E-05  3840   0.719E-03
   1 F= -.10940203E+04 E0= -.10940202E+04  d E =-.221834E-03  mag=    -0.0000
  in kB      -4.29454    -2.65783    -2.44856     0.00000    -1.23641     0.00000
  largest force 14.4 meV/Å
point 16
DAV:  14    -0.109402035774E+04   -0.28347E-06   -0.30458E-06  3576   0.468E-03
   1 F= -.10940204E+04 E0= -.10940202E+04  d E =-.224042E-03  mag=     0.0000
  in kB      -4.29309    -2.65429    -2.44582     0.00000    -1.23917     0.00000
  largest force 13.6 meV/Å
point 17
DAV:  14    -0.109402037484E+04   -0.62513E-06   -0.59306E-06  3600   0.524E-03
   1 F= -.10940204E+04 E0= -.10940203E+04  d E =-.220697E-03  mag=     0.0000
  in kB      -4.28911    -2.65006    -2.45078     0.00000    -1.23295     0.00000
  largest force 14.5 meV/Å
point 18
DAV:  42    -0.109402025521E+04   -0.23533E-05   -0.24311E-05  4104   0.101E-02
   1 F= -.10940203E+04 E0= -.10940201E+04  d E =-.241952E-03  mag=     0.0000
  in kB      -4.29742    -2.65049    -2.42755     0.00000    -1.25836     0.00000
  largest force 3.7 meV/Å
point 19
DAV:  14    -0.109402026317E+04   -0.12702E-06   -0.12823E-06  3352   0.375E-03
   1 F= -.10940203E+04 E0= -.10940201E+04  d E =-.242930E-03  mag=    -0.0000
  in kB      -4.30681    -2.65999    -2.43726     0.00000    -1.25858     0.00000
  largest force 4.2 meV/Å
```

The last point's cell, positions and forces are:

```
  volume of cell :     1938.02
      direct lattice vectors                 reciprocal lattice vectors
     7.702819200  0.000000000  0.000000000     0.129822598  0.000000000  0.000000000
     0.000000000  7.626553700  0.057199200     0.000000000  0.131128199 -0.000983462
     0.000000000  0.247438200 32.991754000     0.000000000 -0.000227343  0.030312309

 POSITION                                       TOTAL-FORCE (eV/Angst)
 -----------------------------------------------------------------------------------
      1.35118      2.65191     22.07820         0.000108     -0.000094     -0.000262
      6.33631      2.47211      0.02876        -0.001946      0.001819      0.000073
      1.94690      5.78178      5.57550        -0.000388     -0.000010      0.000636
      5.77597      5.84038     16.60914         0.000201     -0.001086     -0.000430
      0.01095      7.74893     19.21813         0.000084     -0.000176     -0.001939
      3.82733      3.84427      2.85876        -0.000948     -0.000230      0.002425
      5.20404      6.37740     11.15277        -0.000224     -0.000304      0.000953
      5.20077      1.49019     22.02025         0.000556      0.000198     -0.000476
      5.77886      2.12066     27.53228        -0.000039      0.001118     -0.000432
      5.79792      5.73972      5.54708         0.000333      0.000058      0.000738
      3.87656      3.86186      8.24428         0.000082      0.000629      0.000946
      7.69036      0.20663     24.89799         0.000114      0.000331      0.000734
      2.48663      1.59102     32.97060        -0.000821     -0.001377     -0.000599
      1.35547      5.22420     11.10271         0.000171     -0.000218     -0.001313
      1.92378      5.83752     16.60782         0.000195     -0.000596     -0.000940
      1.92565      2.11932     27.53064         0.000163      0.001133      0.000058
      7.69333      7.84176     30.18835        -0.000510      0.000696     -0.004137
      3.84293      3.93194     13.99633        -0.000460     -0.000576     -0.000553
      6.35346      5.30347     22.04885        -0.000556      0.000198     -0.000476
      1.36478      5.40430     32.99920         0.000821     -0.001377     -0.000599
      5.75631      1.92645      5.51848        -0.000333      0.000058      0.000738
      1.92763      2.02425     16.57922        -0.000195     -0.000596     -0.000940
      3.84046      3.93566     19.18953        -0.000084     -0.000176     -0.001939
      0.02408      0.03100      2.83017         0.000948     -0.000230      0.002425
      2.49594      1.41093     11.07411        -0.000171     -0.000218     -0.001313
      2.50023      6.46518     22.10680        -0.000108     -0.000094     -0.000262
      1.92576      5.93259     27.55924        -0.000163      0.001133      0.000058
      1.90451      1.96851      5.54690         0.000388     -0.000010      0.000636
      7.67767      7.67514      8.27288        -0.000082      0.000629      0.000946
      3.86387      4.01990     24.92659        -0.000114      0.000331      0.000734
      5.21792      6.28539      0.05736         0.001946      0.001819      0.000073
      6.35019      2.56412     11.12417         0.000224     -0.000304      0.000953
      5.77826      2.02710     16.58054        -0.000201     -0.001086     -0.000430
      5.77537      5.93394     27.56088         0.000039      0.001118     -0.000432
      3.86090      4.02848     30.15975         0.000510      0.000696     -0.004137
      0.00848      0.11867     13.96773         0.000460     -0.000576     -0.000553
      3.85155      3.85395      5.55768        -0.000710      0.000040     -0.001191
      7.70268      7.66723      5.58627         0.000710      0.000040     -0.001191
      3.85241      3.89274     11.11861         0.001060     -0.000090     -0.000077
      7.70182      7.70602     11.14721        -0.001060     -0.000090     -0.000077
      3.85893      7.74393     19.08259         0.000321     -0.000214      0.000260
      7.69821      3.85053      2.98392        -0.000315      0.000715     -0.001410
      0.00414      3.86007      8.14903         0.001345     -0.001852     -0.002765
      3.84254      0.21292     25.04069         0.000198      0.000603      0.001506
      3.84564      7.84196     30.00418        -0.000195     -0.001686      0.000483
      7.69597      3.93175     14.15085         0.000037     -0.000258     -0.000066
      7.69530      3.93066     19.05399        -0.000321     -0.000214      0.000260
      3.85602      0.03725      2.95532         0.000315      0.000715     -0.001410
      3.84727      7.67335      8.17763        -0.001345     -0.001852     -0.002765
      0.00887      4.02620     25.06929        -0.000198      0.000603      0.001506
      0.00577      4.02869     29.97558         0.000195     -0.001686      0.000483
      3.85826      0.11847     14.12225        -0.000037     -0.000258     -0.000066
      0.00075      0.24938     32.97189         0.000342      0.001160      0.002589
      3.85066      4.06265     33.00049        -0.000342      0.001160      0.002589
      7.70072      0.21298     27.50593         0.000122      0.000309      0.003305
      3.84933      3.93210     16.59621         0.000425     -0.000546      0.000350
      3.85351      4.02626     27.53453        -0.000122      0.000309      0.003305
      0.00208      7.74537     16.62481        -0.000425     -0.000546      0.000350
      7.70244      7.79158     22.09121        -0.000352      0.000503      0.001534
      3.85179      3.97831     22.06261         0.000352      0.000503      0.001534
 -----------------------------------------------------------------------------------
    total drift:                                0.000000      0.000300     -0.003590
```

Strain 1 reversed is ε₁ = −1%, ε₄ = −1.5%.

```
point 1
DAV:  49    -0.109400778211E+04    0.27601E-05   -0.11734E-05  4624   0.109E-02
   1 F= -.10940078E+04 E0= -.10940074E+04  d E =-.687154E-03  mag=    -0.0000
  in kB       4.55545     2.05706     1.07450     0.00000     1.64726     0.00000
  largest force 61.1 meV/Å
point 2
DAV:  18    -0.109401508738E+04   -0.18791E-05   -0.23335E-05  5176   0.116E-02
   1 F= -.10940151E+04 E0= -.10940146E+04  d E =-.935114E-03  mag=     0.0000
  in kB       3.32829     1.71866     1.37400     0.00000     1.11775     0.00000
  largest force 28.3 meV/Å
point 3
DAV:  21    -0.109401679961E+04   -0.28054E-05   -0.26738E-05  4552   0.923E-03
   1 F= -.10940168E+04 E0= -.10940163E+04  d E =-.987242E-03  mag=    -0.0000
  in kB       3.24930     1.77910     1.38098     0.00000     1.19553     0.00000
  largest force 26.4 meV/Å
point 4
DAV:  16    -0.109401817088E+04   -0.22551E-05   -0.23996E-05  4040   0.858E-03
   1 F= -.10940182E+04 E0= -.10940177E+04  d E =-.101603E-02  mag=    -0.0000
  in kB       3.52896     1.83131     1.31846     0.00000     1.23999     0.00000
  largest force 13.4 meV/Å
point 5
DAV:  18    -0.109401804288E+04   -0.26829E-05   -0.24233E-05  3744   0.593E-03
   1 F= -.10940180E+04 E0= -.10940175E+04  d E =-.102344E-02  mag=     0.0000
  in kB       3.52848     1.79963     1.32883     0.00000     1.19567     0.00000
  largest force 34.2 meV/Å
point 6
DAV:  43    -0.109401816665E+04   -0.25935E-05   -0.26193E-05  3912   0.878E-03
   1 F= -.10940182E+04 E0= -.10940177E+04  d E =-.101448E-02  mag=     0.0000
  in kB       3.53315     1.83402     1.32115     0.00000     1.24032     0.00000
  largest force 6.0 meV/Å
point 7
DAV:  43    -0.109401816665E+04   -0.25954E-05   -0.26197E-05  3912   0.878E-03
   1 F= -.10940182E+04 E0= -.10940177E+04  d E =-.101448E-02  mag=    -0.0000
  in kB       3.53315     1.83402     1.32115     0.00000     1.24032     0.00000
  largest force 6.0 meV/Å
point 8
DAV:  14    -0.109401833390E+04   -0.75477E-06   -0.96218E-06  4136   0.826E-03
   1 F= -.10940183E+04 E0= -.10940178E+04  d E =-.103174E-02  mag=     0.0000
  in kB       3.47019     1.78161     1.33423     0.00000     1.20557     0.00000
  largest force 14.2 meV/Å
point 9
DAV:  14    -0.109401826878E+04   -0.26229E-05   -0.27127E-05  4056   0.740E-03
   1 F= -.10940183E+04 E0= -.10940178E+04  d E =-.103057E-02  mag=    -0.0000
  in kB       3.47822     1.79245     1.34981     0.00000     1.20243     0.00000
  largest force 36.1 meV/Å
point 10
DAV:  15    -0.109401827734E+04   -0.22818E-05   -0.23161E-05  3904   0.642E-03
   1 F= -.10940183E+04 E0= -.10940178E+04  d E =-.102112E-02  mag=    -0.0000
  in kB       3.48368     1.79610     1.32884     0.00000     1.20984     0.00000
  largest force 18.6 meV/Å
point 11
DAV:  14    -0.109401833477E+04   -0.11719E-05   -0.11885E-05  3904   0.582E-03
   1 F= -.10940183E+04 E0= -.10940178E+04  d E =-.101794E-02  mag=    -0.0000
  in kB       3.49397     1.80174     1.33244     0.00000     1.20360     0.00000
  largest force 22.4 meV/Å
point 12
DAV:  14    -0.109401834896E+04   -0.96457E-06   -0.78640E-06  3648   0.557E-03
   1 F= -.10940183E+04 E0= -.10940178E+04  d E =-.101739E-02  mag=     0.0000
  in kB       3.48717     1.79787     1.32857     0.00000     1.19950     0.00000
  largest force 20.2 meV/Å
point 13
DAV:  14    -0.109401838870E+04   -0.10134E-06   -0.50663E-07  2976   0.375E-03
   1 F= -.10940184E+04 E0= -.10940179E+04  d E =-.101660E-02  mag=    -0.0000
  in kB       3.47624     1.78839     1.32752     0.00000     1.20079     0.00000
  largest force 2.7 meV/Å
point 14
DAV:  14    -0.109401838900E+04   -0.11503E-07   -0.12837E-07  2880   0.189E-03
   1 F= -.10940184E+04 E0= -.10940179E+04  d E =-.101635E-02  mag=    -0.0000
  in kB       3.47837     1.79059     1.32954     0.00000     1.20078     0.00000
  largest force 3.3 meV/Å
```

The last point's cell, positions and forces are:

```
  volume of cell :     1899.65
      direct lattice vectors                 reciprocal lattice vectors
     7.550288200  0.000000000  0.000000000     0.132445275  0.000000000  0.000000000
     0.000000000  7.626553700 -0.057199200    -0.000000000  0.131128199  0.000983462
    -0.000000000 -0.247438200 32.991754000    -0.000000000  0.000227343  0.030312309

 POSITION                                       TOTAL-FORCE (eV/Angst)
 -----------------------------------------------------------------------------------
      1.28384      2.33775     21.98698         0.000004     -0.000098     -0.000027
      6.25053      2.24092     32.95289        -0.000439      0.000292      0.000702
      1.90972      5.70296      5.45910         0.000083      0.000344     -0.000141
      5.66172      5.60609     16.51443        -0.000333     -0.000029     -0.000806
      7.53819     -0.12092     19.16530        -0.000197      0.000623     -0.000345
      3.80049      3.78308      2.80484         0.000167      0.000199     -0.000180
      5.06889      6.23078     10.99689         0.000302     -0.000027      0.000670
      5.05977      1.14207     22.05486         0.000259      0.000036     -0.000144
      5.66322      1.68718     27.51383        -0.000453     -0.000552     -0.000370
      5.68482      5.65910      5.48759         0.000011      0.000090      0.000303
      3.74853      3.76571      8.18264        -0.000414      0.000283     -0.000028
      0.01368      7.41608     24.83210         0.000150     -0.000070      0.000229
      2.47171      1.32668      0.01786        -0.000136      0.000258      0.000326
      1.28856      5.04807     11.06022         0.000259      0.000493     -0.000813
      1.88594      5.60372     16.51316         0.000760      0.000422     -0.000393
      1.88875      1.68624     27.51342         0.000457     -0.000305      0.000563
      0.01257     -0.21998     30.15683         0.000147     -0.000748     -0.000033
      3.78821      3.69826     13.91814         0.000200      0.001006      0.000324
      6.26566      4.95535     22.02626        -0.000259      0.000036     -0.000144
      1.30343      5.13996     -0.01074         0.000136      0.000258      0.000326
      5.64061      1.84582      5.51619        -0.000011      0.000090      0.000303
      1.88920      1.79044     16.54176        -0.000760      0.000422     -0.000393
      3.78724      3.69236     19.13670         0.000197      0.000623     -0.000345
      7.52494      7.59636      2.77624        -0.000167      0.000199     -0.000180
      2.48658      1.23479     11.08882        -0.000259      0.000493     -0.000813
      2.49131      6.15103     21.95838        -0.000004     -0.000098     -0.000027
      1.88640      5.49951     27.48482        -0.000457     -0.000305      0.000563
      1.86542      1.88968      5.48770        -0.000083      0.000344     -0.000141
      0.02661     -0.04757      8.21124         0.000414      0.000283     -0.000028
      3.76146      3.60281     24.86070        -0.000150     -0.000070      0.000229
      5.07491      6.05420     32.92429         0.000439      0.000292      0.000702
      6.25655      2.41751     11.02549        -0.000302     -0.000027      0.000670
      5.66372      1.79281     16.54303         0.000333     -0.000029     -0.000806
      5.66222      5.50045     27.48523         0.000453     -0.000552     -0.000370
      3.76258      3.59329     30.12823        -0.000147     -0.000748     -0.000033
      7.53722      7.51153     13.88954        -0.000200      0.001006      0.000324
      3.77493      3.77449      5.50198         0.000182     -0.000483      0.000327
      0.00021     -0.03879      5.53058        -0.000182     -0.000483      0.000327
      3.77334      3.73531     11.05272         0.000148      0.000417      0.000259
      0.00180     -0.07797     11.08132        -0.000148      0.000417      0.000259
      3.76656     -0.11209     19.02415        -0.000414      0.000341     -0.000496
      0.00731      3.77293      2.94334        -0.000093      0.000194     -0.000203
      7.54214      3.77599      8.07958        -0.000240     -0.000059      0.000040
      3.78452      7.40469     24.98389         0.000158     -0.000095      0.000089
      3.78038     -0.21507     29.95836        -0.000429      0.000219      0.000020
      0.00571      3.69396     14.07920         0.000097      0.000474     -0.000097
      0.00858      3.70119     18.99555         0.000414      0.000341     -0.000496
      3.76783      7.58620      2.91474         0.000093      0.000194     -0.000203
      3.78330     -0.03729      8.10818         0.000240     -0.000059      0.000040
      7.54091      3.59141     25.01249        -0.000158     -0.000095      0.000089
      7.54505      3.59820     29.92976         0.000429      0.000219      0.000020
      3.76943      7.50724     14.05060        -0.000097      0.000474     -0.000097
      7.54900      7.37871     32.92520         0.000844     -0.003176      0.000434
      3.77643      3.56543     32.95380        -0.000844     -0.003176      0.000434
      0.00199      7.40540     27.45255         0.000401      0.000780      0.000967
      3.77717      3.70008     16.53210        -0.000331     -0.000865     -0.001440
      3.77315      3.59212     27.48115        -0.000401      0.000780      0.000967
      7.54826     -0.11320     16.56070         0.000331     -0.000865     -0.001440
      0.00023      7.45948     21.97507         0.000036      0.000036      0.000263
      3.77491      3.64620     22.00367        -0.000036      0.000036      0.000263
 -----------------------------------------------------------------------------------
    total drift:                                0.000000     -0.000759     -0.013615
```

Strain 2 is ε₃ = 1%, ε₆ = 1.5%.

```
point 1
DAV:  41    -0.109398853405E+04   -0.24709E-05   -0.26873E-05  4144   0.110E-02
   1 F= -.10939885E+04 E0= -.10939880E+04  d E =-.111229E-02  mag=     0.0000
  in kB      -1.96703    -1.96703    -6.54510    -3.13841     0.00000     0.00000
  largest force 58.8 meV/Å
point 2
DAV:  41    -0.109398853405E+04   -0.24716E-05   -0.26873E-05  4144   0.110E-02
   1 F= -.10939885E+04 E0= -.10939880E+04  d E =-.111229E-02  mag=    -0.0000
  in kB      -1.96703    -1.96703    -6.54510    -3.13841     0.00000     0.00000
  largest force 58.8 meV/Å
point 3
DAV:  41    -0.109398853405E+04   -0.24711E-05   -0.26873E-05  4144   0.110E-02
   1 F= -.10939885E+04 E0= -.10939880E+04  d E =-.111229E-02  mag=    -0.0000
  in kB      -1.96703    -1.96703    -6.54510    -3.13841     0.00000     0.00000
  largest force 58.8 meV/Å
point 4
DAV:  11    -0.109399521753E+04   -0.16522E-05   -0.26490E-05  5792   0.123E-02
   1 F= -.10939952E+04 E0= -.10939945E+04  d E =-.146323E-02  mag=     0.0000
  in kB      -2.34129    -2.34129    -6.33570    -2.46850     0.00000     0.00000
  largest force 13.1 meV/Å
point 5
DAV:  13    -0.109399535384E+04   -0.28627E-05   -0.25935E-05  4536   0.725E-03
   1 F= -.10939954E+04 E0= -.10939945E+04  d E =-.161083E-02  mag=     0.0000
  in kB      -2.29136    -2.29136    -6.34322    -2.52310     0.00000     0.00000
  largest force 34.2 meV/Å
point 6
DAV:  15    -0.109399546760E+04   -0.21764E-05   -0.24019E-05  3904   0.648E-03
   1 F= -.10939955E+04 E0= -.10939946E+04  d E =-.166636E-02  mag=    -0.0000
  in kB      -2.29113    -2.29113    -6.34182    -2.55535     0.00000     0.00000
  largest force 23.1 meV/Å
point 7
DAV:  14    -0.109399545864E+04   -0.76168E-06   -0.83824E-06  3824   0.606E-03
   1 F= -.10939955E+04 E0= -.10939946E+04  d E =-.163850E-02  mag=     0.0000
  in kB      -2.31958    -2.31958    -6.32927    -2.53375     0.00000     0.00000
  largest force 23.0 meV/Å
point 8
DAV:  41    -0.109399545144E+04   -0.21648E-05   -0.27594E-05  4320   0.943E-03
   1 F= -.10939955E+04 E0= -.10939946E+04  d E =-.164462E-02  mag=     0.0000
  in kB      -2.31025    -2.31025    -6.32056    -2.53372     0.00000     0.00000
  largest force 7.7 meV/Å
point 9
DAV:  14    -0.109399548867E+04   -0.11077E-05   -0.99138E-06  3984   0.631E-03
   1 F= -.10939955E+04 E0= -.10939947E+04  d E =-.166597E-02  mag=    -0.0000
  in kB      -2.32835    -2.32835    -6.32834    -2.53199     0.00000     0.00000
  largest force 15.7 meV/Å
point 10
DAV:  14    -0.109399548891E+04   -0.61310E-06   -0.57502E-06  3616   0.508E-03
   1 F= -.10939955E+04 E0= -.10939947E+04  d E =-.166256E-02  mag=     0.0000
  in kB      -2.30931    -2.30931    -6.32024    -2.53388     0.00000     0.00000
  largest force 16.0 meV/Å
point 11
DAV:  14    -0.109399543403E+04   -0.23015E-06   -0.28584E-06  3784   0.480E-03
   1 F= -.10939954E+04 E0= -.10939946E+04  d E =-.165982E-02  mag=    -0.0000
  in kB      -2.30983    -2.30983    -6.32100    -2.53572     0.00000     0.00000
  largest force 9.0 meV/Å
point 12
DAV:  14    -0.109399550302E+04   -0.11532E-07   -0.22795E-07  3120   0.266E-03
   1 F= -.10939955E+04 E0= -.10939947E+04  d E =-.166695E-02  mag=    -0.0000
  in kB      -2.31904    -2.31904    -6.32539    -2.53355     0.00000     0.00000
  largest force 2.2 meV/Å
point 13
DAV:  14    -0.109399550301E+04   -0.60099E-08   -0.10996E-07  2928   0.176E-03
   1 F= -.10939955E+04 E0= -.10939947E+04  d E =-.166637E-02  mag=    -0.0000
  in kB      -2.31638    -2.31638    -6.32304    -2.53352     0.00000     0.00000
  largest force 1.9 meV/Å
```

The last point's cell, positions and forces are:

```
  volume of cell :     1938.02
      direct lattice vectors                 reciprocal lattice vectors
     7.626553700  0.057199200  0.000000000     0.131128199 -0.000983462  0.000000000
     0.057199200  7.626553700  0.000000000    -0.000983462  0.131128199  0.000000000
     0.000000000  0.000000000 33.321671500     0.000000000  0.000000000  0.030010499

 POSITION                                       TOTAL-FORCE (eV/Angst)
 -----------------------------------------------------------------------------------
      1.34419      2.49769     22.25505        -0.000049      0.000049     -0.000965
      6.32934      2.54466      0.00418        -0.000054     -0.000054      0.000754
      1.97457      5.75924      5.56755        -0.000293     -0.000293      0.000553
      5.76182      5.76381     16.72396         0.000078     -0.000078     -0.000734
      0.00000      0.00000     19.35266         0.000000     -0.000000     -0.000172
      3.84188      3.84188      2.86021         0.000000     -0.000000      0.000438
      5.19052      6.33511     11.18025         0.000003     -0.000003     -0.000988
      5.12005      1.33537     22.25190        -0.000058     -0.000058      0.001068
      5.73488      1.95020     27.80501        -0.000131     -0.000131     -0.000657
      5.78579      5.73984      5.57061         0.000117     -0.000117      0.000745
      3.84188      3.84188      8.29025         0.000000     -0.000000      0.000448
      0.00000      0.00000     25.13794         0.000000     -0.000000     -0.000177
      2.48024      1.36163      0.00717         0.000101     -0.000101      0.000293
      1.34227      5.12695     11.18586         0.000003      0.000003     -0.001716
      1.94835      5.73302     16.72347        -0.000138     -0.000138      0.000250
      1.92163      1.92025     27.80204         0.000038     -0.000038     -0.000300
      0.00000      0.00000     30.46044         0.000000     -0.000000      0.000293
      3.84188      3.84188     14.09305         0.000000     -0.000000     -0.001018
      6.33957      5.18606     22.25505         0.000049     -0.000049     -0.000965
      1.35441      5.13909      0.00418         0.000054      0.000054      0.000754
      5.70919      1.92451      5.56755         0.000293      0.000293      0.000553
      1.92193      1.91995     16.72396        -0.000078      0.000078     -0.000734
      3.84188      3.84188     19.35266         0.000000     -0.000000     -0.000172
      0.00000      0.00000      2.86021         0.000000     -0.000000      0.000438
      2.49323      1.34864     11.18025        -0.000003      0.000003     -0.000988
      2.56371      6.34838     22.25190         0.000058      0.000058      0.001068
      1.94887      5.73355     27.80501         0.000131      0.000131     -0.000657
      1.89797      1.94391      5.57061        -0.000117      0.000117      0.000745
      0.00000      0.00000      8.29025         0.000000     -0.000000      0.000448
      3.84188      3.84188     25.13794         0.000000     -0.000000     -0.000177
      5.20351      6.32212      0.00717        -0.000101      0.000101      0.000293
      6.34148      2.55681     11.18586        -0.000003     -0.000003     -0.001716
      5.73541      1.95073     16.72347         0.000138      0.000138      0.000250
      5.76213      5.76350     27.80204        -0.000038      0.000038     -0.000300
      3.84188      3.84188     30.46044         0.000000     -0.000000      0.000293
      0.00000      0.00000     14.09305         0.000000     -0.000000     -0.001018
      3.84188      3.84188      5.58498         0.000000     -0.000000     -0.000078
      0.00000      0.00000      5.58498         0.000000     -0.000000     -0.000078
      3.84188      3.84188     11.19413         0.000000     -0.000000     -0.001350
      0.00000      0.00000     11.19413         0.000000     -0.000000     -0.001350
      3.81328      0.02860     19.21679         0.000000     -0.000000      0.000048
      0.02860      3.81328      2.99332         0.000000     -0.000000     -0.000033
      0.02860      3.81328      8.20166         0.000000     -0.000000      0.000095
      3.81328      0.02860     25.28388         0.000000     -0.000000     -0.000750
      3.81328      0.02860     30.25437         0.000000     -0.000000      0.000625
      0.02860      3.81328     14.25140         0.000000     -0.000000     -0.000025
      0.02860      3.81328     19.21629         0.000000     -0.000000     -0.000070
      3.81328      0.02860      2.99925         0.000000     -0.000000     -0.000315
      3.81328      0.02860      8.19358         0.000000     -0.000000     -0.000242
      0.02860      3.81328     25.28671         0.000000     -0.000000      0.000030
      0.02860      3.81328     30.25760         0.000000     -0.000000      0.000480
      3.81328      0.02860     14.25368         0.000000     -0.000000     -0.000320
      0.00000      0.00000     33.31121         0.000000     -0.000000      0.000939
      3.84188      3.84188     33.31121         0.000000     -0.000000      0.000939
      0.00000      0.00000     27.78244         0.000000     -0.000000      0.001926
      3.84188      3.84188     16.72874         0.000000     -0.000000      0.001107
      3.84188      3.84188     27.78244         0.000000     -0.000000      0.001926
      0.00000      0.00000     16.72874         0.000000     -0.000000      0.001107
      0.00000      0.00000     22.25201         0.000000     -0.000000     -0.000421
      3.84188      3.84188     22.25201         0.000000     -0.000000     -0.000421
 -----------------------------------------------------------------------------------
    total drift:                                0.000000      0.000000     -0.005115
```

Strain 2 reversed is ε₃ = −1%, ε₆ = −1.5%.

```
point 1
DAV:  40    -0.109398448461E+04   -0.27047E-05   -0.29291E-05  4192   0.105E-02
   1 F= -.10939845E+04 E0= -.10939844E+04  d E =-.179472E-03  mag=    -0.0000
  in kB       1.24350     1.24350     6.17503     3.26494     0.00000     0.00000
  largest force 59.4 meV/Å
point 2
DAV:  11    -0.109399127647E+04   -0.10468E-05   -0.20958E-05  5272   0.922E-03
   1 F= -.10939913E+04 E0= -.10939912E+04  d E =-.102574E-03  mag=    -0.0000
  in kB       1.43894     1.43894     5.97993     2.63521     0.00000     0.00000
  largest force 11.9 meV/Å
point 3
DAV:  10    -0.109399127590E+04   -0.19961E-05   -0.24392E-05  4496   0.101E-02
   1 F= -.10939913E+04 E0= -.10939912E+04  d E =-.921030E-04  mag=     0.0000
  in kB       1.45680     1.45680     5.95865     2.64627     0.00000     0.00000
  largest force 33.2 meV/Å
point 4
DAV:  10    -0.109399099124E+04   -0.11671E-05   -0.24111E-05  4720   0.972E-03
   1 F= -.10939910E+04 E0= -.10939910E+04  d E =-.742150E-04  mag=     0.0000
  in kB       1.51273     1.51273     5.92463     2.66953     0.00000     0.00000
  largest force 12.0 meV/Å
point 5
DAV:  14    -0.109399132001E+04   -0.73807E-07   -0.83073E-07  3264   0.540E-03
   1 F= -.10939913E+04 E0= -.10939913E+04  d E =-.836513E-04  mag=     0.0000
  in kB       1.46947     1.46947     5.93938     2.65372     0.00000     0.00000
  largest force 3.4 meV/Å
point 6
DAV:  14    -0.109399132469E+04   -0.69398E-07   -0.12726E-06  3432   0.433E-03
   1 F= -.10939913E+04 E0= -.10939913E+04  d E =-.809281E-04  mag=     0.0000
  in kB       1.47511     1.47511     5.93692     2.65141     0.00000     0.00000
  largest force 5.8 meV/Å
point 7
DAV:  14    -0.109399132419E+04   -0.11253E-06   -0.18665E-06  3896   0.557E-03
   1 F= -.10939913E+04 E0= -.10939913E+04  d E =-.817789E-04  mag=     0.0000
  in kB       1.47817     1.47817     5.94078     2.64634     0.00000     0.00000
  largest force 5.6 meV/Å
point 8
DAV:  14    -0.109399130554E+04   -0.21224E-07   -0.27168E-07  3072   0.332E-03
   1 F= -.10939913E+04 E0= -.10939913E+04  d E =-.826351E-04  mag=    -0.0000
  in kB       1.47996     1.47996     5.93998     2.64346     0.00000     0.00000
  largest force 2.5 meV/Å
point 9
DAV:  14    -0.109399130537E+04   -0.17761E-07   -0.14770E-07  2952   0.199E-03
   1 F= -.10939913E+04 E0= -.10939913E+04  d E =-.825702E-04  mag=     0.0000
  in kB       1.47754     1.47754     5.93693     2.64357     0.00000     0.00000
  largest force 3.1 meV/Å
```

The last point's cell, positions and forces are:

```
  volume of cell :     1899.65
      direct lattice vectors                 reciprocal lattice vectors
     7.626553700 -0.057199200  0.000000000     0.131128199  0.000983462 -0.000000000
    -0.057199200  7.626553700  0.000000000     0.000983462  0.131128199 -0.000000000
     0.000000000  0.000000000 32.661836500    -0.000000000 -0.000000000  0.030616772

 POSITION                                       TOTAL-FORCE (eV/Angst)
 -----------------------------------------------------------------------------------
      1.28815      2.49653     21.81405         0.000120     -0.000120      0.001473
      6.25710      2.41523     32.65311         0.000299      0.000299     -0.000016
      1.88448      5.72635      5.46380        -0.000434     -0.000434      0.002162
      5.67603      5.67800     16.40089         0.000038     -0.000038     -0.003100
      0.00000      0.00000     18.97500         0.000000      0.000000     -0.001448
      3.78468      3.78468      2.80261         0.000000      0.000000      0.001369
      5.07851      6.27552     10.97700         0.000306     -0.000306     -0.001790
      5.14069      1.29881     21.81447        -0.000359     -0.000359      0.001308
      5.70622      1.86435     27.23992        -0.000119     -0.000119      0.001794
      5.69953      5.65451      5.46204        -0.000508      0.000508      0.002039
      3.78468      3.78468      8.13549         0.000000      0.000000      0.001025
      0.00000      0.00000     24.64723         0.000000      0.000000      0.001790
      2.48025      1.30443     32.64988         0.000179     -0.000179      0.000058
      1.30133      5.14321     10.96933         0.000022      0.000022     -0.000674
      1.86271      5.70459     16.40099        -0.000048     -0.000048     -0.003072
      1.89310      1.89158     27.24141         0.000141     -0.000141      0.001268
      0.00000      0.00000     29.83126         0.000000      0.000000      0.000245
      3.78468      3.78468     13.82201         0.000000      0.000000     -0.002118
      6.28120      5.07283     21.81405        -0.000120      0.000120      0.001473
      1.31225      5.15413     32.65311        -0.000299     -0.000299     -0.000016
      5.68488      1.84300      5.46380         0.000434      0.000434      0.002162
      1.89332      1.89136     16.40089        -0.000038      0.000038     -0.003100
      3.78468      3.78468     18.97500         0.000000      0.000000     -0.001448
      0.00000      0.00000      2.80261         0.000000      0.000000      0.001369
      2.49084      1.29383     10.97700        -0.000306      0.000306     -0.001790
      2.42867      6.27054     21.81447         0.000359      0.000359      0.001308
      1.86313      5.70501     27.23992         0.000119      0.000119      0.001794
      1.86983      1.91485      5.46204         0.000508     -0.000508      0.002039
      0.00000      0.00000      8.13549         0.000000      0.000000      0.001025
      3.78468      3.78468     24.64723         0.000000      0.000000      0.001790
      5.08911      6.26492     32.64988        -0.000179      0.000179      0.000058
      6.26802      2.42614     10.96933        -0.000022     -0.000022     -0.000674
      5.70664      1.86477     16.40099         0.000048      0.000048     -0.003072
      5.67626      5.67777     27.24141        -0.000141      0.000141      0.001268
      3.78468      3.78468     29.83126         0.000000      0.000000      0.000245
      0.00000      0.00000     13.82201         0.000000      0.000000     -0.002118
      3.78468      3.78468      5.47400         0.000000      0.000000     -0.000100
      0.00000      0.00000      5.47400         0.000000      0.000000     -0.000100
      3.78468      3.78468     10.97781         0.000000      0.000000     -0.000275
      0.00000      0.00000     10.97781         0.000000      0.000000     -0.000275
      3.81328     -0.02860     18.83432         0.000000      0.000000     -0.000645
     -0.02860      3.81328      2.93346         0.000000      0.000000      0.000230
     -0.02860      3.81328      8.02474         0.000000      0.000000      0.000642
      3.81328     -0.02860     24.79400         0.000000      0.000000      0.001034
      3.81328     -0.02860     29.65054         0.000000      0.000000      0.000958
     -0.02860      3.81328     13.97959         0.000000      0.000000     -0.001280
     -0.02860      3.81328     18.83524         0.000000      0.000000     -0.001534
      3.81328     -0.02860      2.92817         0.000000      0.000000      0.000029
      3.81328     -0.02860      8.03287         0.000000      0.000000      0.001113
     -0.02860      3.81328     24.79354         0.000000      0.000000      0.000359
     -0.02860      3.81328     29.64821         0.000000      0.000000      0.001469
      3.81328     -0.02860     13.97883         0.000000      0.000000     -0.000613
      0.00000      0.00000     32.64435         0.000000      0.000000     -0.001943
      3.78468      3.78468     32.64435         0.000000      0.000000     -0.001943
      0.00000      0.00000     27.23285         0.000000      0.000000      0.000533
      3.78468      3.78468     16.40144         0.000000      0.000000     -0.001239
      3.78468      3.78468     27.23285         0.000000      0.000000      0.000533
      0.00000      0.00000     16.40144         0.000000      0.000000     -0.001239
      0.00000      0.00000     21.81468         0.000000      0.000000     -0.000170
      3.78468      3.78468     21.81468         0.000000      0.000000     -0.000170
 -----------------------------------------------------------------------------------
    total drift:                                0.000000      0.000000     -0.009485
```

### From the stresses to their changes

With a finite basis, VASP's normal stresses carry an offset, which its energies don't, and which falls as one over the volume. It can be read from any strain that changes the volume, provided that both its cells settled and stayed in the same state. Between the two signs, Simpson's rule gives the work per volume as (σ₊ + 4σ₀ + σ₋)·ε/3, and the excess of that over the rise in energy per volume, divided by the change in relative volume, is the offset.

| strain | work (MPa) | rise in energy (MPa) | change in relative volume | offset (GPa) |
| --- | --- | --- | --- | --- |
| 1 | 1.04 | -0.19 | 0.020 | 0.061 |
| 2 | 0.83 | -0.28 | 0.020 | 0.056 |

Their median, 0.059 GPa, times the unstrained volume over the cell's own, is taken off every normal stress from here on. The values span 0.006 GPa. That leaves the unstrained cell with a stress of -0.004 -0.004 -0.002 0.000 0.000 0.000 GPa.

Strain 1. Less the offset, the relaxed stress is 0.373 0.208 0.186 0.126 0.000 0.000 GPa, and the opposite strain's -0.407 -0.238 -0.192 -0.120 0.000 0.000. Half their difference is 0.390 0.223 0.189 0.123 0.000 0.000 GPa. From the first points, with the atoms clamped, it is 0.495 0.254 0.163 0.163 0.000 0.000 GPa. The atoms relaxed away from where the strain put them. Taking half the difference between the two signs, the root mean square and the largest shift of each element are, in mÅ: Cl 24.5 and 36.0; Ca 1.9 and 1.9; Sr 6.4 and 6.4; Cs 22.5 and 30.9; Eu 5.5 and 5.5; Hg 10.2 and 11.1; Pb 1.2 and 1.2.

Strain 2. Less the offset, the relaxed stress is 0.174 0.174 0.574 0.000 0.000 0.253 GPa, and the opposite strain's -0.207 -0.207 -0.653 0.000 0.000 -0.264. Half their difference is 0.190 0.190 0.614 0.000 0.000 0.259 GPa. From the first points, with the atoms clamped, it is 0.161 0.161 0.637 0.000 0.000 0.320 GPa. The atoms relaxed away from where the strain put them. Taking half the difference between the two signs, the root mean square and the largest shift of each element are, in mÅ: Cl 13.3 and 28.6; Ca 0.2 and 0.2; Sr 2.7 and 2.7; Cs 4.2 and 7.3; Eu 3.6 and 3.6; Hg 1.4 and 2.0; Pb 1.7 and 1.7.

### Checks

The energies give a second estimate of each strain's stiffness, ε·Cε/|ε|², which owes nothing to the stresses. It can be much noisier, since the number of plane waves changes in steps with the cell, and so is only a check against gross errors. The sag is the work done on a cell, by the trapezoid rule, less its rise in energy, as a mean over the two signs. It is near zero if the response is linear, and large if the atoms or electrons fell into another state.

| strain | stiffness from the stresses (GPa) | from the energies (GPa) | mean sag (meV/atom) | largest shift of an atom (mÅ) | largest stress that the fit misses (GPa) |
| --- | --- | --- | --- | --- | --- |
| 1 | 17.7 | 17.6 | 0.003 | 37.4 | 0.001 |
| 2 | 30.8 | 31.0 | -0.004 | 30.2 | 0.000 |

To test the strain's size, strain 2 was repeated at half of it.

For ε₃ = 0.5%, ε₆ = 0.75%, the points were:

```
point 1
DAV:  43    -0.109403709672E+04   -0.27278E-05   -0.27458E-05  4056   0.950E-03
   1 F= -.10940371E+04 E0= -.10940367E+04  d E =-.809740E-03  mag=    -0.0000
  in kB      -1.31691    -1.31691    -3.66371    -1.58325     0.00000     0.00000
  largest force 29.4 meV/Å
point 2
DAV:  11    -0.109403880203E+04   -0.41071E-06   -0.50168E-06  4544   0.878E-03
   1 F= -.10940388E+04 E0= -.10940383E+04  d E =-.940019E-03  mag=     0.0000
  in kB      -1.47018    -1.47018    -3.56896    -1.26175     0.00000     0.00000
  largest force 4.8 meV/Å
point 3
DAV:   7    -0.109403882013E+04   -0.75063E-06   -0.37889E-06  4872   0.917E-03
   1 F= -.10940388E+04 E0= -.10940383E+04  d E =-.979191E-03  mag=     0.0000
  in kB      -1.42167    -1.42167    -3.53688    -1.29545     0.00000     0.00000
  largest force 3.5 meV/Å
point 4
DAV:   7    -0.109403882905E+04   -0.24322E-05   -0.18878E-05  4880   0.991E-03
   1 F= -.10940388E+04 E0= -.10940383E+04  d E =-.100991E-02  mag=     0.0000
  in kB      -1.42384    -1.42384    -3.52034    -1.29667     0.00000     0.00000
  largest force 7.8 meV/Å
point 5
DAV:  14    -0.109403883869E+04   -0.67004E-07   -0.94150E-07  3392   0.388E-03
   1 F= -.10940388E+04 E0= -.10940383E+04  d E =-.101917E-02  mag=     0.0000
  in kB      -1.46795    -1.46795    -3.54459    -1.28448     0.00000     0.00000
  largest force 8.9 meV/Å
point 6
DAV:  14    -0.109403883200E+04   -0.13461E-06   -0.11392E-06  3384   0.384E-03
   1 F= -.10940388E+04 E0= -.10940383E+04  d E =-.101772E-02  mag=     0.0000
  in kB      -1.47661    -1.47661    -3.54024    -1.26799     0.00000     0.00000
  largest force 4.0 meV/Å
point 7
DAV:  14    -0.109403884289E+04   -0.46632E-07   -0.39883E-07  3024   0.322E-03
   1 F= -.10940388E+04 E0= -.10940383E+04  d E =-.100761E-02  mag=     0.0000
  in kB      -1.46760    -1.46760    -3.54565    -1.27284     0.00000     0.00000
  largest force 4.2 meV/Å
point 8
DAV:  14    -0.109403875606E+04   -0.34110E-07   -0.65214E-07  3272   0.470E-03
   1 F= -.10940388E+04 E0= -.10940383E+04  d E =-.997829E-03  mag=    -0.0000
  in kB      -1.43969    -1.43969    -3.55606    -1.30032     0.00000     0.00000
  largest force 4.8 meV/Å
point 9
DAV:  14    -0.109403884883E+04   -0.16182E-07   -0.48720E-07  3096   0.406E-03
   1 F= -.10940388E+04 E0= -.10940383E+04  d E =-.100741E-02  mag=    -0.0000
  in kB      -1.46269    -1.46269    -3.54941    -1.28228     0.00000     0.00000
  largest force 2.6 meV/Å
point 10
DAV:  14    -0.109403884895E+04   -0.50932E-09   -0.71454E-08  2904   0.131E-03
   1 F= -.10940388E+04 E0= -.10940383E+04  d E =-.100599E-02  mag=    -0.0000
  in kB      -1.46016    -1.46016    -3.54770    -1.28237     0.00000     0.00000
  largest force 2.1 meV/Å
```

For ε₃ = −0.5%, ε₆ = −0.75%, the points were:

```
point 1
DAV:  41    -0.109403616263E+04   -0.24105E-05   -0.24978E-05  4216   0.978E-03
   1 F= -.10940362E+04 E0= -.10940360E+04  d E =-.337820E-03  mag=    -0.0000
  in kB       0.26993     0.26993     2.67397     1.61419     0.00000     0.00000
  largest force 29.7 meV/Å
point 2
DAV:  41    -0.109403616263E+04   -0.24115E-05   -0.24977E-05  4216   0.978E-03
   1 F= -.10940362E+04 E0= -.10940360E+04  d E =-.337820E-03  mag=     0.0000
  in kB       0.26993     0.26993     2.67397     1.61419     0.00000     0.00000
  largest force 29.7 meV/Å
point 3
DAV:  10    -0.109403785543E+04   -0.81739E-06   -0.16223E-05  5672   0.122E-02
   1 F= -.10940379E+04 E0= -.10940377E+04  d E =-.266256E-03  mag=     0.0000
  in kB       0.41501     0.41501     2.60088     1.29363     0.00000     0.00000
  largest force 7.7 meV/Å
point 4
DAV:   7    -0.109403785428E+04   -0.23028E-05   -0.28196E-05  4896   0.101E-02
   1 F= -.10940379E+04 E0= -.10940377E+04  d E =-.253360E-03  mag=     0.0000
  in kB       0.42684     0.42684     2.61080     1.30202     0.00000     0.00000
  largest force 22.6 meV/Å
point 5
DAV:   8    -0.109403787246E+04   -0.15594E-05   -0.21506E-05  4888   0.942E-03
   1 F= -.10940379E+04 E0= -.10940378E+04  d E =-.240873E-03  mag=     0.0000
  in kB       0.41763     0.41763     2.57958     1.31221     0.00000     0.00000
  largest force 11.7 meV/Å
point 6
DAV:  14    -0.109403772451E+04   -0.63366E-07   -0.11814E-06  3648   0.452E-03
   1 F= -.10940377E+04 E0= -.10940376E+04  d E =-.228494E-03  mag=     0.0000
  in kB       0.43951     0.43951     2.57375     1.32546     0.00000     0.00000
  largest force 6.9 meV/Å
point 7
DAV:  14    -0.109403786440E+04   -0.75735E-07   -0.14027E-06  3472   0.389E-03
   1 F= -.10940379E+04 E0= -.10940377E+04  d E =-.240701E-03  mag=    -0.0000
  in kB       0.42002     0.42002     2.57699     1.31044     0.00000     0.00000
  largest force 8.8 meV/Å
point 8
DAV:  14    -0.109403785515E+04   -0.28638E-07   -0.41363E-07  3096   0.418E-03
   1 F= -.10940379E+04 E0= -.10940377E+04  d E =-.243981E-03  mag=    -0.0000
  in kB       0.42258     0.42258     2.58474     1.30803     0.00000     0.00000
  largest force 1.8 meV/Å
point 9
DAV:  14    -0.109403785543E+04   -0.13904E-07   -0.95652E-08  2928   0.157E-03
   1 F= -.10940379E+04 E0= -.10940377E+04  d E =-.244178E-03  mag=    -0.0000
  in kB       0.42420     0.42420     2.58599     1.30802     0.00000     0.00000
  largest force 2.7 meV/Å
```

Less the offset, the relaxed stress is 0.088 0.088 0.296 0.000 0.000 0.128 GPa, and the opposite strain's -0.101 -0.101 -0.318 0.000 0.000 -0.131. Half their difference is 0.095 0.095 0.307 0.000 0.000 0.130 GPa. Doubled, that is 0.189 0.189 0.614 0.000 0.000 0.259 GPa, against the whole strain's 0.190 0.190 0.614 0.000 0.000 0.259. The difference has a part of 0.0007 GPa that is common to the three normal stresses, and at most 0.0011 GPa besides. The first is read as noise in the pressure, which any strain would have, and over a normal strain of 1% it is 0.07 GPa in a constant. The second holds noise as well as any curvature, and over the whole strain's smallest component, 1%, it is 0.11 GPa.

### The tensor

A least-squares fit of a tensor with the crystal's symmetry to all these stresses has 2 to spare. It leaves at most 0.09 GPa unexplained in a constant, and a standard deviation of 0.08 GPa. With the atoms relaxed it is, in GPa:

```
    39.0     22.3     19.0      0.0      0.0      0.0
    22.3     39.0     19.0      0.0      0.0      0.0
    19.0     19.0     61.4      0.0      0.0      0.0
     0.0      0.0      0.0      8.2      0.0      0.0
     0.0      0.0      0.0      0.0      8.2      0.0
     0.0      0.0      0.0      0.0      0.0     17.3
```

With the atoms clamped it is:

```
    49.5     25.4     16.2      0.0      0.0      0.0
    25.4     49.5     16.2      0.0      0.0      0.0
    16.2     16.2     63.7      0.0      0.0      0.0
     0.0      0.0      0.0     10.9      0.0      0.0
     0.0      0.0      0.0      0.0     10.9      0.0
     0.0      0.0      0.0      0.0      0.0     21.3
```

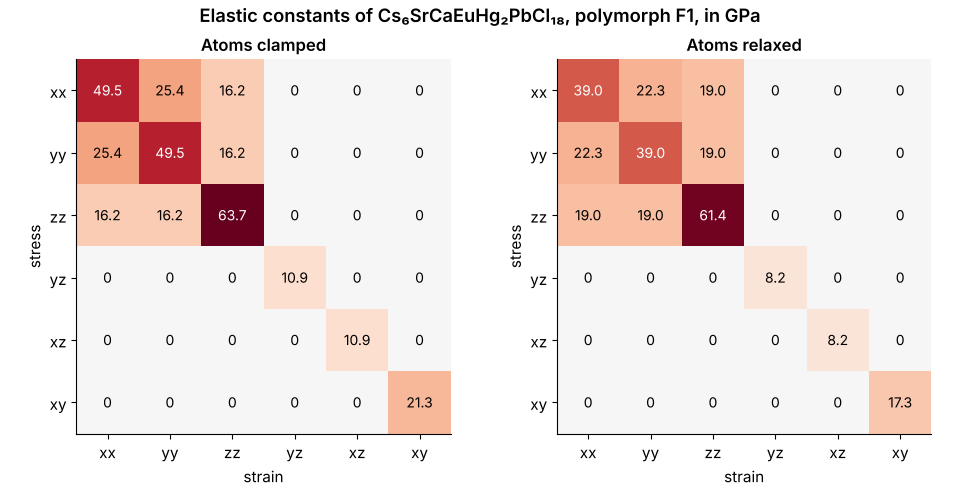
The elastic constants of polymorph F1 in GPa, with the atoms carried along by the strain (left) and after they relax (right). The atoms' own relaxation lowers the six diagonal constants by 4 to 25%.

The error bar of a constant is taken as the root of the summed squares of the fit's scatter and the change with the size of the strain, which is √(0.08² + 0.11²) = 0.13 GPa. A constant with an index of 1, 2 or 3 also has the noise in the pressure, which makes √(0.13² + 0.07²) = 0.15 GPa. It covers those alone, as far as the runs here test them. It leaves out the k-mesh, which wasn't tested, the cutoff, the Fourier grids, the limit on forces, the stress left in the unstrained cell, the functional's error and the effect of temperature.

A crystal is mechanically stable if every strain costs energy, which needs all six eigenvalues to be positive in Kelvin's form, where each shear's row and column is multiplied by √2. They are 16.4, 16.4, 16.7, 34.5, 34.5 and 88.2 GPa. It is mechanically stable, since the tensor's least eigenvalue is 16.4 GPa, for a strain in the proportions ε₄ = 1. This tests uniform strains only. The atoms relax within each strained cell's own size and symmetry, so an unstable vibration need not show.

### A polycrystal's moduli

The compliance is the tensor's inverse. In 1/TPa it is:

```
   40.08   -19.90    -6.24     0.00     0.00     0.00
  -19.90    40.08    -6.24     0.00     0.00     0.00
   -6.24    -6.24    20.16     0.00     0.00     0.00
    0.00     0.00     0.00   121.98     0.00     0.00
    0.00     0.00     0.00     0.00   121.98     0.00
    0.00     0.00     0.00     0.00     0.00    57.95
```

Voigt's bound gives every grain the same strain. With A = C₁₁ + C₂₂ + C₃₃ = 139.3, B = C₁₂ + C₁₃ + C₂₃ = 60.3 and D = C₄₄ + C₅₅ + C₆₆ = 33.7 GPa, the bulk modulus is (A + 2B)/9 = 28.9 GPa and the shear modulus (A − B + 3D)/15 = 12.0 GPa. Reuss's bound gives every grain the same stress. The same sums of the compliance are A′ = 100.32, B′ = -32.39 and D′ = 301.91 per TPa, so the bulk modulus is 1/(A′ + 2B′) = 28.1 GPa and the shear modulus 15/(4A′ − 4B′ + 3D′) = 10.4 GPa.

Hill's means of the two bounds are K = 28.5 GPa and G = 11.2 GPa. Young's modulus is then 9KG/(3K + G) = 29.8 GPa, and Poisson's ratio (3K − 2G)/(6K + 2G) = 0.326. The universal index of anisotropy comes from the ratios of the bounds, as 5 × 12.001/10.442 + 28.876/28.130 − 6 = 0.77, where an isotropic solid has 0.

Pugh's ratio K/G is 2.54. The larger it is, the more easily the crystal shears for its resistance to compression.

### How it depends on direction

Written with four indices, C_ijkl is the entry of Voigt's matrix, and S_ijkl is that of the compliance above, halved for each of its two pairs of indices that is a shear. Along a unit vector n, Young's modulus is 1/(S_ijkl n_i n_j n_k n_l), and the linear compressibility, by which a pressure shortens that direction, is S_ijkk n_i n_j. The shear modulus and Poisson's ratio also depend on a second direction at right angles, so the table has their ranges. The squares of the three sound speeds are the eigenvalues of C_ijkl n_j n_l over the density. The directions are those of the conventional cell.

| direction | Young's modulus (GPa) | linear compressibility (1/TPa) | shear modulus (GPa) | Poisson's ratio | sound speeds (km/s) |
| --- | --- | --- | --- | --- | --- |
| [1 0 0] | 25.0 | 13.94 | 8.2 to 17.3 | 0.16 to 0.50 | 1.43, 2.07, 3.11 |
| [0 0 1] | 49.6 | 7.67 | 8.2 | 0.31 | 1.43, 1.43, 3.91 |
| [1 1 0] | 40.7 | 13.94 | 8.2 to 8.3 | 0.18 to 0.25 | 1.43, 1.44, 3.45 |
| [1 0 1] | 42.5 | 7.99 | 8.4 to 8.9 | 0.29 to 0.37 | 1.47, 1.50, 3.84 |
| [1 1 1] | 38.1 | 8.28 | 8.2 to 10.1 | 0.23 to 0.45 | 1.43, 1.62, 3.79 |

Over all directions, given as Cartesian unit vectors, Young's modulus runs from 22.5 GPa along (0.84, 0.00, -0.55) to 49.6 GPa along (0.00, 0.00, 1.00), and the linear compressibility runs from 7.67 per TPa along (0.00, 0.00, 1.00) to 13.94 per TPa along (0.00, 1.00, 0.00). The shear modulus runs from 8.2 to 17.5 GPa, and Poisson's ratio from 0.13 to 0.58.

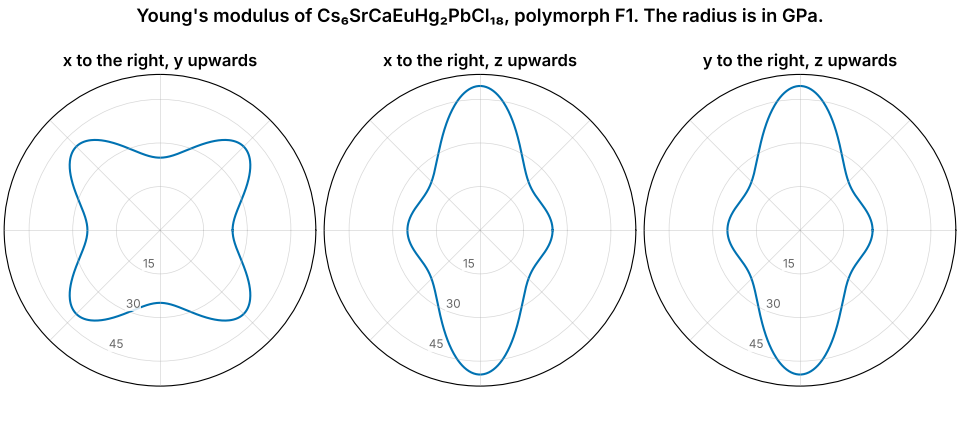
Young's modulus of polymorph F1 along each direction in the three Cartesian planes. An isotropic solid would give three equal circles. Over all directions, in these planes or not, it runs from 22.5 to 49.6 GPa.

### Sound and the Debye temperature

With the standard atomic masses, the cell's 4647.16 u in 1918.94 Å³ make a density ρ of 4.021 g/cm³. In a polycrystal the longitudinal speed is √((K + 4G/3)/ρ) = 3.288 km/s and the transverse √(G/ρ) = 1.670 km/s. With these as v_l and v_t, Debye's mean speed is v = [(2/v_t³ + 1/v_l³)/3]^(−1/3) = 1.872 km/s. Averaging the single crystal's own 1/v³ over directions gives 1.847 km/s instead. With 60 atoms in the cell, Debye's wave number is k_D = (6π² N/V)^(1/3) = 1.2279 per Å, and the Debye temperature is ħ k_D v/k_B = 176 K. It governs the lattice's heat capacity at low temperatures, and ignores the optical branches.

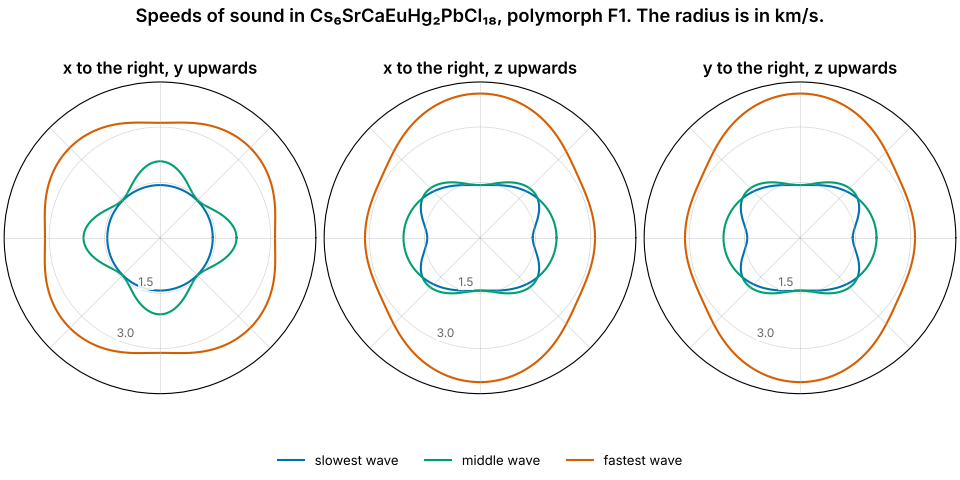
The phase speeds of the three sound waves of polymorph F1 along each direction in the three Cartesian planes. In these planes the slowest falls to 1.43 km/s, and the fastest reaches 3.91 km/s.

For error bars, the working above was repeated on 1,000 tensors. In each, every independent constant was shifted by a Gaussian draw with a standard deviation of 0.13 GPa. The noise in the pressure, 0.07 GPa, was drawn once for all the constants whose indices are both at most 3, and separately for each that has one such index. Half the range that holds the middle 68% of the results gives K = 28.5 ± 0.1 GPa, G = 11.2 ± 0.1 GPa, a Young's modulus of 29.8 ± 0.2 GPa, a Poisson's ratio of 0.326 ± 0.001, a longitudinal speed of 3.29 ± 0.01 km/s, a transverse speed of 1.67 ± 0.01 km/s and a Debye temperature of 176 ± 1 K. These leave out the uncertainty of Hill's mean itself, which the bounds put within ±0.4 GPa for K and ±0.8 GPa for G.

### Films

A film that is held to a substrate has an equal strain e in its plane and no stress on its faces. Its energy per volume is M e², where M is the plane's biaxial modulus, and its strain along the normal is proportional to e. The tensor gives these for the low-index planes:

| plane | biaxial modulus (GPa) | normal strain over e | energy at a misfit of 2% (meV/atom) |
| --- | --- | --- | --- |
| (1 0 0) | 47.3 | -1.06 | 3.8 |
| (0 0 1) | 49.6 | -0.62 | 4.0 |
| (1 1 0) | 62.7 | -0.68 | 5.0 |
| (1 0 1) | 43.3 | -1.11 | 3.5 |
| (1 1 1) | 58.9 | -0.73 | 4.7 |

### How far to trust it

These are the constants of a perfect crystal at 0 K without vibrations. Warming usually softens a crystal, and pores soften a polycrystal much more. No error bar here covers the functional's own error. The cell has no centre of inversion, so a strain may polarise it. These constants are at zero electric field, and the sound speeds leave out the stiffening that such a polarisation would bring.

## Compression and biaxial strain of Cs6SrCaEuHg2PbCl18, polymorph F1

The elastic constants hold for small strains. These calculations go further, to see how the crystal stiffens under pressure, which of its bonds give way, and what it would cost to hold it to a substrate.

This polymorph has several orderings, and the values are for one of them: F1-1, 60 atoms in P4bm, standing for 63% of the weight at 300 K.

### The set-up

The settings and the unstrained structure are those of the elastic constants: VASP with plane waves up to 600 eV and r²SCAN+rVV10 with a Hubbard U of 5.7 eV on Eu's f shell (fitted to HSE06's gap), in a cell of 60 atoms with a 3×3×1 k-mesh. There is no spin–orbit coupling. The spins are in the lowest collinear order that was found for this structure. Normal stresses first have the finite basis's offset taken off, which the strained cells put at 0.059 GPa, with tension positive, times the unstrained volume over the cell's own. The unstrained cell keeps a stress of -0.004 -0.004 -0.002 0.000 0.000 0.000 GPa, with tension positive and in the order xx, yy, zz, yz, xz, xy. All pressures, stresses and energies here are counted from the unstrained cell's. A gap is the least over the k-mesh, whose points are in the calculated cell's reciprocal vectors, so the true one may be smaller, or none. A relaxation starts from a guess in the open learned potential PET-OMat, as far as that stays near the start, and DFT takes it to forces under 10 meV/Å, or 20 after eight points. One that doesn't get there may end by repeating its best geometry. For each point the listings have VASP's last cycle, its energy in eV and its stress, and then the largest force. The stress is in kbar, in the order xx, yy, zz, xy, yz, zx, and is positive in compression, so a tenth of the mean of the first three is a pressure in GPa. The unstrained cell's last point was:

```
DAV:  14    -0.109405347694E+04   -0.19885E-07   -0.21341E-07  2176   0.258E-03
   1 F= -.10940535E+04 E0= -.10940532E+04  d E =-.542825E-03  mag=     0.0000
  in kB      -0.55122    -0.55122    -0.57044     0.00000     0.00000     0.00000
```

The levels, in eV, are:

```
on the mesh  k = 0.3333 0.3333 0.0000  spin 1  highest filled 2.3330  lowest empty 3.5120
on the mesh  k = 0.0000 0.0000 0.0000  spin 1  highest filled 2.2494  lowest empty 2.4314
```

The gap is 2.4314 − 2.3330 = 0.0984 eV.

### Under pressure

At each pressure the cell and the atoms relax to the least enthalpy, E + PV. The cell keeps its atoms and whatever symmetry it has, so a transition that needs a larger or less symmetric one would not show. Space groups are those found within 0.01 Å.

At a target of 0.50 GPa the points were:

```
point 1
DAV:  40    -0.109400500887E+04   -0.27947E-05   -0.27544E-05  3136   0.916E-03
   1 F= -.10940050E+04 E0= -.10940046E+04  d E =-.724870E-03  mag=     0.0000
  in kB       4.32622     4.32622     4.38450     0.00000     0.00000     0.00000
  largest force 13.4 meV/Å
point 2
DAV:  10    -0.109400380633E+04   -0.26106E-05   -0.27148E-05  5392   0.137E-02
   1 F= -.10940038E+04 E0= -.10940034E+04  d E =-.731929E-03  mag=    -0.0000
  in kB       4.34465     4.34465     4.41815     0.00000     0.00000     0.00000
  largest force 3.4 meV/Å
```

The last point's cell, positions and forces are:

```
  volume of cell :     1886.92
      direct lattice vectors                 reciprocal lattice vectors
     7.577243994  0.000000000  0.000000000     0.131974106  0.000000000  0.000000000
     0.000000000  7.577243994  0.000000000     0.000000000  0.131974106  0.000000000
     0.000000000  0.000000000 32.864770806     0.000000000  0.000000000  0.030427719

 POSITION                                       TOTAL-FORCE (eV/Angst)
 -----------------------------------------------------------------------------------
      1.29276      2.49586     21.94919        -0.000057      0.000057     -0.000042
      6.26766      2.47903      0.00308        -0.000616     -0.000616      0.001700
      1.91676      5.70539      5.49695        -0.001596     -0.001596      0.000086
      5.68214      5.68373     16.49292        -0.000056      0.000056     -0.000875
      0.00000      0.00000     19.09301         0.000000     -0.000000      0.000351
      3.78862      3.78862      2.82341         0.000000     -0.000000     -0.001092
      5.08845      6.27742     11.02965        -0.000108      0.000108     -0.001919
      5.08138      1.29276     21.94919        -0.000057     -0.000057     -0.000042
      5.68357      1.89495     27.42051        -0.000011     -0.000011      0.000688
      5.70539      5.66048      5.49695        -0.001596      0.001596      0.000086
      3.78862      3.78862      8.18099         0.000000     -0.000000     -0.000922
      0.00000      0.00000     24.79357         0.000000     -0.000000      0.000280
      2.47903      1.30959      0.00308        -0.000616      0.000616      0.001700
      1.29983      5.08845     11.02965        -0.000108     -0.000108     -0.001919
      1.89352      5.68214     16.49292        -0.000056     -0.000056     -0.000875
      1.89495      1.89368     27.42051        -0.000011      0.000011      0.000688
      0.00000      0.00000     30.03895         0.000000     -0.000000      0.002398
      3.78862      3.78862     13.89190         0.000000     -0.000000     -0.002819
      6.28448      5.08138     21.94919         0.000057     -0.000057     -0.000042
      1.30959      5.09821      0.00308         0.000616      0.000616      0.001700
      5.66048      1.87186      5.49695         0.001596      0.001596      0.000086
      1.89510      1.89352     16.49292         0.000056     -0.000056     -0.000875
      3.78862      3.78862     19.09301         0.000000     -0.000000      0.000351
      0.00000      0.00000      2.82341         0.000000     -0.000000     -0.001092
      2.48880      1.29983     11.02965         0.000108     -0.000108     -0.001919
      2.49586      6.28448     21.94919         0.000057      0.000057     -0.000042
      1.89368      5.68230     27.42051         0.000011      0.000011      0.000688
      1.87186      1.91676      5.49695         0.001596     -0.001596      0.000086
      0.00000      0.00000      8.18099         0.000000     -0.000000     -0.000922
      3.78862      3.78862     24.79357         0.000000     -0.000000      0.000280
      5.09821      6.26766      0.00308         0.000616     -0.000616      0.001700
      6.27742      2.48880     11.02965         0.000108      0.000108     -0.001919
      5.68373      1.89510     16.49292         0.000056      0.000056     -0.000875
      5.68230      5.68357     27.42051         0.000011     -0.000011      0.000688
      3.78862      3.78862     30.03895         0.000000     -0.000000      0.002398
      0.00000      0.00000     13.89190         0.000000     -0.000000     -0.002819
      3.78862      3.78862      5.50949         0.000000     -0.000000      0.002448
      0.00000      0.00000      5.50949         0.000000     -0.000000      0.002448
      3.78862      3.78862     11.03855         0.000000     -0.000000      0.000862
      0.00000      0.00000     11.03855         0.000000     -0.000000      0.000862
      3.78862      0.00000     18.94989         0.000000     -0.000000     -0.001422
      0.00000      3.78862      2.96174         0.000000     -0.000000      0.000965
      0.00000      3.78862      8.07445         0.000000     -0.000000      0.000264
      3.78862      0.00000     24.94614         0.000000     -0.000000     -0.001206
      3.78862      0.00000     29.84363         0.000000     -0.000000     -0.000716
      0.00000      3.78862     14.05309         0.000000     -0.000000     -0.000708
      0.00000      3.78862     18.94989         0.000000     -0.000000     -0.001422
      3.78862      0.00000      2.96174         0.000000     -0.000000      0.000965
      3.78862      0.00000      8.07445         0.000000     -0.000000      0.000264
      0.00000      3.78862     24.94614         0.000000     -0.000000     -0.001206
      0.00000      3.78862     29.84363         0.000000     -0.000000     -0.000716
      3.78862      0.00000     14.05309         0.000000     -0.000000     -0.000708
      0.00000      0.00000     32.85560         0.000000     -0.000000      0.000867
      3.78862      3.78862     32.85560         0.000000     -0.000000      0.000867
      0.00000      0.00000     27.40455         0.000000     -0.000000      0.003347
      3.78862      3.78862     16.49688         0.000000     -0.000000     -0.000032
      3.78862      3.78862     27.40455         0.000000     -0.000000      0.003347
      0.00000      0.00000     16.49688         0.000000     -0.000000     -0.000032
      0.00000      0.00000     21.94787         0.000000     -0.000000     -0.002141
      3.78862      3.78862     21.94787         0.000000     -0.000000     -0.002141
 -----------------------------------------------------------------------------------
    total drift:                                0.000000      0.000000      0.007501
```

The levels, in eV, are:

```
on the mesh  k = 0.3333 0.3333 0.0000  spin 1  highest filled 2.4895  lowest empty 3.6947
on the mesh  k = 0.0000 0.0000 0.0000  spin 1  highest filled 2.3984  lowest empty 2.5823
```

The gap is 2.5823 − 2.4895 = 0.0928 eV.

At a target of 1.00 GPa the points were:

```
point 1
DAV:  41    -0.109387147392E+04   -0.23145E-05   -0.24014E-05  3080   0.965E-03
   1 F= -.10938715E+04 E0= -.10938710E+04  d E =-.881355E-03  mag=    -0.0000
  in kB       9.25186     9.25186     9.36758     0.00000     0.00000     0.00000
  largest force 25.1 meV/Å
point 2
DAV:  12    -0.109386783005E+04    0.77410E-06   -0.11665E-05  4344   0.140E-02
   1 F= -.10938678E+04 E0= -.10938674E+04  d E =-.919247E-03  mag=    -0.0000
  in kB       9.37107     9.37107     9.41597     0.00000    -0.00000     0.00000
  largest force 7.3 meV/Å
point 3
DAV:  42    -0.109386781214E+04   -0.27494E-05   -0.27430E-05  3048   0.920E-03
   1 F= -.10938678E+04 E0= -.10938674E+04  d E =-.917632E-03  mag=    -0.0000
  in kB       9.39075     9.39075     9.41103     0.00000     0.00000     0.00000
  largest force 7.7 meV/Å
```

The last point's cell, positions and forces are:

```
  volume of cell :     1857.77
      direct lattice vectors                 reciprocal lattice vectors
     7.532346000  0.000000000  0.000000000     0.132760763  0.000000000  0.000000000
     0.000000000  7.532346000  0.000000000     0.000000000  0.132760763  0.000000000
     0.000000000  0.000000000 32.743914900     0.000000000  0.000000000  0.030540026

 POSITION                                       TOTAL-FORCE (eV/Angst)
 -----------------------------------------------------------------------------------
      1.27222      2.49395     21.86987         0.000104     -0.000104      0.000979
      6.24253      2.47635      0.00913        -0.000647     -0.000647     -0.000011
      1.90694      5.67312      5.47696        -0.000802     -0.000802     -0.001601
      5.64833      5.65019     16.42748         0.000010     -0.000010      0.001880
      0.00000      0.00000     19.02593         0.000000      0.000000      0.001820
      3.76617      3.76617      2.81505         0.000000      0.000000     -0.007685
      5.04729      6.25123     10.98184        -0.000519      0.000519      0.000190
      5.03840      1.27222     21.86987         0.000104      0.000104      0.000979
      5.64981      1.88364     27.32434        -0.000001     -0.000001      0.000967
      5.67312      5.62540      5.47696        -0.000802      0.000802     -0.001601
      3.76617      3.76617      8.14972         0.000000      0.000000     -0.000806
      0.00000      0.00000     24.69939         0.000000      0.000000      0.000659
      2.47635      1.28982      0.00913        -0.000647      0.000647     -0.000011
      1.28112      5.04729     10.98184        -0.000519     -0.000519      0.000190
      1.88216      5.64833     16.42748         0.000010      0.000010      0.001880
      1.88364      1.88253     27.32434        -0.000001      0.000001      0.000967
      0.00000      0.00000     29.93784         0.000000      0.000000      0.004149
      3.76617      3.76617     13.82996         0.000000      0.000000      0.001936
      6.26012      5.03840     21.86987        -0.000104      0.000104      0.000979
      1.28982      5.05599      0.00913         0.000647      0.000647     -0.000011
      5.62540      1.85923      5.47696         0.000802      0.000802     -0.001601
      1.88401      1.88216     16.42748        -0.000010      0.000010      0.001880
      3.76617      3.76617     19.02593         0.000000      0.000000      0.001820
      0.00000      0.00000      2.81505         0.000000      0.000000     -0.007685
      2.48505      1.28112     10.98184         0.000519     -0.000519      0.000190
      2.49395      6.26012     21.86987        -0.000104     -0.000104      0.000979
      1.88253      5.64871     27.32434         0.000001      0.000001      0.000967
      1.85923      1.90694      5.47696         0.000802     -0.000802     -0.001601
      0.00000      0.00000      8.14972         0.000000      0.000000     -0.000806
      3.76617      3.76617     24.69939         0.000000      0.000000      0.000659
      5.05599      6.24253      0.00913         0.000647     -0.000647     -0.000011
      6.25123      2.48505     10.98184         0.000519      0.000519      0.000190
      5.65019      1.88401     16.42748        -0.000010     -0.000010      0.001880
      5.64871      5.64981     27.32434         0.000001     -0.000001      0.000967
      3.76617      3.76617     29.93784         0.000000      0.000000      0.004149
      0.00000      0.00000     13.82996         0.000000      0.000000      0.001936
      3.76617      3.76617      5.48991         0.000000      0.000000      0.005933
      0.00000      0.00000      5.48991         0.000000      0.000000      0.005933
      3.76617      3.76617     10.99318         0.000000      0.000000     -0.001562
      0.00000      0.00000     10.99318         0.000000      0.000000     -0.001562
      3.76617      0.00000     18.87894         0.000000      0.000000     -0.001390
      0.00000      3.76617      2.95923         0.000000      0.000000      0.003759
      0.00000      3.76617      8.03705         0.000000      0.000000     -0.000222
      3.76617      0.00000     24.85777         0.000000      0.000000     -0.001543
      3.76617      0.00000     29.73999         0.000000      0.000000     -0.001561
      0.00000      3.76617     13.99359         0.000000      0.000000     -0.002307
      0.00000      3.76617     18.87894         0.000000      0.000000     -0.001390
      3.76617      0.00000      2.95923         0.000000      0.000000      0.003759
      3.76617      0.00000      8.03705         0.000000      0.000000     -0.000222
      0.00000      3.76617     24.85777         0.000000      0.000000     -0.001543
      0.00000      3.76617     29.73999         0.000000      0.000000     -0.001561
      3.76617      0.00000     13.99359         0.000000      0.000000     -0.002307
      0.00000      0.00000     32.73938         0.000000      0.000000      0.002986
      3.76617      3.76617     32.73938         0.000000      0.000000      0.002986
      0.00000      0.00000     27.30583         0.000000      0.000000     -0.001896
      3.76617      3.76617     16.43266         0.000000      0.000000     -0.004197
      3.76617      3.76617     27.30583         0.000000      0.000000     -0.001896
      0.00000      0.00000     16.43266         0.000000      0.000000     -0.004197
      0.00000      0.00000     21.86704         0.000000      0.000000     -0.002882
      3.76617      3.76617     21.86704         0.000000      0.000000     -0.002882
 -----------------------------------------------------------------------------------
    total drift:                                0.000000      0.000000     -0.011194
```

The levels, in eV, are:

```
on the mesh  k = 0.3333 0.3333 0.0000  spin 1  highest filled 2.6345  lowest empty 3.8631
on the mesh  k = 0.0000 0.0000 0.0000  spin 1  highest filled 2.5362  lowest empty 2.7226
```

The gap is 2.7226 − 2.6345 = 0.0881 eV.

At a target of 2.00 GPa the points were:

```
point 1
DAV:  43    -0.109340765614E+04   -0.25218E-05   -0.25463E-05  2936   0.908E-03
   1 F= -.10934077E+04 E0= -.10934071E+04  d E =-.112251E-02  mag=    -0.0000
  in kB      19.05466    19.05466    19.27789     0.00000     0.00000     0.00000
  largest force 47.1 meV/Å
point 2
DAV:  15    -0.109339402884E+04    0.26407E-05   -0.28116E-05  5568   0.140E-02
   1 F= -.10933940E+04 E0= -.10933935E+04  d E =-.114567E-02  mag=    -0.0000
  in kB      19.31166    19.31166    19.36472     0.00000     0.00000     0.00000
  largest force 9.2 meV/Å
```

The last point's cell, positions and forces are:

```
  volume of cell :     1806.66
      direct lattice vectors                 reciprocal lattice vectors
     7.453643074  0.000000000  0.000000000     0.134162582  0.000000000  0.000000000
     0.000000000  7.453643074  0.000000000     0.000000000  0.134162582  0.000000000
     0.000000000  0.000000000 32.519214668     0.000000000  0.000000000  0.030751050

 POSITION                                       TOTAL-FORCE (eV/Angst)
 -----------------------------------------------------------------------------------
      1.23782      2.48900     21.72060        -0.000029      0.000029      0.001330
      6.19698      2.47016      0.01545        -0.001353     -0.001353      0.000942
      1.88694      5.61377      5.43977        -0.001841     -0.001841     -0.001849
      5.58925      5.59121     16.30909         0.000140     -0.000140      0.003214
      0.00000      0.00000     18.90111        -0.000000     -0.000000      0.002120
      3.72682      3.72682      2.79820        -0.000000     -0.000000     -0.008556
      4.97605      6.20442     10.89923        -0.000787      0.000787      0.000849
      4.96464      1.23782     21.72060        -0.000029     -0.000029      0.001330
      5.59060      1.86378     27.14247         0.000012      0.000012      0.001209
      5.61377      5.56670      5.43977        -0.001841      0.001841     -0.001849
      3.72682      3.72682      8.09350        -0.000000     -0.000000     -0.001009
      0.00000      0.00000     24.52397        -0.000000     -0.000000      0.000643
      2.47016      1.25666      0.01545        -0.001353      0.001353      0.000942
      1.24923      4.97605     10.89923        -0.000787     -0.000787      0.000849
      1.86243      5.58925     16.30909         0.000140      0.000140      0.003214
      1.86378      1.86304     27.14247         0.000012     -0.000012      0.001209
      0.00000      0.00000     29.74434        -0.000000     -0.000000      0.005703
      3.72682      3.72682     13.72050        -0.000000     -0.000000      0.001876
      6.21583      4.96464     21.72060         0.000029     -0.000029      0.001330
      1.25666      4.98348      0.01545         0.001353      0.001353      0.000942
      5.56670      1.83988      5.43977         0.001841      0.001841     -0.001849
      1.86439      1.86243     16.30909        -0.000140      0.000140      0.003214
      3.72682      3.72682     18.90111        -0.000000     -0.000000      0.002120
      0.00000      0.00000      2.79820        -0.000000     -0.000000     -0.008556
      2.47760      1.24923     10.89923         0.000787     -0.000787      0.000849
      2.48900      6.21583     21.72060         0.000029      0.000029      0.001330
      1.86304      5.58986     27.14247        -0.000012     -0.000012      0.001209
      1.83988      1.88694      5.43977         0.001841     -0.001841     -0.001849
      0.00000      0.00000      8.09350        -0.000000     -0.000000     -0.001009
      3.72682      3.72682     24.52397        -0.000000     -0.000000      0.000643
      4.98348      6.19698      0.01545         0.001353     -0.001353      0.000942
      6.20442      2.47760     10.89923         0.000787      0.000787      0.000849
      5.59121      1.86439     16.30909        -0.000140     -0.000140      0.003214
      5.58986      5.59060     27.14247        -0.000012      0.000012      0.001209
      3.72682      3.72682     29.74434        -0.000000     -0.000000      0.005703
      0.00000      0.00000     13.72050        -0.000000     -0.000000      0.001876
      3.72682      3.72682      5.45347        -0.000000     -0.000000      0.009207
      0.00000      0.00000      5.45347        -0.000000     -0.000000      0.009207
      3.72682      3.72682     10.91271        -0.000000     -0.000000     -0.003365
      0.00000      0.00000     10.91271        -0.000000     -0.000000     -0.003365
      3.72682      0.00000     18.74647        -0.000000     -0.000000     -0.003869
      0.00000      3.72682      2.95059        -0.000000     -0.000000      0.006021
      0.00000      3.72682      7.97054        -0.000000     -0.000000      0.000008
      3.72682      0.00000     24.69200        -0.000000     -0.000000     -0.001876
      3.72682      0.00000     29.54265        -0.000000     -0.000000     -0.001751
      0.00000      3.72682     13.89023        -0.000000     -0.000000     -0.005232
      0.00000      3.72682     18.74647        -0.000000     -0.000000     -0.003869
      3.72682      0.00000      2.95059        -0.000000     -0.000000      0.006021
      3.72682      0.00000      7.97054        -0.000000     -0.000000      0.000008
      0.00000      3.72682     24.69200        -0.000000     -0.000000     -0.001876
      0.00000      3.72682     29.54265        -0.000000     -0.000000     -0.001751
      3.72682      0.00000     13.89023        -0.000000     -0.000000     -0.005232
      0.00000      0.00000      0.00105        -0.000000     -0.000000      0.001558
      3.72682      3.72682      0.00105        -0.000000     -0.000000      0.001558
      0.00000      0.00000     27.11979        -0.000000     -0.000000     -0.000217
      3.72682      3.72682     16.31591        -0.000000     -0.000000     -0.007769
      3.72682      3.72682     27.11979        -0.000000     -0.000000     -0.000217
      0.00000      0.00000     16.31591        -0.000000     -0.000000     -0.007769
      0.00000      0.00000     21.71622        -0.000000     -0.000000     -0.004881
      3.72682      3.72682     21.71622        -0.000000     -0.000000     -0.004881
 -----------------------------------------------------------------------------------
    total drift:                               -0.000000      0.000000     -0.023951
```

The levels, in eV, are:

```
on the mesh  k = 0.3333 0.3333 0.0000  spin 1  highest filled 2.9105  lowest empty 4.1846
on the mesh  k = 0.0000 0.0000 0.0000  spin 1  highest filled 2.8026  lowest empty 2.9938
```

The gap is 2.9938 − 2.9105 = 0.0833 eV.

Together, the points are:

| pressure (GPa) | volume (Å³/atom) | energy (meV/atom) | a, b, c (Å) | space group | gap (eV) | cell's moment (μB) | largest atom's moment (μB) | Ca–Cl (Å) | Cs–Cl (Å) | Eu–Cl (Å) | Hg–Cl (Å) | Pb–Cl (Å) | Sr–Cl (Å) |
| --- | --- | --- | --- | --- | --- | --- | --- | --- | --- | --- | --- | --- | --- |
| 0.000 | 31.982 | 0.00 | 7.6266, 7.6266, 32.9918 | P4bm | 0.098 | 0.00 | 6.86 | 2.6945 | 3.7038 | 2.8235 | 2.6690 | 2.8372 | 2.8378 |
| 0.494 | 31.449 | 0.83 | 7.5772, 7.5772, 32.8648 | P4bm | 0.093 | 0.00 | 6.86 | 2.6790 | 3.6809 | 2.8107 | 2.6565 | 2.8240 | 2.8237 |
| 0.997 | 30.963 | 3.10 | 7.5323, 7.5323, 32.7439 | P4bm | 0.088 | 0.00 | 6.85 | 2.6647 | 3.6599 | 2.7983 | 2.6449 | 2.8120 | 2.8106 |
| 1.992 | 30.111 | 11.00 | 7.4536, 7.4536, 32.5192 | P4bm | 0.083 | 0.00 | 6.84 | 2.6396 | 3.6229 | 2.7765 | 2.6236 | 2.7904 | 2.7877 |

By 1.99 GPa the crystal's lengths have changed by -1.99% on average, and its mean bond lengths by -2.04% for Ca–Cl, -2.18% for Cs–Cl, -1.66% for Eu–Cl, -1.70% for Hg–Cl, -1.65% for Pb–Cl and -1.77% for Sr–Cl. The columns of bonds follow the same pairs of atoms at every pressure, those that at rest are within 1.2 times an atom's nearest distance and under 1 Å longer than the sum of the covalent radii, or else under 1.1 times that sum, counting only a cation's distances to anions.

The Birch–Murnaghan equation of third order is P = (3K/2)(x⁷ − x⁵)[1 + (3/4)(K′ − 4)(x² − 1)], with x = (V₀/V)^(1/3). With V₀ held at 31.982 Å³/atom, a fit to 4 points gives K = 28.2 ± 0.2 GPa and K′ = 5.23 ± 0.23, where the error bars are the standard errors of the fit. It returns the pressures 0.000 0.496 0.995 1.993 GPa, and misses none by more than 0.003. A single crystal under pressure has the same stress everywhere, so K should equal Reuss's bound from the elastic tensor, which is 28.1 GPa.

The parabola through the three points nearest to zero pressure gives the gap a slope of -12.3 ± 0.6 meV/GPa. Against the logarithm of the volume the slope, which is the gap's deformation potential, is +0.35 ± 0.04 eV. The error bar is the largest change as further points join the fit.

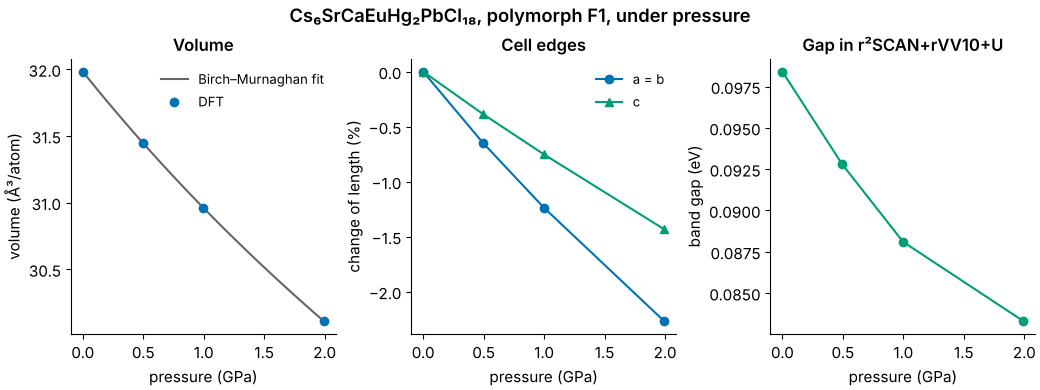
The volume of polymorph F1 against pressure (left), and the change in its cell's edges (middle) and its gap in DFT (right). That is the conventional P4bm cell of these runs, whose a, b and c at rest are 7.63, 7.63 and 32.99 Å. At 1.99 GPa the volume is 5.9% smaller than at rest.

### As a strained film

The (0 0 1) planes are the lattice's most widely spaced, with the normal (0.00, 0.00, 1.00), and are the one orientation tried for a film. That plane is stretched or squeezed equally in all directions, as a substrate would hold it, with a positive misfit for a stretch, while the atoms, the thickness and the tilt of the cell's third axis relax. The cell is bulk crystal, with no surface or interface.

At a misfit of -2.0% the points were:

```
point 1
DAV:  41    -0.109378460388E+04   -0.26910E-05   -0.27781E-05  3088   0.988E-03
   1 F= -.10937846E+04 E0= -.10937829E+04  d E =-.332789E-02  mag=     0.0000
  in kB      11.15947    11.15947    -1.11733     0.00000    -0.00000     0.00000
  largest force 93.5 meV/Å
point 2
DAV:  15    -0.109379037699E+04   -0.25412E-05   -0.22943E-05  3784   0.806E-03
   1 F= -.10937904E+04 E0= -.10937878E+04  d E =-.513345E-02  mag=    -0.0000
  in kB      11.06038    11.06038    -0.41081     0.00000    -0.00000     0.00000
  largest force 19.1 meV/Å
point 3
DAV:  15    -0.109379036082E+04   -0.25284E-05   -0.25033E-05  3296   0.872E-03
   1 F= -.10937904E+04 E0= -.10937876E+04  d E =-.558100E-02  mag=     0.0000
  in kB      10.97011    10.97011    -0.54274     0.00000     0.00000    -0.00000
  largest force 50.3 meV/Å
point 4
DAV:  44    -0.109379035730E+04   -0.29134E-05   -0.28899E-05  2856   0.920E-03
   1 F= -.10937904E+04 E0= -.10937876E+04  d E =-.558250E-02  mag=    -0.0000
  in kB      10.96151    10.96151    -0.55726     0.00000     0.00000     0.00000
  largest force 34.3 meV/Å
point 5
DAV:  17    -0.109379061888E+04   -0.28285E-05   -0.27207E-05  3456   0.846E-03
   1 F= -.10937906E+04 E0= -.10937879E+04  d E =-.550678E-02  mag=    -0.0000
  in kB      10.96554    10.96554    -0.59801     0.00000     0.00000     0.00000
  largest force 25.8 meV/Å
point 6
DAV:  14    -0.109379053355E+04   -0.20352E-05   -0.20767E-05  3072   0.622E-03
   1 F= -.10937905E+04 E0= -.10937878E+04  d E =-.546690E-02  mag=    -0.0000
  in kB      10.98452    10.98452    -0.60426     0.00000     0.00000    -0.00000
  largest force 21.2 meV/Å
point 7
DAV:   9    -0.109379061691E+04   -0.24447E-05   -0.27866E-05  3704   0.104E-02
   1 F= -.10937906E+04 E0= -.10937879E+04  d E =-.548707E-02  mag=     0.0000
  in kB      10.97289    10.97289    -0.59517     0.00000     0.00000     0.00000
  largest force 12.7 meV/Å
point 8
DAV:  13    -0.109379037263E+04    0.12191E-05   -0.25193E-05  3688   0.134E-02
   1 F= -.10937904E+04 E0= -.10937876E+04  d E =-.549171E-02  mag=     0.0000
  in kB      10.95485    10.95485    -0.60607     0.00000     0.00000    -0.00000
  largest force 52.1 meV/Å
point 9
DAV:  11    -0.109379061420E+04   -0.22467E-05   -0.23223E-05  3216   0.758E-03
   1 F= -.10937906E+04 E0= -.10937879E+04  d E =-.549747E-02  mag=     0.0000
  in kB      10.95672    10.95672    -0.61164     0.00000     0.00000     0.00000
  largest force 5.0 meV/Å
```

The last point's cell, positions and forces are:

```
  volume of cell :     1866.88
      direct lattice vectors                 reciprocal lattice vectors
     7.474022600  0.000000000  0.000000000     0.133796759  0.000000000  0.000000000
     0.000000000  7.474022600  0.000000000     0.000000000  0.133796759  0.000000000
     0.000000000  0.000000000 33.420154683     0.000000000  0.000000000  0.029922064

 POSITION                                       TOTAL-FORCE (eV/Angst)
 -----------------------------------------------------------------------------------
      1.23585      2.50116     22.31803        -0.000026      0.000026      0.000573
      6.21665      2.47964      0.03797        -0.000330     -0.000330     -0.002073
      1.89925      5.63626      5.58532         0.000004      0.000004     -0.001847
      5.60449      5.60655     16.75523         0.000003     -0.000003      0.002199
      0.00000      0.00000     19.41786        -0.000000     -0.000000      0.001125
      3.73701      3.73701      2.87538        -0.000000     -0.000000     -0.004199
      4.98384      6.22720     11.19086        -0.000171      0.000171      0.002091
      4.97286      1.23585     22.31803        -0.000026     -0.000026      0.000573
      5.60592      1.86891     27.90695        -0.000024     -0.000024     -0.000297
      5.63626      5.57477      5.58532         0.000004     -0.000004     -0.001847
      3.73701      3.73701      8.30787        -0.000000     -0.000000      0.000415
      0.00000      0.00000     25.18823        -0.000000     -0.000000      0.000202
      2.47964      1.25737      0.03797        -0.000330      0.000330     -0.002073
      1.24683      4.98384     11.19086        -0.000171     -0.000171      0.002091
      1.86748      5.60449     16.75523         0.000003      0.000003      0.002199
      1.86891      1.86810     27.90695        -0.000024      0.000024     -0.000297
      0.00000      0.00000     30.60324        -0.000000     -0.000000     -0.001240
      3.73701      3.73701     14.09308        -0.000000     -0.000000      0.003826
      6.23817      4.97286     22.31803         0.000026     -0.000026      0.000573
      1.25737      4.99438      0.03797         0.000330      0.000330     -0.002073
      5.57477      1.83776      5.58532        -0.000004     -0.000004     -0.001847
      1.86954      1.86748     16.75523        -0.000003      0.000003      0.002199
      3.73701      3.73701     19.41786        -0.000000     -0.000000      0.001125
      0.00000      0.00000      2.87538        -0.000000     -0.000000     -0.004199
      2.49019      1.24683     11.19086         0.000171     -0.000171      0.002091
      2.50116      6.23817     22.31803         0.000026      0.000026      0.000573
      1.86810      5.60512     27.90695         0.000024      0.000024     -0.000297
      1.83776      1.89925      5.58532        -0.000004      0.000004     -0.001847
      0.00000      0.00000      8.30787        -0.000000     -0.000000      0.000415
      3.73701      3.73701     25.18823        -0.000000     -0.000000      0.000202
      4.99438      6.21665      0.03797         0.000330     -0.000330     -0.002073
      6.22720      2.49019     11.19086         0.000171      0.000171      0.002091
      5.60655      1.86954     16.75523        -0.000003     -0.000003      0.002199
      5.60512      5.60592     27.90695         0.000024     -0.000024     -0.000297
      3.73701      3.73701     30.60324        -0.000000     -0.000000     -0.001240
      0.00000      0.00000     14.09308        -0.000000     -0.000000      0.003826
      3.73701      3.73701      5.60693        -0.000000     -0.000000     -0.000149
      0.00000      0.00000      5.60693        -0.000000     -0.000000     -0.000149
      3.73701      3.73701     11.21225        -0.000000     -0.000000      0.000519
      0.00000      0.00000     11.21225        -0.000000     -0.000000      0.000519
      3.73701      0.00000     19.27252        -0.000000     -0.000000      0.001111
      0.00000      3.73701      3.03682        -0.000000     -0.000000      0.000566
      0.00000      3.73701      8.20508        -0.000000     -0.000000      0.000687
      3.73701      0.00000     25.35507        -0.000000     -0.000000      0.001067
      3.73701      0.00000     30.37282        -0.000000     -0.000000     -0.000584
      0.00000      3.73701     14.26247        -0.000000     -0.000000     -0.000233
      0.00000      3.73701     19.27252        -0.000000     -0.000000      0.001111
      3.73701      0.00000      3.03682        -0.000000     -0.000000      0.000566
      3.73701      0.00000      8.20508        -0.000000     -0.000000      0.000687
      0.00000      3.73701     25.35507        -0.000000     -0.000000      0.001067
      0.00000      3.73701     30.37282        -0.000000     -0.000000     -0.000584
      3.73701      0.00000     14.26247        -0.000000     -0.000000     -0.000233
      0.00000      0.00000      0.00701        -0.000000     -0.000000     -0.004965
      3.73701      3.73701      0.00701        -0.000000     -0.000000     -0.004965
      0.00000      0.00000     27.86158        -0.000000     -0.000000     -0.002744
      3.73701      3.73701     16.76453        -0.000000     -0.000000      0.003765
      3.73701      3.73701     27.86158        -0.000000     -0.000000     -0.002744
      0.00000      0.00000     16.76453        -0.000000     -0.000000      0.003765
      0.00000      0.00000     22.30923        -0.000000     -0.000000     -0.000461
      3.73701      3.73701     22.30923        -0.000000     -0.000000     -0.000461
 -----------------------------------------------------------------------------------
    total drift:                                0.000000      0.000000     -0.055113
```

The levels, in eV, are:

```
on the mesh  k = 0.3333 0.3333 0.0000  spin 1  highest filled 2.5113  lowest empty 3.7457
on the mesh  k = 0.0000 0.0000 0.0000  spin 1  highest filled 2.3166  lowest empty 2.5474
```

The gap is 2.5474 − 2.5113 = 0.0361 eV.

At a misfit of +2.0% the points were:

```
point 1
DAV:  43    -0.109383200421E+04   -0.24882E-05   -0.25320E-05  2912   0.791E-03
   1 F= -.10938320E+04 E0= -.10938320E+04  d E =-.145190E-05  mag=    -0.0000
  in kB      -9.59929    -9.59929    -0.27346     0.00000     0.00000     0.00000
  largest force 83.9 meV/Å
point 2
DAV:  17    -0.109383523927E+04   -0.25179E-05   -0.22792E-05  3536   0.103E-02
   1 F= -.10938352E+04 E0= -.10938352E+04  d E =-.103775E-07  mag=    -0.0000
  in kB      -9.38683    -9.38683    -0.60666     0.00000     0.00000     0.00000
  largest force 15.5 meV/Å
point 3
DAV:   7    -0.109383510258E+04   -0.19396E-05   -0.26090E-05  4568   0.134E-02
   1 F= -.10938351E+04 E0= -.10938351E+04  d E =-.195909E-08  mag=    -0.0000
  in kB      -9.28646    -9.28646    -0.54726     0.00000     0.00000     0.00000
  largest force 17.0 meV/Å
point 4
DAV:   8    -0.109383521498E+04   -0.25507E-05   -0.22023E-05  3672   0.974E-03
   1 F= -.10938352E+04 E0= -.10938352E+04  d E =-.247557E-08  mag=     0.0000
  in kB      -9.33724    -9.33724    -0.55557     0.00000     0.00000     0.00000
  largest force 10.8 meV/Å
point 5
DAV:  10    -0.109383498602E+04   -0.25918E-05   -0.23070E-05  4000   0.120E-02
   1 F= -.10938350E+04 E0= -.10938350E+04  d E =-.131277E-07  mag=     0.0000
  in kB      -9.42625    -9.42625    -0.51426     0.00000    -0.00000     0.00000
  largest force 14.4 meV/Å
point 6
DAV:   9    -0.109383528152E+04    0.37736E-06   -0.14138E-05  4160   0.101E-02
   1 F= -.10938353E+04 E0= -.10938353E+04  d E =-.615289E-08  mag=    -0.0000
  in kB      -9.37749    -9.37749    -0.53363     0.00000     0.00000     0.00000
  largest force 6.6 meV/Å
```

The last point's cell, positions and forces are:

```
  volume of cell :     1973.45
      direct lattice vectors                 reciprocal lattice vectors
     7.779084800  0.000000000  0.000000000     0.128549826  0.000000000  0.000000000
     0.000000000  7.779084800  0.000000000     0.000000000  0.128549826  0.000000000
     0.000000000  0.000000000 32.611312615     0.000000000  0.000000000  0.030664206

 POSITION                                       TOTAL-FORCE (eV/Angst)
 -----------------------------------------------------------------------------------
      1.41566      2.47388     21.78210        -0.000036      0.000036     -0.000315
      6.35469      2.46514     32.57772        -0.000253     -0.000253      0.001271
      1.96075      5.85030      5.45998        -0.001108     -0.001108      0.000128
      5.83357      5.83506     16.38651         0.000010     -0.000010     -0.000275
      0.00000      0.00000     18.93436        -0.000000     -0.000000     -0.000626
      3.88954      3.88954      2.79465        -0.000000     -0.000000      0.000291
      5.30165      6.36698     10.97714        -0.000018      0.000018     -0.000212
      5.30520      1.41566     21.78210        -0.000036     -0.000036     -0.000315
      5.83491      1.94537     27.18300        -0.000031     -0.000031     -0.000576
      5.85030      5.81833      5.45998        -0.001108      0.001108      0.000128
      3.88954      3.88954      8.13244        -0.000000     -0.000000     -0.000344
      0.00000      0.00000     24.62348        -0.000000     -0.000000     -0.001067
      2.46514      1.42440     32.57772        -0.000253      0.000253      0.001271
      1.41210      5.30165     10.97714        -0.000018     -0.000018     -0.000212
      1.94402      5.83357     16.38651         0.000010      0.000010     -0.000275
      1.94537      1.94417     27.18300        -0.000031      0.000031     -0.000576
      0.00000      0.00000     29.74286        -0.000000     -0.000000     -0.001283
      3.88954      3.88954     13.83407        -0.000000     -0.000000      0.001343
      6.36342      5.30520     21.78210         0.000036     -0.000036     -0.000315
      1.42440      5.31394     32.57772         0.000253      0.000253      0.001271
      5.81833      1.92879      5.45998         0.001108      0.001108      0.000128
      1.94552      1.94402     16.38651        -0.000010      0.000010     -0.000275
      3.88954      3.88954     18.93436        -0.000000     -0.000000     -0.000626
      0.00000      0.00000      2.79465        -0.000000     -0.000000      0.000291
      2.47744      1.41210     10.97714         0.000018     -0.000018     -0.000212
      2.47388      6.36342     21.78210         0.000036      0.000036     -0.000315
      1.94417      5.83371     27.18300         0.000031      0.000031     -0.000576
      1.92879      1.96075      5.45998         0.001108     -0.001108      0.000128
      0.00000      0.00000      8.13244        -0.000000     -0.000000     -0.000344
      3.88954      3.88954     24.62348        -0.000000     -0.000000     -0.001067
      5.31394      6.35469     32.57772         0.000253     -0.000253      0.001271
      6.36698      2.47744     10.97714         0.000018      0.000018     -0.000212
      5.83506      1.94552     16.38651        -0.000010     -0.000010     -0.000275
      5.83371      5.83491     27.18300         0.000031     -0.000031     -0.000576
      3.88954      3.88954     29.74286        -0.000000     -0.000000     -0.001283
      0.00000      0.00000     13.83407        -0.000000     -0.000000      0.001343
      3.88954      3.88954      5.46626        -0.000000     -0.000000     -0.000941
      0.00000      0.00000      5.46626        -0.000000     -0.000000     -0.000941
      3.88954      3.88954     10.97652        -0.000000     -0.000000     -0.000896
      0.00000      0.00000     10.97652        -0.000000     -0.000000     -0.000896
      3.88954      0.00000     18.80774        -0.000000     -0.000000     -0.000604
      0.00000      3.88954      2.89524        -0.000000     -0.000000      0.000776
      0.00000      3.88954      8.04068        -0.000000     -0.000000     -0.000764
      3.88954      0.00000     24.75625        -0.000000     -0.000000      0.000223
      3.88954      0.00000     29.58361        -0.000000     -0.000000      0.000676
      0.00000      3.88954     13.97990        -0.000000     -0.000000     -0.000395
      0.00000      3.88954     18.80774        -0.000000     -0.000000     -0.000604
      3.88954      0.00000      2.89524        -0.000000     -0.000000      0.000776
      3.88954      0.00000      8.04068        -0.000000     -0.000000     -0.000764
      0.00000      3.88954     24.75625        -0.000000     -0.000000      0.000223
      0.00000      3.88954     29.58361        -0.000000     -0.000000      0.000676
      3.88954      0.00000     13.97990        -0.000000     -0.000000     -0.000395
      0.00000      0.00000     32.57729        -0.000000     -0.000000      0.006563
      3.88954      3.88954     32.57729        -0.000000     -0.000000      0.006563
      0.00000      0.00000     27.18151        -0.000000     -0.000000     -0.005083
      3.88954      3.88954     16.38494        -0.000000     -0.000000      0.000838
      3.88954      3.88954     27.18151        -0.000000     -0.000000     -0.005083
      0.00000      0.00000     16.38494        -0.000000     -0.000000      0.000838
      0.00000      0.00000     21.78227        -0.000000     -0.000000      0.001251
      3.88954      3.88954     21.78227        -0.000000     -0.000000      0.001251
 -----------------------------------------------------------------------------------
    total drift:                               -0.000000      0.000000      0.002724
```

The levels, in eV, are:

```
on the mesh  k = 0.3333 0.3333 0.0000  spin 1  highest filled 2.1321  lowest empty 3.2947
on the mesh  k = 0.0000 0.0000 0.0000  spin 1  highest filled 2.0935  lowest empty 2.3570
```

The gap is 2.3570 − 2.1321 = 0.2249 eV.

The stress that the unstrained cell keeps does work on any strain, which would favour one sign. So the strain energy is the energy less V₀ σ₀:ε, where ε is the whole strain of the relaxed cell. Together, the points are:

| misfit (%) | energy (meV/atom) | strain energy (meV/atom) | from the elastic tensor (meV/atom) | mean tension in the plane (GPa) | strain along the normal (%) | space group | gap (eV) | cell's moment (μB) | largest atom's moment (μB) |
| --- | --- | --- | --- | --- | --- | --- | --- | --- | --- |
| -2.0 | 4.42 | 4.40 | 3.96 | -1.152 | 1.30 | P4bm | 0.036 | 0.00 | 6.81 |
| 0.0 | 0.00 | 0.00 | 0.00 | 0.000 | 0.00 | P4bm | 0.098 | 0.00 | 6.86 |
| 2.0 | 3.63 | 3.66 | 3.96 | 0.884 | -1.15 | P4bm | 0.225 | 0.00 | 6.89 |

The elastic tensor gives this plane a biaxial modulus M of 49.6 GPa, an energy of M e² per volume, and a strain along the normal of -0.62 e. The strain energies depart from that as the response stops being linear.

A strain can split a band edge or change which band it is, so the gap's slope is given for each side, from the unstrained point and the nearest other. For each 1% by which the misfit rises it is +31 meV when squeezed and +63 meV when stretched.

### How far to trust it

The error bars are those of the fits, and leave out the functional's error and the effect of temperature. These runs follow this polymorph alone, in its own cell and symmetry, so they would miss most transitions. A U was fitted to HSE06's gap or a share of it, and is held fixed under strain, so the gap at rest is no independent result, and only its changes are.

## Ideal strength of Cs6SrCaEuHg2PbCl18, polymorph F1

The ideal strength is the highest stress that a perfect crystal bears before it gives way. A real one fails at its flaws far sooner, but the ideal strength sets the limit, and shows which bonds go first and whether shear or tension is the easier way to fail.

This polymorph has several orderings, and the values are for one of them: F1-1, 60 atoms in P4bm, standing for 63% of the weight at 300 K.

The settings and the unstrained structure are those of the elastic constants: VASP with plane waves up to 600 eV and r²SCAN+rVV10 with a Hubbard U of 5.7 eV on Eu's f shell (fitted to HSE06's gap), in a cell of 60 atoms with a 3×3×1 k-mesh. There is no spin–orbit coupling. The spins are in the lowest collinear order that was found for this structure. A load is applied in steps, each to the last one's relaxed cell. One strain is imposed, and the other five and the atoms relax until those stresses match the unstrained cell's, to forces under 10 meV/Å, or 20 after eight points. A relaxation starts from a guess in the open learned potential PET-OMat, where that stays near the start. That guess could break a bond too soon, so where the stress falls by over 3% straight after its highest, the step is done again without it. So only the first peak is found, which may be a slip or a change of structure rather than a fracture. The first pull is across the most widely spaced planes. The shear slides the most widely spaced planes along their shortest repeat, in one sense only. The cell keeps whatever symmetry the load leaves it, so a weaker way of failing that breaks that symmetry, or needs a larger cell, would be missed. The numbers of k-points and of points in the Fourier grids stay as they were, so along a stretch the k-mesh gets finer and the grids coarser.

For each point the listings have VASP's last cycle, its energy in eV and its stress, and then the largest force. The stress is in kbar, in the order xx, yy, zz, xy, yz, zx, and is positive in compression. In the tables it is multiplied by −0.1 and resolved on the load. It is the true stress, and the strain is the engineering one. Normal stresses first have the finite basis's offset taken off, which is 0.059 GPa, with tension positive, times the unstrained volume over the cell's own. The unstrained cell keeps a stress of -0.004 -0.004 -0.002 0.000 0.000 0.000 GPa, with tension positive and in the order xx, yy, zz, yz, xz, xy. Indices are the conventional cell's, and Cartesian directions refer to the frame that has x along a, y along b and z along c. The unstrained cell's last point was:

```
DAV:  14    -0.109405347694E+04   -0.19885E-07   -0.21341E-07  2176   0.258E-03
   1 F= -.10940535E+04 E0= -.10940532E+04  d E =-.542825E-03  mag=     0.0000
  in kB      -0.55122    -0.55122    -0.57044     0.00000     0.00000     0.00000
```

Gaps are followed on the k-mesh alone, whose points are in the calculated cell's reciprocal vectors, so the true one may be smaller.

The levels, in eV, are:

```
on the mesh  k = 0.3333 0.3333 0.0000  spin 1  highest filled 2.3330  lowest empty 3.5120
on the mesh  k = 0.0000 0.0000 0.0000  spin 1  highest filled 2.2494  lowest empty 2.4314
```

The gap is 2.4314 − 2.3330 = 0.0984 eV.

### The pull along [0 0 1]

In Cartesian axes the pull is along (0.00, 0.00, 1.00). Each step adds a strain of 4% to the last cell.

Step 1:

```
point 1
DAV:  44    -0.109362394665E+04   -0.24789E-05   -0.28836E-05  3160   0.108E-02
   1 F= -.10936239E+04 E0= -.10936213E+04  d E =-.531867E-02  mag=     0.0000
  in kB      -0.27865    -0.27865   -17.59754     0.00000     0.00000     0.00000
  largest force 116.4 meV/Å
point 2
DAV:  19    -0.109363773927E+04   -0.21357E-05   -0.21315E-05  3448   0.862E-03
   1 F= -.10936377E+04 E0= -.10936341E+04  d E =-.733413E-02  mag=    -0.0000
  in kB      -0.50099    -0.50099   -17.26918     0.00000     0.00000     0.00000
  largest force 19.4 meV/Å
point 3
DAV:  12    -0.109363831709E+04   -0.95725E-06   -0.11559E-05  3384   0.699E-03
   1 F= -.10936383E+04 E0= -.10936347E+04  d E =-.730500E-02  mag=    -0.0000
  in kB      -0.57515    -0.57515   -17.22142     0.00000     0.00000     0.00000
  largest force 43.1 meV/Å
point 4
DAV:  21    -0.109363814656E+04   -0.25600E-05   -0.25680E-05  3040   0.650E-03
   1 F= -.10936381E+04 E0= -.10936345E+04  d E =-.724728E-02  mag=     0.0000
  in kB      -0.57361    -0.57361   -17.18130     0.00000     0.00000    -0.00000
  largest force 26.2 meV/Å
point 5
DAV:  51    -0.109363815404E+04    0.69774E-06   -0.13344E-05  3040   0.952E-03
   1 F= -.10936382E+04 E0= -.10936345E+04  d E =-.726428E-02  mag=     0.0000
  in kB      -0.66406    -0.66406   -17.25814     0.00000     0.00000    -0.00000
  largest force 26.6 meV/Å
point 6
DAV:  51    -0.109363815404E+04    0.69696E-06   -0.13344E-05  3040   0.952E-03
   1 F= -.10936382E+04 E0= -.10936345E+04  d E =-.726428E-02  mag=     0.0000
  in kB      -0.66406    -0.66406   -17.25814     0.00000     0.00000    -0.00000
  largest force 26.6 meV/Å
point 7
DAV:  12    -0.109363844705E+04   -0.12972E-05   -0.28358E-05  3712   0.107E-02
   1 F= -.10936384E+04 E0= -.10936348E+04  d E =-.729571E-02  mag=     0.0000
  in kB      -0.41230    -0.41230   -17.21387     0.00000    -0.00000     0.00000
  largest force 12.6 meV/Å
point 8
DAV:  15    -0.109363861767E+04   -0.23804E-05   -0.24418E-05  2976   0.664E-03
   1 F= -.10936386E+04 E0= -.10936350E+04  d E =-.725550E-02  mag=    -0.0000
  in kB      -0.48124    -0.48124   -17.20435     0.00000     0.00000     0.00000
  largest force 34.5 meV/Å
point 9
DAV:  16    -0.109363858180E+04   -0.22949E-05   -0.21477E-05  2992   0.730E-03
   1 F= -.10936386E+04 E0= -.10936350E+04  d E =-.720425E-02  mag=     0.0000
  in kB      -0.58062    -0.58062   -17.22312     0.00000     0.00000     0.00000
  largest force 25.3 meV/Å
point 10
DAV:  13    -0.109363875527E+04   -0.21479E-05   -0.16229E-05  3000   0.789E-03
   1 F= -.10936388E+04 E0= -.10936351E+04  d E =-.724406E-02  mag=    -0.0000
  in kB      -0.53515    -0.53515   -17.22275     0.00000     0.00000     0.00000
  largest force 17.9 meV/Å
point 11
DAV:  50    -0.109363915502E+04   -0.44413E-06   -0.11633E-05  2712   0.859E-03
   1 F= -.10936392E+04 E0= -.10936355E+04  d E =-.726039E-02  mag=     0.0000
  in kB      -0.93807    -0.93807   -17.62996     0.00000    -0.00000     0.00000
  largest force 8.1 meV/Å
point 12
DAV:  13    -0.109363766420E+04    0.40652E-06   -0.10100E-05  3600   0.107E-02
   1 F= -.10936377E+04 E0= -.10936341E+04  d E =-.716442E-02  mag=     0.0000
  in kB      -0.15421    -0.15421   -17.08070     0.00000     0.00000     0.00000
  largest force 7.0 meV/Å
point 13
DAV:  12    -0.109363842340E+04   -0.66436E-06   -0.24240E-05  3304   0.977E-03
   1 F= -.10936384E+04 E0= -.10936348E+04  d E =-.719537E-02  mag=    -0.0000
  in kB      -0.27558    -0.27558   -17.12612     0.00000    -0.00000     0.00000
  largest force 24.9 meV/Å
point 14
DAV:  17    -0.109363815076E+04   -0.48235E-06   -0.29014E-05  3400   0.810E-03
   1 F= -.10936382E+04 E0= -.10936345E+04  d E =-.723453E-02  mag=     0.0000
  in kB      -0.78351    -0.78351   -17.31149     0.00000     0.00000     0.00000
  largest force 54.7 meV/Å
point 15
DAV:  17    -0.109363859880E+04   -0.23993E-05   -0.22289E-05  3248   0.698E-03
   1 F= -.10936386E+04 E0= -.10936350E+04  d E =-.720772E-02  mag=     0.0000
  in kB      -0.48388    -0.48388   -17.20136     0.00000     0.00000     0.00000
  largest force 15.6 meV/Å
```

The last point's cell, positions and forces are:

```
  volume of cell :     1952.69
      direct lattice vectors                 reciprocal lattice vectors
     7.543925119  0.000000000  0.000000000     0.132556989  0.000000000  0.000000000
     0.000000000  7.543925119  0.000000000     0.000000000  0.132556989  0.000000000
     0.000000000  0.000000000 34.311424200     0.000000000  0.000000000  0.029144812

 POSITION                                       TOTAL-FORCE (eV/Angst)
 -----------------------------------------------------------------------------------
      1.26078      2.51119     22.89423         0.000279     -0.000279     -0.000309
      6.26166      2.48969      0.06128        -0.001212     -0.001212      0.000055
      1.93125      5.70321      5.73916        -0.000042     -0.000042     -0.001702
      5.65692      5.65897     17.19382        -0.000047      0.000047     -0.000445
      0.00000      0.00000     19.90939         0.000000     -0.000000      0.000674
      3.77196      3.77196      2.96227         0.000000     -0.000000     -0.000306
      5.04192      6.27396     11.49050         0.000591     -0.000591     -0.001984
      5.03274      1.26078     22.89423         0.000279      0.000279     -0.000309
      5.65833      1.88637     28.64744         0.000066      0.000066      0.000340
      5.70321      5.61268      5.73916        -0.000042      0.000042     -0.001702
      3.77196      3.77196      8.52533         0.000000     -0.000000     -0.001608
      0.00000      0.00000     25.84006         0.000000     -0.000000     -0.000809
      2.48969      1.28227      0.06128        -0.001212      0.001212      0.000055
      1.26996      5.04192     11.49050         0.000591      0.000591     -0.001984
      1.88496      5.65692     17.19382        -0.000047     -0.000047     -0.000445
      1.88637      1.88559     28.64744         0.000066     -0.000066      0.000340
      0.00000      0.00000     31.45264         0.000000     -0.000000      0.002874
      3.77196      3.77196     14.47944         0.000000     -0.000000     -0.002825
      6.28315      5.03274     22.89423        -0.000279      0.000279     -0.000309
      1.28227      5.05423      0.06128         0.001212      0.001212      0.000055
      5.61268      1.84071      5.73916         0.000042      0.000042     -0.001702
      1.88701      1.88496     17.19382         0.000047     -0.000047     -0.000445
      3.77196      3.77196     19.90939         0.000000     -0.000000      0.000674
      0.00000      0.00000      2.96227         0.000000     -0.000000     -0.000306
      2.50200      1.26996     11.49050        -0.000591      0.000591     -0.001984
      2.51119      6.28315     22.89423        -0.000279     -0.000279     -0.000309
      1.88559      5.65756     28.64744        -0.000066     -0.000066      0.000340
      1.84071      1.93125      5.73916         0.000042     -0.000042     -0.001702
      0.00000      0.00000      8.52533         0.000000     -0.000000     -0.001608
      3.77196      3.77196     25.84006         0.000000     -0.000000     -0.000809
      5.05423      6.26166      0.06128         0.001212     -0.001212      0.000055
      6.27396      2.50200     11.49050        -0.000591     -0.000591     -0.001984
      5.65897      1.88701     17.19382         0.000047      0.000047     -0.000445
      5.65756      5.65833     28.64744        -0.000066      0.000066      0.000340
      3.77196      3.77196     31.45264         0.000000     -0.000000      0.002874
      0.00000      0.00000     14.47944         0.000000     -0.000000     -0.002825
      3.77196      3.77196      5.76423         0.000000     -0.000000     -0.000827
      0.00000      0.00000      5.76423         0.000000     -0.000000     -0.000827
      3.77196      3.77196     11.51591         0.000000     -0.000000     -0.000218
      0.00000      0.00000     11.51591         0.000000     -0.000000     -0.000218
      3.77196      0.00000     19.78088         0.000000     -0.000000      0.000191
      0.00000      3.77196      3.11929         0.000000     -0.000000     -0.003120
      0.00000      3.77196      8.44577         0.000000     -0.000000     -0.000788
      3.77196      0.00000     26.00061         0.000000     -0.000000     -0.000019
      3.77196      0.00000     31.19360         0.000000     -0.000000     -0.000916
      0.00000      3.77196     14.64128         0.000000     -0.000000     -0.000545
      0.00000      3.77196     19.78088         0.000000     -0.000000      0.000191
      3.77196      0.00000      3.11929         0.000000     -0.000000     -0.003120
      3.77196      0.00000      8.44577         0.000000     -0.000000     -0.000788
      0.00000      3.77196     26.00061         0.000000     -0.000000     -0.000019
      0.00000      3.77196     31.19360         0.000000     -0.000000     -0.000916
      3.77196      0.00000     14.64128         0.000000     -0.000000     -0.000545
      0.00000      0.00000      0.02246         0.000000     -0.000000      0.015623
      3.77196      3.77196      0.02246         0.000000     -0.000000      0.015623
      0.00000      0.00000     28.59336         0.000000     -0.000000      0.000527
      3.77196      3.77196     17.21025         0.000000     -0.000000     -0.000213
      3.77196      3.77196     28.59336         0.000000     -0.000000      0.000527
      0.00000      0.00000     17.21025         0.000000     -0.000000     -0.000213
      0.00000      0.00000     22.89433         0.000000     -0.000000      0.000396
      3.77196      3.77196     22.89433         0.000000     -0.000000      0.000396
 -----------------------------------------------------------------------------------
    total drift:                                0.000000      0.000000      0.032756
```

Its bands cross the Fermi level, so it has no gap.

Step 2:

```
point 1
DAV:  44    -0.109243427032E+04   -0.29646E-05   -0.23219E-05  3216   0.983E-03
   1 F= -.10924343E+04 E0= -.10924285E+04  d E =-.115486E-01  mag=    -0.0000
  in kB       0.13948     0.13948   -26.28651     0.00000     0.00000     0.00000
  largest force 222.9 meV/Å
point 2
DAV:  25    -0.109248067374E+04    0.77001E-07   -0.18051E-05  4632   0.996E-03
   1 F= -.10924807E+04 E0= -.10924744E+04  d E =-.126442E-01  mag=     0.0000
  in kB      -0.92505    -0.92505   -28.21375     0.00000     0.00000     0.00000
  largest force 136.3 meV/Å
point 3
DAV:  26    -0.109250637726E+04   -0.28703E-05   -0.29761E-05  3384   0.713E-03
   1 F= -.10925064E+04 E0= -.10924996E+04  d E =-.135014E-01  mag=    -0.0000
  in kB      -0.61517    -0.61517   -27.55330     0.00000     0.00000     0.00000
  largest force 53.5 meV/Å
point 4
DAV:  17    -0.109251110477E+04   -0.19856E-06   -0.23034E-05  5368   0.105E-02
   1 F= -.10925111E+04 E0= -.10925042E+04  d E =-.138675E-01  mag=    -0.0000
  in kB      -0.44497    -0.44497   -26.82066     0.00000     0.00000     0.00000
  largest force 33.3 meV/Å
point 5
DAV:  39    -0.109251109314E+04   -0.27049E-05   -0.28098E-05  3328   0.126E-02
   1 F= -.10925111E+04 E0= -.10925042E+04  d E =-.138761E-01  mag=    -0.0000
  in kB      -0.44752    -0.44752   -26.82350     0.00000     0.00000     0.00000
  largest force 33.8 meV/Å
point 6
DAV:  18    -0.109251331702E+04   -0.23055E-05   -0.26678E-05  3664   0.104E-02
   1 F= -.10925133E+04 E0= -.10925062E+04  d E =-.142006E-01  mag=     0.0000
  in kB      -0.52187    -0.52187   -25.96129     0.00000     0.00000     0.00000
  largest force 39.4 meV/Å
point 7
DAV:  18    -0.109251583507E+04    0.25164E-05   -0.27793E-05  3616   0.123E-02
   1 F= -.10925158E+04 E0= -.10925085E+04  d E =-.146322E-01  mag=    -0.0000
  in kB      -0.55609    -0.55609   -25.73713     0.00000     0.00000    -0.00000
  largest force 16.5 meV/Å
point 8
DAV:  13    -0.109251590964E+04   -0.56763E-06   -0.13955E-05  3456   0.834E-03
   1 F= -.10925159E+04 E0= -.10925085E+04  d E =-.147636E-01  mag=     0.0000
  in kB      -0.60697    -0.60697   -25.77661     0.00000     0.00000     0.00000
  largest force 44.0 meV/Å
point 9
DAV:  21    -0.109251592739E+04   -0.23923E-05   -0.25045E-05  2928   0.696E-03
   1 F= -.10925159E+04 E0= -.10925085E+04  d E =-.149536E-01  mag=    -0.0000
  in kB      -0.45996    -0.45996   -25.47500     0.00000    -0.00000     0.00000
  largest force 28.3 meV/Å
point 10
DAV:  13    -0.109251676589E+04    0.15473E-05   -0.17425E-06  2856   0.785E-03
   1 F= -.10925168E+04 E0= -.10925093E+04  d E =-.149831E-01  mag=    -0.0000
  in kB      -0.53242    -0.53242   -25.38383     0.00000    -0.00000     0.00000
  largest force 14.2 meV/Å
```

The last point's cell, positions and forces are:

```
  volume of cell :     1989.25
      direct lattice vectors                 reciprocal lattice vectors
     7.466363789  0.000000000  0.000000000     0.133934004  0.000000000  0.000000000
     0.000000000  7.466363789  0.000000000     0.000000000  0.133934004  0.000000000
     0.000000000  0.000000000 35.683881200     0.000000000  0.000000000  0.028023857

 POSITION                                       TOTAL-FORCE (eV/Angst)
 -----------------------------------------------------------------------------------
      1.22068      2.51250     23.80683        -0.000169      0.000169      0.002283
      6.21436      2.48118      0.13964        -0.000448     -0.000448     -0.002416
      2.17136      5.90454      5.99121        -0.002263     -0.002263      0.000720
      5.59744      5.60210     17.88606         0.000208     -0.000208     -0.004526
      0.00000      0.00000     20.77291         0.000000     -0.000000     -0.002666
      3.73318      3.73318      3.10967         0.000000     -0.000000     -0.000566
      4.96468      6.23487     11.94286         0.000523     -0.000523      0.002415
      4.95386      1.22068     23.80683        -0.000169     -0.000169      0.002283
      5.60010      1.86692     29.84462        -0.000122     -0.000122     -0.001536
      5.90454      5.29500      5.99121        -0.002263      0.002263      0.000720
      3.73318      3.73318      8.84722         0.000000     -0.000000      0.002293
      0.00000      0.00000     26.88620         0.000000     -0.000000     -0.008464
      2.48118      1.25201      0.13964        -0.000448      0.000448     -0.002416
      1.23150      4.96468     11.94286         0.000523      0.000523      0.002415
      1.86426      5.59744     17.88606         0.000208      0.000208     -0.004526
      1.86692      1.86627     29.84462        -0.000122      0.000122     -0.001536
      0.00000      0.00000     32.86650         0.000000     -0.000000      0.000796
      3.73318      3.73318     14.97269         0.000000     -0.000000     -0.001432
      6.24568      4.95386     23.80683         0.000169     -0.000169      0.002283
      1.25201      4.98519      0.13964         0.000448      0.000448     -0.002416
      5.29500      1.56182      5.99121         0.002263      0.002263      0.000720
      1.86892      1.86426     17.88606        -0.000208      0.000208     -0.004526
      3.73318      3.73318     20.77291         0.000000     -0.000000     -0.002666
      0.00000      0.00000      3.10967         0.000000     -0.000000     -0.000566
      2.50168      1.23150     11.94286        -0.000523      0.000523      0.002415
      2.51250      6.24568     23.80683         0.000169      0.000169      0.002283
      1.86627      5.59945     29.84462         0.000122      0.000122     -0.001536
      1.56182      2.17136      5.99121         0.002263     -0.002263      0.000720
      0.00000      0.00000      8.84722         0.000000     -0.000000      0.002293
      3.73318      3.73318     26.88620         0.000000     -0.000000     -0.008464
      4.98519      6.21436      0.13964         0.000448     -0.000448     -0.002416
      6.23487      2.50168     11.94286        -0.000523     -0.000523      0.002415
      5.60210      1.86892     17.88606        -0.000208     -0.000208     -0.004526
      5.59945      5.60010     29.84462         0.000122     -0.000122     -0.001536
      3.73318      3.73318     32.86650         0.000000     -0.000000      0.000796
      0.00000      0.00000     14.97269         0.000000     -0.000000     -0.001432
      3.73318      3.73318      5.99139         0.000000     -0.000000      0.000859
      0.00000      0.00000      5.99139         0.000000     -0.000000      0.000859
      3.73318      3.73318     11.92023         0.000000     -0.000000      0.000740
      0.00000      0.00000     11.92023         0.000000     -0.000000      0.000740
      3.73318      0.00000     20.59346         0.000000     -0.000000     -0.002611
      0.00000      3.73318      3.20571         0.000000     -0.000000     -0.001993
      0.00000      3.73318      8.82837         0.000000     -0.000000     -0.001016
      3.73318      0.00000     27.00226         0.000000     -0.000000      0.000367
      3.73318      0.00000     32.50396         0.000000     -0.000000      0.000333
      0.00000      3.73318     15.15708         0.000000     -0.000000      0.001484
      0.00000      3.73318     20.59346         0.000000     -0.000000     -0.002611
      3.73318      0.00000      3.20571         0.000000     -0.000000     -0.001993
      3.73318      0.00000      8.82837         0.000000     -0.000000     -0.001016
      0.00000      3.73318     27.00226         0.000000     -0.000000      0.000367
      0.00000      3.73318     32.50396         0.000000     -0.000000      0.000333
      3.73318      0.00000     15.15708         0.000000     -0.000000      0.001484
      0.00000      0.00000      0.04883         0.000000     -0.000000      0.014173
      3.73318      3.73318      0.04883         0.000000     -0.000000      0.014173
      0.00000      0.00000     29.58035         0.000000     -0.000000      0.003163
      3.73318      3.73318     17.79283         0.000000     -0.000000      0.003092
      3.73318      3.73318     29.58035         0.000000     -0.000000      0.003163
      0.00000      0.00000     17.79283         0.000000     -0.000000      0.003092
      0.00000      0.00000     23.67802         0.000000     -0.000000     -0.002432
      3.73318      3.73318     23.67802         0.000000     -0.000000     -0.002432
 -----------------------------------------------------------------------------------
    total drift:                               -0.000000      0.000000     -0.002478
```

Its bands cross the Fermi level, so it has no gap.

Step 3:

```
point 1
DAV:  64    -0.109119997414E+04   -0.59106E-06   -0.22974E-06  3344   0.751E-03
   1 F= -.10912000E+04 E0= -.10911910E+04  d E =-.179645E-01  mag=    -0.0000
  in kB       1.30548     1.30548   -22.43102     0.00000     0.00000     0.00000
  largest force 100.2 meV/Å
point 2
DAV:  65    -0.109122171197E+04   -0.10093E-05   -0.20663E-06  3690   0.514E-03
   1 F= -.10912217E+04 E0= -.10912150E+04  d E =-.133759E-01  mag=     0.0000
  in kB       2.05073     2.05073   -20.27283     0.00000    -0.00000     0.00000
  largest force 58.1 meV/Å
point 3
DAV:  31    -0.109115690946E+04    0.26111E-06   -0.65838E-06  4050   0.782E-03
   1 F= -.10911569E+04 E0= -.10911465E+04  d E =-.208824E-01  mag=    -0.0000
  in kB      -4.42706    -4.42706   -25.38037     0.00000     0.00000     0.00000
  largest force 62.2 meV/Å
point 4
DAV:  23    -0.109120083670E+04   -0.25980E-05   -0.25538E-05  4965   0.860E-03
   1 F= -.10912008E+04 E0= -.10911909E+04  d E =-.199353E-01  mag=    -0.0000
  in kB      -2.23965    -2.23965   -24.13748     0.00000     0.00000    -0.00000
  largest force 27.8 meV/Å
point 5
DAV:  29    -0.109122837466E+04    0.25354E-05   -0.40651E-06  4215   0.655E-03
   1 F= -.10912284E+04 E0= -.10912192E+04  d E =-.183470E-01  mag=    -0.0000
  in kB       0.05590     0.05590   -23.27735     0.00000    -0.00000     0.00000
  largest force 42.9 meV/Å
point 6
DAV:  19    -0.109124426482E+04    0.26440E-05   -0.14630E-05  4755   0.108E-02
   1 F= -.10912443E+04 E0= -.10912357E+04  d E =-.172149E-01  mag=     0.0000
  in kB      -0.24548    -0.24548   -24.00526     0.00000     0.00000    -0.00000
  largest force 47.6 meV/Å
point 7
DAV:  24    -0.109126958211E+04   -0.25279E-06   -0.98014E-06  5235   0.783E-03
   1 F= -.10912696E+04 E0= -.10912619E+04  d E =-.153997E-01  mag=     0.0000
  in kB       0.66275     0.66275   -24.47222     0.00000    -0.00000     0.00000
  largest force 92.5 meV/Å
point 8
DAV:  35    -0.109126957572E+04   -0.18553E-05   -0.20666E-05  4035   0.926E-03
   1 F= -.10912696E+04 E0= -.10912619E+04  d E =-.154004E-01  mag=     0.0000
  in kB       0.59376     0.59376   -24.56129     0.00000     0.00000    -0.00000
  largest force 92.6 meV/Å
point 9
DAV:  34    -0.109127029814E+04    0.12595E-05   -0.28206E-06  3420   0.610E-03
   1 F= -.10912703E+04 E0= -.10912614E+04  d E =-.178962E-01  mag=     0.0000
  in kB      -0.74386    -0.74386   -25.04015     0.00000     0.00000     0.00000
  largest force 118.2 meV/Å
point 10
DAV:  30    -0.109129968179E+04    0.15094E-05   -0.40865E-06  4185   0.637E-03
   1 F= -.10912997E+04 E0= -.10912921E+04  d E =-.150756E-01  mag=     0.0000
  in kB      -0.61580    -0.61580   -25.35649     0.00000     0.00000     0.00000
  largest force 40.6 meV/Å
point 11
DAV:  23    -0.109130155438E+04   -0.19922E-05   -0.20072E-05  4020   0.695E-03
   1 F= -.10913016E+04 E0= -.10912939E+04  d E =-.153972E-01  mag=    -0.0000
  in kB      -0.70545    -0.70545   -25.42936     0.00000     0.00000     0.00000
  largest force 67.3 meV/Å
point 12
DAV:  22    -0.109131018999E+04   -0.23328E-05   -0.23645E-05  3450   0.458E-03
   1 F= -.10913102E+04 E0= -.10913026E+04  d E =-.152344E-01  mag=    -0.0000
  in kB      -0.64110    -0.64110   -25.58871     0.00000     0.00000     0.00000
  largest force 20.5 meV/Å
point 13
DAV:  33    -0.109131020515E+04    0.16219E-05   -0.26021E-05  4545   0.171E-02
   1 F= -.10913102E+04 E0= -.10913026E+04  d E =-.152107E-01  mag=     0.0000
  in kB      -0.81925    -0.81925   -25.77011     0.00000     0.00000    -0.00000
  largest force 23.8 meV/Å
point 14
DAV:  22    -0.109130864405E+04   -0.24820E-05   -0.26640E-05  3675   0.620E-03
   1 F= -.10913086E+04 E0= -.10913011E+04  d E =-.150529E-01  mag=    -0.0000
  in kB      -0.35867    -0.35867   -25.23503     0.00000     0.00000     0.00000
  largest force 63.5 meV/Å
point 15
DAV:  22    -0.109131158266E+04   -0.26543E-05   -0.24274E-05  3855   0.620E-03
   1 F= -.10913116E+04 E0= -.10913040E+04  d E =-.150882E-01  mag=    -0.0000
  in kB      -0.37035    -0.37035   -25.49376     0.00000     0.00000     0.00000
  largest force 19.7 meV/Å
point 16
DAV:  18    -0.109131224075E+04   -0.50676E-06   -0.29543E-05  4425   0.888E-03
   1 F= -.10913122E+04 E0= -.10913047E+04  d E =-.150558E-01  mag=     0.0000
  in kB      -0.40093    -0.40093   -25.49958     0.00000     0.00000     0.00000
  largest force 30.3 meV/Å
point 17
DAV:  13    -0.109131325092E+04   -0.21563E-05   -0.29553E-05  4005   0.654E-03
   1 F= -.10913133E+04 E0= -.10913057E+04  d E =-.150679E-01  mag=     0.0000
  in kB      -0.43885    -0.43885   -25.46708     0.00000     0.00000     0.00000
  largest force 30.1 meV/Å
point 18
DAV:  15    -0.109131335207E+04   -0.11274E-05   -0.23576E-05  3960   0.538E-03
   1 F= -.10913134E+04 E0= -.10913058E+04  d E =-.150826E-01  mag=     0.0000
  in kB      -0.40887    -0.40887   -25.36308     0.00000    -0.00000     0.00000
  largest force 12.4 meV/Å
```

The last point's cell, positions and forces are:

```
  volume of cell :     2038.29
      direct lattice vectors                 reciprocal lattice vectors
     7.411054890  0.000000000  0.000000000     0.134933557  0.000000000  0.000000000
     0.000000000  7.411054890  0.000000000     0.000000000  0.134933557  0.000000000
     0.000000000  0.000000000 37.111236400     0.000000000  0.000000000  0.026946017

 POSITION                                       TOTAL-FORCE (eV/Angst)
 -----------------------------------------------------------------------------------
      1.20721      2.49832     24.65578        -0.001108      0.001108     -0.002696
      6.17239      2.46686      0.52068        -0.002390     -0.002390     -0.006033
      2.21233      5.91786      6.42893        -0.001574     -0.001574     -0.003242
      5.56086      5.55572     18.46216         0.000443     -0.000443      0.000488
      0.00000      0.00000     21.48825         0.000000     -0.000000      0.009889
      3.70553      3.70553      3.50792         0.000000     -0.000000     -0.012411
      4.91755      6.19903     12.45226         0.000806     -0.000806      0.000705
      4.91274      1.20721     24.65578        -0.001108     -0.001108     -0.002696
      5.56318      1.85765     30.92809        -0.000063     -0.000063      0.001730
      5.91786      5.19872      6.42893        -0.001574      0.001574     -0.003242
      3.70553      3.70553      9.28373         0.000000     -0.000000     -0.004134
      0.00000      0.00000     27.79089         0.000000     -0.000000      0.012453
      2.46686      1.23866      0.52068        -0.002390      0.002390     -0.006033
      1.21203      4.91755     12.45226         0.000806      0.000806      0.000705
      1.85533      5.56086     18.46216         0.000443      0.000443      0.000488
      1.85765      1.84788     30.92809        -0.000063      0.000063      0.001730
      0.00000      0.00000     34.60492         0.000000     -0.000000      0.004406
      3.70553      3.70553     15.43726         0.000000     -0.000000     -0.006485
      6.20385      4.91274     24.65578         0.001108     -0.001108     -0.002696
      1.23866      4.94419      0.52068         0.002390      0.002390     -0.006033
      5.19872      1.49320      6.42893         0.001574      0.001574     -0.003242
      1.85019      1.85533     18.46216        -0.000443      0.000443      0.000488
      3.70553      3.70553     21.48825         0.000000     -0.000000      0.009889
      0.00000      0.00000      3.50792         0.000000     -0.000000     -0.012411
      2.49350      1.21203     12.45226        -0.000806      0.000806      0.000705
      2.49832      6.20385     24.65578         0.001108      0.001108     -0.002696
      1.84788      5.55341     30.92809         0.000063      0.000063      0.001730
      1.49320      2.21233      6.42893         0.001574     -0.001574     -0.003242
      0.00000      0.00000      9.28373         0.000000     -0.000000     -0.004134
      3.70553      3.70553     27.79089         0.000000     -0.000000      0.012453
      4.94419      6.17239      0.52068         0.002390     -0.002390     -0.006033
      6.19903      2.49350     12.45226        -0.000806     -0.000806      0.000705
      5.55572      1.85019     18.46216        -0.000443     -0.000443      0.000488
      5.55341      5.56318     30.92809         0.000063     -0.000063      0.001730
      3.70553      3.70553     34.60492         0.000000     -0.000000      0.004406
      0.00000      0.00000     15.43726         0.000000     -0.000000     -0.006485
      3.70553      3.70553      6.33288         0.000000     -0.000000      0.005818
      0.00000      0.00000      6.33288         0.000000     -0.000000      0.005818
      3.70553      3.70553     12.28777         0.000000     -0.000000      0.008787
      0.00000      0.00000     12.28777         0.000000     -0.000000      0.008787
      3.70553      0.00000     21.27091         0.000000     -0.000000     -0.002255
      0.00000      3.70553      3.54139         0.000000     -0.000000      0.006442
      0.00000      3.70553      9.24941         0.000000     -0.000000      0.005359
      3.70553      0.00000     27.88133         0.000000     -0.000000     -0.009329
      3.70553      0.00000     33.87786         0.000000     -0.000000     -0.009367
      0.00000      3.70553     15.62908         0.000000     -0.000000      0.004446
      0.00000      3.70553     21.27091         0.000000     -0.000000     -0.002255
      3.70553      0.00000      3.54139         0.000000     -0.000000      0.006442
      3.70553      0.00000      9.24941         0.000000     -0.000000      0.005359
      0.00000      3.70553     27.88133         0.000000     -0.000000     -0.009329
      0.00000      3.70553     33.87786         0.000000     -0.000000     -0.009367
      3.70553      0.00000     15.62908         0.000000     -0.000000      0.004446
      0.00000      0.00000      0.31242         0.000000     -0.000000      0.000119
      3.70553      3.70553      0.31242         0.000000     -0.000000      0.000119
      0.00000      0.00000     30.40466         0.000000     -0.000000      0.003193
      3.70553      3.70553     18.17460         0.000000     -0.000000      0.000892
      3.70553      3.70553     30.40466         0.000000     -0.000000      0.003193
      0.00000      0.00000     18.17460         0.000000     -0.000000      0.000892
      0.00000      0.00000     24.32823         0.000000     -0.000000      0.000270
      3.70553      3.70553     24.32823         0.000000     -0.000000      0.000270
 -----------------------------------------------------------------------------------
    total drift:                               -0.000000     -0.000000     -0.071760
```

Its bands cross the Fermi level, so it has no gap.

The table follows the longest of each kind of bond that the unstrained crystal has, which are the contacts within 1.2 times an atom's nearest distance and under 1 Å longer than the sum of the covalent radii, or else under 1.1 times that sum, counting only a cation's distances to anions. Together, the steps are:

| strain (%) | stress (GPa) | energy (meV/atom) | volume (Å³/atom) | space group | gap on the mesh (eV) | cell's moment (μB) | largest atom's moment (μB) | longest Ca–Cl (Å) | longest Cs–Cl (Å) | longest Eu–Cl (Å) | longest Hg–Cl (Å) | longest Pb–Cl (Å) | longest Sr–Cl (Å) |
| --- | --- | --- | --- | --- | --- | --- | --- | --- | --- | --- | --- | --- | --- |
| 0.00 | -0.002 | 0.00 | 31.982 | P4bm | 0.098 | 0.00 | 6.86 | 2.697 | 3.818 | 2.845 | 2.696 | 2.871 | 2.873 |
| 4.00 | 1.662 | 6.97 | 32.545 | P4bm | none | 0.00 | 6.80 | 2.802 | 3.845 | 2.940 | 2.859 | 2.985 | 2.991 |
| 8.16 | 2.482 | 25.73 | 33.154 | P4bm | none | 0.00 | 6.75 | 2.882 | 4.181 | 3.061 | 3.286 | 3.208 | 3.073 |
| 12.49 | 2.481 | 45.79 | 33.971 | P4bm | none | 0.00 | 6.72 | 2.951 | 4.258 | 3.195 | 4.200 | 3.463 | 3.149 |

In the relaxed steps the other five stresses stay within 0.011 GPa of the unstrained cell's. The first step's rise in stress over its strain is 41.6 GPa, where the elastic tensor, calculated separately, gives 49.6 for a very small one. The work of a step is the mean of stress times volume at its two ends, times its logarithmic strain, summed over the components. Up to step 2 that comes to 23.4 meV per atom, against a rise in energy of 25.7.

The highest stress is 2.48 GPa, at step 2, so the peak lies at a strain between 4.0 and 12.5%. If the curve bends downwards, no step rises by more than the one before it, so the peak is at most 2 × 1.662 − (-0.002) = 3.33 GPa. The strength is then 2.48 to 3.33 GPa. At step 3 the bond that has stretched most in proportion, which need not be the longest, is Hg–Cl, from 2.64 Å at rest to 4.20.

### The shear on (0 0 1) along [0 1 0]

In Cartesian axes the plane's normal is (0.00, 0.00, 1.00), and the side that it faces slides along (0.00, 1.00, 0.00). Each step adds a strain of 5.3% to the last cell.

Step 1:

```
point 1
DAV:  42    -0.109390369380E+04   -0.24620E-05   -0.25316E-05  4040   0.900E-03
   1 F= -.10939037E+04 E0= -.10939035E+04  d E =-.476269E-03  mag=     0.0000
  in kB      -0.56608    -0.58894    -0.62308     0.00000    -4.76785     0.00000
  largest force 47.2 meV/Å
point 2
DAV:  42    -0.109390369380E+04   -0.24621E-05   -0.25316E-05  4040   0.900E-03
   1 F= -.10939037E+04 E0= -.10939035E+04  d E =-.476269E-03  mag=     0.0000
  in kB      -0.56608    -0.58894    -0.62308     0.00000    -4.76786     0.00000
  largest force 47.2 meV/Å
point 3
DAV:  42    -0.109390369380E+04   -0.24627E-05   -0.25317E-05  4040   0.900E-03
   1 F= -.10939037E+04 E0= -.10939035E+04  d E =-.476269E-03  mag=    -0.0000
  in kB      -0.56608    -0.58894    -0.62308     0.00000    -4.76786     0.00000
  largest force 47.2 meV/Å
point 4
DAV:  18    -0.109391077697E+04   -0.22634E-05   -0.13879E-05  4264   0.941E-03
   1 F= -.10939108E+04 E0= -.10939105E+04  d E =-.618091E-03  mag=     0.0000
  in kB      -0.54050    -0.51207    -0.62184     0.00000    -4.49275     0.00000
  largest force 19.3 meV/Å
point 5
DAV:  20    -0.109391162295E+04   -0.23476E-05   -0.23529E-05  3848   0.601E-03
   1 F= -.10939116E+04 E0= -.10939114E+04  d E =-.527380E-03  mag=     0.0000
  in kB      -0.56237    -0.57117    -0.58665     0.00000    -4.50356     0.00000
  largest force 28.3 meV/Å
point 6
DAV:  42    -0.109391161942E+04   -0.25658E-05   -0.25545E-05  4088   0.963E-03
   1 F= -.10939116E+04 E0= -.10939114E+04  d E =-.528857E-03  mag=    -0.0000
  in kB      -0.55958    -0.56726    -0.58362     0.00000    -4.50384     0.00000
  largest force 8.7 meV/Å
```

The last point's cell, positions and forces are:

```
  volume of cell :     1916.86
      direct lattice vectors                 reciprocal lattice vectors
     7.626698800  0.000000000  0.000000000     0.131118329  0.000000000  0.000000000
     0.000000000  7.624322500  0.000000000     0.000000000  0.131159195 -0.006998788
     0.000000000  1.759045500 32.964992700     0.000000000 -0.000000000  0.030335211

 POSITION                                       TOTAL-FORCE (eV/Angst)
 -----------------------------------------------------------------------------------
      1.31962      3.67615     22.10837         0.000835     -0.000540     -0.001201
      6.28210      2.49685      0.07442        -0.000382      0.002402     -0.000214
      1.93888      6.04015      5.56193        -0.000094      0.000573      0.001521
      5.71969      6.57328     16.54671        -0.000512     -0.000272     -0.002001
      0.03308      8.56740     19.15065         0.000579      0.001200     -0.002076
      3.72705      4.00014      2.82858         0.000819     -0.002764      0.002303
      5.12936      6.88102     11.15298        -0.000454     -0.000723     -0.001223
      5.13242      2.49252     21.92954        -0.000424      0.000104      0.000012
      5.72492      3.40165     27.49877        -0.000971      0.002126     -0.000095
      5.75523      5.97240      5.46233        -0.000579      0.001160      0.000919
      3.90186      4.20980      8.20758        -0.000218      0.000344      0.001021
      7.58851      1.39629     24.87187        -0.000110     -0.000676     -0.001248
      2.48580      3.10944     32.88240         0.000232      0.001661      0.002611
      1.33385      5.71142     10.98275        -0.000256      0.000084      0.000665
      1.90425      6.57385     16.55204         0.000081     -0.001113     -0.001089
      1.90591      3.40083     27.49825         0.000738      0.002237      0.000784
      7.59102      9.21285     30.12030        -0.000266      0.000321     -0.001154
      3.77456      4.58506     13.94467         0.000186     -0.001493     -0.001275
      6.30763      6.30468     21.92954         0.000424      0.000104      0.000012
      1.32755      6.92161     32.88240        -0.000232      0.001661      0.002611
      5.68482      2.16024      5.46233         0.000579      0.001160      0.000919
      1.90910      2.76169     16.55204        -0.000081     -0.001113     -0.001089
      3.78027      4.75524     19.15065        -0.000579      0.001200     -0.002076
      0.08630      0.18798      2.82858        -0.000819     -0.002764      0.002303
      2.47950      1.89925     10.98275         0.000256      0.000084      0.000665
      2.49372      7.48831     22.10837        -0.000835     -0.000540     -0.001201
      1.90744      7.21299     27.49825        -0.000738      0.002237      0.000784
      1.87447      2.22799      5.56193         0.000094      0.000573      0.001521
      7.53819      8.02196      8.20758         0.000218      0.000344      0.001021
      3.85153      5.20845     24.87187         0.000110     -0.000676     -0.001248
      5.15795      6.30901      0.07442         0.000382      0.002402     -0.000214
      6.31069      3.06885     11.15298         0.000454     -0.000723     -0.001223
      5.72036      2.76112     16.54671         0.000512     -0.000272     -0.002001
      5.71513      7.21381     27.49877         0.000971      0.002126     -0.000095
      3.84903      5.40069     30.12030         0.000266      0.000321     -0.001154
      0.03879      0.77290     13.94467        -0.000186     -0.001493     -0.001275
      3.81409      4.10171      5.52560         0.000468      0.001442     -0.002012
      7.62596      7.91387      5.52560        -0.000468      0.001442     -0.002012
      3.81962      4.38172     11.07633        -0.000798      0.000450     -0.001341
      7.62043      8.19388     11.07633         0.000798      0.000450     -0.001341
      3.84429      8.54392     19.01424        -0.001470     -0.001689      0.001532
      7.60826      4.02997      2.95672         0.000319      0.000745     -0.000695
      0.02444      4.17678      8.11115        -0.001109      0.001072     -0.001617
      3.78404      1.42816     25.01654         0.001380      0.002170      0.001081
      3.79460      9.19094     29.92984         0.000033     -0.002004      0.000626
      7.60848      4.60159     14.10147        -0.000187     -0.000834     -0.001554
      7.59576      4.73175     19.01424         0.001470     -0.001689      0.001532
      3.83179      0.21781      2.95672        -0.000319      0.000745     -0.000695
      3.78891      7.98894      8.11115         0.001109      0.001072     -0.001617
      0.02931      5.24032     25.01654        -0.001380      0.002170      0.001081
      0.01875      5.37878     29.92984        -0.000033     -0.002004      0.000626
      3.83156      0.78943     14.10147         0.000187     -0.000834     -0.001554
      0.00590      1.78559     32.95044        -0.001771     -0.008081      0.002751
      3.80745      5.59776     32.95044         0.001771     -0.008081      0.002751
      7.62001      1.49176     27.48593         0.000210      0.003597     -0.000929
      3.80630      4.66781     16.55157         0.000689     -0.000975      0.002139
      3.82003      5.30392     27.48593        -0.000210      0.003597     -0.000929
      0.00705      8.47997     16.55157        -0.000689     -0.000975      0.002139
      7.62647      1.17835     22.01610         0.000051     -0.000523      0.001759
      3.81358      4.99052     22.01610        -0.000051     -0.000523      0.001759
 -----------------------------------------------------------------------------------
    total drift:                               -0.000000      0.003956     -0.001749
```

The levels, in eV, are:

```
on the mesh  k = 0.3333 0.3333 0.0000  spin 2  highest filled 2.3388  lowest empty 3.5183
on the mesh  k = 0.0000 0.0000 0.0000  spin 1  highest filled 2.2582  lowest empty 2.4374
```

The gap is 2.4374 − 2.3388 = 0.0986 eV.

Step 2:

```
point 1
DAV:  43    -0.109346227753E+04   -0.27839E-05   -0.28910E-05  3960   0.903E-03
   1 F= -.10934623E+04 E0= -.10934620E+04  d E =-.461941E-03  mag=    -0.0000
  in kB      -0.61479    -0.71523    -0.65218     0.00000    -9.57926     0.00000
  largest force 42.8 meV/Å
point 2
DAV:  21    -0.109346702819E+04   -0.26812E-05   -0.21373E-05  4392   0.985E-03
   1 F= -.10934670E+04 E0= -.10934668E+04  d E =-.544720E-03  mag=    -0.0000
  in kB      -0.54423    -0.51966    -0.63449     0.00000    -9.45597     0.00000
  largest force 63.0 meV/Å
point 3
DAV:  40    -0.109346727861E+04    0.28040E-05   -0.46547E-06  4575   0.640E-03
   1 F= -.10934673E+04 E0= -.10934670E+04  d E =-.591561E-03  mag=    -0.0000
  in kB      -0.47309    -0.44293    -0.57042     0.00000    -9.46125     0.00000
  largest force 20.2 meV/Å
point 4
DAV:  18    -0.109346733032E+04   -0.24546E-05   -0.28576E-05  5940   0.103E-02
   1 F= -.10934673E+04 E0= -.10934671E+04  d E =-.478300E-03  mag=    -0.0000
  in kB      -0.63027    -0.64246    -0.61260     0.00000    -9.48102     0.00000
  largest force 20.4 meV/Å
point 5
DAV:  17    -0.109346796851E+04   -0.25020E-05   -0.26868E-05  4680   0.568E-03
   1 F= -.10934680E+04 E0= -.10934677E+04  d E =-.474813E-03  mag=    -0.0000
  in kB      -0.60806    -0.61395    -0.61631     0.00000    -9.48177     0.00000
  largest force 27.6 meV/Å
point 6
DAV:  15    -0.109346805164E+04   -0.20526E-05   -0.25288E-05  5550   0.783E-03
   1 F= -.10934681E+04 E0= -.10934678E+04  d E =-.469491E-03  mag=    -0.0000
  in kB      -0.52201    -0.51349    -0.56673     0.00000    -9.47435     0.00000
  largest force 23.8 meV/Å
point 7
DAV:  13    -0.109346807497E+04   -0.17651E-05   -0.26555E-05  4950   0.770E-03
   1 F= -.10934681E+04 E0= -.10934678E+04  d E =-.469909E-03  mag=    -0.0000
  in kB      -0.56529    -0.57444    -0.58782     0.00000    -9.47919     0.00000
  largest force 14.7 meV/Å
point 8
DAV:  12    -0.109346809080E+04   -0.25372E-05   -0.21426E-05  4770   0.716E-03
   1 F= -.10934681E+04 E0= -.10934679E+04  d E =-.441573E-03  mag=     0.0000
  in kB      -0.53256    -0.53931    -0.57162     0.00000    -9.47611     0.00000
  largest force 33.4 meV/Å
point 9
DAV:  10    -0.109346812588E+04   -0.21238E-05   -0.21839E-05  5070   0.888E-03
   1 F= -.10934681E+04 E0= -.10934679E+04  d E =-.425445E-03  mag=     0.0000
  in kB      -0.52790    -0.52267    -0.55959     0.00000    -9.47499     0.00000
  largest force 14.6 meV/Å
point 10
DAV:   7    -0.109346817534E+04    0.48326E-06   -0.10789E-05  5415   0.801E-03
   1 F= -.10934682E+04 E0= -.10934680E+04  d E =-.428887E-03  mag=    -0.0000
  in kB      -0.49199    -0.46440    -0.52194     0.00000    -9.47854     0.00000
  largest force 5.2 meV/Å
```

The last point's cell, positions and forces are:

```
  volume of cell :     1911.40
      direct lattice vectors                 reciprocal lattice vectors
     7.630373851  0.000000000  0.000000000     0.131055178  0.000000000  0.000000000
     0.000000000  7.611986218 -0.000000000     0.000000000  0.131371757 -0.014017998
    -0.000000000  3.511487509 32.908427146    -0.000000000  0.000000000  0.030387353

 POSITION                                       TOTAL-FORCE (eV/Angst)
 -----------------------------------------------------------------------------------
      1.33094      4.85275     22.13965        -0.000521      0.001319     -0.000583
      6.26912      2.48829      0.13290         0.000702     -0.001303      0.001177
      1.98865      6.36663      5.60359         0.000401      0.000551      0.001025
      5.71857      7.41828     16.51799        -0.000172      0.000066     -0.000564
      0.06746      9.51295     19.12299         0.000086      0.000829     -0.000266
      3.65582      4.16477      2.82246        -0.000420     -0.000025      0.002773
      5.12935      7.45934     11.20245         0.000035      0.000462     -0.000354
      5.13925      3.65835     21.82212         0.000794      0.000871     -0.000524
      5.74014      4.89019     27.44639         0.000249      0.000411      0.000468
      5.80713      6.19881      5.40505         0.000119      0.000009      0.000588
      3.97914      4.60092      8.19828         0.000272      0.000084      0.000824
      7.55197      2.77973     24.81957        -0.000486     -0.000077     -0.000611
      2.48881      4.85163     32.76272        -0.000749     -0.001643      0.001422
      1.35354      6.28876     10.90209         0.000134      0.000299     -0.000045
      1.89849      7.42421     16.52697        -0.000010     -0.000383     -0.001048
      1.91517      4.90153     27.45019         0.000828      0.000365     -0.000430
      7.56574     10.79022     30.07029         0.000559     -0.000271     -0.000125
      3.74660      5.34109     13.91897         0.000230     -0.000183     -0.001363
      6.30631      7.46434     21.82212        -0.000794      0.000871     -0.000524
      1.32637      8.65762     32.76272         0.000749     -0.001643      0.001422
      5.63843      2.39282      5.40505        -0.000119      0.000009      0.000588
      1.91670      3.61822     16.52697         0.000010     -0.000383     -0.001048
      3.74772      5.70695     19.12299        -0.000086      0.000829     -0.000266
      0.15937      0.35878      2.82246         0.000420     -0.000025      0.002773
      2.46164      2.48277     10.90209        -0.000134      0.000299     -0.000045
      2.48424      8.65874     22.13965         0.000521      0.001319     -0.000583
      1.90002      8.70753     27.45019        -0.000828      0.000365     -0.000430
      1.82654      2.56063      5.60359        -0.000401      0.000551      0.001025
      7.46642      8.40692      8.19828        -0.000272      0.000084      0.000824
      3.89359      6.58572     24.81957         0.000486     -0.000077     -0.000611
      5.17645      6.29428      0.13290        -0.000702     -0.001303      0.001177
      6.31621      3.65335     11.20245        -0.000035      0.000462     -0.000354
      5.72699      3.61229     16.51799         0.000172      0.000066     -0.000564
      5.70542      8.69619     27.44639        -0.000249      0.000411      0.000468
      3.87982      6.98423     30.07029        -0.000559     -0.000271     -0.000125
      0.06859      1.53510     13.91897        -0.000230     -0.000183     -0.001363
      3.81656      4.38186      5.51797        -0.000196      0.000577     -0.001842
      7.62900      8.18785      5.51797         0.000196      0.000577     -0.001842
      3.82880      4.95261     11.05796        -0.000102      0.000693      0.000890
      7.61676      8.75861     11.05796         0.000102      0.000693      0.000890
      3.87126      9.46631     18.99218        -0.000048     -0.000119      0.000006
      7.58165      4.20979      2.93335         0.000062     -0.000078      0.000290
      0.05647      4.56227      8.11559         0.000026      0.000507      0.000475
      3.75637      2.84221     24.96074         0.000602      0.001183      0.000223
      3.78375     10.74628     29.88425         0.000281     -0.001848      0.000498
      7.59724      5.37336     14.07201         0.000219      0.000629      0.000965
      7.57430      5.66032     18.99218         0.000048     -0.000119      0.000006
      3.86391      0.40379      2.93335        -0.000062     -0.000078      0.000290
      3.75871      8.36826      8.11559        -0.000026      0.000507      0.000475
      0.05882      6.64820     24.96074        -0.000602      0.001183      0.000223
      0.03143      6.94028     29.88425        -0.000281     -0.001848      0.000498
      3.84832      1.56737     14.07201        -0.000219      0.000629      0.000965
      0.01226      3.53904     32.89595         0.001662     -0.004926     -0.000763
      3.80292      7.34504     32.89595        -0.001662     -0.004926     -0.000763
      7.61772      2.98835     27.43402        -0.000048     -0.000091      0.000406
      3.80242      5.51994     16.52565        -0.000057     -0.001264     -0.003466
      3.82784      6.79434     27.43402         0.000048     -0.000091      0.000406
      0.01276      9.32594     16.52565         0.000057     -0.001264     -0.003466
      7.62879      2.35417     21.97697         0.000211      0.003357     -0.000047
      3.81677      6.16016     21.97697        -0.000211      0.003357     -0.000047
 -----------------------------------------------------------------------------------
    total drift:                                0.000000     -0.012351      0.004956
```

The levels, in eV, are:

```
on the mesh  k = 0.3333 0.3333 0.0000  spin 2  highest filled 2.3432  lowest empty 3.5278
on the mesh  k = 0.0000 0.0000 0.0000  spin 1  highest filled 2.2669  lowest empty 2.4451
```

The gap is 2.4451 − 2.3432 = 0.1019 eV.

Step 3:

```
point 1
DAV:  41    -0.109266512149E+04   -0.25985E-05   -0.26385E-05  4136   0.108E-02
   1 F= -.10926651E+04 E0= -.10926648E+04  d E =-.575880E-03  mag=    -0.0000
  in kB      -0.53480    -1.69155    -0.92878     0.00000   -15.79726     0.00000
  largest force 40.6 meV/Å
point 2
DAV:  18    -0.109269385010E+04   -0.21303E-05   -0.21066E-05  5424   0.121E-02
   1 F= -.10926939E+04 E0= -.10926936E+04  d E =-.416361E-03  mag=     0.0000
  in kB      -0.68558    -0.57798    -0.51575     0.00000   -14.95502     0.00000
  largest force 19.4 meV/Å
point 3
DAV:  21    -0.109269748660E+04   -0.20770E-05   -0.20974E-05  3960   0.720E-03
   1 F= -.10926975E+04 E0= -.10926973E+04  d E =-.362404E-03  mag=     0.0000
  in kB      -0.55272    -0.48503    -0.46626     0.00000   -14.91712     0.00000
  largest force 28.7 meV/Å
point 4
DAV:  43    -0.109269748271E+04   -0.26503E-05   -0.26602E-05  3824   0.849E-03
   1 F= -.10926975E+04 E0= -.10926973E+04  d E =-.364238E-03  mag=    -0.0000
  in kB      -0.55566    -0.48784    -0.46800     0.00000   -14.91764     0.00000
  largest force 22.3 meV/Å
point 5
DAV:  18    -0.109270225963E+04   -0.20700E-05   -0.19734E-05  4512   0.107E-02
   1 F= -.10927023E+04 E0= -.10927021E+04  d E =-.391665E-03  mag=    -0.0000
  in kB      -0.53877    -0.51690    -0.39619     0.00000   -14.83626     0.00000
  largest force 27.0 meV/Å
point 6
DAV:  36    -0.109270226173E+04   -0.15049E-05   -0.18859E-05  4965   0.922E-03
   1 F= -.10927023E+04 E0= -.10927021E+04  d E =-.379512E-03  mag=    -0.0000
  in kB      -0.43372    -0.41375    -0.30855     0.00000   -14.83995     0.00000
  largest force 23.2 meV/Å
point 7
DAV:  18    -0.109271238181E+04   -0.24910E-05   -0.25835E-05  5850   0.106E-02
   1 F= -.10927124E+04 E0= -.10927122E+04  d E =-.401970E-03  mag=    -0.0000
  in kB      -0.63017    -0.58642    -0.37777     0.00000   -14.57310     0.00000
  largest force 37.4 meV/Å
point 8
DAV:  20    -0.109272392833E+04   -0.15540E-05   -0.28322E-05  5790   0.839E-03
   1 F= -.10927239E+04 E0= -.10927238E+04  d E =-.176264E-03  mag=    -0.0000
  in kB       0.30302     0.42224     0.47873     0.00000   -13.82740     0.00000
  largest force 132.9 meV/Å
point 9
DAV:  21    -0.109274637173E+04   -0.19872E-05   -0.24440E-05  5415   0.652E-03
   1 F= -.10927464E+04 E0= -.10927463E+04  d E =-.808441E-04  mag=     0.0000
  in kB      -0.28524    -0.06748    -0.03008     0.00000   -13.42989     0.00000
  largest force 46.2 meV/Å
point 10
DAV:  23    -0.109277353868E+04   -0.23411E-05   -0.24815E-05  5190   0.648E-03
   1 F= -.10927735E+04 E0= -.10927735E+04  d E =-.124051E-04  mag=     0.0000
  in kB      -1.07844    -0.80924    -1.01104     0.00000   -12.61422     0.00000
  largest force 82.8 meV/Å
point 11
DAV:  34    -0.109277353935E+04   -0.67360E-06   -0.29048E-05  5295   0.116E-02
   1 F= -.10927735E+04 E0= -.10927735E+04  d E =-.144712E-04  mag=    -0.0000
  in kB      -1.10449    -0.83808    -1.05249     0.00000   -12.61370     0.00000
  largest force 82.4 meV/Å
point 12
DAV:  23    -0.109279809841E+04   -0.27991E-05   -0.28941E-05  5145   0.681E-03
   1 F= -.10927981E+04 E0= -.10927981E+04  d E =-.207146E-05  mag=    -0.0000
  in kB      -0.67228    -0.43768    -0.30760     0.00000   -12.18199     0.00000
  largest force 33.0 meV/Å
point 13
DAV:  26    -0.109283610861E+04   -0.20080E-05   -0.22419E-05  5010   0.714E-03
   1 F= -.10928361E+04 E0= -.10928361E+04  d E =-.158570E-11  mag=     0.0000
  in kB      -0.10073    -0.09520     0.33288     0.00000   -11.25227     0.00000
  largest force 72.7 meV/Å
point 14
DAV:  27    -0.109286718912E+04   -0.20207E-05   -0.22452E-05  5280   0.842E-03
   1 F= -.10928672E+04 E0= -.10928672E+04  d E =-.902615E-11  mag=    -0.0000
  in kB      -0.20771    -0.24578    -0.15323     0.00000   -10.30555     0.00000
  largest force 43.2 meV/Å
point 15
DAV:  28    -0.109288215654E+04   -0.19054E-05   -0.22321E-05  4980   0.561E-03
   1 F= -.10928822E+04 E0= -.10928822E+04  d E =-.110172E-06  mag=     0.0000
  in kB      -0.58296    -0.59142    -0.80345     0.00000    -9.73394     0.00000
  largest force 59.1 meV/Å
point 16
DAV:  24    -0.109288149666E+04   -0.21605E-05   -0.21658E-05  5010   0.612E-03
   1 F= -.10928815E+04 E0= -.10928815E+04  d E =-.334005E-11  mag=     0.0000
  in kB      -0.33051    -0.15935    -0.53076     0.00000    -9.13928     0.00000
  largest force 123.6 meV/Å
point 17
DAV:  23    -0.109288767988E+04   -0.23723E-05   -0.25958E-05  5385   0.799E-03
   1 F= -.10928877E+04 E0= -.10928877E+04  d E =-.249872E-08  mag=     0.0000
  in kB      -0.69517    -0.61073    -0.62899     0.00000    -9.66332     0.00000
  largest force 31.4 meV/Å
point 18
DAV:  22    -0.109289026161E+04   -0.21195E-05   -0.21086E-05  4845   0.688E-03
   1 F= -.10928903E+04 E0= -.10928903E+04  d E =-.684703E-11  mag=     0.0000
  in kB      -0.33423    -0.40839    -0.39048     0.00000    -9.53321     0.00000
  largest force 35.8 meV/Å
point 19
DAV:  20    -0.109289387437E+04   -0.17842E-05   -0.20429E-05  4965   0.684E-03
   1 F= -.10928939E+04 E0= -.10928939E+04  d E =-.317293E-11  mag=    -0.0000
  in kB      -0.56979    -0.49757    -0.47250     0.00000    -9.27566     0.00000
  largest force 25.5 meV/Å
point 20
DAV:  16    -0.109289770018E+04    0.33796E-06   -0.20558E-05  8010   0.113E-02
   1 F= -.10928977E+04 E0= -.10928977E+04  d E =-.779087E-14  mag=     0.0000
  in kB      -0.10245    -0.22394    -0.26188     0.00000    -8.98740     0.00000
  largest force 65.1 meV/Å
point 21
DAV:  17    -0.109290213613E+04   -0.20815E-05   -0.25282E-05  5355   0.845E-03
   1 F= -.10929021E+04 E0= -.10929021E+04  d E =-.148468E-13  mag=    -0.0000
  in kB      -0.56927    -0.44463    -0.49619     0.00000    -8.71339     0.00000
  largest force 27.1 meV/Å
```

The last point's cell, positions and forces are:

```
  volume of cell :     1956.53
      direct lattice vectors                 reciprocal lattice vectors
     7.586336122  0.000000000  0.000000000     0.131815936 -0.000000000  0.000000000
     0.000000000  7.675575874  0.000000000     0.000000000  0.130283384 -0.020591569
    -0.000000000  5.310600209 33.600303750     0.000000000  0.000000000  0.029761636

 POSITION                                       TOTAL-FORCE (eV/Angst)
 -----------------------------------------------------------------------------------
      1.32994      5.82352     22.51355         0.002336      0.005403     -0.000655
      6.25928      2.94837      0.38049        -0.000560      0.001781     -0.004222
      1.94665      6.83629      5.74014         0.001092     -0.001941     -0.000482
      5.69349      7.65149     16.48464        -0.010222     -0.005230      0.006074
      7.53811     10.69813     19.56351        -0.002330      0.003774      0.002310
      3.59816      4.63193      2.94992         0.000856     -0.005468     -0.000115
      5.13806      7.85513     11.33089         0.001222     -0.003247     -0.000406
      5.11646      4.67729     22.31096         0.002322      0.000003      0.005312
      5.51269      5.68625     27.70355        -0.000096      0.008595     -0.001715
      5.73532      6.74008      5.52730        -0.000715     -0.001922     -0.000748
      3.96333      5.07877      8.31358         0.002276     -0.004379      0.001221
      0.07902     11.36515     25.31273        -0.000395      0.005175     -0.008649
      2.41048      7.16779     33.51628        -0.000620     -0.002964      0.000491
      1.32060      6.72291     10.95947         0.000294     -0.000202      0.000165
      1.93275      8.68849     17.11237        -0.017184      0.016740     -0.007697
      1.85538      7.17913     28.47801        -0.022609     -0.012308      0.008528
      7.31503      5.47859     30.84962        -0.002563      0.001250      0.011094
      3.58673      5.64836     14.03413        -0.002994     -0.001159      0.009873
      6.26304      8.51508     22.31096        -0.002322      0.000003      0.005312
      1.38269     11.00558     33.51628         0.000620     -0.002964      0.000491
      5.64418      2.90230      5.52730         0.000715     -0.001922     -0.000748
      1.86042      4.85071     17.11237         0.017184      0.016740     -0.007697
      3.84140      6.86034     19.56351         0.002330      0.003774      0.002310
      0.19501      0.79414      2.94992        -0.000856     -0.005468     -0.000115
      2.47257      2.88512     10.95947        -0.000294     -0.000202      0.000165
      2.46323      9.66131     22.51355        -0.002336      0.005403     -0.000655
      1.93779     11.01692     28.47801         0.022609     -0.012308      0.008528
      1.84652      2.99850      5.74014        -0.001092     -0.001941     -0.000482
      7.41617      8.91656      8.31358        -0.002276     -0.004379      0.001221
      3.71415      7.52736     25.31273         0.000395      0.005175     -0.008649
      5.12023      6.78616      0.38049         0.000560      0.001781     -0.004222
      6.24145      4.01734     11.33089        -0.001222     -0.003247     -0.000406
      5.68601      3.81371     16.48464         0.010222     -0.005230      0.006074
      5.86682      9.52404     27.70355         0.000096      0.008595     -0.001715
      4.06448      9.31637     30.84962         0.002563      0.001250      0.011094
      0.20644      9.48615     14.03413         0.002994     -0.001159      0.009873
      3.79228      4.86763      5.63190        -0.003684     -0.002878     -0.001890
      0.00089      1.02985      5.63190         0.003684     -0.002878     -0.001890
      3.78194      5.38278     11.17597        -0.000770     -0.003673      0.005803
      0.01122      9.22057     11.17597         0.000770     -0.003673      0.005803
      3.85319     10.61936     19.52932         0.000258      0.006088     -0.007914
      7.56184      4.75379      3.07378         0.000198     -0.003099     -0.000606
      0.02625      4.99530      8.20411         0.001280     -0.002317      0.001532
      3.73024     11.37555     25.27545         0.002074      0.000034     -0.002421
      3.68994      5.29793     30.91995        -0.001675     -0.003664      0.000364
      7.52641      5.74891     14.04216         0.002077      0.002045      0.003390
      7.52632      6.78157     19.52932        -0.000258      0.006088     -0.007914
      3.81767      0.91601      3.07378        -0.000198     -0.003099     -0.000606
      3.76692      8.83309      8.20411        -0.001280     -0.002317      0.001532
      0.06292      7.53777     25.27545        -0.002074      0.000034     -0.002421
      0.10323      9.13572     30.91995         0.001675     -0.003664      0.000364
      3.85310      9.58670     14.04216        -0.002077      0.002045      0.003390
      7.56130      0.45375      0.09557        -0.005899     -0.005371     -0.008454
      3.81821      4.29153      0.09557         0.005899     -0.005371     -0.008454
      7.51185      4.50743     28.10560        -0.002571      0.006290     -0.004318
      3.76687      6.26371     16.79926        -0.010723      0.000698      0.002824
      3.86765      8.34522     28.10560         0.002571      0.006290     -0.004318
      0.02630     10.10150     16.79926         0.010723      0.000698      0.002824
      7.58297     11.01697     22.44509         0.005029      0.001946     -0.008689
      3.79654      7.17919     22.44509        -0.005029      0.001946     -0.008689
 -----------------------------------------------------------------------------------
    total drift:                                0.000000     -0.024173     -0.014752
```

The levels, in eV, are:

```
on the mesh  k = 0.0000 0.0000 0.0000  spin 1  highest filled 2.4150  lowest empty 2.7632
```

The gap is 2.7632 − 2.4150 = 0.3482 eV.

The table follows the longest of each kind of bond that the unstrained crystal has, which are the contacts within 1.2 times an atom's nearest distance and under 1 Å longer than the sum of the covalent radii, or else under 1.1 times that sum, counting only a cation's distances to anions. Together, the steps are:

| strain (%) | stress (GPa) | energy (meV/atom) | volume (Å³/atom) | space group | gap on the mesh (eV) | cell's moment (μB) | largest atom's moment (μB) | longest Ca–Cl (Å) | longest Cs–Cl (Å) | longest Eu–Cl (Å) | longest Hg–Cl (Å) | longest Pb–Cl (Å) | longest Sr–Cl (Å) |
| --- | --- | --- | --- | --- | --- | --- | --- | --- | --- | --- | --- | --- | --- |
| 0.00 | 0.000 | 0.00 | 31.982 | P4bm | 0.098 | 0.00 | 6.86 | 2.697 | 3.818 | 2.845 | 2.696 | 2.871 | 2.873 |
| 5.33 | 0.450 | 2.36 | 31.948 | Pc | 0.099 | 0.00 | 6.86 | 2.700 | 3.883 | 2.849 | 2.702 | 2.875 | 2.876 |
| 10.64 | 0.948 | 9.75 | 31.857 | Pc | 0.102 | 0.00 | 6.86 | 2.709 | 4.031 | 2.858 | 2.716 | 2.891 | 2.888 |
| 16.10 | 0.871 | 19.18 | 32.609 | Pc | 0.348 | 0.00 | 6.90 | 2.702 | 5.195 | 2.883 | 3.317 | 2.900 | 2.884 |

In the relaxed steps the other five stresses stay within 0.010 GPa of the unstrained cell's. The first step's rise in stress over its strain is 8.4 GPa, where the elastic tensor, calculated separately, gives 8.2 for a very small one. The work of a step is the mean of stress times volume at its two ends, times its logarithmic strain, summed over the components. Up to step 2 that comes to 9.8 meV per atom, against a rise in energy of 9.8.

The highest stress is 0.95 GPa, at step 2, so the peak lies at a strain between 5.3 and 16.1%. The curve doesn't bend steadily downwards before it, so the steps set no upper limit, and the strength is at least that. At step 3 the bond that has stretched most in proportion, which need not be the longest, is Cs–Cl, from 3.63 Å at rest to 5.19. By the last relaxed step a new bond has formed, Cs–Cl, from 4.64 Å at rest to 3.99, so the structure is rearranging and not only stretching. A contact that was no bond at rest counts as a new one once it comes from beyond 1.25 to within 1.15 times its atom's nearest distance at rest, or from beyond 1.5 to within 1.2, if it is then under 1 Å longer than the sum of the covalent radii.

### All the loads

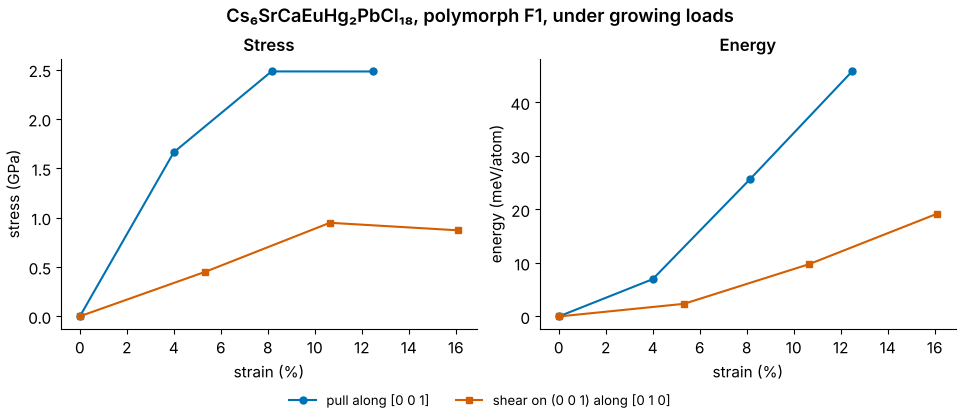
The stress (left) and the energy (right) of polymorph F1 along each load, with the other strains and the atoms relaxed at every step. A curve's peak, which lies near its highest point, is its ideal strength.

In the pull along [0 0 1] the gap on the mesh is under 0.1 eV by a strain of 4.0%, while the mesh and the smearing stay an insulator's, so that strength is less certain than its range. In the shear on (0 0 1) along [0 1 0], step 3 stopped short of the limits, with a force of 27 meV/Å. These strengths are for a perfect crystal at 0 K, with its symmetry kept, and along these loads alone. The weakest direction may be another, and vibrations and flaws would lower them all. Their ranges come from the steps' size alone, and leave out the k-mesh and the functional's error.

## Vibrations at the zone centre, in DFT: polymorph F1 of Cs6SrCaEuHg2PbCl18

Polymorph F1 of Cs6SrCaEuHg2PbCl18 has several orderings, and each that is calculated stands for those nearest to it. At 300 K, ordering F1-1 (Pba2) stands for 63% and ordering F1-441 (P1) stands for 34% of the polymorph. Orderings that stand for the other 2% weren't taken further.

### Ordering F1-1 (Pba2)

#### The relaxed cell

A calculation with spin can converge on a state that isn't the lowest. With a U, here 6.97 eV on Eu, several fillings of a partly filled shell can each be self-consistent too. So a single point in r²SCAN+rVV10+U came before the relaxation, on a coarse k-mesh and with scf.lower_state_search set to standard. At that setting our DFT code can try other magnetic orders of the same cell and keep a lower one. It doesn't always try any, and no setting proves that a state is the lowest.

That run ended at an energy of -214750.5748 eV, with a net moment of 0.00 μB in its cell. The magnetic atoms kept the relative signs that they started with. The relaxed cell has a net moment of 0.00 μB, with opposed moments (1 Eu up, 1 Eu down). The table has each atom that was given a starting moment or ended either run with at least 0.3 μB. These moments needn't add up to the cell's.

| Atom | Start (μB) | After the single point (μB) | Relaxed (μB) |
|---|---:|---:|---:|
| Eu1 | 6.88 | 6.88 | 6.87 |
| Eu2 | -6.88 | -6.88 | -6.87 |

Frequencies are curvatures of the energy at its minimum, and a low one moves a lot with a small error in the structure. So the cell and the atoms were relaxed again with the settings that give the forces: r²SCAN+rVV10 with a Hubbard U of 6.97 eV on Eu in our DFT code, with projector-augmented waves up to 500 eV and a mesh of 4×4×1 k-points through Γ. All the runs here are without spin–orbit coupling. Our DFT code's steps follow, between which the energy can also shift slightly as the basis follows the cell. The aim was forces under 0.004 eV/Å and stresses under 0.01 GPa.

| Step | Energy above the lowest (meV/atom) | Largest force component (eV/Å) | Pressure (GPa) |
| --- | --- | --- | --- |
| 1 | 0.879 | 0.0107 | -0.446 |
| 2 | 0.117 | 0.0132 | -0.041 |
| 3 | 0.050 | 0.0128 | 0.009 |
| 4 | 0.005 | 0.0230 | -0.005 |
| 5 | 0.000 | 0.0027 | 0.001 |
| 6 | 0.052 | 0.0027 | 0.000 |

The volume went from 32.520 to 31.972 Å³ per atom. The total energy at rest is -3579.1782 eV per atom, which compares only with runs of the same build and settings and the same U. The space group is Pba2 and the point group mm2. The gap on this mesh is 0.83 eV. The primitive cell that it returned, averaged over that symmetry, has these vectors, as rows in Å. They fix the Cartesian axes x, y and z of every tensor below:

```
 7.6313  -0.0001   0.0000
 0.0001   7.6313   0.0000
 0.0000   0.0000  32.9395
```

The conventional cell, to whose axes a, b and c the modes' labels refer, is:

```
  0.0001    7.6313    0.0000
  7.6313   -0.0001    0.0000
  0.0000    0.0000  -32.9395
```

| Atom | Fractional coordinates in the primitive cell | Moment (μB) |
| --- | --- | --- |
| Cl1 | 0.17387 0.32670 0.66794 | 0.00 |
| Cl2 | 0.82542 0.32534 0.99914 | 0.00 |
| Cl3 | 0.25302 0.75293 0.16746 | 0.00 |
| Cl4 | 0.75039 0.75053 0.50226 | 0.00 |
| Cl5 | 0.00033 0.00024 0.58095 | 0.00 |
| Cl6 | 0.50033 0.50025 0.08581 | 0.01 |
| Cl7 | 0.67391 0.82667 0.33626 | 0.00 |
| Cl8 | 0.67387 0.17379 0.66794 | 0.00 |
| Cl9 | 0.75062 0.25016 0.83363 | 0.00 |
| Cl10 | 0.75302 0.74756 0.16746 | 0.00 |
| Cl11 | 0.50033 0.50025 0.24918 | 0.00 |
| Cl12 | 0.00033 0.00024 0.75488 | 0.00 |
| Cl13 | 0.32542 0.17515 0.99914 | 0.00 |
| Cl14 | 0.17391 0.67382 0.33626 | 0.00 |
| Cl15 | 0.25039 0.74996 0.50226 | 0.00 |
| Cl16 | 0.25062 0.25033 0.83363 | 0.00 |
| Cl17 | 0.00033 0.00024 0.91246 | -0.01 |
| Cl18 | 0.50033 0.50025 0.42343 | 0.00 |
| Cl19 | 0.82679 0.67379 0.66794 | 0.00 |
| Cl20 | 0.17524 0.67515 0.99914 | 0.00 |
| Cl21 | 0.74764 0.24756 0.16746 | 0.00 |
| Cl22 | 0.25027 0.24996 0.50226 | 0.00 |
| Cl23 | 0.50033 0.50025 0.58095 | 0.00 |
| Cl24 | 0.00033 0.00024 0.08581 | -0.01 |
| Cl25 | 0.32675 0.17382 0.33626 | 0.00 |
| Cl26 | 0.32679 0.82670 0.66794 | 0.00 |
| Cl27 | 0.25004 0.75033 0.83363 | 0.00 |
| Cl28 | 0.24764 0.25293 0.16746 | 0.00 |
| Cl29 | 0.00033 0.00024 0.24918 | 0.00 |
| Cl30 | 0.50033 0.50025 0.75488 | 0.00 |
| Cl31 | 0.67524 0.82534 0.99914 | 0.00 |
| Cl32 | 0.82675 0.32667 0.33626 | 0.00 |
| Cl33 | 0.75027 0.25053 0.50226 | 0.00 |
| Cl34 | 0.75004 0.75016 0.83363 | 0.00 |
| Cl35 | 0.50033 0.50025 0.91246 | 0.01 |
| Cl36 | 0.00033 1.00025 0.42343 | 0.00 |
| Ca1 | 0.50033 0.50025 0.16752 | 0.00 |
| Ca2 | 0.00033 0.00024 0.16752 | 0.00 |
| Sr1 | 0.50033 0.50025 0.33607 | 0.00 |
| Sr2 | 0.00033 0.00024 0.33607 | 0.00 |
| Cs1 | 0.50033 0.00024 0.57674 | 0.00 |
| Cs2 | 0.00033 0.50025 0.08913 | 0.00 |
| Cs3 | 0.00033 0.50025 0.24579 | 0.00 |
| Cs4 | 0.50033 0.00024 0.75919 | 0.00 |
| Cs5 | 0.50033 0.00024 0.90797 | 0.00 |
| Cs6 | 0.00033 0.50025 0.42791 | 0.00 |
| Cs7 | 0.00033 0.50025 0.57674 | 0.00 |
| Cs8 | 0.50033 0.00024 0.08913 | 0.00 |
| Cs9 | 0.50033 0.00024 0.24579 | 0.00 |
| Cs10 | 0.00033 0.50025 0.75919 | 0.00 |
| Cs11 | 0.00033 0.50025 0.90797 | 0.00 |
| Cs12 | 0.50033 0.00024 0.42791 | 0.00 |
| Eu1 | 0.00033 0.00024 0.99934 | 6.87 |
| Eu2 | 0.50033 0.50025 0.99934 | -6.87 |
| Hg1 | 0.00033 0.00024 0.83369 | 0.00 |
| Hg2 | 0.50033 0.50025 0.50217 | 0.00 |
| Hg3 | 0.50033 0.50025 0.83369 | 0.00 |
| Hg4 | 0.00033 0.00024 0.50217 | 0.00 |
| Pb1 | 0.00033 0.00024 0.66794 | 0.00 |
| Pb2 | 0.50033 0.50025 0.66794 | 0.00 |

Within 0.02 Å the structure has the symmetry P4bm, so a line or a tensor's entry that only Pba2 allows may be a remnant of the relaxation.

The spins are collinear and not all parallel, with 0.0 μB in the cell: opposed moments (1 Eu up, 1 Eu down); started from the lowest order of the magnetic calculations.

The U is the same as in the magnetic calculations, where it is matched to HSE06 but marked as unsettled. A U belongs to its program's projectors, so this one is our DFT code's alone.

The tensors are averaged over the crystal's symmetry without its spins, which this order may break slightly.

On the 4×4×1 k-mesh, r²SCAN+rVV10+U gives this structure a gap of 0.83 eV. The levels are filled with a Gaussian smearing of 0.01 eV. The HSE06 run for the response to an electric field found too small a gap or none, so no such response is given.

#### Displaced cells and force constants

Each atom that symmetry doesn't relate to an earlier one was moved by 0.015 Å, in as many directions as its site's symmetry needs, and in both senses unless symmetry turns one into the other. That takes 90 cells, where there would be 360 without symmetry. Our DFT code returned these energies in eV (at zero smearing) and forces along x, y and z in eV/Å, with the shifts in Å:

```
at rest; energy -214750.691950
Cl1 0.00025 -0.00025 0.00019
Cl2 -0.00014 -0.00014 0.00009
Cl3 -0.00002 -0.00002 0.00000
Cl4 -0.00043 -0.00049 0.00074
Cl5 -0.00001 -0.00001 -0.00115
Cl6 -0.00001 -0.00001 0.00049
Cl7 0.00016 -0.00016 0.00017
Cl8 0.00025 0.00025 0.00019
Cl9 -0.00054 0.00049 -0.00099
Cl10 -0.00002 0.00002 0.00000
Cl11 -0.00001 -0.00001 0.00005
Cl12 -0.00001 -0.00001 0.00027
Cl13 -0.00014 0.00014 0.00009
Cl14 0.00017 0.00016 0.00017
Cl15 -0.00043 0.00049 0.00074
Cl16 -0.00054 -0.00049 -0.00099
Cl17 -0.00001 -0.00001 0.00213
Cl18 -0.00001 -0.00001 -0.00229
Cl19 -0.00025 0.00025 0.00019
Cl20 0.00014 0.00014 0.00009
Cl21 0.00002 0.00002 0.00000
Cl22 0.00043 0.00049 0.00074
Cl23 -0.00001 -0.00001 -0.00115
Cl24 -0.00001 -0.00001 0.00049
Cl25 -0.00016 0.00016 0.00017
Cl26 -0.00025 -0.00025 0.00019
Cl27 0.00054 -0.00049 -0.00099
Cl28 0.00002 -0.00002 0.00000
Cl29 -0.00001 -0.00001 0.00005
Cl30 -0.00001 -0.00001 0.00027
Cl31 0.00014 -0.00014 0.00009
Cl32 -0.00016 -0.00015 0.00017
Cl33 0.00043 -0.00049 0.00074
Cl34 0.00054 0.00049 -0.00099
Cl35 -0.00001 -0.00001 0.00213
Cl36 -0.00001 -0.00001 -0.00229
Ca1 0.00000 0.00000 0.00005
Ca2 0.00000 0.00000 0.00005
Sr1 0.00000 0.00000 0.00030
Sr2 0.00000 0.00000 0.00030
Cs1 -0.00001 -0.00001 0.00020
Cs2 -0.00001 -0.00001 -0.00044
Cs3 -0.00001 -0.00001 -0.00039
Cs4 -0.00001 -0.00001 -0.00175
Cs5 -0.00001 -0.00001 0.00190
Cs6 -0.00001 -0.00001 0.00013
Cs7 -0.00001 -0.00001 0.00020
Cs8 -0.00001 -0.00001 -0.00044
Cs9 -0.00001 -0.00001 -0.00039
Cs10 -0.00001 -0.00001 -0.00175
Cs11 -0.00001 -0.00001 0.00190
Cs12 -0.00001 -0.00001 0.00013
Eu1 0.00000 0.00000 -0.00064
Eu2 0.00000 0.00000 -0.00064
Hg1 0.00000 0.00000 -0.00221
Hg2 0.00000 0.00000 0.00263
Hg3 0.00000 0.00000 -0.00221
Hg4 0.00000 0.00000 0.00263
Pb1 0.00000 0.00000 0.00019
Pb2 0.00000 0.00000 0.00019

Cl1 moved by 0.01500 0.00000 0.00000; energy -214750.691632
Cl1 -0.04286 -0.02351 0.00018
Cl2 -0.00015 -0.00013 0.00008
Cl3 -0.00002 -0.00002 0.00000
Cl4 0.00031 -0.00007 0.00080
Cl5 0.00007 0.00033 0.00117
Cl6 -0.00001 -0.00001 0.00048
Cl7 0.00015 -0.00016 0.00017
Cl8 0.00574 -0.00202 0.00019
Cl9 0.00010 0.00004 -0.00102
Cl10 -0.00002 0.00002 0.00000
Cl11 -0.00001 -0.00001 0.00005
Cl12 0.00007 0.00033 -0.00204
Cl13 -0.00013 0.00015 0.00008
Cl14 0.00017 0.00014 0.00017
Cl15 -0.00112 0.00094 0.00078
Cl16 -0.00124 -0.00102 -0.00097
Cl17 -0.00001 -0.00001 0.00245
Cl18 -0.00001 0.00000 -0.00197
Cl19 0.02356 0.01627 0.00019
Cl20 0.00015 0.00013 0.00008
Cl21 0.00002 0.00002 0.00000
Cl22 -0.00027 -0.00004 0.00073
Cl23 0.00037 0.00020 -0.00487
Cl24 -0.00001 -0.00001 0.00050
Cl25 -0.00015 0.00016 0.00017
Cl26 -0.00519 0.00199 0.00019
Cl27 -0.00014 -0.00005 -0.00104
Cl28 0.00002 -0.00002 0.00000
Cl29 -0.00001 -0.00001 0.00004
Cl30 0.00038 0.00020 0.00402
Cl31 0.00013 -0.00015 0.00008
Cl32 -0.00017 -0.00014 0.00017
Cl33 0.00107 -0.00095 0.00077
Cl34 0.00127 0.00092 -0.00105
Cl35 -0.00001 0.00000 0.00180
Cl36 -0.00001 -0.00001 -0.00262
Ca1 0.00000 0.00000 0.00005
Ca2 0.00000 0.00000 0.00005
Sr1 0.00000 0.00000 0.00027
Sr2 0.00000 0.00000 0.00035
Cs1 -0.00033 0.00027 0.00087
Cs2 -0.00001 -0.00001 -0.00044
Cs3 -0.00001 -0.00001 -0.00039
Cs4 -0.00033 0.00027 -0.00241
Cs5 -0.00001 0.00000 0.00189
Cs6 0.00000 -0.00001 0.00009
Cs7 0.00106 -0.00057 0.00196
Cs8 -0.00001 -0.00001 -0.00044
Cs9 -0.00001 -0.00001 -0.00039
Cs10 0.00105 -0.00056 -0.00349
Cs11 0.00000 -0.00001 0.00194
Cs12 -0.00001 0.00000 0.00014
Eu1 0.00000 0.00000 -0.00071
Eu2 0.00000 0.00000 -0.00064
Hg1 -0.00001 0.00001 -0.00112
Hg2 -0.00003 -0.00003 0.00412
Hg3 -0.00003 -0.00003 -0.00370
Hg4 -0.00001 0.00001 0.00154
Pb1 0.00245 -0.00109 0.00020
Pb2 0.01400 0.00812 0.00018

Cl1 moved by -0.01500 0.00000 0.00000; energy -214750.691631
Cl1 0.04197 0.02236 0.00020
Cl2 -0.00013 -0.00016 0.00009
Cl3 -0.00002 -0.00002 0.00000
Cl4 -0.00115 -0.00091 0.00068
Cl5 -0.00008 -0.00034 -0.00346
Cl6 -0.00001 -0.00001 0.00049
Cl7 0.00018 -0.00015 0.00017
Cl8 -0.00525 0.00243 0.00019
Cl9 -0.00118 0.00095 -0.00096
Cl10 -0.00002 0.00002 0.00000
Cl11 -0.00001 -0.00001 0.00004
Cl12 -0.00008 -0.00034 0.00259
Cl13 -0.00015 0.00014 0.00009
Cl14 0.00016 0.00017 0.00017
Cl15 0.00026 0.00005 0.00070
Cl16 0.00015 0.00003 -0.00101
Cl17 -0.00001 -0.00001 0.00181
Cl18 -0.00001 -0.00001 -0.00262
Cl19 -0.02389 -0.01552 0.00019
Cl20 0.00013 0.00016 0.00009
Cl21 0.00002 0.00002 0.00000
Cl22 0.00112 0.00101 0.00076
Cl23 -0.00038 -0.00021 0.00254
Cl24 -0.00001 -0.00001 0.00047
Cl25 -0.00018 0.00015 0.00017
Cl26 0.00468 -0.00246 0.00019
Cl27 0.00122 -0.00093 -0.00095
Cl28 0.00002 -0.00002 0.00000
Cl29 -0.00001 -0.00001 0.00006
Cl30 -0.00039 -0.00021 -0.00342
Cl31 0.00015 -0.00014 0.00009
Cl32 -0.00016 -0.00017 0.00017
Cl33 -0.00021 -0.00003 0.00071
Cl34 -0.00018 0.00007 -0.00093
Cl35 -0.00001 -0.00001 0.00245
Cl36 -0.00001 -0.00001 -0.00197
Ca1 0.00000 0.00000 0.00005
Ca2 0.00000 0.00000 0.00006
Sr1 0.00000 0.00000 0.00033
Sr2 0.00000 0.00000 0.00026
Cs1 0.00033 -0.00029 -0.00046
Cs2 -0.00001 -0.00001 -0.00044
Cs3 -0.00001 -0.00001 -0.00039
Cs4 0.00033 -0.00029 -0.00109
Cs5 0.00000 -0.00001 0.00191
Cs6 -0.00001 0.00000 0.00018
Cs7 -0.00109 0.00059 -0.00162
Cs8 -0.00001 -0.00001 -0.00044
Cs9 -0.00001 -0.00001 -0.00039
Cs10 -0.00109 0.00058 0.00005
Cs11 -0.00001 0.00000 0.00186
Cs12 0.00000 -0.00001 0.00013
Eu1 0.00000 0.00000 -0.00061
Eu2 0.00000 0.00000 -0.00068
Hg1 0.00001 -0.00001 -0.00330
Hg2 0.00003 0.00003 0.00116
Hg3 0.00003 0.00003 -0.00074
Hg4 0.00001 -0.00001 0.00372
Pb1 -0.00266 0.00065 0.00018
Pb2 -0.01257 -0.00727 0.00020

Cl1 moved by 0.00000 0.01500 0.00000; energy -214750.691631
Cl1 -0.02236 -0.04197 0.00020
Cl2 -0.00015 -0.00013 0.00009
Cl3 -0.00002 -0.00002 0.00000
Cl4 0.00000 0.00024 0.00069
Cl5 0.00020 0.00037 0.00254
Cl6 -0.00001 -0.00001 0.00048
Cl7 0.00016 -0.00017 0.00016
Cl8 0.00246 -0.00468 0.00019
Cl9 -0.00010 -0.00019 -0.00095
Cl10 -0.00002 0.00002 0.00000
Cl11 -0.00001 -0.00001 0.00005
Cl12 0.00020 0.00037 -0.00342
Cl13 -0.00013 0.00016 0.00009
Cl14 0.00018 0.00015 0.00016
Cl15 -0.00088 0.00113 0.00071
Cl16 -0.00106 -0.00118 -0.00101
Cl17 -0.00001 -0.00001 0.00246
Cl18 -0.00001 -0.00001 -0.00196
Cl19 0.01552 0.02389 0.00019
Cl20 0.00015 0.00014 0.00009
Cl21 0.00002 0.00002 0.00000
Cl22 -0.00010 -0.00021 0.00076
Cl23 0.00033 0.00006 -0.00346
Cl24 -0.00001 -0.00001 0.00050
Cl25 -0.00016 0.00017 0.00016
Cl26 -0.00243 0.00525 0.00019
Cl27 0.00009 0.00014 -0.00096
Cl28 0.00002 -0.00002 0.00000
Cl29 -0.00001 -0.00001 0.00003
Cl30 0.00033 0.00006 0.00259
Cl31 0.00013 -0.00016 0.00009
Cl32 -0.00017 -0.00015 0.00016
Cl33 0.00087 -0.00117 0.00070
Cl34 0.00096 0.00122 -0.00093
Cl35 -0.00001 -0.00001 0.00182
Cl36 -0.00001 -0.00001 -0.00261
Ca1 0.00000 0.00000 0.00006
Ca2 0.00000 0.00000 0.00005
Sr1 0.00000 0.00000 0.00025
Sr2 0.00000 0.00000 0.00032
Cs1 0.00028 -0.00034 -0.00047
Cs2 -0.00001 -0.00001 -0.00043
Cs3 -0.00001 -0.00001 -0.00040
Cs4 0.00028 -0.00034 -0.00109
Cs5 0.00000 -0.00001 0.00191
Cs6 -0.00001 0.00000 0.00018
Cs7 -0.00060 0.00108 -0.00163
Cs8 -0.00001 -0.00001 -0.00043
Cs9 -0.00001 -0.00001 -0.00040
Cs10 -0.00060 0.00107 0.00005
Cs11 -0.00001 0.00000 0.00186
Cs12 0.00000 -0.00001 0.00013
Eu1 0.00000 0.00000 -0.00067
Eu2 -0.00001 0.00000 -0.00060
Hg1 -0.00003 -0.00003 -0.00074
Hg2 0.00001 -0.00001 0.00372
Hg3 0.00001 -0.00001 -0.00330
Hg4 -0.00003 -0.00003 0.00116
Pb1 0.00727 0.01257 0.00020
Pb2 -0.00065 0.00266 0.00018

Cl1 moved by 0.00000 -0.01500 0.00000; energy -214750.691632
Cl1 0.02351 0.04286 0.00017
Cl2 -0.00013 -0.00015 0.00008
Cl3 -0.00002 -0.00002 0.00000
Cl4 -0.00085 -0.00122 0.00080
Cl5 -0.00021 -0.00039 -0.00487
Cl6 -0.00001 -0.00001 0.00050
Cl7 0.00017 -0.00015 0.00017
Cl8 -0.00199 0.00519 0.00019
Cl9 -0.00099 0.00118 -0.00104
Cl10 -0.00002 0.00002 0.00000
Cl11 -0.00001 -0.00001 0.00004
Cl12 -0.00021 -0.00039 0.00401
Cl13 -0.00015 0.00013 0.00008
Cl14 0.00015 0.00016 0.00017
Cl15 0.00003 -0.00015 0.00078
Cl16 -0.00002 0.00020 -0.00098
Cl17 -0.00001 -0.00001 0.00180
Cl18 -0.00001 -0.00001 -0.00261
Cl19 -0.01627 -0.02356 0.00019
Cl20 0.00013 0.00015 0.00008
Cl21 0.00002 0.00002 0.00000
Cl22 0.00095 0.00119 0.00073
Cl23 -0.00034 -0.00008 0.00117
Cl24 -0.00001 -0.00001 0.00048
Cl25 -0.00017 0.00014 0.00017
Cl26 0.00202 -0.00574 0.00019
Cl27 0.00100 -0.00114 -0.00103
Cl28 0.00002 -0.00002 0.00000
Cl29 -0.00001 -0.00001 0.00006
Cl30 -0.00034 -0.00009 -0.00205
Cl31 0.00015 -0.00013 0.00008
Cl32 -0.00015 -0.00016 0.00017
Cl33 -0.00002 0.00020 0.00079
Cl34 0.00012 -0.00023 -0.00106
Cl35 -0.00001 -0.00001 0.00245
Cl36 -0.00001 -0.00001 -0.00196
Ca1 0.00000 0.00000 0.00005
Ca2 0.00000 0.00000 0.00005
Sr1 0.00000 0.00000 0.00034
Sr2 0.00000 0.00000 0.00026
Cs1 -0.00028 0.00032 0.00086
Cs2 -0.00001 -0.00001 -0.00043
Cs3 -0.00001 -0.00001 -0.00040
Cs4 -0.00028 0.00032 -0.00242
Cs5 -0.00001 0.00000 0.00190
Cs6 0.00000 -0.00001 0.00009
Cs7 0.00056 -0.00107 0.00196
Cs8 -0.00001 -0.00001 -0.00043
Cs9 -0.00001 -0.00001 -0.00040
Cs10 0.00055 -0.00107 -0.00350
Cs11 0.00000 -0.00001 0.00195
Cs12 -0.00001 0.00000 0.00014
Eu1 0.00000 0.00000 -0.00062
Eu2 -0.00001 0.00000 -0.00070
Hg1 0.00003 0.00003 -0.00370
Hg2 -0.00001 0.00001 0.00154
Hg3 -0.00001 0.00001 -0.00112
Hg4 0.00003 0.00003 0.00412
Pb1 -0.00812 -0.01400 0.00018
Pb2 0.00109 -0.00245 0.00020

Cl1 moved by 0.00000 0.00000 0.01500; energy -214750.691846
Cl1 0.00042 -0.00042 -0.01402
Cl2 -0.00014 -0.00014 0.00040
Cl3 -0.00002 -0.00002 0.00030
Cl4 -0.00018 -0.00074 0.00122
Cl5 0.00085 0.00127 -0.00283
Cl6 -0.00001 -0.00001 0.00111
Cl7 0.00017 -0.00016 0.00050
Cl8 0.00025 0.00025 -0.00099
Cl9 -0.00065 0.00031 -0.00076
Cl10 -0.00002 0.00002 0.00030
Cl11 -0.00001 -0.00001 0.00066
Cl12 -0.00089 -0.00133 -0.00140
Cl13 -0.00014 0.00014 0.00040
Cl14 0.00017 0.00016 0.00050
Cl15 -0.00061 0.00038 0.00098
Cl16 -0.00043 -0.00060 -0.00082
Cl17 0.00000 0.00000 0.00272
Cl18 0.00000 0.00001 -0.00167
Cl19 -0.00026 0.00025 -0.00065
Cl20 0.00014 0.00014 0.00040
Cl21 0.00002 0.00002 0.00030
Cl22 0.00032 0.00060 0.00092
Cl23 -0.00129 -0.00086 -0.00283
Cl24 -0.00001 -0.00001 0.00111
Cl25 -0.00017 0.00016 0.00051
Cl26 -0.00025 -0.00025 -0.00099
Cl27 0.00072 -0.00038 -0.00076
Cl28 0.00002 -0.00002 0.00030
Cl29 -0.00001 -0.00001 0.00066
Cl30 0.00131 0.00088 -0.00140
Cl31 0.00014 -0.00014 0.00040
Cl32 -0.00017 -0.00016 0.00050
Cl33 0.00054 -0.00031 0.00098
Cl34 0.00029 0.00074 -0.00051
Cl35 -0.00002 -0.00002 0.00272
Cl36 -0.00002 -0.00002 -0.00167
Ca1 0.00000 0.00000 -0.00075
Ca2 0.00000 0.00000 -0.00075
Sr1 0.00000 0.00000 -0.00051
Sr2 0.00000 0.00000 -0.00051
Cs1 0.00068 -0.00069 0.00031
Cs2 -0.00001 -0.00001 -0.00088
Cs3 -0.00001 -0.00001 -0.00085
Cs4 -0.00070 0.00069 -0.00163
Cs5 0.00000 -0.00001 0.00152
Cs6 0.00000 -0.00001 -0.00033
Cs7 0.00181 -0.00182 0.00556
Cs8 -0.00001 -0.00001 -0.00088
Cs9 -0.00001 -0.00001 -0.00085
Cs10 -0.00195 0.00194 0.00388
Cs11 -0.00002 0.00000 0.00145
Cs12 -0.00002 0.00000 -0.00026
Eu1 0.00000 0.00000 -0.00143
Eu2 -0.00001 0.00000 -0.00143
Hg1 -0.00008 -0.00010 -0.00256
Hg2 -0.00010 -0.00007 0.00227
Hg3 0.00010 0.00008 -0.00256
Hg4 0.00007 0.00010 0.00227
Pb1 0.00005 0.00011 0.00602
Pb2 -0.00011 -0.00005 0.00602

Cl1 moved by 0.00000 0.00000 -0.01500; energy -214750.691840
Cl1 0.00046 -0.00045 0.01440
Cl2 -0.00015 -0.00015 -0.00022
Cl3 -0.00002 -0.00002 -0.00030
Cl4 -0.00067 -0.00023 0.00026
Cl5 -0.00089 -0.00132 0.00054
Cl6 -0.00001 -0.00001 -0.00015
Cl7 0.00016 -0.00015 -0.00017
Cl8 0.00025 0.00025 0.00136
Cl9 -0.00044 0.00068 -0.00122
Cl10 -0.00002 0.00002 -0.00030
Cl11 -0.00001 -0.00001 -0.00057
Cl12 0.00085 0.00128 0.00196
Cl13 -0.00015 0.00015 -0.00023
Cl14 0.00016 0.00015 -0.00017
Cl15 -0.00024 0.00060 0.00051
Cl16 -0.00066 -0.00039 -0.00117
Cl17 -0.00002 -0.00002 0.00154
Cl18 -0.00002 -0.00002 -0.00291
Cl19 -0.00025 0.00025 0.00103
Cl20 0.00015 0.00015 -0.00022
Cl21 0.00002 0.00002 -0.00030
Cl22 0.00053 0.00037 0.00056
Cl23 0.00131 0.00087 0.00054
Cl24 -0.00001 -0.00001 -0.00015
Cl25 -0.00016 0.00015 -0.00017
Cl26 -0.00025 -0.00025 0.00136
Cl27 0.00037 -0.00061 -0.00122
Cl28 0.00002 -0.00002 -0.00030
Cl29 -0.00001 -0.00001 -0.00057
Cl30 -0.00129 -0.00087 0.00196
Cl31 0.00015 -0.00015 -0.00022
Cl32 -0.00016 -0.00015 -0.00017
Cl33 0.00031 -0.00067 0.00051
Cl34 0.00079 0.00025 -0.00146
Cl35 0.00000 0.00001 0.00154
Cl36 0.00000 0.00000 -0.00291
Ca1 0.00000 0.00000 0.00085
Ca2 0.00000 0.00000 0.00085
Sr1 0.00000 0.00000 0.00111
Sr2 0.00000 0.00000 0.00111
Cs1 -0.00070 0.00069 0.00009
Cs2 -0.00001 -0.00001 0.00001
Cs3 -0.00001 -0.00001 0.00007
Cs4 0.00068 -0.00069 -0.00186
Cs5 -0.00002 0.00000 0.00228
Cs6 -0.00002 0.00000 0.00060
Cs7 -0.00197 0.00196 -0.00545
Cs8 -0.00001 -0.00001 0.00001
Cs9 -0.00001 -0.00001 0.00007
Cs10 0.00180 -0.00181 -0.00709
Cs11 0.00000 -0.00001 0.00235
Cs12 0.00000 -0.00001 0.00053
Eu1 -0.00001 0.00000 0.00013
Eu2 0.00000 0.00000 0.00013
Hg1 0.00007 0.00010 -0.00186
Hg2 0.00010 0.00008 0.00298
Hg3 -0.00010 -0.00007 -0.00186
Hg4 -0.00008 -0.00010 0.00298
Pb1 0.00004 0.00009 -0.00565
Pb2 -0.00009 -0.00004 -0.00565

Cl2 moved by 0.01500 0.00000 0.00000; energy -214750.691508
Cl1 0.00024 -0.00026 0.00019
Cl2 -0.05849 0.03694 -0.00016
Cl3 0.00040 -0.00014 0.00003
Cl4 -0.00042 -0.00049 0.00074
Cl5 -0.00001 -0.00001 -0.00110
Cl6 0.00122 -0.00079 -0.00244
Cl7 0.00016 -0.00016 0.00018
Cl8 0.00026 0.00024 0.00019
Cl9 -0.00103 0.00080 -0.00099
Cl10 -0.00039 -0.00010 0.00005
Cl11 -0.00001 -0.00001 -0.00004
Cl12 -0.00001 0.00000 0.00058
Cl13 0.00850 0.00165 0.00009
Cl14 0.00017 0.00015 0.00018
Cl15 -0.00043 0.00049 0.00074
Cl16 -0.00003 -0.00016 -0.00100
Cl17 0.00007 -0.00069 -0.00010
Cl18 -0.00001 -0.00001 -0.00228
Cl19 -0.00024 0.00026 0.00019
Cl20 0.00964 -0.00315 0.00009
Cl21 -0.00030 0.00016 -0.00001
Cl22 0.00042 0.00049 0.00074
Cl23 -0.00001 -0.00001 -0.00116
Cl24 0.00008 -0.00083 0.00216
Cl25 -0.00016 0.00016 0.00018
Cl26 -0.00026 -0.00024 0.00019
Cl27 0.00121 -0.00084 -0.00103
Cl28 0.00034 0.00011 0.00001
Cl29 -0.00001 0.00000 0.00014
Cl30 -0.00001 -0.00001 0.00001
Cl31 -0.00131 -0.00166 0.00007
Cl32 -0.00017 -0.00015 0.00018
Cl33 0.00043 -0.00049 0.00074
Cl34 -0.00003 0.00018 -0.00104
Cl35 0.00103 -0.00067 0.00560
Cl36 -0.00001 -0.00001 -0.00228
Ca1 0.00001 0.00001 0.00125
Ca2 0.00001 -0.00006 -0.00078
Sr1 0.00000 0.00000 0.00029
Sr2 0.00000 0.00000 0.00026
Cs1 -0.00001 -0.00001 0.00019
Cs2 0.00148 0.00070 0.00160
Cs3 -0.00001 0.00000 -0.00043
Cs4 -0.00001 -0.00001 -0.00177
Cs5 -0.00044 -0.00045 0.00111
Cs6 -0.00001 -0.00001 0.00012
Cs7 -0.00001 -0.00001 0.00019
Cs8 -0.00047 -0.00048 0.00043
Cs9 -0.00001 -0.00001 -0.00040
Cs10 -0.00001 0.00000 -0.00172
Cs11 0.00134 0.00056 0.00022
Cs12 -0.00001 -0.00001 0.00012
Eu1 0.00844 -0.01453 -0.00037
Eu2 0.02857 -0.01652 -0.00098
Hg1 0.00001 -0.00007 -0.00121
Hg2 0.00000 0.00000 0.00262
Hg3 0.00005 0.00000 -0.00365
Hg4 0.00000 0.00000 0.00260
Pb1 0.00000 0.00000 0.00012
Pb2 0.00000 0.00000 0.00021

Cl2 moved by -0.01500 0.00000 0.00000; energy -214750.691503
Cl1 0.00026 -0.00024 0.00018
Cl2 0.06006 -0.03807 0.00032
Cl3 -0.00044 0.00011 -0.00002
Cl4 -0.00043 -0.00049 0.00073
Cl5 -0.00001 -0.00001 -0.00120
Cl6 -0.00124 0.00078 0.00345
Cl7 0.00017 -0.00015 0.00016
Cl8 0.00024 0.00026 0.00018
Cl9 -0.00005 0.00019 -0.00099
Cl10 0.00035 0.00013 -0.00005
Cl11 -0.00001 0.00000 0.00014
Cl12 -0.00001 -0.00001 -0.00004
Cl13 -0.00878 -0.00141 0.00009
Cl14 0.00016 0.00016 0.00016
Cl15 -0.00042 0.00049 0.00073
Cl16 -0.00106 -0.00083 -0.00099
Cl17 -0.00010 0.00069 0.00437
Cl18 -0.00001 -0.00001 -0.00231
Cl19 -0.00026 0.00024 0.00018
Cl20 -0.00940 0.00354 0.00009
Cl21 0.00034 -0.00012 0.00002
Cl22 0.00043 0.00049 0.00073
Cl23 -0.00001 -0.00001 -0.00114
Cl24 -0.00011 0.00083 -0.00119
Cl25 -0.00017 0.00015 0.00016
Cl26 -0.00024 -0.00026 0.00018
Cl27 -0.00013 -0.00014 -0.00095
Cl28 -0.00031 -0.00015 0.00000
Cl29 -0.00001 -0.00001 -0.00004
Cl30 -0.00001 0.00000 0.00053
Cl31 0.00162 0.00139 0.00010
Cl32 -0.00016 -0.00016 0.00016
Cl33 0.00042 -0.00049 0.00073
Cl34 0.00112 0.00081 -0.00094
Cl35 -0.00105 0.00066 -0.00137
Cl36 -0.00001 -0.00001 -0.00231
Ca1 -0.00002 -0.00001 -0.00115
Ca2 -0.00002 0.00006 0.00089
Sr1 0.00000 0.00000 0.00031
Sr2 0.00000 0.00000 0.00034
Cs1 -0.00001 -0.00001 0.00021
Cs2 -0.00148 -0.00068 -0.00241
Cs3 -0.00001 -0.00001 -0.00035
Cs4 -0.00001 0.00000 -0.00174
Cs5 0.00041 0.00043 0.00270
Cs6 -0.00001 -0.00001 0.00015
Cs7 -0.00001 -0.00001 0.00021
Cs8 0.00043 0.00046 -0.00129
Cs9 -0.00001 0.00000 -0.00038
Cs10 -0.00001 -0.00001 -0.00179
Cs11 -0.00134 -0.00054 0.00352
Cs12 -0.00001 -0.00001 0.00015
Eu1 -0.00832 0.01395 -0.00093
Eu2 -0.03052 0.01778 -0.00031
Hg1 -0.00001 0.00007 -0.00323
Hg2 0.00000 0.00000 0.00264
Hg3 -0.00005 0.00000 -0.00077
Hg4 0.00000 0.00000 0.00266
Pb1 0.00000 0.00000 0.00027
Pb2 0.00000 0.00000 0.00018

Cl2 moved by 0.00000 0.01500 0.00000; energy -214750.691508
Cl1 0.00026 -0.00024 0.00019
Cl2 0.03694 -0.05849 -0.00016
Cl3 -0.00014 0.00040 0.00002
Cl4 -0.00043 -0.00049 0.00075
Cl5 -0.00001 -0.00001 -0.00116
Cl6 -0.00083 0.00009 0.00216
Cl7 0.00017 -0.00015 0.00018
Cl8 0.00024 0.00026 0.00019
Cl9 -0.00023 0.00000 -0.00099
Cl10 0.00011 0.00034 0.00000
Cl11 -0.00001 -0.00001 0.00014
Cl12 -0.00001 -0.00001 0.00001
Cl13 -0.00166 -0.00131 0.00007
Cl14 0.00016 0.00016 0.00018
Cl15 -0.00042 0.00049 0.00075
Cl16 -0.00085 -0.00107 -0.00104
Cl17 -0.00067 0.00104 0.00559
Cl18 -0.00001 -0.00001 -0.00226
Cl19 -0.00026 0.00024 0.00019
Cl20 -0.00315 0.00965 0.00008
Cl21 0.00016 -0.00030 -0.00002
Cl22 0.00043 0.00049 0.00075
Cl23 -0.00001 -0.00001 -0.00110
Cl24 -0.00079 0.00122 -0.00244
Cl25 -0.00017 0.00015 0.00018
Cl26 -0.00024 -0.00026 0.00019
Cl27 0.00019 0.00017 -0.00103
Cl28 -0.00010 -0.00039 0.00005
Cl29 -0.00001 0.00000 -0.00005
Cl30 0.00000 0.00000 0.00058
Cl31 0.00164 0.00850 0.00008
Cl32 -0.00016 -0.00016 0.00018
Cl33 0.00042 -0.00049 0.00075
Cl34 0.00087 0.00100 -0.00100
Cl35 -0.00069 0.00008 -0.00011
Cl36 -0.00001 -0.00001 -0.00226
Ca1 -0.00006 0.00001 -0.00078
Ca2 0.00001 0.00002 0.00125
Sr1 0.00000 0.00000 0.00026
Sr2 0.00000 0.00000 0.00029
Cs1 -0.00001 -0.00001 0.00020
Cs2 0.00070 0.00148 0.00160
Cs3 0.00000 0.00000 -0.00044
Cs4 -0.00001 -0.00001 -0.00177
Cs5 -0.00045 -0.00044 0.00111
Cs6 -0.00001 -0.00001 0.00012
Cs7 -0.00001 -0.00001 0.00020
Cs8 -0.00048 -0.00046 0.00042
Cs9 -0.00001 -0.00001 -0.00040
Cs10 0.00000 0.00000 -0.00171
Cs11 0.00056 0.00134 0.00022
Cs12 -0.00001 -0.00001 0.00012
Eu1 -0.01652 0.02857 -0.00096
Eu2 -0.01453 0.00844 -0.00036
Hg1 0.00000 0.00005 -0.00365
Hg2 0.00000 0.00000 0.00260
Hg3 -0.00007 0.00001 -0.00120
Hg4 0.00000 0.00000 0.00262
Pb1 0.00000 0.00000 0.00021
Pb2 0.00000 0.00000 0.00012

Cl2 moved by 0.00000 -0.01500 0.00000; energy -214750.691503
Cl1 0.00024 -0.00026 0.00018
Cl2 -0.03807 0.06006 0.00031
Cl3 0.00011 -0.00044 -0.00003
Cl4 -0.00042 -0.00049 0.00073
Cl5 -0.00001 -0.00001 -0.00114
Cl6 0.00082 -0.00011 -0.00120
Cl7 0.00016 -0.00016 0.00016
Cl8 0.00026 0.00024 0.00018
Cl9 -0.00085 0.00099 -0.00099
Cl10 -0.00015 -0.00031 -0.00001
Cl11 -0.00001 -0.00001 -0.00004
Cl12 0.00000 0.00000 0.00053
Cl13 0.00140 0.00163 0.00010
Cl14 0.00017 0.00015 0.00016
Cl15 -0.00043 0.00049 0.00073
Cl16 -0.00023 0.00008 -0.00094
Cl17 0.00066 -0.00105 -0.00137
Cl18 -0.00001 -0.00001 -0.00230
Cl19 -0.00024 0.00026 0.00018
Cl20 0.00354 -0.00940 0.00009
Cl21 -0.00013 0.00034 0.00001
Cl22 0.00042 0.00049 0.00073
Cl23 -0.00001 -0.00001 -0.00119
Cl24 0.00078 -0.00124 0.00344
Cl25 -0.00016 0.00016 0.00016
Cl26 -0.00026 -0.00023 0.00018
Cl27 0.00089 -0.00117 -0.00095
Cl28 0.00013 0.00035 -0.00005
Cl29 0.00000 -0.00001 0.00015
Cl30 -0.00001 -0.00001 -0.00004
Cl31 -0.00142 -0.00878 0.00009
Cl32 -0.00017 -0.00015 0.00016
Cl33 0.00043 -0.00049 0.00073
Cl34 0.00021 -0.00002 -0.00098
Cl35 0.00069 -0.00010 0.00437
Cl36 -0.00001 -0.00001 -0.00231
Ca1 0.00006 -0.00002 0.00088
Ca2 -0.00001 -0.00002 -0.00116
Sr1 0.00000 0.00000 0.00034
Sr2 0.00000 0.00000 0.00031
Cs1 -0.00001 -0.00001 0.00021
Cs2 -0.00068 -0.00148 -0.00242
Cs3 -0.00001 -0.00001 -0.00035
Cs4 0.00000 0.00000 -0.00173
Cs5 0.00043 0.00041 0.00269
Cs6 -0.00001 -0.00001 0.00016
Cs7 -0.00001 -0.00001 0.00021
Cs8 0.00046 0.00044 -0.00130
Cs9 0.00000 0.00000 -0.00038
Cs10 -0.00001 -0.00001 -0.00179
Cs11 -0.00054 -0.00134 0.00352
Cs12 -0.00001 -0.00001 0.00016
Eu1 0.01777 -0.03052 -0.00031
Eu2 0.01395 -0.00832 -0.00093
Hg1 0.00000 -0.00005 -0.00076
Hg2 0.00000 0.00000 0.00266
Hg3 0.00007 -0.00001 -0.00322
Hg4 0.00000 0.00000 0.00264
Pb1 0.00000 0.00000 0.00017
Pb2 0.00000 0.00000 0.00026

Cl2 moved by 0.00000 0.00000 0.01500; energy -214750.691827
Cl1 0.00024 -0.00024 0.00050
Cl2 -0.00058 -0.00059 -0.01647
Cl3 0.00022 0.00022 0.00071
Cl4 -0.00042 -0.00049 0.00112
Cl5 -0.00001 -0.00001 0.00000
Cl6 -0.00179 0.00118 0.00061
Cl7 0.00017 -0.00016 0.00076
Cl8 0.00025 0.00024 0.00050
Cl9 -0.00043 0.00061 -0.00062
Cl10 -0.00019 0.00015 0.00047
Cl11 -0.00001 -0.00001 0.00108
Cl12 0.00000 -0.00002 0.00141
Cl13 -0.00014 0.00016 -0.00257
Cl14 0.00017 0.00016 0.00076
Cl15 -0.00042 0.00049 0.00112
Cl16 -0.00066 -0.00031 -0.00065
Cl17 -0.00101 0.00149 0.00251
Cl18 -0.00001 -0.00001 -0.00121
Cl19 -0.00025 0.00024 0.00050
Cl20 0.00014 0.00015 -0.00162
Cl21 -0.00010 -0.00010 0.00049
Cl22 0.00043 0.00049 0.00112
Cl23 -0.00001 -0.00001 0.00000
Cl24 0.00118 -0.00179 0.00061
Cl25 -0.00017 0.00016 0.00076
Cl26 -0.00024 -0.00024 0.00050
Cl27 0.00029 -0.00075 -0.00039
Cl28 0.00015 -0.00019 0.00047
Cl29 -0.00001 0.00000 0.00108
Cl30 -0.00002 0.00001 0.00141
Cl31 0.00016 -0.00014 -0.00257
Cl32 -0.00017 -0.00016 0.00076
Cl33 0.00043 -0.00049 0.00112
Cl34 0.00073 0.00038 -0.00065
Cl35 0.00149 -0.00101 0.00251
Cl36 -0.00001 -0.00001 -0.00121
Ca1 -0.00009 0.00006 -0.00114
Ca2 0.00006 -0.00009 -0.00114
Sr1 0.00000 0.00000 -0.00112
Sr2 0.00000 0.00000 -0.00112
Cs1 -0.00001 -0.00001 -0.00033
Cs2 0.00200 0.00201 0.00589
Cs3 0.00000 0.00000 -0.00123
Cs4 0.00000 0.00000 -0.00228
Cs5 -0.00078 -0.00077 0.00231
Cs6 -0.00001 -0.00001 -0.00055
Cs7 -0.00001 -0.00001 -0.00033
Cs8 0.00078 0.00079 0.00005
Cs9 -0.00001 -0.00001 -0.00119
Cs10 -0.00001 -0.00001 -0.00235
Cs11 -0.00153 -0.00153 0.00715
Cs12 -0.00001 -0.00001 -0.00055
Eu1 0.00000 0.00000 0.00443
Eu2 -0.00001 0.00000 0.00443
Hg1 -0.00009 0.00013 -0.00327
Hg2 0.00000 0.00000 0.00138
Hg3 0.00013 -0.00009 -0.00327
Hg4 0.00000 0.00000 0.00138
Pb1 0.00000 0.00000 -0.00118
Pb2 0.00000 0.00000 -0.00118

Cl2 moved by 0.00000 0.00000 -0.01500; energy -214750.691824
Cl1 0.00025 -0.00025 -0.00012
Cl2 -0.00011 -0.00011 0.01662
Cl3 -0.00025 -0.00025 -0.00070
Cl4 -0.00043 -0.00049 0.00036
Cl5 -0.00001 -0.00001 -0.00229
Cl6 0.00174 -0.00117 0.00036
Cl7 0.00016 -0.00015 -0.00042
Cl8 0.00025 0.00025 -0.00012
Cl9 -0.00065 0.00038 -0.00136
Cl10 0.00015 -0.00012 -0.00047
Cl11 -0.00001 0.00000 -0.00098
Cl12 -0.00002 0.00000 -0.00087
Cl13 -0.00014 0.00014 0.00274
Cl14 0.00016 0.00015 -0.00042
Cl15 -0.00043 0.00049 0.00036
Cl16 -0.00042 -0.00068 -0.00134
Cl17 0.00101 -0.00153 0.00174
Cl18 -0.00001 -0.00001 -0.00336
Cl19 -0.00025 0.00025 -0.00012
Cl20 0.00014 0.00014 0.00179
Cl21 0.00013 0.00013 -0.00049
Cl22 0.00043 0.00049 0.00036
Cl23 -0.00001 -0.00001 -0.00229
Cl24 -0.00118 0.00174 0.00036
Cl25 -0.00016 0.00015 -0.00042
Cl26 -0.00025 -0.00025 -0.00012
Cl27 0.00080 -0.00023 -0.00160
Cl28 -0.00012 0.00015 -0.00047
Cl29 0.00000 -0.00001 -0.00098
Cl30 0.00000 -0.00002 -0.00087
Cl31 0.00013 -0.00014 0.00274
Cl32 -0.00016 -0.00015 -0.00042
Cl33 0.00043 -0.00049 0.00036
Cl34 0.00036 0.00061 -0.00134
Cl35 -0.00153 0.00102 0.00174
Cl36 -0.00001 -0.00001 -0.00336
Ca1 0.00008 -0.00006 0.00125
Ca2 -0.00006 0.00008 0.00125
Sr1 0.00000 0.00000 0.00172
Sr2 0.00000 0.00000 0.00172
Cs1 -0.00001 -0.00001 0.00073
Cs2 -0.00186 -0.00185 -0.00644
Cs3 -0.00001 -0.00001 0.00045
Cs4 -0.00001 -0.00001 -0.00123
Cs5 0.00076 0.00077 0.00147
Cs6 -0.00001 -0.00001 0.00082
Cs7 -0.00001 -0.00001 0.00073
Cs8 -0.00080 -0.00080 -0.00090
Cs9 0.00000 0.00000 0.00041
Cs10 0.00000 0.00000 -0.00116
Cs11 0.00166 0.00166 -0.00364
Cs12 -0.00001 -0.00001 0.00082
Eu1 -0.00012 0.00022 -0.00573
Eu2 0.00022 -0.00012 -0.00573
Hg1 0.00010 -0.00013 -0.00116
Hg2 0.00000 0.00000 0.00388
Hg3 -0.00013 0.00010 -0.00116
Hg4 0.00000 0.00000 0.00388
Pb1 0.00000 0.00000 0.00156
Pb2 0.00000 0.00000 0.00156

Cl3 moved by 0.01500 0.00000 0.00000; energy -214750.691505
Cl1 0.00025 -0.00024 0.00019
Cl2 0.00028 -0.00027 0.00032
Cl3 -0.05925 0.04362 0.00000
Cl4 -0.00041 -0.00048 0.00074
Cl5 -0.00001 -0.00001 -0.00113
Cl6 0.00117 -0.00162 -0.00296
Cl7 0.00049 -0.00004 0.00031
Cl8 0.00025 0.00025 0.00019
Cl9 -0.00051 0.00047 -0.00099
Cl10 0.01388 0.00196 0.00000
Cl11 0.00117 -0.00162 0.00344
Cl12 -0.00001 -0.00001 0.00026
Cl13 -0.00051 0.00001 -0.00009
Cl14 -0.00016 0.00030 0.00005
Cl15 -0.00044 0.00050 0.00074
Cl16 -0.00057 -0.00052 -0.00099
Cl17 -0.00001 -0.00001 0.00231
Cl18 0.00000 -0.00001 -0.00215
Cl19 -0.00025 0.00024 0.00019
Cl20 -0.00018 0.00029 0.00020
Cl21 0.00537 -0.00449 0.00000
Cl22 0.00041 0.00048 0.00074
Cl23 -0.00001 -0.00001 -0.00115
Cl24 0.00127 -0.00162 0.00400
Cl25 -0.00054 0.00002 0.00034
Cl26 -0.00025 -0.00025 0.00019
Cl27 0.00052 -0.00047 -0.00099
Cl28 -0.00309 -0.00196 0.00000
Cl29 0.00127 -0.00162 -0.00342
Cl30 -0.00001 -0.00001 0.00029
Cl31 0.00046 -0.00003 -0.00005
Cl32 0.00025 -0.00028 -0.00006
Cl33 0.00044 -0.00050 0.00074
Cl34 0.00057 0.00052 -0.00099
Cl35 0.00000 -0.00001 0.00195
Cl36 -0.00001 -0.00001 -0.00243
Ca1 0.01726 -0.01723 0.00010
Ca2 0.01699 -0.01619 -0.00001
Sr1 0.00000 -0.00004 -0.00080
Sr2 0.00004 -0.00005 0.00141
Cs1 -0.00001 -0.00001 0.00020
Cs2 0.00076 0.00012 -0.00032
Cs3 0.00076 0.00012 -0.00052
Cs4 -0.00001 -0.00001 -0.00175
Cs5 -0.00001 -0.00001 0.00192
Cs6 0.00000 0.00000 0.00016
Cs7 -0.00001 -0.00001 0.00021
Cs8 0.00109 0.00035 -0.00092
Cs9 0.00109 0.00034 0.00008
Cs10 -0.00001 -0.00001 -0.00175
Cs11 0.00000 0.00000 0.00188
Cs12 -0.00001 -0.00001 0.00012
Eu1 0.00004 -0.00005 -0.00178
Eu2 0.00000 -0.00004 0.00051
Hg1 0.00000 0.00000 -0.00227
Hg2 0.00000 0.00000 0.00260
Hg3 0.00000 0.00000 -0.00215
Hg4 0.00000 0.00000 0.00268
Pb1 0.00000 0.00000 0.00020
Pb2 0.00000 0.00000 0.00019

Cl3 moved by -0.01500 0.00000 0.00000; energy -214750.691505
Cl1 0.00025 -0.00025 0.00019
Cl2 -0.00056 -0.00002 -0.00014
Cl3 0.05928 -0.04369 0.00000
Cl4 -0.00044 -0.00050 0.00074
Cl5 -0.00001 -0.00001 -0.00116
Cl6 -0.00120 0.00160 0.00391
Cl7 -0.00016 -0.00027 0.00003
Cl8 0.00025 0.00025 0.00019
Cl9 -0.00057 0.00052 -0.00099
Cl10 -0.01392 -0.00193 0.00000
Cl11 -0.00120 0.00160 -0.00333
Cl12 -0.00001 -0.00001 0.00029
Cl13 0.00023 0.00027 0.00026
Cl14 0.00049 0.00001 0.00028
Cl15 -0.00041 0.00048 0.00074
Cl16 -0.00051 -0.00047 -0.00099
Cl17 -0.00001 -0.00001 0.00194
Cl18 -0.00001 0.00000 -0.00243
Cl19 -0.00025 0.00025 0.00019
Cl20 0.00046 0.00000 -0.00003
Cl21 -0.00533 0.00453 0.00000
Cl22 0.00044 0.00050 0.00074
Cl23 -0.00001 -0.00001 -0.00114
Cl24 -0.00127 0.00162 -0.00305
Cl25 0.00021 0.00029 -0.00001
Cl26 -0.00025 -0.00024 0.00019
Cl27 0.00057 -0.00052 -0.00099
Cl28 0.00313 0.00193 0.00000
Cl29 -0.00127 0.00162 0.00354
Cl30 -0.00001 -0.00001 0.00026
Cl31 -0.00018 -0.00026 0.00022
Cl32 -0.00058 -0.00003 0.00040
Cl33 0.00041 -0.00048 0.00074
Cl34 0.00051 0.00047 -0.00099
Cl35 -0.00001 0.00000 0.00231
Cl36 -0.00001 -0.00001 -0.00215
Ca1 -0.01639 0.01611 0.00000
Ca2 -0.01794 0.01733 0.00011
Sr1 0.00000 0.00004 0.00140
Sr2 -0.00004 0.00005 -0.00081
Cs1 -0.00001 -0.00001 0.00020
Cs2 -0.00082 -0.00017 -0.00061
Cs3 -0.00082 -0.00016 -0.00022
Cs4 -0.00001 -0.00001 -0.00175
Cs5 0.00000 0.00000 0.00188
Cs6 -0.00001 -0.00001 0.00011
Cs7 -0.00001 -0.00001 0.00020
Cs8 -0.00105 -0.00032 -0.00001
Cs9 -0.00105 -0.00031 -0.00081
Cs10 -0.00001 -0.00001 -0.00175
Cs11 -0.00001 -0.00001 0.00192
Cs12 0.00000 0.00000 0.00015
Eu1 -0.00005 0.00005 0.00051
Eu2 -0.00001 0.00004 -0.00178
Hg1 0.00000 0.00000 -0.00215
Hg2 0.00000 0.00000 0.00267
Hg3 0.00000 0.00000 -0.00227
Hg4 0.00000 0.00000 0.00259
Pb1 0.00000 0.00000 0.00019
Pb2 0.00000 0.00000 0.00019

Cl3 moved by 0.00000 0.01500 0.00000; energy -214750.691505
Cl1 0.00025 -0.00025 0.00019
Cl2 -0.00027 0.00028 0.00032
Cl3 0.04362 -0.05925 0.00000
Cl4 -0.00044 -0.00051 0.00074
Cl5 -0.00001 -0.00001 -0.00116
Cl6 -0.00162 0.00127 0.00400
Cl7 0.00003 -0.00053 0.00034
Cl8 0.00025 0.00025 0.00019
Cl9 -0.00057 0.00052 -0.00099
Cl10 -0.00196 -0.00309 0.00000
Cl11 -0.00162 0.00127 -0.00341
Cl12 -0.00001 -0.00001 0.00028
Cl13 -0.00003 0.00047 -0.00005
Cl14 0.00031 -0.00016 0.00005
Cl15 -0.00041 0.00047 0.00074
Cl16 -0.00052 -0.00047 -0.00099
Cl17 -0.00001 0.00000 0.00195
Cl18 -0.00001 -0.00001 -0.00243
Cl19 -0.00025 0.00025 0.00019
Cl20 0.00028 -0.00017 0.00020
Cl21 -0.00449 0.00537 0.00000
Cl22 0.00044 0.00051 0.00074
Cl23 -0.00001 -0.00001 -0.00114
Cl24 -0.00163 0.00117 -0.00296
Cl25 -0.00005 0.00048 0.00031
Cl26 -0.00025 -0.00024 0.00019
Cl27 0.00057 -0.00052 -0.00099
Cl28 0.00196 0.01388 0.00000
Cl29 -0.00163 0.00117 0.00345
Cl30 -0.00001 -0.00001 0.00025
Cl31 0.00001 -0.00052 -0.00009
Cl32 -0.00029 0.00026 -0.00007
Cl33 0.00041 -0.00047 0.00074
Cl34 0.00052 0.00047 -0.00099
Cl35 -0.00001 -0.00001 0.00232
Cl36 -0.00001 0.00000 -0.00216
Ca1 -0.01619 0.01699 0.00000
Ca2 -0.01723 0.01726 0.00011
Sr1 -0.00005 0.00004 0.00140
Sr2 -0.00004 0.00000 -0.00081
Cs1 -0.00001 -0.00001 0.00021
Cs2 0.00012 0.00076 -0.00031
Cs3 0.00011 0.00076 -0.00051
Cs4 -0.00001 -0.00001 -0.00176
Cs5 -0.00001 -0.00001 0.00193
Cs6 -0.00001 0.00000 0.00015
Cs7 -0.00001 -0.00001 0.00021
Cs8 0.00034 0.00109 -0.00091
Cs9 0.00034 0.00109 0.00009
Cs10 -0.00001 -0.00001 -0.00176
Cs11 -0.00001 0.00000 0.00189
Cs12 -0.00001 -0.00001 0.00011
Eu1 -0.00004 0.00000 0.00050
Eu2 -0.00005 0.00004 -0.00179
Hg1 0.00000 0.00000 -0.00216
Hg2 0.00000 0.00000 0.00268
Hg3 0.00000 0.00000 -0.00227
Hg4 0.00000 0.00000 0.00260
Pb1 0.00000 0.00000 0.00020
Pb2 0.00000 0.00000 0.00020

Cl3 moved by 0.00000 -0.01500 0.00000; energy -214750.691505
Cl1 0.00025 -0.00025 0.00019
Cl2 -0.00001 -0.00056 -0.00015
Cl3 -0.04369 0.05928 0.00000
Cl4 -0.00041 -0.00047 0.00074
Cl5 -0.00001 -0.00001 -0.00113
Cl6 0.00162 -0.00127 -0.00306
Cl7 0.00030 0.00022 0.00000
Cl8 0.00025 0.00025 0.00019
Cl9 -0.00052 0.00047 -0.00099
Cl10 0.00193 0.00313 0.00000
Cl11 0.00162 -0.00127 0.00354
Cl12 -0.00001 -0.00001 0.00026
Cl13 -0.00026 -0.00018 0.00022
Cl14 0.00002 0.00048 0.00029
Cl15 -0.00044 0.00051 0.00074
Cl16 -0.00057 -0.00052 -0.00099
Cl17 0.00000 -0.00001 0.00231
Cl18 -0.00001 0.00000 -0.00215
Cl19 -0.00025 0.00024 0.00019
Cl20 0.00000 0.00047 -0.00003
Cl21 0.00453 -0.00533 0.00000
Cl22 0.00041 0.00047 0.00074
Cl23 -0.00001 -0.00001 -0.00115
Cl24 0.00160 -0.00120 0.00390
Cl25 -0.00028 -0.00017 0.00003
Cl26 -0.00025 -0.00025 0.00019
Cl27 0.00052 -0.00047 -0.00099
Cl28 -0.00193 -0.01392 0.00000
Cl29 0.00160 -0.00119 -0.00333
Cl30 -0.00001 -0.00001 0.00029
Cl31 0.00027 0.00023 0.00026
Cl32 -0.00004 -0.00057 0.00040
Cl33 0.00044 -0.00051 0.00074
Cl34 0.00057 0.00052 -0.00099
Cl35 -0.00001 0.00000 0.00194
Cl36 -0.00001 -0.00001 -0.00242
Ca1 0.01733 -0.01794 0.00010
Ca2 0.01611 -0.01639 0.00000
Sr1 0.00005 -0.00004 -0.00081
Sr2 0.00004 0.00000 0.00140
Cs1 -0.00001 -0.00001 0.00021
Cs2 -0.00017 -0.00082 -0.00061
Cs3 -0.00016 -0.00082 -0.00022
Cs4 -0.00001 -0.00001 -0.00175
Cs5 -0.00001 0.00000 0.00188
Cs6 -0.00001 -0.00001 0.00012
Cs7 -0.00001 -0.00001 0.00021
Cs8 -0.00032 -0.00105 -0.00002
Cs9 -0.00032 -0.00105 -0.00081
Cs10 -0.00001 -0.00001 -0.00175
Cs11 -0.00001 -0.00001 0.00192
Cs12 -0.00001 0.00000 0.00016
Eu1 0.00003 -0.00001 -0.00178
Eu2 0.00005 -0.00005 0.00051
Hg1 0.00000 0.00000 -0.00227
Hg2 0.00000 0.00000 0.00259
Hg3 0.00000 0.00000 -0.00215
Hg4 0.00000 0.00000 0.00267
Pb1 0.00000 0.00000 0.00019
Pb2 0.00000 0.00000 0.00019

Cl3 moved by 0.00000 0.00000 0.01500; energy -214750.691819
Cl1 0.00025 -0.00025 0.00049
Cl2 -0.00012 -0.00012 0.00079
Cl3 -0.00003 -0.00003 -0.01747
Cl4 -0.00043 -0.00049 0.00112
Cl5 -0.00001 -0.00001 -0.00001
Cl6 -0.00224 0.00226 0.00155
Cl7 0.00017 -0.00020 0.00068
Cl8 0.00025 0.00025 0.00049
Cl9 -0.00054 0.00050 -0.00062
Cl10 -0.00002 0.00002 -0.00269
Cl11 0.00227 -0.00232 0.00109
Cl12 -0.00001 -0.00001 0.00142
Cl13 -0.00009 0.00014 0.00055
Cl14 0.00015 0.00014 0.00071
Cl15 -0.00042 0.00049 0.00112
Cl16 -0.00054 -0.00049 -0.00062
Cl17 -0.00001 0.00000 0.00311
Cl18 -0.00001 -0.00001 -0.00124
Cl19 -0.00025 0.00024 0.00049
Cl20 0.00015 0.00016 0.00058
Cl21 0.00002 0.00002 -0.00180
Cl22 0.00043 0.00049 0.00112
Cl23 -0.00001 -0.00001 -0.00001
Cl24 0.00226 -0.00224 0.00155
Cl25 -0.00021 0.00016 0.00068
Cl26 -0.00025 -0.00024 0.00049
Cl27 0.00054 -0.00050 -0.00062
Cl28 0.00002 -0.00002 -0.00269
Cl29 -0.00232 0.00227 0.00109
Cl30 -0.00001 -0.00001 0.00142
Cl31 0.00013 -0.00010 0.00055
Cl32 -0.00018 -0.00018 0.00092
Cl33 0.00042 -0.00049 0.00112
Cl34 0.00054 0.00049 -0.00062
Cl35 -0.00001 -0.00001 0.00311
Cl36 -0.00001 -0.00001 -0.00124
Ca1 -0.00006 0.00006 0.00608
Ca2 0.00006 -0.00006 0.00608
Sr1 0.00007 -0.00005 -0.00111
Sr2 -0.00005 0.00007 -0.00111
Cs1 -0.00001 -0.00001 -0.00032
Cs2 0.00028 0.00028 0.00159
Cs3 -0.00035 -0.00035 0.00169
Cs4 -0.00001 -0.00001 -0.00227
Cs5 -0.00001 -0.00001 0.00126
Cs6 -0.00001 -0.00001 -0.00057
Cs7 -0.00001 -0.00001 -0.00032
Cs8 -0.00057 -0.00057 0.00198
Cs9 0.00062 0.00062 0.00209
Cs10 -0.00001 -0.00001 -0.00227
Cs11 0.00000 0.00000 0.00125
Cs12 0.00000 0.00000 -0.00055
Eu1 0.00004 -0.00006 -0.00199
Eu2 -0.00007 0.00004 -0.00199
Hg1 0.00000 0.00000 -0.00343
Hg2 0.00000 0.00000 0.00139
Hg3 0.00000 0.00000 -0.00343
Hg4 0.00000 0.00000 0.00139
Pb1 0.00000 0.00000 -0.00117
Pb2 0.00000 0.00000 -0.00117

Cl3 moved by 0.00000 0.00000 -0.01500; energy -214750.691819
Cl1 0.00025 -0.00025 -0.00012
Cl2 -0.00017 -0.00017 -0.00062
Cl3 -0.00003 -0.00003 0.01747
Cl4 -0.00043 -0.00049 0.00036
Cl5 -0.00001 -0.00001 -0.00228
Cl6 0.00227 -0.00232 -0.00060
Cl7 0.00016 -0.00011 -0.00035
Cl8 0.00025 0.00025 -0.00012
Cl9 -0.00054 0.00049 -0.00136
Cl10 -0.00002 0.00002 0.00269
Cl11 -0.00224 0.00226 -0.00097
Cl12 -0.00001 -0.00001 -0.00088
Cl13 -0.00019 0.00015 -0.00038
Cl14 0.00018 0.00017 -0.00038
Cl15 -0.00043 0.00049 0.00036
Cl16 -0.00054 -0.00049 -0.00136
Cl17 -0.00001 -0.00001 0.00115
Cl18 -0.00001 -0.00001 -0.00334
Cl19 -0.00025 0.00025 -0.00012
Cl20 0.00013 0.00013 -0.00040
Cl21 0.00002 0.00002 0.00180
Cl22 0.00043 0.00049 0.00036
Cl23 -0.00001 -0.00001 -0.00228
Cl24 -0.00232 0.00227 -0.00060
Cl25 -0.00012 0.00015 -0.00035
Cl26 -0.00025 -0.00025 -0.00012
Cl27 0.00054 -0.00049 -0.00136
Cl28 0.00002 -0.00002 0.00269
Cl29 0.00226 -0.00224 -0.00097
Cl30 -0.00001 -0.00001 -0.00088
Cl31 0.00015 -0.00019 -0.00038
Cl32 -0.00014 -0.00013 -0.00058
Cl33 0.00043 -0.00049 0.00036
Cl34 0.00054 0.00049 -0.00136
Cl35 -0.00001 -0.00001 0.00115
Cl36 -0.00001 0.00000 -0.00334
Ca1 -0.00010 0.00010 -0.00597
Ca2 0.00010 -0.00010 -0.00597
Sr1 -0.00006 0.00005 0.00170
Sr2 0.00005 -0.00006 0.00170
Cs1 -0.00001 -0.00001 0.00072
Cs2 -0.00036 -0.00036 -0.00253
Cs3 0.00027 0.00028 -0.00239
Cs4 -0.00001 -0.00001 -0.00123
Cs5 -0.00001 0.00000 0.00254
Cs6 0.00000 0.00000 0.00083
Cs7 -0.00001 -0.00001 0.00072
Cs8 0.00063 0.00063 -0.00293
Cs9 -0.00056 -0.00056 -0.00278
Cs10 -0.00001 -0.00001 -0.00123
Cs11 -0.00001 -0.00001 0.00255
Cs12 -0.00001 -0.00001 0.00082
Eu1 -0.00005 0.00006 0.00069
Eu2 0.00006 -0.00005 0.00069
Hg1 0.00000 0.00000 -0.00099
Hg2 0.00000 0.00000 0.00388
Hg3 0.00000 0.00000 -0.00099
Hg4 0.00000 0.00000 0.00388
Pb1 0.00000 0.00000 0.00156
Pb2 0.00000 0.00000 0.00156

Cl4 moved by 0.01500 0.00000 0.00000; energy -214750.691636
Cl1 0.00097 0.00018 0.00043
Cl2 -0.00014 -0.00015 0.00009
Cl3 0.00000 -0.00003 0.00000
Cl4 -0.04140 -0.02327 0.00059
Cl5 0.00227 0.00271 0.00809
Cl6 -0.00001 -0.00001 0.00050
Cl7 -0.00030 -0.00044 0.00029
Cl8 -0.00044 0.00070 0.00000
Cl9 -0.00076 0.00071 -0.00099
Cl10 -0.00004 0.00000 0.00000
Cl11 -0.00001 0.00000 0.00032
Cl12 -0.00001 0.00000 0.00164
Cl13 -0.00015 0.00014 0.00009
Cl14 0.00065 -0.00013 0.00005
Cl15 0.02084 -0.00874 0.00073
Cl16 -0.00032 -0.00028 -0.00099
Cl17 -0.00001 -0.00001 0.00201
Cl18 0.00228 0.00267 0.00599
Cl19 -0.00094 -0.00028 0.00029
Cl20 0.00014 0.00015 0.00009
Cl21 0.00000 0.00003 0.00000
Cl22 -0.00473 -0.00531 0.00074
Cl23 0.00225 0.00264 -0.01005
Cl24 -0.00001 -0.00001 0.00048
Cl25 0.00047 0.00047 0.00043
Cl26 0.00040 -0.00069 0.00007
Cl27 0.00076 -0.00071 -0.00099
Cl28 0.00004 0.00000 0.00000
Cl29 0.00000 0.00000 -0.00021
Cl30 0.00000 0.00000 -0.00109
Cl31 0.00015 -0.00014 0.00009
Cl32 -0.00071 0.00015 -0.00001
Cl33 -0.00736 0.00874 0.00073
Cl34 0.00032 0.00028 -0.00099
Cl35 -0.00001 -0.00001 0.00226
Cl36 0.00230 0.00273 -0.01090
Ca1 0.00000 0.00000 -0.00001
Ca2 0.00000 0.00000 0.00011
Sr1 0.00011 0.00011 -0.00142
Sr2 0.00005 0.00012 0.00205
Cs1 0.00129 -0.00111 -0.00091
Cs2 -0.00001 -0.00001 -0.00044
Cs3 -0.00001 -0.00001 -0.00037
Cs4 -0.00001 -0.00001 -0.00174
Cs5 -0.00001 -0.00001 0.00190
Cs6 0.00138 -0.00117 -0.00113
Cs7 0.00130 -0.00115 0.00143
Cs8 -0.00001 -0.00001 -0.00044
Cs9 0.00000 -0.00001 -0.00041
Cs10 0.00000 -0.00001 -0.00178
Cs11 -0.00001 -0.00001 0.00190
Cs12 0.00126 -0.00111 0.00126
Eu1 0.00000 0.00000 -0.00064
Eu2 0.00000 0.00000 -0.00068
Hg1 0.00000 0.00000 -0.00263
Hg2 0.00832 0.01030 0.00307
Hg3 0.00000 0.00000 -0.00180
Hg4 0.00940 0.01146 0.00217
Pb1 0.00016 0.00019 -0.00210
Pb2 0.00011 0.00016 0.00248

Cl4 moved by -0.01500 0.00000 0.00000; energy -214750.691649
Cl1 -0.00048 -0.00067 -0.00006
Cl2 -0.00015 -0.00014 0.00009
Cl3 -0.00004 0.00000 0.00000
Cl4 0.04053 0.02227 0.00089
Cl5 -0.00228 -0.00268 -0.01020
Cl6 -0.00001 -0.00001 0.00047
Cl7 0.00063 0.00013 0.00006
Cl8 0.00093 -0.00021 0.00037
Cl9 -0.00032 0.00028 -0.00099
Cl10 0.00000 0.00003 0.00000
Cl11 -0.00001 -0.00001 -0.00022
Cl12 -0.00001 -0.00001 -0.00109
Cl13 -0.00014 0.00015 0.00009
Cl14 -0.00032 0.00044 0.00030
Cl15 -0.02169 0.00972 0.00073
Cl16 -0.00076 -0.00071 -0.00099
Cl17 -0.00001 -0.00001 0.00225
Cl18 -0.00230 -0.00273 -0.01077
Cl19 0.00045 0.00077 0.00007
Cl20 0.00015 0.00014 0.00009
Cl21 0.00004 0.00000 0.00000
Cl22 0.00558 0.00629 0.00073
Cl23 -0.00226 -0.00269 0.00794
Cl24 -0.00001 -0.00001 0.00050
Cl25 -0.00080 -0.00016 -0.00008
Cl26 -0.00089 0.00020 0.00030
Cl27 0.00032 -0.00028 -0.00099
Cl28 0.00000 -0.00003 0.00000
Cl29 -0.00002 -0.00001 0.00032
Cl30 -0.00002 -0.00001 0.00164
Cl31 0.00014 -0.00015 0.00009
Cl32 0.00039 -0.00046 0.00036
Cl33 0.00821 -0.00972 0.00074
Cl34 0.00076 0.00071 -0.00099
Cl35 -0.00001 -0.00001 0.00200
Cl36 -0.00231 -0.00269 0.00613
Ca1 0.00000 0.00000 0.00011
Ca2 0.00000 0.00000 -0.00002
Sr1 -0.00011 -0.00011 0.00203
Sr2 -0.00004 -0.00011 -0.00143
Cs1 -0.00137 0.00116 0.00142
Cs2 -0.00001 -0.00001 -0.00044
Cs3 0.00000 -0.00001 -0.00041
Cs4 0.00000 -0.00001 -0.00177
Cs5 -0.00001 -0.00001 0.00190
Cs6 -0.00133 0.00111 0.00129
Cs7 -0.00125 0.00108 -0.00092
Cs8 -0.00001 -0.00001 -0.00044
Cs9 -0.00001 0.00000 -0.00037
Cs10 -0.00001 0.00000 -0.00173
Cs11 -0.00001 -0.00001 0.00190
Cs12 -0.00133 0.00116 -0.00110
Eu1 0.00000 0.00000 -0.00066
Eu2 0.00000 0.00000 -0.00062
Hg1 0.00000 0.00000 -0.00179
Hg2 -0.00907 -0.01117 0.00220
Hg3 0.00000 0.00000 -0.00262
Hg4 -0.00864 -0.01058 0.00310
Pb1 -0.00016 -0.00019 0.00246
Pb2 -0.00011 -0.00016 -0.00211

Cl4 moved by 0.00000 0.01500 0.00000; energy -214750.691635
Cl1 0.00067 0.00049 -0.00008
Cl2 -0.00014 -0.00015 0.00009
Cl3 0.00000 -0.00004 0.00000
Cl4 -0.02320 -0.04146 0.00090
Cl5 0.00270 0.00226 0.00808
Cl6 -0.00001 -0.00001 0.00050
Cl7 -0.00012 -0.00062 0.00006
Cl8 -0.00020 0.00089 0.00028
Cl9 -0.00076 0.00071 -0.00099
Cl10 -0.00003 0.00000 0.00000
Cl11 0.00000 0.00000 0.00032
Cl12 0.00000 0.00000 0.00164
Cl13 -0.00015 0.00014 0.00009
Cl14 0.00047 -0.00040 0.00036
Cl15 0.00880 -0.00729 0.00074
Cl16 -0.00033 -0.00027 -0.00100
Cl17 -0.00001 -0.00001 0.00201
Cl18 0.00266 0.00229 0.00600
Cl19 -0.00077 -0.00045 0.00006
Cl20 0.00014 0.00015 0.00009
Cl21 0.00000 0.00004 0.00000
Cl22 -0.00537 -0.00467 0.00074
Cl23 0.00265 0.00226 -0.01006
Cl24 -0.00001 -0.00001 0.00047
Cl25 0.00016 0.00079 -0.00008
Cl26 0.00022 -0.00093 0.00035
Cl27 0.00076 -0.00072 -0.00099
Cl28 0.00003 0.00000 0.00000
Cl29 0.00000 -0.00001 -0.00022
Cl30 0.00000 0.00000 -0.00109
Cl31 0.00015 -0.00014 0.00009
Cl32 -0.00045 0.00033 0.00030
Cl33 -0.00880 0.02078 0.00074
Cl34 0.00033 0.00027 -0.00100
Cl35 -0.00001 -0.00001 0.00226
Cl36 0.00273 0.00229 -0.01090
Ca1 0.00000 0.00000 -0.00001
Ca2 0.00000 0.00000 0.00012
Sr1 0.00011 0.00004 -0.00144
Sr2 0.00012 0.00011 0.00202
Cs1 -0.00118 0.00136 0.00146
Cs2 -0.00001 -0.00001 -0.00043
Cs3 -0.00001 -0.00001 -0.00042
Cs4 -0.00001 -0.00001 -0.00178
Cs5 -0.00001 -0.00001 0.00191
Cs6 -0.00111 0.00131 0.00126
Cs7 -0.00109 0.00123 -0.00088
Cs8 -0.00001 -0.00001 -0.00043
Cs9 -0.00001 0.00000 -0.00037
Cs10 -0.00001 0.00000 -0.00174
Cs11 -0.00001 -0.00001 0.00191
Cs12 -0.00118 0.00133 -0.00113
Eu1 0.00000 0.00000 -0.00061
Eu2 0.00000 0.00000 -0.00065
Hg1 0.00000 0.00000 -0.00262
Hg2 0.01031 0.00834 0.00309
Hg3 0.00000 0.00000 -0.00180
Hg4 0.01145 0.00938 0.00219
Pb1 0.00016 0.00011 -0.00213
Pb2 0.00019 0.00016 0.00245

Cl4 moved by 0.00000 -0.01500 0.00000; energy -214750.691650
Cl1 -0.00017 -0.00098 0.00044
Cl2 -0.00015 -0.00014 0.00009
Cl3 -0.00003 0.00000 0.00000
Cl4 0.02234 0.04047 0.00059
Cl5 -0.00268 -0.00227 -0.01019
Cl6 -0.00001 -0.00001 0.00047
Cl7 0.00045 0.00031 0.00029
Cl8 0.00069 -0.00040 0.00008
Cl9 -0.00033 0.00027 -0.00100
Cl10 0.00000 0.00003 0.00000
Cl11 -0.00001 -0.00001 -0.00022
Cl12 -0.00002 -0.00001 -0.00110
Cl13 -0.00014 0.00015 0.00009
Cl14 -0.00014 0.00071 -0.00001
Cl15 -0.00966 0.00828 0.00074
Cl16 -0.00076 -0.00072 -0.00099
Cl17 -0.00001 -0.00001 0.00226
Cl18 -0.00272 -0.00230 -0.01075
Cl19 0.00028 0.00094 0.00030
Cl20 0.00015 0.00014 0.00009
Cl21 0.00003 0.00000 0.00000
Cl22 0.00623 0.00564 0.00075
Cl23 -0.00270 -0.00227 0.00795
Cl24 -0.00001 -0.00001 0.00050
Cl25 -0.00048 -0.00048 0.00043
Cl26 -0.00071 0.00044 0.00001
Cl27 0.00033 -0.00027 -0.00099
Cl28 0.00000 -0.00004 0.00000
Cl29 -0.00001 0.00000 0.00032
Cl30 -0.00001 -0.00001 0.00164
Cl31 0.00014 -0.00015 0.00009
Cl32 0.00012 -0.00064 0.00005
Cl33 0.00966 -0.02176 0.00074
Cl34 0.00076 0.00071 -0.00099
Cl35 -0.00001 -0.00001 0.00200
Cl36 -0.00271 -0.00231 0.00614
Ca1 0.00000 0.00000 0.00011
Ca2 0.00000 0.00000 -0.00002
Sr1 -0.00012 -0.00005 0.00204
Sr2 -0.00011 -0.00011 -0.00143
Cs1 0.00111 -0.00131 -0.00094
Cs2 -0.00001 -0.00001 -0.00044
Cs3 -0.00001 0.00000 -0.00037
Cs4 -0.00001 0.00000 -0.00173
Cs5 -0.00001 -0.00001 0.00190
Cs6 0.00116 -0.00138 -0.00109
Cs7 0.00113 -0.00130 0.00140
Cs8 -0.00001 -0.00001 -0.00044
Cs9 -0.00001 -0.00001 -0.00042
Cs10 -0.00001 -0.00001 -0.00177
Cs11 -0.00001 -0.00001 0.00190
Cs12 0.00110 -0.00128 0.00130
Eu1 0.00000 0.00000 -0.00067
Eu2 0.00000 0.00000 -0.00063
Hg1 0.00000 0.00000 -0.00180
Hg2 -0.01118 -0.00909 0.00218
Hg3 0.00000 0.00000 -0.00263
Hg4 -0.01057 -0.00862 0.00307
Pb1 -0.00016 -0.00011 0.00249
Pb2 -0.00019 -0.00016 -0.00209

Cl4 moved by 0.00000 0.00000 0.01500; energy -214750.691814
Cl1 0.00031 -0.00031 0.00067
Cl2 -0.00013 -0.00014 0.00047
Cl3 -0.00002 -0.00002 0.00038
Cl4 -0.00058 -0.00033 -0.01881
Cl5 0.00217 0.00214 0.00084
Cl6 -0.00001 -0.00001 0.00127
Cl7 0.00017 -0.00016 0.00056
Cl8 0.00029 0.00028 0.00042
Cl9 -0.00054 0.00049 -0.00072
Cl10 -0.00002 0.00002 0.00038
Cl11 -0.00001 -0.00001 0.00077
Cl12 0.00000 0.00000 0.00105
Cl13 -0.00014 0.00014 0.00047
Cl14 0.00016 0.00011 0.00053
Cl15 -0.00043 0.00049 -0.00144
Cl16 -0.00054 -0.00050 -0.00071
Cl17 -0.00001 -0.00001 0.00285
Cl18 0.00216 0.00216 -0.00068
Cl19 -0.00023 0.00023 0.00037
Cl20 0.00014 0.00014 0.00047
Cl21 0.00002 0.00002 0.00038
Cl22 0.00042 0.00050 -0.00110
Cl23 -0.00213 -0.00216 0.00078
Cl24 -0.00001 -0.00001 0.00127
Cl25 -0.00013 0.00012 0.00079
Cl26 -0.00028 -0.00029 0.00042
Cl27 0.00054 -0.00049 -0.00072
Cl28 0.00002 -0.00002 0.00038
Cl29 0.00000 0.00000 0.00077
Cl30 -0.00001 -0.00001 0.00104
Cl31 0.00014 -0.00014 0.00047
Cl32 -0.00012 -0.00015 0.00053
Cl33 0.00043 -0.00049 -0.00144
Cl34 0.00054 0.00050 -0.00070
Cl35 -0.00001 -0.00001 0.00285
Cl36 -0.00220 -0.00219 -0.00062
Ca1 0.00000 0.00000 -0.00093
Ca2 0.00000 0.00000 -0.00093
Sr1 0.00005 0.00007 -0.00057
Sr2 -0.00007 -0.00005 -0.00058
Cs1 -0.00139 0.00137 0.00345
Cs2 -0.00001 -0.00001 -0.00098
Cs3 -0.00001 0.00000 -0.00096
Cs4 -0.00001 0.00000 -0.00217
Cs5 -0.00001 -0.00001 0.00143
Cs6 -0.00130 0.00129 0.00329
Cs7 0.00136 -0.00137 0.00339
Cs8 -0.00001 -0.00001 -0.00098
Cs9 0.00000 -0.00001 -0.00098
Cs10 0.00000 -0.00001 -0.00218
Cs11 -0.00001 -0.00001 0.00143
Cs12 0.00130 -0.00132 0.00328
Eu1 0.00000 0.00000 -0.00164
Eu2 0.00000 0.00000 -0.00164
Hg1 0.00000 0.00000 -0.00310
Hg2 0.00009 0.00010 0.00570
Hg3 0.00000 0.00000 -0.00309
Hg4 -0.00010 -0.00010 0.00568
Pb1 0.00009 0.00013 -0.00075
Pb2 -0.00013 -0.00009 -0.00074

Cl4 moved by 0.00000 0.00000 -0.01500; energy -214750.691792
Cl1 0.00019 -0.00019 -0.00029
Cl2 -0.00015 -0.00015 -0.00030
Cl3 -0.00002 -0.00002 -0.00038
Cl4 -0.00027 -0.00064 0.02028
Cl5 -0.00214 -0.00211 -0.00312
Cl6 -0.00001 -0.00001 -0.00030
Cl7 0.00016 -0.00015 -0.00023
Cl8 0.00021 0.00021 -0.00005
Cl9 -0.00054 0.00049 -0.00126
Cl10 -0.00002 0.00002 -0.00038
Cl11 -0.00001 0.00000 -0.00069
Cl12 -0.00001 -0.00001 -0.00050
Cl13 -0.00015 0.00015 -0.00030
Cl14 0.00017 0.00020 -0.00020
Cl15 -0.00043 0.00049 0.00292
Cl16 -0.00054 -0.00049 -0.00127
Cl17 -0.00001 -0.00001 0.00141
Cl18 -0.00222 -0.00222 -0.00390
Cl19 -0.00026 0.00026 0.00001
Cl20 0.00015 0.00015 -0.00030
Cl21 0.00002 0.00002 -0.00038
Cl22 0.00043 0.00048 0.00258
Cl23 0.00207 0.00211 -0.00306
Cl24 -0.00001 -0.00001 -0.00030
Cl25 -0.00020 0.00019 -0.00046
Cl26 -0.00022 -0.00020 -0.00005
Cl27 0.00054 -0.00049 -0.00126
Cl28 0.00002 -0.00002 -0.00038
Cl29 -0.00001 -0.00001 -0.00069
Cl30 0.00000 0.00000 -0.00049
Cl31 0.00015 -0.00015 -0.00030
Cl32 -0.00021 -0.00016 -0.00020
Cl33 0.00043 -0.00049 0.00292
Cl34 0.00054 0.00049 -0.00128
Cl35 -0.00001 -0.00001 0.00141
Cl36 0.00223 0.00223 -0.00396
Ca1 0.00000 0.00000 0.00104
Ca2 0.00000 0.00000 0.00104
Sr1 -0.00005 -0.00007 0.00117
Sr2 0.00007 0.00006 0.00118
Cs1 0.00128 -0.00129 -0.00295
Cs2 -0.00001 -0.00001 0.00011
Cs3 0.00000 -0.00001 0.00018
Cs4 0.00000 -0.00001 -0.00134
Cs5 -0.00001 -0.00001 0.00237
Cs6 0.00138 -0.00139 -0.00312
Cs7 -0.00128 0.00127 -0.00290
Cs8 -0.00001 -0.00001 0.00011
Cs9 -0.00001 0.00000 0.00020
Cs10 -0.00001 0.00000 -0.00133
Cs11 -0.00001 -0.00001 0.00237
Cs12 -0.00141 0.00140 -0.00311
Eu1 -0.00001 0.00000 0.00032
Eu2 0.00000 0.00000 0.00032
Hg1 0.00000 0.00000 -0.00133
Hg2 0.00006 0.00005 -0.00043
Hg3 0.00000 0.00000 -0.00133
Hg4 -0.00005 -0.00006 -0.00041
Pb1 -0.00009 -0.00013 0.00114
Pb2 0.00013 0.00009 0.00113

Cl5 moved by 0.00339 0.00000 0.01461; energy -214750.691314
Cl1 0.00252 0.00343 -0.00127
Cl2 -0.00009 -0.00015 0.00121
Cl3 -0.00001 -0.00003 0.00111
Cl4 0.00890 0.00891 0.00314
Cl5 -0.00247 -0.00001 -0.08500
Cl6 -0.00001 -0.00001 0.00282
Cl7 -0.00009 -0.00043 0.00140
Cl8 -0.00329 0.00243 -0.00177
Cl9 -0.00188 0.00183 -0.00027
Cl10 -0.00003 0.00001 0.00111
Cl11 -0.00001 -0.00001 0.00246
Cl12 0.00001 -0.00001 0.01577
Cl13 -0.00015 0.00010 0.00121
Cl14 0.00044 -0.00010 0.00141
Cl15 -0.00862 0.00859 0.00215
Cl16 0.00079 0.00084 -0.00027
Cl17 -0.00001 -0.00001 0.00343
Cl18 0.00010 -0.00001 0.00469
Cl19 -0.00249 -0.00333 -0.00167
Cl20 0.00009 0.00015 0.00121
Cl21 0.00001 0.00003 0.00111
Cl22 -0.00790 -0.00774 0.00219
Cl23 0.00007 0.00000 -0.01590
Cl24 -0.00001 -0.00001 0.00276
Cl25 0.00009 0.00043 0.00141
Cl26 0.00347 -0.00258 -0.00116
Cl27 0.00188 -0.00183 -0.00027
Cl28 0.00003 -0.00001 0.00111
Cl29 -0.00001 -0.00001 0.00209
Cl30 0.00002 -0.00002 -0.00356
Cl31 0.00015 -0.00010 0.00121
Cl32 -0.00044 0.00010 0.00140
Cl33 0.00960 -0.00977 0.00307
Cl34 -0.00079 -0.00084 -0.00028
Cl35 -0.00001 -0.00001 0.00504
Cl36 -0.00010 -0.00001 -0.00969
Ca1 0.00000 0.00000 -0.00290
Ca2 0.00000 0.00000 -0.00280
Sr1 0.00001 0.00000 -0.00373
Sr2 0.00000 0.00000 -0.00157
Cs1 0.00026 -0.00005 0.00734
Cs2 -0.00001 -0.00001 -0.00206
Cs3 -0.00001 -0.00001 -0.00206
Cs4 -0.00003 -0.00002 -0.00188
Cs5 -0.00001 -0.00001 0.00057
Cs6 0.00007 0.00000 -0.00143
Cs7 0.00031 -0.00003 0.00734
Cs8 -0.00001 -0.00001 -0.00206
Cs9 -0.00001 -0.00001 -0.00206
Cs10 0.00001 -0.00001 -0.00188
Cs11 -0.00001 -0.00001 0.00057
Cs12 -0.00008 0.00000 -0.00143
Eu1 0.00000 0.00000 -0.00343
Eu2 -0.00001 0.00000 -0.00363
Hg1 0.00000 0.00000 -0.00794
Hg2 -0.00067 0.00000 0.00894
Hg3 0.00000 0.00000 -0.00246
Hg4 0.00001 0.00000 0.04502
Pb1 0.00046 0.00001 0.02063
Pb2 -0.00029 0.00015 0.00918

Cl5 moved by -0.00339 0.00000 -0.01461; energy -214750.691340
Cl1 -0.00202 -0.00389 0.00161
Cl2 -0.00019 -0.00014 -0.00102
Cl3 -0.00003 -0.00001 -0.00110
Cl4 -0.00995 -0.01010 -0.00170
Cl5 0.00244 0.00000 0.08436
Cl6 -0.00001 -0.00001 -0.00182
Cl7 0.00043 0.00013 -0.00106
Cl8 0.00376 -0.00193 0.00208
Cl9 0.00077 -0.00082 -0.00172
Cl10 -0.00001 0.00003 -0.00110
Cl11 -0.00001 -0.00001 -0.00236
Cl12 -0.00002 -0.00001 -0.01500
Cl13 -0.00014 0.00019 -0.00102
Cl14 -0.00012 0.00042 -0.00107
Cl15 0.00790 -0.00775 -0.00066
Cl16 -0.00185 -0.00180 -0.00171
Cl17 -0.00001 -0.00001 0.00084
Cl18 -0.00012 -0.00001 -0.00932
Cl19 0.00198 0.00380 0.00199
Cl20 0.00019 0.00014 -0.00102
Cl21 0.00003 0.00001 -0.00110
Cl22 0.00889 0.00885 -0.00070
Cl23 -0.00009 -0.00001 0.01365
Cl24 -0.00001 -0.00001 -0.00176
Cl25 -0.00043 -0.00013 -0.00107
Cl26 -0.00392 0.00207 0.00152
Cl27 -0.00078 0.00082 -0.00172
Cl28 0.00001 -0.00003 -0.00110
Cl29 -0.00001 -0.00001 -0.00199
Cl30 -0.00003 0.00001 0.00404
Cl31 0.00014 -0.00019 -0.00102
Cl32 0.00012 -0.00042 -0.00106
Cl33 -0.00895 0.00900 -0.00163
Cl34 0.00185 0.00180 -0.00171
Cl35 -0.00001 -0.00001 -0.00075
Cl36 0.00009 0.00000 0.00536
Ca1 0.00000 0.00000 0.00299
Ca2 0.00000 0.00000 0.00289
Sr1 -0.00001 0.00000 0.00432
Sr2 0.00001 0.00000 0.00213
Cs1 -0.00028 0.00004 -0.00693
Cs2 -0.00001 -0.00001 0.00117
Cs3 -0.00001 -0.00001 0.00127
Cs4 0.00001 0.00001 -0.00161
Cs5 -0.00001 -0.00001 0.00322
Cs6 -0.00009 -0.00001 0.00170
Cs7 -0.00033 0.00002 -0.00693
Cs8 -0.00001 -0.00001 0.00117
Cs9 -0.00001 -0.00001 0.00127
Cs10 -0.00003 0.00000 -0.00161
Cs11 -0.00001 -0.00001 0.00322
Cs12 0.00006 -0.00001 0.00170
Eu1 0.00000 0.00000 0.00208
Eu2 0.00000 0.00000 0.00229
Hg1 0.00000 0.00000 0.00344
Hg2 0.00069 0.00000 -0.00369
Hg3 0.00000 0.00000 -0.00195
Hg4 0.00012 0.00000 -0.04349
Pb1 -0.00048 -0.00001 -0.01837
Pb2 0.00028 -0.00014 -0.00876

Cl5 moved by 0.00000 0.01500 0.00000; energy -214750.691868
Cl1 0.00059 0.00014 0.00149
Cl2 -0.00014 -0.00014 0.00009
Cl3 -0.00002 -0.00002 0.00000
Cl4 0.00228 0.00179 0.00285
Cl5 -0.00003 -0.01090 -0.00116
Cl6 -0.00001 -0.00001 0.00048
Cl7 0.00017 -0.00015 0.00016
Cl8 0.00004 0.00032 0.00106
Cl9 -0.00055 0.00050 -0.00099
Cl10 -0.00002 0.00002 0.00000
Cl11 -0.00001 -0.00001 0.00005
Cl12 -0.00001 0.00007 0.00027
Cl13 -0.00014 0.00014 0.00009
Cl14 0.00017 0.00015 0.00016
Cl15 -0.00310 0.00277 0.00286
Cl16 -0.00053 -0.00048 -0.00099
Cl17 -0.00001 -0.00001 0.00213
Cl18 -0.00001 0.00050 -0.00227
Cl19 0.00008 0.00062 -0.00110
Cl20 0.00014 0.00015 0.00009
Cl21 0.00002 0.00002 0.00000
Cl22 0.00312 0.00274 -0.00140
Cl23 -0.00002 0.00036 -0.00116
Cl24 -0.00001 -0.00001 0.00048
Cl25 -0.00016 0.00016 0.00018
Cl26 -0.00045 -0.00017 -0.00068
Cl27 0.00054 -0.00049 -0.00100
Cl28 0.00002 -0.00002 0.00000
Cl29 -0.00001 -0.00001 0.00005
Cl30 0.00006 0.00009 0.00027
Cl31 0.00014 -0.00015 0.00009
Cl32 -0.00016 -0.00016 0.00018
Cl33 -0.00224 0.00176 -0.00141
Cl34 0.00055 0.00050 -0.00100
Cl35 -0.00001 0.00000 0.00213
Cl36 -0.00001 -0.00043 -0.00231
Ca1 0.00000 0.00000 0.00005
Ca2 0.00000 0.00000 0.00005
Sr1 0.00000 0.00002 0.00029
Sr2 0.00000 -0.00002 0.00030
Cs1 0.00009 0.00141 0.00021
Cs2 -0.00001 -0.00001 -0.00044
Cs3 -0.00001 0.00000 -0.00039
Cs4 0.00000 0.00009 -0.00175
Cs5 -0.00001 0.00000 0.00190
Cs6 -0.00001 -0.00031 0.00013
Cs7 0.00018 0.00121 0.00020
Cs8 -0.00001 -0.00001 -0.00044
Cs9 -0.00001 -0.00001 -0.00039
Cs10 0.00006 -0.00009 -0.00175
Cs11 -0.00001 -0.00001 0.00190
Cs12 -0.00001 0.00035 0.00013
Eu1 0.00000 0.00000 -0.00064
Eu2 0.00000 0.00000 -0.00064
Hg1 0.00000 0.00000 -0.00221
Hg2 -0.00002 -0.00301 0.00264
Hg3 0.00000 0.00000 -0.00221
Hg4 -0.00001 -0.00023 0.00280
Pb1 -0.00006 0.00208 0.00012
Pb2 -0.00063 -0.00127 0.00019

Cl6 moved by 0.00339 0.00000 0.01461; energy -214750.691201
Cl1 0.00024 -0.00026 0.00080
Cl2 -0.00272 0.00130 -0.00017
Cl3 -0.00311 0.00307 0.00053
Cl4 -0.00041 -0.00048 0.00150
Cl5 -0.00001 -0.00001 0.00117
Cl6 -0.00255 -0.00001 -0.10241
Cl7 0.00025 -0.00005 0.00131
Cl8 0.00026 0.00024 0.00080
Cl9 -0.00092 0.00087 -0.00030
Cl10 0.00373 0.00376 0.00158
Cl11 -0.00002 -0.00001 0.00572
Cl12 -0.00001 -0.00001 0.00283
Cl13 0.00151 0.00317 0.00048
Cl14 0.00006 0.00024 0.00131
Cl15 -0.00044 0.00050 0.00150
Cl16 -0.00016 -0.00011 -0.00030
Cl17 0.00002 -0.00002 0.00249
Cl18 -0.00001 -0.00001 -0.00005
Cl19 -0.00024 0.00026 0.00080
Cl20 0.00327 -0.00166 0.00061
Cl21 0.00366 -0.00382 0.00157
Cl22 0.00041 0.00048 0.00150
Cl23 -0.00001 -0.00001 0.00111
Cl24 0.00011 -0.00001 -0.00578
Cl25 -0.00025 0.00005 0.00131
Cl26 -0.00026 -0.00024 0.00080
Cl27 0.00092 -0.00088 -0.00030
Cl28 -0.00315 -0.00301 0.00052
Cl29 0.00008 0.00000 0.00145
Cl30 -0.00001 -0.00001 0.00233
Cl31 -0.00147 -0.00282 -0.00004
Cl32 -0.00006 -0.00024 0.00131
Cl33 0.00044 -0.00050 0.00150
Cl34 0.00016 0.00012 -0.00030
Cl35 0.00000 -0.00001 0.00843
Cl36 -0.00001 -0.00001 -0.00019
Ca1 0.00062 0.00000 0.04060
Ca2 -0.00057 -0.00001 0.00419
Sr1 0.00000 0.00000 -0.00303
Sr2 0.00000 0.00000 -0.00227
Cs1 -0.00001 -0.00001 -0.00085
Cs2 -0.00006 -0.00006 0.00650
Cs3 -0.00009 0.00000 -0.00155
Cs4 -0.00001 -0.00001 -0.00278
Cs5 0.00003 -0.00001 0.00109
Cs6 -0.00001 -0.00001 -0.00124
Cs7 -0.00001 -0.00001 -0.00085
Cs8 0.00038 -0.00003 0.00650
Cs9 0.00008 -0.00001 -0.00155
Cs10 -0.00001 -0.00001 -0.00278
Cs11 -0.00004 -0.00003 0.00109
Cs12 -0.00001 -0.00001 -0.00124
Eu1 -0.00034 0.00015 0.00331
Eu2 0.00050 0.00000 0.03383
Hg1 0.00000 0.00000 -0.00395
Hg2 0.00000 0.00000 0.00011
Hg3 0.00000 0.00000 -0.00570
Hg4 0.00000 0.00000 0.00014
Pb1 0.00000 0.00000 -0.00260
Pb2 0.00000 0.00000 -0.00252

Cl6 moved by -0.00339 0.00000 -0.01461; energy -214750.691189
Cl1 0.00025 -0.00024 -0.00042
Cl2 0.00245 -0.00159 0.00038
Cl3 0.00305 -0.00308 -0.00055
Cl4 -0.00044 -0.00050 -0.00002
Cl5 -0.00001 -0.00001 -0.00347
Cl6 0.00252 -0.00001 0.10296
Cl7 0.00008 -0.00026 -0.00098
Cl8 0.00024 0.00025 -0.00042
Cl9 -0.00016 0.00011 -0.00168
Cl10 -0.00372 -0.00366 -0.00156
Cl11 0.00001 -0.00001 -0.00555
Cl12 -0.00001 -0.00001 -0.00230
Cl13 -0.00181 -0.00292 -0.00030
Cl14 0.00026 0.00007 -0.00098
Cl15 -0.00042 0.00048 -0.00002
Cl16 -0.00093 -0.00088 -0.00168
Cl17 -0.00003 0.00001 0.00180
Cl18 -0.00001 -0.00001 -0.00452
Cl19 -0.00026 0.00023 -0.00042
Cl20 -0.00302 0.00198 -0.00044
Cl21 -0.00357 0.00379 -0.00155
Cl22 0.00044 0.00050 -0.00002
Cl23 -0.00001 -0.00001 -0.00341
Cl24 -0.00013 0.00000 0.00675
Cl25 -0.00008 0.00025 -0.00098
Cl26 -0.00024 -0.00025 -0.00042
Cl27 0.00015 -0.00010 -0.00168
Cl28 0.00316 0.00295 -0.00055
Cl29 -0.00010 -0.00001 -0.00137
Cl30 -0.00001 -0.00001 -0.00179
Cl31 0.00176 0.00255 0.00024
Cl32 -0.00026 -0.00007 -0.00098
Cl33 0.00042 -0.00048 -0.00002
Cl34 0.00093 0.00088 -0.00168
Cl35 -0.00002 -0.00001 -0.00425
Cl36 -0.00001 -0.00001 -0.00438
Ca1 -0.00072 0.00000 -0.03740
Ca2 0.00055 0.00001 -0.00404
Sr1 0.00000 0.00000 0.00361
Sr2 0.00000 0.00000 0.00287
Cs1 -0.00001 -0.00001 0.00126
Cs2 0.00006 0.00005 -0.00738
Cs3 0.00007 -0.00001 0.00077
Cs4 -0.00001 -0.00001 -0.00072
Cs5 -0.00004 0.00000 0.00270
Cs6 -0.00001 -0.00001 0.00151
Cs7 -0.00001 -0.00001 0.00126
Cs8 -0.00040 0.00002 -0.00738
Cs9 -0.00009 0.00000 0.00077
Cs10 -0.00001 -0.00001 -0.00072
Cs11 0.00003 0.00002 0.00270
Cs12 -0.00001 -0.00001 0.00151
Eu1 0.00034 -0.00016 -0.00464
Eu2 -0.00043 -0.00001 -0.03779
Hg1 0.00000 0.00000 -0.00049
Hg2 0.00000 0.00000 0.00516
Hg3 0.00000 0.00000 0.00130
Hg4 0.00000 0.00000 0.00514
Pb1 0.00000 0.00000 0.00299
Pb2 0.00000 0.00000 0.00290

Cl6 moved by 0.00000 0.01500 0.00000; energy -214750.691865
Cl1 0.00025 -0.00025 0.00019
Cl2 -0.00093 -0.00004 0.00126
Cl3 -0.00164 0.00125 0.00231
Cl4 -0.00043 -0.00049 0.00074
Cl5 -0.00001 -0.00001 -0.00115
Cl6 -0.00001 -0.01126 0.00048
Cl7 0.00016 -0.00015 0.00016
Cl8 0.00025 0.00025 0.00019
Cl9 -0.00055 0.00050 -0.00099
Cl10 0.00161 0.00120 0.00227
Cl11 -0.00001 -0.00008 0.00004
Cl12 -0.00001 -0.00001 0.00027
Cl13 0.00068 0.00137 0.00184
Cl14 0.00016 0.00016 0.00016
Cl15 -0.00043 0.00049 0.00074
Cl16 -0.00053 -0.00048 -0.00099
Cl17 0.00006 0.00011 0.00213
Cl18 -0.00001 -0.00001 -0.00230
Cl19 -0.00025 0.00025 0.00019
Cl20 -0.00064 0.00024 -0.00109
Cl21 -0.00159 0.00129 -0.00227
Cl22 0.00043 0.00049 0.00074
Cl23 -0.00001 -0.00001 -0.00115
Cl24 0.00002 0.00053 0.00050
Cl25 -0.00017 0.00016 0.00017
Cl26 -0.00025 -0.00025 0.00019
Cl27 0.00054 -0.00049 -0.00099
Cl28 0.00163 0.00117 -0.00223
Cl29 -0.00002 0.00040 0.00005
Cl30 -0.00001 -0.00001 0.00026
Cl31 0.00098 0.00109 -0.00170
Cl32 -0.00017 -0.00016 0.00017
Cl33 0.00043 -0.00049 0.00074
Cl34 0.00055 0.00051 -0.00099
Cl35 -0.00001 0.00003 0.00214
Cl36 -0.00001 -0.00001 -0.00230
Ca1 -0.00001 0.00297 -0.00006
Ca2 0.00005 -0.00247 0.00005
Sr1 0.00000 0.00001 0.00030
Sr2 0.00000 0.00001 0.00030
Cs1 -0.00001 -0.00001 0.00020
Cs2 0.00011 0.00172 -0.00043
Cs3 0.00000 0.00038 -0.00039
Cs4 -0.00001 -0.00001 -0.00176
Cs5 0.00010 -0.00016 0.00190
Cs6 -0.00001 -0.00001 0.00014
Cs7 -0.00001 -0.00001 0.00020
Cs8 0.00025 -0.00025 -0.00043
Cs9 -0.00001 -0.00035 -0.00039
Cs10 -0.00001 0.00000 -0.00176
Cs11 0.00001 0.00015 0.00190
Cs12 -0.00001 -0.00001 0.00014
Eu1 -0.00071 -0.00150 -0.00065
Eu2 -0.00002 0.00206 -0.00056
Hg1 0.00001 0.00000 -0.00221
Hg2 0.00000 0.00000 0.00263
Hg3 0.00000 0.00001 -0.00222
Hg4 0.00000 0.00000 0.00263
Pb1 0.00000 0.00000 0.00019
Pb2 0.00000 0.00000 0.00019

Cl7 moved by 0.01500 0.00000 0.00000; energy -214750.691505
Cl1 0.00024 -0.00026 0.00019
Cl2 -0.00014 -0.00014 0.00009
Cl3 0.00031 -0.00015 0.00000
Cl4 -0.00089 -0.00077 0.00075
Cl5 -0.00001 0.00000 -0.00141
Cl6 -0.00001 -0.00001 0.00057
Cl7 -0.05981 -0.03740 -0.00006
Cl8 0.00026 0.00024 0.00019
Cl9 -0.00054 0.00049 -0.00099
Cl10 -0.00034 -0.00013 -0.00001
Cl11 0.00005 0.00078 0.00179
Cl12 -0.00001 -0.00001 0.00027
Cl13 -0.00014 0.00015 0.00009
Cl14 0.00876 -0.00155 0.00017
Cl15 0.00006 0.00019 0.00074
Cl16 -0.00055 -0.00050 -0.00099
Cl17 -0.00001 -0.00001 0.00214
Cl18 0.00005 0.00064 -0.00455
Cl19 -0.00024 0.00025 0.00019
Cl20 0.00015 0.00014 0.00009
Cl21 -0.00036 0.00014 0.00005
Cl22 0.00107 0.00081 0.00071
Cl23 -0.00001 -0.00001 -0.00086
Cl24 -0.00001 0.00000 0.00038
Cl25 0.00811 0.00217 0.00017
Cl26 -0.00026 -0.00023 0.00019
Cl27 0.00054 -0.00049 -0.00099
Cl28 0.00044 0.00011 0.00002
Cl29 0.00118 0.00074 -0.00300
Cl30 -0.00001 -0.00001 0.00032
Cl31 0.00014 -0.00015 0.00009
Cl32 -0.00181 0.00154 0.00016
Cl33 -0.00012 -0.00020 0.00069
Cl34 0.00055 0.00050 -0.00099
Cl35 -0.00001 -0.00001 0.00214
Cl36 0.00100 0.00063 0.00132
Ca1 0.00001 0.00006 -0.00078
Ca2 0.00002 -0.00001 0.00126
Sr1 0.00883 0.01454 0.00057
Sr2 0.03144 0.01796 -0.00003
Cs1 -0.00001 -0.00001 0.00024
Cs2 -0.00001 0.00000 -0.00045
Cs3 -0.00048 0.00048 0.00048
Cs4 -0.00001 -0.00001 -0.00176
Cs5 -0.00001 -0.00001 0.00189
Cs6 -0.00045 0.00045 -0.00069
Cs7 -0.00001 0.00000 0.00019
Cs8 -0.00001 -0.00001 -0.00048
Cs9 0.00148 -0.00063 0.00148
Cs10 -0.00001 -0.00001 -0.00176
Cs11 -0.00001 -0.00001 0.00189
Cs12 0.00134 -0.00050 -0.00141
Eu1 -0.00001 0.00000 -0.00066
Eu2 0.00000 0.00000 -0.00070
Hg1 0.00000 0.00000 -0.00222
Hg2 0.00001 0.00007 0.00362
Hg3 0.00000 0.00000 -0.00224
Hg4 0.00004 0.00000 0.00119
Pb1 0.00000 0.00000 0.00022
Pb2 0.00000 0.00000 0.00013

Cl7 moved by -0.01500 0.00000 0.00000; energy -214750.691509
Cl1 0.00026 -0.00024 0.00018
Cl2 -0.00014 -0.00015 0.00008
Cl3 -0.00034 0.00012 0.00000
Cl4 0.00004 -0.00021 0.00073
Cl5 -0.00001 -0.00001 -0.00088
Cl6 -0.00001 0.00000 0.00040
Cl7 0.05829 0.03625 0.00041
Cl8 0.00024 0.00026 0.00018
Cl9 -0.00055 0.00050 -0.00100
Cl10 0.00030 0.00016 0.00002
Cl11 -0.00005 -0.00078 -0.00169
Cl12 -0.00001 -0.00001 0.00028
Cl13 -0.00015 0.00014 0.00008
Cl14 -0.00844 0.00180 0.00017
Cl15 -0.00091 0.00079 0.00074
Cl16 -0.00054 -0.00049 -0.00100
Cl17 -0.00001 -0.00001 0.00211
Cl18 -0.00005 -0.00065 -0.00003
Cl19 -0.00026 0.00024 0.00018
Cl20 0.00014 0.00015 0.00008
Cl21 0.00039 -0.00010 -0.00005
Cl22 -0.00021 0.00017 0.00077
Cl23 -0.00001 0.00000 -0.00143
Cl24 -0.00001 -0.00001 0.00059
Cl25 -0.00841 -0.00176 0.00017
Cl26 -0.00024 -0.00026 0.00019
Cl27 0.00055 -0.00050 -0.00100
Cl28 -0.00040 -0.00014 -0.00002
Cl29 -0.00120 -0.00075 0.00306
Cl30 -0.00001 -0.00001 0.00023
Cl31 0.00015 -0.00014 0.00008
Cl32 0.00145 -0.00182 0.00018
Cl33 0.00097 -0.00077 0.00079
Cl34 0.00054 0.00049 -0.00100
Cl35 -0.00001 -0.00001 0.00211
Cl36 -0.00102 -0.00063 -0.00587
Ca1 -0.00002 -0.00007 0.00088
Ca2 -0.00002 0.00001 -0.00115
Sr1 -0.00895 -0.01508 0.00003
Sr2 -0.02950 -0.01672 0.00062
Cs1 -0.00001 0.00000 0.00016
Cs2 -0.00001 -0.00001 -0.00042
Cs3 0.00048 -0.00049 -0.00126
Cs4 -0.00001 -0.00001 -0.00175
Cs5 -0.00001 -0.00001 0.00191
Cs6 0.00045 -0.00046 0.00095
Cs7 -0.00001 -0.00001 0.00022
Cs8 -0.00001 0.00000 -0.00039
Cs9 -0.00151 0.00065 -0.00232
Cs10 -0.00001 -0.00001 -0.00175
Cs11 -0.00001 -0.00001 0.00191
Cs12 -0.00137 0.00052 0.00173
Eu1 0.00000 0.00000 -0.00064
Eu2 0.00000 0.00000 -0.00061
Hg1 0.00000 0.00000 -0.00220
Hg2 -0.00001 -0.00007 0.00165
Hg3 0.00000 0.00000 -0.00219
Hg4 -0.00004 0.00000 0.00406
Pb1 0.00000 0.00000 0.00017
Pb2 0.00000 0.00000 0.00026

Cl7 moved by 0.00000 0.01500 0.00000; energy -214750.691509
Cl1 0.00024 -0.00026 0.00018
Cl2 -0.00015 -0.00014 0.00007
Cl3 0.00010 -0.00039 -0.00005
Cl4 -0.00071 -0.00095 0.00074
Cl5 -0.00001 0.00000 -0.00143
Cl6 0.00000 0.00000 0.00058
Cl7 -0.03625 -0.05828 0.00041
Cl8 0.00026 0.00024 0.00018
Cl9 -0.00054 0.00049 -0.00100
Cl10 -0.00016 -0.00030 0.00001
Cl11 0.00073 0.00118 0.00306
Cl12 -0.00001 -0.00001 0.00023
Cl13 -0.00014 0.00015 0.00007
Cl14 0.00183 -0.00146 0.00018
Cl15 -0.00014 -0.00006 0.00079
Cl16 -0.00055 -0.00050 -0.00100
Cl17 -0.00001 -0.00001 0.00211
Cl18 0.00062 0.00100 -0.00585
Cl19 -0.00024 0.00026 0.00018
Cl20 0.00015 0.00014 0.00007
Cl21 -0.00011 0.00034 0.00000
Cl22 0.00074 0.00112 0.00078
Cl23 0.00000 -0.00001 -0.00088
Cl24 -0.00001 -0.00001 0.00039
Cl25 0.00175 0.00840 0.00017
Cl26 -0.00026 -0.00024 0.00018
Cl27 0.00054 -0.00049 -0.00100
Cl28 0.00014 0.00040 -0.00002
Cl29 0.00077 0.00004 -0.00169
Cl30 -0.00001 -0.00001 0.00028
Cl31 0.00014 -0.00015 0.00007
Cl32 -0.00181 0.00845 0.00017
Cl33 0.00012 0.00000 0.00074
Cl34 0.00055 0.00050 -0.00100
Cl35 -0.00001 -0.00001 0.00211
Cl36 0.00063 0.00004 -0.00002
Ca1 -0.00001 0.00002 -0.00115
Ca2 0.00006 0.00001 0.00088
Sr1 0.01672 0.02950 0.00062
Sr2 0.01508 0.00895 0.00003
Cs1 -0.00001 0.00000 0.00017
Cs2 0.00000 -0.00001 -0.00043
Cs3 0.00048 -0.00049 -0.00126
Cs4 -0.00001 -0.00001 -0.00175
Cs5 -0.00001 -0.00001 0.00191
Cs6 0.00045 -0.00046 0.00096
Cs7 0.00000 -0.00001 0.00022
Cs8 -0.00001 0.00000 -0.00040
Cs9 -0.00066 0.00150 -0.00232
Cs10 -0.00001 -0.00001 -0.00175
Cs11 -0.00001 -0.00001 0.00191
Cs12 -0.00053 0.00135 0.00173
Eu1 0.00000 0.00000 -0.00062
Eu2 0.00000 0.00000 -0.00065
Hg1 0.00000 0.00000 -0.00218
Hg2 0.00000 0.00004 0.00407
Hg3 0.00000 0.00000 -0.00220
Hg4 0.00007 0.00000 0.00165
Pb1 0.00000 0.00000 0.00026
Pb2 0.00000 0.00000 0.00017

Cl7 moved by 0.00000 -0.01500 0.00000; energy -214750.691505
Cl1 0.00026 -0.00024 0.00019
Cl2 -0.00014 -0.00015 0.00010
Cl3 -0.00014 0.00036 0.00005
Cl4 -0.00014 -0.00002 0.00074
Cl5 0.00000 -0.00001 -0.00086
Cl6 -0.00001 -0.00001 0.00039
Cl7 0.03741 0.05982 -0.00005
Cl8 0.00024 0.00026 0.00019
Cl9 -0.00055 0.00050 -0.00099
Cl10 0.00012 0.00034 -0.00002
Cl11 -0.00076 -0.00120 -0.00300
Cl12 -0.00001 -0.00001 0.00032
Cl13 -0.00014 0.00014 0.00009
Cl14 -0.00153 0.00180 0.00016
Cl15 -0.00072 0.00104 0.00069
Cl16 -0.00054 -0.00049 -0.00099
Cl17 -0.00001 -0.00001 0.00214
Cl18 -0.00064 -0.00101 0.00132
Cl19 -0.00026 0.00024 0.00019
Cl20 0.00014 0.00015 0.00010
Cl21 0.00015 -0.00031 0.00000
Cl22 0.00011 -0.00015 0.00070
Cl23 -0.00001 0.00000 -0.00141
Cl24 -0.00001 -0.00001 0.00058
Cl25 -0.00218 -0.00812 0.00017
Cl26 -0.00024 -0.00026 0.00019
Cl27 0.00055 -0.00050 -0.00099
Cl28 -0.00011 -0.00044 0.00002
Cl29 -0.00079 -0.00007 0.00178
Cl30 -0.00001 -0.00001 0.00026
Cl31 0.00014 -0.00014 0.00009
Cl32 0.00154 -0.00875 0.00017
Cl33 0.00073 -0.00098 0.00074
Cl34 0.00054 0.00049 -0.00099
Cl35 -0.00001 -0.00001 0.00214
Cl36 -0.00066 -0.00006 -0.00455
Ca1 0.00001 -0.00002 0.00126
Ca2 -0.00007 -0.00002 -0.00078
Sr1 -0.01796 -0.03144 -0.00003
Sr2 -0.01453 -0.00883 0.00056
Cs1 0.00000 -0.00001 0.00024
Cs2 -0.00001 0.00000 -0.00044
Cs3 -0.00049 0.00047 0.00048
Cs4 -0.00001 -0.00001 -0.00176
Cs5 -0.00001 -0.00001 0.00189
Cs6 -0.00046 0.00044 -0.00068
Cs7 -0.00001 0.00000 0.00019
Cs8 0.00000 -0.00001 -0.00048
Cs9 0.00062 -0.00150 0.00148
Cs10 -0.00001 -0.00001 -0.00176
Cs11 -0.00001 -0.00001 0.00189
Cs12 0.00049 -0.00135 -0.00140
Eu1 0.00000 0.00000 -0.00068
Eu2 -0.00001 0.00000 -0.00065
Hg1 0.00000 0.00000 -0.00224
Hg2 0.00000 -0.00004 0.00119
Hg3 0.00000 0.00000 -0.00222
Hg4 -0.00007 -0.00001 0.00362
Pb1 0.00000 0.00000 0.00013
Pb2 0.00000 0.00000 0.00022

Cl7 moved by 0.00000 0.00000 0.01500; energy -214750.691830
Cl1 0.00025 -0.00025 0.00052
Cl2 -0.00013 -0.00013 0.00067
Cl3 0.00012 0.00015 0.00052
Cl4 -0.00031 -0.00060 0.00115
Cl5 -0.00002 -0.00002 0.00013
Cl6 -0.00001 -0.00001 0.00166
Cl7 0.00013 -0.00013 -0.01610
Cl8 0.00025 0.00025 0.00052
Cl9 -0.00054 0.00050 -0.00059
Cl10 -0.00014 0.00013 0.00055
Cl11 0.00112 0.00168 0.00025
Cl12 -0.00001 -0.00001 0.00154
Cl13 -0.00013 0.00013 0.00067
Cl14 0.00017 0.00015 -0.00268
Cl15 -0.00055 0.00030 0.00112
Cl16 -0.00054 -0.00050 -0.00059
Cl17 -0.00001 -0.00001 0.00325
Cl18 -0.00100 -0.00148 -0.00193
Cl19 -0.00025 0.00025 0.00052
Cl20 0.00013 0.00013 0.00067
Cl21 -0.00015 -0.00012 0.00052
Cl22 0.00017 0.00075 0.00138
Cl23 0.00000 0.00000 0.00013
Cl24 -0.00001 0.00000 0.00166
Cl25 -0.00016 0.00015 -0.00205
Cl26 -0.00025 -0.00025 0.00052
Cl27 0.00054 -0.00050 -0.00059
Cl28 0.00025 -0.00025 0.00075
Cl29 -0.00170 -0.00114 0.00025
Cl30 -0.00001 -0.00001 0.00154
Cl31 0.00013 -0.00013 0.00067
Cl32 -0.00016 -0.00016 -0.00268
Cl33 0.00061 -0.00036 0.00112
Cl34 0.00054 0.00050 -0.00059
Cl35 -0.00001 -0.00001 0.00325
Cl36 0.00147 0.00098 -0.00193
Ca1 0.00006 0.00008 -0.00131
Ca2 -0.00009 -0.00006 -0.00131
Sr1 0.00011 0.00021 0.00579
Sr2 -0.00021 -0.00011 0.00579
Cs1 -0.00001 0.00000 -0.00043
Cs2 -0.00001 0.00000 -0.00129
Cs3 0.00080 -0.00081 0.00008
Cs4 -0.00001 -0.00001 -0.00233
Cs5 -0.00001 -0.00001 0.00119
Cs6 -0.00079 0.00078 0.00062
Cs7 0.00000 -0.00001 -0.00036
Cs8 0.00000 -0.00001 -0.00134
Cs9 0.00173 -0.00174 0.00547
Cs10 -0.00001 -0.00001 -0.00233
Cs11 -0.00001 -0.00001 0.00119
Cs12 -0.00157 0.00155 0.00559
Eu1 0.00000 0.00000 -0.00214
Eu2 -0.00001 0.00000 -0.00214
Hg1 0.00000 0.00000 -0.00357
Hg2 -0.00009 -0.00013 0.00147
Hg3 0.00000 0.00000 -0.00357
Hg4 0.00012 0.00009 0.00147
Pb1 0.00000 0.00000 -0.00133
Pb2 0.00000 0.00000 -0.00133

Cl7 moved by 0.00000 0.00000 -0.01500; energy -214750.691825
Cl1 0.00025 -0.00025 -0.00015
Cl2 -0.00015 -0.00016 -0.00050
Cl3 -0.00016 -0.00019 -0.00052
Cl4 -0.00054 -0.00038 0.00035
Cl5 0.00000 0.00000 -0.00241
Cl6 0.00000 0.00000 -0.00070
Cl7 0.00060 -0.00059 0.01646
Cl8 0.00025 0.00025 -0.00015
Cl9 -0.00054 0.00049 -0.00140
Cl10 0.00010 -0.00010 -0.00054
Cl11 -0.00116 -0.00173 -0.00017
Cl12 -0.00001 -0.00001 -0.00100
Cl13 -0.00015 0.00016 -0.00050
Cl14 0.00016 0.00017 0.00301
Cl15 -0.00031 0.00068 0.00038
Cl16 -0.00054 -0.00049 -0.00140
Cl17 -0.00001 -0.00001 0.00101
Cl18 0.00096 0.00144 -0.00262
Cl19 -0.00025 0.00025 -0.00015
Cl20 0.00015 0.00016 -0.00050
Cl21 0.00019 0.00016 -0.00052
Cl22 0.00068 0.00024 0.00012
Cl23 -0.00002 -0.00001 -0.00241
Cl24 -0.00001 -0.00001 -0.00070
Cl25 -0.00016 0.00015 0.00238
Cl26 -0.00025 -0.00024 -0.00015
Cl27 0.00054 -0.00049 -0.00140
Cl28 -0.00022 0.00022 -0.00075
Cl29 0.00171 0.00114 -0.00017
Cl30 -0.00001 -0.00001 -0.00100
Cl31 0.00015 -0.00016 -0.00051
Cl32 -0.00018 -0.00015 0.00301
Cl33 0.00024 -0.00061 0.00038
Cl34 0.00054 0.00049 -0.00140
Cl35 -0.00001 -0.00001 0.00101
Cl36 -0.00145 -0.00097 -0.00262
Ca1 -0.00006 -0.00009 0.00141
Ca2 0.00008 0.00006 0.00141
Sr1 0.00000 0.00001 -0.00519
Sr2 -0.00001 0.00000 -0.00519
Cs1 0.00000 -0.00001 0.00084
Cs2 0.00000 -0.00001 0.00041
Cs3 -0.00081 0.00080 -0.00089
Cs4 -0.00001 -0.00001 -0.00117
Cs5 -0.00001 -0.00001 0.00261
Cs6 0.00078 -0.00079 -0.00033
Cs7 -0.00001 0.00000 0.00077
Cs8 -0.00001 0.00000 0.00046
Cs9 -0.00190 0.00189 -0.00659
Cs10 -0.00001 -0.00001 -0.00117
Cs11 -0.00001 -0.00001 0.00261
Cs12 0.00141 -0.00142 -0.00502
Eu1 -0.00001 0.00000 0.00085
Eu2 0.00000 0.00000 0.00085
Hg1 0.00000 0.00000 -0.00086
Hg2 0.00009 0.00012 0.00381
Hg3 0.00000 0.00000 -0.00086
Hg4 -0.00012 -0.00009 0.00381
Pb1 0.00000 0.00000 0.00170
Pb2 0.00000 0.00000 0.00170

Cl9 moved by 0.01500 0.00000 0.00000; energy -214750.691634
Cl1 0.00088 0.00020 0.00008
Cl2 -0.00063 0.00017 0.00019
Cl3 0.00001 -0.00004 0.00000
Cl4 -0.00065 -0.00070 0.00074
Cl5 0.00000 -0.00001 -0.00251
Cl6 0.00000 -0.00001 0.00010
Cl7 0.00017 -0.00015 0.00017
Cl8 -0.00045 0.00077 0.00031
Cl9 -0.04149 0.02319 -0.00116
Cl10 -0.00005 -0.00001 0.00000
Cl11 -0.00001 -0.00001 0.00004
Cl12 0.00224 -0.00270 -0.00893
Cl13 0.00037 0.00046 -0.00004
Cl14 0.00016 0.00016 0.00017
Cl15 -0.00020 0.00027 0.00074
Cl16 0.02063 0.00865 -0.00099
Cl17 0.00229 -0.00274 0.01070
Cl18 -0.00001 -0.00001 -0.00242
Cl19 -0.00093 -0.00021 0.00001
Cl20 0.00081 -0.00021 0.00034
Cl21 -0.00001 0.00004 0.00000
Cl22 0.00065 0.00070 0.00074
Cl23 -0.00001 -0.00001 0.00021
Cl24 -0.00001 -0.00001 0.00088
Cl25 -0.00017 0.00015 0.00017
Cl26 0.00048 -0.00066 0.00044
Cl27 -0.00466 0.00536 -0.00099
Cl28 0.00004 0.00001 0.00000
Cl29 -0.00001 -0.00001 0.00007
Cl30 0.00225 -0.00264 0.00914
Cl31 -0.00044 -0.00047 -0.00010
Cl32 -0.00016 -0.00016 0.00017
Cl33 0.00021 -0.00027 0.00074
Cl34 -0.00715 -0.00865 -0.00099
Cl35 0.00228 -0.00267 -0.00610
Cl36 -0.00001 -0.00001 -0.00217
Ca1 0.00000 0.00000 0.00015
Ca2 0.00000 0.00000 -0.00005
Sr1 0.00000 0.00000 0.00032
Sr2 0.00000 0.00000 0.00028
Cs1 0.00000 0.00000 0.00018
Cs2 0.00000 0.00000 -0.00046
Cs3 -0.00001 -0.00001 -0.00039
Cs4 0.00123 0.00108 -0.00066
Cs5 0.00131 0.00111 0.00077
Cs6 -0.00001 -0.00001 0.00013
Cs7 -0.00001 -0.00001 0.00022
Cs8 -0.00001 -0.00001 -0.00041
Cs9 -0.00001 -0.00001 -0.00038
Cs10 0.00137 0.00117 -0.00302
Cs11 0.00133 0.00117 0.00317
Cs12 -0.00001 -0.00001 0.00013
Eu1 0.00010 -0.00011 -0.00241
Eu2 0.00003 -0.00010 0.00111
Hg1 0.00942 -0.01149 -0.00184
Hg2 0.00000 0.00000 0.00222
Hg3 0.00835 -0.01032 -0.00261
Hg4 0.00000 0.00000 0.00305
Pb1 0.00011 -0.00016 0.00249
Pb2 0.00016 -0.00019 -0.00207

Cl9 moved by -0.01500 0.00000 0.00000; energy -214750.691651
Cl1 -0.00039 -0.00069 0.00030
Cl2 0.00035 -0.00045 -0.00003
Cl3 -0.00005 0.00001 0.00000
Cl4 -0.00021 -0.00027 0.00074
Cl5 -0.00002 0.00000 0.00022
Cl6 -0.00002 0.00000 0.00086
Cl7 0.00016 -0.00016 0.00017
Cl8 0.00094 -0.00028 0.00008
Cl9 0.04039 -0.02218 -0.00084
Cl10 0.00001 0.00004 0.00000
Cl11 -0.00001 -0.00001 0.00007
Cl12 -0.00226 0.00265 0.00928
Cl13 -0.00066 -0.00017 0.00020
Cl14 0.00017 0.00015 0.00017
Cl15 -0.00065 0.00071 0.00074
Cl16 -0.02172 -0.00964 -0.00099
Cl17 -0.00231 0.00269 -0.00625
Cl18 -0.00001 -0.00001 -0.00216
Cl19 0.00044 0.00070 0.00037
Cl20 -0.00052 0.00050 -0.00017
Cl21 0.00005 -0.00001 0.00000
Cl22 0.00021 0.00027 0.00074
Cl23 -0.00001 0.00000 -0.00250
Cl24 -0.00001 0.00000 0.00008
Cl25 -0.00016 0.00016 0.00017
Cl26 -0.00097 0.00017 -0.00006
Cl27 0.00575 -0.00634 -0.00100
Cl28 -0.00001 -0.00004 0.00000
Cl29 -0.00001 -0.00001 0.00004
Cl30 -0.00226 0.00267 -0.00879
Cl31 0.00072 0.00018 0.00027
Cl32 -0.00017 -0.00015 0.00017
Cl33 0.00065 -0.00070 0.00074
Cl34 0.00824 0.00964 -0.00099
Cl35 -0.00230 0.00270 0.01055
Cl36 -0.00001 -0.00001 -0.00242
Ca1 0.00000 0.00000 -0.00005
Ca2 0.00000 0.00000 0.00015
Sr1 0.00000 0.00000 0.00029
Sr2 0.00000 0.00000 0.00032
Cs1 -0.00001 -0.00001 0.00023
Cs2 -0.00001 -0.00001 -0.00042
Cs3 -0.00001 -0.00001 -0.00039
Cs4 -0.00131 -0.00115 -0.00295
Cs5 -0.00139 -0.00117 0.00313
Cs6 -0.00001 -0.00001 0.00014
Cs7 0.00000 0.00000 0.00018
Cs8 0.00000 -0.00001 -0.00046
Cs9 -0.00001 -0.00001 -0.00039
Cs10 -0.00132 -0.00112 -0.00060
Cs11 -0.00128 -0.00112 0.00073
Cs12 -0.00001 -0.00001 0.00014
Eu1 -0.00011 0.00010 0.00110
Eu2 -0.00004 0.00010 -0.00241
Hg1 -0.00866 0.01061 -0.00259
Hg2 0.00000 0.00000 0.00305
Hg3 -0.00910 0.01118 -0.00182
Hg4 0.00000 0.00000 0.00223
Pb1 -0.00011 0.00016 -0.00210
Pb2 -0.00016 0.00019 0.00245

Cl9 moved by 0.00000 0.01500 0.00000; energy -214750.691650
Cl1 -0.00021 -0.00093 0.00001
Cl2 0.00017 -0.00064 0.00020
Cl3 -0.00004 0.00001 0.00000
Cl4 -0.00021 -0.00027 0.00074
Cl5 -0.00001 0.00000 0.00021
Cl6 -0.00002 0.00000 0.00088
Cl7 0.00016 -0.00016 0.00017
Cl8 0.00077 -0.00045 0.00030
Cl9 0.02213 -0.04044 -0.00115
Cl10 0.00001 0.00004 0.00000
Cl11 -0.00001 -0.00001 0.00007
Cl12 -0.00267 0.00226 0.00929
Cl13 -0.00047 -0.00043 -0.00010
Cl14 0.00017 0.00015 0.00017
Cl15 -0.00064 0.00071 0.00074
Cl16 -0.00969 -0.00819 -0.00099
Cl17 -0.00269 0.00229 -0.00625
Cl18 -0.00001 -0.00001 -0.00216
Cl19 0.00020 0.00089 0.00008
Cl20 -0.00021 0.00082 0.00034
Cl21 0.00004 -0.00001 0.00000
Cl22 0.00021 0.00027 0.00074
Cl23 -0.00001 0.00000 -0.00251
Cl24 -0.00002 0.00001 0.00009
Cl25 -0.00016 0.00016 0.00017
Cl26 -0.00067 0.00048 0.00044
Cl27 0.00639 -0.00570 -0.00099
Cl28 -0.00001 -0.00005 0.00000
Cl29 -0.00001 -0.00001 0.00004
Cl30 -0.00268 0.00224 -0.00878
Cl31 0.00046 0.00037 -0.00004
Cl32 -0.00017 -0.00015 0.00017
Cl33 0.00064 -0.00071 0.00074
Cl34 0.00969 0.02167 -0.00099
Cl35 -0.00272 0.00228 0.01054
Cl36 -0.00001 -0.00001 -0.00242
Ca1 0.00000 0.00000 -0.00005
Ca2 0.00000 0.00000 0.00015
Sr1 0.00000 0.00000 0.00028
Sr2 0.00000 0.00000 0.00032
Cs1 -0.00001 0.00000 0.00019
Cs2 -0.00001 0.00000 -0.00046
Cs3 -0.00001 -0.00001 -0.00039
Cs4 0.00109 0.00124 -0.00062
Cs5 0.00111 0.00132 0.00074
Cs6 -0.00001 -0.00001 0.00013
Cs7 -0.00001 -0.00001 0.00023
Cs8 -0.00001 -0.00001 -0.00042
Cs9 -0.00001 -0.00001 -0.00039
Cs10 0.00116 0.00136 -0.00298
Cs11 0.00116 0.00132 0.00314
Cs12 -0.00001 -0.00001 0.00013
Eu1 -0.00011 0.00003 0.00114
Eu2 -0.00011 0.00010 -0.00238
Hg1 -0.01062 0.00868 -0.00261
Hg2 0.00000 0.00000 0.00304
Hg3 -0.01117 0.00908 -0.00184
Hg4 0.00000 0.00000 0.00222
Pb1 -0.00019 0.00016 -0.00207
Pb2 -0.00016 0.00011 0.00249

Cl9 moved by 0.00000 -0.01500 0.00000; energy -214750.691635
Cl1 0.00070 0.00044 0.00037
Cl2 -0.00045 0.00035 -0.00003
Cl3 0.00001 -0.00005 0.00000
Cl4 -0.00064 -0.00071 0.00074
Cl5 0.00000 -0.00001 -0.00251
Cl6 0.00000 -0.00001 0.00009
Cl7 0.00017 -0.00015 0.00017
Cl8 -0.00028 0.00094 0.00008
Cl9 -0.02324 0.04144 -0.00084
Cl10 -0.00004 -0.00001 0.00000
Cl11 -0.00001 -0.00001 0.00003
Cl12 0.00270 -0.00227 -0.00893
Cl13 0.00019 0.00072 0.00027
Cl14 0.00016 0.00016 0.00017
Cl15 -0.00021 0.00027 0.00074
Cl16 0.00860 0.00720 -0.00099
Cl17 0.00272 -0.00231 0.01069
Cl18 -0.00001 -0.00001 -0.00242
Cl19 -0.00069 -0.00040 0.00030
Cl20 0.00049 -0.00053 -0.00017
Cl21 -0.00001 0.00005 0.00000
Cl22 0.00064 0.00071 0.00074
Cl23 0.00000 -0.00001 0.00021
Cl24 0.00000 -0.00002 0.00088
Cl25 -0.00017 0.00015 0.00017
Cl26 0.00018 -0.00097 -0.00006
Cl27 -0.00531 0.00471 -0.00100
Cl28 0.00004 0.00001 0.00000
Cl29 -0.00001 -0.00001 0.00006
Cl30 0.00262 -0.00225 0.00913
Cl31 -0.00017 -0.00066 0.00020
Cl32 -0.00016 -0.00016 0.00017
Cl33 0.00021 -0.00027 0.00074
Cl34 -0.00860 -0.02068 -0.00099
Cl35 0.00266 -0.00229 -0.00610
Cl36 -0.00001 -0.00001 -0.00216
Ca1 0.00000 0.00000 0.00016
Ca2 0.00000 0.00000 -0.00004
Sr1 0.00000 0.00000 0.00032
Sr2 0.00000 0.00000 0.00028
Cs1 -0.00001 -0.00001 0.00023
Cs2 -0.00001 -0.00001 -0.00041
Cs3 -0.00001 -0.00001 -0.00039
Cs4 -0.00116 -0.00131 -0.00299
Cs5 -0.00118 -0.00139 0.00317
Cs6 -0.00001 -0.00001 0.00014
Cs7 -0.00001 0.00000 0.00018
Cs8 -0.00001 0.00000 -0.00046
Cs9 -0.00001 -0.00001 -0.00039
Cs10 -0.00112 -0.00131 -0.00063
Cs11 -0.00112 -0.00127 0.00077
Cs12 -0.00001 -0.00001 0.00014
Eu1 0.00010 -0.00004 -0.00241
Eu2 0.00009 -0.00010 0.00110
Hg1 0.01150 -0.00944 -0.00182
Hg2 0.00000 0.00000 0.00222
Hg3 0.01031 -0.00833 -0.00259
Hg4 0.00000 0.00000 0.00305
Pb1 0.00019 -0.00016 0.00246
Pb2 0.00016 -0.00011 -0.00210

Cl9 moved by 0.00000 0.00000 0.01500; energy -214750.691788
Cl1 0.00021 -0.00020 0.00042
Cl2 -0.00014 -0.00014 0.00045
Cl3 -0.00002 -0.00002 0.00036
Cl4 -0.00043 -0.00049 0.00102
Cl5 -0.00001 0.00000 -0.00039
Cl6 -0.00001 -0.00001 0.00117
Cl7 0.00017 -0.00016 0.00058
Cl8 0.00026 0.00026 0.00036
Cl9 -0.00070 0.00034 -0.02053
Cl10 -0.00002 0.00002 0.00036
Cl11 -0.00001 -0.00001 0.00079
Cl12 -0.00210 0.00212 0.00221
Cl13 -0.00015 0.00020 0.00042
Cl14 0.00017 0.00016 0.00058
Cl15 -0.00042 0.00049 0.00102
Cl16 -0.00054 -0.00049 -0.00317
Cl17 0.00222 -0.00223 0.00391
Cl18 -0.00001 -0.00001 -0.00153
Cl19 -0.00020 0.00022 0.00042
Cl20 0.00019 0.00019 0.00068
Cl21 0.00002 0.00002 0.00036
Cl22 0.00043 0.00049 0.00102
Cl23 0.00000 -0.00001 -0.00040
Cl24 -0.00001 0.00000 0.00118
Cl25 -0.00017 0.00016 0.00058
Cl26 -0.00019 -0.00018 0.00066
Cl27 0.00054 -0.00050 -0.00282
Cl28 0.00002 -0.00002 0.00036
Cl29 -0.00001 -0.00001 0.00079
Cl30 0.00210 -0.00208 0.00214
Cl31 0.00019 -0.00015 0.00042
Cl32 -0.00017 -0.00016 0.00058
Cl33 0.00043 -0.00049 0.00104
Cl34 0.00054 0.00049 -0.00317
Cl35 -0.00221 0.00219 0.00385
Cl36 -0.00001 -0.00001 -0.00153
Ca1 0.00000 0.00000 -0.00091
Ca2 0.00000 0.00000 -0.00091
Sr1 0.00000 0.00000 -0.00069
Sr2 0.00000 0.00000 -0.00069
Cs1 0.00000 0.00000 -0.00023
Cs2 0.00000 0.00000 -0.00100
Cs3 -0.00001 -0.00001 -0.00095
Cs4 0.00127 0.00127 0.00136
Cs5 -0.00140 -0.00140 0.00515
Cs6 -0.00001 -0.00001 -0.00034
Cs7 -0.00001 -0.00001 -0.00021
Cs8 -0.00001 -0.00001 -0.00098
Cs9 -0.00001 -0.00001 -0.00095
Cs10 -0.00130 -0.00130 0.00141
Cs11 0.00140 0.00141 0.00513
Cs12 -0.00001 -0.00001 -0.00034
Eu1 0.00005 -0.00007 -0.00153
Eu2 -0.00007 0.00005 -0.00151
Hg1 -0.00007 0.00006 0.00082
Hg2 0.00000 0.00000 0.00177
Hg3 0.00006 -0.00007 0.00084
Hg4 0.00000 0.00000 0.00176
Pb1 -0.00013 0.00009 -0.00073
Pb2 0.00009 -0.00013 -0.00072

Cl9 moved by 0.00000 0.00000 -0.01500; energy -214750.691818
Cl1 0.00028 -0.00029 -0.00004
Cl2 -0.00014 -0.00015 -0.00028
Cl3 -0.00002 -0.00002 -0.00037
Cl4 -0.00043 -0.00049 0.00047
Cl5 0.00000 -0.00001 -0.00189
Cl6 -0.00001 -0.00001 -0.00023
Cl7 0.00016 -0.00015 -0.00024
Cl8 0.00023 0.00023 0.00001
Cl9 -0.00039 0.00065 0.01855
Cl10 -0.00002 0.00002 -0.00037
Cl11 -0.00001 -0.00001 -0.00070
Cl12 0.00213 -0.00218 -0.00167
Cl13 -0.00014 0.00009 -0.00026
Cl14 0.00016 0.00015 -0.00024
Cl15 -0.00043 0.00049 0.00047
Cl16 -0.00054 -0.00050 0.00118
Cl17 -0.00219 0.00218 0.00035
Cl18 -0.00001 -0.00001 -0.00302
Cl19 -0.00029 0.00028 -0.00004
Cl20 0.00010 0.00011 -0.00052
Cl21 0.00002 0.00002 -0.00037
Cl22 0.00043 0.00049 0.00047
Cl23 -0.00001 0.00000 -0.00188
Cl24 -0.00001 -0.00001 -0.00023
Cl25 -0.00016 0.00015 -0.00024
Cl26 -0.00031 -0.00031 -0.00029
Cl27 0.00055 -0.00049 0.00084
Cl28 0.00002 -0.00002 -0.00037
Cl29 -0.00001 -0.00001 -0.00070
Cl30 -0.00216 0.00211 -0.00161
Cl31 0.00009 -0.00014 -0.00026
Cl32 -0.00016 -0.00015 -0.00024
Cl33 0.00043 -0.00049 0.00045
Cl34 0.00054 0.00049 0.00118
Cl35 0.00215 -0.00216 0.00041
Cl36 -0.00001 -0.00001 -0.00302
Ca1 0.00000 0.00000 0.00101
Ca2 0.00000 0.00000 0.00101
Sr1 0.00000 0.00000 0.00128
Sr2 0.00000 0.00000 0.00128
Cs1 -0.00001 -0.00001 0.00063
Cs2 -0.00001 -0.00001 0.00013
Cs3 -0.00001 -0.00001 0.00016
Cs4 -0.00138 -0.00138 -0.00497
Cs5 0.00129 0.00129 -0.00125
Cs6 -0.00001 -0.00001 0.00062
Cs7 0.00000 0.00000 0.00061
Cs8 -0.00001 0.00000 0.00011
Cs9 -0.00001 -0.00001 0.00016
Cs10 0.00138 0.00138 -0.00502
Cs11 -0.00132 -0.00132 -0.00124
Cs12 -0.00001 -0.00001 0.00062
Eu1 -0.00005 0.00006 0.00026
Eu2 0.00006 -0.00005 0.00025
Hg1 -0.00008 0.00009 -0.00524
Hg2 0.00000 0.00000 0.00350
Hg3 0.00009 -0.00008 -0.00526
Hg4 0.00000 0.00000 0.00350
Pb1 0.00013 -0.00009 0.00111
Pb2 -0.00009 0.00013 0.00110

Cl11 moved by 0.00339 0.00000 0.01461; energy -214750.691209
Cl1 0.00025 -0.00024 0.00079
Cl2 -0.00023 -0.00006 0.00109
Cl3 0.00352 -0.00374 0.00151
Cl4 -0.00016 -0.00022 0.00145
Cl5 -0.00001 -0.00001 0.00127
Cl6 -0.00002 -0.00001 0.00608
Cl7 0.00188 0.00298 0.00063
Cl8 0.00024 0.00025 0.00079
Cl9 -0.00056 0.00051 -0.00027
Cl10 -0.00311 -0.00291 0.00050
Cl11 -0.00253 -0.00001 -0.10079
Cl12 -0.00001 -0.00001 0.00257
Cl13 -0.00006 0.00024 0.00109
Cl14 -0.00253 0.00168 -0.00003
Cl15 -0.00069 0.00075 0.00146
Cl16 -0.00053 -0.00048 -0.00027
Cl17 -0.00001 -0.00001 0.00404
Cl18 -0.00001 -0.00001 0.00333
Cl19 -0.00025 0.00024 0.00079
Cl20 0.00024 0.00006 0.00109
Cl21 -0.00300 0.00303 0.00051
Cl22 0.00016 0.00023 0.00145
Cl23 -0.00001 -0.00001 0.00090
Cl24 0.00008 0.00000 0.00189
Cl25 -0.00185 -0.00264 0.00010
Cl26 -0.00024 -0.00025 0.00079
Cl27 0.00056 -0.00051 -0.00027
Cl28 0.00367 0.00362 0.00151
Cl29 0.00012 -0.00001 -0.00595
Cl30 -0.00001 -0.00001 0.00252
Cl31 0.00006 -0.00024 0.00110
Cl32 0.00308 -0.00204 0.00076
Cl33 0.00069 -0.00076 0.00145
Cl34 0.00053 0.00048 -0.00027
Cl35 -0.00001 -0.00001 0.00421
Cl36 0.00002 -0.00002 -0.00144
Ca1 0.00073 0.00000 0.03826
Ca2 -0.00056 -0.00001 0.00406
Sr1 0.00047 0.00001 0.03584
Sr2 -0.00034 0.00016 0.00388
Cs1 -0.00001 -0.00001 -0.00082
Cs2 -0.00009 0.00000 -0.00152
Cs3 -0.00009 -0.00007 0.00649
Cs4 -0.00001 -0.00001 -0.00277
Cs5 -0.00001 -0.00001 0.00065
Cs6 -0.00005 -0.00003 -0.00085
Cs7 -0.00001 -0.00001 -0.00082
Cs8 0.00008 -0.00001 -0.00152
Cs9 0.00039 -0.00003 0.00649
Cs10 -0.00001 -0.00001 -0.00277
Cs11 -0.00001 -0.00001 0.00065
Cs12 0.00003 -0.00001 -0.00085
Eu1 0.00000 0.00000 -0.00300
Eu2 0.00000 0.00000 -0.00376
Hg1 0.00000 0.00000 -0.00460
Hg2 0.00000 0.00000 -0.00065
Hg3 0.00000 0.00000 -0.00464
Hg4 0.00000 0.00000 0.00069
Pb1 0.00000 0.00000 -0.00253
Pb2 0.00000 0.00000 -0.00247

Cl11 moved by -0.00339 0.00000 -0.01461; energy -214750.691204
Cl1 0.00024 -0.00025 -0.00041
Cl2 -0.00005 -0.00023 -0.00092
Cl3 -0.00361 0.00377 -0.00153
Cl4 -0.00069 -0.00075 0.00003
Cl5 -0.00001 -0.00001 -0.00355
Cl6 0.00001 -0.00001 -0.00519
Cl7 -0.00154 -0.00326 -0.00030
Cl8 0.00025 0.00024 -0.00041
Cl9 -0.00053 0.00048 -0.00172
Cl10 0.00310 0.00296 -0.00048
Cl11 0.00253 -0.00001 0.10151
Cl12 -0.00001 -0.00001 -0.00202
Cl13 -0.00023 0.00005 -0.00092
Cl14 0.00284 -0.00136 0.00033
Cl15 -0.00017 0.00023 0.00003
Cl16 -0.00056 -0.00051 -0.00172
Cl17 -0.00001 -0.00001 0.00022
Cl18 0.00000 -0.00001 -0.00782
Cl19 -0.00024 0.00025 -0.00041
Cl20 0.00005 0.00023 -0.00092
Cl21 0.00306 -0.00302 -0.00049
Cl22 0.00069 0.00075 0.00003
Cl23 -0.00001 -0.00001 -0.00319
Cl24 -0.00010 -0.00001 -0.00092
Cl25 0.00151 0.00293 0.00020
Cl26 -0.00025 -0.00024 -0.00041
Cl27 0.00053 -0.00048 -0.00172
Cl28 -0.00369 -0.00371 -0.00154
Cl29 -0.00014 0.00000 0.00604
Cl30 -0.00001 -0.00001 -0.00196
Cl31 0.00023 -0.00005 -0.00092
Cl32 -0.00336 0.00170 -0.00042
Cl33 0.00017 -0.00023 0.00003
Cl34 0.00056 0.00051 -0.00172
Cl35 -0.00001 -0.00001 0.00004
Cl36 -0.00003 0.00001 -0.00315
Ca1 -0.00063 0.00000 -0.04115
Ca2 0.00057 0.00001 -0.00400
Sr1 -0.00054 -0.00001 -0.03273
Sr2 0.00033 -0.00016 -0.00325
Cs1 -0.00001 -0.00001 0.00123
Cs2 0.00007 -0.00001 0.00063
Cs3 0.00007 0.00005 -0.00727
Cs4 -0.00001 -0.00001 -0.00073
Cs5 -0.00001 -0.00001 0.00315
Cs6 0.00003 0.00002 0.00113
Cs7 -0.00001 -0.00001 0.00123
Cs8 -0.00010 0.00000 0.00063
Cs9 -0.00041 0.00002 -0.00727
Cs10 -0.00001 -0.00001 -0.00073
Cs11 -0.00001 -0.00001 0.00315
Cs12 -0.00004 0.00000 0.00113
Eu1 -0.00001 0.00000 0.00174
Eu2 -0.00001 0.00000 0.00251
Hg1 0.00000 0.00000 0.00018
Hg2 0.00000 0.00000 0.00589
Hg3 0.00000 0.00000 0.00022
Hg4 0.00000 0.00000 0.00458
Pb1 0.00000 0.00000 0.00291
Pb2 0.00000 0.00000 0.00285

Cl11 moved by 0.00000 0.01500 0.00000; energy -214750.691865
Cl1 0.00025 -0.00025 0.00019
Cl2 -0.00015 -0.00014 0.00008
Cl3 -0.00164 0.00125 -0.00231
Cl4 -0.00042 -0.00048 0.00074
Cl5 -0.00001 -0.00001 -0.00115
Cl6 -0.00001 -0.00008 0.00050
Cl7 0.00095 0.00104 0.00189
Cl8 0.00025 0.00025 0.00019
Cl9 -0.00054 0.00049 -0.00099
Cl10 0.00161 0.00119 -0.00227
Cl11 -0.00001 -0.01122 0.00005
Cl12 -0.00001 -0.00001 0.00028
Cl13 -0.00014 0.00015 0.00008
Cl14 -0.00058 0.00020 0.00131
Cl15 -0.00043 0.00049 0.00074
Cl16 -0.00054 -0.00049 -0.00099
Cl17 -0.00001 -0.00001 0.00212
Cl18 -0.00001 -0.00002 -0.00229
Cl19 -0.00025 0.00025 0.00019
Cl20 0.00014 0.00014 0.00009
Cl21 -0.00159 0.00129 0.00228
Cl22 0.00043 0.00050 0.00074
Cl23 -0.00001 -0.00001 -0.00114
Cl24 -0.00002 0.00040 0.00048
Cl25 0.00061 0.00134 -0.00152
Cl26 -0.00025 -0.00025 0.00019
Cl27 0.00054 -0.00049 -0.00099
Cl28 0.00163 0.00117 0.00224
Cl29 0.00002 0.00056 0.00004
Cl30 -0.00001 -0.00001 0.00028
Cl31 0.00014 -0.00014 0.00009
Cl32 -0.00091 -0.00009 -0.00097
Cl33 0.00042 -0.00049 0.00074
Cl34 0.00054 0.00049 -0.00099
Cl35 -0.00001 -0.00001 0.00213
Cl36 0.00007 0.00012 -0.00228
Ca1 -0.00001 0.00302 0.00017
Ca2 0.00005 -0.00249 0.00006
Sr1 -0.00002 0.00225 0.00020
Sr2 -0.00070 -0.00150 0.00029
Cs1 -0.00001 -0.00001 0.00021
Cs2 0.00000 0.00038 -0.00044
Cs3 0.00011 0.00177 -0.00039
Cs4 -0.00001 -0.00001 -0.00175
Cs5 -0.00001 -0.00001 0.00190
Cs6 0.00001 0.00016 0.00014
Cs7 -0.00001 0.00000 0.00021
Cs8 -0.00001 -0.00036 -0.00043
Cs9 0.00026 -0.00033 -0.00040
Cs10 -0.00001 -0.00001 -0.00175
Cs11 -0.00001 -0.00001 0.00190
Cs12 0.00011 -0.00018 0.00014
Eu1 -0.00001 0.00000 -0.00065
Eu2 0.00000 0.00000 -0.00065
Hg1 0.00000 0.00000 -0.00221
Hg2 0.00000 0.00000 0.00263
Hg3 0.00000 0.00000 -0.00221
Hg4 0.00001 0.00001 0.00263
Pb1 0.00000 0.00000 0.00019
Pb2 0.00000 0.00000 0.00019

Cl12 moved by 0.00339 0.00000 0.01461; energy -214750.691327
Cl1 -0.00199 -0.00381 -0.00162
Cl2 0.00016 -0.00040 0.00120
Cl3 -0.00003 0.00000 0.00111
Cl4 0.00090 0.00084 0.00150
Cl5 0.00001 -0.00001 0.01413
Cl6 -0.00001 -0.00001 0.00305
Cl7 0.00016 -0.00020 0.00140
Cl8 0.00393 -0.00208 -0.00115
Cl9 -0.00897 0.00883 0.00042
Cl10 0.00000 0.00003 0.00111
Cl11 -0.00001 -0.00001 0.00233
Cl12 -0.00245 0.00000 -0.08519
Cl13 -0.00040 -0.00016 0.00119
Cl14 0.00021 0.00015 0.00140
Cl15 -0.00174 0.00180 0.00149
Cl16 0.00880 0.00893 0.00134
Cl17 -0.00011 -0.00001 -0.00574
Cl18 -0.00001 -0.00001 0.00075
Cl19 0.00202 0.00389 -0.00124
Cl20 -0.00016 0.00040 0.00120
Cl21 0.00003 0.00000 0.00111
Cl22 -0.00090 -0.00083 0.00149
Cl23 0.00001 -0.00002 -0.00491
Cl24 -0.00001 -0.00001 0.00254
Cl25 -0.00016 0.00020 0.00140
Cl26 -0.00377 0.00193 -0.00171
Cl27 0.01002 -0.01008 0.00140
Cl28 0.00000 -0.00003 0.00111
Cl29 -0.00001 -0.00001 0.00228
Cl30 0.00007 0.00000 -0.01446
Cl31 0.00040 0.00016 0.00120
Cl32 -0.00021 -0.00015 0.00140
Cl33 0.00175 -0.00181 0.00149
Cl34 -0.00775 -0.00770 0.00035
Cl35 0.00011 -0.00001 0.00887
Cl36 -0.00001 -0.00001 -0.00086
Ca1 0.00000 0.00000 -0.00294
Ca2 0.00000 0.00000 -0.00280
Sr1 0.00000 0.00000 -0.00280
Sr2 0.00000 0.00000 -0.00260
Cs1 -0.00003 -0.00002 0.00004
Cs2 -0.00001 -0.00001 -0.00206
Cs3 -0.00001 -0.00001 -0.00207
Cs4 0.00027 -0.00005 0.00540
Cs5 -0.00008 0.00000 0.00047
Cs6 -0.00001 -0.00001 -0.00130
Cs7 0.00001 -0.00001 0.00004
Cs8 -0.00001 -0.00001 -0.00206
Cs9 -0.00001 -0.00001 -0.00207
Cs10 0.00031 -0.00003 0.00540
Cs11 0.00007 0.00000 0.00047
Cs12 -0.00001 -0.00001 -0.00130
Eu1 -0.00001 0.00000 -0.00224
Eu2 0.00000 0.00000 -0.00448
Hg1 -0.00012 0.00000 0.04381
Hg2 0.00000 0.00000 0.00231
Hg3 -0.00069 0.00000 0.00419
Hg4 0.00000 0.00000 -0.00310
Pb1 0.00048 0.00001 0.01892
Pb2 -0.00028 0.00014 0.00912

Cl12 moved by -0.00339 0.00000 -0.01461; energy -214750.691327
Cl1 0.00249 0.00334 0.00204
Cl2 -0.00044 0.00011 -0.00103
Cl3 0.00000 -0.00003 -0.00112
Cl4 -0.00177 -0.00184 -0.00002
Cl5 -0.00003 -0.00001 -0.01665
Cl6 -0.00001 -0.00001 -0.00209
Cl7 0.00017 -0.00011 -0.00107
Cl8 -0.00348 0.00259 0.00153
Cl9 0.00775 -0.00771 -0.00241
Cl10 -0.00003 0.00000 -0.00112
Cl11 -0.00001 -0.00001 -0.00225
Cl12 0.00245 -0.00001 0.08411
Cl13 0.00011 0.00044 -0.00103
Cl14 0.00012 0.00016 -0.00107
Cl15 0.00091 -0.00085 -0.00001
Cl16 -0.00968 -0.00971 -0.00328
Cl17 0.00008 -0.00001 0.00975
Cl18 -0.00001 -0.00001 -0.00535
Cl19 -0.00253 -0.00344 0.00164
Cl20 0.00044 -0.00010 -0.00103
Cl21 0.00000 0.00003 -0.00112
Cl22 0.00177 0.00183 -0.00002
Cl23 -0.00003 0.00001 0.00267
Cl24 -0.00001 -0.00001 -0.00158
Cl25 -0.00017 0.00011 -0.00107
Cl26 0.00330 -0.00243 0.00214
Cl27 -0.00873 0.00888 -0.00334
Cl28 0.00003 0.00000 -0.00112
Cl29 -0.00001 -0.00001 -0.00220
Cl30 -0.00009 -0.00001 0.01495
Cl31 -0.00011 -0.00044 -0.00103
Cl32 -0.00012 -0.00016 -0.00107
Cl33 -0.00092 0.00085 -0.00001
Cl34 0.00869 0.00855 -0.00234
Cl35 -0.00012 -0.00001 -0.00455
Cl36 -0.00001 -0.00001 -0.00372
Ca1 0.00000 0.00000 0.00306
Ca2 0.00000 0.00000 0.00293
Sr1 0.00000 0.00000 0.00341
Sr2 0.00000 0.00000 0.00321
Cs1 0.00001 0.00001 0.00034
Cs2 -0.00001 -0.00001 0.00120
Cs3 -0.00001 -0.00001 0.00129
Cs4 -0.00027 0.00004 -0.00890
Cs5 0.00006 -0.00001 0.00333
Cs6 -0.00001 -0.00001 0.00158
Cs7 -0.00003 0.00000 0.00034
Cs8 -0.00001 -0.00001 0.00120
Cs9 -0.00001 -0.00001 0.00129
Cs10 -0.00033 0.00002 -0.00890
Cs11 -0.00009 -0.00001 0.00333
Cs12 -0.00001 -0.00001 0.00158
Eu1 0.00000 0.00000 0.00099
Eu2 -0.00001 0.00000 0.00320
Hg1 -0.00001 0.00000 -0.04451
Hg2 0.00000 0.00000 0.00294
Hg3 0.00066 0.00000 -0.00859
Hg4 0.00000 0.00000 0.00843
Pb1 -0.00046 -0.00001 -0.02043
Pb2 0.00029 -0.00015 -0.00878

Cl12 moved by 0.00000 0.01500 0.00000; energy -214750.691868
Cl1 0.00059 0.00014 -0.00113
Cl2 -0.00014 -0.00015 0.00007
Cl3 -0.00002 -0.00002 0.00000
Cl4 -0.00042 -0.00048 0.00075
Cl5 -0.00001 0.00007 -0.00114
Cl6 -0.00001 -0.00001 0.00048
Cl7 0.00017 -0.00016 0.00017
Cl8 0.00004 0.00032 -0.00069
Cl9 -0.00321 0.00274 0.00117
Cl10 -0.00002 0.00002 0.00000
Cl11 -0.00001 -0.00001 0.00005
Cl12 0.00002 -0.01086 0.00028
Cl13 -0.00014 0.00015 0.00007
Cl14 0.00017 0.00016 0.00017
Cl15 -0.00043 0.00049 0.00075
Cl16 0.00211 0.00173 0.00111
Cl17 0.00000 -0.00042 0.00216
Cl18 -0.00001 0.00000 -0.00228
Cl19 0.00008 0.00062 0.00148
Cl20 0.00015 0.00014 0.00009
Cl21 0.00002 0.00002 0.00000
Cl22 0.00043 0.00050 0.00074
Cl23 0.00006 0.00009 -0.00114
Cl24 -0.00001 -0.00001 0.00048
Cl25 -0.00017 0.00016 0.00017
Cl26 -0.00045 -0.00017 0.00105
Cl27 -0.00214 0.00178 -0.00313
Cl28 0.00002 -0.00002 0.00000
Cl29 -0.00001 -0.00001 0.00005
Cl30 -0.00002 0.00035 0.00028
Cl31 0.00014 -0.00014 0.00010
Cl32 -0.00017 -0.00016 0.00017
Cl33 0.00042 -0.00049 0.00074
Cl34 0.00321 0.00275 -0.00307
Cl35 -0.00001 0.00049 0.00212
Cl36 -0.00001 -0.00001 -0.00228
Ca1 0.00000 0.00000 0.00005
Ca2 0.00000 0.00000 0.00005
Sr1 0.00000 0.00000 0.00030
Sr2 0.00000 0.00000 0.00030
Cs1 0.00000 0.00009 0.00021
Cs2 -0.00001 0.00000 -0.00044
Cs3 -0.00001 -0.00001 -0.00039
Cs4 0.00009 0.00141 -0.00176
Cs5 -0.00001 0.00035 0.00191
Cs6 -0.00001 -0.00001 0.00013
Cs7 0.00006 -0.00010 0.00021
Cs8 -0.00001 -0.00001 -0.00044
Cs9 -0.00001 -0.00001 -0.00039
Cs10 0.00018 0.00121 -0.00176
Cs11 -0.00001 -0.00031 0.00191
Cs12 -0.00001 0.00000 0.00013
Eu1 -0.00001 -0.00002 -0.00064
Eu2 -0.00001 0.00002 -0.00064
Hg1 0.00002 -0.00024 -0.00237
Hg2 0.00000 0.00000 0.00263
Hg3 -0.00002 -0.00299 -0.00222
Hg4 0.00000 0.00000 0.00263
Pb1 -0.00006 0.00209 0.00027
Pb2 -0.00063 -0.00127 0.00019

Cl17 moved by 0.00339 0.00000 0.01461; energy -214750.691261
Cl1 0.00055 0.00007 0.00077
Cl2 -0.00231 0.00310 0.00022
Cl3 0.00016 -0.00020 0.00096
Cl4 -0.00055 -0.00061 0.00144
Cl5 -0.00001 -0.00001 0.00015
Cl6 0.00002 0.00001 0.00083
Cl7 0.00018 -0.00017 0.00125
Cl8 -0.00007 0.00055 0.00076
Cl9 0.00813 -0.00826 0.00122
Cl10 -0.00019 -0.00016 0.00096
Cl11 -0.00001 -0.00001 0.00196
Cl12 -0.00010 0.00000 -0.00735
Cl13 0.00350 0.00249 0.00081
Cl14 0.00018 0.00017 0.00125
Cl15 -0.00030 0.00037 0.00144
Cl16 -0.00806 -0.00793 0.00019
Cl17 -0.00245 0.00000 -0.09561
Cl18 -0.00001 -0.00001 -0.00040
Cl19 -0.00055 -0.00007 0.00076
Cl20 0.00235 -0.00341 0.00069
Cl21 -0.00016 0.00019 0.00096
Cl22 0.00055 0.00061 0.00144
Cl23 -0.00001 -0.00001 0.00174
Cl24 0.00000 -0.00001 0.00686
Cl25 -0.00018 0.00017 0.00125
Cl26 0.00007 -0.00055 0.00077
Cl27 -0.00712 0.00708 0.00024
Cl28 0.00019 0.00016 0.00096
Cl29 -0.00001 -0.00001 0.00214
Cl30 0.00010 -0.00001 0.00693
Cl31 -0.00302 -0.00217 0.00010
Cl32 -0.00018 -0.00017 0.00125
Cl33 0.00030 -0.00037 0.00144
Cl34 0.00907 0.00911 0.00115
Cl35 0.00008 -0.00001 -0.00899
Cl36 -0.00001 -0.00001 -0.00023
Ca1 0.00000 0.00000 -0.00192
Ca2 0.00000 0.00000 -0.00326
Sr1 0.00000 0.00000 -0.00229
Sr2 0.00000 0.00000 -0.00234
Cs1 -0.00001 -0.00001 -0.00077
Cs2 0.00002 0.00000 -0.00157
Cs3 -0.00001 -0.00001 -0.00185
Cs4 -0.00008 -0.00001 -0.00276
Cs5 0.00017 0.00005 0.00897
Cs6 -0.00001 -0.00001 -0.00114
Cs7 -0.00001 -0.00001 -0.00077
Cs8 -0.00004 0.00002 -0.00157
Cs9 -0.00001 -0.00001 -0.00185
Cs10 0.00008 -0.00001 -0.00276
Cs11 0.00033 0.00002 0.00897
Cs12 -0.00001 -0.00001 -0.00114
Eu1 0.00020 0.00000 0.02928
Eu2 -0.00029 -0.00013 0.00470
Hg1 -0.00004 0.00000 0.04425
Hg2 0.00000 0.00000 0.00009
Hg3 -0.00067 0.00000 0.00292
Hg4 0.00000 0.00000 0.00056
Pb1 0.00000 0.00000 -0.00074
Pb2 0.00001 0.00000 -0.00359

Cl17 moved by -0.00339 0.00000 -0.01461; energy -214750.691194
Cl1 -0.00006 -0.00057 -0.00039
Cl2 0.00201 -0.00338 -0.00006
Cl3 -0.00019 0.00016 -0.00096
Cl4 -0.00030 -0.00036 0.00004
Cl5 -0.00001 -0.00001 -0.00243
Cl6 -0.00003 -0.00002 0.00013
Cl7 0.00015 -0.00014 -0.00091
Cl8 0.00057 -0.00006 -0.00039
Cl9 -0.00942 0.00946 -0.00325
Cl10 0.00016 0.00019 -0.00096
Cl11 -0.00001 -0.00001 -0.00187
Cl12 0.00009 -0.00001 0.00814
Cl13 -0.00375 -0.00218 -0.00062
Cl14 0.00015 0.00014 -0.00091
Cl15 -0.00055 0.00061 0.00004
Cl16 0.00712 0.00708 -0.00217
Cl17 0.00244 -0.00001 0.10097
Cl18 -0.00001 -0.00001 -0.00416
Cl19 0.00006 0.00057 -0.00039
Cl20 -0.00205 0.00367 -0.00051
Cl21 0.00019 -0.00016 -0.00096
Cl22 0.00030 0.00036 0.00004
Cl23 -0.00001 -0.00001 -0.00405
Cl24 -0.00002 -0.00001 -0.00581
Cl25 -0.00015 0.00014 -0.00091
Cl26 -0.00057 0.00006 -0.00039
Cl27 0.00835 -0.00821 -0.00223
Cl28 -0.00016 -0.00019 -0.00096
Cl29 -0.00001 -0.00001 -0.00204
Cl30 -0.00012 -0.00001 -0.00649
Cl31 0.00329 0.00188 0.00004
Cl32 -0.00015 -0.00014 -0.00091
Cl33 0.00055 -0.00061 0.00004
Cl34 -0.00818 -0.00833 -0.00318
Cl35 -0.00010 0.00000 0.01334
Cl36 -0.00001 -0.00001 -0.00434
Ca1 0.00000 0.00000 0.00203
Ca2 0.00000 0.00000 0.00336
Sr1 0.00000 0.00000 0.00289
Sr2 0.00000 0.00000 0.00294
Cs1 -0.00001 -0.00001 0.00117
Cs2 -0.00004 -0.00001 0.00070
Cs3 -0.00001 -0.00001 0.00106
Cs4 0.00007 0.00000 -0.00074
Cs5 -0.00020 -0.00006 -0.00518
Cs6 -0.00001 -0.00001 0.00142
Cs7 -0.00001 -0.00001 0.00117
Cs8 0.00002 -0.00003 0.00070
Cs9 -0.00001 -0.00001 0.00106
Cs10 -0.00009 0.00000 -0.00074
Cs11 -0.00035 -0.00003 -0.00518
Cs12 -0.00001 -0.00001 0.00142
Eu1 -0.00027 0.00000 -0.02813
Eu2 0.00027 0.00012 -0.00598
Hg1 0.00018 0.00000 -0.05239
Hg2 0.00000 0.00000 0.00517
Hg3 0.00070 0.00000 -0.00737
Hg4 0.00000 0.00000 0.00469
Pb1 0.00000 0.00000 0.00109
Pb2 -0.00001 0.00000 0.00401

Cl17 moved by 0.00000 0.01500 0.00000; energy -214750.691868
Cl1 0.00025 -0.00025 0.00020
Cl2 -0.00084 0.00090 0.00161
Cl3 -0.00002 -0.00001 0.00000
Cl4 -0.00043 -0.00049 0.00074
Cl5 -0.00001 -0.00001 -0.00115
Cl6 -0.00008 0.00011 0.00049
Cl7 0.00017 -0.00016 0.00017
Cl8 0.00025 0.00025 0.00020
Cl9 -0.00326 0.00278 -0.00321
Cl10 -0.00002 0.00002 0.00000
Cl11 -0.00001 -0.00001 0.00004
Cl12 -0.00001 -0.00042 0.00025
Cl13 0.00052 0.00023 0.00110
Cl14 0.00017 0.00016 0.00017
Cl15 -0.00043 0.00049 0.00074
Cl16 0.00214 0.00178 -0.00318
Cl17 0.00002 -0.01083 0.00213
Cl18 -0.00001 -0.00001 -0.00229
Cl19 -0.00025 0.00025 0.00018
Cl20 -0.00054 0.00119 -0.00141
Cl21 0.00002 0.00002 0.00000
Cl22 0.00043 0.00049 0.00074
Cl23 -0.00001 0.00000 -0.00114
Cl24 -0.00001 0.00003 0.00048
Cl25 -0.00017 0.00016 0.00017
Cl26 -0.00025 -0.00025 0.00018
Cl27 -0.00217 0.00182 0.00120
Cl28 0.00002 -0.00002 0.00000
Cl29 -0.00001 -0.00001 0.00004
Cl30 -0.00001 0.00049 0.00029
Cl31 0.00081 -0.00005 -0.00092
Cl32 -0.00017 -0.00016 0.00017
Cl33 0.00043 -0.00049 0.00074
Cl34 0.00323 0.00279 0.00117
Cl35 0.00002 0.00040 0.00212
Cl36 -0.00001 -0.00001 -0.00229
Ca1 0.00000 0.00000 0.00004
Ca2 0.00000 0.00001 0.00004
Sr1 0.00000 0.00000 0.00030
Sr2 0.00000 0.00000 0.00030
Cs1 -0.00001 -0.00001 0.00021
Cs2 -0.00010 -0.00014 -0.00045
Cs3 -0.00001 -0.00001 -0.00039
Cs4 0.00000 0.00037 -0.00175
Cs5 -0.00012 0.00150 0.00190
Cs6 -0.00001 -0.00001 0.00014
Cs7 -0.00001 0.00000 0.00021
Cs8 -0.00002 0.00013 -0.00044
Cs9 -0.00001 -0.00001 -0.00039
Cs10 0.00000 -0.00032 -0.00175
Cs11 -0.00024 0.00083 0.00189
Cs12 -0.00001 -0.00001 0.00014
Eu1 0.00000 0.00105 -0.00073
Eu2 0.00055 -0.00123 -0.00064
Hg1 0.00002 -0.00048 -0.00204
Hg2 0.00000 0.00000 0.00263
Hg3 -0.00001 -0.00304 -0.00221
Hg4 0.00000 0.00000 0.00264
Pb1 0.00000 -0.00001 0.00020
Pb2 -0.00001 0.00003 0.00019

Cl18 moved by 0.00339 0.00000 0.01461; energy -214750.691197
Cl1 0.00057 0.00007 0.00079
Cl2 -0.00012 -0.00013 0.00113
Cl3 0.00012 -0.00015 0.00102
Cl4 0.00835 0.00838 0.00284
Cl5 0.00011 -0.00001 0.00589
Cl6 -0.00001 -0.00001 0.00272
Cl7 -0.00202 -0.00350 0.00029
Cl8 -0.00007 0.00057 0.00078
Cl9 -0.00067 0.00062 -0.00027
Cl10 -0.00015 -0.00012 0.00102
Cl11 -0.00001 -0.00001 0.00557
Cl12 -0.00001 -0.00001 0.00332
Cl13 -0.00012 0.00012 0.00113
Cl14 0.00387 -0.00218 0.00082
Cl15 -0.00827 0.00824 0.00187
Cl16 -0.00042 -0.00037 -0.00027
Cl17 -0.00001 -0.00001 0.00401
Cl18 -0.00243 0.00000 -0.10033
Cl19 -0.00057 -0.00007 0.00078
Cl20 0.00012 0.00013 0.00113
Cl21 -0.00011 0.00015 0.00102
Cl22 -0.00728 -0.00713 0.00183
Cl23 -0.00011 -0.00001 -0.00880
Cl24 -0.00001 -0.00001 0.00258
Cl25 0.00204 0.00378 0.00072
Cl26 0.00007 -0.00057 0.00079
Cl27 0.00067 -0.00062 -0.00027
Cl28 0.00015 0.00011 0.00102
Cl29 0.00002 -0.00002 0.00089
Cl30 -0.00001 -0.00001 0.00169
Cl31 0.00012 -0.00012 0.00113
Cl32 -0.00343 0.00190 0.00018
Cl33 0.00934 -0.00950 0.00290
Cl34 0.00042 0.00037 -0.00027
Cl35 -0.00001 -0.00001 0.00418
Cl36 0.00009 0.00000 -0.01400
Ca1 0.00000 0.00000 -0.00325
Ca2 0.00000 0.00000 -0.00223
Sr1 0.00028 0.00000 0.02705
Sr2 -0.00027 0.00012 0.00563
Cs1 0.00008 0.00000 -0.00082
Cs2 -0.00001 -0.00001 -0.00193
Cs3 -0.00004 -0.00003 -0.00168
Cs4 -0.00001 -0.00001 -0.00277
Cs5 -0.00001 -0.00001 0.00065
Cs6 0.00018 -0.00006 0.00747
Cs7 -0.00008 0.00000 -0.00082
Cs8 -0.00001 -0.00001 -0.00193
Cs9 0.00002 -0.00001 -0.00168
Cs10 -0.00001 -0.00001 -0.00277
Cs11 -0.00001 -0.00001 0.00065
Cs12 0.00034 -0.00003 0.00747
Eu1 0.00000 0.00000 -0.00325
Eu2 -0.00001 0.00000 -0.00329
Hg1 0.00000 0.00000 -0.00484
Hg2 -0.00018 0.00001 0.05344
Hg3 0.00000 0.00000 -0.00436
Hg4 -0.00070 0.00000 0.00788
Pb1 0.00001 0.00000 -0.00378
Pb2 0.00000 0.00000 -0.00084

Cl18 moved by -0.00339 0.00000 -0.01461; energy -214750.691270
Cl1 -0.00007 -0.00056 -0.00042
Cl2 -0.00016 -0.00016 -0.00096
Cl3 -0.00015 0.00012 -0.00102
Cl4 -0.00901 -0.00916 -0.00130
Cl5 -0.00012 -0.00001 -0.00812
Cl6 -0.00001 -0.00001 -0.00175
Cl7 0.00237 0.00322 0.00007
Cl8 0.00056 -0.00007 -0.00041
Cl9 -0.00042 0.00037 -0.00171
Cl10 0.00012 0.00015 -0.00102
Cl11 -0.00001 -0.00001 -0.00557
Cl12 -0.00001 -0.00001 -0.00278
Cl13 -0.00016 0.00016 -0.00096
Cl14 -0.00359 0.00252 -0.00050
Cl15 0.00728 -0.00713 -0.00039
Cl16 -0.00067 -0.00061 -0.00171
Cl17 -0.00001 -0.00001 0.00025
Cl18 0.00242 -0.00001 0.09456
Cl19 0.00007 0.00056 -0.00041
Cl20 0.00016 0.00017 -0.00096
Cl21 0.00015 -0.00012 -0.00102
Cl22 0.00801 0.00798 -0.00034
Cl23 0.00008 -0.00001 0.00625
Cl24 -0.00001 -0.00001 -0.00162
Cl25 -0.00239 -0.00351 -0.00039
Cl26 -0.00056 0.00007 -0.00042
Cl27 0.00042 -0.00037 -0.00171
Cl28 -0.00012 -0.00015 -0.00102
Cl29 -0.00004 0.00001 -0.00081
Cl30 -0.00001 -0.00001 -0.00117
Cl31 0.00016 -0.00016 -0.00096
Cl32 0.00312 -0.00222 0.00018
Cl33 -0.00829 0.00832 -0.00136
Cl34 0.00067 0.00061 -0.00171
Cl35 -0.00001 -0.00001 0.00007
Cl36 -0.00011 -0.00001 0.00939
Ca1 0.00000 0.00000 0.00338
Ca2 0.00000 0.00000 0.00234
Sr1 -0.00023 0.00000 -0.02882
Sr2 0.00028 -0.00013 -0.00507
Cs1 -0.00009 -0.00001 0.00122
Cs2 -0.00001 -0.00001 0.00107
Cs3 0.00003 0.00002 0.00089
Cs4 -0.00001 -0.00001 -0.00073
Cs5 -0.00001 -0.00001 0.00316
Cs6 -0.00017 0.00005 -0.00720
Cs7 0.00006 -0.00001 0.00122
Cs8 -0.00001 -0.00001 0.00107
Cs9 -0.00004 0.00000 0.00089
Cs10 -0.00001 -0.00001 -0.00073
Cs11 -0.00001 -0.00001 0.00316
Cs12 -0.00036 0.00002 -0.00720
Eu1 0.00000 0.00000 0.00199
Eu2 -0.00001 0.00000 0.00204
Hg1 0.00000 0.00000 0.00043
Hg2 0.00003 -0.00001 -0.04445
Hg3 0.00000 0.00000 -0.00005
Hg4 0.00068 0.00000 -0.00260
Pb1 -0.00001 0.00000 0.00415
Pb2 0.00000 0.00000 0.00128

Cl18 moved by 0.00000 0.01500 0.00000; energy -214750.691869
Cl1 0.00025 -0.00025 0.00020
Cl2 -0.00014 -0.00015 0.00008
Cl3 -0.00002 -0.00002 0.00000
Cl4 0.00227 0.00179 0.00295
Cl5 -0.00001 0.00050 -0.00116
Cl6 -0.00001 -0.00001 0.00049
Cl7 0.00081 0.00085 -0.00130
Cl8 0.00025 0.00025 0.00020
Cl9 -0.00054 0.00049 -0.00100
Cl10 -0.00002 0.00002 0.00000
Cl11 -0.00001 -0.00002 0.00006
Cl12 -0.00001 0.00000 0.00026
Cl13 -0.00014 0.00014 0.00008
Cl14 -0.00047 0.00020 -0.00081
Cl15 -0.00313 0.00278 0.00297
Cl16 -0.00054 -0.00049 -0.00100
Cl17 -0.00001 -0.00001 0.00214
Cl18 0.00002 -0.01076 -0.00229
Cl19 -0.00024 0.00025 0.00018
Cl20 0.00014 0.00015 0.00008
Cl21 0.00002 0.00002 0.00000
Cl22 0.00313 0.00280 -0.00143
Cl23 0.00000 -0.00043 -0.00112
Cl24 -0.00001 -0.00001 0.00048
Cl25 0.00048 0.00116 0.00162
Cl26 -0.00025 -0.00024 0.00018
Cl27 0.00054 -0.00049 -0.00100
Cl28 0.00002 -0.00002 0.00000
Cl29 0.00007 0.00012 0.00005
Cl30 -0.00001 -0.00001 0.00026
Cl31 0.00014 -0.00015 0.00008
Cl32 -0.00079 -0.00010 0.00114
Cl33 -0.00228 0.00182 -0.00145
Cl34 0.00054 0.00049 -0.00100
Cl35 -0.00001 -0.00001 0.00214
Cl36 -0.00003 0.00043 -0.00228
Ca1 0.00000 0.00000 0.00006
Ca2 0.00000 0.00000 0.00006
Sr1 -0.00002 0.00114 0.00039
Sr2 -0.00055 -0.00122 0.00030
Cs1 -0.00001 -0.00032 0.00020
Cs2 -0.00001 -0.00001 -0.00043
Cs3 0.00001 0.00014 -0.00039
Cs4 -0.00001 0.00000 -0.00176
Cs5 -0.00001 -0.00001 0.00191
Cs6 0.00011 0.00154 0.00012
Cs7 -0.00001 0.00037 0.00020
Cs8 -0.00001 -0.00001 -0.00043
Cs9 0.00009 -0.00016 -0.00039
Cs10 -0.00001 -0.00001 -0.00176
Cs11 -0.00001 -0.00001 0.00191
Cs12 0.00023 0.00078 0.00013
Eu1 0.00000 0.00000 -0.00065
Eu2 -0.00001 0.00000 -0.00064
Hg1 0.00000 0.00000 -0.00222
Hg2 0.00000 -0.00047 0.00246
Hg3 0.00000 0.00000 -0.00222
Hg4 0.00001 -0.00305 0.00263
Pb1 0.00001 0.00003 0.00019
Pb2 0.00000 -0.00001 0.00018

Ca1 moved by 0.00339 0.00000 0.01461; energy -214750.691158
Cl1 0.00025 -0.00024 -0.00059
Cl2 0.00103 -0.00097 -0.00109
Cl3 0.00390 -0.00392 0.00590
Cl4 -0.00049 -0.00055 -0.00023
Cl5 -0.00001 -0.00001 -0.00409
Cl6 0.00070 -0.00001 0.03794
Cl7 -0.00064 -0.00134 -0.00114
Cl8 0.00025 0.00025 -0.00059
Cl9 -0.00044 0.00039 -0.00192
Cl10 0.00379 0.00366 0.00583
Cl11 0.00063 -0.00001 0.04136
Cl12 -0.00001 -0.00001 -0.00273
Cl13 -0.00095 -0.00102 -0.00106
Cl14 0.00135 -0.00067 -0.00117
Cl15 -0.00037 0.00043 -0.00023
Cl16 -0.00064 -0.00059 -0.00192
Cl17 -0.00001 -0.00001 0.00015
Cl18 -0.00001 -0.00001 -0.00561
Cl19 -0.00025 0.00024 -0.00059
Cl20 -0.00102 0.00094 -0.00105
Cl21 0.00369 -0.00364 0.00583
Cl22 0.00049 0.00055 -0.00023
Cl23 -0.00001 -0.00001 -0.00400
Cl24 -0.00057 -0.00002 0.00459
Cl25 0.00065 0.00133 -0.00116
Cl26 -0.00025 -0.00025 -0.00059
Cl27 0.00045 -0.00039 -0.00192
Cl28 0.00408 0.00386 0.00590
Cl29 -0.00057 -0.00002 0.00410
Cl30 -0.00001 -0.00001 -0.00259
Cl31 0.00095 0.00102 -0.00108
Cl32 -0.00134 0.00064 -0.00113
Cl33 0.00037 -0.00043 -0.00023
Cl34 0.00064 0.00059 -0.00192
Cl35 -0.00001 -0.00001 -0.00118
Cl36 -0.00001 -0.00001 -0.00459
Ca1 -0.02180 0.00000 -0.10335
Ca2 0.00480 0.00010 -0.00581
Sr1 0.00006 0.00000 0.00984
Sr2 -0.00001 0.00001 0.00053
Cs1 -0.00001 -0.00001 0.00153
Cs2 0.00132 0.00000 -0.00248
Cs3 0.00136 0.00000 -0.00241
Cs4 -0.00001 -0.00001 -0.00043
Cs5 -0.00001 -0.00001 0.00347
Cs6 -0.00001 -0.00001 0.00185
Cs7 -0.00001 -0.00001 0.00153
Cs8 -0.00076 0.00001 -0.00248
Cs9 -0.00076 0.00001 -0.00241
Cs10 -0.00001 -0.00001 -0.00043
Cs11 -0.00001 -0.00001 0.00347
Cs12 -0.00001 -0.00001 0.00185
Eu1 -0.00002 0.00000 -0.00073
Eu2 0.00005 0.00000 0.00881
Hg1 0.00000 0.00000 0.00070
Hg2 0.00000 0.00000 0.00596
Hg3 0.00000 0.00000 0.00113
Hg4 0.00000 0.00000 0.00568
Pb1 0.00000 0.00000 0.00368
Pb2 0.00000 0.00000 0.00365

Ca1 moved by -0.00339 0.00000 -0.01461; energy -214750.691156
Cl1 0.00025 -0.00025 0.00096
Cl2 -0.00132 0.00069 0.00127
Cl3 -0.00379 0.00374 -0.00584
Cl4 -0.00036 -0.00043 0.00170
Cl5 -0.00001 -0.00001 0.00180
Cl6 -0.00064 0.00000 -0.04002
Cl7 0.00097 0.00102 0.00148
Cl8 0.00025 0.00025 0.00096
Cl9 -0.00064 0.00060 -0.00006
Cl10 -0.00398 -0.00376 -0.00589
Cl11 -0.00073 0.00000 -0.03803
Cl12 -0.00001 -0.00001 0.00327
Cl13 0.00067 0.00132 0.00124
Cl14 -0.00101 0.00098 0.00151
Cl15 -0.00048 0.00055 0.00170
Cl16 -0.00044 -0.00040 -0.00006
Cl17 -0.00001 -0.00001 0.00411
Cl18 -0.00001 -0.00001 0.00103
Cl19 -0.00025 0.00025 0.00096
Cl20 0.00132 -0.00066 0.00123
Cl21 -0.00380 0.00382 -0.00589
Cl22 0.00036 0.00043 0.00170
Cl23 -0.00001 -0.00001 0.00170
Cl24 0.00055 0.00001 -0.00365
Cl25 -0.00097 -0.00101 0.00150
Cl26 -0.00025 -0.00025 0.00096
Cl27 0.00064 -0.00059 -0.00006
Cl28 -0.00390 -0.00376 -0.00584
Cl29 0.00055 0.00001 -0.00396
Cl30 -0.00001 -0.00001 0.00314
Cl31 -0.00068 -0.00132 0.00126
Cl32 0.00100 -0.00095 0.00147
Cl33 0.00048 -0.00055 0.00170
Cl34 0.00044 0.00040 -0.00006
Cl35 -0.00001 -0.00001 0.00544
Cl36 -0.00001 -0.00001 0.00000
Ca1 0.02180 0.00000 0.10364
Ca2 -0.00480 -0.00010 0.00592
Sr1 -0.00006 0.00000 -0.00916
Sr2 0.00002 0.00000 0.00006
Cs1 -0.00001 -0.00001 -0.00113
Cs2 -0.00137 -0.00001 0.00165
Cs3 -0.00134 -0.00001 0.00159
Cs4 -0.00001 -0.00001 -0.00308
Cs5 -0.00001 -0.00001 0.00033
Cs6 -0.00001 0.00000 -0.00158
Cs7 -0.00001 -0.00001 -0.00113
Cs8 0.00075 -0.00002 0.00165
Cs9 0.00074 -0.00002 0.00158
Cs10 -0.00001 -0.00001 -0.00308
Cs11 -0.00001 0.00000 0.00033
Cs12 -0.00001 -0.00001 -0.00158
Eu1 0.00001 -0.00001 -0.00056
Eu2 -0.00006 0.00000 -0.01018
Hg1 0.00000 0.00000 -0.00512
Hg2 0.00000 0.00000 -0.00069
Hg3 0.00000 0.00000 -0.00556
Hg4 0.00000 0.00000 -0.00040
Pb1 0.00000 0.00000 -0.00330
Pb2 0.00000 0.00000 -0.00326

Ca1 moved by 0.00000 0.01500 0.00000; energy -214750.691225
Cl1 0.00025 -0.00025 0.00019
Cl2 -0.00013 -0.00013 0.00015
Cl3 -0.01727 0.01792 -0.00002
Cl4 -0.00043 -0.00049 0.00074
Cl5 -0.00001 -0.00001 -0.00115
Cl6 0.00000 0.00297 0.00062
Cl7 0.00023 -0.00013 0.00025
Cl8 0.00025 0.00025 0.00019
Cl9 -0.00054 0.00049 -0.00099
Cl10 0.01731 0.01729 -0.00002
Cl11 0.00000 0.00301 -0.00009
Cl12 -0.00001 -0.00001 0.00027
Cl13 -0.00008 0.00016 0.00018
Cl14 0.00017 0.00017 0.00023
Cl15 -0.00043 0.00049 0.00074
Cl16 -0.00054 -0.00049 -0.00099
Cl17 -0.00001 -0.00001 0.00213
Cl18 -0.00001 0.00000 -0.00228
Cl19 -0.00025 0.00025 0.00019
Cl20 0.00015 0.00016 0.00003
Cl21 -0.01608 0.01700 0.00002
Cl22 0.00043 0.00049 0.00074
Cl23 -0.00001 -0.00001 -0.00115
Cl24 0.00004 -0.00248 0.00049
Cl25 -0.00010 0.00017 0.00008
Cl26 -0.00025 -0.00025 0.00019
Cl27 0.00054 -0.00049 -0.00099
Cl28 0.01622 0.01637 0.00002
Cl29 0.00004 -0.00249 0.00004
Cl30 -0.00001 -0.00001 0.00027
Cl31 0.00021 -0.00013 0.00000
Cl32 -0.00015 -0.00014 0.00011
Cl33 0.00043 -0.00049 0.00074
Cl34 0.00054 0.00050 -0.00099
Cl35 -0.00001 0.00000 0.00213
Cl36 -0.00001 0.00000 -0.00228
Ca1 0.00000 -0.09662 0.00006
Ca2 -0.00043 0.02125 0.00005
Sr1 0.00000 0.00025 0.00027
Sr2 -0.00002 -0.00007 0.00030
Cs1 -0.00001 -0.00001 0.00020
Cs2 -0.00006 -0.00334 -0.00044
Cs3 -0.00006 -0.00335 -0.00040
Cs4 -0.00001 -0.00001 -0.00175
Cs5 0.00000 -0.00001 0.00190
Cs6 -0.00001 0.00000 0.00014
Cs7 -0.00001 -0.00001 0.00020
Cs8 -0.00002 0.00594 -0.00047
Cs9 -0.00002 0.00597 -0.00036
Cs10 -0.00001 -0.00001 -0.00175
Cs11 -0.00001 0.00000 0.00190
Cs12 0.00000 -0.00001 0.00014
Eu1 -0.00003 -0.00007 -0.00066
Eu2 0.00000 0.00024 -0.00063
Hg1 0.00000 0.00000 -0.00221
Hg2 0.00000 0.00000 0.00263
Hg3 0.00000 0.00000 -0.00221
Hg4 0.00000 0.00000 0.00264
Pb1 0.00000 0.00000 0.00020
Pb2 0.00000 0.00000 0.00020

Sr1 moved by 0.00339 0.00000 0.01461; energy -214750.691284
Cl1 0.00021 -0.00028 -0.00060
Cl2 -0.00015 -0.00018 -0.00129
Cl3 -0.00109 0.00105 -0.00134
Cl4 -0.00208 -0.00216 -0.00010
Cl5 0.00000 -0.00001 -0.00517
Cl6 -0.00001 -0.00001 -0.00284
Cl7 0.00236 0.00395 0.00550
Cl8 0.00028 0.00021 -0.00060
Cl9 -0.00052 0.00047 -0.00195
Cl10 0.00107 0.00110 -0.00137
Cl11 0.00053 -0.00001 0.03301
Cl12 -0.00001 -0.00001 -0.00283
Cl13 -0.00018 0.00016 -0.00129
Cl14 0.00680 -0.00296 0.00553
Cl15 0.00128 -0.00122 -0.00014
Cl16 -0.00056 -0.00051 -0.00195
Cl17 -0.00001 -0.00001 -0.00045
Cl18 0.00022 -0.00001 0.02686
Cl19 -0.00021 0.00028 -0.00060
Cl20 0.00015 0.00018 -0.00129
Cl21 0.00109 -0.00107 -0.00137
Cl22 0.00213 0.00221 -0.00013
Cl23 -0.00001 0.00000 -0.00300
Cl24 -0.00001 -0.00001 -0.00209
Cl25 0.00165 0.00387 0.00552
Cl26 -0.00028 -0.00021 -0.00060
Cl27 0.00052 -0.00047 -0.00195
Cl28 -0.00105 -0.00108 -0.00135
Cl29 -0.00034 0.00015 0.00359
Cl30 -0.00001 -0.00001 -0.00263
Cl31 0.00018 -0.00016 -0.00129
Cl32 0.00695 -0.00372 0.00549
Cl33 -0.00126 0.00117 -0.00011
Cl34 0.00056 0.00051 -0.00195
Cl35 -0.00001 -0.00001 -0.00050
Cl36 -0.00028 0.00012 0.00308
Ca1 0.00006 0.00000 0.00951
Ca2 -0.00002 0.00000 0.00029
Sr1 -0.02255 0.00000 -0.08611
Sr2 0.00338 -0.00185 -0.00734
Cs1 0.00000 0.00000 0.00148
Cs2 -0.00001 -0.00001 0.00151
Cs3 0.00102 0.00022 -0.00164
Cs4 -0.00001 -0.00001 -0.00041
Cs5 -0.00001 -0.00001 0.00357
Cs6 0.00098 0.00021 -0.00144
Cs7 -0.00001 -0.00001 0.00148
Cs8 -0.00001 -0.00001 0.00151
Cs9 -0.00049 -0.00001 -0.00163
Cs10 -0.00001 -0.00001 -0.00041
Cs11 -0.00001 -0.00001 0.00357
Cs12 -0.00047 -0.00001 -0.00144
Eu1 -0.00001 0.00000 0.00283
Eu2 0.00000 0.00000 0.00296
Hg1 0.00000 0.00000 0.00100
Hg2 0.00010 0.00000 0.01235
Hg3 0.00000 0.00000 0.00095
Hg4 -0.00004 0.00001 0.00187
Pb1 0.00000 0.00000 0.00391
Pb2 0.00000 0.00000 0.00359

Sr1 moved by -0.00339 0.00000 -0.01461; energy -214750.691275
Cl1 0.00028 -0.00021 0.00097
Cl2 -0.00013 -0.00011 0.00147
Cl3 0.00106 -0.00109 0.00135
Cl4 0.00123 0.00118 0.00158
Cl5 -0.00001 0.00000 0.00289
Cl6 -0.00001 -0.00001 0.00380
Cl7 -0.00217 -0.00450 -0.00522
Cl8 0.00021 0.00028 0.00097
Cl9 -0.00056 0.00052 -0.00003
Cl10 -0.00111 -0.00107 0.00138
Cl11 -0.00048 0.00000 -0.03556
Cl12 -0.00001 -0.00001 0.00337
Cl13 -0.00010 0.00014 0.00147
Cl14 -0.00631 0.00320 -0.00512
Cl15 -0.00214 0.00220 0.00162
Cl16 -0.00052 -0.00048 -0.00003
Cl17 -0.00001 -0.00001 0.00473
Cl18 -0.00029 0.00000 -0.02901
Cl19 -0.00028 0.00021 0.00097
Cl20 0.00013 0.00011 0.00147
Cl21 -0.00106 0.00111 0.00138
Cl22 -0.00128 -0.00123 0.00160
Cl23 0.00000 -0.00001 0.00071
Cl24 -0.00001 -0.00001 0.00306
Cl25 -0.00184 -0.00332 -0.00515
Cl26 -0.00021 -0.00028 0.00097
Cl27 0.00056 -0.00052 -0.00003
Cl28 0.00109 0.00105 0.00136
Cl29 0.00033 -0.00016 -0.00354
Cl30 -0.00001 -0.00001 0.00317
Cl31 0.00010 -0.00014 0.00147
Cl32 -0.00743 0.00348 -0.00525
Cl33 0.00212 -0.00215 0.00158
Cl34 0.00052 0.00048 -0.00003
Cl35 -0.00001 -0.00001 0.00478
Cl36 0.00027 -0.00013 -0.00762
Ca1 -0.00006 0.00000 -0.00947
Ca2 0.00001 -0.00001 -0.00016
Sr1 0.02254 0.00000 0.08691
Sr2 -0.00338 0.00185 0.00793
Cs1 -0.00001 -0.00001 -0.00107
Cs2 -0.00001 -0.00001 -0.00238
Cs3 -0.00106 -0.00023 0.00088
Cs4 -0.00001 -0.00001 -0.00311
Cs5 -0.00001 -0.00001 0.00024
Cs6 -0.00097 -0.00022 0.00169
Cs7 -0.00001 0.00000 -0.00107
Cs8 -0.00001 -0.00001 -0.00238
Cs9 0.00048 0.00000 0.00088
Cs10 -0.00001 -0.00001 -0.00311
Cs11 -0.00001 -0.00001 0.00024
Cs12 0.00045 0.00000 0.00169
Eu1 0.00000 0.00000 -0.00412
Eu2 0.00000 0.00000 -0.00424
Hg1 0.00000 0.00000 -0.00543
Hg2 -0.00010 0.00000 -0.00707
Hg3 0.00000 0.00000 -0.00538
Hg4 0.00004 -0.00001 0.00337
Pb1 0.00000 0.00000 -0.00353
Pb2 0.00000 0.00000 -0.00321

Sr1 moved by 0.00000 0.01500 0.00000; energy -214750.691200
Cl1 0.00025 -0.00025 0.00019
Cl2 -0.00014 -0.00014 0.00009
Cl3 -0.00006 0.00003 -0.00005
Cl4 -0.00031 -0.00044 0.00081
Cl5 0.00000 0.00002 -0.00114
Cl6 -0.00001 0.00000 0.00048
Cl7 0.01561 0.03134 0.00027
Cl8 0.00025 0.00025 0.00019
Cl9 -0.00054 0.00049 -0.00099
Cl10 0.00003 0.00003 -0.00006
Cl11 0.00002 0.00224 0.00014
Cl12 -0.00001 -0.00001 0.00028
Cl13 -0.00014 0.00014 0.00009
Cl14 -0.01742 0.00909 0.00022
Cl15 -0.00055 0.00061 0.00080
Cl16 -0.00054 -0.00049 -0.00099
Cl17 -0.00001 -0.00001 0.00213
Cl18 0.00001 0.00113 -0.00237
Cl19 -0.00025 0.00025 0.00019
Cl20 0.00014 0.00015 0.00009
Cl21 -0.00002 0.00006 0.00005
Cl22 0.00054 0.00053 0.00067
Cl23 -0.00001 -0.00003 -0.00115
Cl24 -0.00001 0.00000 0.00049
Cl25 0.01403 0.02960 0.00007
Cl26 -0.00025 -0.00025 0.00019
Cl27 0.00054 -0.00049 -0.00099
Cl28 0.00007 -0.00002 0.00007
Cl29 -0.00071 -0.00150 0.00005
Cl30 -0.00001 -0.00001 0.00028
Cl31 0.00014 -0.00014 0.00009
Cl32 -0.01724 0.00869 0.00011
Cl33 0.00031 -0.00039 0.00069
Cl34 0.00054 0.00049 -0.00099
Cl35 -0.00001 -0.00001 0.00213
Cl36 -0.00056 -0.00123 -0.00230
Ca1 0.00000 0.00025 0.00007
Ca2 -0.00002 -0.00007 0.00004
Sr1 -0.00002 -0.09994 0.00028
Sr2 0.00822 0.01496 0.00030
Cs1 -0.00001 -0.00001 0.00021
Cs2 -0.00001 0.00000 -0.00044
Cs3 0.00002 -0.00215 -0.00039
Cs4 -0.00001 -0.00001 -0.00175
Cs5 -0.00001 -0.00001 0.00190
Cs6 0.00002 -0.00205 0.00014
Cs7 -0.00001 0.00000 0.00021
Cs8 -0.00001 -0.00001 -0.00044
Cs9 -0.00101 0.00459 -0.00043
Cs10 -0.00001 -0.00001 -0.00175
Cs11 -0.00001 -0.00001 0.00190
Cs12 -0.00096 0.00430 0.00018
Eu1 0.00000 0.00000 -0.00063
Eu2 0.00000 0.00000 -0.00063
Hg1 0.00000 0.00000 -0.00221
Hg2 0.00001 0.00043 0.00261
Hg3 0.00000 0.00000 -0.00221
Hg4 -0.00005 -0.00017 0.00264
Pb1 0.00000 0.00000 0.00019
Pb2 0.00000 0.00000 0.00019

Cs1 moved by 0.00339 0.00000 0.01461; energy -214750.691755
Cl1 0.00082 -0.00084 0.00045
Cl2 -0.00015 -0.00015 -0.00042
Cl3 -0.00002 -0.00002 -0.00051
Cl4 -0.00123 0.00040 0.00352
Cl5 0.00027 0.00002 0.00599
Cl6 -0.00001 -0.00001 -0.00056
Cl7 0.00020 -0.00019 -0.00046
Cl8 0.00232 0.00221 0.00616
Cl9 -0.00056 0.00047 -0.00140
Cl10 -0.00002 0.00002 -0.00051
Cl11 -0.00001 -0.00001 -0.00098
Cl12 -0.00003 0.00000 0.00011
Cl13 -0.00015 0.00015 -0.00042
Cl14 0.00015 0.00014 -0.00038
Cl15 0.00095 0.00179 0.00403
Cl16 -0.00052 -0.00051 -0.00139
Cl17 -0.00001 -0.00001 0.00116
Cl18 0.00008 -0.00001 -0.00331
Cl19 -0.00098 0.00096 0.00014
Cl20 0.00015 0.00015 -0.00042
Cl21 0.00002 0.00002 -0.00051
Cl22 0.00180 -0.00088 0.00408
Cl23 0.00031 -0.00005 0.00599
Cl24 -0.00001 -0.00001 -0.00056
Cl25 -0.00020 0.00019 -0.00045
Cl26 -0.00181 -0.00192 0.00524
Cl27 0.00057 -0.00047 -0.00140
Cl28 0.00002 -0.00002 -0.00051
Cl29 -0.00001 -0.00001 -0.00098
Cl30 0.00001 -0.00002 0.00011
Cl31 0.00015 -0.00015 -0.00042
Cl32 -0.00015 -0.00015 -0.00039
Cl33 -0.00040 -0.00132 0.00347
Cl34 0.00052 0.00051 -0.00139
Cl35 -0.00001 -0.00001 0.00116
Cl36 -0.00008 -0.00001 -0.00331
Ca1 0.00000 0.00000 0.00138
Ca2 0.00000 0.00000 0.00138
Sr1 0.00000 0.00000 0.00158
Sr2 0.00000 0.00000 0.00158
Cs1 -0.00333 -0.00065 -0.02606
Cs2 -0.00001 -0.00001 0.00032
Cs3 -0.00001 -0.00001 0.00037
Cs4 -0.00005 -0.00003 -0.00052
Cs5 -0.00001 -0.00001 0.00254
Cs6 0.00009 0.00000 0.00070
Cs7 0.00043 0.00000 -0.00349
Cs8 -0.00001 -0.00001 0.00032
Cs9 -0.00001 -0.00001 0.00038
Cs10 0.00002 -0.00001 -0.00100
Cs11 -0.00001 -0.00001 0.00253
Cs12 -0.00013 -0.00001 0.00213
Eu1 0.00000 0.00000 0.00065
Eu2 0.00000 0.00000 0.00065
Hg1 0.00000 0.00000 -0.00111
Hg2 -0.00070 0.00001 -0.00036
Hg3 0.00000 0.00000 -0.00111
Hg4 0.00107 -0.00001 -0.00036
Pb1 0.00101 0.00000 -0.00187
Pb2 -0.00054 0.00029 -0.00187

Cs1 moved by -0.00339 0.00000 -0.01461; energy -214750.691750
Cl1 -0.00032 0.00034 -0.00007
Cl2 -0.00013 -0.00014 0.00061
Cl3 -0.00002 -0.00002 0.00051
Cl4 0.00044 -0.00143 -0.00212
Cl5 -0.00027 -0.00003 -0.00828
Cl6 -0.00001 -0.00001 0.00155
Cl7 0.00013 -0.00012 0.00079
Cl8 -0.00166 -0.00154 -0.00543
Cl9 -0.00052 0.00051 -0.00058
Cl10 -0.00002 0.00002 0.00051
Cl11 -0.00001 -0.00001 0.00106
Cl12 0.00001 -0.00001 0.00042
Cl13 -0.00013 0.00014 0.00061
Cl14 0.00018 0.00017 0.00072
Cl15 -0.00192 -0.00093 -0.00270
Cl16 -0.00056 -0.00047 -0.00059
Cl17 -0.00001 -0.00001 0.00310
Cl18 -0.00009 0.00000 -0.00128
Cl19 0.00047 -0.00046 0.00024
Cl20 0.00013 0.00014 0.00061
Cl21 0.00002 0.00002 0.00051
Cl22 -0.00107 0.00198 -0.00276
Cl23 -0.00033 0.00004 -0.00828
Cl24 -0.00001 -0.00001 0.00155
Cl25 -0.00013 0.00012 0.00079
Cl26 0.00119 0.00131 -0.00464
Cl27 0.00052 -0.00051 -0.00058
Cl28 0.00002 -0.00002 0.00051
Cl29 -0.00001 -0.00001 0.00106
Cl30 -0.00003 0.00001 0.00042
Cl31 0.00013 -0.00014 0.00061
Cl32 -0.00018 -0.00017 0.00072
Cl33 0.00131 0.00040 -0.00207
Cl34 0.00056 0.00047 -0.00059
Cl35 -0.00001 -0.00001 0.00310
Cl36 0.00007 -0.00001 -0.00128
Ca1 0.00000 0.00000 -0.00128
Ca2 0.00000 0.00000 -0.00128
Sr1 0.00000 0.00000 -0.00098
Sr2 0.00000 0.00000 -0.00098
Cs1 0.00339 0.00057 0.02626
Cs2 -0.00001 -0.00001 -0.00118
Cs3 -0.00001 -0.00001 -0.00116
Cs4 0.00003 0.00002 -0.00298
Cs5 -0.00001 -0.00001 0.00126
Cs6 -0.00011 -0.00001 -0.00043
Cs7 -0.00045 0.00000 0.00388
Cs8 -0.00001 -0.00001 -0.00118
Cs9 -0.00001 -0.00001 -0.00116
Cs10 -0.00004 -0.00001 -0.00250
Cs11 -0.00001 -0.00001 0.00127
Cs12 0.00011 -0.00001 -0.00188
Eu1 0.00000 0.00000 -0.00196
Eu2 -0.00001 0.00000 -0.00196
Hg1 0.00000 0.00000 -0.00331
Hg2 0.00072 -0.00001 0.00566
Hg3 0.00000 0.00000 -0.00331
Hg4 -0.00110 0.00000 0.00566
Pb1 -0.00098 0.00000 0.00224
Pb2 0.00053 -0.00028 0.00223

Cs1 moved by 0.00000 0.01500 0.00000; energy -214750.691838
Cl1 0.00053 -0.00057 -0.00051
Cl2 -0.00014 -0.00014 0.00009
Cl3 -0.00002 -0.00002 0.00000
Cl4 -0.00154 0.00082 0.00204
Cl5 -0.00019 0.00141 -0.00115
Cl6 -0.00001 -0.00001 0.00048
Cl7 0.00016 -0.00015 0.00017
Cl8 0.00084 0.00133 0.00210
Cl9 -0.00054 0.00050 -0.00099
Cl10 -0.00002 0.00002 0.00000
Cl11 -0.00001 -0.00001 0.00005
Cl12 -0.00007 0.00009 0.00028
Cl13 -0.00014 0.00014 0.00009
Cl14 0.00016 0.00015 0.00017
Cl15 0.00067 0.00173 0.00203
Cl16 -0.00054 -0.00050 -0.00099
Cl17 -0.00001 -0.00001 0.00213
Cl18 0.00000 -0.00032 -0.00229
Cl19 0.00003 -0.00009 0.00088
Cl20 0.00014 0.00015 0.00009
Cl21 0.00002 0.00002 0.00000
Cl22 -0.00073 0.00185 -0.00063
Cl23 0.00009 0.00121 -0.00114
Cl24 -0.00001 -0.00001 0.00048
Cl25 -0.00017 0.00016 0.00016
Cl26 0.00032 0.00082 -0.00167
Cl27 0.00054 -0.00049 -0.00100
Cl28 0.00002 -0.00002 0.00000
Cl29 -0.00001 -0.00001 0.00005
Cl30 0.00000 -0.00010 0.00027
Cl31 0.00014 -0.00014 0.00009
Cl32 -0.00017 -0.00016 0.00016
Cl33 0.00156 0.00080 -0.00061
Cl34 0.00054 0.00049 -0.00099
Cl35 -0.00001 -0.00001 0.00213
Cl36 -0.00001 0.00037 -0.00228
Ca1 0.00000 0.00000 0.00005
Ca2 0.00000 0.00000 0.00005
Sr1 0.00000 -0.00001 0.00029
Sr2 0.00000 0.00001 0.00029
Cs1 -0.00269 -0.01489 0.00028
Cs2 -0.00001 -0.00001 -0.00043
Cs3 -0.00001 -0.00001 -0.00039
Cs4 -0.00012 -0.00019 -0.00175
Cs5 -0.00001 -0.00001 0.00190
Cs6 0.00001 0.00042 0.00014
Cs7 -0.00001 0.00195 0.00020
Cs8 -0.00001 -0.00001 -0.00043
Cs9 -0.00001 -0.00001 -0.00039
Cs10 -0.00001 0.00013 -0.00175
Cs11 -0.00001 -0.00001 0.00190
Cs12 -0.00001 -0.00054 0.00014
Eu1 0.00000 0.00000 -0.00063
Eu2 -0.00001 0.00000 -0.00063
Hg1 0.00000 0.00000 -0.00221
Hg2 -0.00004 0.00479 0.00259
Hg3 0.00000 -0.00001 -0.00221
Hg4 0.00005 -0.00315 0.00264
Pb1 0.00127 -0.00236 0.00018
Pb2 -0.00001 0.00439 0.00023

Cs2 moved by 0.00339 0.00000 0.01461; energy -214750.691750
Cl1 0.00025 -0.00025 -0.00025
Cl2 0.00206 0.00187 0.00634
Cl3 0.00035 0.00020 0.00214
Cl4 -0.00043 -0.00049 0.00020
Cl5 -0.00001 -0.00001 -0.00276
Cl6 -0.00007 0.00002 0.00742
Cl7 0.00016 -0.00015 -0.00066
Cl8 0.00025 0.00025 -0.00025
Cl9 -0.00056 0.00047 -0.00154
Cl10 -0.00024 0.00040 0.00229
Cl11 -0.00009 0.00000 -0.00103
Cl12 -0.00001 -0.00001 -0.00135
Cl13 0.00059 -0.00059 0.00073
Cl14 0.00012 0.00011 -0.00070
Cl15 -0.00043 0.00049 0.00020
Cl16 -0.00052 -0.00051 -0.00153
Cl17 0.00002 -0.00003 0.00100
Cl18 -0.00001 -0.00001 -0.00379
Cl19 -0.00025 0.00025 -0.00025
Cl20 -0.00142 -0.00160 0.00554
Cl21 0.00003 -0.00011 0.00197
Cl22 0.00043 0.00049 0.00020
Cl23 -0.00001 -0.00001 -0.00276
Cl24 0.00038 -0.00006 0.00742
Cl25 -0.00016 0.00015 -0.00066
Cl26 -0.00025 -0.00025 -0.00025
Cl27 0.00057 -0.00047 -0.00155
Cl28 0.00075 -0.00058 0.00259
Cl29 0.00008 0.00000 -0.00103
Cl30 -0.00001 -0.00001 -0.00135
Cl31 -0.00080 0.00080 0.00037
Cl32 -0.00012 -0.00011 -0.00071
Cl33 0.00043 -0.00049 0.00020
Cl34 0.00052 0.00051 -0.00153
Cl35 -0.00004 0.00000 0.00100
Cl36 -0.00001 -0.00001 -0.00379
Ca1 0.00136 -0.00001 -0.00202
Ca2 -0.00076 0.00000 -0.00202
Sr1 0.00000 0.00000 0.00224
Sr2 0.00000 0.00000 0.00224
Cs1 -0.00001 -0.00001 0.00095
Cs2 -0.00325 -0.00055 -0.02605
Cs3 -0.00012 -0.00001 0.00166
Cs4 -0.00001 -0.00001 -0.00101
Cs5 0.00003 -0.00001 0.00278
Cs6 -0.00001 -0.00001 0.00112
Cs7 -0.00001 -0.00001 0.00095
Cs8 0.00045 -0.00001 -0.00500
Cs9 0.00010 -0.00001 0.00069
Cs10 -0.00001 -0.00001 -0.00101
Cs11 -0.00006 -0.00004 0.00331
Cs12 -0.00001 -0.00001 0.00111
Eu1 -0.00048 0.00022 -0.00205
Eu2 0.00100 0.00000 -0.00205
Hg1 0.00000 0.00000 -0.00051
Hg2 0.00000 0.00000 0.00440
Hg3 0.00000 0.00000 -0.00051
Hg4 0.00000 0.00000 0.00440
Pb1 0.00000 0.00000 0.00212
Pb2 0.00000 0.00000 0.00212

Cs2 moved by -0.00339 0.00000 -0.01461; energy -214750.691762
Cl1 0.00025 -0.00025 0.00062
Cl2 -0.00253 -0.00235 -0.00656
Cl3 -0.00030 -0.00016 -0.00203
Cl4 -0.00042 -0.00049 0.00128
Cl5 -0.00001 -0.00001 0.00048
Cl6 0.00005 -0.00003 -0.00646
Cl7 0.00017 -0.00016 0.00099
Cl8 0.00025 0.00025 0.00062
Cl9 -0.00052 0.00052 -0.00044
Cl10 0.00015 -0.00032 -0.00222
Cl11 0.00007 -0.00001 0.00111
Cl12 -0.00001 -0.00001 0.00190
Cl13 -0.00088 0.00088 -0.00056
Cl14 0.00021 0.00020 0.00104
Cl15 -0.00042 0.00049 0.00128
Cl16 -0.00056 -0.00047 -0.00045
Cl17 -0.00004 0.00002 0.00327
Cl18 -0.00001 -0.00001 -0.00078
Cl19 -0.00025 0.00025 0.00062
Cl20 0.00183 0.00201 -0.00561
Cl21 -0.00003 0.00011 -0.00191
Cl22 0.00042 0.00049 0.00128
Cl23 -0.00001 -0.00001 0.00048
Cl24 -0.00040 0.00005 -0.00646
Cl25 -0.00017 0.00016 0.00099
Cl26 -0.00025 -0.00025 0.00062
Cl27 0.00052 -0.00052 -0.00044
Cl28 -0.00062 0.00045 -0.00246
Cl29 -0.00009 -0.00001 0.00111
Cl30 -0.00001 -0.00001 0.00190
Cl31 0.00109 -0.00110 -0.00020
Cl32 -0.00021 -0.00020 0.00104
Cl33 0.00042 -0.00049 0.00128
Cl34 0.00057 0.00047 -0.00045
Cl35 0.00002 -0.00001 0.00327
Cl36 -0.00001 -0.00001 -0.00078
Ca1 -0.00132 0.00001 0.00211
Ca2 0.00074 0.00000 0.00210
Sr1 0.00000 0.00000 -0.00166
Sr2 0.00000 0.00000 -0.00166
Cs1 -0.00001 -0.00001 -0.00053
Cs2 0.00320 0.00062 0.02548
Cs3 0.00010 0.00000 -0.00244
Cs4 -0.00001 -0.00001 -0.00249
Cs5 -0.00005 -0.00001 0.00103
Cs6 -0.00001 -0.00001 -0.00085
Cs7 -0.00001 -0.00001 -0.00053
Cs8 -0.00047 -0.00001 0.00413
Cs9 -0.00011 -0.00001 -0.00149
Cs10 -0.00001 -0.00001 -0.00250
Cs11 0.00005 0.00003 0.00049
Cs12 -0.00001 -0.00001 -0.00084
Eu1 0.00048 -0.00023 0.00077
Eu2 -0.00105 -0.00001 0.00076
Hg1 0.00000 0.00000 -0.00391
Hg2 0.00000 0.00000 0.00086
Hg3 0.00000 0.00000 -0.00391
Hg4 0.00000 0.00000 0.00086
Pb1 0.00000 0.00000 -0.00175
Pb2 0.00000 0.00000 -0.00175

Cs2 moved by 0.00000 0.01500 0.00000; energy -214750.691842
Cl1 0.00025 -0.00025 0.00019
Cl2 0.00054 0.00133 0.00199
Cl3 0.00013 0.00080 0.00034
Cl4 -0.00043 -0.00049 0.00074
Cl5 -0.00001 -0.00001 -0.00115
Cl6 -0.00027 0.00172 0.00049
Cl7 0.00017 -0.00016 0.00018
Cl8 0.00025 0.00025 0.00019
Cl9 -0.00054 0.00050 -0.00099
Cl10 -0.00036 0.00111 0.00062
Cl11 0.00000 0.00038 0.00005
Cl12 -0.00001 0.00000 0.00027
Cl13 0.00032 -0.00031 -0.00070
Cl14 0.00017 0.00016 0.00018
Cl15 -0.00043 0.00049 0.00074
Cl16 -0.00054 -0.00050 -0.00099
Cl17 0.00001 -0.00014 0.00213
Cl18 -0.00001 -0.00001 -0.00229
Cl19 -0.00025 0.00025 0.00019
Cl20 0.00084 0.00164 -0.00187
Cl21 0.00015 0.00079 -0.00030
Cl22 0.00043 0.00049 0.00074
Cl23 -0.00001 -0.00001 -0.00115
Cl24 0.00011 -0.00025 0.00049
Cl25 -0.00016 0.00015 0.00016
Cl26 -0.00025 -0.00025 0.00019
Cl27 0.00054 -0.00049 -0.00100
Cl28 -0.00030 0.00103 -0.00057
Cl29 0.00000 -0.00036 0.00004
Cl30 -0.00001 -0.00001 0.00027
Cl31 0.00062 -0.00059 0.00088
Cl32 -0.00016 -0.00015 0.00016
Cl33 0.00043 -0.00049 0.00074
Cl34 0.00054 0.00049 -0.00099
Cl35 -0.00010 0.00013 0.00212
Cl36 -0.00001 -0.00001 -0.00229
Ca1 0.00001 -0.00334 0.00003
Ca2 -0.00006 0.00595 0.00010
Sr1 0.00000 0.00001 0.00030
Sr2 0.00000 -0.00001 0.00030
Cs1 -0.00001 -0.00001 0.00020
Cs2 -0.00259 -0.01430 -0.00048
Cs3 -0.00001 -0.00050 -0.00039
Cs4 -0.00001 -0.00001 -0.00175
Cs5 -0.00001 0.00017 0.00190
Cs6 -0.00001 -0.00001 0.00014
Cs7 -0.00001 -0.00001 0.00020
Cs8 -0.00001 0.00203 -0.00044
Cs9 -0.00001 0.00045 -0.00039
Cs10 -0.00001 0.00000 -0.00175
Cs11 -0.00015 -0.00024 0.00190
Cs12 -0.00001 -0.00001 0.00014
Eu1 0.00003 0.00454 -0.00069
Eu2 0.00101 -0.00213 -0.00063
Hg1 0.00000 -0.00001 -0.00221
Hg2 0.00000 0.00000 0.00264
Hg3 -0.00001 0.00001 -0.00221
Hg4 0.00000 0.00000 0.00264
Pb1 0.00000 0.00000 0.00019
Pb2 0.00000 0.00000 0.00019

Cs3 moved by 0.00339 0.00000 0.01461; energy -214750.691751
Cl1 0.00025 -0.00025 -0.00026
Cl2 -0.00019 -0.00019 -0.00073
Cl3 0.00004 -0.00011 0.00189
Cl4 -0.00041 -0.00051 0.00018
Cl5 -0.00001 -0.00001 -0.00280
Cl6 -0.00009 0.00000 -0.00069
Cl7 0.00091 -0.00090 0.00083
Cl8 0.00025 0.00025 -0.00026
Cl9 -0.00054 0.00049 -0.00153
Cl10 0.00061 -0.00045 0.00244
Cl11 -0.00008 0.00002 0.00692
Cl12 -0.00001 -0.00001 -0.00140
Cl13 -0.00016 0.00016 -0.00069
Cl14 0.00244 0.00224 0.00665
Cl15 -0.00045 0.00047 0.00017
Cl16 -0.00054 -0.00049 -0.00153
Cl17 -0.00001 -0.00001 0.00066
Cl18 -0.00004 0.00000 -0.00355
Cl19 -0.00025 0.00025 -0.00026
Cl20 0.00019 0.00019 -0.00074
Cl21 0.00030 0.00016 0.00200
Cl22 0.00040 0.00051 0.00018
Cl23 -0.00001 -0.00001 -0.00280
Cl24 0.00008 0.00000 -0.00069
Cl25 -0.00113 0.00112 0.00046
Cl26 -0.00025 -0.00025 -0.00026
Cl27 0.00054 -0.00049 -0.00153
Cl28 -0.00015 0.00032 0.00220
Cl29 0.00039 -0.00007 0.00692
Cl30 -0.00001 -0.00001 -0.00140
Cl31 0.00015 -0.00016 -0.00069
Cl32 -0.00174 -0.00192 0.00576
Cl33 0.00045 -0.00047 0.00016
Cl34 0.00054 0.00049 -0.00153
Cl35 -0.00001 -0.00001 0.00066
Cl36 0.00003 -0.00003 -0.00355
Ca1 0.00133 -0.00001 -0.00193
Ca2 -0.00075 0.00000 -0.00193
Sr1 0.00106 0.00001 -0.00097
Sr2 -0.00049 0.00023 -0.00098
Cs1 -0.00001 -0.00001 0.00098
Cs2 -0.00012 -0.00001 0.00159
Cs3 -0.00322 -0.00061 -0.02612
Cs4 -0.00001 -0.00001 -0.00099
Cs5 -0.00001 -0.00001 0.00284
Cs6 -0.00006 -0.00004 0.00159
Cs7 -0.00001 -0.00001 0.00098
Cs8 0.00009 -0.00001 0.00064
Cs9 0.00046 -0.00001 -0.00497
Cs10 -0.00001 -0.00001 -0.00099
Cs11 -0.00001 -0.00001 0.00284
Cs12 0.00004 -0.00001 0.00105
Eu1 0.00000 0.00000 0.00128
Eu2 -0.00001 0.00000 0.00128
Hg1 0.00000 0.00000 -0.00043
Hg2 0.00000 0.00000 0.00440
Hg3 0.00000 0.00000 -0.00043
Hg4 0.00000 0.00000 0.00440
Pb1 0.00000 0.00000 0.00218
Pb2 0.00000 0.00000 0.00218

Cs3 moved by -0.00339 0.00000 -0.01461; energy -214750.691764
Cl1 0.00025 -0.00025 0.00063
Cl2 -0.00009 -0.00010 0.00090
Cl3 -0.00003 0.00011 -0.00195
Cl4 -0.00045 -0.00047 0.00130
Cl5 -0.00001 -0.00001 0.00052
Cl6 0.00007 -0.00001 0.00164
Cl7 -0.00058 0.00058 -0.00048
Cl8 0.00025 0.00025 0.00063
Cl9 -0.00054 0.00050 -0.00045
Cl10 -0.00074 0.00057 -0.00257
Cl11 0.00007 -0.00003 -0.00683
Cl12 -0.00001 -0.00001 0.00195
Cl13 -0.00013 0.00013 0.00086
Cl14 -0.00194 -0.00175 -0.00592
Cl15 -0.00040 0.00051 0.00132
Cl16 -0.00054 -0.00050 -0.00045
Cl17 -0.00001 -0.00001 0.00359
Cl18 0.00003 -0.00001 -0.00100
Cl19 -0.00025 0.00025 0.00063
Cl20 0.00010 0.00010 0.00091
Cl21 -0.00034 -0.00020 -0.00211
Cl22 0.00045 0.00047 0.00130
Cl23 -0.00001 -0.00001 0.00052
Cl24 -0.00010 -0.00001 0.00164
Cl25 0.00079 -0.00080 -0.00012
Cl26 -0.00025 -0.00025 0.00063
Cl27 0.00054 -0.00050 -0.00045
Cl28 0.00024 -0.00041 -0.00227
Cl29 -0.00041 0.00005 -0.00683
Cl30 -0.00001 -0.00001 0.00195
Cl31 0.00013 -0.00013 0.00086
Cl32 0.00129 0.00149 -0.00517
Cl33 0.00040 -0.00051 0.00132
Cl34 0.00054 0.00050 -0.00045
Cl35 -0.00001 -0.00001 0.00359
Cl36 -0.00004 0.00002 -0.00100
Ca1 -0.00137 0.00001 0.00206
Ca2 0.00076 0.00000 0.00206
Sr1 -0.00102 -0.00001 0.00154
Sr2 0.00048 -0.00022 0.00154
Cs1 -0.00001 -0.00001 -0.00056
Cs2 0.00011 0.00000 -0.00249
Cs3 0.00324 0.00052 0.02504
Cs4 -0.00001 -0.00001 -0.00251
Cs5 -0.00001 -0.00001 0.00096
Cs6 0.00005 0.00003 -0.00130
Cs7 -0.00001 -0.00001 -0.00057
Cs8 -0.00011 -0.00001 -0.00152
Cs9 -0.00047 -0.00001 0.00417
Cs10 -0.00001 -0.00001 -0.00251
Cs11 -0.00001 -0.00001 0.00096
Cs12 -0.00005 -0.00001 -0.00077
Eu1 -0.00001 0.00000 -0.00256
Eu2 0.00000 0.00000 -0.00256
Hg1 0.00000 0.00000 -0.00400
Hg2 0.00000 0.00000 0.00086
Hg3 0.00000 0.00000 -0.00400
Hg4 0.00000 0.00000 0.00086
Pb1 0.00000 0.00000 -0.00180
Pb2 0.00000 0.00000 -0.00180

Cs3 moved by 0.00000 0.01500 0.00000; energy -214750.691842
Cl1 0.00025 -0.00025 0.00019
Cl2 -0.00014 -0.00014 0.00009
Cl3 0.00013 0.00080 -0.00033
Cl4 -0.00043 -0.00049 0.00074
Cl5 -0.00001 0.00000 -0.00115
Cl6 0.00000 0.00038 0.00049
Cl7 0.00066 -0.00063 -0.00064
Cl8 0.00025 0.00025 0.00019
Cl9 -0.00054 0.00049 -0.00099
Cl10 -0.00036 0.00111 -0.00061
Cl11 -0.00027 0.00176 0.00004
Cl12 -0.00001 -0.00001 0.00028
Cl13 -0.00014 0.00014 0.00009
Cl14 0.00081 0.00166 0.00200
Cl15 -0.00042 0.00050 0.00074
Cl16 -0.00054 -0.00049 -0.00099
Cl17 -0.00001 -0.00001 0.00213
Cl18 -0.00011 0.00014 -0.00229
Cl19 -0.00025 0.00025 0.00019
Cl20 0.00015 0.00015 0.00008
Cl21 0.00015 0.00079 0.00030
Cl22 0.00043 0.00048 0.00074
Cl23 -0.00001 -0.00001 -0.00115
Cl24 0.00000 -0.00035 0.00049
Cl25 0.00032 -0.00033 0.00097
Cl26 -0.00025 -0.00025 0.00019
Cl27 0.00054 -0.00049 -0.00099
Cl28 -0.00030 0.00103 0.00057
Cl29 0.00011 -0.00033 0.00005
Cl30 -0.00001 -0.00001 0.00028
Cl31 0.00015 -0.00015 0.00008
Cl32 0.00047 0.00133 -0.00162
Cl33 0.00043 -0.00048 0.00073
Cl34 0.00054 0.00049 -0.00099
Cl35 -0.00001 -0.00001 0.00213
Cl36 0.00001 -0.00016 -0.00229
Ca1 0.00001 -0.00334 0.00007
Ca2 -0.00006 0.00597 0.00000
Sr1 0.00100 -0.00214 0.00028
Sr2 0.00003 0.00460 0.00034
Cs1 -0.00001 -0.00001 0.00020
Cs2 -0.00001 -0.00050 -0.00043
Cs3 -0.00251 -0.01430 -0.00035
Cs4 -0.00001 -0.00001 -0.00175
Cs5 -0.00001 -0.00001 0.00190
Cs6 -0.00016 -0.00026 0.00013
Cs7 -0.00001 0.00000 0.00020
Cs8 -0.00001 0.00045 -0.00044
Cs9 -0.00001 0.00205 -0.00039
Cs10 -0.00001 -0.00001 -0.00175
Cs11 -0.00001 -0.00001 0.00190
Cs12 -0.00001 0.00019 0.00013
Eu1 0.00000 -0.00001 -0.00065
Eu2 -0.00001 0.00000 -0.00065
Hg1 0.00000 0.00000 -0.00221
Hg2 -0.00001 0.00001 0.00263
Hg3 0.00000 0.00000 -0.00221
Hg4 0.00000 -0.00001 0.00263
Pb1 0.00000 0.00000 0.00019
Pb2 0.00000 0.00000 0.00019

Cs4 moved by 0.00339 0.00000 0.01461; energy -214750.691728
Cl1 -0.00047 0.00046 0.00014
Cl2 -0.00015 -0.00016 -0.00042
Cl3 -0.00002 -0.00002 -0.00051
Cl4 -0.00041 -0.00051 0.00034
Cl5 -0.00003 0.00000 -0.00128
Cl6 -0.00001 -0.00001 -0.00055
Cl7 0.00016 -0.00015 -0.00039
Cl8 -0.00118 -0.00130 0.00499
Cl9 0.00092 0.00196 0.00246
Cl10 -0.00002 0.00002 -0.00051
Cl11 -0.00001 -0.00001 -0.00097
Cl12 0.00026 0.00002 0.00741
Cl13 -0.00010 0.00011 -0.00050
Cl14 0.00016 0.00015 -0.00039
Cl15 -0.00045 0.00047 0.00032
Cl16 -0.00145 0.00042 0.00187
Cl17 -0.00008 0.00000 0.00112
Cl18 -0.00001 -0.00001 -0.00330
Cl19 0.00032 -0.00034 0.00045
Cl20 0.00015 0.00016 -0.00043
Cl21 0.00002 0.00002 -0.00051
Cl22 0.00041 0.00051 0.00034
Cl23 0.00001 -0.00002 -0.00128
Cl24 -0.00001 -0.00001 -0.00055
Cl25 -0.00016 0.00015 -0.00039
Cl26 0.00165 0.00153 0.00577
Cl27 -0.00032 -0.00142 0.00182
Cl28 0.00002 -0.00002 -0.00051
Cl29 -0.00001 -0.00001 -0.00097
Cl30 0.00031 -0.00005 0.00742
Cl31 0.00010 -0.00011 -0.00049
Cl32 -0.00016 -0.00015 -0.00039
Cl33 0.00045 -0.00047 0.00032
Cl34 0.00209 -0.00097 0.00252
Cl35 0.00008 -0.00001 0.00112
Cl36 -0.00001 -0.00001 -0.00330
Ca1 0.00000 0.00000 0.00137
Ca2 0.00000 0.00000 0.00137
Sr1 0.00000 0.00000 0.00164
Sr2 0.00000 0.00000 0.00164
Cs1 -0.00005 -0.00003 0.00143
Cs2 -0.00001 -0.00001 0.00030
Cs3 -0.00001 -0.00001 0.00036
Cs4 -0.00341 -0.00057 -0.02779
Cs5 -0.00013 -0.00001 0.00390
Cs6 -0.00001 -0.00001 0.00080
Cs7 0.00002 0.00000 0.00096
Cs8 -0.00001 -0.00001 0.00031
Cs9 -0.00001 -0.00001 0.00036
Cs10 0.00044 -0.00001 -0.00544
Cs11 0.00009 0.00000 0.00244
Cs12 -0.00001 -0.00001 0.00081
Eu1 -0.00001 0.00000 0.00060
Eu2 0.00000 0.00000 0.00060
Hg1 0.00110 -0.00001 -0.00524
Hg2 0.00000 0.00000 0.00373
Hg3 -0.00072 0.00001 -0.00524
Hg4 0.00000 0.00000 0.00373
Pb1 0.00097 0.00000 -0.00187
Pb2 -0.00052 0.00028 -0.00187

Cs4 moved by -0.00339 0.00000 -0.01461; energy -214750.691778
Cl1 0.00097 -0.00096 0.00024
Cl2 -0.00013 -0.00013 0.00059
Cl3 -0.00002 -0.00002 0.00050
Cl4 -0.00045 -0.00047 0.00114
Cl5 0.00001 -0.00001 -0.00101
Cl6 -0.00001 -0.00001 0.00151
Cl7 0.00017 -0.00016 0.00074
Cl8 0.00180 0.00191 -0.00484
Cl9 -0.00189 -0.00085 -0.00430
Cl10 -0.00002 0.00002 0.00050
Cl11 -0.00001 -0.00001 0.00107
Cl12 -0.00028 -0.00003 -0.00688
Cl13 -0.00018 0.00018 0.00066
Cl14 0.00017 0.00016 0.00074
Cl15 -0.00041 0.00051 0.00116
Cl16 0.00030 -0.00135 -0.00379
Cl17 0.00006 -0.00001 0.00314
Cl18 -0.00001 -0.00001 -0.00126
Cl19 -0.00082 0.00083 -0.00008
Cl20 0.00013 0.00014 0.00059
Cl21 0.00002 0.00002 0.00050
Cl22 0.00045 0.00047 0.00114
Cl23 -0.00003 0.00001 -0.00101
Cl24 -0.00001 -0.00001 0.00151
Cl25 -0.00017 0.00016 0.00074
Cl26 -0.00230 -0.00219 -0.00576
Cl27 0.00134 0.00038 -0.00374
Cl28 0.00002 -0.00002 0.00050
Cl29 -0.00001 -0.00001 0.00107
Cl30 -0.00033 0.00004 -0.00688
Cl31 0.00018 -0.00018 0.00066
Cl32 -0.00017 -0.00016 0.00074
Cl33 0.00041 -0.00051 0.00116
Cl34 -0.00088 0.00183 -0.00435
Cl35 -0.00009 -0.00001 0.00313
Cl36 -0.00001 -0.00001 -0.00126
Ca1 0.00000 0.00000 -0.00128
Ca2 0.00000 0.00000 -0.00128
Sr1 0.00000 0.00000 -0.00105
Sr2 0.00000 0.00000 -0.00105
Cs1 0.00003 0.00002 -0.00104
Cs2 -0.00001 -0.00001 -0.00117
Cs3 -0.00001 -0.00001 -0.00116
Cs4 0.00332 0.00063 0.02448
Cs5 0.00011 -0.00001 -0.00008
Cs6 -0.00001 -0.00001 -0.00052
Cs7 -0.00004 -0.00001 -0.00056
Cs8 -0.00001 -0.00001 -0.00118
Cs9 -0.00001 -0.00001 -0.00116
Cs10 -0.00045 -0.00001 0.00195
Cs11 -0.00010 -0.00001 0.00135
Cs12 -0.00001 -0.00001 -0.00053
Eu1 0.00000 0.00000 -0.00187
Eu2 -0.00001 0.00000 -0.00187
Hg1 -0.00107 0.00001 0.00080
Hg2 0.00000 0.00000 0.00152
Hg3 0.00070 -0.00001 0.00080
Hg4 0.00000 0.00000 0.00152
Pb1 -0.00100 0.00000 0.00227
Pb2 0.00054 -0.00029 0.00227

Cs4 moved by 0.00000 0.01500 0.00000; energy -214750.691838
Cl1 0.00053 -0.00057 0.00088
Cl2 -0.00015 -0.00015 0.00009
Cl3 -0.00002 -0.00002 0.00000
Cl4 -0.00043 -0.00049 0.00074
Cl5 -0.00007 0.00009 -0.00115
Cl6 -0.00001 -0.00001 0.00048
Cl7 0.00016 -0.00015 0.00017
Cl8 0.00083 0.00132 -0.00171
Cl9 0.00059 0.00180 0.00037
Cl10 -0.00002 0.00002 0.00000
Cl11 -0.00001 -0.00001 0.00005
Cl12 -0.00019 0.00141 0.00028
Cl13 -0.00015 0.00015 0.00009
Cl14 0.00016 0.00016 0.00017
Cl15 -0.00042 0.00049 0.00075
Cl16 -0.00171 0.00087 0.00038
Cl17 -0.00001 0.00037 0.00212
Cl18 -0.00001 -0.00001 -0.00229
Cl19 0.00003 -0.00009 -0.00050
Cl20 0.00014 0.00014 0.00008
Cl21 0.00002 0.00002 0.00000
Cl22 0.00043 0.00049 0.00074
Cl23 0.00000 -0.00010 -0.00114
Cl24 -0.00001 -0.00001 0.00048
Cl25 -0.00016 0.00015 0.00017
Cl26 0.00032 0.00082 0.00203
Cl27 0.00164 0.00076 -0.00229
Cl28 0.00002 -0.00002 0.00000
Cl29 -0.00001 -0.00001 0.00005
Cl30 0.00009 0.00121 0.00027
Cl31 0.00014 -0.00014 0.00008
Cl32 -0.00016 -0.00015 0.00017
Cl33 0.00043 -0.00048 0.00074
Cl34 -0.00058 0.00180 -0.00230
Cl35 0.00000 -0.00032 0.00213
Cl36 -0.00001 -0.00001 -0.00229
Ca1 0.00000 0.00000 0.00005
Ca2 0.00000 0.00000 0.00005
Sr1 0.00000 0.00000 0.00030
Sr2 0.00000 0.00000 0.00030
Cs1 -0.00012 -0.00019 0.00021
Cs2 -0.00001 -0.00001 -0.00044
Cs3 -0.00001 -0.00001 -0.00039
Cs4 -0.00268 -0.01490 -0.00183
Cs5 -0.00001 -0.00054 0.00190
Cs6 -0.00001 -0.00001 0.00014
Cs7 -0.00001 0.00013 0.00021
Cs8 -0.00001 -0.00001 -0.00044
Cs9 -0.00001 -0.00001 -0.00039
Cs10 -0.00001 0.00195 -0.00175
Cs11 0.00000 0.00042 0.00190
Cs12 -0.00001 -0.00001 0.00014
Eu1 0.00000 0.00000 -0.00064
Eu2 0.00000 -0.00001 -0.00065
Hg1 0.00006 -0.00315 -0.00223
Hg2 0.00000 -0.00001 0.00263
Hg3 -0.00002 0.00479 -0.00218
Hg4 0.00000 0.00000 0.00263
Pb1 0.00126 -0.00235 0.00021
Pb2 -0.00001 0.00438 0.00015

Cs5 moved by 0.00339 0.00000 0.01461; energy -214750.691778
Cl1 0.00024 -0.00024 -0.00018
Cl2 -0.00102 -0.00102 0.00033
Cl3 0.00000 0.00000 -0.00062
Cl4 -0.00043 -0.00049 0.00028
Cl5 -0.00001 -0.00001 -0.00248
Cl6 0.00003 0.00002 -0.00031
Cl7 0.00016 -0.00015 -0.00052
Cl8 0.00029 0.00029 -0.00025
Cl9 -0.00136 -0.00040 0.00179
Cl10 -0.00004 0.00004 -0.00064
Cl11 -0.00001 -0.00001 -0.00121
Cl12 -0.00008 -0.00001 -0.00115
Cl13 -0.00151 0.00169 0.00510
Cl14 0.00016 0.00015 -0.00052
Cl15 -0.00043 0.00049 0.00028
Cl16 0.00088 -0.00184 0.00235
Cl17 0.00018 -0.00003 0.00921
Cl18 -0.00001 -0.00001 -0.00355
Cl19 -0.00024 0.00024 -0.00019
Cl20 0.00082 0.00082 0.00068
Cl21 0.00000 0.00000 -0.00062
Cl22 0.00043 0.00049 0.00028
Cl23 -0.00001 -0.00001 -0.00248
Cl24 -0.00004 -0.00001 -0.00031
Cl25 -0.00016 0.00015 -0.00052
Cl26 -0.00029 -0.00029 -0.00025
Cl27 0.00194 0.00089 0.00236
Cl28 0.00004 -0.00004 -0.00064
Cl29 -0.00001 -0.00001 -0.00121
Cl30 0.00007 0.00000 -0.00115
Cl31 0.00213 -0.00197 0.00589
Cl32 -0.00015 -0.00015 -0.00052
Cl33 0.00043 -0.00049 0.00028
Cl34 -0.00032 0.00136 0.00177
Cl35 0.00033 0.00005 0.00921
Cl36 -0.00001 -0.00001 -0.00355
Ca1 0.00000 0.00000 0.00163
Ca2 0.00000 0.00000 0.00163
Sr1 0.00000 0.00000 0.00197
Sr2 0.00000 0.00000 0.00197
Cs1 -0.00001 -0.00001 0.00084
Cs2 0.00003 -0.00001 0.00044
Cs3 -0.00001 -0.00001 0.00055
Cs4 -0.00012 -0.00001 0.00022
Cs5 -0.00342 0.00062 -0.02461
Cs6 -0.00001 -0.00001 0.00096
Cs7 -0.00001 -0.00001 0.00083
Cs8 -0.00006 0.00003 0.00098
Cs9 -0.00001 -0.00001 0.00055
Cs10 0.00009 -0.00001 -0.00121
Cs11 0.00044 -0.00001 -0.00211
Cs12 -0.00001 -0.00001 0.00096
Eu1 0.00097 -0.00001 -0.00221
Eu2 -0.00047 -0.00022 -0.00222
Hg1 0.00108 0.00001 -0.00506
Hg2 0.00000 0.00000 0.00411
Hg3 -0.00071 -0.00002 -0.00506
Hg4 0.00000 0.00000 0.00411
Pb1 0.00000 0.00000 0.00176
Pb2 0.00000 0.00000 0.00176

Cs5 moved by -0.00339 0.00000 -0.01461; energy -214750.691723
Cl1 0.00025 -0.00025 0.00055
Cl2 0.00073 0.00073 -0.00014
Cl3 -0.00004 -0.00004 0.00063
Cl4 -0.00042 -0.00049 0.00119
Cl5 -0.00001 -0.00001 0.00018
Cl6 -0.00004 -0.00003 0.00128
Cl7 0.00017 -0.00017 0.00086
Cl8 0.00020 0.00020 0.00062
Cl9 0.00034 0.00145 -0.00384
Cl10 0.00000 0.00000 0.00064
Cl11 -0.00001 -0.00001 0.00130
Cl12 0.00006 -0.00001 0.00169
Cl13 0.00111 -0.00129 -0.00469
Cl14 0.00017 0.00016 0.00086
Cl15 -0.00042 0.00049 0.00119
Cl16 -0.00208 0.00098 -0.00448
Cl17 -0.00019 0.00002 -0.00494
Cl18 -0.00001 -0.00001 -0.00103
Cl19 -0.00025 0.00025 0.00055
Cl20 -0.00054 -0.00053 -0.00049
Cl21 0.00004 0.00004 0.00063
Cl22 0.00043 0.00049 0.00119
Cl23 -0.00001 -0.00001 0.00018
Cl24 0.00003 0.00000 0.00128
Cl25 -0.00017 0.00016 0.00086
Cl26 -0.00020 -0.00020 0.00062
Cl27 -0.00097 -0.00200 -0.00449
Cl28 0.00000 0.00000 0.00064
Cl29 -0.00001 -0.00001 0.00130
Cl30 -0.00009 -0.00001 0.00170
Cl31 -0.00169 0.00151 -0.00535
Cl32 -0.00017 -0.00016 0.00086
Cl33 0.00042 -0.00049 0.00119
Cl34 0.00146 -0.00043 -0.00382
Cl35 -0.00035 -0.00006 -0.00495
Cl36 -0.00001 -0.00001 -0.00103
Ca1 0.00000 0.00000 -0.00152
Ca2 0.00000 0.00000 -0.00152
Sr1 0.00000 0.00000 -0.00137
Sr2 0.00000 0.00000 -0.00137
Cs1 -0.00001 -0.00001 -0.00043
Cs2 -0.00005 -0.00001 -0.00131
Cs3 -0.00001 -0.00001 -0.00133
Cs4 0.00012 -0.00001 -0.00375
Cs5 0.00347 -0.00057 0.02822
Cs6 -0.00001 -0.00001 -0.00067
Cs7 -0.00001 -0.00001 -0.00042
Cs8 0.00005 -0.00004 -0.00184
Cs9 -0.00001 -0.00001 -0.00134
Cs10 -0.00010 0.00000 -0.00229
Cs11 -0.00045 -0.00001 0.00589
Cs12 -0.00001 -0.00001 -0.00068
Eu1 -0.00095 0.00000 0.00089
Eu2 0.00045 0.00021 0.00089
Hg1 -0.00111 -0.00001 0.00066
Hg2 0.00000 0.00000 0.00116
Hg3 0.00072 0.00002 0.00066
Hg4 0.00000 0.00000 0.00116
Pb1 0.00000 0.00000 -0.00137
Pb2 0.00000 0.00000 -0.00137

Cs5 moved by 0.00000 0.01500 0.00000; energy -214750.691835
Cl1 0.00025 -0.00025 0.00018
Cl2 -0.00059 -0.00056 -0.00069
Cl3 -0.00002 -0.00002 0.00000
Cl4 -0.00043 -0.00049 0.00074
Cl5 -0.00001 0.00000 -0.00114
Cl6 -0.00002 -0.00016 0.00048
Cl7 0.00016 -0.00015 0.00017
Cl8 0.00025 0.00025 0.00018
Cl9 0.00062 0.00188 -0.00237
Cl10 -0.00002 0.00002 0.00000
Cl11 -0.00001 -0.00001 0.00004
Cl12 0.00000 0.00035 0.00028
Cl13 -0.00070 0.00149 0.00170
Cl14 0.00016 0.00015 0.00017
Cl15 -0.00043 0.00049 0.00074
Cl16 -0.00171 0.00083 -0.00239
Cl17 0.00023 0.00150 0.00212
Cl18 -0.00001 -0.00001 -0.00228
Cl19 -0.00024 0.00024 0.00020
Cl20 -0.00029 -0.00028 0.00085
Cl21 0.00002 0.00002 0.00000
Cl22 0.00043 0.00049 0.00074
Cl23 -0.00001 -0.00001 -0.00114
Cl24 0.00010 0.00015 0.00049
Cl25 -0.00016 0.00015 0.00017
Cl26 -0.00024 -0.00024 0.00020
Cl27 0.00166 0.00083 0.00032
Cl28 0.00002 -0.00001 0.00000
Cl29 -0.00001 -0.00001 0.00004
Cl30 -0.00001 -0.00031 0.00027
Cl31 -0.00040 0.00118 -0.00148
Cl32 -0.00016 -0.00015 0.00017
Cl33 0.00043 -0.00049 0.00074
Cl34 -0.00059 0.00176 0.00034
Cl35 -0.00012 0.00083 0.00215
Cl36 -0.00001 -0.00001 -0.00228
Ca1 0.00000 -0.00001 0.00005
Ca2 0.00000 0.00000 0.00005
Sr1 0.00000 0.00000 0.00029
Sr2 0.00000 0.00000 0.00029
Cs1 -0.00001 0.00000 0.00020
Cs2 -0.00001 0.00017 -0.00044
Cs3 -0.00001 -0.00001 -0.00039
Cs4 -0.00001 -0.00054 -0.00175
Cs5 0.00262 -0.01527 0.00198
Cs6 -0.00001 -0.00001 0.00014
Cs7 -0.00001 -0.00001 0.00020
Cs8 0.00014 -0.00024 -0.00044
Cs9 -0.00001 -0.00001 -0.00039
Cs10 -0.00002 0.00043 -0.00175
Cs11 -0.00001 0.00197 0.00190
Cs12 -0.00001 -0.00001 0.00014
Eu1 -0.00097 -0.00203 -0.00066
Eu2 -0.00004 0.00424 -0.00061
Hg1 -0.00006 -0.00317 -0.00220
Hg2 0.00000 0.00000 0.00263
Hg3 0.00005 0.00484 -0.00226
Hg4 0.00000 0.00000 0.00263
Pb1 0.00000 0.00002 0.00020
Pb2 0.00000 -0.00001 0.00020

Cs6 moved by 0.00339 0.00000 0.01461; energy -214750.691754
Cl1 0.00020 -0.00020 -0.00027
Cl2 -0.00016 -0.00016 -0.00059
Cl3 0.00000 0.00000 -0.00068
Cl4 -0.00133 0.00043 0.00360
Cl5 0.00007 -0.00001 -0.00272
Cl6 -0.00001 -0.00001 -0.00090
Cl7 -0.00073 0.00074 0.00045
Cl8 0.00025 0.00025 -0.00020
Cl9 -0.00054 0.00049 -0.00146
Cl10 -0.00004 0.00004 -0.00067
Cl11 -0.00005 0.00000 -0.00094
Cl12 -0.00001 -0.00001 -0.00117
Cl13 -0.00015 0.00016 -0.00059
Cl14 -0.00100 -0.00121 0.00489
Cl15 0.00108 0.00199 0.00424
Cl16 -0.00054 -0.00049 -0.00146
Cl17 -0.00001 -0.00001 0.00085
Cl18 0.00016 0.00002 0.00505
Cl19 -0.00020 0.00020 -0.00027
Cl20 0.00016 0.00016 -0.00059
Cl21 0.00000 0.00000 -0.00068
Cl22 0.00197 -0.00098 0.00424
Cl23 -0.00008 0.00000 -0.00272
Cl24 -0.00001 -0.00001 -0.00089
Cl25 0.00053 -0.00054 0.00080
Cl26 -0.00025 -0.00025 -0.00020
Cl27 0.00054 -0.00049 -0.00146
Cl28 0.00004 -0.00004 -0.00067
Cl29 0.00003 -0.00003 -0.00094
Cl30 -0.00001 -0.00001 -0.00117
Cl31 0.00015 -0.00016 -0.00059
Cl32 0.00159 0.00141 0.00550
Cl33 -0.00046 -0.00144 0.00358
Cl34 0.00054 0.00049 -0.00146
Cl35 -0.00001 -0.00001 0.00085
Cl36 0.00034 -0.00006 0.00505
Ca1 0.00000 0.00000 0.00177
Ca2 0.00000 0.00000 0.00177
Sr1 0.00096 0.00001 -0.00126
Sr2 -0.00045 0.00021 -0.00126
Cs1 0.00009 0.00000 0.00076
Cs2 -0.00001 -0.00001 0.00055
Cs3 -0.00006 -0.00004 0.00104
Cs4 -0.00001 -0.00001 -0.00108
Cs5 -0.00001 -0.00001 0.00270
Cs6 -0.00349 -0.00055 -0.02610
Cs7 -0.00013 0.00000 0.00222
Cs8 -0.00001 -0.00001 0.00055
Cs9 0.00004 -0.00001 0.00051
Cs10 -0.00001 -0.00001 -0.00108
Cs11 -0.00001 -0.00001 0.00270
Cs12 0.00044 -0.00001 -0.00395
Eu1 0.00000 0.00000 0.00107
Eu2 0.00000 -0.00001 0.00108
Hg1 0.00000 0.00000 -0.00066
Hg2 0.00111 -0.00001 -0.00025
Hg3 0.00000 0.00000 -0.00066
Hg4 -0.00072 0.00001 -0.00025
Pb1 0.00000 0.00000 0.00188
Pb2 0.00000 0.00000 0.00188

Cs6 moved by -0.00339 0.00000 -0.01461; energy -214750.691749
Cl1 0.00029 -0.00029 0.00064
Cl2 -0.00013 -0.00013 0.00077
Cl3 -0.00004 -0.00004 0.00068
Cl4 0.00042 -0.00135 -0.00206
Cl5 -0.00009 0.00000 0.00042
Cl6 -0.00001 -0.00001 0.00188
Cl7 0.00107 -0.00106 -0.00012
Cl8 0.00024 0.00024 0.00057
Cl9 -0.00054 0.00050 -0.00052
Cl10 0.00000 0.00000 0.00067
Cl11 0.00003 -0.00001 0.00103
Cl12 -0.00001 -0.00001 0.00172
Cl13 -0.00013 0.00013 0.00077
Cl14 0.00144 0.00162 -0.00479
Cl15 -0.00181 -0.00089 -0.00261
Cl16 -0.00054 -0.00050 -0.00052
Cl17 -0.00001 -0.00001 0.00340
Cl18 -0.00019 -0.00003 -0.00963
Cl19 -0.00029 0.00029 0.00064
Cl20 0.00013 0.00013 0.00077
Cl21 0.00004 0.00004 0.00068
Cl22 -0.00100 0.00183 -0.00262
Cl23 0.00006 -0.00001 0.00042
Cl24 -0.00001 -0.00001 0.00188
Cl25 -0.00086 0.00085 -0.00048
Cl26 -0.00024 -0.00024 0.00057
Cl27 0.00054 -0.00050 -0.00052
Cl28 0.00000 0.00000 0.00067
Cl29 -0.00005 0.00002 0.00103
Cl30 -0.00001 -0.00001 0.00172
Cl31 0.00013 -0.00013 0.00077
Cl32 -0.00208 -0.00188 -0.00552
Cl33 0.00125 0.00040 -0.00204
Cl34 0.00054 0.00050 -0.00052
Cl35 -0.00001 -0.00001 0.00340
Cl36 -0.00036 0.00005 -0.00963
Ca1 0.00000 0.00000 -0.00166
Ca2 0.00000 0.00000 -0.00166
Sr1 -0.00099 -0.00001 0.00187
Sr2 0.00047 -0.00022 0.00187
Cs1 -0.00010 -0.00001 -0.00036
Cs2 -0.00001 -0.00001 -0.00141
Cs3 0.00005 0.00003 -0.00185
Cs4 -0.00001 -0.00001 -0.00243
Cs5 -0.00001 -0.00001 0.00109
Cs6 0.00341 0.00061 0.02656
Cs7 0.00011 -0.00001 -0.00179
Cs8 -0.00001 -0.00001 -0.00141
Cs9 -0.00005 -0.00001 -0.00131
Cs10 -0.00001 -0.00001 -0.00243
Cs11 -0.00001 -0.00001 0.00109
Cs12 -0.00046 -0.00001 0.00424
Eu1 0.00000 0.00000 -0.00236
Eu2 0.00000 0.00000 -0.00236
Hg1 0.00000 0.00000 -0.00377
Hg2 -0.00108 0.00001 0.00549
Hg3 0.00000 0.00000 -0.00377
Hg4 0.00071 -0.00001 0.00549
Pb1 0.00000 0.00000 -0.00150
Pb2 0.00000 0.00000 -0.00150

Cs6 moved by 0.00000 0.01500 0.00000; energy -214750.691835
Cl1 0.00024 -0.00024 0.00018
Cl2 -0.00014 -0.00014 0.00008
Cl3 -0.00002 -0.00001 0.00000
Cl4 -0.00159 0.00088 0.00212
Cl5 -0.00001 -0.00031 -0.00114
Cl6 -0.00001 -0.00001 0.00048
Cl7 0.00062 -0.00060 0.00096
Cl8 0.00024 0.00024 0.00018
Cl9 -0.00054 0.00049 -0.00099
Cl10 -0.00002 0.00001 0.00000
Cl11 -0.00012 0.00016 0.00005
Cl12 -0.00001 -0.00001 0.00027
Cl13 -0.00014 0.00014 0.00008
Cl14 0.00068 0.00152 -0.00134
Cl15 0.00073 0.00182 0.00213
Cl16 -0.00054 -0.00049 -0.00099
Cl17 -0.00001 -0.00001 0.00213
Cl18 -0.00024 0.00154 -0.00227
Cl19 -0.00025 0.00025 0.00020
Cl20 0.00014 0.00015 0.00008
Cl21 0.00002 0.00002 0.00000
Cl22 -0.00069 0.00180 -0.00056
Cl23 -0.00001 0.00035 -0.00115
Cl24 -0.00001 -0.00001 0.00048
Cl25 0.00029 -0.00030 -0.00061
Cl26 -0.00025 -0.00025 0.00020
Cl27 0.00054 -0.00049 -0.00099
Cl28 0.00002 -0.00002 0.00000
Cl29 0.00001 -0.00018 0.00005
Cl30 -0.00001 0.00000 0.00027
Cl31 0.00014 -0.00014 0.00008
Cl32 0.00034 0.00119 0.00163
Cl33 0.00154 0.00079 -0.00058
Cl34 0.00054 0.00049 -0.00099
Cl35 -0.00001 -0.00001 0.00213
Cl36 0.00011 0.00078 -0.00230
Ca1 -0.00001 0.00000 0.00005
Ca2 0.00000 -0.00001 0.00005
Sr1 0.00095 -0.00204 0.00031
Sr2 0.00003 0.00431 0.00026
Cs1 0.00000 0.00043 0.00021
Cs2 -0.00001 -0.00001 -0.00044
Cs3 -0.00016 -0.00026 -0.00039
Cs4 -0.00001 -0.00001 -0.00175
Cs5 -0.00001 -0.00001 0.00190
Cs6 -0.00257 -0.01527 0.00006
Cs7 -0.00001 -0.00054 0.00020
Cs8 -0.00001 -0.00001 -0.00044
Cs9 -0.00001 0.00019 -0.00039
Cs10 -0.00001 0.00000 -0.00175
Cs11 -0.00001 -0.00001 0.00190
Cs12 -0.00001 0.00199 0.00014
Eu1 -0.00001 0.00000 -0.00065
Eu2 0.00000 0.00000 -0.00064
Hg1 0.00000 0.00000 -0.00221
Hg2 0.00007 -0.00317 0.00261
Hg3 0.00000 0.00000 -0.00221
Hg4 -0.00003 0.00485 0.00267
Pb1 0.00000 -0.00001 0.00019
Pb2 0.00000 0.00002 0.00019

Eu1 moved by 0.00339 0.00000 0.01461; energy -214750.691264
Cl1 0.00021 -0.00028 -0.00057
Cl2 0.00210 -0.00447 0.00506
Cl3 -0.00113 0.00109 -0.00131
Cl4 -0.00041 -0.00047 -0.00020
Cl5 -0.00001 -0.00001 -0.00388
Cl6 -0.00035 -0.00016 0.00447
Cl7 0.00016 -0.00012 -0.00129
Cl8 0.00028 0.00021 -0.00057
Cl9 -0.00223 0.00220 -0.00185
Cl10 0.00110 0.00115 -0.00133
Cl11 -0.00001 -0.00001 -0.00233
Cl12 -0.00001 -0.00001 -0.00137
Cl13 0.00611 0.00303 0.00496
Cl14 0.00013 0.00015 -0.00129
Cl15 -0.00045 0.00051 -0.00020
Cl16 0.00119 0.00123 -0.00187
Cl17 0.00026 0.00000 0.02958
Cl18 -0.00001 -0.00001 -0.00491
Cl19 -0.00021 0.00028 -0.00057
Cl20 0.00168 -0.00327 0.00499
Cl21 0.00115 -0.00111 -0.00133
Cl22 0.00041 0.00047 -0.00020
Cl23 -0.00001 -0.00001 -0.00408
Cl24 0.00042 0.00000 0.03764
Cl25 -0.00016 0.00012 -0.00129
Cl26 -0.00028 -0.00021 -0.00057
Cl27 0.00227 -0.00224 -0.00188
Cl28 -0.00110 -0.00113 -0.00130
Cl29 -0.00001 -0.00001 -0.00309
Cl30 0.00000 -0.00001 -0.00359
Cl31 0.00722 0.00339 0.00509
Cl32 -0.00013 -0.00015 -0.00129
Cl33 0.00045 -0.00051 -0.00020
Cl34 -0.00117 -0.00119 -0.00184
Cl35 -0.00028 -0.00013 0.00747
Cl36 -0.00001 -0.00001 -0.00496
Ca1 -0.00002 -0.00001 -0.00003
Ca2 0.00005 0.00000 0.00959
Sr1 0.00000 0.00000 0.00377
Sr2 0.00000 0.00000 0.00390
Cs1 -0.00001 -0.00001 0.00150
Cs2 -0.00049 0.00000 -0.00186
Cs3 -0.00001 -0.00001 0.00152
Cs4 -0.00001 -0.00001 -0.00052
Cs5 0.00094 -0.00022 0.00035
Cs6 -0.00001 -0.00001 0.00186
Cs7 -0.00001 -0.00001 0.00150
Cs8 0.00103 -0.00023 -0.00186
Cs9 -0.00001 -0.00001 0.00152
Cs10 -0.00001 -0.00001 -0.00052
Cs11 -0.00046 0.00000 0.00035
Cs12 -0.00001 -0.00001 0.00186
Eu1 -0.02204 0.00000 -0.08821
Eu2 0.00361 0.00202 -0.00829
Hg1 0.00009 0.00000 0.00772
Hg2 0.00000 0.00000 0.00576
Hg3 -0.00004 -0.00001 -0.00309
Hg4 0.00000 0.00000 0.00571
Pb1 0.00000 0.00000 0.00340
Pb2 0.00000 0.00000 0.00374

Eu1 moved by -0.00339 0.00000 -0.01461; energy -214750.691283
Cl1 0.00028 -0.00021 0.00094
Cl2 -0.00223 0.00390 -0.00485
Cl3 0.00109 -0.00112 0.00129
Cl4 -0.00044 -0.00051 0.00168
Cl5 -0.00001 -0.00001 0.00159
Cl6 0.00033 0.00015 -0.00347
Cl7 0.00016 -0.00019 0.00163
Cl8 0.00021 0.00028 0.00094
Cl9 0.00114 -0.00120 -0.00012
Cl10 -0.00113 -0.00111 0.00132
Cl11 -0.00001 -0.00001 0.00241
Cl12 0.00000 -0.00001 0.00191
Cl13 -0.00659 -0.00284 -0.00487
Cl14 0.00020 0.00016 0.00163
Cl15 -0.00041 0.00047 0.00168
Cl16 -0.00227 -0.00222 -0.00011
Cl17 -0.00021 -0.00001 -0.02784
Cl18 -0.00001 -0.00001 0.00033
Cl19 -0.00028 0.00021 0.00094
Cl20 -0.00155 0.00383 -0.00486
Cl21 -0.00111 0.00114 0.00131
Cl22 0.00044 0.00051 0.00168
Cl23 -0.00001 -0.00001 0.00179
Cl24 -0.00051 -0.00001 -0.03396
Cl25 -0.00016 0.00019 0.00163
Cl26 -0.00021 -0.00028 0.00094
Cl27 -0.00118 0.00125 -0.00010
Cl28 0.00113 0.00108 0.00129
Cl29 -0.00001 -0.00001 0.00318
Cl30 -0.00001 -0.00001 0.00413
Cl31 -0.00674 -0.00359 -0.00484
Cl32 -0.00019 -0.00015 0.00163
Cl33 0.00041 -0.00047 0.00168
Cl34 0.00225 0.00217 -0.00014
Cl35 0.00027 0.00012 -0.00323
Cl36 -0.00001 -0.00001 0.00038
Ca1 0.00001 0.00000 0.00011
Ca2 -0.00006 0.00000 -0.00943
Sr1 0.00000 0.00000 -0.00315
Sr2 0.00000 0.00000 -0.00327
Cs1 -0.00001 -0.00001 -0.00110
Cs2 0.00047 -0.00001 0.00096
Cs3 -0.00001 -0.00001 -0.00230
Cs4 -0.00001 -0.00001 -0.00299
Cs5 -0.00098 0.00021 0.00346
Cs6 -0.00001 -0.00001 -0.00157
Cs7 -0.00001 -0.00001 -0.00110
Cs8 -0.00102 0.00022 0.00096
Cs9 -0.00001 -0.00001 -0.00230
Cs10 -0.00001 -0.00001 -0.00299
Cs11 0.00045 -0.00001 0.00346
Cs12 -0.00001 -0.00001 -0.00157
Eu1 0.02205 0.00000 0.08681
Eu2 -0.00363 -0.00203 0.00700
Hg1 -0.00009 0.00000 -0.01216
Hg2 0.00000 0.00000 -0.00049
Hg3 0.00004 0.00001 -0.00133
Hg4 0.00000 0.00000 -0.00043
Pb1 0.00000 0.00000 -0.00305
Pb2 0.00000 0.00000 -0.00338

Eu1 moved by 0.00000 0.01500 0.00000; energy -214750.691217
Cl1 0.00025 -0.00025 0.00019
Cl2 -0.01503 0.03043 -0.00003
Cl3 -0.00007 -0.00002 -0.00006
Cl4 -0.00043 -0.00049 0.00075
Cl5 -0.00001 -0.00001 -0.00114
Cl6 0.00069 -0.00151 0.00047
Cl7 0.00016 -0.00015 0.00017
Cl8 0.00025 0.00025 0.00019
Cl9 -0.00065 0.00054 -0.00106
Cl10 0.00002 0.00006 -0.00005
Cl11 -0.00001 0.00000 0.00004
Cl12 0.00000 -0.00003 0.00028
Cl13 0.01725 0.00857 0.00002
Cl14 0.00016 0.00015 0.00017
Cl15 -0.00043 0.00049 0.00075
Cl16 -0.00044 -0.00039 -0.00104
Cl17 -0.00001 0.00105 0.00223
Cl18 -0.00001 -0.00001 -0.00228
Cl19 -0.00025 0.00025 0.00019
Cl20 -0.01348 0.02867 0.00019
Cl21 -0.00003 0.00003 0.00006
Cl22 0.00043 0.00049 0.00075
Cl23 -0.00001 -0.00001 -0.00115
Cl24 -0.00002 0.00205 0.00036
Cl25 -0.00016 0.00015 0.00017
Cl26 -0.00025 -0.00025 0.00019
Cl27 0.00044 -0.00046 -0.00092
Cl28 0.00006 0.00003 0.00005
Cl29 -0.00001 0.00000 0.00005
Cl30 -0.00001 0.00002 0.00027
Cl31 0.01703 0.00819 0.00014
Cl32 -0.00016 -0.00015 0.00017
Cl33 0.00043 -0.00049 0.00075
Cl34 0.00064 0.00059 -0.00094
Cl35 0.00055 -0.00123 0.00214
Cl36 -0.00001 -0.00001 -0.00228
Ca1 0.00002 -0.00006 0.00006
Ca2 0.00000 0.00024 0.00004
Sr1 0.00000 0.00000 0.00030
Sr2 0.00000 0.00000 0.00030
Cs1 -0.00001 -0.00001 0.00020
Cs2 0.00100 0.00453 -0.00040
Cs3 -0.00001 -0.00001 -0.00039
Cs4 -0.00001 0.00000 -0.00176
Cs5 -0.00004 -0.00203 0.00191
Cs6 -0.00001 -0.00001 0.00014
Cs7 -0.00001 -0.00001 0.00020
Cs8 -0.00004 -0.00213 -0.00044
Cs9 -0.00001 0.00000 -0.00039
Cs10 -0.00001 -0.00001 -0.00176
Cs11 0.00095 0.00424 0.00187
Cs12 -0.00001 -0.00001 0.00014
Eu1 0.00003 -0.09769 -0.00062
Eu2 -0.00898 0.01604 -0.00064
Hg1 -0.00001 0.00039 -0.00219
Hg2 0.00000 0.00000 0.00263
Hg3 0.00005 -0.00016 -0.00222
Hg4 0.00000 0.00000 0.00263
Pb1 0.00000 0.00000 0.00018
Pb2 0.00000 0.00000 0.00018

Hg1 moved by 0.00339 0.00000 0.01461; energy -214750.691110
Cl1 0.00131 0.00118 -0.00017
Cl2 0.00085 -0.00155 -0.00096
Cl3 -0.00008 0.00004 -0.00119
Cl4 -0.00083 -0.00089 -0.00012
Cl5 -0.00001 -0.00001 -0.00683
Cl6 -0.00001 0.00000 -0.00124
Cl7 0.00016 -0.00013 -0.00115
Cl8 -0.00119 0.00131 -0.00013
Cl9 0.00186 -0.00237 0.00200
Cl10 0.00004 0.00008 -0.00119
Cl11 -0.00001 -0.00001 -0.00235
Cl12 0.00002 0.00000 0.04269
Cl13 -0.00154 -0.00083 -0.00091
Cl14 0.00014 0.00015 -0.00115
Cl15 -0.00003 0.00009 -0.00012
Cl16 0.00104 0.00157 0.00194
Cl17 -0.00021 0.00000 0.05221
Cl18 -0.00001 -0.00001 -0.00492
Cl19 -0.00131 -0.00120 -0.00014
Cl20 -0.00085 0.00156 -0.00092
Cl21 0.00008 -0.00004 -0.00119
Cl22 0.00083 0.00089 -0.00012
Cl23 -0.00001 -0.00001 -0.00141
Cl24 0.00000 -0.00001 -0.00302
Cl25 -0.00016 0.00013 -0.00115
Cl26 0.00118 -0.00131 -0.00018
Cl27 0.00222 -0.00261 0.00192
Cl28 -0.00004 -0.00008 -0.00119
Cl29 -0.00001 -0.00001 -0.00239
Cl30 -0.00068 0.00000 0.00660
Cl31 0.00156 0.00086 -0.00097
Cl32 -0.00014 -0.00015 -0.00115
Cl33 0.00003 -0.00009 -0.00012
Cl34 0.00289 0.00327 0.00202
Cl35 -0.00069 0.00000 0.00732
Cl36 -0.00001 -0.00001 -0.00444
Ca1 0.00000 0.00000 0.00296
Ca2 0.00000 0.00000 0.00340
Sr1 0.00000 0.00000 0.00351
Sr2 0.00000 0.00000 0.00346
Cs1 -0.00001 -0.00001 0.00130
Cs2 -0.00001 -0.00001 0.00127
Cs3 -0.00001 -0.00001 0.00139
Cs4 0.00107 0.00001 -0.00475
Cs5 0.00109 -0.00002 -0.00099
Cs6 -0.00001 -0.00001 0.00169
Cs7 -0.00001 -0.00001 0.00130
Cs8 -0.00001 0.00000 0.00127
Cs9 -0.00001 -0.00001 0.00139
Cs10 -0.00072 0.00000 -0.00475
Cs11 -0.00072 -0.00002 -0.00099
Cs12 -0.00001 -0.00001 0.00169
Eu1 0.00008 0.00000 0.00934
Eu2 -0.00004 -0.00001 -0.00154
Hg1 -0.01353 0.00013 -0.10963
Hg2 0.00000 0.00000 0.00470
Hg3 0.00618 0.00000 -0.00918
Hg4 0.00000 0.00000 0.00629
Pb1 0.00010 -0.00001 0.01245
Pb2 -0.00003 -0.00001 -0.00178

Hg1 moved by -0.00339 0.00000 -0.01461; energy -214750.691175
Cl1 -0.00082 -0.00168 0.00054
Cl2 -0.00112 0.00125 0.00113
Cl3 0.00004 -0.00007 0.00119
Cl4 -0.00002 -0.00009 0.00160
Cl5 -0.00001 -0.00001 0.00455
Cl6 -0.00001 -0.00001 0.00221
Cl7 0.00017 -0.00018 0.00149
Cl8 0.00170 -0.00082 0.00050
Cl9 -0.00295 0.00338 -0.00391
Cl10 -0.00008 -0.00004 0.00119
Cl11 -0.00001 -0.00001 0.00244
Cl12 0.00013 -0.00001 -0.04563
Cl13 0.00124 0.00111 0.00108
Cl14 0.00019 0.00016 0.00149
Cl15 -0.00083 0.00089 0.00160
Cl16 -0.00213 -0.00254 -0.00400
Cl17 0.00002 -0.00001 -0.04442
Cl18 -0.00001 -0.00001 0.00035
Cl19 0.00083 0.00170 0.00051
Cl20 0.00112 -0.00125 0.00109
Cl21 -0.00004 0.00008 0.00119
Cl22 0.00002 0.00009 0.00160
Cl23 -0.00001 -0.00001 -0.00090
Cl24 -0.00001 -0.00001 0.00398
Cl25 -0.00017 0.00018 0.00149
Cl26 -0.00168 0.00083 0.00055
Cl27 -0.00113 0.00161 -0.00398
Cl28 0.00007 0.00004 0.00119
Cl29 -0.00001 -0.00001 0.00248
Cl30 0.00067 -0.00001 -0.00618
Cl31 -0.00126 -0.00114 0.00114
Cl32 -0.00019 -0.00016 0.00149
Cl33 0.00083 -0.00089 0.00160
Cl34 -0.00181 -0.00230 -0.00392
Cl35 0.00068 -0.00001 -0.00296
Cl36 -0.00001 -0.00001 -0.00013
Ca1 0.00000 0.00000 -0.00285
Ca2 0.00000 0.00000 -0.00329
Sr1 0.00000 0.00000 -0.00291
Sr2 0.00000 0.00000 -0.00286
Cs1 -0.00001 0.00000 -0.00090
Cs2 -0.00001 -0.00001 -0.00213
Cs3 -0.00001 -0.00001 -0.00218
Cs4 -0.00110 -0.00002 0.00129
Cs5 -0.00109 0.00001 0.00474
Cs6 -0.00001 -0.00001 -0.00142
Cs7 -0.00001 0.00000 -0.00090
Cs8 -0.00001 -0.00001 -0.00213
Cs9 -0.00001 -0.00001 -0.00218
Cs10 0.00071 -0.00001 0.00129
Cs11 0.00071 0.00001 0.00474
Cs12 -0.00001 -0.00001 -0.00142
Eu1 -0.00009 0.00000 -0.01054
Eu2 0.00003 0.00001 0.00023
Hg1 0.01354 -0.00013 0.10516
Hg2 0.00000 0.00000 0.00057
Hg3 -0.00618 0.00000 0.00475
Hg4 0.00000 0.00000 -0.00103
Pb1 -0.00010 0.00000 -0.01216
Pb2 0.00003 0.00001 0.00223

Hg1 moved by 0.00000 0.01500 0.00000; energy -214750.691499
Cl1 0.00026 -0.00027 0.00009
Cl2 -0.00022 -0.00009 0.00021
Cl3 -0.00002 -0.00002 0.00000
Cl4 -0.00043 -0.00049 0.00075
Cl5 -0.00001 0.00000 -0.00117
Cl6 -0.00001 0.00000 0.00047
Cl7 0.00016 -0.00016 0.00016
Cl8 0.00027 0.00024 0.00012
Cl9 -0.01206 0.00989 -0.00101
Cl10 -0.00002 0.00002 0.00000
Cl11 -0.00001 -0.00001 0.00005
Cl12 0.00000 -0.00024 0.00028
Cl13 -0.00013 0.00016 0.00018
Cl14 0.00016 0.00016 0.00016
Cl15 -0.00042 0.00049 0.00075
Cl16 0.01067 0.00854 -0.00100
Cl17 0.00000 -0.00049 0.00211
Cl18 -0.00001 0.00000 -0.00228
Cl19 -0.00024 0.00021 0.00029
Cl20 0.00007 0.00018 -0.00005
Cl21 0.00002 0.00002 0.00000
Cl22 0.00043 0.00049 0.00075
Cl23 -0.00001 0.00000 -0.00113
Cl24 -0.00001 0.00001 0.00048
Cl25 -0.00016 0.00015 0.00016
Cl26 -0.00021 -0.00026 0.00027
Cl27 -0.01003 0.00823 -0.00098
Cl28 0.00002 -0.00002 0.00000
Cl29 -0.00001 -0.00001 0.00005
Cl30 -0.00003 -0.00300 0.00029
Cl31 0.00014 -0.00015 -0.00001
Cl32 -0.00016 -0.00015 0.00016
Cl33 0.00042 -0.00049 0.00075
Cl34 0.01083 0.00887 -0.00099
Cl35 -0.00002 -0.00304 0.00212
Cl36 -0.00001 -0.00001 -0.00227
Ca1 0.00000 0.00000 0.00006
Ca2 0.00000 0.00000 0.00006
Sr1 0.00000 0.00000 0.00030
Sr2 0.00000 0.00000 0.00030
Cs1 -0.00001 0.00000 0.00021
Cs2 -0.00001 -0.00002 -0.00043
Cs3 -0.00001 -0.00001 -0.00039
Cs4 -0.00005 -0.00316 -0.00178
Cs5 0.00002 -0.00317 0.00192
Cs6 -0.00001 -0.00001 0.00013
Cs7 0.00000 -0.00001 0.00021
Cs8 -0.00001 0.00000 -0.00043
Cs9 -0.00001 -0.00001 -0.00039
Cs10 -0.00006 0.00479 -0.00180
Cs11 0.00006 0.00483 0.00194
Cs12 -0.00001 0.00000 0.00013
Eu1 0.00000 0.00038 -0.00067
Eu2 0.00004 -0.00016 -0.00062
Hg1 0.00060 -0.06004 -0.00220
Hg2 0.00000 0.00000 0.00263
Hg3 -0.00002 0.02739 -0.00222
Hg4 0.00000 0.00000 0.00264
Pb1 0.00002 0.00044 0.00022
Pb2 0.00003 -0.00015 0.00015

Hg2 moved by 0.00339 0.00000 0.01461; energy -214750.691177
Cl1 0.00168 0.00083 -0.00019
Cl2 -0.00015 -0.00018 -0.00113
Cl3 -0.00006 0.00002 -0.00120
Cl4 0.00196 0.00239 0.00368
Cl5 -0.00069 -0.00001 0.00523
Cl6 -0.00001 -0.00001 -0.00204
Cl7 0.00112 0.00124 -0.00099
Cl8 -0.00082 0.00170 -0.00015
Cl9 -0.00094 0.00089 -0.00184
Cl10 0.00002 0.00006 -0.00120
Cl11 -0.00001 -0.00001 -0.00320
Cl12 -0.00001 -0.00001 -0.00004
Cl13 -0.00017 0.00016 -0.00113
Cl14 -0.00122 0.00110 -0.00094
Cl15 0.00116 -0.00156 0.00374
Cl16 -0.00014 -0.00009 -0.00184
Cl17 -0.00001 -0.00001 -0.00041
Cl18 -0.00003 -0.00001 0.04487
Cl19 -0.00170 -0.00082 -0.00014
Cl20 0.00016 0.00018 -0.00113
Cl21 0.00006 -0.00002 -0.00120
Cl22 0.00196 0.00246 0.00375
Cl23 -0.00015 0.00000 0.04485
Cl24 -0.00001 -0.00001 -0.00201
Cl25 -0.00112 -0.00124 -0.00095
Cl26 0.00082 -0.00168 -0.00018
Cl27 0.00095 -0.00089 -0.00184
Cl28 -0.00002 -0.00006 -0.00120
Cl29 -0.00001 -0.00001 -0.00189
Cl30 -0.00001 -0.00001 -0.00551
Cl31 0.00017 -0.00016 -0.00113
Cl32 0.00124 -0.00113 -0.00100
Cl33 0.00291 -0.00341 0.00367
Cl34 0.00014 0.00009 -0.00184
Cl35 -0.00001 -0.00001 0.00007
Cl36 -0.00070 -0.00001 0.00289
Ca1 0.00000 0.00000 0.00338
Ca2 0.00000 0.00000 0.00309
Sr1 0.00010 0.00000 0.00997
Sr2 -0.00004 0.00001 -0.00043
Cs1 -0.00072 -0.00001 -0.00283
Cs2 -0.00001 -0.00001 0.00133
Cs3 -0.00001 -0.00001 0.00139
Cs4 -0.00001 0.00000 -0.00065
Cs5 -0.00001 -0.00001 0.00337
Cs6 0.00108 0.00001 -0.00272
Cs7 0.00108 -0.00002 -0.00283
Cs8 -0.00001 -0.00001 0.00133
Cs9 0.00000 -0.00001 0.00139
Cs10 -0.00001 0.00000 -0.00065
Cs11 -0.00001 -0.00001 0.00337
Cs12 -0.00072 0.00000 -0.00272
Eu1 0.00000 0.00000 0.00248
Eu2 -0.00001 0.00000 0.00243
Hg1 0.00000 0.00000 -0.00014
Hg2 -0.01354 0.00012 -0.10526
Hg3 0.00000 0.00000 0.00146
Hg4 0.00620 -0.00001 -0.00429
Pb1 -0.00003 0.00001 -0.00178
Pb2 0.00010 0.00001 0.01260

Hg2 moved by -0.00339 0.00000 -0.01461; energy -214750.691100
Cl1 -0.00118 -0.00131 0.00056
Cl2 -0.00013 -0.00011 0.00130
Cl3 0.00002 -0.00006 0.00121
Cl4 -0.00282 -0.00335 -0.00229
Cl5 0.00067 0.00000 -0.00740
Cl6 -0.00001 -0.00001 0.00301
Cl7 -0.00080 -0.00156 0.00133
Cl8 0.00131 -0.00120 0.00052
Cl9 -0.00014 0.00010 -0.00014
Cl10 -0.00006 -0.00002 0.00121
Cl11 -0.00001 -0.00001 0.00332
Cl12 -0.00001 -0.00001 0.00060
Cl13 -0.00011 0.00013 0.00130
Cl14 0.00156 -0.00080 0.00128
Cl15 -0.00201 0.00255 -0.00218
Cl16 -0.00094 -0.00090 -0.00014
Cl17 -0.00001 -0.00001 0.00467
Cl18 0.00019 -0.00001 -0.05301
Cl19 0.00119 0.00130 0.00052
Cl20 0.00013 0.00011 0.00130
Cl21 -0.00002 0.00006 0.00121
Cl22 -0.00110 -0.00149 -0.00220
Cl23 -0.00004 -0.00001 -0.04365
Cl24 -0.00001 -0.00001 0.00298
Cl25 0.00080 0.00156 0.00129
Cl26 -0.00130 0.00118 0.00056
Cl27 0.00014 -0.00010 -0.00014
Cl28 0.00006 0.00002 0.00121
Cl29 -0.00001 0.00000 0.00198
Cl30 -0.00001 -0.00001 0.00603
Cl31 0.00011 -0.00013 0.00130
Cl32 -0.00158 0.00083 0.00134
Cl33 -0.00205 0.00241 -0.00227
Cl34 0.00094 0.00090 -0.00014
Cl35 -0.00001 -0.00001 0.00420
Cl36 0.00068 0.00000 -0.00758
Ca1 0.00000 0.00000 -0.00328
Ca2 0.00000 0.00000 -0.00299
Sr1 -0.00010 0.00000 -0.00945
Sr2 0.00004 -0.00001 0.00106
Cs1 0.00070 0.00000 0.00319
Cs2 -0.00001 -0.00001 -0.00220
Cs3 0.00000 0.00000 -0.00218
Cs4 -0.00001 -0.00001 -0.00285
Cs5 -0.00001 -0.00001 0.00042
Cs6 -0.00111 -0.00002 0.00304
Cs7 -0.00108 0.00001 0.00319
Cs8 -0.00001 -0.00001 -0.00220
Cs9 -0.00001 -0.00001 -0.00218
Cs10 -0.00001 -0.00001 -0.00285
Cs11 -0.00001 -0.00001 0.00042
Cs12 0.00071 -0.00001 0.00304
Eu1 0.00000 0.00000 -0.00378
Eu2 0.00000 0.00000 -0.00372
Hg1 0.00000 0.00000 -0.00429
Hg2 0.01352 -0.00012 0.11057
Hg3 0.00000 0.00000 -0.00588
Hg4 -0.00620 0.00001 0.00956
Pb1 0.00003 -0.00001 0.00211
Pb2 -0.00010 -0.00001 -0.01212

Hg2 moved by 0.00000 0.01500 0.00000; energy -214750.691500
Cl1 0.00021 -0.00026 0.00011
Cl2 -0.00014 -0.00014 0.00008
Cl3 -0.00002 -0.00002 0.00000
Cl4 0.01077 0.00856 0.00076
Cl5 0.00001 -0.00302 -0.00118
Cl6 -0.00001 -0.00001 0.00048
Cl7 0.00024 -0.00010 0.00006
Cl8 0.00024 0.00021 0.00008
Cl9 -0.00054 0.00049 -0.00100
Cl10 -0.00002 0.00002 0.00000
Cl11 -0.00001 -0.00001 0.00005
Cl12 -0.00001 0.00000 0.00026
Cl13 -0.00014 0.00014 0.00008
Cl14 0.00016 0.00017 0.00009
Cl15 -0.01192 0.00983 0.00075
Cl16 -0.00054 -0.00050 -0.00100
Cl17 -0.00001 0.00000 0.00212
Cl18 0.00002 -0.00047 -0.00225
Cl19 -0.00027 0.00024 0.00026
Cl20 0.00014 0.00015 0.00008
Cl21 0.00002 0.00002 0.00000
Cl22 0.01070 0.00887 0.00071
Cl23 0.00001 -0.00024 -0.00116
Cl24 -0.00001 -0.00001 0.00048
Cl25 -0.00009 0.00019 0.00031
Cl26 -0.00026 -0.00027 0.00028
Cl27 0.00054 -0.00049 -0.00099
Cl28 0.00002 -0.00002 0.00000
Cl29 0.00000 0.00000 0.00006
Cl30 -0.00001 0.00000 0.00030
Cl31 0.00014 -0.00014 0.00008
Cl32 -0.00016 -0.00015 0.00027
Cl33 -0.01013 0.00817 0.00072
Cl34 0.00055 0.00050 -0.00099
Cl35 -0.00001 -0.00001 0.00212
Cl36 0.00000 -0.00306 -0.00226
Ca1 0.00000 0.00000 0.00005
Ca2 0.00000 0.00000 0.00005
Sr1 -0.00001 0.00043 0.00034
Sr2 -0.00005 -0.00017 0.00029
Cs1 0.00006 0.00478 0.00024
Cs2 -0.00001 -0.00001 -0.00044
Cs3 -0.00001 0.00001 -0.00039
Cs4 -0.00001 -0.00001 -0.00174
Cs5 -0.00001 -0.00001 0.00190
Cs6 -0.00006 -0.00318 0.00011
Cs7 0.00002 -0.00316 0.00022
Cs8 -0.00001 -0.00001 -0.00044
Cs9 0.00000 -0.00002 -0.00039
Cs10 -0.00001 0.00000 -0.00175
Cs11 -0.00001 -0.00001 0.00190
Cs12 -0.00007 0.00484 0.00009
Eu1 0.00000 0.00000 -0.00064
Eu2 0.00000 0.00000 -0.00064
Hg1 0.00000 0.00000 -0.00221
Hg2 0.00054 -0.06000 0.00262
Hg3 0.00000 0.00000 -0.00222
Hg4 0.00003 0.02745 0.00264
Pb1 -0.00003 -0.00015 0.00021
Pb2 -0.00002 0.00044 0.00015

Pb1 moved by 0.00339 0.00000 0.01461; energy -214750.691409
Cl1 0.00078 0.00140 0.00586
Cl2 -0.00021 -0.00013 -0.00125
Cl3 -0.00002 -0.00002 -0.00132
Cl4 -0.00261 -0.00270 -0.00016
Cl5 0.00048 -0.00002 0.01730
Cl6 -0.00001 -0.00001 -0.00231
Cl7 0.00019 -0.00009 -0.00130
Cl8 0.00329 0.00042 0.00588
Cl9 0.00172 -0.00175 -0.00193
Cl10 -0.00002 0.00002 -0.00132
Cl11 -0.00001 -0.00001 -0.00267
Cl12 0.00045 -0.00002 0.02101
Cl13 -0.00013 0.00021 -0.00125
Cl14 0.00010 0.00018 -0.00130
Cl15 0.00184 -0.00177 -0.00019
Cl16 -0.00270 -0.00268 -0.00186
Cl17 -0.00001 -0.00001 0.00122
Cl18 0.00000 0.00000 -0.00625
Cl19 0.00037 0.00207 0.00587
Cl20 0.00021 0.00013 -0.00125
Cl21 0.00002 0.00002 -0.00132
Cl22 0.00269 0.00278 -0.00020
Cl23 -0.00029 0.00014 0.00782
Cl24 -0.00001 -0.00001 -0.00222
Cl25 -0.00019 0.00009 -0.00130
Cl26 0.00270 -0.00002 0.00585
Cl27 -0.00166 0.00167 -0.00187
Cl28 0.00002 -0.00002 -0.00132
Cl29 -0.00001 -0.00001 -0.00261
Cl30 -0.00029 0.00014 0.00923
Cl31 0.00013 -0.00021 -0.00125
Cl32 -0.00010 -0.00018 -0.00130
Cl33 -0.00179 0.00169 -0.00013
Cl34 0.00278 0.00276 -0.00191
Cl35 0.00000 0.00000 -0.00167
Cl36 -0.00001 -0.00001 -0.00335
Ca1 0.00000 0.00000 0.00354
Ca2 0.00000 0.00000 0.00351
Sr1 0.00000 0.00000 0.00401
Sr2 0.00000 0.00000 0.00369
Cs1 0.00097 0.00028 -0.00184
Cs2 -0.00001 -0.00001 0.00149
Cs3 -0.00001 -0.00001 0.00160
Cs4 0.00099 0.00028 -0.00382
Cs5 -0.00001 -0.00001 0.00346
Cs6 0.00000 -0.00001 0.00182
Cs7 -0.00054 0.00000 -0.00183
Cs8 -0.00001 -0.00001 0.00149
Cs9 -0.00001 -0.00001 0.00160
Cs10 -0.00054 0.00000 -0.00383
Cs11 0.00000 -0.00001 0.00346
Cs12 -0.00001 -0.00001 0.00182
Eu1 0.00000 0.00000 0.00259
Eu2 0.00000 0.00000 0.00292
Hg1 0.00010 0.00001 0.01014
Hg2 -0.00003 -0.00001 0.00069
Hg3 -0.00003 -0.00001 -0.00422
Hg4 0.00010 0.00000 0.01496
Pb1 -0.01568 0.00000 -0.07062
Pb2 0.00686 -0.00467 -0.01212

Pb1 moved by -0.00339 0.00000 -0.01461; energy -214750.691403
Cl1 -0.00039 -0.00209 -0.00550
Cl2 -0.00007 -0.00016 0.00142
Cl3 -0.00002 -0.00002 0.00132
Cl4 0.00175 0.00172 0.00165
Cl5 -0.00046 0.00001 -0.02170
Cl6 -0.00001 -0.00001 0.00327
Cl7 0.00014 -0.00022 0.00164
Cl8 -0.00267 0.00001 -0.00547
Cl9 -0.00281 0.00275 -0.00007
Cl10 -0.00002 0.00002 0.00132
Cl11 -0.00001 -0.00001 0.00276
Cl12 -0.00049 0.00001 -0.01834
Cl13 -0.00016 0.00007 0.00142
Cl14 0.00023 0.00013 0.00164
Cl15 -0.00269 0.00274 0.00169
Cl16 0.00163 0.00171 -0.00013
Cl17 0.00000 -0.00001 0.00304
Cl18 -0.00001 -0.00001 0.00167
Cl19 -0.00076 -0.00138 -0.00547
Cl20 0.00007 0.00016 0.00142
Cl21 0.00002 0.00002 0.00132
Cl22 -0.00182 -0.00179 0.00170
Cl23 0.00028 -0.00015 -0.01012
Cl24 -0.00001 -0.00001 0.00319
Cl25 -0.00014 0.00022 0.00164
Cl26 -0.00332 -0.00040 -0.00550
Cl27 0.00276 -0.00267 -0.00013
Cl28 0.00002 -0.00002 0.00132
Cl29 -0.00001 -0.00001 0.00270
Cl30 0.00028 -0.00015 -0.00867
Cl31 0.00016 -0.00008 0.00142
Cl32 -0.00023 -0.00013 0.00164
Cl33 0.00264 -0.00265 0.00163
Cl34 -0.00170 -0.00178 -0.00009
Cl35 -0.00001 -0.00001 0.00594
Cl36 0.00000 -0.00001 -0.00123
Ca1 0.00000 0.00000 -0.00344
Ca2 0.00000 0.00000 -0.00340
Sr1 0.00000 0.00000 -0.00342
Sr2 0.00000 0.00000 -0.00310
Cs1 -0.00101 -0.00029 0.00226
Cs2 -0.00001 -0.00001 -0.00237
Cs3 -0.00001 -0.00001 -0.00239
Cs4 -0.00099 -0.00029 0.00030
Cs5 0.00000 -0.00001 0.00034
Cs6 -0.00001 -0.00001 -0.00155
Cs7 0.00053 -0.00001 0.00226
Cs8 -0.00001 -0.00001 -0.00237
Cs9 -0.00001 -0.00001 -0.00239
Cs10 0.00052 -0.00001 0.00030
Cs11 -0.00001 -0.00001 0.00034
Cs12 0.00000 -0.00001 -0.00155
Eu1 0.00000 0.00000 -0.00387
Eu2 -0.00001 0.00000 -0.00420
Hg1 -0.00010 -0.00001 -0.01448
Hg2 0.00003 0.00001 0.00459
Hg3 0.00003 0.00001 -0.00021
Hg4 -0.00010 -0.00001 -0.00976
Pb1 0.01568 0.00000 0.07099
Pb2 -0.00686 0.00467 0.01251

Pb1 moved by 0.00000 0.01500 0.00000; energy -214750.691428
Cl1 -0.00016 0.01389 0.00020
Cl2 -0.00014 -0.00014 0.00008
Cl3 -0.00002 -0.00002 0.00000
Cl4 -0.00024 -0.00039 0.00087
Cl5 0.00005 0.00207 -0.00113
Cl6 -0.00001 -0.00001 0.00049
Cl7 0.00016 -0.00015 0.00017
Cl8 -0.00766 0.00290 0.00019
Cl9 -0.00071 0.00067 -0.00090
Cl10 -0.00002 0.00002 0.00000
Cl11 -0.00001 -0.00001 0.00005
Cl12 0.00005 0.00209 0.00026
Cl13 -0.00014 0.00014 0.00008
Cl14 0.00016 0.00016 0.00017
Cl15 -0.00058 0.00064 0.00083
Cl16 -0.00034 -0.00037 -0.00087
Cl17 -0.00001 -0.00002 0.00212
Cl18 -0.00001 0.00002 -0.00230
Cl19 -0.00156 0.01268 0.00018
Cl20 0.00014 0.00015 0.00009
Cl21 0.00002 0.00002 0.00000
Cl22 0.00063 0.00062 0.00061
Cl23 -0.00064 -0.00127 -0.00112
Cl24 -0.00001 -0.00001 0.00049
Cl25 -0.00016 0.00015 0.00017
Cl26 -0.00772 0.00221 0.00018
Cl27 0.00039 -0.00034 -0.00109
Cl28 0.00002 -0.00002 0.00000
Cl29 -0.00001 -0.00001 0.00005
Cl30 -0.00064 -0.00128 0.00025
Cl31 0.00014 -0.00014 0.00009
Cl32 -0.00016 -0.00016 0.00017
Cl33 0.00026 -0.00031 0.00065
Cl34 0.00072 0.00059 -0.00112
Cl35 -0.00001 0.00002 0.00214
Cl36 -0.00001 -0.00002 -0.00228
Ca1 0.00000 0.00000 0.00005
Ca2 0.00000 0.00000 0.00005
Sr1 0.00000 0.00000 0.00030
Sr2 0.00000 0.00000 0.00030
Cs1 -0.00002 -0.00236 0.00020
Cs2 -0.00001 -0.00001 -0.00044
Cs3 -0.00001 -0.00001 -0.00039
Cs4 -0.00002 -0.00236 -0.00175
Cs5 -0.00001 0.00001 0.00190
Cs6 -0.00001 -0.00002 0.00013
Cs7 -0.00127 0.00439 0.00016
Cs8 -0.00001 -0.00001 -0.00044
Cs9 -0.00001 -0.00001 -0.00039
Cs10 -0.00127 0.00438 -0.00170
Cs11 -0.00001 -0.00002 0.00190
Cs12 -0.00001 0.00001 0.00013
Eu1 0.00000 0.00000 -0.00065
Eu2 -0.00001 0.00000 -0.00065
Hg1 -0.00002 0.00044 -0.00225
Hg2 0.00003 -0.00015 0.00261
Hg3 0.00003 -0.00015 -0.00219
Hg4 -0.00002 0.00044 0.00267
Pb1 -0.00002 -0.06950 0.00019
Pb2 0.02070 0.03040 0.00019
```

The force constants are Φ(iα, jβ) = −ΔF(jβ)/Δu(iα), with the forces at rest taken off. In the first cell the force on Cl1 changes by -0.04310 eV/Å along its shift, so its spring that way is 0.04310/0.015 = 2.873 eV/Å² from this one sense. The two senses are averaged, and symmetry supplies the other atoms.

An exact Φ is symmetric, and each row sums to zero over the atoms, since moving the whole crystal costs nothing. The raw one is asymmetric by 0.00014 eV/Å² in root mean square and 0.0019 at most, and its sums miss zero by up to 0.014. Both faults were taken out. That repair, weighted by the masses and applied to a mode's eigenvector, measures the mode's noise, which is taken as no less than the root-mean-square asymmetry divided by the mode's mean mass, weighted by the squared displacements. For the lowest mode its size is 1.79e-06 eV/Å²/amu, which is worth 521.47 × √1.79e-06 = 0.7 cm⁻¹. A mode whose frequency is under its own noise can't be told from zero.

Each site's own block of Φ gives the springs that hold it when all other atoms stand still, and the frequencies at which it would rattle alone:

| Site | Atoms | Principal springs (eV/Å²) | Lone frequencies (cm⁻¹) |
| --- | --- | --- | --- |
| Cl1 | 4 | 0.95 1.30 4.36 | 85 100 183 |
| Cl2 | 4 | 1.10 1.45 6.45 | 92 106 222 |
| Cl3 | 4 | 1.04 1.16 6.86 | 89 95 229 |
| Cl4 | 4 | 1.21 1.31 4.25 | 96 100 181 |
| Cl5 | 2 | 0.72 0.73 5.79 | 75 75 211 |
| Cl6 | 2 | 0.75 0.75 7.03 | 76 76 232 |
| Cl7 | 4 | 1.08 1.48 6.39 | 91 107 221 |
| Cl9 | 4 | 1.21 1.31 4.24 | 97 100 180 |
| Cl11 | 2 | 0.75 0.75 6.92 | 76 76 230 |
| Cl12 | 2 | 0.72 0.73 5.79 | 74 75 211 |
| Cl17 | 2 | 0.72 0.72 6.73 | 74 74 227 |
| Cl18 | 2 | 0.71 0.72 6.67 | 74 74 226 |
| Ca1 | 2 | 6.44 6.44 7.08 | 209 209 219 |
| Sr1 | 2 | 5.92 6.66 6.66 | 136 144 144 |
| Cs1 | 2 | 0.81 1.17 1.79 | 41 49 61 |
| Cs2 | 2 | 0.78 1.13 1.76 | 40 48 60 |
| Cs3 | 2 | 0.79 1.12 1.75 | 40 48 60 |
| Cs4 | 2 | 0.81 1.17 1.79 | 41 49 60 |
| Cs5 | 2 | 0.84 1.19 1.81 | 42 49 61 |
| Cs6 | 2 | 0.85 1.19 1.80 | 42 49 61 |
| Eu1 | 2 | 5.99 6.51 6.51 | 104 108 108 |
| Hg1 | 2 | 3.96 4.04 7.35 | 73 74 100 |
| Hg2 | 2 | 3.96 4.03 7.39 | 73 74 100 |
| Pb1 | 2 | 4.63 4.63 4.85 | 78 78 80 |

#### The modes

Dividing Φ by the square roots of the two masses gives the dynamical matrix, whose eigenvalues are the squared frequencies. Three are the crystal's rigid translations, which leaves 177 optical modes. The matrix was first split by the point group's representations, so that each mode has a label however close two frequencies lie. By symmetry the optical modes are 36A2, allowed in Raman spectra alone; 35A1 + 53B1 + 53B2, allowed in both Raman and infrared spectra.

For the highest mode the eigenvalue is 0.3174 eV/Å²/amu, and 521.47 × √0.3174 = 293.8 cm⁻¹. These are transverse frequencies, without the field of a long polar wave. The number of atoms that take part is the inverse of the sum of the squares of their shares of the kinetic energy.

| Mode | cm⁻¹ | THz | Symmetry | Allowed in | Atoms taking part | Kinetic energy and motion |
| --- | --- | --- | --- | --- | --- | --- |
| 1 | 12.4 | 0.37 | B1 | Raman and infrared | 22.5 | Cs 39%, Hg 30%, Cl 24% |
| 2 | 12.5 | 0.37 | B2 | Raman and infrared | 22.4 | Cs 39%, Hg 30%, Cl 24% |
| 3 | 14.6 | 0.44 | B1 | Raman and infrared | 23.0 | Cs 43%, Cl 27% |
| 4 | 14.7 | 0.44 | B2 | Raman and infrared | 23.0 | Cs 43%, Cl 27% |
| 5 | 25.5 | 0.77 | B1 | Raman and infrared | 12.1 | Pb 36%, Cs 26%, Cl 22% |
| 6 | 25.5 | 0.77 | B2 | Raman and infrared | 12.0 | Pb 37%, Cs 26%, Cl 22% |
| 7 | 26.6 | 0.80 | B1 | Raman and infrared | 26.8 | Cl 43%, Cs 36% |
| 8 | 26.6 | 0.80 | B2 | Raman and infrared | 26.3 | Cl 42%, Cs 36% |
| 9 | 28.2 | 0.85 | B1 | Raman and infrared | 38.3 | Cl 52%, Cs 25% |
| 10 | 28.3 | 0.85 | B2 | Raman and infrared | 38.4 | Cl 53%, Cs 25% |
| 11 | 30.8 | 0.92 | B1 | Raman and infrared | 27.6 | Cs 55%, Cl 31% |
| 12 | 30.8 | 0.92 | B2 | Raman and infrared | 27.6 | Cs 55%, Cl 31% |
| 13 | 33.4 | 1.00 | B1 | Raman and infrared | 24.2 | Cs 64%, Cl 35% |
| 14 | 33.5 | 1.00 | B2 | Raman and infrared | 24.0 | Cs 64%, Cl 35% |
| 15 | 34.8 | 1.04 | B2 | Raman and infrared | 18.3 | Cs 54%, Cl 17%, Hg 16% |
| 16 | 34.8 | 1.04 | B1 | Raman and infrared | 18.5 | Cs 54%, Cl 17%, Hg 16% |
| 17 | 35.0 | 1.05 | A1 | Raman and infrared | 21.1 | Cs 57%, Cl 25% |
| 18 | 35.7 | 1.07 | B1 | Raman and infrared | 9.5 | Cs 84% |
| 19 | 35.7 | 1.07 | B2 | Raman and infrared | 9.7 | Cs 83% |
| 20 | 35.7 | 1.07 | A1 | Raman and infrared | 19.4 | Cs 59%, Cl 26% |
| 21 | 36.2 | 1.09 | A2 | Raman | 16.8 | Cs 75%, Cl 25% |
| 22 | 36.6 | 1.10 | A2 | Raman | 15.3 | Cs 78%, Cl 22% |
| 23 | 36.6 | 1.10 | B2 | Raman and infrared | 10.7 | Cs 67%, Hg 23% |
| 24 | 36.6 | 1.10 | B1 | Raman and infrared | 10.7 | Cs 67%, Hg 24% |
| 25 | 37.0 | 1.11 | B2 | Raman and infrared | 16.3 | Cs 58%, Hg 36% |
| 26 | 37.0 | 1.11 | B1 | Raman and infrared | 16.4 | Cs 58%, Hg 36% |
| 27 | 37.4 | 1.12 | A2 | Raman | 11.1 | Cs 76%, Cl 24% |
| 28 | 38.5 | 1.16 | B1 | Raman and infrared | 33.6 | Cl 49%, Cs 44% |
| 29 | 38.6 | 1.16 | B2 | Raman and infrared | 33.5 | Cl 49%, Cs 44% |
| 30 | 39.5 | 1.18 | B1 | Raman and infrared | 22.3 | Cs 55%, Cl 40% |
| 31 | 39.5 | 1.18 | B2 | Raman and infrared | 22.1 | Cs 55%, Cl 40% |
| 32 | 41.0 | 1.23 | A1 | Raman and infrared | 4.2 | Cl 98% |
| 33 | 41.4 | 1.24 | B1 | Raman and infrared | 8.9 | Cs 59%, Pb 23% |
| 34 | 41.4 | 1.24 | B2 | Raman and infrared | 8.9 | Cs 59%, Pb 23% |
| 35 | 43.6 | 1.31 | A2 | Raman | 8.5 | Hg 42%, Pb 37% |
| 36 | 46.3 | 1.39 | B1 | Raman and infrared | 8.3 | Cs 55%, Eu 32% |
| 37 | 46.3 | 1.39 | B2 | Raman and infrared | 8.3 | Cs 55%, Eu 32% |
| 38 | 48.0 | 1.44 | B2 | Raman and infrared | 18.7 | Cs 72%, Cl 25% |
| 39 | 48.0 | 1.44 | B1 | Raman and infrared | 18.8 | Cs 72%, Cl 25% |
| 40 | 49.2 | 1.48 | B2 | Raman and infrared | 20.7 | Cs 54%, Cl 38% |
| 41 | 49.2 | 1.48 | B1 | Raman and infrared | 20.7 | Cs 54%, Cl 38% |
| 42 | 51.5 | 1.54 | B2 | Raman and infrared | 13.3 | Cs 56%, Sr 22%, Cl 21% |
| 43 | 51.5 | 1.54 | B1 | Raman and infrared | 13.4 | Cs 56%, Sr 22%, Cl 21% |
| 44 | 51.6 | 1.55 | A1 | Raman and infrared | 18.6 | Cs 46%, Hg 25%, Pb 16% |
| 45 | 51.7 | 1.55 | B2 | Raman and infrared | 19.8 | Cs 58%, Cl 36% |
| 46 | 51.7 | 1.55 | B1 | Raman and infrared | 19.6 | Cs 58%, Cl 36% |
| 47 | 51.9 | 1.56 | A1 | Raman and infrared | 4.2 | Cl 98%; stretches Hg–Cl |
| 48 | 52.6 | 1.58 | A1 | Raman and infrared | 4.1 | Cl 99%; stretches Hg–Cl |
| 49 | 54.3 | 1.63 | A2 | Raman | 7.7 | Cs 99% |
| 50 | 54.7 | 1.64 | A2 | Raman | 7.1 | Cs 99% |
| 51 | 54.7 | 1.64 | A1 | Raman and infrared | 11.6 | Cs 83% |
| 52 | 55.2 | 1.65 | A1 | Raman and infrared | 14.4 | Cs 79%, Cl 17% |
| 53 | 55.5 | 1.66 | A2 | Raman | 12.0 | Cs 98% |
| 54 | 55.9 | 1.68 | B2 | Raman and infrared | 20.0 | Cl 64%, Cs 21% |
| 55 | 55.9 | 1.68 | B1 | Raman and infrared | 20.0 | Cl 64%, Cs 21% |
| 56 | 61.5 | 1.84 | B2 | Raman and infrared | 26.3 | Cl 79% |
| 57 | 61.5 | 1.85 | B1 | Raman and infrared | 26.6 | Cl 79% |
| 58 | 62.4 | 1.87 | A1 | Raman and infrared | 14.2 | Cs 89% |
| 59 | 63.5 | 1.90 | B2 | Raman and infrared | 12.2 | Cl 90% |
| 60 | 63.6 | 1.91 | B1 | Raman and infrared | 12.5 | Cl 89% |
| 61 | 63.8 | 1.91 | A1 | Raman and infrared | 11.1 | Hg 51%, Cs 31% |
| 62 | 64.0 | 1.92 | A2 | Raman | 9.0 | Hg 49%, Eu 31% |
| 63 | 64.3 | 1.93 | B2 | Raman and infrared | 19.9 | Cl 53%, Cs 29% |
| 64 | 64.3 | 1.93 | B1 | Raman and infrared | 19.9 | Cl 53%, Cs 29% |
| 65 | 64.9 | 1.95 | A1 | Raman and infrared | 4.1 | Cl 100% |
| 66 | 65.2 | 1.95 | A1 | Raman and infrared | 4.1 | Cl 99% |
| 67 | 65.8 | 1.97 | B2 | Raman and infrared | 22.1 | Cl 79% |
| 68 | 65.8 | 1.97 | B1 | Raman and infrared | 21.8 | Cl 79% |
| 69 | 67.3 | 2.02 | B2 | Raman and infrared | 18.4 | Cl 88% |
| 70 | 67.3 | 2.02 | B1 | Raman and infrared | 18.3 | Cl 88% |
| 71 | 69.9 | 2.10 | A2 | Raman | 20.1 | Cl 39%, Hg 23%, Sr 15% |
| 72 | 71.8 | 2.15 | A1 | Raman and infrared | 16.7 | Cs 34%, Pb 28% |
| 73 | 72.8 | 2.18 | B1 | Raman and infrared | 20.1 | Cl 79% |
| 74 | 72.8 | 2.18 | B2 | Raman and infrared | 19.9 | Cl 79% |
| 75 | 74.0 | 2.22 | B2 | Raman and infrared | 8.7 | Cl 95% |
| 76 | 74.0 | 2.22 | B1 | Raman and infrared | 8.1 | Cl 95% |
| 77 | 74.0 | 2.22 | B2 | Raman and infrared | 8.4 | Cl 92% |
| 78 | 74.1 | 2.22 | B1 | Raman and infrared | 7.9 | Cl 92% |
| 79 | 75.7 | 2.27 | B2 | Raman and infrared | 6.9 | Cl 96% |
| 80 | 75.7 | 2.27 | B1 | Raman and infrared | 6.9 | Cl 96% |
| 81 | 76.1 | 2.28 | B2 | Raman and infrared | 12.0 | Cl 92% |
| 82 | 76.1 | 2.28 | B1 | Raman and infrared | 12.0 | Cl 92% |
| 83 | 78.5 | 2.35 | B2 | Raman and infrared | 28.9 | Cl 69% |
| 84 | 78.5 | 2.35 | B1 | Raman and infrared | 28.9 | Cl 69% |
| 85 | 82.3 | 2.47 | A1 | Raman and infrared | 22.4 | Cl 42%, Hg 23% |
| 86 | 83.9 | 2.52 | A2 | Raman | 10.3 | Cl 48%, Pb 37% |
| 87 | 84.0 | 2.52 | A2 | Raman | 4.5 | Cl 99% |
| 88 | 84.5 | 2.53 | B1 | Raman and infrared | 19.0 | Cl 65%, Sr 15% |
| 89 | 84.5 | 2.53 | B2 | Raman and infrared | 19.0 | Cl 66%, Sr 16% |
| 90 | 89.4 | 2.68 | B2 | Raman and infrared | 16.3 | Cl 93% |
| 91 | 89.4 | 2.68 | B1 | Raman and infrared | 16.3 | Cl 93% |
| 92 | 89.5 | 2.68 | A2 | Raman | 8.0 | Cl 78%, Cs 22% |
| 93 | 89.9 | 2.69 | A2 | Raman | 8.9 | Cl 77%, Cs 23% |
| 94 | 90.2 | 2.71 | A2 | Raman | 8.7 | Cl 79%, Cs 21% |
| 95 | 90.4 | 2.71 | B2 | Raman and infrared | 6.0 | Cl 88% |
| 96 | 90.5 | 2.71 | B1 | Raman and infrared | 5.4 | Cl 91% |
| 97 | 90.6 | 2.72 | B1 | Raman and infrared | 7.3 | Cl 85% |
| 98 | 90.6 | 2.72 | B2 | Raman and infrared | 5.1 | Cl 92% |
| 99 | 90.9 | 2.72 | B1 | Raman and infrared | 9.9 | Hg 61%, Cl 33% |
| 100 | 90.9 | 2.72 | B2 | Raman and infrared | 9.1 | Hg 65%, Cl 29% |
| 101 | 91.0 | 2.73 | A1 | Raman and infrared | 16.3 | Cl 48%, Eu 29% |
| 102 | 92.3 | 2.77 | B1 | Raman and infrared | 6.8 | Hg 75%, Cl 18% |
| 103 | 92.3 | 2.77 | B2 | Raman and infrared | 6.9 | Hg 75%, Cl 19% |
| 104 | 93.5 | 2.80 | A2 | Raman | 7.4 | Cl 99% |
| 105 | 93.6 | 2.80 | A2 | Raman | 8.2 | Cl 98% |
| 106 | 95.4 | 2.86 | B1 | Raman and infrared | 23.1 | Cl 82%, Hg 16% |
| 107 | 95.4 | 2.86 | B2 | Raman and infrared | 23.1 | Cl 81%, Hg 16% |
| 108 | 95.9 | 2.88 | A2 | Raman | 7.9 | Hg 41%, Eu 31%, Cl 18% |
| 109 | 97.5 | 2.92 | B1 | Raman and infrared | 15.5 | Cl 96% |
| 110 | 97.5 | 2.92 | B2 | Raman and infrared | 15.5 | Cl 96% |
| 111 | 99.1 | 2.97 | A1 | Raman and infrared | 21.0 | Cl 60%, Sr 21% |
| 112 | 102.9 | 3.08 | A1 | Raman and infrared | 17.6 | Cl 85% |
| 113 | 105.8 | 3.17 | A1 | Raman and infrared | 8.8 | Cl 93% |
| 114 | 106.0 | 3.18 | A1 | Raman and infrared | 12.9 | Cl 89% |
| 115 | 107.4 | 3.22 | A1 | Raman and infrared | 5.6 | Cl 90% |
| 116 | 108.2 | 3.24 | A2 | Raman | 6.5 | Sr 50%, Hg 19%, Cl 18% |
| 117 | 109.5 | 3.28 | B1 | Raman and infrared | 13.4 | Cl 99% |
| 118 | 109.6 | 3.28 | B2 | Raman and infrared | 13.4 | Cl 99% |
| 119 | 109.8 | 3.29 | B2 | Raman and infrared | 7.3 | Cl 64%, Ca 35% |
| 120 | 109.8 | 3.29 | B1 | Raman and infrared | 7.3 | Cl 64%, Ca 35% |
| 121 | 110.2 | 3.31 | B1 | Raman and infrared | 16.7 | Cl 75%, Pb 24% |
| 122 | 110.3 | 3.31 | B2 | Raman and infrared | 16.9 | Cl 75%, Pb 23% |
| 123 | 110.6 | 3.31 | A1 | Raman and infrared | 15.7 | Cl 64%, Pb 18% |
| 124 | 111.3 | 3.34 | B1 | Raman and infrared | 18.0 | Cl 84% |
| 125 | 111.3 | 3.34 | B2 | Raman and infrared | 19.1 | Cl 86% |
| 126 | 111.3 | 3.34 | B1 | Raman and infrared | 14.3 | Cl 76%, Pb 24% |
| 127 | 111.3 | 3.34 | B2 | Raman and infrared | 13.6 | Cl 73%, Pb 26% |
| 128 | 122.4 | 3.67 | A2 | Raman | 8.2 | Cl 99% |
| 129 | 123.3 | 3.70 | A2 | Raman | 13.0 | Cl 98% |
| 130 | 123.5 | 3.70 | B2 | Raman and infrared | 5.5 | Cl 82%, Pb 18% |
| 131 | 123.5 | 3.70 | B1 | Raman and infrared | 5.5 | Cl 82%, Pb 18% |
| 132 | 123.6 | 3.71 | A2 | Raman | 8.4 | Cl 98% |
| 133 | 125.6 | 3.77 | A1 | Raman and infrared | 10.1 | Cl 80% |
| 134 | 126.4 | 3.79 | A1 | Raman and infrared | 9.5 | Cl 83% |
| 135 | 131.3 | 3.94 | A2 | Raman | 4.8 | Cl 100% |
| 136 | 133.1 | 3.99 | B1 | Raman and infrared | 3.6 | Eu 73%, Cl 27% |
| 137 | 133.1 | 3.99 | B2 | Raman and infrared | 3.6 | Eu 73%, Cl 27% |
| 138 | 133.8 | 4.01 | A1 | Raman and infrared | 17.1 | Cl 67%, Sr 20% |
| 139 | 134.4 | 4.03 | A2 | Raman | 5.4 | Cl 100% |
| 140 | 135.3 | 4.05 | A2 | Raman | 5.6 | Cl 100% |
| 141 | 142.8 | 4.28 | A2 | Raman | 18.7 | Cl 94%; stretches Hg–Cl |
| 142 | 166.1 | 4.98 | A2 | Raman | 7.7 | Ca 41%, Cl 31%, Sr 21% |
| 143 | 166.5 | 4.99 | B1 | Raman and infrared | 2.7 | Sr 85% |
| 144 | 166.5 | 4.99 | B2 | Raman and infrared | 2.7 | Sr 85% |
| 145 | 176.0 | 5.28 | A1 | Raman and infrared | 11.0 | Cl 46%, Ca 32%, Sr 16% |
| 146 | 207.3 | 6.22 | B2 | Raman and infrared | 4.7 | Cl 96%; stretches Hg–Cl |
| 147 | 207.3 | 6.22 | B1 | Raman and infrared | 4.7 | Cl 96%; stretches Hg–Cl |
| 148 | 207.3 | 6.22 | B2 | Raman and infrared | 4.7 | Cl 96%; stretches Hg–Cl |
| 149 | 207.3 | 6.22 | B1 | Raman and infrared | 4.7 | Cl 96%; stretches Hg–Cl |
| 150 | 214.6 | 6.43 | A1 | Raman and infrared | 4.0 | Cl 100% |
| 151 | 216.8 | 6.50 | A1 | Raman and infrared | 4.1 | Cl 100%; stretches Ca–Cl |
| 152 | 217.5 | 6.52 | A1 | Raman and infrared | 4.1 | Cl 100% |
| 153 | 218.0 | 6.53 | A2 | Raman | 11.3 | Cl 96% |
| 154 | 221.7 | 6.65 | A2 | Raman | 16.9 | Cl 92%; stretches Hg–Cl |
| 155 | 222.1 | 6.66 | A1 | Raman and infrared | 4.0 | Cl 100% |
| 156 | 224.6 | 6.73 | A1 | Raman and infrared | 6.5 | Cl 87%; stretches Hg–Cl |
| 157 | 225.6 | 6.76 | B2 | Raman and infrared | 5.3 | Cl 85%, Eu 15% |
| 158 | 225.6 | 6.76 | B1 | Raman and infrared | 5.3 | Cl 85%, Eu 15% |
| 159 | 228.7 | 6.85 | A2 | Raman | 16.7 | Cl 94%; stretches Hg–Cl |
| 160 | 232.0 | 6.95 | B1 | Raman and infrared | 2.0 | Ca 99%; stretches Ca–Cl |
| 161 | 232.0 | 6.96 | B2 | Raman and infrared | 2.0 | Ca 99%; stretches Ca–Cl |
| 162 | 239.8 | 7.19 | A1 | Raman and infrared | 7.5 | Cl 98%; stretches Hg–Cl |
| 163 | 241.3 | 7.23 | B2 | Raman and infrared | 5.8 | Cl 75%, Sr 25% |
| 164 | 241.3 | 7.23 | B1 | Raman and infrared | 5.8 | Cl 75%, Sr 25% |
| 165 | 242.8 | 7.28 | A1 | Raman and infrared | 6.2 | Cl 92%; stretches Hg–Cl |
| 166 | 246.0 | 7.37 | A2 | Raman | 14.2 | Cl 89% |
| 167 | 252.5 | 7.57 | A2 | Raman | 16.4 | Cl 99% |
| 168 | 254.0 | 7.61 | A1 | Raman and infrared | 6.3 | Cl 93% |
| 169 | 259.4 | 7.78 | A2 | Raman | 17.0 | Cl 97% |
| 170 | 263.4 | 7.90 | A2 | Raman | 15.4 | Cl 95%; stretches Hg–Cl |
| 171 | 264.0 | 7.91 | A1 | Raman and infrared | 10.3 | Cl 86%; stretches Hg–Cl |
| 172 | 265.9 | 7.97 | A2 | Raman | 16.6 | Cl 99%; stretches Hg–Cl |
| 173 | 271.8 | 8.15 | A2 | Raman | 6.5 | Cl 99%; stretches Ca–Cl |
| 174 | 272.9 | 8.18 | B2 | Raman and infrared | 5.9 | Cl 61%, Ca 39%; stretches Ca–Cl |
| 175 | 272.9 | 8.18 | B1 | Raman and infrared | 5.9 | Cl 61%, Ca 39%; stretches Ca–Cl |
| 176 | 274.2 | 8.22 | A2 | Raman | 10.5 | Cl 68%, Ca 31%; stretches Ca–Cl |
| 177 | 293.8 | 8.81 | A1 | Raman and infrared | 6.8 | Cl 56%, Ca 43%; stretches Ca–Cl |

The eigenvectors of the lowest and highest modes follow, weighted by mass and of unit length, with one partner of any degenerate set:

| Atom | 12 cm⁻¹ (B1) | 12 cm⁻¹ (B2) | 15 cm⁻¹ (B1) | 274 cm⁻¹ (A2) | 294 cm⁻¹ (A1) |
| --- | --- | --- | --- | --- | --- |
| Cl1 | 0.000 -0.007 0.049 | -0.007 0.000 -0.049 | 0.001 -0.100 -0.004 | -0.001 -0.001 0.000 | 0.000 0.000 -0.014 |
| Cl2 | 0.004 0.078 -0.026 | 0.078 0.004 -0.026 | 0.001 0.068 0.036 | -0.124 0.124 0.000 | 0.005 0.005 -0.006 |
| Cl3 | 0.000 0.005 -0.020 | 0.005 0.000 -0.020 | 0.006 0.143 0.002 | -0.024 0.024 0.000 | 0.000 0.000 0.034 |
| Cl4 | 0.003 -0.114 0.017 | -0.114 0.003 -0.017 | 0.001 -0.043 0.006 | -0.030 -0.030 0.000 | 0.000 0.000 -0.008 |
| Cl5 | 0.037 -0.086 0.000 | -0.085 -0.037 0.000 | 0.004 -0.059 0.000 | 0.000 0.000 0.011 | 0.000 0.000 -0.089 |
| Cl6 | 0.033 0.033 0.000 | 0.032 -0.033 0.000 | -0.021 0.113 0.000 | 0.000 0.000 -0.335 | 0.000 0.000 0.345 |
| Cl7 | 0.004 -0.073 -0.030 | -0.073 0.004 0.030 | -0.001 0.073 -0.031 | 0.102 0.102 0.000 | 0.006 -0.006 -0.007 |
| Cl8 | 0.000 -0.007 -0.049 | -0.007 0.000 -0.049 | -0.001 -0.100 0.004 | 0.001 -0.001 0.000 | 0.000 0.000 -0.014 |
| Cl9 | 0.003 0.105 0.016 | 0.105 0.003 0.016 | -0.001 -0.060 -0.009 | 0.035 -0.035 0.000 | 0.000 0.000 -0.007 |
| Cl10 | 0.000 0.005 0.020 | 0.005 0.000 -0.020 | -0.006 0.143 -0.002 | 0.024 0.024 0.000 | 0.000 0.000 0.034 |
| Cl11 | -0.035 -0.024 0.000 | -0.024 0.035 0.000 | -0.014 0.116 0.000 | 0.000 0.000 -0.290 | 0.000 0.000 0.341 |
| Cl12 | -0.036 0.074 0.000 | 0.074 0.036 0.000 | 0.011 -0.072 0.000 | 0.000 0.000 0.008 | 0.000 0.000 -0.091 |
| Cl13 | -0.004 0.078 0.026 | 0.078 -0.004 -0.026 | -0.001 0.068 -0.036 | 0.124 0.124 0.000 | 0.005 -0.005 -0.006 |
| Cl14 | -0.004 -0.073 0.030 | -0.073 -0.004 0.030 | 0.001 0.073 0.031 | -0.102 0.102 0.000 | 0.006 0.006 -0.007 |
| Cl15 | -0.003 -0.114 -0.017 | -0.114 -0.003 -0.017 | -0.001 -0.043 -0.006 | 0.030 -0.030 0.000 | 0.000 0.000 -0.008 |
| Cl16 | -0.003 0.105 -0.016 | 0.105 -0.003 0.016 | 0.001 -0.060 0.009 | -0.035 -0.035 0.000 | 0.000 0.000 -0.007 |
| Cl17 | 0.028 0.094 0.000 | 0.094 -0.028 0.000 | -0.027 -0.021 0.000 | 0.000 0.000 -0.139 | 0.000 0.000 -0.110 |
| Cl18 | 0.031 -0.100 0.000 | -0.100 -0.030 0.000 | 0.022 -0.008 0.000 | 0.000 0.000 0.107 | 0.000 0.000 -0.107 |
| Cl19 | 0.000 -0.007 -0.049 | -0.007 0.000 0.049 | 0.001 -0.100 0.004 | 0.001 0.001 0.000 | 0.000 0.000 -0.014 |
| Cl20 | 0.004 0.078 0.026 | 0.078 0.004 0.026 | 0.001 0.068 -0.036 | 0.124 -0.124 0.000 | -0.005 -0.005 -0.006 |
| Cl21 | 0.000 0.005 0.020 | 0.005 0.000 0.020 | 0.006 0.143 -0.002 | 0.024 -0.024 0.000 | 0.000 0.000 0.034 |
| Cl22 | 0.003 -0.114 -0.017 | -0.114 0.003 0.017 | 0.001 -0.043 -0.006 | 0.030 0.030 0.000 | 0.000 0.000 -0.008 |
| Cl23 | -0.037 -0.086 0.000 | -0.085 0.037 0.000 | -0.004 -0.059 0.000 | 0.000 0.000 -0.011 | 0.000 0.000 -0.089 |
| Cl24 | -0.033 0.033 0.000 | 0.032 0.033 0.000 | 0.021 0.113 0.000 | 0.000 0.000 0.335 | 0.000 0.000 0.345 |
| Cl25 | 0.004 -0.073 0.030 | -0.073 0.004 -0.030 | -0.001 0.073 0.031 | -0.102 -0.102 0.000 | -0.006 0.006 -0.007 |
| Cl26 | 0.000 -0.007 0.049 | -0.007 0.000 0.049 | -0.001 -0.100 -0.004 | -0.001 0.001 0.000 | 0.000 0.000 -0.014 |
| Cl27 | 0.003 0.105 -0.016 | 0.105 0.003 -0.016 | -0.001 -0.060 0.009 | -0.035 0.035 0.000 | 0.000 0.000 -0.007 |
| Cl28 | 0.000 0.005 -0.020 | 0.005 0.000 0.020 | -0.006 0.143 0.002 | -0.024 -0.024 0.000 | 0.000 0.000 0.034 |
| Cl29 | 0.035 -0.024 0.000 | -0.024 -0.035 0.000 | 0.014 0.116 0.000 | 0.000 0.000 0.290 | 0.000 0.000 0.341 |
| Cl30 | 0.036 0.074 0.000 | 0.074 -0.036 0.000 | -0.011 -0.072 0.000 | 0.000 0.000 -0.008 | 0.000 0.000 -0.091 |
| Cl31 | -0.004 0.078 -0.026 | 0.078 -0.004 0.026 | -0.001 0.068 0.036 | -0.124 -0.124 0.000 | -0.005 0.005 -0.006 |
| Cl32 | -0.004 -0.073 -0.030 | -0.073 -0.004 -0.030 | 0.001 0.073 -0.031 | 0.102 -0.102 0.000 | -0.006 -0.006 -0.007 |
| Cl33 | -0.003 -0.114 0.017 | -0.114 -0.003 0.017 | -0.001 -0.043 0.006 | -0.030 0.030 0.000 | 0.000 0.000 -0.008 |
| Cl34 | -0.003 0.105 0.016 | 0.105 -0.003 -0.016 | 0.001 -0.060 -0.009 | 0.035 0.035 0.000 | 0.000 0.000 -0.007 |
| Cl35 | -0.028 0.094 0.000 | 0.094 0.028 0.000 | 0.027 -0.021 0.000 | 0.000 0.000 0.139 | 0.000 0.000 -0.110 |
| Cl36 | -0.031 -0.100 0.000 | -0.100 0.030 0.000 | -0.022 -0.008 0.000 | 0.000 0.000 -0.107 | 0.000 0.000 -0.107 |
| Ca1 | 0.000 0.005 0.000 | 0.005 0.000 0.000 | -0.003 0.147 0.000 | 0.000 0.000 0.396 | 0.000 0.000 -0.462 |
| Ca2 | 0.000 0.005 0.000 | 0.005 0.000 0.000 | 0.003 0.147 0.000 | 0.000 0.000 -0.396 | 0.000 0.000 -0.462 |
| Sr1 | -0.004 -0.109 0.000 | -0.110 0.004 0.000 | 0.000 0.115 0.000 | 0.000 0.000 0.012 | 0.000 0.000 -0.024 |
| Sr2 | 0.004 -0.109 0.000 | -0.110 -0.004 0.000 | 0.000 0.115 0.000 | 0.000 0.000 -0.012 | 0.000 0.000 -0.024 |
| Cs1 | 0.012 -0.219 0.000 | -0.218 0.012 0.000 | -0.015 -0.130 0.000 | 0.000 0.000 0.000 | 0.000 0.000 0.013 |
| Cs2 | 0.008 0.047 0.000 | 0.046 0.009 0.000 | -0.016 0.288 0.000 | 0.000 0.000 0.000 | 0.000 0.000 -0.025 |
| Cs3 | -0.009 -0.026 0.000 | -0.027 -0.009 0.000 | -0.016 0.288 0.000 | 0.000 0.000 0.000 | 0.000 0.000 -0.024 |
| Cs4 | -0.013 0.194 0.000 | 0.194 -0.013 0.000 | -0.013 -0.164 0.000 | 0.000 0.000 0.000 | 0.000 0.000 0.013 |
| Cs5 | -0.006 0.223 0.000 | 0.223 -0.007 0.000 | -0.020 -0.068 0.000 | 0.000 0.000 0.000 | 0.000 0.000 0.013 |
| Cs6 | -0.004 -0.235 0.000 | -0.235 -0.004 0.000 | 0.019 -0.034 0.000 | 0.000 0.000 0.000 | 0.000 0.000 0.014 |
| Cs7 | -0.012 -0.219 0.000 | -0.218 -0.012 0.000 | 0.015 -0.130 0.000 | 0.000 0.000 0.000 | 0.000 0.000 0.013 |
| Cs8 | -0.008 0.047 0.000 | 0.046 -0.009 0.000 | 0.016 0.288 0.000 | 0.000 0.000 0.000 | 0.000 0.000 -0.025 |
| Cs9 | 0.009 -0.026 0.000 | -0.027 0.009 0.000 | 0.016 0.288 0.000 | 0.000 0.000 0.000 | 0.000 0.000 -0.024 |
| Cs10 | 0.013 0.194 0.000 | 0.194 0.013 0.000 | 0.013 -0.164 0.000 | 0.000 0.000 0.000 | 0.000 0.000 0.013 |
| Cs11 | 0.006 0.223 0.000 | 0.223 0.007 0.000 | 0.020 -0.068 0.000 | 0.000 0.000 0.000 | 0.000 0.000 0.013 |
| Cs12 | 0.004 -0.235 0.000 | -0.235 0.004 0.000 | -0.019 -0.034 0.000 | 0.000 0.000 0.000 | 0.000 0.000 0.014 |
| Eu1 | -0.005 0.156 0.000 | 0.156 0.005 0.000 | 0.000 0.141 0.000 | 0.000 0.000 -0.012 | 0.000 0.000 -0.019 |
| Eu2 | 0.005 0.156 0.000 | 0.156 -0.005 0.000 | 0.000 0.141 0.000 | 0.000 0.000 0.012 | 0.000 0.000 -0.019 |
| Hg1 | -0.003 0.260 0.000 | 0.261 0.003 0.000 | -0.005 -0.153 0.000 | 0.000 0.000 0.026 | 0.000 0.000 0.046 |
| Hg2 | -0.002 -0.285 0.000 | -0.285 0.002 0.000 | 0.005 -0.109 0.000 | 0.000 0.000 -0.019 | 0.000 0.000 0.046 |
| Hg3 | 0.003 0.260 0.000 | 0.261 -0.003 0.000 | 0.005 -0.153 0.000 | 0.000 0.000 -0.026 | 0.000 0.000 0.046 |
| Hg4 | 0.002 -0.285 0.000 | -0.285 -0.002 0.000 | -0.005 -0.109 0.000 | 0.000 0.000 0.019 | 0.000 0.000 0.046 |
| Pb1 | 0.000 -0.018 0.000 | -0.018 0.000 0.000 | 0.001 -0.243 0.000 | 0.000 0.000 -0.003 | 0.000 0.000 0.030 |
| Pb2 | 0.000 -0.018 0.000 | -0.018 0.000 0.000 | -0.001 -0.243 0.000 | 0.000 0.000 0.003 | 0.000 0.000 0.030 |

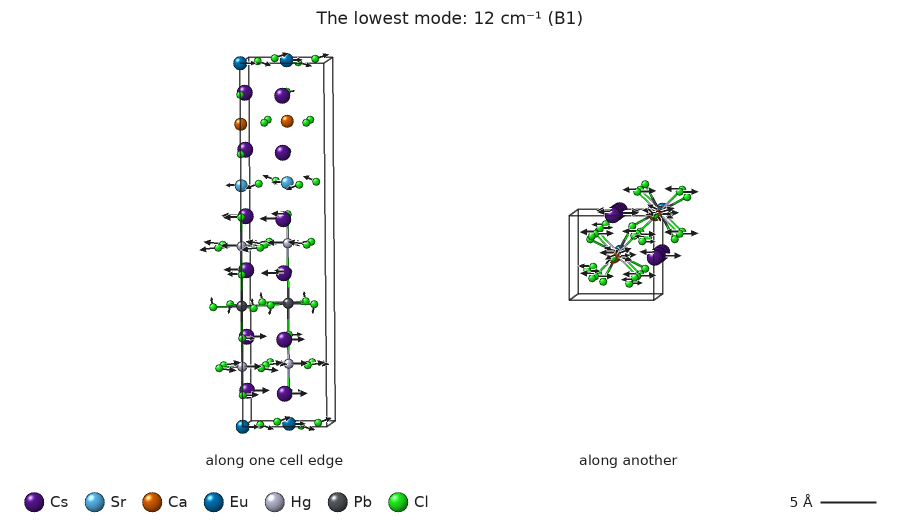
The lowest mode of ordering F1-1 (Pba2), at 12 cm⁻¹ (B1). Its kinetic energy and motion: Cs 39%, Hg 30%, Cl 24%. The arrows give the atoms' displacements, much enlarged and seen along two edges of the cell. Those under 15% of the largest are left out.

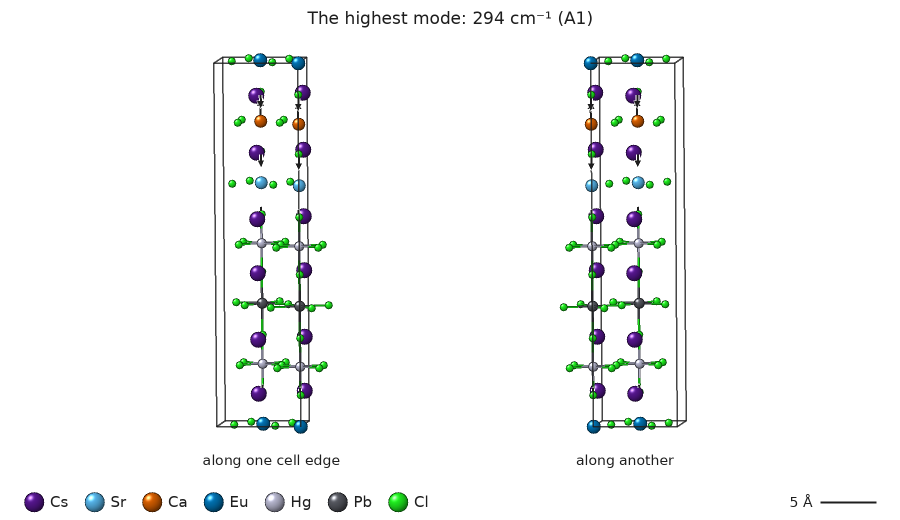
The highest mode of ordering F1-1 (Pba2), at 294 cm⁻¹ (A1). Its kinetic energy and motion: Cl 56%, Ca 43%; stretches Ca–Cl. The arrows give the atoms' displacements, much enlarged and seen along two edges of the cell. Those under 15% of the largest are left out.

#### Convergence and error bars

To test the settings, a mode was frozen in, by 0.03 Å for the atom that moves most, in both senses. The table has its normal coordinate Q in Å √amu, and the returned forces projected on it, in eV/(Å √amu). The frequency is 521.47 times the root of (F₋ − F₊)/2Q.

| Mode | k-mesh | Cutoff (eV) | Q | F₊ | F₋ | cm⁻¹ |
| --- | --- | --- | --- | --- | --- | --- |
| 12 cm⁻¹ (B1) | 4×4×1 | 500 | 1.47256 | -0.000827 | 0.000826 | 12.35 |
| 12 cm⁻¹ (B1) | 6×6×2 | 500 | 1.47256 | -0.000827 | 0.000826 | 12.35 |
| 12 cm⁻¹ (B1) | 4×4×1 | 650 | 1.47256 | -0.000828 | 0.000828 | 12.37 |
| 294 cm⁻¹ (A1) | 4×4×1 | 500 | 0.41078 | -0.130991 | 0.131066 | 294.52 |
| 294 cm⁻¹ (A1) | 6×6×2 | 500 | 0.41078 | -0.130984 | 0.131082 | 294.52 |
| 294 cm⁻¹ (A1) | 4×4×1 | 650 | 0.41078 | -0.131035 | 0.131107 | 294.56 |

So the mode at 12 cm⁻¹ (B1) moves by 0.00 for the finer mesh, 0.01 for the higher cutoff, 0.07 for freezing the mode in place of single atoms and 0.02 for the noise in the force constants, which add in quadrature to ±0.1 cm⁻¹.

So the mode at 294 cm⁻¹ (A1) moves by 0.00 for the finer mesh, 0.05 for the higher cutoff, 0.75 for freezing the mode in place of single atoms and 0.03 for the noise in the force constants, which add in quadrature to ±0.8 cm⁻¹.

The error bars are numerical, and rounded up. They leave out the functional's own error, which is usually the larger, and all effects of temperature.

#### Against the learned potential

The search for structures calculated the same modes in its learned interatomic potential, which is neither PET-MAD nor PET-OMat, and returned the frequencies in the last column.

| Place | DFT (cm⁻¹) | Potential (cm⁻¹) |
| --- | --- | --- |
| 1 | 12 | 12 |
| 2 | 12 | 12 |
| 3 | 15 | 15 |
| 4 | 15 | 15 |
| 5 | 26 | 21 |
| 6 | 26 | 22 |
| 7 | 27 | 25 |
| 8 | 27 | 25 |
| 9 | 28 | 26 |
| 10 | 28 | 26 |
| 11 | 31 | 28 |
| 12 | 31 | 29 |
| 13 | 33 | 30 |
| 14 | 33 | 30 |
| 15 | 35 | 32 |
| 16 | 35 | 32 |
| 17 | 35 | 32 |
| 18 | 36 | 32 |
| 19 | 36 | 33 |
| 20 | 36 | 33 |
| 21 | 36 | 35 |
| 22 | 37 | 35 |
| 23 | 37 | 35 |
| 24 | 37 | 35 |
| 25 | 37 | 35 |
| 26 | 37 | 36 |
| 27 | 37 | 36 |
| 28 | 39 | 36 |
| 29 | 39 | 36 |
| 30 | 39 | 36 |
| 31 | 39 | 37 |
| 32 | 41 | 38 |
| 33 | 41 | 38 |
| 34 | 41 | 38 |
| 35 | 44 | 42 |
| 36 | 46 | 42 |
| 37 | 46 | 44 |
| 38 | 48 | 46 |
| 39 | 48 | 46 |
| 40 | 49 | 46 |
| 41 | 49 | 46 |
| 42 | 51 | 46 |
| 43 | 51 | 48 |
| 44 | 52 | 48 |
| 45 | 52 | 50 |
| 46 | 52 | 50 |
| 47 | 52 | 51 |
| 48 | 53 | 51 |
| 49 | 54 | 52 |
| 50 | 55 | 53 |
| 51 | 55 | 53 |
| 52 | 55 | 54 |
| 53 | 56 | 55 |
| 54 | 56 | 55 |
| 55 | 56 | 55 |
| 56 | 62 | 55 |
| 57 | 62 | 56 |
| 58 | 62 | 56 |
| 59 | 64 | 56 |
| 60 | 64 | 57 |
| 61 | 64 | 63 |
| 62 | 64 | 63 |
| 63 | 64 | 63 |
| 64 | 64 | 65 |
| 65 | 65 | 65 |
| 66 | 65 | 65 |
| 67 | 66 | 65 |
| 68 | 66 | 65 |
| 69 | 67 | 66 |
| 70 | 67 | 66 |
| 71 | 70 | 67 |
| 72 | 72 | 72 |
| 73 | 73 | 73 |
| 74 | 73 | 73 |
| 75 | 74 | 73 |
| 76 | 74 | 73 |
| 77 | 74 | 74 |
| 78 | 74 | 74 |
| 79 | 76 | 74 |
| 80 | 76 | 74 |
| 81 | 76 | 75 |
| 82 | 76 | 75 |
| 83 | 79 | 78 |
| 84 | 79 | 79 |
| 85 | 82 | 79 |
| 86 | 84 | 81 |
| 87 | 84 | 82 |
| 88 | 85 | 86 |
| 89 | 85 | 86 |
| 90 | 89 | 88 |
| 91 | 89 | 89 |
| 92 | 90 | 89 |
| 93 | 90 | 89 |
| 94 | 90 | 90 |
| 95 | 90 | 90 |
| 96 | 90 | 90 |
| 97 | 91 | 90 |
| 98 | 91 | 90 |
| 99 | 91 | 91 |
| 100 | 91 | 92 |
| 101 | 91 | 92 |
| 102 | 92 | 93 |
| 103 | 92 | 93 |
| 104 | 93 | 95 |
| 105 | 94 | 95 |
| 106 | 95 | 97 |
| 107 | 95 | 97 |
| 108 | 96 | 97 |
| 109 | 97 | 97 |
| 110 | 97 | 98 |
| 111 | 99 | 98 |
| 112 | 103 | 99 |
| 113 | 106 | 99 |
| 114 | 106 | 103 |
| 115 | 107 | 104 |
| 116 | 108 | 107 |
| 117 | 110 | 109 |
| 118 | 110 | 109 |
| 119 | 110 | 109 |
| 120 | 110 | 110 |
| 121 | 110 | 111 |
| 122 | 110 | 111 |
| 123 | 111 | 112 |
| 124 | 111 | 112 |
| 125 | 111 | 112 |
| 126 | 111 | 114 |
| 127 | 111 | 114 |
| 128 | 122 | 114 |
| 129 | 123 | 114 |
| 130 | 124 | 122 |
| 131 | 124 | 124 |
| 132 | 124 | 125 |
| 133 | 126 | 126 |
| 134 | 126 | 129 |
| 135 | 131 | 131 |
| 136 | 133 | 132 |
| 137 | 133 | 134 |
| 138 | 134 | 134 |
| 139 | 134 | 135 |
| 140 | 135 | 136 |
| 141 | 143 | 138 |
| 142 | 166 | 167 |
| 143 | 166 | 169 |
| 144 | 167 | 169 |
| 145 | 176 | 178 |
| 146 | 207 | 204 |
| 147 | 207 | 204 |
| 148 | 207 | 204 |
| 149 | 207 | 204 |
| 150 | 215 | 217 |
| 151 | 217 | 219 |
| 152 | 218 | 220 |
| 153 | 218 | 221 |
| 154 | 222 | 222 |
| 155 | 222 | 226 |
| 156 | 225 | 227 |
| 157 | 226 | 227 |
| 158 | 226 | 230 |
| 159 | 229 | 233 |
| 160 | 232 | 238 |
| 161 | 232 | 238 |
| 162 | 240 | 242 |
| 163 | 241 | 245 |
| 164 | 241 | 245 |
| 165 | 243 | 246 |
| 166 | 246 | 250 |
| 167 | 253 | 253 |
| 168 | 254 | 257 |
| 169 | 259 | 263 |
| 170 | 263 | 271 |
| 171 | 264 | 275 |
| 172 | 266 | 276 |
| 173 | 272 | 281 |
| 174 | 273 | 283 |
| 175 | 273 | 285 |
| 176 | 274 | 285 |
| 177 | 294 | 297 |

Paired in order of frequency, the learned potential's 177 optical modes differ from DFT's by 3 cm⁻¹ in root mean square, and by 12 at most. Above 100 cm⁻¹ the potential is 1.0% higher at the median. Its lowest is 12 cm⁻¹ and its highest 297. Each method is on its own relaxed cell.

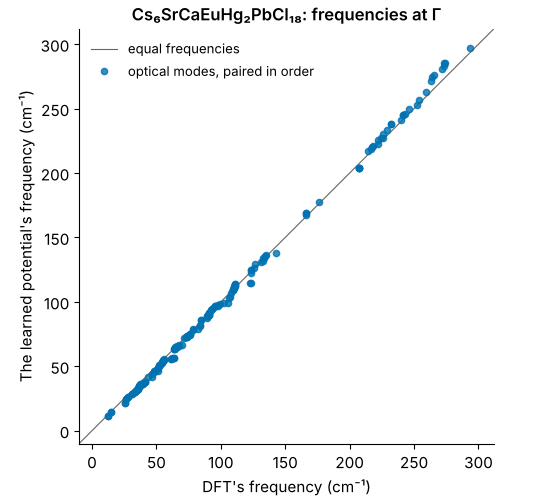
The optical frequencies at Γ of ordering F1-1 (Pba2), in the learned potential against DFT, paired in order of frequency and not by symmetry. An imaginary frequency is drawn as negative.

### Ordering F1-441 (P1)

#### The relaxed cell

A calculation with spin can converge on a state that isn't the lowest. With a U, here 6.97 eV on Eu, several fillings of a partly filled shell can each be self-consistent too. So a single point in r²SCAN+rVV10+U came before the relaxation, on a coarse k-mesh and with scf.lower_state_search set to standard. At that setting our DFT code can try other magnetic orders of the same cell and keep a lower one. It doesn't always try any, and no setting proves that a state is the lowest.

That run ended at an energy of -214749.9961 eV, with a net moment of 0.02 μB in its cell. It left the order that it started from, going from parallel moments on 2 Eu to opposed moments (1 Eu up, 1 Eu down). The relaxed cell has a net moment of 0.00 μB, with opposed moments (1 Eu up, 1 Eu down). The sizes of its atoms' moments differ from the single point's by up to 0.14 μB. The table has each atom that was given a starting moment or ended either run with at least 0.3 μB. These moments needn't add up to the cell's.

| Atom | Start (μB) | After the single point (μB) | Relaxed (μB) |
|---|---:|---:|---:|
| Eu1 | 6.24 | -6.73 | -6.87 |
| Eu2 | 6.24 | 6.78 | 6.87 |

Frequencies are curvatures of the energy at its minimum, and a low one moves a lot with a small error in the structure. So the cell and the atoms were relaxed again with the settings that give the forces: r²SCAN+rVV10 with a Hubbard U of 6.97 eV on Eu in our DFT code, with projector-augmented waves up to 500 eV and a mesh of 5×5×1 k-points through Γ. All the runs here are without spin–orbit coupling. Our DFT code's steps follow, between which the energy can also shift slightly as the basis follows the cell. The aim was forces under 0.004 eV/Å and stresses under 0.01 GPa.

| Step | Energy above the lowest (meV/atom) | Largest force component (eV/Å) | Pressure (GPa) |
| --- | --- | --- | --- |
| 1 | 7.080 | 0.8641 | -0.054 |
| 2 | 1.539 | 0.2605 | -0.029 |
| 3 | 0.782 | 0.2171 | 0.068 |
| 4 | 0.530 | 0.0571 | 0.000 |
| 5 | 0.338 | 0.0578 | 0.000 |
| 6 | 0.193 | 0.0968 | 0.002 |
| 7 | 0.103 | 0.0789 | -0.010 |
| 8 | 0.075 | 0.0530 | -0.014 |
| 9 | 0.042 | 0.0320 | 0.012 |
| 10 | 0.034 | 0.0333 | 0.004 |
| 11 | 0.020 | 0.0378 | 0.004 |
| 12 | 0.015 | 0.0241 | -0.005 |
| 13 | 0.012 | 0.0182 | -0.002 |
| 14 | 0.010 | 0.0120 | 0.000 |
| 15 | 0.009 | 0.0076 | 0.002 |
| 16 | 0.008 | 0.0038 | 0.002 |
| 17 | 0.008 | 0.0051 | 0.000 |
| 18 | 0.008 | 0.0104 | 0.000 |
| 19 | 0.008 | 0.0047 | 0.000 |
| 20 | 0.007 | 0.0040 | 0.000 |
| 21 | 0.007 | 0.0032 | 0.000 |
| 22 | 0.000 | 0.0032 | 0.000 |

The volume went from 32.210 to 32.282 Å³ per atom. The total energy at rest is -3579.1741 eV per atom, which compares only with runs of the same build and settings and the same U. The space group is P1 and the point group 1. The gap on this mesh is 0.61 eV. The primitive cell that it returned, averaged over that symmetry, has these vectors, as rows in Å. They fix the Cartesian axes x, y and z of every tensor below:

```
 7.6346   0.0010  -0.0057
 0.0032   7.6329  -0.0007
 0.0254   0.0032  33.2377
```

| Atom | Fractional coordinates in the primitive cell | Moment (μB) |
| --- | --- | --- |
| Cl1 | 0.72583 0.27220 0.66306 | 0.00 |
| Cl2 | 0.67560 0.82410 0.99930 | 0.00 |
| Cl3 | 0.19675 0.29062 0.17025 | 0.00 |
| Cl4 | 0.24964 0.75228 0.50579 | 0.00 |
| Cl5 | 1.00012 0.00000 0.58312 | 0.00 |
| Cl6 | 0.49999 0.49989 0.08401 | 0.00 |
| Cl7 | 0.17559 0.67544 0.34140 | 0.01 |
| Cl8 | 0.77200 0.76913 0.66289 | 0.00 |
| Cl9 | 0.69157 0.79594 0.82691 | -0.01 |
| Cl10 | 0.29133 0.80368 0.17029 | 0.00 |
| Cl11 | 0.50068 0.49977 0.25536 | 0.00 |
| Cl12 | 0.00105 0.99931 0.74333 | -0.01 |
| Cl13 | 0.82498 0.32433 -0.00060 | 0.00 |
| Cl14 | 0.32483 0.17497 0.34141 | 0.01 |
| Cl15 | 0.24820 0.24902 0.50570 | 0.00 |
| Cl16 | 0.79678 0.30829 0.82672 | -0.01 |
| Cl17 | 0.99926 0.99988 0.91405 | -0.01 |
| Cl18 | 0.50026 0.49998 0.42786 | 0.00 |
| Cl19 | 0.27512 0.72768 0.66279 | 0.00 |
| Cl20 | 0.32454 0.17507 0.99920 | 0.00 |
| Cl21 | 0.80419 0.70907 0.17024 | 0.00 |
| Cl22 | 0.75148 0.24737 0.50563 | 0.00 |
| Cl23 | 0.50093 0.49950 0.58197 | 0.00 |
| Cl24 | 0.00065 -0.00041 0.08814 | 0.00 |
| Cl25 | 0.82555 0.32431 0.34148 | 0.01 |
| Cl26 | 0.22875 0.23070 0.66284 | 0.00 |
| Cl27 | 0.30870 0.20318 0.82704 | -0.01 |
| Cl28 | 0.70965 0.19601 0.17020 | 0.00 |
| Cl29 | 1.00036 -0.00002 0.25304 | 0.01 |
| Cl30 | 0.49928 0.50003 0.74618 | 0.00 |
| Cl31 | 0.17572 0.67503 0.99905 | 0.00 |
| Cl32 | 0.67629 0.82474 0.34144 | 0.01 |
| Cl33 | 0.75287 0.75063 0.50566 | 0.00 |
| Cl34 | 0.20381 0.69101 0.82718 | -0.01 |
| Cl35 | 0.50103 0.49895 0.91007 | 0.00 |
| Cl36 | 0.00083 0.99965 0.42559 | 0.01 |
| Ca1 | 0.00048 -0.00016 0.17060 | 0.00 |
| Ca2 | 0.50024 0.49948 0.82804 | 0.00 |
| Sr1 | 0.50048 0.49984 0.16984 | 0.00 |
| Sr2 | 0.50056 0.49985 0.34124 | 0.00 |
| Cs1 | 0.00043 0.49980 0.58130 | 0.00 |
| Cs2 | 0.50027 -0.00006 0.08724 | 0.00 |
| Cs3 | 0.50059 -0.00016 0.25335 | 0.00 |
| Cs4 | 1.00064 0.50005 0.74090 | 0.00 |
| Cs5 | 0.99999 0.49882 0.91090 | 0.00 |
| Cs6 | 0.50049 0.99984 0.43207 | 0.00 |
| Cs7 | 0.50058 -0.00012 0.58130 | 0.00 |
| Cs8 | 0.00067 0.50003 0.08722 | 0.00 |
| Cs9 | 0.00047 0.49982 0.25337 | 0.00 |
| Cs10 | 0.50034 -0.00004 0.74090 | 0.00 |
| Cs11 | 0.49940 0.99848 0.91093 | 0.00 |
| Cs12 | 0.00064 0.49993 0.43207 | 0.00 |
| Eu1 | 0.00055 -0.00014 0.33942 | -6.87 |
| Eu2 | 1.00009 0.99956 0.82866 | 6.87 |
| Hg1 | 0.50057 0.49982 0.50521 | 0.00 |
| Hg2 | 0.00056 0.99980 0.50400 | 0.00 |
| Hg3 | 0.00041 0.99988 0.66310 | 0.00 |
| Hg4 | 0.50037 0.49991 0.66497 | 0.00 |
| Pb1 | 1.00006 0.99956 0.00092 | 0.00 |
| Pb2 | 0.50029 0.49948 0.99754 | 0.00 |

The spins are collinear and not all parallel, with 0.0 μB in the cell: opposed moments (1 Eu up, 1 Eu down), reached from a parallel start; the magnetic calculations found this polymorph's lowest order in another arrangement of its atoms, so it isn't used here.

The U is the same as in the magnetic calculations, where it is matched to HSE06 but marked as unsettled. A U belongs to its program's projectors, so this one is our DFT code's alone.

The tensors are averaged over the crystal's symmetry without its spins, which this order may break slightly.

On the 5×5×1 k-mesh, r²SCAN+rVV10+U gives this structure a gap of 0.61 eV. The levels are filled with a Gaussian smearing of 0.01 eV. The HSE06 run for the response to an electric field found too small a gap or none, so no such response is given.

#### Displaced cells and force constants

Each atom that symmetry doesn't relate to an earlier one was moved by 0.015 Å, in as many directions as its site's symmetry needs, and in both senses unless symmetry turns one into the other. That takes 360 cells, where there would be 360 without symmetry. Our DFT code returned these energies in eV (at zero smearing) and forces along x, y and z in eV/Å, with the shifts in Å:

```
at rest; energy -214750.447043
Cl1 -0.00039 0.00040 0.00032
Cl2 0.00011 0.00027 0.00025
Cl3 -0.00008 -0.00031 0.00005
Cl4 0.00060 -0.00064 -0.00003
Cl5 0.00008 -0.00002 -0.00225
Cl6 0.00004 -0.00001 0.00060
Cl7 -0.00020 -0.00015 0.00027
Cl8 0.00019 0.00026 0.00054
Cl9 0.00020 0.00040 -0.00008
Cl10 -0.00009 -0.00012 -0.00003
Cl11 -0.00013 -0.00009 0.00007
Cl12 -0.00005 -0.00002 -0.00135
Cl13 0.00026 -0.00012 0.00005
Cl14 0.00018 -0.00017 0.00025
Cl15 0.00088 0.00093 0.00010
Cl16 0.00062 -0.00022 0.00023
Cl17 0.00034 0.00004 -0.00093
Cl18 0.00020 -0.00002 0.00136
Cl19 -0.00180 0.00185 0.00049
Cl20 -0.00010 -0.00023 0.00023
Cl21 0.00007 0.00010 0.00009
Cl22 -0.00051 0.00056 0.00029
Cl23 0.00002 -0.00001 -0.00320
Cl24 -0.00005 -0.00011 0.00034
Cl25 0.00014 0.00012 0.00020
Cl26 -0.00053 -0.00042 0.00040
Cl27 -0.00008 -0.00053 -0.00012
Cl28 0.00021 -0.00015 0.00014
Cl29 0.00006 -0.00023 0.00037
Cl30 0.00062 -0.00014 -0.00059
Cl31 -0.00024 0.00009 0.00038
Cl32 -0.00012 0.00011 0.00013
Cl33 -0.00097 -0.00083 0.00016
Cl34 -0.00044 0.00016 -0.00050
Cl35 -0.00022 0.00041 0.00009
Cl36 -0.00018 0.00009 0.00016
Ca1 -0.00040 0.00016 -0.00030
Ca2 -0.00042 0.00031 0.00058
Sr1 0.00006 0.00016 0.00012
Sr2 0.00006 0.00014 -0.00011
Cs1 0.00019 -0.00003 0.00043
Cs2 -0.00001 0.00003 -0.00038
Cs3 -0.00007 0.00003 -0.00006
Cs4 -0.00032 -0.00005 0.00044
Cs5 -0.00002 0.00016 -0.00047
Cs6 -0.00006 -0.00013 -0.00063
Cs7 -0.00006 -0.00001 0.00038
Cs8 -0.00006 0.00007 -0.00036
Cs9 0.00005 0.00005 -0.00012
Cs10 -0.00015 0.00000 0.00048
Cs11 0.00002 0.00029 -0.00046
Cs12 -0.00001 -0.00011 -0.00060
Eu1 -0.00015 -0.00006 0.00050
Eu2 0.00015 -0.00008 0.00064
Hg1 -0.00042 -0.00020 0.00063
Hg2 0.00013 0.00043 -0.00123
Hg3 0.00039 -0.00032 0.00115
Hg4 0.00193 -0.00176 0.00120
Pb1 0.00086 0.00011 0.00016
Pb2 -0.00053 -0.00034 -0.00045

Cl1 moved by 0.01500 0.00000 -0.00001; energy -214750.446601
Cl1 -0.05829 0.04610 0.00206
Cl2 0.00010 0.00026 0.00028
Cl3 -0.00008 -0.00031 0.00009
Cl4 0.00203 -0.00174 -0.00026
Cl5 0.00129 -0.00120 -0.00582
Cl6 0.00004 -0.00001 0.00067
Cl7 -0.00022 -0.00011 0.00030
Cl8 -0.00427 -0.00585 0.00053
Cl9 -0.00027 0.00000 -0.00014
Cl10 -0.00009 -0.00012 0.00001
Cl11 -0.00013 -0.00009 0.00014
Cl12 0.00132 -0.00121 0.00078
Cl13 0.00024 -0.00011 0.00009
Cl14 0.00015 -0.00019 0.00028
Cl15 0.00202 0.00189 -0.00021
Cl16 0.00009 0.00001 0.00046
Cl17 0.00034 0.00003 -0.00065
Cl18 0.00019 -0.00001 0.00075
Cl19 -0.00906 0.00825 0.00001
Cl20 -0.00009 -0.00021 0.00026
Cl21 0.00007 0.00010 0.00014
Cl22 -0.00150 0.00139 0.00001
Cl23 0.00120 -0.00192 0.00987
Cl24 -0.00005 -0.00011 0.00046
Cl25 0.00017 0.00008 0.00023
Cl26 0.01563 0.00607 0.00040
Cl27 0.00030 -0.00015 -0.00009
Cl28 0.00021 -0.00015 0.00018
Cl29 0.00006 -0.00023 0.00049
Cl30 0.00222 -0.00271 -0.01313
Cl31 -0.00022 0.00008 0.00042
Cl32 -0.00008 0.00013 0.00016
Cl33 -0.00219 -0.00181 -0.00008
Cl34 0.00028 -0.00010 -0.00026
Cl35 -0.00022 0.00041 -0.00012
Cl36 -0.00017 0.00007 0.00078
Ca1 -0.00040 0.00016 -0.00042
Ca2 -0.00031 0.00011 0.00265
Sr1 0.00006 0.00016 0.00002
Sr2 0.00006 0.00014 -0.00013
Cs1 0.00018 -0.00007 0.00173
Cs2 -0.00001 0.00003 -0.00044
Cs3 -0.00007 0.00003 -0.00012
Cs4 -0.00004 0.00020 -0.00034
Cs5 -0.00002 0.00015 -0.00057
Cs6 -0.00005 -0.00012 -0.00062
Cs7 0.00091 0.00055 0.00205
Cs8 -0.00006 0.00007 -0.00042
Cs9 0.00005 0.00005 -0.00018
Cs10 0.00119 0.00093 -0.00147
Cs11 0.00001 0.00029 -0.00053
Cs12 -0.00002 -0.00012 -0.00054
Eu1 -0.00015 -0.00006 0.00032
Eu2 0.00020 -0.00007 -0.00081
Hg1 -0.00032 -0.00039 -0.00189
Hg2 0.00013 0.00049 0.00061
Hg3 -0.00074 -0.00252 0.00200
Hg4 0.04786 -0.04619 0.00050
Pb1 0.00086 0.00011 -0.00003
Pb2 -0.00053 -0.00034 -0.00051

Cl1 moved by -0.01500 0.00000 0.00001; energy -214750.446603
Cl1 0.05933 -0.04769 -0.00153
Cl2 0.00012 0.00028 0.00022
Cl3 -0.00008 -0.00031 0.00000
Cl4 -0.00081 0.00044 0.00020
Cl5 -0.00113 0.00114 0.00124
Cl6 0.00004 -0.00002 0.00052
Cl7 -0.00017 -0.00019 0.00025
Cl8 0.00453 0.00623 0.00056
Cl9 0.00066 0.00080 -0.00003
Cl10 -0.00009 -0.00012 -0.00007
Cl11 -0.00013 -0.00009 0.00001
Cl12 -0.00140 0.00115 -0.00340
Cl13 0.00027 -0.00013 0.00002
Cl14 0.00022 -0.00014 0.00022
Cl15 -0.00024 -0.00002 0.00041
Cl16 0.00113 -0.00045 0.00000
Cl17 0.00033 0.00005 -0.00122
Cl18 0.00020 -0.00003 0.00196
Cl19 0.00547 -0.00448 0.00099
Cl20 -0.00011 -0.00024 0.00020
Cl21 0.00007 0.00010 0.00005
Cl22 0.00048 -0.00027 0.00057
Cl23 -0.00113 0.00191 -0.01632
Cl24 -0.00005 -0.00011 0.00019
Cl25 0.00012 0.00016 0.00017
Cl26 -0.01658 -0.00690 0.00042
Cl27 -0.00046 -0.00090 -0.00016
Cl28 0.00021 -0.00015 0.00010
Cl29 0.00006 -0.00023 0.00025
Cl30 -0.00095 0.00245 0.01202
Cl31 -0.00025 0.00010 0.00035
Cl32 -0.00016 0.00008 0.00010
Cl33 0.00024 0.00015 0.00040
Cl34 -0.00115 0.00041 -0.00075
Cl35 -0.00022 0.00041 0.00028
Cl36 -0.00019 0.00011 -0.00045
Ca1 -0.00040 0.00016 -0.00016
Ca2 -0.00052 0.00051 -0.00148
Sr1 0.00006 0.00016 0.00023
Sr2 0.00006 0.00014 -0.00010
Cs1 0.00023 0.00003 -0.00090
Cs2 -0.00001 0.00003 -0.00033
Cs3 -0.00007 0.00003 0.00001
Cs4 -0.00055 -0.00027 0.00125
Cs5 -0.00002 0.00016 -0.00037
Cs6 -0.00006 -0.00014 -0.00065
Cs7 -0.00105 -0.00060 -0.00132
Cs8 -0.00006 0.00007 -0.00031
Cs9 0.00005 0.00005 -0.00005
Cs10 -0.00151 -0.00098 0.00247
Cs11 0.00002 0.00028 -0.00040
Cs12 -0.00001 -0.00010 -0.00066
Eu1 -0.00015 -0.00006 0.00065
Eu2 0.00011 -0.00009 0.00203
Hg1 -0.00052 0.00000 0.00314
Hg2 0.00013 0.00038 -0.00306
Hg3 0.00165 0.00176 0.00031
Hg4 -0.04605 0.04529 0.00196
Pb1 0.00086 0.00012 0.00035
Pb2 -0.00053 -0.00034 -0.00039

Cl1 moved by 0.00001 0.01500 0.00000; energy -214750.446599
Cl1 0.04770 -0.05993 -0.00153
Cl2 0.00012 0.00028 0.00022
Cl3 -0.00008 -0.00031 0.00000
Cl4 -0.00049 0.00078 0.00021
Cl5 -0.00109 0.00118 0.00122
Cl6 0.00004 -0.00002 0.00052
Cl7 -0.00017 -0.00019 0.00024
Cl8 0.00666 0.01626 0.00053
Cl9 0.00043 0.00097 -0.00028
Cl10 -0.00009 -0.00012 -0.00007
Cl11 -0.00013 -0.00009 0.00001
Cl12 -0.00122 0.00132 -0.00337
Cl13 0.00027 -0.00013 0.00002
Cl14 0.00022 -0.00014 0.00022
Cl15 -0.00010 -0.00029 0.00034
Cl16 0.00096 -0.00060 0.00013
Cl17 0.00033 0.00005 -0.00122
Cl18 0.00021 -0.00002 0.00197
Cl19 0.00451 -0.00551 0.00100
Cl20 -0.00011 -0.00024 0.00020
Cl21 0.00007 0.00010 0.00005
Cl22 0.00032 -0.00044 0.00057
Cl23 -0.00191 0.00119 -0.01644
Cl24 -0.00005 -0.00011 0.00019
Cl25 0.00012 0.00016 0.00017
Cl26 -0.00658 -0.00493 0.00044
Cl27 -0.00032 -0.00114 -0.00030
Cl28 0.00021 -0.00015 0.00010
Cl29 0.00006 -0.00023 0.00025
Cl30 -0.00200 0.00146 0.01213
Cl31 -0.00025 0.00011 0.00035
Cl32 -0.00016 0.00008 0.00010
Cl33 -0.00001 0.00031 0.00047
Cl34 -0.00088 0.00070 -0.00043
Cl35 -0.00022 0.00041 0.00028
Cl36 -0.00020 0.00010 -0.00045
Ca1 -0.00040 0.00016 -0.00016
Ca2 -0.00063 0.00044 -0.00149
Sr1 0.00006 0.00016 0.00023
Sr2 0.00006 0.00014 -0.00010
Cs1 0.00072 0.00091 -0.00120
Cs2 -0.00001 0.00003 -0.00032
Cs3 -0.00007 0.00003 0.00001
Cs4 0.00060 0.00119 0.00230
Cs5 -0.00001 0.00017 -0.00040
Cs6 -0.00007 -0.00013 -0.00069
Cs7 -0.00007 0.00000 -0.00088
Cs8 -0.00006 0.00007 -0.00030
Cs9 0.00005 0.00005 -0.00005
Cs10 0.00019 0.00037 0.00117
Cs11 0.00001 0.00028 -0.00037
Cs12 -0.00001 -0.00011 -0.00061
Eu1 -0.00015 -0.00006 0.00066
Eu2 0.00016 -0.00010 0.00205
Hg1 -0.00061 -0.00009 0.00317
Hg2 0.00018 0.00043 -0.00306
Hg3 -0.00156 -0.00166 0.00030
Hg4 -0.04507 0.04719 0.00196
Pb1 0.00086 0.00012 0.00035
Pb2 -0.00053 -0.00034 -0.00039

Cl1 moved by -0.00001 -0.01500 0.00000; energy -214750.446597
Cl1 -0.04606 0.05883 0.00206
Cl2 0.00010 0.00026 0.00029
Cl3 -0.00008 -0.00031 0.00009
Cl4 0.00170 -0.00208 -0.00027
Cl5 0.00126 -0.00122 -0.00581
Cl6 0.00004 -0.00001 0.00067
Cl7 -0.00022 -0.00011 0.00030
Cl8 -0.00628 -0.01585 0.00056
Cl9 -0.00003 -0.00017 0.00011
Cl10 -0.00009 -0.00012 0.00001
Cl11 -0.00013 -0.00009 0.00014
Cl12 0.00115 -0.00137 0.00074
Cl13 0.00024 -0.00011 0.00009
Cl14 0.00015 -0.00019 0.00028
Cl15 0.00187 0.00216 -0.00014
Cl16 0.00027 0.00016 0.00032
Cl17 0.00035 0.00003 -0.00064
Cl18 0.00018 -0.00002 0.00075
Cl19 -0.00819 0.00919 0.00000
Cl20 -0.00009 -0.00021 0.00027
Cl21 0.00007 0.00010 0.00014
Cl22 -0.00134 0.00156 0.00001
Cl23 0.00195 -0.00122 0.00999
Cl24 -0.00005 -0.00011 0.00047
Cl25 0.00017 0.00008 0.00023
Cl26 0.00564 0.00422 0.00038
Cl27 0.00015 0.00009 0.00006
Cl28 0.00021 -0.00015 0.00019
Cl29 0.00006 -0.00023 0.00049
Cl30 0.00323 -0.00176 -0.01324
Cl31 -0.00022 0.00008 0.00042
Cl32 -0.00008 0.00013 0.00016
Cl33 -0.00194 -0.00197 -0.00015
Cl34 0.00001 -0.00039 -0.00058
Cl35 -0.00022 0.00041 -0.00012
Cl36 -0.00016 0.00008 0.00079
Ca1 -0.00040 0.00016 -0.00042
Ca2 -0.00020 0.00018 0.00265
Sr1 0.00006 0.00016 0.00002
Sr2 0.00005 0.00014 -0.00013
Cs1 -0.00032 -0.00094 0.00202
Cs2 -0.00001 0.00003 -0.00044
Cs3 -0.00007 0.00003 -0.00012
Cs4 -0.00119 -0.00126 -0.00138
Cs5 -0.00002 0.00015 -0.00055
Cs6 -0.00005 -0.00013 -0.00058
Cs7 -0.00006 -0.00005 0.00162
Cs8 -0.00006 0.00007 -0.00042
Cs9 0.00005 0.00005 -0.00018
Cs10 -0.00052 -0.00043 -0.00017
Cs11 0.00002 0.00029 -0.00056
Cs12 -0.00002 -0.00012 -0.00059
Eu1 -0.00014 -0.00006 0.00031
Eu2 0.00016 -0.00006 -0.00083
Hg1 -0.00022 -0.00030 -0.00191
Hg2 0.00008 0.00043 0.00062
Hg3 0.00246 0.00089 0.00201
Hg4 0.04628 -0.04858 0.00051
Pb1 0.00086 0.00011 -0.00003
Pb2 -0.00053 -0.00034 -0.00051

Cl1 moved by 0.00001 0.00000 0.01500; energy -214750.446926
Cl1 0.00127 -0.00127 -0.01593
Cl2 0.00012 0.00028 0.00052
Cl3 -0.00009 -0.00031 0.00041
Cl4 0.00111 -0.00114 0.00043
Cl5 -0.00076 0.00082 -0.00352
Cl6 0.00004 -0.00001 0.00143
Cl7 -0.00020 -0.00013 0.00064
Cl8 0.00043 0.00054 -0.00105
Cl9 0.00041 0.00056 0.00024
Cl10 -0.00009 -0.00011 0.00033
Cl11 -0.00013 -0.00009 0.00076
Cl12 0.00074 -0.00080 -0.00220
Cl13 0.00027 -0.00013 0.00032
Cl14 0.00017 -0.00017 0.00062
Cl15 0.00126 0.00132 0.00030
Cl16 0.00077 -0.00035 0.00054
Cl17 0.00034 0.00004 -0.00024
Cl18 0.00019 -0.00001 0.00174
Cl19 -0.00138 0.00141 -0.00206
Cl20 -0.00011 -0.00024 0.00050
Cl21 0.00008 0.00010 0.00046
Cl22 -0.00081 0.00086 0.00055
Cl23 0.00264 -0.00264 0.00268
Cl24 -0.00005 -0.00011 0.00115
Cl25 0.00015 0.00010 0.00057
Cl26 -0.00081 -0.00065 -0.00120
Cl27 -0.00023 -0.00067 0.00017
Cl28 0.00021 -0.00015 0.00051
Cl29 0.00006 -0.00023 0.00110
Cl30 -0.00221 0.00269 0.00481
Cl31 -0.00025 0.00011 0.00065
Cl32 -0.00010 0.00011 0.00049
Cl33 -0.00137 -0.00121 0.00036
Cl34 -0.00063 0.00039 0.00005
Cl35 -0.00022 0.00041 0.00100
Cl36 -0.00017 0.00009 0.00109
Ca1 -0.00040 0.00016 -0.00121
Ca2 -0.00055 0.00044 -0.00099
Sr1 0.00006 0.00016 -0.00079
Sr2 0.00005 0.00014 -0.00098
Cs1 0.00003 -0.00026 0.00194
Cs2 -0.00001 0.00003 -0.00087
Cs3 -0.00007 0.00003 -0.00058
Cs4 0.00042 0.00065 0.00277
Cs5 -0.00001 0.00017 -0.00098
Cs6 -0.00005 -0.00013 -0.00109
Cs7 0.00024 0.00024 0.00201
Cs8 -0.00006 0.00007 -0.00085
Cs9 0.00005 0.00005 -0.00064
Cs10 -0.00099 -0.00085 0.00300
Cs11 0.00001 0.00028 -0.00096
Cs12 -0.00002 -0.00012 -0.00106
Eu1 -0.00015 -0.00006 -0.00046
Eu2 0.00018 -0.00013 0.00032
Hg1 -0.00023 -0.00039 -0.00105
Hg2 0.00006 0.00050 -0.00124
Hg3 0.00046 -0.00040 0.00374
Hg4 -0.00017 0.00037 0.00407
Pb1 0.00086 0.00011 -0.00084
Pb2 -0.00053 -0.00034 -0.00150

Cl1 moved by -0.00001 0.00000 -0.01500; energy -214750.446916
Cl1 -0.00222 0.00226 0.01660
Cl2 0.00010 0.00026 -0.00001
Cl3 -0.00008 -0.00031 -0.00032
Cl4 0.00009 -0.00015 -0.00050
Cl5 0.00093 -0.00087 -0.00099
Cl6 0.00004 -0.00002 -0.00023
Cl7 -0.00019 -0.00017 -0.00009
Cl8 -0.00009 -0.00009 0.00214
Cl9 -0.00001 0.00023 -0.00041
Cl10 -0.00009 -0.00012 -0.00039
Cl11 -0.00013 -0.00009 -0.00061
Cl12 -0.00083 0.00076 -0.00050
Cl13 0.00025 -0.00011 -0.00021
Cl14 0.00020 -0.00016 -0.00011
Cl15 0.00050 0.00053 -0.00010
Cl16 0.00046 -0.00008 -0.00008
Cl17 0.00034 0.00003 -0.00162
Cl18 0.00020 -0.00003 0.00098
Cl19 -0.00231 0.00237 0.00304
Cl20 -0.00009 -0.00021 -0.00003
Cl21 0.00007 0.00010 -0.00027
Cl22 -0.00020 0.00026 0.00003
Cl23 -0.00266 0.00270 -0.00910
Cl24 -0.00005 -0.00011 -0.00048
Cl25 0.00014 0.00014 -0.00017
Cl26 -0.00018 -0.00013 0.00201
Cl27 0.00007 -0.00038 -0.00042
Cl28 0.00021 -0.00014 -0.00022
Cl29 0.00006 -0.00023 -0.00037
Cl30 0.00338 -0.00290 -0.00599
Cl31 -0.00023 0.00008 0.00012
Cl32 -0.00014 0.00010 -0.00024
Cl33 -0.00057 -0.00045 -0.00004
Cl34 -0.00025 -0.00007 -0.00105
Cl35 -0.00022 0.00041 -0.00083
Cl36 -0.00019 0.00010 -0.00076
Ca1 -0.00040 0.00016 0.00062
Ca2 -0.00029 0.00018 0.00215
Sr1 0.00006 0.00016 0.00103
Sr2 0.00006 0.00014 0.00075
Cs1 0.00040 0.00024 -0.00113
Cs2 -0.00001 0.00004 0.00010
Cs3 -0.00007 0.00003 0.00047
Cs4 -0.00098 -0.00069 -0.00183
Cs5 -0.00002 0.00015 0.00003
Cs6 -0.00006 -0.00014 -0.00018
Cs7 -0.00040 -0.00030 -0.00130
Cs8 -0.00006 0.00007 0.00012
Cs9 0.00005 0.00005 0.00041
Cs10 0.00063 0.00077 -0.00198
Cs11 0.00002 0.00029 0.00003
Cs12 -0.00001 -0.00011 -0.00015
Eu1 -0.00015 -0.00006 0.00144
Eu2 0.00013 -0.00002 0.00090
Hg1 -0.00061 0.00000 0.00232
Hg2 0.00020 0.00036 -0.00123
Hg3 0.00021 -0.00015 -0.00145
Hg4 0.00448 -0.00434 -0.00170
Pb1 0.00086 0.00012 0.00116
Pb2 -0.00053 -0.00034 0.00060

Cl2 moved by 0.01500 0.00000 -0.00001; energy -214750.446708
Cl1 -0.00041 0.00041 0.00033
Cl2 -0.04502 -0.02499 -0.00016
Cl3 0.00023 -0.00016 0.00013
Cl4 0.00060 -0.00065 -0.00003
Cl5 0.00008 -0.00002 -0.00224
Cl6 0.00005 0.00029 -0.00139
Cl7 -0.00019 -0.00015 0.00028
Cl8 0.00016 0.00023 0.00054
Cl9 -0.00012 0.00029 0.00002
Cl10 0.00026 -0.00021 -0.00011
Cl11 -0.00014 -0.00009 -0.00002
Cl12 -0.00005 -0.00001 -0.00152
Cl13 -0.00505 0.00229 -0.00015
Cl14 0.00019 -0.00016 0.00026
Cl15 0.00088 0.00093 0.00010
Cl16 0.00035 -0.00008 0.00020
Cl17 0.00068 0.00024 -0.00444
Cl18 0.00020 -0.00002 0.00136
Cl19 -0.00179 0.00184 0.00050
Cl20 0.02401 0.01658 -0.00077
Cl21 -0.00021 -0.00008 0.00019
Cl22 -0.00051 0.00056 0.00029
Cl23 0.00002 -0.00001 -0.00320
Cl24 -0.00005 -0.00013 0.00387
Cl25 0.00014 0.00012 0.00020
Cl26 -0.00050 -0.00039 0.00040
Cl27 0.00033 -0.00050 0.00011
Cl28 -0.00021 -0.00005 0.00002
Cl29 0.00006 -0.00023 0.00049
Cl30 0.00062 -0.00014 -0.00047
Cl31 0.00546 -0.00235 0.00027
Cl32 -0.00013 0.00010 0.00013
Cl33 -0.00097 -0.00083 0.00016
Cl34 -0.00016 0.00001 -0.00054
Cl35 -0.00030 0.00040 0.00202
Cl36 -0.00018 0.00009 0.00017
Ca1 -0.00043 0.00012 -0.00146
Ca2 -0.00040 0.00034 -0.00020
Sr1 0.00008 0.00020 0.00086
Sr2 0.00006 0.00014 -0.00010
Cs1 0.00019 -0.00003 0.00043
Cs2 0.00141 -0.00096 -0.00286
Cs3 -0.00007 0.00002 -0.00004
Cs4 -0.00032 -0.00005 0.00042
Cs5 -0.00035 0.00046 0.00030
Cs6 -0.00006 -0.00013 -0.00064
Cs7 -0.00006 -0.00001 0.00038
Cs8 -0.00040 0.00038 -0.00113
Cs9 0.00005 0.00006 -0.00013
Cs10 -0.00014 -0.00001 0.00043
Cs11 0.00124 -0.00062 0.00194
Cs12 -0.00001 -0.00011 -0.00060
Eu1 -0.00015 -0.00006 0.00048
Eu2 0.00012 -0.00010 0.00173
Hg1 -0.00042 -0.00020 0.00063
Hg2 0.00013 0.00043 -0.00124
Hg3 0.00039 -0.00032 0.00119
Hg4 0.00193 -0.00176 0.00115
Pb1 0.01618 0.00915 0.00126
Pb2 0.00253 0.00004 0.00018

Cl2 moved by -0.01500 0.00000 0.00001; energy -214750.446712
Cl1 -0.00038 0.00039 0.00031
Cl2 0.04383 0.02486 0.00064
Cl3 -0.00038 -0.00046 -0.00004
Cl4 0.00060 -0.00064 -0.00003
Cl5 0.00008 -0.00002 -0.00226
Cl6 0.00003 -0.00032 0.00260
Cl7 -0.00020 -0.00015 0.00027
Cl8 0.00022 0.00029 0.00054
Cl9 0.00052 0.00051 -0.00018
Cl10 -0.00043 -0.00002 0.00005
Cl11 -0.00013 -0.00009 0.00016
Cl12 -0.00005 -0.00002 -0.00118
Cl13 0.00555 -0.00250 0.00025
Cl14 0.00018 -0.00017 0.00025
Cl15 0.00088 0.00093 0.00010
Cl16 0.00089 -0.00036 0.00026
Cl17 -0.00001 -0.00017 0.00254
Cl18 0.00020 -0.00002 0.00136
Cl19 -0.00182 0.00186 0.00048
Cl20 -0.02404 -0.01678 0.00123
Cl21 0.00035 0.00028 -0.00001
Cl22 -0.00051 0.00056 0.00029
Cl23 0.00002 -0.00001 -0.00320
Cl24 -0.00006 -0.00010 -0.00314
Cl25 0.00015 0.00012 0.00020
Cl26 -0.00056 -0.00045 0.00040
Cl27 -0.00050 -0.00056 -0.00036
Cl28 0.00062 -0.00024 0.00026
Cl29 0.00006 -0.00023 0.00025
Cl30 0.00062 -0.00013 -0.00071
Cl31 -0.00594 0.00246 0.00049
Cl32 -0.00012 0.00011 0.00013
Cl33 -0.00097 -0.00083 0.00016
Cl34 -0.00071 0.00030 -0.00047
Cl35 -0.00014 0.00043 -0.00185
Cl36 -0.00018 0.00009 0.00016
Ca1 -0.00038 0.00020 0.00086
Ca2 -0.00043 0.00028 0.00136
Sr1 0.00004 0.00013 -0.00062
Sr2 0.00006 0.00014 -0.00012
Cs1 0.00019 -0.00003 0.00043
Cs2 -0.00144 0.00106 0.00216
Cs3 -0.00007 0.00003 -0.00008
Cs4 -0.00031 -0.00006 0.00046
Cs5 0.00033 -0.00015 -0.00124
Cs6 -0.00006 -0.00013 -0.00063
Cs7 -0.00006 -0.00001 0.00039
Cs8 0.00030 -0.00024 0.00040
Cs9 0.00005 0.00005 -0.00011
Cs10 -0.00015 0.00000 0.00052
Cs11 -0.00123 0.00123 -0.00293
Cs12 -0.00001 -0.00011 -0.00060
Eu1 -0.00015 -0.00006 0.00053
Eu2 0.00019 -0.00005 -0.00045
Hg1 -0.00042 -0.00020 0.00064
Hg2 0.00013 0.00043 -0.00123
Hg3 0.00039 -0.00032 0.00110
Hg4 0.00193 -0.00176 0.00125
Pb1 -0.01299 -0.00803 -0.00090
Pb2 -0.00379 -0.00119 -0.00110

Cl2 moved by 0.00001 0.01500 0.00000; energy -214750.446718
Cl1 -0.00041 0.00042 0.00034
Cl2 -0.02449 -0.04342 -0.00034
Cl3 0.00006 0.00000 -0.00001
Cl4 0.00060 -0.00065 -0.00003
Cl5 0.00008 -0.00002 -0.00224
Cl6 0.00026 0.00037 -0.00292
Cl7 -0.00019 -0.00016 0.00028
Cl8 0.00017 0.00024 0.00054
Cl9 0.00008 0.00005 -0.00010
Cl10 -0.00002 -0.00050 0.00013
Cl11 -0.00013 -0.00009 -0.00006
Cl12 -0.00005 -0.00002 -0.00146
Cl13 -0.00212 0.00557 -0.00005
Cl14 0.00019 -0.00016 0.00026
Cl15 0.00088 0.00093 0.00010
Cl16 0.00046 0.00005 0.00033
Cl17 0.00061 0.00004 -0.00290
Cl18 0.00020 -0.00002 0.00136
Cl19 -0.00179 0.00184 0.00051
Cl20 0.01650 0.02369 -0.00077
Cl21 -0.00010 -0.00019 0.00003
Cl22 -0.00051 0.00056 0.00029
Cl23 0.00002 -0.00001 -0.00320
Cl24 -0.00004 -0.00018 0.00228
Cl25 0.00014 0.00012 0.00021
Cl26 -0.00051 -0.00039 0.00040
Cl27 -0.00002 -0.00009 -0.00028
Cl28 0.00012 0.00018 0.00025
Cl29 0.00006 -0.00023 0.00045
Cl30 0.00062 -0.00013 -0.00044
Cl31 0.00215 -0.00519 0.00017
Cl32 -0.00013 0.00010 0.00013
Cl33 -0.00097 -0.00083 0.00016
Cl34 -0.00028 -0.00011 -0.00041
Cl35 -0.00025 0.00039 0.00354
Cl36 -0.00018 0.00009 0.00018
Ca1 -0.00039 0.00016 -0.00105
Ca2 -0.00046 0.00026 -0.00061
Sr1 0.00004 0.00015 0.00120
Sr2 0.00006 0.00014 -0.00010
Cs1 0.00019 -0.00003 0.00042
Cs2 -0.00103 0.00149 0.00223
Cs3 -0.00007 0.00003 -0.00009
Cs4 -0.00031 -0.00006 0.00042
Cs5 0.00029 -0.00019 -0.00124
Cs6 -0.00006 -0.00013 -0.00064
Cs7 -0.00006 -0.00001 0.00038
Cs8 0.00027 -0.00029 0.00044
Cs9 0.00005 0.00005 -0.00012
Cs10 -0.00015 0.00000 0.00048
Cs11 -0.00094 0.00150 -0.00288
Cs12 -0.00001 -0.00011 -0.00061
Eu1 -0.00015 -0.00006 0.00047
Eu2 0.00020 -0.00005 0.00135
Hg1 -0.00042 -0.00020 0.00063
Hg2 0.00013 0.00043 -0.00125
Hg3 0.00039 -0.00032 0.00117
Hg4 0.00193 -0.00176 0.00114
Pb1 0.00173 0.00339 0.00076
Pb2 0.00759 0.01348 0.00076

Cl2 moved by -0.00001 -0.01500 0.00000; energy -214750.446702
Cl1 -0.00038 0.00039 0.00031
Cl2 0.02538 0.04537 0.00087
Cl3 -0.00022 -0.00062 0.00010
Cl4 0.00060 -0.00064 -0.00003
Cl5 0.00008 -0.00002 -0.00226
Cl6 -0.00018 -0.00040 0.00417
Cl7 -0.00020 -0.00015 0.00027
Cl8 0.00021 0.00028 0.00054
Cl9 0.00032 0.00075 -0.00006
Cl10 -0.00015 0.00027 -0.00019
Cl11 -0.00014 -0.00009 0.00021
Cl12 -0.00005 -0.00001 -0.00125
Cl13 0.00272 -0.00581 0.00016
Cl14 0.00018 -0.00017 0.00025
Cl15 0.00088 0.00093 0.00010
Cl16 0.00077 -0.00049 0.00013
Cl17 0.00006 0.00002 0.00104
Cl18 0.00020 -0.00002 0.00135
Cl19 -0.00182 0.00186 0.00048
Cl20 -0.01694 -0.02431 0.00125
Cl21 0.00024 0.00039 0.00015
Cl22 -0.00051 0.00056 0.00029
Cl23 0.00002 -0.00001 -0.00321
Cl24 -0.00006 -0.00004 -0.00160
Cl25 0.00015 0.00012 0.00020
Cl26 -0.00055 -0.00044 0.00040
Cl27 -0.00014 -0.00097 0.00004
Cl28 0.00029 -0.00047 0.00003
Cl29 0.00007 -0.00023 0.00028
Cl30 0.00062 -0.00014 -0.00075
Cl31 -0.00265 0.00539 0.00060
Cl32 -0.00012 0.00011 0.00012
Cl33 -0.00097 -0.00083 0.00016
Cl34 -0.00059 0.00043 -0.00059
Cl35 -0.00019 0.00044 -0.00341
Cl36 -0.00018 0.00009 0.00015
Ca1 -0.00042 0.00015 0.00046
Ca2 -0.00037 0.00036 0.00178
Sr1 0.00008 0.00017 -0.00097
Sr2 0.00006 0.00014 -0.00012
Cs1 0.00019 -0.00003 0.00043
Cs2 0.00098 -0.00141 -0.00293
Cs3 -0.00007 0.00003 -0.00002
Cs4 -0.00032 -0.00005 0.00046
Cs5 -0.00031 0.00049 0.00030
Cs6 -0.00006 -0.00013 -0.00063
Cs7 -0.00006 -0.00001 0.00039
Cs8 -0.00037 0.00041 -0.00116
Cs9 0.00005 0.00005 -0.00011
Cs10 -0.00014 -0.00001 0.00047
Cs11 0.00093 -0.00091 0.00189
Cs12 -0.00001 -0.00011 -0.00060
Eu1 -0.00015 -0.00006 0.00053
Eu2 0.00011 -0.00010 -0.00010
Hg1 -0.00042 -0.00020 0.00064
Hg2 0.00013 0.00043 -0.00122
Hg3 0.00039 -0.00032 0.00112
Hg4 0.00193 -0.00176 0.00126
Pb1 0.00046 -0.00296 -0.00044
Pb2 -0.00953 -0.01562 -0.00172

Cl2 moved by 0.00001 0.00000 0.01500; energy -214750.446923
Cl1 -0.00036 0.00037 0.00058
Cl2 -0.00012 -0.00058 -0.01622
Cl3 -0.00021 -0.00020 0.00048
Cl4 0.00060 -0.00065 0.00023
Cl5 0.00008 -0.00002 -0.00157
Cl6 -0.00113 -0.00179 -0.00121
Cl7 -0.00019 -0.00014 0.00067
Cl8 0.00015 0.00022 0.00081
Cl9 0.00009 0.00055 0.00039
Cl10 -0.00027 -0.00033 0.00047
Cl11 -0.00013 -0.00009 0.00075
Cl12 -0.00005 -0.00001 -0.00066
Cl13 0.00003 -0.00002 -0.00123
Cl14 0.00017 -0.00016 0.00065
Cl15 0.00089 0.00093 0.00036
Cl16 0.00055 -0.00030 0.00048
Cl17 -0.00133 -0.00108 -0.00265
Cl18 0.00020 -0.00002 0.00208
Cl19 -0.00184 0.00189 0.00075
Cl20 0.00090 0.00080 -0.00068
Cl21 0.00017 0.00003 0.00041
Cl22 -0.00051 0.00056 0.00055
Cl23 0.00003 -0.00001 -0.00256
Cl24 0.00126 0.00079 -0.00160
Cl25 0.00014 0.00011 0.00060
Cl26 -0.00049 -0.00037 0.00068
Cl27 0.00019 -0.00084 0.00070
Cl28 0.00046 -0.00002 0.00064
Cl29 0.00007 -0.00023 0.00111
Cl30 0.00061 -0.00015 0.00015
Cl31 -0.00013 -0.00011 -0.00090
Cl32 -0.00011 0.00010 0.00053
Cl33 -0.00098 -0.00083 0.00042
Cl34 -0.00036 0.00023 -0.00025
Cl35 0.00064 0.00164 -0.00181
Cl36 -0.00018 0.00009 0.00092
Ca1 -0.00033 0.00022 -0.00100
Ca2 -0.00035 0.00042 -0.00012
Sr1 0.00001 0.00009 -0.00069
Sr2 0.00005 0.00014 -0.00108
Cs1 0.00019 -0.00003 0.00008
Cs2 -0.00283 0.00292 0.00679
Cs3 -0.00007 0.00003 -0.00067
Cs4 -0.00032 -0.00005 -0.00004
Cs5 0.00069 -0.00054 -0.00022
Cs6 -0.00006 -0.00013 -0.00110
Cs7 -0.00006 -0.00001 0.00003
Cs8 -0.00078 0.00080 -0.00007
Cs9 0.00006 0.00005 -0.00070
Cs10 -0.00014 -0.00001 -0.00005
Cs11 0.00246 -0.00208 0.00609
Cs12 -0.00002 -0.00011 -0.00107
Eu1 -0.00015 -0.00006 -0.00048
Eu2 0.00005 -0.00013 -0.00017
Hg1 -0.00042 -0.00020 -0.00020
Hg2 0.00013 0.00043 -0.00210
Hg3 0.00039 -0.00032 0.00026
Hg4 0.00193 -0.00176 0.00034
Pb1 0.00086 0.00017 0.00635
Pb2 -0.00034 -0.00006 0.00581

Cl2 moved by -0.00001 0.00000 -0.01500; energy -214750.446916
Cl1 -0.00043 0.00044 0.00006
Cl2 0.00079 0.00067 0.01672
Cl3 0.00005 -0.00042 -0.00038
Cl4 0.00060 -0.00064 -0.00029
Cl5 0.00008 -0.00002 -0.00293
Cl6 0.00118 0.00171 0.00242
Cl7 -0.00020 -0.00016 -0.00012
Cl8 0.00024 0.00030 0.00027
Cl9 0.00031 0.00025 -0.00056
Cl10 0.00009 0.00009 -0.00053
Cl11 -0.00014 -0.00009 -0.00060
Cl12 -0.00005 -0.00002 -0.00204
Cl13 0.00048 -0.00023 0.00134
Cl14 0.00020 -0.00017 -0.00014
Cl15 0.00088 0.00092 -0.00016
Cl16 0.00069 -0.00014 -0.00002
Cl17 0.00204 0.00118 0.00079
Cl18 0.00020 -0.00002 0.00063
Cl19 -0.00177 0.00181 0.00023
Cl20 -0.00111 -0.00123 0.00115
Cl21 -0.00003 0.00017 -0.00022
Cl22 -0.00050 0.00055 0.00003
Cl23 0.00002 -0.00001 -0.00384
Cl24 -0.00132 -0.00098 0.00228
Cl25 0.00015 0.00013 -0.00020
Cl26 -0.00058 -0.00046 0.00013
Cl27 -0.00036 -0.00021 -0.00096
Cl28 -0.00004 -0.00028 -0.00035
Cl29 0.00006 -0.00023 -0.00037
Cl30 0.00063 -0.00013 -0.00133
Cl31 -0.00034 0.00030 0.00168
Cl32 -0.00013 0.00011 -0.00027
Cl33 -0.00097 -0.00083 -0.00010
Cl34 -0.00051 0.00008 -0.00075
Cl35 -0.00111 -0.00085 0.00199
Cl36 -0.00018 0.00009 -0.00059
Ca1 -0.00047 0.00010 0.00040
Ca2 -0.00049 0.00020 0.00127
Sr1 0.00011 0.00023 0.00094
Sr2 0.00006 0.00014 0.00086
Cs1 0.00019 -0.00003 0.00078
Cs2 0.00263 -0.00267 -0.00721
Cs3 -0.00007 0.00003 0.00056
Cs4 -0.00031 -0.00006 0.00092
Cs5 -0.00073 0.00087 -0.00075
Cs6 -0.00006 -0.00013 -0.00016
Cs7 -0.00006 -0.00001 0.00074
Cs8 0.00066 -0.00065 -0.00063
Cs9 0.00005 0.00006 0.00047
Cs10 -0.00016 0.00001 0.00100
Cs11 -0.00261 0.00283 -0.00736
Cs12 -0.00001 -0.00011 -0.00013
Eu1 -0.00014 -0.00006 0.00148
Eu2 0.00026 -0.00002 0.00142
Hg1 -0.00042 -0.00020 0.00146
Hg2 0.00013 0.00043 -0.00037
Hg3 0.00039 -0.00032 0.00203
Hg4 0.00193 -0.00176 0.00205
Pb1 0.00067 -0.00004 -0.00604
Pb2 -0.00062 -0.00043 -0.00670

Cl3 moved by 0.01500 0.00000 -0.00001; energy -214750.446584
Cl1 -0.00040 0.00040 0.00032
Cl2 0.00041 0.00041 0.00012
Cl3 -0.06126 -0.04503 0.00023
Cl4 0.00058 -0.00063 -0.00003
Cl5 0.00008 -0.00002 -0.00225
Cl6 0.00111 0.00086 -0.00272
Cl7 -0.00059 -0.00007 0.00007
Cl8 0.00019 0.00026 0.00054
Cl9 0.00022 0.00042 -0.00009
Cl10 -0.00245 0.00110 -0.00001
Cl11 0.00105 0.00085 0.00308
Cl12 -0.00005 -0.00002 -0.00135
Cl13 0.00058 -0.00022 0.00018
Cl14 -0.00008 -0.00031 0.00038
Cl15 0.00086 0.00091 0.00010
Cl16 0.00064 -0.00024 0.00022
Cl17 0.00034 0.00004 -0.00059
Cl18 0.00019 -0.00001 0.00149
Cl19 -0.00180 0.00185 0.00049
Cl20 -0.00038 -0.00040 0.00013
Cl21 0.00612 0.00454 0.00015
Cl22 -0.00049 0.00054 0.00028
Cl23 0.00002 -0.00001 -0.00322
Cl24 0.00042 0.00129 0.00320
Cl25 0.00045 0.00005 0.00008
Cl26 -0.00053 -0.00042 0.00040
Cl27 -0.00010 -0.00055 -0.00013
Cl28 0.01173 -0.00139 0.00017
Cl29 0.00051 0.00113 -0.00216
Cl30 0.00062 -0.00014 -0.00062
Cl31 -0.00062 0.00019 0.00060
Cl32 0.00019 0.00024 0.00028
Cl33 -0.00095 -0.00081 0.00016
Cl34 -0.00046 0.00017 -0.00051
Cl35 -0.00022 0.00041 -0.00033
Cl36 -0.00018 0.00009 0.00003
Ca1 0.01213 0.01632 -0.00054
Ca2 -0.00042 0.00031 0.00068
Sr1 0.02732 0.02070 -0.00006
Sr2 0.00009 0.00014 -0.00120
Cs1 0.00019 -0.00003 0.00043
Cs2 -0.00041 0.00063 0.00063
Cs3 -0.00047 0.00061 -0.00108
Cs4 -0.00032 -0.00005 0.00045
Cs5 -0.00002 0.00016 -0.00049
Cs6 -0.00006 -0.00013 -0.00065
Cs7 -0.00006 -0.00001 0.00039
Cs8 0.00184 -0.00110 0.00186
Cs9 0.00193 -0.00109 -0.00231
Cs10 -0.00015 0.00000 0.00048
Cs11 0.00002 0.00029 -0.00044
Cs12 -0.00002 -0.00012 -0.00058
Eu1 -0.00013 0.00000 0.00137
Eu2 0.00016 -0.00008 0.00058
Hg1 -0.00042 -0.00020 0.00060
Hg2 0.00013 0.00043 -0.00118
Hg3 0.00039 -0.00032 0.00115
Hg4 0.00193 -0.00176 0.00122
Pb1 0.00088 0.00022 -0.00100
Pb2 -0.00048 -0.00032 0.00101

Cl3 moved by -0.01500 0.00000 0.00001; energy -214750.446592
Cl1 -0.00039 0.00040 0.00033
Cl2 -0.00019 0.00013 0.00038
Cl3 0.05996 0.04388 -0.00013
Cl4 0.00062 -0.00066 -0.00002
Cl5 0.00008 -0.00002 -0.00225
Cl6 -0.00104 -0.00088 0.00389
Cl7 0.00019 -0.00023 0.00048
Cl8 0.00019 0.00026 0.00055
Cl9 0.00018 0.00038 -0.00007
Cl10 0.00225 -0.00132 -0.00005
Cl11 -0.00132 -0.00103 -0.00291
Cl12 -0.00005 -0.00002 -0.00136
Cl13 -0.00007 -0.00002 -0.00008
Cl14 0.00045 -0.00002 0.00013
Cl15 0.00090 0.00094 0.00010
Cl16 0.00060 -0.00020 0.00023
Cl17 0.00033 0.00004 -0.00126
Cl18 0.00020 -0.00002 0.00122
Cl19 -0.00180 0.00185 0.00050
Cl20 0.00019 -0.00006 0.00033
Cl21 -0.00593 -0.00431 0.00004
Cl22 -0.00053 0.00057 0.00029
Cl23 0.00002 -0.00001 -0.00318
Cl24 -0.00049 -0.00150 -0.00253
Cl25 -0.00016 0.00019 0.00032
Cl26 -0.00053 -0.00042 0.00041
Cl27 -0.00006 -0.00051 -0.00011
Cl28 -0.01139 0.00104 0.00011
Cl29 -0.00036 -0.00159 0.00290
Cl30 0.00062 -0.00014 -0.00057
Cl31 0.00015 0.00000 0.00017
Cl32 -0.00044 -0.00003 -0.00002
Cl33 -0.00099 -0.00085 0.00016
Cl34 -0.00042 0.00014 -0.00050
Cl35 -0.00022 0.00041 0.00050
Cl36 -0.00018 0.00009 0.00030
Ca1 -0.01331 -0.01686 -0.00005
Ca2 -0.00042 0.00031 0.00048
Sr1 -0.02566 -0.01909 0.00028
Sr2 0.00003 0.00014 0.00098
Cs1 0.00019 -0.00003 0.00042
Cs2 0.00042 -0.00056 -0.00140
Cs3 0.00036 -0.00056 0.00097
Cs4 -0.00032 -0.00005 0.00043
Cs5 -0.00001 0.00016 -0.00045
Cs6 -0.00006 -0.00013 -0.00062
Cs7 -0.00006 -0.00001 0.00038
Cs8 -0.00198 0.00129 -0.00265
Cs9 -0.00185 0.00124 0.00215
Cs10 -0.00015 0.00000 0.00047
Cs11 0.00001 0.00029 -0.00048
Cs12 -0.00001 -0.00011 -0.00063
Eu1 -0.00016 -0.00013 -0.00037
Eu2 0.00015 -0.00008 0.00068
Hg1 -0.00042 -0.00020 0.00067
Hg2 0.00013 0.00043 -0.00129
Hg3 0.00039 -0.00032 0.00114
Hg4 0.00193 -0.00176 0.00118
Pb1 0.00084 0.00001 0.00131
Pb2 -0.00058 -0.00036 -0.00191

Cl3 moved by 0.00001 0.01500 0.00000; energy -214750.446574
Cl1 -0.00040 0.00040 0.00032
Cl2 0.00026 0.00058 0.00036
Cl3 -0.04423 -0.06193 0.00027
Cl4 0.00058 -0.00062 -0.00003
Cl5 0.00008 -0.00002 -0.00224
Cl6 0.00088 0.00030 -0.00162
Cl7 -0.00025 0.00018 0.00044
Cl8 0.00019 0.00026 0.00054
Cl9 0.00022 0.00042 -0.00009
Cl10 -0.00219 0.01143 0.00001
Cl11 0.00078 0.00024 0.00204
Cl12 -0.00005 -0.00002 -0.00133
Cl13 0.00034 -0.00054 -0.00020
Cl14 0.00004 -0.00044 0.00016
Cl15 0.00086 0.00091 0.00010
Cl16 0.00063 -0.00024 0.00022
Cl17 0.00034 0.00004 -0.00046
Cl18 0.00020 -0.00002 0.00149
Cl19 -0.00180 0.00185 0.00049
Cl20 -0.00028 -0.00052 0.00030
Cl21 0.00448 0.00635 0.00016
Cl22 -0.00049 0.00054 0.00029
Cl23 0.00002 -0.00001 -0.00321
Cl24 0.00135 0.00158 0.00468
Cl25 0.00021 -0.00029 0.00044
Cl26 -0.00053 -0.00042 0.00041
Cl27 -0.00010 -0.00055 -0.00012
Cl28 0.00233 -0.00248 0.00017
Cl29 0.00143 0.00141 -0.00350
Cl30 0.00062 -0.00014 -0.00060
Cl31 -0.00030 0.00044 0.00021
Cl32 0.00002 0.00042 -0.00001
Cl33 -0.00095 -0.00081 0.00016
Cl34 -0.00046 0.00018 -0.00051
Cl35 -0.00022 0.00041 -0.00023
Cl36 -0.00018 0.00009 0.00000
Ca1 0.01721 0.02589 -0.00064
Ca2 -0.00042 0.00031 0.00066
Sr1 0.01870 0.01314 0.00000
Sr2 0.00011 0.00015 -0.00094
Cs1 0.00019 -0.00003 0.00043
Cs2 0.00058 -0.00023 -0.00136
Cs3 0.00052 -0.00025 0.00093
Cs4 -0.00032 -0.00005 0.00044
Cs5 -0.00002 0.00016 -0.00043
Cs6 -0.00006 -0.00013 -0.00063
Cs7 -0.00006 -0.00001 0.00038
Cs8 -0.00127 0.00205 -0.00263
Cs9 -0.00115 0.00203 0.00213
Cs10 -0.00015 0.00000 0.00048
Cs11 0.00002 0.00029 -0.00046
Cs12 -0.00002 -0.00012 -0.00064
Eu1 -0.00013 -0.00002 0.00169
Eu2 0.00016 -0.00008 0.00055
Hg1 -0.00042 -0.00020 0.00059
Hg2 0.00013 0.00043 -0.00119
Hg3 0.00039 -0.00032 0.00113
Hg4 0.00193 -0.00176 0.00121
Pb1 0.00090 0.00019 -0.00144
Pb2 -0.00046 -0.00033 0.00064

Cl3 moved by -0.00001 -0.01500 0.00000; energy -214750.446577
Cl1 -0.00039 0.00040 0.00032
Cl2 -0.00004 -0.00004 0.00014
Cl3 0.04472 0.06273 -0.00018
Cl4 0.00062 -0.00067 -0.00003
Cl5 0.00008 -0.00002 -0.00226
Cl6 -0.00081 -0.00034 0.00282
Cl7 -0.00014 -0.00048 0.00011
Cl8 0.00019 0.00026 0.00054
Cl9 0.00018 0.00038 -0.00008
Cl10 0.00207 -0.01174 -0.00007
Cl11 -0.00105 -0.00044 -0.00189
Cl12 -0.00005 -0.00002 -0.00137
Cl13 0.00017 0.00030 0.00030
Cl14 0.00033 0.00010 0.00035
Cl15 0.00090 0.00095 0.00010
Cl16 0.00060 -0.00020 0.00023
Cl17 0.00033 0.00004 -0.00139
Cl18 0.00020 -0.00002 0.00123
Cl19 -0.00180 0.00185 0.00050
Cl20 0.00009 0.00007 0.00016
Cl21 -0.00437 -0.00619 0.00003
Cl22 -0.00052 0.00058 0.00029
Cl23 0.00002 -0.00001 -0.00319
Cl24 -0.00146 -0.00179 -0.00404
Cl25 0.00008 0.00053 -0.00004
Cl26 -0.00053 -0.00042 0.00040
Cl27 -0.00006 -0.00051 -0.00012
Cl28 -0.00193 0.00222 0.00011
Cl29 -0.00131 -0.00187 0.00428
Cl30 0.00062 -0.00014 -0.00058
Cl31 -0.00017 -0.00025 0.00056
Cl32 -0.00026 -0.00021 0.00026
Cl33 -0.00099 -0.00085 0.00016
Cl34 -0.00042 0.00014 -0.00050
Cl35 -0.00022 0.00041 0.00041
Cl36 -0.00018 0.00009 0.00033
Ca1 -0.01940 -0.02727 0.00006
Ca2 -0.00042 0.00031 0.00050
Sr1 -0.01775 -0.01245 0.00023
Sr2 0.00000 0.00014 0.00072
Cs1 0.00019 -0.00003 0.00043
Cs2 -0.00058 0.00028 0.00059
Cs3 -0.00065 0.00028 -0.00104
Cs4 -0.00032 -0.00005 0.00044
Cs5 -0.00001 0.00016 -0.00051
Cs6 -0.00006 -0.00013 -0.00063
Cs7 -0.00006 -0.00001 0.00038
Cs8 0.00111 -0.00187 0.00182
Cs9 0.00121 -0.00189 -0.00228
Cs10 -0.00015 0.00000 0.00048
Cs11 0.00001 0.00029 -0.00046
Cs12 -0.00001 -0.00011 -0.00056
Eu1 -0.00016 -0.00011 -0.00071
Eu2 0.00015 -0.00008 0.00070
Hg1 -0.00042 -0.00020 0.00068
Hg2 0.00013 0.00043 -0.00128
Hg3 0.00039 -0.00032 0.00116
Hg4 0.00193 -0.00176 0.00119
Pb1 0.00082 0.00004 0.00176
Pb2 -0.00060 -0.00035 -0.00155

Cl3 moved by 0.00001 0.00000 0.01500; energy -214750.446907
Cl1 -0.00035 0.00036 0.00069
Cl2 0.00019 0.00021 0.00068
Cl3 0.00022 -0.00031 -0.01815
Cl4 0.00061 -0.00065 0.00034
Cl5 0.00008 -0.00002 -0.00130
Cl6 -0.00152 -0.00128 0.00096
Cl7 -0.00001 -0.00007 0.00091
Cl8 0.00015 0.00022 0.00093
Cl9 0.00019 0.00040 0.00044
Cl10 -0.00007 -0.00015 -0.00284
Cl11 0.00157 0.00128 0.00022
Cl12 -0.00005 -0.00002 -0.00026
Cl13 0.00037 0.00000 0.00055
Cl14 0.00027 -0.00023 0.00070
Cl15 0.00089 0.00093 0.00047
Cl16 0.00062 -0.00021 0.00076
Cl17 0.00034 0.00004 0.00035
Cl18 0.00020 -0.00002 0.00236
Cl19 -0.00185 0.00189 0.00086
Cl20 -0.00020 -0.00017 0.00055
Cl21 0.00001 0.00004 -0.00183
Cl22 -0.00051 0.00056 0.00066
Cl23 0.00003 -0.00001 -0.00229
Cl24 0.00182 0.00235 0.00164
Cl25 0.00005 -0.00004 0.00083
Cl26 -0.00049 -0.00037 0.00079
Cl27 -0.00007 -0.00053 0.00040
Cl28 0.00017 -0.00012 -0.00266
Cl29 -0.00181 -0.00269 0.00147
Cl30 0.00062 -0.00014 0.00050
Cl31 -0.00040 0.00002 0.00089
Cl32 -0.00021 0.00017 0.00068
Cl33 -0.00098 -0.00084 0.00053
Cl34 -0.00044 0.00015 0.00003
Cl35 -0.00022 0.00041 0.00126
Cl36 -0.00018 0.00009 0.00122
Ca1 -0.00038 0.00019 0.00568
Ca2 -0.00042 0.00031 -0.00080
Sr1 -0.00019 -0.00002 0.00526
Sr2 0.00010 0.00019 -0.00135
Cs1 0.00019 -0.00003 -0.00007
Cs2 0.00082 -0.00079 0.00022
Cs3 -0.00089 0.00084 0.00052
Cs4 -0.00032 -0.00005 -0.00023
Cs5 -0.00002 0.00016 -0.00123
Cs6 -0.00006 -0.00013 -0.00130
Cs7 -0.00006 -0.00001 -0.00012
Cs8 0.00215 -0.00226 0.00522
Cs9 -0.00229 0.00251 0.00561
Cs10 -0.00015 0.00000 -0.00019
Cs11 0.00001 0.00029 -0.00120
Cs12 -0.00002 -0.00011 -0.00129
Eu1 -0.00019 -0.00012 -0.00090
Eu2 0.00015 -0.00008 -0.00077
Hg1 -0.00042 -0.00020 -0.00054
Hg2 0.00013 0.00043 -0.00246
Hg3 0.00039 -0.00032 -0.00013
Hg4 0.00193 -0.00176 0.00000
Pb1 0.00092 0.00022 -0.00143
Pb2 -0.00060 -0.00039 -0.00182

Cl3 moved by -0.00001 0.00000 -0.01500; energy -214750.446906
Cl1 -0.00044 0.00045 -0.00003
Cl2 0.00003 0.00033 -0.00018
Cl3 0.00000 -0.00067 0.01825
Cl4 0.00059 -0.00064 -0.00040
Cl5 0.00008 -0.00002 -0.00320
Cl6 0.00163 0.00127 0.00023
Cl7 -0.00038 -0.00023 -0.00036
Cl8 0.00023 0.00030 0.00017
Cl9 0.00021 0.00040 -0.00062
Cl10 -0.00012 -0.00007 0.00278
Cl11 -0.00180 -0.00144 -0.00006
Cl12 -0.00005 -0.00001 -0.00244
Cl13 0.00015 -0.00025 -0.00044
Cl14 0.00010 -0.00011 -0.00019
Cl15 0.00088 0.00092 -0.00027
Cl16 0.00062 -0.00023 -0.00030
Cl17 0.00033 0.00003 -0.00221
Cl18 0.00019 -0.00002 0.00036
Cl19 -0.00176 0.00181 0.00014
Cl20 0.00000 -0.00028 -0.00008
Cl21 0.00013 0.00017 0.00201
Cl22 -0.00050 0.00055 -0.00008
Cl23 0.00002 -0.00001 -0.00411
Cl24 -0.00195 -0.00262 -0.00100
Cl25 0.00024 0.00027 -0.00043
Cl26 -0.00057 -0.00046 0.00003
Cl27 -0.00009 -0.00053 -0.00065
Cl28 0.00026 -0.00016 0.00295
Cl29 0.00190 0.00218 -0.00071
Cl30 0.00062 -0.00014 -0.00169
Cl31 -0.00008 0.00017 -0.00012
Cl32 -0.00003 0.00004 -0.00042
Cl33 -0.00097 -0.00082 -0.00021
Cl34 -0.00044 0.00017 -0.00104
Cl35 -0.00022 0.00041 -0.00109
Cl36 -0.00018 0.00009 -0.00088
Ca1 -0.00029 0.00034 -0.00626
Ca2 -0.00041 0.00031 0.00195
Sr1 0.00011 0.00020 -0.00501
Sr2 0.00001 0.00010 0.00113
Cs1 0.00019 -0.00003 0.00094
Cs2 -0.00083 0.00086 -0.00102
Cs3 0.00076 -0.00079 -0.00060
Cs4 -0.00032 -0.00005 0.00110
Cs5 -0.00002 0.00016 0.00028
Cs6 -0.00006 -0.00013 0.00003
Cs7 -0.00006 -0.00001 0.00089
Cs8 -0.00242 0.00257 -0.00619
Cs9 0.00224 -0.00224 -0.00559
Cs10 -0.00015 0.00000 0.00113
Cs11 0.00002 0.00029 0.00027
Cs12 -0.00001 -0.00011 0.00008
Eu1 -0.00010 0.00000 0.00189
Eu2 0.00016 -0.00008 0.00204
Hg1 -0.00042 -0.00020 0.00180
Hg2 0.00013 0.00043 -0.00001
Hg3 0.00039 -0.00032 0.00242
Hg4 0.00193 -0.00176 0.00241
Pb1 0.00080 0.00001 0.00175
Pb2 -0.00046 -0.00029 0.00092

Cl4 moved by 0.01500 0.00000 -0.00001; energy -214750.446753
Cl1 0.00104 -0.00070 0.00083
Cl2 0.00011 0.00027 0.00026
Cl3 -0.00010 -0.00033 0.00005
Cl4 -0.03919 0.02232 -0.00045
Cl5 0.00215 -0.00245 -0.01174
Cl6 0.00004 -0.00002 0.00060
Cl7 -0.00067 0.00015 0.00035
Cl8 0.00159 0.00151 0.00019
Cl9 0.00020 0.00040 -0.00008
Cl10 -0.00011 -0.00010 -0.00002
Cl11 -0.00012 -0.00010 -0.00021
Cl12 -0.00004 -0.00003 -0.00112
Cl13 0.00026 -0.00012 0.00006
Cl14 -0.00039 -0.00048 0.00003
Cl15 -0.00713 -0.00844 0.00008
Cl16 0.00061 -0.00021 0.00024
Cl17 0.00034 0.00004 -0.00090
Cl18 0.00252 -0.00277 -0.00732
Cl19 -0.00281 0.00269 0.00079
Cl20 -0.00010 -0.00023 0.00024
Cl21 0.00009 0.00012 0.00010
Cl22 -0.00611 0.00680 0.00034
Cl23 0.00236 -0.00281 0.00679
Cl24 -0.00005 -0.00011 0.00037
Cl25 0.00079 -0.00022 0.00041
Cl26 -0.00203 -0.00164 0.00004
Cl27 -0.00008 -0.00052 -0.00012
Cl28 0.00023 -0.00016 0.00015
Cl29 0.00007 -0.00024 0.00073
Cl30 0.00062 -0.00014 -0.00071
Cl31 -0.00024 0.00009 0.00039
Cl32 0.00039 0.00041 -0.00003
Cl33 0.02048 0.00853 0.00009
Cl34 -0.00044 0.00015 -0.00049
Cl35 -0.00022 0.00041 0.00010
Cl36 0.00191 -0.00238 0.00820
Ca1 -0.00040 0.00016 -0.00040
Ca2 -0.00042 0.00031 0.00058
Sr1 0.00006 0.00016 0.00017
Sr2 0.00010 0.00003 0.00171
Cs1 0.00115 0.00067 -0.00040
Cs2 -0.00001 0.00003 -0.00039
Cs3 -0.00007 0.00003 -0.00003
Cs4 -0.00032 -0.00006 0.00046
Cs5 -0.00002 0.00016 -0.00048
Cs6 0.00131 0.00104 -0.00185
Cs7 0.00096 0.00080 0.00130
Cs8 -0.00006 0.00007 -0.00037
Cs9 0.00006 0.00005 -0.00013
Cs10 -0.00014 0.00000 0.00045
Cs11 0.00002 0.00029 -0.00047
Cs12 0.00124 0.00093 0.00050
Eu1 -0.00005 -0.00016 -0.00116
Eu2 0.00016 -0.00008 0.00061
Hg1 0.00742 -0.01015 -0.00015
Hg2 0.01006 -0.01135 -0.00023
Hg3 0.00050 -0.00045 0.00374
Hg4 0.00198 -0.00182 -0.00133
Pb1 0.00086 0.00011 0.00013
Pb2 -0.00053 -0.00034 -0.00047

Cl4 moved by -0.01500 0.00000 0.00001; energy -214750.446735
Cl1 -0.00180 0.00148 -0.00019
Cl2 0.00011 0.00027 0.00025
Cl3 -0.00006 -0.00029 0.00004
Cl4 0.04053 -0.02374 0.00045
Cl5 -0.00199 0.00244 0.00739
Cl6 0.00004 -0.00001 0.00060
Cl7 0.00028 -0.00045 0.00021
Cl8 -0.00122 -0.00101 0.00088
Cl9 0.00020 0.00040 -0.00008
Cl10 -0.00006 -0.00014 -0.00003
Cl11 -0.00014 -0.00009 0.00036
Cl12 -0.00006 0.00000 -0.00159
Cl13 0.00026 -0.00012 0.00005
Cl14 0.00076 0.00015 0.00048
Cl15 0.00890 0.01030 0.00012
Cl16 0.00062 -0.00022 0.00022
Cl17 0.00034 0.00004 -0.00094
Cl18 -0.00213 0.00269 0.00984
Cl19 -0.00083 0.00104 0.00019
Cl20 -0.00010 -0.00022 0.00023
Cl21 0.00005 0.00008 0.00009
Cl22 0.00511 -0.00569 0.00023
Cl23 -0.00231 0.00275 -0.01298
Cl24 -0.00005 -0.00011 0.00032
Cl25 -0.00050 0.00047 0.00000
Cl26 0.00098 0.00082 0.00076
Cl27 -0.00008 -0.00053 -0.00012
Cl28 0.00018 -0.00013 0.00014
Cl29 0.00006 -0.00022 0.00000
Cl30 0.00062 -0.00013 -0.00048
Cl31 -0.00024 0.00009 0.00038
Cl32 -0.00063 -0.00019 0.00029
Cl33 -0.02247 -0.01021 0.00023
Cl34 -0.00044 0.00016 -0.00051
Cl35 -0.00022 0.00041 0.00008
Cl36 -0.00226 0.00260 -0.00803
Ca1 -0.00040 0.00016 -0.00020
Ca2 -0.00042 0.00031 0.00058
Sr1 0.00006 0.00016 0.00006
Sr2 0.00001 0.00026 -0.00192
Cs1 -0.00083 -0.00078 0.00137
Cs2 -0.00001 0.00003 -0.00038
Cs3 -0.00006 0.00003 -0.00009
Cs4 -0.00031 -0.00005 0.00042
Cs5 -0.00002 0.00016 -0.00047
Cs6 -0.00136 -0.00125 0.00048
Cs7 -0.00102 -0.00076 -0.00043
Cs8 -0.00006 0.00007 -0.00036
Cs9 0.00005 0.00005 -0.00010
Cs10 -0.00015 -0.00001 0.00050
Cs11 0.00002 0.00029 -0.00046
Cs12 -0.00133 -0.00122 -0.00181
Eu1 -0.00024 0.00004 0.00216
Eu2 0.00015 -0.00008 0.00065
Hg1 -0.00756 0.00898 0.00142
Hg2 -0.01063 0.01318 -0.00226
Hg3 0.00027 -0.00019 -0.00145
Hg4 0.00189 -0.00171 0.00371
Pb1 0.00086 0.00012 0.00017
Pb2 -0.00053 -0.00034 -0.00045

Cl4 moved by 0.00001 0.01500 0.00000; energy -214750.446734
Cl1 -0.00147 0.00182 -0.00018
Cl2 0.00011 0.00027 0.00025
Cl3 -0.00006 -0.00029 0.00004
Cl4 0.02368 -0.04056 0.00035
Cl5 -0.00238 0.00201 0.00733
Cl6 0.00004 -0.00001 0.00060
Cl7 0.00010 -0.00064 0.00044
Cl8 -0.00104 -0.00126 0.00090
Cl9 0.00020 0.00040 -0.00008
Cl10 -0.00007 -0.00014 -0.00003
Cl11 -0.00014 -0.00009 0.00036
Cl12 -0.00006 -0.00001 -0.00159
Cl13 0.00026 -0.00012 0.00005
Cl14 0.00049 0.00033 0.00018
Cl15 0.01026 0.02244 0.00014
Cl16 0.00062 -0.00022 0.00022
Cl17 0.00034 0.00004 -0.00094
Cl18 -0.00251 0.00236 0.00989
Cl19 -0.00100 0.00087 0.00019
Cl20 -0.00010 -0.00022 0.00023
Cl21 0.00005 0.00008 0.00009
Cl22 0.00574 -0.00506 0.00023
Cl23 -0.00274 0.00235 -0.01302
Cl24 -0.00005 -0.00011 0.00032
Cl25 -0.00019 0.00078 0.00050
Cl26 0.00072 0.00100 0.00074
Cl27 -0.00008 -0.00053 -0.00012
Cl28 0.00019 -0.00013 0.00014
Cl29 0.00006 -0.00022 0.00000
Cl30 0.00062 -0.00014 -0.00048
Cl31 -0.00024 0.00009 0.00038
Cl32 -0.00045 -0.00045 -0.00001
Cl33 -0.01032 -0.00883 0.00019
Cl34 -0.00044 0.00016 -0.00051
Cl35 -0.00022 0.00041 0.00008
Cl36 -0.00268 0.00214 -0.00797
Ca1 -0.00040 0.00016 -0.00020
Ca2 -0.00042 0.00031 0.00058
Sr1 0.00006 0.00016 0.00006
Sr2 -0.00005 0.00025 -0.00191
Cs1 0.00088 0.00086 -0.00029
Cs2 -0.00001 0.00003 -0.00038
Cs3 -0.00007 0.00002 -0.00004
Cs4 -0.00031 -0.00004 0.00045
Cs5 -0.00002 0.00016 -0.00047
Cs6 0.00113 0.00132 -0.00198
Cs7 0.00076 0.00108 0.00142
Cs8 -0.00006 0.00007 -0.00036
Cs9 0.00005 0.00006 -0.00015
Cs10 -0.00015 -0.00001 0.00046
Cs11 0.00002 0.00029 -0.00046
Cs12 0.00101 0.00105 0.00038
Eu1 -0.00025 -0.00003 0.00217
Eu2 0.00015 -0.00008 0.00065
Hg1 -0.00964 0.00706 0.00141
Hg2 -0.01258 0.01103 -0.00226
Hg3 0.00025 -0.00021 -0.00143
Hg4 0.00189 -0.00172 0.00372
Pb1 0.00086 0.00012 0.00017
Pb2 -0.00053 -0.00034 -0.00045

Cl4 moved by -0.00001 -0.01500 0.00000; energy -214750.446754
Cl1 0.00071 -0.00105 0.00082
Cl2 0.00011 0.00027 0.00025
Cl3 -0.00010 -0.00033 0.00005
Cl4 -0.02236 0.03915 -0.00036
Cl5 0.00250 -0.00205 -0.01168
Cl6 0.00004 -0.00002 0.00060
Cl7 -0.00049 0.00033 0.00012
Cl8 0.00140 0.00176 0.00018
Cl9 0.00020 0.00040 -0.00008
Cl10 -0.00010 -0.00010 -0.00002
Cl11 -0.00013 -0.00009 -0.00021
Cl12 -0.00004 -0.00003 -0.00112
Cl13 0.00026 -0.00012 0.00006
Cl14 -0.00012 -0.00066 0.00034
Cl15 -0.00847 -0.02054 0.00005
Cl16 0.00061 -0.00021 0.00024
Cl17 0.00034 0.00004 -0.00090
Cl18 0.00295 -0.00239 -0.00737
Cl19 -0.00264 0.00286 0.00079
Cl20 -0.00010 -0.00023 0.00024
Cl21 0.00009 0.00012 0.00010
Cl22 -0.00674 0.00616 0.00034
Cl23 0.00283 -0.00237 0.00683
Cl24 -0.00005 -0.00011 0.00037
Cl25 0.00048 -0.00054 -0.00009
Cl26 -0.00177 -0.00182 0.00006
Cl27 -0.00008 -0.00052 -0.00012
Cl28 0.00022 -0.00017 0.00015
Cl29 0.00007 -0.00024 0.00073
Cl30 0.00063 -0.00014 -0.00071
Cl31 -0.00024 0.00009 0.00039
Cl32 0.00020 0.00066 0.00028
Cl33 0.00837 0.00717 0.00012
Cl34 -0.00044 0.00015 -0.00049
Cl35 -0.00022 0.00041 0.00010
Cl36 0.00229 -0.00196 0.00814
Ca1 -0.00040 0.00016 -0.00040
Ca2 -0.00042 0.00031 0.00058
Sr1 0.00006 0.00016 0.00017
Sr2 0.00017 0.00003 0.00169
Cs1 -0.00055 -0.00097 0.00124
Cs2 -0.00001 0.00003 -0.00039
Cs3 -0.00007 0.00003 -0.00008
Cs4 -0.00032 -0.00006 0.00042
Cs5 -0.00002 0.00016 -0.00048
Cs6 -0.00119 -0.00152 0.00060
Cs7 -0.00083 -0.00104 -0.00055
Cs8 -0.00006 0.00007 -0.00037
Cs9 0.00005 0.00005 -0.00009
Cs10 -0.00014 0.00000 0.00049
Cs11 0.00002 0.00029 -0.00047
Cs12 -0.00110 -0.00134 -0.00169
Eu1 -0.00005 -0.00009 -0.00117
Eu2 0.00016 -0.00008 0.00061
Hg1 0.00959 -0.00816 -0.00015
Hg2 0.01188 -0.00936 -0.00022
Hg3 0.00052 -0.00043 0.00373
Hg4 0.00199 -0.00180 -0.00134
Pb1 0.00086 0.00011 0.00014
Pb2 -0.00053 -0.00034 -0.00047

Cl4 moved by 0.00001 0.00000 0.01500; energy -214750.446904
Cl1 -0.00062 0.00064 0.00079
Cl2 0.00011 0.00027 0.00051
Cl3 -0.00008 -0.00031 0.00042
Cl4 0.00009 -0.00028 -0.01856
Cl5 -0.00220 0.00225 -0.00005
Cl6 0.00004 -0.00001 0.00142
Cl7 -0.00019 -0.00015 0.00063
Cl8 0.00045 0.00045 0.00077
Cl9 0.00020 0.00040 0.00026
Cl10 -0.00009 -0.00012 0.00034
Cl11 -0.00013 -0.00009 0.00074
Cl12 -0.00005 -0.00001 -0.00064
Cl13 0.00026 -0.00012 0.00031
Cl14 0.00023 -0.00017 0.00058
Cl15 0.00082 0.00085 -0.00207
Cl16 0.00062 -0.00022 0.00057
Cl17 0.00034 0.00004 -0.00008
Cl18 -0.00192 0.00211 0.00279
Cl19 -0.00152 0.00156 0.00076
Cl20 -0.00010 -0.00023 0.00049
Cl21 0.00008 0.00010 0.00046
Cl22 -0.00057 0.00061 -0.00149
Cl23 0.00231 -0.00230 -0.00145
Cl24 -0.00005 -0.00011 0.00118
Cl25 0.00018 0.00015 0.00078
Cl26 -0.00072 -0.00067 0.00063
Cl27 -0.00008 -0.00053 0.00022
Cl28 0.00021 -0.00015 0.00051
Cl29 0.00007 -0.00023 0.00105
Cl30 0.00062 -0.00014 0.00017
Cl31 -0.00024 0.00010 0.00065
Cl32 -0.00013 0.00015 0.00046
Cl33 -0.00089 -0.00077 -0.00200
Cl34 -0.00044 0.00016 -0.00016
Cl35 -0.00022 0.00041 0.00090
Cl36 0.00188 -0.00196 0.00198
Ca1 -0.00040 0.00016 -0.00121
Ca2 -0.00042 0.00031 -0.00035
Sr1 0.00006 0.00016 -0.00079
Sr2 -0.00001 0.00019 -0.00087
Cs1 -0.00068 -0.00090 0.00312
Cs2 -0.00001 0.00003 -0.00087
Cs3 -0.00007 0.00003 -0.00060
Cs4 -0.00032 -0.00005 -0.00002
Cs5 -0.00002 0.00016 -0.00096
Cs6 -0.00138 -0.00147 0.00263
Cs7 0.00091 0.00096 0.00321
Cs8 -0.00006 0.00007 -0.00085
Cs9 0.00006 0.00006 -0.00067
Cs10 -0.00014 0.00000 0.00002
Cs11 0.00002 0.00029 -0.00095
Cs12 0.00121 0.00111 0.00248
Eu1 -0.00009 -0.00013 -0.00043
Eu2 0.00015 -0.00008 -0.00028
Hg1 -0.00072 0.00011 0.00358
Hg2 0.00089 -0.00032 0.00171
Hg3 0.00026 -0.00019 0.00014
Hg4 0.00198 -0.00181 0.00043
Pb1 0.00086 0.00011 -0.00088
Pb2 -0.00053 -0.00034 -0.00147

Cl4 moved by -0.00001 0.00000 -0.01500; energy -214750.446905
Cl1 -0.00017 0.00016 -0.00014
Cl2 0.00011 0.00027 -0.00001
Cl3 -0.00008 -0.00032 -0.00032
Cl4 0.00108 -0.00100 0.01849
Cl5 0.00230 -0.00223 -0.00443
Cl6 0.00004 -0.00002 -0.00023
Cl7 -0.00020 -0.00015 -0.00008
Cl8 -0.00006 0.00007 0.00032
Cl9 0.00020 0.00040 -0.00043
Cl10 -0.00009 -0.00012 -0.00040
Cl11 -0.00014 -0.00009 -0.00059
Cl12 -0.00005 -0.00002 -0.00206
Cl13 0.00025 -0.00012 -0.00021
Cl14 0.00013 -0.00016 -0.00008
Cl15 0.00094 0.00100 0.00227
Cl16 0.00062 -0.00022 -0.00012
Cl17 0.00034 0.00004 -0.00179
Cl18 0.00235 -0.00218 -0.00007
Cl19 -0.00209 0.00214 0.00023
Cl20 -0.00010 -0.00022 -0.00003
Cl21 0.00007 0.00010 -0.00028
Cl22 -0.00045 0.00051 0.00207
Cl23 -0.00222 0.00224 -0.00493
Cl24 -0.00005 -0.00011 -0.00051
Cl25 0.00011 0.00008 -0.00038
Cl26 -0.00035 -0.00016 0.00018
Cl27 -0.00008 -0.00053 -0.00047
Cl28 0.00021 -0.00014 -0.00023
Cl29 0.00006 -0.00023 -0.00031
Cl30 0.00062 -0.00014 -0.00136
Cl31 -0.00023 0.00009 0.00012
Cl32 -0.00011 0.00006 -0.00020
Cl33 -0.00105 -0.00088 0.00232
Cl34 -0.00044 0.00016 -0.00085
Cl35 -0.00022 0.00041 -0.00074
Cl36 -0.00228 0.00219 -0.00165
Ca1 -0.00040 0.00016 0.00063
Ca2 -0.00041 0.00031 0.00150
Sr1 0.00006 0.00016 0.00104
Sr2 0.00012 0.00009 0.00065
Cs1 0.00098 0.00076 -0.00216
Cs2 -0.00001 0.00004 0.00010
Cs3 -0.00007 0.00003 0.00049
Cs4 -0.00031 -0.00005 0.00089
Cs5 -0.00002 0.00016 0.00001
Cs6 0.00136 0.00130 -0.00400
Cs7 -0.00095 -0.00089 -0.00234
Cs8 -0.00006 0.00007 0.00012
Cs9 0.00005 0.00005 0.00044
Cs10 -0.00015 -0.00001 0.00093
Cs11 0.00002 0.00029 0.00002
Cs12 -0.00134 -0.00143 -0.00378
Eu1 -0.00020 0.00001 0.00140
Eu2 0.00015 -0.00008 0.00155
Hg1 -0.00025 -0.00036 -0.00231
Hg2 -0.00047 0.00103 -0.00417
Hg3 0.00052 -0.00045 0.00216
Hg4 0.00188 -0.00171 0.00198
Pb1 0.00086 0.00012 0.00120
Pb2 -0.00053 -0.00034 0.00057

Cl5 moved by 0.01500 0.00000 -0.00001; energy -214750.446960
Cl1 0.00082 -0.00077 -0.00052
Cl2 0.00011 0.00027 0.00025
Cl3 -0.00008 -0.00031 0.00005
Cl4 0.00267 -0.00310 -0.00230
Cl5 -0.01111 -0.00173 -0.00224
Cl6 0.00004 -0.00001 0.00060
Cl7 -0.00020 -0.00015 0.00028
Cl8 0.00185 0.00292 -0.00242
Cl9 0.00020 0.00040 -0.00008
Cl10 -0.00009 -0.00012 -0.00003
Cl11 -0.00013 -0.00009 0.00007
Cl12 -0.00025 -0.00010 -0.00134
Cl13 0.00026 -0.00012 0.00005
Cl14 0.00018 -0.00017 0.00026
Cl15 0.00272 0.00323 -0.00209
Cl16 0.00062 -0.00022 0.00024
Cl17 0.00034 0.00004 -0.00092
Cl18 0.00064 -0.00004 0.00136
Cl19 -0.00057 0.00066 0.00135
Cl20 -0.00010 -0.00023 0.00023
Cl21 0.00007 0.00010 0.00009
Cl22 0.00155 -0.00187 0.00253
Cl23 0.00062 -0.00001 -0.00320
Cl24 -0.00005 -0.00011 0.00034
Cl25 0.00014 0.00012 0.00019
Cl26 0.00112 0.00225 0.00339
Cl27 -0.00008 -0.00053 -0.00013
Cl28 0.00021 -0.00015 0.00014
Cl29 0.00006 -0.00023 0.00037
Cl30 0.00090 -0.00015 -0.00059
Cl31 -0.00024 0.00009 0.00038
Cl32 -0.00012 0.00010 0.00012
Cl33 0.00087 0.00146 0.00232
Cl34 -0.00044 0.00015 -0.00051
Cl35 -0.00022 0.00041 0.00009
Cl36 -0.00051 0.00010 0.00015
Ca1 -0.00040 0.00016 -0.00030
Ca2 -0.00040 0.00031 0.00058
Sr1 0.00006 0.00016 0.00012
Sr2 0.00007 0.00014 -0.00011
Cs1 0.00162 0.00003 0.00043
Cs2 -0.00001 0.00003 -0.00038
Cs3 -0.00007 0.00003 -0.00006
Cs4 -0.00006 -0.00013 0.00044
Cs5 -0.00002 0.00016 -0.00047
Cs6 -0.00034 -0.00014 -0.00063
Cs7 0.00118 -0.00001 0.00038
Cs8 -0.00006 0.00007 -0.00036
Cs9 0.00005 0.00005 -0.00012
Cs10 -0.00036 0.00004 0.00048
Cs11 0.00002 0.00029 -0.00046
Cs12 0.00031 -0.00010 -0.00060
Eu1 -0.00016 -0.00006 0.00050
Eu2 0.00015 -0.00008 0.00063
Hg1 -0.00293 -0.00012 0.00064
Hg2 -0.00060 0.00025 -0.00114
Hg3 -0.00039 -0.00116 0.00105
Hg4 0.00002 -0.00167 0.00120
Pb1 0.00086 0.00011 0.00016
Pb2 -0.00053 -0.00034 -0.00046

Cl5 moved by -0.01500 0.00000 0.00001; energy -214750.446958
Cl1 -0.00161 0.00158 0.00118
Cl2 0.00011 0.00027 0.00025
Cl3 -0.00008 -0.00031 0.00005
Cl4 -0.00148 0.00180 0.00221
Cl5 0.01128 0.00169 -0.00224
Cl6 0.00004 -0.00002 0.00060
Cl7 -0.00020 -0.00015 0.00027
Cl8 -0.00145 -0.00241 0.00353
Cl9 0.00020 0.00040 -0.00009
Cl10 -0.00009 -0.00012 -0.00003
Cl11 -0.00013 -0.00009 0.00008
Cl12 0.00015 0.00007 -0.00134
Cl13 0.00026 -0.00012 0.00005
Cl14 0.00019 -0.00016 0.00025
Cl15 -0.00098 -0.00137 0.00226
Cl16 0.00061 -0.00021 0.00022
Cl17 0.00034 0.00004 -0.00092
Cl18 -0.00025 0.00001 0.00137
Cl19 -0.00304 0.00304 -0.00034
Cl20 -0.00010 -0.00023 0.00023
Cl21 0.00007 0.00010 0.00009
Cl22 -0.00255 0.00299 -0.00198
Cl23 -0.00058 -0.00001 -0.00321
Cl24 -0.00005 -0.00011 0.00034
Cl25 0.00014 0.00012 0.00021
Cl26 -0.00220 -0.00308 -0.00256
Cl27 -0.00008 -0.00053 -0.00012
Cl28 0.00021 -0.00015 0.00014
Cl29 0.00006 -0.00023 0.00037
Cl30 0.00035 -0.00012 -0.00060
Cl31 -0.00024 0.00009 0.00039
Cl32 -0.00012 0.00011 0.00014
Cl33 -0.00280 -0.00312 -0.00203
Cl34 -0.00044 0.00016 -0.00050
Cl35 -0.00022 0.00041 0.00009
Cl36 0.00015 0.00008 0.00014
Ca1 -0.00040 0.00016 -0.00030
Ca2 -0.00043 0.00031 0.00058
Sr1 0.00006 0.00016 0.00012
Sr2 0.00004 0.00014 -0.00011
Cs1 -0.00124 -0.00008 0.00043
Cs2 -0.00001 0.00003 -0.00038
Cs3 -0.00007 0.00003 -0.00006
Cs4 -0.00057 0.00003 0.00044
Cs5 -0.00002 0.00016 -0.00047
Cs6 0.00023 -0.00012 -0.00063
Cs7 -0.00129 -0.00001 0.00039
Cs8 -0.00006 0.00007 -0.00036
Cs9 0.00005 0.00005 -0.00012
Cs10 0.00007 -0.00005 0.00047
Cs11 0.00002 0.00029 -0.00046
Cs12 -0.00034 -0.00013 -0.00060
Eu1 -0.00013 -0.00007 0.00050
Eu2 0.00016 -0.00008 0.00063
Hg1 0.00210 -0.00027 0.00064
Hg2 0.00086 0.00062 -0.00103
Hg3 0.00117 0.00051 0.00096
Hg4 0.00384 -0.00185 0.00120
Pb1 0.00086 0.00012 0.00016
Pb2 -0.00053 -0.00034 -0.00046

Cl5 moved by 0.00001 0.01500 0.00000; energy -214750.446958
Cl1 -0.00157 0.00160 0.00117
Cl2 0.00011 0.00027 0.00025
Cl3 -0.00008 -0.00031 0.00005
Cl4 -0.00184 0.00140 0.00219
Cl5 -0.00164 -0.01127 -0.00224
Cl6 0.00004 -0.00002 0.00060
Cl7 -0.00019 -0.00015 0.00027
Cl8 0.00284 0.00198 -0.00244
Cl9 0.00020 0.00040 -0.00008
Cl10 -0.00009 -0.00012 -0.00003
Cl11 -0.00013 -0.00009 0.00007
Cl12 -0.00014 -0.00021 -0.00134
Cl13 0.00026 -0.00012 0.00005
Cl14 0.00019 -0.00017 0.00026
Cl15 0.00317 0.00278 -0.00209
Cl16 0.00062 -0.00022 0.00022
Cl17 0.00034 0.00004 -0.00092
Cl18 0.00018 0.00043 0.00137
Cl19 -0.00299 0.00306 -0.00034
Cl20 -0.00010 -0.00023 0.00023
Cl21 0.00007 0.00010 0.00009
Cl22 -0.00295 0.00257 -0.00198
Cl23 0.00003 0.00059 -0.00321
Cl24 -0.00005 -0.00011 0.00034
Cl25 0.00015 0.00012 0.00021
Cl26 0.00213 0.00129 0.00341
Cl27 -0.00008 -0.00053 -0.00013
Cl28 0.00021 -0.00015 0.00014
Cl29 0.00006 -0.00023 0.00037
Cl30 0.00062 0.00014 -0.00060
Cl31 -0.00024 0.00009 0.00038
Cl32 -0.00012 0.00011 0.00012
Cl33 0.00132 0.00106 0.00233
Cl34 -0.00044 0.00016 -0.00050
Cl35 -0.00022 0.00041 0.00009
Cl36 -0.00016 -0.00024 0.00014
Ca1 -0.00040 0.00016 -0.00030
Ca2 -0.00042 0.00033 0.00058
Sr1 0.00006 0.00016 0.00012
Sr2 0.00005 0.00016 -0.00011
Cs1 0.00021 0.00122 0.00043
Cs2 -0.00001 0.00003 -0.00038
Cs3 -0.00007 0.00003 -0.00006
Cs4 -0.00027 -0.00027 0.00044
Cs5 -0.00002 0.00016 -0.00047
Cs6 -0.00005 0.00019 -0.00064
Cs7 0.00001 0.00142 0.00039
Cs8 -0.00006 0.00007 -0.00036
Cs9 0.00005 0.00005 -0.00012
Cs10 -0.00023 0.00025 0.00048
Cs11 0.00002 0.00029 -0.00046
Cs12 -0.00003 -0.00040 -0.00060
Eu1 -0.00015 -0.00008 0.00050
Eu2 0.00015 -0.00009 0.00063
Hg1 -0.00038 -0.00271 0.00064
Hg2 -0.00006 -0.00030 -0.00106
Hg3 -0.00045 -0.00112 0.00099
Hg4 0.00199 -0.00368 0.00120
Pb1 0.00086 0.00011 0.00016
Pb2 -0.00053 -0.00034 -0.00046

Cl5 moved by -0.00001 -0.01500 0.00000; energy -214750.446959
Cl1 0.00077 -0.00080 -0.00051
Cl2 0.00011 0.00027 0.00025
Cl3 -0.00008 -0.00031 0.00005
Cl4 0.00305 -0.00267 -0.00228
Cl5 0.00179 0.01123 -0.00224
Cl6 0.00004 -0.00001 0.00060
Cl7 -0.00020 -0.00015 0.00028
Cl8 -0.00246 -0.00144 0.00356
Cl9 0.00020 0.00040 -0.00009
Cl10 -0.00009 -0.00012 -0.00003
Cl11 -0.00013 -0.00009 0.00007
Cl12 0.00004 0.00018 -0.00134
Cl13 0.00026 -0.00012 0.00005
Cl14 0.00018 -0.00017 0.00025
Cl15 -0.00141 -0.00094 0.00226
Cl16 0.00062 -0.00022 0.00023
Cl17 0.00034 0.00004 -0.00092
Cl18 0.00021 -0.00046 0.00136
Cl19 -0.00062 0.00064 0.00134
Cl20 -0.00010 -0.00023 0.00023
Cl21 0.00007 0.00010 0.00009
Cl22 0.00193 -0.00147 0.00252
Cl23 0.00002 -0.00061 -0.00321
Cl24 -0.00005 -0.00011 0.00034
Cl25 0.00014 0.00012 0.00019
Cl26 -0.00319 -0.00214 -0.00258
Cl27 -0.00009 -0.00053 -0.00012
Cl28 0.00021 -0.00015 0.00014
Cl29 0.00006 -0.00023 0.00037
Cl30 0.00063 -0.00041 -0.00059
Cl31 -0.00024 0.00009 0.00038
Cl32 -0.00013 0.00010 0.00014
Cl33 -0.00327 -0.00270 -0.00204
Cl34 -0.00044 0.00016 -0.00051
Cl35 -0.00022 0.00041 0.00009
Cl36 -0.00019 0.00042 0.00015
Ca1 -0.00040 0.00016 -0.00030
Ca2 -0.00041 0.00029 0.00058
Sr1 0.00006 0.00016 0.00012
Sr2 0.00006 0.00013 -0.00011
Cs1 0.00016 -0.00128 0.00043
Cs2 -0.00001 0.00003 -0.00038
Cs3 -0.00007 0.00003 -0.00006
Cs4 -0.00037 0.00017 0.00044
Cs5 -0.00002 0.00016 -0.00047
Cs6 -0.00006 -0.00046 -0.00063
Cs7 -0.00013 -0.00143 0.00038
Cs8 -0.00006 0.00007 -0.00036
Cs9 0.00005 0.00005 -0.00012
Cs10 -0.00006 -0.00026 0.00048
Cs11 0.00002 0.00029 -0.00046
Cs12 0.00000 0.00017 -0.00060
Eu1 -0.00014 -0.00005 0.00050
Eu2 0.00016 -0.00007 0.00063
Hg1 -0.00046 0.00232 0.00064
Hg2 0.00032 0.00117 -0.00111
Hg3 0.00123 0.00048 0.00103
Hg4 0.00188 0.00016 0.00120
Pb1 0.00086 0.00012 0.00016
Pb2 -0.00053 -0.00034 -0.00045

Cl5 moved by 0.00001 0.00000 0.01500; energy -214750.446327
Cl1 -0.00391 0.00390 -0.00094
Cl2 0.00012 0.00028 0.00093
Cl3 -0.00008 -0.00030 0.00100
Cl4 -0.00886 0.00876 0.00215
Cl5 0.00000 -0.00002 -0.09328
Cl6 0.00004 -0.00001 0.00275
Cl7 0.00007 -0.00040 0.00126
Cl8 -0.01589 -0.01598 0.00672
Cl9 0.00034 0.00053 0.00087
Cl10 -0.00007 -0.00012 0.00092
Cl11 -0.00013 -0.00009 0.00205
Cl12 -0.00006 -0.00001 -0.00544
Cl13 0.00027 -0.00013 0.00073
Cl14 0.00043 0.00010 0.00124
Cl15 -0.00843 -0.00842 0.00216
Cl16 0.00074 -0.00035 0.00113
Cl17 0.00034 0.00004 0.00115
Cl18 0.00021 -0.00002 0.00807
Cl19 0.00171 -0.00166 -0.00077
Cl20 -0.00011 -0.00024 0.00091
Cl21 0.00007 0.00009 0.00104
Cl22 0.00897 -0.00887 0.00250
Cl23 0.00001 0.00000 -0.01967
Cl24 -0.00005 -0.00011 0.00250
Cl25 -0.00012 0.00037 0.00119
Cl26 0.01556 0.01582 0.00653
Cl27 -0.00022 -0.00066 0.00083
Cl28 0.00019 -0.00015 0.00109
Cl29 0.00007 -0.00023 0.00204
Cl30 0.00062 -0.00014 0.00274
Cl31 -0.00025 0.00011 0.00106
Cl32 -0.00037 -0.00016 0.00111
Cl33 0.00835 0.00854 0.00221
Cl34 -0.00056 0.00029 0.00040
Cl35 -0.00022 0.00041 0.00229
Cl36 -0.00018 0.00009 -0.00719
Ca1 -0.00040 0.00016 -0.00264
Ca2 -0.00042 0.00031 -0.00234
Sr1 0.00006 0.00016 -0.00230
Sr2 0.00005 0.00014 -0.00354
Cs1 0.00020 -0.00003 0.00750
Cs2 -0.00001 0.00003 -0.00164
Cs3 -0.00007 0.00003 -0.00144
Cs4 -0.00032 -0.00005 -0.00095
Cs5 -0.00002 0.00016 -0.00172
Cs6 -0.00006 -0.00013 -0.00195
Cs7 -0.00005 -0.00001 0.00744
Cs8 -0.00006 0.00007 -0.00162
Cs9 0.00005 0.00005 -0.00150
Cs10 -0.00015 0.00000 -0.00089
Cs11 0.00001 0.00029 -0.00172
Cs12 -0.00001 -0.00011 -0.00192
Eu1 -0.00015 -0.00006 -0.00079
Eu2 0.00015 -0.00008 -0.00113
Hg1 -0.00041 -0.00020 0.00802
Hg2 0.00011 0.00046 0.03348
Hg3 0.00044 -0.00034 0.03387
Hg4 0.00194 -0.00175 0.00910
Pb1 0.00086 0.00011 -0.00250
Pb2 -0.00053 -0.00034 -0.00312

Cl5 moved by -0.00001 0.00000 -0.01500; energy -214750.446393
Cl1 0.00315 -0.00313 0.00159
Cl2 0.00010 0.00026 -0.00042
Cl3 -0.00008 -0.00033 -0.00090
Cl4 0.01026 -0.01026 -0.00224
Cl5 0.00015 -0.00001 0.08898
Cl6 0.00004 -0.00002 -0.00156
Cl7 -0.00047 0.00010 -0.00071
Cl8 0.01587 0.01609 -0.00553
Cl9 0.00007 0.00027 -0.00104
Cl10 -0.00010 -0.00012 -0.00098
Cl11 -0.00014 -0.00009 -0.00191
Cl12 -0.00004 -0.00002 0.00251
Cl13 0.00024 -0.00011 -0.00062
Cl14 -0.00007 -0.00044 -0.00073
Cl15 0.01040 0.01048 -0.00198
Cl16 0.00050 -0.00009 -0.00068
Cl17 0.00033 0.00004 -0.00302
Cl18 0.00018 -0.00001 -0.00545
Cl19 -0.00535 0.00539 0.00177
Cl20 -0.00009 -0.00021 -0.00044
Cl21 0.00007 0.00012 -0.00086
Cl22 -0.01019 0.01019 -0.00194
Cl23 0.00004 -0.00001 0.01338
Cl24 -0.00005 -0.00011 -0.00184
Cl25 0.00042 -0.00014 -0.00079
Cl26 -0.01623 -0.01625 -0.00562
Cl27 0.00005 -0.00040 -0.00108
Cl28 0.00022 -0.00015 -0.00081
Cl29 0.00006 -0.00023 -0.00129
Cl30 0.00062 -0.00014 -0.00390
Cl31 -0.00023 0.00008 -0.00029
Cl32 0.00013 0.00038 -0.00086
Cl33 -0.01049 -0.01040 -0.00192
Cl34 -0.00032 0.00003 -0.00141
Cl35 -0.00022 0.00041 -0.00212
Cl36 -0.00018 0.00010 0.00778
Ca1 -0.00040 0.00016 0.00206
Ca2 -0.00041 0.00031 0.00348
Sr1 0.00007 0.00016 0.00254
Sr2 0.00006 0.00014 0.00334
Cs1 0.00018 -0.00003 -0.00663
Cs2 -0.00001 0.00004 0.00087
Cs3 -0.00007 0.00003 0.00133
Cs4 -0.00032 -0.00005 0.00180
Cs5 -0.00002 0.00016 0.00077
Cs6 -0.00005 -0.00013 0.00069
Cs7 -0.00006 -0.00001 -0.00667
Cs8 -0.00006 0.00007 0.00090
Cs9 0.00005 0.00005 0.00127
Cs10 -0.00015 0.00000 0.00182
Cs11 0.00002 0.00029 0.00079
Cs12 -0.00001 -0.00011 0.00072
Eu1 -0.00015 -0.00006 0.00174
Eu2 0.00016 -0.00008 0.00239
Hg1 -0.00042 -0.00019 -0.00679
Hg2 0.00014 0.00041 -0.03932
Hg3 0.00035 -0.00031 -0.02850
Hg4 0.00193 -0.00177 -0.00673
Pb1 0.00087 0.00012 0.00283
Pb2 -0.00053 -0.00034 0.00222

Cl6 moved by 0.01500 0.00000 -0.00001; energy -214750.446977
Cl1 -0.00039 0.00040 0.00032
Cl2 0.00011 0.00049 -0.00091
Cl3 0.00100 0.00053 -0.00151
Cl4 0.00060 -0.00064 -0.00003
Cl5 0.00008 -0.00002 -0.00225
Cl6 -0.00888 -0.00002 0.00065
Cl7 -0.00020 -0.00015 0.00027
Cl8 0.00019 0.00026 0.00054
Cl9 0.00020 0.00040 -0.00008
Cl10 0.00023 -0.00098 -0.00130
Cl11 -0.00012 -0.00009 0.00007
Cl12 -0.00005 -0.00002 -0.00135
Cl13 0.00065 -0.00043 -0.00172
Cl14 0.00019 -0.00016 0.00026
Cl15 0.00088 0.00093 0.00010
Cl16 0.00062 -0.00022 0.00023
Cl17 0.00045 -0.00004 -0.00093
Cl18 0.00020 -0.00002 0.00136
Cl19 -0.00180 0.00185 0.00049
Cl20 -0.00008 -0.00001 0.00137
Cl21 0.00116 0.00095 0.00166
Cl22 -0.00051 0.00056 0.00029
Cl23 0.00002 -0.00001 -0.00320
Cl24 0.00046 -0.00009 0.00034
Cl25 0.00014 0.00012 0.00020
Cl26 -0.00053 -0.00042 0.00040
Cl27 -0.00008 -0.00052 -0.00012
Cl28 0.00052 -0.00102 0.00142
Cl29 0.00031 -0.00014 0.00037
Cl30 0.00062 -0.00014 -0.00059
Cl31 0.00013 -0.00019 0.00209
Cl32 -0.00012 0.00011 0.00013
Cl33 -0.00097 -0.00083 0.00016
Cl34 -0.00043 0.00016 -0.00050
Cl35 -0.00009 0.00041 0.00012
Cl36 -0.00018 0.00009 0.00017
Ca1 -0.00221 -0.00041 -0.00030
Ca2 -0.00040 0.00031 0.00057
Sr1 0.00213 0.00014 0.00005
Sr2 0.00006 0.00014 -0.00011
Cs1 0.00019 -0.00003 0.00043
Cs2 0.00164 0.00004 -0.00038
Cs3 0.00016 0.00003 -0.00006
Cs4 -0.00032 -0.00005 0.00044
Cs5 -0.00014 0.00007 -0.00047
Cs6 -0.00006 -0.00013 -0.00063
Cs7 -0.00006 -0.00001 0.00038
Cs8 0.00003 0.00009 -0.00036
Cs9 -0.00016 0.00015 -0.00012
Cs10 -0.00015 0.00000 0.00048
Cs11 0.00014 0.00027 -0.00046
Cs12 -0.00002 -0.00011 -0.00060
Eu1 -0.00014 -0.00006 0.00050
Eu2 0.00016 -0.00008 0.00064
Hg1 -0.00042 -0.00020 0.00063
Hg2 0.00013 0.00043 -0.00124
Hg3 0.00039 -0.00032 0.00114
Hg4 0.00193 -0.00176 0.00120
Pb1 -0.00063 0.00074 0.00016
Pb2 0.00322 -0.00026 -0.00040

Cl6 moved by -0.01500 0.00000 0.00001; energy -214750.446975
Cl1 -0.00039 0.00040 0.00032
Cl2 0.00009 0.00005 0.00140
Cl3 -0.00116 -0.00117 0.00164
Cl4 0.00060 -0.00064 -0.00003
Cl5 0.00008 -0.00002 -0.00225
Cl6 0.00898 -0.00001 0.00060
Cl7 -0.00020 -0.00015 0.00028
Cl8 0.00019 0.00026 0.00054
Cl9 0.00020 0.00039 -0.00009
Cl10 -0.00039 0.00074 0.00125
Cl11 -0.00014 -0.00010 0.00006
Cl12 -0.00005 -0.00002 -0.00135
Cl13 -0.00013 0.00018 0.00177
Cl14 0.00018 -0.00017 0.00025
Cl15 0.00088 0.00093 0.00010
Cl16 0.00061 -0.00022 0.00023
Cl17 0.00022 0.00012 -0.00093
Cl18 0.00020 -0.00002 0.00136
Cl19 -0.00180 0.00185 0.00049
Cl20 -0.00010 -0.00044 -0.00092
Cl21 -0.00102 -0.00074 -0.00145
Cl22 -0.00051 0.00056 0.00029
Cl23 0.00002 -0.00001 -0.00320
Cl24 -0.00056 -0.00013 0.00034
Cl25 0.00014 0.00012 0.00020
Cl26 -0.00053 -0.00042 0.00040
Cl27 -0.00008 -0.00053 -0.00012
Cl28 -0.00012 0.00072 -0.00112
Cl29 -0.00018 -0.00032 0.00037
Cl30 0.00062 -0.00014 -0.00059
Cl31 -0.00061 0.00039 -0.00137
Cl32 -0.00012 0.00010 0.00013
Cl33 -0.00097 -0.00083 0.00016
Cl34 -0.00044 0.00016 -0.00050
Cl35 -0.00035 0.00041 0.00013
Cl36 -0.00018 0.00009 0.00016
Ca1 0.00140 0.00072 -0.00031
Ca2 -0.00043 0.00031 0.00057
Sr1 -0.00201 0.00018 -0.00003
Sr2 0.00005 0.00014 -0.00011
Cs1 0.00019 -0.00003 0.00043
Cs2 -0.00166 0.00003 -0.00038
Cs3 -0.00030 0.00002 -0.00006
Cs4 -0.00032 -0.00005 0.00044
Cs5 0.00011 0.00025 -0.00047
Cs6 -0.00006 -0.00013 -0.00063
Cs7 -0.00006 -0.00001 0.00038
Cs8 -0.00014 0.00005 -0.00035
Cs9 0.00026 -0.00004 -0.00012
Cs10 -0.00015 0.00000 0.00048
Cs11 -0.00011 0.00030 -0.00046
Cs12 -0.00001 -0.00011 -0.00060
Eu1 -0.00015 -0.00007 0.00050
Eu2 0.00015 -0.00008 0.00064
Hg1 -0.00042 -0.00020 0.00063
Hg2 0.00013 0.00043 -0.00124
Hg3 0.00039 -0.00032 0.00114
Hg4 0.00193 -0.00176 0.00120
Pb1 0.00235 -0.00051 0.00017
Pb2 -0.00428 -0.00042 -0.00035

Cl6 moved by 0.00001 0.01500 0.00000; energy -214750.446976
Cl1 -0.00039 0.00040 0.00032
Cl2 0.00042 0.00065 -0.00153
Cl3 0.00079 0.00001 -0.00123
Cl4 0.00060 -0.00064 -0.00003
Cl5 0.00008 -0.00002 -0.00225
Cl6 0.00003 -0.00897 0.00061
Cl7 -0.00020 -0.00015 0.00027
Cl8 0.00019 0.00026 0.00054
Cl9 0.00020 0.00041 -0.00008
Cl10 -0.00094 0.00097 0.00156
Cl11 -0.00014 -0.00008 0.00007
Cl12 -0.00005 -0.00002 -0.00135
Cl13 0.00003 -0.00010 0.00119
Cl14 0.00018 -0.00017 0.00025
Cl15 0.00088 0.00093 0.00010
Cl16 0.00061 -0.00022 0.00023
Cl17 0.00041 0.00016 -0.00093
Cl18 0.00020 -0.00002 0.00136
Cl19 -0.00180 0.00185 0.00050
Cl20 0.00019 0.00015 0.00193
Cl21 0.00094 0.00041 0.00136
Cl22 -0.00051 0.00056 0.00029
Cl23 0.00002 -0.00001 -0.00320
Cl24 -0.00007 0.00040 0.00033
Cl25 0.00014 0.00012 0.00020
Cl26 -0.00053 -0.00042 0.00041
Cl27 -0.00008 -0.00052 -0.00012
Cl28 -0.00064 0.00093 -0.00141
Cl29 -0.00003 0.00002 0.00037
Cl30 0.00062 -0.00014 -0.00059
Cl31 -0.00044 0.00009 -0.00077
Cl32 -0.00012 0.00010 0.00013
Cl33 -0.00097 -0.00083 0.00016
Cl34 -0.00044 0.00015 -0.00050
Cl35 -0.00022 0.00054 0.00014
Cl36 -0.00018 0.00009 0.00017
Ca1 0.00017 -0.00165 -0.00030
Ca2 -0.00041 0.00032 0.00057
Sr1 0.00008 0.00223 0.00000
Sr2 0.00006 0.00015 -0.00011
Cs1 0.00019 -0.00003 0.00043
Cs2 -0.00003 0.00014 -0.00038
Cs3 -0.00016 -0.00019 -0.00006
Cs4 -0.00032 -0.00005 0.00044
Cs5 0.00000 0.00028 -0.00047
Cs6 -0.00006 -0.00013 -0.00064
Cs7 -0.00006 -0.00001 0.00038
Cs8 -0.00007 0.00172 -0.00036
Cs9 0.00004 0.00028 -0.00012
Cs10 -0.00015 0.00000 0.00047
Cs11 0.00010 0.00016 -0.00046
Cs12 -0.00001 -0.00011 -0.00060
Eu1 -0.00015 -0.00006 0.00050
Eu2 0.00016 -0.00008 0.00064
Hg1 -0.00042 -0.00020 0.00063
Hg2 0.00013 0.00043 -0.00124
Hg3 0.00039 -0.00032 0.00114
Hg4 0.00193 -0.00176 0.00120
Pb1 0.00024 -0.00137 0.00017
Pb2 -0.00061 0.00340 -0.00034

Cl6 moved by -0.00001 -0.01500 0.00000; energy -214750.446976
Cl1 -0.00039 0.00040 0.00032
Cl2 -0.00019 -0.00011 0.00198
Cl3 -0.00095 -0.00063 0.00133
Cl4 0.00060 -0.00064 -0.00003
Cl5 0.00008 -0.00002 -0.00225
Cl6 0.00004 0.00893 0.00064
Cl7 -0.00019 -0.00015 0.00028
Cl8 0.00019 0.00026 0.00054
Cl9 0.00020 0.00039 -0.00009
Cl10 0.00076 -0.00121 -0.00159
Cl11 -0.00013 -0.00010 0.00006
Cl12 -0.00005 -0.00002 -0.00135
Cl13 0.00047 -0.00012 -0.00111
Cl14 0.00019 -0.00017 0.00026
Cl15 0.00088 0.00093 0.00010
Cl16 0.00062 -0.00022 0.00023
Cl17 0.00026 -0.00008 -0.00093
Cl18 0.00020 -0.00002 0.00136
Cl19 -0.00180 0.00185 0.00049
Cl20 -0.00040 -0.00061 -0.00152
Cl21 -0.00079 -0.00022 -0.00117
Cl22 -0.00051 0.00056 0.00029
Cl23 0.00002 -0.00001 -0.00320
Cl24 -0.00002 -0.00062 0.00034
Cl25 0.00015 0.00012 0.00020
Cl26 -0.00053 -0.00042 0.00040
Cl27 -0.00008 -0.00053 -0.00012
Cl28 0.00106 -0.00123 0.00172
Cl29 0.00016 -0.00048 0.00037
Cl30 0.00062 -0.00014 -0.00059
Cl31 -0.00003 0.00009 0.00152
Cl32 -0.00012 0.00011 0.00013
Cl33 -0.00097 -0.00083 0.00016
Cl34 -0.00043 0.00016 -0.00050
Cl35 -0.00022 0.00028 0.00011
Cl36 -0.00018 0.00009 0.00016
Ca1 -0.00097 0.00196 -0.00030
Ca2 -0.00042 0.00030 0.00058
Sr1 0.00004 -0.00191 0.00003
Sr2 0.00005 0.00014 -0.00011
Cs1 0.00019 -0.00003 0.00043
Cs2 0.00001 -0.00007 -0.00038
Cs3 0.00002 0.00024 -0.00006
Cs4 -0.00032 -0.00005 0.00044
Cs5 -0.00003 0.00004 -0.00047
Cs6 -0.00006 -0.00013 -0.00063
Cs7 -0.00006 -0.00001 0.00038
Cs8 -0.00005 -0.00158 -0.00037
Cs9 0.00006 -0.00018 -0.00012
Cs10 -0.00015 0.00000 0.00048
Cs11 -0.00007 0.00041 -0.00046
Cs12 -0.00001 -0.00011 -0.00060
Eu1 -0.00014 -0.00007 0.00050
Eu2 0.00015 -0.00008 0.00064
Hg1 -0.00042 -0.00020 0.00063
Hg2 0.00013 0.00043 -0.00123
Hg3 0.00039 -0.00032 0.00115
Hg4 0.00193 -0.00176 0.00120
Pb1 0.00148 0.00160 0.00016
Pb2 -0.00045 -0.00408 -0.00040

Cl6 moved by 0.00001 0.00000 0.01500; energy -214750.446398
Cl1 -0.00033 0.00033 0.00116
Cl2 -0.00187 -0.00325 -0.00154
Cl3 -0.00339 -0.00254 0.00040
Cl4 0.00060 -0.00065 0.00080
Cl5 0.00008 -0.00002 -0.00009
Cl6 -0.00002 -0.00003 -0.08669
Cl7 -0.00032 -0.00003 0.00151
Cl8 0.00006 0.00012 0.00140
Cl9 -0.00015 -0.00006 0.00108
Cl10 -0.00231 0.00319 0.00032
Cl11 -0.00013 -0.00009 0.00641
Cl12 -0.00005 -0.00002 0.00090
Cl13 -0.00327 0.00186 -0.00175
Cl14 0.00006 -0.00029 0.00149
Cl15 0.00088 0.00093 0.00093
Cl16 0.00016 0.00013 0.00140
Cl17 0.00033 0.00004 -0.00161
Cl18 0.00020 -0.00002 0.00379
Cl19 -0.00187 0.00192 0.00133
Cl20 0.00188 0.00328 -0.00157
Cl21 0.00338 0.00232 0.00042
Cl22 -0.00051 0.00056 0.00112
Cl23 0.00003 -0.00001 -0.00117
Cl24 -0.00006 -0.00011 -0.00794
Cl25 0.00027 0.00000 0.00143
Cl26 -0.00040 -0.00028 0.00126
Cl27 0.00027 -0.00007 0.00105
Cl28 0.00243 -0.00345 0.00047
Cl29 0.00006 -0.00023 0.00192
Cl30 0.00062 -0.00014 0.00221
Cl31 0.00328 -0.00189 -0.00141
Cl32 0.00000 0.00023 0.00136
Cl33 -0.00097 -0.00083 0.00099
Cl34 0.00002 -0.00020 0.00066
Cl35 -0.00023 0.00042 0.01439
Cl36 -0.00018 0.00009 0.00250
Ca1 -0.00040 0.00016 0.00387
Ca2 -0.00043 0.00032 -0.00447
Sr1 0.00013 0.00016 0.03643
Sr2 0.00005 0.00014 -0.00377
Cs1 0.00019 -0.00003 -0.00070
Cs2 0.00000 0.00004 0.00713
Cs3 -0.00007 0.00003 -0.00147
Cs4 -0.00032 -0.00005 -0.00106
Cs5 -0.00001 0.00016 -0.00107
Cs6 -0.00006 -0.00013 -0.00212
Cs7 -0.00006 -0.00001 -0.00075
Cs8 -0.00005 0.00008 0.00715
Cs9 0.00005 0.00005 -0.00153
Cs10 -0.00015 0.00000 -0.00102
Cs11 0.00001 0.00029 -0.00106
Cs12 -0.00002 -0.00011 -0.00209
Eu1 -0.00015 -0.00006 -0.00228
Eu2 0.00015 -0.00008 -0.00129
Hg1 -0.00042 -0.00019 -0.00204
Hg2 0.00013 0.00043 -0.00398
Hg3 0.00039 -0.00032 -0.00166
Hg4 0.00193 -0.00176 -0.00161
Pb1 0.00087 0.00012 0.00653
Pb2 -0.00052 -0.00033 0.02396

Cl6 moved by -0.00001 0.00000 -0.01500; energy -214750.446383
Cl1 -0.00046 0.00047 -0.00052
Cl2 0.00211 0.00383 0.00209
Cl3 0.00321 0.00190 -0.00032
Cl4 0.00060 -0.00064 -0.00086
Cl5 0.00007 -0.00002 -0.00443
Cl6 0.00008 0.00001 0.08728
Cl7 -0.00008 -0.00027 -0.00096
Cl8 0.00033 0.00040 -0.00032
Cl9 0.00056 0.00087 -0.00126
Cl10 0.00212 -0.00341 -0.00040
Cl11 -0.00014 -0.00009 -0.00617
Cl12 -0.00005 -0.00001 -0.00362
Cl13 0.00382 -0.00212 0.00190
Cl14 0.00031 -0.00005 -0.00098
Cl15 0.00088 0.00093 -0.00074
Cl16 0.00109 -0.00058 -0.00095
Cl17 0.00034 0.00004 -0.00020
Cl18 0.00019 -0.00002 -0.00108
Cl19 -0.00174 0.00178 -0.00035
Cl20 -0.00210 -0.00377 0.00209
Cl21 -0.00320 -0.00210 -0.00025
Cl22 -0.00051 0.00056 -0.00055
Cl23 0.00002 -0.00001 -0.00525
Cl24 -0.00004 -0.00011 0.00863
Cl25 0.00002 0.00024 -0.00104
Cl26 -0.00067 -0.00056 -0.00046
Cl27 -0.00044 -0.00100 -0.00130
Cl28 -0.00200 0.00313 -0.00021
Cl29 0.00006 -0.00023 -0.00120
Cl30 0.00062 -0.00014 -0.00342
Cl31 -0.00379 0.00210 0.00223
Cl32 -0.00025 -0.00002 -0.00111
Cl33 -0.00097 -0.00083 -0.00068
Cl34 -0.00091 0.00052 -0.00167
Cl35 -0.00021 0.00040 -0.01447
Cl36 -0.00018 0.00009 -0.00219
Ca1 -0.00041 0.00015 -0.00442
Ca2 -0.00040 0.00030 0.00567
Sr1 0.00000 0.00016 -0.03334
Sr2 0.00006 0.00014 0.00355
Cs1 0.00019 -0.00003 0.00156
Cs2 -0.00001 0.00003 -0.00790
Cs3 -0.00007 0.00003 0.00138
Cs4 -0.00032 -0.00005 0.00193
Cs5 -0.00002 0.00016 0.00011
Cs6 -0.00006 -0.00013 0.00086
Cs7 -0.00006 -0.00001 0.00151
Cs8 -0.00007 0.00007 -0.00787
Cs9 0.00005 0.00005 0.00132
Cs10 -0.00014 0.00000 0.00197
Cs11 0.00002 0.00028 0.00012
Cs12 -0.00001 -0.00011 0.00089
Eu1 -0.00014 -0.00006 0.00328
Eu2 0.00016 -0.00008 0.00253
Hg1 -0.00041 -0.00020 0.00332
Hg2 0.00013 0.00043 0.00152
Hg3 0.00039 -0.00032 0.00397
Hg4 0.00193 -0.00176 0.00403
Pb1 0.00086 0.00011 -0.00630
Pb2 -0.00054 -0.00035 -0.02699

Cl7 moved by 0.01500 0.00000 -0.00001; energy -214750.446590
Cl1 -0.00042 0.00043 0.00032
Cl2 0.00011 0.00027 0.00026
Cl3 -0.00047 -0.00036 0.00023
Cl4 0.00012 -0.00035 -0.00002
Cl5 0.00008 -0.00001 -0.00198
Cl6 0.00004 -0.00002 0.00048
Cl7 -0.06052 0.03815 -0.00066
Cl8 0.00016 0.00023 0.00055
Cl9 0.00020 0.00040 -0.00008
Cl10 -0.00036 0.00002 -0.00009
Cl11 0.00113 -0.00091 -0.00297
Cl12 -0.00005 -0.00002 -0.00135
Cl13 0.00026 -0.00012 0.00006
Cl14 -0.00140 -0.00175 0.00021
Cl15 0.00032 0.00063 0.00005
Cl16 0.00062 -0.00022 0.00023
Cl17 0.00034 0.00004 -0.00090
Cl18 0.00118 -0.00065 0.00499
Cl19 -0.00178 0.00183 0.00049
Cl20 -0.00010 -0.00023 0.00024
Cl21 0.00038 0.00017 0.00019
Cl22 0.00014 0.00022 0.00025
Cl23 0.00002 -0.00001 -0.00353
Cl24 -0.00005 -0.00011 0.00043
Cl25 0.00861 -0.00280 0.00007
Cl26 -0.00050 -0.00039 0.00042
Cl27 -0.00008 -0.00053 -0.00012
Cl28 0.00053 -0.00028 0.00008
Cl29 0.00012 -0.00091 0.00193
Cl30 0.00062 -0.00014 -0.00058
Cl31 -0.00024 0.00010 0.00039
Cl32 0.00853 0.00170 0.00006
Cl33 -0.00048 -0.00051 0.00015
Cl34 -0.00044 0.00016 -0.00050
Cl35 -0.00022 0.00041 0.00009
Cl36 -0.00009 -0.00068 -0.00208
Ca1 -0.00040 0.00010 -0.00106
Ca2 -0.00042 0.00031 0.00057
Sr1 0.00009 0.00017 0.00120
Sr2 0.03135 -0.01800 -0.00046
Cs1 0.00019 -0.00002 0.00046
Cs2 -0.00001 0.00003 -0.00039
Cs3 -0.00056 -0.00051 0.00086
Cs4 -0.00032 -0.00005 0.00043
Cs5 -0.00002 0.00016 -0.00048
Cs6 -0.00051 -0.00061 -0.00147
Cs7 -0.00006 -0.00001 0.00037
Cs8 -0.00006 0.00008 -0.00040
Cs9 0.00185 0.00105 0.00225
Cs10 -0.00015 0.00000 0.00047
Cs11 0.00002 0.00029 -0.00047
Cs12 0.00135 0.00043 -0.00216
Eu1 0.00857 -0.01481 0.00141
Eu2 0.00015 -0.00008 0.00062
Hg1 -0.00037 -0.00020 -0.00082
Hg2 0.00014 0.00036 -0.00023
Hg3 0.00039 -0.00032 0.00108
Hg4 0.00193 -0.00176 0.00124
Pb1 0.00086 0.00011 0.00012
Pb2 -0.00053 -0.00034 -0.00044

Cl7 moved by -0.01500 0.00000 0.00001; energy -214750.446605
Cl1 -0.00037 0.00038 0.00033
Cl2 0.00010 0.00026 0.00025
Cl3 0.00031 -0.00026 -0.00014
Cl4 0.00107 -0.00094 -0.00004
Cl5 0.00008 -0.00002 -0.00252
Cl6 0.00004 -0.00001 0.00072
Cl7 0.05830 -0.03763 0.00125
Cl8 0.00022 0.00029 0.00053
Cl9 0.00020 0.00040 -0.00009
Cl10 0.00018 -0.00026 0.00003
Cl11 -0.00139 0.00071 0.00309
Cl12 -0.00005 -0.00002 -0.00135
Cl13 0.00025 -0.00012 0.00005
Cl14 0.00174 0.00139 0.00030
Cl15 0.00144 0.00123 0.00015
Cl16 0.00062 -0.00022 0.00022
Cl17 0.00034 0.00004 -0.00095
Cl18 -0.00079 0.00061 -0.00224
Cl19 -0.00183 0.00187 0.00050
Cl20 -0.00009 -0.00022 0.00023
Cl21 -0.00024 0.00003 0.00000
Cl22 -0.00115 0.00090 0.00032
Cl23 0.00003 0.00000 -0.00287
Cl24 -0.00005 -0.00011 0.00026
Cl25 -0.00829 0.00294 0.00033
Cl26 -0.00056 -0.00045 0.00039
Cl27 -0.00008 -0.00053 -0.00013
Cl28 -0.00011 -0.00001 0.00020
Cl29 0.00002 0.00045 -0.00119
Cl30 0.00062 -0.00014 -0.00061
Cl31 -0.00023 0.00009 0.00038
Cl32 -0.00878 -0.00143 0.00020
Cl33 -0.00147 -0.00114 0.00016
Cl34 -0.00044 0.00016 -0.00051
Cl35 -0.00022 0.00041 0.00009
Cl36 -0.00025 0.00086 0.00240
Ca1 -0.00041 0.00022 0.00045
Ca2 -0.00042 0.00031 0.00059
Sr1 0.00004 0.00015 -0.00096
Sr2 -0.02931 0.01703 0.00024
Cs1 0.00019 -0.00003 0.00040
Cs2 -0.00001 0.00004 -0.00038
Cs3 0.00044 0.00056 -0.00097
Cs4 -0.00032 -0.00005 0.00044
Cs5 -0.00002 0.00016 -0.00046
Cs6 0.00041 0.00035 0.00020
Cs7 -0.00006 0.00000 0.00039
Cs8 -0.00005 0.00007 -0.00033
Cs9 -0.00176 -0.00097 -0.00255
Cs10 -0.00015 0.00000 0.00048
Cs11 0.00002 0.00029 -0.00045
Cs12 -0.00139 -0.00068 0.00101
Eu1 -0.00900 0.01526 -0.00042
Eu2 0.00015 -0.00008 0.00065
Hg1 -0.00046 -0.00019 0.00208
Hg2 0.00012 0.00051 -0.00224
Hg3 0.00039 -0.00032 0.00121
Hg4 0.00193 -0.00176 0.00116
Pb1 0.00086 0.00011 0.00019
Pb2 -0.00053 -0.00034 -0.00047

Cl7 moved by 0.00001 0.01500 0.00000; energy -214750.446586
Cl1 -0.00036 0.00037 0.00034
Cl2 0.00011 0.00026 0.00026
Cl3 0.00000 0.00002 0.00012
Cl4 0.00090 -0.00113 -0.00003
Cl5 0.00007 -0.00002 -0.00250
Cl6 0.00004 -0.00001 0.00073
Cl7 0.03811 -0.06112 0.00008
Cl8 0.00021 0.00028 0.00054
Cl9 0.00020 0.00040 -0.00007
Cl10 0.00006 -0.00038 -0.00011
Cl11 -0.00098 0.00001 0.00179
Cl12 -0.00005 -0.00002 -0.00131
Cl13 0.00025 -0.00011 0.00007
Cl14 0.00180 0.00849 0.00031
Cl15 0.00120 0.00144 0.00009
Cl16 0.00062 -0.00022 0.00024
Cl17 0.00034 0.00004 -0.00090
Cl18 -0.00047 0.00008 -0.00099
Cl19 -0.00184 0.00189 0.00051
Cl20 -0.00009 -0.00022 0.00024
Cl21 0.00000 -0.00031 0.00025
Cl22 -0.00085 0.00122 0.00025
Cl23 0.00003 0.00000 -0.00284
Cl24 -0.00005 -0.00011 0.00028
Cl25 -0.00277 0.00918 0.00044
Cl26 -0.00055 -0.00044 0.00040
Cl27 -0.00008 -0.00053 -0.00011
Cl28 0.00006 0.00017 0.00005
Cl29 -0.00063 0.00084 -0.00242
Cl30 0.00062 -0.00014 -0.00057
Cl31 -0.00023 0.00009 0.00040
Cl32 -0.00173 -0.00148 0.00015
Cl33 -0.00128 -0.00140 0.00011
Cl34 -0.00044 0.00016 -0.00049
Cl35 -0.00022 0.00041 0.00014
Cl36 -0.00093 0.00127 0.00374
Ca1 -0.00039 0.00019 0.00081
Ca2 -0.00042 0.00031 0.00054
Sr1 0.00000 0.00017 -0.00065
Sr2 -0.01439 0.00894 0.00019
Cs1 0.00019 -0.00003 0.00047
Cs2 -0.00001 0.00004 -0.00040
Cs3 -0.00055 -0.00042 0.00085
Cs4 -0.00032 -0.00005 0.00042
Cs5 -0.00002 0.00016 -0.00049
Cs6 -0.00046 -0.00052 -0.00140
Cs7 -0.00006 -0.00001 0.00037
Cs8 -0.00005 0.00007 -0.00041
Cs9 0.00096 0.00177 0.00222
Cs10 -0.00015 0.00000 0.00046
Cs11 0.00002 0.00029 -0.00048
Cs12 0.00042 0.00113 -0.00206
Eu1 -0.01846 0.03121 -0.00106
Eu2 0.00015 -0.00008 0.00059
Hg1 -0.00049 -0.00019 0.00166
Hg2 0.00012 0.00048 -0.00270
Hg3 0.00039 -0.00032 0.00117
Hg4 0.00193 -0.00176 0.00111
Pb1 0.00086 0.00011 0.00013
Pb2 -0.00053 -0.00034 -0.00052

Cl7 moved by -0.00001 -0.01500 0.00000; energy -214750.446600
Cl1 -0.00043 0.00044 0.00031
Cl2 0.00011 0.00027 0.00024
Cl3 -0.00016 -0.00064 -0.00003
Cl4 0.00030 -0.00016 -0.00003
Cl5 0.00008 -0.00001 -0.00200
Cl6 0.00004 -0.00002 0.00048
Cl7 -0.03764 0.05894 0.00054
Cl8 0.00017 0.00024 0.00054
Cl9 0.00020 0.00040 -0.00010
Cl10 -0.00023 0.00014 0.00006
Cl11 0.00070 -0.00018 -0.00164
Cl12 -0.00005 -0.00002 -0.00140
Cl13 0.00026 -0.00012 0.00004
Cl14 -0.00138 -0.00883 0.00020
Cl15 0.00056 0.00042 0.00011
Cl16 0.00062 -0.00022 0.00021
Cl17 0.00034 0.00004 -0.00095
Cl18 0.00086 -0.00010 0.00370
Cl19 -0.00177 0.00181 0.00048
Cl20 -0.00010 -0.00023 0.00022
Cl21 0.00014 0.00051 -0.00006
Cl22 -0.00016 -0.00010 0.00032
Cl23 0.00002 -0.00001 -0.00356
Cl24 -0.00004 -0.00011 0.00041
Cl25 0.00297 -0.00890 -0.00004
Cl26 -0.00051 -0.00040 0.00040
Cl27 -0.00008 -0.00053 -0.00014
Cl28 0.00035 -0.00046 0.00023
Cl29 0.00075 -0.00130 0.00313
Cl30 0.00062 -0.00014 -0.00062
Cl31 -0.00024 0.00010 0.00037
Cl32 0.00146 0.00166 0.00011
Cl33 -0.00067 -0.00026 0.00021
Cl34 -0.00044 0.00016 -0.00052
Cl35 -0.00022 0.00041 0.00004
Cl36 0.00056 -0.00108 -0.00338
Ca1 -0.00041 0.00012 -0.00140
Ca2 -0.00042 0.00031 0.00062
Sr1 0.00012 0.00015 0.00088
Sr2 0.01507 -0.00879 -0.00041
Cs1 0.00018 -0.00003 0.00039
Cs2 0.00000 0.00003 -0.00037
Cs3 0.00041 0.00049 -0.00096
Cs4 -0.00032 -0.00005 0.00046
Cs5 -0.00002 0.00016 -0.00045
Cs6 0.00034 0.00027 0.00013
Cs7 -0.00005 -0.00001 0.00039
Cs8 -0.00006 0.00007 -0.00032
Cs9 -0.00089 -0.00168 -0.00252
Cs10 -0.00015 0.00000 0.00050
Cs11 0.00002 0.00029 -0.00044
Cs12 -0.00047 -0.00137 0.00091
Eu1 0.01689 -0.02937 0.00199
Eu2 0.00015 -0.00008 0.00068
Hg1 -0.00034 -0.00020 -0.00039
Hg2 0.00013 0.00039 0.00022
Hg3 0.00039 -0.00032 0.00112
Hg4 0.00193 -0.00176 0.00129
Pb1 0.00086 0.00012 0.00018
Pb2 -0.00053 -0.00034 -0.00039

Cl7 moved by 0.00001 0.00000 0.01500; energy -214750.446919
Cl1 -0.00037 0.00037 0.00069
Cl2 0.00011 0.00027 0.00065
Cl3 -0.00028 -0.00015 0.00068
Cl4 0.00067 -0.00049 0.00032
Cl5 0.00008 -0.00002 -0.00126
Cl6 0.00004 -0.00002 0.00183
Cl7 -0.00100 -0.00015 -0.01676
Cl8 0.00016 0.00022 0.00093
Cl9 0.00019 0.00040 0.00044
Cl10 -0.00018 -0.00024 0.00042
Cl11 -0.00186 0.00108 0.00021
Cl12 -0.00005 -0.00002 -0.00026
Cl13 0.00026 -0.00012 0.00045
Cl14 0.00016 -0.00023 -0.00250
Cl15 0.00103 0.00077 0.00043
Cl16 0.00062 -0.00021 0.00076
Cl17 0.00034 0.00004 0.00039
Cl18 0.00162 -0.00098 0.00182
Cl19 -0.00183 0.00188 0.00086
Cl20 -0.00010 -0.00023 0.00063
Cl21 0.00019 -0.00014 0.00072
Cl22 -0.00071 0.00026 0.00087
Cl23 0.00002 0.00000 -0.00232
Cl24 -0.00005 -0.00011 0.00160
Cl25 0.00027 -0.00012 -0.00175
Cl26 -0.00049 -0.00038 0.00079
Cl27 -0.00007 -0.00053 0.00040
Cl28 0.00034 0.00000 0.00069
Cl29 0.00114 -0.00180 0.00035
Cl30 0.00062 -0.00014 0.00051
Cl31 -0.00024 0.00010 0.00079
Cl32 -0.00006 0.00015 -0.00263
Cl33 -0.00106 -0.00061 0.00049
Cl34 -0.00044 0.00015 0.00002
Cl35 -0.00022 0.00041 0.00134
Cl36 -0.00132 0.00183 0.00051
Ca1 -0.00035 0.00009 -0.00148
Ca2 -0.00042 0.00031 -0.00081
Sr1 0.00000 0.00020 -0.00119
Sr2 -0.00036 0.00034 0.00524
Cs1 0.00018 -0.00003 -0.00013
Cs2 -0.00001 0.00003 -0.00112
Cs3 0.00075 0.00084 0.00047
Cs4 -0.00032 -0.00005 -0.00023
Cs5 -0.00002 0.00016 -0.00120
Cs6 -0.00083 -0.00091 -0.00017
Cs7 -0.00005 0.00000 -0.00012
Cs8 -0.00006 0.00007 -0.00113
Cs9 0.00248 0.00244 0.00670
Cs10 -0.00015 0.00000 -0.00019
Cs11 0.00001 0.00029 -0.00119
Cs12 -0.00154 -0.00166 0.00469
Eu1 0.00042 -0.00112 0.00567
Eu2 0.00015 -0.00008 -0.00078
Hg1 -0.00029 -0.00029 -0.00045
Hg2 0.00004 0.00056 -0.00219
Hg3 0.00039 -0.00032 -0.00014
Hg4 0.00193 -0.00176 0.00000
Pb1 0.00086 0.00011 -0.00142
Pb2 -0.00053 -0.00034 -0.00200

Cl7 moved by -0.00001 0.00000 -0.01500; energy -214750.446911
Cl1 -0.00042 0.00043 -0.00004
Cl2 0.00011 0.00026 -0.00014
Cl3 0.00013 -0.00048 -0.00059
Cl4 0.00053 -0.00080 -0.00039
Cl5 0.00007 -0.00001 -0.00323
Cl6 0.00004 -0.00001 -0.00065
Cl7 0.00102 0.00027 0.01734
Cl8 0.00023 0.00030 0.00016
Cl9 0.00021 0.00040 -0.00061
Cl10 0.00001 0.00000 -0.00047
Cl11 0.00162 -0.00129 -0.00007
Cl12 -0.00005 -0.00002 -0.00244
Cl13 0.00025 -0.00012 -0.00034
Cl14 0.00020 -0.00011 0.00301
Cl15 0.00074 0.00109 -0.00023
Cl16 0.00062 -0.00023 -0.00030
Cl17 0.00034 0.00004 -0.00225
Cl18 -0.00120 0.00092 0.00090
Cl19 -0.00177 0.00182 0.00013
Cl20 -0.00010 -0.00022 -0.00016
Cl21 -0.00005 0.00035 -0.00054
Cl22 -0.00030 0.00085 -0.00029
Cl23 0.00003 -0.00002 -0.00408
Cl24 -0.00005 -0.00011 -0.00094
Cl25 0.00003 0.00036 0.00215
Cl26 -0.00057 -0.00046 0.00002
Cl27 -0.00009 -0.00053 -0.00065
Cl28 0.00007 -0.00030 -0.00041
Cl29 -0.00103 0.00137 0.00038
Cl30 0.00062 -0.00014 -0.00169
Cl31 -0.00023 0.00009 -0.00001
Cl32 -0.00018 0.00006 0.00288
Cl33 -0.00089 -0.00105 -0.00017
Cl34 -0.00044 0.00017 -0.00103
Cl35 -0.00022 0.00041 -0.00118
Cl36 0.00094 -0.00161 -0.00017
Ca1 -0.00045 0.00023 0.00089
Ca2 -0.00041 0.00031 0.00196
Sr1 0.00012 0.00012 0.00144
Sr2 0.00025 0.00006 -0.00546
Cs1 0.00019 -0.00002 0.00100
Cs2 0.00000 0.00004 0.00035
Cs3 -0.00089 -0.00078 -0.00061
Cs4 -0.00032 -0.00005 0.00110
Cs5 -0.00002 0.00016 0.00025
Cs6 0.00071 0.00064 -0.00108
Cs7 -0.00006 -0.00001 0.00089
Cs8 -0.00006 0.00007 0.00041
Cs9 -0.00256 -0.00252 -0.00729
Cs10 -0.00015 0.00000 0.00114
Cs11 0.00002 0.00029 0.00026
Cs12 0.00137 0.00130 -0.00560
Eu1 -0.00060 0.00077 -0.00468
Eu2 0.00015 -0.00008 0.00200
Hg1 -0.00055 -0.00010 0.00173
Hg2 0.00022 0.00031 -0.00027
Hg3 0.00039 -0.00032 0.00243
Hg4 0.00193 -0.00176 0.00240
Pb1 0.00087 0.00012 0.00175
Pb2 -0.00053 -0.00034 0.00110

Cl8 moved by 0.01500 0.00000 -0.00001; energy -214750.446642
Cl1 -0.00473 0.00681 0.00059
Cl2 0.00008 0.00025 0.00020
Cl3 -0.00008 -0.00031 0.00000
Cl4 0.00200 -0.00186 0.00023
Cl5 0.00170 0.00264 -0.01819
Cl6 0.00004 -0.00002 0.00046
Cl7 -0.00023 -0.00013 0.00024
Cl8 -0.05389 -0.04278 0.00017
Cl9 -0.00038 0.00011 -0.00044
Cl10 -0.00008 -0.00012 -0.00007
Cl11 -0.00013 -0.00009 -0.00003
Cl12 0.00195 0.00316 0.01282
Cl13 0.00023 -0.00009 0.00001
Cl14 0.00016 -0.00020 0.00022
Cl15 0.00259 0.00229 0.00024
Cl16 0.00008 0.00024 0.00013
Cl17 0.00035 0.00005 -0.00044
Cl18 0.00020 0.00001 0.00042
Cl19 0.01421 -0.00425 0.00083
Cl20 -0.00007 -0.00020 0.00019
Cl21 0.00007 0.00010 0.00005
Cl22 -0.00201 0.00181 0.00048
Cl23 0.00101 0.00101 0.00157
Cl24 -0.00005 -0.00011 0.00031
Cl25 0.00017 0.00010 0.00016
Cl26 -0.00749 -0.00686 0.00034
Cl27 0.00067 -0.00022 -0.00054
Cl28 0.00020 -0.00014 0.00010
Cl29 0.00006 -0.00023 0.00031
Cl30 0.00174 0.00089 -0.00330
Cl31 -0.00021 0.00006 0.00034
Cl32 -0.00010 0.00014 0.00009
Cl33 -0.00221 -0.00190 0.00041
Cl34 0.00003 -0.00029 -0.00067
Cl35 -0.00022 0.00042 -0.00025
Cl36 -0.00018 0.00008 0.00085
Ca1 -0.00040 0.00016 -0.00021
Ca2 -0.00034 0.00033 0.00233
Sr1 0.00006 0.00016 0.00024
Sr2 0.00006 0.00014 0.00012
Cs1 0.00114 -0.00062 -0.00145
Cs2 -0.00001 0.00003 -0.00032
Cs3 -0.00007 0.00003 0.00000
Cs4 0.00099 -0.00100 0.00252
Cs5 -0.00002 0.00016 -0.00035
Cs6 -0.00006 -0.00012 -0.00067
Cs7 -0.00005 0.00007 -0.00117
Cs8 -0.00006 0.00007 -0.00030
Cs9 0.00005 0.00005 -0.00006
Cs10 0.00012 -0.00017 0.00149
Cs11 0.00002 0.00029 -0.00030
Cs12 -0.00001 -0.00012 -0.00059
Eu1 -0.00015 -0.00006 0.00050
Eu2 0.00022 0.00006 -0.00114
Hg1 -0.00042 -0.00025 -0.00169
Hg2 0.00023 0.00063 0.00180
Hg3 0.04140 0.03966 0.00176
Hg4 0.00130 0.00048 -0.00022
Pb1 0.00086 0.00012 0.00014
Pb2 -0.00053 -0.00034 -0.00023

Cl8 moved by -0.01500 0.00000 0.00001; energy -214750.446644
Cl1 0.00407 -0.00614 0.00006
Cl2 0.00014 0.00029 0.00030
Cl3 -0.00008 -0.00031 0.00009
Cl4 -0.00081 0.00058 -0.00028
Cl5 -0.00158 -0.00266 0.01358
Cl6 0.00004 -0.00001 0.00074
Cl7 -0.00017 -0.00017 0.00031
Cl8 0.05279 0.04129 0.00087
Cl9 0.00078 0.00069 0.00028
Cl10 -0.00009 -0.00012 0.00001
Cl11 -0.00013 -0.00009 0.00018
Cl12 -0.00208 -0.00317 -0.01541
Cl13 0.00028 -0.00015 0.00009
Cl14 0.00021 -0.00014 0.00029
Cl15 -0.00083 -0.00043 -0.00004
Cl16 0.00116 -0.00068 0.00032
Cl17 0.00033 0.00003 -0.00141
Cl18 0.00019 -0.00004 0.00230
Cl19 -0.01801 0.00797 0.00016
Cl20 -0.00013 -0.00025 0.00028
Cl21 0.00007 0.00010 0.00013
Cl22 0.00100 -0.00069 0.00010
Cl23 -0.00096 -0.00104 -0.00804
Cl24 -0.00005 -0.00011 0.00037
Cl25 0.00011 0.00014 0.00024
Cl26 0.00638 0.00604 0.00047
Cl27 -0.00084 -0.00084 0.00029
Cl28 0.00021 -0.00015 0.00018
Cl29 0.00006 -0.00023 0.00043
Cl30 -0.00051 -0.00119 0.00218
Cl31 -0.00026 0.00013 0.00043
Cl32 -0.00014 0.00007 0.00017
Cl33 0.00027 0.00024 -0.00008
Cl34 -0.00091 0.00060 -0.00033
Cl35 -0.00022 0.00040 0.00043
Cl36 -0.00018 0.00010 -0.00053
Ca1 -0.00040 0.00016 -0.00038
Ca2 -0.00049 0.00029 -0.00119
Sr1 0.00006 0.00016 0.00000
Sr2 0.00006 0.00014 -0.00034
Cs1 -0.00073 0.00053 0.00226
Cs2 -0.00001 0.00003 -0.00044
Cs3 -0.00007 0.00003 -0.00012
Cs4 -0.00159 0.00086 -0.00159
Cs5 -0.00001 0.00016 -0.00059
Cs6 -0.00005 -0.00014 -0.00059
Cs7 -0.00009 -0.00006 0.00190
Cs8 -0.00006 0.00007 -0.00042
Cs9 0.00005 0.00005 -0.00018
Cs10 -0.00046 0.00020 -0.00049
Cs11 0.00001 0.00028 -0.00062
Cs12 -0.00002 -0.00010 -0.00061
Eu1 -0.00015 -0.00006 0.00051
Eu2 0.00009 -0.00022 0.00241
Hg1 -0.00041 -0.00015 0.00297
Hg2 0.00003 0.00024 -0.00427
Hg3 -0.03877 -0.03800 0.00053
Hg4 0.00240 -0.00419 0.00263
Pb1 0.00086 0.00011 0.00017
Pb2 -0.00053 -0.00034 -0.00068

Cl8 moved by 0.00001 0.01500 0.00000; energy -214750.446640
Cl1 -0.00643 0.01637 0.00065
Cl2 0.00008 0.00025 0.00021
Cl3 -0.00008 -0.00031 0.00000
Cl4 0.00186 -0.00215 0.00016
Cl5 0.00273 0.00168 -0.01834
Cl6 0.00004 -0.00002 0.00046
Cl7 -0.00023 -0.00013 0.00024
Cl8 -0.04288 -0.05429 0.00016
Cl9 -0.00021 -0.00006 -0.00030
Cl10 -0.00008 -0.00012 -0.00007
Cl11 -0.00013 -0.00009 -0.00003
Cl12 0.00320 0.00198 0.01293
Cl13 0.00023 -0.00009 0.00001
Cl14 0.00016 -0.00020 0.00022
Cl15 0.00225 0.00266 0.00025
Cl16 0.00033 0.00040 -0.00011
Cl17 0.00035 0.00004 -0.00044
Cl18 0.00022 -0.00001 0.00041
Cl19 0.00463 -0.00266 0.00078
Cl20 -0.00007 -0.00020 0.00019
Cl21 0.00007 0.00010 0.00005
Cl22 -0.00174 0.00197 0.00055
Cl23 0.00105 0.00096 0.00157
Cl24 -0.00005 -0.00011 0.00031
Cl25 0.00017 0.00010 0.00016
Cl26 -0.00697 -0.00746 0.00035
Cl27 0.00041 0.00009 -0.00021
Cl28 0.00020 -0.00014 0.00010
Cl29 0.00006 -0.00023 0.00030
Cl30 0.00165 0.00096 -0.00327
Cl31 -0.00022 0.00006 0.00034
Cl32 -0.00010 0.00014 0.00009
Cl33 -0.00205 -0.00208 0.00041
Cl34 -0.00014 -0.00051 -0.00083
Cl35 -0.00021 0.00042 -0.00025
Cl36 -0.00019 0.00009 0.00086
Ca1 -0.00040 0.00016 -0.00021
Ca2 -0.00039 0.00032 0.00235
Sr1 0.00006 0.00016 0.00024
Sr2 0.00006 0.00014 0.00012
Cs1 0.00022 0.00002 -0.00107
Cs2 -0.00001 0.00003 -0.00032
Cs3 -0.00007 0.00003 0.00000
Cs4 -0.00060 0.00036 0.00134
Cs5 -0.00001 0.00015 -0.00031
Cs6 -0.00007 -0.00013 -0.00063
Cs7 -0.00059 0.00089 -0.00143
Cs8 -0.00006 0.00007 -0.00030
Cs9 0.00005 0.00005 -0.00006
Cs10 -0.00104 0.00117 0.00244
Cs11 0.00001 0.00029 -0.00033
Cs12 0.00000 -0.00012 -0.00064
Eu1 -0.00015 -0.00006 0.00049
Eu2 0.00031 0.00001 -0.00115
Hg1 -0.00047 -0.00020 -0.00170
Hg2 0.00032 0.00054 0.00183
Hg3 0.04035 0.04151 0.00176
Hg4 0.00405 -0.00248 -0.00023
Pb1 0.00086 0.00012 0.00015
Pb2 -0.00053 -0.00034 -0.00023

Cl8 moved by -0.00001 -0.01500 0.00000; energy -214750.446640
Cl1 0.00566 -0.01575 0.00000
Cl2 0.00014 0.00029 0.00029
Cl3 -0.00008 -0.00031 0.00009
Cl4 -0.00066 0.00087 -0.00022
Cl5 -0.00257 -0.00174 0.01373
Cl6 0.00004 -0.00001 0.00074
Cl7 -0.00017 -0.00017 0.00031
Cl8 0.04122 0.05326 0.00088
Cl9 0.00062 0.00086 0.00013
Cl10 -0.00009 -0.00012 0.00001
Cl11 -0.00013 -0.00009 0.00018
Cl12 -0.00327 -0.00204 -0.01553
Cl13 0.00028 -0.00015 0.00010
Cl14 0.00021 -0.00014 0.00029
Cl15 -0.00049 -0.00080 -0.00005
Cl16 0.00090 -0.00084 0.00057
Cl17 0.00033 0.00003 -0.00141
Cl18 0.00017 -0.00003 0.00231
Cl19 -0.00837 0.00650 0.00021
Cl20 -0.00013 -0.00025 0.00028
Cl21 0.00007 0.00010 0.00013
Cl22 0.00073 -0.00086 0.00003
Cl23 -0.00102 -0.00097 -0.00804
Cl24 -0.00005 -0.00011 0.00037
Cl25 0.00011 0.00014 0.00024
Cl26 0.00592 0.00657 0.00046
Cl27 -0.00057 -0.00115 -0.00004
Cl28 0.00021 -0.00015 0.00018
Cl29 0.00006 -0.00023 0.00043
Cl30 -0.00043 -0.00124 0.00215
Cl31 -0.00026 0.00013 0.00043
Cl32 -0.00014 0.00007 0.00017
Cl33 0.00010 0.00043 -0.00009
Cl34 -0.00074 0.00083 -0.00017
Cl35 -0.00023 0.00040 0.00043
Cl36 -0.00017 0.00009 -0.00053
Ca1 -0.00040 0.00016 -0.00039
Ca2 -0.00045 0.00030 -0.00120
Sr1 0.00006 0.00016 0.00000
Sr2 0.00005 0.00014 -0.00034
Cs1 0.00018 -0.00012 0.00188
Cs2 -0.00001 0.00003 -0.00044
Cs3 -0.00007 0.00003 -0.00012
Cs4 0.00000 -0.00051 -0.00041
Cs5 -0.00002 0.00016 -0.00063
Cs6 -0.00005 -0.00014 -0.00064
Cs7 0.00044 -0.00088 0.00214
Cs8 -0.00006 0.00007 -0.00042
Cs9 0.00005 0.00005 -0.00018
Cs10 0.00071 -0.00115 -0.00143
Cs11 0.00002 0.00028 -0.00059
Cs12 -0.00003 -0.00011 -0.00056
Eu1 -0.00014 -0.00006 0.00050
Eu2 0.00000 -0.00016 0.00240
Hg1 -0.00037 -0.00019 0.00298
Hg2 -0.00006 0.00032 -0.00430
Hg3 -0.03725 -0.04024 0.00053
Hg4 -0.00036 -0.00121 0.00264
Pb1 0.00086 0.00011 0.00017
Pb2 -0.00053 -0.00034 -0.00068

Cl8 moved by 0.00001 0.00000 0.01500; energy -214750.446926
Cl1 -0.00039 0.00036 -0.00127
Cl2 0.00011 0.00027 0.00053
Cl3 -0.00008 -0.00031 0.00043
Cl4 0.00025 -0.00028 0.00019
Cl5 -0.00285 -0.00298 0.00386
Cl6 0.00004 -0.00001 0.00145
Cl7 -0.00019 -0.00015 0.00066
Cl8 -0.00017 -0.00009 -0.01611
Cl9 0.00008 0.00029 0.00022
Cl10 -0.00009 -0.00012 0.00035
Cl11 -0.00013 -0.00009 0.00080
Cl12 0.00320 0.00323 0.00375
Cl13 0.00026 -0.00012 0.00033
Cl14 0.00018 -0.00016 0.00064
Cl15 0.00045 0.00051 0.00061
Cl16 0.00045 -0.00010 0.00053
Cl17 0.00034 0.00004 0.00002
Cl18 0.00019 -0.00002 0.00227
Cl19 -0.00185 0.00186 -0.00111
Cl20 -0.00010 -0.00023 0.00051
Cl21 0.00008 0.00010 0.00047
Cl22 -0.00014 0.00021 0.00051
Cl23 0.00089 0.00085 -0.00419
Cl24 -0.00005 -0.00011 0.00122
Cl25 0.00013 0.00012 0.00059
Cl26 -0.00043 -0.00032 -0.00197
Cl27 0.00005 -0.00034 0.00040
Cl28 0.00021 -0.00015 0.00052
Cl29 0.00006 -0.00023 0.00113
Cl30 -0.00017 -0.00092 -0.00138
Cl31 -0.00024 0.00009 0.00066
Cl32 -0.00012 0.00009 0.00052
Cl33 -0.00072 -0.00058 0.00045
Cl34 -0.00032 0.00006 -0.00022
Cl35 -0.00022 0.00042 0.00086
Cl36 -0.00017 0.00010 0.00068
Ca1 -0.00040 0.00016 -0.00126
Ca2 -0.00045 0.00025 0.00025
Sr1 0.00006 0.00016 -0.00083
Sr2 0.00005 0.00014 -0.00108
Cs1 -0.00009 0.00022 0.00216
Cs2 -0.00001 0.00003 -0.00089
Cs3 -0.00007 0.00003 -0.00061
Cs4 0.00046 -0.00087 0.00290
Cs5 -0.00001 0.00015 -0.00098
Cs6 -0.00005 -0.00014 -0.00111
Cs7 0.00011 -0.00022 0.00200
Cs8 -0.00006 0.00007 -0.00087
Cs9 0.00005 0.00005 -0.00067
Cs10 -0.00084 0.00063 0.00275
Cs11 0.00001 0.00029 -0.00098
Cs12 -0.00002 -0.00011 -0.00108
Eu1 -0.00015 -0.00006 -0.00045
Eu2 0.00024 0.00001 -0.00083
Hg1 -0.00034 -0.00012 0.00054
Hg2 -0.00003 0.00027 -0.00292
Hg3 0.00072 0.00001 0.00358
Hg4 0.00178 -0.00193 0.00394
Pb1 0.00086 0.00011 -0.00095
Pb2 -0.00053 -0.00034 -0.00150

Cl8 moved by -0.00001 0.00000 -0.01500; energy -214750.446910
Cl1 -0.00035 0.00038 0.00192
Cl2 0.00011 0.00027 -0.00002
Cl3 -0.00008 -0.00031 -0.00034
Cl4 0.00094 -0.00100 -0.00025
Cl5 0.00308 0.00302 -0.00836
Cl6 0.00004 -0.00002 -0.00025
Cl7 -0.00021 -0.00015 -0.00011
Cl8 0.00065 0.00072 0.01720
Cl9 0.00032 0.00051 -0.00039
Cl10 -0.00009 -0.00012 -0.00041
Cl11 -0.00013 -0.00009 -0.00065
Cl12 -0.00323 -0.00318 -0.00646
Cl13 0.00026 -0.00012 -0.00022
Cl14 0.00018 -0.00018 -0.00013
Cl15 0.00131 0.00135 -0.00041
Cl16 0.00078 -0.00034 -0.00007
Cl17 0.00033 0.00004 -0.00189
Cl18 0.00020 -0.00001 0.00045
Cl19 -0.00182 0.00188 0.00210
Cl20 -0.00010 -0.00023 -0.00004
Cl21 0.00007 0.00010 -0.00029
Cl22 -0.00087 0.00090 0.00006
Cl23 -0.00085 -0.00088 -0.00222
Cl24 -0.00005 -0.00011 -0.00055
Cl25 0.00015 0.00012 -0.00019
Cl26 -0.00057 -0.00045 0.00278
Cl27 -0.00021 -0.00071 -0.00065
Cl28 0.00021 -0.00014 -0.00024
Cl29 0.00006 -0.00023 -0.00039
Cl30 0.00140 0.00064 0.00021
Cl31 -0.00024 0.00010 0.00012
Cl32 -0.00012 0.00012 -0.00026
Cl33 -0.00122 -0.00108 -0.00013
Cl34 -0.00056 0.00025 -0.00078
Cl35 -0.00022 0.00040 -0.00069
Cl36 -0.00018 0.00009 -0.00036
Ca1 -0.00040 0.00016 0.00067
Ca2 -0.00038 0.00037 0.00089
Sr1 0.00006 0.00016 0.00108
Sr2 0.00006 0.00014 0.00086
Cs1 0.00052 -0.00033 -0.00136
Cs2 -0.00001 0.00004 0.00012
Cs3 -0.00007 0.00003 0.00050
Cs4 -0.00103 0.00069 -0.00195
Cs5 -0.00002 0.00016 0.00003
Cs6 -0.00006 -0.00013 -0.00015
Cs7 -0.00028 0.00025 -0.00129
Cs8 -0.00006 0.00007 0.00014
Cs9 0.00005 0.00005 0.00044
Cs10 0.00048 -0.00058 -0.00173
Cs11 0.00002 0.00028 0.00005
Cs12 -0.00001 -0.00012 -0.00012
Eu1 -0.00015 -0.00006 0.00143
Eu2 0.00007 -0.00016 0.00207
Hg1 -0.00049 -0.00027 0.00074
Hg2 0.00029 0.00060 0.00044
Hg3 -0.00032 -0.00104 -0.00128
Hg4 0.00220 -0.00149 -0.00154
Pb1 0.00086 0.00012 0.00126
Pb2 -0.00053 -0.00034 0.00059

Cl9 moved by 0.01500 0.00000 -0.00001; energy -214750.446610
Cl1 -0.00086 0.00064 0.00053
Cl2 -0.00021 0.00015 0.00014
Cl3 -0.00006 -0.00029 0.00004
Cl4 0.00060 -0.00064 -0.00003
Cl5 0.00008 -0.00001 -0.00212
Cl6 0.00004 -0.00002 0.00024
Cl7 -0.00020 -0.00015 0.00027
Cl8 -0.00039 -0.00016 0.00042
Cl9 -0.05816 -0.04092 0.00029
Cl10 -0.00006 -0.00014 -0.00004
Cl11 -0.00013 -0.00009 0.00005
Cl12 0.00113 0.00088 -0.00482
Cl13 -0.00001 0.00002 0.00012
Cl14 0.00019 -0.00017 0.00025
Cl15 0.00088 0.00093 0.00009
Cl16 -0.00145 0.00096 0.00024
Cl17 0.00138 0.00085 0.00219
Cl18 0.00020 -0.00002 0.00135
Cl19 -0.00142 0.00161 0.00065
Cl20 0.00032 -0.00017 -0.00005
Cl21 0.00005 0.00008 0.00009
Cl22 -0.00050 0.00055 0.00029
Cl23 0.00003 -0.00001 -0.00332
Cl24 -0.00004 -0.00011 0.00072
Cl25 0.00014 0.00012 0.00019
Cl26 0.00023 0.00007 0.00028
Cl27 0.00681 0.00406 -0.00023
Cl28 0.00018 -0.00013 0.00013
Cl29 0.00006 -0.00023 0.00037
Cl30 0.00111 0.00130 0.00252
Cl31 0.00003 -0.00005 0.00046
Cl32 -0.00012 0.00010 0.00012
Cl33 -0.00097 -0.00083 0.00015
Cl34 0.01072 -0.00104 -0.00050
Cl35 0.00016 0.00173 -0.00259
Cl36 -0.00018 0.00009 0.00015
Ca1 -0.00040 0.00016 -0.00035
Ca2 0.01031 0.01398 0.00005
Sr1 0.00006 0.00016 0.00021
Sr2 0.00006 0.00014 -0.00009
Cs1 0.00019 -0.00003 0.00044
Cs2 0.00000 0.00003 -0.00035
Cs3 -0.00007 0.00003 -0.00004
Cs4 -0.00073 0.00047 0.00134
Cs5 -0.00041 0.00069 -0.00147
Cs6 -0.00006 -0.00013 -0.00062
Cs7 -0.00006 -0.00001 0.00037
Cs8 -0.00006 0.00008 -0.00036
Cs9 0.00005 0.00005 -0.00010
Cs10 0.00124 -0.00058 0.00206
Cs11 0.00168 -0.00077 -0.00274
Cs12 -0.00001 -0.00011 -0.00059
Eu1 -0.00015 -0.00006 0.00050
Eu2 0.02619 0.01891 0.00168
Hg1 -0.00042 -0.00020 0.00066
Hg2 0.00013 0.00043 -0.00123
Hg3 0.00041 -0.00034 0.00259
Hg4 0.00197 -0.00167 -0.00005
Pb1 0.00085 0.00012 -0.00125
Pb2 -0.00048 -0.00022 0.00066

Cl9 moved by -0.01500 0.00000 0.00001; energy -214750.446610
Cl1 0.00007 0.00017 0.00012
Cl2 0.00043 0.00039 0.00037
Cl3 -0.00010 -0.00033 0.00006
Cl4 0.00060 -0.00065 -0.00003
Cl5 0.00008 -0.00002 -0.00238
Cl6 0.00004 -0.00001 0.00096
Cl7 -0.00020 -0.00015 0.00028
Cl8 0.00077 0.00067 0.00066
Cl9 0.05731 0.04113 -0.00052
Cl10 -0.00011 -0.00010 -0.00002
Cl11 -0.00013 -0.00009 0.00010
Cl12 -0.00123 -0.00090 0.00208
Cl13 0.00052 -0.00026 -0.00001
Cl14 0.00018 -0.00017 0.00026
Cl15 0.00088 0.00093 0.00010
Cl16 0.00265 -0.00137 0.00022
Cl17 -0.00071 -0.00077 -0.00401
Cl18 0.00020 -0.00002 0.00136
Cl19 -0.00219 0.00209 0.00035
Cl20 -0.00051 -0.00028 0.00052
Cl21 0.00009 0.00012 0.00010
Cl22 -0.00051 0.00056 0.00029
Cl23 0.00002 -0.00001 -0.00308
Cl24 -0.00005 -0.00011 -0.00003
Cl25 0.00014 0.00012 0.00021
Cl26 -0.00129 -0.00091 0.00053
Cl27 -0.00692 -0.00508 -0.00002
Cl28 0.00023 -0.00016 0.00015
Cl29 0.00006 -0.00023 0.00037
Cl30 0.00015 -0.00158 -0.00371
Cl31 -0.00051 0.00023 0.00031
Cl32 -0.00012 0.00011 0.00013
Cl33 -0.00098 -0.00083 0.00016
Cl34 -0.01166 0.00130 -0.00051
Cl35 -0.00058 -0.00091 0.00277
Cl36 -0.00018 0.00009 0.00018
Ca1 -0.00040 0.00016 -0.00024
Ca2 -0.01146 -0.01413 0.00111
Sr1 0.00006 0.00016 0.00004
Sr2 0.00006 0.00014 -0.00013
Cs1 0.00019 -0.00003 0.00042
Cs2 -0.00001 0.00004 -0.00041
Cs3 -0.00007 0.00003 -0.00007
Cs4 0.00012 -0.00058 -0.00047
Cs5 0.00040 -0.00037 0.00053
Cs6 -0.00006 -0.00013 -0.00065
Cs7 -0.00006 0.00000 0.00040
Cs8 -0.00005 0.00007 -0.00036
Cs9 0.00005 0.00005 -0.00013
Cs10 -0.00155 0.00060 -0.00117
Cs11 -0.00166 0.00139 0.00189
Cs12 -0.00001 -0.00011 -0.00062
Eu1 -0.00015 -0.00006 0.00047
Eu2 -0.02432 -0.01781 -0.00039
Hg1 -0.00042 -0.00020 0.00061
Hg2 0.00013 0.00043 -0.00124
Hg3 0.00037 -0.00030 -0.00029
Hg4 0.00190 -0.00185 0.00244
Pb1 0.00088 0.00011 0.00156
Pb2 -0.00058 -0.00046 -0.00157

Cl9 moved by 0.00001 0.01500 0.00000; energy -214750.446612
Cl1 -0.00080 0.00097 0.00049
Cl2 0.00000 -0.00008 0.00040
Cl3 -0.00006 -0.00029 0.00005
Cl4 0.00060 -0.00064 -0.00003
Cl5 0.00007 -0.00002 -0.00212
Cl6 0.00004 -0.00001 0.00013
Cl7 -0.00020 -0.00015 0.00027
Cl8 -0.00010 -0.00020 0.00043
Cl9 -0.04053 -0.05759 -0.00096
Cl10 -0.00007 -0.00014 -0.00003
Cl11 -0.00013 -0.00009 0.00006
Cl12 0.00085 0.00026 -0.00369
Cl13 0.00010 0.00015 -0.00002
Cl14 0.00019 -0.00017 0.00025
Cl15 0.00088 0.00093 0.00010
Cl16 -0.00141 0.01096 0.00023
Cl17 0.00110 0.00027 0.00110
Cl18 0.00020 -0.00002 0.00136
Cl19 -0.00143 0.00124 0.00064
Cl20 -0.00006 0.00021 0.00054
Cl21 0.00005 0.00008 0.00009
Cl22 -0.00050 0.00055 0.00029
Cl23 0.00003 -0.00001 -0.00332
Cl24 -0.00005 -0.00011 0.00064
Cl25 0.00014 0.00012 0.00020
Cl26 -0.00023 0.00021 0.00022
Cl27 0.00448 0.00618 -0.00015
Cl28 0.00019 -0.00012 0.00014
Cl29 0.00006 -0.00023 0.00037
Cl30 0.00203 0.00162 0.00403
Cl31 -0.00008 -0.00018 0.00032
Cl32 -0.00012 0.00010 0.00013
Cl33 -0.00097 -0.00083 0.00016
Cl34 0.00161 -0.00188 -0.00050
Cl35 0.00108 0.00207 -0.00410
Cl36 -0.00018 0.00009 0.00016
Ca1 -0.00040 0.00016 -0.00036
Ca2 0.01514 0.02419 -0.00021
Sr1 0.00006 0.00016 0.00020
Sr2 0.00006 0.00014 -0.00010
Cs1 0.00019 -0.00003 0.00043
Cs2 -0.00001 0.00004 -0.00042
Cs3 -0.00007 0.00003 -0.00005
Cs4 0.00027 -0.00041 -0.00048
Cs5 0.00061 -0.00020 0.00049
Cs6 -0.00006 -0.00013 -0.00063
Cs7 -0.00006 0.00000 0.00041
Cs8 -0.00005 0.00007 -0.00036
Cs9 0.00005 0.00005 -0.00011
Cs10 -0.00086 0.00152 -0.00118
Cs11 -0.00122 0.00214 0.00187
Cs12 -0.00001 -0.00011 -0.00060
Eu1 -0.00015 -0.00006 0.00049
Eu2 0.01694 0.01125 0.00132
Hg1 -0.00042 -0.00020 0.00065
Hg2 0.00013 0.00043 -0.00124
Hg3 0.00046 -0.00031 0.00225
Hg4 0.00199 -0.00169 -0.00048
Pb1 0.00095 0.00015 -0.00088
Pb2 -0.00050 -0.00032 0.00112

Cl9 moved by -0.00001 -0.01500 0.00000; energy -214750.446593
Cl1 0.00001 -0.00017 0.00016
Cl2 0.00022 0.00062 0.00011
Cl3 -0.00010 -0.00033 0.00005
Cl4 0.00060 -0.00065 -0.00003
Cl5 0.00008 -0.00002 -0.00238
Cl6 0.00003 -0.00002 0.00107
Cl7 -0.00020 -0.00015 0.00027
Cl8 0.00048 0.00072 0.00066
Cl9 0.04155 0.05985 0.00073
Cl10 -0.00011 -0.00010 -0.00003
Cl11 -0.00013 -0.00009 0.00009
Cl12 -0.00095 -0.00031 0.00099
Cl13 0.00041 -0.00039 0.00013
Cl14 0.00018 -0.00017 0.00025
Cl15 0.00088 0.00093 0.00010
Cl16 0.00271 -0.01146 0.00023
Cl17 -0.00043 -0.00021 -0.00294
Cl18 0.00020 -0.00002 0.00135
Cl19 -0.00218 0.00247 0.00035
Cl20 -0.00013 -0.00066 -0.00007
Cl21 0.00009 0.00012 0.00009
Cl22 -0.00051 0.00056 0.00029
Cl23 0.00002 -0.00001 -0.00308
Cl24 -0.00005 -0.00011 0.00004
Cl25 0.00014 0.00012 0.00020
Cl26 -0.00084 -0.00104 0.00059
Cl27 -0.00468 -0.00727 -0.00010
Cl28 0.00022 -0.00017 0.00014
Cl29 0.00006 -0.00023 0.00036
Cl30 -0.00080 -0.00190 -0.00527
Cl31 -0.00039 0.00037 0.00046
Cl32 -0.00012 0.00011 0.00013
Cl33 -0.00098 -0.00083 0.00016
Cl34 -0.00250 0.00222 -0.00050
Cl35 -0.00154 -0.00125 0.00432
Cl36 -0.00018 0.00009 0.00017
Ca1 -0.00040 0.00016 -0.00023
Ca2 -0.01726 -0.02526 0.00140
Sr1 0.00006 0.00016 0.00004
Sr2 0.00006 0.00014 -0.00012
Cs1 0.00018 -0.00003 0.00043
Cs2 0.00000 0.00003 -0.00034
Cs3 -0.00007 0.00003 -0.00006
Cs4 -0.00090 0.00028 0.00135
Cs5 -0.00064 0.00050 -0.00143
Cs6 -0.00006 -0.00013 -0.00064
Cs7 -0.00005 -0.00001 0.00035
Cs8 -0.00006 0.00007 -0.00036
Cs9 0.00005 0.00005 -0.00012
Cs10 0.00053 -0.00150 0.00206
Cs11 0.00121 -0.00154 -0.00271
Cs12 -0.00001 -0.00011 -0.00061
Eu1 -0.00015 -0.00006 0.00049
Eu2 -0.01587 -0.01109 -0.00006
Hg1 -0.00042 -0.00020 0.00062
Hg2 0.00013 0.00043 -0.00122
Hg3 0.00033 -0.00033 0.00004
Hg4 0.00188 -0.00183 0.00289
Pb1 0.00078 0.00008 0.00120
Pb2 -0.00056 -0.00036 -0.00203

Cl9 moved by 0.00001 0.00000 0.01500; energy -214750.446905
Cl1 -0.00045 0.00021 0.00065
Cl2 0.00021 0.00025 0.00072
Cl3 -0.00009 -0.00031 0.00058
Cl4 0.00060 -0.00064 0.00032
Cl5 0.00008 -0.00001 -0.00130
Cl6 0.00004 -0.00001 0.00176
Cl7 -0.00019 -0.00013 0.00080
Cl8 -0.00016 0.00005 0.00085
Cl9 0.00074 -0.00066 -0.01828
Cl10 -0.00009 -0.00011 0.00050
Cl11 -0.00013 -0.00009 0.00107
Cl12 -0.00175 -0.00130 -0.00117
Cl13 0.00035 -0.00009 0.00030
Cl14 0.00017 -0.00016 0.00078
Cl15 0.00088 0.00093 0.00045
Cl16 0.00061 -0.00022 -0.00253
Cl17 0.00190 0.00129 -0.00081
Cl18 0.00020 -0.00002 0.00234
Cl19 -0.00184 0.00203 0.00079
Cl20 -0.00033 -0.00006 0.00106
Cl21 0.00008 0.00010 0.00062
Cl22 -0.00051 0.00056 0.00064
Cl23 0.00002 -0.00001 -0.00238
Cl24 -0.00005 -0.00011 0.00142
Cl25 0.00014 0.00010 0.00073
Cl26 -0.00012 -0.00033 0.00093
Cl27 0.00001 -0.00050 -0.00190
Cl28 0.00021 -0.00015 0.00067
Cl29 0.00006 -0.00023 0.00142
Cl30 0.00248 0.00237 0.00071
Cl31 -0.00033 0.00006 0.00063
Cl32 -0.00011 0.00010 0.00066
Cl33 -0.00097 -0.00083 0.00051
Cl34 -0.00044 0.00017 -0.00325
Cl35 -0.00197 -0.00196 0.00126
Cl36 -0.00018 0.00009 0.00117
Ca1 -0.00040 0.00016 -0.00161
Ca2 -0.00071 -0.00019 0.00684
Sr1 0.00006 0.00016 -0.00121
Sr2 0.00005 0.00014 -0.00141
Cs1 0.00018 -0.00002 -0.00004
Cs2 -0.00002 0.00004 -0.00113
Cs3 -0.00007 0.00003 -0.00082
Cs4 0.00054 -0.00090 0.00088
Cs5 -0.00085 0.00099 0.00012
Cs6 -0.00006 -0.00013 -0.00126
Cs7 -0.00005 -0.00001 -0.00011
Cs8 -0.00005 0.00007 -0.00106
Cs9 0.00005 0.00005 -0.00088
Cs10 0.00127 -0.00149 0.00514
Cs11 -0.00234 0.00275 0.00570
Cs12 -0.00002 -0.00011 -0.00123
Eu1 -0.00015 -0.00006 -0.00082
Eu2 0.00088 0.00035 0.00581
Hg1 -0.00042 -0.00020 -0.00046
Hg2 0.00013 0.00043 -0.00240
Hg3 0.00031 -0.00038 0.00025
Hg4 0.00204 -0.00162 0.00001
Pb1 0.00098 0.00019 -0.00105
Pb2 -0.00062 -0.00048 -0.00197

Cl9 moved by -0.00001 0.00000 -0.01500; energy -214750.446908
Cl1 -0.00034 0.00060 0.00000
Cl2 0.00001 0.00029 -0.00021
Cl3 -0.00007 -0.00031 -0.00048
Cl4 0.00060 -0.00064 -0.00038
Cl5 0.00007 -0.00002 -0.00320
Cl6 0.00003 -0.00002 -0.00058
Cl7 -0.00020 -0.00017 -0.00026
Cl8 0.00055 0.00047 0.00024
Cl9 0.00005 0.00112 0.01811
Cl10 -0.00008 -0.00012 -0.00056
Cl11 -0.00013 -0.00009 -0.00093
Cl12 0.00168 0.00130 -0.00154
Cl13 0.00016 -0.00015 -0.00019
Cl14 0.00020 -0.00017 -0.00028
Cl15 0.00088 0.00093 -0.00025
Cl16 0.00061 -0.00020 0.00298
Cl17 -0.00120 -0.00119 -0.00103
Cl18 0.00020 -0.00002 0.00039
Cl19 -0.00177 0.00167 0.00020
Cl20 0.00013 -0.00039 -0.00058
Cl21 0.00006 0.00010 -0.00044
Cl22 -0.00051 0.00056 -0.00006
Cl23 0.00003 0.00000 -0.00402
Cl24 -0.00005 -0.00011 -0.00076
Cl25 0.00015 0.00013 -0.00033
Cl26 -0.00095 -0.00051 -0.00012
Cl27 -0.00018 -0.00055 0.00165
Cl28 0.00020 -0.00014 -0.00039
Cl29 0.00006 -0.00023 -0.00069
Cl30 -0.00128 -0.00271 -0.00191
Cl31 -0.00014 0.00012 0.00015
Cl32 -0.00014 0.00011 -0.00040
Cl33 -0.00097 -0.00083 -0.00019
Cl34 -0.00043 0.00015 0.00225
Cl35 0.00150 0.00274 -0.00106
Cl36 -0.00018 0.00009 -0.00084
Ca1 -0.00040 0.00016 0.00102
Ca2 0.00000 0.00101 -0.00570
Sr1 0.00006 0.00016 0.00145
Sr2 0.00006 0.00014 0.00119
Cs1 0.00019 -0.00003 0.00090
Cs2 0.00000 0.00003 0.00037
Cs3 -0.00007 0.00003 0.00071
Cs4 -0.00117 0.00079 -0.00003
Cs5 0.00082 -0.00067 -0.00104
Cs6 -0.00006 -0.00013 -0.00001
Cs7 -0.00006 0.00000 0.00088
Cs8 -0.00006 0.00008 0.00034
Cs9 0.00005 0.00005 0.00065
Cs10 -0.00170 0.00162 -0.00442
Cs11 0.00221 -0.00201 -0.00636
Cs12 -0.00001 -0.00011 0.00002
Eu1 -0.00014 -0.00006 0.00179
Eu2 -0.00077 -0.00064 -0.00459
Hg1 -0.00042 -0.00020 0.00173
Hg2 0.00013 0.00043 -0.00007
Hg3 0.00047 -0.00026 0.00203
Hg4 0.00182 -0.00190 0.00238
Pb1 0.00075 0.00004 0.00139
Pb2 -0.00044 -0.00020 0.00109

Cl10 moved by 0.01500 0.00000 -0.00001; energy -214750.446576
Cl1 -0.00039 0.00040 0.00032
Cl2 0.00046 0.00034 0.00007
Cl3 -0.00242 -0.00243 0.00008
Cl4 0.00058 -0.00063 -0.00003
Cl5 0.00008 -0.00002 -0.00224
Cl6 0.00034 -0.00086 -0.00162
Cl7 -0.00047 -0.00001 0.00018
Cl8 0.00019 0.00026 0.00055
Cl9 0.00022 0.00042 -0.00009
Cl10 -0.06193 0.04428 0.00015
Cl11 0.00020 -0.00101 0.00205
Cl12 -0.00005 -0.00002 -0.00133
Cl13 0.00056 -0.00027 0.00017
Cl14 -0.00022 -0.00023 0.00050
Cl15 0.00086 0.00091 0.00010
Cl16 0.00064 -0.00024 0.00023
Cl17 0.00034 0.00003 -0.00046
Cl18 0.00020 -0.00002 0.00149
Cl19 -0.00180 0.00185 0.00049
Cl20 -0.00051 -0.00031 -0.00002
Cl21 0.01159 0.00220 0.00013
Cl22 -0.00048 0.00054 0.00029
Cl23 0.00002 -0.00001 -0.00321
Cl24 0.00164 -0.00150 0.00468
Cl25 0.00046 -0.00002 0.00007
Cl26 -0.00053 -0.00042 0.00041
Cl27 -0.00010 -0.00055 -0.00013
Cl28 0.00648 -0.00458 0.00020
Cl29 0.00171 -0.00160 -0.00351
Cl30 0.00062 -0.00014 -0.00060
Cl31 -0.00053 0.00028 0.00045
Cl32 0.00021 0.00016 0.00030
Cl33 -0.00095 -0.00081 0.00016
Cl34 -0.00046 0.00018 -0.00050
Cl35 -0.00022 0.00041 -0.00023
Cl36 -0.00018 0.00009 0.00000
Ca1 0.02552 -0.01759 -0.00063
Ca2 -0.00042 0.00031 0.00066
Sr1 0.01308 -0.01858 0.00000
Sr2 0.00006 0.00009 -0.00094
Cs1 0.00019 -0.00003 0.00043
Cs2 0.00196 0.00125 -0.00264
Cs3 0.00192 0.00124 0.00220
Cs4 -0.00032 -0.00005 0.00044
Cs5 -0.00001 0.00016 -0.00047
Cs6 -0.00006 -0.00013 -0.00068
Cs7 -0.00006 -0.00001 0.00038
Cs8 -0.00033 -0.00051 -0.00134
Cs9 -0.00023 -0.00054 0.00087
Cs10 -0.00015 0.00000 0.00048
Cs11 0.00001 0.00029 -0.00042
Cs12 -0.00001 -0.00011 -0.00060
Eu1 -0.00010 -0.00008 0.00169
Eu2 0.00016 -0.00008 0.00056
Hg1 -0.00042 -0.00020 0.00059
Hg2 0.00013 0.00043 -0.00119
Hg3 0.00039 -0.00032 0.00113
Hg4 0.00193 -0.00176 0.00120
Pb1 0.00094 0.00007 -0.00144
Pb2 -0.00052 -0.00041 0.00064

Cl10 moved by -0.01500 0.00000 0.00001; energy -214750.446572
Cl1 -0.00039 0.00040 0.00032
Cl2 -0.00024 0.00020 0.00043
Cl3 0.00229 0.00182 0.00002
Cl4 0.00062 -0.00066 -0.00003
Cl5 0.00008 -0.00002 -0.00226
Cl6 -0.00028 0.00084 0.00282
Cl7 0.00007 -0.00029 0.00037
Cl8 0.00019 0.00026 0.00054
Cl9 0.00018 0.00038 -0.00008
Cl10 0.06319 -0.04517 -0.00021
Cl11 -0.00049 0.00083 -0.00190
Cl12 -0.00005 -0.00002 -0.00137
Cl13 -0.00005 0.00003 -0.00006
Cl14 0.00059 -0.00010 0.00001
Cl15 0.00090 0.00095 0.00010
Cl16 0.00060 -0.00020 0.00023
Cl17 0.00034 0.00004 -0.00139
Cl18 0.00019 -0.00002 0.00123
Cl19 -0.00180 0.00185 0.00050
Cl20 0.00032 -0.00014 0.00048
Cl21 -0.01152 -0.00205 0.00005
Cl22 -0.00053 0.00058 0.00029
Cl23 0.00002 -0.00001 -0.00319
Cl24 -0.00173 0.00130 -0.00405
Cl25 -0.00018 0.00026 0.00034
Cl26 -0.00053 -0.00042 0.00040
Cl27 -0.00006 -0.00051 -0.00012
Cl28 -0.00610 0.00431 0.00008
Cl29 -0.00158 0.00115 0.00429
Cl30 0.00062 -0.00014 -0.00058
Cl31 0.00005 -0.00009 0.00031
Cl32 -0.00045 0.00005 -0.00004
Cl33 -0.00099 -0.00085 0.00016
Cl34 -0.00042 0.00014 -0.00050
Cl35 -0.00022 0.00041 0.00041
Cl36 -0.00018 0.00009 0.00033
Ca1 -0.02803 0.01929 0.00004
Ca2 -0.00042 0.00031 0.00050
Sr1 -0.01260 0.01808 0.00023
Sr2 0.00005 0.00019 0.00072
Cs1 0.00019 -0.00003 0.00043
Cs2 -0.00194 -0.00113 0.00179
Cs3 -0.00202 -0.00114 -0.00223
Cs4 -0.00032 -0.00005 0.00044
Cs5 -0.00002 0.00016 -0.00047
Cs6 -0.00005 -0.00013 -0.00059
Cs7 -0.00006 -0.00001 0.00039
Cs8 0.00019 0.00065 0.00061
Cs9 0.00031 0.00063 -0.00110
Cs10 -0.00015 0.00000 0.00048
Cs11 0.00002 0.00029 -0.00050
Cs12 -0.00002 -0.00011 -0.00060
Eu1 -0.00019 -0.00004 -0.00071
Eu2 0.00015 -0.00008 0.00070
Hg1 -0.00042 -0.00020 0.00068
Hg2 0.00013 0.00043 -0.00128
Hg3 0.00039 -0.00032 0.00116
Hg4 0.00193 -0.00176 0.00120
Pb1 0.00079 0.00016 0.00176
Pb2 -0.00054 -0.00027 -0.00155

Cl10 moved by 0.00001 0.01500 0.00000; energy -214750.446588
Cl1 -0.00039 0.00040 0.00033
Cl2 0.00001 -0.00011 0.00004
Cl3 0.00110 0.01131 0.00000
Cl4 0.00062 -0.00066 -0.00003
Cl5 0.00008 -0.00002 -0.00225
Cl6 -0.00082 0.00107 0.00389
Cl7 -0.00005 -0.00041 0.00015
Cl8 0.00019 0.00026 0.00055
Cl9 0.00018 0.00038 -0.00008
Cl10 0.04435 -0.06040 -0.00019
Cl11 -0.00108 0.00109 -0.00291
Cl12 -0.00005 -0.00002 -0.00136
Cl13 0.00012 0.00018 0.00018
Cl14 0.00026 0.00014 0.00037
Cl15 0.00090 0.00095 0.00010
Cl16 0.00060 -0.00020 0.00024
Cl17 0.00033 0.00004 -0.00126
Cl18 0.00019 -0.00002 0.00122
Cl19 -0.00180 0.00185 0.00050
Cl20 0.00000 0.00010 0.00010
Cl21 -0.00112 -0.00223 0.00007
Cl22 -0.00052 0.00058 0.00029
Cl23 0.00002 -0.00001 -0.00318
Cl24 -0.00145 0.00033 -0.00253
Cl25 0.00001 0.00043 0.00005
Cl26 -0.00053 -0.00042 0.00041
Cl27 -0.00006 -0.00051 -0.00012
Cl28 -0.00422 0.00587 0.00008
Cl29 -0.00129 0.00020 0.00289
Cl30 0.00062 -0.00014 -0.00057
Cl31 -0.00007 -0.00019 0.00048
Cl32 -0.00020 -0.00028 0.00033
Cl33 -0.00099 -0.00085 0.00016
Cl34 -0.00042 0.00014 -0.00049
Cl35 -0.00022 0.00041 0.00050
Cl36 -0.00018 0.00009 0.00030
Ca1 -0.01753 0.01310 -0.00006
Ca2 -0.00042 0.00031 0.00048
Sr1 -0.01932 0.02606 0.00029
Sr2 0.00005 0.00017 0.00098
Cs1 0.00019 -0.00003 0.00043
Cs2 0.00120 0.00195 -0.00268
Cs3 0.00113 0.00194 0.00222
Cs4 -0.00032 -0.00005 0.00043
Cs5 -0.00002 0.00016 -0.00049
Cs6 -0.00005 -0.00013 -0.00066
Cs7 -0.00006 -0.00001 0.00038
Cs8 -0.00066 -0.00036 -0.00138
Cs9 -0.00053 -0.00037 0.00091
Cs10 -0.00015 0.00000 0.00047
Cs11 0.00002 0.00029 -0.00044
Cs12 -0.00002 -0.00011 -0.00059
Eu1 -0.00021 -0.00005 -0.00037
Eu2 0.00015 -0.00008 0.00068
Hg1 -0.00042 -0.00020 0.00067
Hg2 0.00013 0.00043 -0.00129
Hg3 0.00039 -0.00032 0.00114
Hg4 0.00193 -0.00176 0.00118
Pb1 0.00076 0.00014 0.00131
Pb2 -0.00055 -0.00029 -0.00191

Cl10 moved by -0.00001 -0.01500 0.00000; energy -214750.446586
Cl1 -0.00040 0.00040 0.00032
Cl2 0.00020 0.00066 0.00046
Cl3 -0.00132 -0.01186 0.00009
Cl4 0.00058 -0.00063 -0.00003
Cl5 0.00008 -0.00002 -0.00225
Cl6 0.00090 -0.00110 -0.00272
Cl7 -0.00034 0.00011 0.00040
Cl8 0.00019 0.00026 0.00054
Cl9 0.00022 0.00042 -0.00009
Cl10 -0.04506 0.06131 0.00014
Cl11 0.00082 -0.00127 0.00309
Cl12 -0.00005 -0.00002 -0.00135
Cl13 0.00040 -0.00043 -0.00008
Cl14 0.00011 -0.00048 0.00014
Cl15 0.00087 0.00091 0.00010
Cl16 0.00064 -0.00024 0.00022
Cl17 0.00034 0.00004 -0.00059
Cl18 0.00020 -0.00002 0.00149
Cl19 -0.00180 0.00185 0.00049
Cl20 -0.00019 -0.00055 0.00036
Cl21 0.00129 0.00246 0.00011
Cl22 -0.00049 0.00054 0.00029
Cl23 0.00002 -0.00001 -0.00322
Cl24 0.00135 -0.00057 0.00321
Cl25 0.00028 -0.00019 0.00035
Cl26 -0.00053 -0.00042 0.00040
Cl27 -0.00010 -0.00055 -0.00013
Cl28 0.00466 -0.00621 0.00020
Cl29 0.00142 -0.00068 -0.00215
Cl30 0.00062 -0.00014 -0.00062
Cl31 -0.00041 0.00038 0.00029
Cl32 -0.00004 0.00049 -0.00008
Cl33 -0.00096 -0.00081 0.00016
Cl34 -0.00046 0.00018 -0.00051
Cl35 -0.00022 0.00041 -0.00033
Cl36 -0.00018 0.00009 0.00003
Ca1 0.01587 -0.01242 -0.00053
Ca2 -0.00042 0.00031 0.00068
Sr1 0.02073 -0.02727 -0.00007
Sr2 0.00006 0.00011 -0.00120
Cs1 0.00019 -0.00003 0.00043
Cs2 -0.00117 -0.00186 0.00184
Cs3 -0.00122 -0.00186 -0.00227
Cs4 -0.00032 -0.00005 0.00045
Cs5 -0.00001 0.00016 -0.00045
Cs6 -0.00006 -0.00013 -0.00061
Cs7 -0.00006 -0.00001 0.00039
Cs8 0.00054 0.00048 0.00065
Cs9 0.00063 0.00045 -0.00114
Cs10 -0.00015 0.00000 0.00048
Cs11 0.00001 0.00029 -0.00048
Cs12 -0.00001 -0.00011 -0.00062
Eu1 -0.00008 -0.00008 0.00137
Eu2 0.00016 -0.00008 0.00058
Hg1 -0.00042 -0.00020 0.00060
Hg2 0.00013 0.00043 -0.00118
Hg3 0.00039 -0.00032 0.00115
Hg4 0.00193 -0.00176 0.00122
Pb1 0.00096 0.00009 -0.00100
Pb2 -0.00051 -0.00039 0.00101

Cl10 moved by 0.00001 0.00000 0.01500; energy -214750.446906
Cl1 -0.00035 0.00036 0.00069
Cl2 0.00003 0.00043 0.00075
Cl3 -0.00006 -0.00027 -0.00276
Cl4 0.00061 -0.00065 0.00034
Cl5 0.00008 -0.00002 -0.00130
Cl6 -0.00122 0.00154 0.00096
Cl7 -0.00026 -0.00024 0.00072
Cl8 0.00015 0.00022 0.00093
Cl9 0.00019 0.00040 0.00045
Cl10 -0.00014 -0.00045 -0.01821
Cl11 0.00124 -0.00180 0.00022
Cl12 -0.00005 -0.00002 -0.00026
Cl13 0.00020 -0.00020 0.00048
Cl14 0.00003 -0.00007 0.00088
Cl15 0.00089 0.00094 0.00047
Cl16 0.00062 -0.00021 0.00076
Cl17 0.00034 0.00004 0.00035
Cl18 0.00020 -0.00002 0.00236
Cl19 -0.00185 0.00189 0.00086
Cl20 0.00002 -0.00033 0.00073
Cl21 0.00004 0.00008 -0.00271
Cl22 -0.00051 0.00056 0.00066
Cl23 0.00003 -0.00001 -0.00229
Cl24 0.00242 -0.00198 0.00166
Cl25 0.00021 0.00021 0.00075
Cl26 -0.00049 -0.00037 0.00079
Cl27 -0.00007 -0.00053 0.00041
Cl28 0.00014 -0.00008 -0.00177
Cl29 -0.00240 0.00164 0.00148
Cl30 0.00062 -0.00014 0.00050
Cl31 -0.00018 0.00020 0.00070
Cl32 -0.00004 -0.00008 0.00077
Cl33 -0.00098 -0.00084 0.00053
Cl34 -0.00044 0.00015 0.00002
Cl35 -0.00022 0.00041 0.00126
Cl36 -0.00018 0.00009 0.00122
Ca1 -0.00035 0.00013 0.00565
Ca2 -0.00042 0.00031 -0.00080
Sr1 -0.00013 0.00044 0.00524
Sr2 0.00010 0.00010 -0.00135
Cs1 0.00019 -0.00003 -0.00007
Cs2 -0.00233 -0.00216 0.00520
Cs3 0.00241 0.00238 0.00569
Cs4 -0.00032 -0.00005 -0.00023
Cs5 -0.00002 0.00016 -0.00121
Cs6 -0.00006 -0.00013 -0.00132
Cs7 -0.00006 -0.00001 -0.00012
Cs8 -0.00089 -0.00076 0.00024
Cs9 0.00086 0.00087 0.00046
Cs10 -0.00015 0.00000 -0.00019
Cs11 0.00001 0.00029 -0.00122
Cs12 -0.00002 -0.00011 -0.00126
Eu1 -0.00021 -0.00002 -0.00090
Eu2 0.00016 -0.00008 -0.00077
Hg1 -0.00042 -0.00020 -0.00053
Hg2 0.00013 0.00043 -0.00246
Hg3 0.00039 -0.00032 -0.00013
Hg4 0.00193 -0.00176 0.00000
Pb1 0.00097 0.00005 -0.00143
Pb2 -0.00058 -0.00027 -0.00183

Cl10 moved by -0.00001 0.00000 -0.01500; energy -214750.446907
Cl1 -0.00044 0.00045 -0.00003
Cl2 0.00019 0.00011 -0.00025
Cl3 -0.00010 -0.00036 0.00286
Cl4 0.00059 -0.00064 -0.00040
Cl5 0.00008 -0.00002 -0.00319
Cl6 0.00132 -0.00160 0.00022
Cl7 -0.00014 -0.00006 -0.00017
Cl8 0.00023 0.00030 0.00017
Cl9 0.00021 0.00040 -0.00062
Cl10 -0.00039 -0.00017 0.01815
Cl11 -0.00148 0.00158 -0.00006
Cl12 -0.00005 -0.00001 -0.00244
Cl13 0.00031 -0.00004 -0.00038
Cl14 0.00034 -0.00026 -0.00037
Cl15 0.00088 0.00092 -0.00027
Cl16 0.00062 -0.00023 -0.00030
Cl17 0.00033 0.00004 -0.00222
Cl18 0.00020 -0.00002 0.00036
Cl19 -0.00176 0.00181 0.00014
Cl20 -0.00022 -0.00012 -0.00026
Cl21 0.00012 0.00013 0.00290
Cl22 -0.00050 0.00055 -0.00008
Cl23 0.00002 -0.00001 -0.00411
Cl24 -0.00257 0.00180 -0.00102
Cl25 0.00008 0.00003 -0.00035
Cl26 -0.00057 -0.00046 0.00003
Cl27 -0.00009 -0.00053 -0.00066
Cl28 0.00028 -0.00021 0.00206
Cl29 0.00248 -0.00207 -0.00071
Cl30 0.00062 -0.00014 -0.00169
Cl31 -0.00030 -0.00001 0.00007
Cl32 -0.00020 0.00029 -0.00051
Cl33 -0.00097 -0.00082 -0.00021
Cl34 -0.00044 0.00017 -0.00103
Cl35 -0.00022 0.00041 -0.00109
Cl36 -0.00018 0.00009 -0.00088
Ca1 -0.00025 0.00005 -0.00623
Ca2 -0.00041 0.00031 0.00195
Sr1 0.00011 0.00010 -0.00498
Sr2 0.00001 0.00019 0.00113
Cs1 0.00019 -0.00003 0.00093
Cs2 0.00248 0.00239 -0.00621
Cs3 -0.00238 -0.00217 -0.00555
Cs4 -0.00032 -0.00005 0.00110
Cs5 -0.00002 0.00016 0.00026
Cs6 -0.00006 -0.00013 0.00005
Cs7 -0.00006 -0.00001 0.00089
Cs8 0.00077 0.00090 -0.00099
Cs9 -0.00077 -0.00078 -0.00066
Cs10 -0.00015 0.00000 0.00113
Cs11 0.00002 0.00029 0.00029
Cs12 -0.00001 -0.00011 0.00006
Eu1 -0.00008 -0.00011 0.00189
Eu2 0.00015 -0.00008 0.00204
Hg1 -0.00042 -0.00020 0.00180
Hg2 0.00013 0.00043 -0.00001
Hg3 0.00039 -0.00032 0.00242
Hg4 0.00193 -0.00176 0.00241
Pb1 0.00076 0.00018 0.00175
Pb2 -0.00048 -0.00041 0.00092

Cl11 moved by 0.01500 0.00000 -0.00001; energy -214750.446971
Cl1 -0.00039 0.00040 0.00032
Cl2 0.00011 0.00027 0.00025
Cl3 0.00110 0.00060 0.00171
Cl4 0.00061 -0.00065 -0.00003
Cl5 0.00008 -0.00002 -0.00225
Cl6 0.00005 -0.00002 0.00062
Cl7 0.00106 -0.00099 -0.00145
Cl8 0.00019 0.00026 0.00054
Cl9 0.00020 0.00040 -0.00008
Cl10 0.00027 -0.00107 0.00133
Cl11 -0.00949 -0.00009 0.00008
Cl12 -0.00005 -0.00002 -0.00135
Cl13 0.00025 -0.00012 0.00005
Cl14 0.00028 0.00064 -0.00093
Cl15 0.00088 0.00093 0.00010
Cl16 0.00062 -0.00022 0.00023
Cl17 0.00034 0.00004 -0.00093
Cl18 0.00019 -0.00002 0.00135
Cl19 -0.00180 0.00185 0.00049
Cl20 -0.00010 -0.00022 0.00023
Cl21 0.00125 0.00103 -0.00161
Cl22 -0.00050 0.00055 0.00029
Cl23 0.00002 -0.00001 -0.00320
Cl24 0.00022 -0.00001 0.00034
Cl25 0.00140 -0.00073 0.00196
Cl26 -0.00053 -0.00042 0.00040
Cl27 -0.00008 -0.00053 -0.00012
Cl28 0.00054 -0.00109 -0.00123
Cl29 0.00063 -0.00023 0.00037
Cl30 0.00062 -0.00014 -0.00059
Cl31 -0.00024 0.00009 0.00039
Cl32 -0.00004 0.00091 0.00131
Cl33 -0.00098 -0.00083 0.00016
Cl34 -0.00044 0.00016 -0.00050
Cl35 -0.00022 0.00041 0.00009
Cl36 -0.00004 0.00001 0.00017
Ca1 -0.00231 -0.00044 -0.00029
Ca2 -0.00042 0.00031 0.00058
Sr1 0.00230 0.00015 0.00024
Sr2 0.00246 0.00016 -0.00022
Cs1 0.00019 -0.00003 0.00043
Cs2 0.00024 0.00004 -0.00038
Cs3 0.00171 0.00001 -0.00006
Cs4 -0.00032 -0.00005 0.00044
Cs5 -0.00002 0.00016 -0.00047
Cs6 0.00011 -0.00015 -0.00063
Cs7 -0.00006 -0.00001 0.00038
Cs8 -0.00028 0.00017 -0.00036
Cs9 -0.00022 0.00003 -0.00012
Cs10 -0.00015 0.00000 0.00048
Cs11 0.00002 0.00029 -0.00046
Cs12 -0.00019 -0.00023 -0.00060
Eu1 -0.00179 0.00070 0.00049
Eu2 0.00015 -0.00008 0.00064
Hg1 -0.00042 -0.00019 0.00064
Hg2 0.00014 0.00043 -0.00124
Hg3 0.00039 -0.00032 0.00115
Hg4 0.00193 -0.00176 0.00120
Pb1 0.00087 0.00012 0.00016
Pb2 -0.00052 -0.00034 -0.00046

Cl11 moved by -0.01500 0.00000 0.00001; energy -214750.446975
Cl1 -0.00039 0.00040 0.00032
Cl2 0.00011 0.00027 0.00025
Cl3 -0.00126 -0.00123 -0.00165
Cl4 0.00059 -0.00064 -0.00003
Cl5 0.00008 -0.00002 -0.00225
Cl6 0.00003 -0.00001 0.00061
Cl7 -0.00146 0.00070 0.00203
Cl8 0.00019 0.00026 0.00054
Cl9 0.00020 0.00040 -0.00008
Cl10 -0.00043 0.00083 -0.00140
Cl11 0.00925 -0.00009 0.00007
Cl12 -0.00005 -0.00002 -0.00135
Cl13 0.00026 -0.00012 0.00005
Cl14 0.00010 -0.00098 0.00144
Cl15 0.00088 0.00093 0.00010
Cl16 0.00062 -0.00022 0.00023
Cl17 0.00034 0.00004 -0.00093
Cl18 0.00020 -0.00002 0.00135
Cl19 -0.00180 0.00185 0.00049
Cl20 -0.00010 -0.00023 0.00023
Cl21 -0.00111 -0.00081 0.00177
Cl22 -0.00052 0.00056 0.00029
Cl23 0.00002 -0.00001 -0.00320
Cl24 -0.00031 -0.00021 0.00034
Cl25 -0.00112 0.00096 -0.00152
Cl26 -0.00053 -0.00042 0.00040
Cl27 -0.00008 -0.00053 -0.00012
Cl28 -0.00014 0.00080 0.00150
Cl29 -0.00050 -0.00024 0.00037
Cl30 0.00062 -0.00014 -0.00059
Cl31 -0.00024 0.00009 0.00038
Cl32 -0.00022 -0.00070 -0.00105
Cl33 -0.00097 -0.00083 0.00016
Cl34 -0.00044 0.00016 -0.00050
Cl35 -0.00022 0.00041 0.00009
Cl36 -0.00032 0.00017 0.00017
Ca1 0.00150 0.00076 -0.00030
Ca2 -0.00042 0.00031 0.00058
Sr1 -0.00217 0.00017 0.00021
Sr2 -0.00235 0.00012 -0.00020
Cs1 0.00019 -0.00003 0.00043
Cs2 -0.00025 0.00003 -0.00038
Cs3 -0.00185 0.00005 -0.00006
Cs4 -0.00032 -0.00005 0.00044
Cs5 -0.00002 0.00016 -0.00047
Cs6 -0.00022 -0.00012 -0.00063
Cs7 -0.00006 -0.00001 0.00038
Cs8 0.00017 -0.00003 -0.00036
Cs9 0.00035 0.00008 -0.00012
Cs10 -0.00015 0.00000 0.00048
Cs11 0.00002 0.00029 -0.00046
Cs12 0.00016 0.00000 -0.00060
Eu1 0.00150 -0.00082 0.00049
Eu2 0.00015 -0.00008 0.00064
Hg1 -0.00042 -0.00020 0.00064
Hg2 0.00012 0.00044 -0.00124
Hg3 0.00039 -0.00032 0.00115
Hg4 0.00193 -0.00176 0.00120
Pb1 0.00086 0.00011 0.00016
Pb2 -0.00054 -0.00034 -0.00046

Cl11 moved by 0.00001 0.01500 0.00000; energy -214750.446971
Cl1 -0.00039 0.00040 0.00032
Cl2 0.00011 0.00027 0.00025
Cl3 0.00086 0.00004 0.00140
Cl4 0.00060 -0.00065 -0.00003
Cl5 0.00008 -0.00002 -0.00225
Cl6 0.00004 0.00000 0.00061
Cl7 -0.00100 -0.00007 0.00146
Cl8 0.00019 0.00026 0.00054
Cl9 0.00020 0.00040 -0.00008
Cl10 -0.00101 0.00106 -0.00173
Cl11 -0.00014 -0.00949 0.00008
Cl12 -0.00005 -0.00002 -0.00135
Cl13 0.00025 -0.00012 0.00005
Cl14 0.00102 0.00109 -0.00147
Cl15 0.00089 0.00094 0.00010
Cl16 0.00062 -0.00022 0.00023
Cl17 0.00034 0.00004 -0.00093
Cl18 0.00020 -0.00002 0.00135
Cl19 -0.00180 0.00185 0.00049
Cl20 -0.00010 -0.00023 0.00023
Cl21 0.00102 0.00044 -0.00128
Cl22 -0.00051 0.00056 0.00029
Cl23 0.00002 -0.00001 -0.00320
Cl24 -0.00015 0.00016 0.00034
Cl25 -0.00066 0.00022 -0.00098
Cl26 -0.00053 -0.00042 0.00040
Cl27 -0.00008 -0.00053 -0.00012
Cl28 -0.00070 0.00103 0.00181
Cl29 0.00006 0.00034 0.00037
Cl30 0.00062 -0.00014 -0.00059
Cl31 -0.00024 0.00009 0.00039
Cl32 0.00073 0.00137 0.00188
Cl33 -0.00097 -0.00082 0.00016
Cl34 -0.00044 0.00016 -0.00050
Cl35 -0.00022 0.00041 0.00009
Cl36 -0.00010 0.00023 0.00017
Ca1 0.00020 -0.00175 -0.00029
Ca2 -0.00042 0.00031 0.00058
Sr1 0.00007 0.00240 0.00022
Sr2 0.00004 0.00254 -0.00020
Cs1 0.00019 -0.00003 0.00043
Cs2 -0.00011 -0.00019 -0.00038
Cs3 -0.00005 -0.00025 -0.00006
Cs4 -0.00032 -0.00005 0.00044
Cs5 -0.00002 0.00016 -0.00047
Cs6 0.00006 -0.00031 -0.00064
Cs7 -0.00006 -0.00001 0.00038
Cs8 -0.00006 0.00032 -0.00036
Cs9 0.00007 0.00183 -0.00012
Cs10 -0.00015 0.00000 0.00048
Cs11 0.00002 0.00029 -0.00046
Cs12 0.00000 0.00005 -0.00060
Eu1 -0.00090 -0.00171 0.00050
Eu2 0.00015 -0.00008 0.00064
Hg1 -0.00042 -0.00019 0.00064
Hg2 0.00013 0.00044 -0.00124
Hg3 0.00039 -0.00032 0.00115
Hg4 0.00193 -0.00176 0.00120
Pb1 0.00086 0.00012 0.00016
Pb2 -0.00053 -0.00033 -0.00046

Cl11 moved by -0.00001 -0.01500 0.00000; energy -214750.446974
Cl1 -0.00039 0.00040 0.00032
Cl2 0.00011 0.00027 0.00025
Cl3 -0.00103 -0.00065 -0.00132
Cl4 0.00060 -0.00064 -0.00003
Cl5 0.00008 -0.00002 -0.00225
Cl6 0.00004 -0.00003 0.00061
Cl7 0.00061 -0.00025 -0.00091
Cl8 0.00019 0.00026 0.00054
Cl9 0.00020 0.00040 -0.00008
Cl10 0.00083 -0.00130 0.00164
Cl11 -0.00013 0.00930 0.00007
Cl12 -0.00005 -0.00002 -0.00135
Cl13 0.00026 -0.00012 0.00005
Cl14 -0.00067 -0.00143 0.00201
Cl15 0.00088 0.00092 0.00010
Cl16 0.00062 -0.00022 0.00023
Cl17 0.00034 0.00004 -0.00093
Cl18 0.00020 -0.00001 0.00135
Cl19 -0.00180 0.00185 0.00049
Cl20 -0.00010 -0.00022 0.00023
Cl21 -0.00087 -0.00025 0.00145
Cl22 -0.00050 0.00056 0.00029
Cl23 0.00002 -0.00001 -0.00320
Cl24 0.00005 -0.00037 0.00034
Cl25 0.00095 0.00004 0.00139
Cl26 -0.00053 -0.00042 0.00040
Cl27 -0.00008 -0.00053 -0.00012
Cl28 0.00113 -0.00132 -0.00156
Cl29 0.00007 -0.00080 0.00037
Cl30 0.00062 -0.00014 -0.00059
Cl31 -0.00024 0.00010 0.00038
Cl32 -0.00096 -0.00116 -0.00159
Cl33 -0.00098 -0.00084 0.00016
Cl34 -0.00044 0.00016 -0.00050
Cl35 -0.00022 0.00041 0.00009
Cl36 -0.00026 -0.00005 0.00017
Ca1 -0.00101 0.00206 -0.00029
Ca2 -0.00042 0.00031 0.00058
Sr1 0.00005 -0.00207 0.00023
Sr2 0.00007 -0.00226 -0.00022
Cs1 0.00019 -0.00003 0.00043
Cs2 0.00009 0.00026 -0.00038
Cs3 -0.00009 0.00029 -0.00006
Cs4 -0.00032 -0.00005 0.00044
Cs5 -0.00002 0.00016 -0.00047
Cs6 -0.00017 0.00004 -0.00064
Cs7 -0.00006 -0.00001 0.00038
Cs8 -0.00005 -0.00017 -0.00036
Cs9 0.00003 -0.00172 -0.00012
Cs10 -0.00015 0.00000 0.00048
Cs11 0.00002 0.00029 -0.00046
Cs12 -0.00003 -0.00028 -0.00060
Eu1 0.00061 0.00158 0.00049
Eu2 0.00015 -0.00008 0.00064
Hg1 -0.00042 -0.00020 0.00064
Hg2 0.00012 0.00043 -0.00124
Hg3 0.00039 -0.00032 0.00115
Hg4 0.00193 -0.00176 0.00120
Pb1 0.00087 0.00011 0.00016
Pb2 -0.00053 -0.00035 -0.00046

Cl11 moved by 0.00001 0.00000 0.01500; energy -214750.446290
Cl1 -0.00033 0.00034 0.00100
Cl2 0.00002 0.00013 0.00093
Cl3 0.00290 0.00164 0.00020
Cl4 0.00031 -0.00035 0.00063
Cl5 0.00008 -0.00002 -0.00027
Cl6 0.00005 -0.00001 0.00686
Cl7 -0.00324 0.00157 0.00040
Cl8 0.00009 0.00015 0.00127
Cl9 0.00018 0.00038 0.00091
Cl10 0.00188 -0.00310 0.00013
Cl11 -0.00021 -0.00010 -0.10045
Cl12 -0.00005 -0.00002 0.00070
Cl13 0.00012 -0.00003 0.00074
Cl14 -0.00154 -0.00321 0.00038
Cl15 0.00059 0.00064 0.00076
Cl16 0.00060 -0.00019 0.00122
Cl17 0.00034 0.00004 0.00139
Cl18 0.00020 -0.00002 0.00703
Cl19 -0.00187 0.00191 0.00117
Cl20 -0.00001 -0.00009 0.00092
Cl21 -0.00291 -0.00186 0.00025
Cl22 -0.00022 0.00027 0.00095
Cl23 0.00003 -0.00001 -0.00175
Cl24 -0.00005 -0.00011 0.00178
Cl25 0.00319 -0.00160 0.00033
Cl26 -0.00043 -0.00031 0.00113
Cl27 -0.00006 -0.00051 0.00087
Cl28 -0.00176 0.00284 0.00031
Cl29 0.00006 -0.00023 -0.00559
Cl30 0.00062 -0.00014 0.00150
Cl31 -0.00010 0.00000 0.00107
Cl32 0.00160 0.00314 0.00025
Cl33 -0.00068 -0.00054 0.00082
Cl34 -0.00042 0.00013 0.00049
Cl35 -0.00022 0.00041 0.00279
Cl36 -0.00018 0.00009 0.00081
Ca1 -0.00040 0.00016 0.00348
Ca2 -0.00042 0.00031 -0.00210
Sr1 0.00010 0.00016 0.03806
Sr2 0.00008 0.00015 0.03837
Cs1 0.00019 -0.00003 -0.00051
Cs2 -0.00001 0.00003 -0.00131
Cs3 -0.00006 0.00003 0.00707
Cs4 -0.00032 -0.00005 -0.00082
Cs5 -0.00002 0.00016 -0.00182
Cs6 -0.00006 -0.00013 -0.00156
Cs7 -0.00006 -0.00001 -0.00055
Cs8 -0.00006 0.00007 -0.00129
Cs9 0.00006 0.00005 0.00701
Cs10 -0.00015 0.00000 -0.00078
Cs11 0.00001 0.00029 -0.00181
Cs12 -0.00002 -0.00011 -0.00153
Eu1 -0.00014 -0.00006 0.00433
Eu2 0.00015 -0.00008 -0.00198
Hg1 -0.00042 -0.00019 -0.00248
Hg2 0.00013 0.00043 -0.00295
Hg3 0.00039 -0.00032 -0.00130
Hg4 0.00193 -0.00176 -0.00103
Pb1 0.00086 0.00011 -0.00231
Pb2 -0.00053 -0.00034 -0.00417

Cl11 moved by -0.00001 0.00000 -0.01500; energy -214750.446288
Cl1 -0.00046 0.00047 -0.00035
Cl2 0.00020 0.00041 -0.00042
Cl3 -0.00309 -0.00229 -0.00009
Cl4 0.00088 -0.00093 -0.00069
Cl5 0.00007 -0.00002 -0.00422
Cl6 0.00003 -0.00002 -0.00575
Cl7 0.00282 -0.00185 0.00012
Cl8 0.00030 0.00036 -0.00018
Cl9 0.00023 0.00042 -0.00108
Cl10 -0.00207 0.00290 -0.00017
Cl11 -0.00006 -0.00009 0.10070
Cl12 -0.00005 -0.00001 -0.00340
Cl13 0.00039 -0.00021 -0.00062
Cl14 0.00189 0.00284 0.00010
Cl15 0.00117 0.00121 -0.00056
Cl16 0.00064 -0.00025 -0.00077
Cl17 0.00033 0.00004 -0.00325
Cl18 0.00019 -0.00002 -0.00424
Cl19 -0.00174 0.00179 -0.00018
Cl20 -0.00019 -0.00036 -0.00044
Cl21 0.00309 0.00208 -0.00005
Cl22 -0.00079 0.00084 -0.00037
Cl23 0.00002 -0.00001 -0.00466
Cl24 -0.00005 -0.00011 -0.00109
Cl25 -0.00287 0.00182 0.00005
Cl26 -0.00064 -0.00052 -0.00032
Cl27 -0.00011 -0.00055 -0.00112
Cl28 0.00219 -0.00316 0.00000
Cl29 0.00007 -0.00023 0.00632
Cl30 0.00062 -0.00014 -0.00268
Cl31 -0.00038 0.00019 -0.00028
Cl32 -0.00182 -0.00290 -0.00002
Cl33 -0.00126 -0.00111 -0.00050
Cl34 -0.00046 0.00019 -0.00150
Cl35 -0.00022 0.00041 -0.00263
Cl36 -0.00018 0.00009 -0.00050
Ca1 -0.00041 0.00016 -0.00410
Ca2 -0.00041 0.00031 0.00325
Sr1 0.00002 0.00017 -0.04073
Sr2 0.00004 0.00013 -0.03585
Cs1 0.00019 -0.00003 0.00137
Cs2 -0.00001 0.00004 0.00054
Cs3 -0.00007 0.00003 -0.00717
Cs4 -0.00032 -0.00005 0.00168
Cs5 -0.00002 0.00016 0.00087
Cs6 -0.00006 -0.00013 0.00030
Cs7 -0.00006 -0.00001 0.00132
Cs8 -0.00005 0.00007 0.00056
Cs9 0.00005 0.00005 -0.00723
Cs10 -0.00015 0.00000 0.00172
Cs11 0.00002 0.00029 0.00088
Cs12 -0.00001 -0.00011 0.00033
Eu1 -0.00015 -0.00006 -0.00332
Eu2 0.00016 -0.00008 0.00321
Hg1 -0.00041 -0.00020 0.00373
Hg2 0.00013 0.00043 0.00050
Hg3 0.00039 -0.00032 0.00360
Hg4 0.00193 -0.00176 0.00344
Pb1 0.00087 0.00012 0.00263
Pb2 -0.00053 -0.00034 0.00330

Cl12 moved by 0.01500 0.00000 -0.00001; energy -214750.446968
Cl1 0.00096 -0.00077 0.00110
Cl2 0.00011 0.00027 0.00025
Cl3 -0.00008 -0.00031 0.00005
Cl4 0.00061 -0.00066 -0.00003
Cl5 -0.00012 -0.00010 -0.00227
Cl6 0.00004 -0.00001 0.00060
Cl7 -0.00020 -0.00015 0.00027
Cl8 0.00223 0.00350 0.00373
Cl9 0.00138 0.00130 -0.00178
Cl10 -0.00009 -0.00012 -0.00003
Cl11 -0.00013 -0.00009 0.00007
Cl12 -0.00994 -0.00259 -0.00130
Cl13 0.00025 -0.00012 0.00006
Cl14 0.00018 -0.00017 0.00025
Cl15 0.00088 0.00093 0.00010
Cl16 0.00096 -0.00114 -0.00113
Cl17 0.00041 0.00003 -0.00094
Cl18 0.00019 -0.00002 0.00136
Cl19 -0.00044 0.00065 -0.00032
Cl20 -0.00010 -0.00023 0.00023
Cl21 0.00007 0.00010 0.00009
Cl22 -0.00050 0.00055 0.00029
Cl23 0.00028 0.00002 -0.00320
Cl24 -0.00005 -0.00011 0.00034
Cl25 0.00014 0.00012 0.00020
Cl26 0.00138 0.00275 -0.00279
Cl27 0.00109 0.00039 0.00161
Cl28 0.00021 -0.00015 0.00014
Cl29 0.00006 -0.00023 0.00037
Cl30 0.00105 -0.00013 -0.00060
Cl31 -0.00024 0.00009 0.00038
Cl32 -0.00012 0.00011 0.00013
Cl33 -0.00097 -0.00083 0.00016
Cl34 -0.00012 -0.00075 0.00085
Cl35 0.00000 0.00050 0.00009
Cl36 -0.00018 0.00009 0.00016
Ca1 -0.00040 0.00016 -0.00030
Ca2 -0.00205 -0.00023 0.00057
Sr1 0.00006 0.00016 0.00012
Sr2 0.00006 0.00014 -0.00011
Cs1 0.00046 -0.00014 0.00043
Cs2 -0.00001 0.00003 -0.00038
Cs3 -0.00007 0.00003 -0.00006
Cs4 0.00128 0.00010 0.00044
Cs5 0.00020 0.00018 -0.00047
Cs6 -0.00006 -0.00013 -0.00063
Cs7 -0.00029 0.00006 0.00038
Cs8 -0.00006 0.00007 -0.00036
Cs9 0.00005 0.00005 -0.00012
Cs10 0.00036 0.00026 0.00047
Cs11 -0.00018 0.00039 -0.00046
Cs12 -0.00002 -0.00011 -0.00060
Eu1 -0.00015 -0.00006 0.00050
Eu2 0.00141 -0.00022 0.00043
Hg1 -0.00039 -0.00020 0.00063
Hg2 0.00012 0.00043 -0.00123
Hg3 0.00023 -0.00150 0.00136
Hg4 -0.00029 -0.00184 0.00121
Pb1 0.00088 0.00011 0.00016
Pb2 -0.00052 -0.00034 -0.00046

Cl12 moved by -0.01500 0.00000 0.00001; energy -214750.446969
Cl1 -0.00176 0.00160 -0.00047
Cl2 0.00011 0.00027 0.00025
Cl3 -0.00008 -0.00031 0.00005
Cl4 0.00059 -0.00063 -0.00003
Cl5 0.00027 0.00007 -0.00226
Cl6 0.00004 -0.00002 0.00060
Cl7 -0.00020 -0.00015 0.00028
Cl8 -0.00179 -0.00295 -0.00268
Cl9 -0.00098 -0.00051 0.00164
Cl10 -0.00009 -0.00012 -0.00003
Cl11 -0.00013 -0.00009 0.00007
Cl12 0.00986 0.00255 -0.00136
Cl13 0.00026 -0.00012 0.00005
Cl14 0.00018 -0.00017 0.00025
Cl15 0.00088 0.00093 0.00010
Cl16 0.00029 0.00071 0.00160
Cl17 0.00027 0.00005 -0.00092
Cl18 0.00020 -0.00002 0.00136
Cl19 -0.00316 0.00304 0.00129
Cl20 -0.00010 -0.00022 0.00024
Cl21 0.00007 0.00010 0.00009
Cl22 -0.00052 0.00057 0.00029
Cl23 -0.00023 -0.00003 -0.00320
Cl24 -0.00005 -0.00011 0.00034
Cl25 0.00014 0.00012 0.00020
Cl26 -0.00250 -0.00361 0.00357
Cl27 -0.00125 -0.00143 -0.00183
Cl28 0.00021 -0.00015 0.00014
Cl29 0.00006 -0.00023 0.00037
Cl30 0.00020 -0.00015 -0.00060
Cl31 -0.00023 0.00010 0.00039
Cl32 -0.00012 0.00011 0.00013
Cl33 -0.00097 -0.00083 0.00016
Cl34 -0.00076 0.00106 -0.00185
Cl35 -0.00044 0.00032 0.00009
Cl36 -0.00018 0.00009 0.00016
Ca1 -0.00040 0.00016 -0.00030
Ca2 0.00122 0.00085 0.00058
Sr1 0.00006 0.00016 0.00012
Sr2 0.00006 0.00014 -0.00011
Cs1 -0.00009 0.00008 0.00043
Cs2 -0.00001 0.00003 -0.00038
Cs3 -0.00007 0.00003 -0.00006
Cs4 -0.00191 -0.00021 0.00044
Cs5 -0.00023 0.00014 -0.00047
Cs6 -0.00006 -0.00013 -0.00063
Cs7 0.00017 -0.00008 0.00038
Cs8 -0.00006 0.00007 -0.00036
Cs9 0.00005 0.00005 -0.00012
Cs10 -0.00062 -0.00027 0.00048
Cs11 0.00021 0.00019 -0.00046
Cs12 -0.00001 -0.00011 -0.00060
Eu1 -0.00015 -0.00006 0.00050
Eu2 -0.00110 0.00006 0.00063
Hg1 -0.00045 -0.00019 0.00063
Hg2 0.00014 0.00044 -0.00123
Hg3 0.00055 0.00085 0.00119
Hg4 0.00416 -0.00169 0.00120
Pb1 0.00085 0.00012 0.00016
Pb2 -0.00054 -0.00034 -0.00045

Cl12 moved by 0.00001 0.01500 0.00000; energy -214750.446968
Cl1 -0.00159 0.00175 -0.00047
Cl2 0.00011 0.00027 0.00025
Cl3 -0.00008 -0.00031 0.00005
Cl4 0.00059 -0.00064 -0.00003
Cl5 -0.00001 -0.00021 -0.00226
Cl6 0.00004 -0.00001 0.00060
Cl7 -0.00020 -0.00015 0.00027
Cl8 0.00338 0.00230 0.00373
Cl9 0.00109 0.00069 -0.00138
Cl10 -0.00009 -0.00012 -0.00003
Cl11 -0.00013 -0.00009 0.00007
Cl12 -0.00262 -0.00997 -0.00133
Cl13 0.00026 -0.00012 0.00005
Cl14 0.00018 -0.00017 0.00025
Cl15 0.00088 0.00093 0.00010
Cl16 -0.00030 0.00098 0.00198
Cl17 0.00033 0.00011 -0.00094
Cl18 0.00020 -0.00002 0.00136
Cl19 -0.00298 0.00319 0.00129
Cl20 -0.00010 -0.00023 0.00023
Cl21 0.00007 0.00010 0.00009
Cl22 -0.00052 0.00057 0.00029
Cl23 0.00006 0.00025 -0.00321
Cl24 -0.00005 -0.00011 0.00034
Cl25 0.00014 0.00012 0.00020
Cl26 0.00266 0.00163 -0.00284
Cl27 0.00082 -0.00025 0.00119
Cl28 0.00021 -0.00015 0.00014
Cl29 0.00006 -0.00023 0.00037
Cl30 0.00061 0.00028 -0.00059
Cl31 -0.00023 0.00010 0.00039
Cl32 -0.00012 0.00011 0.00013
Cl33 -0.00097 -0.00083 0.00016
Cl34 -0.00133 0.00133 -0.00222
Cl35 -0.00032 0.00063 0.00009
Cl36 -0.00018 0.00009 0.00016
Ca1 -0.00040 0.00016 -0.00030
Ca2 0.00019 -0.00129 0.00058
Sr1 0.00006 0.00016 0.00012
Sr2 0.00006 0.00014 -0.00011
Cs1 0.00026 -0.00026 0.00043
Cs2 -0.00001 0.00003 -0.00038
Cs3 -0.00007 0.00003 -0.00006
Cs4 -0.00053 0.00043 0.00044
Cs5 -0.00012 -0.00004 -0.00047
Cs6 -0.00006 -0.00013 -0.00063
Cs7 -0.00017 0.00027 0.00038
Cs8 -0.00006 0.00007 -0.00036
Cs9 0.00005 0.00005 -0.00012
Cs10 -0.00019 0.00159 0.00047
Cs11 0.00000 0.00050 -0.00046
Cs12 -0.00001 -0.00011 -0.00060
Eu1 -0.00015 -0.00006 0.00050
Eu2 0.00003 0.00119 0.00056
Hg1 -0.00042 -0.00017 0.00064
Hg2 0.00013 0.00042 -0.00123
Hg3 -0.00078 -0.00052 0.00122
Hg4 0.00180 -0.00399 0.00120
Pb1 0.00086 0.00013 0.00016
Pb2 -0.00053 -0.00033 -0.00046

Cl12 moved by -0.00001 -0.01500 0.00000; energy -214750.446969
Cl1 0.00078 -0.00094 0.00110
Cl2 0.00011 0.00027 0.00025
Cl3 -0.00008 -0.00031 0.00005
Cl4 0.00061 -0.00066 -0.00003
Cl5 0.00016 0.00018 -0.00228
Cl6 0.00004 -0.00002 0.00060
Cl7 -0.00020 -0.00015 0.00028
Cl8 -0.00296 -0.00172 -0.00268
Cl9 -0.00069 0.00012 0.00122
Cl10 -0.00009 -0.00012 -0.00003
Cl11 -0.00013 -0.00009 0.00008
Cl12 0.00252 0.00993 -0.00133
Cl13 0.00025 -0.00012 0.00006
Cl14 0.00018 -0.00017 0.00026
Cl15 0.00088 0.00093 0.00010
Cl16 0.00152 -0.00141 -0.00149
Cl17 0.00034 -0.00003 -0.00093
Cl18 0.00020 -0.00001 0.00136
Cl19 -0.00061 0.00051 -0.00032
Cl20 -0.00010 -0.00022 0.00024
Cl21 0.00007 0.00010 0.00009
Cl22 -0.00050 0.00055 0.00029
Cl23 -0.00001 -0.00026 -0.00319
Cl24 -0.00005 -0.00011 0.00034
Cl25 0.00014 0.00012 0.00020
Cl26 -0.00375 -0.00253 0.00361
Cl27 -0.00098 -0.00082 -0.00143
Cl28 0.00021 -0.00015 0.00014
Cl29 0.00006 -0.00023 0.00037
Cl30 0.00063 -0.00056 -0.00061
Cl31 -0.00024 0.00009 0.00038
Cl32 -0.00012 0.00011 0.00013
Cl33 -0.00098 -0.00083 0.00016
Cl34 0.00046 -0.00102 0.00124
Cl35 -0.00012 0.00019 0.00009
Cl36 -0.00018 0.00009 0.00017
Ca1 -0.00040 0.00016 -0.00030
Ca2 -0.00102 0.00191 0.00058
Sr1 0.00006 0.00016 0.00012
Sr2 0.00006 0.00014 -0.00011
Cs1 0.00011 0.00021 0.00043
Cs2 -0.00001 0.00004 -0.00038
Cs3 -0.00007 0.00003 -0.00006
Cs4 -0.00010 -0.00056 0.00043
Cs5 0.00009 0.00035 -0.00047
Cs6 -0.00006 -0.00013 -0.00063
Cs7 0.00005 -0.00028 0.00038
Cs8 -0.00006 0.00007 -0.00036
Cs9 0.00005 0.00005 -0.00012
Cs10 -0.00010 -0.00160 0.00048
Cs11 0.00003 0.00008 -0.00046
Cs12 -0.00001 -0.00011 -0.00060
Eu1 -0.00015 -0.00006 0.00050
Eu2 0.00028 -0.00134 0.00050
Hg1 -0.00041 -0.00023 0.00063
Hg2 0.00013 0.00044 -0.00123
Hg3 0.00156 -0.00013 0.00132
Hg4 0.00206 0.00047 0.00121
Pb1 0.00087 0.00010 0.00016
Pb2 -0.00053 -0.00035 -0.00046

Cl12 moved by 0.00001 0.00000 0.01500; energy -214750.446279
Cl1 0.00170 -0.00166 -0.00053
Cl2 -0.00006 0.00016 0.00094
Cl3 -0.00008 -0.00029 0.00114
Cl4 0.00083 -0.00087 0.00068
Cl5 0.00007 -0.00002 -0.00611
Cl6 0.00004 -0.00001 0.00285
Cl7 -0.00020 -0.00011 0.00137
Cl8 0.01411 0.01428 0.00559
Cl9 -0.00325 -0.00194 0.00010
Cl10 -0.00006 -0.00012 0.00107
Cl11 -0.00013 -0.00009 0.00213
Cl12 -0.00009 -0.00004 -0.10048
Cl13 0.00015 0.00005 0.00074
Cl14 0.00014 -0.00017 0.00135
Cl15 0.00111 0.00116 0.00087
Cl16 -0.00174 0.00325 0.00046
Cl17 0.00034 0.00004 0.00656
Cl18 0.00020 -0.00002 0.00316
Cl19 -0.00392 0.00394 -0.00033
Cl20 0.00007 -0.00012 0.00092
Cl21 0.00007 0.00008 0.00119
Cl22 -0.00074 0.00079 0.00100
Cl23 0.00002 0.00000 0.00021
Cl24 -0.00004 -0.00011 0.00328
Cl25 0.00014 0.00008 0.00130
Cl26 -0.01440 -0.01446 0.00548
Cl27 0.00338 0.00183 0.00008
Cl28 0.00019 -0.00014 0.00124
Cl29 0.00007 -0.00023 0.00259
Cl30 0.00062 -0.00014 -0.01026
Cl31 -0.00013 -0.00008 0.00107
Cl32 -0.00008 0.00010 0.00122
Cl33 -0.00120 -0.00106 0.00093
Cl34 0.00191 -0.00330 -0.00025
Cl35 -0.00022 0.00041 0.00118
Cl36 -0.00018 0.00009 0.00246
Ca1 -0.00041 0.00016 -0.00315
Ca2 -0.00041 0.00031 0.00609
Sr1 0.00006 0.00016 -0.00257
Sr2 0.00005 0.00014 -0.00277
Cs1 0.00019 -0.00003 -0.00073
Cs2 -0.00001 0.00003 -0.00181
Cs3 -0.00007 0.00003 -0.00165
Cs4 -0.00032 -0.00004 0.00784
Cs5 -0.00001 0.00016 -0.00137
Cs6 -0.00006 -0.00013 -0.00193
Cs7 -0.00006 -0.00001 -0.00076
Cs8 -0.00006 0.00007 -0.00179
Cs9 0.00005 0.00005 -0.00171
Cs10 -0.00015 -0.00001 0.00786
Cs11 0.00001 0.00029 -0.00136
Cs12 -0.00002 -0.00011 -0.00190
Eu1 -0.00015 -0.00006 -0.00227
Eu2 0.00011 -0.00006 0.03719
Hg1 -0.00042 -0.00019 -0.00218
Hg2 0.00013 0.00043 -0.00283
Hg3 0.00047 -0.00037 0.03628
Hg4 0.00193 -0.00177 0.00710
Pb1 0.00085 0.00011 -0.00398
Pb2 -0.00053 -0.00034 -0.00285

Cl12 moved by -0.00001 0.00000 -0.01500; energy -214750.446320
Cl1 -0.00248 0.00246 0.00119
Cl2 0.00028 0.00037 -0.00044
Cl3 -0.00009 -0.00033 -0.00105
Cl4 0.00036 -0.00040 -0.00074
Cl5 0.00008 -0.00002 0.00185
Cl6 0.00004 -0.00002 -0.00166
Cl7 -0.00020 -0.00019 -0.00082
Cl8 -0.01413 -0.01417 -0.00459
Cl9 0.00363 0.00273 -0.00027
Cl10 -0.00011 -0.00012 -0.00113
Cl11 -0.00014 -0.00009 -0.00198
Cl12 0.00001 0.00000 0.09784
Cl13 0.00036 -0.00029 -0.00063
Cl14 0.00023 -0.00017 -0.00084
Cl15 0.00064 0.00069 -0.00067
Cl16 0.00296 -0.00367 -0.00001
Cl17 0.00034 0.00003 -0.00832
Cl18 0.00019 -0.00002 -0.00043
Cl19 0.00031 -0.00023 0.00133
Cl20 -0.00027 -0.00033 -0.00045
Cl21 0.00008 0.00012 -0.00101
Cl22 -0.00027 0.00032 -0.00042
Cl23 0.00003 -0.00001 -0.00667
Cl24 -0.00005 -0.00011 -0.00260
Cl25 0.00014 0.00016 -0.00089
Cl26 0.01374 0.01403 -0.00477
Cl27 -0.00352 -0.00288 -0.00033
Cl28 0.00022 -0.00015 -0.00096
Cl29 0.00006 -0.00023 -0.00185
Cl30 0.00062 -0.00014 0.00912
Cl31 -0.00034 0.00026 -0.00030
Cl32 -0.00017 0.00011 -0.00097
Cl33 -0.00073 -0.00059 -0.00061
Cl34 -0.00277 0.00360 -0.00076
Cl35 -0.00022 0.00041 -0.00102
Cl36 -0.00018 0.00009 -0.00214
Ca1 -0.00040 0.00016 0.00255
Ca2 -0.00042 0.00032 -0.00492
Sr1 0.00007 0.00016 0.00281
Sr2 0.00006 0.00014 0.00255
Cs1 0.00019 -0.00003 0.00160
Cs2 -0.00001 0.00004 0.00105
Cs3 -0.00007 0.00003 0.00153
Cs4 -0.00032 -0.00006 -0.00699
Cs5 -0.00002 0.00016 0.00044
Cs6 -0.00006 -0.00013 0.00067
Cs7 -0.00006 -0.00001 0.00153
Cs8 -0.00005 0.00007 0.00107
Cs9 0.00005 0.00005 0.00147
Cs10 -0.00014 0.00000 -0.00693
Cs11 0.00002 0.00029 0.00045
Cs12 -0.00001 -0.00011 0.00070
Eu1 -0.00014 -0.00006 0.00325
Eu2 0.00020 -0.00010 -0.03308
Hg1 -0.00041 -0.00020 0.00347
Hg2 0.00013 0.00043 0.00032
Hg3 0.00030 -0.00027 -0.03701
Hg4 0.00193 -0.00175 -0.00474
Pb1 0.00087 0.00012 0.00428
Pb2 -0.00053 -0.00034 0.00196

Cl13 moved by 0.01500 0.00000 -0.00001; energy -214750.446716
Cl1 -0.00041 0.00042 0.00033
Cl2 -0.00518 -0.00214 0.00004
Cl3 0.00024 -0.00023 0.00015
Cl4 0.00060 -0.00065 -0.00003
Cl5 0.00008 -0.00002 -0.00224
Cl6 0.00043 -0.00024 -0.00292
Cl7 -0.00019 -0.00015 0.00028
Cl8 0.00017 0.00024 0.00054
Cl9 -0.00006 0.00025 0.00001
Cl10 0.00022 -0.00026 -0.00009
Cl11 -0.00013 -0.00009 -0.00006
Cl12 -0.00005 -0.00001 -0.00146
Cl13 -0.04360 0.02459 -0.00063
Cl14 0.00019 -0.00016 0.00026
Cl15 0.00088 0.00093 0.00010
Cl16 0.00027 -0.00010 0.00021
Cl17 0.00033 -0.00023 -0.00289
Cl18 0.00020 -0.00002 0.00136
Cl19 -0.00179 0.00184 0.00050
Cl20 0.00559 0.00212 0.00012
Cl21 -0.00031 0.00003 0.00025
Cl22 -0.00051 0.00056 0.00029
Cl23 0.00002 -0.00001 -0.00320
Cl24 -0.00012 -0.00012 0.00228
Cl25 0.00014 0.00012 0.00021
Cl26 -0.00051 -0.00040 0.00041
Cl27 0.00019 -0.00037 -0.00003
Cl28 -0.00009 0.00002 0.00008
Cl29 0.00006 -0.00023 0.00045
Cl30 0.00062 -0.00014 -0.00044
Cl31 0.02373 -0.01649 -0.00064
Cl32 -0.00013 0.00010 0.00013
Cl33 -0.00097 -0.00083 0.00016
Cl34 0.00000 0.00010 -0.00066
Cl35 -0.00025 0.00044 0.00355
Cl36 -0.00018 0.00009 0.00018
Ca1 -0.00040 0.00014 -0.00105
Ca2 -0.00047 0.00035 -0.00061
Sr1 0.00006 0.00018 0.00120
Sr2 0.00006 0.00014 -0.00010
Cs1 0.00019 -0.00003 0.00042
Cs2 -0.00037 -0.00029 0.00042
Cs3 -0.00007 0.00003 -0.00006
Cs4 -0.00031 -0.00005 0.00044
Cs5 0.00120 0.00109 -0.00289
Cs6 -0.00006 -0.00013 -0.00064
Cs7 -0.00006 -0.00001 0.00038
Cs8 0.00141 0.00112 0.00228
Cs9 0.00005 0.00006 -0.00015
Cs10 -0.00015 -0.00001 0.00046
Cs11 -0.00033 -0.00001 -0.00122
Cs12 -0.00001 -0.00011 -0.00061
Eu1 -0.00015 -0.00006 0.00047
Eu2 0.00018 -0.00013 0.00135
Hg1 -0.00042 -0.00020 0.00062
Hg2 0.00013 0.00043 -0.00125
Hg3 0.00039 -0.00032 0.00117
Hg4 0.00193 -0.00176 0.00114
Pb1 0.00414 -0.00074 0.00079
Pb2 0.01343 -0.00856 0.00079

Cl13 moved by -0.01500 0.00000 0.00001; energy -214750.446701
Cl1 -0.00038 0.00039 0.00031
Cl2 0.00542 0.00270 0.00047
Cl3 -0.00040 -0.00039 -0.00006
Cl4 0.00060 -0.00064 -0.00003
Cl5 0.00008 -0.00002 -0.00226
Cl6 -0.00035 0.00021 0.00417
Cl7 -0.00020 -0.00015 0.00027
Cl8 0.00022 0.00028 0.00054
Cl9 0.00047 0.00056 -0.00018
Cl10 -0.00040 0.00002 0.00003
Cl11 -0.00013 -0.00009 0.00021
Cl12 -0.00005 -0.00002 -0.00125
Cl13 0.04553 -0.02551 0.00076
Cl14 0.00018 -0.00017 0.00025
Cl15 0.00088 0.00093 0.00010
Cl16 0.00097 -0.00034 0.00025
Cl17 0.00034 0.00031 0.00103
Cl18 0.00020 -0.00002 0.00135
Cl19 -0.00182 0.00186 0.00048
Cl20 -0.00579 -0.00265 0.00034
Cl21 0.00046 0.00017 -0.00007
Cl22 -0.00051 0.00056 0.00029
Cl23 0.00002 -0.00001 -0.00321
Cl24 0.00001 -0.00010 -0.00159
Cl25 0.00015 0.00012 0.00020
Cl26 -0.00056 -0.00044 0.00040
Cl27 -0.00035 -0.00068 -0.00022
Cl28 0.00050 -0.00032 0.00020
Cl29 0.00006 -0.00023 0.00028
Cl30 0.00062 -0.00013 -0.00075
Cl31 -0.02438 0.01692 0.00142
Cl32 -0.00012 0.00011 0.00012
Cl33 -0.00097 -0.00083 0.00016
Cl34 -0.00088 0.00021 -0.00034
Cl35 -0.00018 0.00038 -0.00342
Cl36 -0.00018 0.00009 0.00015
Ca1 -0.00041 0.00017 0.00046
Ca2 -0.00036 0.00027 0.00178
Sr1 0.00007 0.00014 -0.00098
Sr2 0.00006 0.00014 -0.00012
Cs1 0.00019 -0.00003 0.00043
Cs2 0.00034 0.00035 -0.00119
Cs3 -0.00007 0.00003 -0.00005
Cs4 -0.00032 -0.00006 0.00043
Cs5 -0.00121 -0.00074 0.00188
Cs6 -0.00006 -0.00013 -0.00063
Cs7 -0.00006 -0.00001 0.00039
Cs8 -0.00151 -0.00093 -0.00293
Cs9 0.00005 0.00005 -0.00008
Cs10 -0.00014 0.00000 0.00050
Cs11 0.00035 0.00057 0.00030
Cs12 -0.00001 -0.00011 -0.00060
Eu1 -0.00015 -0.00006 0.00053
Eu2 0.00013 -0.00003 -0.00008
Hg1 -0.00042 -0.00020 0.00064
Hg2 0.00013 0.00043 -0.00122
Hg3 0.00039 -0.00032 0.00112
Hg4 0.00193 -0.00176 0.00126
Pb1 -0.00221 0.00050 -0.00047
Pb2 -0.01595 0.00876 -0.00175

Cl13 moved by 0.00001 0.01500 0.00000; energy -214750.446711
Cl1 -0.00038 0.00039 0.00031
Cl2 0.00246 0.00596 0.00035
Cl3 -0.00018 -0.00073 0.00017
Cl4 0.00060 -0.00064 -0.00003
Cl5 0.00008 -0.00002 -0.00226
Cl6 -0.00026 -0.00001 0.00259
Cl7 -0.00020 -0.00015 0.00027
Cl8 0.00022 0.00029 0.00054
Cl9 0.00034 0.00067 -0.00005
Cl10 -0.00024 0.00018 -0.00011
Cl11 -0.00013 -0.00009 0.00016
Cl12 -0.00005 -0.00001 -0.00118
Cl13 0.02496 -0.04398 0.00040
Cl14 0.00018 -0.00017 0.00025
Cl15 0.00088 0.00093 0.00010
Cl16 0.00073 -0.00054 0.00013
Cl17 0.00015 0.00039 0.00253
Cl18 0.00020 -0.00002 0.00136
Cl19 -0.00181 0.00186 0.00048
Cl20 -0.00251 -0.00551 0.00044
Cl21 0.00017 0.00045 0.00017
Cl22 -0.00051 0.00056 0.00029
Cl23 0.00002 -0.00001 -0.00320
Cl24 -0.00005 -0.00010 -0.00315
Cl25 0.00015 0.00011 0.00020
Cl26 -0.00056 -0.00045 0.00041
Cl27 -0.00022 -0.00080 -0.00010
Cl28 0.00039 -0.00043 0.00004
Cl29 0.00006 -0.00023 0.00025
Cl30 0.00062 -0.00014 -0.00071
Cl31 -0.01683 0.02405 0.00139
Cl32 -0.00012 0.00011 0.00013
Cl33 -0.00097 -0.00083 0.00016
Cl34 -0.00047 0.00057 -0.00073
Cl35 -0.00020 0.00033 -0.00186
Cl36 -0.00018 0.00009 0.00016
Ca1 -0.00036 0.00013 0.00086
Ca2 -0.00044 0.00032 0.00136
Sr1 0.00002 0.00018 -0.00062
Sr2 0.00006 0.00014 -0.00012
Cs1 0.00019 -0.00003 0.00043
Cs2 -0.00032 -0.00032 0.00038
Cs3 -0.00007 0.00003 -0.00005
Cs4 -0.00031 -0.00005 0.00048
Cs5 0.00091 0.00138 -0.00291
Cs6 -0.00006 -0.00013 -0.00063
Cs7 -0.00006 -0.00001 0.00038
Cs8 0.00099 0.00152 0.00222
Cs9 0.00006 0.00005 -0.00014
Cs10 -0.00015 -0.00001 0.00049
Cs11 -0.00030 -0.00007 -0.00123
Cs12 -0.00001 -0.00011 -0.00060
Eu1 -0.00015 -0.00006 0.00053
Eu2 0.00018 -0.00011 -0.00045
Hg1 -0.00042 -0.00020 0.00064
Hg2 0.00013 0.00043 -0.00123
Hg3 0.00039 -0.00032 0.00110
Hg4 0.00193 -0.00176 0.00125
Pb1 -0.00734 0.01409 -0.00092
Pb2 -0.00137 0.00293 -0.00110

Cl13 moved by -0.00001 -0.01500 0.00000; energy -214750.446707
Cl1 -0.00041 0.00041 0.00034
Cl2 -0.00233 -0.00542 0.00015
Cl3 0.00002 0.00011 -0.00008
Cl4 0.00060 -0.00065 -0.00003
Cl5 0.00008 -0.00002 -0.00224
Cl6 0.00034 -0.00003 -0.00138
Cl7 -0.00019 -0.00016 0.00028
Cl8 0.00016 0.00023 0.00054
Cl9 0.00006 0.00013 -0.00012
Cl10 0.00007 -0.00043 0.00005
Cl11 -0.00013 -0.00009 -0.00002
Cl12 -0.00005 -0.00002 -0.00152
Cl13 -0.02512 0.04516 -0.00032
Cl14 0.00019 -0.00016 0.00026
Cl15 0.00088 0.00093 0.00010
Cl16 0.00051 0.00010 0.00033
Cl17 0.00053 -0.00031 -0.00443
Cl18 0.00020 -0.00002 0.00136
Cl19 -0.00179 0.00184 0.00051
Cl20 0.00234 0.00507 0.00002
Cl21 -0.00002 -0.00025 0.00001
Cl22 -0.00051 0.00056 0.00029
Cl23 0.00002 -0.00001 -0.00320
Cl24 -0.00006 -0.00011 0.00388
Cl25 0.00014 0.00013 0.00020
Cl26 -0.00050 -0.00038 0.00040
Cl27 0.00006 -0.00026 -0.00015
Cl28 0.00002 0.00014 0.00024
Cl29 0.00007 -0.00023 0.00049
Cl30 0.00062 -0.00014 -0.00047
Cl31 0.01660 -0.02404 -0.00063
Cl32 -0.00013 0.00010 0.00013
Cl33 -0.00097 -0.00083 0.00016
Cl34 -0.00040 -0.00026 -0.00027
Cl35 -0.00023 0.00049 0.00203
Cl36 -0.00018 0.00009 0.00017
Ca1 -0.00044 0.00018 -0.00147
Ca2 -0.00039 0.00030 -0.00020
Sr1 0.00010 0.00014 0.00086
Sr2 0.00006 0.00014 -0.00010
Cs1 0.00019 -0.00003 0.00043
Cs2 0.00029 0.00037 -0.00115
Cs3 -0.00006 0.00003 -0.00007
Cs4 -0.00032 -0.00006 0.00040
Cs5 -0.00090 -0.00104 0.00190
Cs6 -0.00006 -0.00013 -0.00064
Cs7 -0.00006 -0.00001 0.00038
Cs8 -0.00107 -0.00136 -0.00287
Cs9 0.00005 0.00005 -0.00010
Cs10 -0.00014 0.00000 0.00046
Cs11 0.00032 0.00063 0.00031
Cs12 -0.00001 -0.00011 -0.00060
Eu1 -0.00015 -0.00006 0.00048
Eu2 0.00013 -0.00004 0.00173
Hg1 -0.00042 -0.00020 0.00063
Hg2 0.00013 0.00043 -0.00124
Hg3 0.00039 -0.00032 0.00119
Hg4 0.00193 -0.00176 0.00115
Pb1 0.00996 -0.01533 0.00129
Pb2 -0.00015 -0.00341 0.00018

Cl13 moved by 0.00001 0.00000 0.01500; energy -214750.446920
Cl1 -0.00036 0.00037 0.00059
Cl2 -0.00009 0.00016 -0.00103
Cl3 0.00005 -0.00056 0.00054
Cl4 0.00060 -0.00065 0.00023
Cl5 0.00008 -0.00002 -0.00158
Cl6 -0.00173 0.00115 -0.00122
Cl7 -0.00019 -0.00014 0.00067
Cl8 0.00015 0.00021 0.00081
Cl9 0.00027 0.00033 0.00017
Cl10 0.00003 0.00001 0.00040
Cl11 -0.00013 -0.00010 0.00075
Cl12 -0.00005 -0.00002 -0.00066
Cl13 -0.00070 0.00003 -0.01645
Cl14 0.00017 -0.00016 0.00065
Cl15 0.00089 0.00093 0.00036
Cl16 0.00076 -0.00011 0.00070
Cl17 -0.00078 0.00170 -0.00264
Cl18 0.00020 -0.00002 0.00208
Cl19 -0.00184 0.00188 0.00076
Cl20 0.00000 -0.00001 -0.00105
Cl21 -0.00014 0.00028 0.00060
Cl22 -0.00051 0.00056 0.00055
Cl23 0.00003 -0.00001 -0.00256
Cl24 0.00085 -0.00144 -0.00160
Cl25 0.00014 0.00011 0.00060
Cl26 -0.00049 -0.00037 0.00067
Cl27 -0.00016 -0.00046 0.00013
Cl28 0.00014 -0.00024 0.00045
Cl29 0.00006 -0.00023 0.00110
Cl30 0.00061 -0.00013 0.00015
Cl31 0.00077 -0.00089 -0.00052
Cl32 -0.00011 0.00010 0.00053
Cl33 -0.00098 -0.00083 0.00042
Cl34 -0.00075 -0.00012 0.00032
Cl35 0.00102 -0.00046 -0.00179
Cl36 -0.00018 0.00009 0.00092
Ca1 -0.00035 0.00008 -0.00100
Ca2 -0.00030 0.00024 -0.00012
Sr1 -0.00001 0.00021 -0.00069
Sr2 0.00005 0.00014 -0.00108
Cs1 0.00019 -0.00003 0.00008
Cs2 0.00072 0.00075 -0.00009
Cs3 -0.00007 0.00002 -0.00064
Cs4 -0.00033 -0.00006 -0.00009
Cs5 -0.00239 -0.00224 0.00607
Cs6 -0.00006 -0.00013 -0.00110
Cs7 -0.00006 -0.00001 0.00003
Cs8 0.00286 0.00294 0.00687
Cs9 0.00005 0.00006 -0.00073
Cs10 -0.00014 0.00000 0.00000
Cs11 -0.00068 -0.00041 -0.00020
Cs12 -0.00002 -0.00011 -0.00107
Eu1 -0.00015 -0.00006 -0.00048
Eu2 0.00010 0.00002 -0.00017
Hg1 -0.00042 -0.00020 -0.00020
Hg2 0.00013 0.00043 -0.00210
Hg3 0.00039 -0.00032 0.00026
Hg4 0.00193 -0.00176 0.00034
Pb1 0.00090 0.00015 0.00633
Pb2 -0.00018 -0.00055 0.00579

Cl13 moved by -0.00001 0.00000 -0.01500; energy -214750.446918
Cl1 -0.00043 0.00044 0.00006
Cl2 0.00032 0.00037 0.00154
Cl3 -0.00021 -0.00006 -0.00045
Cl4 0.00060 -0.00064 -0.00029
Cl5 0.00008 -0.00002 -0.00292
Cl6 0.00176 -0.00115 0.00243
Cl7 -0.00020 -0.00016 -0.00012
Cl8 0.00023 0.00030 0.00027
Cl9 0.00013 0.00048 -0.00033
Cl10 -0.00020 -0.00025 -0.00045
Cl11 -0.00013 -0.00009 -0.00060
Cl12 -0.00005 -0.00001 -0.00205
Cl13 0.00077 -0.00072 0.01655
Cl14 0.00020 -0.00017 -0.00014
Cl15 0.00088 0.00092 -0.00016
Cl16 0.00047 -0.00033 -0.00024
Cl17 0.00148 -0.00166 0.00078
Cl18 0.00020 -0.00002 0.00063
Cl19 -0.00177 0.00182 0.00023
Cl20 -0.00020 -0.00044 0.00152
Cl21 0.00028 -0.00008 -0.00041
Cl22 -0.00050 0.00055 0.00003
Cl23 0.00002 -0.00001 -0.00384
Cl24 -0.00093 0.00118 0.00228
Cl25 0.00015 0.00013 -0.00020
Cl26 -0.00057 -0.00046 0.00013
Cl27 0.00000 -0.00060 -0.00037
Cl28 0.00028 -0.00005 -0.00017
Cl29 0.00007 -0.00023 -0.00037
Cl30 0.00063 -0.00014 -0.00133
Cl31 -0.00123 0.00110 0.00130
Cl32 -0.00013 0.00011 -0.00027
Cl33 -0.00097 -0.00083 -0.00010
Cl34 -0.00012 0.00044 -0.00134
Cl35 -0.00150 0.00130 0.00197
Cl36 -0.00018 0.00009 -0.00059
Ca1 -0.00046 0.00023 0.00041
Ca2 -0.00053 0.00038 0.00127
Sr1 0.00013 0.00012 0.00093
Sr2 0.00006 0.00014 0.00086
Cs1 0.00019 -0.00003 0.00078
Cs2 -0.00073 -0.00068 -0.00065
Cs3 -0.00006 0.00003 0.00053
Cs4 -0.00031 -0.00004 0.00096
Cs5 0.00252 0.00273 -0.00736
Cs6 -0.00006 -0.00013 -0.00016
Cs7 -0.00006 -0.00001 0.00074
Cs8 -0.00279 -0.00261 -0.00723
Cs9 0.00005 0.00005 0.00050
Cs10 -0.00015 -0.00001 0.00095
Cs11 0.00071 0.00099 -0.00074
Cs12 -0.00001 -0.00011 -0.00013
Eu1 -0.00014 -0.00006 0.00148
Eu2 0.00021 -0.00018 0.00143
Hg1 -0.00042 -0.00020 0.00146
Hg2 0.00013 0.00043 -0.00037
Hg3 0.00039 -0.00032 0.00204
Hg4 0.00193 -0.00176 0.00205
Pb1 0.00073 0.00028 -0.00603
Pb2 -0.00068 -0.00024 -0.00669

Cl14 moved by 0.01500 0.00000 -0.00001; energy -214750.446601
Cl1 -0.00043 0.00044 0.00031
Cl2 0.00011 0.00027 0.00024
Cl3 -0.00034 -0.00045 0.00013
Cl4 0.00003 -0.00034 0.00002
Cl5 0.00007 -0.00001 -0.00200
Cl6 0.00004 -0.00002 0.00048
Cl7 -0.00175 0.00143 0.00026
Cl8 0.00017 0.00024 0.00054
Cl9 0.00020 0.00040 -0.00010
Cl10 -0.00049 -0.00005 -0.00019
Cl11 -0.00005 0.00075 -0.00164
Cl12 -0.00005 -0.00002 -0.00140
Cl13 0.00026 -0.00012 0.00004
Cl14 -0.05874 -0.03749 0.00054
Cl15 0.00040 0.00063 0.00010
Cl16 0.00062 -0.00022 0.00021
Cl17 0.00034 0.00004 -0.00095
Cl18 0.00028 0.00064 0.00370
Cl19 -0.00177 0.00181 0.00048
Cl20 -0.00010 -0.00023 0.00022
Cl21 0.00038 0.00024 0.00018
Cl22 0.00000 0.00024 0.00030
Cl23 0.00003 -0.00001 -0.00356
Cl24 -0.00005 -0.00010 0.00041
Cl25 0.00880 -0.00145 0.00013
Cl26 -0.00051 -0.00040 0.00040
Cl27 -0.00008 -0.00053 -0.00014
Cl28 0.00054 -0.00023 0.00007
Cl29 0.00114 0.00045 0.00313
Cl30 0.00062 -0.00014 -0.00062
Cl31 -0.00024 0.00010 0.00037
Cl32 0.00888 0.00292 -0.00011
Cl33 -0.00031 -0.00049 0.00019
Cl34 -0.00044 0.00016 -0.00052
Cl35 -0.00022 0.00041 0.00004
Cl36 0.00099 0.00083 -0.00338
Ca1 -0.00037 0.00015 -0.00140
Ca2 -0.00042 0.00031 0.00062
Sr1 0.00007 0.00022 0.00088
Sr2 0.00900 0.01512 -0.00041
Cs1 0.00019 -0.00002 0.00044
Cs2 -0.00001 0.00003 -0.00034
Cs3 0.00166 -0.00091 -0.00245
Cs4 -0.00032 -0.00005 0.00046
Cs5 -0.00002 0.00016 -0.00045
Cs6 0.00121 -0.00059 0.00087
Cs7 -0.00006 -0.00001 0.00035
Cs8 -0.00006 0.00008 -0.00035
Cs9 -0.00041 0.00054 -0.00102
Cs10 -0.00015 0.00000 0.00050
Cs11 0.00002 0.00029 -0.00044
Cs12 -0.00041 0.00029 0.00017
Eu1 0.02901 0.01688 0.00198
Eu2 0.00015 -0.00008 0.00068
Hg1 -0.00042 -0.00012 -0.00039
Hg2 0.00018 0.00044 0.00022
Hg3 0.00039 -0.00032 0.00112
Hg4 0.00193 -0.00176 0.00129
Pb1 0.00086 0.00012 0.00018
Pb2 -0.00053 -0.00034 -0.00039

Cl14 moved by -0.01500 0.00000 0.00001; energy -214750.446587
Cl1 -0.00036 0.00037 0.00034
Cl2 0.00010 0.00027 0.00026
Cl3 0.00018 -0.00017 -0.00004
Cl4 0.00118 -0.00095 -0.00008
Cl5 0.00008 -0.00002 -0.00250
Cl6 0.00004 -0.00001 0.00073
Cl7 0.00139 -0.00175 0.00029
Cl8 0.00021 0.00028 0.00054
Cl9 0.00020 0.00040 -0.00007
Cl10 0.00032 -0.00019 0.00013
Cl11 -0.00023 -0.00094 0.00179
Cl12 -0.00005 -0.00002 -0.00131
Cl13 0.00025 -0.00012 0.00006
Cl14 0.06098 0.03801 0.00004
Cl15 0.00137 0.00123 0.00010
Cl16 0.00062 -0.00022 0.00024
Cl17 0.00034 0.00004 -0.00090
Cl18 0.00009 -0.00068 -0.00099
Cl19 -0.00184 0.00189 0.00051
Cl20 -0.00009 -0.00022 0.00024
Cl21 -0.00024 -0.00004 0.00000
Cl22 -0.00102 0.00088 0.00028
Cl23 0.00002 0.00000 -0.00284
Cl24 -0.00005 -0.00011 0.00028
Cl25 -0.00851 0.00175 0.00027
Cl26 -0.00055 -0.00044 0.00040
Cl27 -0.00008 -0.00053 -0.00011
Cl28 -0.00013 -0.00007 0.00022
Cl29 -0.00101 -0.00092 -0.00242
Cl30 0.00062 -0.00014 -0.00057
Cl31 -0.00023 0.00009 0.00040
Cl32 -0.00917 -0.00280 0.00037
Cl33 -0.00164 -0.00117 0.00012
Cl34 -0.00044 0.00016 -0.00049
Cl35 -0.00022 0.00041 0.00013
Cl36 -0.00135 -0.00066 0.00374
Ca1 -0.00044 0.00017 0.00081
Ca2 -0.00042 0.00031 0.00054
Sr1 0.00005 0.00010 -0.00065
Sr2 -0.00875 -0.01427 0.00019
Cs1 0.00019 -0.00003 0.00042
Cs2 -0.00001 0.00004 -0.00043
Cs3 -0.00178 0.00093 0.00227
Cs4 -0.00032 -0.00005 0.00042
Cs5 -0.00002 0.00016 -0.00049
Cs6 -0.00131 0.00030 -0.00209
Cs7 -0.00006 0.00000 0.00042
Cs8 -0.00006 0.00007 -0.00038
Cs9 0.00050 -0.00043 0.00079
Cs10 -0.00015 0.00000 0.00046
Cs11 0.00002 0.00029 -0.00048
Cs12 0.00037 -0.00051 -0.00137
Eu1 -0.03126 -0.01828 -0.00105
Eu2 0.00015 -0.00008 0.00059
Hg1 -0.00042 -0.00027 0.00166
Hg2 0.00008 0.00043 -0.00270
Hg3 0.00039 -0.00032 0.00117
Hg4 0.00193 -0.00176 0.00111
Pb1 0.00086 0.00011 0.00013
Pb2 -0.00053 -0.00034 -0.00053

Cl14 moved by 0.00001 0.01500 0.00000; energy -214750.446592
Cl1 -0.00042 0.00043 0.00032
Cl2 0.00011 0.00028 0.00026
Cl3 -0.00022 -0.00058 -0.00002
Cl4 0.00028 -0.00015 -0.00003
Cl5 0.00007 -0.00001 -0.00198
Cl6 0.00004 -0.00002 0.00048
Cl7 -0.00180 0.00851 0.00021
Cl8 0.00016 0.00023 0.00055
Cl9 0.00020 0.00040 -0.00008
Cl10 -0.00015 0.00019 0.00007
Cl11 0.00068 0.00117 -0.00297
Cl12 -0.00005 -0.00002 -0.00135
Cl13 0.00026 -0.00012 0.00006
Cl14 -0.03799 -0.06031 -0.00067
Cl15 0.00059 0.00045 0.00011
Cl16 0.00062 -0.00022 0.00023
Cl17 0.00034 0.00004 -0.00090
Cl18 0.00083 0.00097 0.00499
Cl19 -0.00178 0.00182 0.00049
Cl20 -0.00010 -0.00023 0.00024
Cl21 0.00021 0.00042 0.00003
Cl22 -0.00021 0.00000 0.00024
Cl23 0.00003 -0.00001 -0.00353
Cl24 -0.00005 -0.00011 0.00043
Cl25 0.00172 -0.00146 0.00016
Cl26 -0.00050 -0.00039 0.00042
Cl27 -0.00008 -0.00053 -0.00012
Cl28 0.00026 -0.00053 0.00032
Cl29 0.00075 -0.00018 0.00193
Cl30 0.00062 -0.00014 -0.00058
Cl31 -0.00024 0.00010 0.00039
Cl32 0.00279 0.00855 0.00000
Cl33 -0.00063 -0.00018 0.00012
Cl34 -0.00044 0.00016 -0.00050
Cl35 -0.00022 0.00041 0.00009
Cl36 0.00059 0.00019 -0.00208
Ca1 -0.00034 0.00016 -0.00105
Ca2 -0.00042 0.00031 0.00057
Sr1 0.00005 0.00019 0.00120
Sr2 0.01812 0.03127 -0.00046
Cs1 0.00019 -0.00003 0.00042
Cs2 -0.00001 0.00003 -0.00042
Cs3 -0.00106 0.00182 0.00230
Cs4 -0.00032 -0.00005 0.00043
Cs5 -0.00002 0.00016 -0.00048
Cs6 -0.00061 0.00123 -0.00219
Cs7 -0.00006 -0.00001 0.00041
Cs8 -0.00005 0.00007 -0.00037
Cs9 0.00059 -0.00043 0.00079
Cs10 -0.00015 0.00000 0.00047
Cs11 0.00002 0.00029 -0.00047
Cs12 0.00047 -0.00057 -0.00144
Eu1 0.01455 0.00865 0.00140
Eu2 0.00015 -0.00008 0.00062
Hg1 -0.00042 -0.00015 -0.00082
Hg2 0.00020 0.00044 -0.00023
Hg3 0.00039 -0.00032 0.00108
Hg4 0.00193 -0.00176 0.00124
Pb1 0.00086 0.00011 0.00012
Pb2 -0.00053 -0.00034 -0.00044

Cl14 moved by -0.00001 -0.01500 0.00000; energy -214750.446606
Cl1 -0.00037 0.00038 0.00033
Cl2 0.00011 0.00026 0.00025
Cl3 0.00006 -0.00004 0.00011
Cl4 0.00091 -0.00114 -0.00003
Cl5 0.00008 -0.00002 -0.00252
Cl6 0.00003 -0.00001 0.00072
Cl7 0.00134 -0.00882 0.00034
Cl8 0.00022 0.00029 0.00053
Cl9 0.00020 0.00040 -0.00009
Cl10 -0.00002 -0.00043 -0.00013
Cl11 -0.00094 -0.00135 0.00308
Cl12 -0.00005 -0.00002 -0.00135
Cl13 0.00025 -0.00011 0.00005
Cl14 0.03754 0.05816 0.00121
Cl15 0.00118 0.00140 0.00009
Cl16 0.00062 -0.00022 0.00022
Cl17 0.00034 0.00004 -0.00095
Cl18 -0.00043 -0.00100 -0.00224
Cl19 -0.00183 0.00187 0.00050
Cl20 -0.00009 -0.00022 0.00023
Cl21 -0.00006 -0.00022 0.00015
Cl22 -0.00081 0.00112 0.00034
Cl23 0.00002 -0.00001 -0.00287
Cl24 -0.00005 -0.00011 0.00026
Cl25 -0.00141 0.00167 0.00025
Cl26 -0.00056 -0.00045 0.00039
Cl27 -0.00008 -0.00053 -0.00013
Cl28 0.00015 0.00024 -0.00004
Cl29 -0.00061 -0.00027 -0.00119
Cl30 0.00062 -0.00014 -0.00061
Cl31 -0.00023 0.00009 0.00038
Cl32 -0.00294 -0.00831 0.00026
Cl33 -0.00131 -0.00147 0.00019
Cl34 -0.00044 0.00016 -0.00051
Cl35 -0.00022 0.00041 0.00009
Cl36 -0.00094 0.00001 0.00240
Ca1 -0.00046 0.00015 0.00045
Ca2 -0.00042 0.00031 0.00059
Sr1 0.00007 0.00014 -0.00096
Sr2 -0.01676 -0.02907 0.00023
Cs1 0.00018 -0.00003 0.00044
Cs2 0.00000 0.00004 -0.00035
Cs3 0.00095 -0.00178 -0.00248
Cs4 -0.00032 -0.00005 0.00044
Cs5 -0.00002 0.00016 -0.00046
Cs6 0.00052 -0.00151 0.00097
Cs7 -0.00005 -0.00001 0.00035
Cs8 -0.00006 0.00007 -0.00036
Cs9 -0.00048 0.00055 -0.00103
Cs10 -0.00015 0.00000 0.00048
Cs11 0.00002 0.00029 -0.00045
Cs12 -0.00050 0.00035 0.00023
Eu1 -0.01542 -0.00891 -0.00041
Eu2 0.00015 -0.00008 0.00065
Hg1 -0.00042 -0.00024 0.00208
Hg2 0.00005 0.00042 -0.00224
Hg3 0.00039 -0.00032 0.00121
Hg4 0.00193 -0.00176 0.00116
Pb1 0.00086 0.00012 0.00020
Pb2 -0.00053 -0.00034 -0.00047

Cl14 moved by 0.00001 0.00000 0.01500; energy -214750.446919
Cl1 -0.00036 0.00037 0.00069
Cl2 0.00011 0.00028 0.00065
Cl3 0.00004 -0.00041 0.00049
Cl4 0.00038 -0.00073 0.00030
Cl5 0.00008 -0.00001 -0.00126
Cl6 0.00004 -0.00002 0.00183
Cl7 -0.00024 -0.00009 -0.00248
Cl8 0.00016 0.00022 0.00093
Cl9 0.00019 0.00040 0.00044
Cl10 0.00016 0.00000 0.00060
Cl11 -0.00131 -0.00182 0.00021
Cl12 -0.00005 -0.00002 -0.00026
Cl13 0.00026 -0.00012 0.00045
Cl14 0.00016 -0.00094 -0.01678
Cl15 0.00072 0.00100 0.00046
Cl16 0.00062 -0.00021 0.00076
Cl17 0.00034 0.00004 0.00039
Cl18 0.00115 0.00140 0.00181
Cl19 -0.00183 0.00188 0.00086
Cl20 -0.00010 -0.00023 0.00063
Cl21 -0.00008 0.00023 0.00064
Cl22 -0.00034 0.00071 0.00062
Cl23 0.00001 -0.00002 -0.00232
Cl24 -0.00005 -0.00011 0.00160
Cl25 0.00021 0.00010 -0.00255
Cl26 -0.00049 -0.00038 0.00079
Cl27 -0.00007 -0.00053 0.00040
Cl28 0.00004 -0.00035 0.00078
Cl29 0.00163 0.00084 0.00035
Cl30 0.00062 -0.00014 0.00051
Cl31 -0.00024 0.00010 0.00079
Cl32 0.00012 0.00023 -0.00183
Cl33 -0.00068 -0.00104 0.00074
Cl34 -0.00044 0.00015 0.00002
Cl35 -0.00022 0.00041 0.00135
Cl36 -0.00191 -0.00105 0.00050
Ca1 -0.00033 0.00021 -0.00148
Ca2 -0.00042 0.00031 -0.00081
Sr1 0.00002 0.00010 -0.00119
Sr2 -0.00014 -0.00029 0.00526
Cs1 0.00018 -0.00002 -0.00007
Cs2 -0.00001 0.00004 -0.00115
Cs3 -0.00244 0.00243 0.00675
Cs4 -0.00032 -0.00005 -0.00023
Cs5 -0.00002 0.00016 -0.00120
Cs6 0.00149 -0.00166 0.00465
Cs7 -0.00005 -0.00001 -0.00018
Cs8 -0.00005 0.00007 -0.00110
Cs9 -0.00076 0.00087 0.00042
Cs10 -0.00015 0.00000 -0.00019
Cs11 0.00001 0.00029 -0.00119
Cs12 0.00076 -0.00088 -0.00014
Eu1 0.00092 0.00051 0.00569
Eu2 0.00015 -0.00008 -0.00078
Hg1 -0.00032 -0.00006 -0.00045
Hg2 0.00000 0.00034 -0.00219
Hg3 0.00039 -0.00032 -0.00014
Hg4 0.00193 -0.00176 0.00000
Pb1 0.00086 0.00011 -0.00142
Pb2 -0.00053 -0.00034 -0.00200

Cl14 moved by -0.00001 0.00000 -0.01500; energy -214750.446911
Cl1 -0.00042 0.00043 -0.00004
Cl2 0.00011 0.00026 -0.00014
Cl3 -0.00020 -0.00022 -0.00040
Cl4 0.00082 -0.00057 -0.00036
Cl5 0.00007 -0.00002 -0.00324
Cl6 0.00003 -0.00001 -0.00065
Cl7 -0.00014 -0.00021 0.00303
Cl8 0.00023 0.00030 0.00015
Cl9 0.00021 0.00040 -0.00062
Cl10 -0.00033 -0.00024 -0.00066
Cl11 0.00106 0.00166 -0.00007
Cl12 -0.00005 -0.00001 -0.00245
Cl13 0.00025 -0.00012 -0.00034
Cl14 -0.00021 0.00102 0.01732
Cl15 0.00104 0.00086 -0.00026
Cl16 0.00062 -0.00023 -0.00030
Cl17 0.00034 0.00004 -0.00225
Cl18 -0.00074 -0.00141 0.00091
Cl19 -0.00178 0.00182 0.00013
Cl20 -0.00010 -0.00022 -0.00016
Cl21 0.00022 -0.00003 -0.00046
Cl22 -0.00067 0.00041 -0.00004
Cl23 0.00003 0.00000 -0.00409
Cl24 -0.00005 -0.00011 -0.00094
Cl25 0.00008 0.00013 0.00296
Cl26 -0.00057 -0.00046 0.00001
Cl27 -0.00009 -0.00053 -0.00065
Cl28 0.00037 0.00006 -0.00050
Cl29 -0.00153 -0.00133 0.00039
Cl30 0.00062 -0.00014 -0.00169
Cl31 -0.00023 0.00009 -0.00001
Cl32 -0.00036 -0.00002 0.00209
Cl33 -0.00126 -0.00063 -0.00042
Cl34 -0.00044 0.00017 -0.00103
Cl35 -0.00022 0.00041 -0.00118
Cl36 0.00152 0.00121 -0.00016
Ca1 -0.00047 0.00011 0.00089
Ca2 -0.00041 0.00031 0.00196
Sr1 0.00011 0.00022 0.00144
Sr2 0.00013 0.00035 -0.00548
Cs1 0.00020 -0.00003 0.00094
Cs2 0.00000 0.00003 0.00038
Cs3 0.00248 -0.00256 -0.00721
Cs4 -0.00032 -0.00005 0.00110
Cs5 -0.00002 0.00016 0.00025
Cs6 -0.00147 0.00126 -0.00563
Cs7 -0.00006 0.00000 0.00095
Cs8 -0.00006 0.00008 0.00037
Cs9 0.00086 -0.00077 -0.00067
Cs10 -0.00015 0.00000 0.00114
Cs11 0.00002 0.00029 0.00026
Cs12 -0.00079 0.00066 -0.00104
Eu1 -0.00099 -0.00051 -0.00470
Eu2 0.00016 -0.00008 0.00200
Hg1 -0.00051 -0.00033 0.00173
Hg2 0.00025 0.00052 -0.00028
Hg3 0.00039 -0.00032 0.00243
Hg4 0.00194 -0.00176 0.00240
Pb1 0.00087 0.00012 0.00175
Pb2 -0.00053 -0.00034 0.00110

Cl15 moved by 0.01500 0.00000 -0.00001; energy -214750.446759
Cl1 0.00075 -0.00060 0.00070
Cl2 0.00011 0.00027 0.00026
Cl3 -0.00010 -0.00033 0.00005
Cl4 -0.00741 0.00873 -0.00008
Cl5 0.00192 0.00226 -0.01159
Cl6 0.00004 -0.00001 0.00060
Cl7 -0.00076 0.00017 0.00042
Cl8 0.00190 0.00162 0.00011
Cl9 0.00020 0.00040 -0.00008
Cl10 -0.00011 -0.00010 -0.00002
Cl11 -0.00014 -0.00009 -0.00021
Cl12 -0.00005 -0.00001 -0.00112
Cl13 0.00026 -0.00012 0.00006
Cl14 -0.00030 -0.00046 0.00010
Cl15 -0.03874 -0.02179 -0.00017
Cl16 0.00061 -0.00021 0.00024
Cl17 0.00034 0.00004 -0.00090
Cl18 0.00256 0.00276 -0.00739
Cl19 -0.00304 0.00283 0.00089
Cl20 -0.00010 -0.00023 0.00024
Cl21 0.00009 0.00012 0.00010
Cl22 0.02094 -0.00879 0.00020
Cl23 0.00257 0.00291 0.00684
Cl24 -0.00005 -0.00011 0.00037
Cl25 0.00064 -0.00018 0.00029
Cl26 -0.00177 -0.00148 0.00015
Cl27 -0.00008 -0.00052 -0.00012
Cl28 0.00023 -0.00016 0.00015
Cl29 0.00008 -0.00022 0.00073
Cl30 0.00063 -0.00013 -0.00070
Cl31 -0.00024 0.00009 0.00039
Cl32 0.00054 0.00044 -0.00016
Cl33 -0.00653 -0.00702 0.00021
Cl34 -0.00044 0.00015 -0.00049
Cl35 -0.00022 0.00041 0.00010
Cl36 0.00187 0.00255 0.00807
Ca1 -0.00040 0.00016 -0.00040
Ca2 -0.00041 0.00031 0.00058
Sr1 0.00006 0.00016 0.00017
Sr2 0.00017 0.00026 0.00169
Cs1 0.00121 -0.00078 -0.00048
Cs2 -0.00001 0.00003 -0.00039
Cs3 -0.00006 0.00003 -0.00003
Cs4 -0.00031 -0.00006 0.00046
Cs5 -0.00002 0.00016 -0.00048
Cs6 0.00119 -0.00124 -0.00175
Cs7 0.00089 -0.00074 0.00121
Cs8 -0.00006 0.00007 -0.00037
Cs9 0.00005 0.00005 -0.00014
Cs10 -0.00015 0.00000 0.00045
Cs11 0.00002 0.00029 -0.00047
Cs12 0.00139 -0.00126 0.00065
Eu1 -0.00012 0.00004 -0.00117
Eu2 0.00015 -0.00008 0.00061
Hg1 0.00753 0.00977 -0.00013
Hg2 0.00972 0.01196 -0.00023
Hg3 0.00043 -0.00026 0.00370
Hg4 0.00201 -0.00167 -0.00134
Pb1 0.00086 0.00011 0.00014
Pb2 -0.00053 -0.00034 -0.00047

Cl15 moved by -0.01500 0.00000 0.00001; energy -214750.446732
Cl1 -0.00151 0.00138 -0.00006
Cl2 0.00011 0.00027 0.00025
Cl3 -0.00006 -0.00029 0.00004
Cl4 0.00862 -0.01001 0.00002
Cl5 -0.00176 -0.00232 0.00724
Cl6 0.00004 -0.00001 0.00060
Cl7 0.00036 -0.00047 0.00013
Cl8 -0.00153 -0.00112 0.00097
Cl9 0.00020 0.00040 -0.00008
Cl10 -0.00006 -0.00014 -0.00003
Cl11 -0.00013 -0.00010 0.00036
Cl12 -0.00005 -0.00002 -0.00159
Cl13 0.00026 -0.00012 0.00005
Cl14 0.00067 0.00013 0.00042
Cl15 0.04061 0.02375 0.00042
Cl16 0.00062 -0.00022 0.00022
Cl17 0.00034 0.00004 -0.00094
Cl18 -0.00217 -0.00274 0.00990
Cl19 -0.00060 0.00090 0.00010
Cl20 -0.00010 -0.00022 0.00023
Cl21 0.00005 0.00008 0.00009
Cl22 -0.02200 0.00992 0.00038
Cl23 -0.00252 -0.00289 -0.01303
Cl24 -0.00005 -0.00011 0.00032
Cl25 -0.00035 0.00042 0.00012
Cl26 0.00072 0.00067 0.00065
Cl27 -0.00008 -0.00053 -0.00012
Cl28 0.00018 -0.00013 0.00014
Cl29 0.00005 -0.00024 0.00001
Cl30 0.00061 -0.00015 -0.00048
Cl31 -0.00024 0.00009 0.00038
Cl32 -0.00078 -0.00023 0.00042
Cl33 0.00459 0.00537 0.00010
Cl34 -0.00044 0.00016 -0.00051
Cl35 -0.00022 0.00041 0.00008
Cl36 -0.00223 -0.00240 -0.00790
Ca1 -0.00040 0.00016 -0.00020
Ca2 -0.00042 0.00031 0.00058
Sr1 0.00006 0.00016 0.00006
Sr2 -0.00005 0.00003 -0.00191
Cs1 -0.00089 0.00077 0.00145
Cs2 -0.00001 0.00003 -0.00038
Cs3 -0.00007 0.00003 -0.00009
Cs4 -0.00032 -0.00005 0.00042
Cs5 -0.00002 0.00016 -0.00047
Cs6 -0.00124 0.00092 0.00038
Cs7 -0.00094 0.00068 -0.00034
Cs8 -0.00006 0.00007 -0.00036
Cs9 0.00006 0.00005 -0.00010
Cs10 -0.00014 -0.00001 0.00050
Cs11 0.00002 0.00029 -0.00046
Cs12 -0.00148 0.00110 -0.00196
Eu1 -0.00017 -0.00017 0.00216
Eu2 0.00015 -0.00008 0.00065
Hg1 -0.00765 -0.00937 0.00139
Hg2 -0.01027 -0.01204 -0.00226
Hg3 0.00035 -0.00039 -0.00141
Hg4 0.00186 -0.00184 0.00372
Pb1 0.00086 0.00012 0.00017
Pb2 -0.00053 -0.00034 -0.00045

Cl15 moved by 0.00001 0.01500 0.00000; energy -214750.446760
Cl1 0.00057 -0.00083 0.00072
Cl2 0.00011 0.00027 0.00026
Cl3 -0.00010 -0.00033 0.00005
Cl4 -0.00876 0.02083 -0.00010
Cl5 0.00236 0.00185 -0.01163
Cl6 0.00004 -0.00001 0.00061
Cl7 -0.00050 0.00036 0.00012
Cl8 0.00154 0.00198 0.00012
Cl9 0.00020 0.00040 -0.00008
Cl10 -0.00010 -0.00010 -0.00002
Cl11 -0.00013 -0.00008 -0.00021
Cl12 -0.00005 -0.00002 -0.00112
Cl13 0.00026 -0.00012 0.00006
Cl14 -0.00011 -0.00064 0.00033
Cl15 -0.02184 -0.03870 -0.00028
Cl16 0.00061 -0.00021 0.00024
Cl17 0.00034 0.00004 -0.00090
Cl18 0.00295 0.00233 -0.00733
Cl19 -0.00279 0.00300 0.00086
Cl20 -0.00010 -0.00023 0.00024
Cl21 0.00009 0.00012 0.00010
Cl22 0.00887 -0.00744 0.00023
Cl23 0.00296 0.00247 0.00678
Cl24 -0.00005 -0.00011 0.00037
Cl25 0.00046 -0.00045 -0.00002
Cl26 -0.00159 -0.00166 0.00015
Cl27 -0.00008 -0.00052 -0.00012
Cl28 0.00022 -0.00017 0.00015
Cl29 0.00007 -0.00023 0.00073
Cl30 0.00063 -0.00013 -0.00071
Cl31 -0.00024 0.00009 0.00039
Cl32 0.00022 0.00075 0.00034
Cl33 -0.00717 -0.00638 0.00022
Cl34 -0.00044 0.00015 -0.00049
Cl35 -0.00022 0.00041 0.00010
Cl36 0.00229 0.00218 0.00813
Ca1 -0.00040 0.00016 -0.00040
Ca2 -0.00041 0.00031 0.00058
Sr1 0.00006 0.00016 0.00017
Sr2 0.00017 0.00019 0.00171
Cs1 -0.00061 0.00098 0.00135
Cs2 -0.00001 0.00003 -0.00039
Cs3 -0.00007 0.00003 -0.00008
Cs4 -0.00031 -0.00006 0.00042
Cs5 -0.00002 0.00016 -0.00048
Cs6 -0.00112 0.00113 0.00049
Cs7 -0.00075 0.00095 -0.00043
Cs8 -0.00006 0.00007 -0.00037
Cs9 0.00005 0.00005 -0.00009
Cs10 -0.00015 0.00000 0.00049
Cs11 0.00002 0.00029 -0.00047
Cs12 -0.00121 0.00128 -0.00185
Eu1 -0.00005 0.00004 -0.00116
Eu2 0.00016 -0.00008 0.00061
Hg1 0.00950 0.00762 -0.00014
Hg2 0.01170 0.01016 -0.00023
Hg3 0.00045 -0.00029 0.00371
Hg4 0.00203 -0.00169 -0.00133
Pb1 0.00086 0.00011 0.00013
Pb2 -0.00053 -0.00034 -0.00047

Cl15 moved by -0.00001 -0.01500 0.00000; energy -214750.446731
Cl1 -0.00134 0.00161 -0.00007
Cl2 0.00011 0.00027 0.00025
Cl3 -0.00006 -0.00029 0.00004
Cl4 0.00998 -0.02216 0.00004
Cl5 -0.00223 -0.00187 0.00728
Cl6 0.00004 -0.00002 0.00060
Cl7 0.00010 -0.00066 0.00044
Cl8 -0.00118 -0.00148 0.00096
Cl9 0.00020 0.00040 -0.00008
Cl10 -0.00007 -0.00014 -0.00004
Cl11 -0.00014 -0.00010 0.00036
Cl12 -0.00005 -0.00001 -0.00159
Cl13 0.00026 -0.00012 0.00005
Cl14 0.00048 0.00030 0.00019
Cl15 0.02373 0.04069 0.00053
Cl16 0.00062 -0.00022 0.00022
Cl17 0.00034 0.00004 -0.00094
Cl18 -0.00251 -0.00236 0.00985
Cl19 -0.00084 0.00072 0.00012
Cl20 -0.00010 -0.00022 0.00023
Cl21 0.00005 0.00008 0.00009
Cl22 -0.00988 0.00857 0.00035
Cl23 -0.00287 -0.00248 -0.01297
Cl24 -0.00005 -0.00011 0.00032
Cl25 -0.00017 0.00069 0.00043
Cl26 0.00055 0.00085 0.00065
Cl27 -0.00008 -0.00053 -0.00012
Cl28 0.00019 -0.00013 0.00013
Cl29 0.00006 -0.00023 0.00000
Cl30 0.00061 -0.00015 -0.00048
Cl31 -0.00024 0.00009 0.00038
Cl32 -0.00047 -0.00054 -0.00007
Cl33 0.00523 0.00474 0.00010
Cl34 -0.00044 0.00016 -0.00051
Cl35 -0.00022 0.00041 0.00008
Cl36 -0.00269 -0.00200 -0.00796
Ca1 -0.00040 0.00016 -0.00020
Ca2 -0.00042 0.00031 0.00058
Sr1 0.00006 0.00016 0.00006
Sr2 -0.00006 0.00009 -0.00192
Cs1 0.00094 -0.00098 -0.00038
Cs2 -0.00001 0.00003 -0.00038
Cs3 -0.00007 0.00002 -0.00004
Cs4 -0.00032 -0.00005 0.00046
Cs5 -0.00002 0.00016 -0.00046
Cs6 0.00106 -0.00145 -0.00186
Cs7 0.00069 -0.00102 0.00130
Cs8 -0.00006 0.00007 -0.00036
Cs9 0.00005 0.00006 -0.00015
Cs10 -0.00014 -0.00001 0.00046
Cs11 0.00002 0.00029 -0.00046
Cs12 0.00112 -0.00144 0.00054
Eu1 -0.00024 -0.00016 0.00215
Eu2 0.00015 -0.00008 0.00065
Hg1 -0.00956 -0.00731 0.00141
Hg2 -0.01239 -0.01010 -0.00225
Hg3 0.00032 -0.00035 -0.00142
Hg4 0.00184 -0.00183 0.00371
Pb1 0.00086 0.00012 0.00018
Pb2 -0.00053 -0.00034 -0.00044

Cl15 moved by 0.00001 0.00000 0.01500; energy -214750.446905
Cl1 -0.00070 0.00064 0.00053
Cl2 0.00011 0.00027 0.00051
Cl3 -0.00008 -0.00031 0.00042
Cl4 0.00057 -0.00059 -0.00220
Cl5 -0.00212 -0.00221 -0.00018
Cl6 0.00004 -0.00001 0.00142
Cl7 -0.00025 -0.00016 0.00061
Cl8 0.00034 0.00041 0.00106
Cl9 0.00020 0.00040 0.00026
Cl10 -0.00008 -0.00011 0.00034
Cl11 -0.00013 -0.00009 0.00074
Cl12 -0.00005 -0.00001 -0.00058
Cl13 0.00026 -0.00012 0.00031
Cl14 0.00019 -0.00016 0.00061
Cl15 0.00053 0.00049 -0.01852
Cl16 0.00061 -0.00021 0.00057
Cl17 0.00034 0.00004 -0.00008
Cl18 -0.00193 -0.00214 0.00277
Cl19 -0.00156 0.00154 0.00070
Cl20 -0.00010 -0.00023 0.00049
Cl21 0.00007 0.00010 0.00046
Cl22 -0.00045 0.00053 -0.00188
Cl23 0.00237 0.00232 -0.00132
Cl24 -0.00005 -0.00011 0.00118
Cl25 0.00015 0.00017 0.00053
Cl26 -0.00078 -0.00067 0.00070
Cl27 -0.00008 -0.00053 0.00022
Cl28 0.00020 -0.00015 0.00051
Cl29 0.00006 -0.00023 0.00105
Cl30 0.00062 -0.00014 0.00012
Cl31 -0.00024 0.00010 0.00065
Cl32 -0.00016 0.00014 0.00071
Cl33 -0.00103 -0.00089 -0.00163
Cl34 -0.00044 0.00015 -0.00016
Cl35 -0.00022 0.00041 0.00090
Cl36 0.00186 0.00214 0.00195
Ca1 -0.00040 0.00016 -0.00121
Ca2 -0.00042 0.00031 -0.00033
Sr1 0.00006 0.00016 -0.00079
Sr2 0.00001 0.00008 -0.00087
Cs1 -0.00077 0.00093 0.00324
Cs2 -0.00001 0.00003 -0.00087
Cs3 -0.00007 0.00003 -0.00061
Cs4 -0.00032 -0.00005 -0.00002
Cs5 -0.00002 0.00016 -0.00096
Cs6 -0.00130 0.00112 0.00248
Cs7 0.00081 -0.00087 0.00307
Cs8 -0.00006 0.00007 -0.00085
Cs9 0.00005 0.00005 -0.00066
Cs10 -0.00014 -0.00001 0.00002
Cs11 0.00002 0.00029 -0.00095
Cs12 0.00135 -0.00147 0.00269
Eu1 -0.00008 -0.00001 -0.00043
Eu2 0.00016 -0.00008 -0.00029
Hg1 -0.00070 -0.00047 0.00354
Hg2 0.00086 0.00116 0.00180
Hg3 0.00033 -0.00038 0.00020
Hg4 0.00204 -0.00166 0.00037
Pb1 0.00086 0.00011 -0.00088
Pb2 -0.00053 -0.00034 -0.00147

Cl15 moved by -0.00001 0.00000 -0.01500; energy -214750.446902
Cl1 -0.00009 0.00016 0.00012
Cl2 0.00011 0.00027 -0.00001
Cl3 -0.00008 -0.00031 -0.00032
Cl4 0.00063 -0.00070 0.00214
Cl5 0.00222 0.00214 -0.00430
Cl6 0.00004 -0.00002 -0.00023
Cl7 -0.00015 -0.00014 -0.00006
Cl8 0.00005 0.00011 0.00004
Cl9 0.00021 0.00040 -0.00043
Cl10 -0.00009 -0.00012 -0.00040
Cl11 -0.00013 -0.00010 -0.00059
Cl12 -0.00005 -0.00002 -0.00212
Cl13 0.00025 -0.00012 -0.00021
Cl14 0.00018 -0.00017 -0.00010
Cl15 0.00122 0.00134 0.01871
Cl16 0.00062 -0.00022 -0.00012
Cl17 0.00034 0.00004 -0.00179
Cl18 0.00236 0.00214 -0.00006
Cl19 -0.00204 0.00216 0.00029
Cl20 -0.00010 -0.00022 -0.00003
Cl21 0.00007 0.00010 -0.00028
Cl22 -0.00055 0.00058 0.00245
Cl23 -0.00228 -0.00229 -0.00506
Cl24 -0.00005 -0.00011 -0.00051
Cl25 0.00014 0.00007 -0.00013
Cl26 -0.00029 -0.00017 0.00011
Cl27 -0.00009 -0.00053 -0.00047
Cl28 0.00021 -0.00014 -0.00023
Cl29 0.00006 -0.00023 -0.00031
Cl30 0.00062 -0.00014 -0.00130
Cl31 -0.00023 0.00009 0.00012
Cl32 -0.00009 0.00007 -0.00046
Cl33 -0.00092 -0.00077 0.00195
Cl34 -0.00044 0.00016 -0.00085
Cl35 -0.00022 0.00041 -0.00074
Cl36 -0.00226 -0.00200 -0.00162
Ca1 -0.00040 0.00016 0.00063
Ca2 -0.00041 0.00031 0.00148
Sr1 0.00006 0.00016 0.00104
Sr2 0.00011 0.00021 0.00065
Cs1 0.00106 -0.00090 -0.00228
Cs2 -0.00001 0.00004 0.00010
Cs3 -0.00006 0.00002 0.00050
Cs4 -0.00031 -0.00006 0.00089
Cs5 -0.00002 0.00016 0.00001
Cs6 0.00128 -0.00148 -0.00384
Cs7 -0.00084 0.00078 -0.00221
Cs8 -0.00006 0.00007 0.00012
Cs9 0.00005 0.00006 0.00043
Cs10 -0.00015 0.00000 0.00092
Cs11 0.00002 0.00029 0.00002
Cs12 -0.00147 0.00134 -0.00399
Eu1 -0.00021 -0.00012 0.00140
Eu2 0.00015 -0.00008 0.00156
Hg1 -0.00028 -0.00006 -0.00227
Hg2 -0.00045 -0.00014 -0.00426
Hg3 0.00045 -0.00026 0.00210
Hg4 0.00183 -0.00186 0.00204
Pb1 0.00086 0.00012 0.00120
Pb2 -0.00053 -0.00034 0.00057

Cl16 moved by 0.01500 0.00000 -0.00001; energy -214750.446614
Cl1 -0.00091 0.00075 0.00048
Cl2 -0.00016 0.00011 0.00019
Cl3 -0.00006 -0.00029 0.00005
Cl4 0.00060 -0.00064 -0.00003
Cl5 0.00008 -0.00002 -0.00213
Cl6 0.00004 -0.00002 0.00013
Cl7 -0.00020 -0.00015 0.00027
Cl8 -0.00035 -0.00003 0.00038
Cl9 -0.00183 -0.00165 -0.00008
Cl10 -0.00007 -0.00014 -0.00003
Cl11 -0.00013 -0.00009 0.00005
Cl12 0.00028 -0.00092 -0.00370
Cl13 -0.00009 -0.00001 0.00021
Cl14 0.00019 -0.00017 0.00025
Cl15 0.00088 0.00093 0.00009
Cl16 -0.05759 0.04075 -0.00058
Cl17 0.00056 -0.00071 0.00109
Cl18 0.00020 -0.00002 0.00136
Cl19 -0.00109 0.00141 0.00069
Cl20 0.00017 -0.00007 0.00017
Cl21 0.00005 0.00008 0.00009
Cl22 -0.00050 0.00056 0.00029
Cl23 0.00002 -0.00001 -0.00332
Cl24 -0.00005 -0.00011 0.00064
Cl25 0.00014 0.00012 0.00020
Cl26 -0.00006 -0.00012 0.00028
Cl27 0.01106 0.00148 -0.00014
Cl28 0.00019 -0.00013 0.00014
Cl29 0.00006 -0.00023 0.00037
Cl30 0.00240 -0.00152 0.00403
Cl31 0.00020 0.00006 0.00070
Cl32 -0.00012 0.00011 0.00012
Cl33 -0.00097 -0.00083 0.00015
Cl34 0.00628 -0.00442 -0.00053
Cl35 0.00142 -0.00089 -0.00409
Cl36 -0.00018 0.00009 0.00016
Ca1 -0.00040 0.00016 -0.00037
Ca2 0.02363 -0.01535 -0.00026
Sr1 0.00006 0.00016 0.00020
Sr2 0.00006 0.00014 -0.00010
Cs1 0.00019 -0.00003 0.00046
Cs2 -0.00001 0.00003 -0.00038
Cs3 -0.00007 0.00003 -0.00006
Cs4 0.00122 0.00069 -0.00126
Cs5 0.00184 0.00137 0.00185
Cs6 -0.00006 -0.00013 -0.00063
Cs7 -0.00006 -0.00001 0.00038
Cs8 -0.00005 0.00008 -0.00039
Cs9 0.00005 0.00005 -0.00012
Cs10 -0.00051 -0.00060 -0.00045
Cs11 -0.00035 -0.00033 0.00050
Cs12 -0.00001 -0.00011 -0.00060
Eu1 -0.00015 -0.00006 0.00048
Eu2 0.01151 -0.01699 0.00135
Hg1 -0.00042 -0.00020 0.00064
Hg2 0.00013 0.00043 -0.00124
Hg3 0.00041 -0.00039 0.00225
Hg4 0.00197 -0.00176 -0.00047
Pb1 0.00090 0.00002 -0.00084
Pb2 -0.00051 -0.00037 0.00114

Cl16 moved by -0.01500 0.00000 0.00001; energy -214750.446588
Cl1 0.00013 0.00005 0.00017
Cl2 0.00038 0.00043 0.00032
Cl3 -0.00010 -0.00033 0.00005
Cl4 0.00060 -0.00065 -0.00003
Cl5 0.00007 -0.00002 -0.00237
Cl6 0.00003 -0.00001 0.00106
Cl7 -0.00020 -0.00015 0.00028
Cl8 0.00073 0.00054 0.00071
Cl9 0.00226 0.00246 -0.00009
Cl10 -0.00011 -0.00010 -0.00003
Cl11 -0.00013 -0.00009 0.00009
Cl12 -0.00039 0.00089 0.00100
Cl13 0.00060 -0.00023 -0.00009
Cl14 0.00018 -0.00017 0.00026
Cl15 0.00088 0.00093 0.00010
Cl16 0.06029 -0.04182 0.00097
Cl17 0.00010 0.00079 -0.00294
Cl18 0.00020 -0.00002 0.00136
Cl19 -0.00253 0.00230 0.00030
Cl20 -0.00037 -0.00038 0.00031
Cl21 0.00009 0.00012 0.00009
Cl22 -0.00051 0.00056 0.00029
Cl23 0.00003 0.00000 -0.00308
Cl24 -0.00005 -0.00011 0.00002
Cl25 0.00015 0.00012 0.00020
Cl26 -0.00101 -0.00071 0.00053
Cl27 -0.01129 -0.00260 -0.00010
Cl28 0.00023 -0.00017 0.00014
Cl29 0.00006 -0.00023 0.00037
Cl30 -0.00115 0.00126 -0.00527
Cl31 -0.00067 0.00013 0.00008
Cl32 -0.00012 0.00011 0.00013
Cl33 -0.00097 -0.00083 0.00016
Cl34 -0.00719 0.00477 -0.00047
Cl35 -0.00186 0.00173 0.00432
Cl36 -0.00018 0.00009 0.00018
Ca1 -0.00040 0.00016 -0.00023
Ca2 -0.02615 0.01726 0.00146
Sr1 0.00006 0.00016 0.00004
Sr2 0.00006 0.00014 -0.00012
Cs1 0.00019 -0.00003 0.00040
Cs2 -0.00001 0.00004 -0.00039
Cs3 -0.00007 0.00003 -0.00006
Cs4 -0.00183 -0.00075 0.00207
Cs5 -0.00184 -0.00101 -0.00270
Cs6 -0.00006 -0.00013 -0.00064
Cs7 -0.00006 0.00000 0.00039
Cs8 -0.00006 0.00007 -0.00033
Cs9 0.00005 0.00005 -0.00012
Cs10 0.00020 0.00058 0.00140
Cs11 0.00036 0.00090 -0.00142
Cs12 -0.00001 -0.00011 -0.00060
Eu1 -0.00015 -0.00006 0.00047
Eu2 -0.01089 0.01607 -0.00010
Hg1 -0.00042 -0.00020 0.00061
Hg2 0.00013 0.00043 -0.00123
Hg3 0.00037 -0.00026 0.00003
Hg4 0.00190 -0.00176 0.00288
Pb1 0.00083 0.00020 0.00121
Pb2 -0.00055 -0.00031 -0.00202

Cl16 moved by 0.00001 0.01500 0.00000; energy -214750.446608
Cl1 -0.00016 0.00002 0.00019
Cl2 0.00025 0.00053 0.00018
Cl3 -0.00010 -0.00033 0.00005
Cl4 0.00060 -0.00065 -0.00003
Cl5 0.00007 -0.00002 -0.00238
Cl6 0.00004 -0.00002 0.00095
Cl7 -0.00020 -0.00015 0.00028
Cl8 0.00065 0.00087 0.00066
Cl9 0.00133 0.01164 -0.00010
Cl10 -0.00011 -0.00010 -0.00002
Cl11 -0.00013 -0.00009 0.00010
Cl12 -0.00097 0.00118 0.00210
Cl13 0.00038 -0.00044 0.00017
Cl14 0.00018 -0.00017 0.00026
Cl15 0.00089 0.00093 0.00010
Cl16 0.04159 -0.05756 -0.00004
Cl17 -0.00046 0.00107 -0.00401
Cl18 0.00020 -0.00002 0.00137
Cl19 -0.00205 0.00239 0.00026
Cl20 -0.00024 -0.00049 0.00017
Cl21 0.00009 0.00012 0.00010
Cl22 -0.00051 0.00056 0.00029
Cl23 0.00003 -0.00001 -0.00307
Cl24 -0.00005 -0.00010 -0.00004
Cl25 0.00015 0.00012 0.00021
Cl26 -0.00097 -0.00108 0.00050
Cl27 -0.00124 -0.00256 -0.00014
Cl28 0.00023 -0.00017 0.00015
Cl29 0.00006 -0.00023 0.00037
Cl30 -0.00083 0.00027 -0.00370
Cl31 -0.00029 0.00051 0.00067
Cl32 -0.00012 0.00011 0.00013
Cl33 -0.00098 -0.00083 0.00016
Cl34 -0.00501 0.00701 -0.00040
Cl35 -0.00153 0.00077 0.00278
Cl36 -0.00018 0.00009 0.00018
Ca1 -0.00040 0.00016 -0.00024
Ca2 -0.01492 0.01136 0.00115
Sr1 0.00006 0.00016 0.00003
Sr2 0.00006 0.00014 -0.00013
Cs1 0.00019 -0.00003 0.00045
Cs2 -0.00001 0.00003 -0.00039
Cs3 -0.00007 0.00003 -0.00007
Cs4 0.00032 0.00137 -0.00125
Cs5 0.00107 0.00181 0.00184
Cs6 -0.00006 -0.00013 -0.00064
Cs7 -0.00006 -0.00001 0.00037
Cs8 -0.00005 0.00008 -0.00040
Cs9 0.00005 0.00005 -0.00013
Cs10 -0.00067 -0.00043 -0.00042
Cs11 -0.00052 -0.00015 0.00054
Cs12 -0.00001 -0.00011 -0.00061
Eu1 -0.00015 -0.00006 0.00046
Eu2 -0.01771 0.02464 -0.00049
Hg1 -0.00042 -0.00020 0.00060
Hg2 0.00013 0.00043 -0.00124
Hg3 0.00036 -0.00028 -0.00031
Hg4 0.00184 -0.00174 0.00244
Pb1 0.00087 0.00011 0.00157
Pb2 -0.00065 -0.00030 -0.00155

Cl16 moved by -0.00001 -0.01500 0.00000; energy -214750.446609
Cl1 -0.00063 0.00078 0.00046
Cl2 -0.00003 0.00000 0.00033
Cl3 -0.00006 -0.00029 0.00004
Cl4 0.00060 -0.00064 -0.00003
Cl5 0.00008 -0.00002 -0.00212
Cl6 0.00004 -0.00001 0.00024
Cl7 -0.00020 -0.00015 0.00027
Cl8 -0.00027 -0.00036 0.00043
Cl9 -0.00099 -0.01077 -0.00007
Cl10 -0.00007 -0.00014 -0.00004
Cl11 -0.00013 -0.00009 0.00005
Cl12 0.00088 -0.00121 -0.00484
Cl13 0.00013 0.00020 -0.00006
Cl14 0.00019 -0.00017 0.00025
Cl15 0.00088 0.00092 0.00009
Cl16 -0.04095 0.05838 0.00043
Cl17 0.00114 -0.00099 0.00218
Cl18 0.00020 -0.00002 0.00135
Cl19 -0.00156 0.00131 0.00073
Cl20 0.00005 0.00004 0.00030
Cl21 0.00005 0.00008 0.00009
Cl22 -0.00050 0.00055 0.00029
Cl23 0.00002 -0.00001 -0.00333
Cl24 -0.00004 -0.00011 0.00072
Cl25 0.00014 0.00012 0.00019
Cl26 -0.00009 0.00026 0.00031
Cl27 0.00111 0.00153 -0.00011
Cl28 0.00019 -0.00013 0.00013
Cl29 0.00006 -0.00023 0.00037
Cl30 0.00207 -0.00056 0.00251
Cl31 -0.00018 -0.00032 0.00010
Cl32 -0.00012 0.00010 0.00012
Cl33 -0.00097 -0.00083 0.00015
Cl34 0.00418 -0.00675 -0.00061
Cl35 0.00110 0.00003 -0.00260
Cl36 -0.00018 0.00009 0.00015
Ca1 -0.00040 0.00016 -0.00035
Ca2 0.01332 -0.01042 0.00002
Sr1 0.00006 0.00016 0.00021
Sr2 0.00006 0.00014 -0.00009
Cs1 0.00018 -0.00003 0.00042
Cs2 -0.00001 0.00004 -0.00038
Cs3 -0.00007 0.00003 -0.00004
Cs4 -0.00092 -0.00145 0.00206
Cs5 -0.00106 -0.00147 -0.00271
Cs6 -0.00006 -0.00013 -0.00062
Cs7 -0.00005 0.00000 0.00039
Cs8 -0.00006 0.00007 -0.00032
Cs9 0.00005 0.00005 -0.00010
Cs10 0.00037 0.00040 0.00137
Cs11 0.00054 0.00070 -0.00146
Cs12 -0.00001 -0.00011 -0.00059
Eu1 -0.00015 -0.00006 0.00051
Eu2 0.01928 -0.02637 0.00178
Hg1 -0.00042 -0.00020 0.00066
Hg2 0.00013 0.00043 -0.00123
Hg3 0.00042 -0.00037 0.00261
Hg4 0.00202 -0.00178 -0.00004
Pb1 0.00086 0.00012 -0.00125
Pb2 -0.00041 -0.00039 0.00066

Cl16 moved by 0.00001 0.00000 0.01500; energy -214750.446910
Cl1 -0.00017 0.00031 0.00064
Cl2 0.00008 0.00037 0.00049
Cl3 -0.00009 -0.00032 0.00058
Cl4 0.00061 -0.00065 0.00032
Cl5 0.00008 -0.00002 -0.00134
Cl6 0.00004 -0.00002 0.00176
Cl7 -0.00019 -0.00013 0.00080
Cl8 0.00010 -0.00008 0.00084
Cl9 0.00021 0.00040 -0.00284
Cl10 -0.00009 -0.00011 0.00050
Cl11 -0.00013 -0.00009 0.00107
Cl12 -0.00140 0.00171 -0.00112
Cl13 0.00024 -0.00022 0.00052
Cl14 0.00017 -0.00016 0.00078
Cl15 0.00089 0.00094 0.00045
Cl16 -0.00038 -0.00063 -0.01796
Cl17 0.00158 -0.00153 -0.00080
Cl18 0.00020 -0.00002 0.00233
Cl19 -0.00206 0.00179 0.00104
Cl20 -0.00006 -0.00032 0.00048
Cl21 0.00008 0.00011 0.00062
Cl22 -0.00051 0.00056 0.00064
Cl23 0.00002 0.00000 -0.00234
Cl24 -0.00005 -0.00011 0.00142
Cl25 0.00014 0.00010 0.00073
Cl26 -0.00036 -0.00008 0.00069
Cl27 -0.00010 -0.00053 -0.00287
Cl28 0.00021 -0.00016 0.00067
Cl29 0.00006 -0.00023 0.00142
Cl30 0.00313 -0.00194 0.00064
Cl31 -0.00007 0.00033 0.00121
Cl32 -0.00011 0.00010 0.00066
Cl33 -0.00098 -0.00084 0.00051
Cl34 -0.00041 0.00006 -0.00227
Cl35 -0.00260 0.00217 0.00129
Cl36 -0.00018 0.00009 0.00117
Ca1 -0.00040 0.00016 -0.00161
Ca2 -0.00100 0.00065 0.00683
Sr1 0.00006 0.00016 -0.00121
Sr2 0.00005 0.00014 -0.00141
Cs1 0.00018 -0.00003 -0.00007
Cs2 -0.00001 0.00003 -0.00108
Cs3 -0.00007 0.00003 -0.00082
Cs4 -0.00185 -0.00150 0.00516
Cs5 0.00244 0.00247 0.00565
Cs6 -0.00006 -0.00013 -0.00126
Cs7 -0.00005 0.00000 -0.00009
Cs8 -0.00005 0.00008 -0.00111
Cs9 0.00005 0.00005 -0.00088
Cs10 -0.00099 -0.00086 0.00093
Cs11 0.00084 0.00112 0.00012
Cs12 -0.00002 -0.00011 -0.00123
Eu1 -0.00015 -0.00006 -0.00082
Eu2 0.00065 -0.00088 0.00578
Hg1 -0.00042 -0.00019 -0.00047
Hg2 0.00013 0.00043 -0.00239
Hg3 0.00029 -0.00021 0.00022
Hg4 0.00202 -0.00182 0.00005
Pb1 0.00094 0.00000 -0.00105
Pb2 -0.00067 -0.00025 -0.00198

Cl16 moved by -0.00001 0.00000 -0.01500; energy -214750.446903
Cl1 -0.00062 0.00049 0.00001
Cl2 0.00014 0.00017 0.00001
Cl3 -0.00008 -0.00031 -0.00049
Cl4 0.00059 -0.00064 -0.00038
Cl5 0.00007 -0.00001 -0.00316
Cl6 0.00003 -0.00001 -0.00058
Cl7 -0.00020 -0.00017 -0.00026
Cl8 0.00029 0.00060 0.00024
Cl9 0.00020 0.00039 0.00267
Cl10 -0.00009 -0.00013 -0.00056
Cl11 -0.00013 -0.00009 -0.00093
Cl12 0.00132 -0.00177 -0.00159
Cl13 0.00027 -0.00002 -0.00041
Cl14 0.00020 -0.00017 -0.00028
Cl15 0.00087 0.00092 -0.00025
Cl16 0.00127 -0.00020 0.01841
Cl17 -0.00088 0.00157 -0.00104
Cl18 0.00020 -0.00002 0.00040
Cl19 -0.00155 0.00191 -0.00006
Cl20 -0.00013 -0.00013 -0.00001
Cl21 0.00007 0.00010 -0.00044
Cl22 -0.00050 0.00055 -0.00006
Cl23 0.00003 -0.00001 -0.00406
Cl24 -0.00005 -0.00011 -0.00076
Cl25 0.00015 0.00014 -0.00033
Cl26 -0.00071 -0.00075 0.00012
Cl27 -0.00005 -0.00051 0.00263
Cl28 0.00020 -0.00014 -0.00039
Cl29 0.00006 -0.00023 -0.00069
Cl30 -0.00195 0.00170 -0.00184
Cl31 -0.00040 -0.00014 -0.00043
Cl32 -0.00014 0.00011 -0.00040
Cl33 -0.00097 -0.00082 -0.00019
Cl34 -0.00046 0.00026 0.00127
Cl35 0.00211 -0.00132 -0.00109
Cl36 -0.00018 0.00009 -0.00084
Ca1 -0.00040 0.00016 0.00102
Ca2 0.00037 -0.00016 -0.00569
Sr1 0.00006 0.00016 0.00145
Sr2 0.00006 0.00014 0.00119
Cs1 0.00019 -0.00002 0.00093
Cs2 0.00000 0.00004 0.00032
Cs3 -0.00007 0.00003 0.00071
Cs4 0.00136 0.00153 -0.00452
Cs5 -0.00230 -0.00199 -0.00632
Cs6 -0.00006 -0.00013 -0.00001
Cs7 -0.00006 -0.00001 0.00085
Cs8 -0.00006 0.00007 0.00039
Cs9 0.00005 0.00005 0.00065
Cs10 0.00070 0.00084 0.00000
Cs11 -0.00081 -0.00055 -0.00102
Cs12 -0.00001 -0.00011 0.00002
Eu1 -0.00014 -0.00006 0.00179
Eu2 -0.00047 0.00093 -0.00455
Hg1 -0.00042 -0.00020 0.00174
Hg2 0.00013 0.00043 -0.00009
Hg3 0.00049 -0.00044 0.00206
Hg4 0.00184 -0.00170 0.00234
Pb1 0.00079 0.00023 0.00140
Pb2 -0.00039 -0.00042 0.00110

Cl17 moved by 0.01500 0.00000 -0.00001; energy -214750.446982
Cl1 -0.00039 0.00039 0.00032
Cl2 0.00046 0.00054 -0.00141
Cl3 -0.00008 -0.00031 0.00005
Cl4 0.00060 -0.00064 -0.00003
Cl5 0.00008 -0.00002 -0.00225
Cl6 0.00016 0.00006 0.00060
Cl7 -0.00020 -0.00015 0.00027
Cl8 0.00020 0.00027 0.00055
Cl9 0.00124 0.00116 0.00145
Cl10 -0.00009 -0.00012 -0.00003
Cl11 -0.00013 -0.00009 0.00007
Cl12 0.00002 -0.00002 -0.00135
Cl13 0.00026 -0.00032 -0.00106
Cl14 0.00018 -0.00017 0.00025
Cl15 0.00088 0.00093 0.00010
Cl16 0.00085 -0.00102 0.00145
Cl17 -0.00847 0.00004 -0.00091
Cl18 0.00020 -0.00002 0.00136
Cl19 -0.00180 0.00184 0.00050
Cl20 0.00026 0.00005 0.00192
Cl21 0.00007 0.00010 0.00009
Cl22 -0.00051 0.00056 0.00029
Cl23 0.00003 -0.00001 -0.00320
Cl24 0.00008 -0.00011 0.00033
Cl25 0.00014 0.00012 0.00020
Cl26 -0.00052 -0.00041 0.00040
Cl27 0.00097 0.00024 -0.00168
Cl28 0.00021 -0.00015 0.00014
Cl29 0.00006 -0.00023 0.00037
Cl30 0.00083 -0.00005 -0.00060
Cl31 -0.00023 -0.00011 0.00152
Cl32 -0.00012 0.00011 0.00013
Cl33 -0.00097 -0.00083 0.00016
Cl34 -0.00020 -0.00066 -0.00174
Cl35 0.00027 0.00044 0.00009
Cl36 -0.00018 0.00009 0.00016
Ca1 -0.00039 0.00016 -0.00030
Ca2 -0.00206 -0.00025 0.00058
Sr1 0.00006 0.00017 0.00012
Sr2 0.00006 0.00014 -0.00011
Cs1 0.00019 -0.00003 0.00043
Cs2 -0.00013 0.00011 -0.00039
Cs3 -0.00007 0.00003 -0.00006
Cs4 -0.00011 -0.00003 0.00044
Cs5 0.00159 0.00038 -0.00047
Cs6 -0.00006 -0.00013 -0.00063
Cs7 -0.00006 -0.00001 0.00038
Cs8 0.00006 0.00008 -0.00036
Cs9 0.00005 0.00005 -0.00012
Cs10 -0.00033 0.00010 0.00048
Cs11 0.00015 0.00084 -0.00047
Cs12 -0.00001 -0.00011 -0.00060
Eu1 -0.00015 -0.00006 0.00050
Eu2 0.00218 -0.00010 0.00064
Hg1 -0.00042 -0.00020 0.00063
Hg2 0.00013 0.00043 -0.00123
Hg3 0.00040 -0.00033 0.00114
Hg4 0.00194 -0.00175 0.00120
Pb1 0.00456 0.00004 0.00015
Pb2 -0.00199 -0.00094 -0.00045

Cl17 moved by -0.01500 0.00000 0.00001; energy -214750.446972
Cl1 -0.00040 0.00041 0.00032
Cl2 -0.00024 -0.00001 0.00196
Cl3 -0.00008 -0.00032 0.00004
Cl4 0.00060 -0.00064 -0.00003
Cl5 0.00008 -0.00002 -0.00225
Cl6 -0.00008 -0.00009 0.00061
Cl7 -0.00020 -0.00015 0.00027
Cl8 0.00019 0.00025 0.00054
Cl9 -0.00084 -0.00037 -0.00165
Cl10 -0.00009 -0.00012 -0.00003
Cl11 -0.00013 -0.00009 0.00007
Cl12 -0.00012 -0.00001 -0.00133
Cl13 0.00027 0.00007 0.00119
Cl14 0.00018 -0.00017 0.00025
Cl15 0.00088 0.00093 0.00010
Cl16 0.00040 0.00058 -0.00101
Cl17 0.00911 0.00004 -0.00100
Cl18 0.00020 -0.00002 0.00136
Cl19 -0.00181 0.00186 0.00049
Cl20 -0.00046 -0.00049 -0.00141
Cl21 0.00007 0.00010 0.00009
Cl22 -0.00051 0.00056 0.00029
Cl23 0.00002 -0.00001 -0.00320
Cl24 -0.00018 -0.00011 0.00028
Cl25 0.00014 0.00012 0.00020
Cl26 -0.00054 -0.00043 0.00041
Cl27 -0.00113 -0.00128 0.00141
Cl28 0.00021 -0.00015 0.00014
Cl29 0.00006 -0.00023 0.00036
Cl30 0.00041 -0.00023 -0.00060
Cl31 -0.00026 0.00030 -0.00073
Cl32 -0.00012 0.00011 0.00013
Cl33 -0.00097 -0.00083 0.00016
Cl34 -0.00069 0.00097 0.00073
Cl35 -0.00071 0.00038 0.00009
Cl36 -0.00018 0.00009 0.00016
Ca1 -0.00042 0.00016 -0.00029
Ca2 0.00123 0.00087 0.00059
Sr1 0.00006 0.00016 0.00011
Sr2 0.00006 0.00014 -0.00011
Cs1 0.00019 -0.00003 0.00043
Cs2 0.00011 -0.00004 -0.00039
Cs3 -0.00007 0.00003 -0.00006
Cs4 -0.00053 -0.00007 0.00044
Cs5 -0.00163 -0.00006 -0.00047
Cs6 -0.00006 -0.00013 -0.00063
Cs7 -0.00006 -0.00001 0.00038
Cs8 -0.00017 0.00007 -0.00036
Cs9 0.00005 0.00005 -0.00012
Cs10 0.00004 -0.00010 0.00048
Cs11 -0.00015 -0.00027 -0.00047
Cs12 -0.00001 -0.00011 -0.00060
Eu1 -0.00015 -0.00006 0.00050
Eu2 -0.00187 -0.00006 0.00085
Hg1 -0.00042 -0.00020 0.00064
Hg2 0.00013 0.00043 -0.00123
Hg3 0.00037 -0.00032 0.00114
Hg4 0.00193 -0.00177 0.00120
Pb1 -0.00284 0.00019 0.00001
Pb2 0.00093 0.00025 -0.00048

Cl17 moved by 0.00001 0.01500 0.00000; energy -214750.446977
Cl1 -0.00040 0.00041 0.00033
Cl2 0.00031 0.00029 -0.00087
Cl3 -0.00008 -0.00031 0.00005
Cl4 0.00060 -0.00064 -0.00003
Cl5 0.00008 -0.00002 -0.00225
Cl6 -0.00004 0.00010 0.00061
Cl7 -0.00020 -0.00015 0.00027
Cl8 0.00020 0.00026 0.00055
Cl9 0.00101 0.00065 0.00115
Cl10 -0.00009 -0.00012 -0.00003
Cl11 -0.00013 -0.00009 0.00007
Cl12 -0.00006 0.00006 -0.00134
Cl13 -0.00002 0.00023 0.00176
Cl14 0.00018 -0.00017 0.00025
Cl15 0.00088 0.00093 0.00010
Cl16 -0.00014 0.00081 -0.00134
Cl17 0.00033 -0.00881 -0.00097
Cl18 0.00020 -0.00002 0.00136
Cl19 -0.00181 0.00186 0.00049
Cl20 0.00010 -0.00023 0.00136
Cl21 0.00007 0.00010 0.00009
Cl22 -0.00051 0.00056 0.00029
Cl23 0.00002 -0.00001 -0.00320
Cl24 -0.00005 0.00002 0.00029
Cl25 0.00014 0.00012 0.00020
Cl26 -0.00053 -0.00042 0.00040
Cl27 0.00072 -0.00030 -0.00136
Cl28 0.00020 -0.00015 0.00014
Cl29 0.00006 -0.00023 0.00037
Cl30 0.00054 0.00007 -0.00060
Cl31 -0.00052 0.00046 -0.00127
Cl32 -0.00012 0.00011 0.00013
Cl33 -0.00097 -0.00083 0.00016
Cl34 -0.00120 0.00121 0.00103
Cl35 -0.00025 0.00090 0.00009
Cl36 -0.00018 0.00009 0.00016
Ca1 -0.00041 0.00017 -0.00029
Ca2 0.00014 -0.00133 0.00059
Sr1 0.00006 0.00016 0.00012
Sr2 0.00006 0.00014 -0.00011
Cs1 0.00019 -0.00003 0.00043
Cs2 -0.00002 0.00015 -0.00039
Cs3 -0.00007 0.00003 -0.00006
Cs4 -0.00042 -0.00024 0.00044
Cs5 -0.00057 0.00032 -0.00048
Cs6 -0.00006 -0.00013 -0.00063
Cs7 -0.00006 -0.00001 0.00038
Cs8 -0.00014 -0.00005 -0.00037
Cs9 0.00005 0.00005 -0.00012
Cs10 -0.00016 0.00020 0.00048
Cs11 -0.00020 0.00190 -0.00046
Cs12 -0.00001 -0.00011 -0.00060
Eu1 -0.00015 -0.00006 0.00050
Eu2 0.00018 0.00195 0.00078
Hg1 -0.00042 -0.00020 0.00064
Hg2 0.00013 0.00043 -0.00123
Hg3 0.00039 -0.00031 0.00114
Hg4 0.00193 -0.00176 0.00120
Pb1 0.00094 0.00382 0.00007
Pb2 0.00007 -0.00180 -0.00048

Cl17 moved by -0.00001 -0.01500 0.00000; energy -214750.446976
Cl1 -0.00039 0.00039 0.00032
Cl2 -0.00009 0.00027 0.00139
Cl3 -0.00008 -0.00031 0.00004
Cl4 0.00060 -0.00064 -0.00003
Cl5 0.00008 -0.00002 -0.00225
Cl6 0.00011 -0.00013 0.00060
Cl7 -0.00020 -0.00015 0.00027
Cl8 0.00018 0.00026 0.00054
Cl9 -0.00061 0.00016 -0.00133
Cl10 -0.00008 -0.00012 -0.00003
Cl11 -0.00013 -0.00009 0.00007
Cl12 -0.00004 -0.00009 -0.00134
Cl13 0.00052 -0.00047 -0.00160
Cl14 0.00018 -0.00017 0.00025
Cl15 0.00088 0.00093 0.00010
Cl16 0.00136 -0.00125 0.00176
Cl17 0.00034 0.00884 -0.00095
Cl18 0.00020 -0.00002 0.00136
Cl19 -0.00180 0.00184 0.00050
Cl20 -0.00030 -0.00023 -0.00088
Cl21 0.00007 0.00010 0.00010
Cl22 -0.00051 0.00056 0.00029
Cl23 0.00002 -0.00001 -0.00320
Cl24 -0.00005 -0.00024 0.00032
Cl25 0.00014 0.00012 0.00020
Cl26 -0.00054 -0.00042 0.00041
Cl27 -0.00089 -0.00077 0.00110
Cl28 0.00021 -0.00015 0.00014
Cl29 0.00006 -0.00023 0.00037
Cl30 0.00070 -0.00035 -0.00060
Cl31 0.00005 -0.00027 0.00209
Cl32 -0.00012 0.00011 0.00013
Cl33 -0.00097 -0.00083 0.00016
Cl34 0.00034 -0.00090 -0.00207
Cl35 -0.00019 -0.00008 0.00009
Cl36 -0.00018 0.00009 0.00016
Ca1 -0.00040 0.00014 -0.00029
Ca2 -0.00097 0.00195 0.00058
Sr1 0.00007 0.00016 0.00012
Sr2 0.00006 0.00014 -0.00011
Cs1 0.00019 -0.00003 0.00043
Cs2 0.00000 -0.00008 -0.00039
Cs3 -0.00007 0.00003 -0.00006
Cs4 -0.00022 0.00014 0.00044
Cs5 0.00054 -0.00002 -0.00047
Cs6 -0.00006 -0.00013 -0.00063
Cs7 -0.00006 -0.00001 0.00038
Cs8 0.00002 0.00019 -0.00037
Cs9 0.00005 0.00005 -0.00012
Cs10 -0.00013 -0.00021 0.00048
Cs11 0.00023 -0.00132 -0.00046
Cs12 -0.00001 -0.00011 -0.00060
Eu1 -0.00015 -0.00006 0.00050
Eu2 0.00013 -0.00211 0.00072
Hg1 -0.00042 -0.00020 0.00063
Hg2 0.00013 0.00043 -0.00123
Hg3 0.00039 -0.00034 0.00114
Hg4 0.00194 -0.00176 0.00120
Pb1 0.00079 -0.00359 0.00009
Pb2 -0.00113 0.00112 -0.00045

Cl17 moved by 0.00001 0.00000 0.01500; energy -214750.446379
Cl1 -0.00012 0.00012 0.00103
Cl2 -0.00340 -0.00171 -0.00148
Cl3 0.00026 0.00016 0.00132
Cl4 0.00062 -0.00066 0.00083
Cl5 0.00008 -0.00002 -0.00015
Cl6 0.00004 -0.00002 -0.00013
Cl7 -0.00018 -0.00012 0.00159
Cl8 0.00067 0.00074 0.00150
Cl9 0.00330 0.00242 0.00004
Cl10 0.00038 -0.00046 0.00125
Cl11 -0.00013 -0.00009 0.00238
Cl12 -0.00005 -0.00002 0.00605
Cl13 -0.00171 0.00338 -0.00168
Cl14 0.00015 -0.00015 0.00157
Cl15 0.00090 0.00095 0.00096
Cl16 0.00262 -0.00331 0.00036
Cl17 0.00030 0.00002 -0.08743
Cl18 0.00020 -0.00002 0.00376
Cl19 -0.00208 0.00213 0.00119
Cl20 0.00340 0.00174 -0.00153
Cl21 -0.00027 -0.00037 0.00137
Cl22 -0.00052 0.00058 0.00115
Cl23 0.00003 -0.00001 -0.00097
Cl24 -0.00002 -0.00010 0.01497
Cl25 0.00013 0.00009 0.00151
Cl26 -0.00101 -0.00090 0.00137
Cl27 -0.00318 -0.00253 -0.00001
Cl28 -0.00026 0.00019 0.00142
Cl29 0.00007 -0.00023 0.00327
Cl30 0.00062 -0.00014 0.00043
Cl31 0.00174 -0.00341 -0.00138
Cl32 -0.00009 0.00009 0.00144
Cl33 -0.00099 -0.00085 0.00102
Cl34 -0.00246 0.00326 -0.00039
Cl35 -0.00022 0.00041 -0.00823
Cl36 -0.00018 0.00009 0.00269
Ca1 -0.00040 0.00015 -0.00552
Ca2 -0.00042 0.00031 0.00521
Sr1 0.00006 0.00016 -0.00193
Sr2 0.00005 0.00014 -0.00332
Cs1 0.00019 -0.00003 -0.00074
Cs2 -0.00001 0.00003 -0.00106
Cs3 -0.00007 0.00003 -0.00195
Cs4 -0.00031 -0.00005 -0.00052
Cs5 -0.00001 0.00016 0.00713
Cs6 -0.00006 -0.00013 -0.00219
Cs7 -0.00006 -0.00001 -0.00079
Cs8 -0.00006 0.00008 -0.00104
Cs9 0.00005 0.00005 -0.00201
Cs10 -0.00015 0.00000 -0.00048
Cs11 0.00002 0.00029 0.00714
Cs12 -0.00002 -0.00011 -0.00216
Eu1 -0.00015 -0.00006 -0.00285
Eu2 0.00012 -0.00004 0.03573
Hg1 -0.00042 -0.00019 -0.00214
Hg2 0.00013 0.00043 -0.00411
Hg3 0.00038 -0.00032 -0.00295
Hg4 0.00193 -0.00176 -0.00087
Pb1 0.00091 0.00008 0.02449
Pb2 -0.00052 -0.00033 0.00587

Cl17 moved by -0.00001 0.00000 -0.01500; energy -214750.446403
Cl1 -0.00067 0.00068 -0.00037
Cl2 0.00358 0.00223 0.00195
Cl3 -0.00041 -0.00077 -0.00122
Cl4 0.00058 -0.00063 -0.00089
Cl5 0.00007 -0.00002 -0.00434
Cl6 0.00004 -0.00001 0.00128
Cl7 -0.00022 -0.00018 -0.00104
Cl8 -0.00030 -0.00024 -0.00041
Cl9 -0.00292 -0.00163 -0.00019
Cl10 -0.00055 0.00021 -0.00130
Cl11 -0.00014 -0.00009 -0.00223
Cl12 -0.00005 -0.00001 -0.00883
Cl13 0.00220 -0.00358 0.00175
Cl14 0.00021 -0.00019 -0.00106
Cl15 0.00086 0.00091 -0.00077
Cl16 -0.00139 0.00289 0.00012
Cl17 0.00036 0.00006 0.08646
Cl18 0.00019 -0.00002 -0.00104
Cl19 -0.00153 0.00157 -0.00020
Cl20 -0.00355 -0.00217 0.00196
Cl21 0.00040 0.00056 -0.00118
Cl22 -0.00049 0.00054 -0.00058
Cl23 0.00002 -0.00001 -0.00542
Cl24 -0.00008 -0.00012 -0.01403
Cl25 0.00016 0.00015 -0.00111
Cl26 -0.00004 0.00008 -0.00055
Cl27 0.00303 0.00148 -0.00021
Cl28 0.00066 -0.00048 -0.00113
Cl29 0.00006 -0.00023 -0.00252
Cl30 0.00062 -0.00014 -0.00157
Cl31 -0.00219 0.00356 0.00212
Cl32 -0.00015 0.00013 -0.00119
Cl33 -0.00095 -0.00081 -0.00071
Cl34 0.00159 -0.00296 -0.00059
Cl35 -0.00022 0.00041 0.00839
Cl36 -0.00018 0.00009 -0.00235
Ca1 -0.00040 0.00016 0.00488
Ca2 -0.00042 0.00031 -0.00410
Sr1 0.00006 0.00016 0.00219
Sr2 0.00006 0.00014 0.00308
Cs1 0.00019 -0.00003 0.00160
Cs2 -0.00001 0.00004 0.00031
Cs3 -0.00007 0.00003 0.00183
Cs4 -0.00032 -0.00005 0.00137
Cs5 -0.00002 0.00016 -0.00807
Cs6 -0.00006 -0.00013 0.00092
Cs7 -0.00006 -0.00001 0.00155
Cs8 -0.00005 0.00007 0.00033
Cs9 0.00005 0.00005 0.00177
Cs10 -0.00014 -0.00001 0.00141
Cs11 0.00001 0.00029 -0.00806
Cs12 -0.00001 -0.00011 0.00095
Eu1 -0.00014 -0.00006 0.00379
Eu2 0.00019 -0.00011 -0.03747
Hg1 -0.00041 -0.00020 0.00340
Hg2 0.00013 0.00043 0.00163
Hg3 0.00040 -0.00033 0.00525
Hg4 0.00193 -0.00176 0.00324
Pb1 0.00082 0.00015 -0.02213
Pb2 -0.00054 -0.00035 -0.00667

Cl18 moved by 0.01500 0.00000 -0.00001; energy -214750.446966
Cl1 -0.00039 0.00041 0.00032
Cl2 0.00011 0.00027 0.00025
Cl3 -0.00008 -0.00031 0.00005
Cl4 0.00294 -0.00338 -0.00215
Cl5 0.00052 -0.00003 -0.00225
Cl6 0.00004 -0.00002 0.00060
Cl7 0.00078 -0.00081 0.00167
Cl8 0.00020 0.00028 0.00054
Cl9 0.00020 0.00040 -0.00008
Cl10 -0.00008 -0.00012 -0.00003
Cl11 -0.00014 -0.00009 0.00008
Cl12 -0.00005 -0.00002 -0.00135
Cl13 0.00026 -0.00012 0.00005
Cl14 0.00028 0.00046 0.00120
Cl15 0.00327 0.00367 -0.00203
Cl16 0.00062 -0.00022 0.00023
Cl17 0.00034 0.00004 -0.00092
Cl18 -0.01047 -0.00003 0.00136
Cl19 -0.00181 0.00186 0.00050
Cl20 -0.00010 -0.00023 0.00023
Cl21 0.00007 0.00010 0.00009
Cl22 0.00183 -0.00219 0.00243
Cl23 -0.00050 -0.00003 -0.00317
Cl24 -0.00005 -0.00011 0.00034
Cl25 0.00113 -0.00055 -0.00122
Cl26 -0.00052 -0.00039 0.00041
Cl27 -0.00008 -0.00053 -0.00012
Cl28 0.00021 -0.00015 0.00014
Cl29 0.00017 -0.00029 0.00037
Cl30 0.00062 -0.00014 -0.00059
Cl31 -0.00024 0.00009 0.00038
Cl32 -0.00003 0.00073 -0.00082
Cl33 0.00141 0.00191 0.00232
Cl34 -0.00044 0.00016 -0.00050
Cl35 -0.00022 0.00041 0.00009
Cl36 0.00024 0.00012 0.00017
Ca1 -0.00040 0.00015 -0.00030
Ca2 -0.00042 0.00031 0.00058
Sr1 0.00006 0.00016 0.00012
Sr2 0.00096 0.00016 -0.00004
Cs1 -0.00012 -0.00002 0.00043
Cs2 -0.00001 0.00003 -0.00038
Cs3 0.00007 0.00002 -0.00006
Cs4 -0.00031 -0.00005 0.00044
Cs5 -0.00002 0.00016 -0.00047
Cs6 0.00145 -0.00024 -0.00063
Cs7 0.00032 -0.00001 0.00038
Cs8 -0.00006 0.00007 -0.00036
Cs9 -0.00009 -0.00004 -0.00012
Cs10 -0.00015 0.00000 0.00048
Cs11 0.00002 0.00029 -0.00046
Cs12 0.00092 -0.00033 -0.00060
Eu1 -0.00136 0.00050 0.00050
Eu2 0.00015 -0.00008 0.00064
Hg1 -0.00091 -0.00019 0.00050
Hg2 -0.00298 0.00040 -0.00123
Hg3 0.00043 -0.00034 0.00115
Hg4 0.00191 -0.00178 0.00120
Pb1 0.00086 0.00011 0.00016
Pb2 -0.00053 -0.00034 -0.00045

Cl18 moved by -0.01500 0.00000 0.00001; energy -214750.446960
Cl1 -0.00039 0.00039 0.00033
Cl2 0.00011 0.00027 0.00025
Cl3 -0.00008 -0.00031 0.00005
Cl4 -0.00172 0.00209 0.00212
Cl5 -0.00037 0.00000 -0.00227
Cl6 0.00004 -0.00001 0.00060
Cl7 -0.00118 0.00052 -0.00114
Cl8 0.00019 0.00024 0.00055
Cl9 0.00020 0.00040 -0.00008
Cl10 -0.00009 -0.00012 -0.00003
Cl11 -0.00013 -0.00009 0.00008
Cl12 -0.00005 -0.00002 -0.00135
Cl13 0.00026 -0.00012 0.00005
Cl14 0.00009 -0.00080 -0.00070
Cl15 -0.00148 -0.00181 0.00226
Cl16 0.00062 -0.00022 0.00023
Cl17 0.00034 0.00004 -0.00093
Cl18 0.01088 0.00000 0.00139
Cl19 -0.00180 0.00184 0.00049
Cl20 -0.00010 -0.00023 0.00023
Cl21 0.00007 0.00010 0.00009
Cl22 -0.00287 0.00331 -0.00183
Cl23 0.00055 0.00001 -0.00316
Cl24 -0.00005 -0.00011 0.00034
Cl25 -0.00084 0.00078 0.00160
Cl26 -0.00054 -0.00044 0.00040
Cl27 -0.00008 -0.00053 -0.00012
Cl28 0.00020 -0.00014 0.00014
Cl29 -0.00004 -0.00017 0.00037
Cl30 0.00062 -0.00014 -0.00059
Cl31 -0.00024 0.00009 0.00038
Cl32 -0.00022 -0.00052 0.00108
Cl33 -0.00338 -0.00357 -0.00197
Cl34 -0.00044 0.00016 -0.00050
Cl35 -0.00022 0.00041 0.00009
Cl36 -0.00060 0.00007 0.00018
Ca1 -0.00041 0.00016 -0.00030
Ca2 -0.00042 0.00031 0.00058
Sr1 0.00006 0.00016 0.00012
Sr2 -0.00085 0.00013 0.00001
Cs1 0.00050 -0.00003 0.00043
Cs2 -0.00001 0.00003 -0.00038
Cs3 -0.00020 0.00003 -0.00006
Cs4 -0.00032 -0.00005 0.00044
Cs5 -0.00002 0.00016 -0.00047
Cs6 -0.00156 -0.00002 -0.00063
Cs7 -0.00043 -0.00001 0.00038
Cs8 -0.00006 0.00007 -0.00036
Cs9 0.00019 0.00014 -0.00012
Cs10 -0.00014 0.00000 0.00048
Cs11 0.00002 0.00029 -0.00046
Cs12 -0.00093 0.00010 -0.00059
Eu1 0.00107 -0.00062 0.00050
Eu2 0.00016 -0.00008 0.00064
Hg1 0.00008 -0.00020 0.00039
Hg2 0.00324 0.00046 -0.00124
Hg3 0.00035 -0.00030 0.00115
Hg4 0.00196 -0.00175 0.00119
Pb1 0.00086 0.00012 0.00016
Pb2 -0.00053 -0.00034 -0.00045

Cl18 moved by 0.00001 0.01500 0.00000; energy -214750.446963
Cl1 -0.00038 0.00040 0.00033
Cl2 0.00011 0.00027 0.00025
Cl3 -0.00008 -0.00031 0.00004
Cl4 -0.00212 0.00171 0.00213
Cl5 0.00005 0.00043 -0.00226
Cl6 0.00004 -0.00002 0.00060
Cl7 -0.00083 -0.00006 -0.00068
Cl8 0.00022 0.00027 0.00054
Cl9 0.00020 0.00040 -0.00008
Cl10 -0.00009 -0.00012 -0.00003
Cl11 -0.00013 -0.00010 0.00008
Cl12 -0.00005 -0.00002 -0.00135
Cl13 0.00026 -0.00012 0.00005
Cl14 0.00084 0.00081 0.00165
Cl15 0.00363 0.00329 -0.00203
Cl16 0.00062 -0.00022 0.00023
Cl17 0.00034 0.00004 -0.00093
Cl18 0.00018 -0.01071 0.00139
Cl19 -0.00179 0.00185 0.00049
Cl20 -0.00010 -0.00023 0.00023
Cl21 0.00007 0.00010 0.00009
Cl22 -0.00325 0.00295 -0.00183
Cl23 0.00001 -0.00053 -0.00316
Cl24 -0.00005 -0.00011 0.00034
Cl25 -0.00048 0.00022 0.00115
Cl26 -0.00051 -0.00041 0.00041
Cl27 -0.00008 -0.00053 -0.00012
Cl28 0.00021 -0.00015 0.00014
Cl29 0.00013 -0.00012 0.00037
Cl30 0.00062 -0.00014 -0.00059
Cl31 -0.00024 0.00009 0.00038
Cl32 0.00054 0.00109 -0.00129
Cl33 0.00178 0.00150 0.00231
Cl34 -0.00044 0.00016 -0.00050
Cl35 -0.00022 0.00041 0.00009
Cl36 -0.00021 0.00051 0.00017
Ca1 -0.00040 0.00016 -0.00030
Ca2 -0.00042 0.00031 0.00058
Sr1 0.00006 0.00017 0.00012
Sr2 0.00004 0.00105 -0.00001
Cs1 0.00019 0.00035 0.00043
Cs2 -0.00001 0.00003 -0.00038
Cs3 0.00002 -0.00011 -0.00006
Cs4 -0.00032 -0.00005 0.00044
Cs5 -0.00002 0.00016 -0.00047
Cs6 0.00016 0.00081 -0.00063
Cs7 -0.00006 -0.00032 0.00038
Cs8 -0.00006 0.00007 -0.00036
Cs9 0.00006 0.00019 -0.00012
Cs10 -0.00015 0.00000 0.00048
Cs11 0.00002 0.00029 -0.00046
Cs12 0.00010 0.00139 -0.00060
Eu1 -0.00070 -0.00128 0.00050
Eu2 0.00015 -0.00008 0.00064
Hg1 -0.00043 -0.00069 0.00042
Hg2 0.00016 -0.00268 -0.00124
Hg3 0.00037 -0.00028 0.00115
Hg4 0.00192 -0.00178 0.00119
Pb1 0.00086 0.00012 0.00016
Pb2 -0.00053 -0.00034 -0.00045

Cl18 moved by -0.00001 -0.01500 0.00000; energy -214750.446963
Cl1 -0.00040 0.00040 0.00032
Cl2 0.00011 0.00027 0.00025
Cl3 -0.00008 -0.00031 0.00005
Cl4 0.00333 -0.00303 -0.00216
Cl5 0.00010 -0.00046 -0.00226
Cl6 0.00004 -0.00001 0.00060
Cl7 0.00043 -0.00025 0.00122
Cl8 0.00017 0.00025 0.00055
Cl9 0.00020 0.00040 -0.00008
Cl10 -0.00009 -0.00012 -0.00003
Cl11 -0.00013 -0.00009 0.00008
Cl12 -0.00005 -0.00001 -0.00135
Cl13 0.00026 -0.00012 0.00005
Cl14 -0.00048 -0.00115 -0.00116
Cl15 -0.00187 -0.00141 0.00226
Cl16 0.00062 -0.00022 0.00023
Cl17 0.00034 0.00004 -0.00092
Cl18 0.00021 0.01067 0.00135
Cl19 -0.00182 0.00185 0.00050
Cl20 -0.00010 -0.00023 0.00023
Cl21 0.00007 0.00010 0.00009
Cl22 0.00223 -0.00181 0.00244
Cl23 0.00004 0.00051 -0.00317
Cl24 -0.00005 -0.00011 0.00034
Cl25 0.00077 0.00003 -0.00075
Cl26 -0.00056 -0.00043 0.00040
Cl27 -0.00008 -0.00053 -0.00012
Cl28 0.00021 -0.00014 0.00014
Cl29 0.00000 -0.00034 0.00037
Cl30 0.00062 -0.00014 -0.00059
Cl31 -0.00024 0.00009 0.00038
Cl32 -0.00078 -0.00087 0.00152
Cl33 -0.00373 -0.00318 -0.00196
Cl34 -0.00044 0.00016 -0.00050
Cl35 -0.00022 0.00041 0.00009
Cl36 -0.00015 -0.00033 0.00017
Ca1 -0.00041 0.00016 -0.00030
Ca2 -0.00042 0.00031 0.00058
Sr1 0.00006 0.00016 0.00012
Sr2 0.00007 -0.00076 -0.00003
Cs1 0.00019 -0.00041 0.00043
Cs2 -0.00001 0.00004 -0.00038
Cs3 -0.00016 0.00017 -0.00006
Cs4 -0.00032 -0.00005 0.00044
Cs5 -0.00002 0.00016 -0.00047
Cs6 -0.00028 -0.00108 -0.00063
Cs7 -0.00005 0.00031 0.00038
Cs8 -0.00006 0.00007 -0.00036
Cs9 0.00005 -0.00008 -0.00012
Cs10 -0.00015 -0.00001 0.00048
Cs11 0.00002 0.00029 -0.00046
Cs12 -0.00012 -0.00162 -0.00060
Eu1 0.00041 0.00116 0.00050
Eu2 0.00015 -0.00008 0.00064
Hg1 -0.00041 0.00030 0.00048
Hg2 0.00010 0.00354 -0.00124
Hg3 0.00041 -0.00036 0.00115
Hg4 0.00195 -0.00174 0.00120
Pb1 0.00086 0.00011 0.00016
Pb2 -0.00053 -0.00034 -0.00046

Cl18 moved by 0.00001 0.00000 0.01500; energy -214750.446285
Cl1 -0.00100 0.00101 0.00069
Cl2 0.00011 0.00027 0.00098
Cl3 0.00005 -0.00018 0.00105
Cl4 -0.00806 0.00807 0.00141
Cl5 0.00007 -0.00001 0.00454
Cl6 0.00004 -0.00001 0.00302
Cl7 0.00340 -0.00248 0.00074
Cl8 -0.00076 -0.00070 0.00145
Cl9 0.00019 0.00040 0.00089
Cl10 0.00004 -0.00025 0.00097
Cl11 -0.00013 -0.00009 0.00567
Cl12 -0.00005 -0.00002 0.00044
Cl13 0.00026 -0.00012 0.00078
Cl14 0.00251 0.00342 0.00071
Cl15 -0.00785 -0.00774 0.00153
Cl16 0.00062 -0.00021 0.00119
Cl17 0.00034 0.00004 0.00147
Cl18 0.00009 -0.00001 -0.10274
Cl19 -0.00120 0.00124 0.00087
Cl20 -0.00010 -0.00023 0.00096
Cl21 -0.00006 -0.00003 0.00109
Cl22 0.00816 -0.00816 0.00169
Cl23 0.00001 0.00000 -0.01372
Cl24 -0.00005 -0.00011 0.00265
Cl25 -0.00345 0.00245 0.00066
Cl26 0.00042 0.00054 0.00131
Cl27 -0.00007 -0.00053 0.00085
Cl28 0.00008 -0.00001 0.00114
Cl29 0.00006 -0.00023 0.00085
Cl30 0.00062 -0.00014 0.00162
Cl31 -0.00024 0.00010 0.00111
Cl32 -0.00245 -0.00349 0.00059
Cl33 0.00776 0.00784 0.00156
Cl34 -0.00044 0.00015 0.00046
Cl35 -0.00022 0.00041 0.00241
Cl36 -0.00018 0.00009 -0.01147
Ca1 -0.00040 0.00016 -0.00240
Ca2 -0.00042 0.00031 -0.00200
Sr1 0.00006 0.00016 -0.00302
Sr2 0.00006 0.00015 0.02688
Cs1 0.00019 -0.00003 -0.00043
Cs2 -0.00001 0.00003 -0.00173
Cs3 -0.00007 0.00003 -0.00132
Cs4 -0.00032 -0.00005 -0.00079
Cs5 -0.00002 0.00016 -0.00180
Cs6 -0.00005 -0.00013 0.00675
Cs7 -0.00006 -0.00001 -0.00048
Cs8 -0.00006 0.00007 -0.00171
Cs9 0.00005 0.00005 -0.00138
Cs10 -0.00015 0.00000 -0.00075
Cs11 0.00001 0.00029 -0.00179
Cs12 -0.00002 -0.00011 0.00679
Eu1 -0.00014 -0.00006 0.00570
Eu2 0.00015 -0.00008 -0.00192
Hg1 -0.00032 -0.00022 0.05889
Hg2 0.00013 0.00043 0.00461
Hg3 0.00038 -0.00032 -0.00263
Hg4 0.00193 -0.00176 0.00115
Pb1 0.00086 0.00011 -0.00273
Pb2 -0.00053 -0.00034 -0.00333

Cl18 moved by -0.00001 0.00000 -0.01500; energy -214750.446252
Cl1 0.00020 -0.00020 -0.00006
Cl2 0.00011 0.00026 -0.00047
Cl3 -0.00022 -0.00044 -0.00096
Cl4 0.00909 -0.00919 -0.00145
Cl5 0.00008 -0.00002 -0.00897
Cl6 0.00004 -0.00002 -0.00183
Cl7 -0.00384 0.00221 -0.00018
Cl8 0.00112 0.00120 -0.00037
Cl9 0.00021 0.00040 -0.00106
Cl10 -0.00022 0.00002 -0.00103
Cl11 -0.00014 -0.00009 -0.00561
Cl12 -0.00005 -0.00001 -0.00316
Cl13 0.00025 -0.00012 -0.00067
Cl14 -0.00217 -0.00380 -0.00019
Cl15 0.00944 0.00943 -0.00131
Cl16 0.00062 -0.00023 -0.00074
Cl17 0.00033 0.00004 -0.00333
Cl18 0.00029 -0.00002 0.10385
Cl19 -0.00240 0.00245 0.00011
Cl20 -0.00010 -0.00022 -0.00049
Cl21 0.00021 0.00023 -0.00091
Cl22 -0.00900 0.00911 -0.00110
Cl23 0.00004 -0.00001 0.00703
Cl24 -0.00005 -0.00011 -0.00198
Cl25 0.00378 -0.00223 -0.00025
Cl26 -0.00146 -0.00135 -0.00050
Cl27 -0.00009 -0.00052 -0.00110
Cl28 0.00034 -0.00028 -0.00086
Cl29 0.00006 -0.00023 -0.00011
Cl30 0.00062 -0.00014 -0.00281
Cl31 -0.00023 0.00009 -0.00034
Cl32 0.00224 0.00374 -0.00032
Cl33 -0.00954 -0.00933 -0.00123
Cl34 -0.00044 0.00017 -0.00147
Cl35 -0.00022 0.00041 -0.00224
Cl36 -0.00017 0.00009 0.01174
Ca1 -0.00040 0.00016 0.00180
Ca2 -0.00041 0.00031 0.00316
Sr1 0.00007 0.00016 0.00328
Sr2 0.00005 0.00013 -0.02954
Cs1 0.00019 -0.00003 0.00129
Cs2 -0.00001 0.00004 0.00097
Cs3 -0.00007 0.00003 0.00120
Cs4 -0.00032 -0.00005 0.00166
Cs5 -0.00002 0.00016 0.00087
Cs6 -0.00006 -0.00014 -0.00803
Cs7 -0.00006 -0.00001 0.00125
Cs8 -0.00005 0.00007 0.00099
Cs9 0.00005 0.00005 0.00114
Cs10 -0.00015 0.00000 0.00170
Cs11 0.00002 0.00029 0.00088
Cs12 -0.00001 -0.00011 -0.00800
Eu1 -0.00015 -0.00006 -0.00474
Eu2 0.00016 -0.00008 0.00317
Hg1 -0.00051 -0.00017 -0.05331
Hg2 0.00012 0.00043 -0.00705
Hg3 0.00040 -0.00032 0.00490
Hg4 0.00194 -0.00176 0.00131
Pb1 0.00087 0.00012 0.00307
Pb2 -0.00053 -0.00034 0.00244

Cl19 moved by 0.01500 0.00000 -0.00001; energy -214750.446570
Cl1 -0.00767 0.00672 0.00081
Cl2 0.00012 0.00028 0.00022
Cl3 -0.00008 -0.00031 0.00000
Cl4 -0.00039 0.00017 0.00026
Cl5 0.00131 -0.00119 0.00124
Cl6 0.00004 -0.00002 0.00052
Cl7 -0.00017 -0.00019 0.00024
Cl8 0.01625 0.00675 0.00052
Cl9 0.00058 0.00078 -0.00012
Cl10 -0.00009 -0.00012 -0.00007
Cl11 -0.00013 -0.00009 0.00001
Cl12 0.00130 -0.00119 -0.00342
Cl13 0.00027 -0.00013 0.00002
Cl14 0.00022 -0.00014 0.00022
Cl15 -0.00033 -0.00004 0.00034
Cl16 0.00133 -0.00047 -0.00003
Cl17 0.00034 0.00003 -0.00122
Cl18 0.00019 0.00000 0.00196
Cl19 -0.06157 0.05008 -0.00144
Cl20 -0.00011 -0.00024 0.00020
Cl21 0.00007 0.00010 0.00005
Cl22 0.00091 -0.00053 0.00051
Cl23 0.00118 -0.00194 -0.01634
Cl24 -0.00005 -0.00011 0.00019
Cl25 0.00012 0.00016 0.00017
Cl26 -0.00485 -0.00638 0.00043
Cl27 -0.00054 -0.00093 -0.00007
Cl28 0.00021 -0.00015 0.00010
Cl29 0.00006 -0.00023 0.00025
Cl30 0.00212 -0.00272 0.01201
Cl31 -0.00025 0.00011 0.00035
Cl32 -0.00016 0.00008 0.00010
Cl33 0.00015 0.00012 0.00047
Cl34 -0.00095 0.00039 -0.00072
Cl35 -0.00022 0.00041 0.00028
Cl36 -0.00017 0.00007 -0.00045
Ca1 -0.00040 0.00016 -0.00016
Ca2 -0.00035 0.00012 -0.00148
Sr1 0.00006 0.00016 0.00023
Sr2 0.00005 0.00014 -0.00010
Cs1 0.00015 -0.00007 -0.00088
Cs2 -0.00001 0.00003 -0.00033
Cs3 -0.00007 0.00003 0.00001
Cs4 -0.00008 0.00015 0.00128
Cs5 -0.00002 0.00015 -0.00037
Cs6 -0.00005 -0.00012 -0.00064
Cs7 0.00096 0.00061 -0.00136
Cs8 -0.00006 0.00007 -0.00031
Cs9 0.00005 0.00005 -0.00005
Cs10 0.00119 0.00094 0.00243
Cs11 0.00001 0.00029 -0.00040
Cs12 -0.00002 -0.00012 -0.00066
Eu1 -0.00014 -0.00006 0.00065
Eu2 0.00020 -0.00007 0.00203
Hg1 -0.00030 -0.00041 0.00315
Hg2 0.00012 0.00049 -0.00306
Hg3 -0.00087 -0.00241 0.00031
Hg4 0.04999 -0.04890 0.00215
Pb1 0.00086 0.00011 0.00035
Pb2 -0.00053 -0.00034 -0.00040

Cl19 moved by -0.01500 0.00000 0.00001; energy -214750.446633
Cl1 0.00686 -0.00598 -0.00015
Cl2 0.00010 0.00026 0.00028
Cl3 -0.00008 -0.00031 0.00009
Cl4 0.00159 -0.00147 -0.00031
Cl5 -0.00117 0.00118 -0.00583
Cl6 0.00004 -0.00001 0.00067
Cl7 -0.00022 -0.00011 0.00030
Cl8 -0.01597 -0.00624 0.00057
Cl9 -0.00018 0.00002 -0.00005
Cl10 -0.00009 -0.00012 0.00001
Cl11 -0.00013 -0.00009 0.00014
Cl12 -0.00142 0.00119 0.00080
Cl13 0.00024 -0.00011 0.00009
Cl14 0.00015 -0.00019 0.00028
Cl15 0.00210 0.00191 -0.00014
Cl16 -0.00011 0.00003 0.00048
Cl17 0.00034 0.00005 -0.00065
Cl18 0.00020 -0.00003 0.00076
Cl19 0.05614 -0.04399 0.00230
Cl20 -0.00009 -0.00021 0.00026
Cl21 0.00007 0.00010 0.00014
Cl22 -0.00194 0.00166 0.00006
Cl23 -0.00115 0.00192 0.00989
Cl24 -0.00005 -0.00011 0.00046
Cl25 0.00017 0.00008 0.00023
Cl26 0.00392 0.00568 0.00039
Cl27 0.00038 -0.00012 -0.00018
Cl28 0.00021 -0.00015 0.00018
Cl29 0.00006 -0.00023 0.00049
Cl30 -0.00091 0.00243 -0.01312
Cl31 -0.00022 0.00008 0.00042
Cl32 -0.00008 0.00013 0.00016
Cl33 -0.00211 -0.00179 -0.00015
Cl34 0.00008 -0.00008 -0.00028
Cl35 -0.00023 0.00041 -0.00012
Cl36 -0.00019 0.00011 0.00078
Ca1 -0.00040 0.00016 -0.00042
Ca2 -0.00049 0.00050 0.00264
Sr1 0.00006 0.00016 0.00002
Sr2 0.00006 0.00014 -0.00013
Cs1 0.00019 0.00000 0.00171
Cs2 -0.00001 0.00003 -0.00044
Cs3 -0.00007 0.00003 -0.00012
Cs4 -0.00060 -0.00028 -0.00036
Cs5 -0.00002 0.00016 -0.00057
Cs6 -0.00006 -0.00014 -0.00062
Cs7 -0.00105 -0.00059 0.00208
Cs8 -0.00006 0.00007 -0.00042
Cs9 0.00005 0.00005 -0.00018
Cs10 -0.00145 -0.00091 -0.00143
Cs11 0.00002 0.00028 -0.00053
Cs12 -0.00001 -0.00010 -0.00054
Eu1 -0.00015 -0.00006 0.00032
Eu2 0.00011 -0.00008 -0.00081
Hg1 -0.00053 0.00001 -0.00189
Hg2 0.00013 0.00038 0.00062
Hg3 0.00152 0.00189 0.00199
Hg4 -0.04407 0.04275 0.00033
Pb1 0.00086 0.00012 -0.00002
Pb2 -0.00053 -0.00034 -0.00050

Cl19 moved by 0.00001 0.01500 0.00000; energy -214750.446629
Cl1 0.00600 -0.00693 -0.00016
Cl2 0.00010 0.00026 0.00029
Cl3 -0.00008 -0.00031 0.00009
Cl4 0.00143 -0.00165 -0.00031
Cl5 -0.00113 0.00120 -0.00582
Cl6 0.00004 -0.00001 0.00067
Cl7 -0.00022 -0.00011 0.00030
Cl8 -0.00597 -0.00438 0.00054
Cl9 -0.00004 -0.00022 0.00010
Cl10 -0.00009 -0.00012 0.00001
Cl11 -0.00013 -0.00009 0.00014
Cl12 -0.00126 0.00133 0.00077
Cl13 0.00024 -0.00011 0.00009
Cl14 0.00015 -0.00019 0.00028
Cl15 0.00185 0.00207 -0.00021
Cl16 0.00017 0.00033 0.00016
Cl17 0.00033 0.00005 -0.00064
Cl18 0.00021 -0.00002 0.00075
Cl19 0.04400 -0.05672 0.00239
Cl20 -0.00009 -0.00021 0.00027
Cl21 0.00007 0.00010 0.00014
Cl22 -0.00161 0.00201 0.00005
Cl23 -0.00190 0.00123 0.01003
Cl24 -0.00005 -0.00011 0.00047
Cl25 0.00017 0.00008 0.00023
Cl26 0.00593 0.01568 0.00041
Cl27 0.00015 0.00004 0.00007
Cl28 0.00021 -0.00015 0.00018
Cl29 0.00006 -0.00023 0.00049
Cl30 -0.00195 0.00149 -0.01328
Cl31 -0.00022 0.00008 0.00042
Cl32 -0.00008 0.00013 0.00016
Cl33 -0.00196 -0.00206 -0.00008
Cl34 -0.00009 -0.00022 -0.00042
Cl35 -0.00022 0.00041 -0.00012
Cl36 -0.00020 0.00010 0.00079
Ca1 -0.00040 0.00016 -0.00042
Ca2 -0.00060 0.00043 0.00265
Sr1 0.00006 0.00016 0.00002
Sr2 0.00006 0.00014 -0.00013
Cs1 0.00072 0.00090 0.00204
Cs2 -0.00001 0.00003 -0.00044
Cs3 -0.00007 0.00003 -0.00012
Cs4 0.00052 0.00114 -0.00136
Cs5 -0.00001 0.00017 -0.00054
Cs6 -0.00007 -0.00013 -0.00057
Cs7 -0.00004 0.00005 0.00159
Cs8 -0.00006 0.00007 -0.00042
Cs9 0.00005 0.00005 -0.00018
Cs10 0.00020 0.00039 -0.00021
Cs11 0.00001 0.00028 -0.00056
Cs12 -0.00001 -0.00011 -0.00059
Eu1 -0.00015 -0.00006 0.00032
Eu2 0.00015 -0.00009 -0.00083
Hg1 -0.00063 -0.00008 -0.00192
Hg2 0.00018 0.00043 0.00062
Hg3 -0.00167 -0.00154 0.00201
Hg4 -0.04257 0.04519 0.00034
Pb1 0.00086 0.00012 -0.00003
Pb2 -0.00053 -0.00034 -0.00050

Cl19 moved by -0.00001 -0.01500 0.00000; energy -214750.446564
Cl1 -0.00673 0.00776 0.00082
Cl2 0.00012 0.00028 0.00022
Cl3 -0.00008 -0.00031 0.00000
Cl4 -0.00022 0.00035 0.00026
Cl5 0.00126 -0.00122 0.00123
Cl6 0.00004 -0.00002 0.00052
Cl7 -0.00017 -0.00019 0.00024
Cl8 0.00623 0.00477 0.00056
Cl9 0.00044 0.00102 -0.00026
Cl10 -0.00009 -0.00012 -0.00007
Cl11 -0.00013 -0.00009 0.00001
Cl12 0.00113 -0.00135 -0.00339
Cl13 0.00027 -0.00013 0.00002
Cl14 0.00022 -0.00014 0.00022
Cl15 -0.00008 -0.00021 0.00041
Cl16 0.00106 -0.00076 0.00029
Cl17 0.00034 0.00003 -0.00123
Cl18 0.00019 -0.00001 0.00197
Cl19 -0.05004 0.06233 -0.00152
Cl20 -0.00011 -0.00024 0.00020
Cl21 0.00007 0.00010 0.00005
Cl22 0.00059 -0.00088 0.00052
Cl23 0.00196 -0.00122 -0.01648
Cl24 -0.00005 -0.00011 0.00020
Cl25 0.00012 0.00016 0.00017
Cl26 -0.00699 -0.01640 0.00041
Cl27 -0.00032 -0.00110 -0.00031
Cl28 0.00021 -0.00015 0.00010
Cl29 0.00006 -0.00023 0.00025
Cl30 0.00320 -0.00174 0.01217
Cl31 -0.00025 0.00011 0.00035
Cl32 -0.00016 0.00008 0.00010
Cl33 0.00001 0.00039 0.00040
Cl34 -0.00079 0.00054 -0.00059
Cl35 -0.00022 0.00041 0.00028
Cl36 -0.00016 0.00008 -0.00045
Ca1 -0.00040 0.00016 -0.00016
Ca2 -0.00023 0.00020 -0.00150
Sr1 0.00006 0.00016 0.00023
Sr2 0.00005 0.00014 -0.00009
Cs1 -0.00037 -0.00099 -0.00122
Cs2 -0.00001 0.00003 -0.00032
Cs3 -0.00007 0.00003 0.00001
Cs4 -0.00119 -0.00128 0.00228
Cs5 -0.00002 0.00015 -0.00040
Cs6 -0.00005 -0.00013 -0.00069
Cs7 -0.00006 -0.00003 -0.00086
Cs8 -0.00006 0.00007 -0.00030
Cs9 0.00005 0.00005 -0.00005
Cs10 -0.00046 -0.00036 0.00121
Cs11 0.00002 0.00029 -0.00037
Cs12 -0.00002 -0.00012 -0.00061
Eu1 -0.00014 -0.00006 0.00066
Eu2 0.00016 -0.00006 0.00205
Hg1 -0.00021 -0.00031 0.00317
Hg2 0.00007 0.00044 -0.00307
Hg3 0.00233 0.00102 0.00029
Hg4 0.04910 -0.05085 0.00214
Pb1 0.00086 0.00011 0.00036
Pb2 -0.00053 -0.00034 -0.00039

Cl19 moved by 0.00001 0.00000 0.01500; energy -214750.446928
Cl1 -0.00085 0.00087 -0.00223
Cl2 0.00012 0.00028 0.00051
Cl3 -0.00009 -0.00031 0.00041
Cl4 0.00090 -0.00094 0.00023
Cl5 0.00091 -0.00085 -0.00352
Cl6 0.00004 -0.00001 0.00142
Cl7 -0.00020 -0.00013 0.00064
Cl8 0.00051 0.00052 -0.00106
Cl9 0.00035 0.00055 0.00021
Cl10 -0.00009 -0.00011 0.00034
Cl11 -0.00013 -0.00009 0.00076
Cl12 -0.00086 0.00079 -0.00218
Cl13 0.00027 -0.00013 0.00032
Cl14 0.00017 -0.00017 0.00062
Cl15 0.00128 0.00130 0.00030
Cl16 0.00081 -0.00045 0.00077
Cl17 0.00034 0.00003 -0.00024
Cl18 0.00020 -0.00002 0.00174
Cl19 -0.00365 0.00375 -0.01579
Cl20 -0.00011 -0.00024 0.00050
Cl21 0.00008 0.00010 0.00046
Cl22 -0.00101 0.00105 0.00075
Cl23 -0.00259 0.00263 0.00260
Cl24 -0.00005 -0.00011 0.00115
Cl25 0.00015 0.00010 0.00057
Cl26 -0.00079 -0.00073 -0.00119
Cl27 -0.00029 -0.00070 0.00020
Cl28 0.00021 -0.00015 0.00051
Cl29 0.00006 -0.00023 0.00111
Cl30 0.00345 -0.00300 0.00492
Cl31 -0.00025 0.00011 0.00065
Cl32 -0.00010 0.00011 0.00049
Cl33 -0.00135 -0.00122 0.00036
Cl34 -0.00059 0.00029 -0.00020
Cl35 -0.00022 0.00041 0.00099
Cl36 -0.00018 0.00010 0.00109
Ca1 -0.00040 0.00016 -0.00121
Ca2 -0.00029 0.00018 -0.00101
Sr1 0.00006 0.00016 -0.00078
Sr2 0.00006 0.00014 -0.00098
Cs1 0.00038 0.00022 0.00197
Cs2 -0.00001 0.00003 -0.00087
Cs3 -0.00007 0.00003 -0.00058
Cs4 -0.00101 -0.00073 0.00274
Cs5 -0.00002 0.00015 -0.00098
Cs6 -0.00006 -0.00014 -0.00109
Cs7 -0.00038 -0.00028 0.00204
Cs8 -0.00006 0.00007 -0.00084
Cs9 0.00005 0.00005 -0.00064
Cs10 0.00067 0.00080 0.00296
Cs11 0.00002 0.00029 -0.00096
Cs12 -0.00001 -0.00011 -0.00106
Eu1 -0.00015 -0.00006 -0.00046
Eu2 0.00013 -0.00002 0.00034
Hg1 -0.00061 0.00000 -0.00104
Hg2 0.00019 0.00037 -0.00124
Hg3 0.00026 -0.00019 0.00375
Hg4 0.00431 -0.00416 0.00406
Pb1 0.00086 0.00011 -0.00083
Pb2 -0.00053 -0.00034 -0.00150

Cl19 moved by -0.00001 0.00000 -0.01500; energy -214750.446913
Cl1 0.00014 -0.00014 0.00287
Cl2 0.00010 0.00026 -0.00001
Cl3 -0.00008 -0.00031 -0.00032
Cl4 0.00030 -0.00035 -0.00029
Cl5 -0.00077 0.00083 -0.00098
Cl6 0.00004 -0.00002 -0.00023
Cl7 -0.00019 -0.00017 -0.00009
Cl8 -0.00019 -0.00005 0.00215
Cl9 0.00005 0.00025 -0.00038
Cl10 -0.00009 -0.00012 -0.00039
Cl11 -0.00013 -0.00009 -0.00061
Cl12 0.00075 -0.00081 -0.00052
Cl13 0.00025 -0.00011 -0.00021
Cl14 0.00020 -0.00016 -0.00011
Cl15 0.00049 0.00056 -0.00010
Cl16 0.00042 0.00001 -0.00032
Cl17 0.00033 0.00005 -0.00162
Cl18 0.00019 -0.00001 0.00098
Cl19 0.00020 -0.00023 0.01681
Cl20 -0.00009 -0.00021 -0.00003
Cl21 0.00007 0.00010 -0.00027
Cl22 0.00000 0.00006 -0.00018
Cl23 0.00271 -0.00272 -0.00902
Cl24 -0.00005 -0.00011 -0.00048
Cl25 0.00014 0.00014 -0.00017
Cl26 -0.00023 -0.00004 0.00200
Cl27 0.00013 -0.00036 -0.00045
Cl28 0.00020 -0.00014 -0.00022
Cl29 0.00006 -0.00023 -0.00036
Cl30 -0.00214 0.00266 -0.00610
Cl31 -0.00023 0.00008 0.00012
Cl32 -0.00014 0.00010 -0.00024
Cl33 -0.00060 -0.00044 -0.00004
Cl34 -0.00028 0.00002 -0.00081
Cl35 -0.00022 0.00041 -0.00083
Cl36 -0.00017 0.00009 -0.00076
Ca1 -0.00040 0.00016 0.00062
Ca2 -0.00054 0.00044 0.00216
Sr1 0.00006 0.00016 0.00103
Sr2 0.00005 0.00014 0.00075
Cs1 -0.00005 -0.00032 -0.00116
Cs2 -0.00001 0.00004 0.00010
Cs3 -0.00007 0.00003 0.00047
Cs4 0.00030 0.00056 -0.00180
Cs5 -0.00001 0.00017 0.00003
Cs6 -0.00005 -0.00013 -0.00018
Cs7 0.00032 0.00032 -0.00133
Cs8 -0.00006 0.00007 0.00012
Cs9 0.00005 0.00005 0.00041
Cs10 -0.00089 -0.00073 -0.00194
Cs11 0.00001 0.00028 0.00003
Cs12 -0.00002 -0.00012 -0.00015
Eu1 -0.00014 -0.00006 0.00144
Eu2 0.00018 -0.00014 0.00089
Hg1 -0.00022 -0.00039 0.00231
Hg2 0.00006 0.00050 -0.00122
Hg3 0.00062 -0.00055 -0.00145
Hg4 -0.00088 0.00108 -0.00169
Pb1 0.00086 0.00012 0.00115
Pb2 -0.00053 -0.00034 0.00059

Cl20 moved by 0.01500 0.00000 -0.00001; energy -214750.446712
Cl1 -0.00038 0.00039 0.00031
Cl2 0.02405 0.01686 0.00123
Cl3 -0.00036 -0.00049 -0.00005
Cl4 0.00060 -0.00064 -0.00003
Cl5 0.00008 -0.00002 -0.00226
Cl6 0.00004 0.00028 0.00260
Cl7 -0.00020 -0.00015 0.00027
Cl8 0.00022 0.00029 0.00054
Cl9 0.00061 0.00044 -0.00032
Cl10 -0.00050 -0.00002 0.00009
Cl11 -0.00014 -0.00009 0.00016
Cl12 -0.00005 -0.00001 -0.00118
Cl13 0.00595 -0.00250 0.00015
Cl14 0.00018 -0.00017 0.00025
Cl15 0.00088 0.00093 0.00010
Cl16 0.00089 -0.00036 0.00026
Cl17 0.00070 0.00024 0.00252
Cl18 0.00020 -0.00002 0.00136
Cl19 -0.00182 0.00186 0.00048
Cl20 -0.04375 -0.02481 0.00077
Cl21 0.00037 0.00025 0.00001
Cl22 -0.00051 0.00056 0.00029
Cl23 0.00002 -0.00001 -0.00320
Cl24 -0.00005 -0.00012 -0.00314
Cl25 0.00015 0.00012 0.00020
Cl26 -0.00056 -0.00045 0.00040
Cl27 -0.00040 -0.00064 -0.00022
Cl28 0.00055 -0.00024 0.00022
Cl29 0.00006 -0.00023 0.00025
Cl30 0.00062 -0.00014 -0.00072
Cl31 -0.00552 0.00247 0.00060
Cl32 -0.00012 0.00011 0.00013
Cl33 -0.00097 -0.00083 0.00016
Cl34 -0.00071 0.00030 -0.00047
Cl35 -0.00029 0.00040 -0.00187
Cl36 -0.00018 0.00009 0.00016
Ca1 -0.00043 0.00012 0.00086
Ca2 -0.00040 0.00034 0.00136
Sr1 0.00008 0.00020 -0.00062
Sr2 0.00006 0.00014 -0.00012
Cs1 0.00019 -0.00003 0.00043
Cs2 0.00143 -0.00098 0.00214
Cs3 -0.00007 0.00002 -0.00008
Cs4 -0.00032 -0.00005 0.00046
Cs5 -0.00038 0.00048 -0.00125
Cs6 -0.00006 -0.00013 -0.00063
Cs7 -0.00006 -0.00001 0.00039
Cs8 -0.00040 0.00038 0.00040
Cs9 0.00005 0.00006 -0.00011
Cs10 -0.00014 -0.00001 0.00052
Cs11 0.00124 -0.00067 -0.00292
Cs12 -0.00001 -0.00011 -0.00060
Eu1 -0.00015 -0.00006 0.00052
Eu2 0.00012 -0.00011 -0.00046
Hg1 -0.00042 -0.00020 0.00064
Hg2 0.00013 0.00043 -0.00123
Hg3 0.00039 -0.00032 0.00110
Hg4 0.00193 -0.00176 0.00125
Pb1 0.01462 0.00823 -0.00096
Pb2 0.00276 0.00053 -0.00114

Cl20 moved by -0.01500 0.00000 0.00001; energy -214750.446708
Cl1 -0.00041 0.00041 0.00033
Cl2 -0.02400 -0.01657 -0.00074
Cl3 0.00021 -0.00013 0.00015
Cl4 0.00060 -0.00065 -0.00003
Cl5 0.00008 -0.00002 -0.00224
Cl6 0.00003 -0.00031 -0.00138
Cl7 -0.00019 -0.00015 0.00028
Cl8 0.00016 0.00023 0.00054
Cl9 -0.00022 0.00036 0.00015
Cl10 0.00033 -0.00022 -0.00015
Cl11 -0.00013 -0.00009 -0.00002
Cl12 -0.00005 -0.00002 -0.00152
Cl13 -0.00543 0.00235 -0.00005
Cl14 0.00019 -0.00016 0.00026
Cl15 0.00088 0.00093 0.00010
Cl16 0.00034 -0.00007 0.00020
Cl17 -0.00002 -0.00016 -0.00443
Cl18 0.00020 -0.00002 0.00136
Cl19 -0.00179 0.00184 0.00050
Cl20 0.04496 0.02502 -0.00034
Cl21 -0.00023 -0.00005 0.00017
Cl22 -0.00051 0.00056 0.00029
Cl23 0.00002 -0.00001 -0.00320
Cl24 -0.00004 -0.00009 0.00388
Cl25 0.00014 0.00012 0.00020
Cl26 -0.00050 -0.00039 0.00040
Cl27 0.00024 -0.00042 -0.00002
Cl28 -0.00014 -0.00005 0.00006
Cl29 0.00007 -0.00023 0.00049
Cl30 0.00062 -0.00013 -0.00047
Cl31 0.00506 -0.00231 0.00017
Cl32 -0.00013 0.00010 0.00013
Cl33 -0.00097 -0.00083 0.00016
Cl34 -0.00016 0.00001 -0.00053
Cl35 -0.00016 0.00042 0.00204
Cl36 -0.00018 0.00009 0.00017
Ca1 -0.00038 0.00020 -0.00147
Ca2 -0.00043 0.00028 -0.00021
Sr1 0.00004 0.00013 0.00086
Sr2 0.00006 0.00014 -0.00010
Cs1 0.00019 -0.00003 0.00043
Cs2 -0.00143 0.00101 -0.00284
Cs3 -0.00007 0.00003 -0.00004
Cs4 -0.00031 -0.00006 0.00042
Cs5 0.00033 -0.00015 0.00031
Cs6 -0.00006 -0.00013 -0.00064
Cs7 -0.00006 -0.00001 0.00038
Cs8 0.00027 -0.00023 -0.00113
Cs9 0.00005 0.00005 -0.00013
Cs10 -0.00015 0.00000 0.00043
Cs11 -0.00119 0.00120 0.00192
Cs12 -0.00001 -0.00011 -0.00060
Eu1 -0.00015 -0.00006 0.00048
Eu2 0.00019 -0.00005 0.00173
Hg1 -0.00042 -0.00020 0.00063
Hg2 0.00013 0.00043 -0.00124
Hg3 0.00039 -0.00032 0.00119
Hg4 0.00193 -0.00176 0.00115
Pb1 -0.01434 -0.00888 0.00133
Pb2 -0.00361 -0.00074 0.00022

Cl20 moved by 0.00001 0.01500 0.00000; energy -214750.446703
Cl1 -0.00038 0.00039 0.00031
Cl2 0.01692 0.02435 0.00126
Cl3 -0.00025 -0.00060 0.00010
Cl4 0.00060 -0.00064 -0.00003
Cl5 0.00008 -0.00002 -0.00226
Cl6 0.00025 0.00036 0.00416
Cl7 -0.00020 -0.00015 0.00027
Cl8 0.00021 0.00028 0.00054
Cl9 0.00025 0.00084 0.00008
Cl10 -0.00017 0.00020 -0.00014
Cl11 -0.00013 -0.00009 0.00021
Cl12 -0.00005 -0.00002 -0.00125
Cl13 0.00266 -0.00542 0.00027
Cl14 0.00018 -0.00017 0.00025
Cl15 0.00088 0.00093 0.00010
Cl16 0.00077 -0.00048 0.00013
Cl17 0.00061 0.00004 0.00103
Cl18 0.00020 -0.00002 0.00135
Cl19 -0.00182 0.00186 0.00048
Cl20 -0.02536 -0.04531 0.00085
Cl21 0.00021 0.00041 0.00015
Cl22 -0.00051 0.00056 0.00029
Cl23 0.00002 -0.00001 -0.00321
Cl24 -0.00004 -0.00018 -0.00160
Cl25 0.00015 0.00012 0.00020
Cl26 -0.00055 -0.00044 0.00041
Cl27 -0.00021 -0.00088 -0.00010
Cl28 0.00027 -0.00053 -0.00002
Cl29 0.00006 -0.00023 0.00028
Cl30 0.00062 -0.00013 -0.00075
Cl31 -0.00269 0.00581 0.00049
Cl32 -0.00012 0.00011 0.00012
Cl33 -0.00097 -0.00083 0.00016
Cl34 -0.00059 0.00043 -0.00060
Cl35 -0.00025 0.00038 -0.00343
Cl36 -0.00018 0.00009 0.00015
Ca1 -0.00039 0.00016 0.00046
Ca2 -0.00045 0.00025 0.00178
Sr1 0.00004 0.00015 -0.00097
Sr2 0.00006 0.00014 -0.00012
Cs1 0.00019 -0.00003 0.00043
Cs2 -0.00098 0.00146 -0.00289
Cs3 -0.00007 0.00003 -0.00002
Cs4 -0.00031 -0.00006 0.00046
Cs5 0.00027 -0.00017 0.00030
Cs6 -0.00006 -0.00013 -0.00063
Cs7 -0.00006 -0.00001 0.00039
Cs8 0.00026 -0.00028 -0.00116
Cs9 0.00005 0.00005 -0.00011
Cs10 -0.00015 0.00000 0.00047
Cs11 -0.00090 0.00150 0.00193
Cs12 -0.00001 -0.00011 -0.00060
Eu1 -0.00015 -0.00006 0.00052
Eu2 0.00021 -0.00005 -0.00010
Hg1 -0.00042 -0.00020 0.00064
Hg2 0.00013 0.00043 -0.00122
Hg3 0.00039 -0.00032 0.00112
Hg4 0.00193 -0.00176 0.00126
Pb1 0.00124 0.00319 -0.00045
Pb2 0.00851 0.01490 -0.00175

Cl20 moved by -0.00001 -0.01500 0.00000; energy -214750.446717
Cl1 -0.00041 0.00042 0.00033
Cl2 -0.01646 -0.02364 -0.00074
Cl3 0.00009 -0.00002 -0.00001
Cl4 0.00060 -0.00065 -0.00003
Cl5 0.00008 -0.00002 -0.00224
Cl6 -0.00018 -0.00040 -0.00290
Cl7 -0.00019 -0.00016 0.00028
Cl8 0.00017 0.00024 0.00054
Cl9 0.00015 -0.00004 -0.00025
Cl10 0.00000 -0.00044 0.00008
Cl11 -0.00014 -0.00009 -0.00006
Cl12 -0.00005 -0.00001 -0.00146
Cl13 -0.00212 0.00517 -0.00016
Cl14 0.00019 -0.00016 0.00026
Cl15 0.00088 0.00093 0.00010
Cl16 0.00046 0.00005 0.00032
Cl17 0.00007 0.00004 -0.00288
Cl18 0.00020 -0.00002 0.00136
Cl19 -0.00179 0.00184 0.00051
Cl20 0.02449 0.04345 -0.00036
Cl21 -0.00007 -0.00021 0.00004
Cl22 -0.00051 0.00056 0.00029
Cl23 0.00002 -0.00001 -0.00320
Cl24 -0.00005 -0.00003 0.00229
Cl25 0.00014 0.00012 0.00021
Cl26 -0.00051 -0.00039 0.00040
Cl27 0.00004 -0.00018 -0.00014
Cl28 0.00014 0.00024 0.00030
Cl29 0.00007 -0.00023 0.00045
Cl30 0.00062 -0.00014 -0.00044
Cl31 0.00212 -0.00562 0.00028
Cl32 -0.00013 0.00010 0.00013
Cl33 -0.00097 -0.00083 0.00016
Cl34 -0.00028 -0.00011 -0.00041
Cl35 -0.00020 0.00043 0.00355
Cl36 -0.00018 0.00009 0.00018
Ca1 -0.00042 0.00015 -0.00105
Ca2 -0.00038 0.00037 -0.00061
Sr1 0.00009 0.00017 0.00120
Sr2 0.00006 0.00014 -0.00010
Cs1 0.00019 -0.00003 0.00042
Cs2 0.00100 -0.00141 0.00219
Cs3 -0.00007 0.00003 -0.00009
Cs4 -0.00032 -0.00005 0.00042
Cs5 -0.00032 0.00050 -0.00124
Cs6 -0.00006 -0.00013 -0.00064
Cs7 -0.00006 -0.00001 0.00038
Cs8 -0.00039 0.00044 0.00044
Cs9 0.00005 0.00005 -0.00012
Cs10 -0.00014 -0.00001 0.00048
Cs11 0.00097 -0.00095 -0.00292
Cs12 -0.00001 -0.00011 -0.00061
Eu1 -0.00015 -0.00006 0.00047
Eu2 0.00010 -0.00010 0.00135
Hg1 -0.00042 -0.00020 0.00063
Hg2 0.00013 0.00043 -0.00125
Hg3 0.00039 -0.00032 0.00117
Hg4 0.00193 -0.00176 0.00114
Pb1 0.00002 -0.00317 0.00077
Pb2 -0.00868 -0.01413 0.00079

Cl20 moved by 0.00001 0.00000 0.01500; energy -214750.446924
Cl1 -0.00036 0.00037 0.00058
Cl2 -0.00086 -0.00073 -0.00066
Cl3 -0.00018 -0.00024 0.00036
Cl4 0.00060 -0.00065 0.00023
Cl5 0.00008 -0.00002 -0.00157
Cl6 0.00119 0.00173 -0.00122
Cl7 -0.00019 -0.00014 0.00067
Cl8 0.00015 0.00021 0.00082
Cl9 -0.00008 0.00071 0.00074
Cl10 -0.00034 -0.00025 0.00047
Cl11 -0.00014 -0.00009 0.00075
Cl12 -0.00005 -0.00002 -0.00066
Cl13 0.00015 0.00008 -0.00123
Cl14 0.00017 -0.00016 0.00065
Cl15 0.00089 0.00093 0.00036
Cl16 0.00055 -0.00029 0.00048
Cl17 0.00198 0.00114 -0.00267
Cl18 0.00020 -0.00002 0.00208
Cl19 -0.00184 0.00188 0.00075
Cl20 0.00018 0.00058 -0.01618
Cl21 0.00020 -0.00001 0.00052
Cl22 -0.00051 0.00056 0.00055
Cl23 0.00003 -0.00001 -0.00256
Cl24 -0.00138 -0.00101 -0.00158
Cl25 0.00014 0.00011 0.00060
Cl26 -0.00049 -0.00037 0.00068
Cl27 0.00003 -0.00068 0.00035
Cl28 0.00039 0.00007 0.00065
Cl29 0.00006 -0.00023 0.00111
Cl30 0.00063 -0.00013 0.00015
Cl31 -0.00002 -0.00001 -0.00091
Cl32 -0.00011 0.00010 0.00053
Cl33 -0.00098 -0.00083 0.00042
Cl34 -0.00037 0.00024 -0.00025
Cl35 -0.00109 -0.00083 -0.00181
Cl36 -0.00018 0.00009 0.00092
Ca1 -0.00048 0.00010 -0.00100
Ca2 -0.00048 0.00020 -0.00012
Sr1 0.00011 0.00023 -0.00069
Sr2 0.00005 0.00014 -0.00108
Cs1 0.00019 -0.00003 0.00008
Cs2 0.00280 -0.00281 0.00674
Cs3 -0.00007 0.00003 -0.00067
Cs4 -0.00031 -0.00006 -0.00004
Cs5 -0.00073 0.00087 -0.00022
Cs6 -0.00006 -0.00013 -0.00110
Cs7 -0.00006 -0.00001 0.00003
Cs8 0.00066 -0.00065 -0.00008
Cs9 0.00005 0.00006 -0.00070
Cs10 -0.00016 0.00001 -0.00005
Cs11 -0.00240 0.00269 0.00609
Cs12 -0.00002 -0.00011 -0.00107
Eu1 -0.00015 -0.00006 -0.00048
Eu2 0.00025 -0.00002 -0.00017
Hg1 -0.00042 -0.00020 -0.00020
Hg2 0.00013 0.00043 -0.00210
Hg3 0.00039 -0.00032 0.00026
Hg4 0.00193 -0.00176 0.00034
Pb1 0.00082 0.00005 0.00636
Pb2 -0.00069 -0.00060 0.00581

Cl20 moved by -0.00001 0.00000 -0.01500; energy -214750.446916
Cl1 -0.00043 0.00044 0.00006
Cl2 0.00110 0.00125 0.00117
Cl3 0.00002 -0.00038 -0.00027
Cl4 0.00060 -0.00064 -0.00029
Cl5 0.00008 -0.00002 -0.00293
Cl6 -0.00109 -0.00172 0.00243
Cl7 -0.00020 -0.00016 -0.00012
Cl8 0.00024 0.00030 0.00027
Cl9 0.00048 0.00009 -0.00092
Cl10 0.00016 0.00001 -0.00052
Cl11 -0.00013 -0.00009 -0.00060
Cl12 -0.00005 -0.00001 -0.00204
Cl13 0.00036 -0.00033 0.00134
Cl14 0.00020 -0.00017 -0.00014
Cl15 0.00088 0.00092 -0.00016
Cl16 0.00069 -0.00015 -0.00002
Cl17 -0.00135 -0.00109 0.00081
Cl18 0.00020 -0.00002 0.00063
Cl19 -0.00177 0.00181 0.00023
Cl20 -0.00083 -0.00058 0.01664
Cl21 -0.00006 0.00021 -0.00033
Cl22 -0.00050 0.00055 0.00003
Cl23 0.00002 -0.00001 -0.00384
Cl24 0.00124 0.00077 0.00226
Cl25 0.00015 0.00013 -0.00020
Cl26 -0.00058 -0.00046 0.00013
Cl27 -0.00019 -0.00038 -0.00060
Cl28 0.00003 -0.00036 -0.00036
Cl29 0.00006 -0.00023 -0.00037
Cl30 0.00061 -0.00015 -0.00133
Cl31 -0.00045 0.00020 0.00168
Cl32 -0.00013 0.00011 -0.00027
Cl33 -0.00097 -0.00083 -0.00010
Cl34 -0.00051 0.00008 -0.00075
Cl35 0.00067 0.00169 0.00199
Cl36 -0.00018 0.00009 -0.00059
Ca1 -0.00033 0.00021 0.00041
Ca2 -0.00035 0.00043 0.00127
Sr1 0.00001 0.00010 0.00093
Sr2 0.00006 0.00014 0.00086
Cs1 0.00019 -0.00003 0.00078
Cs2 -0.00264 0.00270 -0.00715
Cs3 -0.00007 0.00003 0.00056
Cs4 -0.00032 -0.00005 0.00092
Cs5 0.00070 -0.00055 -0.00075
Cs6 -0.00006 -0.00013 -0.00016
Cs7 -0.00006 -0.00001 0.00074
Cs8 -0.00077 0.00079 -0.00063
Cs9 0.00006 0.00005 0.00047
Cs10 -0.00014 -0.00001 0.00100
Cs11 0.00260 -0.00229 -0.00736
Cs12 -0.00001 -0.00011 -0.00013
Eu1 -0.00014 -0.00006 0.00149
Eu2 0.00006 -0.00013 0.00142
Hg1 -0.00042 -0.00020 0.00146
Hg2 0.00013 0.00043 -0.00037
Hg3 0.00039 -0.00032 0.00203
Hg4 0.00193 -0.00176 0.00205
Pb1 0.00111 0.00028 -0.00606
Pb2 -0.00047 -0.00027 -0.00671

Cl21 moved by 0.01500 0.00000 -0.00001; energy -214750.446592
Cl1 -0.00039 0.00040 0.00033
Cl2 -0.00017 0.00010 0.00035
Cl3 0.00592 0.00410 -0.00002
Cl4 0.00062 -0.00066 -0.00003
Cl5 0.00008 -0.00002 -0.00225
Cl6 0.00113 0.00085 0.00388
Cl7 0.00011 -0.00022 0.00039
Cl8 0.00019 0.00026 0.00055
Cl9 0.00018 0.00038 -0.00007
Cl10 0.01151 -0.00131 -0.00008
Cl11 0.00104 0.00085 -0.00291
Cl12 -0.00005 -0.00002 -0.00136
Cl13 -0.00013 -0.00003 -0.00016
Cl14 0.00050 -0.00003 0.00010
Cl15 0.00090 0.00094 0.00010
Cl16 0.00060 -0.00020 0.00023
Cl17 0.00034 0.00004 -0.00126
Cl18 0.00019 -0.00001 0.00122
Cl19 -0.00180 0.00185 0.00050
Cl20 0.00021 -0.00009 0.00036
Cl21 -0.05998 -0.04409 0.00006
Cl22 -0.00053 0.00057 0.00029
Cl23 0.00002 -0.00001 -0.00318
Cl24 0.00039 0.00129 -0.00254
Cl25 -0.00024 0.00020 0.00041
Cl26 -0.00053 -0.00042 0.00041
Cl27 -0.00006 -0.00051 -0.00011
Cl28 -0.00213 0.00105 0.00012
Cl29 0.00049 0.00112 0.00289
Cl30 0.00062 -0.00014 -0.00057
Cl31 0.00008 0.00000 0.00026
Cl32 -0.00038 -0.00004 0.00001
Cl33 -0.00099 -0.00085 0.00016
Cl34 -0.00042 0.00014 -0.00050
Cl35 -0.00022 0.00041 0.00050
Cl36 -0.00018 0.00009 0.00030
Ca1 0.01251 0.01718 -0.00007
Ca2 -0.00042 0.00031 0.00048
Sr1 0.02579 0.01942 0.00024
Sr2 0.00009 0.00014 0.00098
Cs1 0.00019 -0.00003 0.00042
Cs2 -0.00045 0.00063 -0.00140
Cs3 -0.00049 0.00061 0.00097
Cs4 -0.00032 -0.00005 0.00043
Cs5 -0.00002 0.00016 -0.00045
Cs6 -0.00006 -0.00013 -0.00062
Cs7 -0.00006 -0.00001 0.00038
Cs8 0.00186 -0.00114 -0.00266
Cs9 0.00196 -0.00113 0.00215
Cs10 -0.00015 0.00000 0.00047
Cs11 0.00002 0.00029 -0.00048
Cs12 -0.00002 -0.00012 -0.00063
Eu1 -0.00013 0.00001 -0.00037
Eu2 0.00015 -0.00008 0.00068
Hg1 -0.00042 -0.00020 0.00067
Hg2 0.00013 0.00043 -0.00129
Hg3 0.00039 -0.00032 0.00114
Hg4 0.00193 -0.00176 0.00118
Pb1 0.00089 0.00022 0.00131
Pb2 -0.00048 -0.00033 -0.00191

Cl21 moved by -0.01500 0.00000 0.00001; energy -214750.446584
Cl1 -0.00039 0.00040 0.00032
Cl2 0.00039 0.00044 0.00015
Cl3 -0.00613 -0.00475 0.00011
Cl4 0.00058 -0.00063 -0.00003
Cl5 0.00008 -0.00002 -0.00225
Cl6 -0.00105 -0.00088 -0.00271
Cl7 -0.00051 -0.00008 0.00016
Cl8 0.00019 0.00026 0.00054
Cl9 0.00022 0.00042 -0.00009
Cl10 -0.01161 0.00112 0.00002
Cl11 -0.00131 -0.00104 0.00309
Cl12 -0.00005 -0.00002 -0.00135
Cl13 0.00064 -0.00021 0.00026
Cl14 -0.00013 -0.00030 0.00041
Cl15 0.00086 0.00091 0.00010
Cl16 0.00064 -0.00024 0.00022
Cl17 0.00034 0.00004 -0.00059
Cl18 0.00020 -0.00002 0.00150
Cl19 -0.00180 0.00185 0.00049
Cl20 -0.00040 -0.00036 0.00010
Cl21 0.06126 0.04482 0.00013
Cl22 -0.00049 0.00054 0.00029
Cl23 0.00002 -0.00001 -0.00322
Cl24 -0.00051 -0.00151 0.00321
Cl25 0.00053 0.00004 0.00000
Cl26 -0.00053 -0.00042 0.00040
Cl27 -0.00010 -0.00055 -0.00013
Cl28 0.00257 -0.00137 0.00016
Cl29 -0.00038 -0.00159 -0.00215
Cl30 0.00062 -0.00014 -0.00062
Cl31 -0.00056 0.00019 0.00052
Cl32 0.00014 0.00025 0.00025
Cl33 -0.00095 -0.00081 0.00016
Cl34 -0.00046 0.00017 -0.00051
Cl35 -0.00022 0.00041 -0.00033
Cl36 -0.00018 0.00009 0.00003
Ca1 -0.01294 -0.01600 -0.00052
Ca2 -0.00042 0.00031 0.00068
Sr1 -0.02720 -0.02038 -0.00001
Sr2 0.00002 0.00014 -0.00120
Cs1 0.00019 -0.00003 0.00043
Cs2 0.00040 -0.00056 0.00063
Cs3 0.00033 -0.00055 -0.00108
Cs4 -0.00032 -0.00005 0.00045
Cs5 -0.00001 0.00016 -0.00049
Cs6 -0.00006 -0.00013 -0.00065
Cs7 -0.00006 -0.00001 0.00039
Cs8 -0.00195 0.00124 0.00186
Cs9 -0.00183 0.00119 -0.00231
Cs10 -0.00015 0.00000 0.00048
Cs11 0.00001 0.00029 -0.00044
Cs12 -0.00001 -0.00011 -0.00058
Eu1 -0.00016 -0.00013 0.00137
Eu2 0.00016 -0.00008 0.00058
Hg1 -0.00042 -0.00020 0.00060
Hg2 0.00013 0.00043 -0.00118
Hg3 0.00039 -0.00032 0.00115
Hg4 0.00193 -0.00176 0.00122
Pb1 0.00084 0.00001 -0.00100
Pb2 -0.00058 -0.00035 0.00101

Cl21 moved by 0.00001 0.01500 0.00000; energy -214750.446574
Cl1 -0.00039 0.00040 0.00032
Cl2 -0.00008 -0.00002 0.00018
Cl3 0.00436 0.00598 -0.00002
Cl4 0.00062 -0.00067 -0.00003
Cl5 0.00008 -0.00002 -0.00226
Cl6 0.00089 0.00031 0.00281
Cl7 -0.00013 -0.00056 0.00003
Cl8 0.00019 0.00026 0.00054
Cl9 0.00018 0.00038 -0.00008
Cl10 0.00205 -0.00248 -0.00006
Cl11 0.00079 0.00026 -0.00190
Cl12 -0.00005 -0.00002 -0.00137
Cl13 0.00019 0.00023 0.00023
Cl14 0.00033 0.00015 0.00039
Cl15 0.00090 0.00095 0.00010
Cl16 0.00060 -0.00020 0.00023
Cl17 0.00034 0.00004 -0.00139
Cl18 0.00020 -0.00002 0.00123
Cl19 -0.00180 0.00185 0.00050
Cl20 0.00005 0.00008 0.00012
Cl21 -0.04473 -0.06293 -0.00003
Cl22 -0.00052 0.00058 0.00029
Cl23 0.00002 -0.00001 -0.00319
Cl24 0.00136 0.00157 -0.00405
Cl25 0.00009 0.00045 0.00003
Cl26 -0.00053 -0.00042 0.00040
Cl27 -0.00006 -0.00051 -0.00012
Cl28 -0.00195 0.01147 0.00009
Cl29 0.00144 0.00141 0.00428
Cl30 0.00062 -0.00014 -0.00058
Cl31 -0.00016 -0.00032 0.00063
Cl32 -0.00027 -0.00016 0.00022
Cl33 -0.00099 -0.00085 0.00016
Cl34 -0.00042 0.00014 -0.00050
Cl35 -0.00022 0.00041 0.00041
Cl36 -0.00018 0.00009 0.00033
Ca1 0.01859 0.02758 0.00003
Ca2 -0.00042 0.00031 0.00050
Sr1 0.01788 0.01278 0.00020
Sr2 0.00011 0.00015 0.00072
Cs1 0.00019 -0.00003 0.00043
Cs2 0.00057 -0.00021 0.00058
Cs3 0.00051 -0.00022 -0.00104
Cs4 -0.00032 -0.00005 0.00044
Cs5 -0.00002 0.00016 -0.00051
Cs6 -0.00006 -0.00013 -0.00063
Cs7 -0.00006 -0.00001 0.00038
Cs8 -0.00122 0.00201 0.00182
Cs9 -0.00110 0.00200 -0.00227
Cs10 -0.00015 0.00000 0.00048
Cs11 0.00002 0.00029 -0.00046
Cs12 -0.00002 -0.00012 -0.00056
Eu1 -0.00013 -0.00002 -0.00071
Eu2 0.00015 -0.00008 0.00070
Hg1 -0.00042 -0.00020 0.00068
Hg2 0.00013 0.00043 -0.00128
Hg3 0.00039 -0.00032 0.00116
Hg4 0.00193 -0.00176 0.00119
Pb1 0.00091 0.00019 0.00176
Pb2 -0.00046 -0.00033 -0.00155

Cl21 moved by -0.00001 -0.01500 0.00000; energy -214750.446578
Cl1 -0.00040 0.00040 0.00032
Cl2 0.00029 0.00056 0.00032
Cl3 -0.00449 -0.00656 0.00012
Cl4 0.00058 -0.00062 -0.00003
Cl5 0.00008 -0.00002 -0.00224
Cl6 -0.00081 -0.00033 -0.00161
Cl7 -0.00026 0.00026 0.00052
Cl8 0.00019 0.00026 0.00054
Cl9 0.00022 0.00042 -0.00009
Cl10 -0.00221 0.00221 0.00000
Cl11 -0.00105 -0.00043 0.00205
Cl12 -0.00005 -0.00002 -0.00133
Cl13 0.00032 -0.00047 -0.00013
Cl14 0.00004 -0.00049 0.00012
Cl15 0.00086 0.00091 0.00010
Cl16 0.00063 -0.00024 0.00022
Cl17 0.00033 0.00004 -0.00046
Cl18 0.00020 -0.00002 0.00149
Cl19 -0.00180 0.00185 0.00049
Cl20 -0.00025 -0.00053 0.00035
Cl21 0.04422 0.06171 0.00021
Cl22 -0.00049 0.00054 0.00029
Cl23 0.00002 -0.00001 -0.00321
Cl24 -0.00144 -0.00179 0.00468
Cl25 0.00020 -0.00021 0.00037
Cl26 -0.00053 -0.00042 0.00041
Cl27 -0.00010 -0.00055 -0.00012
Cl28 0.00231 -0.01170 0.00019
Cl29 -0.00130 -0.00187 -0.00350
Cl30 0.00062 -0.00014 -0.00060
Cl31 -0.00032 0.00051 0.00013
Cl32 0.00002 0.00037 0.00003
Cl33 -0.00095 -0.00081 0.00016
Cl34 -0.00046 0.00018 -0.00051
Cl35 -0.00022 0.00041 -0.00023
Cl36 -0.00018 0.00009 0.00000
Ca1 -0.01802 -0.02557 -0.00061
Ca2 -0.00042 0.00031 0.00066
Sr1 -0.01858 -0.01282 0.00004
Sr2 0.00000 0.00014 -0.00094
Cs1 0.00019 -0.00003 0.00043
Cs2 -0.00059 0.00030 -0.00136
Cs3 -0.00066 0.00030 0.00093
Cs4 -0.00032 -0.00005 0.00044
Cs5 -0.00001 0.00016 -0.00043
Cs6 -0.00006 -0.00013 -0.00063
Cs7 -0.00006 -0.00001 0.00038
Cs8 0.00116 -0.00190 -0.00263
Cs9 0.00125 -0.00193 0.00212
Cs10 -0.00015 0.00000 0.00048
Cs11 0.00001 0.00029 -0.00046
Cs12 -0.00001 -0.00011 -0.00064
Eu1 -0.00016 -0.00011 0.00169
Eu2 0.00015 -0.00008 0.00055
Hg1 -0.00042 -0.00020 0.00059
Hg2 0.00013 0.00043 -0.00119
Hg3 0.00039 -0.00032 0.00113
Hg4 0.00193 -0.00176 0.00121
Pb1 0.00082 0.00004 -0.00144
Pb2 -0.00060 -0.00035 0.00064

Cl21 moved by 0.00001 0.00000 0.01500; energy -214750.446908
Cl1 -0.00035 0.00036 0.00069
Cl2 0.00021 0.00021 0.00057
Cl3 -0.00002 -0.00025 -0.00187
Cl4 0.00061 -0.00065 0.00034
Cl5 0.00008 -0.00002 -0.00130
Cl6 0.00158 0.00124 0.00094
Cl7 -0.00010 0.00001 0.00090
Cl8 0.00015 0.00022 0.00092
Cl9 0.00019 0.00040 0.00044
Cl10 -0.00005 -0.00014 -0.00283
Cl11 -0.00184 -0.00147 0.00023
Cl12 -0.00005 -0.00002 -0.00026
Cl13 0.00042 -0.00004 0.00056
Cl14 0.00027 -0.00023 0.00080
Cl15 0.00089 0.00093 0.00047
Cl16 0.00062 -0.00021 0.00076
Cl17 0.00034 0.00003 0.00035
Cl18 0.00020 -0.00002 0.00236
Cl19 -0.00185 0.00189 0.00086
Cl20 -0.00018 -0.00017 0.00066
Cl21 -0.00022 0.00012 -0.01810
Cl22 -0.00051 0.00056 0.00066
Cl23 0.00003 -0.00001 -0.00229
Cl24 -0.00192 -0.00257 0.00166
Cl25 -0.00004 0.00004 0.00084
Cl26 -0.00049 -0.00037 0.00079
Cl27 -0.00007 -0.00053 0.00040
Cl28 0.00018 -0.00011 -0.00267
Cl29 0.00193 0.00223 0.00147
Cl30 0.00062 -0.00014 0.00050
Cl31 -0.00035 -0.00003 0.00088
Cl32 -0.00021 0.00017 0.00057
Cl33 -0.00098 -0.00084 0.00053
Cl34 -0.00044 0.00015 0.00003
Cl35 -0.00022 0.00041 0.00126
Cl36 -0.00018 0.00009 0.00122
Ca1 -0.00042 0.00012 0.00568
Ca2 -0.00042 0.00031 -0.00080
Sr1 0.00032 0.00035 0.00526
Sr2 0.00001 0.00010 -0.00135
Cs1 0.00019 -0.00003 -0.00007
Cs2 -0.00084 0.00086 0.00022
Cs3 0.00075 -0.00078 0.00052
Cs4 -0.00032 -0.00005 -0.00023
Cs5 -0.00002 0.00016 -0.00123
Cs6 -0.00006 -0.00013 -0.00130
Cs7 -0.00006 -0.00001 -0.00012
Cs8 -0.00226 0.00240 0.00523
Cs9 0.00239 -0.00240 0.00560
Cs10 -0.00015 0.00000 -0.00019
Cs11 0.00002 0.00029 -0.00120
Cs12 -0.00001 -0.00011 -0.00129
Eu1 -0.00010 0.00000 -0.00091
Eu2 0.00015 -0.00008 -0.00077
Hg1 -0.00042 -0.00020 -0.00054
Hg2 0.00013 0.00043 -0.00246
Hg3 0.00039 -0.00032 -0.00013
Hg4 0.00193 -0.00176 0.00000
Pb1 0.00080 0.00001 -0.00142
Pb2 -0.00046 -0.00030 -0.00182

Cl21 moved by -0.00001 0.00000 -0.01500; energy -214750.446905
Cl1 -0.00044 0.00045 -0.00003
Cl2 0.00001 0.00033 -0.00006
Cl3 -0.00014 -0.00038 0.00197
Cl4 0.00059 -0.00064 -0.00040
Cl5 0.00008 -0.00002 -0.00320
Cl6 -0.00153 -0.00129 0.00025
Cl7 -0.00029 -0.00030 -0.00035
Cl8 0.00023 0.00030 0.00017
Cl9 0.00021 0.00040 -0.00062
Cl10 -0.00014 -0.00010 0.00278
Cl11 0.00154 0.00126 -0.00007
Cl12 -0.00005 -0.00001 -0.00244
Cl13 0.00009 -0.00020 -0.00045
Cl14 0.00009 -0.00011 -0.00030
Cl15 0.00087 0.00092 -0.00027
Cl16 0.00062 -0.00023 -0.00030
Cl17 0.00034 0.00004 -0.00221
Cl18 0.00020 -0.00002 0.00036
Cl19 -0.00176 0.00181 0.00014
Cl20 -0.00002 -0.00028 -0.00020
Cl21 -0.00002 0.00045 0.01829
Cl22 -0.00050 0.00055 -0.00008
Cl23 0.00002 -0.00001 -0.00411
Cl24 0.00186 0.00241 -0.00101
Cl25 0.00032 0.00019 -0.00044
Cl26 -0.00057 -0.00046 0.00003
Cl27 -0.00009 -0.00053 -0.00065
Cl28 0.00024 -0.00020 0.00295
Cl29 -0.00177 -0.00264 -0.00070
Cl30 0.00062 -0.00014 -0.00169
Cl31 -0.00013 0.00022 -0.00011
Cl32 -0.00004 0.00004 -0.00032
Cl33 -0.00097 -0.00082 -0.00021
Cl34 -0.00044 0.00017 -0.00104
Cl35 -0.00022 0.00041 -0.00109
Cl36 -0.00018 0.00009 -0.00088
Ca1 -0.00053 -0.00002 -0.00626
Ca2 -0.00041 0.00031 0.00195
Sr1 0.00001 0.00012 -0.00501
Sr2 0.00010 0.00019 0.00113
Cs1 0.00019 -0.00003 0.00094
Cs2 0.00081 -0.00079 -0.00102
Cs3 -0.00090 0.00085 -0.00060
Cs4 -0.00032 -0.00005 0.00110
Cs5 -0.00002 0.00016 0.00028
Cs6 -0.00005 -0.00013 0.00003
Cs7 -0.00006 -0.00001 0.00089
Cs8 0.00230 -0.00242 -0.00620
Cs9 -0.00214 0.00234 -0.00559
Cs10 -0.00015 0.00000 0.00113
Cs11 0.00002 0.00029 0.00027
Cs12 -0.00001 -0.00011 0.00008
Eu1 -0.00019 -0.00012 0.00189
Eu2 0.00016 -0.00008 0.00204
Hg1 -0.00042 -0.00020 0.00180
Hg2 0.00013 0.00043 -0.00001
Hg3 0.00039 -0.00032 0.00242
Hg4 0.00193 -0.00176 0.00241
Pb1 0.00093 0.00022 0.00175
Pb2 -0.00060 -0.00039 0.00092

Cl22 moved by 0.01500 0.00000 -0.00001; energy -214750.446736
Cl1 -0.00137 0.00122 0.00002
Cl2 0.00011 0.00027 0.00025
Cl3 -0.00006 -0.00029 0.00004
Cl4 -0.00502 0.00560 -0.00008
Cl5 0.00213 -0.00246 0.00740
Cl6 0.00004 -0.00002 0.00060
Cl7 0.00045 -0.00050 0.00007
Cl8 -0.00132 -0.00099 0.00091
Cl9 0.00020 0.00040 -0.00008
Cl10 -0.00006 -0.00014 -0.00003
Cl11 -0.00012 -0.00010 0.00036
Cl12 -0.00004 -0.00003 -0.00159
Cl13 0.00026 -0.00012 0.00005
Cl14 0.00070 0.00013 0.00042
Cl15 0.02238 0.01031 0.00013
Cl16 0.00062 -0.00022 0.00022
Cl17 0.00034 0.00004 -0.00094
Cl18 0.00255 -0.00273 0.00984
Cl19 -0.00039 0.00077 -0.00001
Cl20 -0.00010 -0.00022 0.00023
Cl21 0.00005 0.00008 0.00009
Cl22 -0.04045 0.02367 0.00081
Cl23 0.00233 -0.00276 -0.01301
Cl24 -0.00005 -0.00011 0.00032
Cl25 -0.00033 0.00042 0.00014
Cl26 0.00088 0.00085 0.00074
Cl27 -0.00008 -0.00053 -0.00012
Cl28 0.00018 -0.00013 0.00014
Cl29 0.00006 -0.00024 0.00000
Cl30 0.00062 -0.00014 -0.00048
Cl31 -0.00024 0.00009 0.00038
Cl32 -0.00070 -0.00021 0.00035
Cl33 -0.00899 -0.01019 0.00019
Cl34 -0.00044 0.00016 -0.00051
Cl35 -0.00022 0.00041 0.00008
Cl36 0.00191 -0.00243 -0.00804
Ca1 -0.00040 0.00016 -0.00020
Ca2 -0.00042 0.00031 0.00058
Sr1 0.00006 0.00016 0.00006
Sr2 0.00010 0.00003 -0.00193
Cs1 0.00120 0.00071 0.00134
Cs2 -0.00001 0.00003 -0.00038
Cs3 -0.00007 0.00003 -0.00009
Cs4 -0.00032 -0.00006 0.00042
Cs5 -0.00002 0.00016 -0.00046
Cs6 0.00127 0.00101 0.00050
Cs7 0.00089 0.00073 -0.00041
Cs8 -0.00006 0.00007 -0.00036
Cs9 0.00006 0.00005 -0.00010
Cs10 -0.00014 0.00000 0.00050
Cs11 0.00002 0.00029 -0.00046
Cs12 0.00131 0.00101 -0.00183
Eu1 -0.00004 -0.00016 0.00216
Eu2 0.00016 -0.00008 0.00065
Hg1 0.00674 -0.00939 0.00140
Hg2 0.01089 -0.01232 -0.00225
Hg3 0.00050 -0.00046 -0.00145
Hg4 0.00197 -0.00180 0.00372
Pb1 0.00086 0.00011 0.00017
Pb2 -0.00053 -0.00034 -0.00045

Cl22 moved by -0.01500 0.00000 0.00001; energy -214750.446752
Cl1 0.00061 -0.00044 0.00062
Cl2 0.00011 0.00027 0.00026
Cl3 -0.00010 -0.00033 0.00005
Cl4 0.00620 -0.00688 0.00002
Cl5 -0.00199 0.00241 -0.01175
Cl6 0.00004 -0.00001 0.00060
Cl7 -0.00084 0.00019 0.00048
Cl8 0.00169 0.00148 0.00018
Cl9 0.00020 0.00040 -0.00008
Cl10 -0.00011 -0.00010 -0.00002
Cl11 -0.00014 -0.00009 -0.00021
Cl12 -0.00006 0.00000 -0.00112
Cl13 0.00026 -0.00012 0.00006
Cl14 -0.00033 -0.00047 0.00010
Cl15 -0.02057 -0.00843 0.00006
Cl16 0.00061 -0.00021 0.00024
Cl17 0.00034 0.00004 -0.00090
Cl18 -0.00216 0.00274 -0.00732
Cl19 -0.00324 0.00296 0.00100
Cl20 -0.00010 -0.00023 0.00024
Cl21 0.00009 0.00012 0.00010
Cl22 0.03930 -0.02242 -0.00018
Cl23 -0.00228 0.00278 0.00682
Cl24 -0.00005 -0.00011 0.00037
Cl25 0.00062 -0.00018 0.00027
Cl26 -0.00193 -0.00167 0.00006
Cl27 -0.00008 -0.00052 -0.00012
Cl28 0.00023 -0.00016 0.00015
Cl29 0.00006 -0.00022 0.00073
Cl30 0.00062 -0.00013 -0.00071
Cl31 -0.00024 0.00009 0.00039
Cl32 0.00045 0.00042 -0.00009
Cl33 0.00704 0.00853 0.00012
Cl34 -0.00044 0.00015 -0.00049
Cl35 -0.00022 0.00041 0.00010
Cl36 -0.00227 0.00258 0.00821
Ca1 -0.00040 0.00016 -0.00040
Ca2 -0.00042 0.00031 0.00058
Sr1 0.00006 0.00016 0.00017
Sr2 0.00001 0.00026 0.00171
Cs1 -0.00076 -0.00072 -0.00038
Cs2 -0.00001 0.00003 -0.00039
Cs3 -0.00006 0.00003 -0.00003
Cs4 -0.00031 -0.00005 0.00046
Cs5 -0.00002 0.00016 -0.00048
Cs6 -0.00145 -0.00133 -0.00188
Cs7 -0.00106 -0.00079 0.00128
Cs8 -0.00006 0.00007 -0.00037
Cs9 0.00005 0.00005 -0.00013
Cs10 -0.00015 -0.00001 0.00045
Cs11 0.00002 0.00029 -0.00047
Cs12 -0.00128 -0.00118 0.00052
Eu1 -0.00025 0.00004 -0.00116
Eu2 0.00015 -0.00008 0.00061
Hg1 -0.00827 0.00978 -0.00013
Hg2 -0.00981 0.01222 -0.00024
Hg3 0.00028 -0.00019 0.00374
Hg4 0.00189 -0.00171 -0.00133
Pb1 0.00086 0.00011 0.00014
Pb2 -0.00053 -0.00034 -0.00047

Cl22 moved by 0.00001 0.01500 0.00000; energy -214750.446753
Cl1 0.00045 -0.00061 0.00062
Cl2 0.00011 0.00027 0.00026
Cl3 -0.00010 -0.00033 0.00005
Cl4 0.00684 -0.00624 0.00001
Cl5 -0.00235 0.00201 -0.01170
Cl6 0.00004 -0.00001 0.00060
Cl7 -0.00054 0.00051 -0.00002
Cl8 0.00143 0.00166 0.00020
Cl9 0.00020 0.00040 -0.00008
Cl10 -0.00010 -0.00010 -0.00002
Cl11 -0.00014 -0.00010 -0.00021
Cl12 -0.00006 -0.00001 -0.00112
Cl13 0.00026 -0.00012 0.00006
Cl14 -0.00014 -0.00073 0.00040
Cl15 -0.00846 -0.00707 0.00008
Cl16 0.00061 -0.00021 0.00024
Cl17 0.00034 0.00004 -0.00090
Cl18 -0.00259 0.00237 -0.00737
Cl19 -0.00291 0.00331 0.00099
Cl20 -0.00010 -0.00023 0.00024
Cl21 0.00009 0.00012 0.00010
Cl22 0.02247 -0.03926 -0.00008
Cl23 -0.00276 0.00234 0.00686
Cl24 -0.00005 -0.00011 0.00037
Cl25 0.00044 -0.00036 0.00004
Cl26 -0.00175 -0.00192 0.00005
Cl27 -0.00008 -0.00052 -0.00012
Cl28 0.00022 -0.00017 0.00015
Cl29 0.00006 -0.00022 0.00073
Cl30 0.00062 -0.00014 -0.00071
Cl31 -0.00024 0.00009 0.00039
Cl32 0.00018 0.00060 0.00021
Cl33 0.00838 0.02063 0.00009
Cl34 -0.00044 0.00015 -0.00049
Cl35 -0.00022 0.00041 0.00010
Cl36 -0.00264 0.00215 0.00815
Ca1 -0.00040 0.00016 -0.00040
Ca2 -0.00042 0.00031 0.00058
Sr1 0.00006 0.00016 0.00017
Sr2 -0.00006 0.00025 0.00170
Cs1 0.00091 0.00090 0.00122
Cs2 -0.00001 0.00003 -0.00039
Cs3 -0.00007 0.00002 -0.00008
Cs4 -0.00031 -0.00004 0.00042
Cs5 -0.00002 0.00016 -0.00048
Cs6 0.00110 0.00127 0.00063
Cs7 0.00069 0.00101 -0.00052
Cs8 -0.00006 0.00007 -0.00037
Cs9 0.00005 0.00006 -0.00009
Cs10 -0.00015 -0.00001 0.00049
Cs11 0.00002 0.00029 -0.00047
Cs12 0.00109 0.00113 -0.00171
Eu1 -0.00025 -0.00003 -0.00117
Eu2 0.00015 -0.00008 0.00061
Hg1 -0.01044 0.00778 -0.00012
Hg2 -0.01163 0.01023 -0.00023
Hg3 0.00026 -0.00021 0.00373
Hg4 0.00189 -0.00173 -0.00134
Pb1 0.00086 0.00011 0.00014
Pb2 -0.00053 -0.00034 -0.00047

Cl22 moved by -0.00001 -0.01500 0.00000; energy -214750.446735
Cl1 -0.00121 0.00139 0.00002
Cl2 0.00011 0.00027 0.00025
Cl3 -0.00006 -0.00029 0.00004
Cl4 -0.00565 0.00497 -0.00008
Cl5 0.00253 -0.00203 0.00735
Cl6 0.00004 -0.00002 0.00060
Cl7 0.00014 -0.00082 0.00057
Cl8 -0.00106 -0.00116 0.00088
Cl9 0.00020 0.00040 -0.00008
Cl10 -0.00007 -0.00014 -0.00004
Cl11 -0.00013 -0.00009 0.00036
Cl12 -0.00004 -0.00002 -0.00159
Cl13 0.00026 -0.00012 0.00005
Cl14 0.00051 0.00039 0.00011
Cl15 0.01022 0.00893 0.00012
Cl16 0.00062 -0.00022 0.00022
Cl17 0.00034 0.00004 -0.00094
Cl18 0.00293 -0.00240 0.00989
Cl19 -0.00072 0.00042 0.00000
Cl20 -0.00010 -0.00022 0.00023
Cl21 0.00005 0.00008 0.00009
Cl22 -0.02360 0.04049 0.00071
Cl23 0.00276 -0.00235 -0.01306
Cl24 -0.00005 -0.00011 0.00032
Cl25 -0.00015 0.00061 0.00036
Cl26 0.00070 0.00110 0.00076
Cl27 -0.00008 -0.00053 -0.00012
Cl28 0.00019 -0.00013 0.00014
Cl29 0.00007 -0.00024 0.00000
Cl30 0.00063 -0.00014 -0.00048
Cl31 -0.00024 0.00009 0.00038
Cl32 -0.00043 -0.00039 0.00005
Cl33 -0.01035 -0.02234 0.00022
Cl34 -0.00044 0.00016 -0.00051
Cl35 -0.00022 0.00041 0.00008
Cl36 0.00232 -0.00197 -0.00798
Ca1 -0.00040 0.00016 -0.00020
Ca2 -0.00042 0.00031 0.00058
Sr1 0.00006 0.00016 0.00006
Sr2 0.00016 0.00003 -0.00191
Cs1 -0.00048 -0.00090 -0.00027
Cs2 -0.00001 0.00003 -0.00038
Cs3 -0.00007 0.00003 -0.00004
Cs4 -0.00032 -0.00006 0.00045
Cs5 -0.00002 0.00016 -0.00047
Cs6 -0.00128 -0.00160 -0.00200
Cs7 -0.00085 -0.00108 0.00139
Cs8 -0.00006 0.00007 -0.00036
Cs9 0.00005 0.00005 -0.00015
Cs10 -0.00014 0.00000 0.00046
Cs11 0.00002 0.00029 -0.00046
Cs12 -0.00106 -0.00129 0.00040
Eu1 -0.00004 -0.00010 0.00217
Eu2 0.00016 -0.00008 0.00065
Hg1 0.00882 -0.00746 0.00139
Hg2 0.01285 -0.01017 -0.00226
Hg3 0.00052 -0.00043 -0.00144
Hg4 0.00198 -0.00179 0.00372
Pb1 0.00086 0.00011 0.00017
Pb2 -0.00053 -0.00034 -0.00045

Cl22 moved by 0.00001 0.00000 0.01500; energy -214750.446908
Cl1 -0.00067 0.00069 0.00059
Cl2 0.00011 0.00027 0.00051
Cl3 -0.00009 -0.00031 0.00042
Cl4 0.00066 -0.00069 -0.00181
Cl5 0.00236 -0.00229 -0.00001
Cl6 0.00004 -0.00001 0.00142
Cl7 -0.00023 -0.00018 0.00085
Cl8 0.00038 0.00051 0.00077
Cl9 0.00020 0.00040 0.00026
Cl10 -0.00009 -0.00012 0.00034
Cl11 -0.00014 -0.00009 0.00074
Cl12 -0.00005 -0.00002 -0.00064
Cl13 0.00026 -0.00012 0.00031
Cl14 0.00019 -0.00022 0.00059
Cl15 0.00080 0.00087 -0.00206
Cl16 0.00062 -0.00022 0.00057
Cl17 0.00034 0.00004 -0.00008
Cl18 0.00231 -0.00213 0.00276
Cl19 -0.00158 0.00161 0.00097
Cl20 -0.00010 -0.00023 0.00049
Cl21 0.00008 0.00010 0.00046
Cl22 -0.00004 0.00017 -0.01827
Cl23 -0.00227 0.00230 -0.00141
Cl24 -0.00005 -0.00011 0.00118
Cl25 0.00014 0.00012 0.00056
Cl26 -0.00079 -0.00060 0.00063
Cl27 -0.00008 -0.00053 0.00022
Cl28 0.00021 -0.00015 0.00051
Cl29 0.00006 -0.00023 0.00105
Cl30 0.00062 -0.00014 0.00017
Cl31 -0.00024 0.00010 0.00065
Cl32 -0.00017 0.00011 0.00046
Cl33 -0.00092 -0.00075 -0.00201
Cl34 -0.00044 0.00016 -0.00016
Cl35 -0.00022 0.00041 0.00090
Cl36 -0.00223 0.00214 0.00195
Ca1 -0.00040 0.00016 -0.00121
Ca2 -0.00042 0.00031 -0.00035
Sr1 0.00006 0.00016 -0.00079
Sr2 0.00012 0.00009 -0.00087
Cs1 0.00104 0.00082 0.00310
Cs2 -0.00001 0.00003 -0.00087
Cs3 -0.00007 0.00003 -0.00060
Cs4 -0.00031 -0.00005 -0.00002
Cs5 -0.00002 0.00016 -0.00096
Cs6 0.00130 0.00123 0.00266
Cs7 -0.00100 -0.00095 0.00318
Cs8 -0.00006 0.00007 -0.00085
Cs9 0.00005 0.00005 -0.00067
Cs10 -0.00015 -0.00001 0.00002
Cs11 0.00002 0.00029 -0.00095
Cs12 -0.00126 -0.00135 0.00250
Eu1 -0.00020 0.00000 -0.00043
Eu2 0.00015 -0.00008 -0.00028
Hg1 -0.00015 -0.00046 0.00358
Hg2 -0.00058 0.00114 0.00171
Hg3 0.00052 -0.00045 0.00014
Hg4 0.00188 -0.00171 0.00042
Pb1 0.00086 0.00011 -0.00088
Pb2 -0.00053 -0.00034 -0.00147

Cl22 moved by -0.00001 0.00000 -0.01500; energy -214750.446900
Cl1 -0.00011 0.00012 0.00006
Cl2 0.00011 0.00027 -0.00001
Cl3 -0.00008 -0.00032 -0.00032
Cl4 0.00055 -0.00060 0.00176
Cl5 -0.00216 0.00221 -0.00447
Cl6 0.00004 -0.00002 -0.00023
Cl7 -0.00016 -0.00011 -0.00031
Cl8 0.00001 0.00000 0.00032
Cl9 0.00020 0.00040 -0.00043
Cl10 -0.00009 -0.00012 -0.00040
Cl11 -0.00013 -0.00009 -0.00059
Cl12 -0.00005 -0.00001 -0.00206
Cl13 0.00025 -0.00012 -0.00021
Cl14 0.00018 -0.00012 -0.00008
Cl15 0.00095 0.00098 0.00226
Cl16 0.00062 -0.00022 -0.00012
Cl17 0.00034 0.00004 -0.00179
Cl18 -0.00196 0.00214 -0.00004
Cl19 -0.00203 0.00209 0.00003
Cl20 -0.00010 -0.00022 -0.00003
Cl21 0.00007 0.00010 -0.00028
Cl22 -0.00094 0.00094 0.01883
Cl23 0.00228 -0.00227 -0.00498
Cl24 -0.00005 -0.00011 -0.00051
Cl25 0.00015 0.00012 -0.00016
Cl26 -0.00028 -0.00023 0.00018
Cl27 -0.00008 -0.00053 -0.00047
Cl28 0.00021 -0.00014 -0.00023
Cl29 0.00006 -0.00023 -0.00031
Cl30 0.00062 -0.00014 -0.00136
Cl31 -0.00023 0.00009 0.00012
Cl32 -0.00007 0.00010 -0.00020
Cl33 -0.00102 -0.00090 0.00233
Cl34 -0.00044 0.00016 -0.00085
Cl35 -0.00022 0.00041 -0.00074
Cl36 0.00192 -0.00200 -0.00163
Ca1 -0.00040 0.00016 0.00063
Ca2 -0.00041 0.00031 0.00150
Sr1 0.00006 0.00016 0.00104
Sr2 -0.00001 0.00019 0.00064
Cs1 -0.00059 -0.00080 -0.00214
Cs2 -0.00001 0.00004 0.00010
Cs3 -0.00007 0.00003 0.00049
Cs4 -0.00032 -0.00006 0.00089
Cs5 -0.00002 0.00016 0.00001
Cs6 -0.00152 -0.00159 -0.00403
Cs7 0.00080 0.00085 -0.00231
Cs8 -0.00006 0.00007 0.00012
Cs9 0.00006 0.00006 0.00044
Cs10 -0.00014 0.00000 0.00093
Cs11 0.00002 0.00029 0.00002
Cs12 0.00132 0.00122 -0.00380
Eu1 -0.00009 -0.00013 0.00140
Eu2 0.00016 -0.00008 0.00155
Hg1 -0.00054 -0.00008 -0.00230
Hg2 0.00067 -0.00011 -0.00416
Hg3 0.00026 -0.00019 0.00216
Hg4 0.00199 -0.00181 0.00198
Pb1 0.00086 0.00012 0.00120
Pb2 -0.00053 -0.00034 0.00057

Cl23 moved by 0.01500 0.00000 -0.00001; energy -214750.446957
Cl1 0.00077 -0.00153 0.00298
Cl2 0.00011 0.00027 0.00025
Cl3 -0.00008 -0.00031 0.00005
Cl4 0.00294 -0.00343 0.00221
Cl5 0.00068 -0.00001 -0.00227
Cl6 0.00004 -0.00001 0.00060
Cl7 -0.00020 -0.00015 0.00027
Cl8 0.00117 0.00129 0.00142
Cl9 0.00020 0.00040 -0.00009
Cl10 -0.00009 -0.00012 -0.00003
Cl11 -0.00013 -0.00009 0.00007
Cl12 0.00020 0.00002 -0.00136
Cl13 0.00026 -0.00012 0.00005
Cl14 0.00019 -0.00017 0.00024
Cl15 0.00343 0.00384 0.00241
Cl16 0.00062 -0.00022 0.00023
Cl17 0.00034 0.00004 -0.00092
Cl18 -0.00032 -0.00003 0.00132
Cl19 -0.00063 -0.00008 -0.00215
Cl20 -0.00010 -0.00023 0.00023
Cl21 0.00007 0.00010 0.00009
Cl22 0.00179 -0.00221 -0.00200
Cl23 -0.01150 0.00121 -0.00326
Cl24 -0.00005 -0.00011 0.00034
Cl25 0.00014 0.00012 0.00021
Cl26 0.00046 0.00061 -0.00046
Cl27 -0.00008 -0.00053 -0.00012
Cl28 0.00021 -0.00015 0.00014
Cl29 0.00006 -0.00023 0.00037
Cl30 0.00051 -0.00007 -0.00058
Cl31 -0.00024 0.00009 0.00039
Cl32 -0.00012 0.00011 0.00014
Cl33 0.00153 0.00207 -0.00218
Cl34 -0.00044 0.00016 -0.00050
Cl35 -0.00022 0.00041 0.00009
Cl36 0.00032 0.00011 0.00018
Ca1 -0.00040 0.00016 -0.00030
Ca2 -0.00042 0.00031 0.00058
Sr1 0.00006 0.00016 0.00012
Sr2 0.00003 0.00014 -0.00011
Cs1 0.00149 -0.00002 0.00043
Cs2 -0.00001 0.00003 -0.00038
Cs3 -0.00007 0.00003 -0.00006
Cs4 -0.00050 -0.00008 0.00044
Cs5 -0.00002 0.00016 -0.00047
Cs6 0.00032 -0.00015 -0.00064
Cs7 0.00137 -0.00005 0.00039
Cs8 -0.00006 0.00007 -0.00036
Cs9 0.00005 0.00005 -0.00012
Cs10 0.00006 0.00005 0.00048
Cs11 0.00002 0.00029 -0.00046
Cs12 -0.00033 -0.00010 -0.00060
Eu1 -0.00012 -0.00006 0.00050
Eu2 0.00016 -0.00007 0.00063
Hg1 -0.00134 0.00001 0.00091
Hg2 -0.00300 0.00036 -0.00122
Hg3 -0.00108 -0.00058 0.00115
Hg4 0.00149 -0.00144 0.00105
Pb1 0.00086 0.00012 0.00015
Pb2 -0.00053 -0.00034 -0.00046

Cl23 moved by -0.01500 0.00000 0.00001; energy -214750.446956
Cl1 -0.00155 0.00231 -0.00231
Cl2 0.00011 0.00027 0.00025
Cl3 -0.00008 -0.00031 0.00005
Cl4 -0.00172 0.00213 -0.00230
Cl5 -0.00052 -0.00002 -0.00226
Cl6 0.00004 -0.00001 0.00060
Cl7 -0.00019 -0.00015 0.00029
Cl8 -0.00079 -0.00077 -0.00032
Cl9 0.00020 0.00040 -0.00008
Cl10 -0.00009 -0.00012 -0.00003
Cl11 -0.00013 -0.00009 0.00007
Cl12 -0.00030 -0.00005 -0.00135
Cl13 0.00026 -0.00012 0.00005
Cl14 0.00018 -0.00017 0.00027
Cl15 -0.00164 -0.00198 -0.00224
Cl16 0.00062 -0.00022 0.00023
Cl17 0.00034 0.00004 -0.00092
Cl18 0.00072 0.00000 0.00134
Cl19 -0.00298 0.00380 0.00316
Cl20 -0.00010 -0.00023 0.00023
Cl21 0.00007 0.00010 0.00009
Cl22 -0.00283 0.00333 0.00255
Cl23 0.01157 -0.00122 -0.00327
Cl24 -0.00005 -0.00011 0.00034
Cl25 0.00015 0.00012 0.00019
Cl26 -0.00152 -0.00145 0.00128
Cl27 -0.00008 -0.00053 -0.00013
Cl28 0.00021 -0.00015 0.00014
Cl29 0.00006 -0.00023 0.00037
Cl30 0.00074 -0.00020 -0.00059
Cl31 -0.00024 0.00009 0.00039
Cl32 -0.00012 0.00010 0.00012
Cl33 -0.00349 -0.00373 0.00246
Cl34 -0.00044 0.00015 -0.00050
Cl35 -0.00022 0.00041 0.00009
Cl36 -0.00067 0.00007 0.00017
Ca1 -0.00040 0.00016 -0.00030
Ca2 -0.00041 0.00031 0.00058
Sr1 0.00006 0.00016 0.00012
Sr2 0.00008 0.00015 -0.00011
Cs1 -0.00110 -0.00004 0.00043
Cs2 -0.00001 0.00003 -0.00038
Cs3 -0.00007 0.00003 -0.00006
Cs4 -0.00013 -0.00002 0.00044
Cs5 -0.00002 0.00016 -0.00047
Cs6 -0.00043 -0.00012 -0.00063
Cs7 -0.00148 0.00004 0.00039
Cs8 -0.00006 0.00007 -0.00036
Cs9 0.00005 0.00005 -0.00012
Cs10 -0.00035 -0.00006 0.00048
Cs11 0.00002 0.00029 -0.00046
Cs12 0.00030 -0.00012 -0.00060
Eu1 -0.00017 -0.00006 0.00050
Eu2 0.00015 -0.00008 0.00063
Hg1 0.00051 -0.00040 0.00076
Hg2 0.00325 0.00050 -0.00123
Hg3 0.00186 -0.00006 0.00115
Hg4 0.00238 -0.00208 0.00115
Pb1 0.00086 0.00011 0.00016
Pb2 -0.00053 -0.00034 -0.00046

Cl23 moved by 0.00001 0.01500 0.00000; energy -214750.446956
Cl1 -0.00230 0.00161 -0.00233
Cl2 0.00011 0.00027 0.00025
Cl3 -0.00008 -0.00031 0.00005
Cl4 -0.00218 0.00170 -0.00231
Cl5 0.00008 0.00058 -0.00226
Cl6 0.00004 -0.00001 0.00060
Cl7 -0.00020 -0.00015 0.00029
Cl8 0.00123 0.00122 0.00142
Cl9 0.00020 0.00040 -0.00009
Cl10 -0.00009 -0.00012 -0.00003
Cl11 -0.00013 -0.00009 0.00007
Cl12 -0.00002 0.00024 -0.00135
Cl13 0.00026 -0.00012 0.00005
Cl14 0.00018 -0.00017 0.00024
Cl15 0.00378 0.00342 0.00239
Cl16 0.00061 -0.00022 0.00023
Cl17 0.00034 0.00004 -0.00092
Cl18 0.00018 -0.00054 0.00134
Cl19 -0.00375 0.00308 0.00318
Cl20 -0.00010 -0.00023 0.00023
Cl21 0.00007 0.00010 0.00009
Cl22 -0.00327 0.00292 0.00256
Cl23 0.00124 -0.01159 -0.00327
Cl24 -0.00005 -0.00011 0.00034
Cl25 0.00014 0.00012 0.00019
Cl26 0.00049 0.00055 -0.00046
Cl27 -0.00008 -0.00053 -0.00012
Cl28 0.00021 -0.00015 0.00014
Cl29 0.00006 -0.00023 0.00037
Cl30 0.00069 -0.00025 -0.00059
Cl31 -0.00024 0.00009 0.00038
Cl32 -0.00012 0.00010 0.00014
Cl33 0.00193 0.00165 -0.00217
Cl34 -0.00044 0.00016 -0.00051
Cl35 -0.00022 0.00041 0.00009
Cl36 -0.00017 0.00059 0.00017
Ca1 -0.00040 0.00016 -0.00030
Ca2 -0.00041 0.00030 0.00058
Sr1 0.00006 0.00016 0.00012
Sr2 0.00006 0.00012 -0.00011
Cs1 0.00013 0.00139 0.00043
Cs2 -0.00001 0.00003 -0.00038
Cs3 -0.00007 0.00003 -0.00006
Cs4 -0.00025 0.00016 0.00044
Cs5 -0.00002 0.00016 -0.00047
Cs6 -0.00005 -0.00045 -0.00063
Cs7 -0.00007 0.00129 0.00039
Cs8 -0.00006 0.00007 -0.00036
Cs9 0.00005 0.00005 -0.00012
Cs10 -0.00018 -0.00019 0.00048
Cs11 0.00002 0.00029 -0.00046
Cs12 -0.00002 0.00026 -0.00060
Eu1 -0.00014 -0.00004 0.00050
Eu2 0.00016 -0.00007 0.00063
Hg1 -0.00021 -0.00113 0.00077
Hg2 0.00010 -0.00269 -0.00123
Hg3 0.00016 -0.00180 0.00115
Hg4 0.00225 -0.00221 0.00114
Pb1 0.00086 0.00012 0.00016
Pb2 -0.00053 -0.00034 -0.00046

Cl23 moved by -0.00001 -0.01500 0.00000; energy -214750.446956
Cl1 0.00153 -0.00080 0.00300
Cl2 0.00011 0.00027 0.00025
Cl3 -0.00008 -0.00031 0.00005
Cl4 0.00338 -0.00302 0.00222
Cl5 0.00008 -0.00062 -0.00227
Cl6 0.00004 -0.00001 0.00060
Cl7 -0.00019 -0.00015 0.00027
Cl8 -0.00083 -0.00071 -0.00032
Cl9 0.00020 0.00040 -0.00008
Cl10 -0.00009 -0.00012 -0.00003
Cl11 -0.00013 -0.00009 0.00007
Cl12 -0.00008 -0.00027 -0.00136
Cl13 0.00026 -0.00012 0.00005
Cl14 0.00019 -0.00017 0.00027
Cl15 -0.00202 -0.00154 -0.00222
Cl16 0.00062 -0.00022 0.00023
Cl17 0.00034 0.00004 -0.00092
Cl18 0.00021 0.00050 0.00132
Cl19 0.00012 0.00063 -0.00217
Cl20 -0.00010 -0.00023 0.00023
Cl21 0.00007 0.00010 0.00009
Cl22 0.00226 -0.00177 -0.00201
Cl23 -0.00119 0.01157 -0.00326
Cl24 -0.00005 -0.00011 0.00034
Cl25 0.00015 0.00012 0.00021
Cl26 -0.00157 -0.00138 0.00128
Cl27 -0.00008 -0.00053 -0.00013
Cl28 0.00021 -0.00015 0.00014
Cl29 0.00006 -0.00023 0.00037
Cl30 0.00055 -0.00002 -0.00058
Cl31 -0.00024 0.00009 0.00039
Cl32 -0.00012 0.00011 0.00012
Cl33 -0.00388 -0.00333 0.00246
Cl34 -0.00044 0.00016 -0.00050
Cl35 -0.00022 0.00041 0.00009
Cl36 -0.00019 -0.00040 0.00018
Ca1 -0.00040 0.00016 -0.00030
Ca2 -0.00042 0.00032 0.00058
Sr1 0.00006 0.00016 0.00012
Sr2 0.00005 0.00017 -0.00011
Cs1 0.00025 -0.00145 0.00044
Cs2 -0.00001 0.00003 -0.00039
Cs3 -0.00007 0.00003 -0.00006
Cs4 -0.00038 -0.00026 0.00044
Cs5 -0.00002 0.00016 -0.00047
Cs6 -0.00007 0.00018 -0.00063
Cs7 -0.00005 -0.00132 0.00039
Cs8 -0.00006 0.00007 -0.00036
Cs9 0.00005 0.00005 -0.00012
Cs10 -0.00012 0.00018 0.00047
Cs11 0.00002 0.00029 -0.00046
Cs12 -0.00001 -0.00048 -0.00060
Eu1 -0.00015 -0.00009 0.00050
Eu2 0.00015 -0.00008 0.00063
Hg1 -0.00063 0.00073 0.00090
Hg2 0.00016 0.00356 -0.00123
Hg3 0.00062 0.00116 0.00115
Hg4 0.00161 -0.00131 0.00106
Pb1 0.00086 0.00011 0.00015
Pb2 -0.00053 -0.00034 -0.00046

Cl23 moved by 0.00001 0.00000 0.01500; energy -214750.446292
Cl1 0.01291 -0.01303 0.00627
Cl2 0.00011 0.00027 0.00090
Cl3 -0.00010 -0.00033 0.00096
Cl4 0.01040 -0.01049 0.00170
Cl5 0.00007 -0.00002 -0.01877
Cl6 0.00004 -0.00001 0.00263
Cl7 -0.00052 0.00020 0.00116
Cl8 0.00499 0.00506 -0.00045
Cl9 0.00008 0.00028 0.00074
Cl10 -0.00010 -0.00010 0.00088
Cl11 -0.00013 -0.00009 0.00154
Cl12 -0.00004 -0.00002 0.00211
Cl13 0.00026 -0.00012 0.00070
Cl14 -0.00017 -0.00049 0.00114
Cl15 0.01073 0.01071 0.00196
Cl16 0.00049 -0.00009 0.00109
Cl17 0.00034 0.00004 0.00129
Cl18 0.00018 -0.00002 -0.00889
Cl19 -0.01512 0.01531 0.00637
Cl20 -0.00010 -0.00023 0.00088
Cl21 0.00010 0.00012 0.00100
Cl22 -0.01033 0.01043 0.00207
Cl23 -0.00004 -0.00002 -0.09649
Cl24 -0.00005 -0.00011 0.00245
Cl25 0.00047 -0.00023 0.00108
Cl26 -0.00534 -0.00521 -0.00058
Cl27 0.00004 -0.00040 0.00070
Cl28 0.00022 -0.00017 0.00105
Cl29 0.00007 -0.00023 0.00246
Cl30 0.00063 -0.00014 -0.00246
Cl31 -0.00024 0.00009 0.00103
Cl32 0.00023 0.00043 0.00101
Cl33 -0.01081 -0.01062 0.00204
Cl34 -0.00031 0.00003 0.00036
Cl35 -0.00022 0.00041 0.00205
Cl36 -0.00018 0.00010 0.00674
Ca1 -0.00040 0.00016 -0.00266
Ca2 -0.00042 0.00031 -0.00112
Sr1 0.00006 0.00016 -0.00209
Sr2 0.00005 0.00014 -0.00101
Cs1 0.00019 -0.00003 0.00703
Cs2 -0.00001 0.00003 -0.00159
Cs3 -0.00007 0.00003 -0.00136
Cs4 -0.00032 -0.00005 -0.00071
Cs5 -0.00002 0.00016 -0.00166
Cs6 -0.00006 -0.00013 -0.00185
Cs7 -0.00005 0.00000 0.00700
Cs8 -0.00006 0.00007 -0.00157
Cs9 0.00005 0.00005 -0.00142
Cs10 -0.00014 0.00000 -0.00069
Cs11 0.00001 0.00029 -0.00164
Cs12 -0.00001 -0.00011 -0.00182
Eu1 -0.00015 -0.00006 -0.00289
Eu2 0.00016 -0.00008 -0.00203
Hg1 -0.00032 -0.00024 0.05518
Hg2 0.00013 0.00043 0.00593
Hg3 0.00040 -0.00032 0.00935
Hg4 0.00193 -0.00176 0.01830
Pb1 0.00086 0.00011 -0.00245
Pb2 -0.00053 -0.00034 -0.00296

Cl23 moved by -0.00001 0.00000 -0.01500; energy -214750.446375
Cl1 -0.01330 0.01343 -0.00550
Cl2 0.00011 0.00026 -0.00039
Cl3 -0.00006 -0.00030 -0.00086
Cl4 -0.00938 0.00938 -0.00177
Cl5 0.00008 -0.00001 0.01429
Cl6 0.00004 -0.00002 -0.00144
Cl7 0.00013 -0.00051 -0.00061
Cl8 -0.00461 -0.00454 0.00153
Cl9 0.00032 0.00052 -0.00090
Cl10 -0.00008 -0.00014 -0.00094
Cl11 -0.00013 -0.00009 -0.00138
Cl12 -0.00006 -0.00001 -0.00478
Cl13 0.00025 -0.00012 -0.00059
Cl14 0.00054 0.00016 -0.00063
Cl15 -0.00914 -0.00903 -0.00177
Cl16 0.00074 -0.00035 -0.00063
Cl17 0.00033 0.00004 -0.00315
Cl18 0.00021 -0.00002 0.01186
Cl19 0.01111 -0.01121 -0.00527
Cl20 -0.00010 -0.00022 -0.00041
Cl21 0.00005 0.00009 -0.00081
Cl22 0.00949 -0.00949 -0.00151
Cl23 0.00010 0.00000 0.09267
Cl24 -0.00005 -0.00011 -0.00180
Cl25 -0.00019 0.00048 -0.00068
Cl26 0.00428 0.00438 0.00138
Cl27 -0.00020 -0.00065 -0.00094
Cl28 0.00019 -0.00012 -0.00076
Cl29 0.00006 -0.00023 -0.00171
Cl30 0.00062 -0.00014 0.00111
Cl31 -0.00023 0.00009 -0.00025
Cl32 -0.00048 -0.00022 -0.00075
Cl33 0.00904 0.00914 -0.00173
Cl34 -0.00056 0.00028 -0.00136
Cl35 -0.00022 0.00041 -0.00189
Cl36 -0.00018 0.00009 -0.00647
Ca1 -0.00040 0.00016 0.00208
Ca2 -0.00042 0.00031 0.00228
Sr1 0.00006 0.00016 0.00234
Sr2 0.00006 0.00014 0.00075
Cs1 0.00019 -0.00003 -0.00615
Cs2 -0.00001 0.00004 0.00081
Cs3 -0.00007 0.00003 0.00125
Cs4 -0.00031 -0.00005 0.00157
Cs5 -0.00002 0.00016 0.00070
Cs6 -0.00005 -0.00013 0.00058
Cs7 -0.00006 -0.00001 -0.00621
Cs8 -0.00006 0.00007 0.00083
Cs9 0.00005 0.00005 0.00119
Cs10 -0.00015 -0.00001 0.00162
Cs11 0.00002 0.00029 0.00071
Cs12 -0.00002 -0.00011 0.00062
Eu1 -0.00014 -0.00006 0.00385
Eu2 0.00015 -0.00008 0.00323
Hg1 -0.00053 -0.00015 -0.05865
Hg2 0.00012 0.00044 -0.00839
Hg3 0.00038 -0.00032 -0.00704
Hg4 0.00194 -0.00176 -0.01398
Pb1 0.00087 0.00012 0.00277
Pb2 -0.00053 -0.00034 0.00205

Cl24 moved by 0.01500 0.00000 -0.00001; energy -214750.446964
Cl1 -0.00039 0.00040 0.00032
Cl2 0.00011 0.00027 0.00152
Cl3 0.00036 0.00109 0.00194
Cl4 0.00060 -0.00064 -0.00003
Cl5 0.00008 -0.00002 -0.00225
Cl6 0.00055 -0.00004 0.00059
Cl7 -0.00020 -0.00015 0.00027
Cl8 0.00019 0.00026 0.00054
Cl9 0.00021 0.00040 -0.00008
Cl10 0.00160 -0.00153 0.00249
Cl11 0.00013 -0.00019 0.00008
Cl12 -0.00005 -0.00002 -0.00135
Cl13 0.00020 -0.00011 0.00094
Cl14 0.00018 -0.00017 0.00026
Cl15 0.00088 0.00093 0.00010
Cl16 0.00062 -0.00022 0.00023
Cl17 0.00047 0.00004 -0.00088
Cl18 0.00020 -0.00002 0.00136
Cl19 -0.00180 0.00185 0.00050
Cl20 -0.00011 -0.00021 -0.00110
Cl21 0.00053 0.00150 -0.00179
Cl22 -0.00051 0.00056 0.00029
Cl23 0.00002 -0.00001 -0.00320
Cl24 -0.01042 -0.00011 0.00031
Cl25 0.00014 0.00012 0.00021
Cl26 -0.00053 -0.00042 0.00041
Cl27 -0.00008 -0.00053 -0.00012
Cl28 0.00189 -0.00154 -0.00232
Cl29 -0.00002 -0.00023 0.00036
Cl30 0.00062 -0.00014 -0.00059
Cl31 -0.00032 0.00012 -0.00051
Cl32 -0.00012 0.00010 0.00013
Cl33 -0.00097 -0.00083 0.00016
Cl34 -0.00044 0.00015 -0.00050
Cl35 -0.00014 0.00046 0.00008
Cl36 -0.00018 0.00009 0.00017
Ca1 0.00302 0.00018 -0.00041
Ca2 -0.00041 0.00031 0.00058
Sr1 -0.00204 0.00082 0.00011
Sr2 0.00006 0.00014 -0.00011
Cs1 0.00019 -0.00003 0.00043
Cs2 0.00004 -0.00002 -0.00038
Cs3 -0.00035 -0.00009 -0.00006
Cs4 -0.00032 -0.00005 0.00044
Cs5 0.00008 0.00017 -0.00047
Cs6 -0.00006 -0.00013 -0.00063
Cs7 -0.00006 -0.00001 0.00038
Cs8 0.00157 0.00005 -0.00036
Cs9 0.00033 0.00005 -0.00012
Cs10 -0.00015 0.00000 0.00048
Cs11 -0.00009 0.00035 -0.00046
Cs12 -0.00001 -0.00011 -0.00060
Eu1 -0.00014 -0.00006 0.00050
Eu2 0.00016 -0.00008 0.00063
Hg1 -0.00042 -0.00020 0.00063
Hg2 0.00013 0.00043 -0.00124
Hg3 0.00039 -0.00032 0.00114
Hg4 0.00193 -0.00176 0.00120
Pb1 0.00439 0.00004 0.00027
Pb2 -0.00171 -0.00078 -0.00044

Cl24 moved by -0.01500 0.00000 0.00001; energy -214750.446966
Cl1 -0.00039 0.00040 0.00032
Cl2 0.00011 0.00026 -0.00106
Cl3 -0.00054 -0.00171 -0.00183
Cl4 0.00060 -0.00064 -0.00003
Cl5 0.00008 -0.00002 -0.00225
Cl6 -0.00047 0.00001 0.00061
Cl7 -0.00020 -0.00015 0.00028
Cl8 0.00019 0.00026 0.00054
Cl9 0.00020 0.00040 -0.00008
Cl10 -0.00177 0.00127 -0.00250
Cl11 -0.00040 0.00001 0.00008
Cl12 -0.00005 -0.00002 -0.00135
Cl13 0.00033 -0.00013 -0.00085
Cl14 0.00019 -0.00017 0.00025
Cl15 0.00088 0.00093 0.00010
Cl16 0.00062 -0.00022 0.00023
Cl17 0.00021 0.00004 -0.00091
Cl18 0.00020 -0.00002 0.00136
Cl19 -0.00180 0.00185 0.00049
Cl20 -0.00009 -0.00023 0.00152
Cl21 -0.00038 -0.00131 0.00199
Cl22 -0.00051 0.00056 0.00029
Cl23 0.00002 -0.00001 -0.00320
Cl24 0.01034 -0.00011 0.00035
Cl25 0.00014 0.00012 0.00020
Cl26 -0.00053 -0.00042 0.00040
Cl27 -0.00009 -0.00053 -0.00013
Cl28 -0.00148 0.00126 0.00265
Cl29 0.00015 -0.00023 0.00036
Cl30 0.00062 -0.00014 -0.00059
Cl31 -0.00016 0.00007 0.00126
Cl32 -0.00012 0.00011 0.00013
Cl33 -0.00097 -0.00083 0.00016
Cl34 -0.00044 0.00016 -0.00051
Cl35 -0.00030 0.00036 0.00009
Cl36 -0.00018 0.00009 0.00016
Ca1 -0.00383 0.00014 -0.00036
Ca2 -0.00042 0.00031 0.00058
Sr1 0.00216 -0.00049 0.00011
Sr2 0.00005 0.00015 -0.00011
Cs1 0.00019 -0.00003 0.00043
Cs2 -0.00003 0.00009 -0.00039
Cs3 0.00021 0.00014 -0.00006
Cs4 -0.00032 -0.00005 0.00044
Cs5 -0.00011 0.00015 -0.00047
Cs6 -0.00006 -0.00013 -0.00063
Cs7 -0.00006 -0.00001 0.00038
Cs8 -0.00168 0.00009 -0.00037
Cs9 -0.00023 0.00006 -0.00012
Cs10 -0.00015 0.00000 0.00048
Cs11 0.00012 0.00022 -0.00046
Cs12 -0.00001 -0.00011 -0.00060
Eu1 -0.00015 -0.00006 0.00050
Eu2 0.00015 -0.00008 0.00064
Hg1 -0.00042 -0.00020 0.00063
Hg2 0.00013 0.00043 -0.00123
Hg3 0.00039 -0.00032 0.00115
Hg4 0.00193 -0.00176 0.00120
Pb1 -0.00266 0.00019 0.00021
Pb2 0.00065 0.00010 -0.00046

Cl24 moved by 0.00001 0.01500 0.00000; energy -214750.446963
Cl1 -0.00039 0.00040 0.00032
Cl2 0.00010 0.00020 0.00113
Cl3 0.00133 0.00137 0.00255
Cl4 0.00060 -0.00064 -0.00003
Cl5 0.00008 -0.00002 -0.00225
Cl6 0.00006 0.00049 0.00060
Cl7 -0.00020 -0.00015 0.00028
Cl8 0.00019 0.00026 0.00054
Cl9 0.00021 0.00040 -0.00009
Cl10 -0.00149 0.00033 -0.00191
Cl11 -0.00003 0.00017 0.00008
Cl12 -0.00005 -0.00002 -0.00135
Cl13 0.00024 -0.00012 -0.00128
Cl14 0.00019 -0.00017 0.00025
Cl15 0.00088 0.00093 0.00010
Cl16 0.00062 -0.00021 0.00023
Cl17 0.00033 0.00017 -0.00089
Cl18 0.00020 -0.00002 0.00136
Cl19 -0.00180 0.00185 0.00049
Cl20 -0.00012 -0.00031 -0.00067
Cl21 0.00146 0.00178 -0.00238
Cl22 -0.00051 0.00056 0.00029
Cl23 0.00002 -0.00001 -0.00320
Cl24 -0.00005 -0.01051 0.00034
Cl25 0.00015 0.00012 0.00020
Cl26 -0.00053 -0.00042 0.00040
Cl27 -0.00008 -0.00053 -0.00012
Cl28 -0.00120 0.00030 0.00204
Cl29 0.00007 -0.00032 0.00036
Cl30 0.00062 -0.00014 -0.00059
Cl31 -0.00023 0.00008 0.00166
Cl32 -0.00012 0.00011 0.00013
Cl33 -0.00097 -0.00083 0.00016
Cl34 -0.00044 0.00016 -0.00050
Cl35 -0.00027 0.00049 0.00008
Cl36 -0.00018 0.00009 0.00016
Ca1 -0.00042 0.00358 -0.00038
Ca2 -0.00042 0.00031 0.00058
Sr1 -0.00059 -0.00194 0.00012
Sr2 0.00006 0.00015 -0.00011
Cs1 0.00019 -0.00003 0.00043
Cs2 0.00001 0.00166 -0.00038
Cs3 -0.00006 0.00031 -0.00006
Cs4 -0.00032 -0.00005 0.00044
Cs5 -0.00008 0.00006 -0.00047
Cs6 -0.00006 -0.00013 -0.00063
Cs7 -0.00006 -0.00001 0.00038
Cs8 0.00000 0.00011 -0.00037
Cs9 0.00017 -0.00023 -0.00012
Cs10 -0.00015 0.00000 0.00048
Cs11 0.00001 0.00039 -0.00046
Cs12 -0.00002 -0.00011 -0.00060
Eu1 -0.00015 -0.00006 0.00050
Eu2 0.00015 -0.00007 0.00063
Hg1 -0.00042 -0.00020 0.00063
Hg2 0.00013 0.00043 -0.00124
Hg3 0.00039 -0.00032 0.00114
Hg4 0.00193 -0.00176 0.00120
Pb1 0.00094 0.00364 0.00024
Pb2 -0.00009 -0.00152 -0.00045

Cl24 moved by -0.00001 -0.01500 0.00000; energy -214750.446967
Cl1 -0.00039 0.00040 0.00032
Cl2 0.00012 0.00035 -0.00064
Cl3 -0.00147 -0.00200 -0.00241
Cl4 0.00060 -0.00064 -0.00003
Cl5 0.00008 -0.00002 -0.00225
Cl6 0.00002 -0.00052 0.00060
Cl7 -0.00020 -0.00015 0.00028
Cl8 0.00019 0.00026 0.00054
Cl9 0.00020 0.00040 -0.00008
Cl10 0.00132 -0.00056 0.00186
Cl11 -0.00023 -0.00036 0.00008
Cl12 -0.00005 -0.00002 -0.00135
Cl13 0.00026 -0.00012 0.00134
Cl14 0.00018 -0.00017 0.00026
Cl15 0.00088 0.00093 0.00010
Cl16 0.00062 -0.00022 0.00023
Cl17 0.00034 -0.00009 -0.00091
Cl18 0.00020 -0.00002 0.00136
Cl19 -0.00180 0.00185 0.00049
Cl20 -0.00008 -0.00016 0.00112
Cl21 -0.00133 -0.00158 0.00261
Cl22 -0.00051 0.00056 0.00029
Cl23 0.00002 -0.00001 -0.00320
Cl24 -0.00004 0.01029 0.00032
Cl25 0.00014 0.00012 0.00020
Cl26 -0.00053 -0.00042 0.00040
Cl27 -0.00009 -0.00053 -0.00013
Cl28 0.00161 -0.00061 -0.00174
Cl29 0.00006 -0.00014 0.00035
Cl30 0.00062 -0.00014 -0.00059
Cl31 -0.00023 0.00011 -0.00092
Cl32 -0.00013 0.00010 0.00013
Cl33 -0.00097 -0.00083 0.00016
Cl34 -0.00044 0.00015 -0.00050
Cl35 -0.00017 0.00033 0.00008
Cl36 -0.00018 0.00009 0.00016
Ca1 -0.00038 -0.00327 -0.00039
Ca2 -0.00041 0.00031 0.00058
Sr1 0.00071 0.00226 0.00011
Sr2 0.00005 0.00014 -0.00011
Cs1 0.00019 -0.00003 0.00043
Cs2 -0.00003 -0.00159 -0.00039
Cs3 -0.00008 -0.00025 -0.00006
Cs4 -0.00032 -0.00005 0.00044
Cs5 0.00005 0.00026 -0.00047
Cs6 -0.00006 -0.00013 -0.00063
Cs7 -0.00006 -0.00001 0.00038
Cs8 -0.00011 0.00002 -0.00036
Cs9 -0.00006 0.00033 -0.00012
Cs10 -0.00015 0.00000 0.00048
Cs11 0.00003 0.00019 -0.00046
Cs12 -0.00001 -0.00011 -0.00060
Eu1 -0.00015 -0.00007 0.00050
Eu2 0.00016 -0.00009 0.00063
Hg1 -0.00042 -0.00020 0.00063
Hg2 0.00013 0.00043 -0.00123
Hg3 0.00039 -0.00032 0.00115
Hg4 0.00193 -0.00176 0.00120
Pb1 0.00079 -0.00341 0.00023
Pb2 -0.00097 0.00084 -0.00044

Cl24 moved by 0.00001 0.00000 0.01500; energy -214750.446442
Cl1 -0.00027 0.00028 0.00115
Cl2 0.00360 0.00220 -0.00167
Cl3 0.00280 0.00407 0.00135
Cl4 0.00062 -0.00067 0.00082
Cl5 0.00008 -0.00002 -0.00007
Cl6 0.00003 -0.00002 -0.00767
Cl7 -0.00011 -0.00022 0.00154
Cl8 0.00016 0.00023 0.00143
Cl9 0.00058 0.00070 0.00101
Cl10 0.00431 -0.00301 0.00130
Cl11 -0.00013 -0.00009 0.00148
Cl12 -0.00005 -0.00002 0.00158
Cl13 0.00218 -0.00362 -0.00186
Cl14 0.00025 -0.00008 0.00152
Cl15 0.00091 0.00095 0.00095
Cl16 0.00092 -0.00059 0.00132
Cl17 0.00037 0.00003 0.01344
Cl18 0.00020 -0.00002 0.00367
Cl19 -0.00193 0.00198 0.00132
Cl20 -0.00359 -0.00216 -0.00167
Cl21 -0.00282 -0.00429 0.00141
Cl22 -0.00053 0.00058 0.00114
Cl23 0.00003 -0.00001 -0.00108
Cl24 -0.00013 -0.00011 -0.08064
Cl25 0.00006 0.00019 0.00146
Cl26 -0.00050 -0.00039 0.00130
Cl27 -0.00046 -0.00083 0.00096
Cl28 -0.00418 0.00274 0.00146
Cl29 0.00007 -0.00023 0.00605
Cl30 0.00062 -0.00014 0.00173
Cl31 -0.00217 0.00358 -0.00152
Cl32 -0.00019 0.00002 0.00139
Cl33 -0.00100 -0.00085 0.00101
Cl34 -0.00074 0.00053 0.00058
Cl35 -0.00022 0.00041 -0.00047
Cl36 -0.00018 0.00009 0.00273
Ca1 -0.00039 0.00017 0.02907
Ca2 -0.00042 0.00031 -0.00134
Sr1 0.00007 0.00017 0.00472
Sr2 0.00005 0.00014 -0.00299
Cs1 0.00019 -0.00003 -0.00073
Cs2 -0.00001 0.00004 0.00738
Cs3 -0.00007 0.00003 -0.00161
Cs4 -0.00032 -0.00005 -0.00104
Cs5 -0.00002 0.00017 -0.00113
Cs6 -0.00006 -0.00013 -0.00215
Cs7 -0.00006 -0.00001 -0.00077
Cs8 -0.00005 0.00008 0.00740
Cs9 0.00005 0.00005 -0.00167
Cs10 -0.00015 0.00000 -0.00100
Cs11 0.00002 0.00028 -0.00112
Cs12 -0.00002 -0.00011 -0.00212
Eu1 -0.00015 -0.00006 -0.00318
Eu2 0.00016 -0.00008 -0.00413
Hg1 -0.00042 -0.00019 -0.00206
Hg2 0.00013 0.00043 -0.00409
Hg3 0.00038 -0.00032 -0.00190
Hg4 0.00193 -0.00176 -0.00149
Pb1 0.00089 0.00012 0.02196
Pb2 -0.00052 -0.00034 0.00553

Cl24 moved by -0.00001 0.00000 -0.01500; energy -214750.446435
Cl1 -0.00052 0.00053 -0.00050
Cl2 -0.00341 -0.00168 0.00222
Cl3 -0.00293 -0.00465 -0.00127
Cl4 0.00057 -0.00062 -0.00088
Cl5 0.00007 -0.00002 -0.00443
Cl6 0.00004 -0.00001 0.00888
Cl7 -0.00028 -0.00009 -0.00099
Cl8 0.00022 0.00029 -0.00035
Cl9 -0.00018 0.00009 -0.00118
Cl10 -0.00443 0.00274 -0.00136
Cl11 -0.00013 -0.00009 -0.00135
Cl12 -0.00005 -0.00001 -0.00430
Cl13 -0.00169 0.00342 0.00202
Cl14 0.00012 -0.00025 -0.00101
Cl15 0.00086 0.00090 -0.00075
Cl16 0.00031 0.00016 -0.00086
Cl17 0.00030 0.00005 -0.01557
Cl18 0.00019 -0.00002 -0.00096
Cl19 -0.00168 0.00172 -0.00033
Cl20 0.00343 0.00173 0.00218
Cl21 0.00293 0.00444 -0.00124
Cl22 -0.00048 0.00053 -0.00056
Cl23 0.00002 -0.00001 -0.00533
Cl24 0.00004 -0.00011 0.08061
Cl25 0.00023 0.00005 -0.00107
Cl26 -0.00056 -0.00045 -0.00048
Cl27 0.00030 -0.00022 -0.00121
Cl28 0.00455 -0.00300 -0.00118
Cl29 0.00006 -0.00023 -0.00525
Cl30 0.00062 -0.00014 -0.00291
Cl31 0.00172 -0.00343 0.00234
Cl32 -0.00006 0.00019 -0.00114
Cl33 -0.00095 -0.00080 -0.00069
Cl34 -0.00013 -0.00022 -0.00159
Cl35 -0.00023 0.00041 0.00067
Cl36 -0.00018 0.00009 -0.00241
Ca1 -0.00042 0.00014 -0.02687
Ca2 -0.00041 0.00031 0.00248
Sr1 0.00006 0.00016 -0.00443
Sr2 0.00006 0.00014 0.00278
Cs1 0.00019 -0.00003 0.00159
Cs2 -0.00001 0.00003 -0.00815
Cs3 -0.00007 0.00003 0.00151
Cs4 -0.00032 -0.00005 0.00191
Cs5 -0.00002 0.00015 0.00017
Cs6 -0.00006 -0.00013 0.00089
Cs7 -0.00006 -0.00001 0.00155
Cs8 -0.00006 0.00006 -0.00813
Cs9 0.00005 0.00005 0.00146
Cs10 -0.00014 0.00000 0.00195
Cs11 0.00002 0.00029 0.00018
Cs12 -0.00001 -0.00011 0.00093
Eu1 -0.00014 -0.00006 0.00416
Eu2 0.00015 -0.00008 0.00540
Hg1 -0.00041 -0.00020 0.00334
Hg2 0.00013 0.00043 0.00163
Hg3 0.00039 -0.00032 0.00422
Hg4 0.00193 -0.00176 0.00390
Pb1 0.00083 0.00011 -0.02357
Pb2 -0.00054 -0.00035 -0.00650

Cl25 moved by 0.01500 0.00000 -0.00001; energy -214750.446604
Cl1 -0.00037 0.00038 0.00033
Cl2 0.00010 0.00026 0.00025
Cl3 0.00023 -0.00024 -0.00005
Cl4 0.00124 -0.00098 0.00001
Cl5 0.00008 -0.00001 -0.00252
Cl6 0.00004 -0.00002 0.00072
Cl7 0.00824 -0.00298 0.00039
Cl8 0.00022 0.00029 0.00053
Cl9 0.00020 0.00040 -0.00009
Cl10 0.00023 -0.00025 0.00003
Cl11 0.00113 -0.00089 0.00308
Cl12 -0.00005 -0.00002 -0.00135
Cl13 0.00025 -0.00012 0.00005
Cl14 0.00884 0.00136 0.00031
Cl15 0.00137 0.00124 0.00010
Cl16 0.00062 -0.00022 0.00022
Cl17 0.00034 0.00004 -0.00095
Cl18 0.00118 -0.00064 -0.00224
Cl19 -0.00183 0.00187 0.00050
Cl20 -0.00009 -0.00022 0.00023
Cl21 -0.00032 0.00005 -0.00009
Cl22 -0.00098 0.00085 0.00028
Cl23 0.00002 -0.00001 -0.00287
Cl24 -0.00005 -0.00011 0.00026
Cl25 -0.05835 0.03759 0.00120
Cl26 -0.00056 -0.00045 0.00039
Cl27 -0.00008 -0.00053 -0.00013
Cl28 -0.00006 0.00000 0.00020
Cl29 0.00010 -0.00091 -0.00119
Cl30 0.00062 -0.00014 -0.00061
Cl31 -0.00023 0.00009 0.00038
Cl32 -0.00168 -0.00145 0.00018
Cl33 -0.00153 -0.00113 0.00021
Cl34 -0.00044 0.00016 -0.00051
Cl35 -0.00022 0.00041 0.00009
Cl36 -0.00010 -0.00067 0.00239
Ca1 -0.00040 0.00010 0.00045
Ca2 -0.00042 0.00031 0.00059
Sr1 0.00008 0.00017 -0.00096
Sr2 0.02943 -0.01674 0.00023
Cs1 0.00019 -0.00002 0.00040
Cs2 -0.00001 0.00003 -0.00038
Cs3 -0.00057 -0.00051 -0.00096
Cs4 -0.00032 -0.00005 0.00044
Cs5 -0.00002 0.00016 -0.00046
Cs6 -0.00053 -0.00062 0.00020
Cs7 -0.00006 -0.00001 0.00039
Cs8 -0.00006 0.00008 -0.00033
Cs9 0.00185 0.00107 -0.00253
Cs10 -0.00015 0.00000 0.00048
Cs11 0.00002 0.00029 -0.00045
Cs12 0.00137 0.00047 0.00102
Eu1 0.00870 -0.01538 -0.00044
Eu2 0.00015 -0.00008 0.00065
Hg1 -0.00037 -0.00020 0.00208
Hg2 0.00014 0.00036 -0.00224
Hg3 0.00039 -0.00032 0.00121
Hg4 0.00193 -0.00176 0.00116
Pb1 0.00086 0.00012 0.00020
Pb2 -0.00053 -0.00034 -0.00047

Cl25 moved by -0.01500 0.00000 0.00001; energy -214750.446591
Cl1 -0.00042 0.00043 0.00032
Cl2 0.00011 0.00027 0.00026
Cl3 -0.00039 -0.00038 0.00014
Cl4 -0.00005 -0.00031 -0.00007
Cl5 0.00007 -0.00002 -0.00198
Cl6 0.00004 -0.00001 0.00048
Cl7 -0.00867 0.00277 0.00016
Cl8 0.00016 0.00023 0.00055
Cl9 0.00020 0.00040 -0.00008
Cl10 -0.00041 0.00001 -0.00009
Cl11 -0.00139 0.00072 -0.00297
Cl12 -0.00005 -0.00002 -0.00135
Cl13 0.00026 -0.00012 0.00006
Cl14 -0.00846 -0.00176 0.00020
Cl15 0.00039 0.00061 0.00010
Cl16 0.00062 -0.00022 0.00023
Cl17 0.00034 0.00004 -0.00090
Cl18 -0.00078 0.00061 0.00499
Cl19 -0.00178 0.00183 0.00049
Cl20 -0.00010 -0.00023 0.00024
Cl21 0.00046 0.00015 0.00027
Cl22 -0.00003 0.00026 0.00029
Cl23 0.00003 0.00000 -0.00353
Cl24 -0.00005 -0.00011 0.00043
Cl25 0.06046 -0.03817 -0.00076
Cl26 -0.00050 -0.00039 0.00042
Cl27 -0.00008 -0.00053 -0.00012
Cl28 0.00047 -0.00029 0.00008
Cl29 0.00001 0.00045 0.00193
Cl30 0.00062 -0.00014 -0.00058
Cl31 -0.00024 0.00010 0.00039
Cl32 0.00146 0.00169 0.00008
Cl33 -0.00041 -0.00053 0.00011
Cl34 -0.00044 0.00016 -0.00050
Cl35 -0.00022 0.00041 0.00009
Cl36 -0.00027 0.00086 -0.00207
Ca1 -0.00041 0.00022 -0.00105
Ca2 -0.00042 0.00031 0.00057
Sr1 0.00004 0.00015 0.00120
Sr2 -0.03124 0.01828 -0.00045
Cs1 0.00019 -0.00003 0.00046
Cs2 -0.00001 0.00004 -0.00039
Cs3 0.00042 0.00056 0.00085
Cs4 -0.00032 -0.00005 0.00043
Cs5 -0.00002 0.00016 -0.00048
Cs6 0.00040 0.00035 -0.00147
Cs7 -0.00006 0.00000 0.00037
Cs8 -0.00005 0.00007 -0.00040
Cs9 -0.00174 -0.00093 0.00223
Cs10 -0.00015 0.00000 0.00047
Cs11 0.00002 0.00029 -0.00047
Cs12 -0.00139 -0.00067 -0.00217
Eu1 -0.00886 0.01468 0.00143
Eu2 0.00015 -0.00008 0.00062
Hg1 -0.00047 -0.00019 -0.00082
Hg2 0.00012 0.00051 -0.00023
Hg3 0.00039 -0.00032 0.00108
Hg4 0.00193 -0.00176 0.00124
Pb1 0.00086 0.00011 0.00012
Pb2 -0.00053 -0.00034 -0.00044

Cl25 moved by 0.00001 0.01500 0.00000; energy -214750.446600
Cl1 -0.00043 0.00044 0.00031
Cl2 0.00011 0.00027 0.00024
Cl3 -0.00015 -0.00072 -0.00011
Cl4 0.00026 0.00002 0.00001
Cl5 0.00007 -0.00002 -0.00200
Cl6 0.00004 -0.00001 0.00048
Cl7 -0.00302 0.00886 0.00004
Cl8 0.00017 0.00024 0.00054
Cl9 0.00020 0.00040 -0.00010
Cl10 -0.00023 0.00019 0.00006
Cl11 -0.00097 -0.00001 -0.00163
Cl12 -0.00005 -0.00002 -0.00139
Cl13 0.00026 -0.00012 0.00004
Cl14 -0.00140 -0.00172 0.00024
Cl15 0.00058 0.00036 0.00015
Cl16 0.00062 -0.00022 0.00021
Cl17 0.00034 0.00004 -0.00095
Cl18 -0.00046 0.00007 0.00369
Cl19 -0.00177 0.00181 0.00048
Cl20 -0.00010 -0.00023 0.00022
Cl21 0.00015 0.00043 0.00002
Cl22 -0.00021 0.00007 0.00029
Cl23 0.00003 0.00000 -0.00356
Cl24 -0.00005 -0.00011 0.00041
Cl25 0.03758 -0.05896 0.00036
Cl26 -0.00051 -0.00040 0.00040
Cl27 -0.00008 -0.00053 -0.00014
Cl28 0.00035 -0.00041 0.00023
Cl29 -0.00061 0.00084 0.00313
Cl30 0.00062 -0.00014 -0.00062
Cl31 -0.00024 0.00010 0.00037
Cl32 0.00144 0.00877 0.00007
Cl33 -0.00065 -0.00032 0.00017
Cl34 -0.00044 0.00016 -0.00052
Cl35 -0.00022 0.00041 0.00004
Cl36 -0.00092 0.00127 -0.00338
Ca1 -0.00039 0.00019 -0.00140
Ca2 -0.00042 0.00031 0.00062
Sr1 0.00000 0.00017 0.00088
Sr2 -0.01495 0.00908 -0.00040
Cs1 0.00019 -0.00003 0.00039
Cs2 -0.00001 0.00004 -0.00037
Cs3 -0.00055 -0.00043 -0.00096
Cs4 -0.00032 -0.00005 0.00046
Cs5 -0.00002 0.00016 -0.00045
Cs6 -0.00046 -0.00053 0.00013
Cs7 -0.00006 -0.00001 0.00039
Cs8 -0.00005 0.00007 -0.00032
Cs9 0.00098 0.00177 -0.00250
Cs10 -0.00015 0.00000 0.00049
Cs11 0.00002 0.00029 -0.00044
Cs12 0.00045 0.00115 0.00092
Eu1 -0.01717 0.02925 0.00205
Eu2 0.00015 -0.00008 0.00068
Hg1 -0.00050 -0.00019 -0.00039
Hg2 0.00013 0.00048 0.00022
Hg3 0.00039 -0.00032 0.00112
Hg4 0.00193 -0.00176 0.00129
Pb1 0.00086 0.00011 0.00018
Pb2 -0.00053 -0.00034 -0.00039

Cl25 moved by -0.00001 -0.01500 0.00000; energy -214750.446587
Cl1 -0.00036 0.00037 0.00034
Cl2 0.00011 0.00026 0.00026
Cl3 -0.00001 0.00010 0.00020
Cl4 0.00094 -0.00131 -0.00007
Cl5 0.00008 -0.00001 -0.00250
Cl6 0.00004 -0.00002 0.00073
Cl7 0.00272 -0.00921 0.00052
Cl8 0.00021 0.00028 0.00054
Cl9 0.00020 0.00040 -0.00007
Cl10 0.00006 -0.00043 -0.00012
Cl11 0.00071 -0.00019 0.00178
Cl12 -0.00005 -0.00002 -0.00131
Cl13 0.00025 -0.00011 0.00007
Cl14 0.00179 0.00141 0.00027
Cl15 0.00119 0.00150 0.00005
Cl16 0.00062 -0.00022 0.00024
Cl17 0.00034 0.00004 -0.00090
Cl18 0.00086 -0.00012 -0.00099
Cl19 -0.00184 0.00189 0.00051
Cl20 -0.00009 -0.00022 0.00024
Cl21 -0.00001 -0.00023 0.00017
Cl22 -0.00081 0.00104 0.00029
Cl23 0.00002 -0.00001 -0.00285
Cl24 -0.00004 -0.00011 0.00028
Cl25 -0.03815 0.06108 0.00012
Cl26 -0.00055 -0.00044 0.00040
Cl27 -0.00008 -0.00053 -0.00011
Cl28 0.00006 0.00011 0.00006
Cl29 0.00075 -0.00130 -0.00242
Cl30 0.00062 -0.00014 -0.00057
Cl31 -0.00023 0.00009 0.00040
Cl32 -0.00174 -0.00856 0.00019
Cl33 -0.00129 -0.00134 0.00015
Cl34 -0.00044 0.00016 -0.00049
Cl35 -0.00022 0.00041 0.00013
Cl36 0.00057 -0.00109 0.00373
Ca1 -0.00041 0.00013 0.00081
Ca2 -0.00042 0.00031 0.00054
Sr1 0.00012 0.00015 -0.00065
Sr2 0.01450 -0.00865 0.00018
Cs1 0.00018 -0.00003 0.00047
Cs2 0.00000 0.00003 -0.00040
Cs3 0.00041 0.00047 0.00085
Cs4 -0.00032 -0.00005 0.00042
Cs5 -0.00002 0.00016 -0.00049
Cs6 0.00034 0.00026 -0.00140
Cs7 -0.00005 -0.00001 0.00037
Cs8 -0.00006 0.00007 -0.00041
Cs9 -0.00085 -0.00166 0.00220
Cs10 -0.00015 0.00000 0.00046
Cs11 0.00002 0.00029 -0.00048
Cs12 -0.00046 -0.00136 -0.00207
Eu1 0.01816 -0.03134 -0.00112
Eu2 0.00015 -0.00008 0.00060
Hg1 -0.00034 -0.00020 0.00166
Hg2 0.00013 0.00039 -0.00269
Hg3 0.00039 -0.00032 0.00117
Hg4 0.00193 -0.00176 0.00111
Pb1 0.00086 0.00011 0.00014
Pb2 -0.00053 -0.00034 -0.00052

Cl25 moved by 0.00001 0.00000 0.01500; energy -214750.446918
Cl1 -0.00036 0.00037 0.00069
Cl2 0.00011 0.00027 0.00065
Cl3 -0.00020 -0.00007 0.00067
Cl4 0.00081 -0.00035 0.00055
Cl5 0.00007 -0.00001 -0.00126
Cl6 0.00004 -0.00001 0.00183
Cl7 -0.00033 0.00009 -0.00168
Cl8 0.00016 0.00022 0.00093
Cl9 0.00019 0.00040 0.00044
Cl10 -0.00022 -0.00027 0.00052
Cl11 0.00159 -0.00127 0.00021
Cl12 -0.00005 -0.00002 -0.00026
Cl13 0.00026 -0.00012 0.00045
Cl14 0.00012 -0.00021 -0.00250
Cl15 0.00097 0.00070 0.00043
Cl16 0.00062 -0.00021 0.00076
Cl17 0.00034 0.00004 0.00039
Cl18 -0.00122 0.00094 0.00181
Cl19 -0.00183 0.00188 0.00086
Cl20 -0.00010 -0.00023 0.00063
Cl21 0.00028 -0.00006 0.00073
Cl22 -0.00057 0.00040 0.00064
Cl23 0.00004 -0.00002 -0.00232
Cl24 -0.00004 -0.00011 0.00160
Cl25 0.00086 0.00005 -0.01682
Cl26 -0.00049 -0.00038 0.00079
Cl27 -0.00007 -0.00053 0.00040
Cl28 0.00030 -0.00003 0.00059
Cl29 -0.00101 0.00134 0.00036
Cl30 0.00062 -0.00014 0.00051
Cl31 -0.00024 0.00010 0.00079
Cl32 -0.00010 0.00017 -0.00263
Cl33 -0.00112 -0.00067 0.00049
Cl34 -0.00044 0.00015 0.00002
Cl35 -0.00022 0.00041 0.00134
Cl36 0.00096 -0.00164 0.00049
Ca1 -0.00045 0.00023 -0.00148
Ca2 -0.00042 0.00031 -0.00081
Sr1 0.00012 0.00012 -0.00119
Sr2 0.00052 -0.00008 0.00525
Cs1 0.00019 -0.00002 -0.00013
Cs2 -0.00001 0.00004 -0.00112
Cs3 -0.00088 -0.00078 0.00047
Cs4 -0.00032 -0.00005 -0.00023
Cs5 -0.00002 0.00016 -0.00120
Cs6 0.00071 0.00064 -0.00017
Cs7 -0.00006 -0.00001 -0.00012
Cs8 -0.00006 0.00007 -0.00113
Cs9 -0.00234 -0.00231 0.00667
Cs10 -0.00015 0.00000 -0.00019
Cs11 0.00001 0.00029 -0.00119
Cs12 0.00154 0.00145 0.00472
Eu1 -0.00073 0.00104 0.00568
Eu2 0.00015 -0.00008 -0.00078
Hg1 -0.00055 -0.00010 -0.00045
Hg2 0.00022 0.00031 -0.00218
Hg3 0.00039 -0.00032 -0.00014
Hg4 0.00193 -0.00176 0.00000
Pb1 0.00086 0.00011 -0.00142
Pb2 -0.00053 -0.00034 -0.00200

Cl25 moved by -0.00001 0.00000 -0.01500; energy -214750.446912
Cl1 -0.00042 0.00043 -0.00004
Cl2 0.00011 0.00026 -0.00014
Cl3 0.00004 -0.00056 -0.00058
Cl4 0.00040 -0.00094 -0.00061
Cl5 0.00008 -0.00002 -0.00323
Cl6 0.00004 -0.00002 -0.00065
Cl7 -0.00007 -0.00038 0.00223
Cl8 0.00023 0.00030 0.00016
Cl9 0.00021 0.00040 -0.00061
Cl10 0.00005 0.00003 -0.00058
Cl11 -0.00189 0.00110 -0.00007
Cl12 -0.00005 -0.00001 -0.00244
Cl13 0.00025 -0.00012 -0.00034
Cl14 0.00025 -0.00012 0.00301
Cl15 0.00080 0.00115 -0.00023
Cl16 0.00062 -0.00023 -0.00030
Cl17 0.00034 0.00004 -0.00225
Cl18 0.00159 -0.00096 0.00091
Cl19 -0.00178 0.00182 0.00013
Cl20 -0.00010 -0.00022 -0.00016
Cl21 -0.00013 0.00027 -0.00055
Cl22 -0.00044 0.00072 -0.00007
Cl23 0.00001 0.00000 -0.00408
Cl24 -0.00005 -0.00011 -0.00094
Cl25 -0.00099 -0.00024 0.01726
Cl26 -0.00057 -0.00046 0.00002
Cl27 -0.00009 -0.00053 -0.00065
Cl28 0.00011 -0.00027 -0.00030
Cl29 0.00116 -0.00183 0.00037
Cl30 0.00062 -0.00014 -0.00169
Cl31 -0.00023 0.00009 -0.00001
Cl32 -0.00013 0.00004 0.00288
Cl33 -0.00083 -0.00099 -0.00017
Cl34 -0.00044 0.00017 -0.00103
Cl35 -0.00022 0.00041 -0.00118
Cl36 -0.00130 0.00178 -0.00015
Ca1 -0.00035 0.00009 0.00089
Ca2 -0.00041 0.00031 0.00196
Sr1 0.00000 0.00021 0.00144
Sr2 -0.00019 0.00024 -0.00546
Cs1 0.00018 -0.00003 0.00100
Cs2 -0.00001 0.00003 0.00035
Cs3 0.00075 0.00084 -0.00061
Cs4 -0.00032 -0.00005 0.00110
Cs5 -0.00002 0.00016 0.00025
Cs6 -0.00082 -0.00091 -0.00108
Cs7 -0.00005 0.00000 0.00089
Cs8 -0.00005 0.00008 0.00040
Cs9 0.00263 0.00260 -0.00725
Cs10 -0.00015 0.00000 0.00114
Cs11 0.00002 0.00029 0.00026
Cs12 -0.00143 -0.00154 -0.00563
Eu1 0.00032 -0.00094 -0.00468
Eu2 0.00015 -0.00008 0.00199
Hg1 -0.00029 -0.00029 0.00172
Hg2 0.00004 0.00055 -0.00028
Hg3 0.00039 -0.00032 0.00243
Hg4 0.00193 -0.00176 0.00240
Pb1 0.00087 0.00012 0.00175
Pb2 -0.00053 -0.00034 0.00110

Cl26 moved by 0.01500 0.00000 -0.00001; energy -214750.446639
Cl1 0.01581 -0.00573 0.00000
Cl2 0.00014 0.00029 0.00030
Cl3 -0.00008 -0.00031 0.00009
Cl4 -0.00091 0.00060 -0.00022
Cl5 0.00176 0.00264 0.01359
Cl6 0.00004 -0.00001 0.00074
Cl7 -0.00017 -0.00017 0.00031
Cl8 -0.00672 -0.00620 0.00062
Cl9 0.00096 0.00071 0.00033
Cl10 -0.00009 -0.00012 0.00001
Cl11 -0.00013 -0.00009 0.00018
Cl12 0.00190 0.00318 -0.01537
Cl13 0.00028 -0.00015 0.00009
Cl14 0.00021 -0.00014 0.00029
Cl15 -0.00036 -0.00014 -0.00014
Cl16 0.00109 -0.00066 0.00040
Cl17 0.00035 0.00005 -0.00141
Cl18 0.00021 0.00001 0.00230
Cl19 -0.00626 0.00838 0.00022
Cl20 -0.00013 -0.00025 0.00028
Cl21 0.00007 0.00010 0.00013
Cl22 0.00090 -0.00067 0.00003
Cl23 0.00101 0.00103 -0.00805
Cl24 -0.00005 -0.00011 0.00037
Cl25 0.00011 0.00014 0.00024
Cl26 -0.05310 -0.04146 0.00079
Cl27 -0.00066 -0.00082 0.00023
Cl28 0.00021 -0.00015 0.00018
Cl29 0.00006 -0.00023 0.00043
Cl30 0.00175 0.00092 0.00220
Cl31 -0.00026 0.00013 0.00043
Cl32 -0.00014 0.00007 0.00017
Cl33 0.00075 0.00054 0.00002
Cl34 -0.00098 0.00062 -0.00041
Cl35 -0.00022 0.00042 0.00043
Cl36 -0.00018 0.00008 -0.00052
Ca1 -0.00040 0.00016 -0.00039
Ca2 -0.00035 0.00034 -0.00119
Sr1 0.00006 0.00016 0.00000
Sr2 0.00006 0.00014 -0.00034
Cs1 0.00112 -0.00059 0.00227
Cs2 -0.00001 0.00003 -0.00044
Cs3 -0.00007 0.00003 -0.00012
Cs4 0.00095 -0.00097 -0.00158
Cs5 -0.00002 0.00016 -0.00059
Cs6 -0.00006 -0.00012 -0.00059
Cs7 -0.00003 0.00005 0.00190
Cs8 -0.00006 0.00007 -0.00042
Cs9 0.00005 0.00005 -0.00018
Cs10 0.00017 -0.00020 -0.00050
Cs11 0.00002 0.00029 -0.00062
Cs12 -0.00001 -0.00012 -0.00061
Eu1 -0.00015 -0.00006 0.00051
Eu2 0.00020 0.00007 0.00241
Hg1 -0.00042 -0.00024 0.00297
Hg2 0.00024 0.00062 -0.00427
Hg3 0.03956 0.03733 0.00042
Hg4 0.00146 0.00067 0.00262
Pb1 0.00086 0.00012 0.00017
Pb2 -0.00053 -0.00034 -0.00068

Cl26 moved by -0.01500 0.00000 0.00001; energy -214750.446647
Cl1 -0.01641 0.00651 0.00065
Cl2 0.00008 0.00025 0.00020
Cl3 -0.00008 -0.00031 0.00000
Cl4 0.00210 -0.00189 0.00016
Cl5 -0.00158 -0.00268 -0.01819
Cl6 0.00004 -0.00002 0.00046
Cl7 -0.00023 -0.00013 0.00024
Cl8 0.00715 0.00669 0.00046
Cl9 -0.00055 0.00010 -0.00050
Cl10 -0.00008 -0.00012 -0.00007
Cl11 -0.00013 -0.00009 -0.00003
Cl12 -0.00197 -0.00323 0.01278
Cl13 0.00023 -0.00009 0.00001
Cl14 0.00016 -0.00020 0.00022
Cl15 0.00212 0.00200 0.00035
Cl16 0.00014 0.00022 0.00005
Cl17 0.00033 0.00003 -0.00044
Cl18 0.00019 -0.00004 0.00042
Cl19 0.00252 -0.00455 0.00077
Cl20 -0.00007 -0.00020 0.00018
Cl21 0.00007 0.00010 0.00005
Cl22 -0.00191 0.00178 0.00055
Cl23 -0.00096 -0.00103 0.00157
Cl24 -0.00005 -0.00011 0.00031
Cl25 0.00017 0.00010 0.00016
Cl26 0.05352 0.04263 -0.00003
Cl27 0.00049 -0.00024 -0.00048
Cl28 0.00020 -0.00014 0.00010
Cl29 0.00006 -0.00023 0.00031
Cl30 -0.00050 -0.00117 -0.00332
Cl31 -0.00021 0.00006 0.00034
Cl32 -0.00010 0.00014 0.00009
Cl33 -0.00268 -0.00219 0.00031
Cl34 0.00010 -0.00030 -0.00059
Cl35 -0.00022 0.00041 -0.00025
Cl36 -0.00018 0.00010 0.00085
Ca1 -0.00040 0.00016 -0.00021
Ca2 -0.00049 0.00029 0.00233
Sr1 0.00006 0.00016 0.00024
Sr2 0.00006 0.00014 0.00012
Cs1 -0.00078 0.00057 -0.00146
Cs2 -0.00001 0.00003 -0.00032
Cs3 -0.00007 0.00003 0.00000
Cs4 -0.00162 0.00091 0.00252
Cs5 -0.00001 0.00016 -0.00035
Cs6 -0.00005 -0.00014 -0.00067
Cs7 -0.00005 -0.00008 -0.00118
Cs8 -0.00006 0.00007 -0.00030
Cs9 0.00005 0.00005 -0.00006
Cs10 -0.00042 0.00016 0.00150
Cs11 0.00001 0.00028 -0.00030
Cs12 -0.00002 -0.00010 -0.00059
Eu1 -0.00015 -0.00006 0.00050
Eu2 0.00011 -0.00022 -0.00113
Hg1 -0.00042 -0.00014 -0.00169
Hg2 0.00002 0.00024 0.00180
Hg3 -0.04062 -0.04028 0.00188
Hg4 0.00258 -0.00401 -0.00021
Pb1 0.00086 0.00011 0.00014
Pb2 -0.00053 -0.00034 -0.00023

Cl26 moved by 0.00001 0.01500 0.00000; energy -214750.446637
Cl1 0.00617 -0.00424 0.00006
Cl2 0.00014 0.00029 0.00029
Cl3 -0.00008 -0.00031 0.00009
Cl4 -0.00063 0.00077 -0.00028
Cl5 0.00274 0.00171 0.01373
Cl6 0.00004 -0.00001 0.00074
Cl7 -0.00017 -0.00017 0.00031
Cl8 -0.00627 -0.00673 0.00062
Cl9 0.00069 0.00103 0.00001
Cl10 -0.00009 -0.00012 0.00001
Cl11 -0.00013 -0.00009 0.00018
Cl12 0.00311 0.00208 -0.01555
Cl13 0.00028 -0.00015 0.00010
Cl14 0.00021 -0.00014 0.00029
Cl15 -0.00019 -0.00033 -0.00015
Cl16 0.00092 -0.00089 0.00057
Cl17 0.00035 0.00004 -0.00141
Cl18 0.00022 -0.00001 0.00231
Cl19 -0.00785 0.01799 0.00015
Cl20 -0.00013 -0.00025 0.00028
Cl21 0.00007 0.00010 0.00013
Cl22 0.00075 -0.00096 0.00010
Cl23 0.00106 0.00096 -0.00804
Cl24 -0.00005 -0.00011 0.00037
Cl25 0.00011 0.00014 0.00024
Cl26 -0.04157 -0.05347 0.00084
Cl27 -0.00050 -0.00099 0.00009
Cl28 0.00021 -0.00015 0.00018
Cl29 0.00006 -0.00023 0.00043
Cl30 0.00169 0.00098 0.00218
Cl31 -0.00026 0.00013 0.00043
Cl32 -0.00014 0.00007 0.00017
Cl33 0.00040 0.00090 0.00001
Cl34 -0.00073 0.00077 -0.00017
Cl35 -0.00021 0.00042 0.00043
Cl36 -0.00019 0.00009 -0.00053
Ca1 -0.00040 0.00016 -0.00039
Ca2 -0.00039 0.00032 -0.00121
Sr1 0.00006 0.00016 0.00000
Sr2 0.00006 0.00014 -0.00034
Cs1 0.00019 0.00007 0.00187
Cs2 -0.00001 0.00003 -0.00044
Cs3 -0.00007 0.00003 -0.00012
Cs4 -0.00063 0.00039 -0.00041
Cs5 -0.00001 0.00016 -0.00063
Cs6 -0.00007 -0.00013 -0.00064
Cs7 -0.00056 0.00086 0.00214
Cs8 -0.00006 0.00007 -0.00042
Cs9 0.00005 0.00005 -0.00018
Cs10 -0.00099 0.00114 -0.00142
Cs11 0.00001 0.00029 -0.00059
Cs12 0.00000 -0.00012 -0.00056
Eu1 -0.00015 -0.00006 0.00050
Eu2 0.00029 0.00001 0.00241
Hg1 -0.00046 -0.00020 0.00298
Hg2 0.00032 0.00054 -0.00430
Hg3 0.03806 0.03960 0.00043
Hg4 0.00422 -0.00231 0.00264
Pb1 0.00087 0.00012 0.00017
Pb2 -0.00053 -0.00034 -0.00068

Cl26 moved by -0.00001 -0.01500 0.00000; energy -214750.446642
Cl1 -0.00682 0.00492 0.00059
Cl2 0.00008 0.00025 0.00021
Cl3 -0.00008 -0.00031 0.00000
Cl4 0.00183 -0.00206 0.00023
Cl5 -0.00261 -0.00172 -0.01834
Cl6 0.00004 -0.00002 0.00046
Cl7 -0.00023 -0.00013 0.00024
Cl8 0.00663 0.00730 0.00047
Cl9 -0.00029 -0.00022 -0.00018
Cl10 -0.00008 -0.00012 -0.00007
Cl11 -0.00013 -0.00009 -0.00003
Cl12 -0.00323 -0.00208 0.01296
Cl13 0.00023 -0.00009 0.00001
Cl14 0.00016 -0.00020 0.00022
Cl15 0.00196 0.00218 0.00035
Cl16 0.00032 0.00045 -0.00011
Cl17 0.00033 0.00004 -0.00044
Cl18 0.00017 -0.00002 0.00041
Cl19 0.00422 -0.01410 0.00084
Cl20 -0.00007 -0.00020 0.00019
Cl21 0.00007 0.00010 0.00005
Cl22 -0.00177 0.00207 0.00048
Cl23 -0.00100 -0.00097 0.00156
Cl24 -0.00005 -0.00011 0.00031
Cl25 0.00017 0.00010 0.00016
Cl26 0.04255 0.05419 -0.00008
Cl27 0.00033 -0.00007 -0.00034
Cl28 0.00020 -0.00014 0.00010
Cl29 0.00006 -0.00023 0.00030
Cl30 -0.00042 -0.00125 -0.00330
Cl31 -0.00022 0.00006 0.00034
Cl32 -0.00010 0.00014 0.00009
Cl33 -0.00234 -0.00256 0.00032
Cl34 -0.00015 -0.00046 -0.00084
Cl35 -0.00023 0.00040 -0.00025
Cl36 -0.00017 0.00009 0.00086
Ca1 -0.00040 0.00016 -0.00021
Ca2 -0.00044 0.00030 0.00235
Sr1 0.00006 0.00016 0.00024
Sr2 0.00005 0.00014 0.00012
Cs1 0.00016 -0.00010 -0.00105
Cs2 -0.00001 0.00003 -0.00032
Cs3 -0.00007 0.00003 0.00000
Cs4 -0.00003 -0.00045 0.00134
Cs5 -0.00002 0.00016 -0.00031
Cs6 -0.00005 -0.00014 -0.00063
Cs7 0.00048 -0.00091 -0.00142
Cs8 -0.00006 0.00007 -0.00030
Cs9 0.00005 0.00005 -0.00006
Cs10 0.00073 -0.00118 0.00243
Cs11 0.00002 0.00028 -0.00033
Cs12 -0.00003 -0.00011 -0.00064
Eu1 -0.00015 -0.00006 0.00049
Eu2 0.00002 -0.00017 -0.00115
Hg1 -0.00037 -0.00019 -0.00170
Hg2 -0.00007 0.00033 0.00183
Hg3 -0.03961 -0.04216 0.00186
Hg4 -0.00017 -0.00105 -0.00023
Pb1 0.00086 0.00011 0.00014
Pb2 -0.00053 -0.00034 -0.00023

Cl26 moved by 0.00001 0.00000 0.01500; energy -214750.446924
Cl1 -0.00036 0.00041 -0.00128
Cl2 0.00011 0.00027 0.00053
Cl3 -0.00008 -0.00031 0.00043
Cl4 0.00024 -0.00030 0.00019
Cl5 0.00302 0.00294 0.00384
Cl6 0.00004 -0.00001 0.00144
Cl7 -0.00018 -0.00015 0.00066
Cl8 0.00009 0.00016 -0.00183
Cl9 0.00007 0.00021 0.00044
Cl10 -0.00009 -0.00012 0.00035
Cl11 -0.00013 -0.00009 0.00080
Cl12 -0.00326 -0.00328 0.00377
Cl13 0.00026 -0.00012 0.00033
Cl14 0.00018 -0.00016 0.00064
Cl15 0.00063 0.00068 0.00039
Cl16 0.00050 -0.00013 0.00051
Cl17 0.00033 0.00003 0.00002
Cl18 0.00020 -0.00001 0.00227
Cl19 -0.00181 0.00189 -0.00109
Cl20 -0.00010 -0.00022 0.00051
Cl21 0.00008 0.00010 0.00047
Cl22 -0.00016 0.00020 0.00051
Cl23 -0.00084 -0.00087 -0.00419
Cl24 -0.00005 -0.00011 0.00122
Cl25 0.00013 0.00012 0.00059
Cl26 -0.00023 -0.00006 -0.01625
Cl27 0.00004 -0.00041 0.00018
Cl28 0.00021 -0.00015 0.00052
Cl29 0.00006 -0.00023 0.00113
Cl30 0.00143 0.00066 -0.00136
Cl31 -0.00024 0.00009 0.00066
Cl32 -0.00012 0.00009 0.00051
Cl33 -0.00054 -0.00041 0.00066
Cl34 -0.00027 0.00004 -0.00020
Cl35 -0.00022 0.00040 0.00086
Cl36 -0.00018 0.00009 0.00068
Ca1 -0.00040 0.00016 -0.00126
Ca2 -0.00038 0.00037 0.00025
Sr1 0.00006 0.00016 -0.00083
Sr2 0.00006 0.00014 -0.00108
Cs1 0.00049 -0.00029 0.00217
Cs2 -0.00001 0.00003 -0.00089
Cs3 -0.00007 0.00003 -0.00061
Cs4 -0.00109 0.00076 0.00290
Cs5 -0.00002 0.00016 -0.00098
Cs6 -0.00006 -0.00013 -0.00111
Cs7 -0.00022 0.00020 0.00200
Cs8 -0.00006 0.00007 -0.00087
Cs9 0.00005 0.00005 -0.00067
Cs10 0.00055 -0.00064 0.00274
Cs11 0.00002 0.00028 -0.00098
Cs12 -0.00001 -0.00012 -0.00108
Eu1 -0.00015 -0.00006 -0.00045
Eu2 0.00007 -0.00017 -0.00083
Hg1 -0.00049 -0.00027 0.00054
Hg2 0.00029 0.00060 -0.00292
Hg3 0.00002 -0.00069 0.00357
Hg4 0.00211 -0.00159 0.00393
Pb1 0.00086 0.00011 -0.00095
Pb2 -0.00053 -0.00034 -0.00150

Cl26 moved by -0.00001 0.00000 -0.01500; energy -214750.446912
Cl1 -0.00037 0.00036 0.00193
Cl2 0.00011 0.00027 -0.00002
Cl3 -0.00008 -0.00031 -0.00033
Cl4 0.00096 -0.00098 -0.00026
Cl5 -0.00294 -0.00305 -0.00833
Cl6 0.00004 -0.00002 -0.00025
Cl7 -0.00021 -0.00015 -0.00011
Cl8 0.00023 0.00029 0.00292
Cl9 0.00033 0.00059 -0.00061
Cl10 -0.00009 -0.00012 -0.00041
Cl11 -0.00013 -0.00009 -0.00065
Cl12 0.00309 0.00317 -0.00647
Cl13 0.00026 -0.00012 -0.00022
Cl14 0.00018 -0.00018 -0.00013
Cl15 0.00113 0.00118 -0.00019
Cl16 0.00074 -0.00031 -0.00005
Cl17 0.00034 0.00004 -0.00189
Cl18 0.00019 -0.00002 0.00045
Cl19 -0.00184 0.00187 0.00209
Cl20 -0.00010 -0.00023 -0.00004
Cl21 0.00007 0.00010 -0.00029
Cl22 -0.00085 0.00091 0.00006
Cl23 0.00090 0.00087 -0.00222
Cl24 -0.00005 -0.00011 -0.00055
Cl25 0.00015 0.00012 -0.00019
Cl26 -0.00093 -0.00089 0.01706
Cl27 -0.00020 -0.00064 -0.00043
Cl28 0.00021 -0.00014 -0.00024
Cl29 0.00006 -0.00023 -0.00039
Cl30 -0.00018 -0.00093 0.00019
Cl31 -0.00024 0.00010 0.00012
Cl32 -0.00012 0.00012 -0.00026
Cl33 -0.00140 -0.00125 -0.00035
Cl34 -0.00060 0.00028 -0.00080
Cl35 -0.00022 0.00042 -0.00069
Cl36 -0.00018 0.00010 -0.00036
Ca1 -0.00040 0.00016 0.00067
Ca2 -0.00045 0.00025 0.00089
Sr1 0.00006 0.00016 0.00108
Sr2 0.00006 0.00014 0.00086
Cs1 -0.00016 0.00028 -0.00137
Cs2 -0.00001 0.00004 0.00012
Cs3 -0.00007 0.00003 0.00050
Cs4 0.00039 -0.00079 -0.00195
Cs5 -0.00001 0.00015 0.00003
Cs6 -0.00005 -0.00014 -0.00015
Cs7 0.00016 -0.00026 -0.00128
Cs8 -0.00006 0.00007 0.00014
Cs9 0.00005 0.00005 0.00044
Cs10 -0.00077 0.00057 -0.00173
Cs11 0.00001 0.00029 0.00005
Cs12 -0.00002 -0.00011 -0.00012
Eu1 -0.00014 -0.00006 0.00143
Eu2 0.00024 0.00001 0.00207
Hg1 -0.00035 -0.00012 0.00074
Hg2 -0.00004 0.00027 0.00044
Hg3 0.00114 0.00043 -0.00128
Hg4 0.00165 -0.00204 -0.00154
Pb1 0.00087 0.00012 0.00126
Pb2 -0.00053 -0.00034 0.00059

Cl27 moved by 0.01500 0.00000 -0.00001; energy -214750.446612
Cl1 -0.00001 0.00017 0.00018
Cl2 0.00052 0.00033 0.00053
Cl3 -0.00010 -0.00033 0.00005
Cl4 0.00060 -0.00065 -0.00003
Cl5 0.00008 -0.00001 -0.00238
Cl6 0.00004 -0.00001 0.00096
Cl7 -0.00020 -0.00015 0.00028
Cl8 0.00095 0.00075 0.00067
Cl9 0.00704 0.00496 0.00001
Cl10 -0.00011 -0.00010 -0.00002
Cl11 -0.00013 -0.00009 0.00010
Cl12 0.00112 0.00087 0.00208
Cl13 0.00052 -0.00026 -0.00002
Cl14 0.00018 -0.00017 0.00026
Cl15 0.00089 0.00093 0.00010
Cl16 0.01183 -0.00137 0.00020
Cl17 0.00139 0.00084 -0.00401
Cl18 0.00020 -0.00002 0.00136
Cl19 -0.00227 0.00208 0.00029
Cl20 -0.00042 -0.00035 0.00035
Cl21 0.00009 0.00012 0.00010
Cl22 -0.00051 0.00056 0.00029
Cl23 0.00003 -0.00001 -0.00308
Cl24 -0.00004 -0.00011 -0.00003
Cl25 0.00014 0.00012 0.00021
Cl26 -0.00111 -0.00083 0.00052
Cl27 -0.05714 -0.04125 -0.00055
Cl28 0.00023 -0.00016 0.00015
Cl29 0.00006 -0.00023 0.00037
Cl30 0.00107 0.00129 -0.00369
Cl31 -0.00051 0.00024 0.00032
Cl32 -0.00012 0.00011 0.00013
Cl33 -0.00098 -0.00083 0.00016
Cl34 -0.00247 0.00132 -0.00051
Cl35 0.00017 0.00175 0.00281
Cl36 -0.00018 0.00009 0.00018
Ca1 -0.00040 0.00016 -0.00024
Ca2 0.01066 0.01478 0.00107
Sr1 0.00006 0.00016 0.00004
Sr2 0.00006 0.00014 -0.00013
Cs1 0.00019 -0.00002 0.00042
Cs2 0.00000 0.00003 -0.00041
Cs3 -0.00007 0.00003 -0.00007
Cs4 -0.00074 0.00047 -0.00046
Cs5 -0.00044 0.00070 0.00053
Cs6 -0.00006 -0.00013 -0.00065
Cs7 -0.00006 -0.00001 0.00040
Cs8 -0.00006 0.00008 -0.00036
Cs9 0.00005 0.00005 -0.00013
Cs10 0.00125 -0.00060 -0.00115
Cs11 0.00169 -0.00084 0.00189
Cs12 -0.00001 -0.00011 -0.00062
Eu1 -0.00015 -0.00006 0.00047
Eu2 0.02457 0.01760 -0.00040
Hg1 -0.00042 -0.00020 0.00061
Hg2 0.00013 0.00043 -0.00124
Hg3 0.00040 -0.00034 -0.00029
Hg4 0.00197 -0.00167 0.00244
Pb1 0.00086 0.00012 0.00157
Pb2 -0.00048 -0.00022 -0.00158

Cl27 moved by -0.01500 0.00000 0.00001; energy -214750.446609
Cl1 -0.00078 0.00064 0.00047
Cl2 -0.00031 0.00021 -0.00003
Cl3 -0.00006 -0.00029 0.00004
Cl4 0.00060 -0.00064 -0.00003
Cl5 0.00008 -0.00002 -0.00212
Cl6 0.00004 -0.00002 0.00024
Cl7 -0.00020 -0.00015 0.00027
Cl8 -0.00057 -0.00023 0.00042
Cl9 -0.00669 -0.00420 -0.00018
Cl10 -0.00006 -0.00014 -0.00004
Cl11 -0.00013 -0.00009 0.00005
Cl12 -0.00122 -0.00092 -0.00482
Cl13 -0.00001 0.00002 0.00013
Cl14 0.00019 -0.00017 0.00025
Cl15 0.00088 0.00093 0.00009
Cl16 -0.01053 0.00099 0.00026
Cl17 -0.00071 -0.00077 0.00219
Cl18 0.00020 -0.00002 0.00135
Cl19 -0.00134 0.00162 0.00070
Cl20 0.00022 -0.00010 0.00012
Cl21 0.00005 0.00008 0.00009
Cl22 -0.00050 0.00055 0.00029
Cl23 0.00002 -0.00001 -0.00332
Cl24 -0.00005 -0.00011 0.00072
Cl25 0.00014 0.00012 0.00019
Cl26 0.00005 0.00000 0.00029
Cl27 0.05823 0.04078 0.00024
Cl28 0.00018 -0.00013 0.00013
Cl29 0.00006 -0.00023 0.00037
Cl30 0.00016 -0.00157 0.00250
Cl31 0.00003 -0.00005 0.00045
Cl32 -0.00012 0.00010 0.00012
Cl33 -0.00097 -0.00083 0.00015
Cl34 0.00163 -0.00103 -0.00049
Cl35 -0.00063 -0.00093 -0.00263
Cl36 -0.00018 0.00009 0.00015
Ca1 -0.00040 0.00016 -0.00035
Ca2 -0.01117 -0.01339 0.00009
Sr1 0.00006 0.00016 0.00021
Sr2 0.00006 0.00014 -0.00009
Cs1 0.00019 -0.00003 0.00044
Cs2 -0.00001 0.00004 -0.00035
Cs3 -0.00007 0.00003 -0.00005
Cs4 0.00009 -0.00057 0.00134
Cs5 0.00038 -0.00038 -0.00147
Cs6 -0.00006 -0.00013 -0.00062
Cs7 -0.00006 0.00000 0.00037
Cs8 -0.00005 0.00007 -0.00036
Cs9 0.00005 0.00005 -0.00010
Cs10 -0.00152 0.00055 0.00204
Cs11 -0.00164 0.00137 -0.00274
Cs12 -0.00001 -0.00011 -0.00059
Eu1 -0.00015 -0.00006 0.00050
Eu2 -0.02583 -0.01901 0.00168
Hg1 -0.00042 -0.00020 0.00066
Hg2 0.00013 0.00043 -0.00123
Hg3 0.00038 -0.00031 0.00259
Hg4 0.00190 -0.00185 -0.00004
Pb1 0.00087 0.00011 -0.00126
Pb2 -0.00058 -0.00046 0.00068

Cl27 moved by 0.00001 0.01500 0.00000; energy -214750.446591
Cl1 -0.00001 -0.00022 0.00018
Cl2 0.00014 0.00071 -0.00007
Cl3 -0.00010 -0.00033 0.00005
Cl4 0.00060 -0.00065 -0.00003
Cl5 0.00007 -0.00002 -0.00238
Cl6 0.00004 -0.00001 0.00106
Cl7 -0.00020 -0.00015 0.00028
Cl8 0.00050 0.00088 0.00073
Cl9 0.00479 0.00714 -0.00007
Cl10 -0.00010 -0.00010 -0.00003
Cl11 -0.00013 -0.00009 0.00009
Cl12 0.00086 0.00028 0.00100
Cl13 0.00041 -0.00039 0.00012
Cl14 0.00018 -0.00017 0.00025
Cl15 0.00088 0.00093 0.00010
Cl16 0.00267 -0.00228 0.00022
Cl17 0.00110 0.00028 -0.00294
Cl18 0.00020 -0.00002 0.00135
Cl19 -0.00221 0.00242 0.00033
Cl20 -0.00021 -0.00058 0.00008
Cl21 0.00009 0.00012 0.00009
Cl22 -0.00051 0.00056 0.00029
Cl23 0.00003 -0.00001 -0.00308
Cl24 -0.00005 -0.00011 0.00004
Cl25 0.00015 0.00012 0.00020
Cl26 -0.00082 -0.00088 0.00052
Cl27 -0.04142 -0.05997 0.00081
Cl28 0.00022 -0.00017 0.00014
Cl29 0.00006 -0.00023 0.00036
Cl30 0.00202 0.00163 -0.00527
Cl31 -0.00039 0.00037 0.00046
Cl32 -0.00012 0.00011 0.00013
Cl33 -0.00098 -0.00083 0.00016
Cl34 -0.00252 0.01140 -0.00049
Cl35 0.00112 0.00207 0.00432
Cl36 -0.00018 0.00009 0.00017
Ca1 -0.00040 0.00016 -0.00023
Ca2 0.01647 0.02588 0.00131
Sr1 0.00006 0.00016 0.00004
Sr2 0.00006 0.00014 -0.00012
Cs1 0.00019 -0.00003 0.00043
Cs2 -0.00001 0.00004 -0.00034
Cs3 -0.00007 0.00003 -0.00006
Cs4 0.00027 -0.00040 0.00135
Cs5 0.00060 -0.00016 -0.00143
Cs6 -0.00006 -0.00013 -0.00064
Cs7 -0.00006 0.00000 0.00035
Cs8 -0.00005 0.00007 -0.00036
Cs9 0.00005 0.00005 -0.00012
Cs10 -0.00081 0.00148 0.00203
Cs11 -0.00118 0.00214 -0.00274
Cs12 -0.00001 -0.00011 -0.00061
Eu1 -0.00015 -0.00006 0.00049
Eu2 0.01613 0.01091 -0.00004
Hg1 -0.00042 -0.00020 0.00063
Hg2 0.00013 0.00043 -0.00122
Hg3 0.00045 -0.00031 0.00004
Hg4 0.00198 -0.00169 0.00289
Pb1 0.00096 0.00015 0.00118
Pb2 -0.00050 -0.00033 -0.00205

Cl27 moved by -0.00001 -0.01500 0.00000; energy -214750.446614
Cl1 -0.00077 0.00102 0.00047
Cl2 0.00008 -0.00017 0.00056
Cl3 -0.00006 -0.00029 0.00005
Cl4 0.00060 -0.00064 -0.00003
Cl5 0.00008 -0.00002 -0.00212
Cl6 0.00003 -0.00002 0.00014
Cl7 -0.00020 -0.00015 0.00027
Cl8 -0.00012 -0.00037 0.00036
Cl9 -0.00436 -0.00631 -0.00010
Cl10 -0.00007 -0.00014 -0.00003
Cl11 -0.00013 -0.00009 0.00006
Cl12 -0.00096 -0.00029 -0.00371
Cl13 0.00010 0.00015 -0.00002
Cl14 0.00019 -0.00017 0.00025
Cl15 0.00088 0.00092 0.00010
Cl16 -0.00142 0.00181 0.00024
Cl17 -0.00042 -0.00019 0.00108
Cl18 0.00020 -0.00002 0.00136
Cl19 -0.00140 0.00128 0.00066
Cl20 0.00001 0.00013 0.00038
Cl21 0.00005 0.00008 0.00009
Cl22 -0.00050 0.00055 0.00029
Cl23 0.00002 -0.00001 -0.00332
Cl24 -0.00005 -0.00011 0.00064
Cl25 0.00014 0.00012 0.00020
Cl26 -0.00024 0.00005 0.00029
Cl27 0.04063 0.05746 -0.00112
Cl28 0.00019 -0.00013 0.00014
Cl29 0.00006 -0.00023 0.00038
Cl30 -0.00077 -0.00190 0.00403
Cl31 -0.00008 -0.00018 0.00031
Cl32 -0.00012 0.00010 0.00013
Cl33 -0.00097 -0.00083 0.00016
Cl34 0.00158 -0.01103 -0.00051
Cl35 -0.00155 -0.00125 -0.00410
Cl36 -0.00018 0.00009 0.00016
Ca1 -0.00040 0.00016 -0.00036
Ca2 -0.01601 -0.02358 -0.00013
Sr1 0.00006 0.00016 0.00020
Sr2 0.00006 0.00014 -0.00011
Cs1 0.00018 -0.00003 0.00043
Cs2 0.00000 0.00003 -0.00042
Cs3 -0.00007 0.00003 -0.00006
Cs4 -0.00091 0.00031 -0.00048
Cs5 -0.00064 0.00050 0.00050
Cs6 -0.00006 -0.00013 -0.00063
Cs7 -0.00005 -0.00001 0.00041
Cs8 -0.00006 0.00008 -0.00036
Cs9 0.00005 0.00005 -0.00011
Cs10 0.00055 -0.00151 -0.00115
Cs11 0.00126 -0.00159 0.00191
Cs12 -0.00001 -0.00011 -0.00060
Eu1 -0.00015 -0.00006 0.00049
Eu2 -0.01659 -0.01137 0.00131
Hg1 -0.00042 -0.00020 0.00065
Hg2 0.00013 0.00043 -0.00125
Hg3 0.00033 -0.00033 0.00225
Hg4 0.00189 -0.00183 -0.00048
Pb1 0.00077 0.00008 -0.00088
Pb2 -0.00056 -0.00035 0.00112

Cl27 moved by 0.00001 0.00000 0.01500; energy -214750.446905
Cl1 -0.00036 0.00023 0.00062
Cl2 0.00035 0.00011 0.00108
Cl3 -0.00009 -0.00031 0.00058
Cl4 0.00060 -0.00064 0.00032
Cl5 0.00007 -0.00002 -0.00130
Cl6 0.00004 -0.00002 0.00176
Cl7 -0.00019 -0.00013 0.00080
Cl8 -0.00022 0.00017 0.00107
Cl9 0.00011 0.00038 -0.00186
Cl10 -0.00009 -0.00011 0.00050
Cl11 -0.00013 -0.00009 0.00107
Cl12 0.00166 0.00128 -0.00115
Cl13 0.00035 -0.00009 0.00030
Cl14 0.00017 -0.00016 0.00078
Cl15 0.00088 0.00093 0.00045
Cl16 0.00060 -0.00024 -0.00252
Cl17 -0.00122 -0.00120 -0.00083
Cl18 0.00020 -0.00002 0.00234
Cl19 -0.00175 0.00204 0.00082
Cl20 -0.00020 -0.00020 0.00070
Cl21 0.00008 0.00010 0.00062
Cl22 -0.00051 0.00056 0.00064
Cl23 0.00003 0.00000 -0.00238
Cl24 -0.00005 -0.00011 0.00142
Cl25 0.00014 0.00010 0.00073
Cl26 -0.00018 -0.00021 0.00071
Cl27 -0.00073 0.00057 -0.01831
Cl28 0.00021 -0.00015 0.00067
Cl29 0.00006 -0.00023 0.00142
Cl30 -0.00122 -0.00265 0.00071
Cl31 -0.00033 0.00006 0.00063
Cl32 -0.00011 0.00010 0.00066
Cl33 -0.00097 -0.00083 0.00051
Cl34 -0.00044 0.00017 -0.00326
Cl35 0.00155 0.00279 0.00126
Cl36 -0.00018 0.00009 0.00117
Ca1 -0.00040 0.00016 -0.00161
Ca2 -0.00015 0.00078 0.00683
Sr1 0.00006 0.00016 -0.00121
Sr2 0.00005 0.00014 -0.00142
Cs1 0.00019 -0.00003 -0.00004
Cs2 0.00000 0.00003 -0.00113
Cs3 -0.00007 0.00003 -0.00082
Cs4 -0.00117 0.00079 0.00088
Cs5 0.00082 -0.00067 0.00013
Cs6 -0.00006 -0.00013 -0.00126
Cs7 -0.00006 0.00000 -0.00011
Cs8 -0.00006 0.00008 -0.00106
Cs9 0.00005 0.00005 -0.00088
Cs10 -0.00154 0.00146 0.00510
Cs11 0.00237 -0.00223 0.00571
Cs12 -0.00002 -0.00011 -0.00123
Eu1 -0.00015 -0.00006 -0.00082
Eu2 -0.00048 -0.00048 0.00582
Hg1 -0.00042 -0.00019 -0.00046
Hg2 0.00013 0.00043 -0.00240
Hg3 0.00047 -0.00026 0.00025
Hg4 0.00183 -0.00190 0.00001
Pb1 0.00075 0.00004 -0.00105
Pb2 -0.00045 -0.00020 -0.00197

Cl27 moved by -0.00001 0.00000 -0.01500; energy -214750.446909
Cl1 -0.00043 0.00058 0.00003
Cl2 -0.00013 0.00043 -0.00057
Cl3 -0.00007 -0.00031 -0.00048
Cl4 0.00060 -0.00064 -0.00038
Cl5 0.00008 -0.00001 -0.00320
Cl6 0.00004 -0.00001 -0.00058
Cl7 -0.00020 -0.00017 -0.00026
Cl8 0.00061 0.00034 0.00001
Cl9 0.00030 0.00042 0.00169
Cl10 -0.00008 -0.00012 -0.00056
Cl11 -0.00013 -0.00009 -0.00093
Cl12 -0.00179 -0.00134 -0.00157
Cl13 0.00016 -0.00015 -0.00019
Cl14 0.00020 -0.00017 -0.00028
Cl15 0.00088 0.00093 -0.00025
Cl16 0.00063 -0.00020 0.00298
Cl17 0.00187 0.00125 -0.00102
Cl18 0.00020 -0.00002 0.00039
Cl19 -0.00186 0.00166 0.00017
Cl20 0.00000 -0.00024 -0.00023
Cl21 0.00006 0.00010 -0.00044
Cl22 -0.00051 0.00056 -0.00006
Cl23 0.00002 -0.00001 -0.00402
Cl24 -0.00005 -0.00011 -0.00075
Cl25 0.00015 0.00013 -0.00033
Cl26 -0.00089 -0.00063 0.00010
Cl27 0.00018 -0.00128 0.01806
Cl28 0.00020 -0.00014 -0.00039
Cl29 0.00006 -0.00023 -0.00069
Cl30 0.00250 0.00242 -0.00192
Cl31 -0.00015 0.00013 0.00014
Cl32 -0.00014 0.00011 -0.00040
Cl33 -0.00097 -0.00083 -0.00019
Cl34 -0.00042 0.00013 0.00225
Cl35 -0.00196 -0.00192 -0.00107
Cl36 -0.00018 0.00009 -0.00084
Ca1 -0.00040 0.00016 0.00102
Ca2 -0.00080 -0.00035 -0.00569
Sr1 0.00006 0.00016 0.00145
Sr2 0.00006 0.00014 0.00119
Cs1 0.00019 -0.00002 0.00090
Cs2 -0.00001 0.00004 0.00037
Cs3 -0.00007 0.00003 0.00071
Cs4 0.00053 -0.00090 -0.00003
Cs5 -0.00085 0.00099 -0.00104
Cs6 -0.00006 -0.00013 -0.00001
Cs7 -0.00005 -0.00001 0.00088
Cs8 -0.00005 0.00007 0.00034
Cs9 0.00005 0.00005 0.00065
Cs10 0.00137 -0.00160 -0.00438
Cs11 -0.00218 0.00262 -0.00637
Cs12 -0.00001 -0.00011 0.00002
Eu1 -0.00014 -0.00006 0.00179
Eu2 0.00100 0.00046 -0.00459
Hg1 -0.00042 -0.00020 0.00173
Hg2 0.00013 0.00043 -0.00007
Hg3 0.00031 -0.00038 0.00204
Hg4 0.00204 -0.00162 0.00238
Pb1 0.00097 0.00019 0.00138
Pb2 -0.00061 -0.00048 0.00109

Cl28 moved by 0.01500 0.00000 -0.00001; energy -214750.446574
Cl1 -0.00039 0.00040 0.00032
Cl2 -0.00031 0.00019 0.00050
Cl3 0.01151 0.00184 -0.00001
Cl4 0.00062 -0.00066 -0.00003
Cl5 0.00008 -0.00002 -0.00226
Cl6 0.00037 -0.00086 0.00281
Cl7 0.00012 -0.00029 0.00041
Cl8 0.00019 0.00026 0.00054
Cl9 0.00018 0.00038 -0.00008
Cl10 0.00622 -0.00458 -0.00010
Cl11 0.00021 -0.00101 -0.00190
Cl12 -0.00005 -0.00002 -0.00137
Cl13 -0.00004 0.00007 -0.00002
Cl14 0.00052 -0.00011 0.00009
Cl15 0.00090 0.00095 0.00010
Cl16 0.00060 -0.00020 0.00023
Cl17 0.00034 0.00003 -0.00139
Cl18 0.00020 -0.00002 0.00123
Cl19 -0.00180 0.00185 0.00050
Cl20 0.00025 -0.00016 0.00041
Cl21 -0.00230 -0.00203 0.00007
Cl22 -0.00053 0.00058 0.00029
Cl23 0.00002 -0.00001 -0.00319
Cl24 0.00163 -0.00152 -0.00405
Cl25 -0.00012 0.00026 0.00030
Cl26 -0.00053 -0.00042 0.00040
Cl27 -0.00006 -0.00051 -0.00012
Cl28 -0.06306 0.04490 -0.00003
Cl29 0.00171 -0.00161 0.00428
Cl30 0.00062 -0.00014 -0.00058
Cl31 0.00007 -0.00006 0.00027
Cl32 -0.00053 0.00004 -0.00011
Cl33 -0.00099 -0.00085 0.00016
Cl34 -0.00042 0.00014 -0.00050
Cl35 -0.00022 0.00041 0.00041
Cl36 -0.00018 0.00009 0.00033
Ca1 0.02721 -0.01896 0.00004
Ca2 -0.00042 0.00031 0.00050
Sr1 0.01273 -0.01776 0.00020
Sr2 0.00006 0.00009 0.00072
Cs1 0.00019 -0.00003 0.00043
Cs2 0.00194 0.00121 0.00181
Cs3 0.00187 0.00118 -0.00221
Cs4 -0.00032 -0.00005 0.00044
Cs5 -0.00001 0.00016 -0.00047
Cs6 -0.00006 -0.00013 -0.00059
Cs7 -0.00006 -0.00001 0.00039
Cs8 -0.00030 -0.00050 0.00061
Cs9 -0.00020 -0.00053 -0.00110
Cs10 -0.00015 0.00000 0.00047
Cs11 0.00001 0.00029 -0.00050
Cs12 -0.00001 -0.00011 -0.00060
Eu1 -0.00010 -0.00008 -0.00071
Eu2 0.00015 -0.00008 0.00070
Hg1 -0.00042 -0.00020 0.00068
Hg2 0.00013 0.00043 -0.00128
Hg3 0.00039 -0.00032 0.00116
Hg4 0.00193 -0.00176 0.00119
Pb1 0.00095 0.00007 0.00176
Pb2 -0.00052 -0.00041 -0.00155

Cl28 moved by -0.01500 0.00000 0.00001; energy -214750.446574
Cl1 -0.00039 0.00040 0.00032
Cl2 0.00053 0.00035 0.00000
Cl3 -0.01160 -0.00241 0.00010
Cl4 0.00058 -0.00063 -0.00003
Cl5 0.00008 -0.00002 -0.00224
Cl6 -0.00028 0.00083 -0.00162
Cl7 -0.00052 -0.00001 0.00014
Cl8 0.00019 0.00026 0.00054
Cl9 0.00022 0.00042 -0.00009
Cl10 -0.00636 0.00431 0.00004
Cl11 -0.00046 0.00082 0.00205
Cl12 -0.00005 -0.00002 -0.00133
Cl13 0.00055 -0.00030 0.00012
Cl14 -0.00015 -0.00022 0.00042
Cl15 0.00086 0.00091 0.00010
Cl16 0.00064 -0.00024 0.00023
Cl17 0.00034 0.00004 -0.00046
Cl18 0.00019 -0.00002 0.00149
Cl19 -0.00180 0.00185 0.00049
Cl20 -0.00044 -0.00029 0.00005
Cl21 0.00241 0.00222 0.00012
Cl22 -0.00049 0.00054 0.00029
Cl23 0.00002 -0.00001 -0.00321
Cl24 -0.00173 0.00129 0.00468
Cl25 0.00041 -0.00002 0.00011
Cl26 -0.00053 -0.00042 0.00041
Cl27 -0.00010 -0.00054 -0.00013
Cl28 0.06204 -0.04454 0.00030
Cl29 -0.00158 0.00113 -0.00351
Cl30 0.00062 -0.00014 -0.00060
Cl31 -0.00054 0.00024 0.00050
Cl32 0.00029 0.00017 0.00037
Cl33 -0.00095 -0.00081 0.00016
Cl34 -0.00046 0.00018 -0.00050
Cl35 -0.00022 0.00041 -0.00023
Cl36 -0.00018 0.00009 0.00000
Ca1 -0.02632 0.01789 -0.00062
Ca2 -0.00042 0.00031 0.00066
Sr1 -0.01297 0.01892 0.00003
Sr2 0.00005 0.00019 -0.00094
Cs1 0.00019 -0.00003 0.00043
Cs2 -0.00199 -0.00119 -0.00266
Cs3 -0.00204 -0.00117 0.00218
Cs4 -0.00032 -0.00005 0.00044
Cs5 -0.00002 0.00016 -0.00047
Cs6 -0.00005 -0.00013 -0.00067
Cs7 -0.00006 -0.00001 0.00038
Cs8 0.00022 0.00065 -0.00134
Cs9 0.00033 0.00064 0.00087
Cs10 -0.00015 0.00000 0.00048
Cs11 0.00002 0.00029 -0.00042
Cs12 -0.00002 -0.00011 -0.00060
Eu1 -0.00019 -0.00005 0.00169
Eu2 0.00015 -0.00008 0.00056
Hg1 -0.00042 -0.00020 0.00059
Hg2 0.00013 0.00043 -0.00119
Hg3 0.00039 -0.00032 0.00114
Hg4 0.00193 -0.00176 0.00121
Pb1 0.00078 0.00016 -0.00144
Pb2 -0.00054 -0.00027 0.00064

Cl28 moved by 0.00001 0.01500 0.00000; energy -214750.446582
Cl1 -0.00039 0.00040 0.00032
Cl2 0.00021 0.00059 0.00038
Cl3 -0.00130 -0.00267 0.00007
Cl4 0.00058 -0.00063 -0.00003
Cl5 0.00008 -0.00002 -0.00225
Cl6 -0.00084 0.00106 -0.00271
Cl7 -0.00033 0.00016 0.00042
Cl8 0.00019 0.00026 0.00054
Cl9 0.00022 0.00042 -0.00009
Cl10 -0.00454 0.00594 0.00003
Cl11 -0.00108 0.00108 0.00309
Cl12 -0.00005 -0.00002 -0.00135
Cl13 0.00043 -0.00040 -0.00005
Cl14 0.00010 -0.00056 0.00005
Cl15 0.00087 0.00091 0.00010
Cl16 0.00064 -0.00024 0.00022
Cl17 0.00034 0.00004 -0.00059
Cl18 0.00019 -0.00002 0.00150
Cl19 -0.00180 0.00185 0.00049
Cl20 -0.00019 -0.00061 0.00044
Cl21 0.00131 0.01165 0.00013
Cl22 -0.00049 0.00054 0.00029
Cl23 0.00002 -0.00001 -0.00322
Cl24 -0.00144 0.00036 0.00320
Cl25 0.00029 -0.00014 0.00032
Cl26 -0.00053 -0.00042 0.00040
Cl27 -0.00010 -0.00055 -0.00013
Cl28 0.04518 -0.06157 0.00020
Cl29 -0.00129 0.00021 -0.00215
Cl30 0.00062 -0.00014 -0.00062
Cl31 -0.00038 0.00040 0.00026
Cl32 -0.00005 0.00041 0.00001
Cl33 -0.00096 -0.00081 0.00016
Cl34 -0.00046 0.00018 -0.00051
Cl35 -0.00022 0.00041 -0.00033
Cl36 -0.00018 0.00009 0.00003
Ca1 -0.01667 0.01273 -0.00053
Ca2 -0.00042 0.00031 0.00068
Sr1 -0.02061 0.02760 -0.00001
Sr2 0.00005 0.00017 -0.00120
Cs1 0.00019 -0.00003 0.00043
Cs2 0.00117 0.00193 0.00185
Cs3 0.00107 0.00190 -0.00225
Cs4 -0.00032 -0.00005 0.00045
Cs5 -0.00002 0.00016 -0.00045
Cs6 -0.00005 -0.00013 -0.00061
Cs7 -0.00006 -0.00001 0.00039
Cs8 -0.00065 -0.00034 0.00065
Cs9 -0.00053 -0.00035 -0.00114
Cs10 -0.00015 0.00000 0.00048
Cs11 0.00002 0.00028 -0.00048
Cs12 -0.00002 -0.00011 -0.00062
Eu1 -0.00021 -0.00005 0.00137
Eu2 0.00015 -0.00008 0.00058
Hg1 -0.00042 -0.00020 0.00060
Hg2 0.00013 0.00043 -0.00118
Hg3 0.00039 -0.00032 0.00115
Hg4 0.00193 -0.00176 0.00122
Pb1 0.00076 0.00014 -0.00100
Pb2 -0.00055 -0.00029 0.00101

Cl28 moved by -0.00001 -0.01500 0.00000; energy -214750.446592
Cl1 -0.00039 0.00040 0.00033
Cl2 0.00001 -0.00005 0.00012
Cl3 0.00111 0.00202 0.00002
Cl4 0.00062 -0.00066 -0.00003
Cl5 0.00008 -0.00002 -0.00225
Cl6 0.00091 -0.00110 0.00388
Cl7 -0.00006 -0.00046 0.00013
Cl8 0.00019 0.00026 0.00055
Cl9 0.00018 0.00038 -0.00008
Cl10 0.00434 -0.00613 -0.00009
Cl11 0.00080 -0.00127 -0.00291
Cl12 -0.00005 -0.00002 -0.00136
Cl13 0.00009 0.00016 0.00015
Cl14 0.00027 0.00022 0.00046
Cl15 0.00090 0.00095 0.00010
Cl16 0.00060 -0.00020 0.00024
Cl17 0.00034 0.00004 -0.00126
Cl18 0.00020 -0.00002 0.00122
Cl19 -0.00180 0.00185 0.00050
Cl20 0.00000 0.00016 0.00002
Cl21 -0.00111 -0.01152 0.00005
Cl22 -0.00052 0.00058 0.00029
Cl23 0.00002 -0.00001 -0.00318
Cl24 0.00134 -0.00055 -0.00253
Cl25 0.00000 0.00038 0.00008
Cl26 -0.00053 -0.00042 0.00041
Cl27 -0.00006 -0.00051 -0.00012
Cl28 -0.04423 0.06013 0.00009
Cl29 0.00142 -0.00065 0.00289
Cl30 0.00062 -0.00014 -0.00057
Cl31 -0.00010 -0.00021 0.00051
Cl32 -0.00019 -0.00020 0.00025
Cl33 -0.00099 -0.00085 0.00016
Cl34 -0.00042 0.00014 -0.00049
Cl35 -0.00022 0.00041 0.00050
Cl36 -0.00018 0.00009 0.00030
Ca1 0.01672 -0.01278 -0.00006
Ca2 -0.00042 0.00031 0.00048
Sr1 0.01945 -0.02574 0.00023
Sr2 0.00006 0.00011 0.00098
Cs1 0.00019 -0.00003 0.00043
Cs2 -0.00123 -0.00189 -0.00269
Cs3 -0.00125 -0.00187 0.00221
Cs4 -0.00032 -0.00005 0.00043
Cs5 -0.00001 0.00016 -0.00049
Cs6 -0.00006 -0.00013 -0.00066
Cs7 -0.00006 -0.00001 0.00038
Cs8 0.00054 0.00051 -0.00138
Cs9 0.00064 0.00048 0.00091
Cs10 -0.00015 0.00000 0.00047
Cs11 0.00001 0.00029 -0.00044
Cs12 -0.00001 -0.00011 -0.00059
Eu1 -0.00008 -0.00008 -0.00037
Eu2 0.00015 -0.00008 0.00068
Hg1 -0.00042 -0.00020 0.00067
Hg2 0.00013 0.00043 -0.00129
Hg3 0.00039 -0.00032 0.00114
Hg4 0.00193 -0.00176 0.00118
Pb1 0.00097 0.00009 0.00131
Pb2 -0.00051 -0.00039 -0.00191

Cl28 moved by 0.00001 0.00000 0.01500; energy -214750.446909
Cl1 -0.00035 0.00036 0.00069
Cl2 -0.00001 0.00038 0.00074
Cl3 -0.00005 -0.00029 -0.00276
Cl4 0.00061 -0.00065 0.00034
Cl5 0.00008 -0.00002 -0.00130
Cl6 0.00130 -0.00156 0.00094
Cl7 -0.00026 -0.00024 0.00082
Cl8 0.00015 0.00022 0.00093
Cl9 0.00019 0.00040 0.00045
Cl10 -0.00002 -0.00018 -0.00195
Cl11 -0.00151 0.00161 0.00023
Cl12 -0.00005 -0.00002 -0.00026
Cl13 0.00020 -0.00022 0.00036
Cl14 0.00011 0.00002 0.00089
Cl15 0.00089 0.00094 0.00047
Cl16 0.00062 -0.00021 0.00076
Cl17 0.00033 0.00004 0.00034
Cl18 0.00020 -0.00002 0.00236
Cl19 -0.00185 0.00189 0.00086
Cl20 -0.00002 -0.00038 0.00073
Cl21 0.00004 0.00006 -0.00272
Cl22 -0.00051 0.00056 0.00066
Cl23 0.00003 -0.00001 -0.00229
Cl24 -0.00251 0.00176 0.00164
Cl25 0.00021 0.00020 0.00064
Cl26 -0.00049 -0.00038 0.00079
Cl27 -0.00007 -0.00053 0.00041
Cl28 0.00016 0.00013 -0.01802
Cl29 0.00253 -0.00210 0.00148
Cl30 0.00062 -0.00014 0.00051
Cl31 -0.00018 0.00018 0.00081
Cl32 0.00004 0.00001 0.00076
Cl33 -0.00098 -0.00084 0.00053
Cl34 -0.00044 0.00015 0.00003
Cl35 -0.00022 0.00041 0.00126
Cl36 -0.00018 0.00009 0.00122
Ca1 -0.00041 0.00016 0.00565
Ca2 -0.00042 0.00031 -0.00080
Sr1 0.00024 -0.00008 0.00523
Sr2 0.00001 0.00019 -0.00135
Cs1 0.00019 -0.00003 -0.00007
Cs2 0.00234 0.00225 0.00521
Cs3 -0.00251 -0.00231 0.00566
Cs4 -0.00032 -0.00005 -0.00023
Cs5 -0.00002 0.00016 -0.00121
Cs6 -0.00006 -0.00013 -0.00131
Cs7 -0.00006 -0.00001 -0.00012
Cs8 0.00077 0.00090 0.00024
Cs9 -0.00076 -0.00077 0.00046
Cs10 -0.00015 0.00000 -0.00019
Cs11 0.00002 0.00029 -0.00122
Cs12 -0.00001 -0.00011 -0.00126
Eu1 -0.00009 -0.00011 -0.00092
Eu2 0.00015 -0.00008 -0.00077
Hg1 -0.00042 -0.00019 -0.00053
Hg2 0.00013 0.00043 -0.00246
Hg3 0.00039 -0.00032 -0.00013
Hg4 0.00193 -0.00176 0.00000
Pb1 0.00076 0.00017 -0.00143
Pb2 -0.00049 -0.00041 -0.00183

Cl28 moved by -0.00001 0.00000 -0.01500; energy -214750.446905
Cl1 -0.00044 0.00045 -0.00003
Cl2 0.00023 0.00016 -0.00024
Cl3 -0.00013 -0.00035 0.00285
Cl4 0.00059 -0.00064 -0.00040
Cl5 0.00008 -0.00002 -0.00319
Cl6 -0.00125 0.00156 0.00024
Cl7 -0.00014 -0.00006 -0.00028
Cl8 0.00023 0.00030 0.00017
Cl9 0.00021 0.00040 -0.00062
Cl10 -0.00016 -0.00006 0.00189
Cl11 0.00122 -0.00177 -0.00007
Cl12 -0.00005 -0.00001 -0.00244
Cl13 0.00031 -0.00002 -0.00026
Cl14 0.00026 -0.00035 -0.00038
Cl15 0.00088 0.00092 -0.00027
Cl16 0.00062 -0.00023 -0.00030
Cl17 0.00034 0.00004 -0.00221
Cl18 0.00019 -0.00002 0.00036
Cl19 -0.00176 0.00181 0.00014
Cl20 -0.00018 -0.00006 -0.00027
Cl21 0.00009 0.00016 0.00290
Cl22 -0.00050 0.00055 -0.00008
Cl23 0.00002 -0.00001 -0.00411
Cl24 0.00246 -0.00202 -0.00100
Cl25 0.00008 0.00003 -0.00024
Cl26 -0.00057 -0.00046 0.00003
Cl27 -0.00009 -0.00053 -0.00066
Cl28 0.00061 -0.00004 0.01830
Cl29 -0.00235 0.00160 -0.00072
Cl30 0.00062 -0.00014 -0.00168
Cl31 -0.00029 0.00001 -0.00004
Cl32 -0.00028 0.00020 -0.00050
Cl33 -0.00097 -0.00082 -0.00021
Cl34 -0.00044 0.00017 -0.00103
Cl35 -0.00022 0.00041 -0.00109
Cl36 -0.00018 0.00009 -0.00088
Ca1 -0.00061 0.00029 -0.00624
Ca2 -0.00041 0.00031 0.00195
Sr1 0.00003 0.00019 -0.00498
Sr2 0.00010 0.00010 0.00113
Cs1 0.00019 -0.00003 0.00093
Cs2 -0.00252 -0.00234 -0.00623
Cs3 0.00221 0.00221 -0.00552
Cs4 -0.00032 -0.00005 0.00110
Cs5 -0.00001 0.00016 0.00026
Cs6 -0.00006 -0.00013 0.00005
Cs7 -0.00006 -0.00001 0.00089
Cs8 -0.00088 -0.00075 -0.00100
Cs9 0.00087 0.00088 -0.00066
Cs10 -0.00015 0.00000 0.00113
Cs11 0.00002 0.00029 0.00029
Cs12 -0.00002 -0.00011 0.00006
Eu1 -0.00020 -0.00002 0.00189
Eu2 0.00016 -0.00008 0.00203
Hg1 -0.00042 -0.00020 0.00180
Hg2 0.00013 0.00043 -0.00001
Hg3 0.00039 -0.00032 0.00242
Hg4 0.00193 -0.00176 0.00241
Pb1 0.00097 0.00005 0.00175
Pb2 -0.00058 -0.00027 0.00092

Cl29 moved by 0.01500 0.00000 -0.00001; energy -214750.446958
Cl1 -0.00039 0.00040 0.00032
Cl2 0.00011 0.00027 0.00025
Cl3 0.00035 0.00106 -0.00182
Cl4 0.00060 -0.00065 -0.00003
Cl5 0.00008 -0.00002 -0.00225
Cl6 0.00029 -0.00011 0.00060
Cl7 -0.00015 -0.00084 0.00136
Cl8 0.00019 0.00026 0.00054
Cl9 0.00020 0.00040 -0.00008
Cl10 0.00156 -0.00149 -0.00249
Cl11 0.00043 -0.00010 0.00007
Cl12 -0.00005 -0.00002 -0.00135
Cl13 0.00026 -0.00012 0.00005
Cl14 0.00126 0.00052 0.00185
Cl15 0.00089 0.00093 0.00010
Cl16 0.00062 -0.00022 0.00023
Cl17 0.00034 0.00004 -0.00092
Cl18 0.00030 0.00005 0.00136
Cl19 -0.00180 0.00185 0.00049
Cl20 -0.00010 -0.00023 0.00023
Cl21 0.00052 0.00147 0.00194
Cl22 -0.00050 0.00055 0.00029
Cl23 0.00002 -0.00001 -0.00320
Cl24 -0.00014 -0.00011 0.00035
Cl25 0.00019 -0.00056 -0.00088
Cl26 -0.00053 -0.00042 0.00040
Cl27 -0.00008 -0.00053 -0.00012
Cl28 0.00185 -0.00149 0.00256
Cl29 -0.01143 -0.00023 0.00040
Cl30 0.00062 -0.00014 -0.00059
Cl31 -0.00024 0.00009 0.00039
Cl32 0.00094 0.00078 -0.00144
Cl33 -0.00096 -0.00082 0.00016
Cl34 -0.00044 0.00016 -0.00050
Cl35 -0.00022 0.00041 0.00009
Cl36 -0.00014 0.00009 0.00015
Ca1 0.00326 0.00017 -0.00023
Ca2 -0.00042 0.00031 0.00058
Sr1 -0.00202 0.00081 0.00012
Sr2 -0.00134 -0.00048 -0.00011
Cs1 0.00019 -0.00003 0.00043
Cs2 -0.00029 -0.00008 -0.00038
Cs3 -0.00030 0.00003 -0.00006
Cs4 -0.00032 -0.00005 0.00044
Cs5 -0.00002 0.00016 -0.00047
Cs6 -0.00021 -0.00003 -0.00064
Cs7 -0.00006 -0.00001 0.00038
Cs8 0.00022 0.00007 -0.00036
Cs9 0.00177 0.00006 -0.00012
Cs10 -0.00015 0.00000 0.00048
Cs11 0.00002 0.00029 -0.00046
Cs12 0.00014 -0.00010 -0.00060
Eu1 0.00237 -0.00008 0.00043
Eu2 0.00015 -0.00008 0.00063
Hg1 -0.00041 -0.00019 0.00063
Hg2 0.00014 0.00043 -0.00123
Hg3 0.00039 -0.00032 0.00115
Hg4 0.00193 -0.00176 0.00120
Pb1 0.00087 0.00011 0.00015
Pb2 -0.00052 -0.00035 -0.00045

Cl29 moved by -0.01500 0.00000 0.00001; energy -214750.446956
Cl1 -0.00039 0.00040 0.00032
Cl2 0.00011 0.00027 0.00025
Cl3 -0.00053 -0.00168 0.00189
Cl4 0.00060 -0.00064 -0.00003
Cl5 0.00008 -0.00002 -0.00225
Cl6 -0.00021 0.00008 0.00060
Cl7 -0.00025 0.00054 -0.00081
Cl8 0.00019 0.00026 0.00054
Cl9 0.00020 0.00040 -0.00008
Cl10 -0.00173 0.00123 0.00239
Cl11 -0.00070 -0.00009 0.00007
Cl12 -0.00005 -0.00002 -0.00135
Cl13 0.00026 -0.00012 0.00006
Cl14 -0.00089 -0.00084 -0.00131
Cl15 0.00087 0.00092 0.00010
Cl16 0.00062 -0.00022 0.00023
Cl17 0.00034 0.00004 -0.00092
Cl18 0.00009 -0.00008 0.00136
Cl19 -0.00180 0.00185 0.00049
Cl20 -0.00010 -0.00022 0.00023
Cl21 -0.00036 -0.00127 -0.00176
Cl22 -0.00051 0.00056 0.00029
Cl23 0.00002 -0.00001 -0.00320
Cl24 0.00004 -0.00011 0.00035
Cl25 0.00011 0.00080 0.00129
Cl26 -0.00053 -0.00042 0.00040
Cl27 -0.00008 -0.00053 -0.00012
Cl28 -0.00144 0.00122 -0.00232
Cl29 0.01158 -0.00023 0.00039
Cl30 0.00062 -0.00014 -0.00059
Cl31 -0.00024 0.00010 0.00038
Cl32 -0.00119 -0.00058 0.00173
Cl33 -0.00098 -0.00084 0.00016
Cl34 -0.00044 0.00016 -0.00050
Cl35 -0.00022 0.00041 0.00009
Cl36 -0.00021 0.00009 0.00015
Ca1 -0.00407 0.00014 -0.00020
Ca2 -0.00042 0.00031 0.00058
Sr1 0.00214 -0.00048 0.00012
Sr2 0.00145 0.00076 -0.00012
Cs1 0.00019 -0.00003 0.00043
Cs2 0.00027 0.00015 -0.00038
Cs3 0.00019 0.00002 -0.00006
Cs4 -0.00032 -0.00005 0.00044
Cs5 -0.00002 0.00016 -0.00047
Cs6 0.00010 -0.00024 -0.00064
Cs7 -0.00006 -0.00001 0.00038
Cs8 -0.00034 0.00008 -0.00036
Cs9 -0.00167 0.00005 -0.00012
Cs10 -0.00015 0.00000 0.00048
Cs11 0.00002 0.00029 -0.00046
Cs12 -0.00017 -0.00013 -0.00060
Eu1 -0.00266 -0.00004 0.00040
Eu2 0.00015 -0.00008 0.00064
Hg1 -0.00042 -0.00020 0.00063
Hg2 0.00012 0.00043 -0.00123
Hg3 0.00039 -0.00032 0.00115
Hg4 0.00193 -0.00176 0.00120
Pb1 0.00086 0.00012 0.00015
Pb2 -0.00054 -0.00033 -0.00045

Cl29 moved by 0.00001 0.01500 0.00000; energy -214750.446953
Cl1 -0.00039 0.00040 0.00032
Cl2 0.00011 0.00027 0.00025
Cl3 0.00128 0.00133 -0.00242
Cl4 0.00059 -0.00063 -0.00003
Cl5 0.00008 -0.00002 -0.00225
Cl6 0.00013 0.00023 0.00060
Cl7 -0.00087 0.00092 -0.00129
Cl8 0.00019 0.00026 0.00054
Cl9 0.00020 0.00040 -0.00008
Cl10 -0.00146 0.00033 0.00182
Cl11 -0.00013 0.00047 0.00007
Cl12 -0.00005 -0.00002 -0.00135
Cl13 0.00026 -0.00012 0.00005
Cl14 0.00087 -0.00013 0.00134
Cl15 0.00089 0.00093 0.00010
Cl16 0.00062 -0.00022 0.00023
Cl17 0.00034 0.00004 -0.00092
Cl18 0.00013 0.00009 0.00136
Cl19 -0.00180 0.00185 0.00049
Cl20 -0.00010 -0.00023 0.00024
Cl21 0.00142 0.00174 0.00251
Cl22 -0.00051 0.00057 0.00029
Cl23 0.00003 -0.00001 -0.00320
Cl24 -0.00005 -0.00020 0.00035
Cl25 -0.00054 0.00119 0.00180
Cl26 -0.00053 -0.00042 0.00040
Cl27 -0.00008 -0.00053 -0.00012
Cl28 -0.00117 0.00028 -0.00172
Cl29 0.00006 -0.01176 0.00039
Cl30 0.00062 -0.00014 -0.00059
Cl31 -0.00024 0.00009 0.00039
Cl32 0.00056 0.00016 -0.00096
Cl33 -0.00096 -0.00083 0.00016
Cl34 -0.00044 0.00016 -0.00050
Cl35 -0.00022 0.00041 0.00009
Cl36 -0.00018 0.00013 0.00015
Ca1 -0.00042 0.00382 -0.00020
Ca2 -0.00042 0.00031 0.00058
Sr1 -0.00058 -0.00192 0.00013
Sr2 0.00068 -0.00125 -0.00012
Cs1 0.00019 -0.00003 0.00043
Cs2 0.00000 0.00032 -0.00038
Cs3 -0.00007 0.00175 -0.00006
Cs4 -0.00032 -0.00005 0.00044
Cs5 -0.00002 0.00016 -0.00047
Cs6 -0.00007 0.00002 -0.00063
Cs7 -0.00006 -0.00001 0.00038
Cs8 0.00006 -0.00021 -0.00036
Cs9 0.00005 -0.00018 -0.00012
Cs10 -0.00015 0.00000 0.00048
Cs11 0.00002 0.00029 -0.00046
Cs12 -0.00012 -0.00027 -0.00060
Eu1 -0.00013 0.00245 0.00040
Eu2 0.00015 -0.00008 0.00064
Hg1 -0.00042 -0.00019 0.00063
Hg2 0.00013 0.00045 -0.00123
Hg3 0.00039 -0.00032 0.00115
Hg4 0.00193 -0.00176 0.00120
Pb1 0.00087 0.00012 0.00015
Pb2 -0.00052 -0.00033 -0.00045

Cl29 moved by -0.00001 -0.01500 0.00000; energy -214750.446960
Cl1 -0.00039 0.00040 0.00032
Cl2 0.00011 0.00027 0.00025
Cl3 -0.00143 -0.00195 0.00247
Cl4 0.00061 -0.00066 -0.00003
Cl5 0.00008 -0.00002 -0.00225
Cl6 -0.00005 -0.00026 0.00060
Cl7 0.00049 -0.00122 0.00187
Cl8 0.00019 0.00026 0.00054
Cl9 0.00020 0.00040 -0.00008
Cl10 0.00129 -0.00055 -0.00189
Cl11 -0.00014 -0.00066 0.00007
Cl12 -0.00005 -0.00002 -0.00135
Cl13 0.00026 -0.00012 0.00005
Cl14 -0.00050 -0.00022 -0.00083
Cl15 0.00087 0.00093 0.00010
Cl16 0.00062 -0.00022 0.00023
Cl17 0.00034 0.00004 -0.00092
Cl18 0.00026 -0.00012 0.00136
Cl19 -0.00180 0.00185 0.00049
Cl20 -0.00010 -0.00022 0.00023
Cl21 -0.00129 -0.00154 -0.00236
Cl22 -0.00050 0.00055 0.00029
Cl23 0.00002 -0.00001 -0.00320
Cl24 -0.00005 -0.00002 0.00035
Cl25 0.00082 -0.00095 -0.00137
Cl26 -0.00053 -0.00042 0.00040
Cl27 -0.00008 -0.00053 -0.00012
Cl28 0.00157 -0.00059 0.00199
Cl29 0.00007 0.01129 0.00039
Cl30 0.00062 -0.00014 -0.00059
Cl31 -0.00024 0.00010 0.00038
Cl32 -0.00081 0.00006 0.00122
Cl33 -0.00098 -0.00083 0.00016
Cl34 -0.00044 0.00016 -0.00050
Cl35 -0.00022 0.00041 0.00009
Cl36 -0.00018 0.00006 0.00015
Ca1 -0.00039 -0.00350 -0.00023
Ca2 -0.00042 0.00031 0.00058
Sr1 0.00070 0.00224 0.00012
Sr2 -0.00057 0.00154 -0.00011
Cs1 0.00019 -0.00003 0.00043
Cs2 -0.00002 -0.00025 -0.00038
Cs3 -0.00006 -0.00169 -0.00006
Cs4 -0.00032 -0.00005 0.00044
Cs5 -0.00002 0.00016 -0.00047
Cs6 -0.00004 -0.00028 -0.00063
Cs7 -0.00006 -0.00001 0.00038
Cs8 -0.00017 0.00035 -0.00036
Cs9 0.00006 0.00028 -0.00012
Cs10 -0.00015 0.00000 0.00048
Cs11 0.00002 0.00029 -0.00046
Cs12 0.00009 0.00004 -0.00060
Eu1 -0.00016 -0.00258 0.00042
Eu2 0.00015 -0.00008 0.00063
Hg1 -0.00041 -0.00020 0.00063
Hg2 0.00013 0.00042 -0.00123
Hg3 0.00039 -0.00032 0.00115
Hg4 0.00193 -0.00176 0.00120
Pb1 0.00086 0.00011 0.00015
Pb2 -0.00054 -0.00035 -0.00045

Cl29 moved by 0.00001 0.00000 0.01500; energy -214750.446362
Cl1 -0.00027 0.00028 0.00106
Cl2 0.00023 0.00036 0.00099
Cl3 -0.00259 -0.00418 0.00115
Cl4 0.00097 -0.00101 0.00065
Cl5 0.00008 -0.00002 -0.00059
Cl6 0.00004 -0.00001 0.00217
Cl7 0.00137 -0.00294 0.00025
Cl8 0.00013 0.00020 0.00130
Cl9 0.00020 0.00041 0.00097
Cl10 -0.00396 0.00239 0.00107
Cl11 -0.00014 -0.00009 -0.00588
Cl12 -0.00005 -0.00002 0.00087
Cl13 0.00034 -0.00024 0.00079
Cl14 0.00297 0.00139 0.00023
Cl15 0.00125 0.00130 0.00077
Cl16 0.00062 -0.00021 0.00128
Cl17 0.00034 0.00004 0.00197
Cl18 0.00020 -0.00002 0.00182
Cl19 -0.00192 0.00197 0.00123
Cl20 -0.00022 -0.00031 0.00097
Cl21 0.00258 0.00397 0.00118
Cl22 -0.00088 0.00093 0.00096
Cl23 0.00003 -0.00001 -0.00112
Cl24 -0.00004 -0.00010 0.00596
Cl25 -0.00142 0.00291 0.00018
Cl26 -0.00047 -0.00036 0.00116
Cl27 -0.00008 -0.00053 0.00093
Cl28 0.00408 -0.00266 0.00124
Cl29 -0.00001 -0.00024 -0.09116
Cl30 0.00062 -0.00014 0.00160
Cl31 -0.00032 0.00021 0.00112
Cl32 -0.00291 -0.00146 0.00011
Cl33 -0.00134 -0.00120 0.00084
Cl34 -0.00044 0.00015 0.00055
Cl35 -0.00022 0.00041 0.00247
Cl36 -0.00017 0.00009 0.00652
Ca1 -0.00039 0.00017 0.02889
Ca2 -0.00042 0.00031 -0.00216
Sr1 0.00006 0.00016 0.00398
Sr2 0.00006 0.00014 0.00377
Cs1 0.00019 -0.00003 -0.00055
Cs2 -0.00001 0.00003 -0.00152
Cs3 -0.00006 0.00003 0.00728
Cs4 -0.00032 -0.00005 -0.00089
Cs5 -0.00002 0.00016 -0.00191
Cs6 -0.00006 -0.00013 -0.00140
Cs7 -0.00006 -0.00001 -0.00059
Cs8 -0.00006 0.00007 -0.00150
Cs9 0.00006 0.00005 0.00722
Cs10 -0.00015 0.00000 -0.00085
Cs11 0.00001 0.00029 -0.00190
Cs12 -0.00002 -0.00011 -0.00137
Eu1 -0.00011 -0.00007 0.03501
Eu2 0.00015 -0.00008 -0.00222
Hg1 -0.00042 -0.00019 -0.00101
Hg2 0.00013 0.00043 -0.00467
Hg3 0.00039 -0.00032 -0.00135
Hg4 0.00193 -0.00176 -0.00126
Pb1 0.00086 0.00011 -0.00363
Pb2 -0.00053 -0.00034 -0.00317

Cl29 moved by -0.00001 0.00000 -0.01500; energy -214750.446351
Cl1 -0.00052 0.00053 -0.00041
Cl2 -0.00001 0.00018 -0.00048
Cl3 0.00246 0.00360 -0.00105
Cl4 0.00024 -0.00029 -0.00072
Cl5 0.00007 -0.00002 -0.00391
Cl6 0.00004 -0.00002 -0.00096
Cl7 -0.00175 0.00262 0.00028
Cl8 0.00025 0.00032 -0.00021
Cl9 0.00021 0.00040 -0.00114
Cl10 0.00383 -0.00266 -0.00112
Cl11 -0.00013 -0.00009 0.00603
Cl12 -0.00005 -0.00001 -0.00356
Cl13 0.00017 0.00000 -0.00068
Cl14 -0.00258 -0.00172 0.00026
Cl15 0.00052 0.00057 -0.00059
Cl16 0.00061 -0.00023 -0.00082
Cl17 0.00033 0.00004 -0.00383
Cl18 0.00020 -0.00002 0.00087
Cl19 -0.00168 0.00173 -0.00023
Cl20 0.00002 -0.00014 -0.00050
Cl21 -0.00247 -0.00381 -0.00099
Cl22 -0.00015 0.00020 -0.00040
Cl23 0.00002 -0.00001 -0.00528
Cl24 -0.00005 -0.00011 -0.00536
Cl25 0.00170 -0.00265 0.00020
Cl26 -0.00060 -0.00048 -0.00035
Cl27 -0.00009 -0.00052 -0.00118
Cl28 -0.00371 0.00239 -0.00096
Cl29 0.00013 -0.00022 0.09199
Cl30 0.00062 -0.00014 -0.00278
Cl31 -0.00015 -0.00003 -0.00035
Cl32 0.00265 0.00166 0.00013
Cl33 -0.00061 -0.00047 -0.00053
Cl34 -0.00044 0.00016 -0.00156
Cl35 -0.00022 0.00041 -0.00229
Cl36 -0.00018 0.00009 -0.00611
Ca1 -0.00042 0.00015 -0.03224
Ca2 -0.00041 0.00031 0.00331
Sr1 0.00006 0.00016 -0.00379
Sr2 0.00005 0.00014 -0.00394
Cs1 0.00019 -0.00003 0.00141
Cs2 -0.00001 0.00004 0.00073
Cs3 -0.00007 0.00003 -0.00739
Cs4 -0.00032 -0.00005 0.00176
Cs5 -0.00002 0.00016 0.00097
Cs6 -0.00006 -0.00013 0.00016
Cs7 -0.00006 -0.00001 0.00136
Cs8 -0.00006 0.00007 0.00076
Cs9 0.00005 0.00005 -0.00746
Cs10 -0.00015 0.00000 0.00180
Cs11 0.00002 0.00029 0.00098
Cs12 -0.00001 -0.00011 0.00019
Eu1 -0.00018 -0.00006 -0.03139
Eu2 0.00015 -0.00008 0.00345
Hg1 -0.00042 -0.00020 0.00230
Hg2 0.00013 0.00044 0.00218
Hg3 0.00039 -0.00032 0.00365
Hg4 0.00193 -0.00176 0.00365
Pb1 0.00087 0.00012 0.00395
Pb2 -0.00053 -0.00034 0.00224

Cl30 moved by 0.01500 0.00000 -0.00001; energy -214750.446973
Cl1 0.00118 -0.00222 -0.00249
Cl2 0.00011 0.00027 0.00024
Cl3 -0.00008 -0.00031 0.00005
Cl4 0.00060 -0.00065 -0.00003
Cl5 0.00035 -0.00002 -0.00225
Cl6 0.00004 -0.00002 0.00060
Cl7 -0.00020 -0.00015 0.00027
Cl8 0.00132 0.00130 -0.00025
Cl9 0.00067 0.00182 0.00180
Cl10 -0.00009 -0.00012 -0.00003
Cl11 -0.00013 -0.00009 0.00007
Cl12 0.00037 -0.00003 -0.00135
Cl13 0.00026 -0.00012 0.00004
Cl14 0.00018 -0.00017 0.00025
Cl15 0.00089 0.00094 0.00010
Cl16 0.00239 -0.00168 0.00279
Cl17 0.00055 -0.00005 -0.00092
Cl18 0.00020 -0.00002 0.00136
Cl19 -0.00027 -0.00072 0.00327
Cl20 -0.00010 -0.00022 0.00024
Cl21 0.00007 0.00010 0.00009
Cl22 -0.00051 0.00055 0.00029
Cl23 -0.00009 0.00006 -0.00320
Cl24 -0.00005 -0.00011 0.00034
Cl25 0.00014 0.00012 0.00020
Cl26 0.00059 0.00063 0.00120
Cl27 0.00038 0.00087 -0.00198
Cl28 0.00021 -0.00015 0.00014
Cl29 0.00006 -0.00023 0.00037
Cl30 -0.00991 0.00175 -0.00063
Cl31 -0.00023 0.00010 0.00039
Cl32 -0.00012 0.00011 0.00013
Cl33 -0.00096 -0.00082 0.00016
Cl34 0.00129 -0.00127 -0.00302
Cl35 -0.00029 0.00041 0.00008
Cl36 -0.00018 0.00009 0.00016
Ca1 -0.00040 0.00016 -0.00030
Ca2 0.00191 0.00048 0.00058
Sr1 0.00006 0.00016 0.00012
Sr2 0.00006 0.00014 -0.00011
Cs1 -0.00002 -0.00008 0.00043
Cs2 -0.00001 0.00003 -0.00038
Cs3 -0.00007 0.00003 -0.00006
Cs4 -0.00014 -0.00032 0.00044
Cs5 -0.00028 0.00004 -0.00047
Cs6 -0.00006 -0.00013 -0.00063
Cs7 0.00019 0.00009 0.00038
Cs8 -0.00006 0.00007 -0.00036
Cs9 0.00005 0.00005 -0.00012
Cs10 0.00146 -0.00015 0.00047
Cs11 0.00027 0.00026 -0.00046
Cs12 -0.00001 -0.00011 -0.00060
Eu1 -0.00015 -0.00006 0.00050
Eu2 -0.00185 0.00059 0.00064
Hg1 -0.00042 -0.00019 0.00063
Hg2 0.00015 0.00044 -0.00123
Hg3 -0.00151 -0.00036 0.00114
Hg4 0.00165 -0.00074 0.00121
Pb1 0.00087 0.00011 0.00016
Pb2 -0.00053 -0.00034 -0.00045

Cl30 moved by -0.01500 0.00000 0.00001; energy -214750.446955
Cl1 -0.00201 0.00304 0.00311
Cl2 0.00011 0.00027 0.00026
Cl3 -0.00008 -0.00031 0.00005
Cl4 0.00060 -0.00064 -0.00003
Cl5 -0.00020 -0.00001 -0.00225
Cl6 0.00004 -0.00001 0.00060
Cl7 -0.00020 -0.00015 0.00027
Cl8 -0.00093 -0.00077 0.00132
Cl9 -0.00028 -0.00101 -0.00195
Cl10 -0.00009 -0.00012 -0.00003
Cl11 -0.00013 -0.00009 0.00007
Cl12 -0.00047 0.00000 -0.00136
Cl13 0.00025 -0.00012 0.00006
Cl14 0.00018 -0.00017 0.00025
Cl15 0.00087 0.00092 0.00010
Cl16 -0.00116 0.00122 -0.00229
Cl17 0.00012 0.00012 -0.00093
Cl18 0.00019 -0.00002 0.00136
Cl19 -0.00329 0.00441 -0.00230
Cl20 -0.00009 -0.00023 0.00023
Cl21 0.00007 0.00010 0.00009
Cl22 -0.00051 0.00056 0.00029
Cl23 0.00014 -0.00007 -0.00322
Cl24 -0.00005 -0.00011 0.00034
Cl25 0.00014 0.00012 0.00020
Cl26 -0.00166 -0.00148 -0.00041
Cl27 -0.00053 -0.00193 0.00174
Cl28 0.00021 -0.00015 0.00014
Cl29 0.00006 -0.00023 0.00037
Cl30 0.01117 -0.00203 -0.00056
Cl31 -0.00024 0.00009 0.00038
Cl32 -0.00012 0.00011 0.00013
Cl33 -0.00098 -0.00084 0.00016
Cl34 -0.00217 0.00160 0.00206
Cl35 -0.00015 0.00041 0.00007
Cl36 -0.00018 0.00009 0.00016
Ca1 -0.00040 0.00016 -0.00030
Ca2 -0.00274 0.00014 0.00038
Sr1 0.00006 0.00016 0.00012
Sr2 0.00006 0.00014 -0.00011
Cs1 0.00040 0.00003 0.00043
Cs2 -0.00001 0.00003 -0.00038
Cs3 -0.00007 0.00003 -0.00006
Cs4 -0.00051 0.00022 0.00041
Cs5 0.00025 0.00028 -0.00047
Cs6 -0.00006 -0.00013 -0.00063
Cs7 -0.00031 -0.00010 0.00038
Cs8 -0.00006 0.00007 -0.00036
Cs9 0.00005 0.00005 -0.00012
Cs10 -0.00176 0.00015 0.00047
Cs11 -0.00024 0.00031 -0.00046
Cs12 -0.00001 -0.00011 -0.00060
Eu1 -0.00015 -0.00006 0.00050
Eu2 0.00216 -0.00074 0.00062
Hg1 -0.00041 -0.00020 0.00064
Hg2 0.00011 0.00043 -0.00124
Hg3 0.00229 -0.00028 0.00116
Hg4 0.00221 -0.00278 0.00142
Pb1 0.00085 0.00012 0.00016
Pb2 -0.00053 -0.00034 -0.00045

Cl30 moved by 0.00001 0.01500 0.00000; energy -214750.446962
Cl1 -0.00298 0.00203 0.00311
Cl2 0.00010 0.00027 0.00024
Cl3 -0.00008 -0.00031 0.00005
Cl4 0.00059 -0.00064 -0.00003
Cl5 0.00006 0.00026 -0.00225
Cl6 0.00004 -0.00001 0.00060
Cl7 -0.00020 -0.00015 0.00027
Cl8 0.00124 0.00136 -0.00024
Cl9 0.00165 0.00216 0.00248
Cl10 -0.00009 -0.00012 -0.00003
Cl11 -0.00013 -0.00009 0.00007
Cl12 -0.00004 0.00040 -0.00135
Cl13 0.00025 -0.00012 0.00006
Cl14 0.00018 -0.00017 0.00025
Cl15 0.00089 0.00094 0.00010
Cl16 -0.00077 0.00020 -0.00159
Cl17 0.00043 0.00025 -0.00092
Cl18 0.00020 -0.00002 0.00136
Cl19 -0.00438 0.00345 -0.00234
Cl20 -0.00010 -0.00022 0.00024
Cl21 0.00007 0.00010 0.00009
Cl22 -0.00051 0.00056 0.00029
Cl23 0.00009 -0.00012 -0.00321
Cl24 -0.00005 -0.00011 0.00034
Cl25 0.00014 0.00012 0.00020
Cl26 0.00051 0.00070 0.00119
Cl27 0.00133 0.00123 -0.00264
Cl28 0.00021 -0.00015 0.00014
Cl29 0.00006 -0.00023 0.00037
Cl30 0.00250 -0.01067 -0.00056
Cl31 -0.00024 0.00009 0.00038
Cl32 -0.00012 0.00011 0.00013
Cl33 -0.00096 -0.00082 0.00016
Cl34 -0.00180 0.00055 0.00132
Cl35 -0.00022 0.00034 0.00007
Cl36 -0.00018 0.00009 0.00016
Ca1 -0.00040 0.00016 -0.00030
Ca2 -0.00028 0.00264 0.00043
Sr1 0.00006 0.00016 0.00012
Sr2 0.00006 0.00014 -0.00011
Cs1 0.00028 0.00022 0.00043
Cs2 -0.00001 0.00004 -0.00038
Cs3 -0.00007 0.00003 -0.00006
Cs4 -0.00024 0.00155 0.00043
Cs5 0.00000 0.00041 -0.00047
Cs6 -0.00006 -0.00013 -0.00063
Cs7 -0.00012 -0.00022 0.00038
Cs8 -0.00006 0.00007 -0.00036
Cs9 0.00005 0.00005 -0.00012
Cs10 0.00009 0.00019 0.00046
Cs11 0.00014 0.00002 -0.00046
Cs12 -0.00001 -0.00011 -0.00060
Eu1 -0.00015 -0.00006 0.00050
Eu2 -0.00057 -0.00205 0.00063
Hg1 -0.00041 -0.00020 0.00064
Hg2 0.00013 0.00045 -0.00123
Hg3 0.00039 -0.00223 0.00115
Hg4 0.00294 -0.00207 0.00134
Pb1 0.00087 0.00012 0.00016
Pb2 -0.00053 -0.00034 -0.00045

Cl30 moved by -0.00001 -0.01500 0.00000; energy -214750.446966
Cl1 0.00218 -0.00119 -0.00248
Cl2 0.00011 0.00027 0.00026
Cl3 -0.00008 -0.00031 0.00005
Cl4 0.00060 -0.00065 -0.00003
Cl5 0.00009 -0.00029 -0.00225
Cl6 0.00004 -0.00002 0.00060
Cl7 -0.00020 -0.00015 0.00028
Cl8 -0.00084 -0.00084 0.00131
Cl9 -0.00123 -0.00136 -0.00260
Cl10 -0.00009 -0.00012 -0.00003
Cl11 -0.00013 -0.00009 0.00007
Cl12 -0.00006 -0.00044 -0.00136
Cl13 0.00026 -0.00012 0.00005
Cl14 0.00018 -0.00017 0.00025
Cl15 0.00087 0.00092 0.00010
Cl16 0.00201 -0.00063 0.00205
Cl17 0.00025 -0.00017 -0.00092
Cl18 0.00020 -0.00002 0.00136
Cl19 0.00078 0.00021 0.00331
Cl20 -0.00009 -0.00023 0.00022
Cl21 0.00007 0.00010 0.00009
Cl22 -0.00050 0.00056 0.00029
Cl23 -0.00004 0.00011 -0.00321
Cl24 -0.00005 -0.00011 0.00034
Cl25 0.00014 0.00012 0.00020
Cl26 -0.00159 -0.00153 -0.00040
Cl27 -0.00151 -0.00229 0.00244
Cl28 0.00021 -0.00015 0.00014
Cl29 0.00006 -0.00023 0.00037
Cl30 -0.00126 0.01039 -0.00063
Cl31 -0.00023 0.00010 0.00039
Cl32 -0.00012 0.00011 0.00013
Cl33 -0.00099 -0.00084 0.00016
Cl34 0.00093 -0.00025 -0.00232
Cl35 -0.00022 0.00048 0.00009
Cl36 -0.00018 0.00009 0.00016
Ca1 -0.00040 0.00016 -0.00030
Ca2 -0.00055 -0.00202 0.00053
Sr1 0.00006 0.00016 0.00012
Sr2 0.00006 0.00014 -0.00011
Cs1 0.00009 -0.00028 0.00043
Cs2 -0.00001 0.00003 -0.00038
Cs3 -0.00007 0.00003 -0.00006
Cs4 -0.00039 -0.00166 0.00044
Cs5 -0.00003 -0.00009 -0.00047
Cs6 -0.00006 -0.00013 -0.00063
Cs7 0.00000 0.00021 0.00038
Cs8 -0.00006 0.00007 -0.00036
Cs9 0.00005 0.00005 -0.00012
Cs10 -0.00039 -0.00020 0.00047
Cs11 -0.00011 0.00055 -0.00046
Cs12 -0.00002 -0.00011 -0.00060
Eu1 -0.00015 -0.00006 0.00050
Eu2 0.00088 0.00190 0.00063
Hg1 -0.00042 -0.00019 0.00063
Hg2 0.00012 0.00042 -0.00123
Hg3 0.00039 0.00158 0.00115
Hg4 0.00092 -0.00145 0.00129
Pb1 0.00086 0.00011 0.00016
Pb2 -0.00053 -0.00034 -0.00046

Cl30 moved by 0.00001 0.00000 0.01500; energy -214750.446329
Cl1 -0.01279 0.01291 0.00567
Cl2 0.00023 0.00043 0.00099
Cl3 -0.00010 -0.00032 0.00114
Cl4 0.00049 -0.00053 0.00073
Cl5 0.00008 -0.00002 0.00105
Cl6 0.00004 -0.00001 0.00342
Cl7 -0.00018 -0.00012 0.00138
Cl8 -0.00255 -0.00245 -0.00025
Cl9 0.00333 0.00508 0.00122
Cl10 -0.00010 -0.00009 0.00107
Cl11 -0.00013 -0.00009 0.00217
Cl12 -0.00006 -0.00001 -0.01103
Cl13 0.00041 -0.00024 0.00079
Cl14 0.00016 -0.00015 0.00136
Cl15 0.00077 0.00082 0.00081
Cl16 0.00530 -0.00334 0.00147
Cl17 0.00034 0.00004 0.00007
Cl18 0.00020 -0.00002 0.00357
Cl19 0.01059 -0.01070 0.00594
Cl20 -0.00022 -0.00038 0.00097
Cl21 0.00010 0.00011 0.00119
Cl22 -0.00040 0.00045 0.00105
Cl23 0.00003 -0.00001 -0.00491
Cl24 -0.00005 -0.00011 0.00266
Cl25 0.00013 0.00009 0.00130
Cl26 0.00223 0.00232 -0.00038
Cl27 -0.00319 -0.00520 0.00120
Cl28 0.00022 -0.00017 0.00124
Cl29 0.00007 -0.00023 0.00256
Cl30 0.00050 -0.00011 -0.09464
Cl31 -0.00039 0.00022 0.00112
Cl32 -0.00010 0.00009 0.00123
Cl33 -0.00086 -0.00072 0.00087
Cl34 -0.00512 0.00329 0.00081
Cl35 -0.00021 0.00041 0.00618
Cl36 -0.00018 0.00009 0.00217
Ca1 -0.00041 0.00016 -0.00304
Ca2 -0.00033 0.00028 0.03268
Sr1 0.00006 0.00016 -0.00269
Sr2 0.00005 0.00014 -0.00285
Cs1 0.00018 -0.00003 -0.00052
Cs2 -0.00001 0.00003 -0.00183
Cs3 -0.00007 0.00003 -0.00165
Cs4 -0.00028 -0.00006 0.00795
Cs5 -0.00002 0.00016 -0.00164
Cs6 -0.00006 -0.00013 -0.00193
Cs7 -0.00005 0.00000 -0.00059
Cs8 -0.00006 0.00007 -0.00181
Cs9 0.00005 0.00005 -0.00171
Cs10 -0.00014 -0.00001 0.00800
Cs11 0.00001 0.00028 -0.00163
Cs12 -0.00002 -0.00011 -0.00190
Eu1 -0.00015 -0.00006 -0.00222
Eu2 0.00016 -0.00008 0.00599
Hg1 -0.00042 -0.00020 -0.00116
Hg2 0.00013 0.00043 -0.00397
Hg3 0.00039 -0.00034 0.00695
Hg4 0.00187 -0.00174 0.03009
Pb1 0.00086 0.00011 -0.00238
Pb2 -0.00053 -0.00035 -0.00431

Cl30 moved by -0.00001 0.00000 -0.01500; energy -214750.446348
Cl1 0.01235 -0.01246 -0.00513
Cl2 -0.00001 0.00012 -0.00048
Cl3 -0.00006 -0.00030 -0.00105
Cl4 0.00072 -0.00076 -0.00079
Cl5 0.00007 -0.00001 -0.00559
Cl6 0.00004 -0.00002 -0.00221
Cl7 -0.00022 -0.00018 -0.00083
Cl8 0.00294 0.00297 0.00135
Cl9 -0.00290 -0.00422 -0.00139
Cl10 -0.00008 -0.00014 -0.00113
Cl11 -0.00014 -0.00009 -0.00202
Cl12 -0.00004 -0.00002 0.00836
Cl13 0.00010 0.00000 -0.00068
Cl14 0.00021 -0.00018 -0.00085
Cl15 0.00100 0.00105 -0.00061
Cl16 -0.00401 0.00287 -0.00101
Cl17 0.00034 0.00004 -0.00193
Cl18 0.00019 -0.00002 -0.00086
Cl19 -0.01455 0.01476 -0.00506
Cl20 0.00002 -0.00007 -0.00050
Cl21 0.00005 0.00009 -0.00100
Cl22 -0.00063 0.00068 -0.00048
Cl23 0.00002 0.00000 -0.00133
Cl24 -0.00005 -0.00011 -0.00199
Cl25 0.00016 0.00014 -0.00090
Cl26 -0.00330 -0.00316 0.00119
Cl27 0.00299 0.00409 -0.00144
Cl28 0.00019 -0.00012 -0.00096
Cl29 0.00006 -0.00023 -0.00182
Cl30 0.00073 -0.00016 0.09319
Cl31 -0.00008 -0.00003 -0.00035
Cl32 -0.00015 0.00012 -0.00097
Cl33 -0.00109 -0.00095 -0.00055
Cl34 0.00419 -0.00294 -0.00181
Cl35 -0.00023 0.00041 -0.00592
Cl36 -0.00018 0.00009 -0.00184
Ca1 -0.00040 0.00016 0.00244
Ca2 -0.00049 0.00034 -0.02873
Sr1 0.00007 0.00016 0.00293
Sr2 0.00006 0.00014 0.00263
Cs1 0.00019 -0.00003 0.00139
Cs2 -0.00001 0.00004 0.00106
Cs3 -0.00007 0.00003 0.00154
Cs4 -0.00035 -0.00005 -0.00708
Cs5 -0.00002 0.00015 0.00071
Cs6 -0.00006 -0.00013 0.00066
Cs7 -0.00006 -0.00001 0.00136
Cs8 -0.00006 0.00007 0.00108
Cs9 0.00005 0.00005 0.00148
Cs10 -0.00015 0.00000 -0.00706
Cs11 0.00002 0.00029 0.00072
Cs12 -0.00001 -0.00011 0.00070
Eu1 -0.00014 -0.00006 0.00320
Eu2 0.00015 -0.00007 -0.00471
Hg1 -0.00042 -0.00020 0.00239
Hg2 0.00013 0.00043 0.00152
Hg3 0.00039 -0.00031 -0.00469
Hg4 0.00201 -0.00178 -0.03038
Pb1 0.00087 0.00012 0.00271
Pb2 -0.00053 -0.00034 0.00338

Cl31 moved by 0.01500 0.00000 -0.00001; energy -214750.446702
Cl1 -0.00038 0.00039 0.00031
Cl2 0.00580 0.00271 0.00035
Cl3 -0.00046 -0.00038 -0.00011
Cl4 0.00060 -0.00064 -0.00003
Cl5 0.00008 -0.00002 -0.00226
Cl6 0.00041 -0.00022 0.00416
Cl7 -0.00020 -0.00015 0.00027
Cl8 0.00022 0.00028 0.00054
Cl9 0.00047 0.00056 -0.00018
Cl10 -0.00038 0.00005 0.00003
Cl11 -0.00013 -0.00009 0.00021
Cl12 -0.00005 -0.00001 -0.00125
Cl13 0.02440 -0.01696 0.00104
Cl14 0.00018 -0.00017 0.00025
Cl15 0.00088 0.00093 0.00010
Cl16 0.00106 -0.00028 0.00040
Cl17 0.00036 -0.00025 0.00104
Cl18 0.00020 -0.00002 0.00136
Cl19 -0.00182 0.00186 0.00049
Cl20 -0.00539 -0.00264 0.00045
Cl21 0.00039 0.00018 -0.00002
Cl22 -0.00051 0.00056 0.00029
Cl23 0.00002 -0.00001 -0.00320
Cl24 -0.00013 -0.00011 -0.00160
Cl25 0.00015 0.00012 0.00020
Cl26 -0.00056 -0.00044 0.00040
Cl27 -0.00035 -0.00068 -0.00021
Cl28 0.00051 -0.00029 0.00020
Cl29 0.00006 -0.00023 0.00028
Cl30 0.00062 -0.00014 -0.00075
Cl31 -0.04544 0.02548 0.00092
Cl32 -0.00012 0.00011 0.00012
Cl33 -0.00097 -0.00083 0.00016
Cl34 -0.00079 0.00028 -0.00048
Cl35 -0.00024 0.00044 -0.00342
Cl36 -0.00018 0.00009 0.00015
Ca1 -0.00040 0.00014 0.00045
Ca2 -0.00047 0.00035 0.00178
Sr1 0.00005 0.00018 -0.00097
Sr2 0.00006 0.00014 -0.00012
Cs1 0.00019 -0.00003 0.00043
Cs2 -0.00035 -0.00028 -0.00118
Cs3 -0.00007 0.00003 -0.00005
Cs4 -0.00031 -0.00005 0.00043
Cs5 0.00120 0.00109 0.00192
Cs6 -0.00006 -0.00013 -0.00063
Cs7 -0.00006 -0.00001 0.00039
Cs8 0.00136 0.00103 -0.00285
Cs9 0.00005 0.00006 -0.00008
Cs10 -0.00015 -0.00001 0.00050
Cs11 -0.00031 -0.00001 0.00032
Cs12 -0.00001 -0.00011 -0.00060
Eu1 -0.00015 -0.00006 0.00053
Eu2 0.00018 -0.00013 -0.00009
Hg1 -0.00042 -0.00020 0.00064
Hg2 0.00013 0.00043 -0.00122
Hg3 0.00039 -0.00032 0.00112
Hg4 0.00193 -0.00176 0.00126
Pb1 0.00396 -0.00027 -0.00043
Pb2 0.01477 -0.00944 -0.00171

Cl31 moved by -0.01500 0.00000 0.00001; energy -214750.446716
Cl1 -0.00041 0.00042 0.00033
Cl2 -0.00559 -0.00208 0.00015
Cl3 0.00030 -0.00024 0.00021
Cl4 0.00060 -0.00065 -0.00003
Cl5 0.00008 -0.00002 -0.00224
Cl6 -0.00034 0.00019 -0.00291
Cl7 -0.00019 -0.00015 0.00028
Cl8 0.00017 0.00024 0.00054
Cl9 -0.00007 0.00025 0.00001
Cl10 0.00020 -0.00029 -0.00009
Cl11 -0.00013 -0.00009 -0.00006
Cl12 -0.00005 -0.00002 -0.00146
Cl13 -0.02371 0.01648 -0.00093
Cl14 0.00019 -0.00016 0.00026
Cl15 0.00088 0.00093 0.00010
Cl16 0.00018 -0.00016 0.00007
Cl17 0.00033 0.00032 -0.00289
Cl18 0.00020 -0.00002 0.00136
Cl19 -0.00179 0.00184 0.00050
Cl20 0.00518 0.00217 0.00002
Cl21 -0.00025 0.00002 0.00020
Cl22 -0.00051 0.00056 0.00029
Cl23 0.00002 -0.00001 -0.00320
Cl24 0.00004 -0.00011 0.00229
Cl25 0.00014 0.00012 0.00021
Cl26 -0.00051 -0.00040 0.00040
Cl27 0.00019 -0.00037 -0.00003
Cl28 -0.00010 -0.00001 0.00008
Cl29 0.00006 -0.00023 0.00045
Cl30 0.00062 -0.00013 -0.00044
Cl31 0.04355 -0.02462 -0.00013
Cl32 -0.00013 0.00010 0.00013
Cl33 -0.00097 -0.00083 0.00016
Cl34 -0.00009 0.00003 -0.00052
Cl35 -0.00021 0.00039 0.00355
Cl36 -0.00018 0.00009 0.00018
Ca1 -0.00041 0.00017 -0.00105
Ca2 -0.00036 0.00027 -0.00061
Sr1 0.00007 0.00014 0.00120
Sr2 0.00006 0.00014 -0.00010
Cs1 0.00019 -0.00003 0.00043
Cs2 0.00035 0.00036 0.00041
Cs3 -0.00007 0.00003 -0.00006
Cs4 -0.00032 -0.00006 0.00044
Cs5 -0.00125 -0.00082 -0.00293
Cs6 -0.00006 -0.00013 -0.00064
Cs7 -0.00006 -0.00001 0.00038
Cs8 -0.00149 -0.00092 0.00219
Cs9 0.00005 0.00005 -0.00015
Cs10 -0.00014 0.00000 0.00046
Cs11 0.00036 0.00059 -0.00124
Cs12 -0.00001 -0.00011 -0.00061
Eu1 -0.00015 -0.00006 0.00047
Eu2 0.00013 -0.00003 0.00136
Hg1 -0.00042 -0.00020 0.00063
Hg2 0.00013 0.00043 -0.00125
Hg3 0.00039 -0.00032 0.00117
Hg4 0.00193 -0.00176 0.00114
Pb1 -0.00244 0.00096 0.00076
Pb2 -0.01438 0.00787 0.00075

Cl31 moved by 0.00001 0.01500 0.00000; energy -214750.446707
Cl1 -0.00040 0.00041 0.00034
Cl2 -0.00230 -0.00502 0.00004
Cl3 0.00001 0.00004 -0.00003
Cl4 0.00060 -0.00065 -0.00003
Cl5 0.00008 -0.00002 -0.00224
Cl6 -0.00026 -0.00001 -0.00138
Cl7 -0.00019 -0.00016 0.00028
Cl8 0.00016 0.00023 0.00054
Cl9 0.00006 0.00013 -0.00011
Cl10 0.00010 -0.00040 0.00007
Cl11 -0.00013 -0.00009 -0.00002
Cl12 -0.00005 -0.00001 -0.00152
Cl13 -0.01656 0.02401 -0.00094
Cl14 0.00019 -0.00016 0.00026
Cl15 0.00088 0.00093 0.00010
Cl16 0.00058 0.00020 0.00047
Cl17 0.00013 0.00040 -0.00444
Cl18 0.00020 -0.00002 0.00136
Cl19 -0.00179 0.00184 0.00051
Cl20 0.00233 0.00549 0.00013
Cl21 -0.00003 -0.00031 -0.00003
Cl22 -0.00051 0.00056 0.00029
Cl23 0.00002 -0.00001 -0.00320
Cl24 -0.00002 -0.00012 0.00387
Cl25 0.00014 0.00013 0.00020
Cl26 -0.00050 -0.00038 0.00040
Cl27 0.00006 -0.00025 -0.00016
Cl28 0.00005 0.00016 0.00022
Cl29 0.00006 -0.00023 0.00049
Cl30 0.00062 -0.00014 -0.00047
Cl31 0.02513 -0.04511 -0.00024
Cl32 -0.00013 0.00010 0.00013
Cl33 -0.00097 -0.00083 0.00016
Cl34 -0.00033 -0.00017 -0.00040
Cl35 -0.00021 0.00034 0.00203
Cl36 -0.00018 0.00009 0.00017
Ca1 -0.00036 0.00013 -0.00146
Ca2 -0.00044 0.00033 -0.00020
Sr1 0.00003 0.00018 0.00086
Sr2 0.00006 0.00014 -0.00010
Cs1 0.00019 -0.00003 0.00043
Cs2 -0.00031 -0.00030 -0.00114
Cs3 -0.00007 0.00003 -0.00007
Cs4 -0.00031 -0.00005 0.00039
Cs5 0.00091 0.00139 0.00195
Cs6 -0.00006 -0.00013 -0.00064
Cs7 -0.00006 -0.00001 0.00038
Cs8 0.00090 0.00147 -0.00278
Cs9 0.00005 0.00005 -0.00010
Cs10 -0.00015 -0.00001 0.00046
Cs11 -0.00029 -0.00005 0.00032
Cs12 -0.00001 -0.00011 -0.00060
Eu1 -0.00015 -0.00006 0.00047
Eu2 0.00018 -0.00011 0.00173
Hg1 -0.00042 -0.00020 0.00063
Hg2 0.00013 0.00043 -0.00124
Hg3 0.00039 -0.00032 0.00119
Hg4 0.00193 -0.00176 0.00115
Pb1 -0.00824 0.01542 0.00134
Pb2 -0.00091 0.00275 0.00021

Cl31 moved by -0.00001 -0.01500 0.00000; energy -214750.446711
Cl1 -0.00038 0.00039 0.00031
Cl2 0.00250 0.00555 0.00046
Cl3 -0.00018 -0.00066 0.00012
Cl4 0.00060 -0.00064 -0.00003
Cl5 0.00008 -0.00002 -0.00226
Cl6 0.00033 -0.00001 0.00260
Cl7 -0.00020 -0.00015 0.00027
Cl8 0.00022 0.00029 0.00054
Cl9 0.00034 0.00067 -0.00005
Cl10 -0.00027 0.00016 -0.00013
Cl11 -0.00013 -0.00009 0.00016
Cl12 -0.00005 -0.00002 -0.00119
Cl13 0.01683 -0.02408 0.00103
Cl14 0.00018 -0.00017 0.00025
Cl15 0.00088 0.00093 0.00010
Cl16 0.00065 -0.00063 -0.00001
Cl17 0.00055 -0.00033 0.00253
Cl18 0.00020 -0.00002 0.00136
Cl19 -0.00181 0.00186 0.00048
Cl20 -0.00244 -0.00594 0.00034
Cl21 0.00017 0.00051 0.00021
Cl22 -0.00051 0.00056 0.00029
Cl23 0.00002 -0.00001 -0.00320
Cl24 -0.00008 -0.00010 -0.00314
Cl25 0.00015 0.00011 0.00020
Cl26 -0.00056 -0.00045 0.00041
Cl27 -0.00023 -0.00080 -0.00009
Cl28 0.00036 -0.00045 0.00006
Cl29 0.00007 -0.00023 0.00025
Cl30 0.00062 -0.00013 -0.00072
Cl31 -0.02493 0.04389 0.00098
Cl32 -0.00012 0.00011 0.00013
Cl33 -0.00097 -0.00083 0.00016
Cl34 -0.00055 0.00048 -0.00060
Cl35 -0.00024 0.00049 -0.00186
Cl36 -0.00018 0.00009 0.00015
Ca1 -0.00044 0.00018 0.00086
Ca2 -0.00039 0.00029 0.00136
Sr1 0.00010 0.00014 -0.00062
Sr2 0.00006 0.00014 -0.00012
Cs1 0.00019 -0.00003 0.00043
Cs2 0.00030 0.00039 0.00037
Cs3 -0.00006 0.00003 -0.00005
Cs4 -0.00032 -0.00006 0.00048
Cs5 -0.00098 -0.00109 -0.00296
Cs6 -0.00006 -0.00013 -0.00063
Cs7 -0.00006 -0.00001 0.00039
Cs8 -0.00105 -0.00135 0.00213
Cs9 0.00005 0.00005 -0.00014
Cs10 -0.00014 0.00000 0.00049
Cs11 0.00033 0.00064 -0.00124
Cs12 -0.00001 -0.00011 -0.00060
Eu1 -0.00015 -0.00006 0.00053
Eu2 0.00013 -0.00004 -0.00045
Hg1 -0.00042 -0.00020 0.00064
Hg2 0.00013 0.00043 -0.00123
Hg3 0.00039 -0.00032 0.00111
Hg4 0.00193 -0.00176 0.00125
Pb1 0.00907 -0.01373 -0.00097
Pb2 0.00032 -0.00364 -0.00113

Cl31 moved by 0.00001 0.00000 0.01500; energy -214750.446926
Cl1 -0.00036 0.00037 0.00059
Cl2 0.00001 0.00006 -0.00104
Cl3 0.00013 -0.00049 0.00055
Cl4 0.00060 -0.00065 0.00023
Cl5 0.00008 -0.00002 -0.00158
Cl6 0.00179 -0.00117 -0.00121
Cl7 -0.00019 -0.00014 0.00067
Cl8 0.00015 0.00021 0.00081
Cl9 0.00028 0.00033 0.00016
Cl10 -0.00002 -0.00002 0.00028
Cl11 -0.00013 -0.00009 0.00075
Cl12 -0.00005 -0.00001 -0.00066
Cl13 -0.00076 0.00087 -0.00085
Cl14 0.00017 -0.00016 0.00065
Cl15 0.00089 0.00093 0.00036
Cl16 0.00093 0.00005 0.00105
Cl17 0.00145 -0.00162 -0.00267
Cl18 0.00020 -0.00002 0.00208
Cl19 -0.00184 0.00188 0.00076
Cl20 0.00011 -0.00012 -0.00106
Cl21 -0.00006 0.00035 0.00059
Cl22 -0.00051 0.00056 0.00055
Cl23 0.00003 -0.00001 -0.00256
Cl24 -0.00095 0.00120 -0.00159
Cl25 0.00014 0.00011 0.00060
Cl26 -0.00049 -0.00037 0.00067
Cl27 -0.00015 -0.00046 0.00013
Cl28 0.00009 -0.00028 0.00057
Cl29 0.00007 -0.00023 0.00111
Cl30 0.00063 -0.00015 0.00015
Cl31 0.00047 -0.00028 -0.01597
Cl32 -0.00011 0.00010 0.00053
Cl33 -0.00098 -0.00083 0.00042
Cl34 -0.00059 0.00005 -0.00003
Cl35 -0.00146 0.00128 -0.00183
Cl36 -0.00018 0.00009 0.00092
Ca1 -0.00046 0.00023 -0.00100
Ca2 -0.00052 0.00038 -0.00011
Sr1 0.00013 0.00011 -0.00069
Sr2 0.00006 0.00014 -0.00108
Cs1 0.00019 -0.00003 0.00008
Cs2 -0.00073 -0.00068 -0.00010
Cs3 -0.00007 0.00003 -0.00064
Cs4 -0.00031 -0.00004 -0.00009
Cs5 0.00240 0.00262 0.00611
Cs6 -0.00006 -0.00013 -0.00110
Cs7 -0.00006 -0.00001 0.00003
Cs8 -0.00288 -0.00270 0.00672
Cs9 0.00005 0.00005 -0.00073
Cs10 -0.00015 -0.00001 0.00000
Cs11 0.00073 0.00101 -0.00021
Cs12 -0.00002 -0.00011 -0.00107
Eu1 -0.00015 -0.00006 -0.00048
Eu2 0.00021 -0.00018 -0.00017
Hg1 -0.00042 -0.00020 -0.00020
Hg2 0.00013 0.00043 -0.00210
Hg3 0.00039 -0.00032 0.00026
Hg4 0.00193 -0.00176 0.00034
Pb1 0.00077 0.00022 0.00634
Pb2 -0.00071 -0.00020 0.00579

Cl31 moved by -0.00001 0.00000 -0.01500; energy -214750.446915
Cl1 -0.00043 0.00044 0.00007
Cl2 0.00022 0.00048 0.00154
Cl3 -0.00029 -0.00014 -0.00046
Cl4 0.00060 -0.00064 -0.00029
Cl5 0.00008 -0.00002 -0.00292
Cl6 -0.00167 0.00112 0.00240
Cl7 -0.00020 -0.00016 -0.00012
Cl8 0.00023 0.00030 0.00028
Cl9 0.00012 0.00047 -0.00033
Cl10 -0.00016 -0.00022 -0.00035
Cl11 -0.00014 -0.00010 -0.00060
Cl12 -0.00005 -0.00002 -0.00204
Cl13 0.00126 -0.00113 0.00096
Cl14 0.00019 -0.00017 -0.00014
Cl15 0.00088 0.00092 -0.00016
Cl16 0.00030 -0.00049 -0.00061
Cl17 -0.00080 0.00174 0.00080
Cl18 0.00020 -0.00002 0.00064
Cl19 -0.00177 0.00182 0.00024
Cl20 -0.00031 -0.00032 0.00153
Cl21 0.00020 -0.00015 -0.00040
Cl22 -0.00050 0.00055 0.00003
Cl23 0.00002 -0.00001 -0.00384
Cl24 0.00083 -0.00138 0.00225
Cl25 0.00015 0.00013 -0.00020
Cl26 -0.00057 -0.00046 0.00014
Cl27 -0.00001 -0.00060 -0.00037
Cl28 0.00032 -0.00002 -0.00029
Cl29 0.00006 -0.00023 -0.00037
Cl30 0.00061 -0.00013 -0.00132
Cl31 -0.00049 0.00091 0.01674
Cl32 -0.00013 0.00011 -0.00027
Cl33 -0.00097 -0.00083 -0.00010
Cl34 -0.00029 0.00027 -0.00098
Cl35 0.00105 -0.00048 0.00199
Cl36 -0.00018 0.00009 -0.00058
Ca1 -0.00035 0.00009 0.00042
Ca2 -0.00030 0.00024 0.00126
Sr1 0.00000 0.00021 0.00094
Sr2 0.00006 0.00014 0.00085
Cs1 0.00019 -0.00003 0.00079
Cs2 0.00071 0.00074 -0.00065
Cs3 -0.00007 0.00002 0.00053
Cs4 -0.00033 -0.00006 0.00096
Cs5 -0.00260 -0.00247 -0.00740
Cs6 -0.00006 -0.00013 -0.00016
Cs7 -0.00006 -0.00001 0.00074
Cs8 0.00258 0.00267 -0.00710
Cs9 0.00005 0.00006 0.00050
Cs10 -0.00014 0.00000 0.00095
Cs11 -0.00070 -0.00044 -0.00074
Cs12 -0.00001 -0.00011 -0.00013
Eu1 -0.00014 -0.00006 0.00146
Eu2 0.00010 0.00002 0.00142
Hg1 -0.00042 -0.00020 0.00146
Hg2 0.00013 0.00043 -0.00037
Hg3 0.00039 -0.00032 0.00205
Hg4 0.00193 -0.00176 0.00207
Pb1 0.00106 -0.00019 -0.00603
Pb2 -0.00055 -0.00038 -0.00668

Cl32 moved by 0.01500 0.00000 -0.00001; energy -214750.446588
Cl1 -0.00036 0.00037 0.00034
Cl2 0.00010 0.00027 0.00026
Cl3 0.00024 -0.00017 -0.00004
Cl4 0.00111 -0.00097 -0.00004
Cl5 0.00007 -0.00001 -0.00250
Cl6 0.00004 -0.00002 0.00073
Cl7 0.00846 -0.00178 0.00033
Cl8 0.00021 0.00028 0.00054
Cl9 0.00020 0.00040 -0.00007
Cl10 0.00025 -0.00020 0.00005
Cl11 -0.00003 0.00075 0.00179
Cl12 -0.00005 -0.00002 -0.00131
Cl13 0.00025 -0.00012 0.00007
Cl14 0.00923 0.00274 0.00049
Cl15 0.00155 0.00127 0.00006
Cl16 0.00062 -0.00022 0.00024
Cl17 0.00034 0.00004 -0.00090
Cl18 0.00030 0.00065 -0.00099
Cl19 -0.00184 0.00189 0.00051
Cl20 -0.00009 -0.00022 0.00024
Cl21 -0.00019 -0.00004 0.00001
Cl22 -0.00108 0.00087 0.00024
Cl23 0.00003 -0.00001 -0.00284
Cl24 -0.00005 -0.00010 0.00028
Cl25 -0.00144 0.00172 0.00022
Cl26 -0.00055 -0.00044 0.00040
Cl27 -0.00008 -0.00053 -0.00011
Cl28 -0.00020 -0.00007 0.00030
Cl29 0.00113 0.00046 -0.00243
Cl30 0.00062 -0.00014 -0.00057
Cl31 -0.00023 0.00009 0.00040
Cl32 -0.06091 -0.03806 0.00004
Cl33 -0.00146 -0.00113 0.00016
Cl34 -0.00044 0.00016 -0.00049
Cl35 -0.00022 0.00041 0.00013
Cl36 0.00100 0.00084 0.00374
Ca1 -0.00037 0.00015 0.00081
Ca2 -0.00042 0.00031 0.00054
Sr1 0.00007 0.00022 -0.00065
Sr2 0.00886 0.01455 0.00018
Cs1 0.00019 -0.00002 0.00042
Cs2 -0.00001 0.00003 -0.00043
Cs3 0.00165 -0.00087 0.00226
Cs4 -0.00032 -0.00005 0.00042
Cs5 -0.00002 0.00016 -0.00049
Cs6 0.00119 -0.00057 -0.00209
Cs7 -0.00006 -0.00001 0.00042
Cs8 -0.00006 0.00008 -0.00038
Cs9 -0.00039 0.00053 0.00079
Cs10 -0.00015 0.00000 0.00046
Cs11 0.00002 0.00029 -0.00048
Cs12 -0.00040 0.00029 -0.00137
Eu1 0.03096 0.01816 -0.00111
Eu2 0.00015 -0.00008 0.00059
Hg1 -0.00041 -0.00012 0.00166
Hg2 0.00018 0.00044 -0.00270
Hg3 0.00039 -0.00032 0.00117
Hg4 0.00193 -0.00176 0.00111
Pb1 0.00086 0.00012 0.00014
Pb2 -0.00053 -0.00034 -0.00052

Cl32 moved by -0.01500 0.00000 0.00001; energy -214750.446601
Cl1 -0.00043 0.00044 0.00031
Cl2 0.00011 0.00027 0.00024
Cl3 -0.00039 -0.00045 0.00014
Cl4 0.00009 -0.00032 -0.00002
Cl5 0.00008 -0.00002 -0.00200
Cl6 0.00004 -0.00001 0.00048
Cl7 -0.00885 0.00142 0.00022
Cl8 0.00017 0.00024 0.00054
Cl9 0.00020 0.00040 -0.00010
Cl10 -0.00042 -0.00004 -0.00010
Cl11 -0.00022 -0.00093 -0.00164
Cl12 -0.00005 -0.00002 -0.00139
Cl13 0.00026 -0.00012 0.00004
Cl14 -0.00882 -0.00298 0.00002
Cl15 0.00022 0.00059 0.00014
Cl16 0.00062 -0.00022 0.00021
Cl17 0.00034 0.00004 -0.00095
Cl18 0.00011 -0.00068 0.00370
Cl19 -0.00177 0.00181 0.00048
Cl20 -0.00010 -0.00023 0.00022
Cl21 0.00033 0.00024 0.00018
Cl22 0.00007 0.00025 0.00034
Cl23 0.00002 0.00000 -0.00356
Cl24 -0.00005 -0.00011 0.00041
Cl25 0.00170 -0.00146 0.00018
Cl26 -0.00051 -0.00040 0.00040
Cl27 -0.00008 -0.00053 -0.00014
Cl28 0.00061 -0.00022 -0.00002
Cl29 -0.00100 -0.00091 0.00313
Cl30 0.00062 -0.00014 -0.00062
Cl31 -0.00024 0.00010 0.00037
Cl32 0.05880 0.03742 0.00029
Cl33 -0.00049 -0.00053 0.00016
Cl34 -0.00044 0.00016 -0.00052
Cl35 -0.00022 0.00041 0.00004
Cl36 -0.00136 -0.00065 -0.00338
Ca1 -0.00044 0.00017 -0.00140
Ca2 -0.00042 0.00031 0.00062
Sr1 0.00005 0.00010 0.00088
Sr2 -0.00889 -0.01483 -0.00039
Cs1 0.00019 -0.00003 0.00044
Cs2 -0.00001 0.00004 -0.00034
Cs3 -0.00180 0.00096 -0.00244
Cs4 -0.00032 -0.00005 0.00046
Cs5 -0.00002 0.00016 -0.00045
Cs6 -0.00132 0.00033 0.00088
Cs7 -0.00006 0.00000 0.00035
Cs8 -0.00006 0.00007 -0.00035
Cs9 0.00051 -0.00043 -0.00102
Cs10 -0.00015 0.00000 0.00049
Cs11 0.00002 0.00029 -0.00044
Cs12 0.00039 -0.00052 0.00017
Eu1 -0.02929 -0.01701 0.00204
Eu2 0.00015 -0.00008 0.00068
Hg1 -0.00042 -0.00027 -0.00039
Hg2 0.00008 0.00043 0.00022
Hg3 0.00039 -0.00032 0.00112
Hg4 0.00193 -0.00176 0.00129
Pb1 0.00086 0.00011 0.00018
Pb2 -0.00053 -0.00034 -0.00039

Cl32 moved by 0.00001 0.01500 0.00000; energy -214750.446605
Cl1 -0.00037 0.00038 0.00033
Cl2 0.00011 0.00026 0.00025
Cl3 0.00005 0.00001 0.00011
Cl4 0.00090 -0.00120 0.00002
Cl5 0.00007 -0.00002 -0.00252
Cl6 0.00004 -0.00002 0.00072
Cl7 0.00136 -0.00171 0.00032
Cl8 0.00022 0.00029 0.00053
Cl9 0.00020 0.00040 -0.00009
Cl10 -0.00003 -0.00051 -0.00021
Cl11 0.00067 0.00117 0.00308
Cl12 -0.00005 -0.00002 -0.00135
Cl13 0.00025 -0.00011 0.00005
Cl14 0.00300 0.00825 0.00038
Cl15 0.00122 0.00157 0.00013
Cl16 0.00062 -0.00022 0.00022
Cl17 0.00034 0.00004 -0.00095
Cl18 0.00082 0.00096 -0.00224
Cl19 -0.00183 0.00187 0.00050
Cl20 -0.00009 -0.00022 0.00023
Cl21 -0.00007 -0.00017 0.00016
Cl22 -0.00082 0.00105 0.00029
Cl23 0.00003 -0.00001 -0.00288
Cl24 -0.00005 -0.00011 0.00026
Cl25 -0.00140 0.00879 0.00026
Cl26 -0.00056 -0.00045 0.00039
Cl27 -0.00008 -0.00053 -0.00013
Cl28 0.00014 0.00016 0.00005
Cl29 0.00074 -0.00019 -0.00119
Cl30 0.00062 -0.00014 -0.00061
Cl31 -0.00023 0.00009 0.00038
Cl32 -0.03747 -0.05821 0.00114
Cl33 -0.00127 -0.00130 0.00015
Cl34 -0.00044 0.00016 -0.00051
Cl35 -0.00022 0.00041 0.00009
Cl36 0.00059 0.00017 0.00239
Ca1 -0.00034 0.00016 0.00046
Ca2 -0.00042 0.00031 0.00059
Sr1 0.00005 0.00019 -0.00096
Sr2 0.01687 0.02934 0.00021
Cs1 0.00019 -0.00003 0.00044
Cs2 -0.00001 0.00003 -0.00035
Cs3 -0.00109 0.00183 -0.00247
Cs4 -0.00032 -0.00005 0.00044
Cs5 -0.00002 0.00016 -0.00046
Cs6 -0.00063 0.00125 0.00098
Cs7 -0.00006 -0.00001 0.00035
Cs8 -0.00005 0.00007 -0.00036
Cs9 0.00059 -0.00045 -0.00103
Cs10 -0.00015 0.00000 0.00048
Cs11 0.00002 0.00029 -0.00045
Cs12 0.00047 -0.00058 0.00023
Eu1 0.01512 0.00878 -0.00044
Eu2 0.00015 -0.00008 0.00065
Hg1 -0.00041 -0.00015 0.00208
Hg2 0.00020 0.00044 -0.00224
Hg3 0.00039 -0.00032 0.00121
Hg4 0.00193 -0.00176 0.00116
Pb1 0.00086 0.00012 0.00020
Pb2 -0.00053 -0.00034 -0.00047

Cl32 moved by -0.00001 -0.01500 0.00000; energy -214750.446593
Cl1 -0.00042 0.00043 0.00032
Cl2 0.00011 0.00028 0.00026
Cl3 -0.00021 -0.00063 -0.00002
Cl4 0.00030 -0.00009 -0.00008
Cl5 0.00008 -0.00002 -0.00198
Cl6 0.00003 -0.00001 0.00048
Cl7 -0.00178 0.00143 0.00023
Cl8 0.00016 0.00023 0.00055
Cl9 0.00020 0.00040 -0.00008
Cl10 -0.00014 0.00027 0.00015
Cl11 -0.00095 -0.00135 -0.00297
Cl12 -0.00005 -0.00002 -0.00135
Cl13 0.00026 -0.00012 0.00006
Cl14 -0.00273 -0.00861 0.00013
Cl15 0.00054 0.00028 0.00006
Cl16 0.00062 -0.00022 0.00023
Cl17 0.00034 0.00004 -0.00090
Cl18 -0.00043 -0.00100 0.00499
Cl19 -0.00178 0.00183 0.00049
Cl20 -0.00010 -0.00023 0.00024
Cl21 0.00022 0.00037 0.00003
Cl22 -0.00019 0.00006 0.00028
Cl23 0.00002 0.00000 -0.00353
Cl24 -0.00005 -0.00011 0.00042
Cl25 0.00174 -0.00854 0.00014
Cl26 -0.00050 -0.00039 0.00042
Cl27 -0.00008 -0.00053 -0.00012
Cl28 0.00027 -0.00045 0.00024
Cl29 -0.00062 -0.00029 0.00193
Cl30 0.00062 -0.00014 -0.00058
Cl31 -0.00024 0.00010 0.00039
Cl32 0.03804 0.06024 -0.00085
Cl33 -0.00068 -0.00036 0.00016
Cl34 -0.00044 0.00016 -0.00050
Cl35 -0.00022 0.00041 0.00009
Cl36 -0.00095 0.00000 -0.00207
Ca1 -0.00046 0.00015 -0.00106
Ca2 -0.00042 0.00031 0.00057
Sr1 0.00007 0.00014 0.00120
Sr2 -0.01800 -0.03098 -0.00044
Cs1 0.00018 -0.00003 0.00042
Cs2 0.00000 0.00004 -0.00042
Cs3 0.00092 -0.00177 0.00229
Cs4 -0.00032 -0.00005 0.00043
Cs5 -0.00002 0.00016 -0.00048
Cs6 0.00049 -0.00150 -0.00219
Cs7 -0.00005 -0.00001 0.00041
Cs8 -0.00006 0.00007 -0.00037
Cs9 -0.00048 0.00054 0.00080
Cs10 -0.00015 0.00000 0.00047
Cs11 0.00002 0.00029 -0.00047
Cs12 -0.00050 0.00034 -0.00144
Eu1 -0.01484 -0.00877 0.00143
Eu2 0.00015 -0.00008 0.00062
Hg1 -0.00042 -0.00024 -0.00082
Hg2 0.00005 0.00042 -0.00023
Hg3 0.00039 -0.00032 0.00108
Hg4 0.00193 -0.00176 0.00124
Pb1 0.00086 0.00011 0.00012
Pb2 -0.00053 -0.00034 -0.00044

Cl32 moved by 0.00001 0.00000 0.01500; energy -214750.446917
Cl1 -0.00037 0.00037 0.00069
Cl2 0.00011 0.00028 0.00065
Cl3 0.00007 -0.00045 0.00060
Cl4 0.00044 -0.00079 0.00030
Cl5 0.00007 -0.00002 -0.00126
Cl6 0.00004 -0.00001 0.00183
Cl7 -0.00026 -0.00013 -0.00248
Cl8 0.00015 0.00022 0.00093
Cl9 0.00019 0.00040 0.00044
Cl10 0.00008 0.00008 0.00061
Cl11 0.00104 0.00163 0.00021
Cl12 -0.00005 -0.00002 -0.00026
Cl13 0.00026 -0.00012 0.00045
Cl14 -0.00006 -0.00030 -0.00170
Cl15 0.00059 0.00114 0.00068
Cl16 0.00062 -0.00021 0.00076
Cl17 0.00034 0.00004 0.00039
Cl18 -0.00076 -0.00144 0.00181
Cl19 -0.00183 0.00188 0.00086
Cl20 -0.00010 -0.00023 0.00063
Cl21 -0.00005 0.00020 0.00054
Cl22 -0.00028 0.00064 0.00062
Cl23 0.00004 0.00000 -0.00232
Cl24 -0.00005 -0.00011 0.00160
Cl25 0.00018 0.00006 -0.00256
Cl26 -0.00049 -0.00038 0.00079
Cl27 -0.00007 -0.00053 0.00040
Cl28 -0.00003 -0.00026 0.00077
Cl29 -0.00151 -0.00131 0.00036
Cl30 0.00062 -0.00014 0.00051
Cl31 -0.00024 0.00010 0.00079
Cl32 -0.00010 0.00086 -0.01690
Cl33 -0.00081 -0.00090 0.00052
Cl34 -0.00044 0.00015 0.00002
Cl35 -0.00022 0.00041 0.00135
Cl36 0.00155 0.00123 0.00049
Ca1 -0.00047 0.00011 -0.00148
Ca2 -0.00042 0.00031 -0.00081
Sr1 0.00010 0.00022 -0.00119
Sr2 0.00027 0.00058 0.00527
Cs1 0.00019 -0.00004 -0.00007
Cs2 -0.00001 0.00003 -0.00115
Cs3 0.00231 -0.00237 0.00673
Cs4 -0.00032 -0.00005 -0.00023
Cs5 -0.00002 0.00016 -0.00120
Cs6 -0.00161 0.00140 0.00466
Cs7 -0.00006 0.00000 -0.00018
Cs8 -0.00006 0.00007 -0.00110
Cs9 0.00086 -0.00077 0.00041
Cs10 -0.00015 0.00000 -0.00019
Cs11 0.00001 0.00029 -0.00119
Cs12 -0.00079 0.00066 -0.00014
Eu1 -0.00122 -0.00063 0.00570
Eu2 0.00015 -0.00008 -0.00078
Hg1 -0.00052 -0.00033 -0.00045
Hg2 0.00025 0.00052 -0.00219
Hg3 0.00039 -0.00032 -0.00014
Hg4 0.00194 -0.00176 0.00000
Pb1 0.00086 0.00011 -0.00142
Pb2 -0.00053 -0.00034 -0.00200

Cl32 moved by -0.00001 0.00000 -0.01500; energy -214750.446913
Cl1 -0.00042 0.00043 -0.00004
Cl2 0.00011 0.00026 -0.00014
Cl3 -0.00023 -0.00018 -0.00050
Cl4 0.00076 -0.00050 -0.00036
Cl5 0.00008 -0.00001 -0.00324
Cl6 0.00004 -0.00002 -0.00065
Cl7 -0.00013 -0.00016 0.00303
Cl8 0.00023 0.00030 0.00015
Cl9 0.00021 0.00040 -0.00062
Cl10 -0.00026 -0.00033 -0.00067
Cl11 -0.00133 -0.00185 -0.00006
Cl12 -0.00005 -0.00002 -0.00245
Cl13 0.00025 -0.00012 -0.00034
Cl14 0.00042 -0.00005 0.00221
Cl15 0.00117 0.00072 -0.00048
Cl16 0.00062 -0.00023 -0.00030
Cl17 0.00034 0.00004 -0.00225
Cl18 0.00114 0.00137 0.00091
Cl19 -0.00178 0.00182 0.00013
Cl20 -0.00010 -0.00022 -0.00016
Cl21 0.00020 0.00001 -0.00035
Cl22 -0.00073 0.00048 -0.00004
Cl23 0.00001 -0.00002 -0.00408
Cl24 -0.00005 -0.00011 -0.00094
Cl25 0.00010 0.00018 0.00296
Cl26 -0.00057 -0.00045 0.00002
Cl27 -0.00009 -0.00053 -0.00065
Cl28 0.00045 -0.00003 -0.00049
Cl29 0.00167 0.00087 0.00038
Cl30 0.00062 -0.00014 -0.00169
Cl31 -0.00023 0.00009 -0.00001
Cl32 0.00028 -0.00107 0.01719
Cl33 -0.00113 -0.00076 -0.00020
Cl34 -0.00044 0.00016 -0.00103
Cl35 -0.00022 0.00041 -0.00118
Cl36 -0.00187 -0.00103 -0.00015
Ca1 -0.00033 0.00021 0.00089
Ca2 -0.00041 0.00031 0.00196
Sr1 0.00002 0.00010 0.00144
Sr2 -0.00004 -0.00008 -0.00549
Cs1 0.00018 -0.00002 0.00094
Cs2 -0.00001 0.00004 0.00038
Cs3 -0.00262 0.00261 -0.00719
Cs4 -0.00032 -0.00005 0.00110
Cs5 -0.00002 0.00016 0.00025
Cs6 0.00135 -0.00153 -0.00564
Cs7 -0.00005 -0.00001 0.00095
Cs8 -0.00005 0.00007 0.00037
Cs9 -0.00076 0.00087 -0.00067
Cs10 -0.00015 0.00000 0.00114
Cs11 0.00002 0.00029 0.00026
Cs12 0.00076 -0.00088 -0.00104
Eu1 0.00070 0.00039 -0.00471
Eu2 0.00016 -0.00008 0.00200
Hg1 -0.00032 -0.00007 0.00172
Hg2 0.00001 0.00035 -0.00028
Hg3 0.00039 -0.00032 0.00243
Hg4 0.00193 -0.00176 0.00240
Pb1 0.00087 0.00012 0.00175
Pb2 -0.00053 -0.00034 0.00110

Cl33 moved by 0.01500 0.00000 -0.00001; energy -214750.446730
Cl1 -0.00160 0.00135 -0.00008
Cl2 0.00011 0.00027 0.00025
Cl3 -0.00006 -0.00029 0.00004
Cl4 0.02210 -0.01001 0.00003
Cl5 0.00191 0.00229 0.00724
Cl6 0.00004 -0.00001 0.00060
Cl7 0.00030 -0.00046 0.00019
Cl8 -0.00106 -0.00083 0.00079
Cl9 0.00020 0.00040 -0.00008
Cl10 -0.00006 -0.00014 -0.00003
Cl11 -0.00014 -0.00009 0.00036
Cl12 -0.00005 -0.00001 -0.00159
Cl13 0.00026 -0.00012 0.00005
Cl14 0.00085 0.00017 0.00055
Cl15 -0.00468 -0.00527 0.00005
Cl16 0.00062 -0.00022 0.00022
Cl17 0.00034 0.00004 -0.00094
Cl18 0.00259 0.00271 0.00991
Cl19 -0.00069 0.00088 0.00012
Cl20 -0.00010 -0.00022 0.00023
Cl21 0.00005 0.00008 0.00009
Cl22 -0.00852 0.00993 0.00034
Cl23 0.00253 0.00288 -0.01303
Cl24 -0.00005 -0.00011 0.00032
Cl25 -0.00041 0.00044 0.00006
Cl26 0.00119 0.00096 0.00083
Cl27 -0.00008 -0.00053 -0.00012
Cl28 0.00018 -0.00013 0.00014
Cl29 0.00007 -0.00022 0.00001
Cl30 0.00063 -0.00012 -0.00048
Cl31 -0.00024 0.00009 0.00038
Cl32 -0.00061 -0.00019 0.00029
Cl33 -0.04072 -0.02368 0.00054
Cl34 -0.00044 0.00016 -0.00051
Cl35 -0.00022 0.00041 0.00008
Cl36 0.00187 0.00258 -0.00791
Ca1 -0.00040 0.00016 -0.00020
Ca2 -0.00042 0.00031 0.00058
Sr1 0.00006 0.00016 0.00006
Sr2 0.00017 0.00025 -0.00191
Cs1 0.00127 -0.00083 0.00144
Cs2 -0.00001 0.00003 -0.00038
Cs3 -0.00006 0.00003 -0.00009
Cs4 -0.00031 -0.00006 0.00042
Cs5 -0.00002 0.00016 -0.00047
Cs6 0.00113 -0.00118 0.00038
Cs7 0.00083 -0.00069 -0.00034
Cs8 -0.00006 0.00007 -0.00036
Cs9 0.00005 0.00005 -0.00010
Cs10 -0.00015 0.00000 0.00050
Cs11 0.00002 0.00029 -0.00046
Cs12 0.00145 -0.00133 -0.00197
Eu1 -0.00011 0.00004 0.00217
Eu2 0.00015 -0.00008 0.00065
Hg1 0.00684 0.00899 0.00138
Hg2 0.01053 0.01291 -0.00227
Hg3 0.00042 -0.00026 -0.00141
Hg4 0.00200 -0.00167 0.00372
Pb1 0.00086 0.00012 0.00017
Pb2 -0.00053 -0.00034 -0.00045

Cl33 moved by -0.01500 0.00000 0.00001; energy -214750.446760
Cl1 0.00084 -0.00057 0.00072
Cl2 0.00011 0.00027 0.00025
Cl3 -0.00010 -0.00033 0.00005
Cl4 -0.02086 0.00870 -0.00010
Cl5 -0.00177 -0.00230 -0.01159
Cl6 0.00004 -0.00001 0.00060
Cl7 -0.00069 0.00015 0.00036
Cl8 0.00143 0.00132 0.00029
Cl9 0.00020 0.00040 -0.00008
Cl10 -0.00011 -0.00010 -0.00002
Cl11 -0.00013 -0.00010 -0.00021
Cl12 -0.00005 -0.00002 -0.00112
Cl13 0.00026 -0.00012 0.00006
Cl14 -0.00048 -0.00051 -0.00004
Cl15 0.00643 0.00712 0.00014
Cl16 0.00061 -0.00021 0.00024
Cl17 0.00034 0.00004 -0.00090
Cl18 -0.00220 -0.00279 -0.00739
Cl19 -0.00295 0.00285 0.00087
Cl20 -0.00010 -0.00023 0.00024
Cl21 0.00009 0.00012 0.00010
Cl22 0.00751 -0.00881 0.00023
Cl23 -0.00248 -0.00293 0.00684
Cl24 -0.00005 -0.00011 0.00037
Cl25 0.00070 -0.00020 0.00035
Cl26 -0.00224 -0.00177 -0.00003
Cl27 -0.00008 -0.00052 -0.00012
Cl28 0.00023 -0.00016 0.00015
Cl29 0.00005 -0.00024 0.00073
Cl30 0.00061 -0.00015 -0.00070
Cl31 -0.00024 0.00009 0.00039
Cl32 0.00036 0.00040 -0.00003
Cl33 0.03867 0.02192 -0.00017
Cl34 -0.00044 0.00015 -0.00049
Cl35 -0.00022 0.00041 0.00010
Cl36 -0.00223 -0.00236 0.00808
Ca1 -0.00040 0.00016 -0.00040
Ca2 -0.00042 0.00031 0.00058
Sr1 0.00006 0.00016 0.00017
Sr2 -0.00006 0.00003 0.00169
Cs1 -0.00083 0.00072 -0.00048
Cs2 -0.00001 0.00003 -0.00039
Cs3 -0.00007 0.00003 -0.00003
Cs4 -0.00032 -0.00005 0.00046
Cs5 -0.00002 0.00016 -0.00048
Cs6 -0.00131 0.00098 -0.00175
Cs7 -0.00100 0.00073 0.00120
Cs8 -0.00006 0.00007 -0.00037
Cs9 0.00006 0.00005 -0.00014
Cs10 -0.00014 -0.00001 0.00045
Cs11 0.00002 0.00029 -0.00047
Cs12 -0.00142 0.00104 0.00066
Eu1 -0.00018 -0.00016 -0.00117
Eu2 0.00016 -0.00008 0.00061
Hg1 -0.00838 -0.01017 -0.00011
Hg2 -0.00947 -0.01110 -0.00021
Hg3 0.00036 -0.00038 0.00370
Hg4 0.00186 -0.00186 -0.00134
Pb1 0.00086 0.00011 0.00013
Pb2 -0.00053 -0.00034 -0.00047

Cl33 moved by 0.00001 0.01500 0.00000; energy -214750.446732
Cl1 -0.00136 0.00153 -0.00006
Cl2 0.00011 0.00027 0.00025
Cl3 -0.00006 -0.00029 0.00004
Cl4 0.00998 -0.00865 0.00002
Cl5 0.00239 0.00186 0.00730
Cl6 0.00004 -0.00001 0.00060
Cl7 0.00012 -0.00072 0.00050
Cl8 -0.00089 -0.00101 0.00079
Cl9 0.00020 0.00040 -0.00008
Cl10 -0.00007 -0.00014 -0.00004
Cl11 -0.00013 -0.00008 0.00036
Cl12 -0.00005 -0.00002 -0.00159
Cl13 0.00026 -0.00012 0.00005
Cl14 0.00053 0.00048 0.00005
Cl15 -0.00532 -0.00464 0.00005
Cl16 0.00062 -0.00022 0.00022
Cl17 0.00034 0.00004 -0.00094
Cl18 0.00292 0.00233 0.00984
Cl19 -0.00086 0.00064 0.00010
Cl20 -0.00010 -0.00022 0.00023
Cl21 0.00005 0.00008 0.00009
Cl22 -0.00989 0.02207 0.00036
Cl23 0.00289 0.00249 -0.01299
Cl24 -0.00005 -0.00011 0.00032
Cl25 -0.00015 0.00063 0.00037
Cl26 0.00084 0.00132 0.00082
Cl27 -0.00008 -0.00053 -0.00012
Cl28 0.00019 -0.00013 0.00014
Cl29 0.00007 -0.00023 0.00000
Cl30 0.00063 -0.00013 -0.00048
Cl31 -0.00024 0.00009 0.00038
Cl32 -0.00042 -0.00037 0.00006
Cl33 -0.02384 -0.04062 0.00063
Cl34 -0.00044 0.00016 -0.00051
Cl35 -0.00022 0.00041 0.00008
Cl36 0.00232 0.00217 -0.00796
Ca1 -0.00040 0.00016 -0.00020
Ca2 -0.00041 0.00031 0.00058
Sr1 0.00006 0.00016 0.00006
Sr2 0.00017 0.00019 -0.00192
Cs1 -0.00056 0.00092 -0.00038
Cs2 -0.00001 0.00003 -0.00038
Cs3 -0.00007 0.00003 -0.00004
Cs4 -0.00031 -0.00006 0.00046
Cs5 -0.00002 0.00016 -0.00046
Cs6 -0.00118 0.00119 -0.00186
Cs7 -0.00079 0.00100 0.00129
Cs8 -0.00006 0.00007 -0.00036
Cs9 0.00005 0.00005 -0.00015
Cs10 -0.00015 0.00000 0.00046
Cs11 0.00002 0.00029 -0.00046
Cs12 -0.00116 0.00122 0.00055
Eu1 -0.00004 0.00004 0.00215
Eu2 0.00015 -0.00008 0.00065
Hg1 0.00875 0.00694 0.00138
Hg2 0.01266 0.01097 -0.00226
Hg3 0.00045 -0.00029 -0.00142
Hg4 0.00202 -0.00169 0.00371
Pb1 0.00086 0.00011 0.00017
Pb2 -0.00053 -0.00034 -0.00045

Cl33 moved by -0.00001 -0.01500 0.00000; energy -214750.446758
Cl1 0.00060 -0.00075 0.00070
Cl2 0.00011 0.00027 0.00026
Cl3 -0.00010 -0.00033 0.00005
Cl4 -0.00878 0.00736 -0.00008
Cl5 -0.00221 -0.00190 -0.01165
Cl6 0.00004 -0.00002 0.00060
Cl7 -0.00051 0.00042 0.00005
Cl8 0.00125 0.00150 0.00029
Cl9 0.00020 0.00040 -0.00008
Cl10 -0.00010 -0.00010 -0.00002
Cl11 -0.00014 -0.00010 -0.00021
Cl12 -0.00005 -0.00002 -0.00112
Cl13 0.00026 -0.00012 0.00006
Cl14 -0.00016 -0.00081 0.00046
Cl15 0.00708 0.00648 0.00015
Cl16 0.00061 -0.00021 0.00024
Cl17 0.00034 0.00004 -0.00090
Cl18 -0.00258 -0.00236 -0.00732
Cl19 -0.00277 0.00309 0.00088
Cl20 -0.00010 -0.00023 0.00024
Cl21 0.00009 0.00012 0.00010
Cl22 0.00885 -0.02091 0.00021
Cl23 -0.00289 -0.00250 0.00679
Cl24 -0.00005 -0.00011 0.00037
Cl25 0.00044 -0.00039 0.00004
Cl26 -0.00189 -0.00214 -0.00002
Cl27 -0.00008 -0.00052 -0.00012
Cl28 0.00022 -0.00017 0.00015
Cl29 0.00006 -0.00023 0.00073
Cl30 0.00061 -0.00015 -0.00071
Cl31 -0.00024 0.00009 0.00039
Cl32 0.00018 0.00058 0.00020
Cl33 0.02178 0.03883 -0.00026
Cl34 -0.00044 0.00015 -0.00049
Cl35 -0.00022 0.00041 0.00010
Cl36 -0.00264 -0.00199 0.00813
Ca1 -0.00040 0.00016 -0.00040
Ca2 -0.00042 0.00031 0.00058
Sr1 0.00006 0.00016 0.00017
Sr2 -0.00006 0.00010 0.00171
Cs1 0.00098 -0.00104 0.00134
Cs2 -0.00001 0.00003 -0.00039
Cs3 -0.00007 0.00002 -0.00008
Cs4 -0.00032 -0.00005 0.00042
Cs5 -0.00002 0.00016 -0.00048
Cs6 0.00101 -0.00140 0.00049
Cs7 0.00063 -0.00095 -0.00043
Cs8 -0.00006 0.00007 -0.00037
Cs9 0.00005 0.00006 -0.00009
Cs10 -0.00014 -0.00001 0.00049
Cs11 0.00002 0.00029 -0.00047
Cs12 0.00119 -0.00151 -0.00186
Eu1 -0.00024 -0.00016 -0.00116
Eu2 0.00015 -0.00008 0.00061
Hg1 -0.01037 -0.00803 -0.00012
Hg2 -0.01145 -0.00929 -0.00022
Hg3 0.00034 -0.00035 0.00371
Hg4 0.00184 -0.00184 -0.00133
Pb1 0.00086 0.00011 0.00014
Pb2 -0.00053 -0.00034 -0.00047

Cl33 moved by 0.00001 0.00000 0.01500; energy -214750.446906
Cl1 -0.00063 0.00071 0.00053
Cl2 0.00011 0.00027 0.00051
Cl3 -0.00008 -0.00031 0.00042
Cl4 0.00054 -0.00062 -0.00219
Cl5 0.00227 0.00219 -0.00017
Cl6 0.00004 -0.00001 0.00142
Cl7 -0.00020 -0.00020 0.00061
Cl8 0.00044 0.00051 0.00084
Cl9 0.00020 0.00040 0.00026
Cl10 -0.00008 -0.00011 0.00034
Cl11 -0.00013 -0.00010 0.00074
Cl12 -0.00005 -0.00002 -0.00058
Cl13 0.00026 -0.00012 0.00031
Cl14 0.00022 -0.00020 0.00084
Cl15 0.00093 0.00099 -0.00169
Cl16 0.00061 -0.00021 0.00057
Cl17 0.00034 0.00004 -0.00008
Cl18 0.00232 0.00210 0.00276
Cl19 -0.00150 0.00161 0.00070
Cl20 -0.00010 -0.00023 0.00049
Cl21 0.00007 0.00010 0.00046
Cl22 -0.00048 0.00050 -0.00188
Cl23 -0.00231 -0.00234 -0.00131
Cl24 -0.00005 -0.00011 0.00118
Cl25 0.00019 0.00013 0.00053
Cl26 -0.00068 -0.00057 0.00092
Cl27 -0.00008 -0.00053 0.00022
Cl28 0.00020 -0.00015 0.00051
Cl29 0.00007 -0.00023 0.00105
Cl30 0.00062 -0.00014 0.00012
Cl31 -0.00024 0.00010 0.00065
Cl32 -0.00012 0.00010 0.00049
Cl33 -0.00066 -0.00040 -0.01847
Cl34 -0.00044 0.00015 -0.00016
Cl35 -0.00022 0.00041 0.00090
Cl36 -0.00222 -0.00195 0.00194
Ca1 -0.00040 0.00016 -0.00121
Ca2 -0.00042 0.00031 -0.00033
Sr1 0.00006 0.00016 -0.00079
Sr2 0.00010 0.00021 -0.00087
Cs1 0.00115 -0.00098 0.00324
Cs2 -0.00001 0.00003 -0.00087
Cs3 -0.00006 0.00002 -0.00061
Cs4 -0.00031 -0.00006 -0.00002
Cs5 -0.00002 0.00016 -0.00096
Cs6 0.00119 -0.00138 0.00248
Cs7 -0.00091 0.00085 0.00306
Cs8 -0.00006 0.00007 -0.00085
Cs9 0.00005 0.00005 -0.00066
Cs10 -0.00015 0.00000 0.00002
Cs11 0.00002 0.00029 -0.00095
Cs12 -0.00138 0.00125 0.00270
Eu1 -0.00021 -0.00011 -0.00043
Eu2 0.00015 -0.00008 -0.00029
Hg1 -0.00015 0.00008 0.00354
Hg2 -0.00058 -0.00029 0.00180
Hg3 0.00045 -0.00026 0.00020
Hg4 0.00183 -0.00186 0.00037
Pb1 0.00086 0.00011 -0.00088
Pb2 -0.00053 -0.00034 -0.00147

Cl33 moved by -0.00001 0.00000 -0.01500; energy -214750.446901
Cl1 -0.00015 0.00009 0.00012
Cl2 0.00011 0.00027 -0.00001
Cl3 -0.00008 -0.00031 -0.00032
Cl4 0.00065 -0.00067 0.00214
Cl5 -0.00207 -0.00218 -0.00431
Cl6 0.00004 -0.00002 -0.00023
Cl7 -0.00019 -0.00010 -0.00006
Cl8 -0.00005 0.00001 0.00025
Cl9 0.00021 0.00040 -0.00043
Cl10 -0.00009 -0.00012 -0.00040
Cl11 -0.00013 -0.00009 -0.00059
Cl12 -0.00005 -0.00001 -0.00212
Cl13 0.00025 -0.00012 -0.00021
Cl14 0.00015 -0.00013 -0.00033
Cl15 0.00084 0.00087 0.00189
Cl16 0.00062 -0.00022 -0.00012
Cl17 0.00034 0.00004 -0.00179
Cl18 -0.00197 -0.00217 -0.00005
Cl19 -0.00211 0.00209 0.00029
Cl20 -0.00010 -0.00022 -0.00003
Cl21 0.00007 0.00010 -0.00028
Cl22 -0.00053 0.00061 0.00245
Cl23 0.00232 0.00229 -0.00507
Cl24 -0.00005 -0.00011 -0.00051
Cl25 0.00009 0.00011 -0.00013
Cl26 -0.00039 -0.00027 -0.00010
Cl27 -0.00009 -0.00053 -0.00047
Cl28 0.00021 -0.00014 -0.00023
Cl29 0.00006 -0.00023 -0.00031
Cl30 0.00062 -0.00014 -0.00130
Cl31 -0.00023 0.00009 0.00012
Cl32 -0.00012 0.00011 -0.00023
Cl33 -0.00128 -0.00123 0.01877
Cl34 -0.00044 0.00016 -0.00085
Cl35 -0.00022 0.00041 -0.00074
Cl36 0.00191 0.00218 -0.00162
Ca1 -0.00040 0.00016 0.00063
Ca2 -0.00041 0.00031 0.00148
Sr1 0.00006 0.00016 0.00104
Sr2 0.00001 0.00008 0.00065
Cs1 -0.00069 0.00084 -0.00228
Cs2 -0.00001 0.00004 0.00010
Cs3 -0.00007 0.00003 0.00050
Cs4 -0.00032 -0.00005 0.00089
Cs5 -0.00002 0.00016 0.00001
Cs6 -0.00140 0.00121 -0.00384
Cs7 0.00072 -0.00079 -0.00220
Cs8 -0.00006 0.00007 0.00012
Cs9 0.00005 0.00005 0.00043
Cs10 -0.00014 -0.00001 0.00092
Cs11 0.00002 0.00029 0.00002
Cs12 0.00145 -0.00157 -0.00401
Eu1 -0.00008 -0.00001 0.00140
Eu2 0.00016 -0.00008 0.00156
Hg1 -0.00055 -0.00033 -0.00227
Hg2 0.00068 0.00099 -0.00426
Hg3 0.00033 -0.00038 0.00210
Hg4 0.00204 -0.00166 0.00204
Pb1 0.00086 0.00012 0.00120
Pb2 -0.00053 -0.00034 0.00057

Cl34 moved by 0.01500 0.00000 -0.00001; energy -214750.446591
Cl1 0.00033 -0.00004 0.00013
Cl2 0.00038 0.00042 0.00033
Cl3 -0.00010 -0.00033 0.00005
Cl4 0.00060 -0.00065 -0.00003
Cl5 0.00008 -0.00002 -0.00237
Cl6 0.00004 -0.00002 0.00106
Cl7 -0.00020 -0.00015 0.00028
Cl8 0.00066 0.00055 0.00066
Cl9 0.01143 0.00249 -0.00009
Cl10 -0.00011 -0.00010 -0.00003
Cl11 -0.00013 -0.00009 0.00009
Cl12 0.00028 -0.00091 0.00099
Cl13 0.00069 -0.00015 -0.00026
Cl14 0.00018 -0.00017 0.00026
Cl15 0.00088 0.00093 0.00010
Cl16 0.00737 -0.00483 0.00025
Cl17 0.00059 -0.00073 -0.00295
Cl18 0.00020 -0.00002 0.00136
Cl19 -0.00233 0.00220 0.00034
Cl20 -0.00037 -0.00038 0.00031
Cl21 0.00009 0.00012 0.00009
Cl22 -0.00051 0.00056 0.00029
Cl23 0.00002 -0.00001 -0.00308
Cl24 -0.00005 -0.00011 0.00002
Cl25 0.00015 0.00012 0.00020
Cl26 -0.00107 -0.00071 0.00057
Cl27 -0.00215 -0.00258 -0.00013
Cl28 0.00023 -0.00017 0.00014
Cl29 0.00006 -0.00023 0.00037
Cl30 0.00235 -0.00151 -0.00527
Cl31 -0.00059 0.00020 0.00024
Cl32 -0.00012 0.00011 0.00013
Cl33 -0.00097 -0.00083 0.00016
Cl34 -0.06005 0.04170 0.00061
Cl35 0.00146 -0.00092 0.00432
Cl36 -0.00018 0.00009 0.00018
Ca1 -0.00040 0.00016 -0.00023
Ca2 0.02521 -0.01661 0.00127
Sr1 0.00006 0.00016 0.00005
Sr2 0.00006 0.00014 -0.00012
Cs1 0.00019 -0.00003 0.00041
Cs2 -0.00001 0.00003 -0.00039
Cs3 -0.00007 0.00003 -0.00006
Cs4 0.00116 0.00059 0.00197
Cs5 0.00184 0.00138 -0.00278
Cs6 -0.00006 -0.00013 -0.00063
Cs7 -0.00006 -0.00001 0.00039
Cs8 -0.00005 0.00008 -0.00033
Cs9 0.00005 0.00005 -0.00012
Cs10 -0.00049 -0.00059 0.00139
Cs11 -0.00031 -0.00033 -0.00143
Cs12 -0.00001 -0.00011 -0.00060
Eu1 -0.00015 -0.00006 0.00047
Eu2 0.01124 -0.01622 -0.00003
Hg1 -0.00042 -0.00020 0.00062
Hg2 0.00013 0.00043 -0.00123
Hg3 0.00040 -0.00038 0.00004
Hg4 0.00196 -0.00176 0.00287
Pb1 0.00091 0.00002 0.00122
Pb2 -0.00051 -0.00037 -0.00203

Cl34 moved by -0.01500 0.00000 0.00001; energy -214750.446612
Cl1 -0.00111 0.00085 0.00052
Cl2 -0.00016 0.00011 0.00018
Cl3 -0.00006 -0.00029 0.00004
Cl4 0.00060 -0.00064 -0.00003
Cl5 0.00007 -0.00002 -0.00213
Cl6 0.00003 -0.00001 0.00014
Cl7 -0.00020 -0.00015 0.00027
Cl8 -0.00028 -0.00004 0.00042
Cl9 -0.01096 -0.00162 -0.00007
Cl10 -0.00007 -0.00014 -0.00003
Cl11 -0.00013 -0.00009 0.00005
Cl12 -0.00036 0.00087 -0.00369
Cl13 -0.00018 -0.00009 0.00037
Cl14 0.00019 -0.00017 0.00025
Cl15 0.00088 0.00093 0.00009
Cl16 -0.00611 0.00436 0.00020
Cl17 0.00010 0.00080 0.00111
Cl18 0.00020 -0.00002 0.00136
Cl19 -0.00129 0.00150 0.00065
Cl20 0.00018 -0.00007 0.00017
Cl21 0.00005 0.00008 0.00009
Cl22 -0.00050 0.00056 0.00029
Cl23 0.00003 -0.00001 -0.00332
Cl24 -0.00005 -0.00011 0.00064
Cl25 0.00014 0.00012 0.00020
Cl26 0.00000 -0.00013 0.00024
Cl27 0.00195 0.00151 -0.00012
Cl28 0.00019 -0.00013 0.00014
Cl29 0.00006 -0.00023 0.00037
Cl30 -0.00111 0.00122 0.00404
Cl31 0.00012 -0.00001 0.00054
Cl32 -0.00012 0.00011 0.00012
Cl33 -0.00097 -0.00083 0.00015
Cl34 0.05771 -0.04077 -0.00166
Cl35 -0.00190 0.00173 -0.00409
Cl36 -0.00018 0.00009 0.00016
Ca1 -0.00040 0.00016 -0.00037
Ca2 -0.02436 0.01593 -0.00008
Sr1 0.00006 0.00016 0.00020
Sr2 0.00006 0.00014 -0.00010
Cs1 0.00019 -0.00003 0.00046
Cs2 -0.00001 0.00004 -0.00038
Cs3 -0.00007 0.00003 -0.00006
Cs4 -0.00182 -0.00074 -0.00117
Cs5 -0.00190 -0.00111 0.00192
Cs6 -0.00006 -0.00013 -0.00063
Cs7 -0.00006 0.00000 0.00038
Cs8 -0.00006 0.00007 -0.00039
Cs9 0.00005 0.00005 -0.00012
Cs10 0.00022 0.00058 -0.00044
Cs11 0.00036 0.00091 0.00051
Cs12 -0.00001 -0.00011 -0.00060
Eu1 -0.00015 -0.00006 0.00047
Eu2 -0.01124 0.01684 0.00128
Hg1 -0.00042 -0.00020 0.00064
Hg2 0.00013 0.00043 -0.00125
Hg3 0.00038 -0.00026 0.00225
Hg4 0.00190 -0.00176 -0.00047
Pb1 0.00082 0.00021 -0.00086
Pb2 -0.00055 -0.00031 0.00114

Cl34 moved by 0.00001 0.01500 0.00000; energy -214750.446608
Cl1 -0.00065 0.00095 0.00056
Cl2 -0.00003 0.00000 0.00032
Cl3 -0.00006 -0.00029 0.00004
Cl4 0.00060 -0.00064 -0.00003
Cl5 0.00007 -0.00002 -0.00212
Cl6 0.00004 -0.00002 0.00024
Cl7 -0.00020 -0.00015 0.00027
Cl8 -0.00025 -0.00041 0.00045
Cl9 -0.00098 -0.00166 -0.00007
Cl10 -0.00007 -0.00014 -0.00004
Cl11 -0.00013 -0.00009 0.00005
Cl12 -0.00097 0.00116 -0.00482
Cl13 0.00020 0.00030 -0.00024
Cl14 0.00019 -0.00017 0.00025
Cl15 0.00088 0.00092 0.00009
Cl16 -0.00399 0.00669 0.00013
Cl17 -0.00048 0.00109 0.00219
Cl18 0.00020 -0.00002 0.00135
Cl19 -0.00157 0.00147 0.00063
Cl20 0.00004 0.00004 0.00031
Cl21 0.00005 0.00008 0.00008
Cl22 -0.00050 0.00055 0.00029
Cl23 0.00003 -0.00001 -0.00333
Cl24 -0.00005 -0.00010 0.00071
Cl25 0.00014 0.00012 0.00019
Cl26 -0.00007 0.00020 0.00029
Cl27 0.00112 0.01065 -0.00011
Cl28 0.00019 -0.00013 0.00013
Cl29 0.00006 -0.00023 0.00036
Cl30 -0.00081 0.00028 0.00252
Cl31 -0.00011 -0.00023 0.00027
Cl32 -0.00012 0.00010 0.00012
Cl33 -0.00097 -0.00083 0.00015
Cl34 0.04108 -0.05840 -0.00010
Cl35 -0.00156 0.00081 -0.00261
Cl36 -0.00018 0.00009 0.00015
Ca1 -0.00040 0.00016 -0.00035
Ca2 -0.01412 0.01104 0.00011
Sr1 0.00006 0.00016 0.00021
Sr2 0.00006 0.00014 -0.00009
Cs1 0.00019 -0.00003 0.00042
Cs2 -0.00001 0.00003 -0.00038
Cs3 -0.00007 0.00003 -0.00004
Cs4 0.00023 0.00131 0.00197
Cs5 0.00108 0.00183 -0.00279
Cs6 -0.00006 -0.00013 -0.00062
Cs7 -0.00006 -0.00001 0.00039
Cs8 -0.00005 0.00008 -0.00032
Cs9 0.00005 0.00005 -0.00010
Cs10 -0.00066 -0.00042 0.00137
Cs11 -0.00052 -0.00010 -0.00146
Cs12 -0.00001 -0.00011 -0.00059
Eu1 -0.00015 -0.00006 0.00051
Eu2 -0.01898 0.02614 0.00164
Hg1 -0.00042 -0.00020 0.00067
Hg2 0.00013 0.00043 -0.00123
Hg3 0.00037 -0.00028 0.00260
Hg4 0.00185 -0.00175 -0.00004
Pb1 0.00086 0.00010 -0.00126
Pb2 -0.00065 -0.00029 0.00067

Cl34 moved by -0.00001 -0.01500 0.00000; energy -214750.446609
Cl1 -0.00014 -0.00014 0.00009
Cl2 0.00025 0.00054 0.00018
Cl3 -0.00010 -0.00033 0.00005
Cl4 0.00060 -0.00065 -0.00003
Cl5 0.00008 -0.00002 -0.00238
Cl6 0.00004 -0.00001 0.00095
Cl7 -0.00020 -0.00015 0.00028
Cl8 0.00063 0.00092 0.00063
Cl9 0.00135 0.00243 -0.00010
Cl10 -0.00011 -0.00010 -0.00002
Cl11 -0.00013 -0.00009 0.00010
Cl12 0.00086 -0.00119 0.00208
Cl13 0.00031 -0.00053 0.00034
Cl14 0.00018 -0.00017 0.00026
Cl15 0.00089 0.00093 0.00010
Cl16 0.00519 -0.00707 0.00033
Cl17 0.00114 -0.00102 -0.00402
Cl18 0.00020 -0.00002 0.00137
Cl19 -0.00204 0.00223 0.00036
Cl20 -0.00024 -0.00049 0.00016
Cl21 0.00009 0.00012 0.00010
Cl22 -0.00051 0.00056 0.00029
Cl23 0.00002 -0.00001 -0.00307
Cl24 -0.00005 -0.00011 -0.00004
Cl25 0.00015 0.00012 0.00021
Cl26 -0.00099 -0.00103 0.00052
Cl27 -0.00123 -0.01177 -0.00014
Cl28 0.00023 -0.00017 0.00015
Cl29 0.00006 -0.00023 0.00037
Cl30 0.00205 -0.00053 -0.00371
Cl31 -0.00036 0.00042 0.00050
Cl32 -0.00012 0.00011 0.00013
Cl33 -0.00098 -0.00083 0.00016
Cl34 -0.04136 0.05746 -0.00096
Cl35 0.00111 0.00003 0.00278
Cl36 -0.00018 0.00009 0.00019
Ca1 -0.00040 0.00016 -0.00024
Ca2 0.01406 -0.01074 0.00104
Sr1 0.00006 0.00016 0.00003
Sr2 0.00006 0.00014 -0.00013
Cs1 0.00018 -0.00003 0.00044
Cs2 0.00000 0.00004 -0.00039
Cs3 -0.00007 0.00003 -0.00007
Cs4 -0.00090 -0.00144 -0.00115
Cs5 -0.00116 -0.00154 0.00192
Cs6 -0.00006 -0.00013 -0.00065
Cs7 -0.00005 0.00000 0.00037
Cs8 -0.00006 0.00007 -0.00040
Cs9 0.00005 0.00005 -0.00013
Cs10 0.00037 0.00043 -0.00042
Cs11 0.00055 0.00070 0.00054
Cs12 -0.00001 -0.00011 -0.00061
Eu1 -0.00015 -0.00006 0.00046
Eu2 0.01803 -0.02472 -0.00036
Hg1 -0.00042 -0.00020 0.00060
Hg2 0.00013 0.00043 -0.00124
Hg3 0.00041 -0.00036 -0.00030
Hg4 0.00202 -0.00178 0.00244
Pb1 0.00087 0.00013 0.00158
Pb2 -0.00041 -0.00039 -0.00156

Cl34 moved by 0.00001 0.00000 0.01500; energy -214750.446899
Cl1 -0.00015 0.00048 0.00087
Cl2 0.00008 0.00036 0.00050
Cl3 -0.00009 -0.00032 0.00057
Cl4 0.00061 -0.00065 0.00032
Cl5 0.00007 -0.00001 -0.00134
Cl6 0.00004 -0.00001 0.00176
Cl7 -0.00019 -0.00013 0.00080
Cl8 0.00002 -0.00007 0.00083
Cl9 0.00020 0.00040 -0.00284
Cl10 -0.00009 -0.00011 0.00050
Cl11 -0.00013 -0.00009 0.00107
Cl12 0.00129 -0.00173 -0.00110
Cl13 0.00009 -0.00035 0.00089
Cl14 0.00017 -0.00016 0.00078
Cl15 0.00089 0.00094 0.00045
Cl16 0.00059 -0.00012 -0.00154
Cl17 -0.00091 0.00160 -0.00083
Cl18 0.00020 -0.00002 0.00233
Cl19 -0.00202 0.00193 0.00081
Cl20 -0.00007 -0.00032 0.00048
Cl21 0.00008 0.00011 0.00062
Cl22 -0.00051 0.00056 0.00064
Cl23 0.00003 -0.00001 -0.00234
Cl24 -0.00004 -0.00011 0.00142
Cl25 0.00014 0.00010 0.00073
Cl26 -0.00044 -0.00009 0.00070
Cl27 -0.00010 -0.00051 -0.00288
Cl28 0.00021 -0.00016 0.00067
Cl29 0.00006 -0.00023 0.00142
Cl30 -0.00189 0.00166 0.00070
Cl31 -0.00022 0.00019 0.00086
Cl32 -0.00011 0.00010 0.00066
Cl33 -0.00098 -0.00084 0.00051
Cl34 0.00081 0.00080 -0.01864
Cl35 0.00215 -0.00135 0.00124
Cl36 -0.00018 0.00009 0.00117
Ca1 -0.00040 0.00016 -0.00162
Ca2 -0.00002 0.00009 0.00683
Sr1 0.00006 0.00016 -0.00121
Sr2 0.00005 0.00014 -0.00142
Cs1 0.00019 -0.00002 -0.00007
Cs2 0.00000 0.00004 -0.00108
Cs3 -0.00007 0.00003 -0.00082
Cs4 0.00113 0.00131 0.00502
Cs5 -0.00254 -0.00224 0.00575
Cs6 -0.00006 -0.00013 -0.00126
Cs7 -0.00006 -0.00001 -0.00009
Cs8 -0.00006 0.00007 -0.00111
Cs9 0.00005 0.00005 -0.00088
Cs10 0.00070 0.00084 0.00091
Cs11 -0.00081 -0.00055 0.00014
Cs12 -0.00002 -0.00011 -0.00123
Eu1 -0.00015 -0.00006 -0.00083
Eu2 -0.00021 0.00053 0.00576
Hg1 -0.00042 -0.00020 -0.00048
Hg2 0.00013 0.00043 -0.00239
Hg3 0.00049 -0.00044 0.00022
Hg4 0.00184 -0.00170 0.00004
Pb1 0.00079 0.00023 -0.00104
Pb2 -0.00039 -0.00043 -0.00196

Cl34 moved by -0.00001 0.00000 -0.01500; energy -214750.446915
Cl1 -0.00064 0.00033 -0.00023
Cl2 0.00014 0.00018 0.00001
Cl3 -0.00008 -0.00031 -0.00049
Cl4 0.00059 -0.00064 -0.00038
Cl5 0.00008 -0.00002 -0.00316
Cl6 0.00004 -0.00002 -0.00057
Cl7 -0.00020 -0.00017 -0.00026
Cl8 0.00036 0.00059 0.00026
Cl9 0.00018 0.00039 0.00267
Cl10 -0.00009 -0.00013 -0.00056
Cl11 -0.00013 -0.00009 -0.00093
Cl12 -0.00141 0.00173 -0.00162
Cl13 0.00042 0.00011 -0.00076
Cl14 0.00020 -0.00017 -0.00028
Cl15 0.00087 0.00092 -0.00025
Cl16 0.00064 -0.00032 0.00200
Cl17 0.00156 -0.00150 -0.00102
Cl18 0.00020 -0.00002 0.00039
Cl19 -0.00158 0.00177 0.00019
Cl20 -0.00013 -0.00013 -0.00001
Cl21 0.00007 0.00010 -0.00044
Cl22 -0.00050 0.00055 -0.00006
Cl23 0.00002 0.00000 -0.00406
Cl24 -0.00005 -0.00011 -0.00076
Cl25 0.00015 0.00014 -0.00033
Cl26 -0.00062 -0.00075 0.00011
Cl27 -0.00007 -0.00053 0.00263
Cl28 0.00020 -0.00014 -0.00039
Cl29 0.00006 -0.00023 -0.00069
Cl30 0.00319 -0.00198 -0.00191
Cl31 -0.00026 -0.00001 -0.00008
Cl32 -0.00014 0.00011 -0.00040
Cl33 -0.00097 -0.00082 -0.00019
Cl34 -0.00135 -0.00010 0.01763
Cl35 -0.00255 0.00214 -0.00104
Cl36 -0.00018 0.00009 -0.00084
Ca1 -0.00040 0.00016 0.00102
Ca2 -0.00100 0.00065 -0.00568
Sr1 0.00006 0.00016 0.00145
Sr2 0.00006 0.00014 0.00119
Cs1 0.00018 -0.00003 0.00093
Cs2 -0.00001 0.00003 0.00032
Cs3 -0.00007 0.00003 0.00071
Cs4 -0.00190 -0.00154 -0.00437
Cs5 0.00233 0.00239 -0.00642
Cs6 -0.00006 -0.00013 -0.00001
Cs7 -0.00005 0.00000 0.00085
Cs8 -0.00005 0.00008 0.00039
Cs9 0.00005 0.00005 0.00065
Cs10 -0.00099 -0.00085 0.00002
Cs11 0.00085 0.00112 -0.00104
Cs12 -0.00001 -0.00011 0.00002
Eu1 -0.00014 -0.00006 0.00179
Eu2 0.00065 -0.00089 -0.00455
Hg1 -0.00042 -0.00019 0.00174
Hg2 0.00013 0.00043 -0.00009
Hg3 0.00029 -0.00020 0.00207
Hg4 0.00203 -0.00182 0.00235
Pb1 0.00094 0.00000 0.00140
Pb2 -0.00067 -0.00026 0.00109

Cl35 moved by 0.01500 0.00000 -0.00001; energy -214750.446965
Cl1 -0.00039 0.00041 0.00032
Cl2 0.00002 0.00023 0.00113
Cl3 -0.00008 -0.00031 0.00004
Cl4 0.00060 -0.00064 -0.00003
Cl5 0.00008 -0.00002 -0.00225
Cl6 0.00017 -0.00001 0.00055
Cl7 -0.00020 -0.00015 0.00027
Cl8 0.00019 0.00026 0.00054
Cl9 0.00056 0.00171 -0.00183
Cl10 -0.00008 -0.00012 -0.00003
Cl11 -0.00013 -0.00009 0.00007
Cl12 0.00017 -0.00011 -0.00136
Cl13 0.00022 -0.00011 0.00133
Cl14 0.00018 -0.00017 0.00025
Cl15 0.00088 0.00093 0.00010
Cl16 0.00225 -0.00155 -0.00215
Cl17 0.00083 0.00001 -0.00092
Cl18 0.00020 -0.00002 0.00136
Cl19 -0.00180 0.00185 0.00049
Cl20 -0.00016 -0.00025 -0.00064
Cl21 0.00007 0.00010 0.00009
Cl22 -0.00051 0.00056 0.00029
Cl23 0.00002 -0.00001 -0.00320
Cl24 0.00003 -0.00016 0.00035
Cl25 0.00014 0.00012 0.00020
Cl26 -0.00053 -0.00041 0.00040
Cl27 0.00032 0.00080 0.00163
Cl28 0.00021 -0.00015 0.00014
Cl29 0.00006 -0.00023 0.00037
Cl30 0.00055 -0.00014 -0.00058
Cl31 -0.00025 0.00011 -0.00085
Cl32 -0.00012 0.00011 0.00013
Cl33 -0.00097 -0.00083 0.00016
Cl34 0.00124 -0.00117 0.00183
Cl35 -0.01012 0.00041 0.00005
Cl36 -0.00018 0.00009 0.00016
Ca1 -0.00040 0.00015 -0.00030
Ca2 0.00287 0.00033 0.00075
Sr1 0.00007 0.00016 0.00013
Sr2 0.00006 0.00014 -0.00011
Cs1 0.00019 -0.00003 0.00043
Cs2 0.00009 0.00003 -0.00039
Cs3 -0.00007 0.00003 -0.00006
Cs4 -0.00058 -0.00018 0.00044
Cs5 0.00005 -0.00040 -0.00047
Cs6 -0.00006 -0.00013 -0.00063
Cs7 -0.00006 -0.00001 0.00038
Cs8 -0.00015 0.00001 -0.00037
Cs9 0.00005 0.00005 -0.00012
Cs10 0.00011 -0.00003 0.00048
Cs11 0.00162 0.00006 -0.00046
Cs12 -0.00001 -0.00011 -0.00060
Eu1 -0.00015 -0.00006 0.00050
Eu2 -0.00193 0.00064 0.00065
Hg1 -0.00042 -0.00020 0.00064
Hg2 0.00013 0.00043 -0.00123
Hg3 0.00040 -0.00033 0.00115
Hg4 0.00193 -0.00176 0.00120
Pb1 -0.00030 0.00054 0.00013
Pb2 0.00290 -0.00027 -0.00058

Cl35 moved by -0.01500 0.00000 0.00001; energy -214750.446972
Cl1 -0.00040 0.00040 0.00032
Cl2 0.00018 0.00030 -0.00062
Cl3 -0.00008 -0.00031 0.00005
Cl4 0.00060 -0.00064 -0.00003
Cl5 0.00008 -0.00002 -0.00225
Cl6 -0.00009 -0.00002 0.00059
Cl7 -0.00020 -0.00015 0.00027
Cl8 0.00019 0.00025 0.00054
Cl9 -0.00018 -0.00091 0.00165
Cl10 -0.00009 -0.00012 -0.00003
Cl11 -0.00013 -0.00009 0.00007
Cl12 -0.00027 0.00008 -0.00136
Cl13 0.00029 -0.00014 -0.00119
Cl14 0.00018 -0.00017 0.00025
Cl15 0.00088 0.00093 0.00010
Cl16 -0.00102 0.00109 0.00256
Cl17 -0.00015 0.00007 -0.00093
Cl18 0.00020 -0.00002 0.00136
Cl19 -0.00181 0.00185 0.00050
Cl20 -0.00002 -0.00020 0.00112
Cl21 0.00007 0.00010 0.00009
Cl22 -0.00051 0.00056 0.00029
Cl23 0.00002 -0.00001 -0.00320
Cl24 -0.00013 -0.00006 0.00034
Cl25 0.00014 0.00012 0.00020
Cl26 -0.00053 -0.00042 0.00041
Cl27 -0.00047 -0.00186 -0.00188
Cl28 0.00020 -0.00014 0.00014
Cl29 0.00006 -0.00023 0.00037
Cl30 0.00069 -0.00014 -0.00059
Cl31 -0.00022 0.00009 0.00166
Cl32 -0.00012 0.00011 0.00013
Cl33 -0.00097 -0.00083 0.00016
Cl34 -0.00212 0.00150 -0.00287
Cl35 0.00969 0.00042 0.00012
Cl36 -0.00018 0.00009 0.00016
Ca1 -0.00040 0.00016 -0.00030
Ca2 -0.00370 0.00029 0.00060
Sr1 0.00005 0.00016 0.00012
Sr2 0.00006 0.00014 -0.00011
Cs1 0.00019 -0.00003 0.00043
Cs2 -0.00010 0.00004 -0.00038
Cs3 -0.00007 0.00003 -0.00006
Cs4 -0.00006 0.00007 0.00044
Cs5 -0.00005 0.00072 -0.00047
Cs6 -0.00006 -0.00013 -0.00063
Cs7 -0.00006 -0.00001 0.00038
Cs8 0.00004 0.00013 -0.00036
Cs9 0.00005 0.00005 -0.00012
Cs10 -0.00040 0.00002 0.00048
Cs11 -0.00159 0.00051 -0.00046
Cs12 -0.00001 -0.00011 -0.00060
Eu1 -0.00015 -0.00006 0.00050
Eu2 0.00224 -0.00079 0.00063
Hg1 -0.00042 -0.00020 0.00063
Hg2 0.00013 0.00043 -0.00123
Hg3 0.00038 -0.00031 0.00115
Hg4 0.00193 -0.00176 0.00120
Pb1 0.00203 -0.00031 0.00016
Pb2 -0.00396 -0.00041 -0.00049

Cl35 moved by 0.00001 0.01500 0.00000; energy -214750.446975
Cl1 -0.00040 0.00040 0.00032
Cl2 0.00009 0.00024 0.00152
Cl3 -0.00008 -0.00031 0.00005
Cl4 0.00060 -0.00064 -0.00003
Cl5 0.00008 -0.00002 -0.00225
Cl6 0.00004 0.00012 0.00058
Cl7 -0.00020 -0.00015 0.00027
Cl8 0.00020 0.00027 0.00055
Cl9 0.00153 0.00206 -0.00246
Cl10 -0.00009 -0.00012 -0.00003
Cl11 -0.00013 -0.00009 0.00007
Cl12 0.00004 0.00020 -0.00135
Cl13 0.00029 -0.00019 -0.00082
Cl14 0.00018 -0.00017 0.00025
Cl15 0.00088 0.00093 0.00010
Cl16 -0.00069 0.00016 0.00197
Cl17 0.00037 0.00053 -0.00092
Cl18 0.00020 -0.00002 0.00136
Cl19 -0.00180 0.00185 0.00050
Cl20 -0.00011 -0.00025 -0.00101
Cl21 0.00007 0.00010 0.00009
Cl22 -0.00051 0.00056 0.00029
Cl23 0.00002 -0.00001 -0.00320
Cl24 0.00000 -0.00003 0.00034
Cl25 0.00014 0.00012 0.00020
Cl26 -0.00053 -0.00041 0.00040
Cl27 0.00125 0.00113 0.00221
Cl28 0.00020 -0.00015 0.00014
Cl29 0.00006 -0.00023 0.00037
Cl30 0.00062 -0.00021 -0.00059
Cl31 -0.00021 0.00002 0.00127
Cl32 -0.00012 0.00011 0.00013
Cl33 -0.00097 -0.00083 0.00016
Cl34 -0.00177 0.00054 -0.00225
Cl35 -0.00023 -0.00950 0.00010
Cl36 -0.00018 0.00009 0.00016
Ca1 -0.00040 0.00016 -0.00030
Ca2 -0.00044 0.00359 0.00061
Sr1 0.00006 0.00017 0.00012
Sr2 0.00006 0.00014 -0.00011
Cs1 0.00019 -0.00003 0.00043
Cs2 0.00005 -0.00006 -0.00039
Cs3 -0.00007 0.00003 -0.00006
Cs4 -0.00030 0.00021 0.00044
Cs5 0.00021 0.00176 -0.00047
Cs6 -0.00006 -0.00013 -0.00063
Cs7 -0.00006 -0.00001 0.00038
Cs8 -0.00005 0.00017 -0.00036
Cs9 0.00005 0.00005 -0.00012
Cs10 -0.00002 -0.00027 0.00048
Cs11 0.00058 0.00036 -0.00046
Cs12 -0.00001 -0.00011 -0.00060
Eu1 -0.00015 -0.00006 0.00050
Eu2 -0.00056 -0.00217 0.00064
Hg1 -0.00042 -0.00020 0.00063
Hg2 0.00013 0.00043 -0.00123
Hg3 0.00039 -0.00031 0.00115
Hg4 0.00193 -0.00176 0.00120
Pb1 0.00045 -0.00105 0.00015
Pb2 -0.00060 0.00309 -0.00048

Cl35 moved by -0.00001 -0.01500 0.00000; energy -214750.446963
Cl1 -0.00040 0.00041 0.00033
Cl2 0.00013 0.00030 -0.00098
Cl3 -0.00008 -0.00031 0.00005
Cl4 0.00060 -0.00064 -0.00003
Cl5 0.00008 -0.00002 -0.00225
Cl6 0.00004 -0.00015 0.00056
Cl7 -0.00020 -0.00015 0.00027
Cl8 0.00019 0.00025 0.00054
Cl9 -0.00111 -0.00126 0.00225
Cl10 -0.00008 -0.00012 -0.00003
Cl11 -0.00013 -0.00009 0.00007
Cl12 -0.00014 -0.00023 -0.00136
Cl13 0.00022 -0.00004 0.00094
Cl14 0.00018 -0.00017 0.00025
Cl15 0.00088 0.00093 0.00010
Cl16 0.00193 -0.00058 -0.00152
Cl17 0.00031 -0.00045 -0.00092
Cl18 0.00020 -0.00002 0.00136
Cl19 -0.00180 0.00185 0.00049
Cl20 -0.00009 -0.00020 0.00151
Cl21 0.00007 0.00010 0.00009
Cl22 -0.00051 0.00056 0.00029
Cl23 0.00002 -0.00001 -0.00320
Cl24 -0.00010 -0.00019 0.00035
Cl25 0.00014 0.00012 0.00020
Cl26 -0.00054 -0.00043 0.00041
Cl27 -0.00143 -0.00219 -0.00250
Cl28 0.00021 -0.00014 0.00014
Cl29 0.00006 -0.00023 0.00037
Cl30 0.00062 -0.00007 -0.00058
Cl31 -0.00026 0.00016 -0.00048
Cl32 -0.00012 0.00011 0.00013
Cl33 -0.00097 -0.00083 0.00016
Cl34 0.00089 -0.00024 0.00123
Cl35 -0.00021 0.01029 0.00007
Cl36 -0.00018 0.00009 0.00016
Ca1 -0.00041 0.00016 -0.00030
Ca2 -0.00039 -0.00298 0.00074
Sr1 0.00006 0.00015 0.00012
Sr2 0.00006 0.00014 -0.00011
Cs1 0.00019 -0.00003 0.00043
Cs2 -0.00007 0.00013 -0.00039
Cs3 -0.00007 0.00003 -0.00006
Cs4 -0.00034 -0.00031 0.00044
Cs5 -0.00024 -0.00145 -0.00047
Cs6 -0.00006 -0.00013 -0.00063
Cs7 -0.00006 -0.00001 0.00038
Cs8 -0.00006 -0.00002 -0.00036
Cs9 0.00005 0.00005 -0.00012
Cs10 -0.00027 0.00026 0.00048
Cs11 -0.00055 0.00019 -0.00046
Cs12 -0.00001 -0.00011 -0.00060
Eu1 -0.00015 -0.00006 0.00050
Eu2 0.00087 0.00201 0.00064
Hg1 -0.00042 -0.00020 0.00063
Hg2 0.00013 0.00043 -0.00123
Hg3 0.00039 -0.00033 0.00115
Hg4 0.00194 -0.00176 0.00120
Pb1 0.00128 0.00128 0.00015
Pb2 -0.00046 -0.00377 -0.00058

Cl35 moved by 0.00001 0.00000 0.01500; energy -214750.446430
Cl1 -0.00060 0.00061 0.00124
Cl2 0.00206 0.00376 -0.00167
Cl3 -0.00050 -0.00064 0.00122
Cl4 0.00061 -0.00065 0.00080
Cl5 0.00008 -0.00002 -0.00003
Cl6 0.00005 0.00000 0.01517
Cl7 -0.00020 -0.00010 0.00153
Cl8 -0.00014 -0.00008 0.00133
Cl9 -0.00246 -0.00378 0.00108
Cl10 -0.00041 0.00030 0.00115
Cl11 -0.00013 -0.00009 0.00279
Cl12 -0.00005 -0.00001 -0.00024
Cl13 0.00376 -0.00207 -0.00184
Cl14 0.00014 -0.00017 0.00151
Cl15 0.00089 0.00094 0.00092
Cl16 -0.00357 0.00246 0.00143
Cl17 0.00033 0.00004 -0.00925
Cl18 0.00020 -0.00002 0.00369
Cl19 -0.00160 0.00164 0.00141
Cl20 -0.00206 -0.00373 -0.00168
Cl21 0.00049 0.00043 0.00127
Cl22 -0.00052 0.00057 0.00112
Cl23 0.00003 -0.00001 -0.00122
Cl24 -0.00005 -0.00011 -0.00025
Cl25 0.00015 0.00007 0.00146
Cl26 -0.00019 -0.00008 0.00119
Cl27 0.00262 0.00366 0.00104
Cl28 0.00053 -0.00057 0.00131
Cl29 0.00007 -0.00023 0.00275
Cl30 0.00063 -0.00014 0.00542
Cl31 -0.00374 0.00205 -0.00154
Cl32 -0.00007 0.00011 0.00138
Cl33 -0.00098 -0.00084 0.00098
Cl34 0.00375 -0.00252 0.00064
Cl35 -0.00032 0.00041 -0.08160
Cl36 -0.00018 0.00009 0.00255
Ca1 -0.00040 0.00016 -0.00227
Ca2 -0.00035 0.00028 0.02985
Sr1 0.00005 0.00016 -0.00459
Sr2 0.00005 0.00014 -0.00327
Cs1 0.00019 -0.00003 -0.00069
Cs2 -0.00001 0.00004 -0.00106
Cs3 -0.00007 0.00003 -0.00186
Cs4 -0.00032 -0.00005 -0.00081
Cs5 0.00000 0.00016 0.00729
Cs6 -0.00006 -0.00013 -0.00213
Cs7 -0.00006 -0.00001 -0.00074
Cs8 -0.00005 0.00007 -0.00104
Cs9 0.00005 0.00005 -0.00192
Cs10 -0.00015 -0.00001 -0.00077
Cs11 0.00002 0.00030 0.00730
Cs12 -0.00002 -0.00011 -0.00210
Eu1 -0.00015 -0.00006 -0.00262
Eu2 0.00016 -0.00009 0.00533
Hg1 -0.00042 -0.00019 -0.00201
Hg2 0.00013 0.00043 -0.00400
Hg3 0.00039 -0.00032 -0.00119
Hg4 0.00194 -0.00176 -0.00239
Pb1 0.00087 0.00013 0.00618
Pb2 -0.00056 -0.00033 0.02245

Cl35 moved by -0.00001 0.00000 -0.01500; energy -214750.446423
Cl1 -0.00018 0.00019 -0.00059
Cl2 -0.00182 -0.00319 0.00213
Cl3 0.00033 0.00001 -0.00113
Cl4 0.00059 -0.00064 -0.00086
Cl5 0.00007 -0.00002 -0.00446
Cl6 0.00003 -0.00003 -0.01371
Cl7 -0.00020 -0.00020 -0.00098
Cl8 0.00053 0.00060 -0.00024
Cl9 0.00289 0.00463 -0.00124
Cl10 0.00023 -0.00053 -0.00120
Cl11 -0.00014 -0.00009 -0.00262
Cl12 -0.00005 -0.00002 -0.00244
Cl13 -0.00321 0.00181 0.00192
Cl14 0.00023 -0.00017 -0.00100
Cl15 0.00087 0.00092 -0.00073
Cl16 0.00485 -0.00292 -0.00096
Cl17 0.00035 0.00004 0.00737
Cl18 0.00019 -0.00002 -0.00097
Cl19 -0.00202 0.00207 -0.00042
Cl20 0.00185 0.00324 0.00211
Cl21 -0.00034 -0.00022 -0.00108
Cl22 -0.00050 0.00055 -0.00054
Cl23 0.00002 -0.00001 -0.00517
Cl24 -0.00005 -0.00011 0.00089
Cl25 0.00014 0.00017 -0.00105
Cl26 -0.00087 -0.00076 -0.00038
Cl27 -0.00281 -0.00476 -0.00128
Cl28 -0.00011 0.00027 -0.00103
Cl29 0.00006 -0.00023 -0.00201
Cl30 0.00061 -0.00013 -0.00667
Cl31 0.00323 -0.00184 0.00228
Cl32 -0.00017 0.00010 -0.00113
Cl33 -0.00096 -0.00082 -0.00067
Cl34 -0.00467 0.00287 -0.00164
Cl35 -0.00011 0.00040 0.08276
Cl36 -0.00018 0.00009 -0.00222
Ca1 -0.00040 0.00016 0.00169
Ca2 -0.00049 0.00034 -0.03151
Sr1 0.00007 0.00016 0.00479
Sr2 0.00006 0.00014 0.00304
Cs1 0.00019 -0.00003 0.00155
Cs2 -0.00001 0.00003 0.00032
Cs3 -0.00007 0.00003 0.00174
Cs4 -0.00032 -0.00006 0.00167
Cs5 -0.00003 0.00016 -0.00822
Cs6 -0.00006 -0.00013 0.00085
Cs7 -0.00006 -0.00001 0.00151
Cs8 -0.00006 0.00007 0.00034
Cs9 0.00005 0.00005 0.00168
Cs10 -0.00014 0.00000 0.00170
Cs11 0.00001 0.00028 -0.00821
Cs12 -0.00001 -0.00011 0.00089
Eu1 -0.00014 -0.00006 0.00359
Eu2 0.00015 -0.00007 -0.00414
Hg1 -0.00041 -0.00020 0.00327
Hg2 0.00013 0.00043 0.00153
Hg3 0.00039 -0.00032 0.00346
Hg4 0.00193 -0.00176 0.00480
Pb1 0.00086 0.00010 -0.00578
Pb2 -0.00051 -0.00035 -0.02147

Cl36 moved by 0.01500 0.00000 -0.00001; energy -214750.446963
Cl1 -0.00039 0.00038 0.00033
Cl2 0.00011 0.00027 0.00025
Cl3 -0.00008 -0.00031 0.00005
Cl4 0.00267 -0.00312 0.00206
Cl5 -0.00025 0.00000 -0.00222
Cl6 0.00004 -0.00001 0.00060
Cl7 -0.00012 -0.00090 -0.00086
Cl8 0.00019 0.00025 0.00055
Cl9 0.00020 0.00040 -0.00008
Cl10 -0.00009 -0.00012 -0.00003
Cl11 0.00000 -0.00001 0.00007
Cl12 -0.00005 -0.00002 -0.00135
Cl13 0.00026 -0.00012 0.00005
Cl14 0.00136 0.00061 -0.00147
Cl15 0.00292 0.00341 0.00217
Cl16 0.00062 -0.00022 0.00023
Cl17 0.00034 0.00004 -0.00093
Cl18 0.00061 -0.00004 0.00137
Cl19 -0.00179 0.00183 0.00049
Cl20 -0.00010 -0.00023 0.00023
Cl21 0.00007 0.00010 0.00009
Cl22 0.00160 -0.00193 -0.00178
Cl23 0.00052 0.00000 -0.00322
Cl24 -0.00005 -0.00011 0.00034
Cl25 0.00023 -0.00063 0.00133
Cl26 -0.00053 -0.00042 0.00040
Cl27 -0.00008 -0.00053 -0.00012
Cl28 0.00020 -0.00015 0.00014
Cl29 0.00010 -0.00023 0.00037
Cl30 0.00062 -0.00014 -0.00059
Cl31 -0.00024 0.00009 0.00038
Cl32 0.00105 0.00087 0.00182
Cl33 0.00110 0.00166 -0.00189
Cl34 -0.00044 0.00016 -0.00050
Cl35 -0.00022 0.00041 0.00009
Cl36 -0.01046 0.00010 0.00019
Ca1 -0.00040 0.00016 -0.00030
Ca2 -0.00042 0.00031 0.00058
Sr1 0.00006 0.00017 0.00012
Sr2 -0.00124 -0.00044 -0.00011
Cs1 0.00055 -0.00003 0.00043
Cs2 -0.00001 0.00003 -0.00038
Cs3 -0.00022 0.00013 -0.00006
Cs4 -0.00032 -0.00005 0.00044
Cs5 -0.00002 0.00016 -0.00047
Cs6 0.00053 0.00010 -0.00062
Cs7 -0.00037 -0.00001 0.00038
Cs8 -0.00006 0.00007 -0.00036
Cs9 0.00020 0.00006 -0.00012
Cs10 -0.00015 0.00000 0.00048
Cs11 0.00002 0.00029 -0.00046
Cs12 0.00153 -0.00001 -0.00060
Eu1 0.00113 -0.00007 0.00062
Eu2 0.00016 -0.00008 0.00064
Hg1 -0.00323 -0.00017 0.00063
Hg2 -0.00052 0.00044 -0.00144
Hg3 0.00037 -0.00031 0.00114
Hg4 0.00196 -0.00174 0.00120
Pb1 0.00086 0.00012 0.00016
Pb2 -0.00053 -0.00034 -0.00045

Cl36 moved by -0.01500 0.00000 0.00001; energy -214750.446969
Cl1 -0.00040 0.00042 0.00032
Cl2 0.00011 0.00027 0.00025
Cl3 -0.00008 -0.00031 0.00005
Cl4 -0.00150 0.00183 -0.00209
Cl5 0.00041 -0.00003 -0.00223
Cl6 0.00004 -0.00002 0.00060
Cl7 -0.00028 0.00059 0.00141
Cl8 0.00019 0.00026 0.00054
Cl9 0.00020 0.00040 -0.00008
Cl10 -0.00008 -0.00012 -0.00003
Cl11 -0.00027 -0.00018 0.00007
Cl12 -0.00005 -0.00002 -0.00135
Cl13 0.00026 -0.00012 0.00005
Cl14 -0.00098 -0.00093 0.00195
Cl15 -0.00118 -0.00156 -0.00195
Cl16 0.00062 -0.00022 0.00023
Cl17 0.00034 0.00004 -0.00093
Cl18 -0.00022 0.00001 0.00136
Cl19 -0.00181 0.00187 0.00050
Cl20 -0.00010 -0.00023 0.00023
Cl21 0.00007 0.00010 0.00009
Cl22 -0.00259 0.00305 0.00238
Cl23 -0.00047 -0.00002 -0.00320
Cl24 -0.00005 -0.00011 0.00034
Cl25 0.00006 0.00087 -0.00093
Cl26 -0.00053 -0.00041 0.00041
Cl27 -0.00008 -0.00053 -0.00012
Cl28 0.00021 -0.00015 0.00014
Cl29 0.00003 -0.00023 0.00037
Cl30 0.00062 -0.00014 -0.00059
Cl31 -0.00024 0.00009 0.00038
Cl32 -0.00130 -0.00067 -0.00159
Cl33 -0.00302 -0.00332 0.00224
Cl34 -0.00044 0.00016 -0.00050
Cl35 -0.00022 0.00041 0.00009
Cl36 0.01012 0.00008 0.00015
Ca1 -0.00041 0.00016 -0.00030
Ca2 -0.00042 0.00031 0.00058
Sr1 0.00006 0.00016 0.00012
Sr2 0.00135 0.00072 -0.00011
Cs1 -0.00017 -0.00003 0.00043
Cs2 -0.00001 0.00004 -0.00038
Cs3 0.00008 -0.00007 -0.00006
Cs4 -0.00032 -0.00005 0.00044
Cs5 -0.00002 0.00016 -0.00047
Cs6 -0.00062 -0.00036 -0.00063
Cs7 0.00025 0.00000 0.00038
Cs8 -0.00006 0.00007 -0.00036
Cs9 -0.00010 0.00004 -0.00012
Cs10 -0.00015 0.00000 0.00048
Cs11 0.00002 0.00029 -0.00046
Cs12 -0.00156 -0.00022 -0.00060
Eu1 -0.00142 -0.00005 0.00057
Eu2 0.00015 -0.00008 0.00064
Hg1 0.00239 -0.00023 0.00063
Hg2 0.00078 0.00043 -0.00135
Hg3 0.00041 -0.00034 0.00114
Hg4 0.00191 -0.00178 0.00120
Pb1 0.00086 0.00011 0.00016
Pb2 -0.00053 -0.00034 -0.00046

Cl36 moved by 0.00001 0.01500 0.00000; energy -214750.446967
Cl1 -0.00042 0.00041 0.00032
Cl2 0.00011 0.00027 0.00025
Cl3 -0.00008 -0.00031 0.00004
Cl4 -0.00189 0.00141 -0.00209
Cl5 0.00009 -0.00035 -0.00223
Cl6 0.00004 -0.00001 0.00060
Cl7 -0.00096 0.00102 0.00198
Cl8 0.00018 0.00026 0.00055
Cl9 0.00020 0.00040 -0.00008
Cl10 -0.00009 -0.00012 -0.00003
Cl11 -0.00022 0.00004 0.00007
Cl12 -0.00005 -0.00001 -0.00135
Cl13 0.00026 -0.00012 0.00005
Cl14 0.00093 -0.00008 -0.00088
Cl15 0.00336 0.00301 0.00218
Cl16 0.00062 -0.00022 0.00023
Cl17 0.00034 0.00004 -0.00093
Cl18 0.00022 0.00040 0.00137
Cl19 -0.00183 0.00186 0.00050
Cl20 -0.00010 -0.00023 0.00023
Cl21 0.00007 0.00010 0.00009
Cl22 -0.00301 0.00261 0.00237
Cl23 0.00004 0.00049 -0.00321
Cl24 -0.00005 -0.00011 0.00034
Cl25 -0.00063 0.00130 -0.00152
Cl26 -0.00054 -0.00042 0.00040
Cl27 -0.00008 -0.00053 -0.00012
Cl28 0.00020 -0.00015 0.00014
Cl29 0.00007 -0.00020 0.00037
Cl30 0.00062 -0.00014 -0.00059
Cl31 -0.00024 0.00009 0.00038
Cl32 0.00062 0.00019 0.00126
Cl33 0.00150 0.00127 -0.00189
Cl34 -0.00044 0.00016 -0.00050
Cl35 -0.00022 0.00041 0.00009
Cl36 -0.00017 -0.01023 0.00017
Ca1 -0.00040 0.00016 -0.00030
Ca2 -0.00042 0.00031 0.00058
Sr1 0.00006 0.00016 0.00012
Sr2 0.00064 -0.00115 -0.00011
Cs1 0.00019 -0.00034 0.00043
Cs2 -0.00001 0.00004 -0.00038
Cs3 -0.00008 0.00018 -0.00006
Cs4 -0.00032 -0.00005 0.00044
Cs5 -0.00002 0.00016 -0.00047
Cs6 -0.00016 0.00141 -0.00063
Cs7 -0.00006 0.00036 0.00038
Cs8 -0.00006 0.00007 -0.00036
Cs9 -0.00005 -0.00010 -0.00012
Cs10 -0.00015 -0.00001 0.00048
Cs11 0.00002 0.00029 -0.00046
Cs12 -0.00025 0.00047 -0.00060
Eu1 -0.00013 0.00121 0.00057
Eu2 0.00015 -0.00008 0.00064
Hg1 -0.00045 -0.00300 0.00063
Hg2 0.00015 -0.00022 -0.00137
Hg3 0.00040 -0.00034 0.00114
Hg4 0.00195 -0.00173 0.00120
Pb1 0.00086 0.00011 0.00016
Pb2 -0.00053 -0.00034 -0.00045

Cl36 moved by -0.00001 -0.01500 0.00000; energy -214750.446964
Cl1 -0.00038 0.00040 0.00033
Cl2 0.00011 0.00027 0.00025
Cl3 -0.00008 -0.00031 0.00005
Cl4 0.00309 -0.00268 0.00206
Cl5 0.00006 0.00031 -0.00222
Cl6 0.00004 -0.00002 0.00060
Cl7 0.00057 -0.00133 -0.00145
Cl8 0.00020 0.00026 0.00054
Cl9 0.00020 0.00040 -0.00008
Cl10 -0.00008 -0.00012 -0.00003
Cl11 -0.00005 -0.00023 0.00007
Cl12 -0.00005 -0.00002 -0.00135
Cl13 0.00026 -0.00012 0.00005
Cl14 -0.00056 -0.00026 0.00139
Cl15 -0.00160 -0.00117 -0.00195
Cl16 0.00062 -0.00022 0.00023
Cl17 0.00034 0.00004 -0.00093
Cl18 0.00017 -0.00043 0.00137
Cl19 -0.00178 0.00184 0.00049
Cl20 -0.00010 -0.00023 0.00023
Cl21 0.00007 0.00010 0.00009
Cl22 0.00200 -0.00152 -0.00177
Cl23 0.00000 -0.00050 -0.00321
Cl24 -0.00005 -0.00011 0.00034
Cl25 0.00091 -0.00105 0.00190
Cl26 -0.00052 -0.00041 0.00041
Cl27 -0.00008 -0.00053 -0.00012
Cl28 0.00021 -0.00015 0.00014
Cl29 0.00006 -0.00027 0.00037
Cl30 0.00062 -0.00014 -0.00059
Cl31 -0.00024 0.00009 0.00038
Cl32 -0.00087 0.00002 -0.00100
Cl33 -0.00344 -0.00290 0.00224
Cl34 -0.00044 0.00016 -0.00050
Cl35 -0.00022 0.00041 0.00009
Cl36 -0.00018 0.01040 0.00017
Ca1 -0.00040 0.00015 -0.00030
Ca2 -0.00042 0.00031 0.00058
Sr1 0.00006 0.00016 0.00012
Sr2 -0.00053 0.00144 -0.00011
Cs1 0.00019 0.00028 0.00043
Cs2 -0.00001 0.00003 -0.00038
Cs3 -0.00006 -0.00012 -0.00006
Cs4 -0.00032 -0.00005 0.00044
Cs5 -0.00002 0.00016 -0.00047
Cs6 0.00005 -0.00167 -0.00063
Cs7 -0.00006 -0.00037 0.00038
Cs8 -0.00006 0.00007 -0.00036
Cs9 0.00015 0.00021 -0.00012
Cs10 -0.00015 0.00000 0.00048
Cs11 0.00002 0.00029 -0.00046
Cs12 0.00022 -0.00071 -0.00059
Eu1 -0.00016 -0.00134 0.00061
Eu2 0.00015 -0.00008 0.00064
Hg1 -0.00039 0.00261 0.00063
Hg2 0.00011 0.00108 -0.00142
Hg3 0.00038 -0.00031 0.00114
Hg4 0.00192 -0.00179 0.00120
Pb1 0.00086 0.00011 0.00016
Pb2 -0.00053 -0.00034 -0.00045

Cl36 moved by 0.00001 0.00000 0.01500; energy -214750.446294
Cl1 0.00023 -0.00023 0.00126
Cl2 0.00012 0.00028 0.00101
Cl3 -0.00022 -0.00047 0.00110
Cl4 0.00881 -0.00880 0.00179
Cl5 0.00008 -0.00002 -0.00987
Cl6 0.00004 -0.00001 0.00293
Cl7 -0.00243 0.00340 0.00062
Cl8 0.00089 0.00096 0.00106
Cl9 0.00019 0.00040 0.00092
Cl10 -0.00025 0.00002 0.00102
Cl11 -0.00013 -0.00009 0.00074
Cl12 -0.00005 -0.00002 0.00097
Cl13 0.00027 -0.00013 0.00081
Cl14 -0.00336 -0.00240 0.00059
Cl15 0.00896 0.00907 0.00189
Cl16 0.00061 -0.00020 0.00124
Cl17 0.00034 0.00004 0.00158
Cl18 0.00018 -0.00002 -0.01029
Cl19 -0.00243 0.00248 0.00142
Cl20 -0.00011 -0.00024 0.00099
Cl21 0.00021 0.00026 0.00114
Cl22 -0.00872 0.00872 0.00209
Cl23 0.00004 -0.00001 0.00347
Cl24 -0.00005 -0.00011 0.00289
Cl25 0.00237 -0.00343 0.00052
Cl26 -0.00123 -0.00112 0.00093
Cl27 -0.00007 -0.00052 0.00088
Cl28 0.00037 -0.00028 0.00119
Cl29 0.00007 -0.00023 0.00665
Cl30 0.00062 -0.00014 0.00141
Cl31 -0.00025 0.00010 0.00114
Cl32 0.00343 0.00233 0.00045
Cl33 -0.00906 -0.00896 0.00195
Cl34 -0.00043 0.00014 0.00050
Cl35 -0.00022 0.00041 0.00247
Cl36 -0.00023 0.00008 -0.10025
Ca1 -0.00041 0.00016 -0.00370
Ca2 -0.00042 0.00031 -0.00205
Sr1 0.00006 0.00016 -0.00210
Sr2 0.00006 0.00014 0.00566
Cs1 0.00019 -0.00003 -0.00056
Cs2 -0.00001 0.00003 -0.00179
Cs3 -0.00007 0.00003 -0.00123
Cs4 -0.00032 -0.00005 -0.00083
Cs5 -0.00002 0.00016 -0.00186
Cs6 -0.00004 -0.00013 0.00685
Cs7 -0.00006 -0.00001 -0.00060
Cs8 -0.00006 0.00007 -0.00176
Cs9 0.00005 0.00005 -0.00129
Cs10 -0.00015 0.00000 -0.00079
Cs11 0.00001 0.00029 -0.00185
Cs12 -0.00001 -0.00012 0.00688
Eu1 -0.00011 -0.00007 0.02836
Eu2 0.00016 -0.00008 -0.00206
Hg1 -0.00041 -0.00019 0.00592
Hg2 0.00013 0.00046 0.04770
Hg3 0.00039 -0.00032 0.00056
Hg4 0.00194 -0.00176 -0.00239
Pb1 0.00086 0.00011 -0.00290
Pb2 -0.00053 -0.00034 -0.00340

Cl36 moved by -0.00001 0.00000 -0.01500; energy -214750.446294
Cl1 -0.00100 0.00102 -0.00060
Cl2 0.00010 0.00026 -0.00050
Cl3 0.00006 -0.00015 -0.00101
Cl4 -0.00742 0.00732 -0.00183
Cl5 0.00007 -0.00001 0.00510
Cl6 0.00004 -0.00002 -0.00174
Cl7 0.00204 -0.00372 -0.00007
Cl8 -0.00049 -0.00043 0.00002
Cl9 0.00022 0.00041 -0.00109
Cl10 0.00008 -0.00026 -0.00108
Cl11 -0.00013 -0.00009 -0.00058
Cl12 -0.00005 -0.00001 -0.00365
Cl13 0.00024 -0.00011 -0.00070
Cl14 0.00375 0.00207 -0.00008
Cl15 -0.00701 -0.00702 -0.00166
Cl16 0.00063 -0.00024 -0.00078
Cl17 0.00033 0.00004 -0.00345
Cl18 0.00021 -0.00002 0.01291
Cl19 -0.00120 0.00124 -0.00042
Cl20 -0.00009 -0.00021 -0.00052
Cl21 -0.00007 -0.00006 -0.00096
Cl22 0.00752 -0.00741 -0.00149
Cl23 0.00001 0.00000 -0.00975
Cl24 -0.00005 -0.00011 -0.00223
Cl25 -0.00209 0.00369 -0.00012
Cl26 0.00015 0.00027 -0.00012
Cl27 -0.00010 -0.00053 -0.00113
Cl28 0.00004 -0.00001 -0.00091
Cl29 0.00006 -0.00023 -0.00599
Cl30 0.00062 -0.00014 -0.00260
Cl31 -0.00023 0.00008 -0.00037
Cl32 -0.00369 -0.00213 -0.00019
Cl33 0.00693 0.00711 -0.00161
Cl34 -0.00045 0.00018 -0.00151
Cl35 -0.00022 0.00041 -0.00230
Cl36 -0.00012 0.00010 0.09951
Ca1 -0.00040 0.00016 0.00311
Ca2 -0.00041 0.00031 0.00320
Sr1 0.00006 0.00016 0.00234
Sr2 0.00005 0.00014 -0.00589
Cs1 0.00019 -0.00003 0.00142
Cs2 -0.00001 0.00004 0.00102
Cs3 -0.00007 0.00003 0.00111
Cs4 -0.00032 -0.00005 0.00170
Cs5 -0.00002 0.00016 0.00091
Cs6 -0.00007 -0.00013 -0.00810
Cs7 -0.00005 -0.00001 0.00137
Cs8 -0.00005 0.00007 0.00104
Cs9 0.00005 0.00005 0.00105
Cs10 -0.00015 0.00000 0.00174
Cs11 0.00002 0.00029 0.00092
Cs12 -0.00002 -0.00011 -0.00807
Eu1 -0.00019 -0.00005 -0.02993
Eu2 0.00016 -0.00008 0.00331
Hg1 -0.00042 -0.00020 -0.00461
Hg2 0.00013 0.00041 -0.04639
Hg3 0.00039 -0.00032 0.00180
Hg4 0.00193 -0.00176 0.00475
Pb1 0.00087 0.00012 0.00322
Pb2 -0.00053 -0.00034 0.00250

Ca1 moved by 0.01500 0.00000 -0.00001; energy -214750.446241
Cl1 -0.00039 0.00040 0.00032
Cl2 0.00008 0.00028 0.00033
Cl3 0.01282 0.01840 -0.00002
Cl4 0.00060 -0.00065 -0.00003
Cl5 0.00008 -0.00002 -0.00225
Cl6 -0.00177 0.00056 0.00062
Cl7 -0.00019 -0.00014 0.00033
Cl8 0.00019 0.00026 0.00054
Cl9 0.00020 0.00040 -0.00008
Cl10 0.02758 -0.01754 -0.00011
Cl11 -0.00204 0.00051 0.00007
Cl12 -0.00005 -0.00002 -0.00135
Cl13 0.00026 -0.00008 0.00011
Cl14 0.00022 -0.00011 0.00032
Cl15 0.00088 0.00093 0.00010
Cl16 0.00062 -0.00022 0.00023
Cl17 0.00035 0.00004 -0.00093
Cl18 0.00020 -0.00001 0.00136
Cl19 -0.00180 0.00185 0.00049
Cl20 -0.00012 -0.00021 0.00016
Cl21 0.01262 0.01798 0.00013
Cl22 -0.00051 0.00056 0.00029
Cl23 0.00002 -0.00001 -0.00320
Cl24 0.00338 -0.00013 0.00042
Cl25 0.00015 0.00013 0.00015
Cl26 -0.00053 -0.00042 0.00040
Cl27 -0.00008 -0.00053 -0.00012
Cl28 0.02608 -0.01616 0.00021
Cl29 0.00373 -0.00025 0.00026
Cl30 0.00062 -0.00014 -0.00059
Cl31 -0.00023 0.00013 0.00033
Cl32 -0.00009 0.00017 0.00006
Cl33 -0.00097 -0.00083 0.00016
Cl34 -0.00044 0.00016 -0.00050
Cl35 -0.00022 0.00041 0.00009
Cl36 -0.00017 0.00009 0.00017
Ca1 -0.10654 0.00044 -0.00021
Ca2 -0.00042 0.00031 0.00058
Sr1 0.01851 -0.00621 0.00010
Sr2 -0.00001 0.00014 -0.00010
Cs1 0.00019 -0.00003 0.00043
Cs2 0.00498 0.00086 -0.00043
Cs3 0.00499 0.00084 -0.00003
Cs4 -0.00032 -0.00005 0.00044
Cs5 -0.00001 0.00016 -0.00047
Cs6 -0.00006 -0.00013 -0.00063
Cs7 -0.00006 -0.00001 0.00038
Cs8 -0.00274 0.00000 -0.00036
Cs9 -0.00262 -0.00002 -0.00011
Cs10 -0.00015 0.00000 0.00048
Cs11 0.00001 0.00029 -0.00046
Cs12 -0.00001 -0.00011 -0.00060
Eu1 0.00011 -0.00006 0.00048
Eu2 0.00016 -0.00008 0.00064
Hg1 -0.00042 -0.00020 0.00063
Hg2 0.00013 0.00043 -0.00124
Hg3 0.00039 -0.00032 0.00115
Hg4 0.00193 -0.00176 0.00120
Pb1 0.00131 0.00014 0.00018
Pb2 -0.00061 -0.00032 -0.00046

Ca1 moved by -0.01500 0.00000 0.00001; energy -214750.446253
Cl1 -0.00039 0.00040 0.00032
Cl2 0.00013 0.00026 0.00018
Cl3 -0.01263 -0.01819 0.00011
Cl4 0.00060 -0.00064 -0.00003
Cl5 0.00008 -0.00002 -0.00225
Cl6 0.00184 -0.00059 0.00061
Cl7 -0.00020 -0.00016 0.00022
Cl8 0.00019 0.00026 0.00054
Cl9 0.00020 0.00040 -0.00008
Cl10 -0.02597 0.01590 0.00004
Cl11 0.00178 -0.00070 0.00006
Cl12 -0.00005 -0.00002 -0.00135
Cl13 0.00025 -0.00016 0.00000
Cl14 0.00016 -0.00023 0.00018
Cl15 0.00088 0.00093 0.00010
Cl16 0.00062 -0.00022 0.00023
Cl17 0.00032 0.00004 -0.00094
Cl18 0.00019 -0.00002 0.00136
Cl19 -0.00180 0.00185 0.00049
Cl20 -0.00007 -0.00024 0.00031
Cl21 -0.01283 -0.01861 0.00005
Cl22 -0.00051 0.00056 0.00029
Cl23 0.00002 -0.00001 -0.00320
Cl24 -0.00347 -0.00009 0.00045
Cl25 0.00014 0.00011 0.00025
Cl26 -0.00053 -0.00042 0.00040
Cl27 -0.00008 -0.00053 -0.00012
Cl28 -0.02745 0.01726 0.00006
Cl29 -0.00360 -0.00021 0.00028
Cl30 0.00062 -0.00014 -0.00059
Cl31 -0.00024 0.00005 0.00044
Cl32 -0.00016 0.00004 0.00020
Cl33 -0.00097 -0.00083 0.00016
Cl34 -0.00044 0.00016 -0.00050
Cl35 -0.00022 0.00041 0.00009
Cl36 -0.00019 0.00009 0.00016
Ca1 0.10574 -0.00012 -0.00035
Ca2 -0.00042 0.00031 0.00058
Sr1 -0.01839 0.00654 0.00014
Sr2 0.00012 0.00015 -0.00010
Cs1 0.00019 -0.00003 0.00043
Cs2 -0.00500 -0.00079 -0.00041
Cs3 -0.00513 -0.00079 -0.00001
Cs4 -0.00032 -0.00005 0.00044
Cs5 -0.00002 0.00016 -0.00047
Cs6 -0.00005 -0.00014 -0.00063
Cs7 -0.00006 -0.00001 0.00038
Cs8 0.00262 0.00014 -0.00036
Cs9 0.00272 0.00012 -0.00012
Cs10 -0.00015 0.00000 0.00048
Cs11 0.00002 0.00028 -0.00046
Cs12 -0.00002 -0.00011 -0.00060
Eu1 -0.00040 -0.00007 0.00049
Eu2 0.00015 -0.00008 0.00064
Hg1 -0.00042 -0.00020 0.00064
Hg2 0.00013 0.00043 -0.00123
Hg3 0.00039 -0.00032 0.00115
Hg4 0.00193 -0.00176 0.00120
Pb1 0.00042 0.00009 0.00019
Pb2 -0.00045 -0.00036 -0.00046

Ca1 moved by 0.00001 0.01500 0.00000; energy -214750.446252
Cl1 -0.00039 0.00040 0.00032
Cl2 0.00007 0.00027 0.00031
Cl3 0.01722 0.02716 -0.00005
Cl4 0.00060 -0.00064 -0.00003
Cl5 0.00008 -0.00002 -0.00225
Cl6 -0.00053 -0.00182 0.00062
Cl7 -0.00026 -0.00012 0.00020
Cl8 0.00019 0.00026 0.00054
Cl9 0.00020 0.00040 -0.00008
Cl10 -0.01809 0.01247 0.00002
Cl11 -0.00074 -0.00200 0.00007
Cl12 -0.00005 -0.00002 -0.00135
Cl13 0.00024 -0.00014 -0.00002
Cl14 0.00018 -0.00016 0.00030
Cl15 0.00088 0.00093 0.00010
Cl16 0.00062 -0.00022 0.00023
Cl17 0.00034 0.00005 -0.00093
Cl18 0.00019 -0.00002 0.00136
Cl19 -0.00180 0.00185 0.00049
Cl20 -0.00013 -0.00022 0.00018
Cl21 0.01598 0.02579 0.00014
Cl22 -0.00051 0.00056 0.00029
Cl23 0.00002 -0.00001 -0.00320
Cl24 -0.00003 0.00331 0.00045
Cl25 0.00008 0.00016 0.00027
Cl26 -0.00053 -0.00042 0.00040
Cl27 -0.00008 -0.00053 -0.00012
Cl28 -0.01862 0.01278 0.00009
Cl29 0.00008 0.00343 0.00027
Cl30 0.00062 -0.00014 -0.00059
Cl31 -0.00025 0.00006 0.00046
Cl32 -0.00013 0.00011 0.00008
Cl33 -0.00097 -0.00083 0.00016
Cl34 -0.00044 0.00016 -0.00050
Cl35 -0.00022 0.00041 0.00009
Cl36 -0.00018 0.00010 0.00016
Ca1 -0.00019 -0.10564 -0.00028
Ca2 -0.00042 0.00031 0.00058
Sr1 0.00640 0.01860 0.00011
Sr2 0.00006 0.00008 -0.00010
Cs1 0.00019 -0.00003 0.00043
Cs2 0.00007 -0.00264 -0.00039
Cs3 0.00001 -0.00264 -0.00006
Cs4 -0.00032 -0.00005 0.00044
Cs5 -0.00002 0.00016 -0.00047
Cs6 -0.00006 -0.00013 -0.00063
Cs7 -0.00006 -0.00001 0.00038
Cs8 -0.00088 0.00506 -0.00039
Cs9 -0.00076 0.00511 -0.00008
Cs10 -0.00015 0.00000 0.00048
Cs11 0.00002 0.00029 -0.00046
Cs12 -0.00002 -0.00012 -0.00060
Eu1 -0.00015 0.00019 0.00049
Eu2 0.00015 -0.00008 0.00064
Hg1 -0.00042 -0.00020 0.00064
Hg2 0.00013 0.00044 -0.00123
Hg3 0.00039 -0.00032 0.00115
Hg4 0.00193 -0.00176 0.00120
Pb1 0.00084 0.00056 0.00019
Pb2 -0.00055 -0.00042 -0.00047

Ca1 moved by -0.00001 -0.01500 0.00000; energy -214750.446247
Cl1 -0.00039 0.00040 0.00032
Cl2 0.00015 0.00026 0.00019
Cl3 -0.01599 -0.02601 0.00013
Cl4 0.00060 -0.00065 -0.00003
Cl5 0.00008 -0.00002 -0.00225
Cl6 0.00060 0.00179 0.00061
Cl7 -0.00013 -0.00019 0.00034
Cl8 0.00019 0.00026 0.00054
Cl9 0.00020 0.00040 -0.00008
Cl10 0.01875 -0.01305 -0.00008
Cl11 0.00047 0.00181 0.00006
Cl12 -0.00005 -0.00002 -0.00135
Cl13 0.00027 -0.00009 0.00013
Cl14 0.00020 -0.00017 0.00020
Cl15 0.00088 0.00093 0.00010
Cl16 0.00062 -0.00022 0.00023
Cl17 0.00034 0.00002 -0.00093
Cl18 0.00020 -0.00002 0.00136
Cl19 -0.00180 0.00185 0.00049
Cl20 -0.00006 -0.00023 0.00029
Cl21 -0.01723 -0.02736 0.00003
Cl22 -0.00051 0.00056 0.00029
Cl23 0.00002 -0.00001 -0.00320
Cl24 -0.00007 -0.00353 0.00042
Cl25 0.00020 0.00009 0.00013
Cl26 -0.00053 -0.00042 0.00040
Cl27 -0.00008 -0.00053 -0.00012
Cl28 0.01820 -0.01273 0.00019
Cl29 0.00005 -0.00389 0.00026
Cl30 0.00062 -0.00014 -0.00059
Cl31 -0.00022 0.00012 0.00032
Cl32 -0.00012 0.00010 0.00018
Cl33 -0.00097 -0.00083 0.00016
Cl34 -0.00044 0.00016 -0.00050
Cl35 -0.00022 0.00041 0.00009
Cl36 -0.00018 0.00008 0.00017
Ca1 -0.00061 0.10595 -0.00028
Ca2 -0.00042 0.00031 0.00058
Sr1 -0.00627 -0.01827 0.00012
Sr2 0.00005 0.00020 -0.00010
Cs1 0.00019 -0.00003 0.00043
Cs2 -0.00009 0.00271 -0.00038
Cs3 -0.00014 0.00270 -0.00006
Cs4 -0.00032 -0.00005 0.00044
Cs5 -0.00001 0.00016 -0.00047
Cs6 -0.00006 -0.00014 -0.00063
Cs7 -0.00006 -0.00001 0.00038
Cs8 0.00077 -0.00492 -0.00041
Cs9 0.00087 -0.00500 -0.00008
Cs10 -0.00015 0.00000 0.00048
Cs11 0.00002 0.00028 -0.00046
Cs12 -0.00001 -0.00011 -0.00060
Eu1 -0.00014 -0.00032 0.00048
Eu2 0.00015 -0.00008 0.00063
Hg1 -0.00042 -0.00020 0.00063
Hg2 0.00013 0.00043 -0.00124
Hg3 0.00039 -0.00032 0.00115
Hg4 0.00193 -0.00176 0.00120
Pb1 0.00089 -0.00033 0.00017
Pb2 -0.00051 -0.00026 -0.00046

Ca1 moved by 0.00001 0.00000 0.01500; energy -214750.446400
Cl1 -0.00052 0.00053 -0.00060
Cl2 -0.00105 -0.00048 -0.00044
Cl3 -0.00041 -0.00079 0.00602
Cl4 0.00050 -0.00055 -0.00095
Cl5 0.00007 -0.00002 -0.00460
Cl6 0.00005 -0.00001 0.00470
Cl7 -0.00096 0.00096 -0.00091
Cl8 0.00028 0.00035 -0.00042
Cl9 0.00014 0.00033 -0.00141
Cl10 -0.00054 0.00021 0.00592
Cl11 -0.00013 -0.00009 0.00389
Cl12 -0.00005 -0.00001 -0.00421
Cl13 -0.00050 0.00104 -0.00064
Cl14 -0.00093 -0.00092 -0.00093
Cl15 0.00079 0.00083 -0.00082
Cl16 0.00055 -0.00016 -0.00109
Cl17 0.00033 0.00004 -0.00614
Cl18 0.00019 -0.00002 -0.00073
Cl19 -0.00168 0.00172 -0.00042
Cl20 0.00106 0.00053 -0.00047
Cl21 0.00041 0.00058 0.00607
Cl22 -0.00041 0.00046 -0.00063
Cl23 0.00002 -0.00001 -0.00557
Cl24 -0.00005 -0.00010 0.02699
Cl25 0.00090 -0.00100 -0.00099
Cl26 -0.00062 -0.00051 -0.00056
Cl27 -0.00002 -0.00046 -0.00145
Cl28 0.00071 -0.00049 0.00609
Cl29 0.00008 -0.00022 0.03231
Cl30 0.00062 -0.00014 -0.00332
Cl31 0.00051 -0.00106 -0.00031
Cl32 0.00099 0.00086 -0.00106
Cl33 -0.00088 -0.00073 -0.00076
Cl34 -0.00037 0.00010 -0.00183
Cl35 -0.00022 0.00041 -0.00191
Cl36 -0.00018 0.00009 -0.00323
Ca1 -0.00047 0.00014 -0.08538
Ca2 -0.00041 0.00031 0.00380
Sr1 0.00006 0.00015 -0.00689
Sr2 0.00005 0.00014 0.00008
Cs1 0.00019 -0.00003 0.00170
Cs2 -0.00002 0.00003 -0.00249
Cs3 -0.00008 0.00003 -0.00200
Cs4 -0.00032 -0.00005 0.00211
Cs5 -0.00002 0.00016 0.00128
Cs6 -0.00006 -0.00013 0.00096
Cs7 -0.00006 -0.00001 0.00165
Cs8 -0.00006 0.00008 -0.00246
Cs9 0.00005 0.00005 -0.00206
Cs10 -0.00014 0.00000 0.00214
Cs11 0.00002 0.00029 0.00129
Cs12 -0.00001 -0.00011 0.00099
Eu1 -0.00013 -0.00006 0.00984
Eu2 0.00015 -0.00008 0.00447
Hg1 -0.00041 -0.00020 0.00343
Hg2 0.00013 0.00043 0.00207
Hg3 0.00039 -0.00032 0.00439
Hg4 0.00193 -0.00176 0.00424
Pb1 0.00089 0.00012 0.01188
Pb2 -0.00053 -0.00034 -0.00073

Ca1 moved by -0.00001 0.00000 -0.01500; energy -214750.446409
Cl1 -0.00027 0.00028 0.00125
Cl2 0.00127 0.00102 0.00095
Cl3 0.00006 -0.00012 -0.00593
Cl4 0.00070 -0.00074 0.00089
Cl5 0.00008 -0.00002 0.00011
Cl6 0.00003 -0.00002 -0.00357
Cl7 0.00056 -0.00125 0.00146
Cl8 0.00010 0.00017 0.00151
Cl9 0.00026 0.00047 0.00124
Cl10 0.00009 -0.00025 -0.00598
Cl11 -0.00014 -0.00009 -0.00370
Cl12 -0.00005 -0.00002 0.00151
Cl13 0.00101 -0.00129 0.00076
Cl14 0.00129 0.00058 0.00143
Cl15 0.00098 0.00103 0.00102
Cl16 0.00068 -0.00028 0.00155
Cl17 0.00035 0.00004 0.00427
Cl18 0.00020 -0.00002 0.00346
Cl19 -0.00193 0.00198 0.00142
Cl20 -0.00126 -0.00098 0.00094
Cl21 -0.00008 -0.00010 -0.00589
Cl22 -0.00060 0.00065 0.00121
Cl23 0.00003 -0.00001 -0.00083
Cl24 -0.00005 -0.00012 -0.02898
Cl25 -0.00061 0.00122 0.00138
Cl26 -0.00044 -0.00033 0.00137
Cl27 -0.00014 -0.00060 0.00120
Cl28 -0.00001 0.00001 -0.00581
Cl29 0.00005 -0.00024 -0.02887
Cl30 0.00062 -0.00014 0.00214
Cl31 -0.00099 0.00126 0.00109
Cl32 -0.00122 -0.00065 0.00131
Cl33 -0.00107 -0.00093 0.00108
Cl34 -0.00050 0.00021 0.00082
Cl35 -0.00022 0.00041 0.00207
Cl36 -0.00018 0.00009 0.00357
Ca1 -0.00033 0.00018 0.08477
Ca2 -0.00042 0.00031 -0.00263
Sr1 0.00006 0.00017 0.00713
Sr2 0.00006 0.00014 -0.00032
Cs1 0.00019 -0.00003 -0.00083
Cs2 0.00001 0.00004 0.00176
Cs3 -0.00006 0.00003 0.00185
Cs4 -0.00032 -0.00005 -0.00124
Cs5 -0.00002 0.00016 -0.00223
Cs6 -0.00006 -0.00013 -0.00222
Cs7 -0.00006 -0.00001 -0.00088
Cs8 -0.00005 0.00006 0.00178
Cs9 0.00005 0.00005 0.00179
Cs10 -0.00015 0.00000 -0.00120
Cs11 0.00001 0.00029 -0.00222
Cs12 -0.00002 -0.00011 -0.00219
Eu1 -0.00016 -0.00006 -0.00880
Eu2 0.00016 -0.00008 -0.00321
Hg1 -0.00042 -0.00019 -0.00216
Hg2 0.00013 0.00043 -0.00454
Hg3 0.00038 -0.00032 -0.00209
Hg4 0.00193 -0.00176 -0.00185
Pb1 0.00083 0.00011 -0.01160
Pb2 -0.00053 -0.00034 -0.00013

Ca2 moved by 0.01500 0.00000 -0.00001; energy -214750.446305
Cl1 -0.00029 0.00018 0.00019
Cl2 0.00013 0.00023 0.00032
Cl3 -0.00008 -0.00031 0.00004
Cl4 0.00060 -0.00065 -0.00003
Cl5 0.00009 -0.00002 -0.00226
Cl6 0.00005 -0.00001 0.00060
Cl7 -0.00020 -0.00015 0.00027
Cl8 0.00027 0.00029 0.00051
Cl9 0.01123 0.01696 -0.00046
Cl10 -0.00009 -0.00012 -0.00003
Cl11 -0.00013 -0.00009 0.00007
Cl12 -0.00168 0.00059 -0.00134
Cl13 0.00020 -0.00015 0.00016
Cl14 0.00018 -0.00017 0.00025
Cl15 0.00088 0.00093 0.00010
Cl16 0.02640 -0.01501 -0.00050
Cl17 -0.00131 0.00060 -0.00094
Cl18 0.00020 -0.00002 0.00136
Cl19 -0.00174 0.00167 0.00062
Cl20 -0.00008 -0.00027 0.00016
Cl21 0.00007 0.00010 0.00009
Cl22 -0.00051 0.00056 0.00029
Cl23 0.00002 -0.00001 -0.00320
Cl24 -0.00005 -0.00011 0.00034
Cl25 0.00014 0.00012 0.00020
Cl26 -0.00047 -0.00039 0.00044
Cl27 0.01069 0.01534 0.00018
Cl28 0.00021 -0.00015 0.00014
Cl29 0.00006 -0.00023 0.00037
Cl30 0.00295 0.00000 -0.00043
Cl31 -0.00030 0.00007 0.00027
Cl32 -0.00012 0.00011 0.00013
Cl33 -0.00097 -0.00083 0.00016
Cl34 0.02346 -0.01330 -0.00005
Cl35 0.00306 0.00039 0.00003
Cl36 -0.00018 0.00009 0.00016
Ca1 -0.00040 0.00016 -0.00030
Ca2 -0.09801 0.00044 0.00074
Sr1 0.00006 0.00016 0.00012
Sr2 0.00006 0.00014 -0.00011
Cs1 0.00018 -0.00003 0.00043
Cs2 0.00000 0.00004 -0.00038
Cs3 -0.00007 0.00003 -0.00006
Cs4 0.00414 0.00084 0.00040
Cs5 0.00501 0.00114 -0.00043
Cs6 -0.00006 -0.00013 -0.00063
Cs7 -0.00005 0.00000 0.00038
Cs8 -0.00006 0.00007 -0.00036
Cs9 0.00005 0.00005 -0.00012
Cs10 -0.00256 -0.00002 0.00047
Cs11 -0.00250 0.00032 -0.00048
Cs12 -0.00001 -0.00011 -0.00060
Eu1 -0.00015 -0.00006 0.00050
Eu2 0.01854 -0.00730 0.00067
Hg1 -0.00042 -0.00020 0.00064
Hg2 0.00013 0.00043 -0.00123
Hg3 0.00023 -0.00025 0.00113
Hg4 0.00233 -0.00163 0.00126
Pb1 0.00078 0.00015 0.00017
Pb2 -0.00009 -0.00034 -0.00045

Ca2 moved by -0.01500 0.00000 0.00001; energy -214750.446317
Cl1 -0.00048 0.00061 0.00045
Cl2 0.00010 0.00032 0.00018
Cl3 -0.00008 -0.00031 0.00005
Cl4 0.00060 -0.00064 -0.00003
Cl5 0.00006 -0.00001 -0.00225
Cl6 0.00002 -0.00002 0.00062
Cl7 -0.00020 -0.00015 0.00028
Cl8 0.00012 0.00023 0.00058
Cl9 -0.01054 -0.01543 0.00028
Cl10 -0.00009 -0.00012 -0.00003
Cl11 -0.00013 -0.00009 0.00008
Cl12 0.00158 -0.00062 -0.00134
Cl13 0.00032 -0.00010 -0.00006
Cl14 0.00018 -0.00017 0.00026
Cl15 0.00088 0.00093 0.00010
Cl16 -0.02339 0.01327 0.00091
Cl17 0.00198 -0.00052 -0.00093
Cl18 0.00020 -0.00002 0.00136
Cl19 -0.00189 0.00205 0.00037
Cl20 -0.00012 -0.00019 0.00030
Cl21 0.00007 0.00010 0.00009
Cl22 -0.00051 0.00056 0.00029
Cl23 0.00003 -0.00001 -0.00320
Cl24 -0.00005 -0.00011 0.00034
Cl25 0.00014 0.00012 0.00020
Cl26 -0.00061 -0.00045 0.00037
Cl27 -0.01114 -0.01713 -0.00044
Cl28 0.00021 -0.00015 0.00014
Cl29 0.00006 -0.00023 0.00037
Cl30 -0.00170 -0.00028 -0.00055
Cl31 -0.00019 0.00012 0.00049
Cl32 -0.00012 0.00011 0.00013
Cl33 -0.00097 -0.00083 0.00016
Cl34 -0.02610 0.01492 -0.00098
Cl35 -0.00351 0.00044 -0.00006
Cl36 -0.00018 0.00009 0.00017
Ca1 -0.00040 0.00016 -0.00030
Ca2 0.09718 0.00018 0.00049
Sr1 0.00006 0.00016 0.00011
Sr2 0.00006 0.00014 -0.00011
Cs1 0.00020 -0.00003 0.00043
Cs2 -0.00001 0.00003 -0.00038
Cs3 -0.00007 0.00003 -0.00006
Cs4 -0.00477 -0.00095 0.00040
Cs5 -0.00504 -0.00082 -0.00044
Cs6 -0.00006 -0.00013 -0.00063
Cs7 -0.00007 -0.00001 0.00038
Cs8 -0.00005 0.00007 -0.00036
Cs9 0.00005 0.00005 -0.00012
Cs10 0.00227 0.00001 0.00048
Cs11 0.00254 0.00026 -0.00044
Cs12 -0.00001 -0.00011 -0.00060
Eu1 -0.00015 -0.00006 0.00050
Eu2 -0.01823 0.00715 0.00059
Hg1 -0.00042 -0.00020 0.00063
Hg2 0.00013 0.00043 -0.00124
Hg3 0.00055 -0.00039 0.00114
Hg4 0.00154 -0.00190 0.00119
Pb1 0.00095 0.00008 0.00017
Pb2 -0.00097 -0.00034 -0.00050

Ca2 moved by 0.00001 0.01500 0.00000; energy -214750.446317
Cl1 -0.00059 0.00052 0.00045
Cl2 0.00014 0.00022 0.00036
Cl3 -0.00008 -0.00031 0.00005
Cl4 0.00060 -0.00064 -0.00003
Cl5 0.00007 0.00000 -0.00225
Cl6 0.00004 0.00000 0.00062
Cl7 -0.00020 -0.00015 0.00028
Cl8 0.00021 0.00027 0.00049
Cl9 0.01492 0.02601 -0.00071
Cl10 -0.00009 -0.00012 -0.00003
Cl11 -0.00013 -0.00009 0.00008
Cl12 -0.00059 -0.00162 -0.00134
Cl13 0.00030 -0.00011 -0.00002
Cl14 0.00018 -0.00017 0.00026
Cl15 0.00088 0.00093 0.00010
Cl16 -0.01530 0.01053 0.00064
Cl17 -0.00022 -0.00160 -0.00094
Cl18 0.00020 -0.00002 0.00136
Cl19 -0.00200 0.00197 0.00036
Cl20 -0.00007 -0.00029 0.00012
Cl21 0.00007 0.00010 0.00009
Cl22 -0.00051 0.00056 0.00029
Cl23 0.00002 -0.00001 -0.00320
Cl24 -0.00005 -0.00011 0.00034
Cl25 0.00014 0.00012 0.00020
Cl26 -0.00051 -0.00041 0.00047
Cl27 0.01336 0.02332 0.00041
Cl28 0.00021 -0.00015 0.00014
Cl29 0.00006 -0.00023 0.00037
Cl30 0.00079 0.00219 -0.00052
Cl31 -0.00020 0.00012 0.00045
Cl32 -0.00012 0.00011 0.00013
Cl33 -0.00097 -0.00083 0.00016
Cl34 -0.01705 0.01120 -0.00078
Cl35 -0.00020 0.00370 -0.00004
Cl36 -0.00018 0.00009 0.00016
Ca1 -0.00040 0.00016 -0.00030
Ca2 -0.00035 -0.09706 0.00061
Sr1 0.00006 0.00016 0.00011
Sr2 0.00006 0.00014 -0.00011
Cs1 0.00019 -0.00002 0.00043
Cs2 -0.00001 0.00003 -0.00038
Cs3 -0.00007 0.00003 -0.00006
Cs4 -0.00031 -0.00247 0.00044
Cs5 -0.00004 -0.00236 -0.00048
Cs6 -0.00006 -0.00013 -0.00063
Cs7 -0.00006 -0.00001 0.00038
Cs8 -0.00006 0.00008 -0.00036
Cs9 0.00005 0.00005 -0.00012
Cs10 -0.00104 0.00446 0.00046
Cs11 -0.00096 0.00531 -0.00038
Cs12 -0.00001 -0.00011 -0.00060
Eu1 -0.00015 -0.00006 0.00050
Eu2 0.00735 0.01830 0.00061
Hg1 -0.00042 -0.00020 0.00063
Hg2 0.00013 0.00044 -0.00124
Hg3 0.00041 -0.00046 0.00114
Hg4 0.00206 -0.00136 0.00121
Pb1 0.00083 0.00003 0.00017
Pb2 -0.00053 0.00010 -0.00050

Ca2 moved by -0.00001 -0.01500 0.00000; energy -214750.446308
Cl1 -0.00019 0.00027 0.00019
Cl2 0.00008 0.00033 0.00014
Cl3 -0.00008 -0.00031 0.00005
Cl4 0.00060 -0.00065 -0.00003
Cl5 0.00008 -0.00003 -0.00225
Cl6 0.00004 -0.00003 0.00060
Cl7 -0.00020 -0.00015 0.00027
Cl8 0.00018 0.00025 0.00061
Cl9 -0.01321 -0.02345 0.00051
Cl10 -0.00009 -0.00012 -0.00003
Cl11 -0.00013 -0.00009 0.00007
Cl12 0.00049 0.00158 -0.00133
Cl13 0.00022 -0.00014 0.00012
Cl14 0.00018 -0.00017 0.00025
Cl15 0.00088 0.00093 0.00010
Cl16 0.01727 -0.01125 -0.00020
Cl17 0.00089 0.00168 -0.00093
Cl18 0.00020 -0.00002 0.00136
Cl19 -0.00162 0.00175 0.00062
Cl20 -0.00012 -0.00017 0.00034
Cl21 0.00007 0.00010 0.00009
Cl22 -0.00051 0.00056 0.00029
Cl23 0.00002 0.00000 -0.00320
Cl24 -0.00005 -0.00011 0.00034
Cl25 0.00014 0.00012 0.00020
Cl26 -0.00056 -0.00043 0.00035
Cl27 -0.01483 -0.02614 -0.00069
Cl28 0.00021 -0.00015 0.00014
Cl29 0.00006 -0.00023 0.00037
Cl30 0.00045 -0.00247 -0.00045
Cl31 -0.00028 0.00008 0.00032
Cl32 -0.00012 0.00011 0.00013
Cl33 -0.00097 -0.00083 0.00016
Cl34 0.01545 -0.01060 -0.00024
Cl35 -0.00025 -0.00287 0.00002
Cl36 -0.00018 0.00009 0.00016
Ca1 -0.00040 0.00016 -0.00030
Ca2 -0.00048 0.09768 0.00063
Sr1 0.00006 0.00016 0.00012
Sr2 0.00006 0.00014 -0.00011
Cs1 0.00018 -0.00004 0.00043
Cs2 -0.00001 0.00004 -0.00038
Cs3 -0.00007 0.00003 -0.00006
Cs4 -0.00033 0.00236 0.00043
Cs5 0.00001 0.00268 -0.00046
Cs6 -0.00006 -0.00013 -0.00063
Cs7 -0.00005 0.00000 0.00038
Cs8 -0.00006 0.00007 -0.00036
Cs9 0.00005 0.00005 -0.00012
Cs10 0.00075 -0.00447 0.00042
Cs11 0.00099 -0.00474 -0.00046
Cs12 -0.00001 -0.00011 -0.00060
Eu1 -0.00015 -0.00006 0.00050
Eu2 -0.00704 -0.01845 0.00066
Hg1 -0.00042 -0.00019 0.00064
Hg2 0.00013 0.00043 -0.00123
Hg3 0.00037 -0.00018 0.00113
Hg4 0.00180 -0.00216 0.00124
Pb1 0.00090 0.00020 0.00016
Pb2 -0.00053 -0.00078 -0.00046

Ca2 moved by 0.00001 0.00000 0.01500; energy -214750.446369
Cl1 0.00168 -0.00168 -0.00125
Cl2 -0.00067 -0.00093 -0.00045
Cl3 0.00002 -0.00024 -0.00133
Cl4 0.00060 -0.00065 -0.00095
Cl5 0.00007 -0.00002 -0.00515
Cl6 0.00003 -0.00002 -0.00447
Cl7 -0.00021 -0.00019 -0.00111
Cl8 0.00194 0.00202 0.00023
Cl9 -0.00039 -0.00051 0.00619
Cl10 -0.00001 -0.00022 -0.00141
Cl11 -0.00014 -0.00009 -0.00261
Cl12 -0.00005 -0.00002 0.00414
Cl13 -0.00095 0.00066 -0.00065
Cl14 0.00022 -0.00018 -0.00113
Cl15 0.00088 0.00093 -0.00080
Cl16 -0.00035 0.00042 0.00650
Cl17 0.00033 0.00004 0.00374
Cl18 0.00019 -0.00002 -0.00122
Cl19 -0.00387 0.00393 -0.00108
Cl20 0.00069 0.00098 -0.00047
Cl21 -0.00003 0.00002 -0.00128
Cl22 -0.00051 0.00056 -0.00063
Cl23 0.00002 -0.00001 -0.00490
Cl24 -0.00005 -0.00011 -0.00158
Cl25 0.00015 0.00016 -0.00119
Cl26 -0.00229 -0.00219 0.00009
Cl27 0.00050 0.00034 0.00614
Cl28 0.00013 -0.00005 -0.00123
Cl29 0.00006 -0.00023 -0.00237
Cl30 0.00074 -0.00018 0.02860
Cl31 0.00096 -0.00069 -0.00031
Cl32 -0.00016 0.00012 -0.00126
Cl33 -0.00097 -0.00083 -0.00074
Cl34 0.00039 -0.00040 0.00576
Cl35 -0.00012 0.00035 0.03225
Cl36 -0.00018 0.00009 -0.00246
Ca1 -0.00040 0.00016 0.00292
Ca2 -0.00043 0.00028 -0.09053
Sr1 0.00007 0.00016 0.00390
Sr2 0.00006 0.00014 0.00332
Cs1 0.00019 -0.00003 0.00162
Cs2 -0.00001 0.00003 0.00138
Cs3 -0.00007 0.00003 0.00195
Cs4 -0.00029 -0.00006 -0.00151
Cs5 0.00001 0.00015 -0.00266
Cs6 -0.00006 -0.00013 0.00101
Cs7 -0.00006 -0.00001 0.00158
Cs8 -0.00006 0.00007 0.00140
Cs9 0.00005 0.00005 0.00189
Cs10 -0.00015 0.00001 -0.00148
Cs11 0.00000 0.00032 -0.00264
Cs12 -0.00001 -0.00011 0.00104
Eu1 -0.00014 -0.00006 0.00394
Eu2 0.00011 -0.00004 -0.00710
Hg1 -0.00041 -0.00020 0.00350
Hg2 0.00013 0.00043 0.00186
Hg3 0.00039 -0.00032 -0.00008
Hg4 0.00191 -0.00176 0.01204
Pb1 0.00086 0.00011 -0.00031
Pb2 -0.00054 -0.00032 0.01133

Ca2 moved by -0.00001 0.00000 -0.01500; energy -214750.446352
Cl1 -0.00245 0.00246 0.00190
Cl2 0.00089 0.00146 0.00094
Cl3 -0.00018 -0.00039 0.00142
Cl4 0.00060 -0.00064 0.00089
Cl5 0.00008 -0.00002 0.00066
Cl6 0.00004 -0.00001 0.00566
Cl7 -0.00018 -0.00011 0.00166
Cl8 -0.00157 -0.00152 0.00086
Cl9 0.00063 0.00106 -0.00634
Cl10 -0.00016 -0.00002 0.00135
Cl11 -0.00013 -0.00009 0.00276
Cl12 -0.00005 -0.00002 -0.00687
Cl13 0.00145 -0.00090 0.00075
Cl14 0.00014 -0.00016 0.00164
Cl15 0.00088 0.00093 0.00100
Cl16 0.00133 -0.00069 -0.00603
Cl17 0.00034 0.00003 -0.00557
Cl18 0.00020 -0.00002 0.00394
Cl19 0.00024 -0.00021 0.00208
Cl20 -0.00088 -0.00142 0.00093
Cl21 0.00017 0.00018 0.00147
Cl22 -0.00051 0.00056 0.00121
Cl23 0.00003 -0.00001 -0.00150
Cl24 -0.00005 -0.00011 0.00224
Cl25 0.00013 0.00008 0.00159
Cl26 0.00124 0.00137 0.00072
Cl27 -0.00050 -0.00114 -0.00638
Cl28 0.00029 -0.00024 0.00152
Cl29 0.00007 -0.00023 0.00311
Cl30 0.00049 -0.00009 -0.03278
Cl31 -0.00143 0.00087 0.00108
Cl32 -0.00008 0.00009 0.00151
Cl33 -0.00097 -0.00083 0.00106
Cl34 -0.00101 0.00055 -0.00676
Cl35 -0.00032 0.00047 -0.02914
Cl36 -0.00018 0.00009 0.00279
Ca1 -0.00041 0.00016 -0.00350
Ca2 -0.00040 0.00034 0.09161
Sr1 0.00006 0.00016 -0.00365
Sr2 0.00005 0.00014 -0.00355
Cs1 0.00019 -0.00003 -0.00075
Cs2 -0.00001 0.00003 -0.00214
Cs3 -0.00007 0.00003 -0.00206
Cs4 -0.00034 -0.00005 0.00241
Cs5 -0.00004 0.00017 0.00167
Cs6 -0.00006 -0.00013 -0.00227
Cs7 -0.00006 -0.00001 -0.00080
Cs8 -0.00006 0.00007 -0.00212
Cs9 0.00005 0.00005 -0.00212
Cs10 -0.00014 -0.00002 0.00245
Cs11 0.00003 0.00025 0.00168
Cs12 -0.00002 -0.00011 -0.00224
Eu1 -0.00015 -0.00006 -0.00297
Eu2 0.00020 -0.00012 0.00835
Hg1 -0.00042 -0.00019 -0.00223
Hg2 0.00013 0.00043 -0.00433
Hg3 0.00039 -0.00033 0.00240
Hg4 0.00196 -0.00177 -0.00966
Pb1 0.00087 0.00012 0.00062
Pb2 -0.00052 -0.00036 -0.01218

Sr1 moved by 0.01500 0.00000 -0.00001; energy -214750.446270
Cl1 -0.00039 0.00040 0.00032
Cl2 0.00013 0.00025 0.00020
Cl3 0.02561 0.01725 -0.00012
Cl4 0.00060 -0.00065 -0.00003
Cl5 0.00008 -0.00002 -0.00225
Cl6 0.00211 0.00000 0.00075
Cl7 -0.00018 -0.00021 0.00021
Cl8 0.00019 0.00026 0.00054
Cl9 0.00020 0.00040 -0.00008
Cl10 0.01259 -0.01973 -0.00016
Cl11 0.00210 -0.00009 -0.00004
Cl12 -0.00005 -0.00002 -0.00135
Cl13 0.00025 -0.00016 -0.00001
Cl14 0.00019 -0.00018 0.00021
Cl15 0.00088 0.00093 0.00010
Cl16 0.00062 -0.00022 0.00023
Cl17 0.00034 0.00003 -0.00092
Cl18 0.00020 -0.00002 0.00136
Cl19 -0.00180 0.00185 0.00049
Cl20 -0.00008 -0.00025 0.00028
Cl21 0.02737 0.01899 0.00023
Cl22 -0.00051 0.00056 0.00029
Cl23 0.00002 -0.00001 -0.00320
Cl24 -0.00215 -0.00076 0.00035
Cl25 0.00017 0.00006 0.00026
Cl26 -0.00053 -0.00042 0.00040
Cl27 -0.00008 -0.00053 -0.00012
Cl28 0.01322 -0.02058 0.00024
Cl29 -0.00202 -0.00087 0.00036
Cl30 0.00062 -0.00014 -0.00060
Cl31 -0.00025 0.00006 0.00045
Cl32 -0.00011 0.00010 0.00017
Cl33 -0.00097 -0.00083 0.00016
Cl34 -0.00044 0.00016 -0.00050
Cl35 -0.00021 0.00041 0.00008
Cl36 -0.00018 0.00009 0.00016
Ca1 0.01805 0.00649 -0.00031
Ca2 -0.00041 0.00031 0.00058
Sr1 -0.10318 0.00041 0.00014
Sr2 0.00025 0.00014 -0.00012
Cs1 0.00019 -0.00003 0.00043
Cs2 -0.00275 0.00009 -0.00038
Cs3 -0.00276 0.00009 -0.00006
Cs4 -0.00032 -0.00005 0.00044
Cs5 -0.00002 0.00016 -0.00047
Cs6 -0.00005 -0.00013 -0.00063
Cs7 -0.00006 -0.00001 0.00038
Cs8 0.00550 -0.00070 -0.00040
Cs9 0.00544 -0.00071 -0.00008
Cs10 -0.00015 0.00000 0.00048
Cs11 0.00002 0.00029 -0.00046
Cs12 -0.00002 -0.00012 -0.00060
Eu1 -0.00020 -0.00006 0.00051
Eu2 0.00015 -0.00008 0.00064
Hg1 -0.00042 -0.00020 0.00064
Hg2 0.00013 0.00043 -0.00123
Hg3 0.00039 -0.00032 0.00115
Hg4 0.00193 -0.00176 0.00120
Pb1 0.00079 0.00009 0.00015
Pb2 -0.00020 -0.00037 -0.00042

Sr1 moved by -0.01500 0.00000 0.00001; energy -214750.446268
Cl1 -0.00039 0.00040 0.00032
Cl2 0.00009 0.00029 0.00030
Cl3 -0.02738 -0.01920 0.00023
Cl4 0.00060 -0.00064 -0.00003
Cl5 0.00008 -0.00002 -0.00225
Cl6 -0.00203 -0.00003 0.00067
Cl7 -0.00023 -0.00009 0.00033
Cl8 0.00019 0.00026 0.00054
Cl9 0.00020 0.00040 -0.00008
Cl10 -0.01309 0.02030 0.00011
Cl11 -0.00237 -0.00010 -0.00006
Cl12 -0.00005 -0.00002 -0.00135
Cl13 0.00027 -0.00008 0.00012
Cl14 0.00017 -0.00016 0.00030
Cl15 0.00088 0.00093 0.00010
Cl16 0.00062 -0.00022 0.00023
Cl17 0.00034 0.00004 -0.00092
Cl18 0.00019 -0.00002 0.00136
Cl19 -0.00180 0.00185 0.00049
Cl20 -0.00012 -0.00020 0.00018
Cl21 -0.02562 -0.01747 -0.00003
Cl22 -0.00051 0.00056 0.00029
Cl23 0.00002 -0.00001 -0.00320
Cl24 0.00205 0.00054 0.00034
Cl25 0.00013 0.00018 0.00014
Cl26 -0.00053 -0.00042 0.00040
Cl27 -0.00008 -0.00053 -0.00012
Cl28 -0.01248 0.01947 0.00005
Cl29 0.00215 0.00041 0.00036
Cl30 0.00062 -0.00014 -0.00059
Cl31 -0.00023 0.00013 0.00032
Cl32 -0.00013 0.00012 0.00009
Cl33 -0.00097 -0.00083 0.00016
Cl34 -0.00044 0.00016 -0.00050
Cl35 -0.00023 0.00041 0.00009
Cl36 -0.00018 0.00009 0.00016
Ca1 -0.01885 -0.00617 -0.00029
Ca2 -0.00042 0.00031 0.00058
Sr1 0.10330 -0.00008 0.00008
Sr2 -0.00014 0.00015 -0.00013
Cs1 0.00019 -0.00003 0.00043
Cs2 0.00274 -0.00002 -0.00038
Cs3 0.00263 -0.00003 -0.00006
Cs4 -0.00032 -0.00005 0.00044
Cs5 -0.00001 0.00016 -0.00047
Cs6 -0.00006 -0.00013 -0.00063
Cs7 -0.00006 -0.00001 0.00038
Cs8 -0.00561 0.00084 -0.00040
Cs9 -0.00534 0.00081 -0.00007
Cs10 -0.00015 0.00000 0.00048
Cs11 0.00001 0.00029 -0.00046
Cs12 -0.00001 -0.00011 -0.00060
Eu1 -0.00009 -0.00007 0.00051
Eu2 0.00016 -0.00008 0.00063
Hg1 -0.00042 -0.00020 0.00063
Hg2 0.00013 0.00043 -0.00124
Hg3 0.00039 -0.00032 0.00114
Hg4 0.00193 -0.00176 0.00120
Pb1 0.00094 0.00014 0.00015
Pb2 -0.00086 -0.00032 -0.00044

Sr1 moved by 0.00001 0.01500 0.00000; energy -214750.446269
Cl1 -0.00039 0.00040 0.00032
Cl2 0.00015 0.00027 0.00019
Cl3 0.01941 0.01232 -0.00008
Cl4 0.00060 -0.00064 -0.00003
Cl5 0.00008 -0.00002 -0.00225
Cl6 0.00002 0.00205 0.00070
Cl7 -0.00019 -0.00014 0.00032
Cl8 0.00019 0.00026 0.00054
Cl9 0.00020 0.00040 -0.00008
Cl10 -0.01908 0.02735 0.00016
Cl11 -0.00014 0.00214 -0.00005
Cl12 -0.00005 -0.00002 -0.00135
Cl13 0.00028 -0.00010 0.00010
Cl14 0.00025 -0.00015 0.00019
Cl15 0.00088 0.00093 0.00010
Cl16 0.00062 -0.00022 0.00023
Cl17 0.00034 0.00004 -0.00092
Cl18 0.00020 -0.00001 0.00136
Cl19 -0.00180 0.00185 0.00049
Cl20 -0.00006 -0.00024 0.00030
Cl21 0.02037 0.01307 0.00019
Cl22 -0.00051 0.00056 0.00029
Cl23 0.00002 -0.00001 -0.00320
Cl24 0.00060 -0.00221 0.00035
Cl25 0.00016 0.00013 0.00016
Cl26 -0.00053 -0.00042 0.00040
Cl27 -0.00008 -0.00053 -0.00012
Cl28 -0.01748 0.02572 0.00002
Cl29 0.00071 -0.00231 0.00036
Cl30 0.00062 -0.00014 -0.00059
Cl31 -0.00022 0.00012 0.00034
Cl32 -0.00006 0.00013 0.00019
Cl33 -0.00097 -0.00083 0.00016
Cl34 -0.00044 0.00016 -0.00050
Cl35 -0.00022 0.00042 0.00008
Cl36 -0.00018 0.00009 0.00016
Ca1 -0.00677 0.01860 -0.00030
Ca2 -0.00042 0.00031 0.00058
Sr1 0.00031 -0.10335 0.00009
Sr2 0.00006 0.00033 -0.00013
Cs1 0.00019 -0.00003 0.00043
Cs2 0.00077 0.00560 -0.00042
Cs3 0.00069 0.00542 -0.00002
Cs4 -0.00032 -0.00005 0.00044
Cs5 -0.00002 0.00016 -0.00047
Cs6 -0.00005 -0.00014 -0.00063
Cs7 -0.00006 -0.00001 0.00038
Cs8 -0.00011 -0.00267 -0.00036
Cs9 0.00000 -0.00264 -0.00012
Cs10 -0.00015 0.00000 0.00048
Cs11 0.00002 0.00029 -0.00046
Cs12 -0.00002 -0.00011 -0.00060
Eu1 -0.00015 -0.00011 0.00051
Eu2 0.00016 -0.00008 0.00064
Hg1 -0.00042 -0.00020 0.00063
Hg2 0.00013 0.00043 -0.00123
Hg3 0.00039 -0.00032 0.00115
Hg4 0.00193 -0.00176 0.00120
Pb1 0.00088 0.00004 0.00015
Pb2 -0.00051 -0.00001 -0.00043

Sr1 moved by -0.00001 -0.01500 0.00000; energy -214750.446264
Cl1 -0.00039 0.00040 0.00032
Cl2 0.00007 0.00028 0.00032
Cl3 -0.02038 -0.01327 0.00018
Cl4 0.00060 -0.00064 -0.00003
Cl5 0.00008 -0.00002 -0.00225
Cl6 0.00006 -0.00208 0.00071
Cl7 -0.00021 -0.00016 0.00023
Cl8 0.00019 0.00026 0.00054
Cl9 0.00020 0.00040 -0.00008
Cl10 0.01759 -0.02598 -0.00021
Cl11 -0.00012 -0.00233 -0.00004
Cl12 -0.00005 -0.00002 -0.00135
Cl13 0.00024 -0.00014 0.00000
Cl14 0.00012 -0.00020 0.00031
Cl15 0.00088 0.00093 0.00010
Cl16 0.00062 -0.00022 0.00023
Cl17 0.00033 0.00004 -0.00092
Cl18 0.00020 -0.00002 0.00136
Cl19 -0.00180 0.00185 0.00049
Cl20 -0.00013 -0.00022 0.00017
Cl21 -0.01942 -0.01254 0.00000
Cl22 -0.00051 0.00056 0.00029
Cl23 0.00002 -0.00001 -0.00320
Cl24 -0.00070 0.00199 0.00035
Cl25 0.00013 0.00011 0.00024
Cl26 -0.00053 -0.00042 0.00040
Cl27 -0.00008 -0.00053 -0.00012
Cl28 0.01921 -0.02762 0.00027
Cl29 -0.00058 0.00185 0.00036
Cl30 0.00062 -0.00014 -0.00059
Cl31 -0.00026 0.00008 0.00043
Cl32 -0.00018 0.00009 0.00007
Cl33 -0.00097 -0.00083 0.00016
Cl34 -0.00044 0.00016 -0.00050
Cl35 -0.00022 0.00040 0.00008
Cl36 -0.00018 0.00009 0.00016
Ca1 0.00596 -0.01829 -0.00029
Ca2 -0.00042 0.00031 0.00058
Sr1 -0.00019 0.10367 0.00012
Sr2 0.00005 -0.00005 -0.00012
Cs1 0.00019 -0.00003 0.00043
Cs2 -0.00078 -0.00553 -0.00043
Cs3 -0.00083 -0.00537 -0.00002
Cs4 -0.00032 -0.00005 0.00044
Cs5 -0.00002 0.00016 -0.00047
Cs6 -0.00006 -0.00013 -0.00063
Cs7 -0.00006 -0.00001 0.00038
Cs8 0.00000 0.00282 -0.00036
Cs9 0.00011 0.00275 -0.00012
Cs10 -0.00015 0.00000 0.00048
Cs11 0.00001 0.00029 -0.00046
Cs12 -0.00001 -0.00012 -0.00060
Eu1 -0.00014 -0.00001 0.00051
Eu2 0.00015 -0.00008 0.00063
Hg1 -0.00042 -0.00020 0.00063
Hg2 0.00013 0.00043 -0.00123
Hg3 0.00039 -0.00032 0.00115
Hg4 0.00193 -0.00176 0.00120
Pb1 0.00084 0.00019 0.00015
Pb2 -0.00055 -0.00067 -0.00043

Sr1 moved by 0.00001 0.00000 0.01500; energy -214750.446313
Cl1 -0.00049 0.00050 -0.00059
Cl2 0.00085 0.00136 -0.00056
Cl3 -0.00010 -0.00032 0.00519
Cl4 0.00065 -0.00070 -0.00095
Cl5 0.00007 -0.00002 -0.00467
Cl6 0.00010 -0.00003 0.03407
Cl7 0.00089 -0.00092 -0.00104
Cl8 0.00031 0.00038 -0.00042
Cl9 0.00029 0.00048 -0.00141
Cl10 -0.00010 -0.00009 0.00509
Cl11 -0.00008 -0.00010 0.04094
Cl12 -0.00005 -0.00001 -0.00404
Cl13 0.00134 -0.00086 -0.00075
Cl14 0.00096 0.00092 -0.00106
Cl15 0.00093 0.00098 -0.00082
Cl16 0.00070 -0.00031 -0.00110
Cl17 0.00034 0.00004 -0.00299
Cl18 0.00019 -0.00002 -0.00179
Cl19 -0.00171 0.00175 -0.00042
Cl20 -0.00084 -0.00131 -0.00057
Cl21 0.00009 0.00011 0.00523
Cl22 -0.00056 0.00061 -0.00063
Cl23 0.00002 -0.00001 -0.00542
Cl24 -0.00005 -0.00010 0.00488
Cl25 -0.00094 0.00089 -0.00112
Cl26 -0.00065 -0.00054 -0.00055
Cl27 -0.00017 -0.00061 -0.00145
Cl28 0.00021 -0.00015 0.00526
Cl29 0.00007 -0.00023 0.00428
Cl30 0.00062 -0.00014 -0.00340
Cl31 -0.00132 0.00083 -0.00042
Cl32 -0.00089 -0.00098 -0.00119
Cl33 -0.00103 -0.00088 -0.00076
Cl34 -0.00052 0.00025 -0.00183
Cl35 -0.00022 0.00041 -0.00461
Cl36 -0.00018 0.00009 -0.00205
Ca1 -0.00042 0.00016 -0.00730
Ca2 -0.00041 0.00031 0.00436
Sr1 -0.00006 0.00013 -0.09755
Sr2 0.00006 0.00015 0.00890
Cs1 0.00019 -0.00003 0.00169
Cs2 -0.00001 0.00004 -0.00227
Cs3 -0.00007 0.00003 -0.00168
Cs4 -0.00032 -0.00005 0.00210
Cs5 -0.00002 0.00016 0.00130
Cs6 -0.00006 -0.00013 0.00102
Cs7 -0.00006 -0.00001 0.00164
Cs8 -0.00004 0.00007 -0.00225
Cs9 0.00005 0.00005 -0.00174
Cs10 -0.00014 0.00000 0.00214
Cs11 0.00002 0.00029 0.00131
Cs12 -0.00001 -0.00011 0.00105
Eu1 -0.00015 -0.00006 0.00072
Eu2 0.00016 -0.00008 0.00388
Hg1 -0.00041 -0.00020 0.00374
Hg2 0.00013 0.00043 0.00169
Hg3 0.00039 -0.00032 0.00433
Hg4 0.00193 -0.00176 0.00422
Pb1 0.00086 0.00012 -0.00021
Pb2 -0.00053 -0.00033 0.01060

Sr1 moved by -0.00001 0.00000 -0.01500; energy -214750.446310
Cl1 -0.00029 0.00030 0.00125
Cl2 -0.00064 -0.00082 0.00107
Cl3 0.00019 -0.00013 -0.00510
Cl4 0.00055 -0.00059 0.00089
Cl5 0.00008 -0.00002 0.00018
Cl6 -0.00003 0.00000 -0.03572
Cl7 -0.00128 0.00061 0.00158
Cl8 0.00007 0.00014 0.00151
Cl9 0.00012 0.00032 0.00125
Cl10 0.00010 -0.00041 -0.00515
Cl11 -0.00018 -0.00009 -0.03786
Cl12 -0.00005 -0.00002 0.00135
Cl13 -0.00084 0.00063 0.00087
Cl14 -0.00058 -0.00125 0.00156
Cl15 0.00083 0.00088 0.00102
Cl16 0.00054 -0.00013 0.00156
Cl17 0.00034 0.00004 0.00113
Cl18 0.00020 -0.00002 0.00451
Cl19 -0.00190 0.00195 0.00142
Cl20 0.00065 0.00086 0.00105
Cl21 -0.00020 -0.00008 -0.00506
Cl22 -0.00045 0.00050 0.00121
Cl23 0.00003 -0.00001 -0.00097
Cl24 -0.00005 -0.00011 -0.00428
Cl25 0.00122 -0.00064 0.00151
Cl26 -0.00041 -0.00030 0.00137
Cl27 0.00000 -0.00045 0.00121
Cl28 0.00003 0.00011 -0.00498
Cl29 0.00006 -0.00023 -0.00351
Cl30 0.00062 -0.00014 0.00222
Cl31 0.00085 -0.00065 0.00120
Cl32 0.00064 0.00118 0.00144
Cl33 -0.00092 -0.00078 0.00108
Cl34 -0.00036 0.00007 0.00083
Cl35 -0.00022 0.00041 0.00477
Cl36 -0.00018 0.00009 0.00239
Ca1 -0.00039 0.00015 0.00673
Ca2 -0.00042 0.00031 -0.00321
Sr1 0.00018 0.00020 0.09768
Sr2 0.00005 0.00014 -0.00908
Cs1 0.00019 -0.00003 -0.00082
Cs2 -0.00001 0.00003 0.00154
Cs3 -0.00007 0.00003 0.00153
Cs4 -0.00032 -0.00005 -0.00124
Cs5 -0.00002 0.00016 -0.00224
Cs6 -0.00006 -0.00013 -0.00229
Cs7 -0.00006 -0.00001 -0.00087
Cs8 -0.00007 0.00008 0.00156
Cs9 0.00005 0.00005 0.00147
Cs10 -0.00015 0.00000 -0.00120
Cs11 0.00001 0.00029 -0.00223
Cs12 -0.00002 -0.00011 -0.00225
Eu1 -0.00015 -0.00006 0.00019
Eu2 0.00015 -0.00008 -0.00264
Hg1 -0.00042 -0.00019 -0.00247
Hg2 0.00013 0.00043 -0.00416
Hg3 0.00039 -0.00032 -0.00204
Hg4 0.00193 -0.00176 -0.00182
Pb1 0.00087 0.00011 0.00056
Pb2 -0.00053 -0.00035 -0.01154

Sr2 moved by 0.01500 0.00000 -0.00001; energy -214750.446292
Cl1 -0.00040 0.00040 0.00032
Cl2 0.00011 0.00027 0.00025
Cl3 -0.00005 -0.00026 0.00009
Cl4 0.00064 -0.00075 -0.00010
Cl5 0.00009 -0.00002 -0.00225
Cl6 0.00004 -0.00001 0.00060
Cl7 0.02912 -0.01427 -0.00005
Cl8 0.00019 0.00026 0.00054
Cl9 0.00020 0.00040 -0.00008
Cl10 -0.00008 -0.00012 0.00001
Cl11 0.00227 -0.00011 0.00017
Cl12 -0.00005 -0.00002 -0.00135
Cl13 0.00026 -0.00012 0.00005
Cl14 0.00901 0.01700 0.00010
Cl15 0.00098 0.00104 0.00005
Cl16 0.00062 -0.00022 0.00023
Cl17 0.00034 0.00004 -0.00092
Cl18 0.00110 -0.00003 0.00125
Cl19 -0.00180 0.00185 0.00050
Cl20 -0.00010 -0.00023 0.00023
Cl21 0.00011 0.00015 0.00005
Cl22 -0.00045 0.00044 0.00035
Cl23 0.00000 -0.00001 -0.00321
Cl24 -0.00005 -0.00011 0.00034
Cl25 0.03150 -0.01526 0.00053
Cl26 -0.00053 -0.00042 0.00041
Cl27 -0.00008 -0.00053 -0.00012
Cl28 0.00021 -0.00015 0.00010
Cl29 -0.00133 0.00039 0.00038
Cl30 0.00062 -0.00014 -0.00059
Cl31 -0.00024 0.00009 0.00038
Cl32 0.00880 0.01780 0.00027
Cl33 -0.00085 -0.00071 0.00021
Cl34 -0.00044 0.00016 -0.00050
Cl35 -0.00022 0.00041 0.00009
Cl36 -0.00147 0.00067 0.00015
Ca1 -0.00046 0.00016 -0.00031
Ca2 -0.00042 0.00031 0.00058
Sr1 0.00025 0.00017 0.00013
Sr2 -0.10019 0.00029 -0.00005
Cs1 0.00018 -0.00003 0.00043
Cs2 0.00000 0.00003 -0.00038
Cs3 -0.00221 -0.00004 -0.00005
Cs4 -0.00032 -0.00005 0.00044
Cs5 -0.00002 0.00016 -0.00047
Cs6 -0.00205 -0.00016 -0.00063
Cs7 -0.00005 -0.00001 0.00038
Cs8 -0.00006 0.00007 -0.00036
Cs9 0.00473 0.00095 -0.00016
Cs10 -0.00015 0.00000 0.00048
Cs11 0.00002 0.00029 -0.00046
Cs12 0.00423 0.00078 -0.00057
Eu1 0.01545 -0.00861 0.00048
Eu2 0.00015 -0.00008 0.00063
Hg1 0.00003 -0.00020 0.00060
Hg2 -0.00003 0.00048 -0.00122
Hg3 0.00039 -0.00032 0.00114
Hg4 0.00193 -0.00176 0.00120
Pb1 0.00086 0.00012 0.00016
Pb2 -0.00053 -0.00034 -0.00046

Sr2 moved by -0.01500 0.00000 0.00001; energy -214750.446290
Cl1 -0.00039 0.00040 0.00032
Cl2 0.00011 0.00027 0.00025
Cl3 -0.00012 -0.00036 0.00000
Cl4 0.00055 -0.00053 0.00003
Cl5 0.00006 -0.00001 -0.00225
Cl6 0.00003 -0.00002 0.00060
Cl7 -0.03155 0.01523 0.00061
Cl8 0.00019 0.00026 0.00054
Cl9 0.00020 0.00040 -0.00008
Cl10 -0.00009 -0.00012 -0.00007
Cl11 -0.00254 -0.00007 0.00019
Cl12 -0.00005 -0.00002 -0.00135
Cl13 0.00026 -0.00012 0.00005
Cl14 -0.00875 -0.01787 0.00041
Cl15 0.00077 0.00081 0.00015
Cl16 0.00062 -0.00022 0.00023
Cl17 0.00034 0.00004 -0.00093
Cl18 -0.00071 0.00000 0.00129
Cl19 -0.00180 0.00185 0.00049
Cl20 -0.00010 -0.00023 0.00023
Cl21 0.00005 0.00005 0.00014
Cl22 -0.00055 0.00066 0.00022
Cl23 0.00005 -0.00001 -0.00321
Cl24 -0.00005 -0.00011 0.00034
Cl25 -0.02918 0.01424 -0.00012
Cl26 -0.00053 -0.00042 0.00040
Cl27 -0.00008 -0.00053 -0.00012
Cl28 0.00020 -0.00015 0.00018
Cl29 0.00146 -0.00085 0.00037
Cl30 0.00062 -0.00014 -0.00059
Cl31 -0.00024 0.00009 0.00038
Cl32 -0.00894 -0.01705 -0.00001
Cl33 -0.00108 -0.00094 0.00011
Cl34 -0.00044 0.00016 -0.00050
Cl35 -0.00022 0.00041 0.00009
Cl36 0.00112 -0.00049 0.00015
Ca1 -0.00034 0.00015 -0.00031
Ca2 -0.00042 0.00031 0.00058
Sr1 -0.00013 0.00016 0.00014
Sr2 0.10030 -0.00001 -0.00020
Cs1 0.00019 -0.00003 0.00043
Cs2 -0.00001 0.00004 -0.00038
Cs3 0.00207 0.00010 -0.00006
Cs4 -0.00032 -0.00005 0.00044
Cs5 -0.00002 0.00016 -0.00047
Cs6 0.00194 -0.00011 -0.00064
Cs7 -0.00007 -0.00001 0.00038
Cs8 -0.00005 0.00007 -0.00036
Cs9 -0.00463 -0.00085 -0.00015
Cs10 -0.00015 0.00000 0.00048
Cs11 0.00002 0.00029 -0.00046
Cs12 -0.00426 -0.00101 -0.00056
Eu1 -0.01574 0.00849 0.00052
Eu2 0.00015 -0.00008 0.00064
Hg1 -0.00087 -0.00019 0.00062
Hg2 0.00029 0.00039 -0.00123
Hg3 0.00039 -0.00032 0.00115
Hg4 0.00194 -0.00176 0.00120
Pb1 0.00086 0.00011 0.00016
Pb2 -0.00053 -0.00034 -0.00045

Sr2 moved by 0.00001 0.01500 0.00000; energy -214750.446296
Cl1 -0.00039 0.00040 0.00032
Cl2 0.00011 0.00027 0.00025
Cl3 -0.00008 -0.00031 0.00009
Cl4 0.00048 -0.00053 0.00002
Cl5 0.00008 0.00000 -0.00225
Cl6 0.00004 -0.00001 0.00060
Cl7 -0.01795 0.00877 0.00043
Cl8 0.00019 0.00026 0.00054
Cl9 0.00020 0.00040 -0.00008
Cl10 -0.00014 -0.00008 -0.00007
Cl11 -0.00011 0.00231 0.00019
Cl12 -0.00005 -0.00002 -0.00135
Cl13 0.00026 -0.00012 0.00005
Cl14 0.01426 0.02899 -0.00007
Cl15 0.00099 0.00097 0.00003
Cl16 0.00062 -0.00022 0.00023
Cl17 0.00034 0.00004 -0.00093
Cl18 0.00021 0.00089 0.00128
Cl19 -0.00180 0.00185 0.00049
Cl20 -0.00010 -0.00023 0.00023
Cl21 0.00008 0.00011 0.00005
Cl22 -0.00062 0.00066 0.00024
Cl23 0.00002 -0.00003 -0.00321
Cl24 -0.00005 -0.00011 0.00034
Cl25 -0.01708 0.00893 0.00006
Cl26 -0.00053 -0.00042 0.00041
Cl27 -0.00008 -0.00053 -0.00012
Cl28 0.00015 -0.00012 0.00019
Cl29 -0.00056 -0.00163 0.00038
Cl30 0.00062 -0.00014 -0.00059
Cl31 -0.00024 0.00009 0.00038
Cl32 0.01521 0.03128 0.00045
Cl33 -0.00086 -0.00078 0.00022
Cl34 -0.00044 0.00016 -0.00050
Cl35 -0.00022 0.00041 0.00009
Cl36 -0.00076 -0.00120 0.00015
Ca1 -0.00041 0.00010 -0.00031
Ca2 -0.00042 0.00031 0.00058
Sr1 0.00006 0.00035 0.00014
Sr2 0.00013 -0.09973 -0.00012
Cs1 0.00019 -0.00002 0.00043
Cs2 -0.00001 0.00003 -0.00038
Cs3 -0.00097 0.00471 -0.00010
Cs4 -0.00032 -0.00005 0.00044
Cs5 -0.00002 0.00016 -0.00047
Cs6 -0.00095 0.00411 -0.00060
Cs7 -0.00006 -0.00001 0.00038
Cs8 -0.00006 0.00008 -0.00036
Cs9 0.00013 -0.00208 -0.00011
Cs10 -0.00015 0.00000 0.00048
Cs11 0.00002 0.00029 -0.00046
Cs12 0.00001 -0.00211 -0.00061
Eu1 0.00838 0.01551 0.00049
Eu2 0.00015 -0.00008 0.00064
Hg1 -0.00041 0.00026 0.00062
Hg2 0.00009 0.00027 -0.00123
Hg3 0.00039 -0.00032 0.00115
Hg4 0.00193 -0.00176 0.00120
Pb1 0.00086 0.00012 0.00016
Pb2 -0.00053 -0.00034 -0.00045

Sr2 moved by -0.00001 -0.01500 0.00000; energy -214750.446292
Cl1 -0.00040 0.00040 0.00032
Cl2 0.00011 0.00027 0.00025
Cl3 -0.00008 -0.00032 0.00000
Cl4 0.00071 -0.00075 -0.00008
Cl5 0.00008 -0.00003 -0.00225
Cl6 0.00004 -0.00002 0.00060
Cl7 0.01703 -0.00897 0.00012
Cl8 0.00019 0.00026 0.00054
Cl9 0.00020 0.00040 -0.00008
Cl10 -0.00003 -0.00015 0.00002
Cl11 -0.00015 -0.00249 0.00017
Cl12 -0.00005 -0.00002 -0.00135
Cl13 0.00026 -0.00012 0.00005
Cl14 -0.01515 -0.03135 0.00059
Cl15 0.00077 0.00087 0.00016
Cl16 0.00062 -0.00022 0.00023
Cl17 0.00034 0.00004 -0.00092
Cl18 0.00018 -0.00092 0.00127
Cl19 -0.00180 0.00185 0.00050
Cl20 -0.00010 -0.00023 0.00023
Cl21 0.00007 0.00010 0.00013
Cl22 -0.00039 0.00044 0.00034
Cl23 0.00003 0.00002 -0.00321
Cl24 -0.00005 -0.00011 0.00034
Cl25 0.01790 -0.00880 0.00035
Cl26 -0.00053 -0.00042 0.00040
Cl27 -0.00008 -0.00053 -0.00012
Cl28 0.00026 -0.00018 0.00010
Cl29 0.00069 0.00116 0.00038
Cl30 0.00062 -0.00014 -0.00059
Cl31 -0.00024 0.00009 0.00038
Cl32 -0.01419 -0.02904 -0.00018
Cl33 -0.00108 -0.00087 0.00009
Cl34 -0.00044 0.00016 -0.00050
Cl35 -0.00022 0.00041 0.00009
Cl36 0.00040 0.00138 0.00015
Ca1 -0.00040 0.00022 -0.00031
Ca2 -0.00042 0.00031 0.00058
Sr1 0.00007 -0.00003 0.00013
Sr2 -0.00002 0.10002 -0.00012
Cs1 0.00019 -0.00004 0.00043
Cs2 -0.00001 0.00004 -0.00038
Cs3 0.00083 -0.00465 -0.00010
Cs4 -0.00032 -0.00005 0.00044
Cs5 -0.00002 0.00016 -0.00047
Cs6 0.00084 -0.00438 -0.00060
Cs7 -0.00006 0.00000 0.00038
Cs8 -0.00006 0.00007 -0.00036
Cs9 -0.00002 0.00219 -0.00011
Cs10 -0.00015 0.00000 0.00048
Cs11 0.00002 0.00029 -0.00046
Cs12 -0.00004 0.00188 -0.00060
Eu1 -0.00867 -0.01564 0.00051
Eu2 0.00015 -0.00008 0.00064
Hg1 -0.00042 -0.00065 0.00061
Hg2 0.00017 0.00059 -0.00123
Hg3 0.00039 -0.00032 0.00114
Hg4 0.00194 -0.00176 0.00120
Pb1 0.00086 0.00011 0.00016
Pb2 -0.00053 -0.00034 -0.00045

Sr2 moved by 0.00001 0.00000 0.01500; energy -214750.446367
Cl1 -0.00041 0.00042 -0.00054
Cl2 0.00012 0.00028 -0.00071
Cl3 -0.00117 -0.00114 -0.00120
Cl4 0.00241 -0.00245 -0.00079
Cl5 0.00007 -0.00002 -0.00568
Cl6 0.00003 -0.00002 -0.00308
Cl7 -0.00038 0.00006 0.00563
Cl8 0.00042 0.00049 -0.00043
Cl9 0.00022 0.00040 -0.00139
Cl10 -0.00092 0.00097 -0.00127
Cl11 -0.00012 -0.00008 0.03575
Cl12 -0.00005 -0.00001 -0.00401
Cl13 0.00027 -0.00013 -0.00091
Cl14 -0.00003 -0.00036 0.00563
Cl15 0.00268 0.00274 -0.00066
Cl16 0.00062 -0.00024 -0.00107
Cl17 0.00033 0.00004 -0.00413
Cl18 0.00019 0.00000 0.03086
Cl19 -0.00179 0.00183 -0.00036
Cl20 -0.00011 -0.00024 -0.00073
Cl21 0.00116 0.00093 -0.00115
Cl22 -0.00233 0.00236 -0.00047
Cl23 0.00002 -0.00001 -0.00408
Cl24 -0.00005 -0.00011 -0.00257
Cl25 0.00037 -0.00011 0.00555
Cl26 -0.00076 -0.00065 -0.00056
Cl27 -0.00010 -0.00053 -0.00142
Cl28 0.00103 -0.00123 -0.00111
Cl29 0.00007 -0.00023 0.00420
Cl30 0.00062 -0.00014 -0.00332
Cl31 -0.00025 0.00011 -0.00058
Cl32 0.00010 0.00031 0.00550
Cl33 -0.00277 -0.00264 -0.00059
Cl34 -0.00044 0.00018 -0.00180
Cl35 -0.00022 0.00041 -0.00308
Cl36 -0.00017 0.00009 0.00596
Ca1 -0.00040 0.00016 -0.00009
Ca2 -0.00041 0.00031 0.00401
Sr1 0.00007 0.00016 0.00908
Sr2 -0.00002 0.00013 -0.09000
Cs1 0.00019 -0.00003 0.00158
Cs2 -0.00001 0.00004 0.00138
Cs3 -0.00007 0.00003 -0.00144
Cs4 -0.00032 -0.00005 0.00208
Cs5 -0.00002 0.00016 0.00130
Cs6 -0.00006 -0.00013 -0.00228
Cs7 -0.00006 -0.00001 0.00154
Cs8 -0.00005 0.00007 0.00140
Cs9 0.00005 0.00005 -0.00151
Cs10 -0.00014 0.00000 0.00212
Cs11 0.00002 0.00029 0.00131
Cs12 -0.00002 -0.00011 -0.00225
Eu1 -0.00015 -0.00007 -0.00745
Eu2 0.00016 -0.00008 0.00405
Hg1 -0.00040 -0.00020 0.01036
Hg2 0.00013 0.00043 -0.00254
Hg3 0.00040 -0.00032 0.00449
Hg4 0.00193 -0.00176 0.00395
Pb1 0.00087 0.00012 0.00398
Pb2 -0.00053 -0.00034 0.00351

Sr2 moved by -0.00001 0.00000 -0.01500; energy -214750.446369
Cl1 -0.00038 0.00038 0.00118
Cl2 0.00010 0.00026 0.00123
Cl3 0.00101 0.00052 0.00129
Cl4 -0.00122 0.00116 0.00072
Cl5 0.00008 -0.00001 0.00119
Cl6 0.00004 -0.00001 0.00426
Cl7 0.00027 -0.00051 -0.00508
Cl8 -0.00004 0.00002 0.00152
Cl9 0.00018 0.00039 0.00122
Cl10 0.00075 -0.00121 0.00122
Cl11 -0.00015 -0.00010 -0.03848
Cl12 -0.00005 -0.00002 0.00131
Cl13 0.00025 -0.00011 0.00103
Cl14 0.00054 0.00030 -0.00513
Cl15 -0.00092 -0.00088 0.00085
Cl16 0.00061 -0.00020 0.00153
Cl17 0.00034 0.00004 0.00228
Cl18 0.00020 -0.00003 -0.02556
Cl19 -0.00182 0.00187 0.00135
Cl20 -0.00008 -0.00021 0.00121
Cl21 -0.00102 -0.00073 0.00134
Cl22 0.00131 -0.00125 0.00104
Cl23 0.00002 -0.00001 -0.00231
Cl24 -0.00004 -0.00011 0.00322
Cl25 -0.00036 0.00049 -0.00516
Cl26 -0.00030 -0.00018 0.00138
Cl27 -0.00006 -0.00052 0.00118
Cl28 -0.00063 0.00095 0.00139
Cl29 0.00006 -0.00023 -0.00350
Cl30 0.00062 -0.00014 0.00215
Cl31 -0.00022 0.00008 0.00136
Cl32 -0.00049 -0.00038 -0.00525
Cl33 0.00083 0.00098 0.00091
Cl34 -0.00043 0.00014 0.00080
Cl35 -0.00022 0.00041 0.00325
Cl36 -0.00018 0.00009 -0.00559
Ca1 -0.00040 0.00016 -0.00049
Ca2 -0.00042 0.00031 -0.00285
Sr1 0.00005 0.00016 -0.00890
Sr2 0.00013 0.00016 0.09014
Cs1 0.00019 -0.00003 -0.00072
Cs2 -0.00001 0.00003 -0.00215
Cs3 -0.00007 0.00003 0.00136
Cs4 -0.00032 -0.00005 -0.00120
Cs5 -0.00002 0.00016 -0.00226
Cs6 -0.00006 -0.00013 0.00099
Cs7 -0.00006 -0.00001 -0.00076
Cs8 -0.00006 0.00007 -0.00213
Cs9 0.00006 0.00005 0.00130
Cs10 -0.00015 0.00000 -0.00116
Cs11 0.00001 0.00029 -0.00225
Cs12 -0.00001 -0.00011 0.00102
Eu1 -0.00014 -0.00006 0.00840
Eu2 0.00015 -0.00008 -0.00282
Hg1 -0.00043 -0.00019 -0.00908
Hg2 0.00013 0.00043 0.00005
Hg3 0.00038 -0.00032 -0.00221
Hg4 0.00193 -0.00176 -0.00155
Pb1 0.00086 0.00011 -0.00362
Pb2 -0.00053 -0.00034 -0.00438

Cs1 moved by 0.01500 0.00000 -0.00001; energy -214750.446947
Cl1 -0.00045 0.00092 0.00015
Cl2 0.00011 0.00027 0.00025
Cl3 -0.00008 -0.00031 0.00005
Cl4 0.00162 0.00009 -0.00089
Cl5 0.00150 0.00001 -0.00225
Cl6 0.00004 -0.00001 0.00060
Cl7 -0.00020 -0.00015 0.00027
Cl8 0.00112 0.00029 0.00025
Cl9 0.00020 0.00040 -0.00009
Cl10 -0.00009 -0.00012 -0.00003
Cl11 -0.00013 -0.00009 0.00007
Cl12 0.00023 0.00006 -0.00136
Cl13 0.00026 -0.00012 0.00005
Cl14 0.00018 -0.00016 0.00025
Cl15 0.00195 0.00014 -0.00085
Cl16 0.00062 -0.00021 0.00022
Cl17 0.00034 0.00004 -0.00093
Cl18 -0.00012 -0.00002 0.00136
Cl19 -0.00180 0.00240 0.00072
Cl20 -0.00010 -0.00023 0.00023
Cl21 0.00007 0.00010 0.00009
Cl22 0.00045 0.00124 0.00107
Cl23 0.00132 -0.00007 -0.00320
Cl24 -0.00005 -0.00011 0.00034
Cl25 0.00015 0.00012 0.00021
Cl26 0.00043 -0.00041 0.00074
Cl27 -0.00008 -0.00052 -0.00012
Cl28 0.00021 -0.00015 0.00014
Cl29 0.00006 -0.00023 0.00037
Cl30 0.00041 -0.00004 -0.00060
Cl31 -0.00024 0.00009 0.00038
Cl32 -0.00012 0.00011 0.00013
Cl33 0.00005 -0.00158 0.00105
Cl34 -0.00044 0.00016 -0.00050
Cl35 -0.00022 0.00041 0.00009
Cl36 0.00018 0.00009 0.00017
Ca1 -0.00040 0.00016 -0.00030
Ca2 -0.00042 0.00031 0.00058
Sr1 0.00006 0.00016 0.00012
Sr2 0.00005 0.00014 -0.00011
Cs1 -0.01304 0.00018 0.00047
Cs2 -0.00001 0.00003 -0.00038
Cs3 -0.00007 0.00003 -0.00006
Cs4 -0.00066 -0.00005 0.00044
Cs5 -0.00002 0.00016 -0.00047
Cs6 0.00038 -0.00014 -0.00063
Cs7 0.00198 0.00002 0.00038
Cs8 -0.00006 0.00007 -0.00036
Cs9 0.00005 0.00005 -0.00012
Cs10 0.00016 0.00005 0.00048
Cs11 0.00002 0.00029 -0.00046
Cs12 -0.00053 -0.00012 -0.00060
Eu1 -0.00014 -0.00006 0.00050
Eu2 0.00016 -0.00008 0.00064
Hg1 0.00415 -0.00019 0.00060
Hg2 -0.00305 0.00041 -0.00122
Hg3 -0.00198 -0.00087 0.00113
Hg4 0.00548 -0.00263 0.00122
Pb1 0.00086 0.00012 0.00016
Pb2 -0.00053 -0.00034 -0.00045

Cs1 moved by -0.01500 0.00000 0.00001; energy -214750.446941
Cl1 -0.00039 -0.00012 0.00053
Cl2 0.00011 0.00027 0.00025
Cl3 -0.00008 -0.00031 0.00005
Cl4 -0.00037 -0.00134 0.00078
Cl5 -0.00135 -0.00004 -0.00226
Cl6 0.00004 -0.00001 0.00060
Cl7 -0.00020 -0.00015 0.00028
Cl8 -0.00076 0.00025 0.00087
Cl9 0.00020 0.00040 -0.00008
Cl10 -0.00009 -0.00012 -0.00003
Cl11 -0.00013 -0.00009 0.00007
Cl12 -0.00033 -0.00009 -0.00135
Cl13 0.00026 -0.00012 0.00005
Cl14 0.00018 -0.00017 0.00026
Cl15 -0.00014 0.00169 0.00099
Cl16 0.00062 -0.00022 0.00023
Cl17 0.00034 0.00004 -0.00092
Cl18 0.00051 -0.00002 0.00135
Cl19 -0.00176 0.00131 0.00030
Cl20 -0.00010 -0.00023 0.00023
Cl21 0.00007 0.00010 0.00009
Cl22 -0.00151 -0.00015 -0.00055
Cl23 -0.00127 0.00005 -0.00319
Cl24 -0.00005 -0.00011 0.00034
Cl25 0.00014 0.00012 0.00020
Cl26 -0.00147 -0.00044 0.00010
Cl27 -0.00008 -0.00053 -0.00013
Cl28 0.00021 -0.00015 0.00014
Cl29 0.00006 -0.00023 0.00037
Cl30 0.00083 -0.00023 -0.00059
Cl31 -0.00024 0.00009 0.00038
Cl32 -0.00012 0.00010 0.00012
Cl33 -0.00205 -0.00004 -0.00078
Cl34 -0.00044 0.00015 -0.00051
Cl35 -0.00022 0.00041 0.00009
Cl36 -0.00054 0.00009 0.00017
Ca1 -0.00040 0.00016 -0.00030
Ca2 -0.00041 0.00031 0.00058
Sr1 0.00006 0.00016 0.00012
Sr2 0.00006 0.00014 -0.00011
Cs1 0.01343 -0.00024 0.00048
Cs2 -0.00001 0.00003 -0.00038
Cs3 -0.00007 0.00003 -0.00006
Cs4 0.00003 -0.00005 0.00043
Cs5 -0.00002 0.00016 -0.00047
Cs6 -0.00050 -0.00012 -0.00063
Cs7 -0.00209 -0.00003 0.00038
Cs8 -0.00006 0.00007 -0.00036
Cs9 0.00005 0.00005 -0.00012
Cs10 -0.00045 -0.00006 0.00048
Cs11 0.00002 0.00029 -0.00046
Cs12 0.00050 -0.00011 -0.00060
Eu1 -0.00015 -0.00006 0.00050
Eu2 0.00015 -0.00008 0.00064
Hg1 -0.00499 -0.00020 0.00059
Hg2 0.00331 0.00046 -0.00122
Hg3 0.00276 0.00022 0.00113
Hg4 -0.00161 -0.00089 0.00124
Pb1 0.00086 0.00011 0.00016
Pb2 -0.00053 -0.00034 -0.00046

Cs1 moved by 0.00001 0.01500 0.00000; energy -214750.446943
Cl1 -0.00045 0.00132 0.00009
Cl2 0.00011 0.00027 0.00025
Cl3 -0.00008 -0.00031 0.00005
Cl4 0.00134 0.00030 -0.00089
Cl5 0.00013 0.00123 -0.00225
Cl6 0.00004 -0.00002 0.00060
Cl7 -0.00019 -0.00015 0.00027
Cl8 -0.00039 0.00035 0.00083
Cl9 0.00020 0.00040 -0.00008
Cl10 -0.00009 -0.00012 -0.00003
Cl11 -0.00013 -0.00009 0.00007
Cl12 -0.00016 -0.00025 -0.00135
Cl13 0.00026 -0.00012 0.00005
Cl14 0.00019 -0.00017 0.00026
Cl15 0.00012 0.00189 0.00098
Cl16 0.00062 -0.00022 0.00022
Cl17 0.00034 0.00004 -0.00093
Cl18 0.00020 0.00036 0.00136
Cl19 -0.00183 0.00281 0.00078
Cl20 -0.00010 -0.00023 0.00023
Cl21 0.00007 0.00010 0.00009
Cl22 0.00019 0.00144 0.00107
Cl23 0.00004 0.00142 -0.00321
Cl24 -0.00005 -0.00011 0.00034
Cl25 0.00015 0.00012 0.00021
Cl26 -0.00110 -0.00036 0.00014
Cl27 -0.00008 -0.00053 -0.00013
Cl28 0.00021 -0.00015 0.00014
Cl29 0.00006 -0.00023 0.00037
Cl30 0.00057 0.00011 -0.00060
Cl31 -0.00024 0.00009 0.00038
Cl32 -0.00012 0.00010 0.00012
Cl33 -0.00177 0.00018 -0.00078
Cl34 -0.00044 0.00016 -0.00050
Cl35 -0.00022 0.00041 0.00009
Cl36 -0.00018 -0.00022 0.00016
Ca1 -0.00040 0.00016 -0.00030
Ca2 -0.00042 0.00032 0.00058
Sr1 0.00006 0.00016 0.00012
Sr2 0.00005 0.00015 -0.00011
Cs1 0.00039 -0.01331 0.00049
Cs2 -0.00001 0.00003 -0.00038
Cs3 -0.00007 0.00003 -0.00006
Cs4 -0.00031 -0.00039 0.00044
Cs5 -0.00002 0.00016 -0.00047
Cs6 -0.00006 0.00031 -0.00063
Cs7 -0.00011 0.00203 0.00038
Cs8 -0.00006 0.00007 -0.00036
Cs9 0.00005 0.00005 -0.00012
Cs10 -0.00022 0.00031 0.00048
Cs11 0.00002 0.00029 -0.00046
Cs12 -0.00002 -0.00064 -0.00060
Eu1 -0.00015 -0.00007 0.00050
Eu2 0.00015 -0.00008 0.00064
Hg1 -0.00044 -0.00328 0.00065
Hg2 0.00014 0.00508 -0.00127
Hg3 0.00135 0.00329 0.00117
Hg4 0.00234 -0.00416 0.00119
Pb1 0.00086 0.00011 0.00016
Pb2 -0.00053 -0.00034 -0.00045

Cs1 moved by -0.00001 -0.01500 0.00000; energy -214750.446944
Cl1 -0.00036 -0.00054 0.00059
Cl2 0.00011 0.00027 0.00025
Cl3 -0.00008 -0.00031 0.00005
Cl4 -0.00011 -0.00154 0.00077
Cl5 0.00002 -0.00127 -0.00225
Cl6 0.00004 -0.00001 0.00060
Cl7 -0.00020 -0.00015 0.00028
Cl8 0.00076 0.00021 0.00028
Cl9 0.00020 0.00040 -0.00009
Cl10 -0.00009 -0.00012 -0.00003
Cl11 -0.00013 -0.00009 0.00007
Cl12 0.00006 0.00022 -0.00135
Cl13 0.00026 -0.00012 0.00005
Cl14 0.00018 -0.00017 0.00025
Cl15 0.00168 -0.00008 -0.00084
Cl16 0.00062 -0.00022 0.00023
Cl17 0.00034 0.00004 -0.00093
Cl18 0.00019 -0.00039 0.00136
Cl19 -0.00176 0.00092 0.00024
Cl20 -0.00010 -0.00023 0.00023
Cl21 0.00007 0.00010 0.00009
Cl22 -0.00123 -0.00037 -0.00055
Cl23 0.00001 -0.00143 -0.00321
Cl24 -0.00005 -0.00011 0.00034
Cl25 0.00014 0.00012 0.00020
Cl26 0.00005 -0.00052 0.00070
Cl27 -0.00009 -0.00053 -0.00012
Cl28 0.00021 -0.00015 0.00014
Cl29 0.00006 -0.00023 0.00037
Cl30 0.00067 -0.00039 -0.00059
Cl31 -0.00024 0.00009 0.00038
Cl32 -0.00013 0.00011 0.00013
Cl33 -0.00021 -0.00178 0.00104
Cl34 -0.00044 0.00015 -0.00051
Cl35 -0.00022 0.00041 0.00009
Cl36 -0.00018 0.00040 0.00016
Ca1 -0.00040 0.00016 -0.00030
Ca2 -0.00041 0.00030 0.00058
Sr1 0.00006 0.00016 0.00012
Sr2 0.00006 0.00013 -0.00011
Cs1 -0.00002 0.01325 0.00047
Cs2 -0.00001 0.00003 -0.00038
Cs3 -0.00007 0.00003 -0.00006
Cs4 -0.00032 0.00029 0.00044
Cs5 -0.00002 0.00016 -0.00047
Cs6 -0.00005 -0.00057 -0.00063
Cs7 -0.00001 -0.00204 0.00038
Cs8 -0.00006 0.00007 -0.00036
Cs9 0.00005 0.00005 -0.00012
Cs10 -0.00007 -0.00032 0.00048
Cs11 0.00002 0.00029 -0.00046
Cs12 -0.00001 0.00042 -0.00060
Eu1 -0.00015 -0.00006 0.00050
Eu2 0.00016 -0.00007 0.00064
Hg1 -0.00039 0.00289 0.00065
Hg2 0.00012 -0.00421 -0.00127
Hg3 -0.00057 -0.00393 0.00119
Hg4 0.00153 0.00064 0.00119
Pb1 0.00086 0.00012 0.00016
Pb2 -0.00053 -0.00034 -0.00045

Cs1 moved by 0.00001 0.00000 0.01500; energy -214750.446911
Cl1 0.00091 -0.00124 0.00189
Cl2 0.00011 0.00026 -0.00010
Cl3 -0.00008 -0.00031 -0.00045
Cl4 -0.00024 -0.00137 0.00256
Cl5 0.00008 -0.00001 0.00482
Cl6 0.00004 -0.00002 -0.00053
Cl7 -0.00017 -0.00012 -0.00029
Cl8 -0.00169 -0.00119 0.00234
Cl9 0.00021 0.00040 -0.00055
Cl10 -0.00009 -0.00012 -0.00053
Cl11 -0.00013 -0.00009 -0.00086
Cl12 -0.00005 -0.00002 -0.00252
Cl13 0.00025 -0.00012 -0.00030
Cl14 0.00019 -0.00018 -0.00025
Cl15 -0.00004 0.00175 0.00281
Cl16 0.00065 -0.00020 -0.00027
Cl17 0.00034 0.00004 -0.00209
Cl18 0.00020 -0.00002 0.00049
Cl19 -0.00308 0.00351 0.00209
Cl20 -0.00010 -0.00022 -0.00012
Cl21 0.00007 0.00010 -0.00041
Cl22 0.00032 0.00126 0.00285
Cl23 0.00003 -0.00001 0.00339
Cl24 -0.00005 -0.00011 -0.00081
Cl25 0.00011 0.00008 -0.00036
Cl26 0.00137 0.00102 0.00221
Cl27 -0.00009 -0.00053 -0.00059
Cl28 0.00021 -0.00014 -0.00036
Cl29 0.00006 -0.00023 -0.00061
Cl30 0.00062 -0.00014 -0.00155
Cl31 -0.00023 0.00009 0.00003
Cl32 -0.00013 0.00012 -0.00037
Cl33 -0.00005 -0.00165 0.00286
Cl34 -0.00047 0.00014 -0.00100
Cl35 -0.00022 0.00041 -0.00103
Cl36 -0.00018 0.00009 -0.00083
Ca1 -0.00040 0.00016 0.00096
Ca2 -0.00041 0.00031 0.00177
Sr1 0.00006 0.00016 0.00137
Sr2 0.00006 0.00014 0.00104
Cs1 0.00016 -0.00002 -0.01798
Cs2 -0.00001 0.00004 0.00028
Cs3 -0.00007 0.00003 0.00067
Cs4 -0.00032 -0.00005 0.00175
Cs5 -0.00002 0.00016 0.00018
Cs6 -0.00006 -0.00013 -0.00009
Cs7 -0.00006 -0.00001 -0.00286
Cs8 -0.00006 0.00007 0.00030
Cs9 0.00005 0.00005 0.00062
Cs10 -0.00015 0.00000 0.00098
Cs11 0.00002 0.00029 0.00019
Cs12 -0.00001 -0.00011 0.00130
Eu1 -0.00014 -0.00006 0.00170
Eu2 0.00016 -0.00008 0.00186
Hg1 -0.00042 -0.00019 -0.00201
Hg2 0.00013 0.00043 -0.00392
Hg3 0.00039 -0.00032 -0.00130
Hg4 0.00194 -0.00176 -0.00085
Pb1 0.00087 0.00012 0.00158
Pb2 -0.00053 -0.00034 0.00094

Cs1 moved by -0.00001 0.00000 -0.01500; energy -214750.446898
Cl1 -0.00174 0.00199 -0.00117
Cl2 0.00011 0.00027 0.00061
Cl3 -0.00009 -0.00031 0.00055
Cl4 0.00152 0.00016 -0.00272
Cl5 0.00007 -0.00002 -0.00931
Cl6 0.00004 -0.00001 0.00172
Cl7 -0.00023 -0.00019 0.00084
Cl8 0.00202 0.00176 -0.00117
Cl9 0.00019 0.00040 0.00038
Cl10 -0.00009 -0.00011 0.00047
Cl11 -0.00013 -0.00009 0.00101
Cl12 -0.00005 -0.00002 -0.00018
Cl13 0.00026 -0.00012 0.00041
Cl14 0.00017 -0.00016 0.00075
Cl15 0.00189 0.00002 -0.00271
Cl16 0.00059 -0.00024 0.00072
Cl17 0.00034 0.00004 0.00023
Cl18 0.00020 -0.00002 0.00223
Cl19 -0.00049 0.00024 -0.00103
Cl20 -0.00010 -0.00023 0.00059
Cl21 0.00008 0.00010 0.00059
Cl22 -0.00141 -0.00023 -0.00238
Cl23 0.00002 -0.00001 -0.00979
Cl24 -0.00005 -0.00011 0.00148
Cl25 0.00018 0.00016 0.00076
Cl26 -0.00238 -0.00190 -0.00132
Cl27 -0.00007 -0.00053 0.00034
Cl28 0.00021 -0.00015 0.00064
Cl29 0.00006 -0.00023 0.00135
Cl30 0.00062 -0.00014 0.00037
Cl31 -0.00024 0.00010 0.00074
Cl32 -0.00011 0.00009 0.00063
Cl33 -0.00198 0.00007 -0.00265
Cl34 -0.00041 0.00017 -0.00001
Cl35 -0.00022 0.00041 0.00120
Cl36 -0.00018 0.00009 0.00116
Ca1 -0.00040 0.00016 -0.00155
Ca2 -0.00042 0.00031 -0.00061
Sr1 0.00006 0.00016 -0.00112
Sr2 0.00005 0.00014 -0.00126
Cs1 0.00021 -0.00004 0.01896
Cs2 -0.00001 0.00003 -0.00104
Cs3 -0.00007 0.00003 -0.00078
Cs4 -0.00032 -0.00005 -0.00087
Cs5 -0.00002 0.00016 -0.00113
Cs6 -0.00006 -0.00013 -0.00118
Cs7 -0.00005 -0.00001 0.00363
Cs8 -0.00006 0.00007 -0.00102
Cs9 0.00005 0.00005 -0.00084
Cs10 -0.00015 0.00000 -0.00004
Cs11 0.00001 0.00029 -0.00111
Cs12 -0.00002 -0.00011 -0.00252
Eu1 -0.00015 -0.00006 -0.00072
Eu2 0.00015 -0.00008 -0.00062
Hg1 -0.00042 -0.00020 0.00331
Hg2 0.00013 0.00044 0.00148
Hg3 0.00039 -0.00032 0.00356
Hg4 0.00193 -0.00176 0.00322
Pb1 0.00086 0.00011 -0.00124
Pb2 -0.00053 -0.00034 -0.00183

Cs2 moved by 0.01500 0.00000 -0.00001; energy -214750.446942
Cl1 -0.00039 0.00040 0.00032
Cl2 0.00154 -0.00075 -0.00252
Cl3 -0.00051 0.00027 0.00087
Cl4 0.00060 -0.00064 -0.00003
Cl5 0.00008 -0.00002 -0.00225
Cl6 0.00169 -0.00004 0.00060
Cl7 -0.00020 -0.00015 0.00027
Cl8 0.00019 0.00026 0.00054
Cl9 0.00021 0.00040 -0.00009
Cl10 0.00185 0.00105 -0.00240
Cl11 0.00011 -0.00019 0.00007
Cl12 -0.00005 -0.00002 -0.00135
Cl13 -0.00009 -0.00043 0.00078
Cl14 0.00018 -0.00017 0.00025
Cl15 0.00088 0.00093 0.00010
Cl16 0.00061 -0.00022 0.00022
Cl17 0.00022 0.00003 -0.00092
Cl18 0.00020 -0.00002 0.00136
Cl19 -0.00180 0.00185 0.00049
Cl20 0.00132 -0.00120 0.00291
Cl21 -0.00034 0.00068 -0.00073
Cl22 -0.00051 0.00056 0.00029
Cl23 0.00002 -0.00001 -0.00320
Cl24 -0.00001 -0.00009 0.00035
Cl25 0.00014 0.00012 0.00020
Cl26 -0.00053 -0.00042 0.00040
Cl27 -0.00008 -0.00053 -0.00012
Cl28 0.00220 0.00107 0.00261
Cl29 -0.00022 -0.00022 0.00037
Cl30 0.00062 -0.00014 -0.00059
Cl31 -0.00060 -0.00021 -0.00033
Cl32 -0.00012 0.00010 0.00013
Cl33 -0.00097 -0.00083 0.00016
Cl34 -0.00044 0.00015 -0.00050
Cl35 -0.00013 0.00047 0.00008
Cl36 -0.00018 0.00009 0.00016
Ca1 0.00459 0.00023 -0.00027
Ca2 -0.00041 0.00031 0.00058
Sr1 -0.00269 0.00094 0.00011
Sr2 0.00006 0.00014 -0.00011
Cs1 0.00019 -0.00003 0.00043
Cs2 -0.01341 -0.00040 -0.00040
Cs3 -0.00043 -0.00010 -0.00006
Cs4 -0.00032 -0.00005 0.00044
Cs5 0.00013 0.00017 -0.00047
Cs6 -0.00006 -0.00013 -0.00063
Cs7 -0.00006 -0.00001 0.00038
Cs8 0.00187 0.00007 -0.00036
Cs9 0.00035 0.00005 -0.00012
Cs10 -0.00015 0.00000 0.00048
Cs11 -0.00019 0.00040 -0.00046
Cs12 -0.00001 -0.00011 -0.00060
Eu1 -0.00015 -0.00006 0.00050
Eu2 0.00015 -0.00008 0.00063
Hg1 -0.00042 -0.00020 0.00063
Hg2 0.00013 0.00043 -0.00123
Hg3 0.00039 -0.00032 0.00115
Hg4 0.00193 -0.00176 0.00120
Pb1 0.00580 0.00007 0.00011
Pb2 -0.00296 -0.00157 -0.00044

Cs2 moved by -0.01500 0.00000 0.00001; energy -214750.446942
Cl1 -0.00039 0.00040 0.00032
Cl2 -0.00131 0.00126 0.00295
Cl3 0.00033 -0.00089 -0.00078
Cl4 0.00060 -0.00064 -0.00003
Cl5 0.00008 -0.00002 -0.00225
Cl6 -0.00162 0.00001 0.00060
Cl7 -0.00020 -0.00015 0.00028
Cl8 0.00019 0.00026 0.00054
Cl9 0.00020 0.00040 -0.00008
Cl10 -0.00206 -0.00132 0.00242
Cl11 -0.00038 0.00001 0.00008
Cl12 -0.00005 -0.00002 -0.00135
Cl13 0.00062 0.00018 -0.00067
Cl14 0.00019 -0.00016 0.00026
Cl15 0.00088 0.00093 0.00010
Cl16 0.00062 -0.00022 0.00023
Cl17 0.00045 0.00005 -0.00091
Cl18 0.00020 -0.00002 0.00136
Cl19 -0.00180 0.00185 0.00049
Cl20 -0.00154 0.00078 -0.00252
Cl21 0.00051 -0.00047 0.00092
Cl22 -0.00051 0.00056 0.00029
Cl23 0.00002 -0.00001 -0.00320
Cl24 -0.00007 -0.00013 0.00036
Cl25 0.00014 0.00012 0.00020
Cl26 -0.00053 -0.00042 0.00040
Cl27 -0.00009 -0.00052 -0.00013
Cl28 -0.00174 -0.00133 -0.00225
Cl29 0.00035 -0.00024 0.00037
Cl30 0.00062 -0.00014 -0.00059
Cl31 0.00011 0.00040 0.00111
Cl32 -0.00012 0.00011 0.00013
Cl33 -0.00097 -0.00083 0.00016
Cl34 -0.00044 0.00016 -0.00051
Cl35 -0.00032 0.00035 0.00008
Cl36 -0.00018 0.00009 0.00016
Ca1 -0.00539 0.00008 -0.00024
Ca2 -0.00042 0.00031 0.00058
Sr1 0.00281 -0.00061 0.00010
Sr2 0.00005 0.00014 -0.00011
Cs1 0.00019 -0.00003 0.00043
Cs2 0.01342 0.00047 -0.00042
Cs3 0.00030 0.00016 -0.00006
Cs4 -0.00032 -0.00005 0.00044
Cs5 -0.00017 0.00015 -0.00047
Cs6 -0.00006 -0.00013 -0.00063
Cs7 -0.00006 -0.00001 0.00038
Cs8 -0.00198 0.00008 -0.00036
Cs9 -0.00024 0.00005 -0.00012
Cs10 -0.00015 0.00000 0.00048
Cs11 0.00022 0.00017 -0.00046
Cs12 -0.00001 -0.00011 -0.00060
Eu1 -0.00014 -0.00006 0.00050
Eu2 0.00016 -0.00008 0.00063
Hg1 -0.00042 -0.00020 0.00063
Hg2 0.00013 0.00043 -0.00124
Hg3 0.00039 -0.00032 0.00115
Hg4 0.00193 -0.00176 0.00120
Pb1 -0.00407 0.00016 0.00011
Pb2 0.00190 0.00089 -0.00044

Cs2 moved by 0.00001 0.01500 0.00000; energy -214750.446939
Cl1 -0.00039 0.00040 0.00032
Cl2 -0.00089 0.00171 0.00301
Cl3 0.00052 -0.00055 -0.00078
Cl4 0.00060 -0.00064 -0.00003
Cl5 0.00008 -0.00002 -0.00225
Cl6 0.00005 0.00009 0.00061
Cl7 -0.00020 -0.00015 0.00027
Cl8 0.00019 0.00026 0.00054
Cl9 0.00020 0.00040 -0.00008
Cl10 0.00108 0.00177 -0.00227
Cl11 -0.00013 -0.00032 0.00007
Cl12 -0.00005 -0.00002 -0.00135
Cl13 -0.00007 -0.00046 0.00077
Cl14 0.00018 -0.00017 0.00026
Cl15 0.00088 0.00093 0.00010
Cl16 0.00061 -0.00022 0.00023
Cl17 0.00042 0.00015 -0.00093
Cl18 0.00020 -0.00002 0.00136
Cl19 -0.00180 0.00185 0.00049
Cl20 -0.00111 0.00122 -0.00255
Cl21 0.00067 -0.00017 0.00092
Cl22 -0.00051 0.00056 0.00029
Cl23 0.00002 -0.00001 -0.00320
Cl24 -0.00010 0.00152 0.00034
Cl25 0.00014 0.00012 0.00020
Cl26 -0.00053 -0.00042 0.00040
Cl27 -0.00009 -0.00052 -0.00013
Cl28 0.00142 0.00178 0.00247
Cl29 -0.00005 0.00005 0.00037
Cl30 0.00062 -0.00014 -0.00059
Cl31 -0.00055 -0.00026 -0.00032
Cl32 -0.00013 0.00010 0.00013
Cl33 -0.00097 -0.00083 0.00016
Cl34 -0.00044 0.00015 -0.00050
Cl35 -0.00023 0.00032 0.00010
Cl36 -0.00018 0.00009 0.00016
Ca1 0.00043 -0.00252 -0.00031
Ca2 -0.00042 0.00031 0.00058
Sr1 0.00012 0.00572 0.00017
Sr2 0.00005 0.00014 -0.00011
Cs1 0.00019 -0.00003 0.00043
Cs2 -0.00044 -0.01397 -0.00046
Cs3 -0.00020 -0.00031 -0.00006
Cs4 -0.00032 -0.00005 0.00044
Cs5 -0.00001 0.00031 -0.00047
Cs6 -0.00006 -0.00013 -0.00063
Cs7 -0.00006 -0.00001 0.00038
Cs8 -0.00006 0.00200 -0.00036
Cs9 0.00005 0.00035 -0.00012
Cs10 -0.00015 0.00000 0.00048
Cs11 0.00013 0.00009 -0.00046
Cs12 -0.00001 -0.00011 -0.00060
Eu1 -0.00015 -0.00006 0.00050
Eu2 0.00016 -0.00007 0.00064
Hg1 -0.00042 -0.00020 0.00063
Hg2 0.00013 0.00043 -0.00123
Hg3 0.00039 -0.00032 0.00115
Hg4 0.00193 -0.00176 0.00120
Pb1 -0.00036 -0.00240 0.00018
Pb2 -0.00057 0.00412 -0.00051

Cs2 moved by -0.00001 -0.01500 0.00000; energy -214750.446937
Cl1 -0.00039 0.00040 0.00032
Cl2 0.00113 -0.00119 -0.00257
Cl3 -0.00067 -0.00005 0.00087
Cl4 0.00060 -0.00064 -0.00003
Cl5 0.00008 -0.00002 -0.00225
Cl6 0.00003 -0.00012 0.00061
Cl7 -0.00019 -0.00015 0.00028
Cl8 0.00019 0.00026 0.00054
Cl9 0.00020 0.00040 -0.00009
Cl10 -0.00129 -0.00204 0.00229
Cl11 -0.00014 0.00013 0.00007
Cl12 -0.00005 -0.00002 -0.00135
Cl13 0.00057 0.00023 -0.00066
Cl14 0.00019 -0.00017 0.00025
Cl15 0.00088 0.00093 0.00010
Cl16 0.00062 -0.00022 0.00023
Cl17 0.00026 -0.00008 -0.00093
Cl18 0.00020 -0.00002 0.00136
Cl19 -0.00180 0.00185 0.00049
Cl20 0.00089 -0.00165 0.00295
Cl21 -0.00053 0.00034 -0.00073
Cl22 -0.00051 0.00056 0.00029
Cl23 0.00002 -0.00001 -0.00320
Cl24 0.00001 -0.00174 0.00034
Cl25 0.00015 0.00012 0.00020
Cl26 -0.00053 -0.00042 0.00040
Cl27 -0.00008 -0.00053 -0.00012
Cl28 -0.00098 -0.00204 -0.00211
Cl29 0.00018 -0.00051 0.00037
Cl30 0.00062 -0.00014 -0.00059
Cl31 0.00009 0.00043 0.00110
Cl32 -0.00012 0.00011 0.00013
Cl33 -0.00097 -0.00083 0.00016
Cl34 -0.00043 0.00016 -0.00051
Cl35 -0.00022 0.00051 0.00010
Cl36 -0.00018 0.00009 0.00016
Ca1 -0.00123 0.00284 -0.00031
Ca2 -0.00042 0.00031 0.00058
Sr1 0.00001 -0.00540 0.00016
Sr2 0.00006 0.00015 -0.00011
Cs1 0.00019 -0.00003 0.00043
Cs2 0.00043 0.01403 -0.00035
Cs3 0.00006 0.00037 -0.00006
Cs4 -0.00032 -0.00005 0.00044
Cs5 -0.00002 0.00001 -0.00047
Cs6 -0.00006 -0.00013 -0.00063
Cs7 -0.00006 -0.00001 0.00038
Cs8 -0.00005 -0.00185 -0.00036
Cs9 0.00005 -0.00024 -0.00012
Cs10 -0.00015 0.00000 0.00048
Cs11 -0.00010 0.00049 -0.00046
Cs12 -0.00001 -0.00011 -0.00060
Eu1 -0.00014 -0.00007 0.00050
Eu2 0.00015 -0.00008 0.00064
Hg1 -0.00042 -0.00020 0.00063
Hg2 0.00013 0.00043 -0.00124
Hg3 0.00039 -0.00032 0.00115
Hg4 0.00193 -0.00176 0.00120
Pb1 0.00209 0.00263 0.00017
Pb2 -0.00049 -0.00480 -0.00049

Cs2 moved by 0.00001 0.00000 0.01500; energy -214750.446801
Cl1 -0.00045 0.00046 -0.00016
Cl2 -0.00231 0.00276 0.00707
Cl3 0.00094 -0.00129 0.00068
Cl4 0.00059 -0.00064 -0.00051
Cl5 0.00008 -0.00002 -0.00350
Cl6 0.00005 -0.00001 0.00810
Cl7 -0.00020 -0.00016 -0.00047
Cl8 0.00025 0.00032 0.00004
Cl9 0.00024 0.00037 -0.00083
Cl10 -0.00239 -0.00246 0.00581
Cl11 -0.00013 -0.00009 -0.00086
Cl12 -0.00005 -0.00001 -0.00277
Cl13 0.00105 0.00064 0.00033
Cl14 0.00023 -0.00020 -0.00052
Cl15 0.00087 0.00092 -0.00038
Cl16 0.00062 -0.00023 -0.00047
Cl17 0.00034 0.00004 -0.00162
Cl18 0.00019 -0.00002 0.00001
Cl19 -0.00175 0.00179 0.00001
Cl20 0.00231 -0.00267 0.00700
Cl21 -0.00095 0.00108 0.00073
Cl22 -0.00050 0.00055 -0.00019
Cl23 0.00002 -0.00001 -0.00439
Cl24 -0.00004 -0.00010 0.00809
Cl25 0.00015 0.00013 -0.00054
Cl26 -0.00059 -0.00048 -0.00010
Cl27 -0.00012 -0.00049 -0.00087
Cl28 0.00254 0.00221 0.00600
Cl29 0.00006 -0.00023 -0.00076
Cl30 0.00062 -0.00014 -0.00203
Cl31 -0.00103 -0.00066 0.00065
Cl32 -0.00017 0.00014 -0.00065
Cl33 -0.00097 -0.00082 -0.00032
Cl34 -0.00044 0.00016 -0.00120
Cl35 -0.00022 0.00041 -0.00061
Cl36 -0.00018 0.00009 -0.00123
Ca1 -0.00041 0.00015 -0.00241
Ca2 -0.00041 0.00031 0.00233
Sr1 0.00006 0.00017 -0.00178
Sr2 0.00006 0.00014 0.00165
Cs1 0.00019 -0.00003 0.00110
Cs2 -0.00003 -0.00002 -0.03191
Cs3 -0.00007 0.00003 0.00176
Cs4 -0.00032 -0.00005 0.00132
Cs5 -0.00001 0.00016 0.00055
Cs6 -0.00006 -0.00013 0.00024
Cs7 -0.00006 -0.00001 0.00105
Cs8 -0.00006 0.00007 -0.00504
Cs9 0.00005 0.00005 0.00091
Cs10 -0.00015 0.00000 0.00136
Cs11 0.00002 0.00029 0.00114
Cs12 -0.00001 -0.00011 0.00027
Eu1 -0.00014 -0.00006 0.00228
Eu2 0.00016 -0.00008 0.00239
Hg1 -0.00042 -0.00020 0.00219
Hg2 0.00013 0.00043 0.00038
Hg3 0.00039 -0.00032 0.00282
Hg4 0.00193 -0.00176 0.00278
Pb1 0.00085 0.00012 -0.00229
Pb2 -0.00053 -0.00035 -0.00262

Cs2 moved by -0.00001 0.00000 -0.01500; energy -214750.446811
Cl1 -0.00034 0.00034 0.00080
Cl2 0.00271 -0.00241 -0.00692
Cl3 -0.00110 0.00066 -0.00056
Cl4 0.00061 -0.00065 0.00045
Cl5 0.00008 -0.00002 -0.00099
Cl6 0.00003 -0.00002 -0.00692
Cl7 -0.00019 -0.00014 0.00101
Cl8 0.00013 0.00020 0.00105
Cl9 0.00016 0.00044 0.00066
Cl10 0.00204 0.00206 -0.00560
Cl11 -0.00013 -0.00009 0.00101
Cl12 -0.00005 -0.00002 0.00008
Cl13 -0.00055 -0.00089 -0.00022
Cl14 0.00014 -0.00013 0.00102
Cl15 0.00089 0.00094 0.00058
Cl16 0.00062 -0.00022 0.00092
Cl17 0.00034 0.00004 -0.00025
Cl18 0.00020 -0.00002 0.00271
Cl19 -0.00186 0.00191 0.00097
Cl20 -0.00269 0.00241 -0.00689
Cl21 0.00109 -0.00087 -0.00051
Cl22 -0.00051 0.00057 0.00077
Cl23 0.00003 -0.00001 -0.00200
Cl24 -0.00006 -0.00011 -0.00744
Cl25 0.00014 0.00011 0.00093
Cl26 -0.00047 -0.00036 0.00091
Cl27 -0.00005 -0.00057 0.00062
Cl28 -0.00195 -0.00234 -0.00545
Cl29 0.00006 -0.00023 0.00150
Cl30 0.00062 -0.00014 0.00085
Cl31 0.00056 0.00085 0.00012
Cl32 -0.00008 0.00007 0.00089
Cl33 -0.00098 -0.00084 0.00064
Cl34 -0.00044 0.00016 0.00019
Cl35 -0.00022 0.00041 0.00077
Cl36 -0.00018 0.00009 0.00157
Ca1 -0.00040 0.00016 0.00183
Ca2 -0.00042 0.00031 -0.00118
Sr1 0.00006 0.00016 0.00202
Sr2 0.00005 0.00014 -0.00189
Cs1 0.00019 -0.00003 -0.00023
Cs2 0.00001 0.00009 0.03132
Cs3 -0.00007 0.00003 -0.00185
Cs4 -0.00032 -0.00005 -0.00045
Cs5 -0.00002 0.00016 -0.00150
Cs6 -0.00006 -0.00013 -0.00151
Cs7 -0.00006 -0.00001 -0.00027
Cs8 -0.00005 0.00007 0.00432
Cs9 0.00005 0.00005 -0.00113
Cs10 -0.00015 0.00000 -0.00042
Cs11 0.00001 0.00028 -0.00207
Cs12 -0.00002 -0.00011 -0.00148
Eu1 -0.00015 -0.00006 -0.00134
Eu2 0.00015 -0.00008 -0.00119
Hg1 -0.00042 -0.00020 -0.00091
Hg2 0.00013 0.00043 -0.00285
Hg3 0.00039 -0.00032 -0.00054
Hg4 0.00193 -0.00176 -0.00040
Pb1 0.00088 0.00011 0.00267
Pb2 -0.00053 -0.00033 0.00176

Cs3 moved by 0.01500 0.00000 -0.00001; energy -214750.446937
Cl1 -0.00039 0.00040 0.00032
Cl2 0.00011 0.00027 0.00025
Cl3 -0.00050 0.00027 -0.00078
Cl4 0.00059 -0.00064 -0.00003
Cl5 0.00008 -0.00002 -0.00225
Cl6 0.00027 -0.00011 0.00060
Cl7 -0.00070 -0.00063 0.00109
Cl8 0.00019 0.00026 0.00054
Cl9 0.00020 0.00040 -0.00008
Cl10 0.00186 0.00104 0.00232
Cl11 0.00164 -0.00007 0.00007
Cl12 -0.00005 -0.00002 -0.00135
Cl13 0.00026 -0.00012 0.00005
Cl14 0.00189 -0.00116 -0.00218
Cl15 0.00089 0.00093 0.00010
Cl16 0.00062 -0.00022 0.00023
Cl17 0.00034 0.00004 -0.00092
Cl18 0.00033 0.00007 0.00136
Cl19 -0.00180 0.00185 0.00049
Cl20 -0.00010 -0.00023 0.00023
Cl21 -0.00032 0.00069 0.00092
Cl22 -0.00051 0.00056 0.00029
Cl23 0.00002 -0.00001 -0.00320
Cl24 -0.00033 -0.00010 0.00034
Cl25 -0.00035 -0.00037 -0.00062
Cl26 -0.00053 -0.00042 0.00040
Cl27 -0.00008 -0.00053 -0.00012
Cl28 0.00218 0.00103 -0.00227
Cl29 -0.00017 -0.00024 0.00036
Cl30 0.00062 -0.00014 -0.00059
Cl31 -0.00024 0.00009 0.00039
Cl32 0.00161 -0.00091 0.00262
Cl33 -0.00097 -0.00083 0.00016
Cl34 -0.00044 0.00016 -0.00050
Cl35 -0.00022 0.00041 0.00009
Cl36 -0.00033 0.00008 0.00016
Ca1 0.00465 0.00023 -0.00036
Ca2 -0.00042 0.00031 0.00058
Sr1 -0.00263 0.00093 0.00014
Sr2 -0.00208 -0.00076 -0.00012
Cs1 0.00019 -0.00003 0.00043
Cs2 -0.00037 -0.00009 -0.00038
Cs3 -0.01413 -0.00039 -0.00004
Cs4 -0.00032 -0.00005 0.00044
Cs5 -0.00002 0.00016 -0.00047
Cs6 -0.00029 0.00001 -0.00064
Cs7 -0.00006 -0.00001 0.00038
Cs8 0.00024 0.00007 -0.00036
Cs9 0.00200 0.00005 -0.00012
Cs10 -0.00015 0.00000 0.00048
Cs11 0.00002 0.00029 -0.00046
Cs12 0.00017 -0.00011 -0.00060
Eu1 0.00483 -0.00013 0.00055
Eu2 0.00015 -0.00008 0.00064
Hg1 -0.00041 -0.00019 0.00063
Hg2 0.00012 0.00043 -0.00123
Hg3 0.00039 -0.00032 0.00115
Hg4 0.00193 -0.00176 0.00120
Pb1 0.00085 0.00011 0.00016
Pb2 -0.00052 -0.00034 -0.00045

Cs3 moved by -0.01500 0.00000 0.00001; energy -214750.446938
Cl1 -0.00039 0.00040 0.00032
Cl2 0.00011 0.00027 0.00025
Cl3 0.00032 -0.00090 0.00087
Cl4 0.00060 -0.00064 -0.00003
Cl5 0.00008 -0.00002 -0.00225
Cl6 -0.00019 0.00008 0.00060
Cl7 0.00029 0.00034 -0.00055
Cl8 0.00019 0.00026 0.00054
Cl9 0.00020 0.00040 -0.00008
Cl10 -0.00208 -0.00131 -0.00246
Cl11 -0.00191 -0.00012 0.00007
Cl12 -0.00005 -0.00002 -0.00135
Cl13 0.00026 -0.00012 0.00006
Cl14 -0.00155 0.00085 0.00275
Cl15 0.00088 0.00093 0.00010
Cl16 0.00062 -0.00022 0.00023
Cl17 0.00034 0.00004 -0.00092
Cl18 0.00006 -0.00010 0.00136
Cl19 -0.00180 0.00185 0.00049
Cl20 -0.00010 -0.00022 0.00023
Cl21 0.00049 -0.00048 -0.00073
Cl22 -0.00050 0.00056 0.00029
Cl23 0.00003 -0.00001 -0.00320
Cl24 0.00023 -0.00012 0.00034
Cl25 0.00065 0.00060 0.00101
Cl26 -0.00053 -0.00042 0.00040
Cl27 -0.00008 -0.00053 -0.00012
Cl28 -0.00173 -0.00129 0.00247
Cl29 0.00032 -0.00023 0.00036
Cl30 0.00062 -0.00014 -0.00059
Cl31 -0.00024 0.00010 0.00038
Cl32 -0.00183 0.00109 -0.00229
Cl33 -0.00098 -0.00083 0.00016
Cl34 -0.00044 0.00016 -0.00050
Cl35 -0.00022 0.00041 0.00009
Cl36 -0.00003 0.00010 0.00016
Ca1 -0.00546 0.00009 -0.00033
Ca2 -0.00042 0.00031 0.00058
Sr1 0.00276 -0.00060 0.00013
Sr2 0.00219 0.00104 -0.00012
Cs1 0.00019 -0.00003 0.00043
Cs2 0.00036 0.00016 -0.00038
Cs3 0.01401 0.00044 -0.00003
Cs4 -0.00032 -0.00005 0.00044
Cs5 -0.00002 0.00016 -0.00047
Cs6 0.00018 -0.00027 -0.00064
Cs7 -0.00006 -0.00001 0.00038
Cs8 -0.00035 0.00007 -0.00036
Cs9 -0.00190 0.00006 -0.00012
Cs10 -0.00015 0.00000 0.00048
Cs11 0.00002 0.00029 -0.00046
Cs12 -0.00020 -0.00012 -0.00060
Eu1 -0.00512 0.00001 0.00055
Eu2 0.00015 -0.00008 0.00064
Hg1 -0.00043 -0.00020 0.00063
Hg2 0.00014 0.00043 -0.00123
Hg3 0.00039 -0.00032 0.00115
Hg4 0.00193 -0.00176 0.00120
Pb1 0.00087 0.00012 0.00016
Pb2 -0.00054 -0.00034 -0.00046

Cs3 moved by 0.00001 0.01500 0.00000; energy -214750.446935
Cl1 -0.00039 0.00040 0.00032
Cl2 0.00011 0.00027 0.00025
Cl3 0.00051 -0.00056 0.00086
Cl4 0.00060 -0.00065 -0.00003
Cl5 0.00008 -0.00002 -0.00225
Cl6 0.00004 -0.00023 0.00061
Cl7 -0.00073 -0.00061 0.00108
Cl8 0.00019 0.00026 0.00054
Cl9 0.00020 0.00040 -0.00008
Cl10 0.00109 0.00176 0.00221
Cl11 -0.00015 -0.00037 0.00008
Cl12 -0.00005 -0.00002 -0.00135
Cl13 0.00025 -0.00012 0.00005
Cl14 -0.00075 0.00165 0.00278
Cl15 0.00088 0.00093 0.00010
Cl16 0.00062 -0.00022 0.00023
Cl17 0.00034 0.00004 -0.00093
Cl18 0.00019 -0.00016 0.00136
Cl19 -0.00180 0.00185 0.00049
Cl20 -0.00010 -0.00023 0.00023
Cl21 0.00065 -0.00017 -0.00072
Cl22 -0.00051 0.00055 0.00029
Cl23 0.00002 -0.00001 -0.00320
Cl24 -0.00016 0.00017 0.00034
Cl25 -0.00040 -0.00033 -0.00061
Cl26 -0.00053 -0.00042 0.00040
Cl27 -0.00008 -0.00053 -0.00012
Cl28 0.00140 0.00176 -0.00215
Cl29 0.00007 0.00149 0.00037
Cl30 0.00062 -0.00014 -0.00059
Cl31 -0.00024 0.00009 0.00039
Cl32 -0.00103 0.00189 -0.00233
Cl33 -0.00097 -0.00082 0.00016
Cl34 -0.00044 0.00016 -0.00050
Cl35 -0.00022 0.00041 0.00009
Cl36 -0.00008 0.00024 0.00016
Ca1 0.00041 -0.00251 -0.00028
Ca2 -0.00042 0.00031 0.00058
Sr1 0.00012 0.00556 0.00007
Sr2 -0.00002 0.00482 -0.00006
Cs1 0.00019 -0.00003 0.00043
Cs2 -0.00014 -0.00030 -0.00038
Cs3 -0.00049 -0.01448 -0.00007
Cs4 -0.00032 -0.00005 0.00044
Cs5 -0.00002 0.00016 -0.00047
Cs6 0.00009 -0.00037 -0.00063
Cs7 -0.00006 -0.00001 0.00038
Cs8 -0.00006 0.00037 -0.00036
Cs9 0.00005 0.00200 -0.00012
Cs10 -0.00015 0.00000 0.00048
Cs11 0.00002 0.00029 -0.00046
Cs12 -0.00001 0.00007 -0.00060
Eu1 -0.00113 -0.00233 0.00049
Eu2 0.00015 -0.00008 0.00064
Hg1 -0.00042 -0.00021 0.00063
Hg2 0.00013 0.00044 -0.00124
Hg3 0.00039 -0.00032 0.00115
Hg4 0.00193 -0.00176 0.00120
Pb1 0.00086 0.00012 0.00016
Pb2 -0.00053 -0.00035 -0.00046

Cs3 moved by -0.00001 -0.01500 0.00000; energy -214750.446934
Cl1 -0.00039 0.00040 0.00032
Cl2 0.00011 0.00027 0.00025
Cl3 -0.00066 -0.00004 -0.00077
Cl4 0.00060 -0.00064 -0.00003
Cl5 0.00008 -0.00002 -0.00225
Cl6 0.00003 0.00020 0.00061
Cl7 0.00034 0.00029 -0.00054
Cl8 0.00019 0.00026 0.00054
Cl9 0.00020 0.00040 -0.00008
Cl10 -0.00129 -0.00203 -0.00234
Cl11 -0.00012 0.00017 0.00008
Cl12 -0.00005 -0.00002 -0.00135
Cl13 0.00026 -0.00012 0.00006
Cl14 0.00109 -0.00196 -0.00221
Cl15 0.00088 0.00092 0.00010
Cl16 0.00062 -0.00022 0.00023
Cl17 0.00034 0.00004 -0.00092
Cl18 0.00020 0.00012 0.00136
Cl19 -0.00180 0.00185 0.00049
Cl20 -0.00009 -0.00022 0.00023
Cl21 -0.00051 0.00035 0.00091
Cl22 -0.00051 0.00056 0.00029
Cl23 0.00002 -0.00001 -0.00320
Cl24 0.00007 -0.00039 0.00034
Cl25 0.00067 0.00058 0.00101
Cl26 -0.00053 -0.00042 0.00040
Cl27 -0.00008 -0.00053 -0.00012
Cl28 -0.00095 -0.00202 0.00236
Cl29 0.00006 -0.00195 0.00037
Cl30 0.00062 -0.00014 -0.00059
Cl31 -0.00023 0.00009 0.00038
Cl32 0.00081 -0.00171 0.00265
Cl33 -0.00097 -0.00084 0.00016
Cl34 -0.00044 0.00016 -0.00050
Cl35 -0.00022 0.00041 0.00009
Cl36 -0.00028 -0.00006 0.00017
Ca1 -0.00122 0.00283 -0.00028
Ca2 -0.00042 0.00031 0.00058
Sr1 0.00000 -0.00523 0.00007
Sr2 0.00013 -0.00454 -0.00006
Cs1 0.00019 -0.00003 0.00043
Cs2 0.00012 0.00037 -0.00038
Cs3 0.00035 0.01453 -0.00002
Cs4 -0.00032 -0.00005 0.00044
Cs5 -0.00002 0.00016 -0.00047
Cs6 -0.00020 0.00011 -0.00064
Cs7 -0.00006 -0.00001 0.00038
Cs8 -0.00006 -0.00022 -0.00036
Cs9 0.00006 -0.00190 -0.00012
Cs10 -0.00015 0.00000 0.00048
Cs11 0.00002 0.00029 -0.00046
Cs12 -0.00002 -0.00030 -0.00060
Eu1 0.00084 0.00220 0.00049
Eu2 0.00015 -0.00008 0.00063
Hg1 -0.00042 -0.00018 0.00063
Hg2 0.00012 0.00042 -0.00124
Hg3 0.00039 -0.00032 0.00115
Hg4 0.00193 -0.00176 0.00120
Pb1 0.00087 0.00011 0.00016
Pb2 -0.00053 -0.00033 -0.00046

Cs3 moved by 0.00001 0.00000 0.01500; energy -214750.446804
Cl1 -0.00045 0.00046 -0.00020
Cl2 0.00013 0.00023 -0.00036
Cl3 -0.00110 0.00067 0.00060
Cl4 0.00063 -0.00063 -0.00058
Cl5 0.00008 -0.00002 -0.00363
Cl6 0.00004 -0.00002 -0.00084
Cl7 0.00072 0.00076 0.00082
Cl8 0.00025 0.00032 0.00000
Cl9 0.00021 0.00040 -0.00085
Cl10 0.00205 0.00205 0.00546
Cl11 -0.00013 -0.00009 0.00720
Cl12 -0.00005 -0.00001 -0.00293
Cl13 0.00025 -0.00011 -0.00053
Cl14 -0.00226 0.00231 0.00741
Cl15 0.00091 0.00091 -0.00046
Cl16 0.00062 -0.00023 -0.00054
Cl17 0.00034 0.00004 -0.00284
Cl18 0.00020 -0.00002 0.00010
Cl19 -0.00175 0.00179 -0.00003
Cl20 -0.00012 -0.00019 -0.00038
Cl21 0.00110 -0.00088 0.00064
Cl22 -0.00054 0.00054 -0.00026
Cl23 0.00002 -0.00001 -0.00450
Cl24 -0.00005 -0.00011 -0.00124
Cl25 -0.00077 -0.00079 0.00075
Cl26 -0.00059 -0.00048 -0.00014
Cl27 -0.00009 -0.00053 -0.00089
Cl28 -0.00190 -0.00230 0.00561
Cl29 0.00007 -0.00023 0.00771
Cl30 0.00062 -0.00014 -0.00217
Cl31 -0.00023 0.00008 -0.00020
Cl32 0.00233 -0.00237 0.00727
Cl33 -0.00100 -0.00081 -0.00040
Cl34 -0.00044 0.00017 -0.00127
Cl35 -0.00022 0.00041 -0.00173
Cl36 -0.00018 0.00009 -0.00100
Ca1 -0.00041 0.00016 -0.00220
Ca2 -0.00041 0.00031 0.00257
Sr1 0.00006 0.00016 -0.00145
Sr2 0.00005 0.00014 -0.00152
Cs1 0.00019 -0.00003 0.00116
Cs2 -0.00001 0.00004 0.00142
Cs3 -0.00011 0.00000 -0.03183
Cs4 -0.00032 -0.00005 0.00139
Cs5 -0.00002 0.00016 0.00058
Cs6 -0.00006 -0.00013 0.00084
Cs7 -0.00006 -0.00001 0.00112
Cs8 -0.00006 0.00007 0.00066
Cs9 0.00005 0.00005 -0.00498
Cs10 -0.00015 0.00000 0.00143
Cs11 0.00002 0.00029 0.00059
Cs12 -0.00001 -0.00011 0.00030
Eu1 -0.00015 -0.00006 -0.00124
Eu2 0.00016 -0.00008 0.00265
Hg1 -0.00042 -0.00020 0.00233
Hg2 0.00013 0.00043 0.00047
Hg3 0.00039 -0.00032 0.00300
Hg4 0.00193 -0.00176 0.00294
Pb1 0.00087 0.00012 0.00243
Pb2 -0.00053 -0.00034 0.00174

Cs3 moved by -0.00001 0.00000 -0.01500; energy -214750.446807
Cl1 -0.00034 0.00034 0.00085
Cl2 0.00009 0.00031 0.00087
Cl3 0.00094 -0.00130 -0.00053
Cl4 0.00057 -0.00066 0.00051
Cl5 0.00008 -0.00002 -0.00086
Cl6 0.00004 -0.00001 0.00201
Cl7 -0.00111 -0.00105 -0.00026
Cl8 0.00013 0.00020 0.00110
Cl9 0.00019 0.00040 0.00068
Cl10 -0.00239 -0.00244 -0.00578
Cl11 -0.00014 -0.00009 -0.00705
Cl12 -0.00005 -0.00002 0.00024
Cl13 0.00026 -0.00013 0.00064
Cl14 0.00245 -0.00247 -0.00654
Cl15 0.00085 0.00094 0.00066
Cl16 0.00061 -0.00021 0.00099
Cl17 0.00034 0.00004 0.00097
Cl18 0.00020 -0.00002 0.00263
Cl19 -0.00186 0.00191 0.00102
Cl20 -0.00008 -0.00026 0.00086
Cl21 -0.00095 0.00109 -0.00048
Cl22 -0.00047 0.00057 0.00083
Cl23 0.00003 -0.00001 -0.00189
Cl24 -0.00005 -0.00011 0.00189
Cl25 0.00105 0.00102 -0.00034
Cl26 -0.00047 -0.00036 0.00096
Cl27 -0.00007 -0.00053 0.00064
Cl28 0.00248 0.00216 -0.00559
Cl29 0.00006 -0.00023 -0.00697
Cl30 0.00062 -0.00014 0.00100
Cl31 -0.00024 0.00010 0.00098
Cl32 -0.00239 0.00240 -0.00666
Cl33 -0.00094 -0.00085 0.00072
Cl34 -0.00044 0.00015 0.00026
Cl35 -0.00022 0.00041 0.00189
Cl36 -0.00018 0.00009 0.00134
Ca1 -0.00040 0.00016 0.00164
Ca2 -0.00042 0.00031 -0.00143
Sr1 0.00006 0.00016 0.00173
Sr2 0.00006 0.00014 0.00128
Cs1 0.00019 -0.00003 -0.00030
Cs2 -0.00001 0.00003 -0.00220
Cs3 -0.00003 0.00006 0.03154
Cs4 -0.00032 -0.00005 -0.00052
Cs5 -0.00002 0.00016 -0.00152
Cs6 -0.00006 -0.00013 -0.00210
Cs7 -0.00006 -0.00001 -0.00035
Cs8 -0.00006 0.00007 -0.00138
Cs9 0.00006 0.00005 0.00475
Cs10 -0.00015 0.00000 -0.00049
Cs11 0.00001 0.00029 -0.00152
Cs12 -0.00002 -0.00011 -0.00150
Eu1 -0.00014 -0.00006 0.00217
Eu2 0.00015 -0.00008 -0.00141
Hg1 -0.00042 -0.00020 -0.00106
Hg2 0.00013 0.00043 -0.00295
Hg3 0.00039 -0.00032 -0.00071
Hg4 0.00193 -0.00176 -0.00055
Pb1 0.00086 0.00011 -0.00208
Pb2 -0.00053 -0.00034 -0.00261

Cs4 moved by 0.01500 0.00000 -0.00001; energy -214750.446944
Cl1 -0.00016 0.00129 0.00100
Cl2 0.00011 0.00027 0.00024
Cl3 -0.00008 -0.00031 0.00005
Cl4 0.00059 -0.00064 -0.00003
Cl5 0.00033 0.00003 -0.00225
Cl6 0.00004 -0.00001 0.00060
Cl7 -0.00020 -0.00015 0.00028
Cl8 0.00146 -0.00003 0.00126
Cl9 -0.00024 0.00098 0.00076
Cl10 -0.00009 -0.00012 -0.00003
Cl11 -0.00013 -0.00009 0.00007
Cl12 0.00155 -0.00023 -0.00137
Cl13 0.00026 -0.00011 0.00004
Cl14 0.00018 -0.00017 0.00026
Cl15 0.00089 0.00093 0.00010
Cl16 0.00212 0.00039 -0.00135
Cl17 0.00055 -0.00006 -0.00092
Cl18 0.00020 -0.00002 0.00136
Cl19 -0.00152 0.00271 -0.00018
Cl20 -0.00010 -0.00022 0.00024
Cl21 0.00007 0.00010 0.00009
Cl22 -0.00051 0.00056 0.00029
Cl23 -0.00016 0.00006 -0.00321
Cl24 -0.00005 -0.00011 0.00034
Cl25 0.00014 0.00012 0.00020
Cl26 0.00077 -0.00073 -0.00036
Cl27 -0.00049 0.00007 -0.00098
Cl28 0.00021 -0.00015 0.00014
Cl29 0.00006 -0.00023 0.00037
Cl30 0.00081 -0.00006 -0.00054
Cl31 -0.00023 0.00010 0.00039
Cl32 -0.00012 0.00011 0.00013
Cl33 -0.00096 -0.00082 0.00016
Cl34 0.00107 0.00073 0.00104
Cl35 -0.00048 0.00043 0.00009
Cl36 -0.00018 0.00009 0.00016
Ca1 -0.00040 0.00016 -0.00030
Ca2 0.00404 0.00032 0.00065
Sr1 0.00006 0.00016 0.00012
Sr2 0.00006 0.00014 -0.00011
Cs1 -0.00016 -0.00003 0.00043
Cs2 -0.00001 0.00003 -0.00038
Cs3 -0.00007 0.00003 -0.00006
Cs4 -0.01295 -0.00285 0.00051
Cs5 -0.00036 0.00001 -0.00048
Cs6 -0.00006 -0.00013 -0.00063
Cs7 0.00025 0.00006 0.00038
Cs8 -0.00006 0.00007 -0.00036
Cs9 0.00005 0.00005 -0.00012
Cs10 0.00184 0.00004 0.00048
Cs11 0.00029 0.00029 -0.00046
Cs12 -0.00001 -0.00011 -0.00060
Eu1 -0.00015 -0.00006 0.00050
Eu2 -0.00240 0.00083 0.00062
Hg1 -0.00044 -0.00019 0.00063
Hg2 0.00015 0.00044 -0.00124
Hg3 -0.00220 -0.00084 0.00117
Hg4 0.00628 -0.00275 0.00112
Pb1 0.00087 0.00011 0.00015
Pb2 -0.00054 -0.00034 -0.00046

Cs4 moved by -0.01500 0.00000 0.00001; energy -214750.446953
Cl1 -0.00068 -0.00050 -0.00039
Cl2 0.00011 0.00027 0.00026
Cl3 -0.00008 -0.00031 0.00005
Cl4 0.00061 -0.00065 -0.00003
Cl5 -0.00018 -0.00007 -0.00225
Cl6 0.00004 -0.00001 0.00060
Cl7 -0.00020 -0.00015 0.00027
Cl8 -0.00111 0.00058 -0.00022
Cl9 0.00062 -0.00019 -0.00094
Cl10 -0.00009 -0.00012 -0.00003
Cl11 -0.00013 -0.00009 0.00007
Cl12 -0.00165 0.00020 -0.00135
Cl13 0.00025 -0.00012 0.00006
Cl14 0.00018 -0.00017 0.00025
Cl15 0.00087 0.00092 0.00010
Cl16 -0.00093 -0.00085 0.00187
Cl17 0.00013 0.00014 -0.00093
Cl18 0.00019 -0.00002 0.00136
Cl19 -0.00204 0.00100 0.00113
Cl20 -0.00009 -0.00023 0.00022
Cl21 0.00007 0.00010 0.00009
Cl22 -0.00050 0.00055 0.00028
Cl23 0.00021 -0.00007 -0.00320
Cl24 -0.00005 -0.00011 0.00034
Cl25 0.00014 0.00012 0.00020
Cl26 -0.00180 -0.00013 0.00112
Cl27 0.00034 -0.00111 0.00073
Cl28 0.00021 -0.00015 0.00014
Cl29 0.00006 -0.00023 0.00037
Cl30 0.00044 -0.00021 -0.00060
Cl31 -0.00024 0.00009 0.00037
Cl32 -0.00012 0.00011 0.00013
Cl33 -0.00098 -0.00084 0.00016
Cl34 -0.00191 -0.00039 -0.00198
Cl35 0.00004 0.00039 0.00008
Cl36 -0.00018 0.00009 0.00016
Ca1 -0.00040 0.00016 -0.00030
Ca2 -0.00487 0.00030 0.00060
Sr1 0.00006 0.00016 0.00012
Sr2 0.00006 0.00014 -0.00011
Cs1 0.00053 -0.00003 0.00043
Cs2 -0.00001 0.00003 -0.00038
Cs3 -0.00007 0.00003 -0.00006
Cs4 0.01229 0.00275 0.00040
Cs5 0.00033 0.00031 -0.00047
Cs6 -0.00006 -0.00013 -0.00063
Cs7 -0.00037 -0.00007 0.00038
Cs8 -0.00006 0.00007 -0.00036
Cs9 0.00005 0.00005 -0.00012
Cs10 -0.00213 -0.00005 0.00048
Cs11 -0.00026 0.00029 -0.00046
Cs12 -0.00002 -0.00011 -0.00060
Eu1 -0.00015 -0.00006 0.00050
Eu2 0.00271 -0.00099 0.00063
Hg1 -0.00040 -0.00020 0.00063
Hg2 0.00011 0.00043 -0.00123
Hg3 0.00298 0.00019 0.00116
Hg4 -0.00241 -0.00077 0.00119
Pb1 0.00085 0.00012 0.00016
Pb2 -0.00052 -0.00034 -0.00045

Cs4 moved by 0.00001 0.01500 0.00000; energy -214750.446942
Cl1 -0.00017 0.00161 0.00097
Cl2 0.00011 0.00027 0.00026
Cl3 -0.00008 -0.00031 0.00005
Cl4 0.00059 -0.00064 -0.00003
Cl5 0.00000 -0.00023 -0.00225
Cl6 0.00004 -0.00001 0.00060
Cl7 -0.00020 -0.00015 0.00028
Cl8 -0.00075 0.00072 -0.00026
Cl9 0.00072 0.00007 -0.00093
Cl10 -0.00009 -0.00012 -0.00003
Cl11 -0.00013 -0.00009 0.00007
Cl12 0.00011 0.00048 -0.00132
Cl13 0.00026 -0.00012 0.00004
Cl14 0.00018 -0.00017 0.00026
Cl15 0.00088 0.00092 0.00010
Cl16 0.00132 0.00118 -0.00126
Cl17 0.00036 -0.00015 -0.00093
Cl18 0.00020 -0.00002 0.00136
Cl19 -0.00158 0.00307 -0.00017
Cl20 -0.00009 -0.00023 0.00023
Cl21 0.00007 0.00010 0.00009
Cl22 -0.00051 0.00057 0.00029
Cl23 0.00000 0.00020 -0.00320
Cl24 -0.00005 -0.00011 0.00034
Cl25 0.00014 0.00012 0.00020
Cl26 -0.00146 -0.00002 0.00116
Cl27 0.00043 -0.00089 0.00072
Cl28 0.00021 -0.00015 0.00014
Cl29 0.00006 -0.00023 0.00037
Cl30 0.00035 0.00147 -0.00061
Cl31 -0.00023 0.00010 0.00039
Cl32 -0.00012 0.00011 0.00013
Cl33 -0.00098 -0.00083 0.00016
Cl34 0.00024 0.00154 0.00095
Cl35 -0.00035 0.00067 0.00009
Cl36 -0.00018 0.00009 0.00016
Ca1 -0.00040 0.00016 -0.00030
Ca2 0.00048 -0.00211 0.00056
Sr1 0.00006 0.00016 0.00012
Sr2 0.00006 0.00014 -0.00011
Cs1 0.00019 -0.00037 0.00043
Cs2 -0.00001 0.00003 -0.00038
Cs3 -0.00007 0.00003 -0.00006
Cs4 -0.00312 -0.01336 0.00052
Cs5 -0.00017 -0.00016 -0.00048
Cs6 -0.00006 -0.00013 -0.00063
Cs7 -0.00012 0.00031 0.00038
Cs8 -0.00006 0.00007 -0.00036
Cs9 0.00005 0.00005 -0.00012
Cs10 -0.00021 0.00199 0.00048
Cs11 0.00002 0.00056 -0.00046
Cs12 -0.00001 -0.00011 -0.00060
Eu1 -0.00015 -0.00006 0.00050
Eu2 0.00018 0.00475 0.00070
Hg1 -0.00042 -0.00017 0.00063
Hg2 0.00012 0.00042 -0.00124
Hg3 0.00140 0.00375 0.00108
Hg4 0.00244 -0.00445 0.00122
Pb1 0.00086 0.00011 0.00016
Pb2 -0.00054 -0.00033 -0.00046

Cs4 moved by -0.00001 -0.01500 0.00000; energy -214750.446944
Cl1 -0.00064 -0.00084 -0.00037
Cl2 0.00011 0.00027 0.00024
Cl3 -0.00008 -0.00031 0.00005
Cl4 0.00061 -0.00065 -0.00003
Cl5 0.00016 0.00020 -0.00225
Cl6 0.00004 -0.00002 0.00060
Cl7 -0.00020 -0.00015 0.00027
Cl8 0.00111 -0.00015 0.00129
Cl9 -0.00032 0.00075 0.00076
Cl10 -0.00009 -0.00012 -0.00003
Cl11 -0.00013 -0.00009 0.00007
Cl12 -0.00021 -0.00051 -0.00135
Cl13 0.00025 -0.00012 0.00006
Cl14 0.00018 -0.00017 0.00025
Cl15 0.00089 0.00093 0.00010
Cl16 -0.00011 -0.00164 0.00177
Cl17 0.00032 0.00023 -0.00093
Cl18 0.00020 -0.00001 0.00136
Cl19 -0.00201 0.00066 0.00112
Cl20 -0.00010 -0.00022 0.00024
Cl21 0.00007 0.00010 0.00009
Cl22 -0.00050 0.00055 0.00029
Cl23 0.00005 -0.00022 -0.00320
Cl24 -0.00005 -0.00011 0.00034
Cl25 0.00014 0.00012 0.00020
Cl26 0.00042 -0.00087 -0.00040
Cl27 -0.00060 -0.00018 -0.00097
Cl28 0.00021 -0.00015 0.00014
Cl29 0.00006 -0.00023 0.00037
Cl30 0.00089 -0.00174 -0.00060
Cl31 -0.00024 0.00009 0.00038
Cl32 -0.00012 0.00011 0.00013
Cl33 -0.00097 -0.00082 0.00016
Cl34 -0.00109 -0.00120 -0.00190
Cl35 -0.00009 0.00015 0.00009
Cl36 -0.00018 0.00009 0.00016
Ca1 -0.00040 0.00016 -0.00030
Ca2 -0.00131 0.00273 0.00057
Sr1 0.00006 0.00016 0.00012
Sr2 0.00006 0.00014 -0.00011
Cs1 0.00019 0.00031 0.00043
Cs2 -0.00001 0.00004 -0.00038
Cs3 -0.00007 0.00003 -0.00006
Cs4 0.00249 0.01324 0.00040
Cs5 0.00014 0.00047 -0.00047
Cs6 -0.00006 -0.00013 -0.00063
Cs7 0.00001 -0.00032 0.00038
Cs8 -0.00006 0.00007 -0.00036
Cs9 0.00005 0.00005 -0.00012
Cs10 -0.00009 -0.00200 0.00047
Cs11 0.00002 0.00001 -0.00046
Cs12 -0.00001 -0.00011 -0.00060
Eu1 -0.00015 -0.00006 0.00050
Eu2 0.00013 -0.00490 0.00065
Hg1 -0.00041 -0.00022 0.00063
Hg2 0.00013 0.00045 -0.00123
Hg3 -0.00062 -0.00440 0.00113
Hg4 0.00143 0.00093 0.00121
Pb1 0.00086 0.00012 0.00016
Pb2 -0.00052 -0.00035 -0.00045

Cs4 moved by 0.00001 0.00000 0.01500; energy -214750.446885
Cl1 -0.00122 0.00222 0.00259
Cl2 0.00009 0.00025 -0.00023
Cl3 -0.00007 -0.00031 -0.00062
Cl4 0.00062 -0.00063 -0.00048
Cl5 0.00007 -0.00002 -0.00363
Cl6 0.00004 -0.00002 -0.00091
Cl7 -0.00020 -0.00017 -0.00039
Cl8 0.00221 0.00116 0.00292
Cl9 0.00111 -0.00052 0.00038
Cl10 -0.00009 -0.00013 -0.00070
Cl11 -0.00013 -0.00009 -0.00118
Cl12 -0.00005 -0.00001 0.00606
Cl13 0.00026 -0.00008 -0.00047
Cl14 0.00020 -0.00017 -0.00041
Cl15 0.00090 0.00091 -0.00035
Cl16 -0.00112 -0.00194 0.00519
Cl17 0.00034 0.00004 -0.00187
Cl18 0.00020 -0.00002 0.00014
Cl19 -0.00095 0.00006 0.00273
Cl20 -0.00008 -0.00021 -0.00025
Cl21 0.00006 0.00010 -0.00057
Cl22 -0.00053 0.00054 -0.00016
Cl23 0.00002 -0.00001 -0.00434
Cl24 -0.00005 -0.00011 -0.00115
Cl25 0.00015 0.00014 -0.00046
Cl26 -0.00255 -0.00133 0.00279
Cl27 -0.00098 0.00039 0.00034
Cl28 0.00020 -0.00014 -0.00053
Cl29 0.00006 -0.00023 -0.00096
Cl30 0.00064 -0.00014 0.00692
Cl31 -0.00024 0.00005 -0.00014
Cl32 -0.00014 0.00011 -0.00054
Cl33 -0.00099 -0.00081 -0.00029
Cl34 0.00121 0.00179 0.00432
Cl35 -0.00022 0.00041 -0.00115
Cl36 -0.00018 0.00009 -0.00109
Ca1 -0.00040 0.00016 0.00137
Ca2 -0.00041 0.00031 -0.00140
Sr1 0.00006 0.00016 0.00178
Sr2 0.00006 0.00014 0.00153
Cs1 0.00019 -0.00003 0.00173
Cs2 -0.00001 0.00004 0.00050
Cs3 -0.00007 0.00003 0.00090
Cs4 -0.00028 0.00000 -0.02150
Cs5 -0.00002 0.00016 0.00109
Cs6 -0.00006 -0.00013 0.00015
Cs7 -0.00006 -0.00001 0.00089
Cs8 -0.00006 0.00007 0.00053
Cs9 0.00005 0.00005 0.00084
Cs10 -0.00015 0.00000 -0.00363
Cs11 0.00002 0.00029 0.00042
Cs12 -0.00001 -0.00011 0.00019
Eu1 -0.00014 -0.00006 0.00214
Eu2 0.00016 -0.00006 -0.00111
Hg1 -0.00042 -0.00020 0.00199
Hg2 0.00013 0.00043 0.00021
Hg3 0.00038 -0.00032 -0.00165
Hg4 0.00193 -0.00176 -0.00188
Pb1 0.00087 0.00012 0.00193
Pb2 -0.00053 -0.00034 0.00141

Cs4 moved by -0.00001 0.00000 -0.01500; energy -214750.446873
Cl1 0.00037 -0.00147 -0.00202
Cl2 0.00013 0.00029 0.00073
Cl3 -0.00009 -0.00031 0.00071
Cl4 0.00058 -0.00066 0.00042
Cl5 0.00008 -0.00002 -0.00087
Cl6 0.00004 -0.00001 0.00209
Cl7 -0.00019 -0.00013 0.00094
Cl8 -0.00190 -0.00058 -0.00192
Cl9 -0.00070 0.00131 -0.00054
Cl10 -0.00009 -0.00011 0.00063
Cl11 -0.00013 -0.00009 0.00133
Cl12 -0.00005 -0.00002 -0.00876
Cl13 0.00025 -0.00016 0.00058
Cl14 0.00016 -0.00016 0.00092
Cl15 0.00086 0.00095 0.00055
Cl16 0.00221 0.00136 -0.00449
Cl17 0.00034 0.00004 0.00000
Cl18 0.00020 -0.00002 0.00259
Cl19 -0.00260 0.00370 -0.00182
Cl20 -0.00012 -0.00024 0.00071
Cl21 0.00008 0.00010 0.00076
Cl22 -0.00049 0.00058 0.00074
Cl23 0.00003 -0.00001 -0.00206
Cl24 -0.00005 -0.00011 0.00180
Cl25 0.00014 0.00010 0.00086
Cl26 0.00155 0.00042 -0.00206
Cl27 0.00081 -0.00144 -0.00057
Cl28 0.00021 -0.00016 0.00080
Cl29 0.00006 -0.00023 0.00170
Cl30 0.00060 -0.00013 -0.00810
Cl31 -0.00023 0.00014 0.00091
Cl32 -0.00010 0.00010 0.00079
Cl33 -0.00095 -0.00085 0.00061
Cl34 -0.00194 -0.00134 -0.00508
Cl35 -0.00022 0.00041 0.00131
Cl36 -0.00018 0.00009 0.00143
Ca1 -0.00040 0.00016 -0.00196
Ca2 -0.00042 0.00031 0.00252
Sr1 0.00006 0.00016 -0.00154
Sr2 0.00005 0.00014 -0.00175
Cs1 0.00019 -0.00003 -0.00088
Cs2 -0.00001 0.00003 -0.00127
Cs3 -0.00007 0.00003 -0.00101
Cs4 -0.00034 -0.00010 0.02219
Cs5 -0.00002 0.00016 -0.00202
Cs6 -0.00006 -0.00013 -0.00142
Cs7 -0.00006 -0.00001 -0.00012
Cs8 -0.00006 0.00007 -0.00125
Cs9 0.00005 0.00005 -0.00107
Cs10 -0.00014 0.00000 0.00457
Cs11 0.00001 0.00028 -0.00135
Cs12 -0.00002 -0.00011 -0.00139
Eu1 -0.00015 -0.00006 -0.00118
Eu2 0.00015 -0.00009 0.00234
Hg1 -0.00042 -0.00020 -0.00072
Hg2 0.00013 0.00043 -0.00268
Hg3 0.00040 -0.00032 0.00397
Hg4 0.00194 -0.00176 0.00431
Pb1 0.00086 0.00011 -0.00160
Pb2 -0.00053 -0.00034 -0.00231

Cs5 moved by 0.01500 0.00000 -0.00001; energy -214750.446947
Cl1 -0.00039 0.00041 0.00033
Cl2 -0.00024 0.00056 0.00096
Cl3 -0.00008 -0.00031 0.00005
Cl4 0.00060 -0.00064 -0.00003
Cl5 0.00008 -0.00002 -0.00225
Cl6 -0.00009 0.00000 0.00060
Cl7 -0.00020 -0.00015 0.00028
Cl8 0.00019 0.00026 0.00055
Cl9 -0.00022 0.00102 -0.00092
Cl10 -0.00008 -0.00012 -0.00003
Cl11 -0.00013 -0.00009 0.00007
Cl12 0.00017 -0.00012 -0.00135
Cl13 0.00145 0.00078 -0.00238
Cl14 0.00018 -0.00017 0.00025
Cl15 0.00088 0.00093 0.00010
Cl16 0.00244 0.00083 0.00256
Cl17 0.00195 -0.00052 -0.00093
Cl18 0.00020 -0.00002 0.00136
Cl19 -0.00180 0.00186 0.00049
Cl20 -0.00044 0.00007 -0.00049
Cl21 0.00007 0.00010 0.00009
Cl22 -0.00051 0.00056 0.00029
Cl23 0.00002 -0.00001 -0.00320
Cl24 0.00005 -0.00018 0.00034
Cl25 0.00014 0.00012 0.00020
Cl26 -0.00054 -0.00041 0.00040
Cl27 -0.00048 0.00009 0.00071
Cl28 0.00021 -0.00015 0.00014
Cl29 0.00006 -0.00023 0.00037
Cl30 0.00035 -0.00012 -0.00059
Cl31 0.00099 0.00105 0.00291
Cl32 -0.00012 0.00011 0.00013
Cl33 -0.00097 -0.00083 0.00016
Cl34 0.00145 0.00129 -0.00298
Cl35 -0.00017 0.00064 0.00008
Cl36 -0.00018 0.00009 0.00016
Ca1 -0.00040 0.00016 -0.00030
Ca2 0.00461 0.00028 0.00055
Sr1 0.00006 0.00016 0.00012
Sr2 0.00006 0.00014 -0.00011
Cs1 0.00019 -0.00003 0.00043
Cs2 0.00014 0.00004 -0.00038
Cs3 -0.00007 0.00003 -0.00006
Cs4 -0.00066 -0.00021 0.00044
Cs5 -0.01280 -0.00731 -0.00040
Cs6 -0.00006 -0.00013 -0.00063
Cs7 -0.00006 -0.00001 0.00038
Cs8 -0.00026 -0.00004 -0.00036
Cs9 0.00005 0.00005 -0.00012
Cs10 0.00013 -0.00001 0.00047
Cs11 0.00192 0.00028 -0.00046
Cs12 -0.00001 -0.00011 -0.00060
Eu1 -0.00015 -0.00006 0.00050
Eu2 -0.00258 0.00097 0.00065
Hg1 -0.00042 -0.00020 0.00063
Hg2 0.00013 0.00043 -0.00124
Hg3 0.00040 -0.00033 0.00115
Hg4 0.00192 -0.00177 0.00120
Pb1 -0.00157 0.00149 0.00014
Pb2 0.00441 -0.00039 -0.00044

Cs5 moved by -0.01500 0.00000 0.00001; energy -214750.446947
Cl1 -0.00040 0.00040 0.00032
Cl2 0.00044 -0.00003 -0.00046
Cl3 -0.00008 -0.00031 0.00005
Cl4 0.00060 -0.00064 -0.00003
Cl5 0.00008 -0.00002 -0.00225
Cl6 0.00016 -0.00003 0.00058
Cl7 -0.00020 -0.00015 0.00027
Cl8 0.00020 0.00025 0.00054
Cl9 0.00060 -0.00022 0.00075
Cl10 -0.00009 -0.00012 -0.00003
Cl11 -0.00013 -0.00009 0.00007
Cl12 -0.00026 0.00009 -0.00136
Cl13 -0.00095 -0.00104 0.00254
Cl14 0.00018 -0.00017 0.00025
Cl15 0.00088 0.00093 0.00010
Cl16 -0.00124 -0.00130 -0.00217
Cl17 -0.00127 0.00060 -0.00092
Cl18 0.00020 -0.00002 0.00136
Cl19 -0.00181 0.00184 0.00050
Cl20 0.00026 -0.00052 0.00095
Cl21 0.00007 0.00010 0.00009
Cl22 -0.00051 0.00056 0.00029
Cl23 0.00002 -0.00001 -0.00320
Cl24 -0.00015 -0.00004 0.00034
Cl25 0.00014 0.00012 0.00020
Cl26 -0.00053 -0.00042 0.00041
Cl27 0.00034 -0.00114 -0.00096
Cl28 0.00020 -0.00014 0.00014
Cl29 0.00006 -0.00023 0.00037
Cl30 0.00089 -0.00015 -0.00059
Cl31 -0.00145 -0.00084 -0.00208
Cl32 -0.00012 0.00011 0.00013
Cl33 -0.00097 -0.00083 0.00016
Cl34 -0.00229 -0.00095 0.00190
Cl35 -0.00027 0.00019 0.00006
Cl36 -0.00018 0.00009 0.00016
Ca1 -0.00041 0.00016 -0.00030
Ca2 -0.00544 0.00034 0.00052
Sr1 0.00006 0.00016 0.00012
Sr2 0.00006 0.00014 -0.00011
Cs1 0.00019 -0.00003 0.00043
Cs2 -0.00016 0.00003 -0.00038
Cs3 -0.00007 0.00003 -0.00006
Cs4 0.00003 0.00010 0.00044
Cs5 0.01280 0.00763 -0.00049
Cs6 -0.00006 -0.00013 -0.00063
Cs7 -0.00006 -0.00001 0.00038
Cs8 0.00015 0.00019 -0.00037
Cs9 0.00005 0.00005 -0.00012
Cs10 -0.00042 0.00000 0.00048
Cs11 -0.00189 0.00029 -0.00046
Cs12 -0.00001 -0.00011 -0.00060
Eu1 -0.00015 -0.00006 0.00050
Eu2 0.00289 -0.00112 0.00065
Hg1 -0.00042 -0.00020 0.00063
Hg2 0.00013 0.00043 -0.00123
Hg3 0.00038 -0.00031 0.00115
Hg4 0.00194 -0.00176 0.00120
Pb1 0.00330 -0.00126 0.00014
Pb2 -0.00547 -0.00029 -0.00037

Cs5 moved by 0.00001 0.01500 0.00000; energy -214750.446947
Cl1 -0.00040 0.00041 0.00033
Cl2 0.00042 -0.00007 -0.00046
Cl3 -0.00008 -0.00031 0.00005
Cl4 0.00060 -0.00064 -0.00003
Cl5 0.00008 -0.00002 -0.00225
Cl6 -0.00005 0.00011 0.00060
Cl7 -0.00020 -0.00015 0.00028
Cl8 0.00019 0.00026 0.00054
Cl9 0.00073 0.00006 0.00075
Cl10 -0.00009 -0.00012 -0.00003
Cl11 -0.00013 -0.00009 0.00007
Cl12 -0.00003 -0.00021 -0.00135
Cl13 0.00116 0.00108 -0.00241
Cl14 0.00018 -0.00017 0.00025
Cl15 0.00088 0.00093 0.00010
Cl16 0.00179 0.00141 0.00243
Cl17 0.00056 0.00019 -0.00093
Cl18 0.00020 -0.00002 0.00136
Cl19 -0.00181 0.00186 0.00049
Cl20 0.00022 -0.00057 0.00094
Cl21 0.00007 0.00010 0.00009
Cl22 -0.00051 0.00056 0.00029
Cl23 0.00002 -0.00001 -0.00320
Cl24 -0.00004 -0.00021 0.00034
Cl25 0.00014 0.00012 0.00020
Cl26 -0.00054 -0.00042 0.00041
Cl27 0.00045 -0.00087 -0.00095
Cl28 0.00020 -0.00015 0.00014
Cl29 0.00006 -0.00023 0.00037
Cl30 0.00050 0.00011 -0.00059
Cl31 0.00073 0.00134 0.00296
Cl32 -0.00012 0.00011 0.00013
Cl33 -0.00097 -0.00083 0.00016
Cl34 0.00082 0.00185 -0.00285
Cl35 -0.00078 0.00202 0.00009
Cl36 -0.00018 0.00009 0.00016
Ca1 -0.00040 0.00016 -0.00030
Ca2 0.00057 -0.00221 0.00059
Sr1 0.00006 0.00016 0.00012
Sr2 0.00006 0.00014 -0.00011
Cs1 0.00019 -0.00003 0.00043
Cs2 0.00000 0.00018 -0.00038
Cs3 -0.00007 0.00003 -0.00006
Cs4 -0.00047 -0.00037 0.00044
Cs5 -0.00749 -0.01302 -0.00042
Cs6 -0.00006 -0.00013 -0.00063
Cs7 -0.00006 -0.00001 0.00038
Cs8 -0.00017 -0.00013 -0.00036
Cs9 0.00005 0.00005 -0.00012
Cs10 -0.00015 0.00027 0.00048
Cs11 0.00001 0.00219 -0.00046
Cs12 -0.00001 -0.00011 -0.00060
Eu1 -0.00015 -0.00006 0.00050
Eu2 0.00011 0.00554 0.00063
Hg1 -0.00042 -0.00020 0.00063
Hg2 0.00013 0.00043 -0.00124
Hg3 0.00039 -0.00033 0.00115
Hg4 0.00193 -0.00175 0.00120
Pb1 0.00082 0.00461 0.00016
Pb2 0.00085 -0.00285 -0.00046

Cs5 moved by -0.00001 -0.01500 0.00000; energy -214750.446942
Cl1 -0.00039 0.00040 0.00032
Cl2 -0.00019 0.00062 0.00095
Cl3 -0.00008 -0.00031 0.00005
Cl4 0.00060 -0.00064 -0.00003
Cl5 0.00008 -0.00002 -0.00225
Cl6 0.00012 -0.00014 0.00061
Cl7 -0.00020 -0.00015 0.00027
Cl8 0.00020 0.00026 0.00055
Cl9 -0.00033 0.00076 -0.00091
Cl10 -0.00009 -0.00012 -0.00003
Cl11 -0.00013 -0.00009 0.00007
Cl12 -0.00007 0.00018 -0.00135
Cl13 -0.00067 -0.00133 0.00257
Cl14 0.00018 -0.00017 0.00025
Cl15 0.00088 0.00093 0.00010
Cl16 -0.00059 -0.00187 -0.00203
Cl17 0.00012 -0.00015 -0.00093
Cl18 0.00020 -0.00002 0.00136
Cl19 -0.00180 0.00184 0.00050
Cl20 -0.00042 0.00010 -0.00048
Cl21 0.00007 0.00010 0.00009
Cl22 -0.00051 0.00056 0.00029
Cl23 0.00002 -0.00001 -0.00320
Cl24 -0.00006 -0.00001 0.00032
Cl25 0.00014 0.00012 0.00020
Cl26 -0.00053 -0.00042 0.00040
Cl27 -0.00062 -0.00021 0.00071
Cl28 0.00021 -0.00015 0.00014
Cl29 0.00006 -0.00023 0.00037
Cl30 0.00074 -0.00039 -0.00060
Cl31 -0.00118 -0.00114 -0.00213
Cl32 -0.00012 0.00011 0.00013
Cl33 -0.00097 -0.00083 0.00016
Cl34 -0.00167 -0.00151 0.00178
Cl35 0.00034 -0.00119 0.00009
Cl36 -0.00018 0.00009 0.00016
Ca1 -0.00040 0.00016 -0.00029
Ca2 -0.00140 0.00283 0.00060
Sr1 0.00006 0.00016 0.00012
Sr2 0.00006 0.00014 -0.00011
Cs1 0.00019 -0.00003 0.00043
Cs2 -0.00002 -0.00011 -0.00038
Cs3 -0.00007 0.00003 -0.00006
Cs4 -0.00016 0.00026 0.00044
Cs5 0.00746 0.01333 -0.00047
Cs6 -0.00006 -0.00013 -0.00063
Cs7 -0.00006 -0.00001 0.00038
Cs8 0.00006 0.00027 -0.00037
Cs9 0.00005 0.00005 -0.00012
Cs10 -0.00015 -0.00028 0.00048
Cs11 0.00002 -0.00161 -0.00047
Cs12 -0.00001 -0.00011 -0.00060
Eu1 -0.00015 -0.00006 0.00050
Eu2 0.00020 -0.00569 0.00055
Hg1 -0.00042 -0.00020 0.00063
Hg2 0.00013 0.00043 -0.00123
Hg3 0.00038 -0.00031 0.00114
Hg4 0.00193 -0.00177 0.00120
Pb1 0.00091 -0.00438 0.00024
Pb2 -0.00191 0.00217 -0.00048

Cs5 moved by 0.00001 0.00000 0.01500; energy -214750.446800
Cl1 -0.00050 0.00048 -0.00017
Cl2 0.00089 -0.00050 0.00052
Cl3 -0.00010 -0.00027 -0.00071
Cl4 0.00059 -0.00064 -0.00051
Cl5 0.00007 -0.00002 -0.00349
Cl6 0.00004 -0.00002 0.00000
Cl7 -0.00021 -0.00017 -0.00045
Cl8 0.00031 0.00042 0.00005
Cl9 -0.00079 0.00137 0.00049
Cl10 -0.00009 -0.00014 -0.00076
Cl11 -0.00013 -0.00009 -0.00128
Cl12 -0.00005 -0.00001 -0.00226
Cl13 -0.00222 -0.00261 0.00695
Cl14 0.00020 -0.00018 -0.00047
Cl15 0.00088 0.00092 -0.00038
Cl16 0.00281 0.00197 0.00607
Cl17 0.00034 0.00003 0.00667
Cl18 0.00020 -0.00002 0.00003
Cl19 -0.00170 0.00178 0.00000
Cl20 -0.00088 0.00055 0.00050
Cl21 0.00009 0.00006 -0.00066
Cl22 -0.00050 0.00055 -0.00019
Cl23 0.00002 -0.00001 -0.00438
Cl24 -0.00005 -0.00011 -0.00032
Cl25 0.00015 0.00014 -0.00052
Cl26 -0.00066 -0.00058 -0.00009
Cl27 0.00092 -0.00149 0.00045
Cl28 0.00021 -0.00013 -0.00059
Cl29 0.00006 -0.00023 -0.00107
Cl30 0.00062 -0.00014 -0.00176
Cl31 0.00229 0.00264 0.00731
Cl32 -0.00014 0.00011 -0.00060
Cl33 -0.00097 -0.00082 -0.00032
Cl34 -0.00269 -0.00211 0.00544
Cl35 -0.00021 0.00041 0.00784
Cl36 -0.00018 0.00009 -0.00121
Ca1 -0.00040 0.00016 0.00147
Ca2 -0.00041 0.00030 -0.00158
Sr1 0.00006 0.00016 0.00190
Sr2 0.00006 0.00014 0.00167
Cs1 0.00019 -0.00003 0.00109
Cs2 -0.00001 0.00003 0.00064
Cs3 -0.00007 0.00003 0.00100
Cs4 -0.00032 -0.00006 0.00198
Cs5 -0.00001 0.00017 -0.03201
Cs6 -0.00006 -0.00013 0.00023
Cs7 -0.00006 -0.00001 0.00104
Cs8 -0.00005 0.00008 0.00124
Cs9 0.00005 0.00005 0.00095
Cs10 -0.00015 0.00000 0.00135
Cs11 0.00001 0.00029 -0.00514
Cs12 -0.00001 -0.00011 0.00026
Eu1 -0.00014 -0.00006 0.00228
Eu2 0.00016 -0.00005 -0.00143
Hg1 -0.00042 -0.00020 0.00216
Hg2 0.00013 0.00043 0.00036
Hg3 0.00039 -0.00032 0.00270
Hg4 0.00193 -0.00176 0.00277
Pb1 0.00086 0.00009 -0.00208
Pb2 -0.00054 -0.00033 -0.00294

Cs5 moved by -0.00001 0.00000 -0.01500; energy -214750.446814
Cl1 -0.00029 0.00033 0.00083
Cl2 -0.00066 0.00104 -0.00001
Cl3 -0.00006 -0.00035 0.00080
Cl4 0.00061 -0.00065 0.00045
Cl5 0.00008 -0.00002 -0.00100
Cl6 0.00004 -0.00001 0.00118
Cl7 -0.00019 -0.00013 0.00100
Cl8 0.00007 0.00010 0.00105
Cl9 0.00120 -0.00056 -0.00068
Cl10 -0.00008 -0.00010 0.00071
Cl11 -0.00013 -0.00009 0.00143
Cl12 -0.00005 -0.00002 -0.00044
Cl13 0.00255 0.00219 -0.00648
Cl14 0.00016 -0.00016 0.00098
Cl15 0.00089 0.00094 0.00058
Cl16 -0.00175 -0.00258 -0.00590
Cl17 0.00033 0.00004 -0.00854
Cl18 0.00020 -0.00002 0.00270
Cl19 -0.00191 0.00192 0.00100
Cl20 0.00068 -0.00100 -0.00002
Cl21 0.00005 0.00014 0.00085
Cl22 -0.00051 0.00056 0.00077
Cl23 0.00003 -0.00001 -0.00202
Cl24 -0.00005 -0.00011 0.00098
Cl25 0.00014 0.00010 0.00093
Cl26 -0.00041 -0.00026 0.00091
Cl27 -0.00109 0.00044 -0.00072
Cl28 0.00021 -0.00016 0.00088
Cl29 0.00007 -0.00023 0.00181
Cl30 0.00062 -0.00014 0.00059
Cl31 -0.00258 -0.00227 -0.00619
Cl32 -0.00010 0.00010 0.00085
Cl33 -0.00098 -0.00084 0.00064
Cl34 0.00199 0.00259 -0.00673
Cl35 -0.00023 0.00041 -0.00768
Cl36 -0.00018 0.00009 0.00155
Ca1 -0.00040 0.00016 -0.00204
Ca2 -0.00042 0.00032 0.00275
Sr1 0.00006 0.00016 -0.00164
Sr2 0.00005 0.00014 -0.00190
Cs1 0.00019 -0.00003 -0.00022
Cs2 -0.00001 0.00004 -0.00141
Cs3 -0.00007 0.00003 -0.00111
Cs4 -0.00031 -0.00005 -0.00113
Cs5 -0.00003 0.00014 0.03093
Cs6 -0.00006 -0.00013 -0.00149
Cs7 -0.00006 -0.00001 -0.00026
Cs8 -0.00006 0.00007 -0.00197
Cs9 0.00005 0.00005 -0.00117
Cs10 -0.00015 -0.00001 -0.00041
Cs11 0.00002 0.00029 0.00422
Cs12 -0.00002 -0.00011 -0.00146
Eu1 -0.00015 -0.00006 -0.00133
Eu2 0.00015 -0.00011 0.00269
Hg1 -0.00042 -0.00020 -0.00089
Hg2 0.00013 0.00043 -0.00283
Hg3 0.00039 -0.00032 -0.00040
Hg4 0.00193 -0.00176 -0.00037
Pb1 0.00087 0.00014 0.00238
Pb2 -0.00052 -0.00035 0.00200

Cs6 moved by 0.01500 0.00000 -0.00001; energy -214750.446931
Cl1 -0.00039 0.00039 0.00033
Cl2 0.00011 0.00027 0.00025
Cl3 -0.00008 -0.00031 0.00005
Cl4 0.00191 0.00049 -0.00137
Cl5 -0.00021 -0.00001 -0.00225
Cl6 0.00004 -0.00001 0.00060
Cl7 -0.00066 -0.00055 -0.00049
Cl8 0.00019 0.00025 0.00055
Cl9 0.00020 0.00040 -0.00008
Cl10 -0.00009 -0.00012 -0.00003
Cl11 0.00003 0.00002 0.00007
Cl12 -0.00005 -0.00002 -0.00135
Cl13 0.00026 -0.00012 0.00005
Cl14 0.00143 -0.00072 0.00171
Cl15 0.00207 -0.00014 -0.00116
Cl16 0.00062 -0.00022 0.00023
Cl17 0.00034 0.00004 -0.00093
Cl18 0.00170 0.00020 0.00137
Cl19 -0.00180 0.00184 0.00049
Cl20 -0.00010 -0.00023 0.00023
Cl21 0.00007 0.00010 0.00009
Cl22 0.00088 0.00177 0.00173
Cl23 0.00040 0.00000 -0.00321
Cl24 -0.00005 -0.00011 0.00034
Cl25 -0.00031 -0.00028 0.00097
Cl26 -0.00054 -0.00043 0.00040
Cl27 -0.00008 -0.00053 -0.00012
Cl28 0.00020 -0.00014 0.00014
Cl29 -0.00009 -0.00025 0.00037
Cl30 0.00062 -0.00014 -0.00059
Cl31 -0.00024 0.00009 0.00038
Cl32 0.00115 -0.00047 -0.00138
Cl33 0.00027 -0.00194 0.00149
Cl34 -0.00044 0.00016 -0.00050
Cl35 -0.00022 0.00041 0.00009
Cl36 0.00040 -0.00001 0.00015
Ca1 -0.00041 0.00016 -0.00030
Ca2 -0.00042 0.00031 0.00058
Sr1 0.00007 0.00017 0.00012
Sr2 -0.00194 -0.00075 -0.00010
Cs1 0.00063 -0.00004 0.00043
Cs2 -0.00001 0.00003 -0.00038
Cs3 -0.00031 0.00017 -0.00006
Cs4 -0.00032 -0.00005 0.00044
Cs5 -0.00002 0.00016 -0.00047
Cs6 -0.01482 0.00222 -0.00073
Cs7 -0.00059 0.00000 0.00038
Cs8 -0.00006 0.00007 -0.00036
Cs9 0.00024 0.00004 -0.00012
Cs10 -0.00015 0.00000 0.00048
Cs11 0.00002 0.00029 -0.00046
Cs12 0.00197 -0.00012 -0.00060
Eu1 0.00387 -0.00010 0.00046
Eu2 0.00016 -0.00008 0.00064
Hg1 -0.00356 -0.00024 0.00062
Hg2 0.00526 0.00047 -0.00120
Hg3 0.00037 -0.00031 0.00115
Hg4 0.00195 -0.00175 0.00120
Pb1 0.00086 0.00012 0.00016
Pb2 -0.00053 -0.00034 -0.00045

Cs6 moved by -0.01500 0.00000 0.00001; energy -214750.446933
Cl1 -0.00040 0.00041 0.00032
Cl2 0.00011 0.00027 0.00025
Cl3 -0.00008 -0.00031 0.00004
Cl4 -0.00077 -0.00183 0.00138
Cl5 0.00036 -0.00002 -0.00224
Cl6 0.00004 -0.00002 0.00060
Cl7 0.00026 0.00025 0.00105
Cl8 0.00020 0.00027 0.00054
Cl9 0.00020 0.00040 -0.00008
Cl10 -0.00008 -0.00012 -0.00003
Cl11 -0.00030 -0.00021 0.00007
Cl12 -0.00005 -0.00002 -0.00135
Cl13 0.00026 -0.00012 0.00005
Cl14 -0.00108 0.00040 -0.00124
Cl15 -0.00036 0.00204 0.00142
Cl16 0.00062 -0.00022 0.00023
Cl17 0.00034 0.00004 -0.00093
Cl18 -0.00131 -0.00023 0.00137
Cl19 -0.00181 0.00186 0.00050
Cl20 -0.00010 -0.00023 0.00023
Cl21 0.00007 0.00010 0.00009
Cl22 -0.00183 -0.00061 -0.00108
Cl23 -0.00035 -0.00002 -0.00321
Cl24 -0.00005 -0.00011 0.00034
Cl25 0.00061 0.00052 -0.00056
Cl26 -0.00053 -0.00041 0.00041
Cl27 -0.00008 -0.00053 -0.00012
Cl28 0.00021 -0.00015 0.00014
Cl29 0.00022 -0.00021 0.00037
Cl30 0.00062 -0.00014 -0.00059
Cl31 -0.00024 0.00009 0.00038
Cl32 -0.00137 0.00066 0.00159
Cl33 -0.00216 0.00025 -0.00110
Cl34 -0.00044 0.00016 -0.00050
Cl35 -0.00022 0.00041 0.00009
Cl36 -0.00074 0.00020 0.00013
Ca1 -0.00040 0.00016 -0.00030
Ca2 -0.00042 0.00031 0.00058
Sr1 0.00006 0.00016 0.00012
Sr2 0.00205 0.00104 -0.00010
Cs1 -0.00025 -0.00002 0.00043
Cs2 -0.00001 0.00003 -0.00038
Cs3 0.00017 -0.00011 -0.00006
Cs4 -0.00032 -0.00005 0.00044
Cs5 -0.00002 0.00016 -0.00047
Cs6 0.01473 -0.00249 -0.00069
Cs7 0.00047 -0.00001 0.00038
Cs8 -0.00006 0.00007 -0.00036
Cs9 -0.00013 0.00006 -0.00012
Cs10 -0.00015 0.00000 0.00048
Cs11 0.00002 0.00029 -0.00046
Cs12 -0.00200 -0.00011 -0.00060
Eu1 -0.00416 -0.00002 0.00046
Eu2 0.00015 -0.00008 0.00064
Hg1 0.00272 -0.00015 0.00061
Hg2 -0.00501 0.00040 -0.00118
Hg3 0.00041 -0.00033 0.00115
Hg4 0.00192 -0.00177 0.00120
Pb1 0.00086 0.00011 0.00016
Pb2 -0.00053 -0.00034 -0.00045

Cs6 moved by 0.00001 0.01500 0.00000; energy -214750.446924
Cl1 -0.00039 0.00040 0.00033
Cl2 0.00011 0.00027 0.00025
Cl3 -0.00008 -0.00031 0.00004
Cl4 0.00172 0.00074 -0.00138
Cl5 0.00006 0.00031 -0.00226
Cl6 0.00004 -0.00002 0.00060
Cl7 -0.00068 -0.00055 -0.00050
Cl8 0.00021 0.00026 0.00054
Cl9 0.00020 0.00040 -0.00008
Cl10 -0.00008 -0.00012 -0.00003
Cl11 -0.00015 -0.00027 0.00007
Cl12 -0.00005 -0.00002 -0.00135
Cl13 0.00026 -0.00012 0.00005
Cl14 -0.00027 0.00122 -0.00123
Cl15 -0.00021 0.00224 0.00143
Cl16 0.00062 -0.00022 0.00023
Cl17 0.00034 0.00004 -0.00093
Cl18 0.00009 0.00092 0.00134
Cl19 -0.00180 0.00185 0.00049
Cl20 -0.00010 -0.00023 0.00023
Cl21 0.00007 0.00010 0.00009
Cl22 0.00069 0.00203 0.00173
Cl23 0.00001 -0.00032 -0.00320
Cl24 -0.00005 -0.00011 0.00034
Cl25 -0.00034 -0.00027 0.00098
Cl26 -0.00052 -0.00041 0.00041
Cl27 -0.00008 -0.00053 -0.00012
Cl28 0.00021 -0.00015 0.00014
Cl29 0.00017 -0.00008 0.00037
Cl30 0.00062 -0.00014 -0.00059
Cl31 -0.00024 0.00009 0.00038
Cl32 -0.00056 0.00147 0.00157
Cl33 -0.00203 0.00044 -0.00111
Cl34 -0.00044 0.00016 -0.00050
Cl35 -0.00022 0.00041 0.00009
Cl36 0.00005 0.00163 0.00018
Ca1 -0.00040 0.00016 -0.00030
Ca2 -0.00042 0.00031 0.00058
Sr1 0.00006 0.00016 0.00012
Sr2 0.00003 0.00439 -0.00015
Cs1 0.00018 0.00041 0.00043
Cs2 -0.00001 0.00003 -0.00038
Cs3 0.00007 -0.00021 -0.00006
Cs4 -0.00032 -0.00005 0.00044
Cs5 -0.00002 0.00016 -0.00047
Cs6 0.00229 -0.01567 -0.00074
Cs7 -0.00005 -0.00053 0.00038
Cs8 -0.00006 0.00007 -0.00036
Cs9 0.00004 0.00024 -0.00012
Cs10 -0.00015 0.00000 0.00048
Cs11 0.00002 0.00029 -0.00046
Cs12 -0.00002 0.00187 -0.00060
Eu1 -0.00112 -0.00208 0.00051
Eu2 0.00015 -0.00008 0.00064
Hg1 -0.00038 0.00462 0.00067
Hg2 0.00009 -0.00283 -0.00125
Hg3 0.00038 -0.00030 0.00115
Hg4 0.00192 -0.00177 0.00120
Pb1 0.00086 0.00012 0.00016
Pb2 -0.00053 -0.00034 -0.00045

Cs6 moved by -0.00001 -0.01500 0.00000; energy -214750.446928
Cl1 -0.00040 0.00040 0.00032
Cl2 0.00011 0.00027 0.00025
Cl3 -0.00008 -0.00031 0.00005
Cl4 -0.00057 -0.00209 0.00139
Cl5 0.00009 -0.00034 -0.00226
Cl6 0.00004 -0.00001 0.00060
Cl7 0.00029 0.00024 0.00105
Cl8 0.00018 0.00025 0.00055
Cl9 0.00020 0.00040 -0.00008
Cl10 -0.00009 -0.00012 -0.00003
Cl11 -0.00012 0.00008 0.00008
Cl12 -0.00005 -0.00002 -0.00135
Cl13 0.00026 -0.00012 0.00005
Cl14 0.00062 -0.00153 0.00169
Cl15 0.00194 -0.00033 -0.00117
Cl16 0.00062 -0.00022 0.00023
Cl17 0.00034 0.00004 -0.00093
Cl18 0.00031 -0.00096 0.00133
Cl19 -0.00181 0.00185 0.00050
Cl20 -0.00010 -0.00023 0.00023
Cl21 0.00007 0.00010 0.00009
Cl22 -0.00166 -0.00085 -0.00109
Cl23 0.00004 0.00031 -0.00320
Cl24 -0.00005 -0.00011 0.00034
Cl25 0.00062 0.00052 -0.00057
Cl26 -0.00055 -0.00042 0.00040
Cl27 -0.00008 -0.00053 -0.00012
Cl28 0.00020 -0.00014 0.00014
Cl29 -0.00004 -0.00038 0.00037
Cl30 0.00062 -0.00014 -0.00059
Cl31 -0.00024 0.00009 0.00038
Cl32 0.00033 -0.00128 -0.00136
Cl33 0.00013 -0.00215 0.00149
Cl34 -0.00044 0.00016 -0.00050
Cl35 -0.00022 0.00041 0.00009
Cl36 -0.00041 -0.00145 0.00018
Ca1 -0.00041 0.00015 -0.00030
Ca2 -0.00042 0.00031 0.00058
Sr1 0.00006 0.00017 0.00012
Sr2 0.00008 -0.00410 -0.00015
Cs1 0.00020 -0.00047 0.00043
Cs2 -0.00001 0.00003 -0.00038
Cs3 -0.00021 0.00027 -0.00006
Cs4 -0.00032 -0.00005 0.00044
Cs5 -0.00002 0.00016 -0.00047
Cs6 -0.00241 0.01541 -0.00068
Cs7 -0.00006 0.00051 0.00038
Cs8 -0.00006 0.00007 -0.00036
Cs9 0.00006 -0.00013 -0.00012
Cs10 -0.00015 0.00000 0.00048
Cs11 0.00002 0.00029 -0.00046
Cs12 -0.00001 -0.00210 -0.00060
Eu1 0.00083 0.00195 0.00051
Eu2 0.00015 -0.00008 0.00064
Hg1 -0.00046 -0.00501 0.00068
Hg2 0.00017 0.00369 -0.00125
Hg3 0.00040 -0.00034 0.00115
Hg4 0.00194 -0.00175 0.00120
Pb1 0.00086 0.00011 0.00016
Pb2 -0.00053 -0.00034 -0.00045

Cs6 moved by 0.00001 0.00000 0.01500; energy -214750.446834
Cl1 -0.00038 0.00034 -0.00013
Cl2 0.00011 0.00026 -0.00022
Cl3 -0.00010 -0.00031 -0.00061
Cl4 -0.00061 -0.00198 0.00334
Cl5 0.00007 -0.00002 -0.00357
Cl6 0.00004 -0.00002 -0.00088
Cl7 -0.00103 -0.00091 0.00072
Cl8 0.00015 0.00027 0.00006
Cl9 0.00021 0.00040 -0.00071
Cl10 -0.00013 -0.00014 -0.00071
Cl11 -0.00013 -0.00009 -0.00085
Cl12 -0.00005 -0.00001 -0.00265
Cl13 0.00025 -0.00012 -0.00041
Cl14 0.00160 -0.00168 0.00525
Cl15 -0.00023 0.00215 0.00331
Cl16 0.00062 -0.00023 -0.00040
Cl17 0.00034 0.00004 -0.00248
Cl18 0.00020 -0.00002 0.00875
Cl19 -0.00182 0.00191 0.00004
Cl20 -0.00010 -0.00022 -0.00023
Cl21 0.00009 0.00010 -0.00057
Cl22 0.00073 0.00192 0.00368
Cl23 0.00002 -0.00001 -0.00442
Cl24 -0.00005 -0.00011 -0.00118
Cl25 0.00098 0.00088 0.00065
Cl26 -0.00049 -0.00042 -0.00008
Cl27 -0.00009 -0.00053 -0.00075
Cl28 0.00025 -0.00012 -0.00054
Cl29 0.00006 -0.00023 -0.00041
Cl30 0.00062 -0.00014 -0.00189
Cl31 -0.00023 0.00009 -0.00008
Cl32 -0.00154 0.00163 0.00513
Cl33 0.00014 -0.00205 0.00337
Cl34 -0.00044 0.00017 -0.00113
Cl35 -0.00022 0.00041 -0.00140
Cl36 -0.00017 0.00009 0.00763
Ca1 -0.00040 0.00016 0.00129
Ca2 -0.00041 0.00031 0.00222
Sr1 0.00006 0.00016 0.00177
Sr2 0.00006 0.00014 -0.00173
Cs1 0.00019 -0.00003 0.00098
Cs2 -0.00001 0.00004 0.00050
Cs3 -0.00007 0.00003 0.00140
Cs4 -0.00032 -0.00005 0.00122
Cs5 -0.00002 0.00016 0.00039
Cs6 -0.00011 -0.00017 -0.02716
Cs7 -0.00006 -0.00001 0.00230
Cs8 -0.00006 0.00007 0.00051
Cs9 0.00005 0.00005 0.00078
Cs10 -0.00015 0.00000 0.00127
Cs11 0.00002 0.00029 0.00040
Cs12 -0.00002 -0.00011 -0.00477
Eu1 -0.00015 -0.00006 -0.00109
Eu2 0.00016 -0.00008 0.00227
Hg1 -0.00042 -0.00019 -0.00236
Hg2 0.00013 0.00043 -0.00451
Hg3 0.00039 -0.00032 0.00267
Hg4 0.00193 -0.00176 0.00260
Pb1 0.00087 0.00012 0.00204
Pb2 -0.00053 -0.00034 0.00139

Cs6 moved by -0.00001 0.00000 -0.01500; energy -214750.446852
Cl1 -0.00041 0.00046 0.00079
Cl2 0.00011 0.00028 0.00072
Cl3 -0.00007 -0.00031 0.00071
Cl4 0.00171 0.00059 -0.00328
Cl5 0.00008 -0.00002 -0.00092
Cl6 0.00004 -0.00001 0.00208
Cl7 0.00064 0.00062 -0.00019
Cl8 0.00023 0.00025 0.00103
Cl9 0.00019 0.00040 0.00054
Cl10 -0.00005 -0.00009 0.00065
Cl11 -0.00013 -0.00009 0.00100
Cl12 -0.00005 -0.00002 -0.00004
Cl13 0.00026 -0.00012 0.00052
Cl14 -0.00137 0.00148 -0.00504
Cl15 0.00190 -0.00020 -0.00300
Cl16 0.00062 -0.00021 0.00085
Cl17 0.00034 0.00004 0.00061
Cl18 0.00019 -0.00002 -0.00603
Cl19 -0.00179 0.00179 0.00096
Cl20 -0.00010 -0.00023 0.00070
Cl21 0.00006 0.00010 0.00076
Cl22 -0.00165 -0.00071 -0.00299
Cl23 0.00003 -0.00001 -0.00198
Cl24 -0.00005 -0.00011 0.00185
Cl25 -0.00069 -0.00065 -0.00026
Cl26 -0.00057 -0.00041 0.00090
Cl27 -0.00007 -0.00053 0.00050
Cl28 0.00017 -0.00017 0.00082
Cl29 0.00006 -0.00023 0.00116
Cl30 0.00062 -0.00014 0.00071
Cl31 -0.00024 0.00010 0.00085
Cl32 0.00143 -0.00155 -0.00518
Cl33 -0.00200 0.00030 -0.00295
Cl34 -0.00044 0.00015 0.00012
Cl35 -0.00022 0.00041 0.00157
Cl36 -0.00019 0.00009 -0.00731
Ca1 -0.00040 0.00016 -0.00188
Ca2 -0.00042 0.00031 -0.00107
Sr1 0.00006 0.00016 -0.00153
Sr2 0.00006 0.00014 0.00153
Cs1 0.00019 -0.00003 -0.00012
Cs2 -0.00001 0.00003 -0.00126
Cs3 -0.00007 0.00003 -0.00152
Cs4 -0.00032 -0.00005 -0.00035
Cs5 -0.00002 0.00016 -0.00134
Cs6 -0.00001 -0.00010 0.02607
Cs7 -0.00006 -0.00001 -0.00151
Cs8 -0.00006 0.00007 -0.00124
Cs9 0.00005 0.00005 -0.00101
Cs10 -0.00015 0.00000 -0.00032
Cs11 0.00001 0.00029 -0.00133
Cs12 -0.00001 -0.00011 0.00358
Eu1 -0.00014 -0.00006 0.00209
Eu2 0.00015 -0.00008 -0.00102
Hg1 -0.00041 -0.00020 0.00360
Hg2 0.00013 0.00044 0.00201
Hg3 0.00039 -0.00032 -0.00038
Hg4 0.00193 -0.00176 -0.00021
Pb1 0.00086 0.00011 -0.00171
Pb2 -0.00053 -0.00034 -0.00229

Cs7 moved by 0.01500 0.00000 -0.00001; energy -214750.446943
Cl1 0.00060 0.00041 0.00066
Cl2 0.00011 0.00027 0.00025
Cl3 -0.00008 -0.00031 0.00005
Cl4 0.00156 0.00013 0.00087
Cl5 0.00132 0.00005 -0.00225
Cl6 0.00004 -0.00001 0.00060
Cl7 -0.00020 -0.00016 0.00028
Cl8 0.00024 -0.00026 0.00075
Cl9 0.00020 0.00040 -0.00008
Cl10 -0.00009 -0.00012 -0.00003
Cl11 -0.00013 -0.00009 0.00007
Cl12 -0.00028 -0.00012 -0.00135
Cl13 0.00026 -0.00012 0.00005
Cl14 0.00019 -0.00017 0.00026
Cl15 0.00177 0.00023 0.00090
Cl16 0.00062 -0.00022 0.00023
Cl17 0.00034 0.00004 -0.00093
Cl18 0.00057 -0.00002 0.00136
Cl19 -0.00081 0.00185 0.00016
Cl20 -0.00010 -0.00023 0.00023
Cl21 0.00007 0.00010 0.00009
Cl22 0.00049 0.00135 -0.00064
Cl23 0.00145 -0.00002 -0.00321
Cl24 -0.00005 -0.00011 0.00034
Cl25 0.00014 0.00012 0.00019
Cl26 -0.00054 -0.00093 0.00023
Cl27 -0.00008 -0.00053 -0.00013
Cl28 0.00021 -0.00015 0.00014
Cl29 0.00006 -0.00023 0.00037
Cl30 0.00087 -0.00020 -0.00059
Cl31 -0.00024 0.00009 0.00038
Cl32 -0.00012 0.00010 0.00012
Cl33 -0.00003 -0.00156 -0.00068
Cl34 -0.00044 0.00015 -0.00051
Cl35 -0.00022 0.00041 0.00009
Cl36 -0.00049 0.00009 0.00016
Ca1 -0.00040 0.00016 -0.00030
Ca2 -0.00041 0.00031 0.00058
Sr1 0.00006 0.00016 0.00012
Sr2 0.00006 0.00014 -0.00011
Cs1 0.00222 -0.00008 0.00043
Cs2 -0.00001 0.00003 -0.00038
Cs3 -0.00007 0.00003 -0.00006
Cs4 -0.00001 -0.00011 0.00044
Cs5 -0.00002 0.00016 -0.00047
Cs6 -0.00059 -0.00013 -0.00063
Cs7 -0.01328 -0.00028 0.00043
Cs8 -0.00006 0.00007 -0.00036
Cs9 0.00005 0.00005 -0.00012
Cs10 -0.00048 0.00000 0.00047
Cs11 0.00002 0.00029 -0.00046
Cs12 0.00042 -0.00011 -0.00060
Eu1 -0.00015 -0.00006 0.00050
Eu2 0.00015 -0.00008 0.00064
Hg1 -0.00351 -0.00018 0.00065
Hg2 0.00477 0.00043 -0.00128
Hg3 0.00397 0.00063 0.00119
Hg4 -0.00046 -0.00131 0.00119
Pb1 0.00086 0.00011 0.00016
Pb2 -0.00053 -0.00034 -0.00045

Cs7 moved by -0.01500 0.00000 0.00001; energy -214750.446945
Cl1 -0.00136 0.00042 0.00002
Cl2 0.00011 0.00027 0.00025
Cl3 -0.00008 -0.00031 0.00005
Cl4 -0.00042 -0.00146 -0.00098
Cl5 -0.00115 -0.00009 -0.00225
Cl6 0.00004 -0.00001 0.00060
Cl7 -0.00020 -0.00015 0.00027
Cl8 0.00019 0.00077 0.00037
Cl9 0.00020 0.00040 -0.00009
Cl10 -0.00009 -0.00012 -0.00003
Cl11 -0.00013 -0.00009 0.00007
Cl12 0.00018 0.00009 -0.00135
Cl13 0.00026 -0.00012 0.00005
Cl14 0.00018 -0.00016 0.00025
Cl15 -0.00006 0.00166 -0.00075
Cl16 0.00061 -0.00021 0.00022
Cl17 0.00034 0.00004 -0.00093
Cl18 -0.00018 -0.00001 0.00137
Cl19 -0.00282 0.00183 0.00086
Cl20 -0.00010 -0.00023 0.00023
Cl21 0.00007 0.00010 0.00009
Cl22 -0.00145 -0.00020 0.00116
Cl23 -0.00140 0.00000 -0.00321
Cl24 -0.00005 -0.00011 0.00034
Cl25 0.00014 0.00012 0.00021
Cl26 -0.00056 0.00011 0.00061
Cl27 -0.00008 -0.00052 -0.00012
Cl28 0.00021 -0.00015 0.00014
Cl29 0.00006 -0.00023 0.00037
Cl30 0.00037 -0.00008 -0.00060
Cl31 -0.00024 0.00009 0.00038
Cl32 -0.00012 0.00011 0.00013
Cl33 -0.00186 -0.00013 0.00095
Cl34 -0.00044 0.00016 -0.00050
Cl35 -0.00022 0.00041 0.00009
Cl36 0.00013 0.00009 0.00016
Ca1 -0.00040 0.00016 -0.00030
Ca2 -0.00042 0.00031 0.00058
Sr1 0.00006 0.00016 0.00012
Sr2 0.00005 0.00014 -0.00011
Cs1 -0.00185 0.00002 0.00043
Cs2 -0.00001 0.00003 -0.00038
Cs3 -0.00007 0.00003 -0.00006
Cs4 -0.00063 0.00001 0.00044
Cs5 -0.00002 0.00016 -0.00047
Cs6 0.00047 -0.00014 -0.00063
Cs7 0.01317 0.00027 0.00043
Cs8 -0.00006 0.00007 -0.00036
Cs9 0.00005 0.00005 -0.00012
Cs10 0.00019 -0.00001 0.00047
Cs11 0.00002 0.00029 -0.00046
Cs12 -0.00045 -0.00012 -0.00060
Eu1 -0.00014 -0.00006 0.00050
Eu2 0.00016 -0.00008 0.00064
Hg1 0.00267 -0.00022 0.00065
Hg2 -0.00451 0.00044 -0.00126
Hg3 -0.00319 -0.00127 0.00117
Hg4 0.00433 -0.00221 0.00119
Pb1 0.00086 0.00012 0.00016
Pb2 -0.00053 -0.00034 -0.00045

Cs7 moved by 0.00001 0.01500 0.00000; energy -214750.446943
Cl1 0.00019 0.00045 0.00061
Cl2 0.00011 0.00027 0.00025
Cl3 -0.00008 -0.00031 0.00005
Cl4 0.00136 0.00039 0.00087
Cl5 0.00008 0.00141 -0.00226
Cl6 0.00004 -0.00001 0.00060
Cl7 -0.00020 -0.00015 0.00028
Cl8 0.00026 0.00113 0.00032
Cl9 0.00020 0.00040 -0.00009
Cl10 -0.00009 -0.00012 -0.00003
Cl11 -0.00013 -0.00009 0.00007
Cl12 0.00002 0.00026 -0.00135
Cl13 0.00026 -0.00012 0.00005
Cl14 0.00018 -0.00017 0.00025
Cl15 0.00016 0.00194 -0.00075
Cl16 0.00061 -0.00022 0.00024
Cl17 0.00034 0.00004 -0.00092
Cl18 0.00020 -0.00033 0.00135
Cl19 -0.00121 0.00187 0.00021
Cl20 -0.00010 -0.00023 0.00023
Cl21 0.00007 0.00010 0.00009
Cl22 0.00027 0.00163 -0.00064
Cl23 -0.00002 0.00130 -0.00319
Cl24 -0.00005 -0.00011 0.00034
Cl25 0.00014 0.00012 0.00020
Cl26 -0.00048 0.00048 0.00065
Cl27 -0.00008 -0.00053 -0.00012
Cl28 0.00021 -0.00015 0.00014
Cl29 0.00006 -0.00023 0.00037
Cl30 0.00072 -0.00035 -0.00059
Cl31 -0.00024 0.00009 0.00038
Cl32 -0.00013 0.00011 0.00013
Cl33 -0.00166 0.00012 0.00095
Cl34 -0.00044 0.00015 -0.00051
Cl35 -0.00022 0.00041 0.00009
Cl36 -0.00018 0.00045 0.00017
Ca1 -0.00040 0.00016 -0.00030
Ca2 -0.00041 0.00030 0.00058
Sr1 0.00006 0.00016 0.00012
Sr2 0.00006 0.00014 -0.00011
Cs1 0.00022 0.00201 0.00043
Cs2 -0.00001 0.00003 -0.00038
Cs3 -0.00007 0.00003 -0.00006
Cs4 -0.00025 0.00026 0.00044
Cs5 -0.00002 0.00016 -0.00047
Cs6 -0.00005 -0.00065 -0.00063
Cs7 -0.00034 -0.01329 0.00045
Cs8 -0.00006 0.00007 -0.00036
Cs9 0.00005 0.00005 -0.00012
Cs10 -0.00014 -0.00035 0.00047
Cs11 0.00002 0.00029 -0.00046
Cs12 -0.00001 0.00033 -0.00060
Eu1 -0.00015 -0.00005 0.00050
Eu2 0.00016 -0.00007 0.00063
Hg1 -0.00042 0.00437 0.00059
Hg2 0.00015 -0.00275 -0.00122
Hg3 -0.00011 -0.00269 0.00114
Hg4 0.00106 0.00181 0.00123
Pb1 0.00086 0.00012 0.00016
Pb2 -0.00053 -0.00034 -0.00046

Cs7 moved by -0.00001 -0.01500 0.00000; energy -214750.446944
Cl1 -0.00096 0.00040 0.00007
Cl2 0.00011 0.00027 0.00025
Cl3 -0.00008 -0.00031 0.00005
Cl4 -0.00020 -0.00173 -0.00098
Cl5 0.00007 -0.00144 -0.00225
Cl6 0.00004 -0.00002 0.00060
Cl7 -0.00019 -0.00015 0.00027
Cl8 0.00014 -0.00064 0.00080
Cl9 0.00020 0.00040 -0.00008
Cl10 -0.00009 -0.00012 -0.00003
Cl11 -0.00013 -0.00009 0.00007
Cl12 -0.00012 -0.00029 -0.00136
Cl13 0.00026 -0.00012 0.00005
Cl14 0.00019 -0.00017 0.00026
Cl15 0.00158 -0.00003 0.00090
Cl16 0.00062 -0.00022 0.00022
Cl17 0.00034 0.00004 -0.00093
Cl18 0.00020 0.00030 0.00136
Cl19 -0.00241 0.00178 0.00081
Cl20 -0.00010 -0.00023 0.00023
Cl21 0.00007 0.00010 0.00009
Cl22 -0.00125 -0.00046 0.00116
Cl23 0.00007 -0.00131 -0.00320
Cl24 -0.00005 -0.00011 0.00034
Cl25 0.00015 0.00012 0.00021
Cl26 -0.00061 -0.00129 0.00019
Cl27 -0.00008 -0.00053 -0.00013
Cl28 0.00021 -0.00015 0.00014
Cl29 0.00006 -0.00023 0.00037
Cl30 0.00053 0.00008 -0.00060
Cl31 -0.00024 0.00009 0.00038
Cl32 -0.00012 0.00010 0.00012
Cl33 -0.00025 -0.00183 -0.00069
Cl34 -0.00044 0.00016 -0.00050
Cl35 -0.00022 0.00041 0.00009
Cl36 -0.00017 -0.00027 0.00017
Ca1 -0.00040 0.00016 -0.00030
Ca2 -0.00042 0.00032 0.00058
Sr1 0.00006 0.00016 0.00012
Sr2 0.00005 0.00015 -0.00011
Cs1 0.00016 -0.00207 0.00043
Cs2 -0.00001 0.00003 -0.00038
Cs3 -0.00007 0.00003 -0.00006
Cs4 -0.00038 -0.00036 0.00044
Cs5 -0.00002 0.00016 -0.00047
Cs6 -0.00006 0.00039 -0.00063
Cs7 0.00022 0.01327 0.00041
Cs8 -0.00006 0.00007 -0.00036
Cs9 0.00005 0.00005 -0.00012
Cs10 -0.00015 0.00035 0.00047
Cs11 0.00002 0.00029 -0.00046
Cs12 -0.00002 -0.00055 -0.00060
Eu1 -0.00015 -0.00007 0.00050
Eu2 0.00015 -0.00008 0.00064
Hg1 -0.00042 -0.00477 0.00060
Hg2 0.00010 0.00361 -0.00122
Hg3 0.00089 0.00204 0.00113
Hg4 0.00281 -0.00533 0.00123
Pb1 0.00086 0.00011 0.00016
Pb2 -0.00053 -0.00034 -0.00045

Cs7 moved by 0.00001 0.00000 0.01500; energy -214750.446911
Cl1 0.00132 -0.00083 0.00201
Cl2 0.00011 0.00026 -0.00010
Cl3 -0.00008 -0.00031 -0.00045
Cl4 0.00142 0.00030 0.00269
Cl5 0.00008 -0.00001 0.00480
Cl6 0.00004 -0.00002 -0.00052
Cl7 -0.00021 -0.00016 -0.00023
Cl8 -0.00132 -0.00155 0.00222
Cl9 0.00019 0.00043 -0.00058
Cl10 -0.00009 -0.00012 -0.00053
Cl11 -0.00013 -0.00009 -0.00086
Cl12 -0.00005 -0.00002 -0.00250
Cl13 0.00025 -0.00012 -0.00030
Cl14 0.00015 -0.00014 -0.00031
Cl15 0.00162 0.00010 0.00268
Cl16 0.00061 -0.00023 -0.00024
Cl17 0.00034 0.00004 -0.00209
Cl18 0.00020 -0.00002 0.00049
Cl19 -0.00355 0.00305 0.00222
Cl20 -0.00010 -0.00022 -0.00012
Cl21 0.00007 0.00010 -0.00041
Cl22 -0.00130 -0.00036 0.00298
Cl23 0.00003 -0.00001 0.00340
Cl24 -0.00005 -0.00011 -0.00081
Cl25 0.00015 0.00013 -0.00030
Cl26 0.00099 0.00139 0.00208
Cl27 -0.00007 -0.00055 -0.00062
Cl28 0.00021 -0.00014 -0.00036
Cl29 0.00006 -0.00023 -0.00061
Cl30 0.00062 -0.00014 -0.00157
Cl31 -0.00023 0.00009 0.00003
Cl32 -0.00009 0.00007 -0.00043
Cl33 -0.00170 -0.00001 0.00274
Cl34 -0.00044 0.00017 -0.00097
Cl35 -0.00022 0.00041 -0.00103
Cl36 -0.00018 0.00009 -0.00083
Ca1 -0.00040 0.00016 0.00096
Ca2 -0.00041 0.00031 0.00177
Sr1 0.00006 0.00016 0.00137
Sr2 0.00006 0.00014 0.00104
Cs1 0.00019 -0.00003 -0.00282
Cs2 -0.00001 0.00004 0.00028
Cs3 -0.00007 0.00003 0.00068
Cs4 -0.00032 -0.00005 0.00095
Cs5 -0.00002 0.00016 0.00018
Cs6 -0.00006 -0.00013 0.00127
Cs7 -0.00008 0.00001 -0.01802
Cs8 -0.00006 0.00007 0.00030
Cs9 0.00005 0.00005 0.00061
Cs10 -0.00015 0.00000 0.00179
Cs11 0.00002 0.00029 0.00019
Cs12 -0.00001 -0.00011 -0.00005
Eu1 -0.00014 -0.00006 0.00170
Eu2 0.00016 -0.00008 0.00184
Hg1 -0.00042 -0.00019 -0.00202
Hg2 0.00013 0.00043 -0.00392
Hg3 0.00039 -0.00032 -0.00130
Hg4 0.00193 -0.00177 -0.00085
Pb1 0.00087 0.00012 0.00158
Pb2 -0.00053 -0.00034 0.00094

Cs7 moved by -0.00001 0.00000 -0.01500; energy -214750.446898
Cl1 -0.00206 0.00168 -0.00128
Cl2 0.00011 0.00027 0.00061
Cl3 -0.00009 -0.00031 0.00055
Cl4 -0.00031 -0.00167 -0.00285
Cl5 0.00007 -0.00002 -0.00929
Cl6 0.00004 -0.00001 0.00171
Cl7 -0.00019 -0.00014 0.00077
Cl8 0.00175 0.00202 -0.00106
Cl9 0.00022 0.00038 0.00041
Cl10 -0.00008 -0.00011 0.00047
Cl11 -0.00013 -0.00009 0.00101
Cl12 -0.00005 -0.00002 -0.00020
Cl13 0.00026 -0.00012 0.00041
Cl14 0.00022 -0.00020 0.00082
Cl15 0.00007 0.00183 -0.00258
Cl16 0.00062 -0.00021 0.00070
Cl17 0.00034 0.00004 0.00022
Cl18 0.00020 -0.00002 0.00223
Cl19 -0.00011 0.00060 -0.00115
Cl20 -0.00010 -0.00023 0.00059
Cl21 0.00008 0.00010 0.00059
Cl22 0.00037 0.00156 -0.00251
Cl23 0.00002 -0.00001 -0.00980
Cl24 -0.00005 -0.00011 0.00148
Cl25 0.00013 0.00011 0.00070
Cl26 -0.00210 -0.00218 -0.00119
Cl27 -0.00010 -0.00050 0.00037
Cl28 0.00021 -0.00015 0.00064
Cl29 0.00006 -0.00023 0.00135
Cl30 0.00062 -0.00014 0.00039
Cl31 -0.00024 0.00010 0.00074
Cl32 -0.00016 0.00014 0.00069
Cl33 -0.00017 -0.00173 -0.00252
Cl34 -0.00044 0.00015 -0.00003
Cl35 -0.00022 0.00041 0.00120
Cl36 -0.00018 0.00009 0.00115
Ca1 -0.00040 0.00016 -0.00155
Ca2 -0.00042 0.00031 -0.00062
Sr1 0.00006 0.00016 -0.00112
Sr2 0.00005 0.00014 -0.00126
Cs1 0.00019 -0.00003 0.00368
Cs2 -0.00001 0.00003 -0.00104
Cs3 -0.00007 0.00003 -0.00079
Cs4 -0.00032 -0.00005 -0.00008
Cs5 -0.00002 0.00016 -0.00113
Cs6 -0.00006 -0.00013 -0.00255
Cs7 -0.00003 -0.00002 0.01891
Cs8 -0.00006 0.00007 -0.00102
Cs9 0.00005 0.00005 -0.00084
Cs10 -0.00015 0.00000 -0.00083
Cs11 0.00001 0.00029 -0.00112
Cs12 -0.00002 -0.00011 -0.00114
Eu1 -0.00015 -0.00006 -0.00072
Eu2 0.00015 -0.00008 -0.00062
Hg1 -0.00041 -0.00020 0.00331
Hg2 0.00013 0.00044 0.00147
Hg3 0.00039 -0.00032 0.00356
Hg4 0.00193 -0.00175 0.00322
Pb1 0.00086 0.00011 -0.00124
Pb2 -0.00053 -0.00034 -0.00183

Cs8 moved by 0.01500 0.00000 -0.00001; energy -214750.446937
Cl1 -0.00039 0.00040 0.00032
Cl2 -0.00025 0.00059 -0.00046
Cl3 0.00184 -0.00152 0.00236
Cl4 0.00060 -0.00064 -0.00003
Cl5 0.00008 -0.00002 -0.00225
Cl6 0.00013 -0.00002 0.00061
Cl7 -0.00020 -0.00015 0.00028
Cl8 0.00019 0.00026 0.00054
Cl9 0.00020 0.00040 -0.00008
Cl10 -0.00033 -0.00072 -0.00086
Cl11 -0.00036 -0.00010 0.00007
Cl12 -0.00005 -0.00002 -0.00135
Cl13 0.00171 0.00090 0.00284
Cl14 0.00019 -0.00016 0.00026
Cl15 0.00088 0.00093 0.00010
Cl16 0.00062 -0.00021 0.00024
Cl17 0.00045 -0.00004 -0.00093
Cl18 0.00020 -0.00002 0.00136
Cl19 -0.00180 0.00185 0.00049
Cl20 -0.00043 0.00010 0.00095
Cl21 0.00196 -0.00107 -0.00216
Cl22 -0.00051 0.00056 0.00029
Cl23 0.00002 -0.00001 -0.00320
Cl24 0.00158 -0.00006 0.00034
Cl25 0.00014 0.00012 0.00020
Cl26 -0.00053 -0.00042 0.00040
Cl27 -0.00008 -0.00052 -0.00013
Cl28 -0.00007 -0.00074 0.00097
Cl29 0.00034 -0.00012 0.00037
Cl30 0.00062 -0.00014 -0.00059
Cl31 0.00120 0.00108 -0.00238
Cl32 -0.00012 0.00011 0.00013
Cl33 -0.00097 -0.00083 0.00016
Cl34 -0.00043 0.00016 -0.00051
Cl35 -0.00032 0.00042 0.00010
Cl36 -0.00018 0.00009 0.00016
Ca1 -0.00308 -0.00067 -0.00031
Ca2 -0.00042 0.00031 0.00058
Sr1 0.00562 0.00011 0.00018
Sr2 0.00005 0.00014 -0.00011
Cs1 0.00019 -0.00003 0.00043
Cs2 0.00192 0.00003 -0.00039
Cs3 0.00023 0.00003 -0.00006
Cs4 -0.00032 -0.00005 0.00044
Cs5 -0.00022 0.00004 -0.00047
Cs6 -0.00006 -0.00013 -0.00063
Cs7 -0.00006 -0.00001 0.00038
Cs8 -0.01403 0.00049 -0.00045
Cs9 -0.00029 0.00018 -0.00012
Cs10 -0.00015 0.00000 0.00048
Cs11 0.00017 0.00028 -0.00046
Cs12 -0.00001 -0.00011 -0.00060
Eu1 -0.00014 -0.00006 0.00050
Eu2 0.00016 -0.00008 0.00064
Hg1 -0.00042 -0.00020 0.00063
Hg2 0.00013 0.00043 -0.00123
Hg3 0.00039 -0.00032 0.00115
Hg4 0.00193 -0.00176 0.00120
Pb1 -0.00165 0.00135 0.00018
Pb2 0.00394 -0.00030 -0.00053

Cs8 moved by -0.01500 0.00000 0.00001; energy -214750.446939
Cl1 -0.00039 0.00040 0.00032
Cl2 0.00045 -0.00006 0.00097
Cl3 -0.00197 0.00086 -0.00219
Cl4 0.00060 -0.00064 -0.00003
Cl5 0.00008 -0.00002 -0.00225
Cl6 -0.00004 -0.00001 0.00060
Cl7 -0.00020 -0.00015 0.00027
Cl8 0.00019 0.00026 0.00054
Cl9 0.00020 0.00040 -0.00009
Cl10 0.00018 0.00047 0.00080
Cl11 0.00009 -0.00009 0.00007
Cl12 -0.00005 -0.00002 -0.00135
Cl13 -0.00121 -0.00116 -0.00280
Cl14 0.00018 -0.00017 0.00025
Cl15 0.00088 0.00093 0.00010
Cl16 0.00061 -0.00022 0.00022
Cl17 0.00022 0.00012 -0.00093
Cl18 0.00020 -0.00002 0.00136
Cl19 -0.00180 0.00185 0.00049
Cl20 0.00025 -0.00055 -0.00048
Cl21 -0.00185 0.00131 0.00241
Cl22 -0.00051 0.00056 0.00029
Cl23 0.00002 -0.00001 -0.00320
Cl24 -0.00168 -0.00016 0.00034
Cl25 0.00015 0.00012 0.00020
Cl26 -0.00053 -0.00042 0.00040
Cl27 -0.00008 -0.00053 -0.00012
Cl28 0.00045 0.00045 -0.00068
Cl29 -0.00022 -0.00035 0.00037
Cl30 0.00062 -0.00014 -0.00059
Cl31 -0.00166 -0.00087 0.00309
Cl32 -0.00012 0.00010 0.00013
Cl33 -0.00097 -0.00083 0.00016
Cl34 -0.00044 0.00015 -0.00050
Cl35 -0.00012 0.00041 0.00009
Cl36 -0.00018 0.00009 0.00016
Ca1 0.00228 0.00098 -0.00031
Ca2 -0.00041 0.00031 0.00058
Sr1 -0.00549 0.00022 0.00016
Sr2 0.00006 0.00014 -0.00011
Cs1 0.00019 -0.00003 0.00043
Cs2 -0.00193 0.00004 -0.00038
Cs3 -0.00037 0.00003 -0.00006
Cs4 -0.00032 -0.00005 0.00044
Cs5 0.00019 0.00027 -0.00047
Cs6 -0.00006 -0.00013 -0.00063
Cs7 -0.00006 -0.00001 0.00038
Cs8 0.01392 -0.00035 -0.00032
Cs9 0.00039 -0.00008 -0.00012
Cs10 -0.00015 0.00000 0.00048
Cs11 -0.00013 0.00030 -0.00046
Cs12 -0.00001 -0.00011 -0.00060
Eu1 -0.00015 -0.00007 0.00050
Eu2 0.00015 -0.00007 0.00063
Hg1 -0.00042 -0.00020 0.00063
Hg2 0.00013 0.00043 -0.00124
Hg3 0.00039 -0.00032 0.00115
Hg4 0.00193 -0.00176 0.00120
Pb1 0.00338 -0.00112 0.00016
Pb2 -0.00500 -0.00039 -0.00047

Cs8 moved by 0.00001 0.01500 0.00000; energy -214750.446943
Cl1 -0.00039 0.00040 0.00032
Cl2 0.00042 -0.00007 0.00098
Cl3 -0.00126 0.00163 -0.00232
Cl4 0.00060 -0.00064 -0.00003
Cl5 0.00008 -0.00002 -0.00225
Cl6 0.00006 0.00164 0.00060
Cl7 -0.00019 -0.00015 0.00028
Cl8 0.00019 0.00026 0.00054
Cl9 0.00020 0.00040 -0.00009
Cl10 -0.00067 -0.00053 -0.00086
Cl11 -0.00003 0.00015 0.00007
Cl12 -0.00005 -0.00002 -0.00135
Cl13 0.00127 0.00131 0.00279
Cl14 0.00019 -0.00017 0.00025
Cl15 0.00088 0.00093 0.00010
Cl16 0.00062 -0.00021 0.00024
Cl17 0.00034 -0.00008 -0.00091
Cl18 0.00020 -0.00002 0.00136
Cl19 -0.00180 0.00185 0.00049
Cl20 0.00020 -0.00059 -0.00049
Cl21 -0.00113 0.00208 0.00254
Cl22 -0.00051 0.00056 0.00029
Cl23 0.00002 -0.00001 -0.00320
Cl24 -0.00007 -0.00006 0.00036
Cl25 0.00015 0.00012 0.00020
Cl26 -0.00053 -0.00042 0.00040
Cl27 -0.00008 -0.00053 -0.00012
Cl28 -0.00037 -0.00058 0.00097
Cl29 0.00006 -0.00051 0.00036
Cl30 0.00062 -0.00014 -0.00059
Cl31 0.00075 0.00151 -0.00233
Cl32 -0.00012 0.00011 0.00013
Cl33 -0.00097 -0.00083 0.00016
Cl34 -0.00043 0.00016 -0.00051
Cl35 -0.00028 0.00051 0.00008
Cl36 -0.00018 0.00009 0.00016
Ca1 -0.00048 0.00515 -0.00024
Ca2 -0.00042 0.00031 0.00058
Sr1 -0.00071 -0.00258 0.00010
Sr2 0.00006 0.00015 -0.00011
Cs1 0.00019 -0.00003 0.00043
Cs2 -0.00001 0.00196 -0.00039
Cs3 -0.00007 0.00032 -0.00006
Cs4 -0.00032 -0.00005 0.00044
Cs5 -0.00013 -0.00004 -0.00047
Cs6 -0.00006 -0.00013 -0.00063
Cs7 -0.00006 -0.00001 0.00038
Cs8 0.00036 -0.01337 -0.00047
Cs9 0.00018 -0.00031 -0.00012
Cs10 -0.00015 0.00000 0.00048
Cs11 0.00001 0.00044 -0.00046
Cs12 -0.00001 -0.00011 -0.00060
Eu1 -0.00014 -0.00007 0.00050
Eu2 0.00015 -0.00008 0.00063
Hg1 -0.00042 -0.00020 0.00063
Hg2 0.00013 0.00043 -0.00123
Hg3 0.00039 -0.00032 0.00115
Hg4 0.00193 -0.00176 0.00120
Pb1 0.00091 0.00505 0.00009
Pb2 0.00071 -0.00277 -0.00043

Cs8 moved by -0.00001 -0.01500 0.00000; energy -214750.446941
Cl1 -0.00039 0.00040 0.00032
Cl2 -0.00020 0.00063 -0.00047
Cl3 0.00113 -0.00229 0.00250
Cl4 0.00060 -0.00064 -0.00003
Cl5 0.00008 -0.00002 -0.00225
Cl6 0.00002 -0.00167 0.00060
Cl7 -0.00020 -0.00015 0.00027
Cl8 0.00019 0.00026 0.00054
Cl9 0.00020 0.00040 -0.00008
Cl10 0.00049 0.00031 0.00080
Cl11 -0.00023 -0.00034 0.00007
Cl12 -0.00005 -0.00002 -0.00135
Cl13 -0.00078 -0.00157 -0.00275
Cl14 0.00018 -0.00017 0.00026
Cl15 0.00088 0.00093 0.00010
Cl16 0.00061 -0.00022 0.00022
Cl17 0.00033 0.00016 -0.00092
Cl18 0.00020 -0.00002 0.00136
Cl19 -0.00180 0.00185 0.00049
Cl20 -0.00041 0.00013 0.00096
Cl21 0.00124 -0.00184 -0.00228
Cl22 -0.00051 0.00056 0.00029
Cl23 0.00002 -0.00001 -0.00320
Cl24 -0.00003 -0.00016 0.00035
Cl25 0.00014 0.00012 0.00020
Cl26 -0.00053 -0.00042 0.00040
Cl27 -0.00008 -0.00052 -0.00013
Cl28 0.00079 0.00027 -0.00069
Cl29 0.00007 0.00005 0.00037
Cl30 0.00062 -0.00014 -0.00059
Cl31 -0.00120 -0.00131 0.00304
Cl32 -0.00013 0.00010 0.00013
Cl33 -0.00097 -0.00083 0.00016
Cl34 -0.00044 0.00015 -0.00050
Cl35 -0.00016 0.00032 0.00009
Cl36 -0.00018 0.00009 0.00016
Ca1 -0.00033 -0.00483 -0.00026
Ca2 -0.00041 0.00031 0.00058
Sr1 0.00083 0.00291 0.00011
Sr2 0.00005 0.00014 -0.00011
Cs1 0.00019 -0.00003 0.00043
Cs2 0.00000 -0.00189 -0.00038
Cs3 -0.00007 -0.00027 -0.00006
Cs4 -0.00032 -0.00005 0.00044
Cs5 0.00010 0.00036 -0.00047
Cs6 -0.00006 -0.00013 -0.00063
Cs7 -0.00006 -0.00001 0.00038
Cs8 -0.00047 0.01350 -0.00031
Cs9 -0.00008 0.00042 -0.00012
Cs10 -0.00015 0.00000 0.00048
Cs11 0.00002 0.00014 -0.00046
Cs12 -0.00001 -0.00011 -0.00060
Eu1 -0.00015 -0.00006 0.00050
Eu2 0.00016 -0.00007 0.00063
Hg1 -0.00042 -0.00020 0.00063
Hg2 0.00013 0.00043 -0.00124
Hg3 0.00039 -0.00032 0.00115
Hg4 0.00193 -0.00176 0.00120
Pb1 0.00082 -0.00482 0.00013
Pb2 -0.00177 0.00209 -0.00044

Cs8 moved by 0.00001 0.00000 0.01500; energy -214750.446801
Cl1 -0.00045 0.00046 -0.00016
Cl2 -0.00065 0.00107 0.00053
Cl3 0.00226 -0.00263 0.00589
Cl4 0.00059 -0.00064 -0.00052
Cl5 0.00008 -0.00002 -0.00350
Cl6 0.00004 -0.00001 0.00810
Cl7 -0.00023 -0.00019 -0.00050
Cl8 0.00025 0.00032 0.00003
Cl9 0.00021 0.00040 -0.00079
Cl10 -0.00106 -0.00114 0.00060
Cl11 -0.00013 -0.00009 -0.00085
Cl12 -0.00005 -0.00001 -0.00278
Cl13 0.00278 0.00234 0.00693
Cl14 0.00019 -0.00017 -0.00049
Cl15 0.00087 0.00092 -0.00039
Cl16 0.00058 -0.00026 -0.00052
Cl17 0.00034 0.00004 -0.00162
Cl18 0.00019 -0.00002 0.00001
Cl19 -0.00175 0.00179 0.00001
Cl20 0.00066 -0.00102 0.00051
Cl21 -0.00227 0.00242 0.00594
Cl22 -0.00050 0.00055 -0.00020
Cl23 0.00002 -0.00001 -0.00440
Cl24 -0.00004 -0.00011 0.00809
Cl25 0.00018 0.00016 -0.00057
Cl26 -0.00059 -0.00048 -0.00010
Cl27 -0.00009 -0.00053 -0.00082
Cl28 0.00118 0.00087 0.00077
Cl29 0.00006 -0.00023 -0.00076
Cl30 0.00062 -0.00014 -0.00204
Cl31 -0.00266 -0.00227 0.00712
Cl32 -0.00013 0.00011 -0.00061
Cl33 -0.00097 -0.00082 -0.00033
Cl34 -0.00040 0.00020 -0.00125
Cl35 -0.00022 0.00041 -0.00061
Cl36 -0.00018 0.00009 -0.00124
Ca1 -0.00041 0.00016 -0.00241
Ca2 -0.00041 0.00031 0.00233
Sr1 0.00007 0.00016 -0.00179
Sr2 0.00006 0.00014 0.00165
Cs1 0.00019 -0.00003 0.00110
Cs2 -0.00001 0.00003 -0.00507
Cs3 -0.00007 0.00003 0.00098
Cs4 -0.00032 -0.00005 0.00132
Cs5 -0.00001 0.00016 0.00113
Cs6 -0.00006 -0.00013 0.00024
Cs7 -0.00006 -0.00001 0.00105
Cs8 -0.00016 -0.00001 -0.03190
Cs9 0.00005 0.00005 0.00172
Cs10 -0.00015 0.00000 0.00135
Cs11 0.00001 0.00029 0.00056
Cs12 -0.00001 -0.00011 0.00027
Eu1 -0.00014 -0.00006 0.00228
Eu2 0.00016 -0.00008 0.00240
Hg1 -0.00042 -0.00020 0.00218
Hg2 0.00013 0.00043 0.00037
Hg3 0.00039 -0.00032 0.00282
Hg4 0.00193 -0.00176 0.00278
Pb1 0.00086 0.00010 -0.00228
Pb2 -0.00054 -0.00034 -0.00261

Cs8 moved by -0.00001 0.00000 -0.01500; energy -214750.446811
Cl1 -0.00033 0.00034 0.00081
Cl2 0.00088 -0.00053 -0.00003
Cl3 -0.00227 0.00182 -0.00553
Cl4 0.00061 -0.00065 0.00046
Cl5 0.00008 -0.00002 -0.00099
Cl6 0.00004 -0.00002 -0.00694
Cl7 -0.00016 -0.00010 0.00104
Cl8 0.00013 0.00020 0.00105
Cl9 0.00020 0.00040 0.00061
Cl10 0.00088 0.00090 -0.00063
Cl11 -0.00013 -0.00009 0.00101
Cl12 -0.00005 -0.00002 0.00008
Cl13 -0.00245 -0.00276 -0.00718
Cl14 0.00017 -0.00016 0.00099
Cl15 0.00089 0.00094 0.00059
Cl16 0.00065 -0.00018 0.00097
Cl17 0.00034 0.00004 -0.00025
Cl18 0.00020 -0.00002 0.00272
Cl19 -0.00186 0.00191 0.00098
Cl20 -0.00086 0.00058 -0.00004
Cl21 0.00225 -0.00204 -0.00549
Cl22 -0.00051 0.00056 0.00078
Cl23 0.00003 -0.00001 -0.00200
Cl24 -0.00006 -0.00011 -0.00745
Cl25 0.00011 0.00007 0.00097
Cl26 -0.00047 -0.00036 0.00091
Cl27 -0.00008 -0.00053 0.00057
Cl28 -0.00077 -0.00117 -0.00047
Cl29 0.00006 -0.00023 0.00150
Cl30 0.00062 -0.00014 0.00085
Cl31 0.00237 0.00264 -0.00670
Cl32 -0.00011 0.00010 0.00087
Cl33 -0.00098 -0.00084 0.00065
Cl34 -0.00047 0.00012 0.00024
Cl35 -0.00022 0.00041 0.00077
Cl36 -0.00018 0.00009 0.00157
Ca1 -0.00040 0.00015 0.00182
Ca2 -0.00042 0.00031 -0.00119
Sr1 0.00006 0.00017 0.00202
Sr2 0.00005 0.00014 -0.00188
Cs1 0.00019 -0.00003 -0.00022
Cs2 -0.00001 0.00004 0.00429
Cs3 -0.00007 0.00003 -0.00107
Cs4 -0.00032 -0.00005 -0.00046
Cs5 -0.00002 0.00016 -0.00208
Cs6 -0.00006 -0.00013 -0.00151
Cs7 -0.00006 -0.00001 -0.00027
Cs8 0.00005 0.00016 0.03134
Cs9 0.00005 0.00005 -0.00191
Cs10 -0.00015 0.00000 -0.00041
Cs11 0.00002 0.00029 -0.00149
Cs12 -0.00002 -0.00011 -0.00148
Eu1 -0.00015 -0.00006 -0.00134
Eu2 0.00015 -0.00008 -0.00119
Hg1 -0.00042 -0.00020 -0.00091
Hg2 0.00013 0.00043 -0.00285
Hg3 0.00039 -0.00032 -0.00054
Hg4 0.00193 -0.00176 -0.00039
Pb1 0.00087 0.00013 0.00266
Pb2 -0.00052 -0.00034 0.00176

Cs9 moved by 0.01500 0.00000 -0.00001; energy -214750.446935
Cl1 -0.00039 0.00040 0.00032
Cl2 0.00011 0.00027 0.00025
Cl3 0.00183 -0.00151 -0.00225
Cl4 0.00061 -0.00064 -0.00002
Cl5 0.00008 -0.00002 -0.00225
Cl6 -0.00018 -0.00002 0.00061
Cl7 0.00162 0.00079 0.00282
Cl8 0.00019 0.00026 0.00054
Cl9 0.00020 0.00040 -0.00008
Cl10 -0.00034 -0.00070 0.00079
Cl11 -0.00041 -0.00008 0.00008
Cl12 -0.00005 -0.00002 -0.00135
Cl13 0.00026 -0.00012 0.00005
Cl14 -0.00026 0.00037 -0.00056
Cl15 0.00088 0.00093 0.00010
Cl16 0.00062 -0.00022 0.00023
Cl17 0.00034 0.00004 -0.00093
Cl18 0.00006 -0.00001 0.00136
Cl19 -0.00180 0.00185 0.00049
Cl20 -0.00010 -0.00022 0.00023
Cl21 0.00195 -0.00106 0.00231
Cl22 -0.00050 0.00056 0.00028
Cl23 0.00003 -0.00001 -0.00320
Cl24 0.00023 0.00001 0.00034
Cl25 0.00193 0.00102 -0.00226
Cl26 -0.00053 -0.00042 0.00040
Cl27 -0.00008 -0.00053 -0.00012
Cl28 -0.00007 -0.00073 -0.00068
Cl29 0.00178 -0.00024 0.00037
Cl30 0.00062 -0.00014 -0.00059
Cl31 -0.00024 0.00010 0.00038
Cl32 -0.00058 0.00064 0.00094
Cl33 -0.00098 -0.00083 0.00016
Cl34 -0.00044 0.00016 -0.00050
Cl35 -0.00022 0.00041 0.00009
Cl36 -0.00003 -0.00001 0.00016
Ca1 -0.00308 -0.00066 -0.00028
Ca2 -0.00042 0.00031 0.00058
Sr1 0.00545 0.00010 0.00007
Sr2 0.00474 0.00022 -0.00007
Cs1 0.00019 -0.00003 0.00043
Cs2 0.00029 0.00003 -0.00038
Cs3 0.00188 0.00002 -0.00006
Cs4 -0.00032 -0.00005 0.00044
Cs5 -0.00002 0.00016 -0.00047
Cs6 0.00013 -0.00014 -0.00063
Cs7 -0.00006 -0.00001 0.00038
Cs8 -0.00039 0.00020 -0.00036
Cs9 -0.01440 0.00045 -0.00011
Cs10 -0.00015 0.00000 0.00048
Cs11 0.00002 0.00029 -0.00046
Cs12 -0.00025 -0.00025 -0.00060
Eu1 -0.00241 0.00093 0.00049
Eu2 0.00015 -0.00008 0.00064
Hg1 -0.00043 -0.00019 0.00063
Hg2 0.00014 0.00043 -0.00124
Hg3 0.00039 -0.00032 0.00115
Hg4 0.00193 -0.00176 0.00120
Pb1 0.00087 0.00012 0.00016
Pb2 -0.00054 -0.00034 -0.00046

Cs9 moved by -0.01500 0.00000 0.00001; energy -214750.446934
Cl1 -0.00039 0.00040 0.00032
Cl2 0.00011 0.00027 0.00025
Cl3 -0.00195 0.00085 0.00228
Cl4 0.00059 -0.00065 -0.00003
Cl5 0.00008 -0.00002 -0.00225
Cl6 0.00025 -0.00001 0.00060
Cl7 -0.00199 -0.00107 -0.00220
Cl8 0.00019 0.00026 0.00054
Cl9 0.00020 0.00040 -0.00008
Cl10 0.00019 0.00046 -0.00084
Cl11 0.00016 -0.00011 0.00008
Cl12 -0.00005 -0.00002 -0.00135
Cl13 0.00026 -0.00012 0.00005
Cl14 0.00065 -0.00070 0.00106
Cl15 0.00089 0.00093 0.00010
Cl16 0.00062 -0.00022 0.00023
Cl17 0.00034 0.00004 -0.00092
Cl18 0.00034 -0.00002 0.00136
Cl19 -0.00180 0.00185 0.00049
Cl20 -0.00010 -0.00023 0.00024
Cl21 -0.00184 0.00130 -0.00220
Cl22 -0.00051 0.00056 0.00029
Cl23 0.00002 -0.00001 -0.00320
Cl24 -0.00033 -0.00022 0.00034
Cl25 -0.00166 -0.00081 0.00272
Cl26 -0.00053 -0.00042 0.00040
Cl27 -0.00008 -0.00053 -0.00012
Cl28 0.00046 0.00044 0.00096
Cl29 -0.00166 -0.00023 0.00037
Cl30 0.00062 -0.00014 -0.00059
Cl31 -0.00024 0.00009 0.00039
Cl32 0.00032 -0.00044 -0.00069
Cl33 -0.00097 -0.00083 0.00016
Cl34 -0.00044 0.00016 -0.00050
Cl35 -0.00022 0.00041 0.00009
Cl36 -0.00033 0.00019 0.00017
Ca1 0.00227 0.00097 -0.00029
Ca2 -0.00042 0.00031 0.00058
Sr1 -0.00533 0.00022 0.00007
Sr2 -0.00463 0.00007 -0.00005
Cs1 0.00019 -0.00003 0.00043
Cs2 -0.00030 0.00003 -0.00038
Cs3 -0.00202 0.00003 -0.00006
Cs4 -0.00032 -0.00005 0.00044
Cs5 -0.00002 0.00016 -0.00047
Cs6 -0.00024 -0.00012 -0.00063
Cs7 -0.00006 -0.00001 0.00038
Cs8 0.00028 -0.00006 -0.00036
Cs9 0.01453 -0.00035 -0.00010
Cs10 -0.00015 0.00000 0.00048
Cs11 0.00002 0.00029 -0.00046
Cs12 0.00023 0.00003 -0.00060
Eu1 0.00212 -0.00106 0.00048
Eu2 0.00015 -0.00008 0.00064
Hg1 -0.00041 -0.00020 0.00063
Hg2 0.00012 0.00044 -0.00124
Hg3 0.00039 -0.00032 0.00115
Hg4 0.00193 -0.00176 0.00120
Pb1 0.00085 0.00011 0.00016
Pb2 -0.00052 -0.00034 -0.00046

Cs9 moved by 0.00001 0.01500 0.00000; energy -214750.446938
Cl1 -0.00039 0.00040 0.00032
Cl2 0.00011 0.00027 0.00025
Cl3 -0.00122 0.00163 0.00238
Cl4 0.00060 -0.00064 -0.00003
Cl5 0.00008 -0.00002 -0.00225
Cl6 0.00013 0.00022 0.00060
Cl7 0.00083 0.00158 0.00278
Cl8 0.00019 0.00026 0.00054
Cl9 0.00020 0.00040 -0.00008
Cl10 -0.00067 -0.00052 0.00080
Cl11 -0.00016 0.00168 0.00007
Cl12 -0.00005 -0.00002 -0.00135
Cl13 0.00026 -0.00012 0.00006
Cl14 0.00066 -0.00067 0.00107
Cl15 0.00088 0.00092 0.00010
Cl16 0.00062 -0.00022 0.00023
Cl17 0.00034 0.00004 -0.00092
Cl18 0.00011 0.00012 0.00136
Cl19 -0.00180 0.00185 0.00049
Cl20 -0.00009 -0.00023 0.00024
Cl21 -0.00111 0.00208 -0.00232
Cl22 -0.00050 0.00056 0.00028
Cl23 0.00002 -0.00001 -0.00320
Cl24 -0.00006 -0.00039 0.00034
Cl25 0.00113 0.00182 -0.00222
Cl26 -0.00053 -0.00042 0.00040
Cl27 -0.00008 -0.00053 -0.00012
Cl28 -0.00038 -0.00057 -0.00068
Cl29 0.00007 -0.00047 0.00036
Cl30 0.00062 -0.00014 -0.00059
Cl31 -0.00023 0.00009 0.00038
Cl32 0.00037 -0.00038 -0.00070
Cl33 -0.00097 -0.00083 0.00016
Cl34 -0.00044 0.00016 -0.00050
Cl35 -0.00022 0.00041 0.00009
Cl36 -0.00017 -0.00006 0.00016
Ca1 -0.00048 0.00521 -0.00034
Ca2 -0.00042 0.00031 0.00058
Sr1 -0.00069 -0.00253 0.00013
Sr2 0.00096 -0.00199 -0.00012
Cs1 0.00019 -0.00003 0.00043
Cs2 -0.00001 0.00033 -0.00038
Cs3 -0.00007 0.00198 -0.00006
Cs4 -0.00032 -0.00005 0.00044
Cs5 -0.00002 0.00016 -0.00047
Cs6 -0.00007 0.00005 -0.00063
Cs7 -0.00006 -0.00001 0.00038
Cs8 0.00007 -0.00029 -0.00036
Cs9 0.00045 -0.01404 -0.00012
Cs10 -0.00015 0.00000 0.00048
Cs11 0.00002 0.00029 -0.00046
Cs12 -0.00016 -0.00035 -0.00060
Eu1 -0.00008 0.00492 0.00054
Eu2 0.00015 -0.00008 0.00064
Hg1 -0.00042 -0.00018 0.00063
Hg2 0.00013 0.00042 -0.00123
Hg3 0.00039 -0.00032 0.00115
Hg4 0.00193 -0.00176 0.00120
Pb1 0.00087 0.00010 0.00016
Pb2 -0.00053 -0.00033 -0.00045

Cs9 moved by -0.00001 -0.01500 0.00000; energy -214750.446937
Cl1 -0.00039 0.00040 0.00032
Cl2 0.00011 0.00027 0.00025
Cl3 0.00110 -0.00230 -0.00237
Cl4 0.00060 -0.00065 -0.00003
Cl5 0.00008 -0.00002 -0.00225
Cl6 -0.00006 -0.00025 0.00060
Cl7 -0.00120 -0.00186 -0.00217
Cl8 0.00019 0.00026 0.00054
Cl9 0.00020 0.00040 -0.00008
Cl10 0.00050 0.00030 -0.00085
Cl11 -0.00011 -0.00187 0.00007
Cl12 -0.00005 -0.00002 -0.00135
Cl13 0.00025 -0.00012 0.00005
Cl14 -0.00031 0.00032 -0.00057
Cl15 0.00088 0.00093 0.00010
Cl16 0.00062 -0.00022 0.00023
Cl17 0.00034 0.00004 -0.00092
Cl18 0.00028 -0.00015 0.00136
Cl19 -0.00180 0.00185 0.00049
Cl20 -0.00010 -0.00023 0.00023
Cl21 0.00122 -0.00184 0.00242
Cl22 -0.00051 0.00055 0.00029
Cl23 0.00002 -0.00001 -0.00320
Cl24 -0.00004 0.00017 0.00034
Cl25 -0.00087 -0.00161 0.00269
Cl26 -0.00053 -0.00042 0.00040
Cl27 -0.00008 -0.00053 -0.00012
Cl28 0.00080 0.00025 0.00097
Cl29 0.00006 0.00000 0.00036
Cl30 0.00062 -0.00014 -0.00059
Cl31 -0.00024 0.00009 0.00039
Cl32 -0.00060 0.00061 0.00094
Cl33 -0.00097 -0.00082 0.00016
Cl34 -0.00044 0.00016 -0.00050
Cl35 -0.00022 0.00041 0.00009
Cl36 -0.00019 0.00024 0.00016
Ca1 -0.00033 -0.00490 -0.00035
Ca2 -0.00042 0.00031 0.00058
Sr1 0.00082 0.00286 0.00013
Sr2 -0.00085 0.00228 -0.00012
Cs1 0.00019 -0.00003 0.00043
Cs2 -0.00001 -0.00026 -0.00038
Cs3 -0.00006 -0.00192 -0.00006
Cs4 -0.00032 -0.00005 0.00044
Cs5 -0.00002 0.00016 -0.00047
Cs6 -0.00005 -0.00032 -0.00063
Cs7 -0.00006 -0.00001 0.00038
Cs8 -0.00018 0.00044 -0.00036
Cs9 -0.00034 0.01415 -0.00008
Cs10 -0.00015 0.00000 0.00048
Cs11 0.00002 0.00029 -0.00046
Cs12 0.00013 0.00013 -0.00060
Eu1 -0.00022 -0.00504 0.00055
Eu2 0.00015 -0.00008 0.00064
Hg1 -0.00041 -0.00021 0.00063
Hg2 0.00013 0.00044 -0.00123
Hg3 0.00039 -0.00032 0.00115
Hg4 0.00193 -0.00176 0.00120
Pb1 0.00086 0.00013 0.00016
Pb2 -0.00053 -0.00035 -0.00045

Cs9 moved by 0.00001 0.00000 0.01500; energy -214750.446803
Cl1 -0.00045 0.00046 -0.00020
Cl2 0.00010 0.00026 -0.00033
Cl3 -0.00223 0.00181 0.00552
Cl4 0.00058 -0.00068 -0.00059
Cl5 0.00008 -0.00002 -0.00364
Cl6 0.00004 -0.00002 -0.00084
Cl7 0.00230 0.00231 0.00746
Cl8 0.00025 0.00032 -0.00001
Cl9 0.00021 0.00040 -0.00085
Cl10 0.00090 0.00090 0.00052
Cl11 -0.00013 -0.00009 0.00720
Cl12 -0.00005 -0.00001 -0.00294
Cl13 0.00022 -0.00014 -0.00056
Cl14 -0.00073 0.00075 0.00080
Cl15 0.00086 0.00096 -0.00045
Cl16 0.00062 -0.00023 -0.00054
Cl17 0.00034 0.00004 -0.00283
Cl18 0.00019 -0.00002 0.00010
Cl19 -0.00175 0.00179 -0.00003
Cl20 -0.00009 -0.00022 -0.00035
Cl21 0.00223 -0.00201 0.00556
Cl22 -0.00049 0.00059 -0.00027
Cl23 0.00002 -0.00001 -0.00451
Cl24 -0.00005 -0.00011 -0.00124
Cl25 -0.00232 -0.00232 0.00735
Cl26 -0.00059 -0.00048 -0.00015
Cl27 -0.00010 -0.00053 -0.00089
Cl28 -0.00078 -0.00117 0.00069
Cl29 0.00007 -0.00023 0.00771
Cl30 0.00062 -0.00014 -0.00218
Cl31 -0.00020 0.00011 -0.00022
Cl32 0.00079 -0.00081 0.00068
Cl33 -0.00096 -0.00086 -0.00039
Cl34 -0.00044 0.00017 -0.00127
Cl35 -0.00022 0.00041 -0.00172
Cl36 -0.00018 0.00009 -0.00100
Ca1 -0.00040 0.00016 -0.00220
Ca2 -0.00041 0.00031 0.00258
Sr1 0.00006 0.00016 -0.00146
Sr2 0.00005 0.00014 -0.00153
Cs1 0.00019 -0.00003 0.00117
Cs2 -0.00001 0.00004 0.00064
Cs3 -0.00007 0.00003 -0.00493
Cs4 -0.00032 -0.00005 0.00140
Cs5 -0.00002 0.00016 0.00059
Cs6 -0.00006 -0.00013 0.00026
Cs7 -0.00006 -0.00001 0.00112
Cs8 -0.00006 0.00007 0.00144
Cs9 0.00001 0.00003 -0.03190
Cs10 -0.00015 0.00000 0.00143
Cs11 0.00002 0.00029 0.00059
Cs12 -0.00001 -0.00011 0.00087
Eu1 -0.00015 -0.00006 -0.00124
Eu2 0.00016 -0.00008 0.00264
Hg1 -0.00042 -0.00020 0.00233
Hg2 0.00013 0.00043 0.00047
Hg3 0.00039 -0.00032 0.00300
Hg4 0.00193 -0.00176 0.00294
Pb1 0.00087 0.00012 0.00243
Pb2 -0.00053 -0.00034 0.00174

Cs9 moved by -0.00001 0.00000 -0.01500; energy -214750.446808
Cl1 -0.00033 0.00034 0.00085
Cl2 0.00012 0.00028 0.00084
Cl3 0.00223 -0.00260 -0.00569
Cl4 0.00061 -0.00061 0.00053
Cl5 0.00008 -0.00002 -0.00086
Cl6 0.00004 -0.00001 0.00201
Cl7 -0.00251 -0.00243 -0.00654
Cl8 0.00013 0.00020 0.00110
Cl9 0.00019 0.00040 0.00068
Cl10 -0.00107 -0.00114 -0.00060
Cl11 -0.00014 -0.00009 -0.00705
Cl12 -0.00005 -0.00002 0.00024
Cl13 0.00029 -0.00010 0.00067
Cl14 0.00109 -0.00108 -0.00028
Cl15 0.00090 0.00090 0.00064
Cl16 0.00062 -0.00021 0.00099
Cl17 0.00034 0.00004 0.00097
Cl18 0.00020 -0.00002 0.00263
Cl19 -0.00186 0.00191 0.00102
Cl20 -0.00011 -0.00023 0.00082
Cl21 -0.00224 0.00238 -0.00564
Cl22 -0.00052 0.00053 0.00085
Cl23 0.00003 -0.00001 -0.00189
Cl24 -0.00005 -0.00011 0.00189
Cl25 0.00243 0.00238 -0.00658
Cl26 -0.00047 -0.00036 0.00096
Cl27 -0.00007 -0.00053 0.00064
Cl28 0.00119 0.00088 -0.00043
Cl29 0.00006 -0.00023 -0.00697
Cl30 0.00062 -0.00014 0.00100
Cl31 -0.00027 0.00007 0.00100
Cl32 -0.00103 0.00101 -0.00041
Cl33 -0.00099 -0.00080 0.00070
Cl34 -0.00044 0.00015 0.00026
Cl35 -0.00022 0.00041 0.00189
Cl36 -0.00018 0.00009 0.00134
Ca1 -0.00040 0.00016 0.00164
Ca2 -0.00042 0.00031 -0.00143
Sr1 0.00006 0.00016 0.00174
Sr2 0.00006 0.00014 0.00128
Cs1 0.00019 -0.00003 -0.00030
Cs2 -0.00001 0.00003 -0.00141
Cs3 -0.00006 0.00003 0.00481
Cs4 -0.00032 -0.00005 -0.00053
Cs5 -0.00002 0.00016 -0.00153
Cs6 -0.00006 -0.00013 -0.00153
Cs7 -0.00006 -0.00001 -0.00034
Cs8 -0.00006 0.00007 -0.00218
Cs9 0.00009 0.00008 0.03148
Cs10 -0.00015 0.00000 -0.00049
Cs11 0.00001 0.00029 -0.00152
Cs12 -0.00002 -0.00011 -0.00207
Eu1 -0.00014 -0.00006 0.00218
Eu2 0.00015 -0.00008 -0.00141
Hg1 -0.00042 -0.00020 -0.00106
Hg2 0.00013 0.00043 -0.00295
Hg3 0.00039 -0.00032 -0.00071
Hg4 0.00193 -0.00176 -0.00055
Pb1 0.00086 0.00011 -0.00209
Pb2 -0.00053 -0.00034 -0.00263

Cs10 moved by 0.01500 0.00000 -0.00001; energy -214750.446942
Cl1 0.00097 0.00077 -0.00051
Cl2 0.00011 0.00026 0.00026
Cl3 -0.00008 -0.00031 0.00005
Cl4 0.00061 -0.00065 -0.00003
Cl5 -0.00014 -0.00010 -0.00225
Cl6 0.00004 -0.00001 0.00060
Cl7 -0.00020 -0.00015 0.00028
Cl8 0.00051 -0.00063 -0.00014
Cl9 0.00161 -0.00031 0.00142
Cl10 -0.00009 -0.00012 -0.00003
Cl11 -0.00013 -0.00009 0.00007
Cl12 0.00044 -0.00006 -0.00135
Cl13 0.00025 -0.00012 0.00006
Cl14 0.00018 -0.00017 0.00025
Cl15 0.00088 0.00093 0.00010
Cl16 0.00027 -0.00074 -0.00062
Cl17 0.00015 0.00002 -0.00093
Cl18 0.00019 -0.00002 0.00136
Cl19 -0.00050 0.00217 0.00125
Cl20 -0.00009 -0.00023 0.00022
Cl21 0.00007 0.00010 0.00009
Cl22 -0.00050 0.00055 0.00029
Cl23 0.00023 -0.00004 -0.00320
Cl24 -0.00005 -0.00011 0.00034
Cl25 0.00014 0.00012 0.00020
Cl26 -0.00026 -0.00127 0.00104
Cl27 0.00129 -0.00120 -0.00155
Cl28 0.00021 -0.00015 0.00014
Cl29 0.00006 -0.00023 0.00037
Cl30 0.00223 0.00010 -0.00060
Cl31 -0.00024 0.00009 0.00038
Cl32 -0.00012 0.00011 0.00013
Cl33 -0.00098 -0.00083 0.00016
Cl34 -0.00080 -0.00035 0.00034
Cl35 0.00004 0.00054 0.00009
Cl36 -0.00018 0.00009 0.00016
Ca1 -0.00040 0.00016 -0.00030
Ca2 -0.00283 -0.00058 0.00057
Sr1 0.00006 0.00016 0.00012
Sr2 0.00006 0.00014 -0.00011
Cs1 0.00050 -0.00010 0.00043
Cs2 -0.00001 0.00003 -0.00038
Cs3 -0.00007 0.00003 -0.00006
Cs4 0.00167 -0.00011 0.00044
Cs5 0.00026 0.00016 -0.00047
Cs6 -0.00006 -0.00013 -0.00063
Cs7 -0.00040 0.00000 0.00038
Cs8 -0.00006 0.00007 -0.00036
Cs9 0.00005 0.00005 -0.00012
Cs10 -0.01338 0.00270 0.00053
Cs11 -0.00030 0.00044 -0.00046
Cs12 -0.00002 -0.00011 -0.00060
Eu1 -0.00015 -0.00006 0.00050
Eu2 0.00498 -0.00009 0.00067
Hg1 -0.00040 -0.00020 0.00063
Hg2 0.00011 0.00043 -0.00124
Hg3 0.00444 0.00075 0.00112
Hg4 -0.00072 -0.00134 0.00122
Pb1 0.00086 0.00012 0.00016
Pb2 -0.00052 -0.00033 -0.00045

Cs10 moved by -0.01500 0.00000 0.00001; energy -214750.446946
Cl1 -0.00173 0.00006 0.00112
Cl2 0.00010 0.00028 0.00024
Cl3 -0.00008 -0.00031 0.00005
Cl4 0.00059 -0.00064 -0.00003
Cl5 0.00029 0.00007 -0.00225
Cl6 0.00004 -0.00002 0.00060
Cl7 -0.00020 -0.00015 0.00028
Cl8 -0.00007 0.00112 0.00119
Cl9 -0.00118 0.00109 -0.00153
Cl10 -0.00009 -0.00012 -0.00003
Cl11 -0.00013 -0.00009 0.00007
Cl12 -0.00053 0.00003 -0.00133
Cl13 0.00026 -0.00012 0.00005
Cl14 0.00018 -0.00017 0.00026
Cl15 0.00089 0.00093 0.00010
Cl16 0.00098 0.00030 0.00107
Cl17 0.00052 0.00006 -0.00093
Cl18 0.00020 -0.00002 0.00136
Cl19 -0.00314 0.00151 -0.00030
Cl20 -0.00010 -0.00022 0.00024
Cl21 0.00007 0.00010 0.00009
Cl22 -0.00051 0.00056 0.00029
Cl23 -0.00018 0.00002 -0.00320
Cl24 -0.00005 -0.00011 0.00034
Cl25 0.00014 0.00012 0.00020
Cl26 -0.00086 0.00045 -0.00027
Cl27 -0.00148 0.00017 0.00136
Cl28 0.00021 -0.00015 0.00014
Cl29 0.00006 -0.00023 0.00037
Cl30 -0.00099 -0.00038 -0.00060
Cl31 -0.00023 0.00010 0.00039
Cl32 -0.00012 0.00011 0.00013
Cl33 -0.00097 -0.00083 0.00016
Cl34 -0.00010 0.00067 -0.00135
Cl35 -0.00048 0.00028 0.00009
Cl36 -0.00018 0.00009 0.00016
Ca1 -0.00040 0.00016 -0.00030
Ca2 0.00200 0.00120 0.00057
Sr1 0.00006 0.00016 0.00012
Sr2 0.00006 0.00014 -0.00011
Cs1 -0.00012 0.00004 0.00043
Cs2 -0.00001 0.00003 -0.00038
Cs3 -0.00007 0.00003 -0.00006
Cs4 -0.00230 0.00001 0.00044
Cs5 -0.00029 0.00016 -0.00047
Cs6 -0.00006 -0.00013 -0.00063
Cs7 0.00028 -0.00001 0.00038
Cs8 -0.00006 0.00007 -0.00036
Cs9 0.00005 0.00005 -0.00012
Cs10 0.01311 -0.00271 0.00047
Cs11 0.00033 0.00013 -0.00046
Cs12 -0.00001 -0.00011 -0.00060
Eu1 -0.00015 -0.00006 0.00050
Eu2 -0.00467 -0.00007 0.00068
Hg1 -0.00044 -0.00019 0.00063
Hg2 0.00014 0.00044 -0.00124
Hg3 -0.00366 -0.00139 0.00109
Hg4 0.00459 -0.00218 0.00121
Pb1 0.00087 0.00011 0.00016
Pb2 -0.00054 -0.00035 -0.00046

Cs10 moved by 0.00001 0.01500 0.00000; energy -214750.446948
Cl1 0.00057 0.00083 -0.00051
Cl2 0.00010 0.00027 0.00024
Cl3 -0.00008 -0.00031 0.00005
Cl4 0.00060 -0.00065 -0.00003
Cl5 0.00012 0.00024 -0.00225
Cl6 0.00004 -0.00002 0.00060
Cl7 -0.00020 -0.00015 0.00028
Cl8 0.00002 0.00140 0.00113
Cl9 -0.00038 0.00189 -0.00161
Cl10 -0.00009 -0.00012 -0.00003
Cl11 -0.00013 -0.00009 0.00007
Cl12 0.00022 0.00158 -0.00137
Cl13 0.00025 -0.00012 0.00006
Cl14 0.00018 -0.00017 0.00026
Cl15 0.00089 0.00094 0.00010
Cl16 0.00002 -0.00063 -0.00062
Cl17 0.00044 0.00025 -0.00092
Cl18 0.00020 -0.00001 0.00136
Cl19 -0.00089 0.00219 0.00124
Cl20 -0.00010 -0.00022 0.00024
Cl21 0.00007 0.00010 0.00009
Cl22 -0.00050 0.00055 0.00029
Cl23 0.00008 -0.00019 -0.00320
Cl24 -0.00005 -0.00011 0.00034
Cl25 0.00014 0.00012 0.00020
Cl26 -0.00072 0.00076 -0.00021
Cl27 -0.00067 0.00099 0.00144
Cl28 0.00021 -0.00015 0.00014
Cl29 0.00006 -0.00023 0.00037
Cl30 0.00047 0.00005 -0.00057
Cl31 -0.00024 0.00009 0.00038
Cl32 -0.00012 0.00011 0.00013
Cl33 -0.00097 -0.00082 0.00016
Cl34 -0.00102 -0.00028 0.00034
Cl35 -0.00024 0.00015 0.00009
Cl36 -0.00018 0.00009 0.00016
Ca1 -0.00040 0.00016 -0.00030
Ca2 -0.00043 0.00477 0.00063
Sr1 0.00006 0.00016 0.00012
Sr2 0.00006 0.00014 -0.00011
Cs1 0.00025 0.00029 0.00043
Cs2 -0.00001 0.00004 -0.00038
Cs3 -0.00007 0.00003 -0.00006
Cs4 -0.00028 0.00194 0.00044
Cs5 -0.00002 0.00043 -0.00047
Cs6 -0.00006 -0.00013 -0.00063
Cs7 -0.00005 -0.00036 0.00038
Cs8 -0.00006 0.00007 -0.00036
Cs9 0.00005 0.00005 -0.00012
Cs10 0.00255 -0.01262 0.00055
Cs11 0.00017 -0.00006 -0.00047
Cs12 -0.00001 -0.00011 -0.00060
Eu1 -0.00015 -0.00006 0.00050
Eu2 -0.00076 -0.00264 0.00062
Hg1 -0.00041 -0.00022 0.00063
Hg2 0.00013 0.00045 -0.00124
Hg3 -0.00020 -0.00295 0.00117
Hg4 0.00101 0.00262 0.00116
Pb1 0.00087 0.00012 0.00015
Pb2 -0.00053 -0.00035 -0.00045

Cs10 moved by -0.00001 -0.01500 0.00000; energy -214750.446949
Cl1 -0.00134 0.00003 0.00111
Cl2 0.00011 0.00026 0.00026
Cl3 -0.00008 -0.00031 0.00005
Cl4 0.00060 -0.00064 -0.00003
Cl5 0.00003 -0.00027 -0.00225
Cl6 0.00004 -0.00001 0.00060
Cl7 -0.00020 -0.00015 0.00028
Cl8 0.00039 -0.00092 -0.00008
Cl9 0.00081 -0.00113 0.00150
Cl10 -0.00009 -0.00012 -0.00003
Cl11 -0.00013 -0.00009 0.00007
Cl12 -0.00032 -0.00161 -0.00136
Cl13 0.00026 -0.00012 0.00004
Cl14 0.00018 -0.00017 0.00025
Cl15 0.00087 0.00092 0.00010
Cl16 0.00120 0.00021 0.00108
Cl17 0.00024 -0.00017 -0.00092
Cl18 0.00020 -0.00002 0.00136
Cl19 -0.00274 0.00145 -0.00030
Cl20 -0.00009 -0.00023 0.00022
Cl21 0.00007 0.00010 0.00009
Cl22 -0.00051 0.00056 0.00029
Cl23 -0.00003 0.00018 -0.00321
Cl24 -0.00005 -0.00011 0.00034
Cl25 0.00014 0.00012 0.00020
Cl26 -0.00036 -0.00156 0.00099
Cl27 0.00048 -0.00201 -0.00162
Cl28 0.00021 -0.00015 0.00014
Cl29 0.00006 -0.00023 0.00037
Cl30 0.00077 -0.00033 -0.00057
Cl31 -0.00023 0.00010 0.00039
Cl32 -0.00012 0.00011 0.00013
Cl33 -0.00098 -0.00084 0.00016
Cl34 0.00015 0.00057 -0.00135
Cl35 -0.00020 0.00067 0.00009
Cl36 -0.00018 0.00009 0.00016
Ca1 -0.00040 0.00016 -0.00030
Ca2 -0.00040 -0.00415 0.00061
Sr1 0.00006 0.00016 0.00012
Sr2 0.00006 0.00014 -0.00011
Cs1 0.00013 -0.00034 0.00043
Cs2 -0.00001 0.00003 -0.00038
Cs3 -0.00007 0.00003 -0.00006
Cs4 -0.00036 -0.00204 0.00044
Cs5 -0.00001 -0.00012 -0.00047
Cs6 -0.00006 -0.00013 -0.00063
Cs7 -0.00006 0.00034 0.00038
Cs8 -0.00006 0.00007 -0.00036
Cs9 0.00005 0.00005 -0.00012
Cs10 -0.00285 0.01261 0.00043
Cs11 -0.00014 0.00063 -0.00046
Cs12 -0.00001 -0.00011 -0.00060
Eu1 -0.00015 -0.00006 0.00050
Eu2 0.00107 0.00248 0.00063
Hg1 -0.00042 -0.00018 0.00063
Hg2 0.00012 0.00042 -0.00124
Hg3 0.00098 0.00230 0.00116
Hg4 0.00286 -0.00614 0.00116
Pb1 0.00086 0.00011 0.00016
Pb2 -0.00053 -0.00033 -0.00046

Cs10 moved by 0.00001 0.00000 0.01500; energy -214750.446886
Cl1 -0.00233 0.00111 0.00277
Cl2 0.00007 0.00027 -0.00027
Cl3 -0.00007 -0.00031 -0.00062
Cl4 0.00058 -0.00066 -0.00048
Cl5 0.00008 -0.00002 -0.00361
Cl6 0.00004 -0.00002 -0.00090
Cl7 -0.00020 -0.00017 -0.00039
Cl8 0.00122 0.00216 0.00274
Cl9 0.00189 -0.00129 0.00482
Cl10 -0.00009 -0.00013 -0.00070
Cl11 -0.00013 -0.00009 -0.00118
Cl12 -0.00005 -0.00002 0.00604
Cl13 0.00024 -0.00010 -0.00042
Cl14 0.00020 -0.00017 -0.00041
Cl15 0.00086 0.00095 -0.00035
Cl16 -0.00031 -0.00112 0.00070
Cl17 0.00033 0.00004 -0.00187
Cl18 0.00020 -0.00002 0.00014
Cl19 0.00010 0.00110 0.00290
Cl20 -0.00005 -0.00023 -0.00029
Cl21 0.00006 0.00010 -0.00057
Cl22 -0.00049 0.00058 -0.00016
Cl23 0.00002 -0.00001 -0.00436
Cl24 -0.00005 -0.00011 -0.00114
Cl25 0.00015 0.00014 -0.00046
Cl26 -0.00156 -0.00231 0.00260
Cl27 -0.00174 0.00114 0.00474
Cl28 0.00020 -0.00014 -0.00052
Cl29 0.00006 -0.00023 -0.00096
Cl30 0.00063 -0.00014 0.00693
Cl31 -0.00022 0.00008 -0.00009
Cl32 -0.00014 0.00011 -0.00054
Cl33 -0.00095 -0.00085 -0.00029
Cl34 0.00048 0.00105 -0.00005
Cl35 -0.00022 0.00041 -0.00115
Cl36 -0.00018 0.00009 -0.00110
Ca1 -0.00040 0.00016 0.00137
Ca2 -0.00043 0.00033 -0.00140
Sr1 0.00006 0.00016 0.00178
Sr2 0.00006 0.00014 0.00153
Cs1 0.00019 -0.00003 0.00094
Cs2 -0.00001 0.00004 0.00051
Cs3 -0.00007 0.00003 0.00090
Cs4 -0.00032 -0.00005 -0.00367
Cs5 -0.00002 0.00016 0.00041
Cs6 -0.00006 -0.00013 0.00016
Cs7 -0.00006 -0.00001 0.00168
Cs8 -0.00006 0.00007 0.00052
Cs9 0.00005 0.00005 0.00084
Cs10 -0.00014 0.00006 -0.02144
Cs11 0.00002 0.00028 0.00110
Cs12 -0.00001 -0.00011 0.00018
Eu1 -0.00014 -0.00006 0.00214
Eu2 0.00017 -0.00008 -0.00110
Hg1 -0.00042 -0.00020 0.00199
Hg2 0.00013 0.00043 0.00020
Hg3 0.00038 -0.00032 -0.00164
Hg4 0.00194 -0.00176 -0.00188
Pb1 0.00087 0.00012 0.00194
Pb2 -0.00053 -0.00034 0.00142

Cs10 moved by -0.00001 0.00000 -0.01500; energy -214750.446873
Cl1 0.00161 -0.00023 -0.00221
Cl2 0.00015 0.00027 0.00078
Cl3 -0.00009 -0.00031 0.00071
Cl4 0.00062 -0.00063 0.00042
Cl5 0.00008 -0.00002 -0.00089
Cl6 0.00004 -0.00001 0.00209
Cl7 -0.00019 -0.00013 0.00094
Cl8 -0.00077 -0.00171 -0.00174
Cl9 -0.00135 0.00195 -0.00474
Cl10 -0.00009 -0.00011 0.00063
Cl11 -0.00013 -0.00009 0.00133
Cl12 -0.00005 -0.00001 -0.00874
Cl13 0.00028 -0.00014 0.00053
Cl14 0.00016 -0.00016 0.00092
Cl15 0.00090 0.00091 0.00055
Cl16 0.00154 0.00068 -0.00023
Cl17 0.00034 0.00004 0.00000
Cl18 0.00020 -0.00002 0.00259
Cl19 -0.00377 0.00253 -0.00199
Cl20 -0.00014 -0.00022 0.00076
Cl21 0.00008 0.00010 0.00076
Cl22 -0.00053 0.00054 0.00074
Cl23 0.00003 -0.00001 -0.00204
Cl24 -0.00005 -0.00011 0.00180
Cl25 0.00014 0.00010 0.00086
Cl26 0.00043 0.00154 -0.00187
Cl27 0.00144 -0.00205 -0.00475
Cl28 0.00021 -0.00015 0.00080
Cl29 0.00006 -0.00023 0.00170
Cl30 0.00062 -0.00014 -0.00811
Cl31 -0.00026 0.00011 0.00087
Cl32 -0.00010 0.00010 0.00079
Cl33 -0.00099 -0.00081 0.00061
Cl34 -0.00135 -0.00073 -0.00095
Cl35 -0.00022 0.00041 0.00131
Cl36 -0.00018 0.00009 0.00143
Ca1 -0.00040 0.00016 -0.00196
Ca2 -0.00040 0.00029 0.00252
Sr1 0.00006 0.00016 -0.00153
Sr2 0.00005 0.00014 -0.00175
Cs1 0.00019 -0.00003 -0.00007
Cs2 -0.00001 0.00003 -0.00127
Cs3 -0.00007 0.00003 -0.00101
Cs4 -0.00032 -0.00005 0.00453
Cs5 -0.00002 0.00016 -0.00136
Cs6 -0.00006 -0.00013 -0.00142
Cs7 -0.00006 -0.00001 -0.00092
Cs8 -0.00006 0.00007 -0.00124
Cs9 0.00005 0.00005 -0.00107
Cs10 -0.00015 -0.00007 0.02220
Cs11 0.00002 0.00029 -0.00201
Cs12 -0.00002 -0.00011 -0.00139
Eu1 -0.00015 -0.00006 -0.00118
Eu2 0.00014 -0.00007 0.00234
Hg1 -0.00042 -0.00020 -0.00072
Hg2 0.00013 0.00043 -0.00267
Hg3 0.00040 -0.00033 0.00397
Hg4 0.00193 -0.00176 0.00431
Pb1 0.00086 0.00011 -0.00160
Pb2 -0.00053 -0.00034 -0.00231

Cs11 moved by 0.01500 0.00000 -0.00001; energy -214750.446945
Cl1 -0.00040 0.00040 0.00032
Cl2 0.00135 -0.00068 0.00281
Cl3 -0.00008 -0.00031 0.00004
Cl4 0.00060 -0.00064 -0.00003
Cl5 0.00008 -0.00002 -0.00225
Cl6 0.00016 0.00007 0.00060
Cl7 -0.00020 -0.00015 0.00027
Cl8 0.00019 0.00025 0.00054
Cl9 0.00188 -0.00083 -0.00239
Cl10 -0.00009 -0.00012 -0.00003
Cl11 -0.00013 -0.00009 0.00007
Cl12 -0.00025 -0.00003 -0.00135
Cl13 -0.00008 -0.00043 -0.00065
Cl14 0.00018 -0.00017 0.00025
Cl15 0.00088 0.00093 0.00010
Cl16 0.00027 -0.00075 0.00106
Cl17 0.00047 -0.00018 -0.00093
Cl18 0.00020 -0.00002 0.00136
Cl19 -0.00181 0.00185 0.00050
Cl20 0.00111 -0.00115 -0.00225
Cl21 0.00007 0.00010 0.00009
Cl22 -0.00051 0.00056 0.00029
Cl23 0.00002 -0.00001 -0.00320
Cl24 -0.00015 -0.00012 0.00033
Cl25 0.00014 0.00012 0.00020
Cl26 -0.00053 -0.00042 0.00041
Cl27 0.00157 -0.00173 0.00211
Cl28 0.00020 -0.00014 0.00014
Cl29 0.00006 -0.00023 0.00037
Cl30 0.00088 -0.00001 -0.00060
Cl31 -0.00058 -0.00022 0.00110
Cl32 -0.00012 0.00011 0.00013
Cl33 -0.00097 -0.00083 0.00016
Cl34 -0.00078 -0.00038 -0.00133
Cl35 0.00138 0.00097 0.00009
Cl36 -0.00018 0.00009 0.00016
Ca1 -0.00041 0.00016 -0.00030
Ca2 -0.00294 -0.00067 0.00058
Sr1 0.00006 0.00016 0.00012
Sr2 0.00006 0.00014 -0.00011
Cs1 0.00019 -0.00003 0.00043
Cs2 -0.00021 0.00015 -0.00038
Cs3 -0.00007 0.00003 -0.00006
Cs4 -0.00004 -0.00005 0.00044
Cs5 0.00189 0.00015 -0.00048
Cs6 -0.00006 -0.00013 -0.00063
Cs7 -0.00006 -0.00001 0.00038
Cs8 0.00009 0.00006 -0.00036
Cs9 0.00005 0.00005 -0.00012
Cs10 -0.00046 0.00015 0.00048
Cs11 -0.01314 0.00775 -0.00046
Cs12 -0.00001 -0.00011 -0.00060
Eu1 -0.00015 -0.00006 0.00050
Eu2 0.00576 -0.00003 0.00060
Hg1 -0.00042 -0.00020 0.00063
Hg2 0.00013 0.00043 -0.00123
Hg3 0.00038 -0.00032 0.00115
Hg4 0.00195 -0.00175 0.00120
Pb1 0.00536 0.00016 0.00019
Pb2 -0.00305 -0.00171 -0.00045

Cs11 moved by -0.01500 0.00000 0.00001; energy -214750.446944
Cl1 -0.00039 0.00041 0.00033
Cl2 -0.00112 0.00119 -0.00225
Cl3 -0.00008 -0.00031 0.00005
Cl4 0.00060 -0.00064 -0.00003
Cl5 0.00008 -0.00002 -0.00225
Cl6 -0.00008 -0.00010 0.00061
Cl7 -0.00020 -0.00015 0.00028
Cl8 0.00019 0.00026 0.00055
Cl9 -0.00146 0.00160 0.00216
Cl10 -0.00008 -0.00012 -0.00003
Cl11 -0.00013 -0.00009 0.00007
Cl12 0.00015 0.00000 -0.00135
Cl13 0.00061 0.00018 0.00075
Cl14 0.00018 -0.00017 0.00025
Cl15 0.00088 0.00093 0.00010
Cl16 0.00098 0.00031 -0.00060
Cl17 0.00018 0.00026 -0.00093
Cl18 0.00020 -0.00002 0.00136
Cl19 -0.00180 0.00185 0.00049
Cl20 -0.00132 0.00073 0.00276
Cl21 0.00007 0.00010 0.00009
Cl22 -0.00051 0.00056 0.00029
Cl23 0.00002 -0.00001 -0.00320
Cl24 0.00005 -0.00010 0.00033
Cl25 0.00014 0.00012 0.00020
Cl26 -0.00054 -0.00041 0.00040
Cl27 -0.00176 0.00071 -0.00242
Cl28 0.00021 -0.00015 0.00014
Cl29 0.00006 -0.00023 0.00037
Cl30 0.00037 -0.00026 -0.00059
Cl31 0.00009 0.00041 -0.00033
Cl32 -0.00012 0.00011 0.00013
Cl33 -0.00097 -0.00083 0.00016
Cl34 -0.00011 0.00069 0.00033
Cl35 -0.00183 -0.00015 0.00009
Cl36 -0.00018 0.00009 0.00016
Ca1 -0.00040 0.00016 -0.00030
Ca2 0.00210 0.00129 0.00061
Sr1 0.00006 0.00016 0.00012
Sr2 0.00006 0.00014 -0.00011
Cs1 0.00019 -0.00003 0.00043
Cs2 0.00019 -0.00008 -0.00039
Cs3 -0.00007 0.00003 -0.00006
Cs4 -0.00059 -0.00005 0.00044
Cs5 -0.00192 0.00016 -0.00047
Cs6 -0.00006 -0.00013 -0.00063
Cs7 -0.00006 -0.00001 0.00038
Cs8 -0.00021 0.00008 -0.00036
Cs9 0.00005 0.00005 -0.00012
Cs10 0.00017 -0.00016 0.00048
Cs11 0.01314 -0.00718 -0.00042
Cs12 -0.00001 -0.00011 -0.00060
Eu1 -0.00015 -0.00006 0.00050
Eu2 -0.00545 -0.00012 0.00057
Hg1 -0.00042 -0.00020 0.00063
Hg2 0.00013 0.00043 -0.00124
Hg3 0.00040 -0.00033 0.00114
Hg4 0.00192 -0.00177 0.00120
Pb1 -0.00363 0.00007 0.00021
Pb2 0.00199 0.00103 -0.00049

Cs11 moved by 0.00001 0.01500 0.00000; energy -214750.446951
Cl1 -0.00039 0.00040 0.00032
Cl2 -0.00080 0.00147 -0.00218
Cl3 -0.00008 -0.00031 0.00005
Cl4 0.00060 -0.00064 -0.00003
Cl5 0.00008 -0.00002 -0.00225
Cl6 0.00002 -0.00014 0.00060
Cl7 -0.00020 -0.00015 0.00027
Cl8 0.00020 0.00027 0.00055
Cl9 -0.00086 0.00223 0.00226
Cl10 -0.00008 -0.00012 -0.00003
Cl11 -0.00013 -0.00009 0.00007
Cl12 0.00005 0.00019 -0.00135
Cl13 -0.00004 -0.00047 -0.00065
Cl14 0.00018 -0.00017 0.00025
Cl15 0.00088 0.00093 0.00010
Cl16 0.00000 -0.00063 0.00106
Cl17 0.00089 0.00165 -0.00092
Cl18 0.00020 -0.00002 0.00136
Cl19 -0.00180 0.00185 0.00050
Cl20 -0.00104 0.00101 0.00275
Cl21 0.00007 0.00010 0.00009
Cl22 -0.00051 0.00056 0.00029
Cl23 0.00002 -0.00001 -0.00320
Cl24 0.00002 -0.00001 0.00034
Cl25 0.00014 0.00012 0.00020
Cl26 -0.00053 -0.00041 0.00040
Cl27 -0.00120 0.00136 -0.00258
Cl28 0.00021 -0.00015 0.00014
Cl29 0.00006 -0.00023 0.00037
Cl30 0.00060 -0.00040 -0.00059
Cl31 -0.00053 -0.00026 0.00110
Cl32 -0.00012 0.00011 0.00013
Cl33 -0.00097 -0.00083 0.00016
Cl34 -0.00106 -0.00025 -0.00134
Cl35 -0.00045 0.00048 0.00008
Cl36 -0.00018 0.00009 0.00016
Ca1 -0.00040 0.00016 -0.00030
Ca2 -0.00039 0.00533 0.00057
Sr1 0.00006 0.00016 0.00012
Sr2 0.00006 0.00014 -0.00011
Cs1 0.00019 -0.00003 0.00043
Cs2 0.00011 -0.00017 -0.00038
Cs3 -0.00007 0.00003 -0.00006
Cs4 -0.00032 0.00022 0.00044
Cs5 -0.00002 0.00206 -0.00047
Cs6 -0.00006 -0.00013 -0.00063
Cs7 -0.00006 -0.00001 0.00038
Cs8 -0.00007 0.00022 -0.00036
Cs9 0.00005 0.00005 -0.00012
Cs10 0.00001 -0.00035 0.00047
Cs11 0.00748 -0.01253 -0.00045
Cs12 -0.00001 -0.00011 -0.00060
Eu1 -0.00015 -0.00006 0.00050
Eu2 -0.00088 -0.00281 0.00063
Hg1 -0.00042 -0.00020 0.00063
Hg2 0.00013 0.00043 -0.00123
Hg3 0.00039 -0.00031 0.00115
Hg4 0.00193 -0.00177 0.00120
Pb1 -0.00051 -0.00232 0.00016
Pb2 -0.00048 0.00460 -0.00044

Cs11 moved by -0.00001 -0.01500 0.00000; energy -214750.446943
Cl1 -0.00040 0.00041 0.00033
Cl2 0.00104 -0.00094 0.00273
Cl3 -0.00008 -0.00031 0.00005
Cl4 0.00060 -0.00064 -0.00003
Cl5 0.00008 -0.00002 -0.00225
Cl6 0.00005 0.00011 0.00059
Cl7 -0.00020 -0.00015 0.00028
Cl8 0.00019 0.00025 0.00054
Cl9 0.00130 -0.00146 -0.00250
Cl10 -0.00009 -0.00012 -0.00003
Cl11 -0.00013 -0.00009 0.00007
Cl12 -0.00015 -0.00022 -0.00136
Cl13 0.00054 0.00024 0.00075
Cl14 0.00018 -0.00017 0.00025
Cl15 0.00088 0.00093 0.00010
Cl16 0.00123 0.00022 -0.00060
Cl17 -0.00022 -0.00157 -0.00092
Cl18 0.00020 -0.00002 0.00136
Cl19 -0.00181 0.00185 0.00049
Cl20 0.00082 -0.00144 -0.00223
Cl21 0.00007 0.00010 0.00009
Cl22 -0.00051 0.00056 0.00029
Cl23 0.00002 -0.00001 -0.00320
Cl24 -0.00012 -0.00021 0.00035
Cl25 0.00014 0.00012 0.00020
Cl26 -0.00054 -0.00042 0.00041
Cl27 0.00101 -0.00238 0.00226
Cl28 0.00020 -0.00014 0.00014
Cl29 0.00006 -0.00023 0.00037
Cl30 0.00064 0.00013 -0.00059
Cl31 0.00007 0.00043 -0.00034
Cl32 -0.00012 0.00011 0.00013
Cl33 -0.00097 -0.00083 0.00016
Cl34 0.00019 0.00054 0.00033
Cl35 0.00001 0.00031 0.00006
Cl36 -0.00018 0.00009 0.00016
Ca1 -0.00041 0.00016 -0.00030
Ca2 -0.00044 -0.00471 0.00050
Sr1 0.00006 0.00016 0.00012
Sr2 0.00006 0.00014 -0.00011
Cs1 0.00019 -0.00003 0.00043
Cs2 -0.00012 0.00024 -0.00039
Cs3 -0.00007 0.00003 -0.00006
Cs4 -0.00032 -0.00033 0.00044
Cs5 -0.00001 -0.00174 -0.00047
Cs6 -0.00006 -0.00013 -0.00063
Cs7 -0.00006 -0.00001 0.00038
Cs8 -0.00005 -0.00008 -0.00036
Cs9 0.00005 0.00005 -0.00012
Cs10 -0.00030 0.00034 0.00048
Cs11 -0.00745 0.01308 -0.00042
Cs12 -0.00001 -0.00011 -0.00060
Eu1 -0.00015 -0.00006 0.00050
Eu2 0.00119 0.00265 0.00067
Hg1 -0.00042 -0.00020 0.00063
Hg2 0.00013 0.00043 -0.00124
Hg3 0.00039 -0.00033 0.00115
Hg4 0.00194 -0.00175 0.00120
Pb1 0.00223 0.00255 0.00012
Pb2 -0.00058 -0.00529 -0.00037

Cs11 moved by 0.00001 0.00000 0.01500; energy -214750.446800
Cl1 -0.00047 0.00051 -0.00017
Cl2 0.00264 -0.00221 0.00716
Cl3 -0.00006 -0.00032 -0.00069
Cl4 0.00059 -0.00064 -0.00051
Cl5 0.00008 -0.00002 -0.00350
Cl6 0.00004 -0.00001 0.00000
Cl7 -0.00021 -0.00017 -0.00045
Cl8 0.00035 0.00039 0.00003
Cl9 -0.00202 0.00261 0.00581
Cl10 -0.00005 -0.00010 -0.00078
Cl11 -0.00013 -0.00009 -0.00127
Cl12 -0.00005 -0.00001 -0.00225
Cl13 -0.00051 -0.00089 0.00033
Cl14 0.00020 -0.00018 -0.00047
Cl15 0.00087 0.00092 -0.00038
Cl16 0.00158 0.00077 0.00079
Cl17 0.00034 0.00004 0.00667
Cl18 0.00019 -0.00002 0.00003
Cl19 -0.00173 0.00175 0.00000
Cl20 -0.00260 0.00229 0.00714
Cl21 0.00005 0.00010 -0.00064
Cl22 -0.00050 0.00055 -0.00019
Cl23 0.00002 -0.00001 -0.00438
Cl24 -0.00005 -0.00011 -0.00033
Cl25 0.00015 0.00014 -0.00052
Cl26 -0.00070 -0.00055 -0.00011
Cl27 0.00215 -0.00277 0.00578
Cl28 0.00017 -0.00017 -0.00061
Cl29 0.00006 -0.00023 -0.00106
Cl30 0.00062 -0.00014 -0.00177
Cl31 0.00054 0.00088 0.00066
Cl32 -0.00014 0.00011 -0.00060
Cl33 -0.00097 -0.00082 -0.00032
Cl34 -0.00141 -0.00084 0.00008
Cl35 -0.00021 0.00041 0.00785
Cl36 -0.00018 0.00009 -0.00121
Ca1 -0.00040 0.00016 0.00146
Ca2 -0.00044 0.00035 -0.00158
Sr1 0.00006 0.00016 0.00189
Sr2 0.00006 0.00014 0.00168
Cs1 0.00019 -0.00003 0.00108
Cs2 -0.00001 0.00004 0.00122
Cs3 -0.00007 0.00003 0.00101
Cs4 -0.00032 -0.00005 0.00132
Cs5 -0.00002 0.00016 -0.00516
Cs6 -0.00006 -0.00013 0.00023
Cs7 -0.00006 -0.00001 0.00104
Cs8 -0.00006 0.00007 0.00065
Cs9 0.00005 0.00005 0.00094
Cs10 -0.00015 -0.00001 0.00203
Cs11 -0.00004 0.00027 -0.03200
Cs12 -0.00001 -0.00011 0.00026
Eu1 -0.00014 -0.00006 0.00229
Eu2 0.00018 -0.00010 -0.00144
Hg1 -0.00042 -0.00020 0.00215
Hg2 0.00013 0.00043 0.00036
Hg3 0.00039 -0.00032 0.00269
Hg4 0.00193 -0.00176 0.00277
Pb1 0.00084 0.00013 -0.00208
Pb2 -0.00051 -0.00038 -0.00293

Cs11 moved by -0.00001 0.00000 -0.01500; energy -214750.446814
Cl1 -0.00033 0.00030 0.00082
Cl2 -0.00224 0.00257 -0.00630
Cl3 -0.00010 -0.00031 0.00078
Cl4 0.00061 -0.00065 0.00045
Cl5 0.00008 -0.00002 -0.00100
Cl6 0.00004 -0.00002 0.00118
Cl7 -0.00019 -0.00013 0.00100
Cl8 0.00004 0.00013 0.00106
Cl9 0.00260 -0.00198 -0.00626
Cl10 -0.00013 -0.00014 0.00073
Cl11 -0.00013 -0.00009 0.00143
Cl12 -0.00005 -0.00002 -0.00044
Cl13 0.00102 0.00064 -0.00021
Cl14 0.00016 -0.00016 0.00098
Cl15 0.00089 0.00094 0.00058
Cl16 -0.00034 -0.00122 -0.00035
Cl17 0.00033 0.00004 -0.00854
Cl18 0.00020 -0.00002 0.00270
Cl19 -0.00187 0.00195 0.00099
Cl20 0.00223 -0.00256 -0.00632
Cl21 0.00009 0.00010 0.00083
Cl22 -0.00051 0.00056 0.00077
Cl23 0.00003 -0.00001 -0.00203
Cl24 -0.00005 -0.00011 0.00098
Cl25 0.00014 0.00010 0.00093
Cl26 -0.00037 -0.00029 0.00092
Cl27 -0.00249 0.00188 -0.00631
Cl28 0.00025 -0.00013 0.00090
Cl29 0.00007 -0.00023 0.00181
Cl30 0.00062 -0.00014 0.00059
Cl31 -0.00101 -0.00068 0.00013
Cl32 -0.00010 0.00010 0.00085
Cl33 -0.00098 -0.00084 0.00064
Cl34 0.00053 0.00116 -0.00110
Cl35 -0.00023 0.00041 -0.00768
Cl36 -0.00018 0.00009 0.00155
Ca1 -0.00040 0.00016 -0.00204
Ca2 -0.00039 0.00027 0.00274
Sr1 0.00006 0.00016 -0.00164
Sr2 0.00005 0.00014 -0.00190
Cs1 0.00019 -0.00003 -0.00022
Cs2 -0.00001 0.00003 -0.00198
Cs3 -0.00007 0.00003 -0.00111
Cs4 -0.00032 -0.00005 -0.00045
Cs5 -0.00002 0.00016 0.00420
Cs6 -0.00006 -0.00013 -0.00149
Cs7 -0.00006 -0.00001 -0.00027
Cs8 -0.00006 0.00007 -0.00139
Cs9 0.00005 0.00005 -0.00117
Cs10 -0.00015 0.00000 -0.00109
Cs11 0.00007 0.00030 0.03094
Cs12 -0.00002 -0.00011 -0.00146
Eu1 -0.00015 -0.00006 -0.00133
Eu2 0.00013 -0.00005 0.00269
Hg1 -0.00042 -0.00020 -0.00089
Hg2 0.00013 0.00043 -0.00283
Hg3 0.00039 -0.00032 -0.00040
Hg4 0.00193 -0.00176 -0.00037
Pb1 0.00089 0.00010 0.00238
Pb2 -0.00055 -0.00030 0.00200

Cs12 moved by 0.01500 0.00000 -0.00001; energy -214750.446926
Cl1 -0.00040 0.00041 0.00032
Cl2 0.00011 0.00027 0.00025
Cl3 -0.00008 -0.00031 0.00005
Cl4 0.00191 0.00043 0.00127
Cl5 0.00040 -0.00003 -0.00226
Cl6 0.00004 -0.00002 0.00060
Cl7 0.00119 0.00030 -0.00121
Cl8 0.00020 0.00027 0.00054
Cl9 0.00020 0.00040 -0.00008
Cl10 -0.00008 -0.00012 -0.00003
Cl11 -0.00031 -0.00008 0.00008
Cl12 -0.00005 -0.00002 -0.00135
Cl13 0.00026 -0.00012 0.00005
Cl14 -0.00020 0.00032 0.00104
Cl15 0.00234 -0.00026 0.00154
Cl16 0.00062 -0.00022 0.00023
Cl17 0.00034 0.00004 -0.00093
Cl18 0.00113 0.00009 0.00133
Cl19 -0.00181 0.00186 0.00050
Cl20 -0.00010 -0.00023 0.00023
Cl21 0.00007 0.00010 0.00009
Cl22 0.00076 0.00161 -0.00097
Cl23 -0.00029 -0.00001 -0.00319
Cl24 -0.00005 -0.00011 0.00034
Cl25 0.00151 0.00057 0.00165
Cl26 -0.00053 -0.00041 0.00041
Cl27 -0.00008 -0.00053 -0.00012
Cl28 0.00021 -0.00015 0.00014
Cl29 0.00022 -0.00033 0.00037
Cl30 0.00062 -0.00014 -0.00059
Cl31 -0.00024 0.00009 0.00038
Cl32 -0.00052 0.00059 -0.00064
Cl33 0.00043 -0.00199 -0.00122
Cl34 -0.00044 0.00016 -0.00050
Cl35 -0.00022 0.00041 0.00009
Cl36 0.00136 -0.00014 0.00018
Ca1 -0.00040 0.00015 -0.00030
Ca2 -0.00042 0.00031 0.00058
Sr1 0.00006 0.00016 0.00012
Sr2 0.00430 0.00017 -0.00016
Cs1 -0.00033 -0.00003 0.00043
Cs2 -0.00001 0.00003 -0.00038
Cs3 0.00012 0.00004 -0.00006
Cs4 -0.00032 -0.00005 0.00044
Cs5 -0.00002 0.00016 -0.00047
Cs6 0.00193 -0.00014 -0.00064
Cs7 0.00038 0.00000 0.00038
Cs8 -0.00006 0.00007 -0.00036
Cs9 -0.00019 -0.00009 -0.00011
Cs10 -0.00015 0.00000 0.00048
Cs11 0.00002 0.00029 -0.00046
Cs12 -0.01553 -0.00243 -0.00065
Eu1 -0.00216 0.00091 0.00051
Eu2 0.00015 -0.00008 0.00064
Hg1 0.00440 -0.00023 0.00068
Hg2 -0.00313 0.00048 -0.00125
Hg3 0.00041 -0.00033 0.00115
Hg4 0.00192 -0.00177 0.00120
Pb1 0.00086 0.00011 0.00016
Pb2 -0.00053 -0.00034 -0.00045

Cs12 moved by -0.01500 0.00000 0.00001; energy -214750.446927
Cl1 -0.00039 0.00040 0.00033
Cl2 0.00011 0.00027 0.00025
Cl3 -0.00008 -0.00031 0.00005
Cl4 -0.00065 -0.00168 -0.00127
Cl5 -0.00025 0.00000 -0.00226
Cl6 0.00004 -0.00001 0.00060
Cl7 -0.00156 -0.00059 0.00171
Cl8 0.00019 0.00025 0.00055
Cl9 0.00020 0.00040 -0.00008
Cl10 -0.00009 -0.00012 -0.00003
Cl11 0.00004 -0.00011 0.00007
Cl12 -0.00005 -0.00002 -0.00135
Cl13 0.00026 -0.00012 0.00005
Cl14 0.00058 -0.00065 -0.00052
Cl15 -0.00052 0.00207 -0.00127
Cl16 0.00062 -0.00022 0.00023
Cl17 0.00034 0.00004 -0.00093
Cl18 -0.00072 -0.00013 0.00135
Cl19 -0.00180 0.00184 0.00049
Cl20 -0.00010 -0.00023 0.00023
Cl21 0.00007 0.00010 0.00009
Cl22 -0.00182 -0.00054 0.00161
Cl23 0.00034 0.00000 -0.00320
Cl24 -0.00005 -0.00011 0.00034
Cl25 -0.00125 -0.00034 -0.00130
Cl26 -0.00054 -0.00043 0.00040
Cl27 -0.00008 -0.00053 -0.00012
Cl28 0.00020 -0.00014 0.00014
Cl29 -0.00009 -0.00013 0.00037
Cl30 0.00062 -0.00014 -0.00059
Cl31 -0.00024 0.00009 0.00038
Cl32 0.00027 -0.00038 0.00091
Cl33 -0.00244 0.00037 0.00161
Cl34 -0.00044 0.00016 -0.00050
Cl35 -0.00022 0.00041 0.00009
Cl36 -0.00172 0.00032 0.00018
Ca1 -0.00041 0.00016 -0.00030
Ca2 -0.00042 0.00031 0.00058
Sr1 0.00007 0.00016 0.00012
Sr2 -0.00419 0.00012 -0.00014
Cs1 0.00071 -0.00003 0.00043
Cs2 -0.00001 0.00003 -0.00038
Cs3 -0.00025 0.00002 -0.00006
Cs4 -0.00032 -0.00005 0.00044
Cs5 -0.00002 0.00016 -0.00047
Cs6 -0.00204 -0.00013 -0.00063
Cs7 -0.00049 -0.00001 0.00038
Cs8 -0.00006 0.00007 -0.00036
Cs9 0.00029 0.00020 -0.00012
Cs10 -0.00015 0.00000 0.00048
Cs11 0.00002 0.00029 -0.00046
Cs12 0.01551 0.00221 -0.00070
Eu1 0.00187 -0.00104 0.00051
Eu2 0.00016 -0.00008 0.00064
Hg1 -0.00523 -0.00016 0.00067
Hg2 0.00339 0.00039 -0.00125
Hg3 0.00037 -0.00031 0.00115
Hg4 0.00195 -0.00175 0.00120
Pb1 0.00086 0.00012 0.00016
Pb2 -0.00053 -0.00034 -0.00045

Cs12 moved by 0.00001 0.01500 0.00000; energy -214750.446930
Cl1 -0.00041 0.00041 0.00032
Cl2 0.00011 0.00027 0.00025
Cl3 -0.00008 -0.00031 0.00005
Cl4 0.00169 0.00058 0.00127
Cl5 0.00009 -0.00030 -0.00225
Cl6 0.00004 -0.00001 0.00060
Cl7 0.00037 0.00111 -0.00123
Cl8 0.00018 0.00026 0.00055
Cl9 0.00020 0.00040 -0.00008
Cl10 -0.00009 -0.00012 -0.00003
Cl11 -0.00025 0.00007 0.00007
Cl12 -0.00005 -0.00002 -0.00135
Cl13 0.00026 -0.00012 0.00005
Cl14 0.00058 -0.00063 -0.00051
Cl15 -0.00028 0.00226 -0.00127
Cl16 0.00062 -0.00022 0.00023
Cl17 0.00034 0.00004 -0.00093
Cl18 -0.00002 0.00149 0.00137
Cl19 -0.00181 0.00185 0.00050
Cl20 -0.00010 -0.00023 0.00023
Cl21 0.00007 0.00010 0.00009
Cl22 0.00057 0.00174 -0.00097
Cl23 0.00003 0.00037 -0.00321
Cl24 -0.00005 -0.00011 0.00034
Cl25 0.00071 0.00137 0.00167
Cl26 -0.00054 -0.00042 0.00040
Cl27 -0.00008 -0.00053 -0.00012
Cl28 0.00020 -0.00015 0.00014
Cl29 0.00008 -0.00038 0.00037
Cl30 0.00062 -0.00014 -0.00059
Cl31 -0.00024 0.00009 0.00038
Cl32 0.00028 -0.00035 0.00090
Cl33 -0.00218 0.00057 0.00160
Cl34 -0.00044 0.00016 -0.00050
Cl35 -0.00022 0.00041 0.00009
Cl36 -0.00007 0.00068 0.00013
Ca1 -0.00040 0.00015 -0.00030
Ca2 -0.00042 0.00031 0.00058
Sr1 0.00006 0.00017 0.00012
Sr2 0.00095 -0.00185 -0.00010
Cs1 0.00019 -0.00056 0.00043
Cs2 -0.00001 0.00003 -0.00038
Cs3 -0.00006 0.00021 -0.00006
Cs4 -0.00032 -0.00005 0.00044
Cs5 -0.00002 0.00016 -0.00047
Cs6 -0.00006 0.00185 -0.00063
Cs7 -0.00005 0.00043 0.00038
Cs8 -0.00006 0.00007 -0.00036
Cs9 -0.00009 -0.00019 -0.00011
Cs10 -0.00015 0.00000 0.00048
Cs11 0.00002 0.00029 -0.00046
Cs12 -0.00234 -0.01493 -0.00068
Eu1 -0.00010 0.00396 0.00046
Eu2 0.00015 -0.00008 0.00064
Hg1 -0.00038 -0.00333 0.00062
Hg2 0.00009 0.00557 -0.00118
Hg3 0.00040 -0.00034 0.00115
Hg4 0.00194 -0.00175 0.00120
Pb1 0.00086 0.00011 0.00016
Pb2 -0.00053 -0.00034 -0.00045

Cs12 moved by -0.00001 -0.01500 0.00000; energy -214750.446934
Cl1 -0.00038 0.00040 0.00033
Cl2 0.00011 0.00027 0.00025
Cl3 -0.00008 -0.00031 0.00004
Cl4 -0.00046 -0.00181 -0.00127
Cl5 0.00006 0.00027 -0.00225
Cl6 0.00004 -0.00002 0.00060
Cl7 -0.00075 -0.00139 0.00173
Cl8 0.00020 0.00026 0.00054
Cl9 0.00020 0.00040 -0.00008
Cl10 -0.00008 -0.00012 -0.00003
Cl11 -0.00002 -0.00026 0.00007
Cl12 -0.00005 -0.00002 -0.00135
Cl13 0.00026 -0.00012 0.00005
Cl14 -0.00022 0.00029 0.00103
Cl15 0.00208 -0.00046 0.00154
Cl16 0.00062 -0.00022 0.00023
Cl17 0.00034 0.00004 -0.00093
Cl18 0.00041 -0.00152 0.00137
Cl19 -0.00179 0.00185 0.00049
Cl20 -0.00010 -0.00023 0.00023
Cl21 0.00007 0.00010 0.00009
Cl22 -0.00162 -0.00068 0.00161
Cl23 0.00001 -0.00038 -0.00321
Cl24 -0.00005 -0.00011 0.00034
Cl25 -0.00043 -0.00115 -0.00132
Cl26 -0.00052 -0.00041 0.00041
Cl27 -0.00008 -0.00053 -0.00012
Cl28 0.00021 -0.00015 0.00014
Cl29 0.00005 -0.00008 0.00037
Cl30 0.00062 -0.00014 -0.00059
Cl31 -0.00024 0.00009 0.00038
Cl32 -0.00052 0.00057 -0.00064
Cl33 0.00019 -0.00217 -0.00121
Cl34 -0.00044 0.00016 -0.00050
Cl35 -0.00022 0.00041 0.00009
Cl36 -0.00028 -0.00050 0.00015
Ca1 -0.00040 0.00016 -0.00030
Ca2 -0.00042 0.00031 0.00058
Sr1 0.00006 0.00016 0.00012
Sr2 -0.00084 0.00214 -0.00010
Cs1 0.00019 0.00050 0.00043
Cs2 -0.00001 0.00003 -0.00038
Cs3 -0.00008 -0.00016 -0.00006
Cs4 -0.00032 -0.00005 0.00044
Cs5 -0.00002 0.00016 -0.00047
Cs6 -0.00005 -0.00212 -0.00063
Cs7 -0.00006 -0.00045 0.00038
Cs8 -0.00006 0.00007 -0.00036
Cs9 0.00019 0.00029 -0.00012
Cs10 -0.00015 0.00000 0.00048
Cs11 0.00002 0.00029 -0.00046
Cs12 0.00231 0.01469 -0.00068
Eu1 -0.00019 -0.00408 0.00047
Eu2 0.00015 -0.00008 0.00064
Hg1 -0.00045 0.00294 0.00062
Hg2 0.00017 -0.00470 -0.00120
Hg3 0.00038 -0.00030 0.00115
Hg4 0.00192 -0.00178 0.00120
Pb1 0.00086 0.00012 0.00016
Pb2 -0.00053 -0.00034 -0.00045

Cs12 moved by 0.00001 0.00000 0.01500; energy -214750.446835
Cl1 -0.00034 0.00039 -0.00013
Cl2 0.00011 0.00026 -0.00022
Cl3 -0.00006 -0.00035 -0.00063
Cl4 0.00181 0.00043 0.00315
Cl5 0.00008 -0.00002 -0.00357
Cl6 0.00004 -0.00002 -0.00088
Cl7 -0.00171 -0.00156 0.00528
Cl8 0.00020 0.00022 0.00006
Cl9 0.00021 0.00040 -0.00071
Cl10 -0.00009 -0.00011 -0.00069
Cl11 -0.00013 -0.00009 -0.00085
Cl12 -0.00005 -0.00001 -0.00265
Cl13 0.00025 -0.00012 -0.00041
Cl14 0.00095 -0.00100 0.00070
Cl15 0.00224 -0.00031 0.00350
Cl16 0.00062 -0.00023 -0.00040
Cl17 0.00034 0.00004 -0.00248
Cl18 0.00020 -0.00002 0.00875
Cl19 -0.00186 0.00186 0.00004
Cl20 -0.00010 -0.00022 -0.00023
Cl21 0.00005 0.00014 -0.00059
Cl22 -0.00173 -0.00054 0.00349
Cl23 0.00002 -0.00001 -0.00442
Cl24 -0.00005 -0.00011 -0.00118
Cl25 0.00168 0.00155 0.00523
Cl26 -0.00054 -0.00038 -0.00008
Cl27 -0.00009 -0.00053 -0.00075
Cl28 0.00021 -0.00016 -0.00052
Cl29 0.00006 -0.00023 -0.00041
Cl30 0.00062 -0.00014 -0.00189
Cl31 -0.00023 0.00009 -0.00008
Cl32 -0.00089 0.00094 0.00058
Cl33 -0.00233 0.00042 0.00357
Cl34 -0.00044 0.00017 -0.00113
Cl35 -0.00022 0.00041 -0.00140
Cl36 -0.00017 0.00009 0.00763
Ca1 -0.00040 0.00016 0.00129
Ca2 -0.00041 0.00031 0.00222
Sr1 0.00006 0.00016 0.00177
Sr2 0.00005 0.00014 -0.00174
Cs1 0.00019 -0.00003 0.00235
Cs2 -0.00001 0.00004 0.00049
Cs3 -0.00007 0.00003 0.00084
Cs4 -0.00032 -0.00005 0.00123
Cs5 -0.00002 0.00016 0.00039
Cs6 -0.00006 -0.00013 -0.00480
Cs7 -0.00006 -0.00001 0.00093
Cs8 -0.00006 0.00007 0.00052
Cs9 0.00005 0.00005 0.00134
Cs10 -0.00015 0.00000 0.00126
Cs11 0.00002 0.00029 0.00040
Cs12 -0.00002 -0.00012 -0.02715
Eu1 -0.00015 -0.00006 -0.00109
Eu2 0.00016 -0.00008 0.00227
Hg1 -0.00042 -0.00020 -0.00236
Hg2 0.00013 0.00044 -0.00451
Hg3 0.00039 -0.00032 0.00267
Hg4 0.00193 -0.00176 0.00261
Pb1 0.00087 0.00012 0.00204
Pb2 -0.00053 -0.00034 0.00139

Cs12 moved by -0.00001 0.00000 -0.01500; energy -214750.446852
Cl1 -0.00045 0.00042 0.00078
Cl2 0.00011 0.00028 0.00072
Cl3 -0.00010 -0.00027 0.00073
Cl4 -0.00052 -0.00163 -0.00310
Cl5 0.00008 -0.00002 -0.00093
Cl6 0.00004 -0.00001 0.00208
Cl7 0.00145 0.00140 -0.00502
Cl8 0.00019 0.00030 0.00103
Cl9 0.00020 0.00040 0.00053
Cl10 -0.00009 -0.00013 0.00064
Cl11 -0.00013 -0.00009 0.00100
Cl12 -0.00005 -0.00002 -0.00005
Cl13 0.00026 -0.00012 0.00052
Cl14 -0.00059 0.00067 -0.00020
Cl15 -0.00038 0.00207 -0.00318
Cl16 0.00061 -0.00021 0.00085
Cl17 0.00034 0.00004 0.00063
Cl18 0.00019 -0.00002 -0.00604
Cl19 -0.00175 0.00184 0.00095
Cl20 -0.00010 -0.00023 0.00070
Cl21 0.00010 0.00006 0.00078
Cl22 0.00062 0.00157 -0.00280
Cl23 0.00003 -0.00001 -0.00198
Cl24 -0.00005 -0.00011 0.00185
Cl25 -0.00153 -0.00145 -0.00512
Cl26 -0.00052 -0.00046 0.00089
Cl27 -0.00008 -0.00052 0.00050
Cl28 0.00021 -0.00013 0.00081
Cl29 0.00006 -0.00023 0.00115
Cl30 0.00062 -0.00014 0.00071
Cl31 -0.00024 0.00010 0.00085
Cl32 0.00065 -0.00073 -0.00033
Cl33 0.00029 -0.00198 -0.00313
Cl34 -0.00044 0.00015 0.00012
Cl35 -0.00022 0.00041 0.00158
Cl36 -0.00018 0.00009 -0.00731
Ca1 -0.00040 0.00016 -0.00189
Ca2 -0.00042 0.00031 -0.00107
Sr1 0.00006 0.00016 -0.00153
Sr2 0.00006 0.00014 0.00153
Cs1 0.00019 -0.00003 -0.00147
Cs2 -0.00001 0.00003 -0.00126
Cs3 -0.00007 0.00003 -0.00095
Cs4 -0.00032 -0.00005 -0.00036
Cs5 -0.00002 0.00016 -0.00133
Cs6 -0.00005 -0.00013 0.00354
Cs7 -0.00006 -0.00001 -0.00017
Cs8 -0.00006 0.00007 -0.00124
Cs9 0.00005 0.00005 -0.00158
Cs10 -0.00015 0.00000 -0.00031
Cs11 0.00001 0.00029 -0.00132
Cs12 -0.00001 -0.00010 0.02613
Eu1 -0.00014 -0.00006 0.00208
Eu2 0.00015 -0.00008 -0.00105
Hg1 -0.00042 -0.00019 0.00361
Hg2 0.00013 0.00043 0.00202
Hg3 0.00039 -0.00032 -0.00038
Hg4 0.00193 -0.00176 -0.00021
Pb1 0.00086 0.00011 -0.00172
Pb2 -0.00053 -0.00034 -0.00230

Eu1 moved by 0.01500 0.00000 -0.00001; energy -214750.446292
Cl1 -0.00039 0.00040 0.00032
Cl2 0.00011 0.00027 0.00025
Cl3 -0.00006 -0.00029 0.00000
Cl4 0.00070 -0.00075 0.00002
Cl5 0.00006 -0.00002 -0.00225
Cl6 0.00004 -0.00002 0.00060
Cl7 0.00863 -0.01807 0.00078
Cl8 0.00019 0.00026 0.00054
Cl9 0.00020 0.00040 -0.00008
Cl10 -0.00004 -0.00019 -0.00009
Cl11 -0.00178 -0.00085 0.00009
Cl12 -0.00005 -0.00002 -0.00135
Cl13 0.00026 -0.00012 0.00005
Cl14 0.03135 0.01545 0.00122
Cl15 0.00092 0.00103 0.00017
Cl16 0.00062 -0.00022 0.00023
Cl17 0.00034 0.00004 -0.00093
Cl18 -0.00102 -0.00057 0.00135
Cl19 -0.00180 0.00185 0.00049
Cl20 -0.00010 -0.00023 0.00023
Cl21 0.00008 0.00011 0.00014
Cl22 -0.00041 0.00046 0.00024
Cl23 0.00005 0.00000 -0.00320
Cl24 -0.00005 -0.00011 0.00034
Cl25 0.00888 -0.01728 -0.00032
Cl26 -0.00053 -0.00042 0.00040
Cl27 -0.00008 -0.00053 -0.00012
Cl28 0.00024 -0.00021 0.00020
Cl29 0.00258 -0.00021 0.00048
Cl30 0.00062 -0.00014 -0.00059
Cl31 -0.00024 0.00009 0.00038
Cl32 0.02897 0.01445 -0.00082
Cl33 -0.00095 -0.00073 0.00009
Cl34 -0.00044 0.00016 -0.00050
Cl35 -0.00022 0.00041 0.00009
Cl36 0.00109 0.00010 0.00007
Ca1 -0.00015 0.00015 -0.00027
Ca2 -0.00042 0.00031 0.00058
Sr1 0.00001 0.00016 0.00011
Sr2 0.01565 0.00866 -0.00011
Cs1 0.00020 -0.00003 0.00043
Cs2 -0.00001 0.00003 -0.00038
Cs3 0.00491 -0.00096 -0.00010
Cs4 -0.00032 -0.00005 0.00044
Cs5 -0.00002 0.00016 -0.00047
Cs6 0.00396 -0.00111 -0.00060
Cs7 -0.00006 -0.00001 0.00038
Cs8 -0.00005 0.00007 -0.00036
Cs9 -0.00221 0.00012 -0.00011
Cs10 -0.00015 0.00000 0.00048
Cs11 0.00002 0.00029 -0.00046
Cs12 -0.00203 -0.00007 -0.00061
Eu1 -0.09998 0.00006 0.00049
Eu2 0.00015 -0.00008 0.00064
Hg1 -0.00059 -0.00025 0.00064
Hg2 0.00050 0.00044 -0.00125
Hg3 0.00039 -0.00032 0.00115
Hg4 0.00194 -0.00176 0.00120
Pb1 0.00086 0.00011 0.00016
Pb2 -0.00053 -0.00034 -0.00045

Eu1 moved by -0.01500 0.00000 0.00001; energy -214750.446296
Cl1 -0.00039 0.00040 0.00032
Cl2 0.00011 0.00027 0.00025
Cl3 -0.00009 -0.00033 0.00009
Cl4 0.00051 -0.00055 -0.00008
Cl5 0.00009 -0.00001 -0.00225
Cl6 0.00003 -0.00001 0.00060
Cl7 -0.00894 0.01725 -0.00022
Cl8 0.00019 0.00026 0.00054
Cl9 0.00020 0.00040 -0.00008
Cl10 -0.00012 -0.00005 0.00003
Cl11 0.00151 0.00066 0.00008
Cl12 -0.00005 -0.00002 -0.00135
Cl13 0.00026 -0.00012 0.00005
Cl14 -0.02892 -0.01452 -0.00064
Cl15 0.00086 0.00083 0.00003
Cl16 0.00062 -0.00022 0.00023
Cl17 0.00034 0.00004 -0.00092
Cl18 0.00141 0.00054 0.00134
Cl19 -0.00180 0.00185 0.00050
Cl20 -0.00010 -0.00023 0.00023
Cl21 0.00005 0.00008 0.00004
Cl22 -0.00061 0.00066 0.00034
Cl23 0.00000 -0.00001 -0.00320
Cl24 -0.00005 -0.00011 0.00034
Cl25 -0.00868 0.01803 0.00074
Cl26 -0.00053 -0.00042 0.00041
Cl27 -0.00008 -0.00053 -0.00012
Cl28 0.00016 -0.00008 0.00008
Cl29 -0.00245 -0.00025 0.00046
Cl30 0.00062 -0.00014 -0.00059
Cl31 -0.00024 0.00009 0.00038
Cl32 -0.03128 -0.01551 0.00115
Cl33 -0.00101 -0.00093 0.00023
Cl34 -0.00044 0.00016 -0.00050
Cl35 -0.00022 0.00041 0.00009
Cl36 -0.00145 0.00008 0.00004
Ca1 -0.00066 0.00017 -0.00028
Ca2 -0.00042 0.00031 0.00058
Sr1 0.00011 0.00017 0.00011
Sr2 -0.01553 -0.00837 -0.00010
Cs1 0.00018 -0.00003 0.00043
Cs2 0.00000 0.00004 -0.00038
Cs3 -0.00504 0.00102 -0.00009
Cs4 -0.00032 -0.00005 0.00044
Cs5 -0.00002 0.00016 -0.00047
Cs6 -0.00408 0.00084 -0.00060
Cs7 -0.00005 -0.00001 0.00038
Cs8 -0.00006 0.00007 -0.00036
Cs9 0.00232 -0.00002 -0.00011
Cs10 -0.00015 0.00000 0.00048
Cs11 0.00002 0.00029 -0.00046
Cs12 0.00200 -0.00016 -0.00061
Eu1 0.09973 -0.00020 0.00036
Eu2 0.00015 -0.00008 0.00064
Hg1 -0.00025 -0.00015 0.00064
Hg2 -0.00025 0.00043 -0.00126
Hg3 0.00039 -0.00032 0.00115
Hg4 0.00193 -0.00176 0.00120
Pb1 0.00086 0.00012 0.00016
Pb2 -0.00053 -0.00034 -0.00046

Eu1 moved by 0.00001 0.01500 0.00000; energy -214750.446291
Cl1 -0.00040 0.00040 0.00032
Cl2 0.00011 0.00027 0.00025
Cl3 -0.00001 -0.00026 -0.00001
Cl4 0.00050 -0.00062 -0.00010
Cl5 0.00008 -0.00003 -0.00225
Cl6 0.00004 -0.00001 0.00060
Cl7 -0.01461 0.02911 -0.00063
Cl8 0.00019 0.00026 0.00054
Cl9 0.00020 0.00040 -0.00008
Cl10 -0.00010 -0.00011 0.00002
Cl11 0.00062 -0.00174 0.00008
Cl12 -0.00005 -0.00002 -0.00135
Cl13 0.00026 -0.00012 0.00005
Cl14 0.01803 0.00865 0.00076
Cl15 0.00099 0.00103 0.00015
Cl16 0.00062 -0.00022 0.00023
Cl17 0.00034 0.00004 -0.00093
Cl18 0.00076 -0.00124 0.00135
Cl19 -0.00181 0.00185 0.00050
Cl20 -0.00010 -0.00023 0.00023
Cl21 0.00014 0.00014 0.00015
Cl22 -0.00061 0.00060 0.00035
Cl23 0.00002 0.00002 -0.00320
Cl24 -0.00005 -0.00011 0.00034
Cl25 -0.01553 0.03145 0.00123
Cl26 -0.00053 -0.00042 0.00040
Cl27 -0.00008 -0.00053 -0.00012
Cl28 0.00019 -0.00013 0.00009
Cl29 0.00005 0.00229 0.00047
Cl30 0.00062 -0.00014 -0.00059
Cl31 -0.00024 0.00009 0.00038
Cl32 0.01721 0.00884 -0.00039
Cl33 -0.00088 -0.00074 0.00011
Cl34 -0.00044 0.00016 -0.00050
Cl35 -0.00022 0.00041 0.00009
Cl36 -0.00019 0.00136 0.00004
Ca1 -0.00040 0.00042 -0.00028
Ca2 -0.00042 0.00031 0.00058
Sr1 0.00006 0.00011 0.00011
Sr2 -0.00849 0.01573 -0.00011
Cs1 0.00019 -0.00004 0.00043
Cs2 -0.00001 0.00004 -0.00038
Cs3 -0.00014 -0.00224 -0.00005
Cs4 -0.00032 -0.00005 0.00044
Cs5 -0.00002 0.00016 -0.00047
Cs6 -0.00010 -0.00215 -0.00064
Cs7 -0.00006 0.00000 0.00038
Cs8 -0.00005 0.00007 -0.00036
Cs9 0.00104 0.00503 -0.00016
Cs10 -0.00015 0.00000 0.00048
Cs11 0.00002 0.00029 -0.00046
Cs12 0.00096 0.00391 -0.00057
Eu1 0.00002 -0.10024 0.00043
Eu2 0.00015 -0.00008 0.00064
Hg1 -0.00037 -0.00037 0.00064
Hg2 0.00012 0.00081 -0.00126
Hg3 0.00039 -0.00032 0.00115
Hg4 0.00193 -0.00176 0.00120
Pb1 0.00086 0.00012 0.00016
Pb2 -0.00053 -0.00034 -0.00045

Eu1 moved by -0.00001 -0.01500 0.00000; energy -214750.446293
Cl1 -0.00039 0.00040 0.00032
Cl2 0.00011 0.00027 0.00025
Cl3 -0.00015 -0.00035 0.00011
Cl4 0.00070 -0.00068 0.00004
Cl5 0.00007 0.00000 -0.00225
Cl6 0.00003 -0.00002 0.00060
Cl7 0.01549 -0.03148 0.00125
Cl8 0.00019 0.00026 0.00054
Cl9 0.00020 0.00040 -0.00008
Cl10 -0.00007 -0.00014 -0.00008
Cl11 -0.00089 0.00155 0.00008
Cl12 -0.00005 -0.00002 -0.00135
Cl13 0.00026 -0.00012 0.00005
Cl14 -0.01714 -0.00890 -0.00023
Cl15 0.00078 0.00083 0.00005
Cl16 0.00062 -0.00022 0.00023
Cl17 0.00034 0.00004 -0.00093
Cl18 -0.00036 0.00120 0.00134
Cl19 -0.00180 0.00185 0.00049
Cl20 -0.00010 -0.00023 0.00023
Cl21 0.00000 0.00005 0.00003
Cl22 -0.00041 0.00053 0.00022
Cl23 0.00003 -0.00003 -0.00320
Cl24 -0.00005 -0.00011 0.00034
Cl25 0.01455 -0.02914 -0.00076
Cl26 -0.00053 -0.00042 0.00040
Cl27 -0.00008 -0.00053 -0.00012
Cl28 0.00022 -0.00016 0.00019
Cl29 0.00008 -0.00275 0.00048
Cl30 0.00062 -0.00014 -0.00059
Cl31 -0.00024 0.00009 0.00038
Cl32 -0.01796 -0.00872 0.00067
Cl33 -0.00108 -0.00093 0.00021
Cl34 -0.00044 0.00016 -0.00050
Cl35 -0.00022 0.00041 0.00009
Cl36 -0.00017 -0.00118 0.00007
Ca1 -0.00041 -0.00010 -0.00028
Ca2 -0.00042 0.00031 0.00058
Sr1 0.00006 0.00021 0.00011
Sr2 0.00860 -0.01544 -0.00011
Cs1 0.00019 -0.00002 0.00043
Cs2 -0.00001 0.00003 -0.00038
Cs3 0.00000 0.00229 -0.00005
Cs4 -0.00032 -0.00005 0.00044
Cs5 -0.00002 0.00016 -0.00047
Cs6 -0.00002 0.00188 -0.00064
Cs7 -0.00006 -0.00002 0.00038
Cs8 -0.00006 0.00008 -0.00036
Cs9 -0.00094 -0.00493 -0.00015
Cs10 -0.00015 0.00000 0.00048
Cs11 0.00002 0.00029 -0.00046
Cs12 -0.00099 -0.00413 -0.00057
Eu1 -0.00027 0.10011 0.00042
Eu2 0.00015 -0.00008 0.00064
Hg1 -0.00047 -0.00002 0.00064
Hg2 0.00013 0.00006 -0.00125
Hg3 0.00039 -0.00032 0.00115
Hg4 0.00193 -0.00176 0.00120
Pb1 0.00086 0.00011 0.00016
Pb2 -0.00053 -0.00034 -0.00045

Eu1 moved by 0.00001 0.00000 0.01500; energy -214750.446412
Cl1 -0.00057 0.00058 -0.00062
Cl2 0.00008 0.00024 -0.00073
Cl3 0.00078 0.00088 -0.00136
Cl4 -0.00106 0.00102 -0.00093
Cl5 0.00007 -0.00002 -0.00350
Cl6 0.00004 -0.00002 -0.00219
Cl7 0.00064 -0.00153 0.00544
Cl8 0.00019 0.00025 -0.00039
Cl9 0.00022 0.00040 -0.00140
Cl10 0.00111 -0.00098 -0.00144
Cl11 -0.00013 -0.00009 0.00388
Cl12 -0.00005 -0.00001 -0.00412
Cl13 0.00022 -0.00010 -0.00093
Cl14 0.00157 0.00066 0.00544
Cl15 -0.00078 -0.00072 -0.00080
Cl16 0.00062 -0.00024 -0.00109
Cl17 0.00033 0.00004 -0.00425
Cl18 0.00020 -0.00002 0.00660
Cl19 -0.00163 0.00167 -0.00045
Cl20 -0.00007 -0.00020 -0.00075
Cl21 -0.00079 -0.00109 -0.00132
Cl22 0.00115 -0.00111 -0.00062
Cl23 0.00002 -0.00001 -0.00657
Cl24 -0.00005 -0.00011 -0.00334
Cl25 -0.00070 0.00153 0.00537
Cl26 -0.00053 -0.00041 -0.00053
Cl27 -0.00010 -0.00053 -0.00144
Cl28 -0.00099 0.00072 -0.00127
Cl29 0.00010 -0.00024 0.03221
Cl30 0.00062 -0.00014 -0.00331
Cl31 -0.00021 0.00007 -0.00060
Cl32 -0.00151 -0.00073 0.00532
Cl33 0.00069 0.00082 -0.00074
Cl34 -0.00044 0.00018 -0.00182
Cl35 -0.00022 0.00041 -0.00301
Cl36 -0.00013 0.00008 0.03063
Ca1 -0.00040 0.00016 0.00901
Ca2 -0.00041 0.00031 0.00402
Sr1 0.00006 0.00016 0.00039
Sr2 0.00004 0.00014 -0.00803
Cs1 0.00019 -0.00003 0.00163
Cs2 -0.00001 0.00004 0.00142
Cs3 -0.00007 0.00003 -0.00175
Cs4 -0.00032 -0.00005 0.00209
Cs5 -0.00002 0.00016 0.00134
Cs6 -0.00005 -0.00013 -0.00224
Cs7 -0.00006 -0.00001 0.00158
Cs8 -0.00005 0.00007 0.00144
Cs9 0.00005 0.00005 -0.00181
Cs10 -0.00014 0.00000 0.00213
Cs11 0.00002 0.00029 0.00135
Cs12 -0.00002 -0.00012 -0.00221
Eu1 -0.00022 -0.00007 -0.08457
Eu2 0.00016 -0.00008 0.00411
Hg1 -0.00042 -0.00020 -0.00024
Hg2 0.00013 0.00044 0.00886
Hg3 0.00039 -0.00032 0.00414
Hg4 0.00193 -0.00176 0.00440
Pb1 0.00087 0.00012 0.00422
Pb2 -0.00053 -0.00034 0.00333

Eu1 moved by -0.00001 0.00000 -0.01500; energy -214750.446397
Cl1 -0.00022 0.00022 0.00127
Cl2 0.00014 0.00030 0.00123
Cl3 -0.00095 -0.00151 0.00146
Cl4 0.00226 -0.00232 0.00087
Cl5 0.00008 -0.00002 -0.00100
Cl6 0.00004 -0.00001 0.00339
Cl7 -0.00120 0.00155 -0.00492
Cl8 0.00020 0.00026 0.00148
Cl9 0.00018 0.00040 0.00123
Cl10 -0.00128 0.00075 0.00139
Cl11 -0.00014 -0.00009 -0.00377
Cl12 -0.00005 -0.00002 0.00141
Cl13 0.00029 -0.00014 0.00103
Cl14 -0.00152 -0.00117 -0.00496
Cl15 0.00255 0.00259 0.00100
Cl16 0.00061 -0.00020 0.00155
Cl17 0.00034 0.00004 0.00240
Cl18 0.00019 -0.00002 -0.00386
Cl19 -0.00198 0.00203 0.00144
Cl20 -0.00012 -0.00025 0.00121
Cl21 0.00094 0.00130 0.00151
Cl22 -0.00217 0.00223 0.00119
Cl23 0.00003 -0.00001 0.00018
Cl24 -0.00004 -0.00011 0.00401
Cl25 0.00115 -0.00161 -0.00500
Cl26 -0.00054 -0.00042 0.00134
Cl27 -0.00006 -0.00052 0.00120
Cl28 0.00141 -0.00101 0.00156
Cl29 0.00002 -0.00022 -0.03417
Cl30 0.00062 -0.00014 0.00213
Cl31 -0.00027 0.00012 0.00137
Cl32 0.00158 0.00111 -0.00509
Cl33 -0.00264 -0.00249 0.00106
Cl34 -0.00043 0.00014 0.00082
Cl35 -0.00022 0.00041 0.00319
Cl36 -0.00022 0.00011 -0.02767
Ca1 -0.00041 0.00015 -0.00966
Ca2 -0.00042 0.00031 -0.00287
Sr1 0.00006 0.00016 -0.00014
Sr2 0.00007 0.00014 0.00781
Cs1 0.00019 -0.00003 -0.00077
Cs2 -0.00001 0.00003 -0.00220
Cs3 -0.00007 0.00003 0.00167
Cs4 -0.00032 -0.00005 -0.00122
Cs5 -0.00002 0.00016 -0.00228
Cs6 -0.00006 -0.00013 0.00096
Cs7 -0.00006 -0.00001 -0.00082
Cs8 -0.00006 0.00007 -0.00218
Cs9 0.00005 0.00006 0.00161
Cs10 -0.00015 0.00000 -0.00118
Cs11 0.00001 0.00029 -0.00227
Cs12 -0.00001 -0.00011 0.00099
Eu1 -0.00007 -0.00005 0.08573
Eu2 0.00015 -0.00008 -0.00289
Hg1 -0.00042 -0.00020 0.00150
Hg2 0.00013 0.00043 -0.01130
Hg3 0.00039 -0.00032 -0.00185
Hg4 0.00193 -0.00176 -0.00200
Pb1 0.00086 0.00011 -0.00392
Pb2 -0.00053 -0.00034 -0.00425

Eu2 moved by 0.01500 0.00000 -0.00001; energy -214750.446324
Cl1 -0.00035 0.00040 0.00035
Cl2 0.00007 0.00032 0.00014
Cl3 -0.00008 -0.00031 0.00005
Cl4 0.00060 -0.00065 -0.00003
Cl5 0.00007 -0.00002 -0.00225
Cl6 0.00004 -0.00001 0.00060
Cl7 -0.00020 -0.00015 0.00028
Cl8 0.00025 0.00041 0.00063
Cl9 0.02464 0.01617 0.00069
Cl10 -0.00009 -0.00012 -0.00003
Cl11 -0.00013 -0.00009 0.00008
Cl12 0.00121 -0.00014 -0.00130
Cl13 0.00028 -0.00009 0.00000
Cl14 0.00018 -0.00017 0.00026
Cl15 0.00088 0.00093 0.00010
Cl16 0.01168 -0.01835 0.00077
Cl17 0.00237 0.00006 -0.00111
Cl18 0.00020 -0.00002 0.00136
Cl19 -0.00175 0.00185 0.00047
Cl20 -0.00012 -0.00017 0.00033
Cl21 0.00007 0.00010 0.00009
Cl22 -0.00051 0.00056 0.00029
Cl23 0.00003 0.00000 -0.00320
Cl24 -0.00004 -0.00011 0.00036
Cl25 0.00014 0.00012 0.00020
Cl26 -0.00048 -0.00028 0.00032
Cl27 0.02594 0.01647 -0.00091
Cl28 0.00021 -0.00015 0.00014
Cl29 0.00006 -0.00023 0.00037
Cl30 -0.00138 -0.00087 -0.00058
Cl31 -0.00021 0.00011 0.00044
Cl32 -0.00012 0.00011 0.00013
Cl33 -0.00097 -0.00083 0.00016
Cl34 0.01094 -0.01871 -0.00095
Cl35 -0.00231 -0.00030 0.00008
Cl36 -0.00018 0.00009 0.00017
Ca1 -0.00040 0.00016 -0.00030
Ca2 0.01796 0.00750 0.00052
Sr1 0.00006 0.00016 0.00012
Sr2 0.00006 0.00014 -0.00011
Cs1 0.00019 -0.00003 0.00043
Cs2 -0.00001 0.00004 -0.00038
Cs3 -0.00007 0.00003 -0.00006
Cs4 -0.00287 -0.00003 0.00045
Cs5 -0.00275 0.00012 -0.00047
Cs6 -0.00006 -0.00013 -0.00063
Cs7 -0.00006 0.00000 0.00038
Cs8 -0.00005 0.00007 -0.00036
Cs9 0.00005 0.00005 -0.00012
Cs10 0.00468 -0.00092 0.00045
Cs11 0.00562 -0.00075 -0.00040
Cs12 -0.00001 -0.00011 -0.00060
Eu1 -0.00015 -0.00006 0.00050
Eu2 -0.09604 0.00025 0.00073
Hg1 -0.00042 -0.00020 0.00063
Hg2 0.00013 0.00043 -0.00124
Hg3 0.00069 -0.00041 0.00114
Hg4 0.00180 -0.00185 0.00120
Pb1 0.00118 0.00013 0.00011
Pb2 -0.00062 -0.00039 -0.00044

Eu2 moved by -0.01500 0.00000 0.00001; energy -214750.446319
Cl1 -0.00045 0.00041 0.00030
Cl2 0.00014 0.00022 0.00035
Cl3 -0.00008 -0.00031 0.00005
Cl4 0.00060 -0.00064 -0.00003
Cl5 0.00008 -0.00001 -0.00225
Cl6 0.00004 -0.00002 0.00060
Cl7 -0.00020 -0.00015 0.00027
Cl8 0.00012 0.00010 0.00045
Cl9 -0.02588 -0.01664 -0.00091
Cl10 -0.00009 -0.00012 -0.00003
Cl11 -0.00013 -0.00009 0.00007
Cl12 -0.00131 0.00011 -0.00115
Cl13 0.00023 -0.00015 0.00011
Cl14 0.00018 -0.00017 0.00025
Cl15 0.00088 0.00093 0.00010
Cl16 -0.01072 0.01863 -0.00033
Cl17 -0.00169 0.00002 -0.00098
Cl18 0.00020 -0.00002 0.00136
Cl19 -0.00185 0.00185 0.00052
Cl20 -0.00006 -0.00028 0.00013
Cl21 0.00007 0.00010 0.00009
Cl22 -0.00051 0.00056 0.00029
Cl23 0.00002 -0.00001 -0.00320
Cl24 -0.00006 -0.00011 0.00034
Cl25 0.00014 0.00012 0.00020
Cl26 -0.00057 -0.00055 0.00049
Cl27 -0.02446 -0.01625 0.00062
Cl28 0.00021 -0.00015 0.00014
Cl29 0.00006 -0.00023 0.00037
Cl30 0.00263 0.00059 -0.00059
Cl31 -0.00026 0.00007 0.00033
Cl32 -0.00012 0.00011 0.00013
Cl33 -0.00097 -0.00083 0.00016
Cl34 -0.01154 0.01830 -0.00007
Cl35 0.00187 0.00112 0.00007
Cl36 -0.00018 0.00009 0.00016
Ca1 -0.00040 0.00016 -0.00030
Ca2 -0.01879 -0.00687 0.00063
Sr1 0.00006 0.00016 0.00012
Sr2 0.00006 0.00014 -0.00011
Cs1 0.00018 -0.00003 0.00043
Cs2 0.00000 0.00003 -0.00038
Cs3 -0.00007 0.00003 -0.00006
Cs4 0.00224 -0.00007 0.00044
Cs5 0.00272 0.00020 -0.00048
Cs6 -0.00006 -0.00013 -0.00063
Cs7 -0.00005 -0.00001 0.00038
Cs8 -0.00006 0.00007 -0.00036
Cs9 0.00005 0.00005 -0.00012
Cs10 -0.00497 0.00091 0.00043
Cs11 -0.00559 0.00133 -0.00045
Cs12 -0.00001 -0.00011 -0.00060
Eu1 -0.00015 -0.00006 0.00050
Eu2 0.09635 -0.00042 0.00066
Hg1 -0.00042 -0.00020 0.00064
Hg2 0.00013 0.00043 -0.00123
Hg3 0.00009 -0.00023 0.00119
Hg4 0.00207 -0.00167 0.00119
Pb1 0.00055 0.00010 0.00016
Pb2 -0.00044 -0.00029 -0.00045

Eu2 moved by 0.00001 0.01500 0.00000; energy -214750.446318
Cl1 -0.00039 0.00039 0.00027
Cl2 0.00008 0.00029 0.00020
Cl3 -0.00008 -0.00031 0.00005
Cl4 0.00060 -0.00064 -0.00003
Cl5 0.00008 -0.00002 -0.00225
Cl6 0.00004 -0.00001 0.00060
Cl7 -0.00020 -0.00015 0.00028
Cl8 0.00033 0.00034 0.00063
Cl9 0.01820 0.01143 0.00039
Cl10 -0.00009 -0.00012 -0.00003
Cl11 -0.00013 -0.00009 0.00007
Cl12 -0.00019 0.00125 -0.00121
Cl13 0.00021 -0.00015 0.00015
Cl14 0.00018 -0.00017 0.00025
Cl15 0.00088 0.00093 0.00010
Cl16 -0.01656 0.02611 -0.00069
Cl17 0.00032 0.00207 -0.00101
Cl18 0.00020 -0.00002 0.00136
Cl19 -0.00180 0.00183 0.00055
Cl20 -0.00012 -0.00020 0.00029
Cl21 0.00007 0.00010 0.00009
Cl22 -0.00051 0.00056 0.00029
Cl23 0.00003 0.00000 -0.00320
Cl24 -0.00005 -0.00010 0.00035
Cl25 0.00014 0.00012 0.00020
Cl26 -0.00038 -0.00032 0.00032
Cl27 0.01858 0.01075 -0.00062
Cl28 0.00021 -0.00015 0.00014
Cl29 0.00006 -0.00023 0.00037
Cl30 0.00128 -0.00211 -0.00059
Cl31 -0.00029 0.00005 0.00028
Cl32 -0.00012 0.00011 0.00013
Cl33 -0.00097 -0.00083 0.00016
Cl34 -0.01633 0.02476 0.00019
Cl35 0.00049 -0.00168 0.00007
Cl36 -0.00018 0.00009 0.00016
Ca1 -0.00040 0.00016 -0.00030
Ca2 -0.00763 0.01869 0.00062
Sr1 0.00006 0.00016 0.00012
Sr2 0.00006 0.00014 -0.00011
Cs1 0.00019 -0.00003 0.00043
Cs2 -0.00001 0.00004 -0.00038
Cs3 -0.00007 0.00003 -0.00006
Cs4 0.00059 0.00477 0.00042
Cs5 0.00103 0.00577 -0.00040
Cs6 -0.00006 -0.00013 -0.00063
Cs7 -0.00006 0.00000 0.00038
Cs8 -0.00006 0.00007 -0.00036
Cs9 0.00005 0.00005 -0.00012
Cs10 -0.00015 -0.00257 0.00047
Cs11 0.00006 -0.00244 -0.00049
Cs12 -0.00001 -0.00011 -0.00060
Eu1 -0.00015 -0.00006 0.00050
Eu2 0.00050 -0.09665 0.00077
Hg1 -0.00042 -0.00019 0.00063
Hg2 0.00013 0.00043 -0.00124
Hg3 0.00030 -0.00001 0.00117
Hg4 0.00191 -0.00187 0.00119
Pb1 0.00085 0.00043 0.00014
Pb2 -0.00048 -0.00043 -0.00044

Eu2 moved by -0.00001 -0.01500 0.00000; energy -214750.446320
Cl1 -0.00041 0.00042 0.00038
Cl2 0.00013 0.00024 0.00030
Cl3 -0.00008 -0.00031 0.00005
Cl4 0.00060 -0.00065 -0.00003
Cl5 0.00007 -0.00001 -0.00225
Cl6 0.00004 -0.00002 0.00060
Cl7 -0.00020 -0.00015 0.00027
Cl8 0.00005 0.00017 0.00046
Cl9 -0.01852 -0.01090 -0.00057
Cl10 -0.00009 -0.00012 -0.00003
Cl11 -0.00013 -0.00009 0.00007
Cl12 0.00009 -0.00128 -0.00124
Cl13 0.00030 -0.00008 -0.00005
Cl14 0.00018 -0.00017 0.00025
Cl15 0.00088 0.00093 0.00010
Cl16 0.01651 -0.02490 0.00109
Cl17 0.00036 -0.00199 -0.00108
Cl18 0.00020 -0.00002 0.00136
Cl19 -0.00181 0.00186 0.00044
Cl20 -0.00007 -0.00025 0.00018
Cl21 0.00007 0.00010 0.00009
Cl22 -0.00051 0.00056 0.00029
Cl23 0.00002 -0.00001 -0.00320
Cl24 -0.00005 -0.00012 0.00035
Cl25 0.00014 0.00012 0.00020
Cl26 -0.00068 -0.00050 0.00049
Cl27 -0.01803 -0.01153 0.00035
Cl28 0.00021 -0.00015 0.00014
Cl29 0.00006 -0.00023 0.00037
Cl30 -0.00004 0.00184 -0.00057
Cl31 -0.00019 0.00013 0.00048
Cl32 -0.00012 0.00011 0.00013
Cl33 -0.00097 -0.00083 0.00016
Cl34 0.01674 -0.02610 -0.00124
Cl35 -0.00093 0.00250 0.00009
Cl36 -0.00018 0.00009 0.00016
Ca1 -0.00040 0.00016 -0.00030
Ca2 0.00680 -0.01807 0.00054
Sr1 0.00006 0.00016 0.00012
Sr2 0.00006 0.00014 -0.00011
Cs1 0.00019 -0.00002 0.00043
Cs2 -0.00001 0.00003 -0.00038
Cs3 -0.00007 0.00003 -0.00006
Cs4 -0.00123 -0.00488 0.00039
Cs5 -0.00106 -0.00546 -0.00046
Cs6 -0.00006 -0.00013 -0.00063
Cs7 -0.00006 -0.00001 0.00038
Cs8 -0.00005 0.00008 -0.00036
Cs9 0.00005 0.00005 -0.00012
Cs10 -0.00014 0.00256 0.00048
Cs11 -0.00003 0.00302 -0.00044
Cs12 -0.00001 -0.00011 -0.00060
Eu1 -0.00015 -0.00006 0.00050
Eu2 -0.00019 0.09648 0.00062
Hg1 -0.00042 -0.00020 0.00063
Hg2 0.00013 0.00043 -0.00124
Hg3 0.00048 -0.00063 0.00116
Hg4 0.00195 -0.00165 0.00119
Pb1 0.00087 -0.00020 0.00013
Pb2 -0.00058 -0.00025 -0.00045

Eu2 moved by 0.00001 0.00000 0.01500; energy -214750.446325
Cl1 -0.00181 0.00184 0.00005
Cl2 0.00120 0.00099 -0.00056
Cl3 -0.00014 -0.00039 -0.00136
Cl4 0.00058 -0.00062 -0.00094
Cl5 0.00008 -0.00002 -0.00400
Cl6 0.00004 -0.00002 -0.00132
Cl7 -0.00021 -0.00019 -0.00112
Cl8 -0.00160 -0.00153 -0.00090
Cl9 0.00140 0.00119 0.00513
Cl10 -0.00017 -0.00007 -0.00143
Cl11 -0.00014 -0.00009 -0.00252
Cl12 -0.00012 0.00002 0.03231
Cl13 0.00097 -0.00121 -0.00076
Cl14 0.00022 -0.00018 -0.00115
Cl15 0.00086 0.00091 -0.00083
Cl16 0.00145 -0.00151 0.00540
Cl17 0.00026 0.00007 0.03717
Cl18 0.00019 -0.00002 -0.00119
Cl19 -0.00039 0.00041 0.00022
Cl20 -0.00119 -0.00094 -0.00057
Cl21 0.00013 0.00018 -0.00131
Cl22 -0.00049 0.00054 -0.00063
Cl23 0.00002 -0.00001 -0.00583
Cl24 -0.00006 -0.00011 -0.00443
Cl25 0.00016 0.00016 -0.00120
Cl26 0.00125 0.00137 -0.00105
Cl27 -0.00124 -0.00129 0.00509
Cl28 0.00028 -0.00020 -0.00126
Cl29 0.00006 -0.00023 -0.00247
Cl30 0.00063 -0.00014 0.00474
Cl31 -0.00096 0.00119 -0.00042
Cl32 -0.00016 0.00012 -0.00127
Cl33 -0.00095 -0.00081 -0.00077
Cl34 -0.00118 0.00129 0.00467
Cl35 -0.00021 0.00041 0.00484
Cl36 -0.00018 0.00009 -0.00252
Ca1 -0.00040 0.00016 0.00355
Ca2 -0.00037 0.00029 -0.00714
Sr1 0.00007 0.00016 0.00338
Sr2 0.00006 0.00014 0.00332
Cs1 0.00019 -0.00003 0.00165
Cs2 -0.00001 0.00004 0.00142
Cs3 -0.00007 0.00003 0.00197
Cs4 -0.00032 -0.00003 -0.00127
Cs5 -0.00002 0.00020 -0.00255
Cs6 -0.00006 -0.00013 0.00102
Cs7 -0.00006 -0.00001 0.00160
Cs8 -0.00005 0.00007 0.00144
Cs9 0.00005 0.00005 0.00191
Cs10 -0.00015 -0.00001 -0.00123
Cs11 0.00003 0.00027 -0.00254
Cs12 -0.00001 -0.00011 0.00105
Eu1 -0.00014 -0.00006 0.00399
Eu2 0.00005 -0.00002 -0.09643
Hg1 -0.00041 -0.00020 0.00360
Hg2 0.00013 0.00043 0.00179
Hg3 0.00041 -0.00034 0.01126
Hg4 0.00194 -0.00176 -0.00007
Pb1 0.00089 0.00011 0.01140
Pb2 -0.00053 -0.00035 -0.00090

Eu2 moved by -0.00001 0.00000 -0.01500; energy -214750.446306
Cl1 0.00104 -0.00104 0.00060
Cl2 -0.00098 -0.00045 0.00106
Cl3 -0.00002 -0.00023 0.00145
Cl4 0.00062 -0.00067 0.00088
Cl5 0.00008 -0.00002 -0.00049
Cl6 0.00004 -0.00001 0.00252
Cl7 -0.00018 -0.00011 0.00167
Cl8 0.00195 0.00202 0.00199
Cl9 -0.00072 -0.00021 -0.00527
Cl10 -0.00001 -0.00017 0.00137
Cl11 -0.00013 -0.00009 0.00267
Cl12 0.00003 -0.00005 -0.03795
Cl13 -0.00046 0.00097 0.00086
Cl14 0.00014 -0.00015 0.00165
Cl15 0.00090 0.00095 0.00103
Cl16 -0.00003 0.00079 -0.00492
Cl17 0.00041 0.00001 -0.03603
Cl18 0.00020 -0.00002 0.00390
Cl19 -0.00323 0.00330 0.00077
Cl20 0.00099 0.00049 0.00103
Cl21 0.00002 0.00002 0.00149
Cl22 -0.00053 0.00058 0.00120
Cl23 0.00003 -0.00001 -0.00057
Cl24 -0.00004 -0.00011 0.00512
Cl25 0.00013 0.00008 0.00160
Cl26 -0.00228 -0.00218 0.00186
Cl27 0.00079 0.00004 -0.00531
Cl28 0.00013 -0.00009 0.00154
Cl29 0.00007 -0.00023 0.00321
Cl30 0.00061 -0.00014 -0.00595
Cl31 0.00048 -0.00100 0.00118
Cl32 -0.00008 0.00009 0.00153
Cl33 -0.00099 -0.00085 0.00109
Cl34 0.00011 -0.00069 -0.00565
Cl35 -0.00023 0.00041 -0.00462
Cl36 -0.00018 0.00009 0.00284
Ca1 -0.00041 0.00016 -0.00414
Ca2 -0.00046 0.00033 0.00830
Sr1 0.00006 0.00016 -0.00314
Sr2 0.00005 0.00014 -0.00354
Cs1 0.00019 -0.00003 -0.00079
Cs2 -0.00001 0.00003 -0.00218
Cs3 -0.00007 0.00003 -0.00209
Cs4 -0.00031 -0.00008 0.00216
Cs5 -0.00002 0.00012 0.00157
Cs6 -0.00006 -0.00013 -0.00229
Cs7 -0.00006 -0.00001 -0.00084
Cs8 -0.00006 0.00007 -0.00216
Cs9 0.00005 0.00005 -0.00215
Cs10 -0.00014 0.00000 0.00220
Cs11 0.00000 0.00031 0.00158
Cs12 -0.00002 -0.00011 -0.00226
Eu1 -0.00015 -0.00006 -0.00299
Eu2 0.00026 -0.00013 0.09760
Hg1 -0.00042 -0.00019 -0.00233
Hg2 0.00013 0.00043 -0.00426
Hg3 0.00037 -0.00031 -0.00899
Hg4 0.00193 -0.00176 0.00249
Pb1 0.00083 0.00011 -0.01103
Pb2 -0.00053 -0.00034 -0.00001

Hg1 moved by 0.01500 0.00000 -0.00001; energy -214750.446627
Cl1 -0.00027 0.00018 0.00052
Cl2 0.00011 0.00027 0.00025
Cl3 -0.00008 -0.00031 0.00005
Cl4 0.00779 -0.00984 -0.00027
Cl5 -0.00244 0.00002 -0.00229
Cl6 0.00004 -0.00002 0.00060
Cl7 -0.00016 -0.00022 0.00041
Cl8 0.00020 0.00022 0.00061
Cl9 0.00020 0.00040 -0.00008
Cl10 -0.00009 -0.00012 -0.00003
Cl11 -0.00013 -0.00009 0.00007
Cl12 -0.00002 -0.00002 -0.00135
Cl13 0.00026 -0.00012 0.00005
Cl14 0.00018 -0.00017 0.00035
Cl15 0.00816 0.01003 -0.00011
Cl16 0.00062 -0.00022 0.00023
Cl17 0.00034 0.00004 -0.00093
Cl18 -0.00030 -0.00003 0.00143
Cl19 -0.00172 0.00166 0.00030
Cl20 -0.00010 -0.00023 0.00023
Cl21 0.00007 0.00010 0.00009
Cl22 0.00730 -0.00949 0.00048
Cl23 -0.00090 0.00020 -0.00316
Cl24 -0.00005 -0.00011 0.00034
Cl25 0.00020 0.00004 0.00007
Cl26 -0.00054 -0.00047 0.00033
Cl27 -0.00008 -0.00053 -0.00012
Cl28 0.00021 -0.00015 0.00014
Cl29 0.00007 -0.00024 0.00037
Cl30 0.00062 -0.00013 -0.00059
Cl31 -0.00024 0.00009 0.00038
Cl32 -0.00011 0.00012 0.00003
Cl33 0.00694 0.00915 0.00035
Cl34 -0.00044 0.00016 -0.00050
Cl35 -0.00022 0.00041 0.00009
Cl36 -0.00299 0.00006 0.00019
Ca1 -0.00040 0.00016 -0.00030
Ca2 -0.00042 0.00031 0.00058
Sr1 0.00006 0.00016 0.00012
Sr2 0.00051 0.00015 -0.00006
Cs1 0.00476 -0.00006 0.00047
Cs2 -0.00001 0.00003 -0.00038
Cs3 -0.00006 0.00003 -0.00006
Cs4 -0.00034 -0.00006 0.00044
Cs5 -0.00002 0.00016 -0.00047
Cs6 -0.00320 -0.00009 -0.00065
Cs7 -0.00315 -0.00001 0.00040
Cs8 -0.00006 0.00007 -0.00036
Cs9 0.00004 0.00005 -0.00012
Cs10 -0.00013 0.00000 0.00048
Cs11 0.00002 0.00029 -0.00046
Cs12 0.00480 -0.00008 -0.00065
Eu1 -0.00032 -0.00001 0.00048
Eu2 0.00016 -0.00008 0.00063
Hg1 -0.05499 -0.00009 0.00057
Hg2 0.02741 0.00060 -0.00122
Hg3 0.00014 -0.00021 0.00117
Hg4 0.00227 -0.00164 0.00117
Pb1 0.00086 0.00012 0.00016
Pb2 -0.00053 -0.00034 -0.00045

Hg1 moved by -0.01500 0.00000 0.00001; energy -214750.446640
Cl1 -0.00047 0.00058 0.00013
Cl2 0.00011 0.00027 0.00025
Cl3 -0.00008 -0.00031 0.00005
Cl4 -0.00719 0.00939 0.00022
Cl5 0.00259 -0.00006 -0.00230
Cl6 0.00004 -0.00001 0.00060
Cl7 -0.00025 -0.00007 0.00015
Cl8 0.00020 0.00031 0.00046
Cl9 0.00020 0.00040 -0.00008
Cl10 -0.00009 -0.00012 -0.00003
Cl11 -0.00013 -0.00009 0.00007
Cl12 -0.00008 -0.00001 -0.00135
Cl13 0.00026 -0.00012 0.00005
Cl14 0.00018 -0.00018 0.00016
Cl15 -0.00702 -0.00902 0.00032
Cl16 0.00062 -0.00022 0.00023
Cl17 0.00034 0.00004 -0.00092
Cl18 0.00069 -0.00001 0.00133
Cl19 -0.00194 0.00208 0.00069
Cl20 -0.00010 -0.00023 0.00023
Cl21 0.00007 0.00010 0.00009
Cl22 -0.00771 0.00977 0.00011
Cl23 0.00095 -0.00022 -0.00328
Cl24 -0.00005 -0.00011 0.00034
Cl25 0.00010 0.00019 0.00034
Cl26 -0.00054 -0.00037 0.00047
Cl27 -0.00008 -0.00053 -0.00012
Cl28 0.00021 -0.00015 0.00014
Cl29 0.00006 -0.00022 0.00037
Cl30 0.00063 -0.00014 -0.00059
Cl31 -0.00024 0.00009 0.00039
Cl32 -0.00012 0.00011 0.00023
Cl33 -0.00827 -0.00996 -0.00003
Cl34 -0.00044 0.00016 -0.00050
Cl35 -0.00022 0.00041 0.00009
Cl36 0.00263 0.00012 0.00019
Ca1 -0.00040 0.00016 -0.00030
Ca2 -0.00041 0.00031 0.00058
Sr1 0.00006 0.00016 0.00012
Sr2 -0.00040 0.00014 -0.00008
Cs1 -0.00438 0.00000 0.00047
Cs2 -0.00001 0.00003 -0.00039
Cs3 -0.00008 0.00003 -0.00006
Cs4 -0.00030 -0.00005 0.00044
Cs5 -0.00002 0.00016 -0.00047
Cs6 0.00308 -0.00018 -0.00065
Cs7 0.00303 -0.00001 0.00041
Cs8 -0.00006 0.00007 -0.00036
Cs9 0.00006 0.00006 -0.00012
Cs10 -0.00017 -0.00001 0.00048
Cs11 0.00002 0.00029 -0.00046
Cs12 -0.00483 -0.00015 -0.00064
Eu1 0.00003 -0.00011 0.00048
Eu2 0.00015 -0.00008 0.00063
Hg1 0.05416 -0.00030 0.00067
Hg2 -0.02716 0.00026 -0.00123
Hg3 0.00064 -0.00044 0.00118
Hg4 0.00160 -0.00188 0.00114
Pb1 0.00086 0.00011 0.00015
Pb2 -0.00053 -0.00034 -0.00046

Hg1 moved by 0.00001 0.01500 0.00000; energy -214750.446631
Cl1 -0.00057 0.00048 0.00013
Cl2 0.00011 0.00027 0.00025
Cl3 -0.00008 -0.00031 0.00005
Cl4 -0.00939 0.00727 0.00022
Cl5 0.00015 -0.00253 -0.00230
Cl6 0.00004 -0.00002 0.00060
Cl7 -0.00021 -0.00014 0.00018
Cl8 0.00015 0.00026 0.00061
Cl9 0.00020 0.00040 -0.00008
Cl10 -0.00009 -0.00012 -0.00003
Cl11 -0.00013 -0.00009 0.00007
Cl12 -0.00006 0.00001 -0.00135
Cl13 0.00026 -0.00012 0.00005
Cl14 0.00026 -0.00013 0.00039
Cl15 0.01003 0.00809 -0.00011
Cl16 0.00062 -0.00022 0.00023
Cl17 0.00034 0.00004 -0.00092
Cl18 0.00020 -0.00051 0.00135
Cl19 -0.00204 0.00199 0.00069
Cl20 -0.00010 -0.00023 0.00023
Cl21 0.00007 0.00010 0.00009
Cl22 -0.00967 0.00787 0.00011
Cl23 0.00023 -0.00094 -0.00327
Cl24 -0.00005 -0.00011 0.00034
Cl25 0.00015 0.00012 0.00030
Cl26 -0.00059 -0.00043 0.00032
Cl27 -0.00008 -0.00053 -0.00012
Cl28 0.00021 -0.00015 0.00014
Cl29 0.00007 -0.00023 0.00037
Cl30 0.00062 -0.00014 -0.00059
Cl31 -0.00024 0.00009 0.00039
Cl32 -0.00004 0.00016 0.00000
Cl33 0.00903 0.00695 0.00036
Cl34 -0.00044 0.00016 -0.00050
Cl35 -0.00022 0.00041 0.00009
Cl36 -0.00015 -0.00272 0.00020
Ca1 -0.00040 0.00016 -0.00030
Ca2 -0.00042 0.00031 0.00058
Sr1 0.00006 0.00016 0.00012
Sr2 0.00005 0.00059 -0.00008
Cs1 0.00020 -0.00312 0.00045
Cs2 -0.00001 0.00003 -0.00039
Cs3 -0.00006 0.00002 -0.00006
Cs4 -0.00031 -0.00003 0.00044
Cs5 -0.00002 0.00016 -0.00047
Cs6 -0.00010 0.00468 -0.00067
Cs7 -0.00004 0.00456 0.00042
Cs8 -0.00006 0.00007 -0.00036
Cs9 0.00005 0.00006 -0.00012
Cs10 -0.00015 -0.00002 0.00048
Cs11 0.00002 0.00029 -0.00046
Cs12 -0.00004 -0.00325 -0.00062
Eu1 -0.00020 -0.00023 0.00048
Eu2 0.00015 -0.00008 0.00063
Hg1 -0.00033 -0.05475 0.00069
Hg2 -0.00006 0.02771 -0.00124
Hg3 0.00051 -0.00058 0.00118
Hg4 0.00205 -0.00143 0.00114
Pb1 0.00086 0.00011 0.00015
Pb2 -0.00053 -0.00034 -0.00046

Hg1 moved by -0.00001 -0.01500 0.00000; energy -214750.446637
Cl1 -0.00017 0.00028 0.00052
Cl2 0.00011 0.00027 0.00025
Cl3 -0.00008 -0.00031 0.00005
Cl4 0.00974 -0.00794 -0.00027
Cl5 0.00000 0.00250 -0.00229
Cl6 0.00004 -0.00001 0.00060
Cl7 -0.00020 -0.00015 0.00037
Cl8 0.00025 0.00027 0.00046
Cl9 0.00020 0.00040 -0.00008
Cl10 -0.00009 -0.00012 -0.00003
Cl11 -0.00013 -0.00009 0.00007
Cl12 -0.00004 -0.00005 -0.00135
Cl13 0.00026 -0.00012 0.00005
Cl14 0.00010 -0.00023 0.00013
Cl15 -0.00911 -0.00684 0.00032
Cl16 0.00062 -0.00022 0.00023
Cl17 0.00034 0.00004 -0.00092
Cl18 0.00019 0.00048 0.00141
Cl19 -0.00162 0.00176 0.00030
Cl20 -0.00010 -0.00023 0.00023
Cl21 0.00007 0.00010 0.00009
Cl22 0.00950 -0.00737 0.00047
Cl23 -0.00018 0.00092 -0.00317
Cl24 -0.00005 -0.00011 0.00034
Cl25 0.00016 0.00011 0.00011
Cl26 -0.00049 -0.00042 0.00047
Cl27 -0.00008 -0.00053 -0.00012
Cl28 0.00021 -0.00015 0.00014
Cl29 0.00006 -0.00023 0.00037
Cl30 0.00062 -0.00013 -0.00059
Cl31 -0.00024 0.00009 0.00038
Cl32 -0.00019 0.00007 0.00026
Cl33 -0.01013 -0.00801 -0.00003
Cl34 -0.00044 0.00016 -0.00050
Cl35 -0.00022 0.00041 0.00009
Cl36 -0.00021 0.00290 0.00019
Ca1 -0.00040 0.00016 -0.00030
Ca2 -0.00042 0.00031 0.00058
Sr1 0.00006 0.00016 0.00012
Sr2 0.00006 -0.00031 -0.00007
Cs1 0.00018 0.00306 0.00045
Cs2 -0.00001 0.00003 -0.00038
Cs3 -0.00008 0.00004 -0.00006
Cs4 -0.00032 -0.00007 0.00044
Cs5 -0.00002 0.00016 -0.00047
Cs6 -0.00001 -0.00495 -0.00068
Cs7 -0.00007 -0.00458 0.00042
Cs8 -0.00006 0.00007 -0.00036
Cs9 0.00005 0.00004 -0.00012
Cs10 -0.00014 0.00002 0.00048
Cs11 0.00002 0.00029 -0.00046
Cs12 0.00001 0.00302 -0.00062
Eu1 -0.00010 0.00011 0.00048
Eu2 0.00015 -0.00008 0.00063
Hg1 -0.00051 0.05436 0.00055
Hg2 0.00031 -0.02684 -0.00121
Hg3 0.00027 -0.00007 0.00117
Hg4 0.00182 -0.00209 0.00116
Pb1 0.00086 0.00012 0.00016
Pb2 -0.00053 -0.00034 -0.00046

Hg1 moved by 0.00001 0.00000 0.01500; energy -214750.446097
Cl1 -0.00291 0.00294 -0.00137
Cl2 0.00011 0.00026 -0.00057
Cl3 -0.00011 -0.00036 -0.00112
Cl4 -0.00017 0.00011 0.00291
Cl5 0.00008 -0.00001 0.00521
Cl6 0.00004 -0.00002 -0.00207
Cl7 -0.00164 0.00087 -0.00081
Cl8 -0.00215 -0.00210 0.00044
Cl9 0.00023 0.00042 -0.00118
Cl10 -0.00014 -0.00009 -0.00120
Cl11 -0.00014 -0.00009 -0.00303
Cl12 -0.00005 -0.00001 -0.00417
Cl13 0.00025 -0.00012 -0.00077
Cl14 -0.00084 -0.00161 -0.00083
Cl15 0.00015 0.00018 0.00300
Cl16 0.00063 -0.00025 -0.00088
Cl17 0.00033 0.00004 -0.00369
Cl18 0.00029 -0.00004 0.05540
Cl19 0.00071 -0.00069 -0.00119
Cl20 -0.00010 -0.00022 -0.00059
Cl21 0.00010 0.00015 -0.00107
Cl22 0.00025 -0.00019 0.00322
Cl23 0.00015 -0.00007 0.05592
Cl24 -0.00005 -0.00011 -0.00235
Cl25 0.00158 -0.00090 -0.00089
Cl26 0.00182 0.00194 0.00030
Cl27 -0.00011 -0.00054 -0.00122
Cl28 0.00025 -0.00018 -0.00103
Cl29 0.00006 -0.00023 -0.00129
Cl30 0.00062 -0.00014 -0.00237
Cl31 -0.00023 0.00009 -0.00044
Cl32 0.00090 0.00155 -0.00096
Cl33 -0.00024 -0.00008 0.00305
Cl34 -0.00045 0.00019 -0.00161
Cl35 -0.00022 0.00041 -0.00254
Cl36 -0.00018 0.00009 0.00537
Ca1 -0.00040 0.00016 0.00249
Ca2 -0.00041 0.00031 0.00343
Sr1 0.00007 0.00016 0.00322
Sr2 0.00006 0.00015 0.00957
Cs1 0.00020 -0.00003 -0.00225
Cs2 -0.00001 0.00004 0.00117
Cs3 -0.00007 0.00003 0.00163
Cs4 -0.00032 -0.00005 0.00178
Cs5 -0.00002 0.00016 0.00105
Cs6 -0.00006 -0.00013 -0.00360
Cs7 -0.00006 -0.00001 -0.00230
Cs8 -0.00005 0.00007 0.00119
Cs9 0.00005 0.00005 0.00157
Cs10 -0.00015 -0.00001 0.00183
Cs11 0.00002 0.00029 0.00106
Cs12 -0.00001 -0.00011 -0.00357
Eu1 -0.00015 -0.00006 -0.00036
Eu2 0.00016 -0.00008 0.00359
Hg1 -0.00060 -0.00014 -0.12688
Hg2 0.00010 0.00045 -0.00851
Hg3 0.00039 -0.00032 -0.00110
Hg4 0.00192 -0.00175 0.01310
Pb1 0.00087 0.00012 0.00349
Pb2 -0.00053 -0.00034 0.00281

Hg1 moved by -0.00001 0.00000 -0.01500; energy -214750.446079
Cl1 0.00213 -0.00214 0.00201
Cl2 0.00011 0.00028 0.00108
Cl3 -0.00005 -0.00027 0.00122
Cl4 0.00139 -0.00143 -0.00298
Cl5 0.00007 -0.00002 -0.00960
Cl6 0.00004 -0.00001 0.00327
Cl7 0.00126 -0.00118 0.00136
Cl8 0.00251 0.00258 0.00065
Cl9 0.00018 0.00039 0.00101
Cl10 -0.00004 -0.00015 0.00114
Cl11 -0.00013 -0.00009 0.00319
Cl12 -0.00005 -0.00002 0.00148
Cl13 0.00027 -0.00012 0.00088
Cl14 0.00122 0.00129 0.00134
Cl15 0.00165 0.00171 -0.00281
Cl16 0.00060 -0.00019 0.00134
Cl17 0.00034 0.00004 0.00183
Cl18 0.00009 0.00001 -0.05679
Cl19 -0.00433 0.00440 0.00217
Cl20 -0.00010 -0.00023 0.00106
Cl21 0.00004 0.00005 0.00126
Cl22 -0.00129 0.00133 -0.00265
Cl23 -0.00009 0.00005 -0.05789
Cl24 -0.00004 -0.00011 0.00303
Cl25 -0.00131 0.00115 0.00129
Cl26 -0.00285 -0.00274 0.00051
Cl27 -0.00006 -0.00051 0.00097
Cl28 0.00016 -0.00011 0.00131
Cl29 0.00007 -0.00023 0.00203
Cl30 0.00062 -0.00014 0.00119
Cl31 -0.00024 0.00010 0.00122
Cl32 -0.00115 -0.00135 0.00122
Cl33 -0.00174 -0.00160 -0.00275
Cl34 -0.00042 0.00013 0.00061
Cl35 -0.00022 0.00041 0.00272
Cl36 -0.00018 0.00009 -0.00515
Ca1 -0.00041 0.00016 -0.00308
Ca2 -0.00042 0.00031 -0.00229
Sr1 0.00006 0.00016 -0.00298
Sr2 0.00006 0.00014 -0.00987
Cs1 0.00018 -0.00003 0.00308
Cs2 -0.00001 0.00003 -0.00193
Cs3 -0.00007 0.00003 -0.00175
Cs4 -0.00032 -0.00005 -0.00092
Cs5 -0.00002 0.00016 -0.00200
Cs6 -0.00006 -0.00013 0.00238
Cs7 -0.00006 0.00000 0.00304
Cs8 -0.00006 0.00007 -0.00191
Cs9 0.00005 0.00005 -0.00180
Cs10 -0.00015 0.00000 -0.00089
Cs11 0.00001 0.00029 -0.00199
Cs12 -0.00002 -0.00011 0.00241
Eu1 -0.00014 -0.00006 0.00136
Eu2 0.00015 -0.00008 -0.00234
Hg1 -0.00023 -0.00025 0.12784
Hg2 0.00016 0.00042 0.00606
Hg3 0.00039 -0.00032 0.00336
Hg4 0.00194 -0.00178 -0.01062
Pb1 0.00086 0.00011 -0.00316
Pb2 -0.00053 -0.00034 -0.00372

Hg2 moved by 0.01500 0.00000 -0.00001; energy -214750.446562
Cl1 -0.00040 0.00045 0.00025
Cl2 0.00011 0.00027 0.00025
Cl3 -0.00008 -0.00031 0.00005
Cl4 0.01131 -0.01339 0.00066
Cl5 -0.00065 -0.00020 -0.00230
Cl6 0.00004 -0.00001 0.00060
Cl7 -0.00018 -0.00016 0.00019
Cl8 0.00027 0.00042 0.00038
Cl9 0.00020 0.00040 -0.00008
Cl10 -0.00009 -0.00012 -0.00003
Cl11 -0.00013 -0.00009 0.00008
Cl12 -0.00006 -0.00002 -0.00136
Cl13 0.00026 -0.00012 0.00005
Cl14 0.00024 -0.00009 0.00014
Cl15 0.01123 0.01347 0.00076
Cl16 0.00062 -0.00022 0.00023
Cl17 0.00034 0.00004 -0.00092
Cl18 -0.00291 0.00001 0.00138
Cl19 -0.00181 0.00190 0.00056
Cl20 -0.00010 -0.00023 0.00023
Cl21 0.00007 0.00010 0.00009
Cl22 0.00947 -0.01117 -0.00033
Cl23 -0.00310 -0.00003 -0.00322
Cl24 -0.00005 -0.00011 0.00034
Cl25 0.00015 0.00012 0.00029
Cl26 -0.00040 -0.00020 0.00057
Cl27 -0.00008 -0.00053 -0.00012
Cl28 0.00021 -0.00015 0.00014
Cl29 0.00008 -0.00023 0.00036
Cl30 0.00064 -0.00013 -0.00059
Cl31 -0.00024 0.00009 0.00039
Cl32 -0.00008 0.00018 0.00026
Cl33 0.00867 0.01071 -0.00047
Cl34 -0.00044 0.00016 -0.00050
Cl35 -0.00022 0.00041 0.00009
Cl36 -0.00083 0.00011 0.00018
Ca1 -0.00040 0.00016 -0.00030
Ca2 -0.00041 0.00031 0.00058
Sr1 0.00006 0.00016 0.00012
Sr2 -0.00010 0.00010 -0.00012
Cs1 -0.00299 -0.00002 0.00045
Cs2 -0.00001 0.00003 -0.00039
Cs3 -0.00008 0.00003 -0.00006
Cs4 -0.00030 -0.00006 0.00044
Cs5 -0.00002 0.00016 -0.00047
Cs6 0.00508 -0.00018 -0.00068
Cs7 0.00459 0.00002 0.00042
Cs8 -0.00006 0.00007 -0.00036
Cs9 0.00006 0.00005 -0.00012
Cs10 -0.00016 0.00000 0.00048
Cs11 0.00002 0.00029 -0.00046
Cs12 -0.00328 -0.00015 -0.00062
Eu1 0.00023 -0.00007 0.00052
Eu2 0.00015 -0.00008 0.00063
Hg1 0.02687 -0.00039 0.00060
Hg2 -0.06423 0.00087 -0.00124
Hg3 0.00071 -0.00046 0.00109
Hg4 0.00173 -0.00187 0.00122
Pb1 0.00086 0.00011 0.00015
Pb2 -0.00053 -0.00034 -0.00046

Hg2 moved by -0.01500 0.00000 0.00001; energy -214750.446558
Cl1 -0.00039 0.00035 0.00039
Cl2 0.00011 0.00027 0.00025
Cl3 -0.00008 -0.00031 0.00005
Cl4 -0.00938 0.01108 -0.00069
Cl5 0.00081 0.00017 -0.00221
Cl6 0.00004 -0.00001 0.00060
Cl7 -0.00020 -0.00016 0.00037
Cl8 0.00007 0.00005 0.00071
Cl9 0.00020 0.00040 -0.00008
Cl10 -0.00009 -0.00012 -0.00003
Cl11 -0.00014 -0.00010 0.00008
Cl12 -0.00004 -0.00001 -0.00136
Cl13 0.00026 -0.00012 0.00005
Cl14 0.00015 -0.00024 0.00038
Cl15 -0.00876 -0.01061 -0.00053
Cl16 0.00062 -0.00022 0.00023
Cl17 0.00034 0.00004 -0.00093
Cl18 0.00331 -0.00005 0.00137
Cl19 -0.00180 0.00180 0.00042
Cl20 -0.00010 -0.00023 0.00023
Cl21 0.00007 0.00010 0.00009
Cl22 -0.01122 0.01331 0.00094
Cl23 0.00315 0.00002 -0.00323
Cl24 -0.00005 -0.00011 0.00034
Cl25 0.00013 0.00013 0.00011
Cl26 -0.00062 -0.00060 0.00024
Cl27 -0.00008 -0.00053 -0.00012
Cl28 0.00021 -0.00015 0.00014
Cl29 0.00005 -0.00023 0.00036
Cl30 0.00060 -0.00014 -0.00059
Cl31 -0.00024 0.00009 0.00038
Cl32 -0.00018 0.00003 0.00001
Cl33 -0.01133 -0.01338 0.00082
Cl34 -0.00044 0.00016 -0.00050
Cl35 -0.00022 0.00041 0.00009
Cl36 0.00047 0.00007 0.00025
Ca1 -0.00041 0.00016 -0.00030
Ca2 -0.00042 0.00031 0.00058
Sr1 0.00006 0.00016 0.00012
Sr2 0.00021 0.00018 -0.00013
Cs1 0.00337 -0.00004 0.00044
Cs2 -0.00001 0.00003 -0.00038
Cs3 -0.00006 0.00002 -0.00006
Cs4 -0.00033 -0.00005 0.00044
Cs5 -0.00002 0.00016 -0.00047
Cs6 -0.00519 -0.00009 -0.00067
Cs7 -0.00470 -0.00003 0.00042
Cs8 -0.00006 0.00007 -0.00036
Cs9 0.00004 0.00005 -0.00012
Cs10 -0.00013 -0.00001 0.00048
Cs11 0.00002 0.00029 -0.00046
Cs12 0.00325 -0.00007 -0.00062
Eu1 -0.00052 -0.00006 0.00054
Eu2 0.00016 -0.00008 0.00064
Hg1 -0.02770 0.00000 0.00068
Hg2 0.06449 0.00000 -0.00143
Hg3 0.00007 -0.00019 0.00112
Hg4 0.00214 -0.00166 0.00122
Pb1 0.00086 0.00012 0.00016
Pb2 -0.00053 -0.00034 -0.00045

Hg2 moved by 0.00001 0.01500 0.00000; energy -214750.446567
Cl1 -0.00034 0.00040 0.00039
Cl2 0.00011 0.00027 0.00025
Cl3 -0.00008 -0.00031 0.00005
Cl4 -0.01115 0.00919 -0.00068
Cl5 -0.00011 -0.00075 -0.00224
Cl6 0.00004 -0.00001 0.00060
Cl7 -0.00027 -0.00011 0.00040
Cl8 0.00037 0.00035 0.00038
Cl9 0.00020 0.00040 -0.00008
Cl10 -0.00009 -0.00012 -0.00003
Cl11 -0.00014 -0.00009 0.00008
Cl12 -0.00005 -0.00003 -0.00136
Cl13 0.00026 -0.00012 0.00005
Cl14 0.00020 -0.00015 0.00017
Cl15 0.01339 0.01142 0.00076
Cl16 0.00062 -0.00022 0.00023
Cl17 0.00034 0.00004 -0.00093
Cl18 0.00017 -0.00313 0.00138
Cl19 -0.00175 0.00184 0.00042
Cl20 -0.00010 -0.00023 0.00023
Cl21 0.00007 0.00010 0.00009
Cl22 -0.01328 0.01111 0.00094
Cl23 -0.00005 -0.00313 -0.00323
Cl24 -0.00005 -0.00011 0.00034
Cl25 0.00006 0.00018 0.00008
Cl26 -0.00032 -0.00029 0.00057
Cl27 -0.00008 -0.00053 -0.00012
Cl28 0.00020 -0.00015 0.00014
Cl29 0.00006 -0.00022 0.00036
Cl30 0.00063 -0.00012 -0.00059
Cl31 -0.00024 0.00009 0.00038
Cl32 -0.00013 0.00011 0.00022
Cl33 0.01053 0.00893 -0.00047
Cl34 -0.00044 0.00016 -0.00050
Cl35 -0.00022 0.00041 0.00009
Cl36 -0.00017 -0.00056 0.00024
Ca1 -0.00040 0.00016 -0.00030
Ca2 -0.00042 0.00031 0.00058
Sr1 0.00006 0.00016 0.00012
Sr2 0.00010 -0.00002 -0.00013
Cs1 0.00016 0.00461 0.00046
Cs2 -0.00001 0.00003 -0.00038
Cs3 -0.00007 0.00004 -0.00006
Cs4 -0.00031 -0.00007 0.00044
Cs5 -0.00002 0.00016 -0.00047
Cs6 -0.00002 -0.00339 -0.00065
Cs7 -0.00006 -0.00319 0.00040
Cs8 -0.00006 0.00007 -0.00036
Cs9 0.00005 0.00004 -0.00012
Cs10 -0.00015 0.00001 0.00048
Cs11 0.00002 0.00029 -0.00046
Cs12 0.00003 0.00502 -0.00064
Eu1 -0.00014 0.00031 0.00053
Eu2 0.00015 -0.00008 0.00063
Hg1 -0.00024 0.02708 0.00065
Hg2 0.00054 -0.06389 -0.00135
Hg3 0.00026 0.00000 0.00111
Hg4 0.00182 -0.00197 0.00122
Pb1 0.00086 0.00012 0.00016
Pb2 -0.00053 -0.00034 -0.00045

Hg2 moved by -0.00001 -0.01500 0.00000; energy -214750.446554
Cl1 -0.00045 0.00040 0.00025
Cl2 0.00011 0.00027 0.00025
Cl3 -0.00008 -0.00031 0.00005
Cl4 0.01337 -0.01119 0.00066
Cl5 0.00026 0.00072 -0.00228
Cl6 0.00004 -0.00002 0.00060
Cl7 -0.00012 -0.00020 0.00016
Cl8 -0.00002 0.00013 0.00071
Cl9 0.00020 0.00040 -0.00008
Cl10 -0.00009 -0.00012 -0.00003
Cl11 -0.00013 -0.00010 0.00008
Cl12 -0.00005 -0.00001 -0.00136
Cl13 0.00026 -0.00012 0.00005
Cl14 0.00019 -0.00017 0.00035
Cl15 -0.01061 -0.00884 -0.00053
Cl16 0.00062 -0.00022 0.00023
Cl17 0.00034 0.00004 -0.00092
Cl18 0.00023 0.00309 0.00137
Cl19 -0.00186 0.00185 0.00056
Cl20 -0.00010 -0.00023 0.00023
Cl21 0.00007 0.00010 0.00009
Cl22 0.01125 -0.00928 -0.00033
Cl23 0.00009 0.00312 -0.00322
Cl24 -0.00005 -0.00011 0.00034
Cl25 0.00022 0.00008 0.00033
Cl26 -0.00070 -0.00050 0.00024
Cl27 -0.00008 -0.00053 -0.00012
Cl28 0.00021 -0.00015 0.00014
Cl29 0.00006 -0.00024 0.00036
Cl30 0.00061 -0.00016 -0.00059
Cl31 -0.00024 0.00009 0.00039
Cl32 -0.00013 0.00009 0.00004
Cl33 -0.01348 -0.01132 0.00083
Cl34 -0.00044 0.00016 -0.00050
Cl35 -0.00022 0.00041 0.00009
Cl36 -0.00018 0.00074 0.00020
Ca1 -0.00040 0.00016 -0.00030
Ca2 -0.00042 0.00031 0.00058
Sr1 0.00006 0.00016 0.00012
Sr2 0.00001 0.00030 -0.00012
Cs1 0.00021 -0.00467 0.00047
Cs2 -0.00001 0.00003 -0.00038
Cs3 -0.00007 0.00002 -0.00006
Cs4 -0.00032 -0.00004 0.00044
Cs5 -0.00002 0.00016 -0.00047
Cs6 -0.00009 0.00313 -0.00065
Cs7 -0.00006 0.00317 0.00040
Cs8 -0.00006 0.00007 -0.00036
Cs9 0.00006 0.00006 -0.00012
Cs10 -0.00014 -0.00002 0.00048
Cs11 0.00002 0.00029 -0.00046
Cs12 -0.00006 -0.00525 -0.00064
Eu1 -0.00015 -0.00044 0.00053
Eu2 0.00016 -0.00008 0.00063
Hg1 -0.00060 -0.02747 0.00063
Hg2 -0.00028 0.06475 -0.00132
Hg3 0.00052 -0.00064 0.00110
Hg4 0.00204 -0.00155 0.00122
Pb1 0.00086 0.00011 0.00016
Pb2 -0.00053 -0.00034 -0.00046

Hg2 moved by 0.00001 0.00000 0.01500; energy -214750.446279
Cl1 0.00146 -0.00146 0.00032
Cl2 0.00010 0.00026 -0.00062
Cl3 -0.00003 -0.00027 -0.00118
Cl4 0.00160 -0.00166 0.00290
Cl5 0.00005 0.00001 0.03571
Cl6 0.00004 -0.00002 -0.00215
Cl7 0.00080 -0.00160 -0.00068
Cl8 0.00323 0.00333 -0.00115
Cl9 0.00021 0.00039 -0.00125
Cl10 -0.00004 -0.00017 -0.00125
Cl11 -0.00013 -0.00009 -0.00165
Cl12 -0.00005 -0.00002 -0.00292
Cl13 0.00024 -0.00011 -0.00081
Cl14 0.00163 0.00083 -0.00070
Cl15 0.00189 0.00193 0.00313
Cl16 0.00061 -0.00022 -0.00092
Cl17 0.00033 0.00004 -0.00379
Cl18 0.00020 -0.00002 0.00713
Cl19 -0.00366 0.00372 0.00049
Cl20 -0.00009 -0.00021 -0.00063
Cl21 0.00002 0.00006 -0.00113
Cl22 -0.00148 0.00155 0.00322
Cl23 0.00003 -0.00001 0.00404
Cl24 -0.00005 -0.00011 -0.00252
Cl25 -0.00086 0.00157 -0.00075
Cl26 -0.00357 -0.00348 -0.00128
Cl27 -0.00009 -0.00052 -0.00129
Cl28 0.00016 -0.00009 -0.00108
Cl29 0.00006 -0.00023 -0.00305
Cl30 0.00062 -0.00014 -0.00334
Cl31 -0.00023 0.00009 -0.00048
Cl32 -0.00157 -0.00089 -0.00082
Cl33 -0.00197 -0.00182 0.00319
Cl34 -0.00043 0.00016 -0.00165
Cl35 -0.00022 0.00041 -0.00268
Cl36 -0.00019 0.00012 0.04543
Ca1 -0.00040 0.00016 0.00301
Ca2 -0.00041 0.00031 0.00367
Sr1 0.00007 0.00016 0.00304
Sr2 0.00005 0.00014 -0.00139
Cs1 0.00018 -0.00003 -0.00229
Cs2 -0.00001 0.00004 0.00123
Cs3 -0.00007 0.00003 0.00165
Cs4 -0.00032 -0.00005 0.00188
Cs5 -0.00002 0.00016 0.00112
Cs6 -0.00007 -0.00013 -0.00386
Cs7 -0.00007 -0.00001 -0.00233
Cs8 -0.00005 0.00007 0.00125
Cs9 0.00005 0.00005 0.00159
Cs10 -0.00014 0.00000 0.00191
Cs11 0.00002 0.00029 0.00113
Cs12 -0.00002 -0.00010 -0.00383
Eu1 -0.00013 -0.00007 0.01054
Eu2 0.00016 -0.00008 0.00366
Hg1 -0.00040 -0.00021 -0.00665
Hg2 0.00010 0.00041 -0.10061
Hg3 0.00041 -0.00033 0.01380
Hg4 0.00193 -0.00177 -0.00081
Pb1 0.00087 0.00012 0.00364
Pb2 -0.00053 -0.00034 0.00294

Hg2 moved by -0.00001 0.00000 -0.01500; energy -214750.446314
Cl1 -0.00221 0.00222 0.00034
Cl2 0.00012 0.00028 0.00112
Cl3 -0.00013 -0.00036 0.00127
Cl4 -0.00045 0.00040 -0.00297
Cl5 0.00010 -0.00004 -0.03707
Cl6 0.00004 -0.00001 0.00334
Cl7 -0.00121 0.00132 0.00123
Cl8 -0.00284 -0.00280 0.00223
Cl9 0.00020 0.00041 0.00108
Cl10 -0.00013 -0.00007 0.00120
Cl11 -0.00013 -0.00009 0.00180
Cl12 -0.00005 -0.00002 0.00024
Cl13 0.00027 -0.00013 0.00092
Cl14 -0.00128 -0.00118 0.00121
Cl15 -0.00016 -0.00011 -0.00294
Cl16 0.00062 -0.00021 0.00138
Cl17 0.00034 0.00004 0.00193
Cl18 0.00019 -0.00002 -0.00453
Cl19 0.00001 0.00002 0.00051
Cl20 -0.00010 -0.00024 0.00110
Cl21 0.00013 0.00015 0.00132
Cl22 0.00051 -0.00047 -0.00265
Cl23 0.00002 0.00000 -0.01029
Cl24 -0.00004 -0.00011 0.00319
Cl25 0.00116 -0.00135 0.00115
Cl26 0.00250 0.00264 0.00208
Cl27 -0.00008 -0.00054 0.00104
Cl28 0.00025 -0.00020 0.00137
Cl29 0.00007 -0.00023 0.00381
Cl30 0.00062 -0.00014 0.00215
Cl31 -0.00025 0.00010 0.00125
Cl32 0.00134 0.00112 0.00108
Cl33 0.00007 0.00020 -0.00288
Cl34 -0.00044 0.00015 0.00065
Cl35 -0.00022 0.00041 0.00284
Cl36 -0.00017 0.00006 -0.04865
Ca1 -0.00041 0.00016 -0.00359
Ca2 -0.00042 0.00031 -0.00252
Sr1 0.00006 0.00016 -0.00279
Sr2 0.00006 0.00014 0.00121
Cs1 0.00019 -0.00003 0.00311
Cs2 -0.00001 0.00003 -0.00200
Cs3 -0.00007 0.00003 -0.00176
Cs4 -0.00032 -0.00005 -0.00101
Cs5 -0.00002 0.00016 -0.00207
Cs6 -0.00005 -0.00013 0.00266
Cs7 -0.00005 -0.00001 0.00306
Cs8 -0.00006 0.00007 -0.00198
Cs9 0.00005 0.00005 -0.00182
Cs10 -0.00015 0.00000 -0.00097
Cs11 0.00001 0.00029 -0.00206
Cs12 -0.00001 -0.00012 0.00269
Eu1 -0.00016 -0.00006 -0.00965
Eu2 0.00015 -0.00008 -0.00239
Hg1 -0.00044 -0.00018 0.00792
Hg2 0.00016 0.00046 0.09852
Hg3 0.00037 -0.00032 -0.01137
Hg4 0.00193 -0.00176 0.00316
Pb1 0.00086 0.00011 -0.00332
Pb2 -0.00053 -0.00034 -0.00385

Hg3 moved by 0.01500 0.00000 -0.00001; energy -214750.446314
Cl1 -0.00164 -0.00152 0.00045
Cl2 0.00011 0.00027 0.00025
Cl3 -0.00008 -0.00031 0.00005
Cl4 0.00072 -0.00079 -0.00016
Cl5 -0.00070 -0.00085 -0.00219
Cl6 0.00004 -0.00001 0.00060
Cl7 -0.00020 -0.00015 0.00028
Cl8 0.03940 0.03780 0.00102
Cl9 0.00021 0.00046 -0.00016
Cl10 -0.00009 -0.00012 -0.00003
Cl11 -0.00013 -0.00009 0.00007
Cl12 -0.00021 -0.00118 -0.00136
Cl13 0.00026 -0.00012 0.00005
Cl14 0.00018 -0.00017 0.00025
Cl15 0.00093 0.00100 0.00004
Cl16 0.00063 -0.00024 0.00013
Cl17 0.00035 0.00003 -0.00093
Cl18 0.00024 -0.00004 0.00135
Cl19 -0.00296 -0.00024 0.00032
Cl20 -0.00010 -0.00023 0.00023
Cl21 0.00007 0.00010 0.00009
Cl22 -0.00041 0.00044 0.00042
Cl23 -0.00145 -0.00024 -0.00316
Cl24 -0.00005 -0.00011 0.00034
Cl25 0.00014 0.00012 0.00020
Cl26 0.04044 0.03966 -0.00020
Cl27 -0.00006 -0.00046 -0.00004
Cl28 0.00021 -0.00015 0.00014
Cl29 0.00006 -0.00023 0.00037
Cl30 -0.00128 -0.00013 -0.00062
Cl31 -0.00024 0.00009 0.00038
Cl32 -0.00012 0.00011 0.00013
Cl33 -0.00095 -0.00078 0.00022
Cl34 -0.00042 0.00013 -0.00040
Cl35 -0.00021 0.00041 0.00009
Cl36 -0.00019 0.00010 0.00017
Ca1 -0.00040 0.00016 -0.00030
Ca2 -0.00058 0.00033 0.00059
Sr1 0.00006 0.00016 0.00012
Sr2 0.00006 0.00014 -0.00011
Cs1 -0.00218 0.00093 0.00042
Cs2 -0.00001 0.00003 -0.00038
Cs3 -0.00007 0.00003 -0.00006
Cs4 -0.00291 0.00096 0.00044
Cs5 0.00000 0.00016 -0.00047
Cs6 -0.00007 -0.00014 -0.00063
Cs7 0.00352 -0.00051 0.00036
Cs8 -0.00006 0.00007 -0.00036
Cs9 0.00005 0.00005 -0.00012
Cs10 0.00390 -0.00060 0.00049
Cs11 0.00001 0.00029 -0.00046
Cs12 0.00001 -0.00010 -0.00060
Eu1 -0.00015 -0.00006 0.00050
Eu2 0.00046 -0.00017 0.00063
Hg1 -0.00067 -0.00008 0.00062
Hg2 0.00045 0.00030 -0.00119
Hg3 -0.09753 -0.07294 0.00122
Hg4 0.02310 -0.00121 0.00122
Pb1 0.00087 0.00011 0.00016
Pb2 -0.00053 -0.00034 -0.00045

Hg3 moved by -0.01500 0.00000 0.00001; energy -214750.446303
Cl1 0.00076 0.00250 0.00020
Cl2 0.00011 0.00027 0.00025
Cl3 -0.00008 -0.00031 0.00005
Cl4 0.00050 -0.00052 0.00010
Cl5 0.00085 0.00082 -0.00223
Cl6 0.00004 -0.00002 0.00060
Cl7 -0.00020 -0.00015 0.00027
Cl8 -0.04077 -0.03978 0.00005
Cl9 0.00017 0.00033 -0.00001
Cl10 -0.00009 -0.00012 -0.00003
Cl11 -0.00013 -0.00009 0.00008
Cl12 0.00011 0.00115 -0.00148
Cl13 0.00026 -0.00012 0.00005
Cl14 0.00018 -0.00017 0.00026
Cl15 0.00085 0.00087 0.00016
Cl16 0.00059 -0.00019 0.00032
Cl17 0.00032 0.00004 -0.00091
Cl18 0.00015 0.00001 0.00136
Cl19 -0.00056 0.00376 0.00067
Cl20 -0.00010 -0.00022 0.00023
Cl21 0.00007 0.00010 0.00009
Cl22 -0.00062 0.00069 0.00016
Cl23 0.00150 0.00022 -0.00317
Cl24 -0.00005 -0.00011 0.00034
Cl25 0.00014 0.00012 0.00020
Cl26 -0.03975 -0.03799 0.00099
Cl27 -0.00009 -0.00059 -0.00020
Cl28 0.00021 -0.00015 0.00014
Cl29 0.00006 -0.00023 0.00037
Cl30 0.00252 -0.00014 -0.00062
Cl31 -0.00024 0.00009 0.00039
Cl32 -0.00012 0.00011 0.00013
Cl33 -0.00101 -0.00089 0.00010
Cl34 -0.00045 0.00017 -0.00060
Cl35 -0.00023 0.00041 0.00009
Cl36 -0.00016 0.00008 0.00017
Ca1 -0.00040 0.00016 -0.00030
Ca2 -0.00026 0.00029 0.00059
Sr1 0.00006 0.00016 0.00011
Sr2 0.00005 0.00014 -0.00011
Cs1 0.00256 -0.00099 0.00043
Cs2 -0.00001 0.00003 -0.00039
Cs3 -0.00007 0.00003 -0.00006
Cs4 0.00227 -0.00106 0.00045
Cs5 -0.00003 0.00015 -0.00047
Cs6 -0.00004 -0.00012 -0.00064
Cs7 -0.00364 0.00050 0.00036
Cs8 -0.00006 0.00007 -0.00036
Cs9 0.00005 0.00005 -0.00012
Cs10 -0.00419 0.00059 0.00051
Cs11 0.00002 0.00029 -0.00046
Cs12 -0.00004 -0.00012 -0.00060
Eu1 -0.00014 -0.00006 0.00050
Eu2 -0.00015 0.00002 0.00059
Hg1 -0.00016 -0.00031 0.00062
Hg2 -0.00019 0.00057 -0.00122
Hg3 0.09832 0.07230 0.00112
Hg4 -0.01923 -0.00231 0.00118
Pb1 0.00086 0.00012 0.00015
Pb2 -0.00053 -0.00034 -0.00046

Hg3 moved by 0.00001 0.01500 0.00000; energy -214750.446292
Cl1 -0.00262 -0.00083 0.00020
Cl2 0.00011 0.00027 0.00025
Cl3 -0.00008 -0.00031 0.00005
Cl4 0.00047 -0.00054 0.00010
Cl5 -0.00076 -0.00081 -0.00223
Cl6 0.00004 -0.00001 0.00060
Cl7 -0.00020 -0.00015 0.00027
Cl8 0.03777 0.04022 0.00103
Cl9 0.00017 0.00040 -0.00014
Cl10 -0.00009 -0.00012 -0.00003
Cl11 -0.00013 -0.00009 0.00008
Cl12 -0.00123 -0.00021 -0.00147
Cl13 0.00026 -0.00012 0.00005
Cl14 0.00018 -0.00017 0.00026
Cl15 0.00095 0.00097 0.00004
Cl16 0.00055 -0.00017 0.00034
Cl17 0.00033 0.00005 -0.00091
Cl18 0.00017 0.00002 0.00136
Cl19 -0.00387 0.00052 0.00067
Cl20 -0.00010 -0.00022 0.00023
Cl21 0.00007 0.00010 0.00009
Cl22 -0.00064 0.00068 0.00016
Cl23 -0.00023 -0.00148 -0.00317
Cl24 -0.00005 -0.00011 0.00034
Cl25 0.00014 0.00012 0.00020
Cl26 0.03955 0.04138 -0.00020
Cl27 -0.00009 -0.00051 -0.00006
Cl28 0.00021 -0.00015 0.00014
Cl29 0.00006 -0.00023 0.00037
Cl30 0.00058 -0.00204 -0.00064
Cl31 -0.00024 0.00009 0.00039
Cl32 -0.00012 0.00011 0.00013
Cl33 -0.00092 -0.00081 0.00022
Cl34 -0.00049 0.00019 -0.00062
Cl35 -0.00023 0.00042 0.00009
Cl36 -0.00017 0.00008 0.00017
Ca1 -0.00040 0.00016 -0.00030
Ca2 -0.00034 0.00017 0.00060
Sr1 0.00006 0.00016 0.00012
Sr2 0.00005 0.00015 -0.00011
Cs1 -0.00036 0.00358 0.00041
Cs2 -0.00001 0.00003 -0.00039
Cs3 -0.00007 0.00003 -0.00006
Cs4 -0.00083 0.00402 0.00046
Cs5 -0.00003 0.00015 -0.00047
Cs6 -0.00005 -0.00011 -0.00063
Cs7 0.00089 -0.00237 0.00038
Cs8 -0.00006 0.00007 -0.00036
Cs9 0.00005 0.00005 -0.00012
Cs10 0.00092 -0.00263 0.00049
Cs11 0.00002 0.00029 -0.00046
Cs12 -0.00003 -0.00013 -0.00060
Eu1 -0.00015 -0.00006 0.00050
Eu2 0.00006 0.00023 0.00060
Hg1 -0.00030 -0.00045 0.00062
Hg2 0.00000 0.00075 -0.00121
Hg3 -0.07226 -0.09976 0.00133
Hg4 0.00294 0.01949 0.00117
Pb1 0.00086 0.00012 0.00015
Pb2 -0.00053 -0.00034 -0.00046

Hg3 moved by -0.00001 -0.01500 0.00000; energy -214750.446302
Cl1 0.00166 0.00172 0.00045
Cl2 0.00011 0.00027 0.00025
Cl3 -0.00008 -0.00031 0.00005
Cl4 0.00074 -0.00076 -0.00016
Cl5 0.00091 0.00078 -0.00219
Cl6 0.00004 -0.00001 0.00060
Cl7 -0.00020 -0.00015 0.00028
Cl8 -0.03991 -0.04153 0.00004
Cl9 0.00022 0.00039 -0.00002
Cl10 -0.00009 -0.00012 -0.00003
Cl11 -0.00013 -0.00009 0.00007
Cl12 0.00113 0.00018 -0.00137
Cl13 0.00026 -0.00012 0.00005
Cl14 0.00018 -0.00017 0.00025
Cl15 0.00083 0.00091 0.00016
Cl16 0.00068 -0.00026 0.00011
Cl17 0.00034 0.00002 -0.00092
Cl18 0.00022 -0.00006 0.00135
Cl19 0.00043 0.00309 0.00031
Cl20 -0.00010 -0.00023 0.00023
Cl21 0.00007 0.00010 0.00009
Cl22 -0.00038 0.00046 0.00042
Cl23 0.00028 0.00147 -0.00317
Cl24 -0.00005 -0.00011 0.00034
Cl25 0.00014 0.00012 0.00020
Cl26 -0.03808 -0.04038 0.00099
Cl27 -0.00006 -0.00053 -0.00018
Cl28 0.00021 -0.00015 0.00014
Cl29 0.00006 -0.00023 0.00037
Cl30 0.00066 0.00177 -0.00061
Cl31 -0.00024 0.00009 0.00038
Cl32 -0.00012 0.00011 0.00013
Cl33 -0.00104 -0.00087 0.00010
Cl34 -0.00038 0.00011 -0.00039
Cl35 -0.00021 0.00040 0.00009
Cl36 -0.00019 0.00011 0.00017
Ca1 -0.00040 0.00016 -0.00030
Ca2 -0.00049 0.00045 0.00059
Sr1 0.00006 0.00016 0.00012
Sr2 0.00006 0.00014 -0.00011
Cs1 0.00074 -0.00364 0.00041
Cs2 -0.00001 0.00003 -0.00038
Cs3 -0.00007 0.00003 -0.00006
Cs4 0.00020 -0.00413 0.00046
Cs5 -0.00001 0.00017 -0.00047
Cs6 -0.00007 -0.00015 -0.00063
Cs7 -0.00101 0.00236 0.00038
Cs8 -0.00006 0.00007 -0.00036
Cs9 0.00005 0.00005 -0.00012
Cs10 -0.00122 0.00262 0.00048
Cs11 0.00001 0.00028 -0.00046
Cs12 0.00000 -0.00010 -0.00060
Eu1 -0.00015 -0.00006 0.00050
Eu2 0.00025 -0.00039 0.00062
Hg1 -0.00053 0.00006 0.00062
Hg2 0.00026 0.00012 -0.00120
Hg3 0.07304 0.09911 0.00101
Hg4 0.00093 -0.02301 0.00123
Pb1 0.00086 0.00011 0.00016
Pb2 -0.00053 -0.00034 -0.00045

Hg3 moved by 0.00001 0.00000 0.01500; energy -214750.446430
Cl1 0.00050 -0.00051 0.00293
Cl2 0.00015 0.00029 -0.00064
Cl3 -0.00008 -0.00032 -0.00123
Cl4 0.00318 -0.00321 -0.00104
Cl5 0.00014 -0.00003 0.02756
Cl6 0.00004 -0.00002 -0.00222
Cl7 -0.00026 -0.00013 -0.00101
Cl8 0.00083 0.00089 0.00297
Cl9 0.00165 0.00151 -0.00097
Cl10 -0.00010 -0.00013 -0.00130
Cl11 -0.00014 -0.00009 -0.00237
Cl12 0.00006 -0.00007 0.03668
Cl13 0.00028 -0.00016 -0.00084
Cl14 0.00016 -0.00023 -0.00103
Cl15 0.00342 0.00348 -0.00085
Cl16 0.00174 -0.00168 -0.00069
Cl17 0.00033 0.00004 -0.00504
Cl18 0.00019 -0.00002 -0.00240
Cl19 -0.00269 0.00276 0.00309
Cl20 -0.00014 -0.00025 -0.00066
Cl21 0.00007 0.00011 -0.00118
Cl22 -0.00309 0.00313 -0.00072
Cl23 0.00003 -0.00001 0.00493
Cl24 -0.00005 -0.00011 -0.00273
Cl25 0.00021 0.00010 -0.00109
Cl26 -0.00121 -0.00108 0.00283
Cl27 -0.00153 -0.00164 -0.00102
Cl28 0.00022 -0.00014 -0.00113
Cl29 0.00006 -0.00023 -0.00213
Cl30 0.00061 -0.00014 0.00528
Cl31 -0.00026 0.00014 -0.00051
Cl32 -0.00010 0.00017 -0.00116
Cl33 -0.00352 -0.00338 -0.00079
Cl34 -0.00155 0.00162 -0.00143
Cl35 -0.00022 0.00041 -0.00224
Cl36 -0.00018 0.00009 -0.00046
Ca1 -0.00040 0.00016 0.00295
Ca2 -0.00042 0.00031 -0.00069
Sr1 0.00007 0.00016 0.00331
Sr2 0.00006 0.00014 0.00323
Cs1 0.00018 -0.00004 -0.00197
Cs2 -0.00001 0.00004 0.00129
Cs3 -0.00007 0.00003 0.00180
Cs4 -0.00031 -0.00007 -0.00241
Cs5 -0.00002 0.00016 0.00108
Cs6 -0.00006 -0.00013 0.00089
Cs7 -0.00005 -0.00001 -0.00201
Cs8 -0.00005 0.00007 0.00131
Cs9 0.00005 0.00005 0.00174
Cs10 -0.00013 0.00000 -0.00236
Cs11 0.00002 0.00029 0.00109
Cs12 -0.00001 -0.00011 0.00092
Eu1 -0.00014 -0.00006 0.00349
Eu2 0.00013 -0.00007 0.01080
Hg1 -0.00042 -0.00019 -0.00156
Hg2 0.00012 0.00044 0.01129
Hg3 0.00029 -0.00023 -0.08286
Hg4 0.00191 -0.00174 -0.00568
Pb1 0.00087 0.00012 0.00404
Pb2 -0.00053 -0.00034 0.00289

Hg3 moved by -0.00001 0.00000 -0.01500; energy -214750.446396
Cl1 -0.00120 0.00122 -0.00227
Cl2 0.00007 0.00025 0.00114
Cl3 -0.00009 -0.00030 0.00132
Cl4 -0.00200 0.00195 0.00098
Cl5 0.00001 0.00000 -0.03480
Cl6 0.00004 -0.00001 0.00340
Cl7 -0.00013 -0.00017 0.00156
Cl8 -0.00047 -0.00040 -0.00188
Cl9 -0.00123 -0.00069 0.00081
Cl10 -0.00007 -0.00011 0.00125
Cl11 -0.00013 -0.00009 0.00252
Cl12 -0.00016 0.00003 -0.03662
Cl13 0.00023 -0.00008 0.00094
Cl14 0.00021 -0.00010 0.00154
Cl15 -0.00169 -0.00165 0.00105
Cl16 -0.00049 0.00122 0.00115
Cl17 0.00034 0.00004 0.00315
Cl18 0.00020 -0.00002 0.00513
Cl19 -0.00101 0.00104 -0.00210
Cl20 -0.00006 -0.00020 0.00112
Cl21 0.00008 0.00009 0.00137
Cl22 0.00210 -0.00204 0.00130
Cl23 0.00002 -0.00001 -0.01144
Cl24 -0.00004 -0.00011 0.00338
Cl25 0.00008 0.00014 0.00149
Cl26 0.00018 0.00028 -0.00201
Cl27 0.00134 0.00057 0.00077
Cl28 0.00020 -0.00015 0.00142
Cl29 0.00007 -0.00023 0.00287
Cl30 0.00063 -0.00014 -0.00636
Cl31 -0.00021 0.00005 0.00127
Cl32 -0.00014 0.00004 0.00142
Cl33 0.00160 0.00175 0.00111
Cl34 0.00066 -0.00128 0.00042
Cl35 -0.00022 0.00041 0.00241
Cl36 -0.00018 0.00009 0.00077
Ca1 -0.00041 0.00016 -0.00353
Ca2 -0.00041 0.00031 0.00179
Sr1 0.00006 0.00016 -0.00306
Sr2 0.00005 0.00014 -0.00346
Cs1 0.00019 -0.00002 0.00289
Cs2 -0.00001 0.00003 -0.00207
Cs3 -0.00007 0.00003 -0.00191
Cs4 -0.00032 -0.00003 0.00321
Cs5 -0.00002 0.00016 -0.00202
Cs6 -0.00006 -0.00013 -0.00217
Cs7 -0.00007 -0.00001 0.00284
Cs8 -0.00006 0.00007 -0.00205
Cs9 0.00005 0.00005 -0.00197
Cs10 -0.00016 -0.00001 0.00325
Cs11 0.00001 0.00029 -0.00200
Cs12 -0.00002 -0.00011 -0.00214
Eu1 -0.00015 -0.00006 -0.00252
Eu2 0.00018 -0.00008 -0.00945
Hg1 -0.00041 -0.00020 0.00289
Hg2 0.00013 0.00043 -0.01389
Hg3 0.00048 -0.00041 0.08519
Hg4 0.00196 -0.00178 0.00807
Pb1 0.00086 0.00011 -0.00373
Pb2 -0.00053 -0.00034 -0.00381

Hg4 moved by 0.01500 0.00000 -0.00001; energy -214750.446226
Cl1 0.04756 -0.04674 -0.00209
Cl2 0.00011 0.00027 0.00025
Cl3 -0.00008 -0.00031 0.00005
Cl4 0.00064 -0.00069 0.00002
Cl5 -0.00183 0.00004 -0.00222
Cl6 0.00004 -0.00001 0.00061
Cl7 -0.00020 -0.00015 0.00028
Cl8 -0.00029 0.00257 0.00032
Cl9 0.00024 0.00046 0.00003
Cl10 -0.00009 -0.00012 -0.00003
Cl11 -0.00013 -0.00009 0.00008
Cl12 -0.00227 -0.00014 -0.00138
Cl13 0.00026 -0.00012 0.00005
Cl14 0.00018 -0.00017 0.00025
Cl15 0.00095 0.00102 0.00021
Cl16 0.00066 -0.00031 0.00032
Cl17 0.00034 0.00004 -0.00092
Cl18 0.00017 -0.00003 0.00136
Cl19 0.04422 -0.04254 0.00300
Cl20 -0.00010 -0.00023 0.00023
Cl21 0.00007 0.00010 0.00009
Cl22 -0.00046 0.00051 0.00024
Cl23 -0.00042 0.00031 -0.00320
Cl24 -0.00005 -0.00011 0.00034
Cl25 0.00014 0.00012 0.00020
Cl26 -0.00116 0.00167 0.00063
Cl27 -0.00006 -0.00048 -0.00023
Cl28 0.00021 -0.00015 0.00014
Cl29 0.00006 -0.00023 0.00037
Cl30 0.00034 0.00087 -0.00076
Cl31 -0.00024 0.00009 0.00039
Cl32 -0.00012 0.00011 0.00013
Cl33 -0.00090 -0.00074 0.00006
Cl34 -0.00041 0.00007 -0.00059
Cl35 -0.00022 0.00041 0.00010
Cl36 -0.00015 0.00011 0.00017
Ca1 -0.00040 0.00016 -0.00030
Ca2 -0.00002 0.00044 0.00052
Sr1 0.00006 0.00016 0.00011
Sr2 0.00005 0.00014 -0.00011
Cs1 0.00374 0.00038 0.00041
Cs2 -0.00001 0.00003 -0.00039
Cs3 -0.00007 0.00003 -0.00006
Cs4 0.00403 0.00045 0.00046
Cs5 -0.00003 0.00016 -0.00047
Cs6 -0.00004 -0.00014 -0.00064
Cs7 -0.00245 -0.00088 0.00039
Cs8 -0.00006 0.00007 -0.00036
Cs9 0.00005 0.00005 -0.00012
Cs10 -0.00280 -0.00093 0.00049
Cs11 0.00003 0.00028 -0.00046
Cs12 -0.00003 -0.00010 -0.00060
Eu1 -0.00014 -0.00006 0.00050
Eu2 0.00002 -0.00010 0.00065
Hg1 -0.00009 -0.00008 0.00064
Hg2 -0.00008 0.00032 -0.00124
Hg3 0.02156 0.00068 0.00111
Hg4 -0.11085 0.08388 0.00133
Pb1 0.00086 0.00011 0.00015
Pb2 -0.00053 -0.00034 -0.00046

Hg4 moved by -0.01500 0.00000 0.00001; energy -214750.446168
Cl1 -0.04634 0.04464 0.00262
Cl2 0.00011 0.00027 0.00025
Cl3 -0.00008 -0.00031 0.00005
Cl4 0.00055 -0.00059 -0.00008
Cl5 0.00199 -0.00007 -0.00222
Cl6 0.00004 -0.00002 0.00060
Cl7 -0.00020 -0.00015 0.00027
Cl8 0.00080 -0.00183 0.00075
Cl9 0.00017 0.00035 -0.00019
Cl10 -0.00009 -0.00012 -0.00003
Cl11 -0.00013 -0.00009 0.00007
Cl12 0.00217 0.00011 -0.00138
Cl13 0.00026 -0.00012 0.00005
Cl14 0.00018 -0.00017 0.00026
Cl15 0.00080 0.00083 0.00000
Cl16 0.00058 -0.00013 0.00014
Cl17 0.00033 0.00004 -0.00093
Cl18 0.00022 0.00000 0.00137
Cl19 -0.04984 0.04915 -0.00214
Cl20 -0.00010 -0.00023 0.00023
Cl21 0.00007 0.00010 0.00009
Cl22 -0.00054 0.00060 0.00034
Cl23 0.00047 -0.00033 -0.00317
Cl24 -0.00005 -0.00011 0.00034
Cl25 0.00014 0.00012 0.00020
Cl26 -0.00003 -0.00272 0.00017
Cl27 -0.00012 -0.00058 -0.00001
Cl28 0.00021 -0.00015 0.00014
Cl29 0.00006 -0.00023 0.00037
Cl30 0.00090 -0.00115 -0.00057
Cl31 -0.00024 0.00009 0.00038
Cl32 -0.00012 0.00010 0.00013
Cl33 -0.00103 -0.00091 0.00026
Cl34 -0.00047 0.00024 -0.00041
Cl35 -0.00022 0.00041 0.00009
Cl36 -0.00021 0.00007 0.00016
Ca1 -0.00040 0.00016 -0.00030
Ca2 -0.00081 0.00018 0.00059
Sr1 0.00006 0.00016 0.00012
Sr2 0.00006 0.00014 -0.00011
Cs1 -0.00336 -0.00043 0.00041
Cs2 -0.00001 0.00003 -0.00038
Cs3 -0.00007 0.00003 -0.00006
Cs4 -0.00466 -0.00055 0.00046
Cs5 -0.00001 0.00016 -0.00047
Cs6 -0.00007 -0.00012 -0.00063
Cs7 0.00234 0.00087 0.00038
Cs8 -0.00006 0.00007 -0.00036
Cs9 0.00005 0.00005 -0.00012
Cs10 0.00251 0.00092 0.00047
Cs11 0.00000 0.00029 -0.00046
Cs12 0.00000 -0.00012 -0.00060
Eu1 -0.00015 -0.00006 0.00050
Eu2 0.00029 -0.00006 0.00064
Hg1 -0.00075 -0.00031 0.00068
Hg2 0.00033 0.00054 -0.00125
Hg3 -0.02078 -0.00132 0.00118
Hg4 0.11472 -0.08741 0.00142
Pb1 0.00086 0.00012 0.00016
Pb2 -0.00053 -0.00034 -0.00045

Hg4 moved by 0.00001 0.01500 0.00000; energy -214750.446157
Cl1 -0.04465 0.04724 0.00265
Cl2 0.00011 0.00027 0.00025
Cl3 -0.00008 -0.00031 0.00005
Cl4 0.00054 -0.00060 -0.00008
Cl5 0.00017 -0.00193 -0.00222
Cl6 0.00004 -0.00001 0.00060
Cl7 -0.00020 -0.00015 0.00028
Cl8 0.00264 -0.00032 0.00032
Cl9 0.00029 0.00047 0.00005
Cl10 -0.00009 -0.00012 -0.00003
Cl11 -0.00013 -0.00009 0.00007
Cl12 -0.00012 -0.00224 -0.00139
Cl13 0.00026 -0.00012 0.00005
Cl14 0.00018 -0.00017 0.00025
Cl15 0.00096 0.00099 0.00020
Cl16 0.00062 -0.00021 0.00017
Cl17 0.00034 0.00004 -0.00093
Cl18 0.00018 -0.00004 0.00137
Cl19 -0.04909 0.05092 -0.00216
Cl20 -0.00010 -0.00023 0.00023
Cl21 0.00007 0.00010 0.00009
Cl22 -0.00055 0.00058 0.00034
Cl23 0.00034 -0.00046 -0.00319
Cl24 -0.00005 -0.00011 0.00034
Cl25 0.00014 0.00012 0.00020
Cl26 0.00169 -0.00111 0.00062
Cl27 0.00000 -0.00046 -0.00026
Cl28 0.00021 -0.00015 0.00014
Cl29 0.00006 -0.00023 0.00037
Cl30 0.00164 -0.00045 -0.00065
Cl31 -0.00024 0.00009 0.00039
Cl32 -0.00012 0.00010 0.00013
Cl33 -0.00087 -0.00075 0.00006
Cl34 -0.00044 0.00018 -0.00044
Cl35 -0.00022 0.00041 0.00009
Cl36 -0.00016 0.00012 0.00016
Ca1 -0.00040 0.00016 -0.00030
Ca2 -0.00028 0.00071 0.00056
Sr1 0.00006 0.00016 0.00012
Sr2 0.00005 0.00014 -0.00011
Cs1 -0.00068 -0.00242 0.00043
Cs2 -0.00001 0.00003 -0.00038
Cs3 -0.00007 0.00003 -0.00006
Cs4 -0.00131 -0.00274 0.00044
Cs5 -0.00002 0.00017 -0.00047
Cs6 -0.00005 -0.00015 -0.00063
Cs7 0.00039 0.00357 0.00036
Cs8 -0.00006 0.00007 -0.00036
Cs9 0.00005 0.00005 -0.00012
Cs10 0.00027 0.00437 0.00049
Cs11 0.00003 0.00028 -0.00046
Cs12 -0.00002 -0.00010 -0.00060
Eu1 -0.00014 -0.00006 0.00050
Eu2 0.00007 -0.00019 0.00065
Hg1 -0.00030 0.00013 0.00067
Hg2 0.00002 0.00023 -0.00125
Hg3 0.00094 0.02093 0.00116
Hg4 0.08755 -0.11641 0.00154
Pb1 0.00086 0.00011 0.00016
Pb2 -0.00053 -0.00034 -0.00046

Hg4 moved by -0.00001 -0.01500 0.00000; energy -214750.446210
Cl1 0.04680 -0.04852 -0.00212
Cl2 0.00011 0.00027 0.00025
Cl3 -0.00008 -0.00031 0.00005
Cl4 0.00065 -0.00068 0.00002
Cl5 -0.00002 0.00190 -0.00223
Cl6 0.00004 -0.00002 0.00060
Cl7 -0.00020 -0.00015 0.00027
Cl8 -0.00203 0.00095 0.00076
Cl9 0.00011 0.00034 -0.00022
Cl10 -0.00009 -0.00012 -0.00003
Cl11 -0.00013 -0.00009 0.00007
Cl12 0.00003 0.00221 -0.00137
Cl13 0.00026 -0.00012 0.00005
Cl14 0.00018 -0.00017 0.00026
Cl15 0.00079 0.00085 0.00000
Cl16 0.00062 -0.00024 0.00029
Cl17 0.00033 0.00004 -0.00093
Cl18 0.00021 0.00001 0.00136
Cl19 0.04254 -0.04512 0.00302
Cl20 -0.00010 -0.00023 0.00023
Cl21 0.00007 0.00010 0.00009
Cl22 -0.00045 0.00052 0.00023
Cl23 -0.00029 0.00045 -0.00318
Cl24 -0.00005 -0.00011 0.00034
Cl25 0.00014 0.00012 0.00020
Cl26 -0.00298 0.00016 0.00017
Cl27 -0.00017 -0.00060 0.00002
Cl28 0.00021 -0.00015 0.00014
Cl29 0.00006 -0.00023 0.00037
Cl30 -0.00040 0.00017 -0.00069
Cl31 -0.00024 0.00009 0.00038
Cl32 -0.00012 0.00011 0.00013
Cl33 -0.00106 -0.00090 0.00026
Cl34 -0.00044 0.00015 -0.00056
Cl35 -0.00022 0.00041 0.00009
Cl36 -0.00020 0.00006 0.00016
Ca1 -0.00040 0.00016 -0.00030
Ca2 -0.00055 -0.00009 0.00055
Sr1 0.00006 0.00016 0.00012
Sr2 0.00006 0.00014 -0.00011
Cs1 0.00105 0.00237 0.00043
Cs2 -0.00001 0.00003 -0.00038
Cs3 -0.00007 0.00003 -0.00006
Cs4 0.00067 0.00264 0.00044
Cs5 -0.00001 0.00015 -0.00047
Cs6 -0.00007 -0.00012 -0.00063
Cs7 -0.00051 -0.00358 0.00037
Cs8 -0.00006 0.00007 -0.00036
Cs9 0.00005 0.00005 -0.00012
Cs10 -0.00057 -0.00438 0.00050
Cs11 0.00001 0.00030 -0.00046
Cs12 -0.00001 -0.00013 -0.00060
Eu1 -0.00015 -0.00006 0.00050
Eu2 0.00024 0.00003 0.00064
Hg1 -0.00054 -0.00052 0.00065
Hg2 0.00023 0.00064 -0.00124
Hg3 -0.00016 -0.02157 0.00113
Hg4 -0.08368 0.11288 0.00122
Pb1 0.00086 0.00012 0.00016
Pb2 -0.00053 -0.00034 -0.00046

Hg4 moved by 0.00001 0.00000 0.01500; energy -214750.446574
Cl1 -0.00108 0.00109 0.00320
Cl2 0.00006 0.00021 -0.00061
Cl3 -0.00006 -0.00031 -0.00116
Cl4 -0.00190 0.00186 -0.00080
Cl5 0.00008 -0.00001 0.00559
Cl6 0.00004 -0.00002 -0.00222
Cl7 -0.00015 -0.00024 -0.00093
Cl8 -0.00128 -0.00122 0.00329
Cl9 -0.00105 -0.00129 -0.00127
Cl10 -0.00008 -0.00014 -0.00123
Cl11 -0.00014 -0.00009 -0.00216
Cl12 -0.00004 -0.00002 0.00463
Cl13 0.00020 -0.00007 -0.00081
Cl14 0.00027 -0.00012 -0.00095
Cl15 -0.00163 -0.00157 -0.00073
Cl16 -0.00107 0.00103 -0.00091
Cl17 0.00033 0.00004 -0.00298
Cl18 0.00020 -0.00002 0.00126
Cl19 -0.00087 0.00092 0.00336
Cl20 -0.00005 -0.00017 -0.00063
Cl21 0.00005 0.00010 -0.00111
Cl22 0.00200 -0.00196 -0.00049
Cl23 -0.00001 0.00003 0.01209
Cl24 -0.00005 -0.00011 -0.00236
Cl25 0.00010 0.00021 -0.00100
Cl26 0.00093 0.00107 0.00315
Cl27 0.00117 0.00117 -0.00131
Cl28 0.00020 -0.00013 -0.00106
Cl29 0.00006 -0.00023 -0.00208
Cl30 0.00053 -0.00011 0.03084
Cl31 -0.00018 0.00004 -0.00047
Cl32 -0.00021 0.00006 -0.00107
Cl33 0.00154 0.00167 -0.00068
Cl34 0.00124 -0.00109 -0.00166
Cl35 -0.00023 0.00041 -0.00352
Cl36 -0.00018 0.00009 -0.00339
Ca1 -0.00040 0.00016 0.00275
Ca2 -0.00037 0.00029 0.01149
Sr1 0.00007 0.00016 0.00315
Sr2 0.00006 0.00014 0.00264
Cs1 0.00018 -0.00003 -0.00157
Cs2 -0.00001 0.00004 0.00120
Cs3 -0.00007 0.00003 0.00169
Cs4 -0.00035 -0.00005 -0.00269
Cs5 -0.00002 0.00016 0.00110
Cs6 -0.00006 -0.00013 0.00077
Cs7 -0.00006 0.00000 -0.00162
Cs8 -0.00005 0.00007 0.00123
Cs9 0.00005 0.00005 0.00163
Cs10 -0.00015 -0.00001 -0.00266
Cs11 0.00002 0.00029 0.00111
Cs12 -0.00001 -0.00011 0.00081
Eu1 -0.00014 -0.00006 0.00369
Eu2 0.00016 -0.00008 -0.00068
Hg1 -0.00040 -0.00021 0.01242
Hg2 0.00013 0.00043 -0.00318
Hg3 0.00042 -0.00035 -0.00573
Hg4 0.00177 -0.00155 -0.06384
Pb1 0.00087 0.00012 0.00335
Pb2 -0.00053 -0.00034 0.00312

Hg4 moved by -0.00001 0.00000 -0.01500; energy -214750.446541
Cl1 0.00030 -0.00030 -0.00256
Cl2 0.00016 0.00033 0.00111
Cl3 -0.00010 -0.00032 0.00125
Cl4 0.00314 -0.00319 0.00075
Cl5 0.00007 -0.00002 -0.01024
Cl6 0.00004 -0.00001 0.00340
Cl7 -0.00024 -0.00006 0.00147
Cl8 0.00157 0.00165 -0.00219
Cl9 0.00144 0.00207 0.00110
Cl10 -0.00009 -0.00010 0.00117
Cl11 -0.00013 -0.00009 0.00231
Cl12 -0.00006 -0.00001 -0.00721
Cl13 0.00031 -0.00017 0.00091
Cl14 0.00009 -0.00021 0.00145
Cl15 0.00343 0.00347 0.00094
Cl16 0.00228 -0.00146 0.00137
Cl17 0.00034 0.00004 0.00112
Cl18 0.00019 -0.00002 0.00142
Cl19 -0.00275 0.00279 -0.00238
Cl20 -0.00015 -0.00028 0.00109
Cl21 0.00009 0.00011 0.00129
Cl22 -0.00305 0.00311 0.00107
Cl23 0.00006 -0.00005 -0.02019
Cl24 -0.00005 -0.00011 0.00302
Cl25 0.00019 0.00003 0.00140
Cl26 -0.00190 -0.00181 -0.00232
Cl27 -0.00132 -0.00220 0.00106
Cl28 0.00021 -0.00017 0.00134
Cl29 0.00007 -0.00023 0.00282
Cl30 0.00070 -0.00017 -0.02962
Cl31 -0.00029 0.00015 0.00125
Cl32 -0.00003 0.00015 0.00133
Cl33 -0.00352 -0.00337 0.00100
Cl34 -0.00210 0.00139 0.00065
Cl35 -0.00022 0.00041 0.00367
Cl36 -0.00018 0.00009 0.00374
Ca1 -0.00041 0.00016 -0.00333
Ca2 -0.00046 0.00033 -0.01023
Sr1 0.00006 0.00016 -0.00289
Sr2 0.00005 0.00014 -0.00286
Cs1 0.00020 -0.00003 0.00250
Cs2 -0.00001 0.00003 -0.00198
Cs3 -0.00007 0.00003 -0.00180
Cs4 -0.00028 -0.00006 0.00348
Cs5 -0.00002 0.00016 -0.00204
Cs6 -0.00006 -0.00013 -0.00204
Cs7 -0.00005 -0.00001 0.00246
Cs8 -0.00006 0.00007 -0.00196
Cs9 0.00005 0.00005 -0.00186
Cs10 -0.00015 0.00000 0.00353
Cs11 0.00001 0.00029 -0.00204
Cs12 -0.00002 -0.00011 -0.00201
Eu1 -0.00015 -0.00006 -0.00272
Eu2 0.00015 -0.00008 0.00186
Hg1 -0.00044 -0.00019 -0.01132
Hg2 0.00013 0.00043 0.00079
Hg3 0.00036 -0.00030 0.00802
Hg4 0.00211 -0.00197 0.06565
Pb1 0.00086 0.00011 -0.00304
Pb2 -0.00053 -0.00034 -0.00403

Pb1 moved by 0.01500 0.00000 -0.00001; energy -214750.446492
Cl1 -0.00039 0.00040 0.00032
Cl2 0.01383 0.00043 0.00031
Cl3 -0.00005 -0.00027 0.00011
Cl4 0.00060 -0.00064 -0.00003
Cl5 0.00008 -0.00002 -0.00225
Cl6 -0.00145 -0.00064 0.00059
Cl7 -0.00020 -0.00015 0.00027
Cl8 0.00019 0.00026 0.00054
Cl9 0.00018 0.00049 0.00003
Cl10 0.00000 -0.00022 0.00007
Cl11 -0.00013 -0.00010 0.00007
Cl12 -0.00004 -0.00002 -0.00136
Cl13 0.00333 -0.00853 0.00012
Cl14 0.00018 -0.00017 0.00025
Cl15 0.00088 0.00093 0.00010
Cl16 0.00065 -0.00021 0.00030
Cl17 0.00404 0.00011 -0.00087
Cl18 0.00020 -0.00002 0.00136
Cl19 -0.00180 0.00185 0.00049
Cl20 0.01525 0.00087 0.00004
Cl21 0.00009 0.00014 0.00003
Cl22 -0.00051 0.00056 0.00029
Cl23 0.00002 -0.00001 -0.00320
Cl24 0.00347 -0.00003 0.00034
Cl25 0.00014 0.00012 0.00020
Cl26 -0.00053 -0.00042 0.00040
Cl27 -0.00008 -0.00043 -0.00023
Cl28 0.00028 -0.00025 0.00003
Cl29 0.00007 -0.00023 0.00037
Cl30 0.00063 -0.00013 -0.00059
Cl31 0.00307 -0.00879 0.00022
Cl32 -0.00012 0.00011 0.00013
Cl33 -0.00097 -0.00083 0.00016
Cl34 -0.00039 0.00015 -0.00058
Cl35 -0.00139 0.00000 0.00011
Cl36 -0.00018 0.00009 0.00016
Ca1 0.00004 0.00014 -0.00031
Ca2 -0.00050 0.00027 0.00056
Sr1 -0.00002 0.00018 0.00012
Sr2 0.00006 0.00014 -0.00011
Cs1 0.00019 -0.00003 0.00043
Cs2 0.00492 -0.00119 -0.00035
Cs3 -0.00008 0.00002 -0.00006
Cs4 -0.00031 -0.00005 0.00044
Cs5 -0.00245 0.00012 -0.00048
Cs6 -0.00006 -0.00013 -0.00063
Cs7 -0.00006 -0.00001 0.00038
Cs8 -0.00257 0.00012 -0.00036
Cs9 0.00006 0.00005 -0.00012
Cs10 -0.00015 0.00000 0.00048
Cs11 0.00451 -0.00108 -0.00053
Cs12 -0.00001 -0.00011 -0.00060
Eu1 -0.00015 -0.00006 0.00050
Eu2 0.00047 -0.00009 0.00068
Hg1 -0.00042 -0.00020 0.00064
Hg2 0.00013 0.00043 -0.00123
Hg3 0.00039 -0.00032 0.00115
Hg4 0.00193 -0.00176 0.00120
Pb1 -0.07433 0.00022 0.00029
Pb2 0.02928 0.01906 -0.00042

Pb1 moved by -0.01500 0.00000 0.00001; energy -214750.446466
Cl1 -0.00039 0.00040 0.00032
Cl2 -0.01534 -0.00085 0.00015
Cl3 -0.00009 -0.00035 -0.00002
Cl4 0.00060 -0.00064 -0.00003
Cl5 0.00008 -0.00002 -0.00225
Cl6 0.00153 0.00061 0.00058
Cl7 -0.00020 -0.00015 0.00028
Cl8 0.00019 0.00026 0.00054
Cl9 0.00021 0.00031 -0.00019
Cl10 -0.00015 -0.00002 -0.00014
Cl11 -0.00014 -0.00009 0.00007
Cl12 -0.00006 -0.00001 -0.00135
Cl13 -0.00302 0.00875 -0.00003
Cl14 0.00018 -0.00017 0.00026
Cl15 0.00088 0.00093 0.00010
Cl16 0.00058 -0.00022 0.00015
Cl17 -0.00336 -0.00004 -0.00093
Cl18 0.00020 -0.00002 0.00136
Cl19 -0.00180 0.00185 0.00050
Cl20 -0.01372 -0.00036 0.00037
Cl21 0.00004 0.00005 0.00016
Cl22 -0.00051 0.00056 0.00029
Cl23 0.00002 -0.00001 -0.00320
Cl24 -0.00357 -0.00018 0.00033
Cl25 0.00014 0.00012 0.00020
Cl26 -0.00053 -0.00042 0.00041
Cl27 -0.00007 -0.00062 -0.00001
Cl28 0.00012 -0.00004 0.00024
Cl29 0.00006 -0.00023 0.00037
Cl30 0.00061 -0.00014 -0.00059
Cl31 -0.00334 0.00851 0.00053
Cl32 -0.00012 0.00011 0.00013
Cl33 -0.00097 -0.00083 0.00016
Cl34 -0.00047 0.00016 -0.00043
Cl35 0.00094 0.00083 0.00010
Cl36 -0.00018 0.00009 0.00017
Ca1 -0.00085 0.00018 -0.00035
Ca2 -0.00033 0.00035 0.00057
Sr1 0.00014 0.00014 0.00014
Sr2 0.00006 0.00014 -0.00011
Cs1 0.00019 -0.00003 0.00043
Cs2 -0.00494 0.00126 -0.00032
Cs3 -0.00006 0.00003 -0.00006
Cs4 -0.00033 -0.00005 0.00044
Cs5 0.00242 0.00020 -0.00047
Cs6 -0.00006 -0.00013 -0.00063
Cs7 -0.00006 -0.00001 0.00038
Cs8 0.00246 0.00003 -0.00036
Cs9 0.00004 0.00005 -0.00012
Cs10 -0.00014 -0.00001 0.00047
Cs11 -0.00448 0.00166 -0.00048
Cs12 -0.00001 -0.00011 -0.00060
Eu1 -0.00015 -0.00006 0.00050
Eu2 -0.00016 -0.00007 0.00064
Hg1 -0.00042 -0.00020 0.00063
Hg2 0.00013 0.00043 -0.00124
Hg3 0.00039 -0.00032 0.00114
Hg4 0.00193 -0.00176 0.00120
Pb1 0.07606 0.00001 0.00011
Pb2 -0.03034 -0.01974 -0.00050

Pb1 moved by 0.00001 0.01500 0.00000; energy -214750.446479
Cl1 -0.00040 0.00040 0.00032
Cl2 0.00846 0.00334 0.00034
Cl3 0.00002 -0.00023 0.00015
Cl4 0.00060 -0.00064 -0.00003
Cl5 0.00008 -0.00002 -0.00225
Cl6 0.00066 -0.00150 0.00059
Cl7 -0.00020 -0.00015 0.00027
Cl8 0.00019 0.00026 0.00054
Cl9 0.00020 0.00043 -0.00001
Cl10 -0.00013 -0.00010 -0.00009
Cl11 -0.00013 -0.00009 0.00007
Cl12 -0.00005 0.00000 -0.00136
Cl13 -0.00085 0.01546 -0.00003
Cl14 0.00018 -0.00017 0.00025
Cl15 0.00088 0.00093 0.00010
Cl16 0.00053 -0.00022 0.00012
Cl17 0.00026 0.00374 -0.00094
Cl18 0.00020 -0.00002 0.00136
Cl19 -0.00180 0.00185 0.00049
Cl20 0.00869 0.00306 0.00010
Cl21 0.00017 0.00017 -0.00001
Cl22 -0.00051 0.00056 0.00029
Cl23 0.00002 -0.00001 -0.00320
Cl24 -0.00013 0.00342 0.00034
Cl25 0.00014 0.00012 0.00020
Cl26 -0.00053 -0.00042 0.00040
Cl27 -0.00008 -0.00048 -0.00020
Cl28 0.00016 -0.00012 0.00020
Cl29 0.00006 -0.00023 0.00037
Cl30 0.00062 -0.00013 -0.00059
Cl31 -0.00039 0.01380 0.00056
Cl32 -0.00012 0.00011 0.00013
Cl33 -0.00097 -0.00083 0.00016
Cl34 -0.00053 0.00014 -0.00039
Cl35 0.00020 -0.00075 0.00011
Cl36 -0.00018 0.00009 0.00016
Ca1 -0.00038 0.00060 -0.00032
Ca2 -0.00038 0.00023 0.00057
Sr1 0.00004 0.00008 0.00013
Sr2 0.00006 0.00014 -0.00011
Cs1 0.00019 -0.00003 0.00043
Cs2 -0.00005 -0.00248 -0.00038
Cs3 -0.00007 0.00004 -0.00006
Cs4 -0.00032 -0.00006 0.00044
Cs5 0.00136 0.00466 -0.00055
Cs6 -0.00006 -0.00013 -0.00063
Cs7 -0.00006 -0.00001 0.00038
Cs8 0.00117 0.00501 -0.00032
Cs9 0.00006 0.00004 -0.00012
Cs10 -0.00015 0.00001 0.00048
Cs11 0.00006 -0.00215 -0.00044
Cs12 -0.00001 -0.00011 -0.00060
Eu1 -0.00015 -0.00006 0.00050
Eu2 0.00017 0.00023 0.00066
Hg1 -0.00042 -0.00020 0.00064
Hg2 0.00013 0.00043 -0.00123
Hg3 0.00039 -0.00032 0.00115
Hg4 0.00193 -0.00176 0.00120
Pb1 0.00098 -0.07527 0.00019
Pb2 -0.02002 0.02945 -0.00051

Pb1 moved by -0.00001 -0.01500 0.00000; energy -214750.446476
Cl1 -0.00039 0.00040 0.00032
Cl2 -0.00871 -0.00301 0.00015
Cl3 -0.00018 -0.00038 -0.00006
Cl4 0.00060 -0.00064 -0.00003
Cl5 0.00008 -0.00002 -0.00225
Cl6 -0.00059 0.00147 0.00058
Cl7 -0.00020 -0.00015 0.00028
Cl8 0.00019 0.00026 0.00054
Cl9 0.00019 0.00036 -0.00016
Cl10 -0.00004 -0.00015 0.00004
Cl11 -0.00014 -0.00010 0.00007
Cl12 -0.00005 -0.00003 -0.00136
Cl13 0.00041 -0.01396 0.00009
Cl14 0.00018 -0.00017 0.00026
Cl15 0.00088 0.00093 0.00010
Cl16 0.00071 -0.00020 0.00035
Cl17 0.00041 -0.00367 -0.00086
Cl18 0.00020 -0.00002 0.00136
Cl19 -0.00180 0.00185 0.00050
Cl20 -0.00842 -0.00330 0.00035
Cl21 -0.00003 0.00001 0.00019
Cl22 -0.00051 0.00056 0.00029
Cl23 0.00002 -0.00001 -0.00320
Cl24 0.00003 -0.00364 0.00033
Cl25 0.00014 0.00012 0.00020
Cl26 -0.00053 -0.00042 0.00041
Cl27 -0.00008 -0.00056 -0.00005
Cl28 0.00024 -0.00016 0.00008
Cl29 0.00007 -0.00023 0.00037
Cl30 0.00062 -0.00015 -0.00059
Cl31 0.00087 -0.01535 0.00016
Cl32 -0.00012 0.00011 0.00013
Cl33 -0.00097 -0.00083 0.00016
Cl34 -0.00035 0.00016 -0.00061
Cl35 -0.00064 0.00157 0.00009
Cl36 -0.00018 0.00009 0.00017
Ca1 -0.00043 -0.00029 -0.00033
Ca2 -0.00045 0.00039 0.00057
Sr1 0.00008 0.00024 0.00013
Sr2 0.00006 0.00014 -0.00011
Cs1 0.00019 -0.00003 0.00043
Cs2 0.00003 0.00255 -0.00038
Cs3 -0.00007 0.00002 -0.00006
Cs4 -0.00031 -0.00004 0.00044
Cs5 -0.00139 -0.00434 -0.00049
Cs6 -0.00006 -0.00013 -0.00063
Cs7 -0.00006 -0.00001 0.00038
Cs8 -0.00129 -0.00487 -0.00030
Cs9 0.00005 0.00006 -0.00012
Cs10 -0.00015 -0.00001 0.00047
Cs11 -0.00003 0.00272 -0.00048
Cs12 -0.00001 -0.00011 -0.00060
Eu1 -0.00015 -0.00006 0.00050
Eu2 0.00014 -0.00039 0.00066
Hg1 -0.00042 -0.00020 0.00063
Hg2 0.00013 0.00043 -0.00124
Hg3 0.00039 -0.00032 0.00114
Hg4 0.00193 -0.00176 0.00120
Pb1 0.00075 0.07549 0.00022
Pb2 0.01896 -0.03013 -0.00041

Pb1 moved by 0.00001 0.00000 0.01500; energy -214750.446504
Cl1 -0.00058 0.00059 -0.00067
Cl2 0.00130 0.00092 0.00645
Cl3 -0.00124 -0.00192 -0.00154
Cl4 0.00058 -0.00063 -0.00107
Cl5 0.00007 -0.00002 -0.00492
Cl6 0.00004 -0.00001 0.00703
Cl7 -0.00024 -0.00017 -0.00131
Cl8 0.00018 0.00024 -0.00056
Cl9 -0.00119 -0.00063 -0.00129
Cl10 -0.00169 0.00103 -0.00162
Cl11 -0.00014 -0.00009 -0.00240
Cl12 -0.00005 -0.00001 -0.00547
Cl13 0.00094 -0.00133 0.00624
Cl14 0.00020 -0.00021 -0.00133
Cl15 0.00086 0.00091 -0.00094
Cl16 -0.00041 0.00117 -0.00098
Cl17 0.00042 0.00003 0.02126
Cl18 0.00019 -0.00002 -0.00154
Cl19 -0.00162 0.00166 -0.00050
Cl20 -0.00132 -0.00089 0.00645
Cl21 0.00123 0.00170 -0.00150
Cl22 -0.00049 0.00054 -0.00075
Cl23 0.00002 -0.00001 -0.00581
Cl24 0.00000 -0.00010 0.02418
Cl25 0.00018 0.00014 -0.00139
Cl26 -0.00052 -0.00040 -0.00070
Cl27 0.00131 0.00050 -0.00133
Cl28 0.00181 -0.00130 -0.00145
Cl29 0.00006 -0.00023 -0.00342
Cl30 0.00062 -0.00014 -0.00313
Cl31 -0.00088 0.00134 0.00658
Cl32 -0.00014 0.00014 -0.00146
Cl33 -0.00095 -0.00081 -0.00088
Cl34 0.00060 -0.00124 -0.00171
Cl35 -0.00023 0.00041 0.00603
Cl36 -0.00018 0.00009 -0.00289
Ca1 -0.00040 0.00017 0.01148
Ca2 -0.00042 0.00032 0.00013
Sr1 0.00006 0.00016 -0.00028
Sr2 0.00006 0.00014 0.00370
Cs1 0.00019 -0.00003 0.00185
Cs2 -0.00001 0.00004 -0.00289
Cs3 -0.00007 0.00003 0.00221
Cs4 -0.00032 -0.00005 0.00221
Cs5 -0.00002 0.00012 -0.00267
Cs6 -0.00006 -0.00013 0.00125
Cs7 -0.00006 -0.00001 0.00180
Cs8 -0.00005 0.00005 -0.00287
Cs9 0.00005 0.00005 0.00215
Cs10 -0.00014 -0.00001 0.00224
Cs11 0.00000 0.00030 -0.00267
Cs12 -0.00001 -0.00011 0.00128
Eu1 -0.00014 -0.00006 0.00456
Eu2 0.00014 -0.00007 0.01180
Hg1 -0.00041 -0.00020 0.00396
Hg2 0.00013 0.00043 0.00225
Hg3 0.00040 -0.00032 0.00503
Hg4 0.00193 -0.00176 0.00440
Pb1 0.00084 0.00008 -0.07212
Pb2 -0.00062 -0.00032 -0.01048

Pb1 moved by -0.00001 0.00000 -0.01500; energy -214750.446498
Cl1 -0.00021 0.00022 0.00132
Cl2 -0.00089 -0.00028 -0.00593
Cl3 0.00107 0.00128 0.00163
Cl4 0.00062 -0.00066 0.00101
Cl5 0.00008 -0.00002 0.00042
Cl6 0.00004 -0.00002 -0.00576
Cl7 -0.00016 -0.00013 0.00186
Cl8 0.00021 0.00027 0.00165
Cl9 0.00161 0.00144 0.00112
Cl10 0.00151 -0.00126 0.00156
Cl11 -0.00013 -0.00009 0.00255
Cl12 -0.00005 -0.00002 0.00277
Cl13 -0.00033 0.00089 -0.00611
Cl14 0.00016 -0.00013 0.00184
Cl15 0.00090 0.00095 0.00114
Cl16 0.00165 -0.00162 0.00143
Cl17 0.00025 0.00005 -0.02536
Cl18 0.00020 -0.00002 0.00425
Cl19 -0.00199 0.00204 0.00149
Cl20 0.00094 0.00034 -0.00596
Cl21 -0.00107 -0.00149 0.00168
Cl22 -0.00053 0.00058 0.00133
Cl23 0.00003 -0.00001 -0.00060
Cl24 -0.00010 -0.00012 -0.02134
Cl25 0.00011 0.00010 0.00178
Cl26 -0.00054 -0.00043 0.00151
Cl27 -0.00149 -0.00157 0.00108
Cl28 -0.00138 0.00100 0.00173
Cl29 0.00007 -0.00023 0.00415
Cl30 0.00062 -0.00014 0.00195
Cl31 0.00030 -0.00096 -0.00579
Cl32 -0.00010 0.00007 0.00171
Cl33 -0.00099 -0.00085 0.00120
Cl34 -0.00148 0.00157 0.00070
Cl35 -0.00021 0.00041 -0.00592
Cl36 -0.00018 0.00009 0.00321
Ca1 -0.00041 0.00015 -0.01198
Ca2 -0.00041 0.00030 0.00106
Sr1 0.00006 0.00016 0.00049
Sr2 0.00005 0.00014 -0.00392
Cs1 0.00019 -0.00003 -0.00099
Cs2 -0.00001 0.00003 0.00206
Cs3 -0.00007 0.00003 -0.00233
Cs4 -0.00032 -0.00005 -0.00133
Cs5 -0.00001 0.00020 0.00179
Cs6 -0.00006 -0.00013 -0.00252
Cs7 -0.00006 -0.00001 -0.00104
Cs8 -0.00006 0.00009 0.00209
Cs9 0.00005 0.00005 -0.00239
Cs10 -0.00015 0.00000 -0.00130
Cs11 0.00003 0.00027 0.00180
Cs12 -0.00002 -0.00011 -0.00249
Eu1 -0.00015 -0.00006 -0.00357
Eu2 0.00017 -0.00008 -0.01064
Hg1 -0.00042 -0.00019 -0.00269
Hg2 0.00013 0.00043 -0.00471
Hg3 0.00038 -0.00032 -0.00274
Hg4 0.00193 -0.00176 -0.00200
Pb1 0.00089 0.00014 0.07247
Pb2 -0.00044 -0.00036 0.00958

Pb2 moved by 0.01500 0.00000 -0.00001; energy -214750.446470
Cl1 -0.00039 0.00040 0.00032
Cl2 0.00337 0.00905 0.00039
Cl3 -0.00004 -0.00024 -0.00003
Cl4 0.00060 -0.00064 -0.00003
Cl5 0.00008 -0.00002 -0.00225
Cl6 0.00379 -0.00010 0.00056
Cl7 -0.00020 -0.00015 0.00027
Cl8 0.00019 0.00026 0.00054
Cl9 0.00025 0.00043 -0.00017
Cl10 -0.00008 -0.00013 -0.00008
Cl11 -0.00013 -0.00010 0.00008
Cl12 -0.00004 -0.00002 -0.00135
Cl13 0.01581 -0.00122 0.00031
Cl14 0.00018 -0.00017 0.00025
Cl15 0.00088 0.00093 0.00010
Cl16 0.00064 -0.00034 0.00009
Cl17 -0.00113 0.00064 -0.00090
Cl18 0.00020 -0.00002 0.00136
Cl19 -0.00180 0.00185 0.00049
Cl20 0.00298 0.00813 0.00012
Cl21 0.00013 0.00017 0.00016
Cl22 -0.00051 0.00056 0.00029
Cl23 0.00002 -0.00001 -0.00320
Cl24 -0.00123 0.00033 0.00033
Cl25 0.00014 0.00012 0.00020
Cl26 -0.00053 -0.00042 0.00040
Cl27 -0.00004 -0.00050 -0.00004
Cl28 0.00022 -0.00017 0.00019
Cl29 0.00007 -0.00022 0.00037
Cl30 0.00062 -0.00014 -0.00060
Cl31 0.01347 -0.00006 0.00031
Cl32 -0.00012 0.00011 0.00013
Cl33 -0.00097 -0.00083 0.00016
Cl34 -0.00043 0.00004 -0.00036
Cl35 0.00321 0.00034 0.00005
Cl36 -0.00018 0.00009 0.00016
Ca1 -0.00048 0.00014 -0.00028
Ca2 0.00002 0.00031 0.00059
Sr1 0.00039 0.00019 0.00009
Sr2 0.00006 0.00014 -0.00011
Cs1 0.00019 -0.00003 0.00043
Cs2 -0.00244 -0.00001 -0.00038
Cs3 -0.00006 0.00003 -0.00006
Cs4 -0.00033 -0.00006 0.00044
Cs5 0.00493 0.00153 -0.00054
Cs6 -0.00006 -0.00013 -0.00063
Cs7 -0.00006 -0.00001 0.00038
Cs8 0.00441 0.00131 -0.00033
Cs9 0.00004 0.00006 -0.00012
Cs10 -0.00013 0.00000 0.00048
Cs11 -0.00250 0.00034 -0.00044
Cs12 -0.00001 -0.00011 -0.00060
Eu1 -0.00015 -0.00006 0.00050
Eu2 0.00007 -0.00003 0.00063
Hg1 -0.00042 -0.00020 0.00063
Hg2 0.00013 0.00043 -0.00123
Hg3 0.00039 -0.00032 0.00115
Hg4 0.00193 -0.00176 0.00120
Pb1 0.03068 -0.01938 0.00005
Pb2 -0.07584 -0.00021 -0.00048

Pb2 moved by -0.01500 0.00000 0.00001; energy -214750.446486
Cl1 -0.00039 0.00040 0.00032
Cl2 -0.00295 -0.00805 0.00012
Cl3 -0.00014 -0.00038 0.00012
Cl4 0.00060 -0.00064 -0.00003
Cl5 0.00008 -0.00002 -0.00225
Cl6 -0.00371 0.00007 0.00059
Cl7 -0.00020 -0.00015 0.00028
Cl8 0.00019 0.00026 0.00054
Cl9 0.00016 0.00038 0.00000
Cl10 -0.00010 -0.00010 0.00002
Cl11 -0.00014 -0.00009 0.00008
Cl12 -0.00006 -0.00001 -0.00135
Cl13 -0.01356 0.00003 -0.00015
Cl14 0.00018 -0.00017 0.00025
Cl15 0.00088 0.00093 0.00010
Cl16 0.00061 -0.00010 0.00037
Cl17 0.00180 -0.00056 -0.00092
Cl18 0.00020 -0.00002 0.00136
Cl19 -0.00180 0.00185 0.00049
Cl20 -0.00339 -0.00905 0.00036
Cl21 0.00003 0.00003 0.00002
Cl22 -0.00051 0.00056 0.00029
Cl23 0.00002 -0.00001 -0.00320
Cl24 0.00113 -0.00055 0.00032
Cl25 0.00014 0.00012 0.00020
Cl26 -0.00053 -0.00042 0.00040
Cl27 -0.00014 -0.00056 -0.00021
Cl28 0.00020 -0.00013 0.00009
Cl29 0.00006 -0.00024 0.00037
Cl30 0.00062 -0.00014 -0.00060
Cl31 -0.01568 0.00120 0.00051
Cl32 -0.00012 0.00011 0.00013
Cl33 -0.00097 -0.00083 0.00016
Cl34 -0.00047 0.00028 -0.00064
Cl35 -0.00365 0.00048 0.00014
Cl36 -0.00018 0.00009 0.00016
Ca1 -0.00033 0.00018 -0.00029
Ca2 -0.00085 0.00031 0.00063
Sr1 -0.00027 0.00014 0.00010
Sr2 0.00005 0.00014 -0.00011
Cs1 0.00019 -0.00003 0.00043
Cs2 0.00242 0.00008 -0.00039
Cs3 -0.00008 0.00003 -0.00006
Cs4 -0.00031 -0.00005 0.00044
Cs5 -0.00496 -0.00122 -0.00051
Cs6 -0.00006 -0.00013 -0.00063
Cs7 -0.00006 -0.00001 0.00038
Cs8 -0.00452 -0.00116 -0.00031
Cs9 0.00006 0.00005 -0.00012
Cs10 -0.00016 -0.00001 0.00048
Cs11 0.00253 0.00024 -0.00049
Cs12 -0.00001 -0.00011 -0.00060
Eu1 -0.00015 -0.00006 0.00050
Eu2 0.00024 -0.00013 0.00062
Hg1 -0.00042 -0.00020 0.00063
Hg2 0.00013 0.00043 -0.00124
Hg3 0.00039 -0.00032 0.00114
Hg4 0.00193 -0.00176 0.00120
Pb1 -0.02895 0.01961 0.00027
Pb2 0.07477 -0.00047 -0.00052

Pb2 moved by 0.00001 0.01500 0.00000; energy -214750.446475
Cl1 -0.00039 0.00040 0.00032
Cl2 0.00121 0.01569 0.00046
Cl3 -0.00007 -0.00030 0.00000
Cl4 0.00060 -0.00064 -0.00003
Cl5 0.00008 -0.00002 -0.00225
Cl6 0.00012 0.00373 0.00058
Cl7 -0.00020 -0.00015 0.00027
Cl8 0.00019 0.00026 0.00054
Cl9 0.00032 0.00043 -0.00022
Cl10 -0.00016 -0.00007 0.00004
Cl11 -0.00013 -0.00009 0.00007
Cl12 -0.00005 -0.00001 -0.00135
Cl13 -0.00816 0.00295 -0.00009
Cl14 0.00018 -0.00017 0.00025
Cl15 0.00088 0.00093 0.00010
Cl16 0.00060 -0.00018 0.00031
Cl17 -0.00026 -0.00142 -0.00090
Cl18 0.00020 -0.00002 0.00136
Cl19 -0.00180 0.00185 0.00049
Cl20 0.00007 0.01343 0.00009
Cl21 0.00009 0.00011 0.00014
Cl22 -0.00051 0.00056 0.00029
Cl23 0.00002 -0.00001 -0.00320
Cl24 -0.00049 -0.00129 0.00033
Cl25 0.00014 0.00012 0.00020
Cl26 -0.00053 -0.00042 0.00040
Cl27 0.00004 -0.00052 0.00002
Cl28 0.00014 -0.00010 0.00007
Cl29 0.00006 -0.00022 0.00037
Cl30 0.00062 -0.00014 -0.00060
Cl31 -0.00911 0.00340 0.00049
Cl32 -0.00012 0.00011 0.00013
Cl33 -0.00097 -0.00083 0.00016
Cl34 -0.00047 0.00021 -0.00059
Cl35 -0.00015 0.00384 0.00010
Cl36 -0.00018 0.00009 0.00016
Ca1 -0.00038 0.00008 -0.00029
Ca2 -0.00042 0.00075 0.00063
Sr1 0.00004 0.00049 0.00011
Sr2 0.00006 0.00014 -0.00011
Cs1 0.00019 -0.00003 0.00043
Cs2 -0.00124 0.00450 -0.00035
Cs3 -0.00007 0.00002 -0.00006
Cs4 -0.00032 -0.00004 0.00044
Cs5 -0.00006 -0.00235 -0.00047
Cs6 -0.00006 -0.00013 -0.00063
Cs7 -0.00006 -0.00001 0.00038
Cs8 -0.00001 -0.00236 -0.00036
Cs9 0.00005 0.00006 -0.00012
Cs10 -0.00014 -0.00002 0.00048
Cs11 -0.00136 0.00523 -0.00055
Cs12 -0.00001 -0.00011 -0.00060
Eu1 -0.00015 -0.00006 0.00050
Eu2 0.00010 -0.00016 0.00062
Hg1 -0.00042 -0.00020 0.00064
Hg2 0.00013 0.00043 -0.00123
Hg3 0.00039 -0.00032 0.00115
Hg4 0.00193 -0.00176 0.00120
Pb1 0.02028 0.02989 0.00017
Pb2 -0.00046 -0.07545 -0.00047

Pb2 moved by -0.00001 -0.01500 0.00000; energy -214750.446485
Cl1 -0.00039 0.00040 0.00032
Cl2 -0.00004 -0.01342 0.00009
Cl3 -0.00010 -0.00033 0.00009
Cl4 0.00060 -0.00064 -0.00003
Cl5 0.00008 -0.00002 -0.00225
Cl6 -0.00005 -0.00376 0.00056
Cl7 -0.00020 -0.00015 0.00028
Cl8 0.00019 0.00026 0.00054
Cl9 0.00008 0.00038 0.00006
Cl10 -0.00002 -0.00016 -0.00010
Cl11 -0.00014 -0.00010 0.00008
Cl12 -0.00005 -0.00002 -0.00135
Cl13 0.00913 -0.00340 0.00021
Cl14 0.00018 -0.00017 0.00026
Cl15 0.00088 0.00093 0.00010
Cl16 0.00065 -0.00027 0.00014
Cl17 0.00093 0.00150 -0.00092
Cl18 0.00020 -0.00002 0.00136
Cl19 -0.00180 0.00185 0.00049
Cl20 -0.00122 -0.01561 0.00042
Cl21 0.00006 0.00010 0.00005
Cl22 -0.00051 0.00056 0.00029
Cl23 0.00002 -0.00001 -0.00320
Cl24 0.00039 0.00107 0.00032
Cl25 0.00014 0.00012 0.00020
Cl26 -0.00053 -0.00042 0.00040
Cl27 -0.00020 -0.00055 -0.00026
Cl28 0.00028 -0.00021 0.00021
Cl29 0.00007 -0.00024 0.00037
Cl30 0.00062 -0.00014 -0.00059
Cl31 0.00818 -0.00301 0.00030
Cl32 -0.00012 0.00011 0.00013
Cl33 -0.00097 -0.00083 0.00016
Cl34 -0.00041 0.00011 -0.00042
Cl35 -0.00029 -0.00301 0.00009
Cl36 -0.00018 0.00009 0.00016
Ca1 -0.00042 0.00023 -0.00028
Ca2 -0.00041 -0.00013 0.00059
Sr1 0.00009 -0.00016 0.00008
Sr2 0.00006 0.00014 -0.00011
Cs1 0.00019 -0.00003 0.00043
Cs2 0.00123 -0.00443 -0.00032
Cs3 -0.00006 0.00003 -0.00006
Cs4 -0.00032 -0.00006 0.00044
Cs5 0.00003 0.00267 -0.00048
Cs6 -0.00006 -0.00013 -0.00063
Cs7 -0.00006 -0.00001 0.00038
Cs8 -0.00010 0.00250 -0.00036
Cs9 0.00005 0.00005 -0.00012
Cs10 -0.00015 0.00001 0.00047
Cs11 0.00139 -0.00466 -0.00047
Cs12 -0.00001 -0.00011 -0.00060
Eu1 -0.00015 -0.00006 0.00050
Eu2 0.00021 0.00001 0.00063
Hg1 -0.00042 -0.00020 0.00063
Hg2 0.00013 0.00043 -0.00124
Hg3 0.00039 -0.00032 0.00114
Hg4 0.00193 -0.00176 0.00120
Pb1 -0.01855 -0.02966 0.00015
Pb2 -0.00060 0.07476 -0.00053

Pb2 moved by 0.00001 0.00000 0.01500; energy -214750.446484
Cl1 -0.00045 0.00046 -0.00073
Cl2 0.00071 0.00142 0.00650
Cl3 0.00139 0.00079 -0.00133
Cl4 0.00059 -0.00063 -0.00105
Cl5 0.00007 -0.00002 -0.00492
Cl6 0.00004 0.00002 0.02725
Cl7 -0.00018 -0.00022 -0.00128
Cl8 0.00042 0.00049 -0.00050
Cl9 0.00132 0.00197 -0.00160
Cl10 0.00102 -0.00159 -0.00140
Cl11 -0.00014 -0.00009 -0.00366
Cl12 -0.00005 -0.00001 -0.00375
Cl13 0.00145 -0.00071 0.00628
Cl14 0.00025 -0.00015 -0.00130
Cl15 0.00087 0.00092 -0.00092
Cl16 0.00218 -0.00134 -0.00129
Cl17 0.00035 0.00003 0.00531
Cl18 0.00019 -0.00002 -0.00153
Cl19 -0.00175 0.00180 -0.00055
Cl20 -0.00072 -0.00139 0.00648
Cl21 -0.00140 -0.00100 -0.00128
Cl22 -0.00050 0.00055 -0.00073
Cl23 0.00002 -0.00001 -0.00570
Cl24 -0.00004 -0.00011 0.00638
Cl25 0.00013 0.00019 -0.00135
Cl26 -0.00076 -0.00065 -0.00064
Cl27 -0.00121 -0.00210 -0.00164
Cl28 -0.00090 0.00132 -0.00123
Cl29 0.00006 -0.00023 -0.00233
Cl30 0.00062 -0.00014 -0.00443
Cl31 -0.00136 0.00072 0.00662
Cl32 -0.00019 0.00009 -0.00142
Cl33 -0.00096 -0.00082 -0.00086
Cl34 -0.00201 0.00128 -0.00201
Cl35 -0.00025 0.00046 0.02100
Cl36 -0.00018 0.00009 -0.00278
Ca1 -0.00040 0.00016 -0.00062
Ca2 -0.00038 0.00029 0.01229
Sr1 0.00008 0.00016 0.01123
Sr2 0.00006 0.00014 0.00384
Cs1 0.00019 -0.00003 0.00182
Cs2 -0.00001 0.00002 -0.00260
Cs3 -0.00007 0.00003 0.00213
Cs4 -0.00032 -0.00005 0.00230
Cs5 -0.00005 0.00017 -0.00291
Cs6 -0.00006 -0.00013 0.00121
Cs7 -0.00006 -0.00001 0.00177
Cs8 -0.00008 0.00008 -0.00258
Cs9 0.00005 0.00005 0.00207
Cs10 -0.00014 0.00000 0.00234
Cs11 0.00003 0.00025 -0.00290
Cs12 -0.00001 -0.00011 0.00124
Eu1 -0.00014 -0.00006 0.00427
Eu2 0.00016 -0.00008 0.00019
Hg1 -0.00041 -0.00020 0.00390
Hg2 0.00013 0.00043 0.00217
Hg3 0.00039 -0.00032 0.00449
Hg4 0.00193 -0.00176 0.00478
Pb1 0.00092 0.00005 -0.00986
Pb2 -0.00062 -0.00033 -0.07414

Pb2 moved by -0.00001 0.00000 -0.01500; energy -214750.446499
Cl1 -0.00034 0.00035 0.00137
Cl2 -0.00059 -0.00107 -0.00600
Cl3 -0.00154 -0.00141 0.00142
Cl4 0.00061 -0.00066 0.00099
Cl5 0.00008 -0.00002 0.00042
Cl6 0.00004 -0.00005 -0.02367
Cl7 -0.00021 -0.00008 0.00182
Cl8 -0.00003 0.00003 0.00159
Cl9 -0.00092 -0.00118 0.00143
Cl10 -0.00118 0.00134 0.00134
Cl11 -0.00013 -0.00009 0.00381
Cl12 -0.00005 -0.00002 0.00105
Cl13 -0.00113 0.00057 -0.00618
Cl14 0.00012 -0.00018 0.00180
Cl15 0.00089 0.00094 0.00112
Cl16 -0.00096 0.00091 0.00175
Cl17 0.00032 0.00005 -0.00722
Cl18 0.00020 -0.00002 0.00424
Cl19 -0.00186 0.00190 0.00154
Cl20 0.00062 0.00113 -0.00603
Cl21 0.00153 0.00120 0.00146
Cl22 -0.00052 0.00057 0.00131
Cl23 0.00003 -0.00001 -0.00070
Cl24 -0.00006 -0.00011 -0.00564
Cl25 0.00016 0.00005 0.00175
Cl26 -0.00030 -0.00019 0.00145
Cl27 0.00106 0.00106 0.00139
Cl28 0.00131 -0.00160 0.00151
Cl29 0.00007 -0.00023 0.00307
Cl30 0.00062 -0.00014 0.00325
Cl31 0.00107 -0.00063 -0.00586
Cl32 -0.00005 0.00012 0.00168
Cl33 -0.00098 -0.00084 0.00118
Cl34 0.00115 -0.00098 0.00101
Cl35 -0.00019 0.00035 -0.02292
Cl36 -0.00018 0.00009 0.00310
Ca1 -0.00040 0.00016 -0.00001
Ca2 -0.00045 0.00033 -0.01123
Sr1 0.00004 0.00016 -0.01090
Sr2 0.00005 0.00014 -0.00407
Cs1 0.00019 -0.00003 -0.00096
Cs2 0.00000 0.00005 0.00179
Cs3 -0.00007 0.00003 -0.00225
Cs4 -0.00032 -0.00005 -0.00143
Cs5 0.00002 0.00015 0.00203
Cs6 -0.00006 -0.00013 -0.00248
Cs7 -0.00006 -0.00001 -0.00101
Cs8 -0.00003 0.00007 0.00181
Cs9 0.00005 0.00005 -0.00231
Cs10 -0.00015 0.00000 -0.00139
Cs11 0.00000 0.00032 0.00204
Cs12 -0.00002 -0.00011 -0.00245
Eu1 -0.00015 -0.00006 -0.00329
Eu2 0.00015 -0.00008 0.00109
Hg1 -0.00042 -0.00019 -0.00263
Hg2 0.00013 0.00043 -0.00464
Hg3 0.00039 -0.00032 -0.00220
Hg4 0.00194 -0.00176 -0.00238
Pb1 0.00081 0.00018 0.01019
Pb2 -0.00044 -0.00035 0.07304
```

The force constants are Φ(iα, jβ) = −ΔF(jβ)/Δu(iα), with the forces at rest taken off. In the first cell the force on Cl1 changes by -0.05789 eV/Å along its shift, so its spring that way is 0.05789/0.015 = 3.859 eV/Å² from this one sense. The two senses are averaged, and symmetry supplies the other atoms.

An exact Φ is symmetric, and each row sums to zero over the atoms, since moving the whole crystal costs nothing. The raw one is asymmetric by 0.00013 eV/Å² in root mean square and 0.003 at most, and its sums miss zero by up to 0.011. Both faults were taken out. That repair, weighted by the masses and applied to a mode's eigenvector, measures the mode's noise, which is taken as no less than the root-mean-square asymmetry divided by the mode's mean mass, weighted by the squared displacements. For the lowest mode its size is 2.69e-06 eV/Å²/amu, which is worth 521.47 × √2.69e-06 = 0.9 cm⁻¹. A mode whose frequency is under its own noise can't be told from zero.

Each site's own block of Φ gives the springs that hold it when all other atoms stand still, and the frequencies at which it would rattle alone:

| Site | Atoms | Principal springs (eV/Å²) | Lone frequencies (cm⁻¹) |
| --- | --- | --- | --- |
| Cl1 | 1 | 0.81 1.08 7.07 | 79 91 233 |
| Cl2 | 1 | 1.10 1.30 4.62 | 92 100 188 |
| Cl3 | 1 | 1.13 1.21 7.06 | 93 96 233 |
| Cl4 | 1 | 1.12 1.23 4.19 | 93 97 179 |
| Cl5 | 1 | 0.63 0.86 6.08 | 70 81 216 |
| Cl6 | 1 | 0.60 0.60 5.80 | 68 68 211 |
| Cl7 | 1 | 1.13 1.47 6.51 | 93 106 223 |
| Cl8 | 1 | 0.77 1.11 6.37 | 77 92 221 |
| Cl9 | 1 | 1.11 1.25 6.62 | 92 98 225 |
| Cl10 | 1 | 1.13 1.21 7.10 | 93 96 233 |
| Cl11 | 1 | 0.62 0.63 6.71 | 69 69 227 |
| Cl12 | 1 | 0.49 0.83 6.61 | 61 80 225 |
| Cl13 | 1 | 1.10 1.30 4.64 | 92 100 189 |
| Cl14 | 1 | 1.13 1.46 6.49 | 93 106 223 |
| Cl15 | 1 | 1.13 1.24 4.16 | 93 98 179 |
| Cl16 | 1 | 1.12 1.24 6.65 | 93 97 226 |
| Cl17 | 1 | 0.59 0.59 5.80 | 67 67 211 |
| Cl18 | 1 | 0.71 0.71 6.89 | 74 74 230 |
| Cl19 | 1 | 0.81 1.08 7.09 | 79 91 233 |
| Cl20 | 1 | 1.09 1.30 4.62 | 92 100 188 |
| Cl21 | 1 | 1.13 1.21 7.06 | 93 96 233 |
| Cl22 | 1 | 1.12 1.24 4.20 | 93 97 179 |
| Cl23 | 1 | 0.69 0.85 6.31 | 73 81 220 |
| Cl24 | 1 | 0.69 0.69 5.37 | 73 73 203 |
| Cl25 | 1 | 1.13 1.46 6.51 | 93 106 223 |
| Cl26 | 1 | 0.77 1.11 6.37 | 77 92 221 |
| Cl27 | 1 | 1.11 1.25 6.61 | 92 98 225 |
| Cl28 | 1 | 1.13 1.21 7.10 | 93 96 233 |
| Cl29 | 1 | 0.77 0.77 6.10 | 77 77 216 |
| Cl30 | 1 | 0.58 0.83 6.26 | 66 80 219 |
| Cl31 | 1 | 1.09 1.30 4.64 | 91 100 189 |
| Cl32 | 1 | 1.13 1.46 6.48 | 93 106 223 |
| Cl33 | 1 | 1.13 1.24 4.17 | 93 98 179 |
| Cl34 | 1 | 1.10 1.26 6.64 | 92 98 226 |
| Cl35 | 1 | 0.66 0.66 5.48 | 71 71 205 |
| Cl36 | 1 | 0.69 0.69 6.66 | 73 73 226 |
| Ca1 | 1 | 5.67 7.04 7.09 | 196 219 219 |
| Ca2 | 1 | 6.07 6.49 6.51 | 203 210 210 |
| Sr1 | 1 | 6.51 6.87 6.91 | 142 146 146 |
| Sr2 | 1 | 6.00 6.66 6.69 | 137 144 144 |
| Cs1 | 1 | 0.87 0.90 1.23 | 42 43 50 |
| Cs2 | 1 | 0.88 0.95 2.11 | 42 44 66 |
| Cs3 | 1 | 0.92 0.98 2.11 | 43 45 66 |
| Cs4 | 1 | 0.68 1.05 1.46 | 37 46 55 |
| Cs5 | 1 | 0.37 1.36 2.10 | 27 53 66 |
| Cs6 | 1 | 0.85 1.17 1.77 | 42 49 60 |
| Cs7 | 1 | 0.87 0.90 1.23 | 42 43 50 |
| Cs8 | 1 | 0.88 0.95 2.11 | 42 44 66 |
| Cs9 | 1 | 0.92 0.98 2.11 | 43 45 66 |
| Cs10 | 1 | 0.68 1.04 1.45 | 37 46 55 |
| Cs11 | 1 | 0.37 1.36 2.10 | 27 53 66 |
| Cs12 | 1 | 0.85 1.17 1.78 | 42 49 60 |
| Eu1 | 1 | 5.68 6.65 6.68 | 101 109 109 |
| Eu2 | 1 | 6.40 6.45 6.47 | 107 107 108 |
| Hg1 | 1 | 3.63 3.65 8.49 | 70 70 107 |
| Hg2 | 1 | 4.26 4.32 6.64 | 76 77 95 |
| Hg3 | 1 | 1.74 5.60 11.42 | 49 87 124 |
| Hg4 | 1 | 1.87 4.32 13.29 | 50 76 134 |
| Pb1 | 1 | 4.82 5.01 5.03 | 80 81 81 |
| Pb2 | 1 | 4.91 5.00 5.02 | 80 81 81 |

#### The modes

Dividing Φ by the square roots of the two masses gives the dynamical matrix, whose eigenvalues are the squared frequencies. Three are the crystal's rigid translations, which leaves 177 optical modes. The matrix was first split by the point group's representations, so that each mode has a label however close two frequencies lie. By symmetry the optical modes are 177A, allowed in both Raman and infrared spectra.

For the highest mode the eigenvalue is 0.2946 eV/Å²/amu, and 521.47 × √0.2946 = 283.0 cm⁻¹. These are transverse frequencies, without the field of a long polar wave. The number of atoms that take part is the inverse of the sum of the squares of their shares of the kinetic energy.

| Mode | cm⁻¹ | THz | Symmetry | Allowed in | Atoms taking part | Kinetic energy and motion |
| --- | --- | --- | --- | --- | --- | --- |
| 1 | 10.2 | 0.31 | A | Raman and infrared | 10.8 | Cs 50%, Cl 28% |
| 2 | 10.5 | 0.31 | A | Raman and infrared | 8.7 | Cs 54%, Cl 27% |
| 3 | 12.9 | 0.39 | A | Raman and infrared | 22.9 | Cs 45%, Cl 26% |
| 4 | 13.0 | 0.39 | A | Raman and infrared | 22.9 | Cs 46%, Cl 26% |
| 5 | 14.8 | 0.44 | A | Raman and infrared | 33.3 | Cs 42%, Cl 33% |
| 6 | 16.1 | 0.48 | A | Raman and infrared | 25.8 | Cs 51%, Cl 28% |
| 7 | 21.3 | 0.64 | A | Raman and infrared | 24.4 | Cs 50%, Cl 24% |
| 8 | 21.7 | 0.65 | A | Raman and infrared | 23.9 | Cs 46%, Cl 23%, Hg 20% |
| 9 | 23.5 | 0.70 | A | Raman and infrared | 16.2 | Cs 49%, Cl 30% |
| 10 | 23.8 | 0.71 | A | Raman and infrared | 12.7 | Cs 54%, Cl 25% |
| 11 | 25.8 | 0.77 | A | Raman and infrared | 25.1 | Cs 55%, Cl 29% |
| 12 | 25.9 | 0.78 | A | Raman and infrared | 27.4 | Cl 58%, Cs 32% |
| 13 | 26.3 | 0.79 | A | Raman and infrared | 25.9 | Cl 64%, Cs 30% |
| 14 | 26.7 | 0.80 | A | Raman and infrared | 12.1 | Cs 70%, Cl 30% |
| 15 | 29.3 | 0.88 | A | Raman and infrared | 17.2 | Cs 58%, Cl 24% |
| 16 | 29.5 | 0.88 | A | Raman and infrared | 17.6 | Cs 57%, Cl 22% |
| 17 | 31.6 | 0.95 | A | Raman and infrared | 12.5 | Cs 54%, Cl 35% |
| 18 | 31.7 | 0.95 | A | Raman and infrared | 14.9 | Cs 52%, Cl 34% |
| 19 | 32.2 | 0.97 | A | Raman and infrared | 23.2 | Cs 48%, Cl 34%, Hg 16% |
| 20 | 33.5 | 1.01 | A | Raman and infrared | 12.9 | Cs 46%, Hg 30%, Cl 19% |
| 21 | 34.0 | 1.02 | A | Raman and infrared | 12.8 | Cs 60%, Cl 28% |
| 22 | 34.3 | 1.03 | A | Raman and infrared | 12.9 | Cs 73%, Cl 18% |
| 23 | 35.2 | 1.06 | A | Raman and infrared | 15.6 | Cs 57%, Hg 20%, Cl 16% |
| 24 | 35.5 | 1.06 | A | Raman and infrared | 11.0 | Cs 74%, Cl 26% |
| 25 | 36.0 | 1.08 | A | Raman and infrared | 15.3 | Cs 66% |
| 26 | 36.5 | 1.09 | A | Raman and infrared | 11.3 | Cs 51%, Pb 30% |
| 27 | 36.8 | 1.10 | A | Raman and infrared | 4.2 | Cl 99%; stretches Hg–Cl |
| 28 | 37.0 | 1.11 | A | Raman and infrared | 15.2 | Cs 53%, Pb 24%, Cl 20% |
| 29 | 37.5 | 1.12 | A | Raman and infrared | 12.8 | Cs 51%, Hg 28% |
| 30 | 37.6 | 1.13 | A | Raman and infrared | 16.7 | Cs 55%, Cl 38% |
| 31 | 38.6 | 1.16 | A | Raman and infrared | 5.1 | Cs 62%, Hg 32% |
| 32 | 39.1 | 1.17 | A | Raman and infrared | 8.2 | Cs 69%, Hg 23% |
| 33 | 39.8 | 1.19 | A | Raman and infrared | 4.3 | Cl 98% |
| 34 | 41.7 | 1.25 | A | Raman and infrared | 17.8 | Cs 62%, Cl 31% |
| 35 | 41.9 | 1.26 | A | Raman and infrared | 12.1 | Cs 64%, Cl 27% |
| 36 | 42.5 | 1.27 | A | Raman and infrared | 11.6 | Hg 47%, Pb 17% |
| 37 | 43.1 | 1.29 | A | Raman and infrared | 7.7 | Cs 90% |
| 38 | 44.0 | 1.32 | A | Raman and infrared | 5.4 | Cs 68%, Cl 26% |
| 39 | 44.4 | 1.33 | A | Raman and infrared | 7.0 | Cs 61%, Cl 31% |
| 40 | 45.2 | 1.36 | A | Raman and infrared | 3.6 | Cs 95% |
| 41 | 46.1 | 1.38 | A | Raman and infrared | 13.4 | Cs 53%, Cl 42% |
| 42 | 46.6 | 1.40 | A | Raman and infrared | 12.8 | Cs 47%, Cl 25%, Eu 18% |
| 43 | 46.9 | 1.41 | A | Raman and infrared | 9.7 | Cs 48%, Eu 21%, Cl 20% |
| 44 | 48.3 | 1.45 | A | Raman and infrared | 10.0 | Cs 46%, Cl 29%, Eu 16% |
| 45 | 48.5 | 1.45 | A | Raman and infrared | 6.4 | Cs 53%, Cl 25% |
| 46 | 49.4 | 1.48 | A | Raman and infrared | 10.8 | Cs 45%, Hg 44% |
| 47 | 50.5 | 1.51 | A | Raman and infrared | 17.5 | Cl 46%, Cs 40% |
| 48 | 51.0 | 1.53 | A | Raman and infrared | 16.1 | Cs 49%, Cl 41% |
| 49 | 52.3 | 1.57 | A | Raman and infrared | 9.7 | Cs 87% |
| 50 | 52.4 | 1.57 | A | Raman and infrared | 17.3 | Cl 55%, Cs 34% |
| 51 | 52.8 | 1.58 | A | Raman and infrared | 17.9 | Cl 57%, Cs 25% |
| 52 | 53.3 | 1.60 | A | Raman and infrared | 10.3 | Cs 61%, Cl 29% |
| 53 | 54.2 | 1.63 | A | Raman and infrared | 14.3 | Cl 47%, Cs 38% |
| 54 | 54.4 | 1.63 | A | Raman and infrared | 11.5 | Cl 42%, Cs 42% |
| 55 | 55.7 | 1.67 | A | Raman and infrared | 17.0 | Cl 74%, Cs 17% |
| 56 | 56.3 | 1.69 | A | Raman and infrared | 12.5 | Cl 78%, Cs 16% |
| 57 | 57.5 | 1.72 | A | Raman and infrared | 11.4 | Cs 86% |
| 58 | 57.8 | 1.73 | A | Raman and infrared | 16.1 | Cl 33%, Pb 27%, Cs 20% |
| 59 | 58.8 | 1.76 | A | Raman and infrared | 4.6 | Cl 94% |
| 60 | 59.8 | 1.79 | A | Raman and infrared | 17.5 | Cl 77%, Cs 17% |
| 61 | 60.0 | 1.80 | A | Raman and infrared | 9.2 | Pb 29%, Cs 26%, Cl 25% |
| 62 | 60.2 | 1.80 | A | Raman and infrared | 16.5 | Cl 70%, Cs 21% |
| 63 | 60.7 | 1.82 | A | Raman and infrared | 13.3 | Cl 66%, Hg 17% |
| 64 | 60.9 | 1.82 | A | Raman and infrared | 5.9 | Pb 40%, Cl 30%, Cs 16% |
| 65 | 61.3 | 1.84 | A | Raman and infrared | 14.9 | Cl 65%, Hg 18% |
| 66 | 62.7 | 1.88 | A | Raman and infrared | 11.6 | Cl 83% |
| 67 | 64.2 | 1.93 | A | Raman and infrared | 7.5 | Cl 82% |
| 68 | 65.8 | 1.97 | A | Raman and infrared | 9.9 | Cl 69%, Hg 21% |
| 69 | 67.2 | 2.01 | A | Raman and infrared | 9.5 | Cl 81% |
| 70 | 67.7 | 2.03 | A | Raman and infrared | 4.4 | Cl 85% |
| 71 | 68.3 | 2.05 | A | Raman and infrared | 7.5 | Cl 80% |
| 72 | 69.2 | 2.07 | A | Raman and infrared | 6.9 | Cl 91% |
| 73 | 69.3 | 2.08 | A | Raman and infrared | 8.9 | Hg 33%, Eu 32%, Cl 19% |
| 74 | 69.7 | 2.09 | A | Raman and infrared | 7.0 | Cl 87% |
| 75 | 70.5 | 2.11 | A | Raman and infrared | 15.6 | Cl 79% |
| 76 | 71.0 | 2.13 | A | Raman and infrared | 15.8 | Cl 80% |
| 77 | 71.2 | 2.14 | A | Raman and infrared | 5.6 | Cl 90% |
| 78 | 71.5 | 2.14 | A | Raman and infrared | 8.1 | Hg 45%, Cl 22%, Sr 16% |
| 79 | 72.1 | 2.16 | A | Raman and infrared | 5.7 | Cl 89% |
| 80 | 74.6 | 2.24 | A | Raman and infrared | 13.5 | Cl 79% |
| 81 | 74.8 | 2.24 | A | Raman and infrared | 14.3 | Cl 82% |
| 82 | 75.7 | 2.27 | A | Raman and infrared | 21.5 | Cl 67%, Cs 20% |
| 83 | 78.1 | 2.34 | A | Raman and infrared | 25.2 | Cl 67%, Cs 23% |
| 84 | 78.2 | 2.34 | A | Raman and infrared | 21.6 | Cl 74% |
| 85 | 81.0 | 2.43 | A | Raman and infrared | 15.9 | Cl 72% |
| 86 | 81.5 | 2.44 | A | Raman and infrared | 13.7 | Cl 68% |
| 87 | 82.4 | 2.47 | A | Raman and infrared | 13.2 | Cl 82% |
| 88 | 84.2 | 2.53 | A | Raman and infrared | 21.8 | Cl 40%, Cs 23%, Eu 15% |
| 89 | 85.6 | 2.56 | A | Raman and infrared | 7.1 | Cl 79%, Hg 16% |
| 90 | 85.7 | 2.57 | A | Raman and infrared | 8.7 | Cl 82% |
| 91 | 86.7 | 2.60 | A | Raman and infrared | 9.6 | Cl 76%, Hg 20% |
| 92 | 88.1 | 2.64 | A | Raman and infrared | 8.7 | Cl 64%, Hg 31% |
| 93 | 88.2 | 2.65 | A | Raman and infrared | 15.3 | Cl 92% |
| 94 | 89.4 | 2.68 | A | Raman and infrared | 10.5 | Cl 74% |
| 95 | 89.7 | 2.69 | A | Raman and infrared | 16.7 | Cl 69% |
| 96 | 90.3 | 2.71 | A | Raman and infrared | 9.6 | Cl 83% |
| 97 | 90.9 | 2.73 | A | Raman and infrared | 3.8 | Hg 72%, Cl 21% |
| 98 | 91.0 | 2.73 | A | Raman and infrared | 13.2 | Cl 66% |
| 99 | 91.1 | 2.73 | A | Raman and infrared | 3.7 | Hg 73%, Cl 21% |
| 100 | 91.8 | 2.75 | A | Raman and infrared | 10.1 | Cl 84% |
| 101 | 92.4 | 2.77 | A | Raman and infrared | 16.8 | Cl 40%, Hg 22%, Sr 17% |
| 102 | 92.9 | 2.78 | A | Raman and infrared | 15.4 | Cl 47%, Hg 25% |
| 103 | 93.6 | 2.81 | A | Raman and infrared | 15.3 | Cl 92% |
| 104 | 94.9 | 2.85 | A | Raman and infrared | 13.7 | Cl 91% |
| 105 | 95.1 | 2.85 | A | Raman and infrared | 16.3 | Cl 74%, Cs 26% |
| 106 | 95.8 | 2.87 | A | Raman and infrared | 11.7 | Cl 75% |
| 107 | 95.9 | 2.88 | A | Raman and infrared | 11.6 | Cl 75% |
| 108 | 98.9 | 2.96 | A | Raman and infrared | 6.7 | Cl 94% |
| 109 | 99.4 | 2.98 | A | Raman and infrared | 15.3 | Cl 77%, Cs 23% |
| 110 | 99.5 | 2.98 | A | Raman and infrared | 14.5 | Cl 91% |
| 111 | 99.5 | 2.98 | A | Raman and infrared | 16.5 | Cl 90% |
| 112 | 99.8 | 2.99 | A | Raman and infrared | 15.1 | Cl 94% |
| 113 | 100.7 | 3.02 | A | Raman and infrared | 24.9 | Cl 81% |
| 114 | 101.6 | 3.04 | A | Raman and infrared | 16.9 | Cl 97% |
| 115 | 104.7 | 3.14 | A | Raman and infrared | 21.7 | Cl 73% |
| 116 | 106.0 | 3.18 | A | Raman and infrared | 11.3 | Cl 76% |
| 117 | 106.6 | 3.20 | A | Raman and infrared | 8.4 | Cl 80% |
| 118 | 106.9 | 3.20 | A | Raman and infrared | 5.9 | Cl 97% |
| 119 | 106.9 | 3.21 | A | Raman and infrared | 5.9 | Cl 97% |
| 120 | 107.6 | 3.23 | A | Raman and infrared | 15.2 | Cl 97% |
| 121 | 108.0 | 3.24 | A | Raman and infrared | 15.0 | Cl 97% |
| 122 | 111.4 | 3.34 | A | Raman and infrared | 8.1 | Cl 99% |
| 123 | 112.6 | 3.38 | A | Raman and infrared | 8.4 | Cl 98% |
| 124 | 113.2 | 3.39 | A | Raman and infrared | 4.1 | Pb 64%, Cl 36% |
| 125 | 113.4 | 3.40 | A | Raman and infrared | 4.2 | Pb 63%, Cl 36% |
| 126 | 114.6 | 3.43 | A | Raman and infrared | 23.9 | Cl 66% |
| 127 | 115.8 | 3.47 | A | Raman and infrared | 13.1 | Cl 74% |
| 128 | 120.7 | 3.62 | A | Raman and infrared | 11.5 | Cl 84% |
| 129 | 121.0 | 3.63 | A | Raman and infrared | 4.7 | Cl 98% |
| 130 | 122.2 | 3.66 | A | Raman and infrared | 6.7 | Cl 99% |
| 131 | 123.0 | 3.69 | A | Raman and infrared | 6.0 | Cl 100% |
| 132 | 124.7 | 3.74 | A | Raman and infrared | 22.6 | Cl 66% |
| 133 | 130.9 | 3.92 | A | Raman and infrared | 4.7 | Cl 95% |
| 134 | 131.1 | 3.93 | A | Raman and infrared | 3.5 | Cl 87% |
| 135 | 131.5 | 3.94 | A | Raman and infrared | 2.8 | Cl 83%, Pb 17% |
| 136 | 134.0 | 4.02 | A | Raman and infrared | 4.4 | Cl 100% |
| 137 | 138.2 | 4.14 | A | Raman and infrared | 5.8 | Sr 54%, Cl 34% |
| 138 | 145.9 | 4.37 | A | Raman and infrared | 14.5 | Cl 75%; stretches Hg–Cl |
| 139 | 150.0 | 4.50 | A | Raman and infrared | 3.0 | Sr 45%, Eu 33%, Cl 22% |
| 140 | 150.3 | 4.51 | A | Raman and infrared | 3.0 | Sr 45%, Eu 33%, Cl 22% |
| 141 | 159.5 | 4.78 | A | Raman and infrared | 8.8 | Cl 59%, Ca 23% |
| 142 | 164.4 | 4.93 | A | Raman and infrared | 11.6 | Cl 68%, Ca 22% |
| 143 | 177.1 | 5.31 | A | Raman and infrared | 3.6 | Ca 40%, Cl 34%, Eu 26% |
| 144 | 177.6 | 5.32 | A | Raman and infrared | 3.6 | Ca 40%, Cl 34%, Eu 26% |
| 145 | 187.5 | 5.62 | A | Raman and infrared | 12.2 | Cl 89% |
| 146 | 196.3 | 5.88 | A | Raman and infrared | 16.1 | Cl 83%; stretches Hg–Cl |
| 147 | 198.8 | 5.96 | A | Raman and infrared | 3.0 | Sr 41%, Ca 38%, Cl 20% |
| 148 | 199.3 | 5.98 | A | Raman and infrared | 3.0 | Sr 41%, Ca 38%, Cl 20% |
| 149 | 206.6 | 6.19 | A | Raman and infrared | 2.6 | Cl 96%; stretches Hg–Cl |
| 150 | 207.3 | 6.22 | A | Raman and infrared | 2.6 | Cl 95%; stretches Hg–Cl |
| 151 | 211.0 | 6.33 | A | Raman and infrared | 5.4 | Cl 93% |
| 152 | 218.1 | 6.54 | A | Raman and infrared | 12.0 | Cl 80% |
| 153 | 219.6 | 6.58 | A | Raman and infrared | 7.6 | Cl 100% |
| 154 | 219.8 | 6.59 | A | Raman and infrared | 7.6 | Cl 100% |
| 155 | 221.2 | 6.63 | A | Raman and infrared | 4.0 | Cl 100% |
| 156 | 225.6 | 6.76 | A | Raman and infrared | 4.0 | Cl 100% |
| 157 | 227.6 | 6.82 | A | Raman and infrared | 9.7 | Cl 77%, Ca 16% |
| 158 | 233.2 | 6.99 | A | Raman and infrared | 16.0 | Cl 85%; stretches Hg–Cl |
| 159 | 235.6 | 7.06 | A | Raman and infrared | 3.0 | Cl 78%, Sr 17% |
| 160 | 236.1 | 7.08 | A | Raman and infrared | 3.0 | Cl 78%, Sr 17% |
| 161 | 242.0 | 7.26 | A | Raman and infrared | 8.0 | Cl 94%; stretches Hg–Cl |
| 162 | 245.6 | 7.36 | A | Raman and infrared | 6.9 | Cl 93%; stretches Hg–Cl |
| 163 | 246.6 | 7.39 | A | Raman and infrared | 9.9 | Cl 90%; stretches Hg–Cl |
| 164 | 255.9 | 7.67 | A | Raman and infrared | 13.0 | Cl 98% |
| 165 | 260.8 | 7.82 | A | Raman and infrared | 3.0 | Cl 82%, Hg 17%; stretches Hg–Cl |
| 166 | 261.4 | 7.84 | A | Raman and infrared | 3.1 | Cl 54%, Ca 44% |
| 167 | 261.6 | 7.84 | A | Raman and infrared | 10.6 | Cl 96% |
| 168 | 261.9 | 7.85 | A | Raman and infrared | 3.2 | Cl 61%, Ca 38% |
| 169 | 262.0 | 7.86 | A | Raman and infrared | 6.0 | Cl 91% |
| 170 | 265.4 | 7.96 | A | Raman and infrared | 15.8 | Cl 94%; stretches Hg–Cl |
| 171 | 266.8 | 8.00 | A | Raman and infrared | 8.0 | Cl 86%; stretches Hg–Cl |
| 172 | 267.9 | 8.03 | A | Raman and infrared | 6.0 | Cl 99% |
| 173 | 271.8 | 8.15 | A | Raman and infrared | 13.6 | Cl 72%, Ca 22%; stretches Hg–Cl |
| 174 | 275.2 | 8.25 | A | Raman and infrared | 3.1 | Cl 55%, Ca 42% |
| 175 | 275.8 | 8.27 | A | Raman and infrared | 2.8 | Cl 81%, Hg 19%; stretches Hg–Cl |
| 176 | 276.1 | 8.28 | A | Raman and infrared | 3.1 | Cl 55%, Ca 42% |
| 177 | 283.0 | 8.48 | A | Raman and infrared | 8.8 | Cl 93%; stretches Hg–Cl |

The eigenvectors of the lowest and highest modes follow, weighted by mass and of unit length, with one partner of any degenerate set:

| Atom | 10 cm⁻¹ (A) | 10 cm⁻¹ (A) | 13 cm⁻¹ (A) | 276 cm⁻¹ (A) | 283 cm⁻¹ (A) |
| --- | --- | --- | --- | --- | --- |
| Cl1 | 0.008 0.006 0.081 | 0.009 0.048 0.029 | -0.089 -0.014 0.002 | 0.000 0.000 0.000 | 0.276 -0.278 -0.007 |
| Cl2 | -0.071 -0.008 -0.074 | -0.024 -0.068 0.082 | 0.070 0.012 -0.044 | 0.000 0.000 0.000 | -0.013 -0.017 0.000 |
| Cl3 | 0.016 -0.007 -0.029 | 0.005 0.007 0.021 | 0.145 0.002 0.008 | -0.006 0.043 0.000 | 0.000 0.000 -0.006 |
| Cl4 | 0.072 -0.007 0.035 | 0.004 0.059 0.018 | -0.062 -0.012 -0.008 | 0.000 0.000 0.000 | 0.050 -0.050 0.000 |
| Cl5 | 0.056 0.059 0.000 | -0.044 0.034 0.000 | -0.073 -0.026 0.000 | 0.000 0.000 0.000 | 0.000 0.000 0.243 |
| Cl6 | -0.031 0.062 0.000 | -0.064 -0.037 0.000 | 0.102 0.044 0.000 | -0.011 0.015 0.000 | 0.000 0.000 -0.052 |
| Cl7 | 0.069 -0.006 -0.022 | 0.012 0.057 -0.013 | 0.029 -0.004 0.039 | 0.001 0.000 0.000 | 0.008 -0.008 -0.004 |
| Cl8 | 0.007 0.003 -0.060 | -0.009 0.048 0.042 | -0.090 -0.009 0.003 | 0.000 0.000 0.000 | 0.241 0.241 -0.002 |
| Cl9 | -0.069 0.001 0.087 | -0.016 -0.060 -0.103 | -0.041 -0.007 0.007 | 0.000 0.000 0.000 | -0.033 -0.035 0.011 |
| Cl10 | 0.015 -0.007 0.023 | 0.005 0.007 0.027 | 0.145 0.031 -0.012 | 0.391 -0.346 -0.001 | 0.000 0.000 -0.006 |
| Cl11 | 0.040 -0.040 0.000 | 0.034 0.029 0.000 | 0.081 0.044 0.000 | -0.012 0.016 0.000 | 0.000 0.000 -0.035 |
| Cl12 | -0.031 -0.093 0.000 | 0.114 -0.017 0.000 | -0.068 -0.015 0.000 | 0.000 0.000 0.000 | 0.000 0.000 -0.167 |
| Cl13 | -0.065 0.024 0.077 | 0.015 -0.070 0.081 | 0.080 0.018 0.058 | 0.000 0.000 0.000 | -0.017 0.013 0.000 |
| Cl14 | 0.070 -0.017 0.016 | 0.002 0.056 -0.018 | 0.030 0.009 -0.030 | 0.000 0.000 0.000 | 0.008 0.008 -0.004 |
| Cl15 | 0.071 -0.007 -0.026 | 0.001 0.060 0.024 | -0.061 -0.010 0.014 | 0.000 0.000 0.000 | 0.050 0.050 0.001 |
| Cl16 | -0.070 0.021 -0.093 | 0.004 -0.058 -0.105 | -0.037 0.005 -0.010 | 0.000 0.000 0.000 | -0.035 0.033 0.011 |
| Cl17 | -0.098 0.127 0.000 | -0.140 -0.092 0.000 | -0.003 0.045 0.000 | 0.000 0.000 0.000 | 0.000 0.000 0.054 |
| Cl18 | 0.063 0.028 0.000 | -0.022 0.052 0.000 | -0.034 -0.032 0.000 | 0.000 0.000 0.000 | 0.000 0.000 -0.075 |
| Cl19 | 0.008 0.005 -0.080 | 0.010 0.047 -0.029 | -0.089 -0.014 -0.002 | 0.000 0.000 0.000 | -0.287 0.289 -0.009 |
| Cl20 | -0.071 -0.007 0.074 | -0.024 -0.068 -0.083 | 0.070 0.012 0.044 | 0.000 0.000 0.000 | 0.013 0.017 0.000 |
| Cl21 | 0.016 -0.007 0.029 | 0.006 0.007 -0.022 | 0.145 0.001 -0.009 | -0.007 0.042 0.000 | 0.000 0.000 -0.006 |
| Cl22 | 0.072 -0.007 -0.035 | 0.004 0.060 -0.018 | -0.061 -0.012 0.008 | 0.000 0.000 0.000 | -0.050 0.050 0.000 |
| Cl23 | 0.077 -0.068 0.000 | 0.042 0.049 0.000 | -0.065 0.003 0.000 | 0.000 0.000 0.000 | 0.000 0.000 -0.336 |
| Cl24 | -0.016 -0.054 0.000 | 0.054 -0.022 0.000 | 0.116 -0.001 0.000 | -0.006 0.002 0.000 | 0.000 0.000 -0.026 |
| Cl25 | 0.069 -0.006 0.021 | 0.012 0.057 0.013 | 0.029 -0.004 -0.039 | 0.001 0.000 0.000 | -0.008 0.008 -0.004 |
| Cl26 | 0.007 0.003 0.060 | -0.009 0.047 -0.041 | -0.090 -0.009 -0.003 | 0.000 0.000 0.000 | -0.240 -0.243 -0.002 |
| Cl27 | -0.070 0.001 -0.086 | -0.017 -0.059 0.105 | -0.041 -0.007 -0.006 | 0.000 0.000 0.000 | 0.033 0.034 0.011 |
| Cl28 | 0.015 -0.007 -0.023 | 0.005 0.007 -0.027 | 0.145 0.030 0.012 | 0.391 -0.346 0.001 | 0.000 0.000 -0.006 |
| Cl29 | 0.035 0.022 0.000 | -0.022 0.025 0.000 | 0.099 -0.019 0.000 | -0.005 0.001 0.000 | 0.000 0.000 -0.044 |
| Cl30 | -0.066 0.124 0.000 | -0.134 -0.047 0.001 | -0.067 0.003 0.000 | 0.000 0.000 0.000 | 0.001 0.000 0.354 |
| Cl31 | -0.065 0.025 -0.079 | 0.015 -0.069 -0.083 | 0.080 0.018 -0.060 | 0.000 0.000 0.000 | 0.017 -0.013 0.000 |
| Cl32 | 0.070 -0.017 -0.016 | 0.002 0.056 0.018 | 0.030 0.009 0.030 | 0.000 0.000 0.000 | -0.008 -0.008 -0.004 |
| Cl33 | 0.071 -0.007 0.025 | 0.001 0.060 -0.024 | -0.061 -0.010 -0.014 | 0.000 0.000 0.000 | -0.050 -0.050 0.001 |
| Cl34 | -0.069 0.022 0.093 | 0.006 -0.057 0.106 | -0.037 0.005 0.010 | 0.000 0.000 0.000 | 0.035 -0.033 0.011 |
| Cl35 | -0.085 -0.110 0.000 | 0.130 -0.086 0.000 | -0.006 -0.034 0.000 | 0.000 0.000 0.000 | 0.000 0.000 0.091 |
| Cl36 | 0.075 -0.047 0.000 | 0.031 0.059 0.000 | -0.025 0.023 0.000 | 0.000 0.000 0.000 | 0.000 0.000 -0.033 |
| Ca1 | 0.016 -0.006 0.000 | 0.005 0.008 0.000 | 0.141 0.009 0.000 | -0.550 0.344 0.000 | 0.000 0.000 0.044 |
| Ca2 | -0.085 0.002 0.000 | 0.004 -0.075 0.000 | -0.046 -0.009 0.000 | 0.000 0.000 0.000 | 0.000 0.000 -0.232 |
| Sr1 | 0.026 -0.011 0.000 | 0.009 0.012 0.000 | 0.208 0.037 0.000 | -0.104 0.134 0.000 | 0.000 0.000 0.028 |
| Sr2 | 0.102 -0.022 0.000 | 0.016 0.081 0.000 | 0.057 0.013 0.000 | 0.000 0.000 0.000 | 0.000 0.000 0.024 |
| Cs1 | 0.112 -0.026 -0.001 | -0.009 0.109 0.000 | -0.159 -0.019 0.000 | 0.000 0.000 0.000 | 0.000 0.000 0.003 |
| Cs2 | 0.005 -0.026 0.000 | -0.050 0.030 -0.001 | 0.309 0.061 0.000 | 0.006 0.004 0.000 | 0.000 0.000 0.004 |
| Cs3 | 0.095 -0.034 0.000 | 0.010 0.066 0.000 | 0.219 0.074 0.000 | 0.006 0.004 0.000 | 0.000 0.000 0.005 |
| Cs4 | 0.021 0.044 0.000 | 0.014 0.064 0.001 | -0.143 0.009 0.000 | 0.000 0.000 0.000 | 0.000 0.000 -0.008 |
| Cs5 | -0.441 0.117 -0.001 | 0.090 -0.449 -0.001 | -0.077 0.027 -0.001 | 0.000 0.000 0.000 | 0.000 0.000 -0.008 |
| Cs6 | 0.153 -0.038 0.000 | -0.010 0.128 0.000 | -0.097 -0.022 0.000 | 0.000 0.000 0.000 | 0.000 0.000 0.005 |
| Cs7 | 0.119 0.011 0.000 | 0.014 0.107 0.000 | -0.155 -0.029 0.000 | 0.000 0.000 0.000 | 0.000 0.000 0.003 |
| Cs8 | 0.038 0.043 -0.001 | 0.041 0.011 -0.001 | 0.329 0.032 -0.001 | -0.003 -0.005 0.000 | 0.000 0.000 0.004 |
| Cs9 | 0.085 -0.017 0.000 | 0.027 0.073 0.000 | 0.219 -0.027 0.000 | -0.003 -0.005 0.000 | 0.000 0.000 0.005 |
| Cs10 | -0.011 -0.015 0.002 | -0.014 0.092 0.002 | -0.151 -0.041 0.001 | 0.000 0.000 0.000 | 0.000 0.000 -0.008 |
| Cs11 | -0.433 -0.083 0.001 | -0.132 -0.477 0.000 | -0.122 -0.060 0.001 | 0.000 0.000 0.000 | 0.000 0.000 -0.008 |
| Cs12 | 0.155 0.009 0.000 | 0.023 0.127 0.000 | -0.081 -0.014 0.000 | 0.000 0.000 0.000 | 0.000 0.000 0.005 |
| Eu1 | 0.136 -0.015 0.000 | 0.007 0.108 0.000 | 0.077 -0.006 0.000 | 0.000 0.000 0.000 | 0.000 0.000 0.015 |
| Eu2 | -0.170 0.045 0.000 | -0.037 -0.147 0.001 | -0.098 0.005 0.000 | 0.000 0.000 0.000 | 0.000 0.000 0.006 |
| Hg1 | 0.177 -0.020 0.000 | 0.009 0.148 0.000 | -0.155 -0.030 0.000 | 0.000 0.000 0.000 | 0.000 0.000 0.087 |
| Hg2 | 0.176 -0.018 0.000 | 0.008 0.148 0.000 | -0.155 -0.024 0.000 | 0.000 0.000 0.000 | 0.000 0.000 -0.026 |
| Hg3 | 0.027 -0.002 0.000 | 0.009 0.085 0.001 | -0.220 -0.020 0.000 | 0.000 0.000 0.000 | 0.000 0.000 -0.011 |
| Hg4 | 0.024 0.023 0.001 | -0.009 0.087 0.001 | -0.221 -0.038 0.000 | 0.000 0.000 0.000 | 0.004 -0.004 -0.005 |
| Pb1 | -0.200 0.044 0.000 | -0.045 -0.206 -0.001 | 0.168 0.033 0.000 | 0.000 0.000 0.000 | 0.000 0.000 -0.006 |
| Pb2 | -0.193 -0.019 0.000 | 0.030 -0.206 -0.001 | 0.179 0.020 0.000 | 0.000 0.000 0.000 | 0.000 0.000 0.005 |

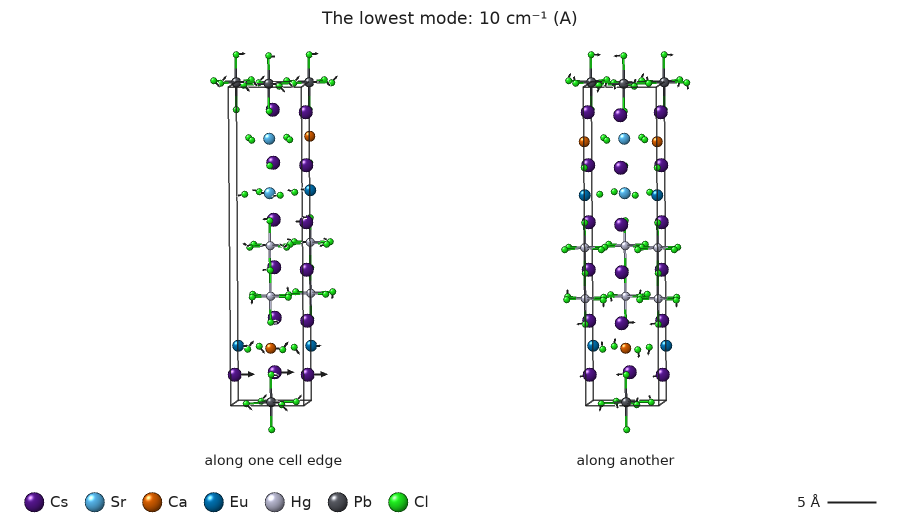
The lowest mode of ordering F1-441 (P1), at 10 cm⁻¹ (A). Its kinetic energy and motion: Cs 50%, Cl 28%. The arrows give the atoms' displacements, much enlarged and seen along two edges of the cell. Those under 15% of the largest are left out.

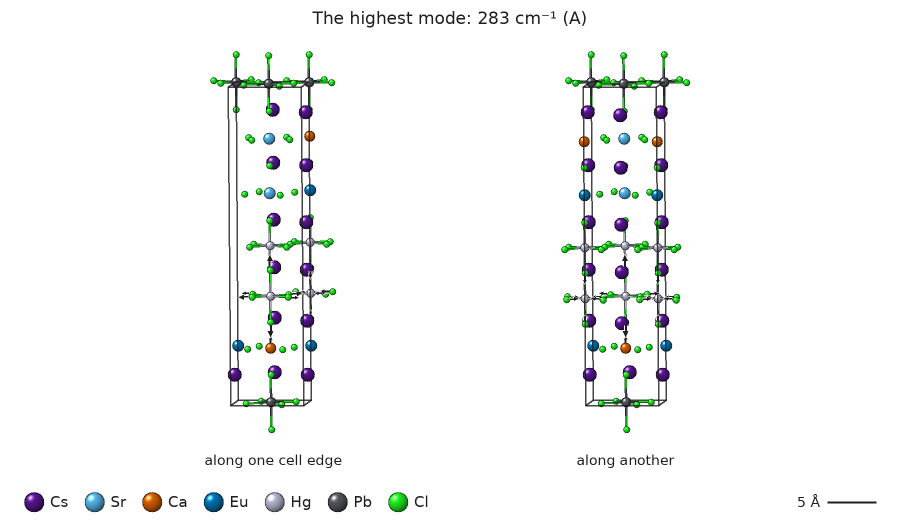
The highest mode of ordering F1-441 (P1), at 283 cm⁻¹ (A). Its kinetic energy and motion: Cl 93%; stretches Hg–Cl. The arrows give the atoms' displacements, much enlarged and seen along two edges of the cell. Those under 15% of the largest are left out.

#### Convergence and error bars

To test the settings, a mode was frozen in, by 0.03 Å for the atom that moves most, in both senses. The table has its normal coordinate Q in Å √amu, and the returned forces projected on it, in eV/(Å √amu). The frequency is 521.47 times the root of (F₋ − F₊)/2Q.

| Mode | k-mesh | Cutoff (eV) | Q | F₊ | F₋ | cm⁻¹ |
| --- | --- | --- | --- | --- | --- | --- |
| 10 cm⁻¹ (A) | 5×5×1 | 500 | 0.75792 | -0.000238 | 0.000338 | 10.17 |
| 10 cm⁻¹ (A) | 7×7×2 | 500 | 0.75792 | -0.000238 | 0.000338 | 10.17 |
| 10 cm⁻¹ (A) | 5×5×1 | 650 | 0.75792 | -0.000239 | 0.000340 | 10.20 |
| 283 cm⁻¹ (A) | 5×5×1 | 500 | 0.43871 | -0.128811 | 0.129982 | 283.21 |
| 283 cm⁻¹ (A) | 7×7×2 | 500 | 0.43871 | -0.128820 | 0.129974 | 283.21 |
| 283 cm⁻¹ (A) | 5×5×1 | 650 | 0.43871 | -0.128842 | 0.129959 | 283.21 |

So the mode at 10 cm⁻¹ (A) moves by 0.00 for the finer mesh, 0.03 for the higher cutoff, 0.06 for freezing the mode in place of single atoms and 0.04 for the noise in the force constants, which add in quadrature to ±0.1 cm⁻¹.

So the mode at 283 cm⁻¹ (A) moves by 0.00 for the finer mesh, 0.00 for the higher cutoff, 0.18 for freezing the mode in place of single atoms and 0.01 for the noise in the force constants, which add in quadrature to ±0.2 cm⁻¹.

The error bars are numerical, and rounded up. They leave out the functional's own error, which is usually the larger, and all effects of temperature.

#### Against the learned potential

The search kept no frequencies for this cell, so they can't be compared.

```
Our DFT code, r²SCAN+rVV10+U with spin, the search for a lower electronic state: 60 atoms (Pba2 at rest), 2×2×1 k-points, 500 eV, 19 s on one NVIDIA GB200 GPU
Our DFT code, r²SCAN+rVV10+U with spin, a relaxation of the cell and the atoms: 60 atoms (Pba2 at rest), 4×4×1 k-points, 500 eV, 106 s on one NVIDIA GB200 GPU
Our DFT code, r²SCAN+rVV10+U with spin, the forces and stress at rest: 60 atoms (Pba2 at rest), 4×4×1 k-points, 500 eV, 38 s on one NVIDIA GB200 GPU
Our DFT code, r²SCAN+rVV10+U with spin, the forces of a displaced cell: 60 atoms (Pba2 at rest), 4×4×1 k-points, 500 eV, 37 s (median of 90 runs) on one NVIDIA GB200 GPU
Our DFT code, r²SCAN+rVV10+U with spin, the forces of a frozen mode: 60 atoms (Pba2 at rest), 4×4×1 k-points, 500 eV, 37 s (median of 4 runs) on one NVIDIA GB200 GPU
Our DFT code, r²SCAN+rVV10+U with spin, the forces of a frozen mode: 60 atoms (Pba2 at rest), 6×6×2 k-points, 500 eV, 124 s (median of 4 runs) on one NVIDIA GB200 GPU
Our DFT code, r²SCAN+rVV10+U with spin, the forces of a frozen mode: 60 atoms (Pba2 at rest), 4×4×1 k-points, 650 eV, 54 s (median of 4 runs) on one NVIDIA GB200 GPU
Our DFT code, r²SCAN+rVV10+U with spin, the search for a lower electronic state: 60 atoms (P1 at rest), 2×2×1 k-points, 500 eV, 3.6 min on one NVIDIA GB200 GPU
Our DFT code, r²SCAN+rVV10+U with spin, a relaxation of the cell and the atoms: 60 atoms (P1 at rest), 5×5×1 k-points, 500 eV, 8.6 min on one NVIDIA GB200 GPU
Our DFT code, r²SCAN+rVV10+U with spin, the forces and stress at rest: 60 atoms (P1 at rest), 5×5×1 k-points, 500 eV, 33 s on one NVIDIA GB200 GPU
Our DFT code, r²SCAN+rVV10+U with spin, the forces of a displaced cell: 60 atoms (P1 at rest), 5×5×1 k-points, 500 eV, 32 s (median of 361 runs) on one NVIDIA GB200 GPU
Our DFT code, r²SCAN+rVV10+U with spin, the forces of a frozen mode: 60 atoms (P1 at rest), 5×5×1 k-points, 500 eV, 32 s (median of 4 runs) on one NVIDIA GB200 GPU
Our DFT code, r²SCAN+rVV10+U with spin, the forces of a frozen mode: 60 atoms (P1 at rest), 7×7×2 k-points, 500 eV, 104 s (median of 4 runs) on one NVIDIA GB200 GPU
Our DFT code, r²SCAN+rVV10+U with spin, the forces of a frozen mode: 60 atoms (P1 at rest), 5×5×1 k-points, 650 eV, 46 s (median of 4 runs) on one NVIDIA GB200 GPU
```

### Limits

Only Γ was calculated, so these modes say nothing of distortions that enlarge the cell. They are harmonic, at 0 K.

## The vibrations under pressure: polymorph F1 of Cs6SrCaEuHg2PbCl18

### Ordering F1-1 (Pba2)

It stands for 63% of the polymorph at 300 K. Its modes are its own, so what follows isn't averaged with other orderings.

The modes are from r²SCAN+rVV10 with a Hubbard U of 6.97 eV on Eu, in our DFT code. The log of the vibrations tells of the spins and the U.

Pressure shortens bonds and usually raises their frequencies, and a mode that falls instead may point to a coming distortion. The elastic constants and the atoms' shifts under strain, from strained cells, gave the cell and the atoms for a small pressure of each sign. Each of those cells then had its force constants calculated as the relaxed one had, by displacements of 0.015 Å in r²SCAN+rVV10 with a Hubbard U of 6.97 eV on Eu, in our DFT code.

The relaxed cell was strained in each of the six ways, in both senses, with the atoms held at their fractional places. The stress in GPa, positive in tension, and the forces in eV/Å are from r²SCAN+rVV10 with a Hubbard U of 6.97 eV on Eu on a mesh of 5×5×1 k-points. Shears are engineering strains, and tensors are listed as xx, yy, zz, yz, xz and xy. Our DFT code returned:

```
strain xx +1%
stress 0.4742 0.2439 0.1546 0.0000 0.0000 0.0000
Cl1 0.05036 0.01180 0.00016
Cl2 -0.04938 0.01380 0.00121
Cl3 -0.00122 0.00039 0.00004
Cl4 -0.00020 -0.00031 0.00060
Cl5 0.00000 -0.00001 -0.02360
Cl6 -0.00001 -0.00001 0.00300
Cl7 0.04812 0.01357 -0.00088
Cl8 0.05036 -0.01180 0.00016
Cl9 -0.00029 0.00027 -0.00090
Cl10 -0.00122 -0.00040 0.00004
Cl11 -0.00001 -0.00001 -0.00243
Cl12 0.00000 -0.00001 0.02252
Cl13 -0.04938 -0.01379 0.00121
Cl14 0.04812 -0.01357 -0.00088
Cl15 -0.00020 0.00032 0.00060
Cl16 -0.00029 -0.00027 -0.00090
Cl17 -0.00001 -0.00001 -0.02605
Cl18 -0.00001 -0.00001 0.02591
Cl19 -0.05036 -0.01180 0.00016
Cl20 0.04938 -0.01380 0.00121
Cl21 0.00122 -0.00039 0.00004
Cl22 0.00020 0.00032 0.00060
Cl23 0.00000 -0.00001 -0.02360
Cl24 -0.00001 -0.00001 0.00300
Cl25 -0.04812 -0.01357 -0.00088
Cl26 -0.05036 0.01180 0.00016
Cl27 0.00029 -0.00027 -0.00090
Cl28 0.00122 0.00039 0.00004
Cl29 -0.00001 -0.00001 -0.00243
Cl30 0.00000 -0.00001 0.02252
Cl31 0.04938 0.01379 0.00121
Cl32 -0.04812 0.01357 -0.00088
Cl33 0.00020 -0.00031 0.00060
Cl34 0.00029 0.00027 -0.00090
Cl35 -0.00001 -0.00001 -0.02605
Cl36 -0.00001 -0.00001 0.02591
Ca1 0.00000 0.00000 0.00006
Ca2 0.00000 0.00000 0.00006
Sr1 0.00000 0.00000 -0.00079
Sr2 0.00000 0.00000 -0.00079
Cs1 0.00000 0.00000 -0.00760
Cs2 -0.00001 -0.00001 0.00094
Cs3 -0.00001 -0.00001 -0.00185
Cs4 0.00000 -0.00001 0.00614
Cs5 0.00000 -0.00001 -0.00654
Cs6 0.00000 -0.00001 0.00860
Cs7 0.00000 0.00000 -0.00760
Cs8 -0.00001 -0.00001 0.00094
Cs9 -0.00001 -0.00001 -0.00185
Cs10 0.00000 -0.00001 0.00614
Cs11 0.00000 -0.00001 -0.00654
Cs12 0.00000 -0.00001 0.00860
Eu1 -0.00001 0.00000 0.00022
Eu2 -0.00001 0.00000 0.00022
Hg1 0.00000 0.00000 -0.00124
Hg2 0.00000 0.00000 0.00179
Hg3 0.00000 0.00000 -0.00124
Hg4 0.00000 0.00000 0.00179
Pb1 0.00000 0.00000 0.00028
Pb2 0.00000 0.00000 0.00028

strain xx -1%
stress -0.5104 -0.2612 -0.1649 0.0000 0.0000 0.0000
Cl1 -0.05634 -0.01609 0.00021
Cl2 0.05535 -0.01755 -0.00107
Cl3 0.00140 -0.00055 -0.00004
Cl4 -0.00066 -0.00067 0.00090
Cl5 -0.00001 -0.00001 0.02188
Cl6 -0.00001 -0.00001 -0.00211
Cl7 -0.05394 -0.01727 0.00124
Cl8 -0.05634 0.01609 0.00021
Cl9 -0.00079 0.00073 -0.00110
Cl10 0.00140 0.00055 -0.00004
Cl11 -0.00001 -0.00001 0.00257
Cl12 -0.00001 -0.00001 -0.02253
Cl13 0.05535 0.01754 -0.00107
Cl14 -0.05393 0.01727 0.00124
Cl15 -0.00066 0.00067 0.00090
Cl16 -0.00079 -0.00073 -0.00110
Cl17 -0.00001 -0.00001 0.03095
Cl18 -0.00001 -0.00001 -0.03109
Cl19 0.05634 0.01609 0.00021
Cl20 -0.05535 0.01755 -0.00107
Cl21 -0.00140 0.00055 -0.00004
Cl22 0.00066 0.00067 0.00090
Cl23 -0.00001 -0.00001 0.02188
Cl24 -0.00001 -0.00001 -0.00211
Cl25 0.05394 0.01726 0.00124
Cl26 0.05634 -0.01609 0.00021
Cl27 0.00079 -0.00073 -0.00110
Cl28 -0.00140 -0.00055 -0.00004
Cl29 -0.00001 -0.00001 0.00257
Cl30 -0.00001 -0.00001 -0.02253
Cl31 -0.05535 -0.01754 -0.00107
Cl32 0.05393 -0.01727 0.00124
Cl33 0.00066 -0.00067 0.00090
Cl34 0.00079 0.00073 -0.00110
Cl35 -0.00001 -0.00001 0.03095
Cl36 -0.00001 -0.00001 -0.03109
Ca1 0.00000 0.00000 0.00005
Ca2 0.00000 0.00000 0.00005
Sr1 0.00000 0.00000 0.00132
Sr2 0.00000 0.00000 0.00132
Cs1 -0.00001 -0.00001 0.00833
Cs2 -0.00001 -0.00001 -0.00199
Cs3 -0.00001 -0.00001 0.00124
Cs4 -0.00001 -0.00001 -0.00995
Cs5 -0.00001 -0.00001 0.01063
Cs6 -0.00001 -0.00001 -0.00862
Cs7 -0.00001 -0.00001 0.00833
Cs8 -0.00001 -0.00001 -0.00199
Cs9 -0.00001 -0.00001 0.00124
Cs10 -0.00001 -0.00001 -0.00995
Cs11 -0.00001 -0.00001 0.01063
Cs12 -0.00001 -0.00001 -0.00862
Eu1 0.00000 0.00000 -0.00147
Eu2 0.00000 0.00000 -0.00147
Hg1 0.00000 0.00000 -0.00319
Hg2 0.00000 0.00000 0.00347
Hg3 0.00000 0.00000 -0.00319
Hg4 0.00000 0.00000 0.00347
Pb1 0.00000 0.00000 0.00009
Pb2 0.00000 0.00000 0.00009

strain yy +1%
stress 0.2439 0.4742 0.1546 0.0000 0.0000 0.0000
Cl1 -0.01180 -0.05036 0.00016
Cl2 0.01380 -0.04938 0.00121
Cl3 0.00039 -0.00122 0.00004
Cl4 -0.00021 -0.00026 0.00060
Cl5 -0.00001 0.00000 -0.02360
Cl6 -0.00001 0.00000 0.00300
Cl7 -0.01356 -0.04811 -0.00088
Cl8 -0.01180 0.05036 0.00016
Cl9 -0.00034 0.00024 -0.00089
Cl10 0.00039 0.00122 0.00004
Cl11 -0.00001 0.00000 -0.00243
Cl12 -0.00001 0.00000 0.02252
Cl13 0.01380 0.04938 0.00121
Cl14 -0.01356 0.04811 -0.00088
Cl15 -0.00021 0.00026 0.00060
Cl16 -0.00034 -0.00024 -0.00089
Cl17 -0.00001 0.00000 -0.02605
Cl18 -0.00001 0.00000 0.02591
Cl19 0.01180 0.05036 0.00016
Cl20 -0.01380 0.04938 0.00121
Cl21 -0.00039 0.00122 0.00004
Cl22 0.00021 0.00026 0.00060
Cl23 -0.00001 0.00000 -0.02360
Cl24 -0.00001 0.00000 0.00300
Cl25 0.01356 0.04811 -0.00088
Cl26 0.01180 -0.05036 0.00016
Cl27 0.00034 -0.00024 -0.00089
Cl28 -0.00040 -0.00122 0.00004
Cl29 -0.00001 0.00000 -0.00243
Cl30 -0.00001 0.00000 0.02252
Cl31 -0.01380 -0.04938 0.00121
Cl32 0.01356 -0.04811 -0.00088
Cl33 0.00021 -0.00026 0.00060
Cl34 0.00034 0.00024 -0.00089
Cl35 -0.00001 0.00000 -0.02605
Cl36 -0.00001 0.00000 0.02591
Ca1 0.00000 0.00000 0.00006
Ca2 0.00000 0.00000 0.00006
Sr1 0.00000 0.00000 -0.00079
Sr2 0.00000 0.00000 -0.00078
Cs1 -0.00001 0.00000 -0.00760
Cs2 -0.00001 0.00000 0.00094
Cs3 -0.00001 0.00000 -0.00185
Cs4 -0.00001 0.00000 0.00614
Cs5 -0.00001 0.00000 -0.00654
Cs6 -0.00001 0.00000 0.00860
Cs7 -0.00001 0.00000 -0.00760
Cs8 -0.00001 0.00000 0.00094
Cs9 -0.00001 0.00000 -0.00185
Cs10 -0.00001 0.00000 0.00614
Cs11 -0.00001 0.00000 -0.00654
Cs12 -0.00001 0.00000 0.00860
Eu1 0.00000 -0.00001 0.00022
Eu2 0.00000 -0.00001 0.00022
Hg1 0.00000 0.00000 -0.00124
Hg2 0.00000 0.00000 0.00179
Hg3 0.00000 0.00000 -0.00124
Hg4 0.00000 0.00000 0.00179
Pb1 0.00000 0.00000 0.00028
Pb2 0.00000 0.00000 0.00028

strain yy -1%
stress -0.2612 -0.5104 -0.1649 0.0000 0.0000 0.0000
Cl1 0.01609 0.05634 0.00021
Cl2 -0.01754 0.05535 -0.00106
Cl3 -0.00055 0.00140 -0.00005
Cl4 -0.00064 -0.00072 0.00090
Cl5 -0.00001 -0.00001 0.02188
Cl6 -0.00001 -0.00001 -0.00212
Cl7 0.01728 0.05395 0.00124
Cl8 0.01609 -0.05634 0.00021
Cl9 -0.00075 0.00075 -0.00110
Cl10 -0.00055 -0.00140 -0.00005
Cl11 -0.00001 -0.00001 0.00257
Cl12 -0.00001 -0.00001 -0.02254
Cl13 -0.01754 -0.05535 -0.00106
Cl14 0.01728 -0.05395 0.00124
Cl15 -0.00064 0.00072 0.00090
Cl16 -0.00075 -0.00075 -0.00110
Cl17 -0.00001 -0.00001 0.03096
Cl18 -0.00001 -0.00001 -0.03109
Cl19 -0.01609 -0.05634 0.00021
Cl20 0.01754 -0.05535 -0.00106
Cl21 0.00055 -0.00140 -0.00005
Cl22 0.00064 0.00072 0.00090
Cl23 -0.00001 -0.00001 0.02188
Cl24 -0.00001 -0.00001 -0.00212
Cl25 -0.01728 -0.05395 0.00124
Cl26 -0.01609 0.05634 0.00021
Cl27 0.00075 -0.00075 -0.00110
Cl28 0.00055 0.00140 -0.00005
Cl29 -0.00001 -0.00001 0.00257
Cl30 -0.00001 -0.00001 -0.02254
Cl31 0.01754 0.05535 -0.00106
Cl32 -0.01727 0.05395 0.00124
Cl33 0.00064 -0.00072 0.00090
Cl34 0.00076 0.00075 -0.00110
Cl35 -0.00001 -0.00001 0.03096
Cl36 -0.00001 -0.00001 -0.03109
Ca1 0.00000 0.00000 0.00005
Ca2 0.00000 0.00000 0.00006
Sr1 0.00000 0.00000 0.00131
Sr2 0.00000 0.00000 0.00131
Cs1 -0.00001 -0.00001 0.00833
Cs2 -0.00001 -0.00001 -0.00198
Cs3 -0.00001 -0.00001 0.00124
Cs4 -0.00001 -0.00001 -0.00995
Cs5 -0.00001 -0.00001 0.01063
Cs6 -0.00001 -0.00001 -0.00862
Cs7 -0.00001 -0.00001 0.00833
Cs8 -0.00001 -0.00001 -0.00198
Cs9 -0.00001 -0.00001 0.00124
Cs10 -0.00001 -0.00001 -0.00995
Cs11 -0.00001 -0.00001 0.01063
Cs12 -0.00001 -0.00001 -0.00862
Eu1 0.00000 0.00000 -0.00146
Eu2 0.00000 0.00000 -0.00146
Hg1 0.00000 0.00000 -0.00319
Hg2 0.00000 0.00000 0.00347
Hg3 0.00000 0.00000 -0.00319
Hg4 0.00000 0.00000 0.00347
Pb1 0.00000 0.00000 0.00011
Pb2 0.00000 0.00000 0.00011

strain zz +1%
stress 0.1561 0.1561 0.6113 0.0000 0.0000 0.0000
Cl1 -0.00702 0.00702 0.00014
Cl2 0.00796 0.00796 0.00027
Cl3 0.00036 0.00036 0.00009
Cl4 0.00010 0.00003 0.00067
Cl5 -0.00001 -0.00001 -0.01346
Cl6 -0.00001 -0.00001 0.01059
Cl7 -0.00756 0.00757 -0.00010
Cl8 -0.00702 -0.00702 0.00014
Cl9 0.00003 -0.00009 -0.00094
Cl10 0.00036 -0.00036 0.00009
Cl11 -0.00001 -0.00001 -0.01570
Cl12 -0.00001 -0.00001 0.01232
Cl13 0.00796 -0.00796 0.00027
Cl14 -0.00756 -0.00757 -0.00010
Cl15 0.00010 -0.00003 0.00067
Cl16 0.00003 0.00009 -0.00094
Cl17 -0.00001 -0.00001 -0.00866
Cl18 -0.00001 -0.00001 0.01402
Cl19 0.00702 -0.00702 0.00014
Cl20 -0.00796 -0.00795 0.00027
Cl21 -0.00036 -0.00036 0.00009
Cl22 -0.00010 -0.00003 0.00067
Cl23 -0.00001 -0.00001 -0.01346
Cl24 -0.00001 -0.00001 0.01059
Cl25 0.00756 -0.00757 -0.00010
Cl26 0.00702 0.00702 0.00014
Cl27 -0.00003 0.00009 -0.00094
Cl28 -0.00036 0.00036 0.00009
Cl29 -0.00001 -0.00001 -0.01570
Cl30 -0.00001 -0.00001 0.01232
Cl31 -0.00796 0.00796 0.00027
Cl32 0.00756 0.00757 -0.00010
Cl33 -0.00010 0.00003 0.00067
Cl34 -0.00003 -0.00009 -0.00094
Cl35 -0.00001 -0.00001 -0.00866
Cl36 -0.00001 -0.00001 0.01402
Ca1 0.00000 0.00000 0.00057
Ca2 0.00000 0.00000 0.00057
Sr1 0.00000 0.00000 -0.00565
Sr2 0.00000 0.00000 -0.00565
Cs1 -0.00001 -0.00001 0.00971
Cs2 -0.00001 -0.00001 -0.01145
Cs3 -0.00001 -0.00001 0.01034
Cs4 -0.00001 -0.00001 -0.01118
Cs5 -0.00001 -0.00001 0.01112
Cs6 -0.00001 -0.00001 -0.00875
Cs7 -0.00001 -0.00001 0.00971
Cs8 -0.00001 -0.00001 -0.01145
Cs9 -0.00001 -0.00001 0.01034
Cs10 -0.00001 -0.00001 -0.01118
Cs11 -0.00001 -0.00001 0.01112
Cs12 -0.00001 -0.00001 -0.00875
Eu1 0.00000 0.00000 0.00535
Eu2 0.00000 0.00000 0.00535
Hg1 0.00000 0.00000 -0.00285
Hg2 0.00000 0.00000 0.00302
Hg3 0.00000 0.00000 -0.00285
Hg4 0.00000 0.00000 0.00302
Pb1 0.00000 0.00000 0.00041
Pb2 0.00000 0.00000 0.00041

strain zz -1%
stress -0.1635 -0.1635 -0.6866 0.0000 0.0000 0.0000
Cl1 0.00886 -0.00886 0.00023
Cl2 -0.00950 -0.00950 -0.00005
Cl3 -0.00043 -0.00043 -0.00011
Cl4 -0.00097 -0.00102 0.00084
Cl5 -0.00001 -0.00001 0.01175
Cl6 -0.00001 -0.00001 -0.01006
Cl7 0.00913 -0.00912 0.00040
Cl8 0.00886 0.00886 0.00023
Cl9 -0.00112 0.00109 -0.00106
Cl10 -0.00043 0.00043 -0.00011
Cl11 -0.00001 -0.00001 0.01690
Cl12 -0.00001 -0.00001 -0.01231
Cl13 -0.00950 0.00951 -0.00005
Cl14 0.00913 0.00912 0.00040
Cl15 -0.00097 0.00102 0.00084
Cl16 -0.00112 -0.00109 -0.00106
Cl17 -0.00001 -0.00001 0.01329
Cl18 -0.00001 -0.00001 -0.01955
Cl19 -0.00886 0.00886 0.00023
Cl20 0.00950 0.00951 -0.00005
Cl21 0.00043 0.00043 -0.00011
Cl22 0.00097 0.00102 0.00084
Cl23 -0.00001 -0.00001 0.01175
Cl24 -0.00001 -0.00001 -0.01006
Cl25 -0.00913 0.00912 0.00040
Cl26 -0.00886 -0.00886 0.00023
Cl27 0.00112 -0.00109 -0.00106
Cl28 0.00043 -0.00043 -0.00011
Cl29 -0.00001 -0.00001 0.01690
Cl30 -0.00001 -0.00001 -0.01231
Cl31 0.00950 -0.00951 -0.00005
Cl32 -0.00913 -0.00912 0.00040
Cl33 0.00097 -0.00102 0.00084
Cl34 0.00112 0.00109 -0.00106
Cl35 -0.00001 -0.00001 0.01329
Cl36 -0.00001 -0.00001 -0.01955
Ca1 0.00000 0.00000 -0.00038
Ca2 0.00000 0.00000 -0.00038
Sr1 0.00000 0.00000 0.00735
Sr2 0.00000 0.00000 0.00735
Cs1 -0.00001 -0.00001 -0.01100
Cs2 -0.00001 -0.00001 0.01215
Cs3 -0.00001 -0.00001 -0.01270
Cs4 -0.00001 -0.00001 0.00939
Cs5 -0.00001 -0.00001 -0.00893
Cs6 -0.00001 -0.00001 0.01061
Cs7 -0.00001 -0.00001 -0.01100
Cs8 -0.00001 -0.00001 0.01215
Cs9 -0.00001 -0.00001 -0.01270
Cs10 -0.00001 -0.00001 0.00939
Cs11 -0.00001 -0.00001 -0.00893
Cs12 -0.00001 -0.00001 0.01061
Eu1 0.00000 0.00000 -0.00775
Eu2 0.00000 0.00000 -0.00775
Hg1 0.00000 0.00000 -0.00137
Hg2 0.00000 0.00000 0.00205
Hg3 0.00000 0.00000 -0.00137
Hg4 0.00000 0.00000 0.00205
Pb1 0.00000 0.00000 -0.00005
Pb2 0.00000 0.00000 -0.00005

strain yz +2%
stress -0.0008 -0.0012 -0.0078 0.2181 0.0000 0.0000
Cl1 0.00111 -0.00053 0.01809
Cl2 -0.00118 0.00055 0.01680
Cl3 -0.00018 0.00005 0.00058
Cl4 -0.00063 -0.00088 0.00098
Cl5 0.00057 -0.01326 -0.00089
Cl6 -0.00090 0.00850 0.00023
Cl7 0.00056 -0.00135 0.01643
Cl8 0.00102 0.00052 -0.01770
Cl9 -0.00074 0.00090 -0.00109
Cl10 0.00010 0.00009 -0.00058
Cl11 0.00090 -0.00913 0.00026
Cl12 -0.00076 0.01308 0.00002
Cl13 -0.00061 0.00134 -0.01670
Cl14 0.00122 -0.00055 -0.01602
Cl15 -0.00022 0.00009 0.00051
Cl16 -0.00036 -0.00008 -0.00089
Cl17 -0.00078 -0.01202 0.00227
Cl18 -0.00097 0.01265 -0.00239
Cl19 -0.00102 0.00052 -0.01770
Cl20 0.00061 0.00134 -0.01670
Cl21 -0.00010 0.00009 -0.00058
Cl22 0.00022 0.00009 0.00051
Cl23 -0.00058 -0.01326 -0.00089
Cl24 0.00088 0.00850 0.00023
Cl25 -0.00121 -0.00054 -0.01602
Cl26 -0.00111 -0.00053 0.01809
Cl27 0.00036 -0.00008 -0.00089
Cl28 0.00018 0.00005 0.00058
Cl29 -0.00092 -0.00913 0.00026
Cl30 0.00074 0.01308 0.00002
Cl31 0.00118 0.00055 0.01680
Cl32 -0.00056 -0.00135 0.01643
Cl33 0.00063 -0.00088 0.00098
Cl34 0.00074 0.00090 -0.00109
Cl35 0.00076 -0.01202 0.00227
Cl36 0.00095 0.01265 -0.00239
Ca1 0.00000 -0.00006 0.00008
Ca2 0.00000 -0.00006 0.00007
Sr1 -0.00040 -0.00117 0.00020
Sr2 0.00040 -0.00117 0.00021
Cs1 0.01076 -0.00789 0.00057
Cs2 -0.01262 0.00438 -0.00049
Cs3 0.01224 -0.00433 -0.00031
Cs4 -0.01069 0.00800 -0.00211
Cs5 -0.01004 -0.00629 0.00220
Cs6 -0.00968 0.00615 -0.00020
Cs7 -0.01077 -0.00789 0.00057
Cs8 0.01261 0.00438 -0.00049
Cs9 -0.01226 -0.00433 -0.00031
Cs10 0.01067 0.00800 -0.00211
Cs11 0.01003 -0.00629 0.00220
Cs12 0.00967 0.00615 -0.00020
Eu1 -0.00037 0.00126 -0.00055
Eu2 0.00036 0.00126 -0.00055
Hg1 0.00115 0.00002 -0.00220
Hg2 0.00115 -0.00011 0.00260
Hg3 -0.00115 0.00002 -0.00220
Hg4 -0.00115 -0.00011 0.00260
Pb1 -0.00002 0.00002 0.00020
Pb2 0.00002 0.00002 0.00020

strain yz -2%
stress -0.0008 -0.0012 -0.0078 -0.2181 0.0000 0.0000
Cl1 0.00102 -0.00052 -0.01770
Cl2 -0.00061 -0.00134 -0.01670
Cl3 0.00010 -0.00009 -0.00058
Cl4 -0.00022 -0.00009 0.00051
Cl5 -0.00058 0.01325 -0.00089
Cl6 0.00088 -0.00851 0.00023
Cl7 0.00122 0.00055 -0.01602
Cl8 0.00111 0.00053 0.01808
Cl9 -0.00036 0.00008 -0.00089
Cl10 -0.00018 -0.00005 0.00058
Cl11 -0.00092 0.00912 0.00027
Cl12 0.00074 -0.01309 0.00001
Cl13 -0.00118 -0.00055 0.01680
Cl14 0.00056 0.00135 0.01643
Cl15 -0.00063 0.00088 0.00097
Cl16 -0.00074 -0.00090 -0.00110
Cl17 0.00076 0.01201 0.00227
Cl18 0.00095 -0.01266 -0.00239
Cl19 -0.00111 0.00053 0.01809
Cl20 0.00118 -0.00055 0.01680
Cl21 0.00018 -0.00005 0.00058
Cl22 0.00063 0.00088 0.00097
Cl23 0.00057 0.01325 -0.00089
Cl24 -0.00090 -0.00851 0.00023
Cl25 -0.00057 0.00135 0.01643
Cl26 -0.00102 -0.00052 -0.01770
Cl27 0.00074 -0.00090 -0.00110
Cl28 -0.00010 -0.00009 -0.00058
Cl29 0.00090 0.00912 0.00027
Cl30 -0.00076 -0.01309 0.00001
Cl31 0.00061 -0.00134 -0.01670
Cl32 -0.00122 0.00054 -0.01602
Cl33 0.00022 -0.00009 0.00051
Cl34 0.00036 0.00008 -0.00089
Cl35 -0.00078 0.01201 0.00227
Cl36 -0.00097 -0.01266 -0.00239
Ca1 0.00000 0.00006 0.00007
Ca2 0.00000 0.00006 0.00008
Sr1 0.00040 0.00117 0.00021
Sr2 -0.00040 0.00117 0.00020
Cs1 -0.01078 0.00788 0.00056
Cs2 0.01261 -0.00439 -0.00049
Cs3 -0.01226 0.00432 -0.00031
Cs4 0.01067 -0.00801 -0.00211
Cs5 0.01003 0.00628 0.00220
Cs6 0.00967 -0.00616 -0.00020
Cs7 0.01076 0.00788 0.00056
Cs8 -0.01262 -0.00439 -0.00049
Cs9 0.01224 0.00432 -0.00031
Cs10 -0.01069 -0.00801 -0.00211
Cs11 -0.01004 0.00628 0.00220
Cs12 -0.00969 -0.00616 -0.00020
Eu1 0.00036 -0.00126 -0.00056
Eu2 -0.00036 -0.00126 -0.00056
Hg1 -0.00115 -0.00002 -0.00220
Hg2 -0.00115 0.00011 0.00261
Hg3 0.00115 -0.00002 -0.00220
Hg4 0.00115 0.00011 0.00261
Pb1 0.00002 -0.00002 0.00020
Pb2 -0.00002 -0.00002 0.00020

strain xz +2%
stress -0.0012 -0.0008 -0.0078 0.0000 0.2181 0.0000
Cl1 0.00052 -0.00102 -0.01770
Cl2 0.00055 -0.00118 0.01680
Cl3 0.00005 -0.00018 0.00058
Cl4 -0.00082 -0.00071 0.00082
Cl5 -0.01326 -0.00075 -0.00090
Cl6 0.00849 0.00088 0.00023
Cl7 -0.00054 -0.00121 -0.01602
Cl8 0.00052 0.00102 -0.01770
Cl9 -0.00013 0.00031 -0.00075
Cl10 0.00005 0.00018 0.00058
Cl11 -0.00914 -0.00091 0.00027
Cl12 0.01308 0.00056 0.00002
Cl13 0.00055 0.00118 0.01680
Cl14 -0.00054 0.00121 -0.01602
Cl15 -0.00082 0.00071 0.00082
Cl16 -0.00013 -0.00031 -0.00075
Cl17 -0.01203 0.00096 0.00227
Cl18 0.01265 0.00078 -0.00239
Cl19 -0.00053 0.00110 0.01809
Cl20 0.00134 0.00061 -0.01671
Cl21 0.00009 -0.00010 -0.00058
Cl22 0.00003 0.00029 0.00066
Cl23 -0.01326 0.00074 -0.00090
Cl24 0.00849 -0.00090 0.00023
Cl25 -0.00136 0.00055 0.01642
Cl26 -0.00053 -0.00110 0.01809
Cl27 0.00094 -0.00067 -0.00123
Cl28 0.00009 0.00010 -0.00058
Cl29 -0.00914 0.00090 0.00027
Cl30 0.01308 -0.00057 0.00002
Cl31 0.00134 -0.00061 -0.01671
Cl32 -0.00136 -0.00055 0.01642
Cl33 0.00003 -0.00029 0.00066
Cl34 0.00094 0.00067 -0.00123
Cl35 -0.01203 -0.00097 0.00227
Cl36 0.01265 -0.00079 -0.00239
Ca1 -0.00006 0.00000 0.00008
Ca2 -0.00006 0.00000 0.00008
Sr1 -0.00117 0.00039 0.00021
Sr2 -0.00117 -0.00039 0.00021
Cs1 -0.00789 0.01075 0.00056
Cs2 0.00437 -0.01262 -0.00050
Cs3 -0.00433 0.01224 -0.00030
Cs4 0.00800 -0.01070 -0.00211
Cs5 -0.00629 -0.01002 0.00220
Cs6 0.00615 -0.00970 -0.00019
Cs7 -0.00789 -0.01076 0.00056
Cs8 0.00437 0.01261 -0.00050
Cs9 -0.00433 -0.01225 -0.00030
Cs10 0.00800 0.01069 -0.00211
Cs11 -0.00629 0.01001 0.00220
Cs12 0.00615 0.00969 -0.00019
Eu1 0.00126 0.00037 -0.00056
Eu2 0.00126 -0.00037 -0.00056
Hg1 0.00003 -0.00115 -0.00219
Hg2 -0.00010 -0.00115 0.00261
Hg3 0.00003 0.00115 -0.00219
Hg4 -0.00010 0.00115 0.00261
Pb1 0.00002 -0.00001 0.00020
Pb2 0.00002 0.00001 0.00020

strain xz -2%
stress -0.0012 -0.0008 -0.0078 0.0000 -0.2181 0.0000
Cl1 0.00053 -0.00110 0.01809
Cl2 -0.00134 -0.00061 -0.01671
Cl3 -0.00009 0.00010 -0.00058
Cl4 -0.00003 -0.00029 0.00066
Cl5 0.01325 0.00074 -0.00089
Cl6 -0.00851 -0.00090 0.00023
Cl7 0.00136 -0.00055 0.01642
Cl8 0.00053 0.00110 0.01809
Cl9 -0.00094 0.00067 -0.00123
Cl10 -0.00009 -0.00010 -0.00058
Cl11 0.00912 0.00090 0.00026
Cl12 -0.01309 -0.00057 0.00002
Cl13 -0.00134 0.00061 -0.01671
Cl14 0.00136 0.00055 0.01642
Cl15 -0.00003 0.00029 0.00066
Cl16 -0.00094 -0.00067 -0.00123
Cl17 0.01201 -0.00097 0.00227
Cl18 -0.01266 -0.00079 -0.00239
Cl19 -0.00052 0.00102 -0.01770
Cl20 -0.00055 0.00118 0.01680
Cl21 -0.00005 0.00018 0.00058
Cl22 0.00082 0.00071 0.00082
Cl23 0.01325 -0.00075 -0.00089
Cl24 -0.00851 0.00088 0.00023
Cl25 0.00054 0.00121 -0.01602
Cl26 -0.00052 -0.00102 -0.01770
Cl27 0.00013 -0.00031 -0.00075
Cl28 -0.00005 -0.00018 0.00058
Cl29 0.00912 -0.00091 0.00026
Cl30 -0.01309 0.00056 0.00002
Cl31 -0.00055 -0.00118 0.01680
Cl32 0.00054 -0.00121 -0.01602
Cl33 0.00082 -0.00071 0.00082
Cl34 0.00013 0.00031 -0.00075
Cl35 0.01201 0.00096 0.00227
Cl36 -0.01266 0.00078 -0.00239
Ca1 0.00006 0.00000 0.00008
Ca2 0.00006 0.00000 0.00008
Sr1 0.00117 -0.00039 0.00020
Sr2 0.00117 0.00039 0.00020
Cs1 0.00788 -0.01076 0.00056
Cs2 -0.00439 0.01261 -0.00050
Cs3 0.00432 -0.01225 -0.00031
Cs4 -0.00801 0.01069 -0.00211
Cs5 0.00628 0.01001 0.00220
Cs6 -0.00616 0.00969 -0.00019
Cs7 0.00788 0.01075 0.00056
Cs8 -0.00439 -0.01262 -0.00050
Cs9 0.00432 0.01224 -0.00031
Cs10 -0.00801 -0.01070 -0.00211
Cs11 0.00628 -0.01002 0.00220
Cs12 -0.00616 -0.00970 -0.00019
Eu1 -0.00126 -0.00037 -0.00056
Eu2 -0.00127 0.00037 -0.00056
Hg1 -0.00003 0.00115 -0.00220
Hg2 0.00010 0.00115 0.00261
Hg3 -0.00003 -0.00115 -0.00220
Hg4 0.00010 -0.00115 0.00261
Pb1 -0.00003 0.00001 0.00021
Pb2 -0.00002 -0.00001 0.00021

strain xy +2%
stress -0.0210 -0.0210 -0.0077 0.0000 0.0000 0.4286
Cl1 0.04228 -0.04228 0.00021
Cl2 0.04373 0.04377 -0.00092
Cl3 0.00039 0.00039 -0.00018
Cl4 -0.00010 -0.00008 0.00058
Cl5 -0.00001 -0.00001 -0.00012
Cl6 -0.00001 -0.00001 0.00026
Cl7 0.04059 -0.04055 -0.00069
Cl8 -0.04521 -0.04520 0.00018
Cl9 -0.00104 0.00097 -0.00110
Cl10 -0.00014 0.00014 0.00016
Cl11 -0.00001 -0.00001 0.00021
Cl12 -0.00001 -0.00001 -0.00207
Cl13 -0.04051 0.04056 0.00100
Cl14 -0.04354 -0.04351 0.00111
Cl15 -0.00085 0.00095 0.00093
Cl16 -0.00011 -0.00012 -0.00091
Cl17 -0.00001 -0.00001 0.00456
Cl18 -0.00001 -0.00001 -0.00465
Cl19 -0.04228 0.04228 0.00021
Cl20 -0.04373 -0.04377 -0.00092
Cl21 -0.00039 -0.00039 -0.00018
Cl22 0.00010 0.00008 0.00058
Cl23 -0.00001 -0.00001 0.00116
Cl24 -0.00001 -0.00001 0.00030
Cl25 -0.04059 0.04055 -0.00069
Cl26 0.04521 0.04520 0.00018
Cl27 0.00104 -0.00097 -0.00110
Cl28 0.00014 -0.00014 0.00016
Cl29 -0.00001 -0.00001 0.00024
Cl30 -0.00001 -0.00001 -0.00070
Cl31 0.04051 -0.04056 0.00100
Cl32 0.04354 0.04351 0.00111
Cl33 0.00085 -0.00095 0.00093
Cl34 0.00011 0.00012 -0.00091
Cl35 -0.00001 -0.00001 0.00338
Cl36 -0.00001 -0.00001 -0.00357
Ca1 0.00000 0.00000 0.00009
Ca2 0.00000 0.00000 0.00007
Sr1 0.00000 0.00000 0.00027
Sr2 0.00000 0.00000 0.00013
Cs1 -0.00001 -0.00001 0.00820
Cs2 -0.00001 -0.00001 -0.01163
Cs3 -0.00001 -0.00001 0.01049
Cs4 -0.00001 -0.00001 -0.00967
Cs5 -0.00001 -0.00001 -0.00490
Cs6 -0.00001 -0.00001 -0.00852
Cs7 -0.00001 -0.00001 -0.00562
Cs8 -0.00001 -0.00001 0.00943
Cs9 -0.00001 -0.00001 -0.00993
Cs10 -0.00001 -0.00001 0.00401
Cs11 -0.00001 -0.00001 0.01082
Cs12 -0.00001 -0.00001 0.00665
Eu1 0.00000 0.00000 -0.00062
Eu2 0.00000 0.00000 -0.00046
Hg1 0.00000 0.00000 -0.00221
Hg2 0.00000 0.00000 0.00261
Hg3 0.00000 0.00000 -0.00229
Hg4 0.00000 0.00000 0.00269
Pb1 0.00000 0.00000 0.00041
Pb2 0.00000 0.00000 -0.00002

strain xy -2%
stress -0.0210 -0.0210 -0.0077 0.0000 0.0000 -0.4286
Cl1 -0.04520 0.04520 0.00018
Cl2 -0.04052 -0.04056 0.00100
Cl3 -0.00014 -0.00014 0.00016
Cl4 -0.00085 -0.00095 0.00093
Cl5 -0.00001 -0.00001 0.00116
Cl6 -0.00001 -0.00001 0.00031
Cl7 -0.04353 0.04351 0.00111
Cl8 0.04229 0.04228 0.00021
Cl9 -0.00011 0.00012 -0.00091
Cl10 0.00039 -0.00039 -0.00018
Cl11 -0.00001 -0.00001 0.00024
Cl12 -0.00001 -0.00001 -0.00069
Cl13 0.04373 -0.04377 -0.00093
Cl14 0.04060 0.04055 -0.00069
Cl15 -0.00010 0.00008 0.00058
Cl16 -0.00104 -0.00097 -0.00110
Cl17 -0.00001 -0.00001 0.00338
Cl18 -0.00001 -0.00001 -0.00358
Cl19 0.04520 -0.04520 0.00018
Cl20 0.04052 0.04056 0.00100
Cl21 0.00014 0.00014 0.00016
Cl22 0.00085 0.00095 0.00093
Cl23 -0.00001 -0.00001 -0.00012
Cl24 -0.00001 -0.00001 0.00026
Cl25 0.04353 -0.04351 0.00111
Cl26 -0.04229 -0.04228 0.00021
Cl27 0.00011 -0.00012 -0.00091
Cl28 -0.00039 0.00039 -0.00018
Cl29 -0.00001 -0.00001 0.00021
Cl30 -0.00001 -0.00001 -0.00207
Cl31 -0.04373 0.04377 -0.00093
Cl32 -0.04059 -0.04055 -0.00069
Cl33 0.00010 -0.00008 0.00058
Cl34 0.00104 0.00097 -0.00110
Cl35 -0.00001 -0.00001 0.00455
Cl36 -0.00001 -0.00001 -0.00465
Ca1 0.00000 0.00000 0.00007
Ca2 0.00000 0.00000 0.00009
Sr1 0.00000 0.00000 0.00013
Sr2 0.00000 0.00000 0.00027
Cs1 -0.00001 -0.00001 -0.00562
Cs2 -0.00001 -0.00001 0.00943
Cs3 -0.00001 -0.00001 -0.00993
Cs4 -0.00001 -0.00001 0.00401
Cs5 -0.00001 -0.00001 0.01082
Cs6 -0.00001 -0.00001 0.00665
Cs7 -0.00001 -0.00001 0.00820
Cs8 -0.00001 -0.00001 -0.01163
Cs9 -0.00001 -0.00001 0.01049
Cs10 -0.00001 -0.00001 -0.00967
Cs11 -0.00001 -0.00001 -0.00490
Cs12 -0.00001 -0.00001 -0.00852
Eu1 0.00000 0.00000 -0.00046
Eu2 0.00000 0.00000 -0.00062
Hg1 0.00000 0.00000 -0.00229
Hg2 0.00000 0.00000 0.00270
Hg3 0.00000 0.00000 -0.00221
Hg4 0.00000 0.00000 0.00261
Pb1 0.00000 0.00000 -0.00002
Pb2 0.00000 0.00000 0.00041
```

### The squeezed cell

Its vectors, as rows in Å, are:

```
 7.5959  -0.0001   0.0000
 0.0001   7.5959   0.0000
 0.0000   0.0000  32.8505
```

It returned this stress in GPa, positive in tension:

```
-0.3468   0.0000   0.0000
 0.0000  -0.3468   0.0000
 0.0000   0.0000  -0.3499
```

So its pressure is +0.3481 GPa from the relaxed cell's -0.0003, at a volume -1.20% from it. The largest force left on an atom is 2.6 meV/Å. Its displaced cells returned these forces in eV/Å, with the shifts in Å:

```
at rest
Cl1 0.00085 -0.00085 0.00020
Cl2 -0.00064 -0.00064 0.00018
Cl3 -0.00001 -0.00003 0.00001
Cl4 -0.00032 -0.00039 0.00072
Cl5 -0.00001 -0.00001 -0.00151
Cl6 -0.00001 -0.00001 0.00052
Cl7 0.00065 -0.00063 0.00006
Cl8 0.00085 0.00085 0.00020
Cl9 -0.00043 0.00038 -0.00097
Cl10 -0.00001 0.00003 0.00001
Cl11 -0.00001 -0.00001 -0.00005
Cl12 -0.00001 -0.00001 0.00068
Cl13 -0.00064 0.00064 0.00018
Cl14 0.00065 0.00063 0.00006
Cl15 -0.00032 0.00039 0.00072
Cl16 -0.00043 -0.00037 -0.00097
Cl17 -0.00001 -0.00001 0.00163
Cl18 -0.00001 -0.00001 -0.00174
Cl19 -0.00085 0.00085 0.00020
Cl20 0.00064 0.00064 0.00018
Cl21 0.00001 0.00003 0.00001
Cl22 0.00032 0.00039 0.00072
Cl23 -0.00001 -0.00001 -0.00151
Cl24 -0.00001 -0.00001 0.00052
Cl25 -0.00065 0.00063 0.00006
Cl26 -0.00085 -0.00085 0.00020
Cl27 0.00043 -0.00037 -0.00097
Cl28 0.00001 -0.00003 0.00001
Cl29 -0.00001 -0.00001 -0.00005
Cl30 -0.00001 -0.00001 0.00068
Cl31 0.00064 -0.00064 0.00018
Cl32 -0.00065 -0.00063 0.00006
Cl33 0.00032 -0.00039 0.00072
Cl34 0.00043 0.00038 -0.00097
Cl35 -0.00001 -0.00001 0.00163
Cl36 -0.00001 -0.00001 -0.00174
Ca1 0.00000 0.00000 0.00007
Ca2 0.00000 0.00000 0.00007
Sr1 0.00000 0.00000 0.00007
Sr2 0.00000 0.00000 0.00007
Cs1 -0.00001 -0.00001 -0.00018
Cs2 -0.00001 -0.00001 -0.00041
Cs3 -0.00001 -0.00001 -0.00044
Cs4 -0.00001 -0.00001 -0.00136
Cs5 -0.00001 -0.00001 0.00142
Cs6 -0.00001 -0.00001 0.00063
Cs7 -0.00001 -0.00001 -0.00018
Cs8 -0.00001 -0.00001 -0.00041
Cs9 -0.00001 -0.00001 -0.00044
Cs10 -0.00001 -0.00001 -0.00136
Cs11 -0.00001 -0.00001 0.00142
Cs12 -0.00001 -0.00001 0.00063
Eu1 0.00000 0.00000 -0.00043
Eu2 0.00000 0.00000 -0.00043
Hg1 0.00000 0.00000 -0.00222
Hg2 0.00000 0.00000 0.00262
Hg3 0.00000 0.00000 -0.00222
Hg4 0.00000 0.00000 0.00262
Pb1 0.00000 0.00000 0.00019
Pb2 0.00000 0.00000 0.00019

Cl1 moved by 0.01500 0.00000 0.00000
Cl1 -0.04431 -0.02490 0.00018
Cl2 -0.00064 -0.00063 0.00018
Cl3 -0.00001 -0.00003 0.00001
Cl4 0.00042 0.00003 0.00078
Cl5 0.00007 0.00032 0.00077
Cl6 -0.00001 -0.00001 0.00051
Cl7 0.00064 -0.00064 0.00007
Cl8 0.00627 -0.00140 0.00020
Cl9 0.00021 -0.00008 -0.00101
Cl10 -0.00002 0.00003 0.00001
Cl11 -0.00001 -0.00001 -0.00004
Cl12 0.00007 0.00032 -0.00160
Cl13 -0.00062 0.00065 0.00018
Cl14 0.00066 0.00062 0.00007
Cl15 -0.00101 0.00084 0.00076
Cl16 -0.00114 -0.00091 -0.00096
Cl17 -0.00001 -0.00001 0.00195
Cl18 -0.00001 0.00000 -0.00140
Cl19 0.02361 0.01667 0.00020
Cl20 0.00065 0.00063 0.00018
Cl21 0.00001 0.00003 0.00001
Cl22 -0.00039 -0.00014 0.00070
Cl23 0.00037 0.00020 -0.00523
Cl24 -0.00001 -0.00001 0.00053
Cl25 -0.00064 0.00064 0.00007
Cl26 -0.00581 0.00137 0.00020
Cl27 -0.00026 0.00007 -0.00102
Cl28 0.00001 -0.00003 0.00001
Cl29 -0.00001 -0.00001 -0.00005
Cl30 0.00038 0.00020 0.00441
Cl31 0.00062 -0.00065 0.00018
Cl32 -0.00066 -0.00062 0.00007
Cl33 0.00097 -0.00085 0.00075
Cl34 0.00117 0.00080 -0.00104
Cl35 -0.00001 -0.00001 0.00130
Cl36 -0.00001 -0.00001 -0.00206
Ca1 0.00000 0.00000 0.00007
Ca2 0.00000 0.00000 0.00006
Sr1 0.00000 0.00000 0.00003
Sr2 0.00000 0.00000 0.00010
Cs1 -0.00033 0.00026 0.00048
Cs2 -0.00001 -0.00001 -0.00040
Cs3 -0.00001 -0.00001 -0.00045
Cs4 -0.00033 0.00026 -0.00202
Cs5 -0.00001 0.00000 0.00142
Cs6 -0.00001 -0.00001 0.00059
Cs7 0.00109 -0.00065 0.00179
Cs8 -0.00001 -0.00001 -0.00040
Cs9 -0.00001 -0.00001 -0.00045
Cs10 0.00109 -0.00064 -0.00332
Cs11 -0.00001 -0.00001 0.00147
Cs12 -0.00001 0.00000 0.00064
Eu1 0.00000 0.00000 -0.00047
Eu2 0.00000 0.00000 -0.00039
Hg1 -0.00001 0.00001 -0.00113
Hg2 -0.00003 -0.00003 0.00410
Hg3 -0.00003 -0.00003 -0.00370
Hg4 -0.00001 0.00001 0.00153
Pb1 0.00257 -0.00056 0.00020
Pb2 0.01531 0.00880 0.00018

Cl1 moved by -0.01500 0.00000 0.00000
Cl1 0.04454 0.02251 0.00021
Cl2 -0.00063 -0.00065 0.00019
Cl3 -0.00001 -0.00003 0.00000
Cl4 -0.00105 -0.00081 0.00066
Cl5 -0.00008 -0.00033 -0.00378
Cl6 -0.00001 -0.00001 0.00053
Cl7 0.00066 -0.00062 0.00007
Cl8 -0.00458 0.00301 0.00019
Cl9 -0.00107 0.00083 -0.00094
Cl10 -0.00001 0.00003 0.00000
Cl11 -0.00001 -0.00001 -0.00005
Cl12 -0.00008 -0.00034 0.00296
Cl13 -0.00065 0.00063 0.00019
Cl14 0.00064 0.00064 0.00007
Cl15 0.00037 -0.00006 0.00067
Cl16 0.00027 0.00015 -0.00099
Cl17 -0.00001 -0.00001 0.00131
Cl18 -0.00001 -0.00001 -0.00207
Cl19 -0.02513 -0.01471 0.00019
Cl20 0.00063 0.00065 0.00019
Cl21 0.00001 0.00003 0.00000
Cl22 0.00102 0.00092 0.00073
Cl23 -0.00039 -0.00021 0.00217
Cl24 -0.00001 -0.00001 0.00051
Cl25 -0.00066 0.00062 0.00007
Cl26 0.00411 -0.00305 0.00019
Cl27 0.00112 -0.00082 -0.00093
Cl28 0.00001 -0.00003 0.00000
Cl29 -0.00001 -0.00001 -0.00004
Cl30 -0.00039 -0.00021 -0.00300
Cl31 0.00065 -0.00063 0.00019
Cl32 -0.00064 -0.00064 0.00007
Cl33 -0.00033 0.00007 0.00069
Cl34 -0.00029 -0.00004 -0.00091
Cl35 -0.00001 -0.00001 0.00196
Cl36 -0.00001 -0.00001 -0.00141
Ca1 0.00000 0.00000 0.00007
Ca2 0.00000 0.00000 0.00007
Sr1 0.00000 0.00000 0.00010
Sr2 0.00000 0.00000 0.00003
Cs1 0.00033 -0.00028 -0.00085
Cs2 -0.00001 -0.00001 -0.00040
Cs3 -0.00001 -0.00001 -0.00045
Cs4 0.00033 -0.00028 -0.00069
Cs5 -0.00001 -0.00001 0.00142
Cs6 -0.00001 0.00000 0.00068
Cs7 -0.00113 0.00067 -0.00222
Cs8 -0.00001 -0.00001 -0.00040
Cs9 -0.00001 -0.00001 -0.00045
Cs10 -0.00112 0.00066 0.00067
Cs11 -0.00001 0.00000 0.00137
Cs12 -0.00001 -0.00001 0.00063
Eu1 0.00000 0.00000 -0.00037
Eu2 0.00000 0.00000 -0.00045
Hg1 0.00001 -0.00001 -0.00330
Hg2 0.00003 0.00003 0.00115
Hg3 0.00003 0.00003 -0.00075
Hg4 0.00001 -0.00001 0.00370
Pb1 -0.00277 0.00012 0.00017
Pb2 -0.01382 -0.00792 0.00019

Cl1 moved by 0.00000 0.01500 0.00000
Cl1 -0.02251 -0.04455 0.00021
Cl2 -0.00065 -0.00063 0.00019
Cl3 -0.00001 -0.00003 0.00001
Cl4 0.00010 0.00034 0.00065
Cl5 0.00019 0.00037 0.00217
Cl6 -0.00001 -0.00001 0.00052
Cl7 0.00064 -0.00064 0.00007
Cl8 0.00305 -0.00410 0.00019
Cl9 0.00001 -0.00031 -0.00093
Cl10 -0.00002 0.00003 0.00001
Cl11 -0.00001 -0.00001 -0.00003
Cl12 0.00019 0.00037 -0.00301
Cl13 -0.00063 0.00065 0.00019
Cl14 0.00066 0.00062 0.00007
Cl15 -0.00078 0.00103 0.00068
Cl16 -0.00096 -0.00107 -0.00099
Cl17 -0.00001 -0.00001 0.00196
Cl18 -0.00001 -0.00001 -0.00142
Cl19 0.01471 0.02513 0.00019
Cl20 0.00065 0.00063 0.00019
Cl21 0.00001 0.00003 0.00001
Cl22 -0.00021 -0.00031 0.00073
Cl23 0.00032 0.00006 -0.00378
Cl24 -0.00001 -0.00001 0.00054
Cl25 -0.00064 0.00064 0.00007
Cl26 -0.00301 0.00458 0.00019
Cl27 -0.00003 0.00027 -0.00094
Cl28 0.00001 -0.00003 0.00001
Cl29 -0.00001 -0.00001 -0.00005
Cl30 0.00032 0.00006 0.00295
Cl31 0.00063 -0.00065 0.00019
Cl32 -0.00066 -0.00062 0.00007
Cl33 0.00076 -0.00108 0.00067
Cl34 0.00085 0.00110 -0.00091
Cl35 -0.00001 -0.00001 0.00131
Cl36 -0.00001 -0.00001 -0.00208
Ca1 0.00000 0.00000 0.00007
Ca2 0.00000 0.00000 0.00006
Sr1 0.00000 0.00000 0.00003
Sr2 0.00000 0.00000 0.00010
Cs1 0.00027 -0.00034 -0.00084
Cs2 -0.00001 -0.00001 -0.00040
Cs3 -0.00001 -0.00001 -0.00044
Cs4 0.00027 -0.00034 -0.00069
Cs5 -0.00001 -0.00001 0.00142
Cs6 -0.00001 0.00000 0.00068
Cs7 -0.00069 0.00111 -0.00222
Cs8 -0.00001 -0.00001 -0.00040
Cs9 -0.00001 -0.00001 -0.00044
Cs10 -0.00068 0.00111 0.00067
Cs11 -0.00001 0.00000 0.00137
Cs12 0.00000 -0.00001 0.00063
Eu1 0.00000 0.00000 -0.00045
Eu2 0.00000 0.00000 -0.00038
Hg1 -0.00003 -0.00003 -0.00075
Hg2 0.00001 -0.00001 0.00370
Hg3 0.00001 -0.00001 -0.00330
Hg4 -0.00003 -0.00003 0.00114
Pb1 0.00792 0.01382 0.00020
Pb2 -0.00013 0.00277 0.00018

Cl1 moved by 0.00000 -0.01500 0.00000
Cl1 0.02490 0.04430 0.00018
Cl2 -0.00062 -0.00065 0.00018
Cl3 -0.00001 -0.00003 0.00000
Cl4 -0.00074 -0.00113 0.00078
Cl5 -0.00021 -0.00039 -0.00522
Cl6 -0.00001 -0.00001 0.00053
Cl7 0.00066 -0.00062 0.00007
Cl8 -0.00137 0.00582 0.00020
Cl9 -0.00088 0.00107 -0.00102
Cl10 -0.00001 0.00003 0.00000
Cl11 -0.00001 -0.00001 -0.00006
Cl12 -0.00021 -0.00039 0.00441
Cl13 -0.00064 0.00063 0.00018
Cl14 0.00064 0.00064 0.00007
Cl15 0.00015 -0.00026 0.00075
Cl16 0.00010 0.00033 -0.00096
Cl17 -0.00001 -0.00001 0.00129
Cl18 -0.00001 -0.00001 -0.00205
Cl19 -0.01667 -0.02360 0.00020
Cl20 0.00062 0.00065 0.00018
Cl21 0.00001 0.00003 0.00000
Cl22 0.00085 0.00110 0.00070
Cl23 -0.00034 -0.00009 0.00078
Cl24 -0.00001 -0.00001 0.00051
Cl25 -0.00066 0.00062 0.00007
Cl26 0.00141 -0.00627 0.00020
Cl27 0.00089 -0.00102 -0.00101
Cl28 0.00001 -0.00003 0.00000
Cl29 -0.00001 -0.00001 -0.00005
Cl30 -0.00034 -0.00009 -0.00160
Cl31 0.00064 -0.00063 0.00018
Cl32 -0.00063 -0.00064 0.00007
Cl33 -0.00013 0.00030 0.00076
Cl34 0.00001 -0.00036 -0.00104
Cl35 -0.00001 -0.00001 0.00195
Cl36 -0.00001 -0.00001 -0.00139
Ca1 0.00000 0.00000 0.00006
Ca2 0.00000 0.00000 0.00007
Sr1 0.00000 0.00000 0.00011
Sr2 0.00000 0.00000 0.00004
Cs1 -0.00028 0.00032 0.00049
Cs2 -0.00001 -0.00001 -0.00041
Cs3 -0.00001 -0.00001 -0.00045
Cs4 -0.00028 0.00032 -0.00201
Cs5 -0.00001 0.00000 0.00141
Cs6 0.00000 -0.00001 0.00060
Cs7 0.00064 -0.00111 0.00180
Cs8 -0.00001 -0.00001 -0.00041
Cs9 -0.00001 -0.00001 -0.00045
Cs10 0.00063 -0.00110 -0.00331
Cs11 0.00000 -0.00001 0.00146
Cs12 -0.00001 0.00000 0.00065
Eu1 0.00000 0.00000 -0.00039
Eu2 0.00000 0.00000 -0.00046
Hg1 0.00003 0.00003 -0.00370
Hg2 -0.00001 0.00001 0.00152
Hg3 -0.00001 0.00001 -0.00113
Hg4 0.00003 0.00003 0.00409
Pb1 -0.00880 -0.01531 0.00017
Pb2 0.00056 -0.00257 0.00020

Cl1 moved by 0.00000 0.00000 0.01500
Cl1 0.00104 -0.00104 -0.01469
Cl2 -0.00063 -0.00064 0.00050
Cl3 -0.00001 -0.00003 0.00031
Cl4 -0.00006 -0.00065 0.00120
Cl5 0.00086 0.00130 -0.00324
Cl6 -0.00001 -0.00001 0.00116
Cl7 0.00065 -0.00063 0.00041
Cl8 0.00085 0.00085 -0.00098
Cl9 -0.00054 0.00019 -0.00075
Cl10 -0.00001 0.00003 0.00031
Cl11 -0.00001 -0.00001 0.00057
Cl12 -0.00091 -0.00136 -0.00105
Cl13 -0.00063 0.00064 0.00050
Cl14 0.00065 0.00063 0.00041
Cl15 -0.00050 0.00028 0.00094
Cl16 -0.00032 -0.00049 -0.00081
Cl17 0.00000 0.00000 0.00223
Cl18 0.00000 0.00000 -0.00112
Cl19 -0.00086 0.00086 -0.00069
Cl20 0.00063 0.00064 0.00050
Cl21 0.00001 0.00003 0.00031
Cl22 0.00021 0.00050 0.00088
Cl23 -0.00131 -0.00088 -0.00324
Cl24 -0.00001 -0.00001 0.00116
Cl25 -0.00065 0.00063 0.00041
Cl26 -0.00085 -0.00085 -0.00098
Cl27 0.00062 -0.00026 -0.00074
Cl28 0.00001 -0.00003 0.00031
Cl29 -0.00001 -0.00001 0.00057
Cl30 0.00134 0.00089 -0.00105
Cl31 0.00063 -0.00064 0.00050
Cl32 -0.00065 -0.00063 0.00041
Cl33 0.00043 -0.00021 0.00094
Cl34 0.00017 0.00064 -0.00048
Cl35 -0.00002 -0.00002 0.00223
Cl36 -0.00002 -0.00002 -0.00112
Ca1 0.00000 0.00000 -0.00074
Ca2 0.00000 0.00000 -0.00074
Sr1 0.00000 0.00000 -0.00074
Sr2 0.00000 0.00000 -0.00074
Cs1 0.00068 -0.00069 -0.00006
Cs2 -0.00001 -0.00001 -0.00086
Cs3 -0.00001 -0.00001 -0.00090
Cs4 -0.00070 0.00068 -0.00123
Cs5 0.00000 -0.00002 0.00103
Cs6 0.00000 -0.00002 0.00016
Cs7 0.00202 -0.00204 0.00569
Cs8 -0.00001 -0.00001 -0.00086
Cs9 -0.00001 -0.00001 -0.00090
Cs10 -0.00218 0.00216 0.00480
Cs11 -0.00002 0.00000 0.00096
Cs12 -0.00002 0.00000 0.00023
Eu1 0.00000 0.00000 -0.00121
Eu2 0.00000 0.00000 -0.00121
Hg1 -0.00008 -0.00011 -0.00256
Hg2 -0.00010 -0.00008 0.00225
Hg3 0.00011 0.00008 -0.00256
Hg4 0.00008 0.00010 0.00225
Pb1 0.00005 0.00011 0.00593
Pb2 -0.00011 -0.00005 0.00593

Cl1 moved by 0.00000 0.00000 -0.01500
Cl1 0.00107 -0.00107 0.01508
Cl2 -0.00064 -0.00064 -0.00013
Cl3 -0.00001 -0.00003 -0.00030
Cl4 -0.00058 -0.00012 0.00022
Cl5 -0.00090 -0.00135 0.00021
Cl6 -0.00001 -0.00001 -0.00012
Cl7 0.00064 -0.00063 -0.00027
Cl8 0.00085 0.00085 0.00136
Cl9 -0.00032 0.00056 -0.00120
Cl10 -0.00001 0.00003 -0.00030
Cl11 -0.00001 -0.00001 -0.00066
Cl12 0.00086 0.00131 0.00241
Cl13 -0.00064 0.00064 -0.00013
Cl14 0.00064 0.00063 -0.00027
Cl15 -0.00013 0.00050 0.00048
Cl16 -0.00055 -0.00026 -0.00114
Cl17 -0.00002 -0.00002 0.00104
Cl18 -0.00002 -0.00002 -0.00235
Cl19 -0.00085 0.00086 0.00108
Cl20 0.00064 0.00064 -0.00013
Cl21 0.00001 0.00003 -0.00030
Cl22 0.00043 0.00027 0.00054
Cl23 0.00134 0.00089 0.00021
Cl24 -0.00001 -0.00001 -0.00012
Cl25 -0.00064 0.00063 -0.00028
Cl26 -0.00085 -0.00085 0.00136
Cl27 0.00025 -0.00049 -0.00120
Cl28 0.00001 -0.00003 -0.00030
Cl29 -0.00001 -0.00001 -0.00066
Cl30 -0.00132 -0.00088 0.00241
Cl31 0.00064 -0.00064 -0.00013
Cl32 -0.00064 -0.00063 -0.00027
Cl33 0.00020 -0.00057 0.00048
Cl34 0.00069 0.00012 -0.00146
Cl35 0.00000 0.00000 0.00104
Cl36 0.00000 0.00000 -0.00235
Ca1 0.00000 0.00000 0.00087
Ca2 0.00000 0.00000 0.00087
Sr1 0.00000 0.00000 0.00088
Sr2 0.00000 0.00000 0.00088
Cs1 -0.00070 0.00068 -0.00031
Cs2 -0.00001 -0.00001 0.00004
Cs3 -0.00001 -0.00001 0.00002
Cs4 0.00068 -0.00069 -0.00145
Cs5 -0.00002 0.00000 0.00179
Cs6 -0.00002 0.00000 0.00112
Cs7 -0.00219 0.00218 -0.00637
Cs8 -0.00001 -0.00001 0.00004
Cs9 -0.00001 -0.00001 0.00002
Cs10 0.00201 -0.00202 -0.00718
Cs11 0.00000 -0.00002 0.00186
Cs12 0.00000 -0.00002 0.00104
Eu1 0.00000 0.00000 0.00036
Eu2 0.00000 0.00000 0.00035
Hg1 0.00008 0.00010 -0.00187
Hg2 0.00011 0.00008 0.00297
Hg3 -0.00010 -0.00008 -0.00187
Hg4 -0.00008 -0.00011 0.00297
Pb1 0.00004 0.00009 -0.00555
Pb2 -0.00009 -0.00004 -0.00555

Cl2 moved by 0.01500 0.00000 0.00000
Cl1 0.00084 -0.00086 0.00020
Cl2 -0.06118 0.03739 -0.00004
Cl3 0.00041 -0.00015 0.00003
Cl4 -0.00031 -0.00038 0.00072
Cl5 -0.00001 -0.00001 -0.00146
Cl6 0.00125 -0.00080 -0.00240
Cl7 0.00064 -0.00064 0.00008
Cl8 0.00086 0.00084 0.00020
Cl9 -0.00092 0.00068 -0.00097
Cl10 -0.00039 -0.00008 0.00005
Cl11 -0.00001 -0.00001 -0.00015
Cl12 -0.00001 0.00000 0.00098
Cl13 0.00803 0.00213 0.00019
Cl14 0.00065 0.00063 0.00008
Cl15 -0.00032 0.00039 0.00072
Cl16 0.00008 -0.00005 -0.00098
Cl17 0.00007 -0.00070 -0.00058
Cl18 -0.00001 -0.00001 -0.00171
Cl19 -0.00084 0.00086 0.00020
Cl20 0.01054 -0.00239 0.00019
Cl21 -0.00030 0.00017 -0.00001
Cl22 0.00031 0.00038 0.00072
Cl23 -0.00001 -0.00001 -0.00152
Cl24 0.00008 -0.00083 0.00219
Cl25 -0.00064 0.00064 0.00008
Cl26 -0.00086 -0.00084 0.00020
Cl27 0.00110 -0.00072 -0.00101
Cl28 0.00033 0.00010 0.00001
Cl29 -0.00001 -0.00001 0.00004
Cl30 -0.00001 -0.00001 0.00041
Cl31 -0.00076 -0.00214 0.00017
Cl32 -0.00065 -0.00063 0.00008
Cl33 0.00032 -0.00039 0.00072
Cl34 -0.00014 0.00006 -0.00102
Cl35 0.00106 -0.00068 0.00511
Cl36 -0.00001 -0.00001 -0.00171
Ca1 0.00002 0.00001 0.00126
Ca2 0.00001 -0.00007 -0.00076
Sr1 0.00000 0.00000 0.00006
Sr2 0.00000 0.00000 0.00003
Cs1 -0.00001 -0.00001 -0.00020
Cs2 0.00152 0.00078 0.00185
Cs3 -0.00001 0.00000 -0.00049
Cs4 -0.00001 -0.00001 -0.00137
Cs5 -0.00044 -0.00045 0.00062
Cs6 -0.00001 -0.00001 0.00063
Cs7 -0.00001 -0.00001 -0.00019
Cs8 -0.00047 -0.00047 0.00046
Cs9 -0.00001 -0.00001 -0.00046
Cs10 -0.00001 0.00000 -0.00131
Cs11 0.00138 0.00065 -0.00049
Cs12 -0.00001 -0.00001 0.00063
Eu1 0.00851 -0.01520 -0.00016
Eu2 0.03009 -0.01721 -0.00076
Hg1 0.00000 -0.00008 -0.00121
Hg2 0.00000 0.00000 0.00261
Hg3 0.00005 0.00000 -0.00365
Hg4 0.00000 0.00000 0.00259
Pb1 0.00000 0.00000 0.00012
Pb2 0.00000 0.00000 0.00021

Cl2 moved by -0.01500 0.00000 0.00000
Cl1 0.00086 -0.00084 0.00019
Cl2 0.06186 -0.03955 0.00040
Cl3 -0.00044 0.00009 -0.00002
Cl4 -0.00032 -0.00039 0.00071
Cl5 -0.00001 -0.00001 -0.00156
Cl6 -0.00127 0.00079 0.00348
Cl7 0.00065 -0.00063 0.00006
Cl8 0.00084 0.00086 0.00019
Cl9 0.00006 0.00007 -0.00097
Cl10 0.00036 0.00014 -0.00005
Cl11 -0.00001 0.00000 0.00005
Cl12 -0.00001 -0.00001 0.00036
Cl13 -0.00929 -0.00091 0.00019
Cl14 0.00064 0.00063 0.00006
Cl15 -0.00031 0.00038 0.00071
Cl16 -0.00095 -0.00071 -0.00097
Cl17 -0.00010 0.00069 0.00386
Cl18 -0.00001 -0.00001 -0.00175
Cl19 -0.00086 0.00084 0.00019
Cl20 -0.00931 0.00378 0.00019
Cl21 0.00033 -0.00011 0.00001
Cl22 0.00032 0.00039 0.00071
Cl23 -0.00001 -0.00001 -0.00150
Cl24 -0.00011 0.00082 -0.00114
Cl25 -0.00065 0.00063 0.00006
Cl26 -0.00084 -0.00086 0.00019
Cl27 -0.00024 -0.00003 -0.00093
Cl28 -0.00031 -0.00016 0.00000
Cl29 -0.00001 -0.00001 -0.00014
Cl30 -0.00001 0.00000 0.00093
Cl31 0.00206 0.00089 0.00020
Cl32 -0.00064 -0.00063 0.00006
Cl33 0.00031 -0.00038 0.00071
Cl34 0.00101 0.00069 -0.00092
Cl35 -0.00108 0.00068 -0.00187
Cl36 -0.00001 -0.00001 -0.00175
Ca1 -0.00002 -0.00001 -0.00115
Ca2 -0.00002 0.00006 0.00089
Sr1 0.00000 0.00000 0.00009
Sr2 0.00000 0.00000 0.00012
Cs1 -0.00001 -0.00001 -0.00017
Cs2 -0.00153 -0.00076 -0.00260
Cs3 -0.00001 -0.00001 -0.00040
Cs4 -0.00001 0.00000 -0.00134
Cs5 0.00041 0.00043 0.00220
Cs6 -0.00001 -0.00001 0.00066
Cs7 -0.00001 -0.00001 -0.00017
Cs8 0.00043 0.00046 -0.00127
Cs9 -0.00001 0.00000 -0.00043
Cs10 -0.00001 -0.00001 -0.00139
Cs11 -0.00139 -0.00063 0.00326
Cs12 -0.00001 -0.00001 0.00066
Eu1 -0.00839 0.01463 -0.00071
Eu2 -0.03211 0.01851 -0.00011
Hg1 -0.00001 0.00007 -0.00323
Hg2 0.00000 0.00000 0.00263
Hg3 -0.00005 0.00000 -0.00078
Hg4 0.00000 0.00000 0.00265
Pb1 0.00000 0.00000 0.00025
Pb2 0.00000 0.00000 0.00017

Cl2 moved by 0.00000 0.01500 0.00000
Cl1 0.00086 -0.00084 0.00020
Cl2 0.03739 -0.06119 -0.00005
Cl3 -0.00014 0.00039 0.00003
Cl4 -0.00032 -0.00039 0.00073
Cl5 -0.00001 -0.00001 -0.00150
Cl6 -0.00083 0.00008 0.00218
Cl7 0.00065 -0.00063 0.00008
Cl8 0.00084 0.00086 0.00020
Cl9 -0.00013 -0.00011 -0.00097
Cl10 0.00012 0.00035 0.00001
Cl11 -0.00001 -0.00001 0.00004
Cl12 -0.00001 -0.00001 0.00042
Cl13 -0.00214 -0.00075 0.00017
Cl14 0.00064 0.00064 0.00008
Cl15 -0.00031 0.00038 0.00073
Cl16 -0.00074 -0.00095 -0.00103
Cl17 -0.00068 0.00106 0.00510
Cl18 -0.00001 -0.00001 -0.00171
Cl19 -0.00086 0.00084 0.00020
Cl20 -0.00240 0.01054 0.00018
Cl21 0.00016 -0.00029 -0.00001
Cl22 0.00032 0.00039 0.00073
Cl23 -0.00001 -0.00001 -0.00144
Cl24 -0.00080 0.00125 -0.00241
Cl25 -0.00065 0.00063 0.00008
Cl26 -0.00084 -0.00086 0.00020
Cl27 0.00009 0.00029 -0.00101
Cl28 -0.00010 -0.00040 0.00005
Cl29 -0.00001 0.00000 -0.00014
Cl30 -0.00001 0.00000 0.00099
Cl31 0.00212 0.00802 0.00018
Cl32 -0.00064 -0.00064 0.00008
Cl33 0.00031 -0.00038 0.00073
Cl34 0.00076 0.00088 -0.00098
Cl35 -0.00070 0.00007 -0.00059
Cl36 -0.00001 -0.00001 -0.00171
Ca1 -0.00007 0.00001 -0.00077
Ca2 0.00001 0.00002 0.00126
Sr1 0.00000 0.00000 0.00003
Sr2 0.00000 0.00000 0.00006
Cs1 -0.00001 -0.00001 -0.00017
Cs2 0.00078 0.00152 0.00183
Cs3 0.00000 0.00000 -0.00050
Cs4 -0.00001 -0.00001 -0.00137
Cs5 -0.00045 -0.00044 0.00062
Cs6 -0.00001 -0.00001 0.00062
Cs7 -0.00001 -0.00001 -0.00017
Cs8 -0.00047 -0.00047 0.00044
Cs9 -0.00001 -0.00001 -0.00046
Cs10 0.00000 -0.00001 -0.00131
Cs11 0.00064 0.00139 -0.00049
Cs12 -0.00001 -0.00001 0.00062
Eu1 -0.01721 0.03009 -0.00072
Eu2 -0.01520 0.00851 -0.00013
Hg1 0.00000 0.00005 -0.00364
Hg2 0.00000 0.00000 0.00259
Hg3 -0.00008 0.00000 -0.00121
Hg4 0.00000 0.00000 0.00261
Pb1 0.00000 0.00000 0.00020
Pb2 0.00000 0.00000 0.00012

Cl2 moved by 0.00000 -0.01500 0.00000
Cl1 0.00083 -0.00086 0.00019
Cl2 -0.03955 0.06185 0.00040
Cl3 0.00011 -0.00045 -0.00001
Cl4 -0.00031 -0.00038 0.00070
Cl5 -0.00001 -0.00001 -0.00150
Cl6 0.00082 -0.00011 -0.00114
Cl7 0.00064 -0.00063 0.00006
Cl8 0.00085 0.00084 0.00019
Cl9 -0.00074 0.00087 -0.00097
Cl10 -0.00014 -0.00029 0.00001
Cl11 -0.00001 -0.00001 -0.00012
Cl12 -0.00001 0.00000 0.00094
Cl13 0.00089 0.00206 0.00019
Cl14 0.00065 0.00063 0.00006
Cl15 -0.00032 0.00039 0.00070
Cl16 -0.00012 0.00020 -0.00092
Cl17 0.00067 -0.00108 -0.00187
Cl18 -0.00001 -0.00001 -0.00177
Cl19 -0.00083 0.00086 0.00019
Cl20 0.00378 -0.00930 0.00018
Cl21 -0.00013 0.00035 0.00002
Cl22 0.00031 0.00038 0.00070
Cl23 -0.00001 -0.00001 -0.00156
Cl24 0.00079 -0.00126 0.00348
Cl25 -0.00064 0.00063 0.00006
Cl26 -0.00085 -0.00084 0.00019
Cl27 0.00078 -0.00105 -0.00093
Cl28 0.00013 0.00034 -0.00004
Cl29 0.00000 -0.00001 0.00006
Cl30 -0.00001 -0.00001 0.00037
Cl31 -0.00091 -0.00929 0.00018
Cl32 -0.00065 -0.00063 0.00006
Cl33 0.00032 -0.00039 0.00070
Cl34 0.00010 -0.00014 -0.00097
Cl35 0.00069 -0.00010 0.00386
Cl36 -0.00001 -0.00001 -0.00177
Ca1 0.00006 -0.00002 0.00090
Ca2 -0.00001 -0.00002 -0.00114
Sr1 0.00000 0.00000 0.00010
Sr2 0.00000 0.00000 0.00007
Cs1 -0.00001 -0.00001 -0.00016
Cs2 -0.00076 -0.00153 -0.00259
Cs3 -0.00001 -0.00001 -0.00040
Cs4 0.00000 -0.00001 -0.00135
Cs5 0.00043 0.00041 0.00222
Cs6 -0.00001 -0.00001 0.00064
Cs7 -0.00001 -0.00001 -0.00016
Cs8 0.00045 0.00044 -0.00126
Cs9 0.00000 -0.00001 -0.00043
Cs10 -0.00001 -0.00001 -0.00140
Cs11 -0.00063 -0.00139 0.00327
Cs12 -0.00001 -0.00001 0.00064
Eu1 0.01851 -0.03211 -0.00011
Eu2 0.01463 -0.00839 -0.00071
Hg1 0.00000 -0.00005 -0.00077
Hg2 0.00000 0.00000 0.00265
Hg3 0.00007 -0.00001 -0.00323
Hg4 0.00000 0.00000 0.00263
Pb1 0.00000 0.00000 0.00018
Pb2 0.00000 0.00000 0.00027

Cl2 moved by 0.00000 0.00000 0.01500
Cl1 0.00085 -0.00085 0.00051
Cl2 -0.00108 -0.00108 -0.01709
Cl3 0.00023 0.00022 0.00072
Cl4 -0.00032 -0.00039 0.00110
Cl5 -0.00001 -0.00001 -0.00035
Cl6 -0.00182 0.00119 0.00066
Cl7 0.00066 -0.00064 0.00067
Cl8 0.00085 0.00085 0.00051
Cl9 -0.00032 0.00049 -0.00061
Cl10 -0.00019 0.00017 0.00047
Cl11 -0.00001 -0.00001 0.00100
Cl12 0.00000 -0.00002 0.00182
Cl13 -0.00064 0.00066 -0.00249
Cl14 0.00066 0.00064 0.00067
Cl15 -0.00032 0.00039 0.00110
Cl16 -0.00056 -0.00019 -0.00063
Cl17 -0.00103 0.00152 0.00202
Cl18 -0.00001 -0.00001 -0.00066
Cl19 -0.00085 0.00085 0.00051
Cl20 0.00064 0.00064 -0.00156
Cl21 -0.00011 -0.00009 0.00049
Cl22 0.00032 0.00039 0.00110
Cl23 -0.00001 -0.00001 -0.00035
Cl24 0.00119 -0.00182 0.00066
Cl25 -0.00066 0.00064 0.00067
Cl26 -0.00085 -0.00085 0.00051
Cl27 0.00017 -0.00064 -0.00036
Cl28 0.00015 -0.00021 0.00047
Cl29 -0.00001 0.00000 0.00100
Cl30 -0.00002 0.00000 0.00182
Cl31 0.00065 -0.00064 -0.00249
Cl32 -0.00066 -0.00064 0.00067
Cl33 0.00032 -0.00039 0.00110
Cl34 0.00062 0.00025 -0.00063
Cl35 0.00152 -0.00103 0.00202
Cl36 -0.00001 -0.00001 -0.00066
Ca1 -0.00009 0.00006 -0.00113
Ca2 0.00006 -0.00009 -0.00113
Sr1 0.00000 0.00000 -0.00135
Sr2 0.00000 0.00000 -0.00135
Cs1 -0.00001 -0.00001 -0.00072
Cs2 0.00221 0.00222 0.00643
Cs3 0.00000 0.00000 -0.00130
Cs4 0.00000 0.00000 -0.00189
Cs5 -0.00077 -0.00077 0.00184
Cs6 -0.00001 -0.00001 -0.00006
Cs7 -0.00001 -0.00001 -0.00072
Cs8 0.00078 0.00078 0.00010
Cs9 -0.00002 -0.00001 -0.00125
Cs10 -0.00002 -0.00001 -0.00196
Cs11 -0.00175 -0.00174 0.00717
Cs12 -0.00001 -0.00001 -0.00006
Eu1 0.00000 0.00001 0.00451
Eu2 0.00001 0.00000 0.00451
Hg1 -0.00010 0.00013 -0.00327
Hg2 0.00000 0.00000 0.00135
Hg3 0.00013 -0.00010 -0.00328
Hg4 0.00000 0.00000 0.00135
Pb1 0.00000 0.00000 -0.00119
Pb2 0.00000 0.00000 -0.00119

Cl2 moved by 0.00000 0.00000 -0.01500
Cl1 0.00085 -0.00085 -0.00012
Cl2 -0.00063 -0.00063 0.01743
Cl3 -0.00025 -0.00027 -0.00072
Cl4 -0.00032 -0.00039 0.00033
Cl5 -0.00001 -0.00001 -0.00266
Cl6 0.00177 -0.00119 0.00039
Cl7 0.00064 -0.00062 -0.00052
Cl8 0.00085 0.00085 -0.00012
Cl9 -0.00055 0.00026 -0.00134
Cl10 0.00016 -0.00011 -0.00047
Cl11 -0.00001 0.00000 -0.00108
Cl12 -0.00002 0.00000 -0.00047
Cl13 -0.00063 0.00063 0.00285
Cl14 0.00064 0.00062 -0.00052
Cl15 -0.00032 0.00039 0.00033
Cl16 -0.00031 -0.00056 -0.00132
Cl17 0.00103 -0.00157 0.00123
Cl18 -0.00001 -0.00001 -0.00281
Cl19 -0.00085 0.00085 -0.00012
Cl20 0.00063 0.00064 0.00192
Cl21 0.00013 0.00015 -0.00049
Cl22 0.00032 0.00039 0.00033
Cl23 -0.00001 -0.00001 -0.00266
Cl24 -0.00119 0.00177 0.00039
Cl25 -0.00064 0.00062 -0.00052
Cl26 -0.00085 -0.00085 -0.00012
Cl27 0.00070 -0.00011 -0.00159
Cl28 -0.00013 0.00015 -0.00047
Cl29 0.00000 -0.00001 -0.00108
Cl30 0.00000 -0.00002 -0.00047
Cl31 0.00063 -0.00064 0.00285
Cl32 -0.00064 -0.00062 -0.00052
Cl33 0.00032 -0.00039 0.00033
Cl34 0.00024 0.00050 -0.00132
Cl35 -0.00157 0.00103 0.00123
Cl36 -0.00001 -0.00001 -0.00281
Ca1 0.00009 -0.00006 0.00126
Ca2 -0.00007 0.00009 0.00126
Sr1 0.00000 0.00000 0.00150
Sr2 0.00000 0.00000 0.00150
Cs1 -0.00001 -0.00001 0.00035
Cs2 -0.00206 -0.00206 -0.00689
Cs3 -0.00001 -0.00001 0.00040
Cs4 -0.00002 -0.00001 -0.00082
Cs5 0.00076 0.00076 0.00096
Cs6 -0.00001 -0.00001 0.00134
Cs7 -0.00001 -0.00001 0.00035
Cs8 -0.00079 -0.00079 -0.00089
Cs9 0.00000 0.00000 0.00035
Cs10 0.00000 0.00000 -0.00075
Cs11 0.00188 0.00188 -0.00467
Cs12 -0.00001 -0.00001 0.00134
Eu1 -0.00012 0.00023 -0.00535
Eu2 0.00023 -0.00012 -0.00536
Hg1 0.00010 -0.00014 -0.00116
Hg2 0.00000 0.00000 0.00388
Hg3 -0.00014 0.00010 -0.00116
Hg4 0.00000 0.00000 0.00388
Pb1 0.00000 0.00000 0.00156
Pb2 0.00000 0.00000 0.00156

Cl3 moved by 0.01500 0.00000 0.00000
Cl1 0.00085 -0.00085 0.00019
Cl2 -0.00021 -0.00076 0.00043
Cl3 -0.06246 0.04635 0.00001
Cl4 -0.00030 -0.00037 0.00072
Cl5 -0.00001 -0.00001 -0.00150
Cl6 0.00119 -0.00165 -0.00294
Cl7 0.00097 -0.00052 0.00021
Cl8 0.00085 0.00085 0.00019
Cl9 -0.00040 0.00035 -0.00097
Cl10 0.01414 0.00193 0.00001
Cl11 0.00119 -0.00165 0.00337
Cl12 -0.00001 -0.00001 0.00065
Cl13 -0.00101 0.00051 0.00001
Cl14 0.00033 0.00077 -0.00006
Cl15 -0.00034 0.00040 0.00071
Cl16 -0.00046 -0.00040 -0.00097
Cl17 -0.00001 -0.00001 0.00182
Cl18 -0.00001 -0.00001 -0.00159
Cl19 -0.00085 0.00085 0.00019
Cl20 0.00032 0.00078 0.00030
Cl21 0.00547 -0.00458 0.00001
Cl22 0.00030 0.00038 0.00071
Cl23 -0.00001 -0.00001 -0.00152
Cl24 0.00129 -0.00165 0.00406
Cl25 -0.00102 0.00050 0.00024
Cl26 -0.00084 -0.00085 0.00019
Cl27 0.00040 -0.00035 -0.00097
Cl28 -0.00309 -0.00193 0.00001
Cl29 0.00129 -0.00164 -0.00353
Cl30 -0.00001 -0.00001 0.00068
Cl31 0.00096 -0.00053 0.00004
Cl32 -0.00023 -0.00075 -0.00018
Cl33 0.00034 -0.00040 0.00071
Cl34 0.00046 0.00040 -0.00097
Cl35 -0.00001 -0.00001 0.00145
Cl36 -0.00001 -0.00001 -0.00187
Ca1 0.01845 -0.01872 0.00012
Ca2 0.01822 -0.01762 0.00001
Sr1 0.00000 -0.00004 -0.00103
Sr2 0.00004 -0.00005 0.00118
Cs1 -0.00001 -0.00001 -0.00018
Cs2 0.00083 0.00020 -0.00017
Cs3 0.00083 0.00020 -0.00068
Cs4 -0.00001 -0.00001 -0.00135
Cs5 -0.00001 -0.00001 0.00143
Cs6 0.00000 0.00000 0.00067
Cs7 -0.00001 -0.00001 -0.00018
Cs8 0.00118 0.00045 -0.00102
Cs9 0.00118 0.00044 0.00017
Cs10 -0.00001 -0.00001 -0.00136
Cs11 0.00000 0.00000 0.00139
Cs12 -0.00001 -0.00001 0.00062
Eu1 0.00004 -0.00005 -0.00158
Eu2 0.00000 -0.00004 0.00071
Hg1 0.00000 0.00000 -0.00227
Hg2 0.00000 0.00000 0.00258
Hg3 0.00000 0.00000 -0.00215
Hg4 0.00000 0.00000 0.00266
Pb1 0.00000 0.00000 0.00019
Pb2 0.00000 0.00000 0.00019

Cl3 moved by -0.01500 0.00000 0.00000
Cl1 0.00085 -0.00085 0.00019
Cl2 -0.00106 -0.00052 -0.00006
Cl3 0.06250 -0.04645 0.00000
Cl4 -0.00034 -0.00040 0.00072
Cl5 -0.00001 -0.00001 -0.00151
Cl6 -0.00122 0.00163 0.00396
Cl7 0.00032 -0.00075 -0.00008
Cl8 0.00085 0.00085 0.00019
Cl9 -0.00046 0.00040 -0.00097
Cl10 -0.01417 -0.00187 0.00000
Cl11 -0.00122 0.00163 -0.00344
Cl12 -0.00001 -0.00001 0.00069
Cl13 -0.00026 0.00077 0.00036
Cl14 0.00097 0.00049 0.00018
Cl15 -0.00030 0.00038 0.00072
Cl16 -0.00040 -0.00035 -0.00097
Cl17 -0.00001 -0.00001 0.00145
Cl18 -0.00001 0.00000 -0.00188
Cl19 -0.00085 0.00085 0.00019
Cl20 0.00096 0.00050 0.00007
Cl21 -0.00545 0.00464 0.00000
Cl22 0.00034 0.00040 0.00072
Cl23 -0.00001 -0.00001 -0.00149
Cl24 -0.00130 0.00164 -0.00304
Cl25 -0.00027 0.00076 -0.00012
Cl26 -0.00085 -0.00085 0.00019
Cl27 0.00046 -0.00040 -0.00097
Cl28 0.00312 0.00187 0.00000
Cl29 -0.00130 0.00164 0.00347
Cl30 -0.00001 -0.00001 0.00066
Cl31 0.00031 -0.00075 0.00033
Cl32 -0.00107 -0.00051 0.00031
Cl33 0.00030 -0.00037 0.00072
Cl34 0.00040 0.00035 -0.00097
Cl35 -0.00001 0.00000 0.00182
Cl36 -0.00001 -0.00001 -0.00160
Ca1 -0.01754 0.01754 0.00001
Ca2 -0.01920 0.01882 0.00012
Sr1 0.00000 0.00004 0.00117
Sr2 -0.00004 0.00005 -0.00104
Cs1 -0.00001 -0.00001 -0.00017
Cs2 -0.00090 -0.00025 -0.00069
Cs3 -0.00090 -0.00025 -0.00016
Cs4 -0.00001 -0.00001 -0.00135
Cs5 -0.00001 -0.00001 0.00138
Cs6 -0.00001 -0.00001 0.00061
Cs7 -0.00001 -0.00001 -0.00017
Cs8 -0.00115 -0.00042 0.00015
Cs9 -0.00114 -0.00042 -0.00100
Cs10 -0.00001 -0.00001 -0.00135
Cs11 -0.00001 -0.00001 0.00143
Cs12 -0.00001 -0.00001 0.00066
Eu1 -0.00004 0.00005 0.00071
Eu2 0.00000 0.00004 -0.00158
Hg1 0.00000 0.00000 -0.00215
Hg2 0.00000 0.00000 0.00266
Hg3 0.00000 0.00000 -0.00227
Hg4 0.00000 0.00000 0.00258
Pb1 0.00000 0.00000 0.00020
Pb2 0.00000 0.00000 0.00020

Cl3 moved by 0.00000 0.01500 0.00000
Cl1 0.00085 -0.00085 0.00019
Cl2 -0.00076 -0.00022 0.00043
Cl3 0.04636 -0.06248 0.00001
Cl4 -0.00033 -0.00041 0.00072
Cl5 -0.00001 -0.00001 -0.00151
Cl6 -0.00165 0.00130 0.00406
Cl7 0.00052 -0.00101 0.00025
Cl8 0.00085 0.00085 0.00019
Cl9 -0.00046 0.00040 -0.00097
Cl10 -0.00191 -0.00308 0.00001
Cl11 -0.00165 0.00129 -0.00353
Cl12 -0.00001 -0.00001 0.00069
Cl13 -0.00052 0.00096 0.00004
Cl14 0.00079 0.00031 -0.00005
Cl15 -0.00030 0.00037 0.00071
Cl16 -0.00041 -0.00035 -0.00097
Cl17 -0.00001 0.00000 0.00145
Cl18 -0.00001 -0.00001 -0.00188
Cl19 -0.00085 0.00085 0.00019
Cl20 0.00078 0.00032 0.00030
Cl21 -0.00460 0.00549 0.00001
Cl22 0.00033 0.00041 0.00072
Cl23 -0.00001 -0.00001 -0.00149
Cl24 -0.00165 0.00119 -0.00294
Cl25 -0.00053 0.00096 0.00021
Cl26 -0.00085 -0.00085 0.00019
Cl27 0.00046 -0.00040 -0.00097
Cl28 0.00191 0.01413 0.00001
Cl29 -0.00165 0.00119 0.00337
Cl30 -0.00001 -0.00001 0.00066
Cl31 0.00051 -0.00101 0.00001
Cl32 -0.00077 -0.00021 -0.00018
Cl33 0.00030 -0.00037 0.00071
Cl34 0.00041 0.00035 -0.00097
Cl35 -0.00001 -0.00001 0.00182
Cl36 -0.00001 0.00000 -0.00160
Ca1 -0.01762 0.01822 0.00001
Ca2 -0.01872 0.01845 0.00011
Sr1 -0.00005 0.00004 0.00117
Sr2 -0.00004 0.00000 -0.00104
Cs1 -0.00001 -0.00001 -0.00018
Cs2 0.00020 0.00084 -0.00017
Cs3 0.00020 0.00083 -0.00068
Cs4 -0.00001 -0.00001 -0.00136
Cs5 -0.00001 -0.00001 0.00144
Cs6 -0.00001 0.00000 0.00066
Cs7 -0.00001 -0.00001 -0.00018
Cs8 0.00045 0.00118 -0.00102
Cs9 0.00044 0.00118 0.00016
Cs10 -0.00001 -0.00001 -0.00136
Cs11 -0.00001 0.00000 0.00140
Cs12 -0.00001 -0.00001 0.00061
Eu1 -0.00004 0.00000 0.00074
Eu2 -0.00005 0.00004 -0.00155
Hg1 0.00000 0.00000 -0.00215
Hg2 0.00000 0.00000 0.00266
Hg3 0.00000 0.00000 -0.00227
Hg4 0.00000 0.00000 0.00258
Pb1 0.00000 0.00000 0.00019
Pb2 0.00000 0.00000 0.00019

Cl3 moved by 0.00000 -0.01500 0.00000
Cl1 0.00085 -0.00085 0.00019
Cl2 -0.00051 -0.00106 -0.00006
Cl3 -0.04643 0.06249 0.00000
Cl4 -0.00030 -0.00037 0.00071
Cl5 -0.00001 -0.00001 -0.00149
Cl6 0.00164 -0.00130 -0.00304
Cl7 0.00078 -0.00026 -0.00011
Cl8 0.00085 0.00085 0.00019
Cl9 -0.00041 0.00035 -0.00098
Cl10 0.00189 0.00314 0.00000
Cl11 0.00164 -0.00129 0.00347
Cl12 -0.00001 -0.00001 0.00065
Cl13 -0.00075 0.00032 0.00032
Cl14 0.00051 0.00095 0.00019
Cl15 -0.00033 0.00041 0.00072
Cl16 -0.00046 -0.00040 -0.00097
Cl17 -0.00001 -0.00001 0.00181
Cl18 -0.00001 0.00000 -0.00160
Cl19 -0.00085 0.00085 0.00019
Cl20 0.00049 0.00096 0.00006
Cl21 0.00463 -0.00543 0.00000
Cl22 0.00030 0.00037 0.00071
Cl23 -0.00001 -0.00001 -0.00151
Cl24 0.00162 -0.00122 0.00397
Cl25 -0.00076 0.00031 -0.00007
Cl26 -0.00085 -0.00085 0.00019
Cl27 0.00041 -0.00035 -0.00098
Cl28 -0.00189 -0.01419 0.00000
Cl29 0.00162 -0.00122 -0.00343
Cl30 -0.00001 -0.00001 0.00068
Cl31 0.00076 -0.00027 0.00036
Cl32 -0.00052 -0.00105 0.00031
Cl33 0.00033 -0.00041 0.00072
Cl34 0.00046 0.00040 -0.00097
Cl35 -0.00001 -0.00001 0.00145
Cl36 -0.00001 -0.00001 -0.00188
Ca1 0.01882 -0.01920 0.00012
Ca2 0.01754 -0.01754 0.00001
Sr1 0.00005 -0.00004 -0.00104
Sr2 0.00004 0.00000 0.00117
Cs1 -0.00001 -0.00001 -0.00018
Cs2 -0.00026 -0.00090 -0.00068
Cs3 -0.00025 -0.00090 -0.00017
Cs4 -0.00001 -0.00001 -0.00136
Cs5 -0.00001 0.00000 0.00139
Cs6 -0.00001 -0.00001 0.00062
Cs7 -0.00001 -0.00001 -0.00018
Cs8 -0.00042 -0.00114 0.00016
Cs9 -0.00042 -0.00114 -0.00101
Cs10 -0.00001 -0.00001 -0.00136
Cs11 -0.00001 -0.00001 0.00144
Cs12 -0.00001 0.00000 0.00066
Eu1 0.00004 0.00000 -0.00157
Eu2 0.00005 -0.00004 0.00072
Hg1 0.00000 0.00000 -0.00227
Hg2 0.00000 0.00000 0.00258
Hg3 0.00000 0.00000 -0.00215
Hg4 0.00000 0.00000 0.00266
Pb1 0.00000 0.00000 0.00018
Pb2 0.00000 0.00000 0.00018

Cl3 moved by 0.00000 0.00000 0.01500
Cl1 0.00085 -0.00085 0.00050
Cl2 -0.00061 -0.00061 0.00090
Cl3 -0.00003 -0.00004 -0.01785
Cl4 -0.00032 -0.00039 0.00110
Cl5 -0.00001 -0.00001 -0.00036
Cl6 -0.00229 0.00231 0.00163
Cl7 0.00065 -0.00068 0.00059
Cl8 0.00085 0.00085 0.00050
Cl9 -0.00043 0.00038 -0.00060
Cl10 -0.00001 0.00003 -0.00270
Cl11 0.00232 -0.00237 0.00105
Cl12 -0.00001 -0.00001 0.00182
Cl13 -0.00058 0.00064 0.00065
Cl14 0.00063 0.00062 0.00061
Cl15 -0.00032 0.00039 0.00110
Cl16 -0.00043 -0.00037 -0.00060
Cl17 -0.00001 0.00000 0.00262
Cl18 -0.00001 -0.00001 -0.00069
Cl19 -0.00085 0.00085 0.00050
Cl20 0.00065 0.00065 0.00067
Cl21 0.00001 0.00003 -0.00179
Cl22 0.00032 0.00039 0.00110
Cl23 -0.00001 -0.00001 -0.00036
Cl24 0.00231 -0.00229 0.00163
Cl25 -0.00070 0.00063 0.00059
Cl26 -0.00085 -0.00085 0.00050
Cl27 0.00043 -0.00038 -0.00060
Cl28 0.00001 -0.00003 -0.00270
Cl29 -0.00238 0.00232 0.00105
Cl30 -0.00001 -0.00001 0.00182
Cl31 0.00063 -0.00059 0.00065
Cl32 -0.00067 -0.00065 0.00083
Cl33 0.00032 -0.00039 0.00110
Cl34 0.00043 0.00038 -0.00060
Cl35 -0.00001 -0.00001 0.00262
Cl36 -0.00001 -0.00001 -0.00069
Ca1 -0.00007 0.00007 0.00587
Ca2 0.00007 -0.00007 0.00587
Sr1 0.00007 -0.00005 -0.00134
Sr2 -0.00005 0.00007 -0.00134
Cs1 -0.00001 -0.00001 -0.00070
Cs2 0.00040 0.00040 0.00175
Cs3 -0.00047 -0.00047 0.00178
Cs4 -0.00001 -0.00001 -0.00188
Cs5 -0.00001 -0.00001 0.00076
Cs6 -0.00001 -0.00001 -0.00007
Cs7 -0.00001 -0.00001 -0.00070
Cs8 -0.00071 -0.00071 0.00217
Cs9 0.00077 0.00077 0.00222
Cs10 -0.00001 -0.00001 -0.00188
Cs11 0.00000 0.00000 0.00075
Cs12 -0.00001 0.00000 -0.00005
Eu1 0.00005 -0.00007 -0.00177
Eu2 -0.00007 0.00005 -0.00177
Hg1 0.00000 0.00000 -0.00343
Hg2 0.00000 0.00000 0.00137
Hg3 0.00000 0.00000 -0.00344
Hg4 0.00000 0.00000 0.00137
Pb1 0.00000 0.00000 -0.00117
Pb2 0.00000 0.00000 -0.00117

Cl3 moved by 0.00000 0.00000 -0.01500
Cl1 0.00085 -0.00085 -0.00011
Cl2 -0.00066 -0.00066 -0.00053
Cl3 -0.00003 -0.00004 0.01786
Cl4 -0.00032 -0.00039 0.00033
Cl5 -0.00001 -0.00001 -0.00264
Cl6 0.00232 -0.00237 -0.00062
Cl7 0.00065 -0.00058 -0.00046
Cl8 0.00085 0.00085 -0.00011
Cl9 -0.00043 0.00037 -0.00134
Cl10 -0.00001 0.00003 0.00271
Cl11 -0.00229 0.00231 -0.00112
Cl12 -0.00001 -0.00001 -0.00048
Cl13 -0.00069 0.00064 -0.00028
Cl14 0.00066 0.00065 -0.00048
Cl15 -0.00032 0.00039 0.00033
Cl16 -0.00043 -0.00038 -0.00134
Cl17 -0.00001 -0.00001 0.00065
Cl18 -0.00001 -0.00001 -0.00279
Cl19 -0.00085 0.00085 -0.00011
Cl20 0.00062 0.00063 -0.00030
Cl21 0.00001 0.00003 0.00180
Cl22 0.00032 0.00039 0.00033
Cl23 -0.00001 -0.00001 -0.00264
Cl24 -0.00237 0.00232 -0.00062
Cl25 -0.00060 0.00063 -0.00046
Cl26 -0.00085 -0.00085 -0.00011
Cl27 0.00043 -0.00037 -0.00134
Cl28 0.00001 -0.00003 0.00271
Cl29 0.00231 -0.00229 -0.00112
Cl30 -0.00001 -0.00001 -0.00048
Cl31 0.00064 -0.00069 -0.00028
Cl32 -0.00062 -0.00061 -0.00070
Cl33 0.00032 -0.00039 0.00033
Cl34 0.00043 0.00038 -0.00134
Cl35 -0.00001 -0.00001 0.00065
Cl36 -0.00001 0.00000 -0.00279
Ca1 -0.00011 0.00011 -0.00574
Ca2 0.00011 -0.00011 -0.00574
Sr1 -0.00007 0.00005 0.00148
Sr2 0.00005 -0.00007 0.00148
Cs1 -0.00001 -0.00001 0.00035
Cs2 -0.00048 -0.00048 -0.00266
Cs3 0.00039 0.00039 -0.00258
Cs4 -0.00001 -0.00001 -0.00083
Cs5 -0.00001 0.00000 0.00206
Cs6 0.00000 0.00000 0.00134
Cs7 -0.00001 -0.00001 0.00035
Cs8 0.00077 0.00077 -0.00310
Cs9 -0.00070 -0.00070 -0.00300
Cs10 -0.00001 -0.00001 -0.00083
Cs11 -0.00001 -0.00001 0.00207
Cs12 -0.00001 -0.00001 0.00133
Eu1 -0.00005 0.00007 0.00092
Eu2 0.00007 -0.00005 0.00092
Hg1 0.00000 0.00000 -0.00099
Hg2 0.00000 0.00000 0.00387
Hg3 0.00000 0.00000 -0.00099
Hg4 0.00000 0.00000 0.00387
Pb1 0.00000 0.00000 0.00155
Pb2 0.00000 0.00000 0.00155

Cl4 moved by 0.01500 0.00000 0.00000
Cl1 0.00158 -0.00043 0.00045
Cl2 -0.00063 -0.00064 0.00018
Cl3 0.00000 -0.00004 0.00000
Cl4 -0.04399 -0.02535 0.00056
Cl5 0.00229 0.00274 0.00779
Cl6 -0.00001 -0.00001 0.00053
Cl7 0.00018 -0.00091 0.00019
Cl8 0.00016 0.00131 0.00000
Cl9 -0.00066 0.00060 -0.00097
Cl10 -0.00003 0.00002 0.00001
Cl11 -0.00001 0.00000 0.00024
Cl12 -0.00001 0.00000 0.00207
Cl13 -0.00064 0.00063 0.00018
Cl14 0.00113 0.00035 -0.00005
Cl15 0.02164 -0.00915 0.00072
Cl16 -0.00020 -0.00015 -0.00097
Cl17 -0.00001 -0.00001 0.00150
Cl18 0.00231 0.00270 0.00668
Cl19 -0.00155 0.00032 0.00030
Cl20 0.00063 0.00064 0.00018
Cl21 0.00000 0.00004 0.00000
Cl22 -0.00517 -0.00573 0.00073
Cl23 0.00228 0.00268 -0.01052
Cl24 -0.00001 -0.00001 0.00051
Cl25 -0.00001 0.00094 0.00034
Cl26 -0.00020 -0.00129 0.00008
Cl27 0.00066 -0.00060 -0.00097
Cl28 0.00003 -0.00002 0.00001
Cl29 0.00000 0.00000 -0.00031
Cl30 0.00000 0.00000 -0.00073
Cl31 0.00064 -0.00063 0.00018
Cl32 -0.00120 -0.00033 -0.00012
Cl33 -0.00769 0.00915 0.00072
Cl34 0.00021 0.00016 -0.00097
Cl35 -0.00001 -0.00001 0.00176
Cl36 0.00232 0.00275 -0.01040
Ca1 0.00000 0.00000 0.00000
Ca2 0.00000 0.00000 0.00013
Sr1 0.00011 0.00011 -0.00164
Sr2 0.00005 0.00012 0.00180
Cs1 0.00137 -0.00122 -0.00142
Cs2 -0.00001 -0.00001 -0.00041
Cs3 -0.00001 -0.00001 -0.00042
Cs4 -0.00001 -0.00001 -0.00134
Cs5 -0.00001 -0.00001 0.00141
Cs6 0.00145 -0.00128 -0.00074
Cs7 0.00137 -0.00125 0.00117
Cs8 -0.00001 -0.00001 -0.00041
Cs9 0.00000 -0.00001 -0.00047
Cs10 0.00000 -0.00001 -0.00138
Cs11 -0.00001 -0.00001 0.00141
Cs12 0.00133 -0.00121 0.00189
Eu1 0.00000 0.00000 -0.00040
Eu2 0.00000 0.00000 -0.00044
Hg1 0.00000 0.00000 -0.00264
Hg2 0.00945 0.01174 0.00305
Hg3 0.00000 0.00000 -0.00180
Hg4 0.01042 0.01283 0.00215
Pb1 0.00017 0.00020 -0.00207
Pb2 0.00011 0.00016 0.00246

Cl4 moved by -0.01500 0.00000 0.00000
Cl1 0.00011 -0.00127 -0.00007
Cl2 -0.00064 -0.00063 0.00018
Cl3 -0.00003 -0.00002 0.00001
Cl4 0.04334 0.02456 0.00089
Cl5 -0.00231 -0.00271 -0.01060
Cl6 -0.00001 -0.00001 0.00051
Cl7 0.00111 -0.00035 -0.00006
Cl8 0.00154 0.00039 0.00038
Cl9 -0.00021 0.00015 -0.00097
Cl10 0.00000 0.00004 0.00001
Cl11 -0.00001 -0.00001 -0.00032
Cl12 -0.00001 -0.00001 -0.00072
Cl13 -0.00063 0.00064 0.00018
Cl14 0.00016 0.00092 0.00019
Cl15 -0.02227 0.00993 0.00072
Cl16 -0.00066 -0.00060 -0.00097
Cl17 -0.00001 -0.00001 0.00176
Cl18 -0.00233 -0.00276 -0.01034
Cl19 -0.00014 0.00138 0.00008
Cl20 0.00064 0.00064 0.00018
Cl21 0.00003 0.00002 0.00001
Cl22 0.00581 0.00651 0.00071
Cl23 -0.00230 -0.00273 0.00770
Cl24 -0.00001 -0.00001 0.00053
Cl25 -0.00128 0.00032 -0.00021
Cl26 -0.00149 -0.00040 0.00030
Cl27 0.00021 -0.00015 -0.00097
Cl28 -0.00001 -0.00004 0.00001
Cl29 -0.00002 -0.00001 0.00023
Cl30 -0.00002 -0.00001 0.00207
Cl31 0.00063 -0.00064 0.00018
Cl32 -0.00010 -0.00093 0.00025
Cl33 0.00833 -0.00993 0.00072
Cl34 0.00066 0.00060 -0.00097
Cl35 -0.00001 -0.00001 0.00150
Cl36 -0.00234 -0.00272 0.00673
Ca1 0.00000 0.00000 0.00013
Ca2 0.00000 0.00000 0.00000
Sr1 -0.00011 -0.00012 0.00178
Sr2 -0.00004 -0.00011 -0.00166
Cs1 -0.00145 0.00126 0.00118
Cs2 -0.00001 -0.00001 -0.00040
Cs3 0.00000 -0.00001 -0.00047
Cs4 0.00000 -0.00001 -0.00138
Cs5 -0.00001 -0.00001 0.00141
Cs6 -0.00140 0.00120 0.00191
Cs7 -0.00132 0.00118 -0.00141
Cs8 -0.00001 -0.00001 -0.00040
Cs9 -0.00001 0.00000 -0.00042
Cs10 -0.00001 0.00000 -0.00133
Cs11 -0.00001 -0.00001 0.00141
Cs12 -0.00141 0.00126 -0.00073
Eu1 0.00000 0.00000 -0.00044
Eu2 0.00000 0.00000 -0.00039
Hg1 0.00000 0.00000 -0.00179
Hg2 -0.01023 -0.01266 0.00218
Hg3 0.00000 0.00000 -0.00263
Hg4 -0.00963 -0.01190 0.00308
Pb1 -0.00016 -0.00019 0.00243
Pb2 -0.00011 -0.00016 -0.00210

Cl4 moved by 0.00000 0.01500 0.00000
Cl1 0.00127 -0.00012 -0.00007
Cl2 -0.00063 -0.00064 0.00019
Cl3 0.00000 -0.00005 0.00001
Cl4 -0.02528 -0.04405 0.00088
Cl5 0.00273 0.00229 0.00777
Cl6 -0.00001 -0.00001 0.00055
Cl7 0.00037 -0.00109 -0.00005
Cl8 0.00040 0.00149 0.00030
Cl9 -0.00065 0.00060 -0.00097
Cl10 -0.00003 0.00001 0.00001
Cl11 0.00000 0.00000 0.00022
Cl12 0.00000 0.00000 0.00207
Cl13 -0.00064 0.00063 0.00019
Cl14 0.00095 0.00008 0.00026
Cl15 0.00922 -0.00762 0.00071
Cl16 -0.00021 -0.00015 -0.00097
Cl17 -0.00001 -0.00001 0.00151
Cl18 0.00269 0.00232 0.00666
Cl19 -0.00138 0.00015 0.00007
Cl20 0.00063 0.00064 0.00019
Cl21 0.00000 0.00005 0.00001
Cl22 -0.00581 -0.00510 0.00071
Cl23 0.00268 0.00229 -0.01053
Cl24 -0.00001 -0.00001 0.00052
Cl25 -0.00033 0.00127 -0.00020
Cl26 -0.00038 -0.00154 0.00037
Cl27 0.00065 -0.00060 -0.00097
Cl28 0.00003 -0.00001 0.00001
Cl29 -0.00001 -0.00001 -0.00033
Cl30 0.00000 -0.00001 -0.00072
Cl31 0.00064 -0.00063 0.00019
Cl32 -0.00093 -0.00014 0.00019
Cl33 -0.00922 0.02156 0.00071
Cl34 0.00021 0.00015 -0.00098
Cl35 -0.00001 -0.00001 0.00177
Cl36 0.00276 0.00232 -0.01042
Ca1 0.00000 0.00000 0.00000
Ca2 0.00000 0.00000 0.00013
Sr1 0.00011 0.00004 -0.00166
Sr2 0.00012 0.00011 0.00178
Cs1 -0.00128 0.00144 0.00120
Cs2 -0.00001 -0.00001 -0.00040
Cs3 -0.00001 -0.00001 -0.00047
Cs4 -0.00001 -0.00001 -0.00138
Cs5 -0.00001 -0.00001 0.00142
Cs6 -0.00122 0.00138 0.00189
Cs7 -0.00119 0.00131 -0.00140
Cs8 -0.00001 -0.00001 -0.00040
Cs9 -0.00001 0.00000 -0.00043
Cs10 -0.00001 0.00000 -0.00133
Cs11 -0.00001 -0.00001 0.00142
Cs12 -0.00128 0.00140 -0.00074
Eu1 0.00000 0.00000 -0.00043
Eu2 0.00000 0.00000 -0.00047
Hg1 0.00000 0.00000 -0.00264
Hg2 0.01175 0.00947 0.00308
Hg3 0.00000 0.00000 -0.00179
Hg4 0.01282 0.01040 0.00218
Pb1 0.00016 0.00011 -0.00211
Pb2 0.00019 0.00016 0.00243

Cl4 moved by 0.00000 -0.01500 0.00000
Cl1 0.00043 -0.00158 0.00045
Cl2 -0.00064 -0.00063 0.00019
Cl3 -0.00003 -0.00001 0.00000
Cl4 0.02464 0.04327 0.00056
Cl5 -0.00270 -0.00230 -0.01059
Cl6 -0.00001 -0.00001 0.00051
Cl7 0.00093 -0.00017 0.00018
Cl8 0.00129 0.00020 0.00008
Cl9 -0.00021 0.00015 -0.00097
Cl10 0.00000 0.00005 0.00001
Cl11 -0.00001 -0.00002 -0.00032
Cl12 -0.00002 -0.00002 -0.00072
Cl13 -0.00063 0.00064 0.00019
Cl14 0.00035 0.00118 -0.00013
Cl15 -0.00986 0.00840 0.00072
Cl16 -0.00066 -0.00060 -0.00097
Cl17 -0.00001 -0.00001 0.00177
Cl18 -0.00275 -0.00233 -0.01033
Cl19 -0.00032 0.00155 0.00031
Cl20 0.00064 0.00064 0.00019
Cl21 0.00003 0.00001 0.00000
Cl22 0.00644 0.00588 0.00072
Cl23 -0.00274 -0.00231 0.00772
Cl24 -0.00001 -0.00001 0.00054
Cl25 -0.00096 -0.00001 0.00033
Cl26 -0.00131 -0.00016 0.00001
Cl27 0.00021 -0.00015 -0.00097
Cl28 0.00000 -0.00005 0.00001
Cl29 -0.00001 0.00000 0.00023
Cl30 -0.00002 -0.00001 0.00208
Cl31 0.00063 -0.00065 0.00019
Cl32 -0.00036 -0.00112 -0.00006
Cl33 0.00986 -0.02234 0.00072
Cl34 0.00065 0.00060 -0.00097
Cl35 -0.00001 -0.00001 0.00151
Cl36 -0.00273 -0.00233 0.00674
Ca1 0.00000 0.00000 0.00012
Ca2 0.00000 0.00000 0.00000
Sr1 -0.00012 -0.00004 0.00180
Sr2 -0.00011 -0.00011 -0.00164
Cs1 0.00121 -0.00139 -0.00144
Cs2 -0.00001 -0.00001 -0.00041
Cs3 -0.00001 0.00000 -0.00042
Cs4 -0.00001 0.00000 -0.00134
Cs5 -0.00001 -0.00001 0.00141
Cs6 0.00126 -0.00146 -0.00072
Cs7 0.00124 -0.00138 0.00115
Cs8 -0.00001 -0.00001 -0.00041
Cs9 -0.00001 -0.00001 -0.00047
Cs10 -0.00001 -0.00001 -0.00138
Cs11 -0.00001 -0.00001 0.00141
Cs12 0.00120 -0.00135 0.00191
Eu1 0.00000 0.00000 -0.00044
Eu2 0.00000 0.00000 -0.00040
Hg1 0.00000 0.00000 -0.00180
Hg2 -0.01268 -0.01026 0.00215
Hg3 0.00000 0.00000 -0.00264
Hg4 -0.01189 -0.00961 0.00306
Pb1 -0.00016 -0.00011 0.00246
Pb2 -0.00020 -0.00017 -0.00207

Cl4 moved by 0.00000 0.00000 0.01500
Cl1 0.00091 -0.00091 0.00069
Cl2 -0.00063 -0.00063 0.00057
Cl3 -0.00001 -0.00003 0.00038
Cl4 -0.00048 -0.00023 -0.01919
Cl5 0.00220 0.00217 0.00056
Cl6 -0.00001 -0.00001 0.00131
Cl7 0.00065 -0.00063 0.00046
Cl8 0.00089 0.00088 0.00043
Cl9 -0.00043 0.00037 -0.00070
Cl10 -0.00002 0.00003 0.00038
Cl11 -0.00001 -0.00001 0.00069
Cl12 0.00000 0.00000 0.00146
Cl13 -0.00063 0.00063 0.00057
Cl14 0.00065 0.00058 0.00044
Cl15 -0.00032 0.00039 -0.00149
Cl16 -0.00043 -0.00038 -0.00070
Cl17 -0.00001 -0.00001 0.00235
Cl18 0.00220 0.00221 -0.00003
Cl19 -0.00083 0.00083 0.00037
Cl20 0.00063 0.00063 0.00057
Cl21 0.00001 0.00003 0.00038
Cl22 0.00031 0.00040 -0.00113
Cl23 -0.00217 -0.00221 0.00053
Cl24 -0.00001 -0.00001 0.00131
Cl25 -0.00061 0.00059 0.00070
Cl26 -0.00088 -0.00089 0.00043
Cl27 0.00043 -0.00038 -0.00070
Cl28 0.00001 -0.00003 0.00038
Cl29 -0.00001 -0.00001 0.00069
Cl30 -0.00001 -0.00001 0.00145
Cl31 0.00063 -0.00063 0.00057
Cl32 -0.00060 -0.00063 0.00044
Cl33 0.00032 -0.00039 -0.00149
Cl34 0.00043 0.00038 -0.00068
Cl35 -0.00001 -0.00001 0.00235
Cl36 -0.00223 -0.00223 0.00000
Ca1 0.00000 0.00000 -0.00093
Ca2 0.00000 0.00000 -0.00093
Sr1 0.00006 0.00008 -0.00082
Sr2 -0.00008 -0.00006 -0.00082
Cs1 -0.00153 0.00151 0.00323
Cs2 -0.00001 -0.00001 -0.00097
Cs3 -0.00001 0.00000 -0.00102
Cs4 -0.00001 0.00000 -0.00177
Cs5 -0.00001 -0.00001 0.00094
Cs6 -0.00143 0.00141 0.00394
Cs7 0.00150 -0.00151 0.00317
Cs8 -0.00001 -0.00001 -0.00097
Cs9 0.00000 -0.00001 -0.00104
Cs10 0.00000 -0.00001 -0.00178
Cs11 -0.00001 -0.00001 0.00094
Cs12 0.00143 -0.00145 0.00393
Eu1 0.00000 0.00000 -0.00141
Eu2 0.00000 0.00000 -0.00141
Hg1 0.00000 0.00000 -0.00311
Hg2 0.00010 0.00010 0.00543
Hg3 0.00000 0.00000 -0.00310
Hg4 -0.00010 -0.00010 0.00542
Pb1 0.00010 0.00014 -0.00076
Pb2 -0.00014 -0.00010 -0.00076

Cl4 moved by 0.00000 0.00000 -0.01500
Cl1 0.00079 -0.00079 -0.00030
Cl2 -0.00064 -0.00065 -0.00020
Cl3 -0.00001 -0.00003 -0.00037
Cl4 -0.00015 -0.00055 0.02062
Cl5 -0.00218 -0.00214 -0.00355
Cl6 -0.00001 -0.00001 -0.00027
Cl7 0.00064 -0.00063 -0.00033
Cl8 0.00080 0.00082 -0.00004
Cl9 -0.00043 0.00038 -0.00125
Cl10 -0.00001 0.00003 -0.00038
Cl11 -0.00001 0.00000 -0.00079
Cl12 -0.00002 -0.00001 -0.00010
Cl13 -0.00064 0.00065 -0.00020
Cl14 0.00065 0.00068 -0.00031
Cl15 -0.00032 0.00039 0.00292
Cl16 -0.00043 -0.00037 -0.00125
Cl17 -0.00001 -0.00001 0.00091
Cl18 -0.00226 -0.00226 -0.00346
Cl19 -0.00086 0.00087 0.00002
Cl20 0.00064 0.00065 -0.00020
Cl21 0.00001 0.00003 -0.00037
Cl22 0.00033 0.00038 0.00257
Cl23 0.00211 0.00215 -0.00352
Cl24 -0.00001 -0.00001 -0.00026
Cl25 -0.00069 0.00067 -0.00058
Cl26 -0.00082 -0.00080 -0.00004
Cl27 0.00043 -0.00037 -0.00125
Cl28 0.00001 -0.00003 -0.00038
Cl29 -0.00001 -0.00001 -0.00079
Cl30 -0.00001 0.00000 -0.00010
Cl31 0.00064 -0.00065 -0.00020
Cl32 -0.00070 -0.00063 -0.00031
Cl33 0.00032 -0.00039 0.00292
Cl34 0.00043 0.00037 -0.00126
Cl35 -0.00001 -0.00001 0.00091
Cl36 0.00226 0.00226 -0.00349
Ca1 0.00000 0.00000 0.00105
Ca2 0.00000 0.00000 0.00105
Sr1 -0.00006 -0.00008 0.00096
Sr2 0.00008 0.00006 0.00096
Cs1 0.00141 -0.00143 -0.00348
Cs2 -0.00001 -0.00001 0.00015
Cs3 -0.00001 -0.00001 0.00013
Cs4 -0.00001 -0.00001 -0.00093
Cs5 -0.00001 -0.00001 0.00188
Cs6 0.00151 -0.00153 -0.00277
Cs7 -0.00141 0.00140 -0.00342
Cs8 -0.00001 -0.00001 0.00016
Cs9 -0.00001 0.00000 0.00014
Cs10 -0.00001 0.00000 -0.00092
Cs11 -0.00001 -0.00001 0.00188
Cs12 -0.00155 0.00153 -0.00276
Eu1 0.00000 0.00000 0.00056
Eu2 0.00000 0.00000 0.00057
Hg1 0.00000 0.00000 -0.00132
Hg2 0.00007 0.00006 -0.00020
Hg3 0.00000 0.00000 -0.00132
Hg4 -0.00006 -0.00007 -0.00019
Pb1 -0.00010 -0.00014 0.00114
Pb2 0.00014 0.00010 0.00114

Cl5 moved by 0.00338 0.00000 0.01461
Cl1 0.00309 0.00281 -0.00130
Cl2 -0.00058 -0.00064 0.00131
Cl3 0.00000 -0.00004 0.00111
Cl4 0.00905 0.00906 0.00318
Cl5 -0.00252 -0.00001 -0.08859
Cl6 -0.00001 -0.00001 0.00287
Cl7 0.00039 -0.00091 0.00132
Cl8 -0.00268 0.00300 -0.00182
Cl9 -0.00180 0.00174 -0.00024
Cl10 -0.00002 0.00002 0.00111
Cl11 -0.00001 -0.00001 0.00238
Cl12 0.00001 -0.00001 0.01648
Cl13 -0.00064 0.00059 0.00131
Cl14 0.00093 0.00037 0.00133
Cl15 -0.00861 0.00859 0.00220
Cl16 0.00093 0.00099 -0.00024
Cl17 -0.00001 -0.00001 0.00290
Cl18 0.00010 -0.00001 0.00526
Cl19 -0.00306 -0.00272 -0.00171
Cl20 0.00058 0.00064 0.00131
Cl21 0.00000 0.00004 0.00111
Cl22 -0.00805 -0.00788 0.00222
Cl23 0.00007 0.00000 -0.01621
Cl24 -0.00001 -0.00001 0.00280
Cl25 -0.00039 0.00091 0.00133
Cl26 0.00286 -0.00315 -0.00120
Cl27 0.00180 -0.00174 -0.00024
Cl28 0.00002 -0.00002 0.00111
Cl29 -0.00001 -0.00001 0.00201
Cl30 0.00001 -0.00002 -0.00324
Cl31 0.00064 -0.00059 0.00131
Cl32 -0.00093 -0.00037 0.00132
Cl33 0.00961 -0.00978 0.00314
Cl34 -0.00093 -0.00099 -0.00025
Cl35 -0.00001 -0.00001 0.00456
Cl36 -0.00010 -0.00001 -0.00907
Ca1 0.00000 0.00000 -0.00290
Ca2 0.00000 0.00000 -0.00280
Sr1 0.00001 0.00000 -0.00395
Sr2 0.00000 0.00000 -0.00180
Cs1 0.00036 -0.00005 0.00697
Cs2 -0.00001 -0.00001 -0.00204
Cs3 -0.00001 -0.00001 -0.00212
Cs4 -0.00003 -0.00002 -0.00146
Cs5 -0.00001 -0.00001 0.00007
Cs6 0.00007 -0.00001 -0.00095
Cs7 0.00031 -0.00003 0.00697
Cs8 -0.00001 -0.00001 -0.00204
Cs9 -0.00001 -0.00001 -0.00212
Cs10 0.00001 -0.00001 -0.00146
Cs11 -0.00001 -0.00001 0.00007
Cs12 -0.00008 -0.00001 -0.00095
Eu1 0.00000 0.00000 -0.00317
Eu2 0.00000 0.00000 -0.00338
Hg1 0.00000 0.00000 -0.00800
Hg2 -0.00067 0.00000 0.00891
Hg3 0.00000 0.00000 -0.00243
Hg4 -0.00004 0.00000 0.04588
Pb1 0.00043 0.00001 0.02243
Pb2 -0.00029 0.00015 0.00917

Cl5 moved by -0.00338 0.00000 -0.01461
Cl1 -0.00138 -0.00448 0.00166
Cl2 -0.00069 -0.00063 -0.00093
Cl3 -0.00002 -0.00002 -0.00110
Cl4 -0.00990 -0.01006 -0.00180
Cl5 0.00250 0.00000 0.08720
Cl6 -0.00001 -0.00001 -0.00179
Cl7 0.00091 -0.00035 -0.00118
Cl8 0.00435 -0.00129 0.00214
Cl9 0.00091 -0.00097 -0.00170
Cl10 -0.00001 0.00004 -0.00110
Cl11 -0.00001 -0.00001 -0.00246
Cl12 -0.00003 -0.00001 -0.01489
Cl13 -0.00063 0.00069 -0.00093
Cl14 0.00036 0.00090 -0.00118
Cl15 0.00812 -0.00796 -0.00077
Cl16 -0.00177 -0.00172 -0.00170
Cl17 -0.00001 -0.00001 0.00037
Cl18 -0.00012 -0.00001 -0.00882
Cl19 0.00135 0.00439 0.00205
Cl20 0.00069 0.00063 -0.00093
Cl21 0.00002 0.00002 -0.00110
Cl22 0.00883 0.00880 -0.00079
Cl23 -0.00009 -0.00001 0.01326
Cl24 -0.00001 -0.00001 -0.00173
Cl25 -0.00091 0.00035 -0.00118
Cl26 -0.00452 0.00144 0.00157
Cl27 -0.00091 0.00097 -0.00170
Cl28 0.00000 -0.00004 -0.00110
Cl29 -0.00001 -0.00001 -0.00209
Cl30 -0.00003 0.00001 0.00453
Cl31 0.00063 -0.00069 -0.00093
Cl32 -0.00036 -0.00089 -0.00118
Cl33 -0.00918 0.00922 -0.00176
Cl34 0.00177 0.00171 -0.00170
Cl35 -0.00001 -0.00001 -0.00127
Cl36 0.00009 -0.00001 0.00582
Ca1 0.00000 0.00000 0.00301
Ca2 0.00000 0.00000 0.00291
Sr1 -0.00001 0.00000 0.00410
Sr2 0.00001 0.00000 0.00191
Cs1 -0.00039 0.00004 -0.00732
Cs2 -0.00001 -0.00001 0.00121
Cs3 -0.00001 -0.00001 0.00123
Cs4 0.00001 0.00001 -0.00123
Cs5 -0.00001 -0.00001 0.00275
Cs6 -0.00009 -0.00001 0.00222
Cs7 -0.00032 0.00002 -0.00732
Cs8 -0.00001 -0.00001 0.00121
Cs9 -0.00001 -0.00001 0.00123
Cs10 -0.00003 0.00000 -0.00123
Cs11 -0.00001 -0.00001 0.00275
Cs12 0.00006 -0.00001 0.00222
Eu1 0.00000 0.00000 0.00230
Eu2 0.00000 0.00000 0.00251
Hg1 0.00000 0.00000 0.00349
Hg2 0.00069 0.00000 -0.00370
Hg3 0.00000 0.00000 -0.00198
Hg4 0.00017 0.00000 -0.04441
Pb1 -0.00045 -0.00001 -0.02011
Pb2 0.00028 -0.00014 -0.00876

Cl5 moved by 0.00000 0.01500 0.00000
Cl1 0.00118 -0.00046 0.00153
Cl2 -0.00064 -0.00064 0.00019
Cl3 -0.00001 -0.00003 0.00000
Cl4 0.00241 0.00192 0.00286
Cl5 -0.00002 -0.01116 -0.00151
Cl6 -0.00001 -0.00001 0.00052
Cl7 0.00065 -0.00063 0.00005
Cl8 0.00064 0.00093 0.00108
Cl9 -0.00044 0.00038 -0.00096
Cl10 -0.00001 0.00003 0.00000
Cl11 -0.00001 -0.00001 -0.00005
Cl12 -0.00001 0.00008 0.00067
Cl13 -0.00064 0.00064 0.00019
Cl14 0.00065 0.00063 0.00005
Cl15 -0.00303 0.00271 0.00288
Cl16 -0.00043 -0.00037 -0.00097
Cl17 -0.00001 -0.00001 0.00163
Cl18 -0.00001 0.00050 -0.00172
Cl19 -0.00053 0.00122 -0.00112
Cl20 0.00064 0.00064 0.00019
Cl21 0.00001 0.00003 0.00000
Cl22 0.00304 0.00267 -0.00145
Cl23 -0.00002 0.00035 -0.00151
Cl24 -0.00001 -0.00001 0.00052
Cl25 -0.00064 0.00063 0.00007
Cl26 -0.00104 -0.00077 -0.00068
Cl27 0.00043 -0.00037 -0.00098
Cl28 0.00001 -0.00003 0.00000
Cl29 -0.00001 -0.00001 -0.00005
Cl30 0.00007 0.00009 0.00068
Cl31 0.00064 -0.00064 0.00019
Cl32 -0.00064 -0.00063 0.00007
Cl33 -0.00238 0.00190 -0.00148
Cl34 0.00044 0.00038 -0.00097
Cl35 -0.00001 -0.00001 0.00163
Cl36 -0.00001 -0.00042 -0.00176
Ca1 0.00000 0.00000 0.00006
Ca2 0.00000 0.00000 0.00006
Sr1 0.00000 0.00002 0.00007
Sr2 0.00000 -0.00002 0.00008
Cs1 0.00010 0.00140 -0.00018
Cs2 -0.00001 -0.00001 -0.00041
Cs3 -0.00001 -0.00001 -0.00045
Cs4 0.00000 0.00008 -0.00136
Cs5 -0.00001 -0.00001 0.00141
Cs6 -0.00001 -0.00031 0.00064
Cs7 0.00019 0.00168 -0.00019
Cs8 -0.00001 -0.00001 -0.00041
Cs9 -0.00001 -0.00001 -0.00045
Cs10 0.00006 -0.00010 -0.00136
Cs11 -0.00001 -0.00001 0.00141
Cs12 -0.00001 0.00035 0.00064
Eu1 0.00000 0.00000 -0.00042
Eu2 0.00000 0.00000 -0.00042
Hg1 0.00000 0.00000 -0.00221
Hg2 -0.00002 -0.00301 0.00262
Hg3 0.00000 0.00000 -0.00221
Hg4 0.00000 -0.00045 0.00278
Pb1 -0.00006 0.00197 0.00009
Pb2 -0.00064 -0.00127 0.00017

Cl6 moved by 0.00338 0.00000 0.01461
Cl1 0.00084 -0.00086 0.00081
Cl2 -0.00322 0.00079 -0.00008
Cl3 -0.00312 0.00307 0.00057
Cl4 -0.00030 -0.00038 0.00148
Cl5 -0.00001 -0.00001 0.00083
Cl6 -0.00260 -0.00001 -0.10646
Cl7 0.00073 -0.00053 0.00122
Cl8 0.00086 0.00084 0.00081
Cl9 -0.00081 0.00076 -0.00028
Cl10 0.00376 0.00379 0.00164
Cl11 -0.00002 -0.00001 0.00568
Cl12 -0.00001 -0.00001 0.00325
Cl13 0.00100 0.00367 0.00058
Cl14 0.00055 0.00072 0.00122
Cl15 -0.00033 0.00040 0.00148
Cl16 -0.00004 0.00001 -0.00028
Cl17 0.00002 -0.00002 0.00197
Cl18 -0.00001 -0.00001 0.00051
Cl19 -0.00084 0.00086 0.00081
Cl20 0.00377 -0.00115 0.00071
Cl21 0.00368 -0.00383 0.00163
Cl22 0.00030 0.00038 0.00148
Cl23 -0.00001 -0.00001 0.00076
Cl24 0.00011 -0.00001 -0.00575
Cl25 -0.00073 0.00053 0.00122
Cl26 -0.00086 -0.00084 0.00081
Cl27 0.00082 -0.00076 -0.00028
Cl28 -0.00317 -0.00304 0.00056
Cl29 0.00008 0.00000 0.00136
Cl30 -0.00001 -0.00001 0.00274
Cl31 -0.00096 -0.00332 0.00005
Cl32 -0.00054 -0.00071 0.00122
Cl33 0.00033 -0.00040 0.00148
Cl34 0.00005 -0.00001 -0.00028
Cl35 0.00000 -0.00001 0.00803
Cl36 -0.00001 -0.00001 0.00037
Ca1 0.00058 0.00000 0.04244
Ca2 -0.00057 -0.00001 0.00421
Sr1 0.00000 0.00000 -0.00327
Sr2 0.00000 0.00000 -0.00251
Cs1 -0.00001 -0.00001 -0.00124
Cs2 0.00004 -0.00007 0.00658
Cs3 -0.00009 -0.00001 -0.00161
Cs4 -0.00001 -0.00001 -0.00240
Cs5 0.00003 -0.00001 0.00060
Cs6 -0.00001 -0.00001 -0.00075
Cs7 -0.00001 -0.00001 -0.00124
Cs8 0.00038 -0.00003 0.00658
Cs9 0.00008 -0.00001 -0.00161
Cs10 -0.00001 -0.00001 -0.00240
Cs11 -0.00004 -0.00003 0.00060
Cs12 -0.00001 -0.00001 -0.00075
Eu1 -0.00033 0.00016 0.00355
Eu2 0.00046 0.00000 0.03584
Hg1 0.00000 0.00000 -0.00395
Hg2 0.00000 0.00000 0.00008
Hg3 0.00000 0.00000 -0.00573
Hg4 0.00000 0.00000 0.00010
Pb1 0.00000 0.00000 -0.00261
Pb2 0.00000 0.00000 -0.00252

Cl6 moved by -0.00338 0.00000 -0.01461
Cl1 0.00085 -0.00084 -0.00042
Cl2 0.00196 -0.00207 0.00047
Cl3 0.00307 -0.00311 -0.00059
Cl4 -0.00033 -0.00040 -0.00005
Cl5 -0.00001 -0.00001 -0.00384
Cl6 0.00257 -0.00001 0.10708
Cl7 0.00056 -0.00073 -0.00109
Cl8 0.00083 0.00086 -0.00042
Cl9 -0.00004 -0.00002 -0.00167
Cl10 -0.00374 -0.00367 -0.00161
Cl11 0.00001 -0.00001 -0.00570
Cl12 -0.00001 -0.00001 -0.00191
Cl13 -0.00228 -0.00243 -0.00021
Cl14 0.00075 0.00055 -0.00109
Cl15 -0.00031 0.00038 -0.00005
Cl16 -0.00083 -0.00077 -0.00167
Cl17 -0.00003 0.00001 0.00132
Cl18 -0.00001 -0.00001 -0.00398
Cl19 -0.00085 0.00084 -0.00042
Cl20 -0.00254 0.00246 -0.00035
Cl21 -0.00360 0.00383 -0.00160
Cl22 0.00033 0.00040 -0.00005
Cl23 -0.00001 -0.00001 -0.00377
Cl24 -0.00013 0.00000 0.00678
Cl25 -0.00056 0.00073 -0.00109
Cl26 -0.00083 -0.00086 -0.00042
Cl27 0.00004 0.00002 -0.00167
Cl28 0.00317 0.00295 -0.00058
Cl29 -0.00010 -0.00001 -0.00146
Cl30 -0.00001 -0.00001 -0.00139
Cl31 0.00224 0.00206 0.00034
Cl32 -0.00075 -0.00055 -0.00109
Cl33 0.00031 -0.00038 -0.00005
Cl34 0.00083 0.00077 -0.00167
Cl35 -0.00002 -0.00001 -0.00485
Cl36 -0.00001 -0.00001 -0.00384
Ca1 -0.00068 0.00000 -0.03913
Ca2 0.00055 0.00001 -0.00404
Sr1 0.00000 0.00000 0.00340
Sr2 0.00000 0.00000 0.00266
Cs1 -0.00001 -0.00001 0.00089
Cs2 -0.00005 0.00006 -0.00739
Cs3 0.00007 -0.00001 0.00073
Cs4 -0.00001 -0.00001 -0.00032
Cs5 -0.00004 0.00000 0.00221
Cs6 -0.00001 -0.00001 0.00202
Cs7 -0.00001 -0.00001 0.00089
Cs8 -0.00039 0.00002 -0.00739
Cs9 -0.00009 -0.00001 0.00073
Cs10 -0.00001 -0.00001 -0.00032
Cs11 0.00003 0.00002 0.00221
Cs12 -0.00001 -0.00001 0.00202
Eu1 0.00034 -0.00016 -0.00445
Eu2 -0.00038 0.00000 -0.03946
Hg1 0.00000 0.00000 -0.00050
Hg2 0.00000 0.00000 0.00515
Hg3 0.00000 0.00000 0.00131
Hg4 0.00000 0.00000 0.00513
Pb1 0.00000 0.00000 0.00299
Pb2 0.00000 0.00000 0.00291

Cl6 moved by 0.00000 0.01500 0.00000
Cl1 0.00085 -0.00085 0.00019
Cl2 -0.00143 -0.00054 0.00137
Cl3 -0.00166 0.00126 0.00236
Cl4 -0.00032 -0.00039 0.00072
Cl5 -0.00001 -0.00001 -0.00149
Cl6 -0.00001 -0.01150 0.00050
Cl7 0.00065 -0.00063 0.00007
Cl8 0.00085 0.00085 0.00019
Cl9 -0.00044 0.00038 -0.00097
Cl10 0.00164 0.00123 0.00232
Cl11 -0.00001 -0.00007 -0.00006
Cl12 -0.00001 -0.00001 0.00068
Cl13 0.00019 0.00189 0.00196
Cl14 0.00064 0.00063 0.00006
Cl15 -0.00032 0.00039 0.00072
Cl16 -0.00042 -0.00036 -0.00097
Cl17 0.00006 0.00011 0.00163
Cl18 -0.00001 -0.00001 -0.00173
Cl19 -0.00085 0.00085 0.00019
Cl20 -0.00016 0.00073 -0.00101
Cl21 -0.00162 0.00133 -0.00232
Cl22 0.00032 0.00039 0.00072
Cl23 -0.00001 -0.00001 -0.00149
Cl24 0.00002 0.00052 0.00052
Cl25 -0.00065 0.00063 0.00007
Cl26 -0.00085 -0.00085 0.00019
Cl27 0.00043 -0.00037 -0.00097
Cl28 0.00165 0.00118 -0.00229
Cl29 -0.00002 0.00040 -0.00005
Cl30 -0.00001 -0.00001 0.00068
Cl31 0.00147 0.00062 -0.00163
Cl32 -0.00065 -0.00063 0.00007
Cl33 0.00032 -0.00039 0.00072
Cl34 0.00044 0.00039 -0.00097
Cl35 -0.00001 0.00004 0.00164
Cl36 -0.00001 -0.00001 -0.00173
Ca1 -0.00001 0.00281 -0.00005
Ca2 0.00005 -0.00249 0.00006
Sr1 0.00000 0.00001 0.00007
Sr2 0.00000 0.00001 0.00007
Cs1 -0.00001 -0.00001 -0.00018
Cs2 0.00011 0.00170 -0.00041
Cs3 0.00000 0.00038 -0.00045
Cs4 -0.00001 -0.00001 -0.00135
Cs5 0.00010 -0.00016 0.00141
Cs6 -0.00001 -0.00001 0.00064
Cs7 -0.00001 -0.00001 -0.00018
Cs8 0.00026 0.00021 -0.00040
Cs9 -0.00001 -0.00036 -0.00045
Cs10 -0.00001 -0.00001 -0.00135
Cs11 0.00001 0.00015 0.00141
Cs12 -0.00001 -0.00001 0.00064
Eu1 -0.00071 -0.00149 -0.00042
Eu2 -0.00001 0.00187 -0.00032
Hg1 0.00001 0.00000 -0.00222
Hg2 0.00000 0.00000 0.00261
Hg3 0.00000 0.00001 -0.00222
Hg4 0.00000 0.00000 0.00261
Pb1 0.00000 0.00000 0.00018
Pb2 0.00000 0.00000 0.00018

Cl7 moved by 0.01500 0.00000 0.00000
Cl1 0.00084 -0.00086 0.00020
Cl2 -0.00064 -0.00064 0.00019
Cl3 0.00031 -0.00016 0.00001
Cl4 -0.00078 -0.00067 0.00072
Cl5 -0.00001 0.00000 -0.00177
Cl6 -0.00001 -0.00001 0.00061
Cl7 -0.06165 -0.03890 -0.00014
Cl8 0.00086 0.00084 0.00020
Cl9 -0.00043 0.00037 -0.00097
Cl10 -0.00034 -0.00011 -0.00001
Cl11 0.00005 0.00077 0.00168
Cl12 -0.00001 -0.00001 0.00067
Cl13 -0.00063 0.00064 0.00019
Cl14 0.00926 -0.00107 0.00007
Cl15 0.00017 0.00009 0.00071
Cl16 -0.00044 -0.00038 -0.00097
Cl17 -0.00001 -0.00001 0.00165
Cl18 0.00005 0.00065 -0.00399
Cl19 -0.00084 0.00086 0.00020
Cl20 0.00064 0.00064 0.00019
Cl21 -0.00036 0.00014 0.00005
Cl22 0.00096 0.00071 0.00068
Cl23 -0.00001 -0.00001 -0.00122
Cl24 -0.00001 0.00000 0.00042
Cl25 0.00802 0.00238 0.00007
Cl26 -0.00086 -0.00084 0.00020
Cl27 0.00043 -0.00037 -0.00097
Cl28 0.00044 0.00009 0.00003
Cl29 0.00120 0.00075 -0.00310
Cl30 -0.00001 -0.00001 0.00072
Cl31 0.00063 -0.00064 0.00019
Cl32 -0.00225 0.00105 0.00006
Cl33 -0.00023 -0.00010 0.00067
Cl34 0.00044 0.00038 -0.00097
Cl35 -0.00001 -0.00001 0.00165
Cl36 0.00103 0.00064 0.00189
Ca1 0.00001 0.00006 -0.00076
Ca2 0.00002 -0.00001 0.00128
Sr1 0.00893 0.01524 0.00034
Sr2 0.03308 0.01871 -0.00025
Cs1 -0.00001 -0.00001 -0.00013
Cs2 -0.00001 0.00000 -0.00042
Cs3 -0.00048 0.00047 0.00043
Cs4 -0.00001 -0.00001 -0.00136
Cs5 -0.00001 -0.00001 0.00140
Cs6 -0.00046 0.00045 -0.00019
Cs7 -0.00001 0.00000 -0.00018
Cs8 -0.00001 -0.00001 -0.00045
Cs9 0.00153 -0.00072 0.00164
Cs10 -0.00001 -0.00001 -0.00136
Cs11 -0.00001 -0.00001 0.00140
Cs12 0.00139 -0.00059 -0.00113
Eu1 0.00000 0.00000 -0.00043
Eu2 0.00000 0.00000 -0.00047
Hg1 0.00000 0.00000 -0.00222
Hg2 0.00001 0.00007 0.00360
Hg3 0.00000 0.00000 -0.00224
Hg4 0.00004 0.00000 0.00117
Pb1 0.00000 0.00000 0.00021
Pb2 0.00000 0.00000 0.00012

Cl7 moved by -0.01500 0.00000 0.00000
Cl1 0.00086 -0.00084 0.00019
Cl2 -0.00063 -0.00064 0.00018
Cl3 -0.00034 0.00010 0.00000
Cl4 0.00014 -0.00011 0.00071
Cl5 -0.00001 -0.00001 -0.00124
Cl6 -0.00001 -0.00001 0.00044
Cl7 0.06102 0.03675 0.00029
Cl8 0.00084 0.00086 0.00019
Cl9 -0.00044 0.00038 -0.00098
Cl10 0.00030 0.00017 0.00002
Cl11 -0.00005 -0.00078 -0.00177
Cl12 -0.00001 -0.00001 0.00068
Cl13 -0.00064 0.00064 0.00018
Cl14 -0.00797 0.00227 0.00006
Cl15 -0.00080 0.00069 0.00071
Cl16 -0.00043 -0.00037 -0.00098
Cl17 -0.00001 -0.00001 0.00162
Cl18 -0.00005 -0.00065 0.00050
Cl19 -0.00086 0.00084 0.00019
Cl20 0.00063 0.00064 0.00018
Cl21 0.00039 -0.00008 -0.00005
Cl22 -0.00032 0.00007 0.00075
Cl23 -0.00001 0.00000 -0.00179
Cl24 -0.00001 -0.00001 0.00063
Cl25 -0.00929 -0.00100 0.00007
Cl26 -0.00084 -0.00086 0.00019
Cl27 0.00044 -0.00038 -0.00098
Cl28 -0.00041 -0.00015 -0.00002
Cl29 -0.00122 -0.00075 0.00298
Cl30 -0.00001 -0.00001 0.00062
Cl31 0.00064 -0.00064 0.00018
Cl32 0.00092 -0.00229 0.00008
Cl33 0.00087 -0.00067 0.00076
Cl34 0.00043 0.00037 -0.00098
Cl35 -0.00001 -0.00001 0.00162
Cl36 -0.00104 -0.00065 -0.00533
Ca1 -0.00002 -0.00007 0.00088
Ca2 -0.00002 0.00001 -0.00115
Sr1 -0.00904 -0.01578 -0.00018
Sr2 -0.03106 -0.01743 0.00040
Cs1 -0.00001 0.00000 -0.00022
Cs2 -0.00001 -0.00001 -0.00039
Cs3 0.00048 -0.00049 -0.00132
Cs4 -0.00001 -0.00001 -0.00135
Cs5 -0.00001 -0.00001 0.00142
Cs6 0.00045 -0.00046 0.00145
Cs7 -0.00001 -0.00001 -0.00016
Cs8 -0.00001 0.00000 -0.00036
Cs9 -0.00155 0.00073 -0.00258
Cs10 -0.00001 -0.00001 -0.00135
Cs11 -0.00001 -0.00001 0.00142
Cs12 -0.00142 0.00060 0.00245
Eu1 0.00000 0.00000 -0.00041
Eu2 0.00000 0.00000 -0.00038
Hg1 0.00000 0.00000 -0.00220
Hg2 0.00000 -0.00007 0.00164
Hg3 0.00000 0.00000 -0.00218
Hg4 -0.00004 0.00000 0.00405
Pb1 0.00000 0.00000 0.00016
Pb2 0.00000 0.00000 0.00024

Cl7 moved by 0.00000 0.01500 0.00000
Cl1 0.00084 -0.00086 0.00019
Cl2 -0.00064 -0.00064 0.00017
Cl3 0.00010 -0.00040 -0.00004
Cl4 -0.00060 -0.00085 0.00071
Cl5 -0.00001 0.00000 -0.00179
Cl6 0.00000 0.00000 0.00063
Cl7 -0.03673 -0.06100 0.00029
Cl8 0.00086 0.00084 0.00019
Cl9 -0.00043 0.00037 -0.00098
Cl10 -0.00016 -0.00029 0.00002
Cl11 0.00074 0.00120 0.00298
Cl12 -0.00001 -0.00001 0.00063
Cl13 -0.00063 0.00064 0.00017
Cl14 0.00231 -0.00094 0.00008
Cl15 -0.00003 -0.00016 0.00076
Cl16 -0.00044 -0.00038 -0.00098
Cl17 -0.00001 -0.00001 0.00161
Cl18 0.00063 0.00103 -0.00533
Cl19 -0.00084 0.00086 0.00019
Cl20 0.00064 0.00064 0.00017
Cl21 -0.00012 0.00035 0.00001
Cl22 0.00063 0.00102 0.00075
Cl23 -0.00001 -0.00001 -0.00124
Cl24 -0.00001 -0.00001 0.00044
Cl25 0.00099 0.00927 0.00007
Cl26 -0.00086 -0.00084 0.00019
Cl27 0.00043 -0.00037 -0.00098
Cl28 0.00014 0.00039 -0.00001
Cl29 0.00077 0.00004 -0.00177
Cl30 -0.00001 -0.00001 0.00068
Cl31 0.00063 -0.00064 0.00017
Cl32 -0.00229 0.00799 0.00006
Cl33 0.00002 0.00009 0.00071
Cl34 0.00044 0.00038 -0.00098
Cl35 -0.00001 -0.00001 0.00161
Cl36 0.00064 0.00003 0.00051
Ca1 -0.00001 0.00002 -0.00114
Ca2 0.00006 0.00001 0.00089
Sr1 0.01744 0.03106 0.00039
Sr2 0.01578 0.00904 -0.00019
Cs1 -0.00001 0.00000 -0.00021
Cs2 0.00000 -0.00001 -0.00040
Cs3 0.00047 -0.00049 -0.00132
Cs4 -0.00001 -0.00001 -0.00135
Cs5 -0.00001 -0.00001 0.00142
Cs6 0.00045 -0.00047 0.00146
Cs7 0.00000 -0.00001 -0.00016
Cs8 -0.00001 0.00000 -0.00036
Cs9 -0.00075 0.00154 -0.00258
Cs10 -0.00001 -0.00001 -0.00135
Cs11 -0.00001 -0.00001 0.00142
Cs12 -0.00062 0.00140 0.00245
Eu1 0.00000 0.00000 -0.00041
Eu2 0.00000 0.00000 -0.00043
Hg1 0.00000 0.00000 -0.00219
Hg2 0.00000 0.00004 0.00405
Hg3 0.00000 0.00000 -0.00221
Hg4 0.00007 0.00000 0.00164
Pb1 0.00000 0.00000 0.00025
Pb2 0.00000 0.00000 0.00016

Cl7 moved by 0.00000 -0.01500 0.00000
Cl1 0.00086 -0.00084 0.00019
Cl2 -0.00063 -0.00064 0.00020
Cl3 -0.00013 0.00035 0.00005
Cl4 -0.00004 0.00008 0.00072
Cl5 -0.00001 -0.00001 -0.00122
Cl6 -0.00001 -0.00001 0.00043
Cl7 0.03891 0.06167 -0.00015
Cl8 0.00084 0.00086 0.00019
Cl9 -0.00044 0.00038 -0.00097
Cl10 0.00013 0.00035 -0.00001
Cl11 -0.00076 -0.00122 -0.00311
Cl12 -0.00001 -0.00001 0.00071
Cl13 -0.00064 0.00063 0.00020
Cl14 -0.00103 0.00223 0.00005
Cl15 -0.00060 0.00094 0.00067
Cl16 -0.00043 -0.00037 -0.00097
Cl17 -0.00001 -0.00001 0.00166
Cl18 -0.00065 -0.00104 0.00188
Cl19 -0.00086 0.00084 0.00019
Cl20 0.00063 0.00064 0.00020
Cl21 0.00015 -0.00030 0.00001
Cl22 0.00000 -0.00025 0.00067
Cl23 -0.00001 0.00000 -0.00177
Cl24 -0.00001 -0.00001 0.00062
Cl25 -0.00239 -0.00803 0.00006
Cl26 -0.00084 -0.00086 0.00019
Cl27 0.00044 -0.00038 -0.00097
Cl28 -0.00011 -0.00045 0.00003
Cl29 -0.00079 -0.00007 0.00168
Cl30 -0.00001 -0.00001 0.00066
Cl31 0.00064 -0.00063 0.00020
Cl32 0.00105 -0.00924 0.00006
Cl33 0.00062 -0.00088 0.00071
Cl34 0.00043 0.00037 -0.00097
Cl35 -0.00001 -0.00001 0.00165
Cl36 -0.00066 -0.00006 -0.00400
Ca1 0.00001 -0.00002 0.00128
Ca2 -0.00007 -0.00002 -0.00076
Sr1 -0.01871 -0.03308 -0.00025
Sr2 -0.01524 -0.00893 0.00033
Cs1 0.00000 -0.00001 -0.00014
Cs2 -0.00001 -0.00001 -0.00041
Cs3 -0.00049 0.00047 0.00043
Cs4 -0.00001 -0.00001 -0.00137
Cs5 -0.00001 -0.00001 0.00141
Cs6 -0.00046 0.00044 -0.00019
Cs7 -0.00001 -0.00001 -0.00019
Cs8 0.00000 -0.00001 -0.00045
Cs9 0.00070 -0.00154 0.00164
Cs10 -0.00001 -0.00001 -0.00137
Cs11 -0.00001 -0.00001 0.00141
Cs12 0.00058 -0.00141 -0.00113
Eu1 0.00000 0.00000 -0.00046
Eu2 0.00000 0.00000 -0.00043
Hg1 0.00000 0.00000 -0.00224
Hg2 0.00000 -0.00004 0.00117
Hg3 0.00000 0.00000 -0.00223
Hg4 -0.00007 -0.00001 0.00360
Pb1 0.00000 0.00000 0.00012
Pb2 0.00000 0.00000 0.00021

Cl7 moved by 0.00000 0.00000 0.01500
Cl1 0.00085 -0.00085 0.00054
Cl2 -0.00062 -0.00062 0.00078
Cl3 0.00013 0.00015 0.00053
Cl4 -0.00020 -0.00051 0.00111
Cl5 -0.00002 -0.00002 -0.00022
Cl6 -0.00001 -0.00001 0.00170
Cl7 0.00064 -0.00063 -0.01691
Cl8 0.00085 0.00085 0.00054
Cl9 -0.00043 0.00038 -0.00056
Cl10 -0.00013 0.00015 0.00055
Cl11 0.00113 0.00171 0.00016
Cl12 -0.00001 -0.00001 0.00196
Cl13 -0.00062 0.00063 0.00078
Cl14 0.00065 0.00063 -0.00280
Cl15 -0.00044 0.00020 0.00108
Cl16 -0.00043 -0.00038 -0.00056
Cl17 -0.00001 -0.00001 0.00274
Cl18 -0.00102 -0.00152 -0.00139
Cl19 -0.00085 0.00085 0.00054
Cl20 0.00062 0.00063 0.00078
Cl21 -0.00016 -0.00011 0.00053
Cl22 0.00005 0.00066 0.00136
Cl23 0.00000 0.00000 -0.00022
Cl24 -0.00001 0.00000 0.00170
Cl25 -0.00065 0.00063 -0.00219
Cl26 -0.00085 -0.00085 0.00054
Cl27 0.00043 -0.00038 -0.00056
Cl28 0.00025 -0.00027 0.00077
Cl29 -0.00173 -0.00115 0.00016
Cl30 -0.00001 -0.00001 0.00196
Cl31 0.00062 -0.00063 0.00078
Cl32 -0.00064 -0.00063 -0.00280
Cl33 0.00051 -0.00026 0.00108
Cl34 0.00043 0.00038 -0.00056
Cl35 -0.00001 -0.00001 0.00274
Cl36 0.00150 0.00100 -0.00139
Ca1 0.00006 0.00009 -0.00130
Ca2 -0.00009 -0.00006 -0.00130
Sr1 0.00011 0.00021 0.00543
Sr2 -0.00021 -0.00011 0.00543
Cs1 -0.00002 0.00000 -0.00083
Cs2 -0.00001 0.00000 -0.00127
Cs3 0.00079 -0.00081 0.00005
Cs4 -0.00001 -0.00001 -0.00193
Cs5 -0.00001 -0.00001 0.00069
Cs6 -0.00079 0.00078 0.00114
Cs7 0.00000 -0.00001 -0.00075
Cs8 0.00000 -0.00001 -0.00132
Cs9 0.00192 -0.00194 0.00590
Cs10 -0.00001 -0.00001 -0.00193
Cs11 -0.00001 -0.00001 0.00069
Cs12 -0.00179 0.00177 0.00663
Eu1 0.00000 0.00000 -0.00191
Eu2 0.00000 0.00000 -0.00191
Hg1 0.00000 0.00000 -0.00358
Hg2 -0.00010 -0.00013 0.00145
Hg3 0.00000 0.00000 -0.00358
Hg4 0.00013 0.00009 0.00145
Pb1 0.00000 0.00000 -0.00133
Pb2 0.00000 0.00000 -0.00133

Cl7 moved by 0.00000 0.00000 -0.01500
Cl1 0.00085 -0.00085 -0.00015
Cl2 -0.00065 -0.00065 -0.00041
Cl3 -0.00016 -0.00021 -0.00052
Cl4 -0.00044 -0.00027 0.00032
Cl5 0.00000 0.00000 -0.00277
Cl6 0.00000 0.00000 -0.00067
Cl7 0.00108 -0.00106 0.01706
Cl8 0.00085 0.00085 -0.00015
Cl9 -0.00043 0.00037 -0.00138
Cl10 0.00011 -0.00009 -0.00054
Cl11 -0.00117 -0.00176 -0.00027
Cl12 -0.00001 -0.00001 -0.00060
Cl13 -0.00065 0.00065 -0.00041
Cl14 0.00064 0.00064 0.00293
Cl15 -0.00019 0.00058 0.00034
Cl16 -0.00043 -0.00037 -0.00138
Cl17 -0.00001 -0.00001 0.00051
Cl18 0.00098 0.00147 -0.00207
Cl19 -0.00085 0.00085 -0.00015
Cl20 0.00065 0.00065 -0.00041
Cl21 0.00019 0.00017 -0.00052
Cl22 0.00058 0.00013 0.00008
Cl23 -0.00002 -0.00002 -0.00277
Cl24 -0.00001 -0.00001 -0.00067
Cl25 -0.00064 0.00063 0.00233
Cl26 -0.00085 -0.00085 -0.00015
Cl27 0.00043 -0.00037 -0.00138
Cl28 -0.00023 0.00022 -0.00077
Cl29 0.00174 0.00116 -0.00027
Cl30 -0.00001 -0.00001 -0.00060
Cl31 0.00065 -0.00065 -0.00041
Cl32 -0.00066 -0.00062 0.00293
Cl33 0.00013 -0.00052 0.00034
Cl34 0.00043 0.00037 -0.00138
Cl35 -0.00001 -0.00001 0.00051
Cl36 -0.00149 -0.00099 -0.00207
Ca1 -0.00007 -0.00009 0.00143
Ca2 0.00009 0.00006 0.00143
Sr1 0.00001 0.00002 -0.00529
Sr2 -0.00002 -0.00001 -0.00529
Cs1 0.00000 -0.00001 0.00047
Cs2 0.00000 -0.00001 0.00045
Cs3 -0.00081 0.00080 -0.00097
Cs4 -0.00001 -0.00001 -0.00076
Cs5 -0.00001 -0.00001 0.00212
Cs6 0.00077 -0.00079 0.00016
Cs7 -0.00001 0.00000 0.00040
Cs8 -0.00001 0.00000 0.00050
Cs9 -0.00211 0.00210 -0.00715
Cs10 -0.00001 -0.00001 -0.00076
Cs11 -0.00001 -0.00001 0.00212
Cs12 0.00162 -0.00163 -0.00502
Eu1 0.00000 0.00000 0.00108
Eu2 0.00000 0.00000 0.00108
Hg1 0.00000 0.00000 -0.00085
Hg2 0.00009 0.00013 0.00379
Hg3 0.00000 0.00000 -0.00085
Hg4 -0.00013 -0.00009 0.00379
Pb1 0.00000 0.00000 0.00171
Pb2 0.00000 0.00000 0.00171

Cl9 moved by 0.01500 0.00000 0.00000
Cl1 0.00149 -0.00040 0.00008
Cl2 -0.00112 -0.00033 0.00030
Cl3 0.00002 -0.00005 0.00001
Cl4 -0.00054 -0.00061 0.00071
Cl5 0.00000 -0.00001 -0.00290
Cl6 0.00000 -0.00002 0.00013
Cl7 0.00065 -0.00063 0.00006
Cl8 0.00015 0.00138 0.00031
Cl9 -0.04407 0.02525 -0.00114
Cl10 -0.00004 0.00000 0.00001
Cl11 -0.00001 -0.00001 -0.00006
Cl12 0.00227 -0.00273 -0.00857
Cl13 -0.00012 0.00095 0.00006
Cl14 0.00064 0.00064 0.00006
Cl15 -0.00009 0.00017 0.00072
Cl16 0.02143 0.00907 -0.00097
Cl17 0.00231 -0.00277 0.01025
Cl18 -0.00001 -0.00001 -0.00188
Cl19 -0.00153 0.00039 0.00001
Cl20 0.00131 0.00029 0.00045
Cl21 -0.00001 0.00005 0.00001
Cl22 0.00054 0.00061 0.00071
Cl23 -0.00001 -0.00001 -0.00012
Cl24 -0.00001 -0.00001 0.00093
Cl25 -0.00065 0.00063 0.00006
Cl26 -0.00012 -0.00127 0.00046
Cl27 -0.00511 0.00580 -0.00097
Cl28 0.00004 -0.00001 0.00001
Cl29 -0.00001 -0.00001 -0.00002
Cl30 0.00228 -0.00268 0.00965
Cl31 0.00006 -0.00097 -0.00001
Cl32 -0.00064 -0.00064 0.00006
Cl33 0.00009 -0.00017 0.00072
Cl34 -0.00748 -0.00907 -0.00097
Cl35 0.00231 -0.00270 -0.00671
Cl36 -0.00001 -0.00001 -0.00161
Ca1 0.00000 0.00000 0.00017
Ca2 0.00000 0.00000 -0.00004
Sr1 0.00000 0.00000 0.00009
Sr2 0.00000 0.00000 0.00005
Cs1 0.00000 0.00000 -0.00020
Cs2 0.00000 0.00000 -0.00043
Cs3 -0.00001 -0.00001 -0.00044
Cs4 0.00131 0.00118 -0.00013
Cs5 0.00139 0.00121 0.00015
Cs6 -0.00001 -0.00001 0.00063
Cs7 -0.00001 -0.00001 -0.00015
Cs8 -0.00001 -0.00001 -0.00038
Cs9 -0.00001 -0.00001 -0.00044
Cs10 0.00144 0.00127 -0.00274
Cs11 0.00140 0.00127 0.00280
Cs12 -0.00001 -0.00001 0.00063
Eu1 0.00010 -0.00010 -0.00216
Eu2 0.00003 -0.00010 0.00133
Hg1 0.01044 -0.01285 -0.00184
Hg2 0.00000 0.00000 0.00219
Hg3 0.00949 -0.01177 -0.00261
Hg4 0.00000 0.00000 0.00303
Pb1 0.00011 -0.00016 0.00247
Pb2 0.00016 -0.00019 -0.00205

Cl9 moved by -0.01500 0.00000 0.00000
Cl1 0.00020 -0.00129 0.00031
Cl2 -0.00014 -0.00095 0.00007
Cl3 -0.00004 0.00000 0.00000
Cl4 -0.00009 -0.00017 0.00071
Cl5 -0.00002 0.00000 -0.00012
Cl6 -0.00002 0.00000 0.00093
Cl7 0.00064 -0.00064 0.00007
Cl8 0.00155 0.00032 0.00008
Cl9 0.04320 -0.02449 -0.00081
Cl10 0.00001 0.00005 0.00000
Cl11 -0.00001 -0.00001 -0.00003
Cl12 -0.00229 0.00267 0.00971
Cl13 -0.00115 0.00033 0.00031
Cl14 0.00065 0.00063 0.00007
Cl15 -0.00055 0.00061 0.00071
Cl16 -0.02229 -0.00982 -0.00097
Cl17 -0.00233 0.00271 -0.00679
Cl18 -0.00001 -0.00001 -0.00161
Cl19 -0.00016 0.00131 0.00038
Cl20 -0.00004 0.00099 -0.00008
Cl21 0.00004 0.00001 0.00000
Cl22 0.00009 0.00017 0.00071
Cl23 -0.00001 0.00000 -0.00290
Cl24 -0.00001 0.00000 0.00013
Cl25 -0.00064 0.00064 0.00007
Cl26 -0.00158 -0.00043 -0.00007
Cl27 0.00597 -0.00655 -0.00098
Cl28 -0.00002 -0.00006 0.00001
Cl29 -0.00001 -0.00001 -0.00006
Cl30 -0.00229 0.00271 -0.00851
Cl31 0.00121 -0.00031 0.00037
Cl32 -0.00065 -0.00063 0.00007
Cl33 0.00054 -0.00061 0.00071
Cl34 0.00835 0.00982 -0.00097
Cl35 -0.00233 0.00273 0.01017
Cl36 -0.00001 -0.00001 -0.00187
Ca1 0.00000 0.00000 -0.00004
Ca2 0.00000 0.00000 0.00017
Sr1 0.00000 0.00000 0.00006
Sr2 0.00000 0.00000 0.00010
Cs1 -0.00001 -0.00001 -0.00015
Cs2 -0.00001 -0.00001 -0.00038
Cs3 -0.00001 -0.00001 -0.00044
Cs4 -0.00139 -0.00126 -0.00270
Cs5 -0.00147 -0.00128 0.00278
Cs6 -0.00001 -0.00001 0.00063
Cs7 0.00000 -0.00001 -0.00019
Cs8 0.00000 -0.00001 -0.00043
Cs9 -0.00001 -0.00001 -0.00044
Cs10 -0.00139 -0.00123 -0.00009
Cs11 -0.00136 -0.00122 0.00014
Cs12 -0.00001 -0.00001 0.00063
Eu1 -0.00010 0.00010 0.00129
Eu2 -0.00003 0.00010 -0.00220
Hg1 -0.00965 0.01192 -0.00259
Hg2 0.00000 0.00000 0.00304
Hg3 -0.01027 0.01269 -0.00182
Hg4 0.00000 0.00000 0.00220
Pb1 -0.00011 0.00016 -0.00208
Pb2 -0.00016 0.00020 0.00244

Cl9 moved by 0.00000 0.01500 0.00000
Cl1 0.00039 -0.00154 0.00001
Cl2 -0.00033 -0.00113 0.00030
Cl3 -0.00004 0.00000 0.00001
Cl4 -0.00010 -0.00016 0.00072
Cl5 -0.00002 -0.00001 -0.00011
Cl6 -0.00002 0.00000 0.00093
Cl7 0.00064 -0.00064 0.00006
Cl8 0.00138 0.00015 0.00031
Cl9 0.02443 -0.04326 -0.00114
Cl10 0.00001 0.00006 0.00000
Cl11 -0.00001 -0.00001 -0.00003
Cl12 -0.00270 0.00229 0.00973
Cl13 -0.00096 0.00006 0.00000
Cl14 0.00065 0.00063 0.00006
Cl15 -0.00054 0.00062 0.00072
Cl16 -0.00988 -0.00829 -0.00097
Cl17 -0.00271 0.00232 -0.00679
Cl18 -0.00001 -0.00001 -0.00161
Cl19 -0.00040 0.00149 0.00008
Cl20 0.00029 0.00131 0.00045
Cl21 0.00004 0.00000 0.00001
Cl22 0.00010 0.00016 0.00072
Cl23 -0.00002 0.00000 -0.00289
Cl24 -0.00002 0.00001 0.00013
Cl25 -0.00064 0.00064 0.00006
Cl26 -0.00127 -0.00012 0.00045
Cl27 0.00660 -0.00591 -0.00097
Cl28 -0.00001 -0.00006 0.00000
Cl29 -0.00001 -0.00001 -0.00006
Cl30 -0.00272 0.00227 -0.00848
Cl31 0.00095 -0.00013 0.00006
Cl32 -0.00065 -0.00063 0.00006
Cl33 0.00054 -0.00061 0.00072
Cl34 0.00988 0.02223 -0.00097
Cl35 -0.00276 0.00231 0.01017
Cl36 -0.00001 -0.00001 -0.00187
Ca1 0.00000 0.00000 -0.00004
Ca2 0.00000 0.00000 0.00016
Sr1 0.00000 0.00000 0.00005
Sr2 0.00000 0.00000 0.00009
Cs1 -0.00001 0.00000 -0.00020
Cs2 -0.00001 0.00000 -0.00043
Cs3 -0.00001 -0.00001 -0.00045
Cs4 0.00119 0.00132 -0.00011
Cs5 0.00121 0.00139 0.00014
Cs6 -0.00001 -0.00001 0.00063
Cs7 -0.00001 -0.00001 -0.00015
Cs8 -0.00001 -0.00001 -0.00039
Cs9 -0.00001 -0.00001 -0.00044
Cs10 0.00127 0.00144 -0.00272
Cs11 0.00127 0.00140 0.00278
Cs12 -0.00001 -0.00001 0.00063
Eu1 -0.00010 0.00003 0.00134
Eu2 -0.00010 0.00010 -0.00215
Hg1 -0.01193 0.00966 -0.00261
Hg2 0.00000 0.00000 0.00304
Hg3 -0.01268 0.01025 -0.00184
Hg4 0.00000 0.00000 0.00220
Pb1 -0.00019 0.00016 -0.00205
Pb2 -0.00016 0.00011 0.00246

Cl9 moved by 0.00000 -0.01500 0.00000
Cl1 0.00130 -0.00016 0.00039
Cl2 -0.00094 -0.00015 0.00006
Cl3 0.00001 -0.00006 -0.00001
Cl4 -0.00054 -0.00061 0.00072
Cl5 0.00000 -0.00001 -0.00289
Cl6 0.00000 -0.00001 0.00011
Cl7 0.00065 -0.00063 0.00007
Cl8 0.00032 0.00155 0.00009
Cl9 -0.02531 0.04402 -0.00081
Cl10 -0.00004 0.00000 0.00000
Cl11 -0.00001 -0.00001 -0.00007
Cl12 0.00272 -0.00229 -0.00856
Cl13 -0.00030 0.00122 0.00037
Cl14 0.00064 0.00064 0.00007
Cl15 -0.00009 0.00016 0.00072
Cl16 0.00901 0.00754 -0.00097
Cl17 0.00274 -0.00233 0.01024
Cl18 -0.00001 -0.00001 -0.00186
Cl19 -0.00129 0.00020 0.00031
Cl20 0.00098 -0.00003 -0.00009
Cl21 -0.00001 0.00006 -0.00001
Cl22 0.00054 0.00062 0.00072
Cl23 0.00000 -0.00002 -0.00012
Cl24 0.00000 -0.00002 0.00091
Cl25 -0.00065 0.00063 0.00007
Cl26 -0.00043 -0.00158 -0.00006
Cl27 -0.00574 0.00517 -0.00098
Cl28 0.00004 0.00000 0.00000
Cl29 -0.00001 -0.00001 -0.00004
Cl30 0.00266 -0.00228 0.00965
Cl31 0.00032 -0.00115 0.00030
Cl32 -0.00064 -0.00064 0.00007
Cl33 0.00010 -0.00016 0.00072
Cl34 -0.00901 -0.02148 -0.00097
Cl35 0.00269 -0.00232 -0.00672
Cl36 -0.00001 -0.00001 -0.00160
Ca1 0.00000 0.00000 0.00017
Ca2 0.00000 0.00000 -0.00004
Sr1 0.00000 0.00000 0.00010
Sr2 0.00000 0.00000 0.00006
Cs1 -0.00001 -0.00001 -0.00015
Cs2 -0.00001 -0.00001 -0.00039
Cs3 -0.00001 -0.00001 -0.00045
Cs4 -0.00126 -0.00139 -0.00271
Cs5 -0.00129 -0.00147 0.00279
Cs6 -0.00001 -0.00001 0.00065
Cs7 -0.00001 0.00000 -0.00020
Cs8 -0.00001 0.00000 -0.00043
Cs9 -0.00001 -0.00001 -0.00045
Cs10 -0.00123 -0.00139 -0.00010
Cs11 -0.00122 -0.00135 0.00015
Cs12 -0.00001 -0.00001 0.00065
Eu1 0.00010 -0.00003 -0.00218
Eu2 0.00010 -0.00010 0.00131
Hg1 0.01286 -0.01046 -0.00182
Hg2 0.00000 0.00000 0.00220
Hg3 0.01176 -0.00947 -0.00259
Hg4 0.00000 0.00000 0.00304
Pb1 0.00020 -0.00017 0.00244
Pb2 0.00016 -0.00011 -0.00208

Cl9 moved by 0.00000 0.00000 0.01500
Cl1 0.00081 -0.00081 0.00042
Cl2 -0.00064 -0.00064 0.00055
Cl3 -0.00001 -0.00003 0.00038
Cl4 -0.00032 -0.00039 0.00099
Cl5 -0.00001 0.00000 -0.00076
Cl6 -0.00001 -0.00001 0.00124
Cl7 0.00065 -0.00064 0.00048
Cl8 0.00086 0.00087 0.00036
Cl9 -0.00060 0.00021 -0.02087
Cl10 -0.00002 0.00003 0.00038
Cl11 -0.00001 -0.00001 0.00070
Cl12 -0.00213 0.00215 0.00268
Cl13 -0.00064 0.00069 0.00053
Cl14 0.00065 0.00064 0.00048
Cl15 -0.00032 0.00039 0.00099
Cl16 -0.00043 -0.00037 -0.00318
Cl17 0.00225 -0.00227 0.00349
Cl18 -0.00001 -0.00001 -0.00099
Cl19 -0.00080 0.00082 0.00042
Cl20 0.00068 0.00068 0.00081
Cl21 0.00001 0.00003 0.00038
Cl22 0.00032 0.00039 0.00099
Cl23 0.00000 -0.00001 -0.00076
Cl24 -0.00001 -0.00001 0.00124
Cl25 -0.00065 0.00064 0.00048
Cl26 -0.00078 -0.00079 0.00068
Cl27 0.00043 -0.00038 -0.00282
Cl28 0.00001 -0.00003 0.00038
Cl29 -0.00001 -0.00001 0.00070
Cl30 0.00214 -0.00212 0.00264
Cl31 0.00069 -0.00065 0.00053
Cl32 -0.00065 -0.00064 0.00048
Cl33 0.00032 -0.00039 0.00100
Cl34 0.00043 0.00038 -0.00318
Cl35 -0.00226 0.00224 0.00346
Cl36 -0.00001 -0.00001 -0.00099
Ca1 0.00000 0.00000 -0.00090
Ca2 0.00000 0.00000 -0.00090
Sr1 0.00000 0.00000 -0.00092
Sr2 0.00000 0.00000 -0.00092
Cs1 0.00000 0.00000 -0.00060
Cs2 0.00000 0.00000 -0.00098
Cs3 -0.00001 -0.00001 -0.00101
Cs4 0.00141 0.00141 0.00191
Cs5 -0.00154 -0.00153 0.00482
Cs6 -0.00001 -0.00001 0.00015
Cs7 -0.00001 -0.00001 -0.00059
Cs8 -0.00001 -0.00001 -0.00097
Cs9 -0.00001 -0.00001 -0.00101
Cs10 -0.00143 -0.00143 0.00196
Cs11 0.00154 0.00154 0.00480
Cs12 -0.00001 -0.00001 0.00015
Eu1 0.00005 -0.00007 -0.00134
Eu2 -0.00007 0.00005 -0.00134
Hg1 -0.00008 0.00007 0.00057
Hg2 0.00000 0.00000 0.00173
Hg3 0.00007 -0.00008 0.00058
Hg4 0.00000 0.00000 0.00173
Pb1 -0.00014 0.00010 -0.00075
Pb2 0.00010 -0.00014 -0.00074

Cl9 moved by 0.00000 0.00000 -0.01500
Cl1 0.00088 -0.00089 -0.00004
Cl2 -0.00063 -0.00064 -0.00019
Cl3 -0.00001 -0.00003 -0.00037
Cl4 -0.00032 -0.00039 0.00044
Cl5 -0.00001 -0.00001 -0.00226
Cl6 -0.00001 -0.00001 -0.00019
Cl7 0.00064 -0.00063 -0.00035
Cl8 0.00083 0.00083 0.00003
Cl9 -0.00027 0.00054 0.01893
Cl10 -0.00001 0.00003 -0.00037
Cl11 -0.00001 -0.00001 -0.00080
Cl12 0.00216 -0.00221 -0.00133
Cl13 -0.00063 0.00058 -0.00017
Cl14 0.00064 0.00063 -0.00035
Cl15 -0.00032 0.00039 0.00044
Cl16 -0.00043 -0.00038 0.00123
Cl17 -0.00222 0.00221 -0.00022
Cl18 -0.00001 -0.00001 -0.00248
Cl19 -0.00089 0.00088 -0.00004
Cl20 0.00059 0.00060 -0.00044
Cl21 0.00001 0.00003 -0.00037
Cl22 0.00032 0.00039 0.00044
Cl23 -0.00002 0.00000 -0.00225
Cl24 -0.00001 -0.00001 -0.00019
Cl25 -0.00064 0.00063 -0.00035
Cl26 -0.00091 -0.00091 -0.00030
Cl27 0.00044 -0.00037 0.00088
Cl28 0.00001 -0.00003 -0.00037
Cl29 -0.00001 -0.00001 -0.00080
Cl30 -0.00220 0.00215 -0.00130
Cl31 0.00058 -0.00063 -0.00017
Cl32 -0.00064 -0.00062 -0.00035
Cl33 0.00032 -0.00039 0.00043
Cl34 0.00043 0.00038 0.00123
Cl35 0.00219 -0.00221 -0.00019
Cl36 -0.00001 -0.00001 -0.00248
Ca1 0.00000 0.00000 0.00104
Ca2 0.00000 0.00000 0.00104
Sr1 0.00000 0.00000 0.00106
Sr2 0.00000 0.00000 0.00106
Cs1 -0.00001 -0.00001 0.00025
Cs2 -0.00001 -0.00001 0.00016
Cs3 -0.00001 -0.00001 0.00012
Cs4 -0.00152 -0.00152 -0.00472
Cs5 0.00142 0.00142 -0.00188
Cs6 -0.00001 -0.00001 0.00113
Cs7 -0.00001 0.00000 0.00023
Cs8 -0.00001 0.00000 0.00015
Cs9 -0.00001 -0.00001 0.00012
Cs10 0.00151 0.00152 -0.00478
Cs11 -0.00146 -0.00146 -0.00186
Cs12 -0.00001 -0.00001 0.00113
Eu1 -0.00005 0.00007 0.00048
Eu2 0.00007 -0.00005 0.00048
Hg1 -0.00009 0.00009 -0.00501
Hg2 0.00000 0.00000 0.00350
Hg3 0.00009 -0.00009 -0.00502
Hg4 0.00000 0.00000 0.00350
Pb1 0.00014 -0.00010 0.00112
Pb2 -0.00010 0.00014 0.00112

Cl11 moved by 0.00338 0.00000 0.01461
Cl1 0.00085 -0.00084 0.00080
Cl2 -0.00073 -0.00055 0.00120
Cl3 0.00355 -0.00378 0.00157
Cl4 -0.00005 -0.00012 0.00143
Cl5 -0.00001 -0.00001 0.00092
Cl6 -0.00002 -0.00001 0.00618
Cl7 0.00235 0.00252 0.00053
Cl8 0.00084 0.00086 0.00080
Cl9 -0.00045 0.00039 -0.00024
Cl10 -0.00312 -0.00291 0.00054
Cl11 -0.00258 -0.00001 -0.10500
Cl12 -0.00001 -0.00001 0.00298
Cl13 -0.00055 0.00073 0.00120
Cl14 -0.00205 0.00214 -0.00013
Cl15 -0.00058 0.00066 0.00144
Cl16 -0.00042 -0.00036 -0.00024
Cl17 -0.00001 -0.00001 0.00354
Cl18 -0.00001 -0.00001 0.00398
Cl19 -0.00085 0.00084 0.00080
Cl20 0.00073 0.00055 0.00120
Cl21 -0.00302 0.00306 0.00055
Cl22 0.00005 0.00012 0.00143
Cl23 -0.00001 -0.00001 0.00054
Cl24 0.00008 0.00000 0.00194
Cl25 -0.00233 -0.00217 0.00000
Cl26 -0.00084 -0.00086 0.00080
Cl27 0.00045 -0.00039 -0.00024
Cl28 0.00369 0.00363 0.00157
Cl29 0.00012 -0.00001 -0.00605
Cl30 -0.00001 -0.00001 0.00292
Cl31 0.00055 -0.00073 0.00120
Cl32 0.00261 -0.00250 0.00067
Cl33 0.00059 -0.00066 0.00143
Cl34 0.00042 0.00036 -0.00024
Cl35 -0.00001 -0.00001 0.00372
Cl36 0.00002 -0.00002 -0.00090
Ca1 0.00069 0.00000 0.04002
Ca2 -0.00056 -0.00001 0.00409
Sr1 0.00043 0.00001 0.03755
Sr2 -0.00034 0.00016 0.00367
Cs1 -0.00001 -0.00001 -0.00120
Cs2 -0.00009 -0.00001 -0.00149
Cs3 0.00002 -0.00007 0.00647
Cs4 -0.00001 -0.00001 -0.00239
Cs5 -0.00001 -0.00001 0.00015
Cs6 -0.00005 -0.00003 -0.00035
Cs7 -0.00001 -0.00001 -0.00120
Cs8 0.00008 -0.00001 -0.00149
Cs9 0.00039 -0.00004 0.00647
Cs10 -0.00001 -0.00001 -0.00239
Cs11 -0.00001 -0.00001 0.00015
Cs12 0.00003 -0.00001 -0.00035
Eu1 0.00000 0.00000 -0.00280
Eu2 0.00000 0.00000 -0.00356
Hg1 0.00000 0.00000 -0.00461
Hg2 0.00000 0.00000 -0.00068
Hg3 0.00000 0.00000 -0.00466
Hg4 0.00000 0.00000 0.00068
Pb1 0.00000 0.00000 -0.00254
Pb2 0.00000 0.00000 -0.00248

Cl11 moved by -0.00338 0.00000 -0.01461
Cl1 0.00084 -0.00086 -0.00041
Cl2 -0.00054 -0.00073 -0.00083
Cl3 -0.00363 0.00378 -0.00158
Cl4 -0.00058 -0.00065 0.00000
Cl5 -0.00001 -0.00001 -0.00392
Cl6 0.00000 -0.00001 -0.00521
Cl7 -0.00104 -0.00375 -0.00041
Cl8 0.00085 0.00084 -0.00041
Cl9 -0.00042 0.00036 -0.00170
Cl10 0.00312 0.00299 -0.00051
Cl11 0.00258 -0.00001 0.10550
Cl12 -0.00001 -0.00001 -0.00163
Cl13 -0.00072 0.00054 -0.00083
Cl14 0.00333 -0.00087 0.00023
Cl15 -0.00006 0.00012 0.00000
Cl16 -0.00045 -0.00039 -0.00170
Cl17 -0.00001 -0.00001 -0.00027
Cl18 -0.00001 -0.00001 -0.00738
Cl19 -0.00084 0.00086 -0.00041
Cl20 0.00054 0.00073 -0.00083
Cl21 0.00307 -0.00302 -0.00052
Cl22 0.00058 0.00065 0.00000
Cl23 -0.00001 -0.00001 -0.00355
Cl24 -0.00010 -0.00001 -0.00088
Cl25 0.00102 0.00342 0.00010
Cl26 -0.00085 -0.00084 -0.00041
Cl27 0.00042 -0.00036 -0.00170
Cl28 -0.00372 -0.00374 -0.00159
Cl29 -0.00013 0.00000 0.00595
Cl30 -0.00001 -0.00001 -0.00157
Cl31 0.00072 -0.00055 -0.00083
Cl32 -0.00386 0.00121 -0.00053
Cl33 0.00005 -0.00012 0.00000
Cl34 0.00045 0.00039 -0.00170
Cl35 -0.00001 -0.00001 -0.00046
Cl36 -0.00004 0.00001 -0.00259
Ca1 -0.00059 0.00000 -0.04298
Ca2 0.00057 0.00001 -0.00400
Sr1 -0.00050 0.00000 -0.03480
Sr2 0.00033 -0.00016 -0.00348
Cs1 -0.00001 -0.00001 0.00085
Cs2 0.00007 -0.00001 0.00067
Cs3 -0.00004 0.00005 -0.00737
Cs4 -0.00001 -0.00001 -0.00033
Cs5 -0.00001 -0.00001 0.00267
Cs6 0.00003 0.00002 0.00164
Cs7 -0.00001 -0.00001 0.00085
Cs8 -0.00010 -0.00001 0.00067
Cs9 -0.00040 0.00002 -0.00737
Cs10 -0.00001 -0.00001 -0.00033
Cs11 -0.00001 -0.00001 0.00267
Cs12 -0.00004 0.00000 0.00164
Eu1 0.00000 0.00000 0.00195
Eu2 0.00000 0.00000 0.00273
Hg1 0.00000 0.00000 0.00018
Hg2 0.00000 0.00000 0.00590
Hg3 0.00000 0.00000 0.00023
Hg4 0.00000 0.00000 0.00456
Pb1 0.00000 0.00000 0.00290
Pb2 0.00000 0.00000 0.00284

Cl11 moved by 0.00000 0.01500 0.00000
Cl1 0.00085 -0.00085 0.00019
Cl2 -0.00064 -0.00064 0.00019
Cl3 -0.00166 0.00126 -0.00235
Cl4 -0.00031 -0.00038 0.00071
Cl5 -0.00001 -0.00001 -0.00150
Cl6 -0.00001 -0.00007 0.00054
Cl7 0.00143 0.00058 0.00181
Cl8 0.00085 0.00085 0.00019
Cl9 -0.00043 0.00038 -0.00097
Cl10 0.00164 0.00123 -0.00231
Cl11 -0.00001 -0.01146 -0.00004
Cl12 -0.00001 -0.00001 0.00068
Cl13 -0.00064 0.00064 0.00019
Cl14 -0.00010 0.00068 0.00121
Cl15 -0.00032 0.00039 0.00072
Cl16 -0.00043 -0.00037 -0.00097
Cl17 -0.00001 -0.00001 0.00164
Cl18 -0.00001 -0.00001 -0.00176
Cl19 -0.00085 0.00085 0.00019
Cl20 0.00063 0.00064 0.00020
Cl21 -0.00161 0.00133 0.00233
Cl22 0.00032 0.00040 0.00072
Cl23 -0.00001 -0.00001 -0.00150
Cl24 -0.00002 0.00040 0.00053
Cl25 0.00012 0.00184 -0.00166
Cl26 -0.00085 -0.00085 0.00019
Cl27 0.00043 -0.00038 -0.00097
Cl28 0.00165 0.00118 0.00230
Cl29 0.00002 0.00055 -0.00005
Cl30 -0.00001 -0.00001 0.00068
Cl31 0.00063 -0.00064 0.00020
Cl32 -0.00140 -0.00057 -0.00109
Cl33 0.00031 -0.00039 0.00072
Cl34 0.00043 0.00038 -0.00097
Cl35 -0.00001 -0.00001 0.00164
Cl36 0.00007 0.00011 -0.00174
Ca1 -0.00001 0.00286 0.00018
Ca2 0.00005 -0.00250 0.00007
Sr1 -0.00002 0.00207 -0.00004
Sr2 -0.00071 -0.00149 0.00006
Cs1 -0.00001 -0.00001 -0.00018
Cs2 0.00000 0.00038 -0.00040
Cs3 0.00012 0.00175 -0.00045
Cs4 -0.00001 -0.00001 -0.00135
Cs5 -0.00001 -0.00001 0.00141
Cs6 0.00001 0.00016 0.00064
Cs7 -0.00001 -0.00001 -0.00018
Cs8 -0.00001 -0.00036 -0.00040
Cs9 0.00027 0.00014 -0.00046
Cs10 -0.00001 -0.00001 -0.00135
Cs11 -0.00001 -0.00001 0.00141
Cs12 0.00011 -0.00018 0.00064
Eu1 0.00000 0.00001 -0.00043
Eu2 0.00000 0.00001 -0.00043
Hg1 0.00000 0.00000 -0.00221
Hg2 0.00000 0.00000 0.00262
Hg3 0.00000 0.00000 -0.00221
Hg4 0.00001 0.00001 0.00262
Pb1 0.00000 0.00000 0.00019
Pb2 0.00000 0.00000 0.00019

Cl12 moved by 0.00338 0.00000 0.01461
Cl1 -0.00135 -0.00440 -0.00166
Cl2 -0.00033 -0.00090 0.00130
Cl3 -0.00003 -0.00001 0.00112
Cl4 0.00103 0.00096 0.00147
Cl5 0.00001 -0.00001 0.01406
Cl6 -0.00001 -0.00001 0.00309
Cl7 0.00064 -0.00067 0.00131
Cl8 0.00453 -0.00144 -0.00118
Cl9 -0.00890 0.00875 0.00050
Cl10 0.00000 0.00004 0.00112
Cl11 -0.00001 -0.00001 0.00225
Cl12 -0.00251 0.00000 -0.08799
Cl13 -0.00089 0.00034 0.00130
Cl14 0.00069 0.00062 0.00131
Cl15 -0.00166 0.00174 0.00147
Cl16 0.00903 0.00917 0.00147
Cl17 -0.00010 -0.00001 -0.00616
Cl18 -0.00001 -0.00001 0.00133
Cl19 0.00139 0.00449 -0.00127
Cl20 0.00033 0.00090 0.00130
Cl21 0.00003 0.00001 0.00112
Cl22 -0.00103 -0.00096 0.00147
Cl23 0.00001 -0.00002 -0.00536
Cl24 -0.00001 -0.00001 0.00257
Cl25 -0.00064 0.00067 0.00131
Cl26 -0.00436 0.00130 -0.00176
Cl27 0.00996 -0.01001 0.00150
Cl28 0.00000 -0.00005 0.00112
Cl29 -0.00001 -0.00001 0.00219
Cl30 0.00007 0.00000 -0.01402
Cl31 0.00089 -0.00034 0.00130
Cl32 -0.00069 -0.00062 0.00131
Cl33 0.00167 -0.00174 0.00147
Cl34 -0.00797 -0.00792 0.00047
Cl35 0.00011 -0.00001 0.00841
Cl36 -0.00001 -0.00001 -0.00032
Ca1 0.00000 0.00000 -0.00293
Ca2 0.00000 0.00000 -0.00280
Sr1 0.00000 0.00000 -0.00303
Sr2 0.00000 0.00000 -0.00282
Cs1 -0.00003 -0.00002 -0.00034
Cs2 -0.00001 -0.00001 -0.00204
Cs3 -0.00001 -0.00001 -0.00214
Cs4 0.00037 -0.00005 0.00579
Cs5 -0.00008 -0.00001 -0.00001
Cs6 -0.00001 -0.00001 -0.00080
Cs7 0.00001 -0.00001 -0.00034
Cs8 -0.00001 -0.00001 -0.00204
Cs9 -0.00001 -0.00001 -0.00214
Cs10 0.00031 -0.00003 0.00579
Cs11 0.00007 -0.00001 -0.00001
Cs12 -0.00001 -0.00001 -0.00080
Eu1 -0.00001 0.00000 -0.00203
Eu2 0.00001 0.00000 -0.00427
Hg1 -0.00017 0.00000 0.04471
Hg2 0.00000 0.00000 0.00233
Hg3 -0.00069 0.00000 0.00418
Hg4 0.00000 0.00000 -0.00316
Pb1 0.00046 0.00001 0.02065
Pb2 -0.00028 0.00014 0.00911

Cl12 moved by -0.00338 0.00000 -0.01461
Cl1 0.00306 0.00273 0.00210
Cl2 -0.00093 -0.00038 -0.00095
Cl3 0.00000 -0.00004 -0.00112
Cl4 -0.00169 -0.00177 -0.00004
Cl5 -0.00003 -0.00001 -0.01730
Cl6 -0.00001 -0.00001 -0.00207
Cl7 0.00066 -0.00059 -0.00119
Cl8 -0.00287 0.00316 0.00158
Cl9 0.00789 -0.00786 -0.00245
Cl10 -0.00003 0.00001 -0.00112
Cl11 -0.00001 -0.00001 -0.00236
Cl12 0.00250 -0.00001 0.08776
Cl13 -0.00038 0.00094 -0.00094
Cl14 0.00060 0.00064 -0.00119
Cl15 0.00105 -0.00098 -0.00004
Cl16 -0.00968 -0.00971 -0.00337
Cl17 0.00008 -0.00001 0.00917
Cl18 -0.00001 -0.00001 -0.00483
Cl19 -0.00309 -0.00283 0.00168
Cl20 0.00093 0.00039 -0.00094
Cl21 0.00000 0.00005 -0.00112
Cl22 0.00169 0.00176 -0.00004
Cl23 -0.00003 0.00001 0.00241
Cl24 -0.00001 -0.00001 -0.00155
Cl25 -0.00066 0.00059 -0.00119
Cl26 0.00269 -0.00300 0.00220
Cl27 -0.00889 0.00904 -0.00339
Cl28 0.00003 -0.00002 -0.00112
Cl29 -0.00001 -0.00001 -0.00230
Cl30 -0.00009 -0.00001 0.01533
Cl31 0.00038 -0.00094 -0.00095
Cl32 -0.00060 -0.00064 -0.00119
Cl33 -0.00106 0.00098 -0.00004
Cl34 0.00869 0.00853 -0.00241
Cl35 -0.00012 -0.00001 -0.00508
Cl36 -0.00001 -0.00001 -0.00316
Ca1 0.00000 0.00000 0.00309
Ca2 0.00000 0.00000 0.00295
Sr1 0.00000 0.00000 0.00320
Sr2 0.00000 0.00000 0.00299
Cs1 0.00001 0.00001 -0.00006
Cs2 -0.00001 -0.00001 0.00123
Cs3 -0.00001 -0.00001 0.00126
Cs4 -0.00038 0.00004 -0.00851
Cs5 0.00006 -0.00001 0.00285
Cs6 -0.00001 -0.00001 0.00209
Cs7 -0.00003 0.00000 -0.00006
Cs8 -0.00001 -0.00001 0.00123
Cs9 -0.00001 -0.00001 0.00126
Cs10 -0.00032 0.00002 -0.00851
Cs11 -0.00009 -0.00001 0.00285
Cs12 -0.00001 -0.00001 0.00209
Eu1 0.00000 0.00000 0.00123
Eu2 -0.00001 0.00000 0.00343
Hg1 0.00004 0.00000 -0.04539
Hg2 0.00000 0.00000 0.00290
Hg3 0.00066 0.00000 -0.00859
Hg4 0.00000 0.00000 0.00848
Pb1 -0.00043 -0.00001 -0.02225
Pb2 0.00029 -0.00015 -0.00878

Cl12 moved by 0.00000 0.01500 0.00000
Cl1 0.00118 -0.00046 -0.00115
Cl2 -0.00063 -0.00064 0.00017
Cl3 -0.00001 -0.00003 0.00000
Cl4 -0.00031 -0.00038 0.00072
Cl5 -0.00001 0.00008 -0.00150
Cl6 -0.00001 -0.00001 0.00052
Cl7 0.00065 -0.00063 0.00007
Cl8 0.00064 0.00092 -0.00069
Cl9 -0.00313 0.00265 0.00122
Cl10 -0.00001 0.00003 0.00000
Cl11 -0.00001 -0.00001 -0.00005
Cl12 0.00000 -0.01112 0.00068
Cl13 -0.00063 0.00064 0.00017
Cl14 0.00065 0.00063 0.00007
Cl15 -0.00033 0.00039 0.00073
Cl16 0.00226 0.00189 0.00118
Cl17 -0.00001 -0.00041 0.00167
Cl18 -0.00001 -0.00001 -0.00174
Cl19 -0.00053 0.00122 0.00151
Cl20 0.00064 0.00064 0.00019
Cl21 0.00001 0.00003 0.00000
Cl22 0.00033 0.00040 0.00072
Cl23 0.00007 0.00009 -0.00151
Cl24 -0.00001 -0.00001 0.00052
Cl25 -0.00065 0.00063 0.00007
Cl26 -0.00104 -0.00077 0.00108
Cl27 -0.00227 0.00193 -0.00314
Cl28 0.00001 -0.00003 0.00000
Cl29 -0.00001 -0.00001 -0.00005
Cl30 -0.00002 0.00035 0.00068
Cl31 0.00064 -0.00064 0.00019
Cl32 -0.00065 -0.00063 0.00007
Cl33 0.00031 -0.00039 0.00071
Cl34 0.00313 0.00267 -0.00310
Cl35 -0.00001 0.00049 0.00163
Cl36 -0.00001 -0.00001 -0.00174
Ca1 0.00000 0.00000 0.00006
Ca2 0.00000 0.00000 0.00006
Sr1 0.00000 0.00000 0.00007
Sr2 0.00000 0.00000 0.00007
Cs1 0.00000 0.00008 -0.00018
Cs2 -0.00001 -0.00001 -0.00040
Cs3 -0.00001 -0.00001 -0.00045
Cs4 0.00010 0.00140 -0.00137
Cs5 -0.00001 0.00035 0.00142
Cs6 -0.00001 -0.00001 0.00064
Cs7 0.00006 -0.00010 -0.00018
Cs8 -0.00001 -0.00001 -0.00040
Cs9 -0.00001 -0.00001 -0.00045
Cs10 0.00019 0.00167 -0.00136
Cs11 -0.00001 -0.00031 0.00142
Cs12 -0.00001 -0.00001 0.00064
Eu1 0.00000 -0.00002 -0.00043
Eu2 0.00000 0.00002 -0.00042
Hg1 0.00001 -0.00046 -0.00238
Hg2 0.00000 0.00000 0.00262
Hg3 -0.00002 -0.00300 -0.00222
Hg4 0.00000 0.00000 0.00262
Pb1 -0.00006 0.00198 0.00026
Pb2 -0.00065 -0.00127 0.00018

Cl17 moved by 0.00338 0.00000 0.01461
Cl1 0.00116 -0.00053 0.00077
Cl2 -0.00278 0.00261 0.00033
Cl3 0.00017 -0.00021 0.00096
Cl4 -0.00044 -0.00052 0.00142
Cl5 -0.00001 -0.00001 -0.00023
Cl6 0.00002 0.00001 0.00085
Cl7 0.00066 -0.00065 0.00115
Cl8 0.00053 0.00116 0.00077
Cl9 0.00829 -0.00843 0.00131
Cl10 -0.00019 -0.00015 0.00096
Cl11 -0.00001 -0.00001 0.00186
Cl12 -0.00010 -0.00001 -0.00687
Cl13 0.00302 0.00297 0.00092
Cl14 0.00066 0.00064 0.00115
Cl15 -0.00019 0.00026 0.00142
Cl16 -0.00806 -0.00791 0.00030
Cl17 -0.00249 0.00000 -0.09969
Cl18 -0.00001 -0.00001 0.00014
Cl19 -0.00116 0.00053 0.00077
Cl20 0.00283 -0.00293 0.00080
Cl21 -0.00017 0.00021 0.00096
Cl22 0.00044 0.00052 0.00142
Cl23 -0.00001 -0.00001 0.00141
Cl24 0.00000 -0.00001 0.00701
Cl25 -0.00066 0.00065 0.00115
Cl26 -0.00053 -0.00116 0.00077
Cl27 -0.00727 0.00724 0.00033
Cl28 0.00019 0.00015 0.00096
Cl29 -0.00001 -0.00001 0.00205
Cl30 0.00010 -0.00001 0.00736
Cl31 -0.00252 -0.00265 0.00021
Cl32 -0.00066 -0.00064 0.00115
Cl33 0.00019 -0.00026 0.00142
Cl34 0.00907 0.00911 0.00128
Cl35 0.00008 -0.00001 -0.00944
Cl36 -0.00001 -0.00001 0.00032
Ca1 0.00000 0.00000 -0.00190
Ca2 0.00000 0.00000 -0.00325
Sr1 0.00000 0.00000 -0.00252
Sr2 0.00000 0.00000 -0.00258
Cs1 -0.00001 -0.00001 -0.00115
Cs2 0.00002 0.00000 -0.00154
Cs3 -0.00001 -0.00001 -0.00190
Cs4 -0.00008 -0.00001 -0.00237
Cs5 0.00027 0.00005 0.00851
Cs6 -0.00001 -0.00001 -0.00065
Cs7 -0.00001 -0.00001 -0.00115
Cs8 -0.00004 0.00002 -0.00154
Cs9 -0.00001 -0.00001 -0.00191
Cs10 0.00007 -0.00001 -0.00237
Cs11 0.00033 0.00002 0.00851
Cs12 -0.00001 -0.00001 -0.00065
Eu1 0.00017 0.00000 0.03164
Eu2 -0.00028 -0.00013 0.00491
Hg1 -0.00009 0.00000 0.04507
Hg2 0.00000 0.00000 0.00007
Hg3 -0.00067 0.00000 0.00290
Hg4 0.00000 0.00000 0.00055
Pb1 0.00000 0.00000 -0.00076
Pb2 0.00001 0.00000 -0.00359

Cl17 moved by -0.00338 0.00000 -0.01461
Cl1 0.00053 -0.00117 -0.00038
Cl2 0.00150 -0.00388 0.00003
Cl3 -0.00019 0.00015 -0.00096
Cl4 -0.00019 -0.00026 0.00001
Cl5 -0.00001 -0.00001 -0.00277
Cl6 -0.00003 -0.00002 0.00019
Cl7 0.00063 -0.00062 -0.00102
Cl8 0.00117 0.00054 -0.00038
Cl9 -0.00936 0.00940 -0.00331
Cl10 0.00016 0.00021 -0.00096
Cl11 -0.00001 -0.00001 -0.00196
Cl12 0.00009 -0.00001 0.00847
Cl13 -0.00426 -0.00167 -0.00054
Cl14 0.00063 0.00062 -0.00102
Cl15 -0.00045 0.00052 0.00001
Cl16 0.00734 0.00731 -0.00224
Cl17 0.00248 -0.00001 0.10399
Cl18 -0.00001 -0.00001 -0.00361
Cl19 -0.00053 0.00117 -0.00038
Cl20 -0.00154 0.00418 -0.00042
Cl21 0.00019 -0.00015 -0.00096
Cl22 0.00019 0.00026 0.00001
Cl23 -0.00001 -0.00001 -0.00443
Cl24 -0.00002 -0.00001 -0.00588
Cl25 -0.00063 0.00062 -0.00102
Cl26 -0.00117 -0.00053 -0.00038
Cl27 0.00829 -0.00813 -0.00227
Cl28 -0.00016 -0.00021 -0.00096
Cl29 -0.00001 -0.00001 -0.00214
Cl30 -0.00012 -0.00001 -0.00611
Cl31 0.00379 0.00137 0.00014
Cl32 -0.00063 -0.00062 -0.00102
Cl33 0.00045 -0.00052 0.00001
Cl34 -0.00842 -0.00857 -0.00327
Cl35 -0.00010 0.00000 0.01281
Cl36 -0.00001 -0.00001 -0.00379
Ca1 0.00000 0.00000 0.00204
Ca2 0.00000 0.00000 0.00337
Sr1 0.00000 0.00000 0.00266
Sr2 0.00000 0.00000 0.00272
Cs1 -0.00001 -0.00001 0.00080
Cs2 -0.00004 -0.00001 0.00073
Cs3 -0.00001 -0.00001 0.00102
Cs4 0.00006 -0.00001 -0.00033
Cs5 -0.00031 -0.00006 -0.00569
Cs6 -0.00001 -0.00001 0.00192
Cs7 -0.00001 -0.00001 0.00080
Cs8 0.00002 -0.00003 0.00073
Cs9 -0.00001 -0.00001 0.00102
Cs10 -0.00009 -0.00001 -0.00033
Cs11 -0.00035 -0.00003 -0.00569
Cs12 -0.00001 -0.00001 0.00192
Eu1 -0.00023 0.00000 -0.02995
Eu2 0.00027 0.00012 -0.00575
Hg1 0.00024 0.00000 -0.05326
Hg2 0.00000 0.00000 0.00517
Hg3 0.00070 0.00000 -0.00737
Hg4 0.00000 0.00000 0.00468
Pb1 0.00000 0.00000 0.00109
Pb2 -0.00001 0.00000 0.00400

Cl17 moved by 0.00000 0.01500 0.00000
Cl1 0.00085 -0.00085 0.00020
Cl2 -0.00134 0.00044 0.00174
Cl3 -0.00001 -0.00003 0.00000
Cl4 -0.00032 -0.00039 0.00072
Cl5 -0.00001 -0.00001 -0.00151
Cl6 -0.00008 0.00011 0.00052
Cl7 0.00065 -0.00063 0.00007
Cl8 0.00084 0.00085 0.00021
Cl9 -0.00317 0.00269 -0.00322
Cl10 -0.00001 0.00003 0.00000
Cl11 -0.00001 -0.00001 -0.00005
Cl12 -0.00001 -0.00041 0.00065
Cl13 0.00004 0.00072 0.00122
Cl14 0.00065 0.00063 0.00007
Cl15 -0.00032 0.00039 0.00072
Cl16 0.00228 0.00193 -0.00321
Cl17 0.00001 -0.01106 0.00164
Cl18 -0.00001 -0.00001 -0.00174
Cl19 -0.00085 0.00085 0.00018
Cl20 -0.00005 0.00171 -0.00135
Cl21 0.00001 0.00003 0.00000
Cl22 0.00032 0.00039 0.00072
Cl23 -0.00001 -0.00001 -0.00150
Cl24 -0.00001 0.00004 0.00052
Cl25 -0.00065 0.00063 0.00007
Cl26 -0.00085 -0.00085 0.00018
Cl27 -0.00231 0.00196 0.00125
Cl28 0.00002 -0.00003 0.00000
Cl29 -0.00001 -0.00001 -0.00005
Cl30 -0.00001 0.00049 0.00068
Cl31 0.00131 -0.00055 -0.00084
Cl32 -0.00065 -0.00063 0.00007
Cl33 0.00032 -0.00039 0.00072
Cl34 0.00315 0.00270 0.00124
Cl35 0.00003 0.00039 0.00162
Cl36 -0.00001 -0.00001 -0.00174
Ca1 0.00000 0.00000 0.00006
Ca2 0.00000 0.00001 0.00006
Sr1 0.00000 0.00000 0.00007
Sr2 0.00000 0.00000 0.00007
Cs1 -0.00001 -0.00001 -0.00018
Cs2 -0.00011 -0.00014 -0.00041
Cs3 -0.00001 -0.00001 -0.00044
Cs4 0.00000 0.00036 -0.00136
Cs5 -0.00013 0.00149 0.00142
Cs6 -0.00001 -0.00001 0.00063
Cs7 -0.00001 -0.00001 -0.00018
Cs8 -0.00002 0.00013 -0.00041
Cs9 -0.00001 -0.00001 -0.00044
Cs10 -0.00001 -0.00032 -0.00136
Cs11 -0.00026 0.00129 0.00141
Cs12 -0.00001 -0.00001 0.00063
Eu1 0.00001 0.00089 -0.00053
Eu2 0.00057 -0.00123 -0.00043
Hg1 0.00002 -0.00072 -0.00204
Hg2 0.00000 0.00000 0.00261
Hg3 -0.00001 -0.00303 -0.00221
Hg4 0.00000 0.00000 0.00262
Pb1 0.00000 -0.00001 0.00018
Pb2 -0.00001 0.00003 0.00018

Cl18 moved by 0.00338 0.00000 0.01461
Cl1 0.00117 -0.00053 0.00080
Cl2 -0.00061 -0.00062 0.00123
Cl3 0.00012 -0.00017 0.00102
Cl4 0.00859 0.00861 0.00292
Cl5 0.00011 -0.00001 0.00557
Cl6 -0.00001 -0.00001 0.00277
Cl7 -0.00153 -0.00399 0.00019
Cl8 0.00053 0.00117 0.00079
Cl9 -0.00056 0.00051 -0.00025
Cl10 -0.00015 -0.00011 0.00103
Cl11 -0.00001 -0.00001 0.00559
Cl12 -0.00001 -0.00001 0.00376
Cl13 -0.00061 0.00062 0.00123
Cl14 0.00437 -0.00169 0.00073
Cl15 -0.00821 0.00819 0.00191
Cl16 -0.00030 -0.00025 -0.00025
Cl17 -0.00001 -0.00001 0.00350
Cl18 -0.00248 0.00000 -0.10334
Cl19 -0.00117 0.00053 0.00079
Cl20 0.00061 0.00062 0.00123
Cl21 -0.00012 0.00017 0.00103
Cl22 -0.00751 -0.00734 0.00189
Cl23 -0.00010 -0.00001 -0.00908
Cl24 -0.00001 -0.00001 0.00263
Cl25 0.00155 0.00427 0.00062
Cl26 -0.00053 -0.00117 0.00080
Cl27 0.00056 -0.00051 -0.00025
Cl28 0.00015 0.00011 0.00102
Cl29 0.00002 -0.00002 0.00079
Cl30 -0.00001 -0.00001 0.00209
Cl31 0.00061 -0.00062 0.00123
Cl32 -0.00392 0.00141 0.00008
Cl33 0.00929 -0.00946 0.00295
Cl34 0.00030 0.00025 -0.00025
Cl35 -0.00001 -0.00001 0.00369
Cl36 0.00009 0.00000 -0.01345
Ca1 0.00000 0.00000 -0.00326
Ca2 0.00000 0.00000 -0.00223
Sr1 0.00025 0.00000 0.02893
Sr2 -0.00027 0.00012 0.00540
Cs1 0.00008 -0.00001 -0.00121
Cs2 -0.00001 -0.00001 -0.00192
Cs3 -0.00004 -0.00003 -0.00174
Cs4 -0.00001 -0.00001 -0.00237
Cs5 -0.00001 -0.00001 0.00014
Cs6 0.00028 -0.00006 0.00800
Cs7 -0.00008 -0.00001 -0.00121
Cs8 -0.00001 -0.00001 -0.00192
Cs9 0.00002 -0.00001 -0.00174
Cs10 -0.00001 -0.00001 -0.00237
Cs11 -0.00001 -0.00001 0.00014
Cs12 0.00033 -0.00003 0.00800
Eu1 0.00000 0.00000 -0.00304
Eu2 0.00000 0.00000 -0.00309
Hg1 0.00000 0.00000 -0.00486
Hg2 -0.00024 0.00000 0.05431
Hg3 0.00000 0.00000 -0.00437
Hg4 -0.00070 0.00000 0.00788
Pb1 0.00001 0.00000 -0.00378
Pb2 0.00000 0.00000 -0.00086

Cl18 moved by -0.00338 0.00000 -0.01461
Cl1 0.00053 -0.00117 -0.00041
Cl2 -0.00066 -0.00066 -0.00087
Cl3 -0.00015 0.00011 -0.00103
Cl4 -0.00902 -0.00918 -0.00143
Cl5 -0.00012 -0.00001 -0.00851
Cl6 -0.00001 -0.00001 -0.00173
Cl7 0.00284 0.00275 -0.00003
Cl8 0.00116 0.00053 -0.00040
Cl9 -0.00031 0.00025 -0.00170
Cl10 0.00012 0.00017 -0.00103
Cl11 -0.00001 -0.00001 -0.00577
Cl12 -0.00001 -0.00001 -0.00241
Cl13 -0.00066 0.00066 -0.00087
Cl14 -0.00313 0.00298 -0.00061
Cl15 0.00744 -0.00728 -0.00047
Cl16 -0.00056 -0.00050 -0.00170
Cl17 -0.00001 -0.00001 -0.00025
Cl18 0.00246 -0.00001 0.09877
Cl19 -0.00053 0.00117 -0.00041
Cl20 0.00066 0.00066 -0.00087
Cl21 0.00015 -0.00011 -0.00103
Cl22 0.00801 0.00799 -0.00045
Cl23 0.00008 -0.00001 0.00581
Cl24 -0.00001 -0.00001 -0.00159
Cl25 -0.00286 -0.00305 -0.00049
Cl26 -0.00116 -0.00053 -0.00041
Cl27 0.00031 -0.00025 -0.00170
Cl28 -0.00012 -0.00017 -0.00103
Cl29 -0.00004 0.00001 -0.00089
Cl30 -0.00001 -0.00001 -0.00076
Cl31 0.00066 -0.00066 -0.00087
Cl32 0.00264 -0.00268 0.00009
Cl33 -0.00846 0.00848 -0.00146
Cl34 0.00056 0.00050 -0.00170
Cl35 -0.00001 -0.00001 -0.00043
Cl36 -0.00010 -0.00001 0.00993
Ca1 0.00000 0.00000 0.00341
Ca2 0.00000 0.00000 0.00236
Sr1 -0.00019 0.00000 -0.03121
Sr2 0.00028 -0.00013 -0.00529
Cs1 -0.00009 -0.00001 0.00084
Cs2 -0.00001 -0.00001 0.00111
Cs3 0.00003 0.00002 0.00084
Cs4 -0.00001 -0.00001 -0.00033
Cs5 -0.00001 -0.00001 0.00269
Cs6 -0.00027 0.00005 -0.00674
Cs7 0.00006 -0.00001 0.00084
Cs8 -0.00001 -0.00001 0.00111
Cs9 -0.00004 0.00000 0.00084
Cs10 -0.00001 -0.00001 -0.00033
Cs11 -0.00001 -0.00001 0.00269
Cs12 -0.00035 0.00002 -0.00674
Eu1 0.00000 0.00000 0.00223
Eu2 0.00000 0.00000 0.00227
Hg1 0.00000 0.00000 0.00044
Hg2 0.00009 0.00000 -0.04532
Hg3 0.00000 0.00000 -0.00005
Hg4 0.00067 0.00000 -0.00263
Pb1 -0.00001 0.00000 0.00413
Pb2 0.00000 0.00000 0.00129

Cl18 moved by 0.00000 0.01500 0.00000
Cl1 0.00085 -0.00085 0.00021
Cl2 -0.00063 -0.00064 0.00018
Cl3 -0.00002 -0.00003 0.00001
Cl4 0.00241 0.00192 0.00296
Cl5 -0.00001 0.00050 -0.00151
Cl6 -0.00001 -0.00001 0.00053
Cl7 0.00130 0.00041 -0.00144
Cl8 0.00085 0.00085 0.00021
Cl9 -0.00043 0.00038 -0.00097
Cl10 -0.00001 0.00003 0.00001
Cl11 -0.00001 -0.00001 -0.00004
Cl12 -0.00001 -0.00001 0.00068
Cl13 -0.00064 0.00064 0.00018
Cl14 0.00000 0.00068 -0.00094
Cl15 -0.00305 0.00270 0.00297
Cl16 -0.00043 -0.00038 -0.00097
Cl17 -0.00001 -0.00001 0.00163
Cl18 0.00000 -0.01099 -0.00175
Cl19 -0.00084 0.00085 0.00018
Cl20 0.00064 0.00064 0.00018
Cl21 0.00001 0.00003 0.00001
Cl22 0.00305 0.00273 -0.00151
Cl23 -0.00001 -0.00042 -0.00147
Cl24 -0.00001 -0.00001 0.00053
Cl25 0.00000 0.00167 0.00154
Cl26 -0.00085 -0.00085 0.00019
Cl27 0.00043 -0.00037 -0.00097
Cl28 0.00001 -0.00003 0.00000
Cl29 0.00007 0.00011 -0.00005
Cl30 -0.00001 -0.00001 0.00068
Cl31 0.00063 -0.00064 0.00018
Cl32 -0.00129 -0.00058 0.00106
Cl33 -0.00241 0.00195 -0.00152
Cl34 0.00043 0.00038 -0.00097
Cl35 -0.00001 -0.00001 0.00163
Cl36 -0.00004 0.00042 -0.00173
Ca1 0.00000 0.00000 0.00006
Ca2 0.00000 0.00000 0.00006
Sr1 -0.00001 0.00098 0.00017
Sr2 -0.00056 -0.00122 0.00007
Cs1 -0.00001 -0.00032 -0.00018
Cs2 -0.00001 -0.00001 -0.00041
Cs3 0.00000 0.00014 -0.00045
Cs4 -0.00001 -0.00001 -0.00135
Cs5 -0.00001 -0.00001 0.00141
Cs6 0.00012 0.00152 0.00064
Cs7 -0.00001 0.00037 -0.00018
Cs8 -0.00001 -0.00001 -0.00041
Cs9 0.00009 -0.00016 -0.00045
Cs10 -0.00001 -0.00001 -0.00135
Cs11 -0.00001 -0.00001 0.00141
Cs12 0.00024 0.00124 0.00065
Eu1 0.00000 0.00000 -0.00044
Eu2 0.00000 0.00000 -0.00044
Hg1 0.00000 0.00000 -0.00222
Hg2 0.00000 -0.00070 0.00245
Hg3 0.00000 0.00000 -0.00222
Hg4 0.00001 -0.00305 0.00261
Pb1 0.00001 0.00003 0.00020
Pb2 0.00000 -0.00001 0.00019

Ca1 moved by 0.00338 0.00000 0.01461
Cl1 0.00085 -0.00085 -0.00058
Cl2 0.00054 -0.00146 -0.00100
Cl3 0.00417 -0.00426 0.00569
Cl4 -0.00038 -0.00045 -0.00026
Cl5 -0.00001 -0.00001 -0.00446
Cl6 0.00067 -0.00001 0.03970
Cl7 -0.00016 -0.00182 -0.00125
Cl8 0.00084 0.00085 -0.00058
Cl9 -0.00033 0.00027 -0.00191
Cl10 0.00406 0.00398 0.00562
Cl11 0.00059 -0.00001 0.04309
Cl12 -0.00001 -0.00001 -0.00234
Cl13 -0.00144 -0.00053 -0.00097
Cl14 0.00183 -0.00019 -0.00129
Cl15 -0.00026 0.00033 -0.00026
Cl16 -0.00053 -0.00047 -0.00191
Cl17 -0.00001 -0.00001 -0.00034
Cl18 -0.00001 -0.00001 -0.00507
Cl19 -0.00085 0.00085 -0.00058
Cl20 -0.00053 0.00143 -0.00096
Cl21 0.00393 -0.00394 0.00562
Cl22 0.00038 0.00045 -0.00026
Cl23 -0.00001 -0.00001 -0.00437
Cl24 -0.00057 -0.00002 0.00462
Cl25 0.00016 0.00181 -0.00128
Cl26 -0.00084 -0.00085 -0.00058
Cl27 0.00033 -0.00027 -0.00191
Cl28 0.00436 0.00418 0.00569
Cl29 -0.00057 -0.00002 0.00401
Cl30 -0.00001 -0.00001 -0.00220
Cl31 0.00144 0.00052 -0.00099
Cl32 -0.00183 0.00016 -0.00125
Cl33 0.00026 -0.00033 -0.00026
Cl34 0.00053 0.00047 -0.00191
Cl35 -0.00001 -0.00001 -0.00168
Cl36 -0.00001 -0.00001 -0.00403
Ca1 -0.02284 0.00000 -0.10614
Ca2 0.00483 0.00010 -0.00584
Sr1 0.00006 0.00000 0.00966
Sr2 -0.00002 0.00001 0.00031
Cs1 -0.00001 -0.00001 0.00117
Cs2 0.00134 0.00000 -0.00246
Cs3 0.00138 0.00000 -0.00245
Cs4 -0.00001 -0.00001 -0.00004
Cs5 -0.00001 -0.00001 0.00301
Cs6 -0.00001 -0.00001 0.00236
Cs7 -0.00001 -0.00001 0.00117
Cs8 -0.00077 0.00001 -0.00245
Cs9 -0.00077 0.00001 -0.00245
Cs10 -0.00001 -0.00001 -0.00004
Cs11 -0.00001 -0.00001 0.00301
Cs12 -0.00001 -0.00001 0.00236
Eu1 -0.00002 0.00001 -0.00049
Eu2 0.00006 0.00000 0.00908
Hg1 0.00000 0.00000 0.00070
Hg2 0.00000 0.00000 0.00596
Hg3 0.00000 0.00000 0.00114
Hg4 0.00000 0.00000 0.00567
Pb1 0.00000 0.00000 0.00368
Pb2 0.00000 0.00000 0.00365

Ca1 moved by -0.00338 0.00000 -0.01461
Cl1 0.00085 -0.00085 0.00097
Cl2 -0.00182 0.00019 0.00137
Cl3 -0.00404 0.00405 -0.00563
Cl4 -0.00025 -0.00033 0.00169
Cl5 -0.00001 -0.00001 0.00145
Cl6 -0.00060 -0.00001 -0.04182
Cl7 0.00145 0.00055 0.00138
Cl8 0.00085 0.00085 0.00097
Cl9 -0.00053 0.00048 -0.00003
Cl10 -0.00426 -0.00407 -0.00568
Cl11 -0.00069 -0.00001 -0.03988
Cl12 -0.00001 -0.00001 0.00369
Cl13 0.00017 0.00182 0.00134
Cl14 -0.00053 0.00145 0.00141
Cl15 -0.00038 0.00045 0.00169
Cl16 -0.00033 -0.00028 -0.00003
Cl17 -0.00001 -0.00001 0.00360
Cl18 -0.00001 -0.00001 0.00160
Cl19 -0.00085 0.00085 0.00097
Cl20 0.00181 -0.00016 0.00133
Cl21 -0.00407 0.00416 -0.00568
Cl22 0.00025 0.00033 0.00169
Cl23 -0.00001 -0.00001 0.00135
Cl24 0.00055 0.00000 -0.00363
Cl25 -0.00145 -0.00054 0.00141
Cl26 -0.00085 -0.00085 0.00097
Cl27 0.00053 -0.00048 -0.00003
Cl28 -0.00417 -0.00409 -0.00563
Cl29 0.00055 0.00001 -0.00407
Cl30 -0.00001 -0.00001 0.00355
Cl31 -0.00018 -0.00182 0.00137
Cl32 0.00052 -0.00142 0.00137
Cl33 0.00038 -0.00045 0.00169
Cl34 0.00033 0.00028 -0.00003
Cl35 -0.00001 -0.00001 0.00495
Cl36 -0.00001 -0.00001 0.00056
Ca1 0.02284 0.00000 0.10642
Ca2 -0.00483 -0.00010 0.00598
Sr1 -0.00006 0.00000 -0.00943
Sr2 0.00002 -0.00001 -0.00017
Cs1 -0.00001 -0.00001 -0.00152
Cs2 -0.00139 -0.00001 0.00167
Cs3 -0.00136 -0.00001 0.00153
Cs4 -0.00001 -0.00001 -0.00269
Cs5 -0.00001 -0.00001 -0.00018
Cs6 -0.00001 -0.00001 -0.00109
Cs7 -0.00001 -0.00001 -0.00152
Cs8 0.00075 -0.00002 0.00167
Cs9 0.00075 -0.00002 0.00153
Cs10 -0.00001 -0.00001 -0.00269
Cs11 -0.00001 -0.00001 -0.00018
Cs12 -0.00001 -0.00001 -0.00109
Eu1 0.00001 0.00000 -0.00036
Eu2 -0.00005 0.00000 -0.01003
Hg1 0.00000 0.00000 -0.00514
Hg2 0.00000 0.00000 -0.00073
Hg3 0.00000 0.00000 -0.00557
Hg4 0.00000 0.00000 -0.00044
Pb1 0.00000 0.00000 -0.00331
Pb2 0.00000 0.00000 -0.00328

Ca1 moved by 0.00000 0.01500 0.00000
Cl1 0.00085 -0.00085 0.00020
Cl2 -0.00062 -0.00063 0.00025
Cl3 -0.01875 0.01918 -0.00002
Cl4 -0.00032 -0.00039 0.00071
Cl5 -0.00001 -0.00001 -0.00151
Cl6 0.00000 0.00281 0.00066
Cl7 0.00071 -0.00061 0.00016
Cl8 0.00085 0.00085 0.00020
Cl9 -0.00043 0.00038 -0.00097
Cl10 0.01880 0.01848 -0.00002
Cl11 0.00000 0.00285 -0.00019
Cl12 -0.00001 -0.00001 0.00067
Cl13 -0.00057 0.00065 0.00028
Cl14 0.00066 0.00065 0.00013
Cl15 -0.00032 0.00039 0.00071
Cl16 -0.00043 -0.00037 -0.00097
Cl17 -0.00001 -0.00001 0.00163
Cl18 -0.00001 0.00000 -0.00174
Cl19 -0.00085 0.00085 0.00020
Cl20 0.00065 0.00066 0.00012
Cl21 -0.01751 0.01824 0.00002
Cl22 0.00032 0.00039 0.00071
Cl23 -0.00001 -0.00001 -0.00151
Cl24 0.00004 -0.00249 0.00053
Cl25 -0.00058 0.00065 -0.00003
Cl26 -0.00085 -0.00085 0.00020
Cl27 0.00043 -0.00037 -0.00097
Cl28 0.01764 0.01751 0.00002
Cl29 0.00004 -0.00251 -0.00005
Cl30 -0.00001 -0.00001 0.00067
Cl31 0.00070 -0.00062 0.00009
Cl32 -0.00063 -0.00062 0.00001
Cl33 0.00032 -0.00039 0.00071
Cl34 0.00043 0.00038 -0.00097
Cl35 -0.00001 0.00000 0.00163
Cl36 -0.00001 0.00000 -0.00174
Ca1 0.00000 -0.10144 0.00007
Ca2 -0.00044 0.02143 0.00006
Sr1 0.00000 0.00025 0.00005
Sr2 -0.00002 -0.00007 0.00008
Cs1 -0.00001 -0.00001 -0.00018
Cs2 -0.00007 -0.00338 -0.00041
Cs3 -0.00007 -0.00338 -0.00045
Cs4 -0.00001 -0.00001 -0.00136
Cs5 -0.00001 -0.00001 0.00141
Cs6 -0.00001 0.00000 0.00064
Cs7 -0.00001 -0.00001 -0.00018
Cs8 -0.00002 0.00606 -0.00045
Cs9 -0.00002 0.00608 -0.00041
Cs10 -0.00001 -0.00001 -0.00136
Cs11 -0.00001 0.00000 0.00141
Cs12 0.00000 -0.00001 0.00064
Eu1 -0.00002 -0.00007 -0.00043
Eu2 0.00000 0.00025 -0.00040
Hg1 0.00000 0.00000 -0.00221
Hg2 0.00000 0.00000 0.00262
Hg3 0.00000 0.00000 -0.00221
Hg4 0.00000 0.00000 0.00262
Pb1 0.00000 0.00000 0.00019
Pb2 0.00000 0.00000 0.00019

Sr1 moved by 0.00338 0.00000 0.01461
Cl1 0.00081 -0.00089 -0.00060
Cl2 -0.00065 -0.00068 -0.00120
Cl3 -0.00109 0.00103 -0.00135
Cl4 -0.00196 -0.00205 -0.00014
Cl5 0.00000 -0.00001 -0.00553
Cl6 -0.00001 -0.00001 -0.00280
Cl7 0.00286 0.00362 0.00527
Cl8 0.00089 0.00082 -0.00060
Cl9 -0.00041 0.00035 -0.00194
Cl10 0.00107 0.00111 -0.00137
Cl11 0.00049 -0.00001 0.03476
Cl12 -0.00001 -0.00001 -0.00245
Cl13 -0.00067 0.00065 -0.00120
Cl14 0.00764 -0.00265 0.00530
Cl15 0.00138 -0.00130 -0.00017
Cl16 -0.00045 -0.00039 -0.00194
Cl17 -0.00001 -0.00001 -0.00095
Cl18 0.00018 -0.00001 0.02961
Cl19 -0.00081 0.00089 -0.00060
Cl20 0.00065 0.00068 -0.00120
Cl21 0.00109 -0.00106 -0.00138
Cl22 0.00201 0.00210 -0.00016
Cl23 -0.00001 -0.00001 -0.00337
Cl24 -0.00001 -0.00001 -0.00206
Cl25 0.00119 0.00451 0.00529
Cl26 -0.00089 -0.00082 -0.00060
Cl27 0.00042 -0.00035 -0.00194
Cl28 -0.00105 -0.00109 -0.00135
Cl29 -0.00034 0.00015 0.00351
Cl30 -0.00001 -0.00001 -0.00224
Cl31 0.00067 -0.00065 -0.00120
Cl32 0.00680 -0.00434 0.00526
Cl33 -0.00136 0.00125 -0.00014
Cl34 0.00045 0.00039 -0.00194
Cl35 -0.00001 -0.00001 -0.00101
Cl36 -0.00028 0.00012 0.00362
Ca1 0.00006 0.00000 0.00958
Ca2 -0.00002 0.00000 0.00031
Sr1 -0.02321 0.00000 -0.08989
Sr2 0.00336 -0.00187 -0.00764
Cs1 -0.00001 -0.00001 0.00111
Cs2 -0.00001 -0.00001 0.00156
Cs3 0.00103 0.00022 -0.00168
Cs4 -0.00001 -0.00001 0.00000
Cs5 -0.00001 -0.00001 0.00310
Cs6 0.00099 0.00021 -0.00092
Cs7 -0.00001 -0.00001 0.00111
Cs8 -0.00001 -0.00001 0.00156
Cs9 -0.00049 -0.00001 -0.00167
Cs10 -0.00001 -0.00001 0.00000
Cs11 -0.00001 -0.00001 0.00310
Cs12 -0.00047 -0.00001 -0.00093
Eu1 0.00000 0.00000 0.00305
Eu2 0.00000 0.00000 0.00317
Hg1 0.00000 0.00000 0.00101
Hg2 0.00009 0.00000 0.01232
Hg3 0.00000 0.00000 0.00096
Hg4 -0.00004 0.00001 0.00187
Pb1 0.00000 0.00000 0.00391
Pb2 0.00000 0.00000 0.00359

Sr1 moved by -0.00338 0.00000 -0.01461
Cl1 0.00088 -0.00081 0.00098
Cl2 -0.00062 -0.00060 0.00158
Cl3 0.00106 -0.00110 0.00137
Cl4 0.00133 0.00127 0.00156
Cl5 -0.00001 -0.00001 0.00253
Cl6 -0.00001 -0.00001 0.00385
Cl7 -0.00170 -0.00514 -0.00519
Cl8 0.00081 0.00088 0.00098
Cl9 -0.00045 0.00040 -0.00001
Cl10 -0.00111 -0.00106 0.00139
Cl11 -0.00044 0.00000 -0.03760
Cl12 -0.00001 -0.00001 0.00378
Cl13 -0.00060 0.00063 0.00158
Cl14 -0.00617 0.00383 -0.00509
Cl15 -0.00202 0.00209 0.00159
Cl16 -0.00041 -0.00036 -0.00001
Cl17 -0.00001 -0.00001 0.00423
Cl18 -0.00026 0.00000 -0.03052
Cl19 -0.00088 0.00081 0.00098
Cl20 0.00062 0.00060 0.00158
Cl21 -0.00107 0.00112 0.00140
Cl22 -0.00138 -0.00132 0.00159
Cl23 0.00000 -0.00001 0.00035
Cl24 -0.00001 -0.00001 0.00311
Cl25 -0.00235 -0.00300 -0.00512
Cl26 -0.00081 -0.00088 0.00098
Cl27 0.00045 -0.00040 -0.00001
Cl28 0.00108 0.00104 0.00137
Cl29 0.00033 -0.00017 -0.00364
Cl30 -0.00001 -0.00001 0.00357
Cl31 0.00060 -0.00063 0.00158
Cl32 -0.00826 0.00316 -0.00522
Cl33 0.00200 -0.00203 0.00156
Cl34 0.00041 0.00036 -0.00001
Cl35 -0.00001 -0.00001 0.00429
Cl36 0.00027 -0.00013 -0.00707
Ca1 -0.00006 0.00000 -0.00951
Ca2 0.00001 -0.00001 -0.00016
Sr1 0.02320 0.00000 0.09025
Sr2 -0.00336 0.00187 0.00778
Cs1 -0.00001 -0.00001 -0.00147
Cs2 -0.00001 -0.00001 -0.00237
Cs3 -0.00107 -0.00023 0.00081
Cs4 -0.00001 -0.00001 -0.00272
Cs5 -0.00001 -0.00001 -0.00027
Cs6 -0.00098 -0.00022 0.00218
Cs7 -0.00001 -0.00001 -0.00147
Cs8 -0.00001 -0.00001 -0.00237
Cs9 0.00048 0.00000 0.00081
Cs10 -0.00001 -0.00001 -0.00272
Cs11 -0.00001 -0.00001 -0.00027
Cs12 0.00045 0.00000 0.00218
Eu1 0.00000 0.00000 -0.00390
Eu2 0.00000 0.00000 -0.00403
Hg1 0.00000 0.00000 -0.00544
Hg2 -0.00010 0.00000 -0.00709
Hg3 0.00000 0.00000 -0.00539
Hg4 0.00004 -0.00001 0.00334
Pb1 0.00000 0.00000 -0.00353
Pb2 0.00000 0.00000 -0.00321

Sr1 moved by 0.00000 0.01500 0.00000
Cl1 0.00085 -0.00085 0.00019
Cl2 -0.00064 -0.00064 0.00018
Cl3 -0.00006 0.00002 -0.00005
Cl4 -0.00020 -0.00034 0.00079
Cl5 -0.00001 0.00002 -0.00150
Cl6 -0.00001 0.00000 0.00052
Cl7 0.01681 0.03250 0.00016
Cl8 0.00085 0.00085 0.00019
Cl9 -0.00043 0.00038 -0.00097
Cl10 0.00004 0.00004 -0.00006
Cl11 0.00001 0.00206 0.00006
Cl12 -0.00001 -0.00001 0.00068
Cl13 -0.00064 0.00064 0.00018
Cl14 -0.01767 0.00966 0.00012
Cl15 -0.00044 0.00051 0.00077
Cl16 -0.00043 -0.00037 -0.00097
Cl17 -0.00001 -0.00001 0.00164
Cl18 0.00001 0.00098 -0.00183
Cl19 -0.00085 0.00085 0.00019
Cl20 0.00064 0.00064 0.00018
Cl21 -0.00003 0.00007 0.00006
Cl22 0.00043 0.00043 0.00064
Cl23 -0.00001 -0.00003 -0.00151
Cl24 -0.00001 0.00000 0.00052
Cl25 0.01423 0.03163 -0.00003
Cl26 -0.00085 -0.00085 0.00019
Cl27 0.00043 -0.00038 -0.00097
Cl28 0.00006 -0.00003 0.00008
Cl29 -0.00072 -0.00150 -0.00004
Cl30 -0.00001 -0.00001 0.00068
Cl31 0.00064 -0.00064 0.00018
Cl32 -0.01845 0.00832 0.00001
Cl33 0.00021 -0.00029 0.00066
Cl34 0.00043 0.00038 -0.00097
Cl35 -0.00001 -0.00001 0.00164
Cl36 -0.00057 -0.00123 -0.00175
Ca1 0.00000 0.00025 0.00008
Ca2 -0.00003 -0.00007 0.00006
Sr1 -0.00002 -0.10305 0.00006
Sr2 0.00831 0.01492 0.00007
Cs1 -0.00001 -0.00001 -0.00017
Cs2 -0.00001 0.00000 -0.00041
Cs3 0.00002 -0.00215 -0.00044
Cs4 -0.00001 -0.00001 -0.00136
Cs5 -0.00001 -0.00001 0.00141
Cs6 0.00002 -0.00205 0.00063
Cs7 -0.00001 0.00000 -0.00017
Cs8 -0.00001 -0.00001 -0.00041
Cs9 -0.00102 0.00464 -0.00049
Cs10 -0.00001 -0.00001 -0.00136
Cs11 -0.00001 -0.00001 0.00141
Cs12 -0.00097 0.00436 0.00067
Eu1 0.00000 0.00000 -0.00043
Eu2 0.00000 0.00000 -0.00043
Hg1 0.00000 0.00000 -0.00222
Hg2 0.00001 0.00042 0.00259
Hg3 0.00000 0.00000 -0.00222
Hg4 -0.00005 -0.00017 0.00262
Pb1 0.00000 0.00000 0.00018
Pb2 0.00000 0.00000 0.00018

Cs1 moved by 0.00338 0.00000 0.01461
Cl1 0.00142 -0.00143 0.00047
Cl2 -0.00064 -0.00065 -0.00034
Cl3 -0.00001 -0.00003 -0.00051
Cl4 -0.00124 0.00059 0.00362
Cl5 0.00037 0.00002 0.00565
Cl6 -0.00001 -0.00001 -0.00054
Cl7 0.00069 -0.00067 -0.00057
Cl8 0.00314 0.00304 0.00674
Cl9 -0.00045 0.00035 -0.00139
Cl10 -0.00001 0.00003 -0.00051
Cl11 -0.00001 -0.00001 -0.00108
Cl12 -0.00003 0.00000 0.00054
Cl13 -0.00064 0.00065 -0.00034
Cl14 0.00064 0.00062 -0.00049
Cl15 0.00118 0.00184 0.00418
Cl16 -0.00041 -0.00040 -0.00138
Cl17 -0.00001 -0.00001 0.00066
Cl18 0.00007 -0.00001 -0.00276
Cl19 -0.00157 0.00156 0.00016
Cl20 0.00064 0.00065 -0.00034
Cl21 0.00001 0.00003 -0.00051
Cl22 0.00184 -0.00112 0.00424
Cl23 0.00031 -0.00005 0.00565
Cl24 -0.00001 -0.00001 -0.00054
Cl25 -0.00068 0.00067 -0.00057
Cl26 -0.00261 -0.00271 0.00572
Cl27 0.00046 -0.00035 -0.00139
Cl28 0.00001 -0.00003 -0.00051
Cl29 -0.00001 -0.00001 -0.00108
Cl30 0.00001 -0.00002 0.00054
Cl31 0.00064 -0.00065 -0.00034
Cl32 -0.00064 -0.00062 -0.00050
Cl33 -0.00061 -0.00133 0.00357
Cl34 0.00041 0.00040 -0.00137
Cl35 -0.00001 -0.00001 0.00066
Cl36 -0.00008 -0.00001 -0.00277
Ca1 0.00000 0.00000 0.00141
Ca2 0.00000 0.00000 0.00141
Sr1 0.00000 0.00000 0.00136
Sr2 0.00000 0.00000 0.00136
Cs1 -0.00354 -0.00069 -0.02811
Cs2 -0.00001 -0.00001 0.00034
Cs3 -0.00001 -0.00001 0.00033
Cs4 -0.00005 -0.00003 -0.00011
Cs5 -0.00001 -0.00001 0.00206
Cs6 0.00009 0.00000 0.00121
Cs7 0.00044 -0.00001 -0.00391
Cs8 -0.00001 -0.00001 0.00034
Cs9 -0.00001 -0.00001 0.00034
Cs10 0.00002 -0.00001 -0.00060
Cs11 -0.00001 -0.00001 0.00205
Cs12 -0.00013 -0.00001 0.00265
Eu1 0.00000 0.00000 0.00089
Eu2 0.00000 0.00000 0.00089
Hg1 0.00000 0.00000 -0.00111
Hg2 -0.00070 0.00001 -0.00039
Hg3 0.00000 0.00000 -0.00111
Hg4 0.00107 -0.00001 -0.00039
Pb1 0.00102 0.00000 -0.00187
Pb2 -0.00054 0.00029 -0.00187

Cs1 moved by -0.00338 0.00000 -0.01461
Cl1 0.00028 -0.00027 -0.00007
Cl2 -0.00063 -0.00063 0.00070
Cl3 -0.00001 -0.00003 0.00052
Cl4 0.00067 -0.00143 -0.00226
Cl5 -0.00038 -0.00003 -0.00864
Cl6 -0.00001 -0.00001 0.00158
Cl7 0.00061 -0.00059 0.00070
Cl8 -0.00127 -0.00116 -0.00596
Cl9 -0.00041 0.00040 -0.00056
Cl10 -0.00001 0.00003 0.00052
Cl11 -0.00001 -0.00001 0.00098
Cl12 0.00001 -0.00001 0.00082
Cl13 -0.00063 0.00063 0.00070
Cl14 0.00066 0.00064 0.00062
Cl15 -0.00194 -0.00119 -0.00290
Cl16 -0.00045 -0.00035 -0.00057
Cl17 -0.00001 -0.00001 0.00261
Cl18 -0.00009 -0.00001 -0.00071
Cl19 -0.00013 0.00015 0.00024
Cl20 0.00063 0.00063 0.00070
Cl21 0.00001 0.00003 0.00052
Cl22 -0.00133 0.00202 -0.00296
Cl23 -0.00033 0.00004 -0.00864
Cl24 -0.00001 -0.00001 0.00158
Cl25 -0.00061 0.00059 0.00070
Cl26 0.00080 0.00090 -0.00508
Cl27 0.00041 -0.00040 -0.00056
Cl28 0.00001 -0.00003 0.00052
Cl29 -0.00001 -0.00001 0.00098
Cl30 -0.00003 0.00001 0.00082
Cl31 0.00063 -0.00063 0.00070
Cl32 -0.00066 -0.00064 0.00063
Cl33 0.00130 0.00061 -0.00220
Cl34 0.00045 0.00035 -0.00057
Cl35 -0.00001 -0.00001 0.00261
Cl36 0.00006 -0.00001 -0.00071
Ca1 0.00000 0.00000 -0.00127
Ca2 0.00000 0.00000 -0.00127
Sr1 0.00000 0.00000 -0.00122
Sr2 0.00000 0.00000 -0.00122
Cs1 0.00360 0.00060 0.02754
Cs2 -0.00001 -0.00001 -0.00116
Cs3 -0.00001 -0.00001 -0.00122
Cs4 0.00003 0.00002 -0.00259
Cs5 -0.00001 -0.00001 0.00076
Cs6 -0.00011 -0.00001 0.00007
Cs7 -0.00046 -0.00001 0.00356
Cs8 -0.00001 -0.00001 -0.00116
Cs9 -0.00001 -0.00001 -0.00123
Cs10 -0.00004 -0.00001 -0.00211
Cs11 -0.00001 -0.00001 0.00077
Cs12 0.00011 -0.00001 -0.00140
Eu1 0.00000 0.00000 -0.00172
Eu2 0.00000 0.00000 -0.00173
Hg1 0.00000 0.00000 -0.00332
Hg2 0.00072 -0.00001 0.00564
Hg3 0.00000 0.00000 -0.00332
Hg4 -0.00111 0.00001 0.00564
Pb1 -0.00098 0.00000 0.00220
Pb2 0.00052 -0.00029 0.00220

Cs1 moved by 0.00000 0.01500 0.00000
Cl1 0.00112 -0.00117 -0.00050
Cl2 -0.00064 -0.00064 0.00018
Cl3 -0.00001 -0.00003 0.00001
Cl4 -0.00154 0.00100 0.00215
Cl5 -0.00021 0.00140 -0.00152
Cl6 -0.00001 -0.00001 0.00053
Cl7 0.00064 -0.00063 0.00007
Cl8 0.00152 0.00197 0.00232
Cl9 -0.00043 0.00038 -0.00097
Cl10 -0.00001 0.00003 0.00001
Cl11 -0.00001 -0.00001 -0.00005
Cl12 -0.00008 0.00008 0.00067
Cl13 -0.00063 0.00064 0.00018
Cl14 0.00064 0.00063 0.00007
Cl15 0.00088 0.00171 0.00214
Cl16 -0.00043 -0.00038 -0.00097
Cl17 -0.00001 -0.00001 0.00164
Cl18 0.00000 -0.00032 -0.00175
Cl19 -0.00058 0.00051 0.00088
Cl20 0.00064 0.00064 0.00018
Cl21 0.00001 0.00003 0.00001
Cl22 -0.00095 0.00183 -0.00079
Cl23 0.00010 0.00168 -0.00150
Cl24 -0.00001 -0.00001 0.00053
Cl25 -0.00065 0.00063 0.00006
Cl26 -0.00020 0.00025 -0.00189
Cl27 0.00044 -0.00037 -0.00098
Cl28 0.00001 -0.00003 0.00001
Cl29 -0.00001 -0.00001 -0.00005
Cl30 0.00000 -0.00010 0.00066
Cl31 0.00063 -0.00064 0.00018
Cl32 -0.00065 -0.00063 0.00006
Cl33 0.00156 0.00098 -0.00077
Cl34 0.00043 0.00037 -0.00098
Cl35 -0.00001 -0.00001 0.00164
Cl36 -0.00001 0.00037 -0.00174
Ca1 0.00000 0.00000 0.00007
Ca2 0.00000 0.00000 0.00007
Sr1 0.00000 -0.00001 0.00007
Sr2 0.00000 0.00001 0.00007
Cs1 -0.00287 -0.01584 -0.00009
Cs2 -0.00001 -0.00001 -0.00040
Cs3 -0.00001 -0.00001 -0.00044
Cs4 -0.00012 -0.00019 -0.00136
Cs5 -0.00001 -0.00001 0.00142
Cs6 0.00000 0.00042 0.00063
Cs7 -0.00001 0.00198 -0.00017
Cs8 -0.00001 -0.00001 -0.00040
Cs9 -0.00001 -0.00001 -0.00044
Cs10 -0.00001 0.00013 -0.00136
Cs11 -0.00001 -0.00001 0.00142
Cs12 -0.00001 -0.00054 0.00063
Eu1 0.00000 0.00000 -0.00045
Eu2 0.00000 0.00000 -0.00044
Hg1 0.00000 0.00000 -0.00222
Hg2 -0.00004 0.00484 0.00258
Hg3 0.00000 -0.00001 -0.00222
Hg4 0.00006 -0.00316 0.00263
Pb1 0.00129 -0.00236 0.00017
Pb2 -0.00001 0.00444 0.00022

Cs2 moved by 0.00338 0.00000 0.01461
Cl1 0.00085 -0.00085 -0.00024
Cl2 0.00178 0.00159 0.00695
Cl3 0.00048 0.00031 0.00231
Cl4 -0.00032 -0.00039 0.00017
Cl5 -0.00001 -0.00001 -0.00312
Cl6 0.00003 0.00002 0.00750
Cl7 0.00064 -0.00062 -0.00077
Cl8 0.00085 0.00085 -0.00024
Cl9 -0.00045 0.00035 -0.00153
Cl10 -0.00035 0.00053 0.00244
Cl11 -0.00009 -0.00001 -0.00113
Cl12 -0.00001 -0.00001 -0.00096
Cl13 0.00010 -0.00009 0.00084
Cl14 0.00060 0.00059 -0.00082
Cl15 -0.00032 0.00039 0.00017
Cl16 -0.00041 -0.00040 -0.00152
Cl17 0.00002 -0.00003 0.00050
Cl18 -0.00001 -0.00001 -0.00326
Cl19 -0.00085 0.00085 -0.00024
Cl20 -0.00112 -0.00128 0.00606
Cl21 -0.00006 -0.00019 0.00209
Cl22 0.00032 0.00039 0.00017
Cl23 -0.00001 -0.00001 -0.00312
Cl24 0.00038 -0.00007 0.00750
Cl25 -0.00064 0.00062 -0.00077
Cl26 -0.00085 -0.00085 -0.00024
Cl27 0.00046 -0.00035 -0.00153
Cl28 0.00090 -0.00075 0.00281
Cl29 0.00008 -0.00001 -0.00113
Cl30 -0.00001 -0.00001 -0.00096
Cl31 -0.00030 0.00030 0.00048
Cl32 -0.00060 -0.00059 -0.00082
Cl33 0.00032 -0.00039 0.00017
Cl34 0.00041 0.00040 -0.00152
Cl35 -0.00004 0.00000 0.00050
Cl36 -0.00001 -0.00001 -0.00326
Ca1 0.00139 -0.00001 -0.00200
Ca2 -0.00077 0.00000 -0.00201
Sr1 0.00000 0.00000 0.00204
Sr2 0.00000 0.00000 0.00204
Cs1 -0.00001 -0.00001 0.00058
Cs2 -0.00348 -0.00057 -0.02774
Cs3 -0.00012 -0.00001 0.00164
Cs4 -0.00001 -0.00001 -0.00061
Cs5 0.00003 -0.00001 0.00229
Cs6 -0.00001 -0.00001 0.00164
Cs7 -0.00001 -0.00001 0.00058
Cs8 0.00046 -0.00001 -0.00503
Cs9 0.00010 -0.00001 0.00064
Cs10 -0.00001 -0.00001 -0.00060
Cs11 -0.00006 -0.00004 0.00283
Cs12 -0.00001 -0.00001 0.00163
Eu1 -0.00047 0.00023 -0.00182
Eu2 0.00101 0.00001 -0.00183
Hg1 0.00000 0.00000 -0.00051
Hg2 0.00000 0.00000 0.00440
Hg3 0.00000 0.00000 -0.00050
Hg4 0.00000 0.00000 0.00440
Pb1 0.00000 0.00000 0.00212
Pb2 0.00000 0.00000 0.00212

Cs2 moved by -0.00338 0.00000 -0.01461
Cl1 0.00085 -0.00085 0.00063
Cl2 -0.00324 -0.00308 -0.00700
Cl3 -0.00042 -0.00029 -0.00219
Cl4 -0.00032 -0.00039 0.00126
Cl5 -0.00001 -0.00001 0.00012
Cl6 -0.00006 -0.00003 -0.00646
Cl7 0.00066 -0.00064 0.00090
Cl8 0.00085 0.00085 0.00063
Cl9 -0.00041 0.00040 -0.00041
Cl10 0.00027 -0.00042 -0.00236
Cl11 0.00007 -0.00001 0.00103
Cl12 -0.00001 -0.00001 0.00232
Cl13 -0.00137 0.00137 -0.00048
Cl14 0.00069 0.00067 0.00095
Cl15 -0.00032 0.00039 0.00126
Cl16 -0.00045 -0.00035 -0.00043
Cl17 -0.00004 0.00002 0.00277
Cl18 -0.00001 -0.00001 -0.00022
Cl19 -0.00085 0.00085 0.00063
Cl20 0.00252 0.00269 -0.00596
Cl21 0.00005 0.00021 -0.00202
Cl22 0.00032 0.00039 0.00126
Cl23 -0.00001 -0.00001 0.00012
Cl24 -0.00039 0.00006 -0.00646
Cl25 -0.00066 0.00064 0.00090
Cl26 -0.00085 -0.00085 0.00063
Cl27 0.00041 -0.00040 -0.00041
Cl28 -0.00077 0.00059 -0.00266
Cl29 -0.00010 -0.00001 0.00103
Cl30 -0.00001 -0.00001 0.00232
Cl31 0.00158 -0.00159 -0.00012
Cl32 -0.00069 -0.00067 0.00095
Cl33 0.00032 -0.00039 0.00126
Cl34 0.00046 0.00035 -0.00043
Cl35 0.00002 -0.00001 0.00277
Cl36 -0.00001 -0.00001 -0.00022
Ca1 -0.00135 0.00001 0.00212
Ca2 0.00075 0.00000 0.00212
Sr1 0.00000 0.00000 -0.00190
Sr2 0.00000 0.00000 -0.00190
Cs1 -0.00001 -0.00001 -0.00093
Cs2 0.00343 0.00065 0.02726
Cs3 0.00010 -0.00001 -0.00252
Cs4 -0.00001 -0.00001 -0.00210
Cs5 -0.00005 -0.00001 0.00053
Cs6 -0.00001 -0.00001 -0.00036
Cs7 -0.00001 -0.00001 -0.00093
Cs8 -0.00047 -0.00001 0.00423
Cs9 -0.00011 -0.00001 -0.00154
Cs10 -0.00001 -0.00001 -0.00211
Cs11 0.00004 0.00003 -0.00002
Cs12 -0.00001 -0.00001 -0.00036
Eu1 0.00048 -0.00023 0.00098
Eu2 -0.00105 -0.00001 0.00098
Hg1 0.00000 0.00000 -0.00393
Hg2 0.00000 0.00000 0.00083
Hg3 0.00000 0.00000 -0.00393
Hg4 0.00000 0.00000 0.00083
Pb1 0.00000 0.00000 -0.00176
Pb2 0.00000 0.00000 -0.00176

Cs2 moved by 0.00000 0.01500 0.00000
Cl1 0.00085 -0.00085 0.00020
Cl2 0.00012 0.00087 0.00229
Cl3 0.00022 0.00086 0.00046
Cl4 -0.00032 -0.00039 0.00071
Cl5 -0.00001 -0.00001 -0.00151
Cl6 -0.00028 0.00170 0.00053
Cl7 0.00065 -0.00063 0.00007
Cl8 0.00085 0.00085 0.00020
Cl9 -0.00043 0.00038 -0.00097
Cl10 -0.00046 0.00122 0.00077
Cl11 0.00000 0.00038 -0.00005
Cl12 -0.00001 -0.00001 0.00067
Cl13 -0.00018 0.00018 -0.00060
Cl14 0.00065 0.00063 0.00007
Cl15 -0.00032 0.00039 0.00071
Cl16 -0.00043 -0.00038 -0.00097
Cl17 0.00000 -0.00015 0.00164
Cl18 -0.00001 -0.00001 -0.00173
Cl19 -0.00085 0.00085 0.00020
Cl20 0.00142 0.00218 -0.00198
Cl21 0.00023 0.00087 -0.00041
Cl22 0.00032 0.00039 0.00071
Cl23 -0.00001 -0.00001 -0.00151
Cl24 0.00011 0.00021 0.00052
Cl25 -0.00064 0.00063 0.00006
Cl26 -0.00085 -0.00085 0.00020
Cl27 0.00043 -0.00037 -0.00098
Cl28 -0.00041 0.00111 -0.00071
Cl29 0.00000 -0.00036 -0.00005
Cl30 -0.00001 -0.00001 0.00067
Cl31 0.00111 -0.00108 0.00098
Cl32 -0.00064 -0.00063 0.00006
Cl33 0.00032 -0.00039 0.00071
Cl34 0.00043 0.00037 -0.00098
Cl35 -0.00011 0.00013 0.00163
Cl36 -0.00001 -0.00001 -0.00173
Ca1 0.00001 -0.00337 0.00005
Ca2 -0.00006 0.00606 0.00012
Sr1 0.00000 0.00001 0.00007
Sr2 0.00000 -0.00001 0.00007
Cs1 -0.00001 -0.00001 -0.00017
Cs2 -0.00272 -0.01532 -0.00045
Cs3 -0.00001 -0.00051 -0.00045
Cs4 -0.00001 -0.00001 -0.00136
Cs5 -0.00001 0.00017 0.00141
Cs6 -0.00001 -0.00001 0.00063
Cs7 -0.00001 -0.00001 -0.00017
Cs8 -0.00001 0.00206 -0.00041
Cs9 -0.00001 0.00045 -0.00044
Cs10 -0.00001 -0.00001 -0.00136
Cs11 -0.00016 -0.00024 0.00142
Cs12 -0.00001 -0.00001 0.00063
Eu1 0.00004 0.00458 -0.00047
Eu2 0.00102 -0.00212 -0.00041
Hg1 0.00000 -0.00001 -0.00221
Hg2 0.00000 0.00000 0.00261
Hg3 -0.00001 0.00001 -0.00221
Hg4 0.00000 0.00000 0.00261
Pb1 0.00000 0.00000 0.00018
Pb2 0.00000 0.00000 0.00018

Cs3 moved by 0.00338 0.00000 0.01461
Cl1 0.00085 -0.00085 -0.00025
Cl2 -0.00068 -0.00069 -0.00064
Cl3 -0.00005 -0.00021 0.00200
Cl4 -0.00030 -0.00041 0.00015
Cl5 -0.00001 -0.00001 -0.00318
Cl6 -0.00009 -0.00001 -0.00065
Cl7 0.00139 -0.00137 0.00074
Cl8 0.00085 0.00085 -0.00025
Cl9 -0.00043 0.00037 -0.00152
Cl10 0.00077 -0.00059 0.00265
Cl11 0.00002 0.00002 0.00687
Cl12 -0.00001 -0.00001 -0.00102
Cl13 -0.00065 0.00065 -0.00060
Cl14 0.00314 0.00295 0.00708
Cl15 -0.00034 0.00037 0.00014
Cl16 -0.00043 -0.00037 -0.00152
Cl17 -0.00001 -0.00001 0.00017
Cl18 -0.00004 0.00000 -0.00303
Cl19 -0.00084 0.00085 -0.00025
Cl20 0.00068 0.00069 -0.00065
Cl21 0.00042 0.00029 0.00217
Cl22 0.00029 0.00041 0.00015
Cl23 -0.00001 -0.00001 -0.00318
Cl24 0.00008 -0.00001 -0.00065
Cl25 -0.00161 0.00159 0.00038
Cl26 -0.00084 -0.00085 -0.00025
Cl27 0.00043 -0.00037 -0.00152
Cl28 -0.00027 0.00042 0.00235
Cl29 0.00039 -0.00007 0.00687
Cl30 -0.00001 -0.00001 -0.00102
Cl31 0.00065 -0.00065 -0.00060
Cl32 -0.00242 -0.00258 0.00609
Cl33 0.00034 -0.00036 0.00013
Cl34 0.00043 0.00037 -0.00152
Cl35 -0.00001 -0.00001 0.00017
Cl36 0.00002 -0.00003 -0.00303
Ca1 0.00135 -0.00001 -0.00192
Ca2 -0.00075 0.00000 -0.00192
Sr1 0.00106 0.00001 -0.00118
Sr2 -0.00049 0.00023 -0.00118
Cs1 -0.00001 -0.00001 0.00060
Cs2 -0.00012 -0.00001 0.00167
Cs3 -0.00344 -0.00064 -0.02790
Cs4 -0.00001 -0.00001 -0.00059
Cs5 -0.00001 -0.00001 0.00236
Cs6 -0.00007 -0.00004 0.00210
Cs7 -0.00001 -0.00001 0.00061
Cs8 0.00009 -0.00001 0.00069
Cs9 0.00046 -0.00001 -0.00508
Cs10 -0.00001 -0.00001 -0.00059
Cs11 -0.00001 -0.00001 0.00237
Cs12 0.00003 -0.00001 0.00155
Eu1 0.00000 0.00000 0.00149
Eu2 0.00000 0.00000 0.00149
Hg1 0.00000 0.00000 -0.00042
Hg2 0.00000 0.00000 0.00441
Hg3 0.00000 0.00000 -0.00042
Hg4 0.00000 0.00000 0.00441
Pb1 0.00000 0.00000 0.00219
Pb2 0.00000 0.00000 0.00219

Cs3 moved by -0.00338 0.00000 -0.01461
Cl1 0.00085 -0.00085 0.00065
Cl2 -0.00059 -0.00059 0.00101
Cl3 0.00006 0.00019 -0.00206
Cl4 -0.00034 -0.00037 0.00128
Cl5 -0.00001 -0.00001 0.00017
Cl6 0.00007 -0.00001 0.00169
Cl7 -0.00009 0.00011 -0.00060
Cl8 0.00085 0.00085 0.00065
Cl9 -0.00043 0.00038 -0.00043
Cl10 -0.00090 0.00075 -0.00277
Cl11 -0.00003 -0.00003 -0.00696
Cl12 -0.00001 -0.00001 0.00237
Cl13 -0.00062 0.00062 0.00097
Cl14 -0.00166 -0.00149 -0.00653
Cl15 -0.00029 0.00041 0.00129
Cl16 -0.00043 -0.00038 -0.00043
Cl17 -0.00001 -0.00001 0.00310
Cl18 0.00002 -0.00001 -0.00046
Cl19 -0.00085 0.00085 0.00065
Cl20 0.00059 0.00059 0.00102
Cl21 -0.00047 -0.00031 -0.00228
Cl22 0.00034 0.00037 0.00128
Cl23 -0.00001 -0.00001 0.00017
Cl24 -0.00010 -0.00001 0.00169
Cl25 0.00031 -0.00032 -0.00024
Cl26 -0.00085 -0.00085 0.00065
Cl27 0.00043 -0.00038 -0.00043
Cl28 0.00035 -0.00053 -0.00241
Cl29 -0.00040 0.00005 -0.00696
Cl30 -0.00001 -0.00001 0.00237
Cl31 0.00062 -0.00063 0.00096
Cl32 0.00099 0.00120 -0.00570
Cl33 0.00029 -0.00041 0.00130
Cl34 0.00043 0.00038 -0.00043
Cl35 -0.00001 -0.00001 0.00310
Cl36 -0.00004 0.00002 -0.00046
Ca1 -0.00139 0.00001 0.00206
Ca2 0.00077 0.00000 0.00207
Sr1 -0.00103 -0.00001 0.00131
Sr2 0.00048 -0.00022 0.00131
Cs1 -0.00001 -0.00001 -0.00095
Cs2 0.00011 -0.00001 -0.00250
Cs3 0.00347 0.00054 0.02669
Cs4 -0.00001 -0.00001 -0.00213
Cs5 -0.00001 -0.00001 0.00046
Cs6 0.00005 0.00003 -0.00082
Cs7 -0.00001 -0.00001 -0.00096
Cs8 -0.00011 -0.00001 -0.00150
Cs9 -0.00048 -0.00001 0.00418
Cs10 -0.00001 -0.00001 -0.00213
Cs11 -0.00001 -0.00001 0.00046
Cs12 -0.00005 -0.00001 -0.00028
Eu1 0.00000 0.00000 -0.00234
Eu2 0.00000 0.00000 -0.00234
Hg1 0.00000 0.00000 -0.00401
Hg2 0.00000 0.00000 0.00082
Hg3 0.00000 0.00000 -0.00401
Hg4 0.00000 0.00000 0.00082
Pb1 0.00000 0.00000 -0.00182
Pb2 0.00000 0.00000 -0.00182

Cs3 moved by 0.00000 0.01500 0.00000
Cl1 0.00085 -0.00085 0.00020
Cl2 -0.00063 -0.00064 0.00019
Cl3 0.00022 0.00086 -0.00045
Cl4 -0.00032 -0.00039 0.00072
Cl5 -0.00001 -0.00001 -0.00150
Cl6 0.00000 0.00038 0.00052
Cl7 0.00113 -0.00110 -0.00074
Cl8 0.00085 0.00085 0.00020
Cl9 -0.00043 0.00038 -0.00097
Cl10 -0.00046 0.00122 -0.00076
Cl11 -0.00028 0.00175 -0.00005
Cl12 -0.00001 -0.00001 0.00068
Cl13 -0.00063 0.00064 0.00019
Cl14 0.00138 0.00218 0.00211
Cl15 -0.00032 0.00040 0.00072
Cl16 -0.00043 -0.00037 -0.00097
Cl17 -0.00001 -0.00001 0.00163
Cl18 -0.00011 0.00014 -0.00173
Cl19 -0.00085 0.00085 0.00020
Cl20 0.00064 0.00064 0.00018
Cl21 0.00023 0.00087 0.00042
Cl22 0.00032 0.00038 0.00071
Cl23 -0.00001 -0.00001 -0.00150
Cl24 0.00000 -0.00036 0.00052
Cl25 -0.00017 0.00014 0.00086
Cl26 -0.00085 -0.00085 0.00020
Cl27 0.00043 -0.00038 -0.00097
Cl28 -0.00040 0.00110 0.00071
Cl29 0.00012 0.00014 -0.00004
Cl30 -0.00001 -0.00001 0.00068
Cl31 0.00064 -0.00064 0.00018
Cl32 0.00007 0.00090 -0.00192
Cl33 0.00032 -0.00038 0.00071
Cl34 0.00043 0.00038 -0.00097
Cl35 -0.00001 -0.00001 0.00163
Cl36 0.00000 -0.00016 -0.00174
Ca1 0.00001 -0.00337 0.00008
Ca2 -0.00006 0.00608 0.00001
Sr1 0.00101 -0.00214 0.00006
Sr2 0.00003 0.00465 0.00012
Cs1 -0.00001 -0.00001 -0.00018
Cs2 -0.00001 -0.00051 -0.00041
Cs3 -0.00264 -0.01532 -0.00040
Cs4 -0.00001 -0.00001 -0.00135
Cs5 -0.00001 -0.00001 0.00141
Cs6 -0.00017 -0.00026 0.00064
Cs7 -0.00001 -0.00001 -0.00018
Cs8 -0.00001 0.00045 -0.00041
Cs9 -0.00001 0.00208 -0.00045
Cs10 -0.00001 -0.00001 -0.00135
Cs11 -0.00001 -0.00001 0.00141
Cs12 -0.00001 0.00018 0.00064
Eu1 0.00000 -0.00001 -0.00043
Eu2 0.00000 0.00001 -0.00043
Hg1 0.00000 0.00000 -0.00222
Hg2 -0.00001 0.00001 0.00262
Hg3 0.00000 0.00000 -0.00222
Hg4 0.00000 -0.00001 0.00262
Pb1 0.00000 0.00000 0.00019
Pb2 0.00000 0.00000 0.00019

Cs4 moved by 0.00338 0.00000 0.01461
Cl1 0.00013 -0.00015 0.00015
Cl2 -0.00065 -0.00065 -0.00033
Cl3 -0.00001 -0.00003 -0.00051
Cl4 -0.00030 -0.00041 0.00031
Cl5 -0.00003 0.00000 -0.00162
Cl6 -0.00001 -0.00001 -0.00051
Cl7 0.00064 -0.00063 -0.00051
Cl8 -0.00078 -0.00088 0.00544
Cl9 0.00118 0.00198 0.00266
Cl10 -0.00001 0.00003 -0.00051
Cl11 -0.00001 -0.00001 -0.00108
Cl12 0.00036 0.00002 0.00782
Cl13 -0.00060 0.00060 -0.00040
Cl14 0.00064 0.00063 -0.00051
Cl15 -0.00034 0.00037 0.00030
Cl16 -0.00144 0.00065 0.00201
Cl17 -0.00008 -0.00001 0.00062
Cl18 -0.00001 -0.00001 -0.00276
Cl19 -0.00028 0.00027 0.00046
Cl20 0.00065 0.00065 -0.00033
Cl21 0.00001 0.00003 -0.00051
Cl22 0.00030 0.00041 0.00031
Cl23 0.00001 -0.00002 -0.00162
Cl24 -0.00001 -0.00001 -0.00051
Cl25 -0.00064 0.00063 -0.00051
Cl26 0.00126 0.00115 0.00631
Cl27 -0.00054 -0.00140 0.00196
Cl28 0.00001 -0.00003 -0.00051
Cl29 -0.00001 -0.00001 -0.00108
Cl30 0.00031 -0.00005 0.00783
Cl31 0.00060 -0.00060 -0.00040
Cl32 -0.00064 -0.00062 -0.00051
Cl33 0.00034 -0.00037 0.00030
Cl34 0.00211 -0.00125 0.00272
Cl35 0.00008 -0.00001 0.00062
Cl36 -0.00001 -0.00001 -0.00276
Ca1 0.00000 0.00000 0.00140
Ca2 0.00000 0.00000 0.00140
Sr1 0.00000 0.00000 0.00143
Sr2 0.00000 0.00000 0.00143
Cs1 -0.00005 -0.00003 0.00107
Cs2 -0.00001 -0.00001 0.00035
Cs3 -0.00001 -0.00001 0.00033
Cs4 -0.00362 -0.00061 -0.02905
Cs5 -0.00013 -0.00001 0.00343
Cs6 -0.00001 -0.00001 0.00131
Cs7 0.00002 -0.00001 0.00058
Cs8 -0.00001 -0.00001 0.00036
Cs9 -0.00001 -0.00001 0.00033
Cs10 0.00044 -0.00001 -0.00509
Cs11 0.00009 0.00000 0.00196
Cs12 -0.00001 -0.00001 0.00132
Eu1 0.00000 0.00000 0.00082
Eu2 0.00000 0.00000 0.00082
Hg1 0.00111 -0.00001 -0.00525
Hg2 0.00000 0.00000 0.00373
Hg3 -0.00072 0.00001 -0.00525
Hg4 0.00000 0.00000 0.00373
Pb1 0.00098 0.00000 -0.00185
Pb2 -0.00052 0.00029 -0.00185

Cs4 moved by -0.00338 0.00000 -0.01461
Cl1 0.00157 -0.00156 0.00023
Cl2 -0.00062 -0.00063 0.00070
Cl3 -0.00001 -0.00003 0.00052
Cl4 -0.00034 -0.00037 0.00113
Cl5 0.00001 -0.00001 -0.00139
Cl6 -0.00001 -0.00001 0.00156
Cl7 0.00065 -0.00064 0.00063
Cl8 0.00260 0.00270 -0.00530
Cl9 -0.00192 -0.00111 -0.00446
Cl10 -0.00001 0.00003 0.00052
Cl11 -0.00001 -0.00001 0.00098
Cl12 -0.00039 -0.00003 -0.00649
Cl13 -0.00067 0.00068 0.00077
Cl14 0.00065 0.00064 0.00063
Cl15 -0.00030 0.00041 0.00114
Cl16 0.00051 -0.00134 -0.00389
Cl17 0.00006 -0.00001 0.00266
Cl18 -0.00001 -0.00001 -0.00071
Cl19 -0.00142 0.00143 -0.00008
Cl20 0.00062 0.00063 0.00070
Cl21 0.00001 0.00003 0.00052
Cl22 0.00034 0.00037 0.00112
Cl23 -0.00003 0.00001 -0.00139
Cl24 -0.00001 -0.00001 0.00156
Cl25 -0.00065 0.00064 0.00063
Cl26 -0.00312 -0.00303 -0.00631
Cl27 0.00135 0.00059 -0.00384
Cl28 0.00001 -0.00003 0.00052
Cl29 -0.00001 -0.00001 0.00098
Cl30 -0.00032 0.00004 -0.00649
Cl31 0.00067 -0.00068 0.00077
Cl32 -0.00065 -0.00064 0.00063
Cl33 0.00030 -0.00041 0.00114
Cl34 -0.00112 0.00187 -0.00451
Cl35 -0.00009 -0.00001 0.00266
Cl36 -0.00001 -0.00001 -0.00071
Ca1 0.00000 0.00000 -0.00127
Ca2 0.00000 0.00000 -0.00127
Sr1 0.00000 0.00000 -0.00129
Sr2 0.00000 0.00000 -0.00129
Cs1 0.00003 0.00002 -0.00143
Cs2 -0.00001 -0.00001 -0.00116
Cs3 -0.00001 -0.00001 -0.00122
Cs4 0.00353 0.00067 0.02655
Cs5 0.00011 -0.00001 -0.00057
Cs6 -0.00001 -0.00001 -0.00004
Cs7 -0.00004 -0.00001 -0.00094
Cs8 -0.00001 -0.00001 -0.00117
Cs9 -0.00001 -0.00001 -0.00122
Cs10 -0.00046 -0.00001 0.00239
Cs11 -0.00010 -0.00001 0.00087
Cs12 -0.00001 -0.00001 -0.00005
Eu1 0.00000 0.00000 -0.00167
Eu2 0.00000 0.00000 -0.00167
Hg1 -0.00108 0.00001 0.00080
Hg2 0.00000 0.00000 0.00149
Hg3 0.00070 -0.00001 0.00080
Hg4 0.00000 0.00000 0.00149
Pb1 -0.00101 0.00000 0.00225
Pb2 0.00054 -0.00029 0.00225

Cs4 moved by 0.00000 0.01500 0.00000
Cl1 0.00112 -0.00117 0.00088
Cl2 -0.00064 -0.00064 0.00019
Cl3 -0.00001 -0.00003 0.00000
Cl4 -0.00032 -0.00039 0.00072
Cl5 -0.00008 0.00008 -0.00151
Cl6 -0.00001 -0.00001 0.00052
Cl7 0.00065 -0.00063 0.00006
Cl8 0.00151 0.00196 -0.00192
Cl9 0.00081 0.00175 0.00052
Cl10 -0.00001 0.00003 0.00000
Cl11 -0.00001 -0.00001 -0.00005
Cl12 -0.00021 0.00140 0.00068
Cl13 -0.00064 0.00064 0.00019
Cl14 0.00065 0.00063 0.00006
Cl15 -0.00031 0.00039 0.00072
Cl16 -0.00170 0.00107 0.00054
Cl17 -0.00001 0.00036 0.00163
Cl18 -0.00001 -0.00001 -0.00174
Cl19 -0.00058 0.00051 -0.00049
Cl20 0.00063 0.00064 0.00018
Cl21 0.00001 0.00003 0.00000
Cl22 0.00032 0.00039 0.00071
Cl23 0.00000 -0.00010 -0.00150
Cl24 -0.00001 -0.00001 0.00052
Cl25 -0.00065 0.00063 0.00006
Cl26 -0.00020 0.00025 0.00226
Cl27 0.00163 0.00095 -0.00240
Cl28 0.00001 -0.00003 0.00000
Cl29 -0.00001 -0.00001 -0.00005
Cl30 0.00010 0.00167 0.00067
Cl31 0.00063 -0.00064 0.00018
Cl32 -0.00065 -0.00063 0.00006
Cl33 0.00032 -0.00038 0.00071
Cl34 -0.00079 0.00176 -0.00241
Cl35 -0.00001 -0.00032 0.00164
Cl36 -0.00001 -0.00001 -0.00174
Ca1 0.00000 0.00000 0.00007
Ca2 0.00000 0.00000 0.00007
Sr1 0.00000 0.00000 0.00007
Sr2 0.00000 0.00000 0.00007
Cs1 -0.00012 -0.00019 -0.00018
Cs2 -0.00001 -0.00001 -0.00040
Cs3 -0.00001 -0.00001 -0.00045
Cs4 -0.00285 -0.01585 -0.00144
Cs5 -0.00001 -0.00054 0.00141
Cs6 -0.00001 -0.00001 0.00064
Cs7 -0.00001 0.00013 -0.00018
Cs8 -0.00001 -0.00001 -0.00040
Cs9 -0.00001 -0.00001 -0.00045
Cs10 -0.00001 0.00198 -0.00135
Cs11 0.00000 0.00042 0.00141
Cs12 -0.00001 -0.00001 0.00064
Eu1 0.00000 0.00001 -0.00042
Eu2 0.00000 -0.00001 -0.00043
Hg1 0.00006 -0.00316 -0.00223
Hg2 0.00000 -0.00001 0.00262
Hg3 -0.00003 0.00485 -0.00217
Hg4 0.00000 0.00000 0.00262
Pb1 0.00129 -0.00235 0.00020
Pb2 -0.00001 0.00443 0.00015

Cs5 moved by 0.00338 0.00000 0.01461
Cl1 0.00084 -0.00085 -0.00018
Cl2 -0.00151 -0.00152 0.00044
Cl3 0.00001 -0.00001 -0.00063
Cl4 -0.00032 -0.00039 0.00026
Cl5 -0.00001 -0.00001 -0.00284
Cl6 0.00003 0.00002 -0.00028
Cl7 0.00064 -0.00062 -0.00064
Cl8 0.00089 0.00090 -0.00025
Cl9 -0.00136 -0.00061 0.00192
Cl10 -0.00003 0.00005 -0.00064
Cl11 -0.00001 -0.00001 -0.00131
Cl12 -0.00008 -0.00001 -0.00076
Cl13 -0.00221 0.00238 0.00566
Cl14 0.00064 0.00062 -0.00064
Cl15 -0.00032 0.00039 0.00026
Cl16 0.00111 -0.00187 0.00254
Cl17 0.00028 -0.00003 0.00874
Cl18 -0.00001 -0.00001 -0.00301
Cl19 -0.00084 0.00085 -0.00018
Cl20 0.00132 0.00132 0.00079
Cl21 -0.00001 0.00001 -0.00063
Cl22 0.00032 0.00039 0.00026
Cl23 -0.00001 -0.00001 -0.00284
Cl24 -0.00004 -0.00001 -0.00028
Cl25 -0.00064 0.00062 -0.00064
Cl26 -0.00089 -0.00089 -0.00025
Cl27 0.00197 0.00114 0.00255
Cl28 0.00003 -0.00005 -0.00064
Cl29 -0.00001 -0.00001 -0.00131
Cl30 0.00007 -0.00001 -0.00076
Cl31 0.00286 -0.00270 0.00655
Cl32 -0.00064 -0.00062 -0.00064
Cl33 0.00032 -0.00039 0.00026
Cl34 -0.00052 0.00135 0.00190
Cl35 0.00033 0.00005 0.00874
Cl36 -0.00001 -0.00001 -0.00301
Ca1 0.00000 0.00000 0.00166
Ca2 0.00000 0.00000 0.00166
Sr1 0.00000 0.00000 0.00176
Sr2 0.00000 0.00000 0.00176
Cs1 -0.00001 -0.00001 0.00048
Cs2 0.00003 -0.00001 0.00048
Cs3 -0.00001 -0.00001 0.00050
Cs4 -0.00013 -0.00001 0.00063
Cs5 -0.00363 0.00066 -0.02680
Cs6 -0.00001 -0.00001 0.00147
Cs7 -0.00001 -0.00001 0.00047
Cs8 -0.00006 0.00003 0.00103
Cs9 -0.00001 -0.00001 0.00050
Cs10 0.00009 -0.00001 -0.00081
Cs11 0.00044 -0.00001 -0.00265
Cs12 -0.00001 -0.00001 0.00147
Eu1 0.00098 -0.00001 -0.00197
Eu2 -0.00046 -0.00022 -0.00198
Hg1 0.00109 0.00001 -0.00507
Hg2 0.00000 0.00000 0.00411
Hg3 -0.00071 -0.00002 -0.00507
Hg4 0.00000 0.00000 0.00411
Pb1 0.00000 0.00000 0.00176
Pb2 0.00000 0.00000 0.00176

Cs5 moved by -0.00338 0.00000 -0.01461
Cl1 0.00085 -0.00085 0.00056
Cl2 0.00023 0.00023 -0.00006
Cl3 -0.00003 -0.00005 0.00063
Cl4 -0.00032 -0.00039 0.00117
Cl5 -0.00001 -0.00001 -0.00017
Cl6 -0.00004 -0.00003 0.00133
Cl7 0.00066 -0.00064 0.00077
Cl8 0.00080 0.00080 0.00063
Cl9 0.00056 0.00142 -0.00394
Cl10 0.00001 0.00001 0.00065
Cl11 -0.00001 -0.00001 0.00121
Cl12 0.00006 -0.00001 0.00210
Cl13 0.00082 -0.00099 -0.00504
Cl14 0.00066 0.00064 0.00077
Cl15 -0.00032 0.00039 0.00117
Cl16 -0.00211 0.00125 -0.00464
Cl17 -0.00029 0.00002 -0.00546
Cl18 -0.00001 -0.00001 -0.00048
Cl19 -0.00085 0.00085 0.00056
Cl20 -0.00004 -0.00003 -0.00040
Cl21 0.00004 0.00005 0.00063
Cl22 0.00032 0.00039 0.00117
Cl23 -0.00001 -0.00001 -0.00017
Cl24 0.00003 0.00000 0.00133
Cl25 -0.00066 0.00064 0.00077
Cl26 -0.00080 -0.00081 0.00063
Cl27 -0.00123 -0.00202 -0.00465
Cl28 -0.00001 -0.00001 0.00065
Cl29 -0.00001 -0.00001 0.00121
Cl30 -0.00009 -0.00001 0.00210
Cl31 -0.00142 0.00124 -0.00579
Cl32 -0.00065 -0.00064 0.00077
Cl33 0.00032 -0.00039 0.00117
Cl34 0.00145 -0.00066 -0.00392
Cl35 -0.00035 -0.00006 -0.00546
Cl36 -0.00001 -0.00001 -0.00048
Ca1 0.00000 0.00000 -0.00152
Ca2 0.00000 0.00000 -0.00152
Sr1 0.00000 0.00000 -0.00161
Sr2 0.00000 0.00000 -0.00161
Cs1 -0.00001 -0.00001 -0.00083
Cs2 -0.00005 -0.00001 -0.00128
Cs3 -0.00001 -0.00001 -0.00139
Cs4 0.00011 -0.00001 -0.00337
Cs5 0.00369 -0.00060 0.02941
Cs6 -0.00001 -0.00001 -0.00019
Cs7 -0.00001 -0.00001 -0.00082
Cs8 0.00004 -0.00004 -0.00182
Cs9 -0.00001 -0.00001 -0.00140
Cs10 -0.00011 0.00000 -0.00190
Cs11 -0.00046 -0.00001 0.00546
Cs12 -0.00001 -0.00001 -0.00019
Eu1 -0.00095 0.00001 0.00110
Eu2 0.00045 0.00022 0.00109
Hg1 -0.00112 -0.00001 0.00065
Hg2 0.00000 0.00000 0.00113
Hg3 0.00072 0.00002 0.00066
Hg4 0.00000 0.00000 0.00113
Pb1 0.00000 0.00000 -0.00140
Pb2 0.00000 0.00000 -0.00140

Cs5 moved by 0.00000 0.01500 0.00000
Cl1 0.00085 -0.00085 0.00018
Cl2 -0.00108 -0.00106 -0.00059
Cl3 -0.00001 -0.00003 0.00000
Cl4 -0.00032 -0.00039 0.00072
Cl5 -0.00001 -0.00001 -0.00150
Cl6 -0.00002 -0.00016 0.00052
Cl7 0.00065 -0.00063 0.00006
Cl8 0.00085 0.00085 0.00018
Cl9 0.00083 0.00184 -0.00249
Cl10 -0.00002 0.00003 0.00000
Cl11 -0.00001 -0.00001 -0.00004
Cl12 -0.00001 0.00035 0.00068
Cl13 -0.00128 0.00204 0.00202
Cl14 0.00065 0.00063 0.00006
Cl15 -0.00032 0.00039 0.00072
Cl16 -0.00170 0.00103 -0.00250
Cl17 0.00024 0.00149 0.00162
Cl18 -0.00001 -0.00001 -0.00174
Cl19 -0.00084 0.00085 0.00020
Cl20 0.00020 0.00021 0.00094
Cl21 0.00001 0.00003 0.00001
Cl22 0.00032 0.00039 0.00072
Cl23 -0.00001 -0.00001 -0.00150
Cl24 0.00010 0.00015 0.00052
Cl25 -0.00065 0.00063 0.00006
Cl26 -0.00084 -0.00085 0.00020
Cl27 0.00166 0.00103 0.00047
Cl28 0.00001 -0.00003 0.00001
Cl29 -0.00001 -0.00001 -0.00004
Cl30 -0.00001 -0.00031 0.00067
Cl31 0.00001 0.00074 -0.00161
Cl32 -0.00065 -0.00063 0.00006
Cl33 0.00032 -0.00039 0.00072
Cl34 -0.00079 0.00172 0.00049
Cl35 -0.00013 0.00129 0.00166
Cl36 -0.00001 -0.00001 -0.00174
Ca1 0.00000 -0.00001 0.00006
Ca2 0.00000 0.00000 0.00006
Sr1 0.00000 0.00000 0.00007
Sr2 0.00000 0.00000 0.00007
Cs1 -0.00001 -0.00001 -0.00018
Cs2 -0.00001 0.00017 -0.00041
Cs3 -0.00001 -0.00001 -0.00044
Cs4 -0.00001 -0.00054 -0.00135
Cs5 0.00280 -0.01624 0.00149
Cs6 -0.00001 -0.00001 0.00064
Cs7 -0.00001 -0.00001 -0.00018
Cs8 0.00014 -0.00024 -0.00041
Cs9 -0.00001 -0.00001 -0.00044
Cs10 -0.00002 0.00042 -0.00136
Cs11 -0.00001 0.00201 0.00141
Cs12 -0.00001 -0.00001 0.00064
Eu1 -0.00097 -0.00203 -0.00046
Eu2 -0.00004 0.00430 -0.00041
Hg1 -0.00007 -0.00318 -0.00220
Hg2 0.00000 0.00000 0.00261
Hg3 0.00005 0.00489 -0.00226
Hg4 0.00000 0.00000 0.00261
Pb1 0.00000 0.00002 0.00018
Pb2 0.00000 -0.00001 0.00018

Cs6 moved by 0.00338 0.00000 0.01461
Cl1 0.00080 -0.00081 -0.00027
Cl2 -0.00065 -0.00065 -0.00050
Cl3 0.00001 -0.00001 -0.00069
Cl4 -0.00132 0.00064 0.00369
Cl5 0.00007 -0.00001 -0.00309
Cl6 -0.00001 -0.00001 -0.00087
Cl7 -0.00025 0.00027 0.00036
Cl8 0.00085 0.00085 -0.00020
Cl9 -0.00043 0.00037 -0.00145
Cl10 -0.00004 0.00005 -0.00067
Cl11 -0.00005 0.00000 -0.00104
Cl12 -0.00001 -0.00001 -0.00078
Cl13 -0.00065 0.00065 -0.00050
Cl14 -0.00072 -0.00092 0.00524
Cl15 0.00133 0.00203 0.00439
Cl16 -0.00043 -0.00037 -0.00145
Cl17 -0.00001 -0.00001 0.00036
Cl18 0.00026 0.00002 0.00563
Cl19 -0.00080 0.00080 -0.00027
Cl20 0.00065 0.00065 -0.00050
Cl21 -0.00001 0.00001 -0.00068
Cl22 0.00199 -0.00123 0.00440
Cl23 -0.00008 -0.00001 -0.00309
Cl24 -0.00001 -0.00001 -0.00087
Cl25 0.00005 -0.00006 0.00071
Cl26 -0.00085 -0.00085 -0.00020
Cl27 0.00043 -0.00037 -0.00145
Cl28 0.00003 -0.00005 -0.00067
Cl29 0.00003 -0.00003 -0.00104
Cl30 -0.00001 -0.00001 -0.00078
Cl31 0.00065 -0.00065 -0.00050
Cl32 0.00133 0.00116 0.00594
Cl33 -0.00068 -0.00143 0.00367
Cl34 0.00043 0.00037 -0.00145
Cl35 -0.00001 -0.00001 0.00036
Cl36 0.00034 -0.00006 0.00563
Ca1 0.00000 0.00000 0.00180
Ca2 0.00000 0.00000 0.00180
Sr1 0.00097 0.00001 -0.00147
Sr2 -0.00045 0.00021 -0.00147
Cs1 0.00009 0.00000 0.00039
Cs2 -0.00001 -0.00001 0.00059
Cs3 -0.00006 -0.00004 0.00101
Cs4 -0.00001 -0.00001 -0.00068
Cs5 -0.00001 -0.00001 0.00224
Cs6 -0.00371 -0.00059 -0.02727
Cs7 -0.00013 -0.00001 0.00186
Cs8 -0.00001 -0.00001 0.00058
Cs9 0.00003 -0.00001 0.00047
Cs10 -0.00001 -0.00001 -0.00067
Cs11 -0.00001 -0.00001 0.00224
Cs12 0.00045 -0.00001 -0.00352
Eu1 0.00000 0.00000 0.00129
Eu2 0.00000 0.00000 0.00128
Hg1 0.00000 0.00000 -0.00065
Hg2 0.00112 -0.00001 -0.00027
Hg3 0.00000 0.00000 -0.00065
Hg4 -0.00073 0.00001 -0.00027
Pb1 0.00000 0.00000 0.00188
Pb2 0.00000 0.00000 0.00188

Cs6 moved by -0.00338 0.00000 -0.01461
Cl1 0.00089 -0.00089 0.00065
Cl2 -0.00062 -0.00063 0.00087
Cl3 -0.00004 -0.00005 0.00070
Cl4 0.00062 -0.00135 -0.00219
Cl5 -0.00009 -0.00001 0.00009
Cl6 -0.00001 -0.00001 0.00192
Cl7 0.00155 -0.00154 -0.00024
Cl8 0.00085 0.00085 0.00059
Cl9 -0.00043 0.00038 -0.00049
Cl10 0.00001 0.00001 0.00068
Cl11 0.00003 -0.00001 0.00095
Cl12 -0.00001 -0.00001 0.00213
Cl13 -0.00062 0.00063 0.00087
Cl14 0.00214 0.00230 -0.00535
Cl15 -0.00184 -0.00112 -0.00280
Cl16 -0.00043 -0.00038 -0.00049
Cl17 -0.00001 -0.00001 0.00292
Cl18 -0.00029 -0.00004 -0.00912
Cl19 -0.00089 0.00090 0.00066
Cl20 0.00062 0.00063 0.00087
Cl21 0.00003 0.00005 0.00069
Cl22 -0.00123 0.00188 -0.00281
Cl23 0.00006 -0.00001 0.00009
Cl24 -0.00001 -0.00001 0.00192
Cl25 -0.00135 0.00133 -0.00060
Cl26 -0.00084 -0.00085 0.00058
Cl27 0.00043 -0.00038 -0.00049
Cl28 -0.00001 -0.00001 0.00068
Cl29 -0.00005 0.00002 0.00095
Cl30 -0.00001 -0.00001 0.00213
Cl31 0.00062 -0.00063 0.00087
Cl32 -0.00279 -0.00260 -0.00619
Cl33 0.00125 0.00059 -0.00217
Cl34 0.00043 0.00038 -0.00049
Cl35 -0.00001 -0.00001 0.00292
Cl36 -0.00035 0.00005 -0.00912
Ca1 0.00000 0.00000 -0.00167
Ca2 0.00000 0.00000 -0.00167
Sr1 -0.00100 -0.00001 0.00163
Sr2 0.00047 -0.00022 0.00163
Cs1 -0.00010 -0.00001 -0.00075
Cs2 -0.00001 -0.00001 -0.00140
Cs3 0.00005 0.00003 -0.00191
Cs4 -0.00001 -0.00001 -0.00203
Cs5 -0.00001 -0.00001 0.00058
Cs6 0.00362 0.00065 0.02874
Cs7 0.00011 -0.00001 -0.00219
Cs8 -0.00001 -0.00001 -0.00140
Cs9 -0.00005 -0.00001 -0.00136
Cs10 -0.00001 -0.00001 -0.00204
Cs11 -0.00001 -0.00001 0.00058
Cs12 -0.00047 -0.00001 0.00480
Eu1 0.00000 0.00000 -0.00215
Eu2 0.00000 0.00000 -0.00215
Hg1 0.00000 0.00000 -0.00378
Hg2 -0.00109 0.00001 0.00549
Hg3 0.00000 0.00000 -0.00378
Hg4 0.00071 -0.00002 0.00548
Pb1 0.00000 0.00000 -0.00150
Pb2 0.00000 0.00000 -0.00150

Cs6 moved by 0.00000 0.01500 0.00000
Cl1 0.00084 -0.00085 0.00019
Cl2 -0.00064 -0.00064 0.00018
Cl3 -0.00001 -0.00003 0.00000
Cl4 -0.00158 0.00106 0.00222
Cl5 -0.00001 -0.00031 -0.00149
Cl6 -0.00001 -0.00001 0.00052
Cl7 0.00111 -0.00108 0.00085
Cl8 0.00084 0.00085 0.00019
Cl9 -0.00043 0.00038 -0.00097
Cl10 -0.00001 0.00003 0.00001
Cl11 -0.00013 0.00016 -0.00004
Cl12 -0.00001 -0.00001 0.00068
Cl13 -0.00064 0.00064 0.00018
Cl14 0.00125 0.00205 -0.00167
Cl15 0.00094 0.00179 0.00224
Cl16 -0.00043 -0.00037 -0.00097
Cl17 -0.00001 -0.00001 0.00163
Cl18 -0.00026 0.00152 -0.00172
Cl19 -0.00085 0.00085 0.00021
Cl20 0.00064 0.00064 0.00018
Cl21 0.00002 0.00003 0.00001
Cl22 -0.00090 0.00178 -0.00072
Cl23 -0.00001 0.00035 -0.00150
Cl24 -0.00001 -0.00001 0.00052
Cl25 -0.00020 0.00017 -0.00072
Cl26 -0.00085 -0.00085 0.00021
Cl27 0.00043 -0.00038 -0.00097
Cl28 0.00001 -0.00003 0.00001
Cl29 0.00001 -0.00018 -0.00004
Cl30 -0.00001 -0.00001 0.00068
Cl31 0.00064 -0.00064 0.00018
Cl32 -0.00006 0.00076 0.00174
Cl33 0.00154 0.00096 -0.00074
Cl34 0.00043 0.00038 -0.00097
Cl35 -0.00001 -0.00001 0.00163
Cl36 0.00012 0.00124 -0.00176
Ca1 -0.00001 0.00000 0.00007
Ca2 0.00000 -0.00001 0.00007
Sr1 0.00096 -0.00204 0.00008
Sr2 0.00003 0.00437 0.00003
Cs1 0.00000 0.00042 -0.00017
Cs2 -0.00001 -0.00001 -0.00041
Cs3 -0.00017 -0.00025 -0.00044
Cs4 -0.00001 -0.00001 -0.00135
Cs5 -0.00001 -0.00001 0.00141
Cs6 -0.00275 -0.01624 0.00056
Cs7 -0.00001 -0.00054 -0.00017
Cs8 -0.00001 -0.00001 -0.00041
Cs9 -0.00001 0.00018 -0.00045
Cs10 -0.00001 -0.00001 -0.00135
Cs11 -0.00001 -0.00001 0.00141
Cs12 -0.00001 0.00202 0.00064
Eu1 0.00000 0.00000 -0.00042
Eu2 0.00000 0.00000 -0.00043
Hg1 0.00000 0.00000 -0.00222
Hg2 0.00007 -0.00318 0.00260
Hg3 0.00000 0.00000 -0.00222
Hg4 -0.00004 0.00490 0.00266
Pb1 0.00000 -0.00001 0.00020
Pb2 0.00000 0.00002 0.00020

Eu1 moved by 0.00338 0.00000 0.01461
Cl1 0.00081 -0.00088 -0.00056
Cl2 0.00162 -0.00511 0.00502
Cl3 -0.00112 0.00108 -0.00130
Cl4 -0.00030 -0.00037 -0.00023
Cl5 -0.00001 -0.00001 -0.00424
Cl6 -0.00035 -0.00017 0.00453
Cl7 0.00065 -0.00060 -0.00140
Cl8 0.00088 0.00081 -0.00056
Cl9 -0.00210 0.00206 -0.00185
Cl10 0.00110 0.00116 -0.00133
Cl11 -0.00001 -0.00001 -0.00242
Cl12 -0.00001 -0.00001 -0.00097
Cl13 0.00595 0.00368 0.00492
Cl14 0.00062 0.00063 -0.00140
Cl15 -0.00034 0.00041 -0.00023
Cl16 0.00129 0.00134 -0.00187
Cl17 0.00022 0.00000 0.03112
Cl18 -0.00001 -0.00001 -0.00437
Cl19 -0.00081 0.00088 -0.00056
Cl20 0.00219 -0.00292 0.00495
Cl21 0.00114 -0.00110 -0.00133
Cl22 0.00030 0.00037 -0.00023
Cl23 -0.00001 -0.00001 -0.00445
Cl24 0.00037 0.00000 0.03957
Cl25 -0.00065 0.00060 -0.00140
Cl26 -0.00088 -0.00081 -0.00056
Cl27 0.00215 -0.00211 -0.00187
Cl28 -0.00110 -0.00114 -0.00130
Cl29 -0.00001 -0.00001 -0.00319
Cl30 0.00000 -0.00001 -0.00319
Cl31 0.00805 0.00304 0.00506
Cl32 -0.00062 -0.00063 -0.00140
Cl33 0.00034 -0.00041 -0.00023
Cl34 -0.00127 -0.00129 -0.00184
Cl35 -0.00029 -0.00014 0.00696
Cl36 -0.00001 -0.00001 -0.00442
Ca1 -0.00002 -0.00001 -0.00002
Ca2 0.00005 0.00000 0.00964
Sr1 0.00000 0.00000 0.00354
Sr2 0.00000 0.00000 0.00366
Cs1 -0.00001 -0.00001 0.00114
Cs2 -0.00049 0.00000 -0.00182
Cs3 -0.00001 -0.00001 0.00148
Cs4 -0.00001 -0.00001 -0.00011
Cs5 0.00095 -0.00023 -0.00011
Cs6 -0.00001 -0.00001 0.00236
Cs7 -0.00001 -0.00001 0.00114
Cs8 0.00104 -0.00024 -0.00182
Cs9 -0.00001 -0.00001 0.00148
Cs10 -0.00001 -0.00001 -0.00011
Cs11 -0.00046 0.00000 -0.00010
Cs12 -0.00001 -0.00001 0.00236
Eu1 -0.02265 0.00000 -0.09142
Eu2 0.00360 0.00205 -0.00813
Hg1 0.00009 0.00000 0.00771
Hg2 0.00000 0.00000 0.00575
Hg3 -0.00004 -0.00001 -0.00307
Hg4 0.00000 0.00000 0.00569
Pb1 0.00000 0.00000 0.00342
Pb2 0.00000 0.00000 0.00375

Eu1 moved by -0.00338 0.00000 -0.01461
Cl1 0.00089 -0.00082 0.00095
Cl2 -0.00273 0.00355 -0.00461
Cl3 0.00109 -0.00113 0.00131
Cl4 -0.00033 -0.00041 0.00167
Cl5 -0.00001 -0.00001 0.00123
Cl6 0.00033 0.00015 -0.00345
Cl7 0.00065 -0.00066 0.00153
Cl8 0.00081 0.00089 0.00095
Cl9 0.00123 -0.00131 -0.00010
Cl10 -0.00113 -0.00110 0.00133
Cl11 -0.00001 -0.00001 0.00233
Cl12 0.00000 -0.00001 0.00231
Cl13 -0.00743 -0.00250 -0.00464
Cl14 0.00068 0.00063 0.00153
Cl15 -0.00030 0.00037 0.00167
Cl16 -0.00214 -0.00208 -0.00007
Cl17 -0.00017 -0.00001 -0.03048
Cl18 -0.00001 -0.00001 0.00089
Cl19 -0.00089 0.00082 0.00095
Cl20 -0.00108 0.00449 -0.00463
Cl21 -0.00111 0.00115 0.00133
Cl22 0.00033 0.00041 0.00167
Cl23 -0.00001 -0.00001 0.00144
Cl24 -0.00047 -0.00001 -0.03571
Cl25 -0.00065 0.00066 0.00153
Cl26 -0.00081 -0.00089 0.00095
Cl27 -0.00127 0.00135 -0.00007
Cl28 0.00112 0.00107 0.00130
Cl29 -0.00001 -0.00001 0.00310
Cl30 -0.00001 -0.00001 0.00452
Cl31 -0.00658 -0.00422 -0.00460
Cl32 -0.00068 -0.00063 0.00153
Cl33 0.00030 -0.00037 0.00167
Cl34 0.00213 0.00204 -0.00011
Cl35 0.00027 0.00012 -0.00370
Cl36 -0.00001 -0.00001 0.00094
Ca1 0.00001 0.00000 0.00013
Ca2 -0.00006 0.00000 -0.00945
Sr1 0.00000 0.00000 -0.00339
Sr2 0.00000 0.00000 -0.00352
Cs1 -0.00001 -0.00001 -0.00149
Cs2 0.00047 -0.00001 0.00098
Cs3 -0.00001 -0.00001 -0.00237
Cs4 -0.00001 -0.00001 -0.00260
Cs5 -0.00099 0.00021 0.00294
Cs6 -0.00001 -0.00001 -0.00109
Cs7 -0.00001 -0.00001 -0.00149
Cs8 -0.00103 0.00022 0.00098
Cs9 -0.00001 -0.00001 -0.00237
Cs10 -0.00001 -0.00001 -0.00260
Cs11 0.00045 -0.00002 0.00295
Cs12 -0.00001 -0.00001 -0.00109
Eu1 0.02266 0.00000 0.09040
Eu2 -0.00360 -0.00205 0.00727
Hg1 -0.00009 0.00000 -0.01216
Hg2 0.00000 0.00000 -0.00051
Hg3 0.00004 0.00001 -0.00135
Hg4 0.00000 0.00000 -0.00046
Pb1 0.00000 0.00000 -0.00305
Pb2 0.00000 0.00000 -0.00337

Eu1 moved by 0.00000 0.01500 0.00000
Cl1 0.00085 -0.00085 0.00019
Cl2 -0.01621 0.03152 0.00007
Cl3 -0.00006 -0.00003 -0.00006
Cl4 -0.00032 -0.00039 0.00071
Cl5 -0.00001 -0.00001 -0.00151
Cl6 0.00070 -0.00150 0.00051
Cl7 0.00065 -0.00063 0.00007
Cl8 0.00085 0.00085 0.00019
Cl9 -0.00054 0.00041 -0.00105
Cl10 0.00002 0.00007 -0.00005
Cl11 -0.00001 0.00000 -0.00005
Cl12 -0.00001 -0.00003 0.00068
Cl13 0.01746 0.00913 0.00013
Cl14 0.00065 0.00063 0.00007
Cl15 -0.00032 0.00039 0.00071
Cl16 -0.00033 -0.00027 -0.00103
Cl17 -0.00001 0.00089 0.00174
Cl18 -0.00001 -0.00001 -0.00174
Cl19 -0.00085 0.00085 0.00019
Cl20 -0.01364 0.03068 0.00029
Cl21 -0.00004 0.00004 0.00007
Cl22 0.00032 0.00039 0.00071
Cl23 -0.00001 -0.00001 -0.00151
Cl24 -0.00002 0.00186 0.00040
Cl25 -0.00065 0.00063 0.00007
Cl26 -0.00085 -0.00085 0.00019
Cl27 0.00033 -0.00035 -0.00090
Cl28 0.00005 0.00002 0.00006
Cl29 -0.00001 0.00000 -0.00004
Cl30 -0.00001 0.00001 0.00067
Cl31 0.01823 0.00777 0.00024
Cl32 -0.00065 -0.00063 0.00007
Cl33 0.00032 -0.00039 0.00071
Cl34 0.00053 0.00047 -0.00092
Cl35 0.00056 -0.00124 0.00165
Cl36 -0.00001 -0.00001 -0.00174
Ca1 0.00002 -0.00007 0.00007
Ca2 0.00000 0.00025 0.00004
Sr1 0.00000 0.00000 0.00007
Sr2 0.00000 0.00000 0.00007
Cs1 -0.00001 -0.00001 -0.00017
Cs2 0.00101 0.00457 -0.00037
Cs3 -0.00001 -0.00001 -0.00044
Cs4 -0.00001 0.00000 -0.00136
Cs5 -0.00005 -0.00203 0.00142
Cs6 -0.00001 -0.00001 0.00063
Cs7 -0.00001 -0.00001 -0.00017
Cs8 -0.00005 -0.00213 -0.00041
Cs9 -0.00001 0.00000 -0.00044
Cs10 -0.00001 -0.00001 -0.00136
Cs11 0.00096 0.00429 0.00138
Cs12 -0.00001 -0.00001 0.00063
Eu1 0.00003 -0.10062 -0.00041
Eu2 -0.00909 0.01597 -0.00043
Hg1 -0.00001 0.00038 -0.00220
Hg2 0.00000 0.00000 0.00261
Hg3 0.00005 -0.00016 -0.00223
Hg4 0.00000 0.00000 0.00261
Pb1 0.00000 0.00000 0.00018
Pb2 0.00000 0.00000 0.00018

Hg1 moved by 0.00338 0.00000 0.01461
Cl1 0.00190 0.00058 -0.00016
Cl2 0.00035 -0.00205 -0.00087
Cl3 -0.00007 0.00003 -0.00119
Cl4 -0.00073 -0.00080 -0.00015
Cl5 -0.00001 -0.00001 -0.00724
Cl6 -0.00001 -0.00001 -0.00120
Cl7 0.00064 -0.00060 -0.00127
Cl8 -0.00059 0.00190 -0.00012
Cl9 0.00220 -0.00280 0.00178
Cl10 0.00004 0.00009 -0.00119
Cl11 -0.00001 -0.00001 -0.00245
Cl12 -0.00003 0.00000 0.04398
Cl13 -0.00203 -0.00033 -0.00082
Cl14 0.00062 0.00062 -0.00127
Cl15 0.00009 -0.00002 -0.00015
Cl16 0.00140 0.00201 0.00171
Cl17 -0.00026 0.00000 0.05257
Cl18 -0.00001 -0.00001 -0.00439
Cl19 -0.00190 -0.00059 -0.00013
Cl20 -0.00035 0.00205 -0.00082
Cl21 0.00007 -0.00003 -0.00119
Cl22 0.00073 0.00080 -0.00015
Cl23 -0.00001 -0.00001 -0.00174
Cl24 -0.00001 -0.00001 -0.00300
Cl25 -0.00064 0.00060 -0.00127
Cl26 0.00058 -0.00190 -0.00017
Cl27 0.00232 -0.00278 0.00170
Cl28 -0.00005 -0.00009 -0.00119
Cl29 -0.00001 -0.00001 -0.00249
Cl30 -0.00068 0.00000 0.00701
Cl31 0.00205 0.00036 -0.00088
Cl32 -0.00062 -0.00062 -0.00127
Cl33 -0.00009 0.00002 -0.00015
Cl34 0.00305 0.00349 0.00180
Cl35 -0.00069 0.00000 0.00681
Cl36 -0.00001 -0.00001 -0.00390
Ca1 0.00000 0.00000 0.00299
Ca2 0.00000 0.00000 0.00343
Sr1 0.00000 0.00000 0.00330
Sr2 0.00000 0.00000 0.00324
Cs1 -0.00001 -0.00001 0.00093
Cs2 -0.00001 -0.00001 0.00130
Cs3 -0.00001 -0.00001 0.00136
Cs4 0.00107 0.00001 -0.00435
Cs5 0.00110 -0.00002 -0.00147
Cs6 -0.00001 -0.00001 0.00221
Cs7 -0.00001 -0.00001 0.00093
Cs8 -0.00001 -0.00001 0.00130
Cs9 -0.00001 -0.00001 0.00136
Cs10 -0.00072 0.00000 -0.00435
Cs11 -0.00073 -0.00002 -0.00147
Cs12 -0.00001 -0.00001 0.00221
Eu1 0.00009 0.00000 0.00954
Eu2 -0.00004 -0.00001 -0.00131
Hg1 -0.01441 0.00007 -0.11036
Hg2 0.00000 0.00000 0.00470
Hg3 0.00619 0.00000 -0.00925
Hg4 0.00000 0.00000 0.00631
Pb1 0.00010 -0.00001 0.01247
Pb2 -0.00003 -0.00001 -0.00176

Hg1 moved by -0.00338 0.00000 -0.01461
Cl1 -0.00021 -0.00229 0.00055
Cl2 -0.00161 0.00076 0.00123
Cl3 0.00004 -0.00009 0.00119
Cl4 0.00010 0.00002 0.00158
Cl5 -0.00001 -0.00001 0.00426
Cl6 -0.00001 -0.00001 0.00225
Cl7 0.00065 -0.00066 0.00140
Cl8 0.00230 -0.00021 0.00051
Cl9 -0.00306 0.00356 -0.00365
Cl10 -0.00007 -0.00003 0.00119
Cl11 -0.00001 -0.00001 0.00235
Cl12 0.00018 -0.00001 -0.04613
Cl13 0.00075 0.00160 0.00118
Cl14 0.00067 0.00064 0.00140
Cl15 -0.00073 0.00080 0.00158
Cl16 -0.00227 -0.00275 -0.00374
Cl17 0.00007 -0.00001 -0.04575
Cl18 -0.00001 -0.00001 0.00091
Cl19 0.00022 0.00230 0.00052
Cl20 0.00161 -0.00076 0.00119
Cl21 -0.00004 0.00009 0.00119
Cl22 -0.00010 -0.00002 0.00158
Cl23 -0.00001 -0.00001 -0.00128
Cl24 -0.00001 -0.00001 0.00404
Cl25 -0.00065 0.00066 0.00140
Cl26 -0.00228 0.00022 0.00056
Cl27 -0.00146 0.00202 -0.00373
Cl28 0.00007 0.00003 0.00119
Cl29 -0.00001 -0.00001 0.00239
Cl30 0.00067 -0.00001 -0.00577
Cl31 -0.00077 -0.00163 0.00124
Cl32 -0.00067 -0.00064 0.00140
Cl33 0.00073 -0.00080 0.00158
Cl34 -0.00217 -0.00275 -0.00366
Cl35 0.00067 -0.00001 -0.00345
Cl36 -0.00001 -0.00001 0.00042
Ca1 0.00000 0.00000 -0.00285
Ca2 0.00000 0.00000 -0.00329
Sr1 0.00000 0.00000 -0.00315
Sr2 0.00000 0.00000 -0.00310
Cs1 -0.00001 -0.00001 -0.00128
Cs2 -0.00001 -0.00001 -0.00212
Cs3 -0.00001 -0.00001 -0.00225
Cs4 -0.00111 -0.00002 0.00169
Cs5 -0.00110 0.00001 0.00425
Cs6 -0.00001 -0.00001 -0.00093
Cs7 -0.00001 -0.00001 -0.00128
Cs8 -0.00001 -0.00001 -0.00212
Cs9 -0.00001 -0.00001 -0.00225
Cs10 0.00071 -0.00001 0.00169
Cs11 0.00070 0.00000 0.00425
Cs12 -0.00001 -0.00001 -0.00093
Eu1 -0.00009 0.00000 -0.01033
Eu2 0.00004 0.00001 0.00041
Hg1 0.01442 -0.00007 0.10589
Hg2 0.00000 0.00000 0.00055
Hg3 -0.00619 0.00000 0.00482
Hg4 0.00000 0.00000 -0.00107
Pb1 -0.00010 0.00000 -0.01219
Pb2 0.00003 0.00001 0.00220

Hg1 moved by 0.00000 0.01500 0.00000
Cl1 0.00086 -0.00087 0.00009
Cl2 -0.00071 -0.00059 0.00031
Cl3 -0.00001 -0.00003 0.00000
Cl4 -0.00032 -0.00039 0.00072
Cl5 -0.00001 0.00000 -0.00153
Cl6 -0.00002 0.00000 0.00051
Cl7 0.00065 -0.00063 0.00008
Cl8 0.00087 0.00085 0.00012
Cl9 -0.01331 0.01079 -0.00098
Cl10 -0.00001 0.00003 0.00000
Cl11 -0.00001 -0.00001 -0.00004
Cl12 -0.00001 -0.00047 0.00069
Cl13 -0.00063 0.00065 0.00028
Cl14 0.00065 0.00063 0.00008
Cl15 -0.00032 0.00039 0.00072
Cl16 0.01228 0.00983 -0.00098
Cl17 -0.00001 -0.00072 0.00159
Cl18 -0.00001 -0.00001 -0.00173
Cl19 -0.00084 0.00081 0.00030
Cl20 0.00056 0.00068 0.00004
Cl21 0.00001 0.00003 0.00000
Cl22 0.00032 0.00039 0.00071
Cl23 -0.00001 -0.00001 -0.00150
Cl24 -0.00001 0.00001 0.00052
Cl25 -0.00065 0.00063 0.00008
Cl26 -0.00081 -0.00086 0.00027
Cl27 -0.01145 0.00933 -0.00096
Cl28 0.00001 -0.00003 0.00000
Cl29 -0.00001 -0.00001 -0.00004
Cl30 -0.00003 -0.00300 0.00070
Cl31 0.00063 -0.00064 0.00008
Cl32 -0.00065 -0.00063 0.00008
Cl33 0.00031 -0.00039 0.00071
Cl34 0.01217 0.00988 -0.00097
Cl35 -0.00002 -0.00304 0.00160
Cl36 -0.00001 -0.00001 -0.00173
Ca1 0.00000 0.00000 0.00007
Ca2 0.00000 0.00000 0.00006
Sr1 0.00000 0.00000 0.00007
Sr2 0.00000 0.00000 0.00007
Cs1 -0.00001 0.00000 -0.00018
Cs2 -0.00002 -0.00002 -0.00041
Cs3 -0.00001 -0.00001 -0.00045
Cs4 -0.00005 -0.00317 -0.00138
Cs5 0.00003 -0.00318 0.00143
Cs6 -0.00001 -0.00001 0.00064
Cs7 -0.00001 -0.00001 -0.00018
Cs8 -0.00001 0.00000 -0.00041
Cs9 -0.00001 -0.00001 -0.00045
Cs10 -0.00006 0.00484 -0.00140
Cs11 0.00006 0.00488 0.00145
Cs12 -0.00001 -0.00001 0.00064
Eu1 0.00001 0.00038 -0.00044
Eu2 0.00005 -0.00016 -0.00039
Hg1 0.00033 -0.06403 -0.00220
Hg2 0.00000 0.00000 0.00261
Hg3 -0.00002 0.02746 -0.00222
Hg4 0.00000 0.00000 0.00262
Pb1 0.00002 0.00043 0.00023
Pb2 0.00003 -0.00015 0.00016

Hg2 moved by 0.00338 0.00000 0.01461
Cl1 0.00228 0.00021 -0.00018
Cl2 -0.00065 -0.00067 -0.00105
Cl3 -0.00005 0.00001 -0.00121
Cl4 0.00233 0.00282 0.00342
Cl5 -0.00069 -0.00001 0.00487
Cl6 -0.00001 -0.00001 -0.00202
Cl7 0.00160 0.00076 -0.00110
Cl8 -0.00022 0.00230 -0.00014
Cl9 -0.00084 0.00078 -0.00183
Cl10 0.00002 0.00007 -0.00121
Cl11 -0.00001 -0.00001 -0.00333
Cl12 -0.00001 -0.00001 0.00039
Cl13 -0.00067 0.00065 -0.00105
Cl14 -0.00074 0.00157 -0.00105
Cl15 0.00149 -0.00196 0.00349
Cl16 -0.00002 0.00004 -0.00183
Cl17 -0.00001 -0.00001 -0.00092
Cl18 -0.00008 -0.00001 0.04629
Cl19 -0.00230 -0.00021 -0.00013
Cl20 0.00065 0.00067 -0.00105
Cl21 0.00005 -0.00001 -0.00121
Cl22 0.00210 0.00268 0.00350
Cl23 -0.00020 -0.00001 0.04541
Cl24 -0.00001 -0.00001 -0.00200
Cl25 -0.00160 -0.00076 -0.00106
Cl26 0.00021 -0.00229 -0.00017
Cl27 0.00084 -0.00078 -0.00183
Cl28 -0.00003 -0.00007 -0.00121
Cl29 -0.00001 -0.00001 -0.00199
Cl30 -0.00001 -0.00001 -0.00517
Cl31 0.00067 -0.00065 -0.00105
Cl32 0.00076 -0.00160 -0.00111
Cl33 0.00302 -0.00361 0.00341
Cl34 0.00002 -0.00004 -0.00183
Cl35 -0.00001 -0.00001 -0.00043
Cl36 -0.00070 -0.00001 0.00346
Ca1 0.00000 0.00000 0.00340
Ca2 0.00000 0.00000 0.00311
Sr1 0.00009 0.00000 0.00974
Sr2 -0.00004 0.00001 -0.00064
Cs1 -0.00072 -0.00001 -0.00322
Cs2 -0.00001 -0.00001 0.00138
Cs3 -0.00001 -0.00001 0.00135
Cs4 -0.00001 -0.00001 -0.00024
Cs5 -0.00001 -0.00001 0.00289
Cs6 0.00109 0.00001 -0.00221
Cs7 0.00109 -0.00002 -0.00322
Cs8 -0.00001 -0.00001 0.00138
Cs9 -0.00001 -0.00001 0.00135
Cs10 -0.00001 -0.00001 -0.00024
Cs11 -0.00001 -0.00001 0.00289
Cs12 -0.00072 0.00000 -0.00221
Eu1 0.00000 0.00000 0.00273
Eu2 0.00000 0.00000 0.00267
Hg1 0.00000 0.00000 -0.00014
Hg2 -0.01441 0.00007 -0.10602
Hg3 0.00000 0.00000 0.00148
Hg4 0.00620 -0.00001 -0.00437
Pb1 -0.00003 0.00001 -0.00177
Pb2 0.00010 0.00001 0.01261

Hg2 moved by -0.00338 0.00000 -0.01461
Cl1 -0.00058 -0.00191 0.00056
Cl2 -0.00062 -0.00061 0.00142
Cl3 0.00003 -0.00007 0.00122
Cl4 -0.00297 -0.00358 -0.00207
Cl5 0.00067 0.00000 -0.00775
Cl6 -0.00001 -0.00001 0.00306
Cl7 -0.00032 -0.00204 0.00122
Cl8 0.00190 -0.00059 0.00052
Cl9 -0.00002 -0.00003 -0.00012
Cl10 -0.00005 -0.00001 0.00122
Cl11 -0.00001 -0.00001 0.00324
Cl12 -0.00001 -0.00001 0.00098
Cl13 -0.00060 0.00063 0.00142
Cl14 0.00205 -0.00031 0.00117
Cl15 -0.00212 0.00274 -0.00197
Cl16 -0.00084 -0.00078 -0.00011
Cl17 -0.00001 -0.00001 0.00419
Cl18 0.00024 -0.00001 -0.05335
Cl19 0.00059 0.00190 0.00052
Cl20 0.00062 0.00061 0.00142
Cl21 -0.00003 0.00007 0.00122
Cl22 -0.00146 -0.00191 -0.00198
Cl23 0.00001 -0.00001 -0.04489
Cl24 -0.00001 -0.00001 0.00304
Cl25 0.00031 0.00204 0.00118
Cl26 -0.00190 0.00058 0.00056
Cl27 0.00002 0.00003 -0.00011
Cl28 0.00005 0.00001 0.00122
Cl29 -0.00001 -0.00001 0.00189
Cl30 -0.00001 -0.00001 0.00649
Cl31 0.00060 -0.00063 0.00142
Cl32 -0.00206 0.00035 0.00123
Cl33 -0.00239 0.00282 -0.00206
Cl34 0.00084 0.00079 -0.00011
Cl35 -0.00001 -0.00001 0.00371
Cl36 0.00068 0.00000 -0.00705
Ca1 0.00000 0.00000 -0.00328
Ca2 0.00000 0.00000 -0.00299
Sr1 -0.00010 0.00000 -0.00967
Sr2 0.00004 -0.00001 0.00083
Cs1 0.00070 0.00000 0.00282
Cs2 -0.00001 -0.00001 -0.00219
Cs3 -0.00001 0.00000 -0.00224
Cs4 -0.00001 -0.00001 -0.00247
Cs5 -0.00001 -0.00001 -0.00007
Cs6 -0.00112 -0.00002 0.00353
Cs7 -0.00109 0.00001 0.00282
Cs8 -0.00001 -0.00001 -0.00219
Cs9 -0.00001 -0.00001 -0.00224
Cs10 -0.00001 -0.00001 -0.00247
Cs11 -0.00001 -0.00001 -0.00007
Cs12 0.00071 -0.00001 0.00353
Eu1 0.00000 0.00000 -0.00356
Eu2 0.00000 0.00000 -0.00350
Hg1 0.00000 0.00000 -0.00429
Hg2 0.01440 -0.00007 0.11128
Hg3 0.00000 0.00000 -0.00591
Hg4 -0.00620 0.00001 0.00960
Pb1 0.00003 -0.00001 0.00208
Pb2 -0.00010 -0.00001 -0.01215

Hg2 moved by 0.00000 0.01500 0.00000
Cl1 0.00081 -0.00087 0.00011
Cl2 -0.00064 -0.00064 0.00019
Cl3 -0.00001 -0.00003 0.00001
Cl4 0.01237 0.00982 0.00074
Cl5 0.00001 -0.00302 -0.00153
Cl6 -0.00001 -0.00001 0.00053
Cl7 0.00072 -0.00058 -0.00006
Cl8 0.00084 0.00081 0.00008
Cl9 -0.00043 0.00037 -0.00098
Cl10 -0.00001 0.00003 0.00001
Cl11 -0.00001 -0.00001 -0.00006
Cl12 -0.00001 -0.00001 0.00066
Cl13 -0.00064 0.00064 0.00019
Cl14 0.00064 0.00064 -0.00003
Cl15 -0.01318 0.01074 0.00073
Cl16 -0.00043 -0.00038 -0.00098
Cl17 -0.00001 -0.00001 0.00164
Cl18 0.00001 -0.00071 -0.00170
Cl19 -0.00087 0.00085 0.00027
Cl20 0.00064 0.00064 0.00019
Cl21 0.00001 0.00003 0.00001
Cl22 0.01203 0.00990 0.00069
Cl23 0.00000 -0.00046 -0.00153
Cl24 -0.00001 -0.00001 0.00053
Cl25 -0.00058 0.00067 0.00020
Cl26 -0.00086 -0.00087 0.00029
Cl27 0.00043 -0.00037 -0.00097
Cl28 0.00001 -0.00003 0.00001
Cl29 0.00000 0.00000 -0.00005
Cl30 -0.00001 0.00000 0.00070
Cl31 0.00064 -0.00064 0.00019
Cl32 -0.00064 -0.00063 0.00016
Cl33 -0.01155 0.00926 0.00070
Cl34 0.00044 0.00038 -0.00097
Cl35 -0.00001 -0.00001 0.00163
Cl36 0.00000 -0.00305 -0.00172
Ca1 0.00000 0.00000 0.00006
Ca2 0.00000 0.00000 0.00006
Sr1 -0.00001 0.00042 0.00010
Sr2 -0.00005 -0.00017 0.00005
Cs1 0.00005 0.00483 -0.00014
Cs2 -0.00001 -0.00001 -0.00040
Cs3 -0.00001 0.00000 -0.00045
Cs4 -0.00001 -0.00001 -0.00136
Cs5 -0.00001 -0.00001 0.00141
Cs6 -0.00006 -0.00319 0.00062
Cs7 0.00002 -0.00317 -0.00016
Cs8 -0.00001 -0.00001 -0.00040
Cs9 0.00000 -0.00002 -0.00045
Cs10 -0.00001 0.00000 -0.00136
Cs11 -0.00001 -0.00001 0.00141
Cs12 -0.00008 0.00489 0.00060
Eu1 0.00000 0.00000 -0.00043
Eu2 0.00000 0.00000 -0.00043
Hg1 0.00000 0.00000 -0.00221
Hg2 0.00029 -0.06398 0.00261
Hg3 0.00000 0.00000 -0.00222
Hg4 0.00003 0.02753 0.00262
Pb1 -0.00003 -0.00015 0.00020
Pb2 -0.00002 0.00043 0.00014

Pb1 moved by 0.00338 0.00000 0.01461
Cl1 0.00140 0.00094 0.00576
Cl2 -0.00070 -0.00062 -0.00115
Cl3 -0.00001 -0.00003 -0.00132
Cl4 -0.00248 -0.00258 -0.00020
Cl5 0.00045 -0.00002 0.01866
Cl6 -0.00001 -0.00001 -0.00227
Cl7 0.00067 -0.00057 -0.00141
Cl8 0.00418 0.00090 0.00579
Cl9 0.00180 -0.00185 -0.00192
Cl10 -0.00002 0.00003 -0.00132
Cl11 -0.00001 -0.00001 -0.00277
Cl12 0.00042 -0.00002 0.02324
Cl13 -0.00062 0.00071 -0.00115
Cl14 0.00059 0.00065 -0.00141
Cl15 0.00194 -0.00185 -0.00024
Cl16 -0.00257 -0.00255 -0.00185
Cl17 -0.00001 -0.00001 0.00071
Cl18 0.00000 -0.00001 -0.00570
Cl19 -0.00020 0.00282 0.00578
Cl20 0.00071 0.00062 -0.00115
Cl21 0.00001 0.00003 -0.00132
Cl22 0.00256 0.00266 -0.00024
Cl23 -0.00029 0.00014 0.00745
Cl24 -0.00001 -0.00001 -0.00218
Cl25 -0.00067 0.00057 -0.00141
Cl26 0.00238 -0.00074 0.00576
Cl27 -0.00175 0.00176 -0.00185
Cl28 0.00001 -0.00003 -0.00132
Cl29 -0.00001 -0.00001 -0.00271
Cl30 -0.00029 0.00014 0.00963
Cl31 0.00062 -0.00071 -0.00115
Cl32 -0.00059 -0.00065 -0.00141
Cl33 -0.00189 0.00177 -0.00018
Cl34 0.00265 0.00262 -0.00190
Cl35 0.00000 -0.00001 -0.00215
Cl36 -0.00001 -0.00001 -0.00282
Ca1 0.00000 0.00000 0.00356
Ca2 0.00000 0.00000 0.00352
Sr1 0.00000 0.00000 0.00380
Sr2 0.00000 0.00000 0.00348
Cs1 0.00098 0.00028 -0.00221
Cs2 -0.00001 -0.00001 0.00154
Cs3 -0.00001 -0.00001 0.00156
Cs4 0.00100 0.00028 -0.00341
Cs5 -0.00001 -0.00001 0.00299
Cs6 0.00000 -0.00001 0.00233
Cs7 -0.00054 0.00000 -0.00221
Cs8 -0.00001 -0.00001 0.00154
Cs9 -0.00001 -0.00001 0.00156
Cs10 -0.00054 -0.00001 -0.00341
Cs11 0.00000 -0.00001 0.00299
Cs12 -0.00001 -0.00001 0.00233
Eu1 0.00000 0.00000 0.00282
Eu2 0.00000 0.00000 0.00315
Hg1 0.00010 0.00001 0.01015
Hg2 -0.00003 -0.00001 0.00069
Hg3 -0.00003 -0.00001 -0.00420
Hg4 0.00010 0.00001 0.01495
Pb1 -0.01621 0.00000 -0.07370
Pb2 0.00682 -0.00474 -0.01226

Pb1 moved by -0.00338 0.00000 -0.01461
Cl1 0.00018 -0.00285 -0.00540
Cl2 -0.00056 -0.00065 0.00153
Cl3 -0.00001 -0.00003 0.00133
Cl4 0.00184 0.00179 0.00163
Cl5 -0.00043 0.00001 -0.02388
Cl6 -0.00001 -0.00001 0.00332
Cl7 0.00063 -0.00069 0.00155
Cl8 -0.00235 0.00073 -0.00537
Cl9 -0.00268 0.00261 -0.00004
Cl10 -0.00001 0.00003 0.00133
Cl11 -0.00001 -0.00001 0.00268
Cl12 -0.00047 0.00001 -0.01968
Cl13 -0.00065 0.00057 0.00153
Cl14 0.00071 0.00061 0.00155
Cl15 -0.00256 0.00262 0.00168
Cl16 0.00172 0.00181 -0.00010
Cl17 -0.00001 -0.00001 0.00257
Cl18 -0.00002 -0.00001 0.00221
Cl19 -0.00138 -0.00092 -0.00538
Cl20 0.00057 0.00066 0.00153
Cl21 0.00001 0.00003 0.00133
Cl22 -0.00191 -0.00187 0.00168
Cl23 0.00028 -0.00015 -0.01049
Cl24 -0.00001 -0.00001 0.00324
Cl25 -0.00063 0.00069 0.00155
Cl26 -0.00421 -0.00088 -0.00541
Cl27 0.00263 -0.00252 -0.00010
Cl28 0.00001 -0.00003 0.00133
Cl29 -0.00001 -0.00001 0.00261
Cl30 0.00028 -0.00015 -0.00828
Cl31 0.00065 -0.00057 0.00153
Cl32 -0.00071 -0.00061 0.00155
Cl33 0.00251 -0.00253 0.00162
Cl34 -0.00179 -0.00188 -0.00006
Cl35 -0.00002 -0.00001 0.00543
Cl36 -0.00001 -0.00001 -0.00066
Ca1 0.00000 0.00000 -0.00343
Ca2 0.00000 0.00000 -0.00339
Sr1 0.00000 0.00000 -0.00365
Sr2 0.00000 0.00000 -0.00333
Cs1 -0.00102 -0.00030 0.00187
Cs2 -0.00001 -0.00001 -0.00235
Cs3 -0.00001 -0.00001 -0.00245
Cs4 -0.00100 -0.00030 0.00068
Cs5 -0.00001 -0.00001 -0.00016
Cs6 -0.00001 -0.00001 -0.00107
Cs7 0.00053 -0.00001 0.00187
Cs8 -0.00001 -0.00001 -0.00235
Cs9 -0.00001 -0.00001 -0.00245
Cs10 0.00052 -0.00001 0.00068
Cs11 -0.00001 -0.00001 -0.00016
Cs12 -0.00001 -0.00001 -0.00107
Eu1 0.00000 0.00000 -0.00365
Eu2 0.00000 0.00000 -0.00398
Hg1 -0.00010 -0.00001 -0.01450
Hg2 0.00003 0.00001 0.00454
Hg3 0.00003 0.00001 -0.00024
Hg4 -0.00010 -0.00001 -0.00980
Pb1 0.01621 0.00000 0.07406
Pb2 -0.00682 0.00474 0.01263

Pb1 moved by 0.00000 0.01500 0.00000
Cl1 0.00098 0.01460 0.00021
Cl2 -0.00063 -0.00064 0.00018
Cl3 -0.00001 -0.00003 0.00000
Cl4 -0.00013 -0.00029 0.00085
Cl5 0.00005 0.00196 -0.00149
Cl6 -0.00001 -0.00001 0.00052
Cl7 0.00065 -0.00063 0.00007
Cl8 -0.00772 0.00362 0.00020
Cl9 -0.00060 0.00055 -0.00088
Cl10 -0.00001 0.00003 0.00000
Cl11 -0.00001 -0.00001 -0.00005
Cl12 0.00005 0.00197 0.00066
Cl13 -0.00063 0.00064 0.00018
Cl14 0.00065 0.00063 0.00007
Cl15 -0.00047 0.00054 0.00081
Cl16 -0.00023 -0.00025 -0.00084
Cl17 -0.00001 -0.00002 0.00162
Cl18 -0.00002 0.00002 -0.00174
Cl19 -0.00165 0.01453 0.00019
Cl20 0.00064 0.00064 0.00018
Cl21 0.00001 0.00003 0.00000
Cl22 0.00052 0.00051 0.00058
Cl23 -0.00065 -0.00127 -0.00148
Cl24 -0.00001 -0.00001 0.00052
Cl25 -0.00065 0.00063 0.00007
Cl26 -0.00899 0.00173 0.00019
Cl27 0.00028 -0.00022 -0.00107
Cl28 0.00001 -0.00003 0.00000
Cl29 -0.00001 -0.00001 -0.00005
Cl30 -0.00065 -0.00128 0.00065
Cl31 0.00064 -0.00064 0.00018
Cl32 -0.00065 -0.00063 0.00007
Cl33 0.00015 -0.00021 0.00062
Cl34 0.00062 0.00047 -0.00111
Cl35 -0.00002 0.00002 0.00163
Cl36 -0.00001 -0.00002 -0.00173
Ca1 0.00000 0.00000 0.00006
Ca2 0.00000 0.00000 0.00006
Sr1 0.00000 0.00000 0.00007
Sr2 0.00000 0.00000 0.00007
Cs1 -0.00001 -0.00236 -0.00019
Cs2 -0.00001 -0.00001 -0.00041
Cs3 -0.00001 -0.00001 -0.00045
Cs4 -0.00001 -0.00236 -0.00135
Cs5 -0.00001 0.00001 0.00141
Cs6 -0.00001 -0.00002 0.00065
Cs7 -0.00130 0.00443 -0.00023
Cs8 -0.00001 -0.00001 -0.00041
Cs9 -0.00001 -0.00001 -0.00045
Cs10 -0.00129 0.00442 -0.00130
Cs11 -0.00001 -0.00002 0.00141
Cs12 -0.00001 0.00001 0.00065
Eu1 0.00000 0.00000 -0.00043
Eu2 0.00000 0.00000 -0.00043
Hg1 -0.00002 0.00043 -0.00226
Hg2 0.00003 -0.00015 0.00260
Hg3 0.00003 -0.00015 -0.00220
Hg4 -0.00002 0.00043 0.00265
Pb1 -0.00002 -0.07202 0.00019
Pb2 0.02103 0.03026 0.00019
```

### The stretched cell

Its vectors, as rows in Å, are:

```
 7.6668  -0.0001   0.0000
 0.0001   7.6668   0.0000
 0.0000   0.0000  33.0285
```

It returned this stress in GPa, positive in tension:

```
0.3286  0.0000  0.0000
0.0000  0.3286  0.0000
0.0000  0.0000  0.3255
```

So its pressure is -0.3272 GPa from the relaxed cell's -0.0003, at a volume +1.20% from it. The largest force left on an atom is 2.7 meV/Å. Its displaced cells returned these forces in eV/Å, with the shifts in Å:

```
at rest
Cl1 0.00077 -0.00077 0.00017
Cl2 -0.00057 -0.00057 0.00018
Cl3 -0.00003 -0.00001 0.00001
Cl4 -0.00032 -0.00038 0.00072
Cl5 -0.00001 0.00000 -0.00157
Cl6 -0.00001 -0.00001 0.00050
Cl7 0.00058 -0.00058 0.00009
Cl8 0.00077 0.00077 0.00017
Cl9 -0.00042 0.00038 -0.00098
Cl10 -0.00003 0.00001 0.00001
Cl11 -0.00001 -0.00001 -0.00005
Cl12 -0.00001 0.00000 0.00065
Cl13 -0.00056 0.00057 0.00018
Cl14 0.00058 0.00058 0.00009
Cl15 -0.00032 0.00038 0.00072
Cl16 -0.00042 -0.00038 -0.00098
Cl17 -0.00001 0.00000 0.00163
Cl18 -0.00001 0.00000 -0.00171
Cl19 -0.00077 0.00077 0.00017
Cl20 0.00057 0.00057 0.00018
Cl21 0.00003 0.00002 0.00001
Cl22 0.00032 0.00038 0.00072
Cl23 -0.00001 0.00000 -0.00157
Cl24 -0.00001 -0.00001 0.00051
Cl25 -0.00058 0.00058 0.00009
Cl26 -0.00077 -0.00077 0.00017
Cl27 0.00042 -0.00038 -0.00098
Cl28 0.00003 -0.00002 0.00001
Cl29 -0.00001 -0.00001 -0.00005
Cl30 -0.00001 0.00000 0.00065
Cl31 0.00056 -0.00057 0.00018
Cl32 -0.00058 -0.00058 0.00009
Cl33 0.00032 -0.00038 0.00072
Cl34 0.00042 0.00038 -0.00098
Cl35 -0.00001 0.00000 0.00163
Cl36 -0.00001 0.00000 -0.00171
Ca1 0.00000 0.00000 0.00005
Ca2 0.00000 0.00000 0.00005
Sr1 0.00000 0.00000 0.00007
Sr2 0.00000 0.00000 0.00007
Cs1 0.00000 0.00000 -0.00018
Cs2 -0.00001 0.00000 -0.00040
Cs3 -0.00001 0.00000 -0.00045
Cs4 -0.00001 0.00000 -0.00137
Cs5 -0.00001 0.00000 0.00146
Cs6 -0.00001 0.00000 0.00060
Cs7 0.00000 0.00000 -0.00018
Cs8 -0.00001 0.00000 -0.00039
Cs9 -0.00001 0.00000 -0.00045
Cs10 -0.00001 0.00000 -0.00137
Cs11 -0.00001 0.00000 0.00146
Cs12 -0.00001 0.00000 0.00060
Eu1 -0.00001 -0.00001 -0.00041
Eu2 -0.00001 0.00000 -0.00041
Hg1 0.00000 0.00000 -0.00222
Hg2 0.00000 0.00000 0.00265
Hg3 0.00000 0.00000 -0.00222
Hg4 0.00000 0.00000 0.00265
Pb1 0.00000 0.00000 0.00020
Pb2 0.00000 0.00000 0.00020

Cl1 moved by 0.01500 0.00000 0.00000
Cl1 -0.04034 -0.02318 0.00016
Cl2 -0.00057 -0.00056 0.00018
Cl3 -0.00003 -0.00001 0.00002
Cl4 0.00041 0.00005 0.00079
Cl5 0.00007 0.00034 0.00079
Cl6 -0.00001 -0.00001 0.00050
Cl7 0.00057 -0.00059 0.00008
Cl8 0.00634 -0.00151 0.00017
Cl9 0.00022 -0.00007 -0.00102
Cl10 -0.00003 0.00001 0.00002
Cl11 -0.00001 -0.00001 -0.00004
Cl12 0.00007 0.00034 -0.00170
Cl13 -0.00056 0.00057 0.00018
Cl14 0.00059 0.00057 0.00008
Cl15 -0.00101 0.00082 0.00077
Cl16 -0.00111 -0.00090 -0.00098
Cl17 -0.00001 -0.00001 0.00195
Cl18 -0.00001 0.00000 -0.00139
Cl19 0.02244 0.01693 0.00017
Cl20 0.00057 0.00056 0.00018
Cl21 0.00003 0.00002 0.00002
Cl22 -0.00037 -0.00014 0.00072
Cl23 0.00037 0.00020 -0.00529
Cl24 -0.00001 -0.00001 0.00051
Cl25 -0.00057 0.00059 0.00008
Cl26 -0.00570 0.00148 0.00017
Cl27 -0.00026 0.00006 -0.00103
Cl28 0.00003 -0.00001 0.00002
Cl29 -0.00001 -0.00001 -0.00005
Cl30 0.00037 0.00020 0.00439
Cl31 0.00056 -0.00058 0.00018
Cl32 -0.00059 -0.00057 0.00008
Cl33 0.00096 -0.00084 0.00076
Cl34 0.00115 0.00080 -0.00105
Cl35 -0.00001 0.00000 0.00130
Cl36 -0.00001 -0.00001 -0.00203
Ca1 0.00000 0.00000 0.00005
Ca2 0.00000 0.00000 0.00005
Sr1 0.00000 0.00000 0.00005
Sr2 0.00000 0.00000 0.00012
Cs1 -0.00033 0.00028 0.00049
Cs2 -0.00001 0.00000 -0.00040
Cs3 -0.00001 0.00000 -0.00046
Cs4 -0.00033 0.00028 -0.00203
Cs5 -0.00001 0.00000 0.00145
Cs6 0.00000 -0.00001 0.00055
Cs7 0.00102 -0.00049 0.00137
Cs8 -0.00001 0.00000 -0.00040
Cs9 -0.00001 0.00000 -0.00046
Cs10 0.00102 -0.00048 -0.00290
Cs11 0.00000 -0.00001 0.00150
Cs12 -0.00001 0.00000 0.00060
Eu1 -0.00001 -0.00001 -0.00045
Eu2 -0.00001 -0.00001 -0.00038
Hg1 -0.00001 0.00001 -0.00111
Hg2 -0.00003 -0.00003 0.00414
Hg3 -0.00003 -0.00003 -0.00370
Hg4 -0.00001 0.00001 0.00155
Pb1 0.00231 -0.00161 0.00020
Pb2 0.01272 0.00744 0.00018

Cl1 moved by -0.01500 0.00000 0.00000
Cl1 0.04058 0.02101 0.00020
Cl2 -0.00056 -0.00058 0.00018
Cl3 -0.00003 -0.00001 0.00001
Cl4 -0.00104 -0.00080 0.00066
Cl5 -0.00008 -0.00034 -0.00390
Cl6 -0.00001 -0.00001 0.00051
Cl7 0.00059 -0.00057 0.00008
Cl8 -0.00479 0.00297 0.00018
Cl9 -0.00105 0.00083 -0.00094
Cl10 -0.00003 0.00001 0.00001
Cl11 -0.00001 -0.00001 -0.00006
Cl12 -0.00008 -0.00034 0.00300
Cl13 -0.00058 0.00056 0.00018
Cl14 0.00057 0.00059 0.00008
Cl15 0.00036 -0.00007 0.00068
Cl16 0.00027 0.00014 -0.00099
Cl17 -0.00001 0.00000 0.00132
Cl18 -0.00001 -0.00001 -0.00204
Cl19 -0.02382 -0.01515 0.00018
Cl20 0.00056 0.00058 0.00018
Cl21 0.00003 0.00001 0.00001
Cl22 0.00101 0.00089 0.00073
Cl23 -0.00038 -0.00021 0.00213
Cl24 -0.00001 -0.00001 0.00050
Cl25 -0.00059 0.00057 0.00008
Cl26 0.00413 -0.00300 0.00018
Cl27 0.00109 -0.00082 -0.00093
Cl28 0.00003 -0.00002 0.00001
Cl29 -0.00001 -0.00001 -0.00005
Cl30 -0.00038 -0.00021 -0.00305
Cl31 0.00058 -0.00056 0.00018
Cl32 -0.00057 -0.00059 0.00008
Cl33 -0.00032 0.00008 0.00069
Cl34 -0.00030 -0.00004 -0.00092
Cl35 -0.00001 -0.00001 0.00195
Cl36 -0.00001 0.00000 -0.00140
Ca1 0.00000 0.00000 0.00005
Ca2 0.00000 0.00000 0.00005
Sr1 0.00000 0.00000 0.00010
Sr2 0.00000 0.00000 0.00003
Cs1 0.00033 -0.00029 -0.00085
Cs2 -0.00001 0.00000 -0.00039
Cs3 -0.00001 0.00000 -0.00046
Cs4 0.00033 -0.00029 -0.00070
Cs5 0.00000 -0.00001 0.00146
Cs6 -0.00001 0.00000 0.00064
Cs7 -0.00105 0.00051 -0.00180
Cs8 -0.00001 0.00000 -0.00039
Cs9 -0.00001 0.00000 -0.00046
Cs10 -0.00105 0.00051 0.00023
Cs11 -0.00001 0.00000 0.00141
Cs12 0.00000 -0.00001 0.00059
Eu1 -0.00001 -0.00001 -0.00037
Eu2 -0.00001 0.00000 -0.00044
Hg1 0.00001 -0.00001 -0.00331
Hg2 0.00003 0.00003 0.00117
Hg3 0.00003 0.00003 -0.00074
Hg4 0.00001 -0.00001 0.00374
Pb1 -0.00253 0.00117 0.00019
Pb2 -0.01135 -0.00662 0.00021

Cl1 moved by 0.00000 0.01500 0.00000
Cl1 -0.02101 -0.04058 0.00019
Cl2 -0.00058 -0.00056 0.00018
Cl3 -0.00003 -0.00002 0.00001
Cl4 0.00010 0.00035 0.00067
Cl5 0.00020 0.00037 0.00212
Cl6 -0.00001 -0.00001 0.00050
Cl7 0.00057 -0.00059 0.00008
Cl8 0.00301 -0.00414 0.00018
Cl9 0.00002 -0.00030 -0.00094
Cl10 -0.00003 0.00001 0.00001
Cl11 -0.00001 -0.00001 -0.00005
Cl12 0.00020 0.00037 -0.00304
Cl13 -0.00056 0.00058 0.00018
Cl14 0.00059 0.00057 0.00008
Cl15 -0.00077 0.00101 0.00069
Cl16 -0.00093 -0.00106 -0.00099
Cl17 0.00000 0.00000 0.00195
Cl18 -0.00001 0.00000 -0.00140
Cl19 0.01515 0.02382 0.00018
Cl20 0.00058 0.00056 0.00018
Cl21 0.00003 0.00002 0.00001
Cl22 -0.00020 -0.00031 0.00074
Cl23 0.00033 0.00007 -0.00391
Cl24 -0.00001 -0.00001 0.00052
Cl25 -0.00057 0.00059 0.00008
Cl26 -0.00297 0.00480 0.00018
Cl27 -0.00003 0.00026 -0.00095
Cl28 0.00003 -0.00001 0.00001
Cl29 -0.00001 -0.00001 -0.00006
Cl30 0.00033 0.00007 0.00300
Cl31 0.00056 -0.00058 0.00018
Cl32 -0.00059 -0.00057 0.00008
Cl33 0.00076 -0.00105 0.00068
Cl34 0.00084 0.00110 -0.00092
Cl35 -0.00001 0.00000 0.00131
Cl36 0.00000 0.00000 -0.00204
Ca1 0.00000 0.00000 0.00006
Ca2 0.00000 0.00000 0.00005
Sr1 0.00000 0.00000 0.00003
Sr2 0.00000 0.00000 0.00010
Cs1 0.00028 -0.00034 -0.00085
Cs2 -0.00001 0.00000 -0.00039
Cs3 -0.00001 0.00000 -0.00046
Cs4 0.00028 -0.00034 -0.00070
Cs5 0.00000 -0.00001 0.00146
Cs6 -0.00001 0.00000 0.00064
Cs7 -0.00052 0.00105 -0.00180
Cs8 -0.00001 0.00000 -0.00039
Cs9 -0.00001 0.00000 -0.00046
Cs10 -0.00052 0.00104 0.00023
Cs11 -0.00001 0.00000 0.00142
Cs12 0.00000 -0.00001 0.00059
Eu1 -0.00001 -0.00001 -0.00045
Eu2 -0.00001 0.00000 -0.00038
Hg1 -0.00003 -0.00003 -0.00074
Hg2 0.00001 -0.00001 0.00375
Hg3 0.00001 -0.00001 -0.00332
Hg4 -0.00003 -0.00003 0.00118
Pb1 0.00662 0.01135 0.00022
Pb2 -0.00117 0.00253 0.00020

Cl1 moved by 0.00000 -0.01500 0.00000
Cl1 0.02318 0.04034 0.00016
Cl2 -0.00055 -0.00058 0.00017
Cl3 -0.00003 -0.00001 0.00001
Cl4 -0.00075 -0.00111 0.00077
Cl5 -0.00021 -0.00038 -0.00529
Cl6 -0.00001 0.00000 0.00052
Cl7 0.00059 -0.00057 0.00009
Cl8 -0.00148 0.00570 0.00017
Cl9 -0.00086 0.00106 -0.00102
Cl10 -0.00003 0.00001 0.00001
Cl11 -0.00001 -0.00001 -0.00006
Cl12 -0.00022 -0.00039 0.00440
Cl13 -0.00058 0.00056 0.00017
Cl14 0.00057 0.00059 0.00009
Cl15 0.00014 -0.00026 0.00075
Cl16 0.00010 0.00031 -0.00097
Cl17 -0.00001 -0.00001 0.00131
Cl18 -0.00001 -0.00001 -0.00203
Cl19 -0.01694 -0.02244 0.00017
Cl20 0.00055 0.00058 0.00017
Cl21 0.00003 0.00001 0.00001
Cl22 0.00084 0.00107 0.00070
Cl23 -0.00035 -0.00008 0.00079
Cl24 -0.00001 -0.00001 0.00050
Cl25 -0.00059 0.00057 0.00009
Cl26 0.00151 -0.00633 0.00017
Cl27 0.00088 -0.00102 -0.00101
Cl28 0.00003 -0.00002 0.00001
Cl29 -0.00001 -0.00001 -0.00004
Cl30 -0.00035 -0.00008 -0.00170
Cl31 0.00058 -0.00056 0.00017
Cl32 -0.00057 -0.00058 0.00009
Cl33 -0.00012 0.00031 0.00076
Cl34 0.00000 -0.00035 -0.00104
Cl35 -0.00001 -0.00001 0.00195
Cl36 -0.00001 -0.00001 -0.00139
Ca1 0.00000 0.00000 0.00005
Ca2 0.00000 0.00000 0.00005
Sr1 0.00000 0.00000 0.00011
Sr2 0.00000 0.00000 0.00003
Cs1 -0.00028 0.00032 0.00049
Cs2 -0.00001 0.00000 -0.00039
Cs3 -0.00001 0.00000 -0.00046
Cs4 -0.00028 0.00032 -0.00204
Cs5 -0.00001 0.00000 0.00145
Cs6 0.00000 -0.00001 0.00055
Cs7 0.00048 -0.00103 0.00137
Cs8 -0.00001 0.00000 -0.00039
Cs9 -0.00001 0.00000 -0.00046
Cs10 0.00047 -0.00103 -0.00291
Cs11 0.00000 -0.00001 0.00150
Cs12 -0.00001 0.00000 0.00060
Eu1 -0.00001 0.00000 -0.00038
Eu2 -0.00001 0.00000 -0.00045
Hg1 0.00003 0.00003 -0.00370
Hg2 -0.00001 0.00001 0.00154
Hg3 -0.00001 0.00001 -0.00111
Hg4 0.00003 0.00003 0.00413
Pb1 -0.00745 -0.01273 0.00018
Pb2 0.00161 -0.00231 0.00020

Cl1 moved by 0.00000 0.00000 0.01500
Cl1 0.00094 -0.00094 -0.01341
Cl2 -0.00056 -0.00056 0.00048
Cl3 -0.00003 -0.00001 0.00031
Cl4 -0.00009 -0.00062 0.00119
Cl5 0.00084 0.00125 -0.00319
Cl6 -0.00001 -0.00001 0.00114
Cl7 0.00058 -0.00058 0.00042
Cl8 0.00078 0.00077 -0.00101
Cl9 -0.00052 0.00020 -0.00076
Cl10 -0.00003 0.00001 0.00031
Cl11 -0.00001 -0.00001 0.00056
Cl12 -0.00088 -0.00130 -0.00098
Cl13 -0.00056 0.00056 0.00048
Cl14 0.00058 0.00058 0.00042
Cl15 -0.00050 0.00027 0.00096
Cl16 -0.00030 -0.00048 -0.00080
Cl17 0.00000 0.00000 0.00222
Cl18 0.00000 0.00001 -0.00110
Cl19 -0.00078 0.00078 -0.00063
Cl20 0.00056 0.00056 0.00048
Cl21 0.00003 0.00002 0.00031
Cl22 0.00022 0.00049 0.00091
Cl23 -0.00126 -0.00085 -0.00319
Cl24 -0.00001 -0.00001 0.00114
Cl25 -0.00058 0.00058 0.00042
Cl26 -0.00077 -0.00077 -0.00101
Cl27 0.00059 -0.00027 -0.00076
Cl28 0.00003 -0.00002 0.00031
Cl29 -0.00001 -0.00001 0.00056
Cl30 0.00129 0.00086 -0.00098
Cl31 0.00056 -0.00056 0.00048
Cl32 -0.00058 -0.00058 0.00042
Cl33 0.00043 -0.00021 0.00096
Cl34 0.00017 0.00061 -0.00052
Cl35 -0.00002 -0.00002 0.00222
Cl36 -0.00002 -0.00001 -0.00110
Ca1 0.00000 0.00000 -0.00074
Ca2 0.00000 0.00000 -0.00074
Sr1 0.00000 0.00000 -0.00073
Sr2 0.00000 0.00000 -0.00073
Cs1 0.00069 -0.00070 -0.00009
Cs2 -0.00001 0.00000 -0.00083
Cs3 -0.00001 0.00000 -0.00092
Cs4 -0.00070 0.00069 -0.00126
Cs5 0.00000 -0.00001 0.00108
Cs6 0.00000 -0.00001 0.00013
Cs7 0.00161 -0.00162 0.00471
Cs8 -0.00001 0.00000 -0.00083
Cs9 -0.00001 0.00000 -0.00092
Cs10 -0.00174 0.00173 0.00377
Cs11 -0.00001 0.00000 0.00101
Cs12 -0.00001 0.00000 0.00020
Eu1 -0.00001 0.00000 -0.00119
Eu2 -0.00001 -0.00001 -0.00119
Hg1 -0.00007 -0.00010 -0.00258
Hg2 -0.00010 -0.00007 0.00229
Hg3 0.00010 0.00007 -0.00258
Hg4 0.00007 0.00010 0.00229
Pb1 0.00005 0.00010 0.00612
Pb2 -0.00010 -0.00005 0.00612

Cl1 moved by 0.00000 0.00000 -0.01500
Cl1 0.00097 -0.00097 0.01376
Cl2 -0.00057 -0.00057 -0.00013
Cl3 -0.00003 -0.00001 -0.00029
Cl4 -0.00056 -0.00013 0.00025
Cl5 -0.00087 -0.00129 0.00007
Cl6 -0.00001 -0.00001 -0.00012
Cl7 0.00058 -0.00057 -0.00026
Cl8 0.00078 0.00077 0.00136
Cl9 -0.00032 0.00056 -0.00121
Cl10 -0.00003 0.00001 -0.00029
Cl11 -0.00001 -0.00001 -0.00066
Cl12 0.00084 0.00125 0.00229
Cl13 -0.00057 0.00057 -0.00014
Cl14 0.00058 0.00057 -0.00026
Cl15 -0.00014 0.00048 0.00049
Cl16 -0.00053 -0.00028 -0.00117
Cl17 -0.00002 -0.00001 0.00104
Cl18 -0.00002 -0.00002 -0.00233
Cl19 -0.00078 0.00078 0.00098
Cl20 0.00057 0.00057 -0.00013
Cl21 0.00003 0.00001 -0.00029
Cl22 0.00042 0.00026 0.00054
Cl23 0.00128 0.00086 0.00007
Cl24 -0.00001 -0.00001 -0.00012
Cl25 -0.00058 0.00057 -0.00026
Cl26 -0.00077 -0.00077 0.00136
Cl27 0.00025 -0.00049 -0.00121
Cl28 0.00003 -0.00002 -0.00029
Cl29 -0.00001 -0.00001 -0.00066
Cl30 -0.00126 -0.00085 0.00229
Cl31 0.00057 -0.00057 -0.00013
Cl32 -0.00058 -0.00057 -0.00026
Cl33 0.00021 -0.00055 0.00049
Cl34 0.00066 0.00015 -0.00145
Cl35 0.00000 0.00001 0.00104
Cl36 0.00000 0.00000 -0.00233
Ca1 0.00000 0.00000 0.00085
Ca2 0.00000 0.00000 0.00085
Sr1 0.00000 0.00000 0.00087
Sr2 0.00000 0.00000 0.00087
Cs1 -0.00070 0.00069 -0.00029
Cs2 -0.00001 0.00000 0.00005
Cs3 -0.00001 0.00000 0.00000
Cs4 0.00069 -0.00070 -0.00146
Cs5 -0.00001 0.00000 0.00183
Cs6 -0.00001 0.00000 0.00106
Cs7 -0.00175 0.00175 -0.00535
Cs8 -0.00001 0.00000 0.00005
Cs9 -0.00001 0.00000 0.00000
Cs10 0.00159 -0.00160 -0.00622
Cs11 0.00000 -0.00001 0.00190
Cs12 0.00000 -0.00001 0.00099
Eu1 -0.00001 -0.00001 0.00037
Eu2 -0.00001 0.00000 0.00037
Hg1 0.00007 0.00010 -0.00186
Hg2 0.00010 0.00007 0.00301
Hg3 -0.00010 -0.00007 -0.00186
Hg4 -0.00007 -0.00010 0.00301
Pb1 0.00004 0.00008 -0.00573
Pb2 -0.00008 -0.00004 -0.00573

Cl2 moved by 0.01500 0.00000 0.00000
Cl1 0.00077 -0.00078 0.00018
Cl2 -0.05677 0.03551 -0.00008
Cl3 0.00039 -0.00014 0.00004
Cl4 -0.00032 -0.00037 0.00073
Cl5 -0.00001 0.00000 -0.00151
Cl6 0.00120 -0.00078 -0.00240
Cl7 0.00058 -0.00058 0.00009
Cl8 0.00079 0.00076 0.00018
Cl9 -0.00091 0.00069 -0.00098
Cl10 -0.00040 -0.00010 0.00006
Cl11 0.00000 -0.00001 -0.00014
Cl12 0.00000 0.00000 0.00096
Cl13 0.00805 0.00207 0.00018
Cl14 0.00059 0.00057 0.00009
Cl15 -0.00032 0.00038 0.00072
Cl16 0.00009 -0.00005 -0.00098
Cl17 0.00008 -0.00069 -0.00061
Cl18 -0.00001 0.00000 -0.00170
Cl19 -0.00077 0.00078 0.00018
Cl20 0.00969 -0.00293 0.00018
Cl21 -0.00029 0.00016 0.00000
Cl22 0.00032 0.00037 0.00072
Cl23 -0.00001 0.00000 -0.00157
Cl24 0.00009 -0.00083 0.00220
Cl25 -0.00058 0.00058 0.00009
Cl26 -0.00079 -0.00076 0.00018
Cl27 0.00108 -0.00073 -0.00102
Cl28 0.00035 0.00012 0.00002
Cl29 -0.00001 0.00000 0.00004
Cl30 -0.00001 -0.00001 0.00039
Cl31 -0.00094 -0.00209 0.00017
Cl32 -0.00058 -0.00057 0.00009
Cl33 0.00032 -0.00038 0.00072
Cl34 -0.00016 0.00006 -0.00102
Cl35 0.00101 -0.00065 0.00509
Cl36 -0.00001 0.00000 -0.00170
Ca1 0.00001 0.00001 0.00124
Ca2 0.00001 -0.00006 -0.00078
Sr1 0.00000 0.00000 0.00005
Sr2 0.00000 0.00000 0.00003
Cs1 0.00000 0.00000 -0.00019
Cs2 0.00144 0.00062 0.00144
Cs3 0.00000 0.00000 -0.00050
Cs4 -0.00001 -0.00001 -0.00139
Cs5 -0.00043 -0.00045 0.00067
Cs6 -0.00001 0.00000 0.00058
Cs7 0.00000 0.00000 -0.00019
Cs8 -0.00046 -0.00048 0.00047
Cs9 -0.00001 -0.00001 -0.00047
Cs10 0.00000 0.00000 -0.00134
Cs11 0.00129 0.00047 0.00000
Cs12 -0.00001 0.00000 0.00058
Eu1 0.00836 -0.01386 -0.00013
Eu2 0.02709 -0.01583 -0.00073
Hg1 0.00001 -0.00007 -0.00120
Hg2 0.00000 0.00000 0.00263
Hg3 0.00005 0.00000 -0.00365
Hg4 0.00000 0.00000 0.00261
Pb1 0.00000 0.00000 0.00012
Pb2 0.00000 0.00000 0.00021

Cl2 moved by -0.01500 0.00000 0.00000
Cl1 0.00078 -0.00076 0.00018
Cl2 0.05742 -0.03746 0.00042
Cl3 -0.00045 0.00011 -0.00002
Cl4 -0.00032 -0.00038 0.00072
Cl5 -0.00001 0.00000 -0.00161
Cl6 -0.00121 0.00078 0.00346
Cl7 0.00058 -0.00057 0.00007
Cl8 0.00076 0.00078 0.00018
Cl9 0.00007 0.00007 -0.00098
Cl10 0.00034 0.00013 -0.00004
Cl11 -0.00001 0.00000 0.00004
Cl12 -0.00001 -0.00001 0.00034
Cl13 -0.00919 -0.00101 0.00018
Cl14 0.00058 0.00058 0.00007
Cl15 -0.00032 0.00037 0.00072
Cl16 -0.00094 -0.00071 -0.00097
Cl17 -0.00010 0.00068 0.00390
Cl18 -0.00001 0.00000 -0.00174
Cl19 -0.00078 0.00076 0.00018
Cl20 -0.00862 0.00417 0.00018
Cl21 0.00035 -0.00013 0.00002
Cl22 0.00032 0.00038 0.00072
Cl23 -0.00001 0.00000 -0.00155
Cl24 -0.00012 0.00083 -0.00120
Cl25 -0.00058 0.00057 0.00007
Cl26 -0.00076 -0.00078 0.00018
Cl27 -0.00025 -0.00003 -0.00094
Cl28 -0.00030 -0.00015 0.00000
Cl29 -0.00001 -0.00001 -0.00014
Cl30 0.00000 0.00000 0.00091
Cl31 0.00211 0.00099 0.00019
Cl32 -0.00058 -0.00058 0.00007
Cl33 0.00032 -0.00037 0.00072
Cl34 0.00100 0.00070 -0.00093
Cl35 -0.00102 0.00065 -0.00185
Cl36 -0.00001 0.00000 -0.00174
Ca1 -0.00002 -0.00001 -0.00115
Ca2 -0.00002 0.00006 0.00089
Sr1 0.00000 0.00000 0.00008
Sr2 0.00000 0.00000 0.00011
Cs1 0.00000 0.00000 -0.00017
Cs2 -0.00144 -0.00060 -0.00217
Cs3 -0.00001 -0.00001 -0.00041
Cs4 0.00000 0.00000 -0.00135
Cs5 0.00041 0.00044 0.00226
Cs6 -0.00001 0.00000 0.00061
Cs7 0.00000 0.00000 -0.00018
Cs8 0.00043 0.00047 -0.00126
Cs9 0.00000 0.00000 -0.00044
Cs10 -0.00001 -0.00001 -0.00141
Cs11 -0.00128 -0.00046 0.00288
Cs12 -0.00001 0.00000 0.00061
Eu1 -0.00823 0.01328 -0.00068
Eu2 -0.02898 0.01704 -0.00006
Hg1 -0.00001 0.00007 -0.00324
Hg2 0.00000 0.00000 0.00266
Hg3 -0.00005 0.00000 -0.00077
Hg4 0.00000 0.00000 0.00268
Pb1 0.00000 0.00000 0.00026
Pb2 0.00000 0.00000 0.00017

Cl2 moved by 0.00000 0.01500 0.00000
Cl1 0.00079 -0.00076 0.00019
Cl2 0.03552 -0.05678 -0.00008
Cl3 -0.00016 0.00040 0.00003
Cl4 -0.00032 -0.00038 0.00073
Cl5 -0.00001 0.00000 -0.00156
Cl6 -0.00083 0.00009 0.00220
Cl7 0.00059 -0.00057 0.00009
Cl8 0.00077 0.00078 0.00019
Cl9 -0.00011 -0.00011 -0.00098
Cl10 0.00010 0.00034 0.00001
Cl11 -0.00001 -0.00001 0.00004
Cl12 -0.00001 -0.00001 0.00039
Cl13 -0.00210 -0.00095 0.00016
Cl14 0.00058 0.00058 0.00009
Cl15 -0.00032 0.00037 0.00073
Cl16 -0.00073 -0.00095 -0.00103
Cl17 -0.00066 0.00101 0.00509
Cl18 -0.00001 0.00000 -0.00169
Cl19 -0.00079 0.00076 0.00019
Cl20 -0.00294 0.00970 0.00017
Cl21 0.00017 -0.00031 -0.00001
Cl22 0.00032 0.00038 0.00073
Cl23 -0.00001 0.00000 -0.00151
Cl24 -0.00078 0.00120 -0.00241
Cl25 -0.00058 0.00057 0.00009
Cl26 -0.00077 -0.00078 0.00019
Cl27 0.00007 0.00029 -0.00102
Cl28 -0.00009 -0.00038 0.00005
Cl29 -0.00001 0.00000 -0.00015
Cl30 0.00000 0.00000 0.00096
Cl31 0.00208 0.00805 0.00017
Cl32 -0.00058 -0.00058 0.00009
Cl33 0.00032 -0.00037 0.00073
Cl34 0.00075 0.00089 -0.00099
Cl35 -0.00069 0.00008 -0.00062
Cl36 -0.00001 0.00000 -0.00169
Ca1 -0.00006 0.00001 -0.00078
Ca2 0.00001 0.00001 0.00125
Sr1 0.00000 0.00000 0.00003
Sr2 0.00000 0.00000 0.00006
Cs1 -0.00001 0.00000 -0.00018
Cs2 0.00062 0.00144 0.00145
Cs3 0.00000 0.00000 -0.00050
Cs4 -0.00001 -0.00001 -0.00139
Cs5 -0.00045 -0.00043 0.00066
Cs6 -0.00001 0.00000 0.00059
Cs7 -0.00001 0.00000 -0.00018
Cs8 -0.00048 -0.00046 0.00047
Cs9 -0.00001 -0.00001 -0.00047
Cs10 0.00000 0.00000 -0.00134
Cs11 0.00047 0.00129 -0.00002
Cs12 -0.00001 0.00000 0.00059
Eu1 -0.01583 0.02709 -0.00073
Eu2 -0.01386 0.00837 -0.00011
Hg1 0.00000 0.00005 -0.00365
Hg2 0.00000 0.00000 0.00261
Hg3 -0.00007 0.00001 -0.00120
Hg4 0.00000 0.00000 0.00263
Pb1 0.00000 0.00000 0.00022
Pb2 0.00000 0.00000 0.00013

Cl2 moved by 0.00000 -0.01500 0.00000
Cl1 0.00076 -0.00078 0.00018
Cl2 -0.03745 0.05741 0.00041
Cl3 0.00010 -0.00043 -0.00002
Cl4 -0.00032 -0.00037 0.00072
Cl5 -0.00001 0.00000 -0.00155
Cl6 0.00082 -0.00012 -0.00119
Cl7 0.00058 -0.00058 0.00007
Cl8 0.00078 0.00076 0.00018
Cl9 -0.00073 0.00087 -0.00098
Cl10 -0.00016 -0.00031 0.00000
Cl11 -0.00001 0.00000 -0.00015
Cl12 0.00000 0.00000 0.00090
Cl13 0.00099 0.00211 0.00019
Cl14 0.00058 0.00057 0.00007
Cl15 -0.00032 0.00038 0.00072
Cl16 -0.00010 0.00020 -0.00093
Cl17 0.00065 -0.00102 -0.00185
Cl18 -0.00001 0.00000 -0.00174
Cl19 -0.00076 0.00078 0.00018
Cl20 0.00416 -0.00861 0.00018
Cl21 -0.00011 0.00034 0.00002
Cl22 0.00032 0.00037 0.00072
Cl23 -0.00001 0.00000 -0.00160
Cl24 0.00078 -0.00121 0.00346
Cl25 -0.00058 0.00058 0.00007
Cl26 -0.00078 -0.00076 0.00018
Cl27 0.00077 -0.00105 -0.00094
Cl28 0.00015 0.00036 -0.00004
Cl29 0.00000 -0.00001 0.00004
Cl30 -0.00001 -0.00001 0.00034
Cl31 -0.00100 -0.00918 0.00017
Cl32 -0.00058 -0.00057 0.00007
Cl33 0.00032 -0.00038 0.00072
Cl34 0.00009 -0.00013 -0.00097
Cl35 0.00068 -0.00010 0.00390
Cl36 -0.00001 0.00000 -0.00174
Ca1 0.00006 -0.00002 0.00090
Ca2 -0.00001 -0.00002 -0.00115
Sr1 0.00000 0.00000 0.00010
Sr2 0.00000 0.00000 0.00007
Cs1 0.00000 0.00000 -0.00017
Cs2 -0.00060 -0.00143 -0.00216
Cs3 -0.00001 -0.00001 -0.00041
Cs4 0.00000 0.00000 -0.00136
Cs5 0.00044 0.00041 0.00225
Cs6 -0.00001 0.00000 0.00061
Cs7 0.00000 0.00000 -0.00017
Cs8 0.00047 0.00044 -0.00125
Cs9 0.00000 0.00000 -0.00044
Cs10 -0.00001 -0.00001 -0.00141
Cs11 -0.00046 -0.00128 0.00287
Cs12 -0.00001 0.00000 0.00061
Eu1 0.01704 -0.02897 -0.00008
Eu2 0.01328 -0.00823 -0.00072
Hg1 0.00000 -0.00005 -0.00078
Hg2 0.00000 0.00000 0.00268
Hg3 0.00007 -0.00001 -0.00324
Hg4 0.00000 0.00000 0.00267
Pb1 0.00000 0.00000 0.00019
Pb2 0.00000 0.00000 0.00028

Cl2 moved by 0.00000 0.00000 0.01500
Cl1 0.00077 -0.00077 0.00048
Cl2 -0.00101 -0.00100 -0.01571
Cl3 0.00019 0.00021 0.00070
Cl4 -0.00032 -0.00038 0.00110
Cl5 -0.00001 0.00000 -0.00042
Cl6 -0.00176 0.00117 0.00063
Cl7 0.00059 -0.00059 0.00067
Cl8 0.00077 0.00077 0.00049
Cl9 -0.00031 0.00049 -0.00061
Cl10 -0.00020 0.00015 0.00047
Cl11 -0.00001 -0.00001 0.00098
Cl12 0.00000 -0.00001 0.00179
Cl13 -0.00056 0.00059 -0.00246
Cl14 0.00059 0.00059 0.00067
Cl15 -0.00032 0.00038 0.00110
Cl16 -0.00054 -0.00021 -0.00064
Cl17 -0.00099 0.00146 0.00200
Cl18 -0.00001 0.00000 -0.00065
Cl19 -0.00077 0.00077 0.00048
Cl20 0.00057 0.00057 -0.00151
Cl21 -0.00008 -0.00010 0.00050
Cl22 0.00032 0.00038 0.00110
Cl23 -0.00001 0.00000 -0.00042
Cl24 0.00117 -0.00176 0.00063
Cl25 -0.00059 0.00058 0.00067
Cl26 -0.00077 -0.00077 0.00048
Cl27 0.00018 -0.00062 -0.00040
Cl28 0.00016 -0.00018 0.00047
Cl29 -0.00001 0.00000 0.00098
Cl30 -0.00002 0.00001 0.00179
Cl31 0.00058 -0.00057 -0.00246
Cl32 -0.00059 -0.00058 0.00067
Cl33 0.00032 -0.00038 0.00110
Cl34 0.00060 0.00027 -0.00065
Cl35 0.00146 -0.00099 0.00200
Cl36 -0.00001 0.00000 -0.00065
Ca1 -0.00008 0.00005 -0.00113
Ca2 0.00005 -0.00008 -0.00113
Sr1 0.00000 0.00000 -0.00133
Sr2 0.00000 0.00000 -0.00133
Cs1 0.00000 0.00000 -0.00070
Cs2 0.00180 0.00180 0.00547
Cs3 0.00000 0.00000 -0.00129
Cs4 0.00000 0.00000 -0.00189
Cs5 -0.00078 -0.00078 0.00185
Cs6 -0.00001 0.00000 -0.00008
Cs7 0.00000 0.00000 -0.00070
Cs8 0.00079 0.00079 0.00009
Cs9 -0.00001 -0.00001 -0.00125
Cs10 -0.00001 -0.00001 -0.00195
Cs11 -0.00133 -0.00132 0.00622
Cs12 -0.00001 0.00000 -0.00008
Eu1 0.00000 -0.00001 0.00479
Eu2 -0.00002 0.00000 0.00479
Hg1 -0.00009 0.00012 -0.00327
Hg2 0.00000 0.00000 0.00141
Hg3 0.00012 -0.00009 -0.00327
Hg4 0.00000 0.00000 0.00141
Pb1 0.00000 0.00000 -0.00117
Pb2 0.00000 0.00000 -0.00117

Cl2 moved by 0.00000 0.00000 -0.01500
Cl1 0.00078 -0.00077 -0.00013
Cl2 -0.00051 -0.00051 0.01603
Cl3 -0.00025 -0.00023 -0.00068
Cl4 -0.00032 -0.00038 0.00035
Cl5 -0.00001 0.00000 -0.00269
Cl6 0.00172 -0.00116 0.00039
Cl7 0.00057 -0.00057 -0.00050
Cl8 0.00078 0.00077 -0.00013
Cl9 -0.00053 0.00026 -0.00135
Cl10 0.00013 -0.00012 -0.00045
Cl11 -0.00001 0.00000 -0.00108
Cl12 -0.00002 0.00001 -0.00048
Cl13 -0.00057 0.00056 0.00281
Cl14 0.00057 0.00057 -0.00050
Cl15 -0.00032 0.00038 0.00035
Cl16 -0.00030 -0.00056 -0.00132
Cl17 0.00100 -0.00150 0.00126
Cl18 -0.00001 0.00000 -0.00278
Cl19 -0.00078 0.00077 -0.00013
Cl20 0.00056 0.00057 0.00185
Cl21 0.00014 0.00013 -0.00048
Cl22 0.00032 0.00038 0.00035
Cl23 -0.00001 0.00000 -0.00269
Cl24 -0.00116 0.00172 0.00038
Cl25 -0.00057 0.00057 -0.00050
Cl26 -0.00077 -0.00077 -0.00013
Cl27 0.00066 -0.00013 -0.00157
Cl28 -0.00010 0.00015 -0.00045
Cl29 0.00000 -0.00001 -0.00108
Cl30 0.00000 -0.00002 -0.00048
Cl31 0.00056 -0.00056 0.00281
Cl32 -0.00057 -0.00057 -0.00050
Cl33 0.00032 -0.00038 0.00035
Cl34 0.00024 0.00049 -0.00132
Cl35 -0.00150 0.00100 0.00125
Cl36 -0.00001 0.00000 -0.00278
Ca1 0.00008 -0.00005 0.00124
Ca2 -0.00006 0.00008 0.00124
Sr1 0.00000 0.00000 0.00147
Sr2 0.00000 0.00000 0.00147
Cs1 0.00000 0.00000 0.00034
Cs2 -0.00166 -0.00166 -0.00594
Cs3 -0.00001 -0.00001 0.00038
Cs4 -0.00001 -0.00001 -0.00085
Cs5 0.00077 0.00077 0.00104
Cs6 -0.00001 0.00000 0.00128
Cs7 0.00000 0.00000 0.00034
Cs8 -0.00080 -0.00080 -0.00084
Cs9 0.00000 0.00000 0.00033
Cs10 0.00000 0.00000 -0.00078
Cs11 0.00145 0.00145 -0.00360
Cs12 -0.00001 0.00000 0.00128
Eu1 -0.00013 0.00021 -0.00562
Eu2 0.00021 -0.00012 -0.00562
Hg1 0.00009 -0.00013 -0.00118
Hg2 0.00000 0.00000 0.00389
Hg3 -0.00013 0.00009 -0.00118
Hg4 0.00000 0.00000 0.00389
Pb1 0.00000 0.00000 0.00156
Pb2 0.00000 0.00000 0.00156

Cl3 moved by 0.01500 0.00000 0.00000
Cl1 0.00078 -0.00077 0.00018
Cl2 -0.00015 -0.00070 0.00040
Cl3 -0.05617 0.04099 0.00001
Cl4 -0.00030 -0.00036 0.00073
Cl5 -0.00001 0.00000 -0.00155
Cl6 0.00115 -0.00160 -0.00292
Cl7 0.00091 -0.00046 0.00022
Cl8 0.00077 0.00077 0.00018
Cl9 -0.00039 0.00035 -0.00098
Cl10 0.01362 0.00199 0.00001
Cl11 0.00114 -0.00160 0.00333
Cl12 -0.00001 0.00000 0.00064
Cl13 -0.00093 0.00044 0.00001
Cl14 0.00026 0.00072 -0.00003
Cl15 -0.00034 0.00039 0.00073
Cl16 -0.00045 -0.00040 -0.00098
Cl17 -0.00001 -0.00001 0.00181
Cl18 0.00000 -0.00001 -0.00158
Cl19 -0.00078 0.00077 0.00018
Cl20 0.00025 0.00071 0.00029
Cl21 0.00527 -0.00439 0.00001
Cl22 0.00030 0.00036 0.00073
Cl23 -0.00001 0.00000 -0.00157
Cl24 0.00124 -0.00160 0.00400
Cl25 -0.00095 0.00044 0.00025
Cl26 -0.00077 -0.00077 0.00018
Cl27 0.00039 -0.00036 -0.00098
Cl28 -0.00308 -0.00200 0.00001
Cl29 0.00124 -0.00160 -0.00350
Cl30 -0.00001 0.00000 0.00067
Cl31 0.00089 -0.00045 0.00004
Cl32 -0.00016 -0.00071 -0.00014
Cl33 0.00034 -0.00039 0.00073
Cl34 0.00045 0.00040 -0.00098
Cl35 0.00000 -0.00001 0.00146
Cl36 -0.00001 0.00000 -0.00185
Ca1 0.01613 -0.01581 0.00010
Ca2 0.01581 -0.01482 0.00000
Sr1 0.00001 -0.00004 -0.00104
Sr2 0.00004 -0.00005 0.00117
Cs1 0.00000 0.00000 -0.00018
Cs2 0.00069 0.00004 -0.00037
Cs3 0.00069 0.00004 -0.00048
Cs4 0.00000 0.00000 -0.00137
Cs5 -0.00001 0.00000 0.00148
Cs6 0.00000 0.00000 0.00062
Cs7 0.00000 0.00000 -0.00018
Cs8 0.00100 0.00025 -0.00073
Cs9 0.00100 0.00025 -0.00011
Cs10 -0.00001 0.00000 -0.00137
Cs11 0.00000 0.00000 0.00144
Cs12 -0.00001 0.00000 0.00058
Eu1 0.00004 -0.00005 -0.00156
Eu2 0.00000 -0.00004 0.00074
Hg1 0.00000 0.00000 -0.00229
Hg2 0.00000 0.00000 0.00261
Hg3 0.00000 0.00000 -0.00217
Hg4 0.00000 0.00000 0.00269
Pb1 0.00000 0.00000 0.00020
Pb2 0.00000 0.00000 0.00019

Cl3 moved by -0.01500 0.00000 0.00000
Cl1 0.00077 -0.00077 0.00018
Cl2 -0.00099 -0.00043 -0.00005
Cl3 0.05618 -0.04105 0.00001
Cl4 -0.00034 -0.00039 0.00072
Cl5 -0.00001 0.00000 -0.00158
Cl6 -0.00117 0.00158 0.00390
Cl7 0.00025 -0.00070 -0.00005
Cl8 0.00078 0.00077 0.00018
Cl9 -0.00045 0.00040 -0.00098
Cl10 -0.01369 -0.00197 0.00001
Cl11 -0.00117 0.00158 -0.00341
Cl12 -0.00001 0.00000 0.00067
Cl13 -0.00019 0.00070 0.00034
Cl14 0.00090 0.00043 0.00020
Cl15 -0.00030 0.00036 0.00073
Cl16 -0.00039 -0.00035 -0.00098
Cl17 0.00000 0.00000 0.00144
Cl18 -0.00001 0.00000 -0.00184
Cl19 -0.00077 0.00077 0.00018
Cl20 0.00089 0.00042 0.00006
Cl21 -0.00521 0.00442 0.00001
Cl22 0.00034 0.00039 0.00072
Cl23 -0.00001 0.00000 -0.00156
Cl24 -0.00124 0.00160 -0.00302
Cl25 -0.00021 0.00071 -0.00008
Cl26 -0.00077 -0.00077 0.00018
Cl27 0.00045 -0.00040 -0.00098
Cl28 0.00314 0.00197 0.00001
Cl29 -0.00124 0.00160 0.00342
Cl30 -0.00001 0.00000 0.00064
Cl31 0.00024 -0.00069 0.00030
Cl32 -0.00100 -0.00045 0.00031
Cl33 0.00030 -0.00036 0.00073
Cl34 0.00039 0.00035 -0.00098
Cl35 -0.00001 0.00000 0.00181
Cl36 0.00000 0.00000 -0.00157
Ca1 -0.01528 0.01474 0.00000
Ca2 -0.01673 0.01591 0.00011
Sr1 -0.00001 0.00004 0.00118
Sr2 -0.00004 0.00005 -0.00103
Cs1 0.00000 0.00000 -0.00018
Cs2 -0.00075 -0.00008 -0.00046
Cs3 -0.00075 -0.00008 -0.00038
Cs4 -0.00001 0.00000 -0.00137
Cs5 0.00000 0.00000 0.00144
Cs6 -0.00001 -0.00001 0.00057
Cs7 0.00000 0.00000 -0.00018
Cs8 -0.00097 -0.00022 -0.00010
Cs9 -0.00097 -0.00022 -0.00075
Cs10 -0.00001 0.00000 -0.00137
Cs11 -0.00001 -0.00001 0.00148
Cs12 0.00000 0.00000 0.00061
Eu1 -0.00005 0.00004 0.00073
Eu2 -0.00001 0.00003 -0.00156
Hg1 0.00000 0.00000 -0.00216
Hg2 0.00000 0.00000 0.00269
Hg3 0.00000 0.00000 -0.00228
Hg4 0.00000 0.00000 0.00261
Pb1 0.00000 0.00000 0.00020
Pb2 0.00000 0.00000 0.00020

Cl3 moved by 0.00000 0.01500 0.00000
Cl1 0.00077 -0.00077 0.00018
Cl2 -0.00069 -0.00015 0.00040
Cl3 0.04097 -0.05616 0.00001
Cl4 -0.00033 -0.00039 0.00073
Cl5 -0.00001 0.00000 -0.00157
Cl6 -0.00160 0.00124 0.00400
Cl7 0.00045 -0.00095 0.00025
Cl8 0.00078 0.00077 0.00018
Cl9 -0.00044 0.00041 -0.00098
Cl10 -0.00201 -0.00309 0.00001
Cl11 -0.00160 0.00124 -0.00350
Cl12 -0.00001 0.00000 0.00067
Cl13 -0.00045 0.00089 0.00004
Cl14 0.00072 0.00026 -0.00003
Cl15 -0.00031 0.00036 0.00072
Cl16 -0.00039 -0.00035 -0.00098
Cl17 -0.00001 0.00000 0.00145
Cl18 -0.00001 -0.00001 -0.00185
Cl19 -0.00077 0.00077 0.00018
Cl20 0.00071 0.00025 0.00029
Cl21 -0.00438 0.00526 0.00001
Cl22 0.00033 0.00039 0.00073
Cl23 -0.00001 0.00000 -0.00155
Cl24 -0.00160 0.00115 -0.00292
Cl25 -0.00046 0.00090 0.00022
Cl26 -0.00078 -0.00077 0.00018
Cl27 0.00044 -0.00041 -0.00098
Cl28 0.00201 0.01364 0.00001
Cl29 -0.00160 0.00115 0.00333
Cl30 -0.00001 0.00000 0.00064
Cl31 0.00043 -0.00094 0.00001
Cl32 -0.00071 -0.00016 -0.00014
Cl33 0.00031 -0.00036 0.00072
Cl34 0.00039 0.00035 -0.00098
Cl35 -0.00001 -0.00001 0.00181
Cl36 -0.00001 0.00000 -0.00158
Ca1 -0.01482 0.01581 0.00000
Ca2 -0.01581 0.01613 0.00010
Sr1 -0.00005 0.00004 0.00118
Sr2 -0.00004 0.00001 -0.00103
Cs1 0.00000 0.00000 -0.00018
Cs2 0.00004 0.00069 -0.00037
Cs3 0.00004 0.00069 -0.00048
Cs4 -0.00001 0.00000 -0.00137
Cs5 -0.00001 -0.00001 0.00148
Cs6 0.00000 0.00000 0.00062
Cs7 0.00000 0.00000 -0.00018
Cs8 0.00025 0.00100 -0.00074
Cs9 0.00025 0.00100 -0.00011
Cs10 -0.00001 0.00000 -0.00137
Cs11 0.00000 0.00000 0.00144
Cs12 -0.00001 -0.00001 0.00058
Eu1 -0.00005 0.00000 0.00074
Eu2 -0.00006 0.00004 -0.00156
Hg1 0.00000 0.00000 -0.00216
Hg2 0.00000 0.00000 0.00269
Hg3 0.00000 0.00000 -0.00228
Hg4 0.00000 0.00000 0.00261
Pb1 0.00000 0.00000 0.00020
Pb2 0.00000 0.00000 0.00020

Cl3 moved by 0.00000 -0.01500 0.00000
Cl1 0.00078 -0.00077 0.00018
Cl2 -0.00044 -0.00099 -0.00005
Cl3 -0.04106 0.05619 0.00001
Cl4 -0.00031 -0.00036 0.00072
Cl5 -0.00001 0.00000 -0.00155
Cl6 0.00159 -0.00124 -0.00302
Cl7 0.00071 -0.00021 -0.00009
Cl8 0.00077 0.00077 0.00018
Cl9 -0.00039 0.00035 -0.00099
Cl10 0.00195 0.00312 0.00001
Cl11 0.00159 -0.00124 0.00342
Cl12 -0.00001 0.00000 0.00064
Cl13 -0.00068 0.00024 0.00031
Cl14 0.00044 0.00090 0.00020
Cl15 -0.00033 0.00039 0.00072
Cl16 -0.00044 -0.00041 -0.00098
Cl17 -0.00001 -0.00001 0.00181
Cl18 -0.00001 0.00000 -0.00158
Cl19 -0.00078 0.00077 0.00018
Cl20 0.00042 0.00089 0.00006
Cl21 0.00444 -0.00523 0.00001
Cl22 0.00031 0.00036 0.00072
Cl23 -0.00001 0.00000 -0.00157
Cl24 0.00158 -0.00117 0.00391
Cl25 -0.00070 0.00025 -0.00005
Cl26 -0.00077 -0.00077 0.00018
Cl27 0.00039 -0.00035 -0.00099
Cl28 -0.00196 -0.01367 0.00001
Cl29 0.00158 -0.00117 -0.00341
Cl30 -0.00001 0.00000 0.00067
Cl31 0.00070 -0.00020 0.00034
Cl32 -0.00045 -0.00099 0.00030
Cl33 0.00033 -0.00039 0.00072
Cl34 0.00045 0.00041 -0.00098
Cl35 -0.00001 0.00000 0.00145
Cl36 0.00000 -0.00001 -0.00185
Ca1 0.01591 -0.01673 0.00010
Ca2 0.01474 -0.01528 0.00000
Sr1 0.00005 -0.00004 -0.00104
Sr2 0.00004 -0.00001 0.00117
Cs1 -0.00001 0.00000 -0.00018
Cs2 -0.00009 -0.00075 -0.00046
Cs3 -0.00008 -0.00075 -0.00039
Cs4 -0.00001 0.00000 -0.00137
Cs5 -0.00001 0.00000 0.00143
Cs6 -0.00001 -0.00001 0.00058
Cs7 0.00000 0.00000 -0.00018
Cs8 -0.00022 -0.00096 -0.00009
Cs9 -0.00022 -0.00096 -0.00075
Cs10 -0.00001 0.00000 -0.00137
Cs11 -0.00001 -0.00001 0.00147
Cs12 -0.00001 0.00000 0.00062
Eu1 0.00003 -0.00001 -0.00155
Eu2 0.00004 -0.00005 0.00074
Hg1 0.00000 0.00000 -0.00227
Hg2 0.00000 0.00000 0.00261
Hg3 0.00000 0.00000 -0.00216
Hg4 0.00000 0.00000 0.00269
Pb1 0.00000 0.00000 0.00020
Pb2 0.00000 0.00000 0.00020

Cl3 moved by 0.00000 0.00000 0.01500
Cl1 0.00078 -0.00077 0.00048
Cl2 -0.00054 -0.00054 0.00086
Cl3 -0.00004 -0.00002 -0.01709
Cl4 -0.00032 -0.00037 0.00110
Cl5 -0.00001 0.00000 -0.00043
Cl6 -0.00219 0.00221 0.00152
Cl7 0.00058 -0.00062 0.00060
Cl8 0.00078 0.00077 0.00048
Cl9 -0.00042 0.00038 -0.00062
Cl10 -0.00003 0.00001 -0.00267
Cl11 0.00222 -0.00227 0.00095
Cl12 -0.00001 0.00000 0.00179
Cl13 -0.00052 0.00056 0.00064
Cl14 0.00057 0.00056 0.00063
Cl15 -0.00032 0.00038 0.00110
Cl16 -0.00042 -0.00038 -0.00062
Cl17 -0.00001 0.00000 0.00261
Cl18 -0.00001 0.00000 -0.00067
Cl19 -0.00077 0.00077 0.00048
Cl20 0.00058 0.00058 0.00067
Cl21 0.00003 0.00002 -0.00179
Cl22 0.00032 0.00037 0.00110
Cl23 -0.00001 0.00000 -0.00043
Cl24 0.00221 -0.00219 0.00152
Cl25 -0.00062 0.00058 0.00060
Cl26 -0.00077 -0.00077 0.00048
Cl27 0.00042 -0.00038 -0.00062
Cl28 0.00003 -0.00002 -0.00267
Cl29 -0.00227 0.00223 0.00095
Cl30 -0.00001 0.00000 0.00179
Cl31 0.00056 -0.00052 0.00064
Cl32 -0.00060 -0.00060 0.00082
Cl33 0.00032 -0.00038 0.00110
Cl34 0.00042 0.00038 -0.00062
Cl35 -0.00001 0.00000 0.00261
Cl36 -0.00001 -0.00001 -0.00067
Ca1 -0.00006 0.00005 0.00628
Ca2 0.00005 -0.00006 0.00628
Sr1 0.00006 -0.00005 -0.00132
Sr2 -0.00005 0.00006 -0.00132
Cs1 0.00000 0.00000 -0.00070
Cs2 0.00017 0.00017 0.00150
Cs3 -0.00024 -0.00024 0.00149
Cs4 -0.00001 0.00000 -0.00188
Cs5 -0.00001 -0.00001 0.00082
Cs6 -0.00001 -0.00001 -0.00009
Cs7 0.00000 0.00000 -0.00070
Cs8 -0.00043 -0.00043 0.00185
Cs9 0.00049 0.00049 0.00185
Cs10 -0.00001 0.00000 -0.00188
Cs11 0.00000 0.00000 0.00081
Cs12 0.00000 0.00000 -0.00008
Eu1 0.00004 -0.00006 -0.00175
Eu2 -0.00006 0.00004 -0.00175
Hg1 0.00000 0.00000 -0.00344
Hg2 0.00000 0.00000 0.00142
Hg3 0.00000 0.00000 -0.00344
Hg4 0.00000 0.00000 0.00142
Pb1 0.00000 0.00000 -0.00116
Pb2 0.00000 0.00000 -0.00116

Cl3 moved by 0.00000 0.00000 -0.01500
Cl1 0.00077 -0.00077 -0.00012
Cl2 -0.00059 -0.00059 -0.00052
Cl3 -0.00004 -0.00003 0.01711
Cl4 -0.00032 -0.00038 0.00035
Cl5 -0.00001 0.00000 -0.00268
Cl6 0.00222 -0.00227 -0.00054
Cl7 0.00058 -0.00053 -0.00043
Cl8 0.00078 0.00077 -0.00012
Cl9 -0.00042 0.00038 -0.00135
Cl10 -0.00003 0.00001 0.00268
Cl11 -0.00219 0.00222 -0.00103
Cl12 -0.00001 0.00000 -0.00048
Cl13 -0.00061 0.00058 -0.00029
Cl14 0.00060 0.00059 -0.00046
Cl15 -0.00032 0.00038 0.00035
Cl16 -0.00042 -0.00038 -0.00134
Cl17 -0.00001 -0.00001 0.00065
Cl18 0.00000 -0.00001 -0.00275
Cl19 -0.00077 0.00077 -0.00012
Cl20 0.00056 0.00055 -0.00032
Cl21 0.00003 0.00002 0.00180
Cl22 0.00032 0.00038 0.00035
Cl23 -0.00001 0.00000 -0.00268
Cl24 -0.00227 0.00222 -0.00054
Cl25 -0.00054 0.00057 -0.00043
Cl26 -0.00077 -0.00077 -0.00012
Cl27 0.00042 -0.00038 -0.00134
Cl28 0.00003 -0.00002 0.00268
Cl29 0.00222 -0.00219 -0.00103
Cl30 -0.00001 0.00000 -0.00048
Cl31 0.00057 -0.00062 -0.00029
Cl32 -0.00056 -0.00056 -0.00065
Cl33 0.00032 -0.00038 0.00035
Cl34 0.00042 0.00038 -0.00134
Cl35 -0.00001 0.00000 0.00066
Cl36 -0.00001 0.00000 -0.00275
Ca1 -0.00010 0.00009 -0.00618
Ca2 0.00009 -0.00009 -0.00618
Sr1 -0.00006 0.00005 0.00147
Sr2 0.00005 -0.00006 0.00147
Cs1 0.00000 0.00000 0.00034
Cs2 -0.00024 -0.00024 -0.00236
Cs3 0.00017 0.00017 -0.00233
Cs4 -0.00001 0.00000 -0.00085
Cs5 0.00000 0.00000 0.00209
Cs6 0.00000 0.00000 0.00129
Cs7 0.00000 0.00000 0.00034
Cs8 0.00049 0.00049 -0.00272
Cs9 -0.00043 -0.00043 -0.00268
Cs10 -0.00001 0.00000 -0.00085
Cs11 -0.00001 -0.00001 0.00210
Cs12 -0.00001 -0.00001 0.00128
Eu1 -0.00005 0.00005 0.00092
Eu2 0.00005 -0.00005 0.00092
Hg1 0.00000 0.00000 -0.00101
Hg2 0.00000 0.00000 0.00389
Hg3 0.00000 0.00000 -0.00101
Hg4 0.00000 0.00000 0.00389
Pb1 0.00000 0.00000 0.00155
Pb2 0.00000 0.00000 0.00155

Cl4 moved by 0.01500 0.00000 0.00000
Cl1 0.00150 -0.00035 0.00041
Cl2 -0.00056 -0.00057 0.00018
Cl3 -0.00001 -0.00003 0.00001
Cl4 -0.03872 -0.02108 0.00058
Cl5 0.00224 0.00269 0.00763
Cl6 -0.00001 0.00000 0.00052
Cl7 0.00011 -0.00086 0.00020
Cl8 0.00009 0.00123 0.00000
Cl9 -0.00063 0.00059 -0.00097
Cl10 -0.00005 0.00000 0.00001
Cl11 -0.00001 0.00000 0.00022
Cl12 -0.00001 0.00000 0.00199
Cl13 -0.00057 0.00056 0.00018
Cl14 0.00107 0.00028 -0.00003
Cl15 0.02029 -0.00856 0.00072
Cl16 -0.00020 -0.00017 -0.00097
Cl17 -0.00001 0.00000 0.00151
Cl18 0.00226 0.00264 0.00645
Cl19 -0.00147 0.00025 0.00028
Cl20 0.00056 0.00057 0.00018
Cl21 0.00001 0.00003 0.00001
Cl22 -0.00452 -0.00512 0.00073
Cl23 0.00222 0.00261 -0.01035
Cl24 -0.00001 -0.00001 0.00050
Cl25 0.00006 0.00090 0.00033
Cl26 -0.00013 -0.00121 0.00006
Cl27 0.00063 -0.00059 -0.00097
Cl28 0.00005 0.00000 0.00001
Cl29 0.00000 0.00000 -0.00031
Cl30 0.00000 0.00000 -0.00068
Cl31 0.00057 -0.00056 0.00018
Cl32 -0.00113 -0.00027 -0.00010
Cl33 -0.00725 0.00856 0.00072
Cl34 0.00020 0.00017 -0.00097
Cl35 -0.00001 0.00000 0.00175
Cl36 0.00227 0.00270 -0.01026
Ca1 0.00000 0.00000 -0.00001
Ca2 0.00000 0.00000 0.00011
Sr1 0.00011 0.00011 -0.00166
Sr2 0.00005 0.00012 0.00183
Cs1 0.00122 -0.00101 -0.00117
Cs2 -0.00001 -0.00001 -0.00039
Cs3 -0.00001 -0.00001 -0.00044
Cs4 -0.00001 0.00000 -0.00135
Cs5 -0.00001 0.00000 0.00145
Cs6 0.00131 -0.00108 -0.00055
Cs7 0.00123 -0.00105 0.00093
Cs8 -0.00001 0.00000 -0.00039
Cs9 0.00000 -0.00001 -0.00049
Cs10 0.00000 -0.00001 -0.00139
Cs11 -0.00001 0.00000 0.00145
Cs12 0.00119 -0.00101 0.00160
Eu1 -0.00001 0.00000 -0.00040
Eu2 -0.00001 0.00000 -0.00044
Hg1 0.00000 0.00000 -0.00263
Hg2 0.00725 0.00894 0.00309
Hg3 0.00000 0.00000 -0.00182
Hg4 0.00843 0.01016 0.00220
Pb1 0.00016 0.00019 -0.00211
Pb2 0.00011 0.00016 0.00251

Cl4 moved by -0.01500 0.00000 0.00000
Cl1 0.00005 -0.00119 -0.00006
Cl2 -0.00057 -0.00056 0.00018
Cl3 -0.00005 0.00000 0.00001
Cl4 0.03806 0.02031 0.00087
Cl5 -0.00225 -0.00265 -0.01056
Cl6 -0.00001 -0.00001 0.00049
Cl7 0.00105 -0.00030 -0.00004
Cl8 0.00146 0.00032 0.00035
Cl9 -0.00020 0.00017 -0.00098
Cl10 -0.00001 0.00003 0.00001
Cl11 -0.00001 -0.00001 -0.00032
Cl12 -0.00001 -0.00001 -0.00069
Cl13 -0.00056 0.00057 0.00018
Cl14 0.00009 0.00087 0.00020
Cl15 -0.02093 0.00931 0.00073
Cl16 -0.00064 -0.00059 -0.00098
Cl17 -0.00001 0.00000 0.00176
Cl18 -0.00227 -0.00269 -0.01007
Cl19 -0.00008 0.00129 0.00007
Cl20 0.00057 0.00056 0.00018
Cl21 0.00005 0.00000 0.00001
Cl22 0.00516 0.00587 0.00072
Cl23 -0.00223 -0.00266 0.00742
Cl24 -0.00001 -0.00001 0.00052
Cl25 -0.00121 0.00026 -0.00017
Cl26 -0.00141 -0.00033 0.00028
Cl27 0.00020 -0.00017 -0.00098
Cl28 0.00001 -0.00003 0.00001
Cl29 -0.00002 -0.00001 0.00021
Cl30 -0.00001 -0.00001 0.00199
Cl31 0.00056 -0.00057 0.00018
Cl32 -0.00003 -0.00088 0.00026
Cl33 0.00789 -0.00931 0.00073
Cl34 0.00063 0.00059 -0.00098
Cl35 -0.00001 0.00000 0.00151
Cl36 -0.00229 -0.00267 0.00664
Ca1 0.00000 0.00000 0.00012
Ca2 0.00000 0.00000 -0.00001
Sr1 -0.00011 -0.00011 0.00181
Sr2 -0.00005 -0.00011 -0.00168
Cs1 -0.00129 0.00106 0.00091
Cs2 -0.00001 0.00000 -0.00039
Cs3 0.00000 0.00000 -0.00048
Cs4 0.00000 0.00000 -0.00139
Cs5 -0.00001 0.00000 0.00146
Cs6 -0.00125 0.00101 0.00164
Cs7 -0.00118 0.00099 -0.00119
Cs8 -0.00001 0.00000 -0.00039
Cs9 -0.00001 0.00000 -0.00043
Cs10 -0.00001 0.00000 -0.00135
Cs11 -0.00001 0.00000 0.00146
Cs12 -0.00126 0.00106 -0.00052
Eu1 -0.00001 0.00000 -0.00042
Eu2 -0.00001 0.00000 -0.00039
Hg1 0.00000 0.00000 -0.00181
Hg2 -0.00797 -0.00975 0.00222
Hg3 0.00000 0.00000 -0.00263
Hg4 -0.00769 -0.00933 0.00311
Pb1 -0.00016 -0.00019 0.00249
Pb2 -0.00011 -0.00016 -0.00212

Cl4 moved by 0.00000 0.01500 0.00000
Cl1 0.00119 -0.00004 -0.00007
Cl2 -0.00056 -0.00057 0.00017
Cl3 -0.00001 -0.00003 0.00001
Cl4 -0.02103 -0.03878 0.00088
Cl5 0.00268 0.00223 0.00763
Cl6 -0.00001 -0.00001 0.00051
Cl7 0.00030 -0.00104 -0.00002
Cl8 0.00033 0.00141 0.00028
Cl9 -0.00063 0.00059 -0.00098
Cl10 -0.00004 0.00000 0.00001
Cl11 0.00000 0.00000 0.00022
Cl12 0.00000 0.00000 0.00199
Cl13 -0.00057 0.00056 0.00017
Cl14 0.00088 0.00002 0.00027
Cl15 0.00862 -0.00719 0.00072
Cl16 -0.00021 -0.00016 -0.00098
Cl17 -0.00001 0.00000 0.00151
Cl18 0.00263 0.00226 0.00645
Cl19 -0.00129 0.00008 0.00006
Cl20 0.00056 0.00057 0.00017
Cl21 0.00001 0.00003 0.00001
Cl22 -0.00517 -0.00446 0.00072
Cl23 0.00261 0.00223 -0.01036
Cl24 -0.00001 -0.00001 0.00048
Cl25 -0.00025 0.00121 -0.00016
Cl26 -0.00031 -0.00145 0.00035
Cl27 0.00063 -0.00059 -0.00098
Cl28 0.00004 0.00000 0.00001
Cl29 0.00000 -0.00001 -0.00031
Cl30 0.00000 0.00000 -0.00068
Cl31 0.00057 -0.00057 0.00017
Cl32 -0.00087 -0.00008 0.00021
Cl33 -0.00862 0.02024 0.00072
Cl34 0.00021 0.00016 -0.00098
Cl35 -0.00001 0.00000 0.00176
Cl36 0.00271 0.00227 -0.01027
Ca1 0.00000 0.00000 -0.00001
Ca2 0.00000 0.00000 0.00011
Sr1 0.00011 0.00005 -0.00167
Sr2 0.00012 0.00011 0.00182
Cs1 -0.00107 0.00129 0.00096
Cs2 -0.00001 0.00000 -0.00039
Cs3 -0.00001 -0.00001 -0.00049
Cs4 -0.00001 -0.00001 -0.00138
Cs5 -0.00001 0.00000 0.00145
Cs6 -0.00101 0.00123 0.00160
Cs7 -0.00098 0.00116 -0.00114
Cs8 -0.00001 0.00000 -0.00039
Cs9 -0.00001 0.00000 -0.00044
Cs10 -0.00001 0.00000 -0.00134
Cs11 -0.00001 0.00000 0.00145
Cs12 -0.00108 0.00126 -0.00056
Eu1 -0.00001 -0.00001 -0.00040
Eu2 -0.00001 0.00000 -0.00043
Hg1 0.00000 0.00000 -0.00263
Hg2 0.00895 0.00727 0.00310
Hg3 0.00000 0.00000 -0.00181
Hg4 0.01015 0.00841 0.00221
Pb1 0.00016 0.00011 -0.00214
Pb2 0.00019 0.00016 0.00247

Cl4 moved by 0.00000 -0.01500 0.00000
Cl1 0.00035 -0.00150 0.00042
Cl2 -0.00057 -0.00056 0.00018
Cl3 -0.00004 0.00000 0.00001
Cl4 0.02036 0.03801 0.00058
Cl5 -0.00265 -0.00224 -0.01055
Cl6 -0.00001 -0.00001 0.00050
Cl7 0.00086 -0.00011 0.00020
Cl8 0.00122 0.00013 0.00007
Cl9 -0.00021 0.00016 -0.00098
Cl10 -0.00002 0.00003 0.00001
Cl11 -0.00001 -0.00001 -0.00032
Cl12 -0.00001 -0.00001 -0.00069
Cl13 -0.00056 0.00057 0.00018
Cl14 0.00028 0.00113 -0.00010
Cl15 -0.00926 0.00795 0.00072
Cl16 -0.00063 -0.00060 -0.00098
Cl17 -0.00001 0.00000 0.00175
Cl18 -0.00269 -0.00227 -0.01006
Cl19 -0.00026 0.00146 0.00029
Cl20 0.00057 0.00056 0.00018
Cl21 0.00004 0.00000 0.00001
Cl22 0.00581 0.00521 0.00073
Cl23 -0.00267 -0.00224 0.00743
Cl24 -0.00001 -0.00001 0.00052
Cl25 -0.00090 -0.00006 0.00033
Cl26 -0.00123 -0.00009 0.00001
Cl27 0.00021 -0.00016 -0.00098
Cl28 0.00001 -0.00003 0.00001
Cl29 -0.00001 0.00000 0.00021
Cl30 -0.00001 -0.00001 0.00199
Cl31 0.00056 -0.00057 0.00018
Cl32 -0.00029 -0.00106 -0.00004
Cl33 0.00926 -0.02099 0.00073
Cl34 0.00063 0.00059 -0.00098
Cl35 -0.00001 0.00000 0.00151
Cl36 -0.00268 -0.00228 0.00666
Ca1 0.00000 0.00000 0.00011
Ca2 0.00000 0.00000 -0.00001
Sr1 -0.00012 -0.00005 0.00182
Sr2 -0.00011 -0.00011 -0.00167
Cs1 0.00101 -0.00124 -0.00122
Cs2 -0.00001 0.00000 -0.00039
Cs3 -0.00001 0.00000 -0.00044
Cs4 -0.00001 0.00000 -0.00135
Cs5 -0.00001 0.00000 0.00146
Cs6 0.00106 -0.00130 -0.00050
Cs7 0.00103 -0.00122 0.00088
Cs8 -0.00001 0.00000 -0.00039
Cs9 0.00000 -0.00001 -0.00049
Cs10 0.00000 -0.00001 -0.00139
Cs11 -0.00001 0.00000 0.00146
Cs12 0.00101 -0.00121 0.00165
Eu1 -0.00001 -0.00001 -0.00043
Eu2 -0.00001 0.00000 -0.00039
Hg1 0.00000 0.00000 -0.00182
Hg2 -0.00976 -0.00798 0.00220
Hg3 0.00000 0.00000 -0.00263
Hg4 -0.00932 -0.00768 0.00309
Pb1 -0.00016 -0.00011 0.00252
Pb2 -0.00019 -0.00016 -0.00210

Cl4 moved by 0.00000 0.00000 0.01500
Cl1 0.00084 -0.00083 0.00065
Cl2 -0.00056 -0.00056 0.00055
Cl3 -0.00003 -0.00001 0.00038
Cl4 -0.00046 -0.00023 -0.01846
Cl5 0.00214 0.00211 0.00036
Cl6 -0.00001 -0.00001 0.00129
Cl7 0.00059 -0.00058 0.00048
Cl8 0.00082 0.00081 0.00041
Cl9 -0.00042 0.00038 -0.00071
Cl10 -0.00003 0.00001 0.00038
Cl11 -0.00001 -0.00001 0.00067
Cl12 0.00000 0.00000 0.00142
Cl13 -0.00056 0.00056 0.00055
Cl14 0.00058 0.00053 0.00044
Cl15 -0.00032 0.00038 -0.00143
Cl16 -0.00042 -0.00038 -0.00071
Cl17 -0.00001 0.00000 0.00235
Cl18 0.00212 0.00212 -0.00020
Cl19 -0.00076 0.00076 0.00036
Cl20 0.00056 0.00056 0.00055
Cl21 0.00003 0.00001 0.00038
Cl22 0.00031 0.00038 -0.00110
Cl23 -0.00209 -0.00212 0.00028
Cl24 -0.00001 -0.00001 0.00128
Cl25 -0.00055 0.00054 0.00069
Cl26 -0.00080 -0.00082 0.00041
Cl27 0.00042 -0.00038 -0.00071
Cl28 0.00003 -0.00002 0.00038
Cl29 0.00000 0.00000 0.00068
Cl30 -0.00001 -0.00001 0.00141
Cl31 0.00056 -0.00056 0.00055
Cl32 -0.00053 -0.00057 0.00044
Cl33 0.00032 -0.00038 -0.00143
Cl34 0.00042 0.00038 -0.00070
Cl35 -0.00001 0.00000 0.00235
Cl36 -0.00217 -0.00216 -0.00012
Ca1 0.00000 0.00000 -0.00093
Ca2 0.00000 0.00000 -0.00093
Sr1 0.00005 0.00006 -0.00078
Sr2 -0.00006 -0.00005 -0.00079
Cs1 -0.00125 0.00124 0.00292
Cs2 -0.00001 0.00000 -0.00093
Cs3 -0.00001 0.00000 -0.00103
Cs4 -0.00001 0.00000 -0.00178
Cs5 -0.00001 0.00000 0.00099
Cs6 -0.00118 0.00117 0.00362
Cs7 0.00123 -0.00124 0.00287
Cs8 -0.00001 0.00000 -0.00093
Cs9 0.00000 -0.00001 -0.00105
Cs10 0.00000 -0.00001 -0.00180
Cs11 -0.00001 0.00000 0.00099
Cs12 0.00118 -0.00119 0.00361
Eu1 -0.00001 -0.00001 -0.00138
Eu2 -0.00001 0.00000 -0.00138
Hg1 0.00000 0.00000 -0.00310
Hg2 0.00009 0.00010 0.00595
Hg3 0.00000 0.00000 -0.00309
Hg4 -0.00010 -0.00009 0.00593
Pb1 0.00009 0.00012 -0.00074
Pb2 -0.00012 -0.00009 -0.00073

Cl4 moved by 0.00000 0.00000 -0.01500
Cl1 0.00071 -0.00071 -0.00029
Cl2 -0.00058 -0.00057 -0.00020
Cl3 -0.00003 -0.00002 -0.00036
Cl4 -0.00018 -0.00052 0.01991
Cl5 -0.00211 -0.00208 -0.00346
Cl6 -0.00001 -0.00001 -0.00027
Cl7 0.00058 -0.00058 -0.00031
Cl8 0.00073 0.00074 -0.00006
Cl9 -0.00042 0.00038 -0.00124
Cl10 -0.00003 0.00001 -0.00036
Cl11 -0.00001 0.00000 -0.00078
Cl12 -0.00001 -0.00001 -0.00012
Cl13 -0.00057 0.00058 -0.00020
Cl14 0.00059 0.00062 -0.00028
Cl15 -0.00032 0.00038 0.00288
Cl16 -0.00042 -0.00038 -0.00125
Cl17 -0.00001 -0.00001 0.00091
Cl18 -0.00217 -0.00218 -0.00324
Cl19 -0.00078 0.00079 -0.00001
Cl20 0.00058 0.00057 -0.00020
Cl21 0.00003 0.00002 -0.00036
Cl22 0.00033 0.00037 0.00255
Cl23 0.00204 0.00207 -0.00338
Cl24 -0.00001 -0.00001 -0.00027
Cl25 -0.00061 0.00061 -0.00053
Cl26 -0.00074 -0.00072 -0.00006
Cl27 0.00042 -0.00038 -0.00124
Cl28 0.00003 -0.00001 -0.00036
Cl29 -0.00001 -0.00001 -0.00078
Cl30 0.00000 0.00000 -0.00011
Cl31 0.00057 -0.00058 -0.00020
Cl32 -0.00063 -0.00058 -0.00028
Cl33 0.00032 -0.00037 0.00288
Cl34 0.00042 0.00038 -0.00126
Cl35 -0.00001 0.00000 0.00091
Cl36 0.00220 0.00220 -0.00332
Ca1 0.00000 0.00000 0.00103
Ca2 0.00000 0.00000 0.00103
Sr1 -0.00005 -0.00006 0.00093
Sr2 0.00006 0.00005 0.00094
Cs1 0.00115 -0.00116 -0.00319
Cs2 -0.00001 0.00000 0.00016
Cs3 0.00000 -0.00001 0.00011
Cs4 0.00000 -0.00001 -0.00096
Cs5 -0.00001 0.00000 0.00191
Cs6 0.00125 -0.00126 -0.00252
Cs7 -0.00115 0.00114 -0.00314
Cs8 -0.00001 0.00000 0.00016
Cs9 -0.00001 0.00000 0.00013
Cs10 -0.00001 0.00000 -0.00094
Cs11 -0.00001 0.00000 0.00191
Cs12 -0.00128 0.00127 -0.00251
Eu1 -0.00001 0.00000 0.00055
Eu2 -0.00001 0.00000 0.00056
Hg1 -0.00001 0.00000 -0.00133
Hg2 0.00005 0.00005 -0.00064
Hg3 0.00000 0.00000 -0.00132
Hg4 -0.00005 -0.00005 -0.00062
Pb1 -0.00009 -0.00012 0.00112
Pb2 0.00012 0.00009 0.00111

Cl5 moved by 0.00339 0.00000 0.01461
Cl1 0.00308 0.00291 -0.00123
Cl2 -0.00052 -0.00057 0.00129
Cl3 -0.00002 -0.00002 0.00111
Cl4 0.00895 0.00898 0.00304
Cl5 -0.00242 -0.00001 -0.08224
Cl6 -0.00001 -0.00001 0.00283
Cl7 0.00032 -0.00085 0.00131
Cl8 -0.00277 0.00298 -0.00173
Cl9 -0.00173 0.00169 -0.00026
Cl10 -0.00004 0.00001 0.00111
Cl11 -0.00001 -0.00001 0.00235
Cl12 0.00001 0.00000 0.01587
Cl13 -0.00057 0.00052 0.00129
Cl14 0.00086 0.00032 0.00132
Cl15 -0.00841 0.00838 0.00204
Cl16 0.00088 0.00092 -0.00027
Cl17 -0.00001 0.00000 0.00295
Cl18 0.00010 -0.00001 0.00521
Cl19 -0.00305 -0.00281 -0.00163
Cl20 0.00052 0.00057 0.00129
Cl21 0.00002 0.00002 0.00111
Cl22 -0.00796 -0.00781 0.00211
Cl23 0.00008 0.00000 -0.01633
Cl24 -0.00001 -0.00001 0.00277
Cl25 -0.00032 0.00085 0.00132
Cl26 0.00295 -0.00314 -0.00113
Cl27 0.00173 -0.00169 -0.00026
Cl28 0.00004 -0.00001 0.00111
Cl29 -0.00001 -0.00001 0.00199
Cl30 0.00002 -0.00002 -0.00308
Cl31 0.00057 -0.00052 0.00129
Cl32 -0.00086 -0.00032 0.00131
Cl33 0.00939 -0.00954 0.00295
Cl34 -0.00088 -0.00092 -0.00027
Cl35 -0.00001 0.00000 0.00452
Cl36 -0.00010 -0.00001 -0.00920
Ca1 0.00000 0.00000 -0.00289
Ca2 0.00000 0.00000 -0.00280
Sr1 0.00000 0.00000 -0.00393
Sr2 0.00000 0.00000 -0.00178
Cs1 0.00016 -0.00004 0.00695
Cs2 -0.00001 0.00000 -0.00199
Cs3 -0.00001 0.00000 -0.00212
Cs4 -0.00003 -0.00002 -0.00151
Cs5 -0.00001 0.00000 0.00013
Cs6 0.00007 0.00000 -0.00095
Cs7 0.00032 -0.00002 0.00695
Cs8 -0.00001 0.00000 -0.00199
Cs9 -0.00001 0.00000 -0.00212
Cs10 0.00002 -0.00001 -0.00151
Cs11 -0.00001 0.00000 0.00013
Cs12 -0.00007 0.00000 -0.00095
Eu1 -0.00001 -0.00001 -0.00317
Eu2 -0.00001 0.00000 -0.00337
Hg1 0.00000 0.00000 -0.00789
Hg2 -0.00067 0.00000 0.00896
Hg3 0.00000 0.00000 -0.00250
Hg4 0.00006 -0.00001 0.04417
Pb1 0.00048 0.00001 0.01888
Pb2 -0.00029 0.00014 0.00918

Cl5 moved by -0.00339 0.00000 -0.01461
Cl1 -0.00152 -0.00442 0.00156
Cl2 -0.00061 -0.00056 -0.00093
Cl3 -0.00004 -0.00001 -0.00108
Cl4 -0.00979 -0.00994 -0.00164
Cl5 0.00239 0.00000 0.08083
Cl6 -0.00001 -0.00001 -0.00180
Cl7 0.00084 -0.00029 -0.00114
Cl8 0.00430 -0.00143 0.00203
Cl9 0.00087 -0.00091 -0.00170
Cl10 -0.00002 0.00002 -0.00108
Cl11 -0.00001 -0.00001 -0.00244
Cl12 -0.00002 0.00000 -0.01434
Cl13 -0.00056 0.00062 -0.00093
Cl14 0.00030 0.00084 -0.00114
Cl15 0.00790 -0.00776 -0.00058
Cl16 -0.00170 -0.00166 -0.00169
Cl17 -0.00001 0.00000 0.00033
Cl18 -0.00012 0.00000 -0.00870
Cl19 0.00149 0.00433 0.00194
Cl20 0.00061 0.00056 -0.00093
Cl21 0.00004 0.00001 -0.00108
Cl22 0.00874 0.00870 -0.00065
Cl23 -0.00009 -0.00001 0.01327
Cl24 -0.00001 -0.00001 -0.00174
Cl25 -0.00084 0.00030 -0.00115
Cl26 -0.00446 0.00158 0.00147
Cl27 -0.00087 0.00091 -0.00170
Cl28 0.00002 -0.00002 -0.00108
Cl29 -0.00001 -0.00001 -0.00208
Cl30 -0.00003 0.00001 0.00432
Cl31 0.00056 -0.00062 -0.00093
Cl32 -0.00030 -0.00084 -0.00114
Cl33 -0.00894 0.00899 -0.00154
Cl34 0.00170 0.00166 -0.00169
Cl35 -0.00001 0.00000 -0.00122
Cl36 0.00010 0.00000 0.00601
Ca1 0.00000 0.00000 0.00298
Ca2 0.00000 0.00000 0.00288
Sr1 -0.00001 0.00000 0.00408
Sr2 0.00001 0.00000 0.00189
Cs1 -0.00019 0.00004 -0.00731
Cs2 -0.00001 0.00000 0.00121
Cs3 -0.00001 0.00000 0.00118
Cs4 0.00002 0.00001 -0.00121
Cs5 -0.00001 0.00000 0.00277
Cs6 -0.00009 0.00000 0.00215
Cs7 -0.00033 0.00002 -0.00731
Cs8 -0.00001 0.00000 0.00121
Cs9 -0.00001 0.00000 0.00118
Cs10 -0.00003 0.00000 -0.00121
Cs11 -0.00001 0.00000 0.00277
Cs12 0.00007 -0.00001 0.00215
Eu1 -0.00001 -0.00001 0.00231
Eu2 -0.00001 0.00000 0.00251
Hg1 0.00000 0.00000 0.00338
Hg2 0.00069 0.00000 -0.00368
Hg3 0.00000 0.00000 -0.00193
Hg4 0.00007 0.00001 -0.04257
Pb1 -0.00050 -0.00001 -0.01670
Pb2 0.00028 -0.00014 -0.00875

Cl5 moved by 0.00000 0.01500 0.00000
Cl1 0.00112 -0.00039 0.00146
Cl2 -0.00056 -0.00057 0.00017
Cl3 -0.00003 -0.00001 0.00001
Cl4 0.00235 0.00188 0.00281
Cl5 -0.00004 -0.01065 -0.00157
Cl6 -0.00001 -0.00001 0.00050
Cl7 0.00058 -0.00058 0.00008
Cl8 0.00056 0.00085 0.00103
Cl9 -0.00043 0.00038 -0.00098
Cl10 -0.00003 0.00001 0.00001
Cl11 -0.00001 -0.00001 -0.00005
Cl12 -0.00001 0.00007 0.00064
Cl13 -0.00057 0.00057 0.00017
Cl14 0.00058 0.00057 0.00008
Cl15 -0.00296 0.00263 0.00281
Cl16 -0.00041 -0.00037 -0.00098
Cl17 -0.00001 0.00000 0.00164
Cl18 0.00000 0.00050 -0.00170
Cl19 -0.00044 0.00114 -0.00108
Cl20 0.00057 0.00057 0.00017
Cl21 0.00003 0.00002 0.00001
Cl22 0.00299 0.00260 -0.00138
Cl23 -0.00002 0.00036 -0.00157
Cl24 -0.00001 -0.00001 0.00050
Cl25 -0.00058 0.00058 0.00010
Cl26 -0.00098 -0.00070 -0.00067
Cl27 0.00041 -0.00038 -0.00099
Cl28 0.00003 -0.00002 0.00001
Cl29 -0.00001 0.00000 -0.00005
Cl30 0.00006 0.00009 0.00064
Cl31 0.00057 -0.00057 0.00017
Cl32 -0.00058 -0.00058 0.00010
Cl33 -0.00231 0.00184 -0.00138
Cl34 0.00043 0.00039 -0.00099
Cl35 -0.00001 0.00000 0.00163
Cl36 -0.00001 -0.00044 -0.00174
Ca1 0.00000 0.00000 0.00005
Ca2 0.00000 0.00000 0.00005
Sr1 0.00000 0.00002 0.00007
Sr2 0.00000 -0.00002 0.00007
Cs1 0.00009 0.00142 -0.00018
Cs2 -0.00001 0.00000 -0.00039
Cs3 -0.00001 0.00000 -0.00046
Cs4 0.00000 0.00009 -0.00137
Cs5 -0.00001 0.00000 0.00146
Cs6 -0.00001 -0.00031 0.00060
Cs7 0.00017 0.00078 -0.00018
Cs8 -0.00001 0.00000 -0.00039
Cs9 -0.00001 -0.00001 -0.00046
Cs10 0.00006 -0.00009 -0.00137
Cs11 -0.00001 0.00000 0.00146
Cs12 -0.00001 0.00036 0.00060
Eu1 -0.00001 0.00000 -0.00040
Eu2 -0.00001 -0.00001 -0.00040
Hg1 0.00000 0.00000 -0.00222
Hg2 -0.00002 -0.00301 0.00266
Hg3 0.00000 0.00000 -0.00222
Hg4 -0.00001 -0.00001 0.00281
Pb1 -0.00006 0.00218 0.00011
Pb2 -0.00062 -0.00127 0.00018

Cl6 moved by 0.00339 0.00000 0.01461
Cl1 0.00077 -0.00078 0.00079
Cl2 -0.00315 0.00090 -0.00008
Cl3 -0.00311 0.00305 0.00050
Cl4 -0.00030 -0.00036 0.00148
Cl5 -0.00001 0.00000 0.00076
Cl6 -0.00250 -0.00001 -0.09841
Cl7 0.00066 -0.00047 0.00122
Cl8 0.00079 0.00076 0.00079
Cl9 -0.00079 0.00075 -0.00030
Cl10 0.00370 0.00373 0.00153
Cl11 -0.00002 -0.00001 0.00557
Cl12 -0.00001 0.00000 0.00320
Cl13 0.00110 0.00359 0.00056
Cl14 0.00048 0.00066 0.00122
Cl15 -0.00033 0.00039 0.00148
Cl16 -0.00004 0.00000 -0.00029
Cl17 0.00002 -0.00002 0.00202
Cl18 -0.00001 0.00000 0.00051
Cl19 -0.00077 0.00078 0.00079
Cl20 0.00368 -0.00126 0.00069
Cl21 0.00365 -0.00379 0.00152
Cl22 0.00031 0.00036 0.00148
Cl23 -0.00001 0.00000 0.00070
Cl24 0.00012 -0.00001 -0.00575
Cl25 -0.00066 0.00048 0.00122
Cl26 -0.00078 -0.00076 0.00079
Cl27 0.00079 -0.00075 -0.00030
Cl28 -0.00312 -0.00300 0.00049
Cl29 0.00008 0.00000 0.00134
Cl30 -0.00001 0.00000 0.00271
Cl31 -0.00106 -0.00324 0.00004
Cl32 -0.00048 -0.00066 0.00122
Cl33 0.00033 -0.00039 0.00148
Cl34 0.00004 0.00001 -0.00029
Cl35 0.00000 0.00000 0.00784
Cl36 -0.00001 0.00000 0.00037
Ca1 0.00066 0.00000 0.03881
Ca2 -0.00056 -0.00001 0.00417
Sr1 0.00000 0.00000 -0.00323
Sr2 0.00000 0.00000 -0.00248
Cs1 0.00000 0.00000 -0.00122
Cs2 -0.00016 -0.00006 0.00651
Cs3 -0.00009 0.00000 -0.00161
Cs4 0.00000 0.00000 -0.00239
Cs5 0.00003 -0.00001 0.00064
Cs6 -0.00001 0.00000 -0.00076
Cs7 0.00000 0.00000 -0.00122
Cs8 0.00039 -0.00003 0.00651
Cs9 0.00008 -0.00001 -0.00161
Cs10 -0.00001 0.00000 -0.00239
Cs11 -0.00004 -0.00003 0.00064
Cs12 -0.00001 0.00000 -0.00076
Eu1 -0.00034 0.00015 0.00351
Eu2 0.00054 0.00000 0.03230
Hg1 0.00000 0.00000 -0.00396
Hg2 0.00000 0.00000 0.00014
Hg3 0.00000 0.00000 -0.00569
Hg4 0.00000 0.00000 0.00017
Pb1 0.00000 0.00000 -0.00259
Pb2 0.00000 0.00000 -0.00250

Cl6 moved by -0.00339 0.00000 -0.01461
Cl1 0.00078 -0.00076 -0.00043
Cl2 0.00203 -0.00203 0.00047
Cl3 0.00303 -0.00306 -0.00050
Cl4 -0.00033 -0.00039 -0.00003
Cl5 -0.00001 0.00000 -0.00387
Cl6 0.00248 0.00000 0.09903
Cl7 0.00050 -0.00068 -0.00105
Cl8 0.00076 0.00078 -0.00043
Cl9 -0.00004 0.00000 -0.00167
Cl10 -0.00370 -0.00365 -0.00148
Cl11 0.00001 -0.00001 -0.00560
Cl12 -0.00001 0.00000 -0.00191
Cl13 -0.00225 -0.00249 -0.00021
Cl14 0.00068 0.00049 -0.00105
Cl15 -0.00031 0.00037 -0.00003
Cl16 -0.00080 -0.00076 -0.00167
Cl17 -0.00003 0.00001 0.00127
Cl18 -0.00001 0.00000 -0.00394
Cl19 -0.00078 0.00076 -0.00043
Cl20 -0.00259 0.00242 -0.00034
Cl21 -0.00354 0.00377 -0.00148
Cl22 0.00034 0.00039 -0.00003
Cl23 -0.00001 0.00000 -0.00381
Cl24 -0.00013 0.00000 0.00676
Cl25 -0.00050 0.00067 -0.00106
Cl26 -0.00076 -0.00078 -0.00043
Cl27 0.00004 0.00000 -0.00167
Cl28 0.00315 0.00294 -0.00049
Cl29 -0.00010 -0.00001 -0.00146
Cl30 -0.00001 0.00000 -0.00141
Cl31 0.00220 0.00213 0.00033
Cl32 -0.00068 -0.00049 -0.00105
Cl33 0.00031 -0.00036 -0.00003
Cl34 0.00080 0.00076 -0.00167
Cl35 -0.00001 0.00000 -0.00465
Cl36 -0.00001 0.00000 -0.00381
Ca1 -0.00075 0.00000 -0.03570
Ca2 0.00055 0.00001 -0.00403
Sr1 0.00000 0.00000 0.00338
Sr2 0.00000 0.00000 0.00264
Cs1 0.00000 0.00000 0.00087
Cs2 0.00015 0.00005 -0.00729
Cs3 0.00007 -0.00001 0.00070
Cs4 -0.00001 0.00000 -0.00035
Cs5 -0.00004 0.00000 0.00225
Cs6 -0.00001 0.00000 0.00197
Cs7 0.00000 0.00000 0.00087
Cs8 -0.00040 0.00002 -0.00729
Cs9 -0.00009 0.00000 0.00070
Cs10 0.00000 0.00000 -0.00035
Cs11 0.00003 0.00002 0.00225
Cs12 -0.00001 0.00000 0.00197
Eu1 0.00034 -0.00016 -0.00439
Eu2 -0.00047 -0.00001 -0.03572
Hg1 0.00000 0.00000 -0.00050
Hg2 0.00000 0.00000 0.00516
Hg3 0.00000 0.00000 0.00127
Hg4 0.00000 0.00000 0.00514
Pb1 0.00000 0.00000 0.00298
Pb2 0.00000 0.00000 0.00289

Cl6 moved by 0.00000 0.01500 0.00000
Cl1 0.00077 -0.00077 0.00018
Cl2 -0.00134 -0.00046 0.00134
Cl3 -0.00163 0.00122 0.00227
Cl4 -0.00032 -0.00038 0.00072
Cl5 -0.00001 0.00000 -0.00156
Cl6 -0.00001 -0.01103 0.00049
Cl7 0.00058 -0.00057 0.00008
Cl8 0.00078 0.00077 0.00018
Cl9 -0.00043 0.00038 -0.00098
Cl10 0.00157 0.00117 0.00223
Cl11 -0.00001 -0.00008 -0.00007
Cl12 -0.00001 0.00000 0.00065
Cl13 0.00026 0.00177 0.00190
Cl14 0.00058 0.00058 0.00008
Cl15 -0.00032 0.00038 0.00072
Cl16 -0.00041 -0.00037 -0.00098
Cl17 0.00006 0.00011 0.00163
Cl18 -0.00001 0.00000 -0.00171
Cl19 -0.00077 0.00077 0.00018
Cl20 -0.00021 0.00066 -0.00100
Cl21 -0.00155 0.00126 -0.00222
Cl22 0.00032 0.00038 0.00072
Cl23 -0.00001 0.00000 -0.00156
Cl24 0.00002 0.00054 0.00051
Cl25 -0.00058 0.00058 0.00008
Cl26 -0.00077 -0.00077 0.00018
Cl27 0.00041 -0.00038 -0.00098
Cl28 0.00162 0.00115 -0.00218
Cl29 -0.00002 0.00039 -0.00005
Cl30 -0.00001 -0.00001 0.00065
Cl31 0.00140 0.00064 -0.00158
Cl32 -0.00059 -0.00058 0.00009
Cl33 0.00032 -0.00038 0.00072
Cl34 0.00043 0.00039 -0.00098
Cl35 -0.00001 0.00003 0.00164
Cl36 -0.00001 0.00000 -0.00171
Ca1 -0.00001 0.00313 -0.00005
Ca2 0.00005 -0.00246 0.00005
Sr1 0.00000 0.00001 0.00007
Sr2 0.00000 0.00000 0.00007
Cs1 0.00000 0.00000 -0.00018
Cs2 0.00010 0.00174 -0.00039
Cs3 0.00000 0.00038 -0.00046
Cs4 -0.00001 0.00000 -0.00137
Cs5 0.00010 -0.00016 0.00146
Cs6 -0.00001 0.00000 0.00060
Cs7 0.00000 0.00000 -0.00018
Cs8 0.00024 -0.00068 -0.00039
Cs9 -0.00001 -0.00035 -0.00046
Cs10 0.00000 0.00000 -0.00137
Cs11 0.00001 0.00015 0.00146
Cs12 -0.00001 0.00000 0.00060
Eu1 -0.00070 -0.00151 -0.00040
Eu2 -0.00002 0.00224 -0.00031
Hg1 0.00001 0.00000 -0.00222
Hg2 0.00000 0.00000 0.00265
Hg3 0.00000 0.00001 -0.00222
Hg4 0.00000 0.00000 0.00265
Pb1 0.00000 0.00000 0.00020
Pb2 0.00000 0.00000 0.00020

Cl7 moved by 0.01500 0.00000 0.00000
Cl1 0.00076 -0.00078 0.00018
Cl2 -0.00057 -0.00056 0.00018
Cl3 0.00030 -0.00015 0.00002
Cl4 -0.00079 -0.00066 0.00073
Cl5 -0.00001 0.00000 -0.00182
Cl6 -0.00001 -0.00001 0.00060
Cl7 -0.05714 -0.03676 -0.00015
Cl8 0.00078 0.00076 0.00018
Cl9 -0.00042 0.00038 -0.00097
Cl10 -0.00035 -0.00013 0.00000
Cl11 0.00006 0.00078 0.00170
Cl12 -0.00001 0.00000 0.00064
Cl13 -0.00056 0.00057 0.00018
Cl14 0.00915 -0.00114 0.00009
Cl15 0.00017 0.00007 0.00072
Cl16 -0.00042 -0.00038 -0.00097
Cl17 -0.00001 0.00000 0.00164
Cl18 0.00005 0.00064 -0.00399
Cl19 -0.00076 0.00078 0.00018
Cl20 0.00057 0.00056 0.00018
Cl21 -0.00034 0.00013 0.00006
Cl22 0.00096 0.00070 0.00069
Cl23 0.00000 -0.00001 -0.00127
Cl24 0.00000 0.00000 0.00040
Cl25 0.00735 0.00282 0.00008
Cl26 -0.00078 -0.00076 0.00018
Cl27 0.00042 -0.00038 -0.00097
Cl28 0.00045 0.00011 0.00003
Cl29 0.00116 0.00074 -0.00309
Cl30 -0.00001 0.00000 0.00069
Cl31 0.00056 -0.00057 0.00018
Cl32 -0.00227 0.00112 0.00008
Cl33 -0.00023 -0.00009 0.00068
Cl34 0.00042 0.00038 -0.00097
Cl35 -0.00001 0.00000 0.00164
Cl36 0.00097 0.00062 0.00188
Ca1 0.00001 0.00006 -0.00079
Ca2 0.00002 -0.00001 0.00126
Sr1 0.00871 0.01384 0.00034
Sr2 0.02986 0.01721 -0.00026
Cs1 0.00000 -0.00001 -0.00015
Cs2 -0.00001 0.00000 -0.00040
Cs3 -0.00048 0.00048 0.00042
Cs4 -0.00001 0.00000 -0.00137
Cs5 -0.00001 0.00000 0.00145
Cs6 -0.00045 0.00045 -0.00022
Cs7 -0.00001 0.00000 -0.00020
Cs8 0.00000 -0.00001 -0.00043
Cs9 0.00144 -0.00055 0.00122
Cs10 -0.00001 0.00000 -0.00137
Cs11 -0.00001 0.00000 0.00145
Cs12 0.00129 -0.00042 -0.00074
Eu1 -0.00001 0.00000 -0.00041
Eu2 -0.00001 0.00000 -0.00045
Hg1 0.00000 0.00000 -0.00222
Hg2 0.00001 0.00007 0.00364
Hg3 0.00000 0.00000 -0.00224
Hg4 0.00004 0.00000 0.00121
Pb1 0.00000 0.00000 0.00022
Pb2 0.00000 0.00000 0.00013

Cl7 moved by -0.01500 0.00000 0.00000
Cl1 0.00079 -0.00076 0.00018
Cl2 -0.00056 -0.00057 0.00017
Cl3 -0.00035 0.00012 0.00000
Cl4 0.00015 -0.00009 0.00072
Cl5 0.00000 -0.00001 -0.00129
Cl6 -0.00001 0.00000 0.00042
Cl7 0.05654 0.03482 0.00034
Cl8 0.00077 0.00078 0.00018
Cl9 -0.00042 0.00038 -0.00098
Cl10 0.00029 0.00016 0.00002
Cl11 -0.00006 -0.00078 -0.00180
Cl12 -0.00001 0.00000 0.00066
Cl13 -0.00057 0.00056 0.00017
Cl14 -0.00800 0.00224 0.00009
Cl15 -0.00081 0.00068 0.00073
Cl16 -0.00041 -0.00037 -0.00098
Cl17 -0.00001 0.00000 0.00162
Cl18 -0.00005 -0.00064 0.00056
Cl19 -0.00079 0.00076 0.00018
Cl20 0.00056 0.00057 0.00017
Cl21 0.00040 -0.00010 -0.00004
Cl22 -0.00031 0.00005 0.00076
Cl23 -0.00001 0.00000 -0.00184
Cl24 -0.00001 -0.00001 0.00061
Cl25 -0.00847 -0.00158 0.00009
Cl26 -0.00077 -0.00078 0.00018
Cl27 0.00042 -0.00038 -0.00098
Cl28 -0.00039 -0.00014 -0.00001
Cl29 -0.00118 -0.00074 0.00296
Cl30 -0.00001 0.00000 0.00061
Cl31 0.00057 -0.00056 0.00017
Cl32 0.00109 -0.00225 0.00010
Cl33 0.00087 -0.00066 0.00077
Cl34 0.00041 0.00038 -0.00098
Cl35 -0.00001 0.00000 0.00161
Cl36 -0.00099 -0.00062 -0.00527
Ca1 -0.00002 -0.00006 0.00089
Ca2 -0.00002 0.00001 -0.00114
Sr1 -0.00885 -0.01438 -0.00019
Sr2 -0.02799 -0.01601 0.00041
Cs1 -0.00001 0.00000 -0.00022
Cs2 0.00000 -0.00001 -0.00038
Cs3 0.00048 -0.00050 -0.00133
Cs4 -0.00001 0.00000 -0.00136
Cs5 -0.00001 0.00000 0.00146
Cs6 0.00045 -0.00046 0.00142
Cs7 0.00000 -0.00001 -0.00017
Cs8 -0.00001 0.00000 -0.00035
Cs9 -0.00146 0.00057 -0.00218
Cs10 -0.00001 0.00000 -0.00136
Cs11 -0.00001 0.00000 0.00146
Cs12 -0.00131 0.00043 0.00199
Eu1 -0.00001 -0.00001 -0.00041
Eu2 -0.00001 0.00000 -0.00039
Hg1 0.00000 0.00000 -0.00221
Hg2 -0.00001 -0.00007 0.00166
Hg3 0.00000 0.00000 -0.00219
Hg4 -0.00004 0.00000 0.00408
Pb1 0.00000 0.00000 0.00018
Pb2 0.00000 0.00000 0.00026

Cl7 moved by 0.00000 0.01500 0.00000
Cl1 0.00077 -0.00078 0.00017
Cl2 -0.00056 -0.00057 0.00017
Cl3 0.00009 -0.00038 -0.00003
Cl4 -0.00060 -0.00084 0.00071
Cl5 -0.00001 0.00000 -0.00186
Cl6 0.00000 0.00000 0.00062
Cl7 -0.03481 -0.05654 0.00033
Cl8 0.00079 0.00076 0.00017
Cl9 -0.00041 0.00038 -0.00099
Cl10 -0.00017 -0.00031 0.00003
Cl11 0.00073 0.00116 0.00295
Cl12 -0.00001 0.00000 0.00060
Cl13 -0.00057 0.00057 0.00017
Cl14 0.00226 -0.00109 0.00009
Cl15 -0.00003 -0.00017 0.00076
Cl16 -0.00042 -0.00038 -0.00099
Cl17 -0.00001 0.00000 0.00163
Cl18 0.00061 0.00098 -0.00529
Cl19 -0.00077 0.00078 0.00017
Cl20 0.00056 0.00057 0.00017
Cl21 -0.00010 0.00034 0.00001
Cl22 0.00064 0.00101 0.00075
Cl23 0.00000 -0.00001 -0.00130
Cl24 -0.00001 -0.00001 0.00043
Cl25 0.00157 0.00847 0.00008
Cl26 -0.00078 -0.00076 0.00017
Cl27 0.00042 -0.00037 -0.00099
Cl28 0.00016 0.00040 -0.00001
Cl29 0.00077 0.00004 -0.00180
Cl30 -0.00001 0.00000 0.00065
Cl31 0.00057 -0.00057 0.00017
Cl32 -0.00224 0.00800 0.00008
Cl33 0.00002 0.00011 0.00072
Cl34 0.00042 0.00038 -0.00099
Cl35 -0.00001 0.00000 0.00163
Cl36 0.00063 0.00004 0.00054
Ca1 -0.00001 0.00002 -0.00115
Ca2 0.00006 0.00001 0.00088
Sr1 0.01601 0.02799 0.00040
Sr2 0.01438 0.00885 -0.00020
Cs1 -0.00001 0.00000 -0.00022
Cs2 0.00000 -0.00001 -0.00039
Cs3 0.00048 -0.00049 -0.00133
Cs4 -0.00001 0.00000 -0.00137
Cs5 -0.00001 0.00000 0.00147
Cs6 0.00045 -0.00046 0.00142
Cs7 0.00000 0.00000 -0.00017
Cs8 -0.00001 0.00000 -0.00036
Cs9 -0.00058 0.00145 -0.00219
Cs10 -0.00001 0.00000 -0.00137
Cs11 -0.00001 0.00000 0.00147
Cs12 -0.00044 0.00130 0.00199
Eu1 -0.00001 -0.00001 -0.00039
Eu2 -0.00001 0.00000 -0.00042
Hg1 0.00000 0.00000 -0.00219
Hg2 0.00000 0.00004 0.00409
Hg3 0.00000 0.00000 -0.00221
Hg4 0.00007 0.00001 0.00167
Pb1 0.00000 0.00000 0.00026
Pb2 0.00000 0.00000 0.00018

Cl7 moved by 0.00000 -0.01500 0.00000
Cl1 0.00078 -0.00076 0.00018
Cl2 -0.00056 -0.00057 0.00018
Cl3 -0.00015 0.00036 0.00005
Cl4 -0.00004 0.00009 0.00073
Cl5 0.00000 -0.00001 -0.00127
Cl6 -0.00001 -0.00001 0.00040
Cl7 0.03677 0.05714 -0.00015
Cl8 0.00076 0.00078 0.00018
Cl9 -0.00042 0.00038 -0.00098
Cl10 0.00011 0.00033 -0.00001
Cl11 -0.00075 -0.00117 -0.00309
Cl12 -0.00001 0.00000 0.00069
Cl13 -0.00057 0.00056 0.00018
Cl14 -0.00112 0.00227 0.00007
Cl15 -0.00061 0.00093 0.00068
Cl16 -0.00042 -0.00038 -0.00098
Cl17 -0.00001 0.00000 0.00165
Cl18 -0.00063 -0.00099 0.00188
Cl19 -0.00078 0.00076 0.00018
Cl20 0.00056 0.00057 0.00018
Cl21 0.00016 -0.00031 0.00001
Cl22 0.00000 -0.00026 0.00069
Cl23 -0.00001 0.00000 -0.00183
Cl24 -0.00001 0.00000 0.00060
Cl25 -0.00282 -0.00735 0.00008
Cl26 -0.00076 -0.00078 0.00018
Cl27 0.00042 -0.00038 -0.00098
Cl28 -0.00010 -0.00043 0.00003
Cl29 -0.00079 -0.00007 0.00170
Cl30 -0.00001 0.00000 0.00064
Cl31 0.00057 -0.00056 0.00018
Cl32 0.00114 -0.00915 0.00009
Cl33 0.00063 -0.00087 0.00072
Cl34 0.00042 0.00038 -0.00098
Cl35 -0.00001 0.00000 0.00165
Cl36 -0.00065 -0.00006 -0.00399
Ca1 0.00001 -0.00002 0.00126
Ca2 -0.00007 -0.00002 -0.00079
Sr1 -0.01722 -0.02986 -0.00026
Sr2 -0.01384 -0.00871 0.00034
Cs1 0.00000 0.00000 -0.00015
Cs2 -0.00001 0.00000 -0.00040
Cs3 -0.00050 0.00046 0.00042
Cs4 -0.00001 0.00000 -0.00137
Cs5 -0.00001 0.00000 0.00145
Cs6 -0.00046 0.00044 -0.00023
Cs7 -0.00001 0.00000 -0.00020
Cs8 0.00000 -0.00001 -0.00043
Cs9 0.00054 -0.00145 0.00122
Cs10 -0.00001 0.00000 -0.00137
Cs11 -0.00001 0.00000 0.00145
Cs12 0.00041 -0.00130 -0.00074
Eu1 -0.00001 -0.00001 -0.00044
Eu2 -0.00001 0.00000 -0.00042
Hg1 0.00000 0.00000 -0.00224
Hg2 0.00000 -0.00004 0.00122
Hg3 0.00000 0.00000 -0.00223
Hg4 -0.00007 -0.00001 0.00365
Pb1 0.00000 0.00000 0.00013
Pb2 0.00000 0.00000 0.00022

Cl7 moved by 0.00000 0.00000 0.01500
Cl1 0.00078 -0.00077 0.00051
Cl2 -0.00055 -0.00056 0.00076
Cl3 0.00010 0.00015 0.00052
Cl4 -0.00020 -0.00049 0.00112
Cl5 -0.00001 -0.00001 -0.00030
Cl6 -0.00001 -0.00001 0.00168
Cl7 0.00053 -0.00053 -0.01553
Cl8 0.00078 0.00077 0.00051
Cl9 -0.00042 0.00038 -0.00058
Cl10 -0.00015 0.00013 0.00056
Cl11 0.00111 0.00166 0.00015
Cl12 -0.00001 0.00000 0.00191
Cl13 -0.00055 0.00056 0.00076
Cl14 0.00058 0.00057 -0.00274
Cl15 -0.00044 0.00019 0.00109
Cl16 -0.00042 -0.00038 -0.00058
Cl17 -0.00001 0.00000 0.00274
Cl18 -0.00098 -0.00144 -0.00138
Cl19 -0.00078 0.00077 0.00051
Cl20 0.00055 0.00056 0.00076
Cl21 -0.00014 -0.00012 0.00052
Cl22 0.00007 0.00062 0.00134
Cl23 0.00000 0.00000 -0.00030
Cl24 -0.00001 0.00000 0.00168
Cl25 -0.00058 0.00058 -0.00208
Cl26 -0.00078 -0.00077 0.00051
Cl27 0.00042 -0.00038 -0.00058
Cl28 0.00025 -0.00024 0.00074
Cl29 -0.00167 -0.00112 0.00015
Cl30 -0.00001 0.00000 0.00191
Cl31 0.00055 -0.00056 0.00076
Cl32 -0.00058 -0.00058 -0.00274
Cl33 0.00050 -0.00025 0.00109
Cl34 0.00042 0.00038 -0.00058
Cl35 -0.00001 0.00000 0.00274
Cl36 0.00143 0.00096 -0.00138
Ca1 0.00005 0.00008 -0.00130
Ca2 -0.00008 -0.00005 -0.00130
Sr1 0.00011 0.00021 0.00568
Sr2 -0.00021 -0.00011 0.00568
Cs1 -0.00001 0.00000 -0.00081
Cs2 -0.00001 0.00000 -0.00123
Cs3 0.00080 -0.00081 0.00001
Cs4 -0.00001 0.00000 -0.00194
Cs5 -0.00001 0.00000 0.00076
Cs6 -0.00079 0.00078 0.00107
Cs7 0.00000 -0.00001 -0.00074
Cs8 0.00000 -0.00001 -0.00127
Cs9 0.00154 -0.00155 0.00496
Cs10 -0.00001 0.00000 -0.00194
Cs11 -0.00001 0.00000 0.00076
Cs12 -0.00135 0.00134 0.00557
Eu1 -0.00001 0.00000 -0.00189
Eu2 -0.00001 -0.00001 -0.00189
Hg1 0.00000 0.00000 -0.00356
Hg2 -0.00009 -0.00012 0.00151
Hg3 0.00000 0.00000 -0.00356
Hg4 0.00012 0.00009 0.00150
Pb1 0.00000 0.00000 -0.00129
Pb2 0.00000 0.00000 -0.00129

Cl7 moved by 0.00000 0.00000 -0.01500
Cl1 0.00077 -0.00077 -0.00016
Cl2 -0.00058 -0.00058 -0.00041
Cl3 -0.00016 -0.00018 -0.00050
Cl4 -0.00044 -0.00027 0.00034
Cl5 0.00000 0.00001 -0.00282
Cl6 0.00000 0.00000 -0.00066
Cl7 0.00101 -0.00100 0.01571
Cl8 0.00077 0.00077 -0.00016
Cl9 -0.00042 0.00038 -0.00139
Cl10 0.00009 -0.00010 -0.00053
Cl11 -0.00114 -0.00170 -0.00026
Cl12 -0.00001 0.00000 -0.00062
Cl13 -0.00057 0.00058 -0.00041
Cl14 0.00057 0.00059 0.00290
Cl15 -0.00020 0.00056 0.00037
Cl16 -0.00042 -0.00038 -0.00139
Cl17 -0.00001 0.00000 0.00053
Cl18 0.00095 0.00141 -0.00205
Cl19 -0.00077 0.00077 -0.00016
Cl20 0.00058 0.00058 -0.00041
Cl21 0.00020 0.00015 -0.00050
Cl22 0.00057 0.00014 0.00013
Cl23 -0.00002 -0.00001 -0.00282
Cl24 -0.00001 -0.00001 -0.00066
Cl25 -0.00058 0.00057 0.00225
Cl26 -0.00077 -0.00077 -0.00016
Cl27 0.00042 -0.00038 -0.00139
Cl28 -0.00020 0.00021 -0.00073
Cl29 0.00169 0.00113 -0.00026
Cl30 -0.00001 0.00000 -0.00061
Cl31 0.00057 -0.00058 -0.00041
Cl32 -0.00059 -0.00057 0.00290
Cl33 0.00014 -0.00050 0.00037
Cl34 0.00042 0.00038 -0.00139
Cl35 -0.00001 0.00000 0.00053
Cl36 -0.00142 -0.00096 -0.00205
Ca1 -0.00006 -0.00008 0.00140
Ca2 0.00008 0.00005 0.00140
Sr1 0.00000 0.00000 -0.00554
Sr2 0.00000 0.00000 -0.00554
Cs1 0.00000 -0.00001 0.00045
Cs2 0.00000 -0.00001 0.00045
Cs3 -0.00082 0.00081 -0.00094
Cs4 0.00000 0.00000 -0.00080
Cs5 -0.00001 0.00000 0.00216
Cs6 0.00078 -0.00079 0.00015
Cs7 -0.00001 0.00000 0.00038
Cs8 -0.00001 0.00000 0.00050
Cs9 -0.00170 0.00169 -0.00618
Cs10 -0.00001 0.00000 -0.00080
Cs11 -0.00001 0.00000 0.00216
Cs12 0.00121 -0.00122 -0.00409
Eu1 -0.00001 -0.00001 0.00108
Eu2 -0.00001 0.00000 0.00108
Hg1 0.00000 0.00000 -0.00089
Hg2 0.00009 0.00012 0.00384
Hg3 0.00000 0.00000 -0.00088
Hg4 -0.00012 -0.00009 0.00383
Pb1 0.00000 0.00000 0.00170
Pb2 0.00000 0.00000 0.00170

Cl9 moved by 0.01500 0.00000 0.00000
Cl1 0.00141 -0.00033 0.00008
Cl2 -0.00106 -0.00025 0.00028
Cl3 0.00000 -0.00004 0.00001
Cl4 -0.00054 -0.00059 0.00072
Cl5 0.00000 -0.00001 -0.00289
Cl6 0.00000 -0.00001 0.00012
Cl7 0.00058 -0.00057 0.00008
Cl8 0.00008 0.00129 0.00030
Cl9 -0.03879 0.02101 -0.00114
Cl10 -0.00006 -0.00001 0.00001
Cl11 -0.00001 -0.00001 -0.00007
Cl12 0.00222 -0.00267 -0.00850
Cl13 -0.00005 0.00088 0.00005
Cl14 0.00058 0.00058 0.00008
Cl15 -0.00010 0.00016 0.00073
Cl16 0.02011 0.00848 -0.00098
Cl17 0.00227 -0.00272 0.01014
Cl18 -0.00001 0.00000 -0.00184
Cl19 -0.00145 0.00031 0.00001
Cl20 0.00123 0.00021 0.00041
Cl21 0.00000 0.00004 0.00001
Cl22 0.00053 0.00059 0.00072
Cl23 0.00000 -0.00001 -0.00024
Cl24 -0.00001 -0.00001 0.00090
Cl25 -0.00058 0.00057 0.00008
Cl26 -0.00005 -0.00119 0.00042
Cl27 -0.00447 0.00516 -0.00098
Cl28 0.00006 0.00001 0.00001
Cl29 -0.00001 -0.00001 -0.00004
Cl30 0.00222 -0.00261 0.00941
Cl31 -0.00001 -0.00090 -0.00001
Cl32 -0.00058 -0.00058 0.00008
Cl33 0.00011 -0.00017 0.00073
Cl34 -0.00706 -0.00847 -0.00098
Cl35 0.00226 -0.00263 -0.00648
Cl36 -0.00001 0.00000 -0.00159
Ca1 0.00000 0.00000 0.00015
Ca2 0.00000 0.00000 -0.00005
Sr1 0.00000 0.00000 0.00009
Sr2 0.00000 0.00000 0.00005
Cs1 0.00000 0.00000 -0.00021
Cs2 0.00000 0.00000 -0.00041
Cs3 -0.00001 0.00000 -0.00046
Cs4 0.00116 0.00098 -0.00040
Cs5 0.00123 0.00101 0.00045
Cs6 -0.00001 0.00000 0.00060
Cs7 -0.00001 0.00000 -0.00017
Cs8 -0.00001 0.00000 -0.00036
Cs9 -0.00001 0.00000 -0.00046
Cs10 0.00129 0.00107 -0.00252
Cs11 0.00126 0.00107 0.00261
Cs12 -0.00001 0.00000 0.00060
Eu1 0.00009 -0.00011 -0.00218
Eu2 0.00003 -0.00010 0.00136
Hg1 0.00846 -0.01019 -0.00185
Hg2 0.00000 0.00000 0.00225
Hg3 0.00727 -0.00895 -0.00263
Hg4 0.00000 0.00000 0.00306
Pb1 0.00011 -0.00016 0.00252
Pb2 0.00016 -0.00019 -0.00208

Cl9 moved by -0.01500 0.00000 0.00000
Cl1 0.00014 -0.00121 0.00028
Cl2 -0.00008 -0.00088 0.00006
Cl3 -0.00006 0.00001 0.00001
Cl4 -0.00010 -0.00017 0.00073
Cl5 -0.00001 0.00000 -0.00023
Cl6 -0.00002 0.00000 0.00088
Cl7 0.00058 -0.00058 0.00008
Cl8 0.00147 0.00026 0.00007
Cl9 0.03793 -0.02022 -0.00084
Cl10 0.00000 0.00004 0.00001
Cl11 -0.00001 -0.00001 -0.00003
Cl12 -0.00223 0.00262 0.00960
Cl13 -0.00108 0.00025 0.00029
Cl14 0.00058 0.00057 0.00008
Cl15 -0.00054 0.00059 0.00073
Cl16 -0.02095 -0.00923 -0.00098
Cl17 -0.00228 0.00267 -0.00669
Cl18 -0.00001 0.00000 -0.00160
Cl19 -0.00010 0.00123 0.00035
Cl20 -0.00010 0.00092 -0.00007
Cl21 0.00006 -0.00001 0.00001
Cl22 0.00011 0.00017 0.00073
Cl23 -0.00001 0.00000 -0.00289
Cl24 -0.00001 0.00000 0.00011
Cl25 -0.00058 0.00058 0.00008
Cl26 -0.00150 -0.00035 -0.00006
Cl27 0.00531 -0.00592 -0.00099
Cl28 0.00000 -0.00004 0.00001
Cl29 -0.00001 -0.00001 -0.00006
Cl30 -0.00223 0.00264 -0.00830
Cl31 0.00114 -0.00024 0.00036
Cl32 -0.00058 -0.00057 0.00008
Cl33 0.00053 -0.00059 0.00073
Cl34 0.00790 0.00923 -0.00098
Cl35 -0.00227 0.00267 0.00994
Cl36 -0.00001 0.00000 -0.00184
Ca1 0.00000 0.00000 -0.00004
Ca2 0.00000 0.00000 0.00016
Sr1 0.00000 0.00000 0.00006
Sr2 0.00000 0.00000 0.00010
Cs1 -0.00001 -0.00001 -0.00017
Cs2 -0.00001 -0.00001 -0.00037
Cs3 -0.00001 0.00000 -0.00046
Cs4 -0.00123 -0.00105 -0.00244
Cs5 -0.00131 -0.00107 0.00256
Cs6 -0.00001 0.00000 0.00060
Cs7 0.00000 0.00000 -0.00021
Cs8 0.00000 0.00000 -0.00041
Cs9 -0.00001 0.00000 -0.00046
Cs10 -0.00124 -0.00102 -0.00032
Cs11 -0.00121 -0.00103 0.00040
Cs12 -0.00001 0.00000 0.00060
Eu1 -0.00011 0.00010 0.00134
Eu2 -0.00004 0.00010 -0.00220
Hg1 -0.00772 0.00936 -0.00259
Hg2 0.00000 0.00000 0.00306
Hg3 -0.00798 0.00976 -0.00183
Hg4 0.00000 0.00000 0.00225
Pb1 -0.00011 0.00016 -0.00212
Pb2 -0.00016 0.00019 0.00248

Cl9 moved by 0.00000 0.01500 0.00000
Cl1 0.00032 -0.00145 0.00001
Cl2 -0.00025 -0.00106 0.00029
Cl3 -0.00005 0.00001 0.00001
Cl4 -0.00011 -0.00016 0.00073
Cl5 -0.00001 0.00000 -0.00023
Cl6 -0.00002 0.00000 0.00089
Cl7 0.00058 -0.00058 0.00008
Cl8 0.00129 0.00008 0.00029
Cl9 0.02018 -0.03797 -0.00113
Cl10 -0.00001 0.00004 0.00001
Cl11 -0.00001 -0.00001 -0.00004
Cl12 -0.00264 0.00223 0.00962
Cl13 -0.00090 -0.00001 0.00000
Cl14 0.00058 0.00057 0.00008
Cl15 -0.00053 0.00059 0.00073
Cl16 -0.00927 -0.00786 -0.00099
Cl17 -0.00267 0.00227 -0.00670
Cl18 -0.00001 0.00000 -0.00159
Cl19 -0.00033 0.00141 0.00007
Cl20 0.00021 0.00124 0.00042
Cl21 0.00005 -0.00001 0.00001
Cl22 0.00011 0.00016 0.00073
Cl23 -0.00001 0.00000 -0.00289
Cl24 -0.00001 0.00001 0.00012
Cl25 -0.00058 0.00058 0.00008
Cl26 -0.00120 -0.00005 0.00042
Cl27 0.00596 -0.00527 -0.00098
Cl28 0.00000 -0.00004 0.00001
Cl29 -0.00001 -0.00001 -0.00007
Cl30 -0.00264 0.00221 -0.00828
Cl31 0.00088 -0.00005 0.00006
Cl32 -0.00058 -0.00057 0.00008
Cl33 0.00053 -0.00059 0.00073
Cl34 0.00927 0.02091 -0.00099
Cl35 -0.00269 0.00225 0.00993
Cl36 -0.00001 0.00000 -0.00184
Ca1 0.00000 0.00000 -0.00005
Ca2 0.00000 0.00000 0.00015
Sr1 0.00000 0.00000 0.00005
Sr2 0.00000 0.00000 0.00008
Cs1 0.00000 0.00000 -0.00021
Cs2 0.00000 0.00000 -0.00041
Cs3 -0.00001 0.00000 -0.00046
Cs4 0.00099 0.00117 -0.00035
Cs5 0.00102 0.00125 0.00040
Cs6 -0.00001 0.00000 0.00060
Cs7 0.00000 -0.00001 -0.00016
Cs8 -0.00001 -0.00001 -0.00037
Cs9 -0.00001 0.00000 -0.00046
Cs10 0.00106 0.00128 -0.00246
Cs11 0.00106 0.00125 0.00256
Cs12 -0.00001 0.00000 0.00060
Eu1 -0.00011 0.00003 0.00137
Eu2 -0.00011 0.00010 -0.00217
Hg1 -0.00937 0.00773 -0.00262
Hg2 0.00000 0.00000 0.00306
Hg3 -0.00975 0.00797 -0.00185
Hg4 0.00000 0.00000 0.00225
Pb1 -0.00019 0.00016 -0.00207
Pb2 -0.00016 0.00011 0.00252

Cl9 moved by 0.00000 -0.01500 0.00000
Cl1 0.00123 -0.00009 0.00036
Cl2 -0.00087 -0.00007 0.00006
Cl3 -0.00001 -0.00004 0.00001
Cl4 -0.00053 -0.00059 0.00072
Cl5 0.00000 -0.00001 -0.00290
Cl6 0.00000 -0.00001 0.00012
Cl7 0.00058 -0.00057 0.00008
Cl8 0.00026 0.00146 0.00008
Cl9 -0.02104 0.03875 -0.00085
Cl10 -0.00005 -0.00001 0.00001
Cl11 -0.00001 -0.00001 -0.00007
Cl12 0.00267 -0.00224 -0.00850
Cl13 -0.00023 0.00114 0.00035
Cl14 0.00058 0.00058 0.00008
Cl15 -0.00011 0.00016 0.00072
Cl16 0.00843 0.00710 -0.00099
Cl17 0.00270 -0.00228 0.01014
Cl18 -0.00001 0.00000 -0.00184
Cl19 -0.00121 0.00013 0.00029
Cl20 0.00091 -0.00010 -0.00007
Cl21 0.00001 0.00004 0.00001
Cl22 0.00053 0.00059 0.00072
Cl23 0.00000 -0.00001 -0.00024
Cl24 0.00000 -0.00002 0.00089
Cl25 -0.00058 0.00057 0.00008
Cl26 -0.00035 -0.00149 -0.00005
Cl27 -0.00512 0.00451 -0.00099
Cl28 0.00005 0.00001 0.00001
Cl29 -0.00001 0.00000 -0.00004
Cl30 0.00259 -0.00222 0.00940
Cl31 0.00025 -0.00107 0.00029
Cl32 -0.00058 -0.00058 0.00008
Cl33 0.00011 -0.00016 0.00072
Cl34 -0.00843 -0.02014 -0.00099
Cl35 0.00263 -0.00226 -0.00649
Cl36 -0.00001 0.00000 -0.00159
Ca1 0.00000 0.00000 0.00016
Ca2 0.00000 0.00000 -0.00005
Sr1 0.00000 0.00000 0.00009
Sr2 0.00000 0.00000 0.00005
Cs1 -0.00001 -0.00001 -0.00017
Cs2 -0.00001 -0.00001 -0.00036
Cs3 -0.00001 0.00000 -0.00045
Cs4 -0.00106 -0.00124 -0.00250
Cs5 -0.00108 -0.00132 0.00261
Cs6 -0.00001 0.00000 0.00060
Cs7 0.00000 0.00000 -0.00021
Cs8 -0.00001 0.00000 -0.00040
Cs9 -0.00001 -0.00001 -0.00045
Cs10 -0.00101 -0.00123 -0.00038
Cs11 -0.00102 -0.00120 0.00045
Cs12 -0.00001 0.00000 0.00060
Eu1 0.00010 -0.00004 -0.00219
Eu2 0.00009 -0.00010 0.00135
Hg1 0.01020 -0.00847 -0.00183
Hg2 0.00000 0.00000 0.00225
Hg3 0.00894 -0.00725 -0.00259
Hg4 0.00000 0.00000 0.00306
Pb1 0.00019 -0.00016 0.00251
Pb2 0.00016 -0.00011 -0.00209

Cl9 moved by 0.00000 0.00000 0.01500
Cl1 0.00074 -0.00073 0.00041
Cl2 -0.00057 -0.00057 0.00055
Cl3 -0.00003 -0.00001 0.00037
Cl4 -0.00032 -0.00037 0.00099
Cl5 -0.00001 0.00000 -0.00082
Cl6 -0.00001 0.00000 0.00121
Cl7 0.00059 -0.00058 0.00049
Cl8 0.00079 0.00078 0.00036
Cl9 -0.00057 0.00023 -0.02016
Cl10 -0.00003 0.00001 0.00037
Cl11 -0.00001 -0.00001 0.00068
Cl12 -0.00207 0.00209 0.00252
Cl13 -0.00057 0.00062 0.00051
Cl14 0.00059 0.00058 0.00049
Cl15 -0.00032 0.00038 0.00099
Cl16 -0.00042 -0.00038 -0.00313
Cl17 0.00219 -0.00220 0.00335
Cl18 -0.00001 0.00000 -0.00098
Cl19 -0.00073 0.00074 0.00041
Cl20 0.00061 0.00061 0.00076
Cl21 0.00003 0.00001 0.00037
Cl22 0.00032 0.00038 0.00099
Cl23 0.00000 -0.00001 -0.00083
Cl24 -0.00001 0.00000 0.00121
Cl25 -0.00058 0.00058 0.00049
Cl26 -0.00072 -0.00071 0.00064
Cl27 0.00041 -0.00039 -0.00280
Cl28 0.00003 -0.00002 0.00037
Cl29 -0.00001 -0.00001 0.00068
Cl30 0.00206 -0.00204 0.00242
Cl31 0.00061 -0.00058 0.00051
Cl32 -0.00058 -0.00058 0.00049
Cl33 0.00032 -0.00038 0.00101
Cl34 0.00042 0.00038 -0.00313
Cl35 -0.00217 0.00215 0.00326
Cl36 -0.00001 0.00000 -0.00098
Ca1 0.00000 0.00000 -0.00090
Ca2 0.00000 0.00000 -0.00090
Sr1 0.00000 0.00000 -0.00091
Sr2 0.00000 0.00000 -0.00091
Cs1 0.00000 0.00000 -0.00060
Cs2 0.00000 0.00000 -0.00095
Cs3 -0.00001 0.00000 -0.00101
Cs4 0.00115 0.00115 0.00160
Cs5 -0.00127 -0.00127 0.00457
Cs6 -0.00001 0.00000 0.00012
Cs7 -0.00001 -0.00001 -0.00058
Cs8 -0.00001 -0.00001 -0.00093
Cs9 -0.00001 0.00000 -0.00101
Cs10 -0.00117 -0.00117 0.00165
Cs11 0.00128 0.00128 0.00455
Cs12 -0.00001 0.00000 0.00012
Eu1 0.00004 -0.00007 -0.00130
Eu2 -0.00007 0.00004 -0.00129
Hg1 -0.00006 0.00006 0.00104
Hg2 0.00000 0.00000 0.00179
Hg3 0.00006 -0.00006 0.00106
Hg4 0.00000 0.00000 0.00179
Pb1 -0.00012 0.00009 -0.00072
Pb2 0.00009 -0.00012 -0.00070

Cl9 moved by 0.00000 0.00000 -0.01500
Cl1 0.00081 -0.00081 -0.00005
Cl2 -0.00056 -0.00057 -0.00020
Cl3 -0.00003 -0.00001 -0.00035
Cl4 -0.00032 -0.00038 0.00046
Cl5 0.00000 -0.00001 -0.00230
Cl6 -0.00001 -0.00001 -0.00020
Cl7 0.00058 -0.00057 -0.00032
Cl8 0.00076 0.00076 0.00000
Cl9 -0.00027 0.00052 0.01820
Cl10 -0.00003 0.00001 -0.00035
Cl11 -0.00001 -0.00001 -0.00079
Cl12 0.00210 -0.00215 -0.00123
Cl13 -0.00056 0.00052 -0.00016
Cl14 0.00058 0.00057 -0.00032
Cl15 -0.00032 0.00037 0.00046
Cl16 -0.00042 -0.00038 0.00117
Cl17 -0.00216 0.00215 -0.00007
Cl18 -0.00001 0.00000 -0.00245
Cl19 -0.00082 0.00080 -0.00005
Cl20 0.00052 0.00053 -0.00041
Cl21 0.00003 0.00002 -0.00035
Cl22 0.00032 0.00038 0.00046
Cl23 -0.00001 0.00000 -0.00229
Cl24 -0.00001 -0.00001 -0.00020
Cl25 -0.00058 0.00057 -0.00032
Cl26 -0.00083 -0.00083 -0.00029
Cl27 0.00043 -0.00037 0.00083
Cl28 0.00003 -0.00001 -0.00035
Cl29 -0.00001 -0.00001 -0.00079
Cl30 -0.00211 0.00207 -0.00113
Cl31 0.00052 -0.00056 -0.00016
Cl32 -0.00057 -0.00057 -0.00032
Cl33 0.00032 -0.00037 0.00045
Cl34 0.00042 0.00038 0.00117
Cl35 0.00211 -0.00212 0.00001
Cl36 -0.00001 0.00000 -0.00245
Ca1 0.00000 0.00000 0.00100
Ca2 0.00000 0.00000 0.00101
Sr1 0.00000 0.00000 0.00104
Sr2 0.00000 0.00000 0.00104
Cs1 -0.00001 -0.00001 0.00024
Cs2 -0.00001 -0.00001 0.00017
Cs3 -0.00001 0.00000 0.00009
Cs4 -0.00125 -0.00125 -0.00443
Cs5 0.00117 0.00117 -0.00156
Cs6 -0.00001 0.00000 0.00108
Cs7 0.00000 0.00000 0.00022
Cs8 0.00000 0.00000 0.00016
Cs9 -0.00001 0.00000 0.00009
Cs10 0.00125 0.00125 -0.00448
Cs11 -0.00119 -0.00120 -0.00154
Cs12 -0.00001 0.00000 0.00108
Eu1 -0.00005 0.00005 0.00049
Eu2 0.00005 -0.00005 0.00047
Hg1 -0.00008 0.00009 -0.00549
Hg2 0.00000 0.00000 0.00351
Hg3 0.00008 -0.00008 -0.00551
Hg4 0.00000 0.00000 0.00352
Pb1 0.00012 -0.00009 0.00111
Pb2 -0.00009 0.00012 0.00109

Cl11 moved by 0.00339 0.00000 0.01461
Cl1 0.00078 -0.00077 0.00078
Cl2 -0.00066 -0.00048 0.00118
Cl3 0.00349 -0.00372 0.00146
Cl4 -0.00006 -0.00012 0.00143
Cl5 -0.00001 0.00000 0.00084
Cl6 -0.00002 -0.00001 0.00606
Cl7 0.00231 0.00255 0.00053
Cl8 0.00077 0.00078 0.00078
Cl9 -0.00043 0.00040 -0.00026
Cl10 -0.00311 -0.00290 0.00047
Cl11 -0.00249 -0.00001 -0.09690
Cl12 -0.00001 0.00000 0.00294
Cl13 -0.00048 0.00066 0.00118
Cl14 -0.00210 0.00211 -0.00011
Cl15 -0.00058 0.00064 0.00143
Cl16 -0.00040 -0.00037 -0.00026
Cl17 0.00000 0.00000 0.00354
Cl18 -0.00001 0.00000 0.00380
Cl19 -0.00078 0.00076 0.00078
Cl20 0.00066 0.00048 0.00118
Cl21 -0.00298 0.00301 0.00048
Cl22 0.00006 0.00012 0.00143
Cl23 -0.00001 0.00000 0.00048
Cl24 0.00008 0.00000 0.00191
Cl25 -0.00228 -0.00221 0.00001
Cl26 -0.00077 -0.00078 0.00078
Cl27 0.00043 -0.00040 -0.00026
Cl28 0.00365 0.00360 0.00146
Cl29 0.00012 -0.00001 -0.00604
Cl30 -0.00001 0.00000 0.00288
Cl31 0.00048 -0.00066 0.00118
Cl32 0.00265 -0.00247 0.00066
Cl33 0.00058 -0.00064 0.00143
Cl34 0.00040 0.00037 -0.00026
Cl35 -0.00001 -0.00001 0.00372
Cl36 0.00002 -0.00002 -0.00086
Ca1 0.00076 0.00000 0.03657
Ca2 -0.00055 -0.00001 0.00406
Sr1 0.00051 0.00001 0.03374
Sr2 -0.00034 0.00016 0.00363
Cs1 0.00000 0.00000 -0.00120
Cs2 -0.00008 0.00000 -0.00146
Cs3 -0.00018 -0.00006 0.00638
Cs4 0.00000 0.00000 -0.00238
Cs5 0.00000 0.00000 0.00022
Cs6 -0.00005 -0.00003 -0.00038
Cs7 0.00000 0.00000 -0.00120
Cs8 0.00008 -0.00001 -0.00146
Cs9 0.00040 -0.00003 0.00638
Cs10 0.00000 0.00000 -0.00238
Cs11 -0.00001 0.00000 0.00022
Cs12 0.00003 -0.00001 -0.00038
Eu1 -0.00001 -0.00001 -0.00279
Eu2 -0.00001 0.00000 -0.00354
Hg1 0.00000 0.00000 -0.00460
Hg2 0.00000 0.00000 -0.00059
Hg3 0.00000 0.00000 -0.00465
Hg4 0.00000 0.00000 0.00073
Pb1 0.00000 0.00000 -0.00249
Pb2 0.00000 0.00000 -0.00244

Cl11 moved by -0.00339 0.00000 -0.01461
Cl1 0.00077 -0.00078 -0.00041
Cl2 -0.00047 -0.00065 -0.00082
Cl3 -0.00360 0.00374 -0.00146
Cl4 -0.00057 -0.00063 0.00001
Cl5 -0.00001 0.00000 -0.00396
Cl6 0.00001 0.00000 -0.00511
Cl7 -0.00113 -0.00367 -0.00038
Cl8 0.00078 0.00076 -0.00041
Cl9 -0.00040 0.00036 -0.00171
Cl10 0.00307 0.00295 -0.00043
Cl11 0.00248 -0.00001 0.09745
Cl12 -0.00001 0.00000 -0.00162
Cl13 -0.00065 0.00047 -0.00082
Cl14 0.00325 -0.00095 0.00025
Cl15 -0.00007 0.00012 0.00001
Cl16 -0.00044 -0.00039 -0.00171
Cl17 -0.00001 -0.00001 -0.00028
Cl18 0.00000 -0.00001 -0.00716
Cl19 -0.00077 0.00078 -0.00041
Cl20 0.00047 0.00065 -0.00082
Cl21 0.00306 -0.00300 -0.00044
Cl22 0.00057 0.00063 0.00001
Cl23 -0.00001 0.00000 -0.00360
Cl24 -0.00010 -0.00001 -0.00089
Cl25 0.00111 0.00334 0.00012
Cl26 -0.00078 -0.00076 -0.00041
Cl27 0.00040 -0.00036 -0.00171
Cl28 -0.00365 -0.00368 -0.00147
Cl29 -0.00014 0.00000 0.00594
Cl30 -0.00001 0.00000 -0.00157
Cl31 0.00065 -0.00048 -0.00082
Cl32 -0.00376 0.00129 -0.00050
Cl33 0.00007 -0.00012 0.00001
Cl34 0.00043 0.00039 -0.00171
Cl35 -0.00001 0.00000 -0.00046
Cl36 -0.00003 0.00001 -0.00259
Ca1 -0.00067 0.00000 -0.03936
Ca2 0.00056 0.00001 -0.00399
Sr1 -0.00058 -0.00001 -0.03115
Sr2 0.00034 -0.00015 -0.00345
Cs1 0.00000 0.00000 0.00083
Cs2 0.00007 -0.00001 0.00068
Cs3 0.00017 0.00005 -0.00730
Cs4 -0.00001 0.00000 -0.00036
Cs5 -0.00001 0.00000 0.00270
Cs6 0.00003 0.00002 0.00159
Cs7 0.00000 0.00000 0.00083
Cs8 -0.00009 0.00000 0.00067
Cs9 -0.00041 0.00002 -0.00730
Cs10 0.00000 0.00000 -0.00036
Cs11 -0.00001 0.00000 0.00270
Cs12 -0.00004 0.00000 0.00159
Eu1 -0.00001 -0.00001 0.00194
Eu2 -0.00001 0.00000 0.00273
Hg1 0.00000 0.00000 0.00016
Hg2 0.00000 0.00000 0.00588
Hg3 0.00000 0.00000 0.00021
Hg4 0.00000 0.00000 0.00459
Pb1 0.00000 0.00000 0.00291
Pb2 0.00000 0.00000 0.00284

Cl11 moved by 0.00000 0.01500 0.00000
Cl1 0.00077 -0.00077 0.00018
Cl2 -0.00057 -0.00056 0.00018
Cl3 -0.00163 0.00122 -0.00224
Cl4 -0.00032 -0.00037 0.00072
Cl5 -0.00001 0.00000 -0.00156
Cl6 -0.00001 -0.00008 0.00052
Cl7 0.00137 0.00059 0.00177
Cl8 0.00077 0.00077 0.00018
Cl9 -0.00042 0.00038 -0.00098
Cl10 0.00157 0.00117 -0.00221
Cl11 -0.00001 -0.01099 -0.00004
Cl12 -0.00001 0.00000 0.00065
Cl13 -0.00056 0.00057 0.00018
Cl14 -0.00016 0.00063 0.00120
Cl15 -0.00032 0.00037 0.00072
Cl16 -0.00042 -0.00038 -0.00098
Cl17 -0.00001 0.00000 0.00163
Cl18 -0.00001 -0.00002 -0.00173
Cl19 -0.00077 0.00077 0.00018
Cl20 0.00056 0.00056 0.00019
Cl21 -0.00155 0.00126 0.00225
Cl22 0.00032 0.00039 0.00072
Cl23 -0.00001 0.00000 -0.00156
Cl24 -0.00002 0.00039 0.00051
Cl25 0.00020 0.00174 -0.00159
Cl26 -0.00077 -0.00077 0.00018
Cl27 0.00042 -0.00038 -0.00098
Cl28 0.00162 0.00115 0.00221
Cl29 0.00002 0.00057 -0.00005
Cl30 -0.00001 0.00000 0.00065
Cl31 0.00056 -0.00057 0.00018
Cl32 -0.00132 -0.00051 -0.00105
Cl33 0.00032 -0.00038 0.00072
Cl34 0.00042 0.00038 -0.00098
Cl35 -0.00001 0.00000 0.00164
Cl36 0.00007 0.00012 -0.00172
Ca1 -0.00001 0.00317 0.00016
Ca2 0.00005 -0.00247 0.00005
Sr1 -0.00003 0.00242 -0.00002
Sr2 -0.00069 -0.00150 0.00007
Cs1 -0.00001 0.00000 -0.00018
Cs2 0.00000 0.00038 -0.00039
Cs3 0.00011 0.00178 -0.00046
Cs4 -0.00001 0.00000 -0.00137
Cs5 -0.00001 0.00000 0.00145
Cs6 0.00001 0.00016 0.00061
Cs7 0.00000 0.00000 -0.00018
Cs8 -0.00001 -0.00035 -0.00039
Cs9 0.00025 -0.00076 -0.00046
Cs10 -0.00001 0.00000 -0.00137
Cs11 -0.00001 0.00000 0.00145
Cs12 0.00011 -0.00018 0.00061
Eu1 -0.00001 0.00000 -0.00039
Eu2 -0.00001 0.00000 -0.00040
Hg1 0.00000 0.00000 -0.00222
Hg2 0.00000 0.00000 0.00265
Hg3 0.00000 0.00000 -0.00222
Hg4 0.00001 0.00001 0.00265
Pb1 0.00000 0.00000 0.00019
Pb2 0.00000 0.00000 0.00019

Cl12 moved by 0.00339 0.00000 0.01461
Cl1 -0.00149 -0.00434 -0.00159
Cl2 -0.00026 -0.00082 0.00128
Cl3 -0.00004 0.00000 0.00112
Cl4 0.00098 0.00092 0.00147
Cl5 0.00001 0.00000 0.01343
Cl6 -0.00001 -0.00001 0.00306
Cl7 0.00057 -0.00062 0.00131
Cl8 0.00447 -0.00158 -0.00112
Cl9 -0.00881 0.00868 0.00036
Cl10 -0.00001 0.00003 0.00112
Cl11 -0.00001 -0.00001 0.00222
Cl12 -0.00240 0.00000 -0.08171
Cl13 -0.00082 0.00026 0.00128
Cl14 0.00062 0.00057 0.00131
Cl15 -0.00160 0.00166 0.00146
Cl16 0.00880 0.00893 0.00124
Cl17 -0.00011 0.00000 -0.00630
Cl18 -0.00001 0.00000 0.00128
Cl19 0.00152 0.00443 -0.00121
Cl20 0.00026 0.00082 0.00128
Cl21 0.00004 0.00000 0.00112
Cl22 -0.00098 -0.00092 0.00147
Cl23 0.00002 -0.00002 -0.00523
Cl24 -0.00001 -0.00001 0.00256
Cl25 -0.00057 0.00062 0.00131
Cl26 -0.00430 0.00144 -0.00168
Cl27 0.00985 -0.00992 0.00133
Cl28 0.00001 -0.00003 0.00112
Cl29 -0.00001 -0.00001 0.00217
Cl30 0.00008 0.00000 -0.01411
Cl31 0.00082 -0.00027 0.00128
Cl32 -0.00062 -0.00057 0.00131
Cl33 0.00161 -0.00166 0.00146
Cl34 -0.00777 -0.00771 0.00027
Cl35 0.00011 -0.00001 0.00834
Cl36 -0.00001 0.00000 -0.00028
Ca1 0.00000 0.00000 -0.00293
Ca2 0.00000 0.00000 -0.00280
Sr1 0.00000 0.00000 -0.00301
Sr2 0.00000 0.00000 -0.00281
Cs1 -0.00003 -0.00002 -0.00036
Cs2 -0.00001 0.00000 -0.00200
Cs3 -0.00001 0.00000 -0.00212
Cs4 0.00018 -0.00004 0.00576
Cs5 -0.00008 0.00000 0.00004
Cs6 -0.00001 0.00000 -0.00082
Cs7 0.00002 -0.00001 -0.00036
Cs8 -0.00001 0.00000 -0.00200
Cs9 -0.00001 0.00000 -0.00212
Cs10 0.00032 -0.00002 0.00576
Cs11 0.00008 0.00000 0.00004
Cs12 -0.00001 0.00000 -0.00082
Eu1 -0.00001 0.00000 -0.00202
Eu2 0.00000 0.00000 -0.00427
Hg1 -0.00007 0.00000 0.04290
Hg2 0.00000 0.00000 0.00230
Hg3 -0.00069 0.00000 0.00417
Hg4 0.00000 0.00000 -0.00302
Pb1 0.00050 0.00001 0.01726
Pb2 -0.00028 0.00014 0.00912

Cl12 moved by -0.00339 0.00000 -0.01461
Cl1 0.00305 0.00282 0.00198
Cl2 -0.00086 -0.00032 -0.00093
Cl3 -0.00001 -0.00003 -0.00111
Cl4 -0.00164 -0.00170 -0.00002
Cl5 -0.00002 0.00000 -0.01677
Cl6 -0.00001 -0.00001 -0.00205
Cl7 0.00059 -0.00054 -0.00116
Cl8 -0.00295 0.00315 0.00148
Cl9 0.00783 -0.00778 -0.00234
Cl10 -0.00005 0.00000 -0.00111
Cl11 -0.00001 -0.00001 -0.00234
Cl12 0.00240 -0.00001 0.08133
Cl13 -0.00032 0.00086 -0.00092
Cl14 0.00054 0.00059 -0.00116
Cl15 0.00099 -0.00093 -0.00001
Cl16 -0.00944 -0.00948 -0.00317
Cl17 0.00009 0.00000 0.00933
Cl18 -0.00001 0.00000 -0.00474
Cl19 -0.00309 -0.00292 0.00158
Cl20 0.00086 0.00032 -0.00092
Cl21 0.00001 0.00003 -0.00111
Cl22 0.00164 0.00169 -0.00001
Cl23 -0.00003 0.00001 0.00218
Cl24 -0.00001 -0.00001 -0.00156
Cl25 -0.00059 0.00054 -0.00116
Cl26 0.00278 -0.00298 0.00208
Cl27 -0.00881 0.00895 -0.00326
Cl28 0.00004 0.00000 -0.00111
Cl29 -0.00001 -0.00001 -0.00229
Cl30 -0.00009 -0.00001 0.01537
Cl31 0.00032 -0.00086 -0.00093
Cl32 -0.00054 -0.00058 -0.00116
Cl33 -0.00099 0.00093 -0.00001
Cl34 0.00847 0.00834 -0.00225
Cl35 -0.00012 0.00000 -0.00502
Cl36 -0.00001 0.00000 -0.00316
Ca1 0.00000 0.00000 0.00305
Ca2 0.00000 0.00000 0.00292
Sr1 0.00000 0.00000 0.00317
Sr2 0.00000 0.00000 0.00297
Cs1 0.00002 0.00001 -0.00003
Cs2 -0.00001 0.00000 0.00124
Cs3 -0.00001 0.00000 0.00122
Cs4 -0.00017 0.00004 -0.00850
Cs5 0.00006 0.00000 0.00287
Cs6 -0.00001 0.00000 0.00203
Cs7 -0.00003 0.00000 -0.00003
Cs8 -0.00001 0.00000 0.00124
Cs9 -0.00001 0.00000 0.00122
Cs10 -0.00033 0.00002 -0.00850
Cs11 -0.00009 -0.00001 0.00287
Cs12 -0.00001 0.00000 0.00203
Eu1 0.00000 -0.00001 0.00125
Eu2 -0.00001 -0.00001 0.00346
Hg1 -0.00006 0.00000 -0.04365
Hg2 0.00000 0.00000 0.00299
Hg3 0.00066 0.00000 -0.00860
Hg4 0.00000 0.00000 0.00840
Pb1 -0.00049 -0.00001 -0.01868
Pb2 0.00029 -0.00014 -0.00878

Cl12 moved by 0.00000 0.01500 0.00000
Cl1 0.00112 -0.00039 -0.00111
Cl2 -0.00056 -0.00057 0.00016
Cl3 -0.00003 -0.00002 0.00001
Cl4 -0.00031 -0.00037 0.00072
Cl5 -0.00001 0.00007 -0.00155
Cl6 -0.00001 -0.00001 0.00051
Cl7 0.00058 -0.00058 0.00008
Cl8 0.00056 0.00085 -0.00069
Cl9 -0.00306 0.00260 0.00116
Cl10 -0.00003 0.00001 0.00001
Cl11 -0.00001 -0.00001 -0.00005
Cl12 0.00003 -0.01062 0.00066
Cl13 -0.00056 0.00057 0.00016
Cl14 0.00058 0.00058 0.00008
Cl15 -0.00033 0.00038 0.00073
Cl16 0.00220 0.00182 0.00110
Cl17 0.00000 -0.00044 0.00165
Cl18 -0.00001 0.00000 -0.00171
Cl19 -0.00044 0.00114 0.00144
Cl20 0.00057 0.00057 0.00018
Cl21 0.00003 0.00002 0.00001
Cl22 0.00033 0.00039 0.00072
Cl23 0.00006 0.00009 -0.00155
Cl24 -0.00001 -0.00001 0.00051
Cl25 -0.00058 0.00058 0.00008
Cl26 -0.00098 -0.00070 0.00103
Cl27 -0.00223 0.00187 -0.00307
Cl28 0.00003 -0.00001 0.00001
Cl29 -0.00001 -0.00001 -0.00005
Cl30 -0.00002 0.00036 0.00066
Cl31 0.00057 -0.00057 0.00018
Cl32 -0.00058 -0.00058 0.00008
Cl33 0.00031 -0.00037 0.00071
Cl34 0.00305 0.00260 -0.00301
Cl35 0.00000 0.00049 0.00161
Cl36 -0.00001 0.00000 -0.00171
Ca1 0.00000 0.00000 0.00005
Ca2 0.00000 0.00000 0.00005
Sr1 0.00000 0.00000 0.00007
Sr2 0.00000 0.00000 0.00007
Cs1 0.00000 0.00009 -0.00018
Cs2 -0.00001 0.00000 -0.00039
Cs3 -0.00001 0.00000 -0.00046
Cs4 0.00009 0.00142 -0.00137
Cs5 -0.00001 0.00035 0.00146
Cs6 -0.00001 0.00000 0.00060
Cs7 0.00006 -0.00009 -0.00018
Cs8 -0.00001 -0.00001 -0.00039
Cs9 -0.00001 0.00000 -0.00046
Cs10 0.00017 0.00078 -0.00137
Cs11 -0.00001 -0.00031 0.00146
Cs12 -0.00001 0.00000 0.00060
Eu1 -0.00001 -0.00002 -0.00042
Eu2 -0.00001 0.00002 -0.00041
Hg1 0.00003 -0.00002 -0.00237
Hg2 0.00000 0.00000 0.00265
Hg3 -0.00002 -0.00299 -0.00222
Hg4 0.00000 0.00000 0.00265
Pb1 -0.00005 0.00220 0.00027
Pb2 -0.00062 -0.00127 0.00020

Cl17 moved by 0.00339 0.00000 0.01461
Cl1 0.00108 -0.00046 0.00076
Cl2 -0.00275 0.00268 0.00030
Cl3 0.00015 -0.00019 0.00097
Cl4 -0.00044 -0.00049 0.00142
Cl5 -0.00001 0.00000 -0.00024
Cl6 0.00002 0.00001 0.00088
Cl7 0.00059 -0.00059 0.00116
Cl8 0.00046 0.00108 0.00075
Cl9 0.00820 -0.00833 0.00115
Cl10 -0.00020 -0.00016 0.00097
Cl11 -0.00001 -0.00001 0.00186
Cl12 -0.00010 0.00000 -0.00705
Cl13 0.00307 0.00293 0.00088
Cl14 0.00060 0.00059 0.00116
Cl15 -0.00020 0.00026 0.00142
Cl16 -0.00783 -0.00770 0.00012
Cl17 -0.00240 0.00000 -0.09263
Cl18 -0.00001 0.00000 0.00017
Cl19 -0.00108 0.00046 0.00075
Cl20 0.00279 -0.00298 0.00077
Cl21 -0.00015 0.00019 0.00097
Cl22 0.00044 0.00049 0.00142
Cl23 -0.00001 0.00000 0.00131
Cl24 0.00000 -0.00001 0.00679
Cl25 -0.00059 0.00059 0.00116
Cl26 -0.00046 -0.00107 0.00076
Cl27 -0.00720 0.00715 0.00019
Cl28 0.00020 0.00016 0.00096
Cl29 -0.00001 -0.00001 0.00203
Cl30 0.00010 0.00000 0.00728
Cl31 -0.00259 -0.00261 0.00019
Cl32 -0.00059 -0.00059 0.00116
Cl33 0.00020 -0.00026 0.00142
Cl34 0.00882 0.00887 0.00106
Cl35 0.00009 -0.00001 -0.00954
Cl36 -0.00001 0.00000 0.00033
Ca1 0.00000 0.00000 -0.00193
Ca2 0.00000 0.00000 -0.00326
Sr1 0.00000 0.00000 -0.00251
Sr2 0.00000 0.00000 -0.00256
Cs1 0.00000 0.00000 -0.00115
Cs2 0.00003 0.00000 -0.00151
Cs3 -0.00001 0.00000 -0.00191
Cs4 -0.00008 0.00000 -0.00238
Cs5 0.00008 0.00005 0.00850
Cs6 -0.00001 0.00000 -0.00066
Cs7 -0.00001 0.00000 -0.00115
Cs8 -0.00004 0.00002 -0.00151
Cs9 -0.00001 0.00000 -0.00191
Cs10 0.00008 0.00000 -0.00238
Cs11 0.00034 0.00002 0.00850
Cs12 -0.00001 0.00000 -0.00066
Eu1 0.00024 -0.00001 0.02746
Eu2 -0.00029 -0.00013 0.00496
Hg1 0.00001 0.00000 0.04341
Hg2 0.00000 0.00000 0.00013
Hg3 -0.00068 0.00000 0.00290
Hg4 0.00000 0.00000 0.00059
Pb1 0.00000 0.00000 -0.00072
Pb2 0.00001 0.00000 -0.00360

Cl17 moved by -0.00339 0.00000 -0.01461
Cl1 0.00047 -0.00109 -0.00040
Cl2 0.00161 -0.00380 0.00003
Cl3 -0.00020 0.00016 -0.00095
Cl4 -0.00020 -0.00026 0.00002
Cl5 -0.00001 0.00000 -0.00286
Cl6 -0.00003 -0.00002 0.00014
Cl7 0.00057 -0.00056 -0.00099
Cl8 0.00109 0.00046 -0.00039
Cl9 -0.00924 0.00929 -0.00315
Cl10 0.00014 0.00019 -0.00095
Cl11 -0.00001 -0.00001 -0.00196
Cl12 0.00009 -0.00001 0.00858
Cl13 -0.00416 -0.00177 -0.00051
Cl14 0.00057 0.00056 -0.00099
Cl15 -0.00044 0.00050 0.00002
Cl16 0.00713 0.00708 -0.00207
Cl17 0.00239 -0.00001 0.09707
Cl18 -0.00001 0.00000 -0.00359
Cl19 -0.00047 0.00109 -0.00039
Cl20 -0.00165 0.00408 -0.00041
Cl21 0.00020 -0.00016 -0.00095
Cl22 0.00020 0.00026 0.00002
Cl23 -0.00001 0.00000 -0.00443
Cl24 -0.00001 -0.00001 -0.00569
Cl25 -0.00057 0.00056 -0.00099
Cl26 -0.00109 -0.00046 -0.00040
Cl27 0.00818 -0.00804 -0.00215
Cl28 -0.00014 -0.00019 -0.00095
Cl29 -0.00001 -0.00001 -0.00213
Cl30 -0.00012 0.00000 -0.00608
Cl31 0.00372 0.00147 0.00013
Cl32 -0.00057 -0.00056 -0.00099
Cl33 0.00044 -0.00050 0.00002
Cl34 -0.00818 -0.00832 -0.00306
Cl35 -0.00010 0.00000 0.01288
Cl36 -0.00001 0.00000 -0.00376
Ca1 0.00000 0.00000 0.00203
Ca2 0.00000 0.00000 0.00335
Sr1 0.00000 0.00000 0.00267
Sr2 0.00000 0.00000 0.00272
Cs1 -0.00001 0.00000 0.00079
Cs2 -0.00004 -0.00001 0.00074
Cs3 -0.00001 0.00000 0.00099
Cs4 0.00007 0.00000 -0.00037
Cs5 -0.00011 -0.00005 -0.00561
Cs6 -0.00001 0.00000 0.00187
Cs7 0.00000 0.00000 0.00079
Cs8 0.00002 -0.00003 0.00074
Cs9 -0.00001 0.00000 0.00099
Cs10 -0.00009 0.00000 -0.00037
Cs11 -0.00035 -0.00003 -0.00561
Cs12 -0.00001 0.00000 0.00187
Eu1 -0.00030 0.00000 -0.02592
Eu2 0.00026 0.00012 -0.00577
Hg1 0.00013 0.00000 -0.05155
Hg2 0.00000 0.00000 0.00518
Hg3 0.00070 0.00000 -0.00738
Hg4 0.00000 0.00000 0.00471
Pb1 0.00000 0.00000 0.00108
Pb2 -0.00001 0.00000 0.00403

Cl17 moved by 0.00000 0.01500 0.00000
Cl1 0.00077 -0.00077 0.00019
Cl2 -0.00126 0.00045 0.00166
Cl3 -0.00003 -0.00001 0.00002
Cl4 -0.00032 -0.00038 0.00072
Cl5 -0.00001 0.00000 -0.00157
Cl6 -0.00007 0.00011 0.00051
Cl7 0.00058 -0.00058 0.00009
Cl8 0.00077 0.00077 0.00019
Cl9 -0.00311 0.00264 -0.00318
Cl10 -0.00003 0.00001 0.00002
Cl11 -0.00001 0.00000 -0.00004
Cl12 -0.00001 -0.00043 0.00061
Cl13 0.00009 0.00066 0.00117
Cl14 0.00058 0.00058 0.00009
Cl15 -0.00032 0.00038 0.00072
Cl16 0.00223 0.00187 -0.00314
Cl17 0.00003 -0.01062 0.00163
Cl18 -0.00001 0.00000 -0.00173
Cl19 -0.00078 0.00077 0.00017
Cl20 -0.00011 0.00158 -0.00129
Cl21 0.00003 0.00002 0.00002
Cl22 0.00032 0.00038 0.00072
Cl23 -0.00001 0.00000 -0.00156
Cl24 -0.00001 0.00003 0.00051
Cl25 -0.00058 0.00058 0.00009
Cl26 -0.00077 -0.00077 0.00017
Cl27 -0.00228 0.00191 0.00117
Cl28 0.00003 -0.00002 0.00002
Cl29 -0.00001 -0.00001 -0.00004
Cl30 0.00000 0.00049 0.00065
Cl31 0.00122 -0.00048 -0.00082
Cl32 -0.00058 -0.00058 0.00009
Cl33 0.00032 -0.00038 0.00072
Cl34 0.00307 0.00265 0.00113
Cl35 0.00002 0.00041 0.00163
Cl36 -0.00001 0.00000 -0.00173
Ca1 0.00000 0.00000 0.00006
Ca2 0.00000 0.00000 0.00005
Sr1 0.00000 0.00000 0.00008
Sr2 0.00000 0.00000 0.00008
Cs1 -0.00001 0.00000 -0.00019
Cs2 -0.00010 -0.00014 -0.00038
Cs3 -0.00001 0.00000 -0.00045
Cs4 0.00000 0.00037 -0.00137
Cs5 -0.00011 0.00152 0.00146
Cs6 -0.00001 0.00000 0.00059
Cs7 -0.00001 0.00000 -0.00019
Cs8 -0.00002 0.00013 -0.00038
Cs9 -0.00001 0.00000 -0.00045
Cs10 0.00000 -0.00032 -0.00137
Cs11 -0.00023 0.00041 0.00145
Cs12 -0.00001 0.00000 0.00059
Eu1 0.00001 0.00120 -0.00051
Eu2 0.00054 -0.00123 -0.00043
Hg1 0.00003 -0.00025 -0.00205
Hg2 0.00000 0.00000 0.00266
Hg3 0.00000 -0.00304 -0.00221
Hg4 0.00000 0.00000 0.00266
Pb1 0.00000 -0.00001 0.00020
Pb2 -0.00001 0.00003 0.00019

Cl18 moved by 0.00339 0.00000 0.01461
Cl1 0.00109 -0.00046 0.00078
Cl2 -0.00054 -0.00055 0.00121
Cl3 0.00010 -0.00015 0.00102
Cl4 0.00833 0.00836 0.00272
Cl5 0.00011 0.00000 0.00544
Cl6 -0.00001 -0.00001 0.00272
Cl7 -0.00162 -0.00391 0.00021
Cl8 0.00046 0.00109 0.00077
Cl9 -0.00054 0.00050 -0.00027
Cl10 -0.00016 -0.00012 0.00102
Cl11 -0.00001 -0.00001 0.00539
Cl12 -0.00001 0.00000 0.00366
Cl13 -0.00055 0.00055 0.00121
Cl14 0.00426 -0.00177 0.00073
Cl15 -0.00811 0.00807 0.00180
Cl16 -0.00030 -0.00026 -0.00027
Cl17 -0.00001 0.00000 0.00351
Cl18 -0.00239 0.00000 -0.09635
Cl19 -0.00109 0.00046 0.00077
Cl20 0.00054 0.00055 0.00121
Cl21 -0.00010 0.00015 0.00102
Cl22 -0.00728 -0.00712 0.00173
Cl23 -0.00011 0.00000 -0.00929
Cl24 -0.00001 -0.00001 0.00259
Cl25 0.00164 0.00418 0.00063
Cl26 -0.00046 -0.00109 0.00078
Cl27 0.00054 -0.00050 -0.00027
Cl28 0.00016 0.00012 0.00102
Cl29 0.00002 -0.00002 0.00082
Cl30 -0.00001 0.00000 0.00208
Cl31 0.00055 -0.00055 0.00121
Cl32 -0.00383 0.00149 0.00011
Cl33 0.00917 -0.00933 0.00281
Cl34 0.00030 0.00026 -0.00027
Cl35 -0.00001 0.00000 0.00367
Cl36 0.00009 0.00000 -0.01343
Ca1 0.00000 0.00000 -0.00323
Ca2 0.00000 0.00000 -0.00223
Sr1 0.00031 0.00001 0.02479
Sr2 -0.00027 0.00012 0.00542
Cs1 0.00008 0.00000 -0.00119
Cs2 -0.00001 0.00000 -0.00188
Cs3 -0.00004 -0.00003 -0.00173
Cs4 -0.00001 0.00000 -0.00238
Cs5 -0.00001 0.00000 0.00021
Cs6 0.00008 -0.00005 0.00789
Cs7 -0.00008 0.00000 -0.00119
Cs8 -0.00001 0.00000 -0.00188
Cs9 0.00003 -0.00001 -0.00173
Cs10 0.00000 0.00000 -0.00238
Cs11 -0.00001 0.00000 0.00021
Cs12 0.00034 -0.00003 0.00789
Eu1 -0.00001 -0.00001 -0.00302
Eu2 -0.00001 0.00000 -0.00306
Hg1 0.00000 0.00000 -0.00483
Hg2 -0.00013 0.00001 0.05260
Hg3 0.00000 0.00000 -0.00436
Hg4 -0.00070 0.00000 0.00789
Pb1 0.00001 0.00000 -0.00378
Pb2 0.00000 0.00000 -0.00082

Cl18 moved by -0.00339 0.00000 -0.01461
Cl1 0.00046 -0.00108 -0.00042
Cl2 -0.00058 -0.00058 -0.00086
Cl3 -0.00016 0.00012 -0.00101
Cl4 -0.00878 -0.00892 -0.00122
Cl5 -0.00012 0.00000 -0.00848
Cl6 -0.00001 -0.00001 -0.00172
Cl7 0.00279 0.00278 -0.00002
Cl8 0.00108 0.00046 -0.00041
Cl9 -0.00030 0.00026 -0.00169
Cl10 0.00011 0.00015 -0.00101
Cl11 0.00000 -0.00001 -0.00557
Cl12 -0.00001 0.00000 -0.00236
Cl13 -0.00058 0.00059 -0.00086
Cl14 -0.00315 0.00295 -0.00057
Cl15 0.00734 -0.00719 -0.00035
Cl16 -0.00054 -0.00049 -0.00169
Cl17 0.00000 -0.00001 -0.00025
Cl18 0.00238 -0.00001 0.09161
Cl19 -0.00046 0.00108 -0.00041
Cl20 0.00059 0.00058 -0.00086
Cl21 0.00016 -0.00012 -0.00101
Cl22 0.00779 0.00775 -0.00028
Cl23 0.00009 0.00000 0.00591
Cl24 -0.00001 -0.00001 -0.00159
Cl25 -0.00282 -0.00307 -0.00047
Cl26 -0.00108 -0.00046 -0.00042
Cl27 0.00030 -0.00026 -0.00169
Cl28 -0.00011 -0.00015 -0.00101
Cl29 -0.00004 0.00001 -0.00092
Cl30 -0.00001 0.00000 -0.00080
Cl31 0.00058 -0.00059 -0.00086
Cl32 0.00269 -0.00265 0.00009
Cl33 -0.00834 0.00838 -0.00131
Cl34 0.00054 0.00049 -0.00169
Cl35 -0.00001 0.00000 -0.00041
Cl36 -0.00011 -0.00001 0.00996
Ca1 0.00000 0.00000 0.00337
Ca2 0.00000 0.00000 0.00234
Sr1 -0.00026 0.00000 -0.02695
Sr2 0.00028 -0.00013 -0.00530
Cs1 -0.00009 -0.00001 0.00083
Cs2 -0.00001 0.00000 0.00111
Cs3 0.00003 0.00002 0.00082
Cs4 0.00000 0.00000 -0.00036
Cs5 0.00000 0.00000 0.00270
Cs6 -0.00007 0.00005 -0.00670
Cs7 0.00007 0.00000 0.00083
Cs8 -0.00001 0.00000 0.00111
Cs9 -0.00004 0.00000 0.00082
Cs10 -0.00001 0.00000 -0.00036
Cs11 -0.00001 0.00000 0.00270
Cs12 -0.00036 0.00002 -0.00671
Eu1 -0.00001 -0.00001 0.00221
Eu2 -0.00001 0.00000 0.00226
Hg1 0.00000 0.00000 0.00040
Hg2 -0.00002 -0.00001 -0.04359
Hg3 0.00000 0.00000 -0.00006
Hg4 0.00068 0.00000 -0.00257
Pb1 -0.00001 0.00000 0.00416
Pb2 0.00000 0.00000 0.00127

Cl18 moved by 0.00000 0.01500 0.00000
Cl1 0.00077 -0.00077 0.00020
Cl2 -0.00056 -0.00058 0.00018
Cl3 -0.00003 -0.00002 0.00002
Cl4 0.00235 0.00188 0.00288
Cl5 -0.00001 0.00050 -0.00157
Cl6 -0.00001 -0.00001 0.00051
Cl7 0.00122 0.00041 -0.00136
Cl8 0.00078 0.00077 0.00020
Cl9 -0.00042 0.00038 -0.00099
Cl10 -0.00003 0.00002 0.00002
Cl11 -0.00001 -0.00002 -0.00004
Cl12 -0.00001 0.00000 0.00064
Cl13 -0.00058 0.00056 0.00018
Cl14 -0.00004 0.00062 -0.00088
Cl15 -0.00301 0.00264 0.00291
Cl16 -0.00042 -0.00038 -0.00099
Cl17 -0.00001 0.00000 0.00164
Cl18 0.00003 -0.01054 -0.00172
Cl19 -0.00077 0.00077 0.00018
Cl20 0.00056 0.00058 0.00018
Cl21 0.00003 0.00001 0.00002
Cl22 0.00299 0.00265 -0.00142
Cl23 0.00000 -0.00044 -0.00153
Cl24 -0.00001 -0.00001 0.00050
Cl25 0.00006 0.00156 0.00150
Cl26 -0.00077 -0.00077 0.00018
Cl27 0.00042 -0.00038 -0.00099
Cl28 0.00003 -0.00001 0.00002
Cl29 0.00007 0.00012 -0.00005
Cl30 -0.00001 0.00000 0.00065
Cl31 0.00058 -0.00056 0.00018
Cl32 -0.00120 -0.00052 0.00104
Cl33 -0.00237 0.00191 -0.00145
Cl34 0.00042 0.00038 -0.00099
Cl35 -0.00001 0.00000 0.00163
Cl36 -0.00003 0.00044 -0.00171
Ca1 0.00000 0.00000 0.00006
Ca2 0.00000 0.00000 0.00007
Sr1 -0.00002 0.00128 0.00016
Sr2 -0.00054 -0.00122 0.00007
Cs1 -0.00001 -0.00032 -0.00018
Cs2 -0.00001 0.00000 -0.00039
Cs3 0.00001 0.00014 -0.00046
Cs4 0.00000 0.00000 -0.00136
Cs5 -0.00001 0.00000 0.00146
Cs6 0.00010 0.00155 0.00060
Cs7 -0.00001 0.00037 -0.00018
Cs8 -0.00001 0.00000 -0.00039
Cs9 0.00009 -0.00016 -0.00046
Cs10 0.00000 0.00000 -0.00136
Cs11 -0.00001 0.00000 0.00146
Cs12 0.00022 0.00036 0.00060
Eu1 -0.00001 -0.00001 -0.00041
Eu2 -0.00001 0.00000 -0.00041
Hg1 0.00000 0.00000 -0.00222
Hg2 0.00001 -0.00024 0.00248
Hg3 0.00000 0.00000 -0.00222
Hg4 0.00001 -0.00306 0.00264
Pb1 0.00001 0.00003 0.00020
Pb2 0.00000 -0.00001 0.00019

Ca1 moved by 0.00339 0.00000 0.01461
Cl1 0.00077 -0.00077 -0.00060
Cl2 0.00061 -0.00140 -0.00100
Cl3 0.00364 -0.00360 0.00611
Cl4 -0.00038 -0.00044 -0.00023
Cl5 -0.00001 0.00000 -0.00449
Cl6 0.00074 -0.00001 0.03627
Cl7 -0.00023 -0.00176 -0.00122
Cl8 0.00077 0.00077 -0.00060
Cl9 -0.00032 0.00028 -0.00191
Cl10 0.00353 0.00335 0.00604
Cl11 0.00067 -0.00001 0.03947
Cl12 -0.00001 0.00000 -0.00234
Cl13 -0.00138 -0.00060 -0.00097
Cl14 0.00176 -0.00025 -0.00125
Cl15 -0.00026 0.00032 -0.00023
Cl16 -0.00052 -0.00047 -0.00191
Cl17 -0.00001 -0.00001 -0.00035
Cl18 -0.00001 0.00000 -0.00501
Cl19 -0.00077 0.00077 -0.00060
Cl20 -0.00060 0.00137 -0.00096
Cl21 0.00346 -0.00334 0.00605
Cl22 0.00038 0.00044 -0.00023
Cl23 -0.00001 0.00000 -0.00440
Cl24 -0.00056 -0.00002 0.00459
Cl25 0.00024 0.00175 -0.00125
Cl26 -0.00077 -0.00077 -0.00060
Cl27 0.00032 -0.00028 -0.00191
Cl28 0.00382 0.00355 0.00611
Cl29 -0.00057 -0.00002 0.00399
Cl30 -0.00001 0.00000 -0.00221
Cl31 0.00138 0.00060 -0.00099
Cl32 -0.00175 0.00022 -0.00122
Cl33 0.00026 -0.00032 -0.00023
Cl34 0.00052 0.00047 -0.00191
Cl35 0.00000 0.00000 -0.00167
Cl36 -0.00001 -0.00001 -0.00400
Ca1 -0.02079 0.00000 -0.10059
Ca2 0.00477 0.00009 -0.00576
Sr1 0.00006 0.00000 0.00955
Sr2 -0.00001 0.00000 0.00029
Cs1 0.00000 0.00000 0.00114
Cs2 0.00130 0.00000 -0.00244
Cs3 0.00133 0.00000 -0.00248
Cs4 -0.00001 0.00000 -0.00006
Cs5 0.00000 0.00000 0.00302
Cs6 -0.00001 -0.00001 0.00230
Cs7 0.00000 0.00000 0.00114
Cs8 -0.00075 0.00001 -0.00243
Cs9 -0.00076 0.00001 -0.00249
Cs10 -0.00001 0.00000 -0.00006
Cs11 -0.00001 0.00000 0.00302
Cs12 0.00000 0.00000 0.00230
Eu1 -0.00002 0.00000 -0.00047
Eu2 0.00005 -0.00001 0.00903
Hg1 0.00000 0.00000 0.00068
Hg2 0.00000 0.00000 0.00597
Hg3 0.00000 0.00000 0.00111
Hg4 0.00000 0.00000 0.00568
Pb1 0.00000 0.00000 0.00368
Pb2 0.00000 0.00000 0.00364

Ca1 moved by -0.00339 0.00000 -0.01461
Cl1 0.00077 -0.00077 0.00095
Cl2 -0.00174 0.00027 0.00135
Cl3 -0.00356 0.00344 -0.00603
Cl4 -0.00026 -0.00031 0.00168
Cl5 -0.00001 0.00000 0.00138
Cl6 -0.00067 0.00000 -0.03821
Cl7 0.00139 0.00059 0.00139
Cl8 0.00078 0.00077 0.00095
Cl9 -0.00052 0.00048 -0.00006
Cl10 -0.00373 -0.00345 -0.00608
Cl11 -0.00076 0.00000 -0.03642
Cl12 -0.00001 0.00000 0.00364
Cl13 0.00025 0.00174 0.00132
Cl14 -0.00059 0.00140 0.00142
Cl15 -0.00038 0.00044 0.00168
Cl16 -0.00032 -0.00029 -0.00006
Cl17 -0.00001 0.00000 0.00362
Cl18 -0.00001 0.00000 0.00158
Cl19 -0.00077 0.00077 0.00095
Cl20 0.00174 -0.00024 0.00131
Cl21 -0.00354 0.00350 -0.00608
Cl22 0.00026 0.00032 0.00168
Cl23 -0.00001 0.00000 0.00129
Cl24 0.00055 0.00001 -0.00362
Cl25 -0.00139 -0.00059 0.00141
Cl26 -0.00078 -0.00077 0.00095
Cl27 0.00052 -0.00048 -0.00006
Cl28 -0.00363 -0.00345 -0.00603
Cl29 0.00055 0.00001 -0.00405
Cl30 -0.00001 0.00000 0.00351
Cl31 -0.00026 -0.00174 0.00135
Cl32 0.00059 -0.00137 0.00138
Cl33 0.00038 -0.00044 0.00168
Cl34 0.00032 0.00029 -0.00006
Cl35 -0.00001 0.00000 0.00494
Cl36 -0.00001 0.00000 0.00057
Ca1 0.02079 0.00000 0.10091
Ca2 -0.00477 -0.00010 0.00587
Sr1 -0.00006 0.00000 -0.00934
Sr2 0.00001 -0.00001 -0.00016
Cs1 0.00000 0.00000 -0.00150
Cs2 -0.00134 -0.00001 0.00170
Cs3 -0.00132 -0.00001 0.00152
Cs4 -0.00001 0.00000 -0.00268
Cs5 -0.00001 0.00000 -0.00011
Cs6 0.00000 0.00000 -0.00110
Cs7 0.00000 0.00000 -0.00150
Cs8 0.00074 -0.00002 0.00170
Cs9 0.00074 -0.00002 0.00152
Cs10 -0.00001 0.00000 -0.00268
Cs11 0.00000 0.00000 -0.00011
Cs12 -0.00001 0.00000 -0.00110
Eu1 0.00001 -0.00001 -0.00033
Eu2 -0.00006 0.00000 -0.00992
Hg1 0.00000 0.00000 -0.00513
Hg2 0.00000 0.00000 -0.00066
Hg3 0.00000 0.00000 -0.00556
Hg4 0.00000 0.00000 -0.00037
Pb1 0.00000 0.00000 -0.00329
Pb2 0.00000 0.00000 -0.00325

Ca1 moved by 0.00000 0.01500 0.00000
Cl1 0.00077 -0.00077 0.00018
Cl2 -0.00055 -0.00055 0.00023
Cl3 -0.01586 0.01672 -0.00001
Cl4 -0.00032 -0.00038 0.00072
Cl5 -0.00001 0.00000 -0.00156
Cl6 0.00000 0.00312 0.00063
Cl7 0.00064 -0.00055 0.00016
Cl8 0.00078 0.00077 0.00018
Cl9 -0.00042 0.00038 -0.00098
Cl10 0.01587 0.01615 -0.00001
Cl11 0.00000 0.00317 -0.00018
Cl12 -0.00001 0.00000 0.00065
Cl13 -0.00050 0.00058 0.00026
Cl14 0.00059 0.00059 0.00014
Cl15 -0.00032 0.00038 0.00072
Cl16 -0.00042 -0.00038 -0.00098
Cl17 0.00000 0.00000 0.00164
Cl18 -0.00001 0.00000 -0.00171
Cl19 -0.00077 0.00077 0.00018
Cl20 0.00057 0.00059 0.00012
Cl21 -0.01470 0.01582 0.00003
Cl22 0.00032 0.00038 0.00072
Cl23 -0.00001 0.00000 -0.00156
Cl24 0.00004 -0.00246 0.00051
Cl25 -0.00052 0.00059 0.00000
Cl26 -0.00077 -0.00077 0.00018
Cl27 0.00042 -0.00038 -0.00098
Cl28 0.01486 0.01526 0.00003
Cl29 0.00004 -0.00248 -0.00006
Cl30 -0.00001 0.00000 0.00065
Cl31 0.00063 -0.00055 0.00010
Cl32 -0.00057 -0.00056 0.00003
Cl33 0.00032 -0.00038 0.00072
Cl34 0.00042 0.00038 -0.00098
Cl35 -0.00001 0.00000 0.00163
Cl36 0.00000 0.00000 -0.00171
Ca1 0.00000 -0.09200 0.00005
Ca2 -0.00042 0.02108 0.00005
Sr1 0.00000 0.00025 0.00005
Sr2 -0.00002 -0.00006 0.00008
Cs1 0.00000 0.00000 -0.00018
Cs2 -0.00006 -0.00331 -0.00039
Cs3 -0.00006 -0.00331 -0.00046
Cs4 -0.00001 0.00000 -0.00137
Cs5 0.00000 -0.00001 0.00145
Cs6 -0.00001 0.00000 0.00060
Cs7 0.00000 0.00000 -0.00018
Cs8 -0.00002 0.00583 -0.00042
Cs9 -0.00002 0.00586 -0.00042
Cs10 -0.00001 0.00000 -0.00137
Cs11 -0.00001 0.00000 0.00146
Cs12 0.00000 -0.00001 0.00060
Eu1 -0.00003 -0.00006 -0.00042
Eu2 0.00000 0.00024 -0.00039
Hg1 0.00000 0.00000 -0.00222
Hg2 0.00000 0.00000 0.00265
Hg3 0.00000 0.00000 -0.00222
Hg4 0.00000 0.00000 0.00265
Pb1 0.00000 0.00000 0.00020
Pb2 0.00000 0.00000 0.00020

Sr1 moved by 0.00339 0.00000 0.01461
Cl1 0.00074 -0.00081 -0.00060
Cl2 -0.00058 -0.00060 -0.00120
Cl3 -0.00110 0.00105 -0.00133
Cl4 -0.00198 -0.00206 -0.00010
Cl5 0.00000 -0.00001 -0.00558
Cl6 -0.00001 -0.00001 -0.00281
Cl7 0.00277 0.00339 0.00554
Cl8 0.00081 0.00074 -0.00060
Cl9 -0.00040 0.00036 -0.00193
Cl10 0.00105 0.00110 -0.00136
Cl11 0.00057 -0.00001 0.03113
Cl12 -0.00001 0.00000 -0.00243
Cl13 -0.00060 0.00058 -0.00120
Cl14 0.00687 -0.00238 0.00557
Cl15 0.00140 -0.00134 -0.00014
Cl16 -0.00044 -0.00039 -0.00193
Cl17 -0.00001 0.00000 -0.00096
Cl18 0.00025 -0.00001 0.02529
Cl19 -0.00074 0.00081 -0.00060
Cl20 0.00058 0.00060 -0.00120
Cl21 0.00110 -0.00107 -0.00136
Cl22 0.00203 0.00211 -0.00013
Cl23 -0.00001 0.00000 -0.00340
Cl24 -0.00001 0.00000 -0.00206
Cl25 0.00120 0.00412 0.00556
Cl26 -0.00081 -0.00074 -0.00060
Cl27 0.00040 -0.00036 -0.00193
Cl28 -0.00104 -0.00108 -0.00134
Cl29 -0.00035 0.00015 0.00347
Cl30 -0.00001 0.00000 -0.00224
Cl31 0.00060 -0.00058 -0.00120
Cl32 0.00620 -0.00400 0.00553
Cl33 -0.00138 0.00129 -0.00011
Cl34 0.00044 0.00039 -0.00193
Cl35 -0.00001 0.00000 -0.00100
Cl36 -0.00028 0.00012 0.00367
Ca1 0.00005 0.00000 0.00947
Ca2 -0.00002 0.00000 0.00029
Sr1 -0.02190 0.00000 -0.08295
Sr2 0.00339 -0.00184 -0.00750
Cs1 0.00000 0.00000 0.00108
Cs2 -0.00001 0.00000 0.00154
Cs3 0.00101 0.00022 -0.00172
Cs4 -0.00001 0.00000 -0.00002
Cs5 -0.00001 0.00000 0.00311
Cs6 0.00097 0.00021 -0.00099
Cs7 -0.00001 0.00000 0.00108
Cs8 0.00000 0.00000 0.00154
Cs9 -0.00049 -0.00001 -0.00172
Cs10 -0.00001 0.00000 -0.00002
Cs11 -0.00001 0.00000 0.00311
Cs12 -0.00047 -0.00001 -0.00099
Eu1 -0.00001 0.00000 0.00302
Eu2 -0.00001 -0.00001 0.00314
Hg1 0.00000 0.00000 0.00098
Hg2 0.00010 0.00000 0.01237
Hg3 0.00000 0.00000 0.00093
Hg4 -0.00004 0.00001 0.00188
Pb1 0.00000 0.00000 0.00390
Pb2 0.00000 0.00000 0.00358

Sr1 moved by -0.00339 0.00000 -0.01461
Cl1 0.00081 -0.00073 0.00096
Cl2 -0.00056 -0.00053 0.00155
Cl3 0.00105 -0.00108 0.00135
Cl4 0.00135 0.00131 0.00155
Cl5 -0.00001 0.00000 0.00247
Cl6 -0.00001 -0.00001 0.00382
Cl7 -0.00174 -0.00476 -0.00542
Cl8 0.00074 0.00080 0.00096
Cl9 -0.00044 0.00040 -0.00003
Cl10 -0.00112 -0.00107 0.00137
Cl11 -0.00052 0.00000 -0.03377
Cl12 -0.00001 0.00000 0.00374
Cl13 -0.00053 0.00056 0.00155
Cl14 -0.00556 0.00346 -0.00532
Cl15 -0.00204 0.00210 0.00159
Cl16 -0.00040 -0.00036 -0.00003
Cl17 -0.00001 0.00000 0.00422
Cl18 -0.00032 0.00000 -0.02645
Cl19 -0.00081 0.00073 0.00096
Cl20 0.00056 0.00053 0.00155
Cl21 -0.00105 0.00111 0.00138
Cl22 -0.00140 -0.00136 0.00157
Cl23 0.00000 -0.00001 0.00029
Cl24 -0.00001 -0.00001 0.00307
Cl25 -0.00223 -0.00274 -0.00535
Cl26 -0.00074 -0.00080 0.00096
Cl27 0.00044 -0.00040 -0.00003
Cl28 0.00110 0.00105 0.00135
Cl29 0.00033 -0.00016 -0.00362
Cl30 -0.00001 0.00000 0.00354
Cl31 0.00053 -0.00056 0.00155
Cl32 -0.00751 0.00291 -0.00544
Cl33 0.00202 -0.00205 0.00156
Cl34 0.00040 0.00037 -0.00003
Cl35 -0.00001 0.00000 0.00428
Cl36 0.00027 -0.00013 -0.00706
Ca1 -0.00006 0.00000 -0.00942
Ca2 0.00001 -0.00001 -0.00016
Sr1 0.02189 0.00000 0.08330
Sr2 -0.00339 0.00184 0.00766
Cs1 -0.00001 0.00000 -0.00144
Cs2 -0.00001 0.00000 -0.00232
Cs3 -0.00105 -0.00023 0.00082
Cs4 -0.00001 0.00000 -0.00271
Cs5 -0.00001 0.00000 -0.00021
Cs6 -0.00095 -0.00022 0.00218
Cs7 0.00000 0.00000 -0.00144
Cs8 -0.00001 0.00000 -0.00232
Cs9 0.00048 0.00000 0.00083
Cs10 -0.00001 0.00000 -0.00271
Cs11 -0.00001 0.00000 -0.00021
Cs12 0.00045 0.00000 0.00217
Eu1 -0.00001 -0.00001 -0.00388
Eu2 -0.00001 0.00000 -0.00401
Hg1 0.00000 0.00000 -0.00542
Hg2 -0.00010 0.00000 -0.00705
Hg3 0.00000 0.00000 -0.00537
Hg4 0.00004 -0.00001 0.00341
Pb1 0.00000 0.00000 -0.00352
Pb2 0.00000 0.00000 -0.00319

Sr1 moved by 0.00000 0.01500 0.00000
Cl1 0.00077 -0.00077 0.00018
Cl2 -0.00057 -0.00057 0.00017
Cl3 -0.00007 0.00003 -0.00004
Cl4 -0.00020 -0.00032 0.00079
Cl5 0.00000 0.00002 -0.00155
Cl6 -0.00001 0.00000 0.00049
Cl7 0.01530 0.02933 0.00020
Cl8 0.00077 0.00077 0.00018
Cl9 -0.00042 0.00038 -0.00098
Cl10 0.00002 0.00002 -0.00005
Cl11 0.00002 0.00241 0.00005
Cl12 -0.00001 0.00000 0.00065
Cl13 -0.00057 0.00057 0.00017
Cl14 -0.01628 0.00941 0.00015
Cl15 -0.00044 0.00049 0.00078
Cl16 -0.00042 -0.00038 -0.00098
Cl17 -0.00001 0.00000 0.00163
Cl18 0.00002 0.00127 -0.00179
Cl19 -0.00077 0.00077 0.00018
Cl20 0.00057 0.00057 0.00017
Cl21 -0.00001 0.00005 0.00006
Cl22 0.00043 0.00042 0.00066
Cl23 -0.00001 -0.00003 -0.00156
Cl24 -0.00001 0.00000 0.00049
Cl25 0.01293 0.02851 -0.00001
Cl26 -0.00077 -0.00077 0.00018
Cl27 0.00042 -0.00038 -0.00098
Cl28 0.00008 -0.00001 0.00007
Cl29 -0.00070 -0.00151 -0.00003
Cl30 -0.00001 0.00000 0.00065
Cl31 0.00057 -0.00057 0.00017
Cl32 -0.01693 0.00815 0.00003
Cl33 0.00021 -0.00027 0.00068
Cl34 0.00042 0.00038 -0.00098
Cl35 -0.00001 0.00000 0.00163
Cl36 -0.00055 -0.00122 -0.00173
Ca1 0.00000 0.00025 0.00008
Ca2 -0.00002 -0.00007 0.00005
Sr1 -0.00002 -0.09689 0.00007
Sr2 0.00812 0.01500 0.00008
Cs1 0.00000 -0.00001 -0.00018
Cs2 -0.00001 0.00000 -0.00040
Cs3 0.00002 -0.00215 -0.00044
Cs4 -0.00001 0.00000 -0.00138
Cs5 -0.00001 0.00000 0.00145
Cs6 0.00002 -0.00204 0.00060
Cs7 -0.00001 0.00000 -0.00018
Cs8 -0.00001 -0.00001 -0.00040
Cs9 -0.00100 0.00455 -0.00048
Cs10 -0.00001 0.00000 -0.00138
Cs11 -0.00001 0.00000 0.00145
Cs12 -0.00094 0.00424 0.00064
Eu1 -0.00001 0.00000 -0.00043
Eu2 -0.00001 0.00000 -0.00044
Hg1 0.00000 0.00000 -0.00221
Hg2 0.00001 0.00043 0.00262
Hg3 0.00000 0.00000 -0.00221
Hg4 -0.00005 -0.00017 0.00266
Pb1 0.00000 0.00000 0.00018
Pb2 0.00000 0.00000 0.00019

Cs1 moved by 0.00339 0.00000 0.01461
Cl1 0.00135 -0.00136 0.00044
Cl2 -0.00057 -0.00058 -0.00034
Cl3 -0.00003 -0.00001 -0.00050
Cl4 -0.00102 0.00042 0.00339
Cl5 0.00017 0.00002 0.00557
Cl6 -0.00001 -0.00001 -0.00054
Cl7 0.00062 -0.00061 -0.00053
Cl8 0.00263 0.00251 0.00563
Cl9 -0.00044 0.00036 -0.00138
Cl10 -0.00003 0.00001 -0.00050
Cl11 -0.00001 -0.00001 -0.00107
Cl12 -0.00003 0.00000 0.00048
Cl13 -0.00058 0.00058 -0.00034
Cl14 0.00057 0.00056 -0.00046
Cl15 0.00093 0.00153 0.00385
Cl16 -0.00040 -0.00040 -0.00137
Cl17 -0.00001 0.00000 0.00066
Cl18 0.00008 -0.00001 -0.00273
Cl19 -0.00150 0.00149 0.00012
Cl20 0.00057 0.00058 -0.00034
Cl21 0.00003 0.00002 -0.00050
Cl22 0.00156 -0.00086 0.00390
Cl23 0.00032 -0.00005 0.00557
Cl24 -0.00001 -0.00001 -0.00054
Cl25 -0.00062 0.00061 -0.00053
Cl26 -0.00214 -0.00225 0.00480
Cl27 0.00044 -0.00036 -0.00138
Cl28 0.00003 -0.00002 -0.00050
Cl29 -0.00001 -0.00001 -0.00106
Cl30 0.00002 -0.00002 0.00049
Cl31 0.00058 -0.00057 -0.00034
Cl32 -0.00057 -0.00056 -0.00047
Cl33 -0.00041 -0.00111 0.00335
Cl34 0.00040 0.00040 -0.00137
Cl35 -0.00001 0.00000 0.00066
Cl36 -0.00008 0.00000 -0.00273
Ca1 0.00000 0.00000 0.00138
Ca2 0.00000 0.00000 0.00138
Sr1 0.00000 0.00000 0.00133
Sr2 0.00000 0.00000 0.00133
Cs1 -0.00313 -0.00061 -0.02484
Cs2 -0.00001 -0.00001 0.00035
Cs3 -0.00001 0.00000 0.00030
Cs4 -0.00005 -0.00003 -0.00015
Cs5 -0.00001 0.00000 0.00209
Cs6 0.00009 0.00000 0.00116
Cs7 0.00043 0.00000 -0.00382
Cs8 -0.00001 0.00000 0.00035
Cs9 -0.00001 0.00000 0.00031
Cs10 0.00003 0.00000 -0.00063
Cs11 -0.00001 0.00000 0.00208
Cs12 -0.00012 0.00000 0.00258
Eu1 -0.00001 -0.00001 0.00089
Eu2 -0.00001 -0.00001 0.00089
Hg1 0.00000 0.00000 -0.00113
Hg2 -0.00070 0.00001 -0.00034
Hg3 0.00000 0.00000 -0.00113
Hg4 0.00106 0.00000 -0.00035
Pb1 0.00100 0.00000 -0.00188
Pb2 -0.00054 0.00029 -0.00188

Cs1 moved by -0.00339 0.00000 -0.01461
Cl1 0.00020 -0.00019 -0.00007
Cl2 -0.00056 -0.00056 0.00068
Cl3 -0.00003 -0.00001 0.00051
Cl4 0.00044 -0.00123 -0.00201
Cl5 -0.00018 -0.00002 -0.00867
Cl6 -0.00001 -0.00001 0.00155
Cl7 0.00054 -0.00054 0.00070
Cl8 -0.00093 -0.00081 -0.00493
Cl9 -0.00040 0.00040 -0.00058
Cl10 -0.00003 0.00001 0.00051
Cl11 -0.00001 -0.00001 0.00096
Cl12 0.00001 -0.00001 0.00082
Cl13 -0.00056 0.00056 0.00068
Cl14 0.00059 0.00059 0.00063
Cl15 -0.00168 -0.00090 -0.00254
Cl16 -0.00043 -0.00036 -0.00059
Cl17 -0.00001 0.00000 0.00260
Cl18 -0.00009 0.00000 -0.00070
Cl19 -0.00005 0.00006 0.00024
Cl20 0.00056 0.00056 0.00068
Cl21 0.00003 0.00001 0.00051
Cl22 -0.00103 0.00173 -0.00259
Cl23 -0.00033 0.00003 -0.00867
Cl24 -0.00001 -0.00001 0.00155
Cl25 -0.00054 0.00054 0.00070
Cl26 0.00048 0.00061 -0.00423
Cl27 0.00040 -0.00040 -0.00057
Cl28 0.00003 -0.00002 0.00051
Cl29 -0.00001 -0.00001 0.00096
Cl30 -0.00003 0.00001 0.00082
Cl31 0.00056 -0.00056 0.00068
Cl32 -0.00059 -0.00059 0.00063
Cl33 0.00111 0.00041 -0.00196
Cl34 0.00044 0.00036 -0.00059
Cl35 -0.00001 0.00000 0.00260
Cl36 0.00007 -0.00001 -0.00071
Ca1 0.00000 0.00000 -0.00127
Ca2 0.00000 0.00000 -0.00127
Sr1 0.00000 0.00000 -0.00119
Sr2 0.00000 0.00000 -0.00119
Cs1 0.00319 0.00053 0.02431
Cs2 -0.00001 0.00000 -0.00112
Cs3 -0.00001 0.00000 -0.00122
Cs4 0.00004 0.00002 -0.00258
Cs5 -0.00001 0.00000 0.00083
Cs6 -0.00010 -0.00001 0.00005
Cs7 -0.00044 0.00000 0.00345
Cs8 -0.00001 0.00000 -0.00112
Cs9 -0.00001 0.00000 -0.00123
Cs10 -0.00004 0.00000 -0.00211
Cs11 -0.00001 0.00000 0.00083
Cs12 0.00012 0.00000 -0.00140
Eu1 -0.00001 0.00000 -0.00170
Eu2 -0.00001 0.00000 -0.00170
Hg1 0.00000 0.00000 -0.00331
Hg2 0.00072 -0.00001 0.00567
Hg3 0.00000 0.00000 -0.00331
Hg4 -0.00109 0.00000 0.00567
Pb1 -0.00097 0.00000 0.00225
Pb2 0.00053 -0.00028 0.00224

Cs1 moved by 0.00000 0.01500 0.00000
Cl1 0.00106 -0.00110 -0.00052
Cl2 -0.00056 -0.00057 0.00018
Cl3 -0.00003 -0.00001 0.00001
Cl4 -0.00133 0.00086 0.00190
Cl5 -0.00018 0.00142 -0.00157
Cl6 -0.00001 -0.00001 0.00051
Cl7 0.00058 -0.00058 0.00009
Cl8 0.00129 0.00182 0.00188
Cl9 -0.00042 0.00038 -0.00099
Cl10 -0.00003 0.00001 0.00001
Cl11 -0.00001 -0.00001 -0.00005
Cl12 -0.00007 0.00009 0.00066
Cl13 -0.00057 0.00056 0.00018
Cl14 0.00058 0.00058 0.00009
Cl15 0.00068 0.00154 0.00189
Cl16 -0.00042 -0.00038 -0.00099
Cl17 -0.00001 -0.00001 0.00163
Cl18 0.00000 -0.00033 -0.00172
Cl19 -0.00049 0.00043 0.00087
Cl20 0.00056 0.00057 0.00018
Cl21 0.00003 0.00001 0.00001
Cl22 -0.00073 0.00167 -0.00050
Cl23 0.00008 0.00078 -0.00155
Cl24 -0.00001 -0.00001 0.00051
Cl25 -0.00058 0.00058 0.00008
Cl26 -0.00028 0.00026 -0.00148
Cl27 0.00042 -0.00038 -0.00100
Cl28 0.00003 -0.00002 0.00001
Cl29 -0.00001 0.00000 -0.00005
Cl30 0.00000 -0.00010 0.00065
Cl31 0.00057 -0.00056 0.00018
Cl32 -0.00058 -0.00058 0.00008
Cl33 0.00136 0.00084 -0.00049
Cl34 0.00042 0.00037 -0.00100
Cl35 -0.00001 0.00000 0.00163
Cl36 -0.00001 0.00037 -0.00171
Ca1 0.00000 0.00000 0.00006
Ca2 0.00000 0.00000 0.00005
Sr1 0.00000 -0.00001 0.00007
Sr2 0.00000 0.00001 0.00007
Cs1 -0.00253 -0.01397 -0.00010
Cs2 -0.00001 0.00000 -0.00039
Cs3 -0.00001 0.00000 -0.00046
Cs4 -0.00011 -0.00019 -0.00137
Cs5 -0.00001 0.00000 0.00145
Cs6 0.00001 0.00043 0.00060
Cs7 0.00000 0.00192 -0.00018
Cs8 -0.00001 0.00000 -0.00039
Cs9 -0.00001 0.00000 -0.00046
Cs10 -0.00001 0.00014 -0.00137
Cs11 -0.00001 0.00000 0.00145
Cs12 -0.00001 -0.00054 0.00060
Eu1 -0.00001 -0.00001 -0.00041
Eu2 -0.00001 0.00000 -0.00041
Hg1 0.00000 0.00000 -0.00222
Hg2 -0.00005 0.00473 0.00262
Hg3 0.00000 -0.00001 -0.00222
Hg4 0.00005 -0.00314 0.00267
Pb1 0.00124 -0.00236 0.00018
Pb2 -0.00001 0.00434 0.00023

Cs2 moved by 0.00339 0.00000 0.01461
Cl1 0.00078 -0.00077 -0.00025
Cl2 0.00144 0.00124 0.00594
Cl3 0.00022 0.00008 0.00198
Cl4 -0.00032 -0.00038 0.00019
Cl5 -0.00001 0.00000 -0.00316
Cl6 -0.00017 0.00002 0.00740
Cl7 0.00057 -0.00057 -0.00073
Cl8 0.00078 0.00077 -0.00025
Cl9 -0.00044 0.00035 -0.00154
Cl10 -0.00014 0.00030 0.00216
Cl11 -0.00009 0.00000 -0.00111
Cl12 -0.00001 0.00000 -0.00096
Cl13 0.00017 -0.00017 0.00080
Cl14 0.00054 0.00054 -0.00078
Cl15 -0.00032 0.00038 0.00019
Cl16 -0.00040 -0.00040 -0.00152
Cl17 0.00002 -0.00003 0.00051
Cl18 -0.00001 0.00000 -0.00321
Cl19 -0.00078 0.00077 -0.00025
Cl20 -0.00081 -0.00100 0.00522
Cl21 0.00013 -0.00003 0.00187
Cl22 0.00032 0.00038 0.00019
Cl23 -0.00001 0.00000 -0.00316
Cl24 0.00039 -0.00006 0.00740
Cl25 -0.00057 0.00057 -0.00073
Cl26 -0.00078 -0.00077 -0.00025
Cl27 0.00044 -0.00035 -0.00154
Cl28 0.00061 -0.00042 0.00240
Cl29 0.00008 0.00000 -0.00111
Cl30 -0.00001 0.00000 -0.00097
Cl31 -0.00037 0.00038 0.00045
Cl32 -0.00054 -0.00054 -0.00078
Cl33 0.00032 -0.00038 0.00019
Cl34 0.00040 0.00040 -0.00152
Cl35 -0.00004 0.00000 0.00051
Cl36 -0.00001 0.00000 -0.00321
Ca1 0.00134 -0.00001 -0.00202
Ca2 -0.00076 0.00000 -0.00203
Sr1 0.00000 0.00000 0.00199
Sr2 0.00000 0.00000 0.00199
Cs1 0.00000 0.00000 0.00056
Cs2 -0.00304 -0.00052 -0.02437
Cs3 -0.00012 -0.00001 0.00155
Cs4 -0.00001 0.00000 -0.00064
Cs5 0.00004 0.00000 0.00231
Cs6 -0.00001 0.00000 0.00157
Cs7 -0.00001 0.00000 0.00056
Cs8 0.00045 -0.00001 -0.00489
Cs9 0.00010 0.00000 0.00061
Cs10 0.00000 0.00000 -0.00064
Cs11 -0.00006 -0.00004 0.00284
Cs12 -0.00001 0.00000 0.00157
Eu1 -0.00048 0.00022 -0.00182
Eu2 0.00100 0.00000 -0.00182
Hg1 0.00000 0.00000 -0.00053
Hg2 0.00000 0.00000 0.00439
Hg3 0.00000 0.00000 -0.00053
Hg4 0.00000 0.00000 0.00439
Pb1 0.00000 0.00000 0.00213
Pb2 0.00000 0.00000 0.00213

Cs2 moved by -0.00339 0.00000 -0.01461
Cl1 0.00077 -0.00077 0.00061
Cl2 -0.00274 -0.00255 -0.00596
Cl3 -0.00020 -0.00004 -0.00186
Cl4 -0.00032 -0.00038 0.00126
Cl5 -0.00001 0.00000 0.00005
Cl6 0.00015 -0.00003 -0.00639
Cl7 0.00059 -0.00059 0.00090
Cl8 0.00078 0.00077 0.00061
Cl9 -0.00040 0.00040 -0.00044
Cl10 0.00004 -0.00022 -0.00208
Cl11 0.00007 -0.00001 0.00102
Cl12 -0.00001 0.00000 0.00227
Cl13 -0.00131 0.00130 -0.00046
Cl14 0.00062 0.00062 0.00094
Cl15 -0.00032 0.00038 0.00126
Cl16 -0.00044 -0.00036 -0.00045
Cl17 -0.00004 0.00002 0.00276
Cl18 -0.00001 0.00000 -0.00022
Cl19 -0.00077 0.00077 0.00061
Cl20 0.00206 0.00225 -0.00511
Cl21 -0.00011 0.00003 -0.00179
Cl22 0.00032 0.00038 0.00126
Cl23 -0.00001 0.00000 0.00005
Cl24 -0.00040 0.00005 -0.00639
Cl25 -0.00059 0.00058 0.00090
Cl26 -0.00077 -0.00077 0.00061
Cl27 0.00040 -0.00040 -0.00043
Cl28 -0.00046 0.00031 -0.00226
Cl29 -0.00009 -0.00001 0.00102
Cl30 -0.00001 0.00000 0.00227
Cl31 0.00151 -0.00152 -0.00010
Cl32 -0.00062 -0.00062 0.00095
Cl33 0.00032 -0.00038 0.00126
Cl34 0.00044 0.00036 -0.00045
Cl35 0.00003 -0.00001 0.00276
Cl36 -0.00001 0.00000 -0.00022
Ca1 -0.00130 0.00001 0.00211
Ca2 0.00074 0.00000 0.00211
Sr1 0.00000 0.00000 -0.00186
Sr2 0.00000 0.00000 -0.00186
Cs1 0.00000 0.00000 -0.00092
Cs2 0.00299 0.00059 0.02388
Cs3 0.00010 0.00000 -0.00246
Cs4 -0.00001 0.00000 -0.00210
Cs5 -0.00005 0.00000 0.00059
Cs6 -0.00001 0.00000 -0.00037
Cs7 0.00000 0.00000 -0.00092
Cs8 -0.00046 -0.00001 0.00412
Cs9 -0.00011 0.00000 -0.00154
Cs10 -0.00001 0.00000 -0.00211
Cs11 0.00005 0.00003 0.00006
Cs12 -0.00001 0.00000 -0.00037
Eu1 0.00048 -0.00023 0.00103
Eu2 -0.00104 -0.00001 0.00102
Hg1 0.00000 0.00000 -0.00391
Hg2 0.00000 0.00000 0.00090
Hg3 0.00000 0.00000 -0.00391
Hg4 0.00000 0.00000 0.00090
Pb1 0.00000 0.00000 -0.00173
Pb2 0.00000 0.00000 -0.00173

Cs2 moved by 0.00000 0.01500 0.00000
Cl1 0.00077 -0.00077 0.00018
Cl2 0.00003 0.00086 0.00188
Cl3 0.00004 0.00073 0.00023
Cl4 -0.00032 -0.00038 0.00073
Cl5 -0.00001 0.00000 -0.00156
Cl6 -0.00026 0.00174 0.00051
Cl7 0.00059 -0.00058 0.00008
Cl8 0.00077 0.00077 0.00018
Cl9 -0.00042 0.00038 -0.00098
Cl10 -0.00028 0.00102 0.00050
Cl11 0.00000 0.00038 -0.00005
Cl12 -0.00001 0.00000 0.00065
Cl13 -0.00010 0.00011 -0.00061
Cl14 0.00059 0.00058 0.00008
Cl15 -0.00032 0.00038 0.00073
Cl16 -0.00042 -0.00038 -0.00098
Cl17 0.00001 -0.00014 0.00164
Cl18 -0.00001 0.00000 -0.00172
Cl19 -0.00077 0.00077 0.00018
Cl20 0.00118 0.00202 -0.00158
Cl21 0.00008 0.00072 -0.00017
Cl22 0.00032 0.00038 0.00073
Cl23 -0.00001 0.00000 -0.00156
Cl24 0.00010 -0.00069 0.00050
Cl25 -0.00058 0.00058 0.00007
Cl26 -0.00077 -0.00077 0.00018
Cl27 0.00042 -0.00037 -0.00099
Cl28 -0.00020 0.00094 -0.00043
Cl29 0.00000 -0.00035 -0.00005
Cl30 -0.00001 -0.00001 0.00065
Cl31 0.00105 -0.00101 0.00098
Cl32 -0.00058 -0.00058 0.00007
Cl33 0.00032 -0.00038 0.00073
Cl34 0.00042 0.00037 -0.00098
Cl35 -0.00010 0.00013 0.00163
Cl36 -0.00001 0.00000 -0.00172
Ca1 0.00001 -0.00331 0.00003
Ca2 -0.00006 0.00584 0.00010
Sr1 0.00000 0.00001 0.00007
Sr2 0.00000 -0.00001 0.00007
Cs1 0.00000 0.00000 -0.00017
Cs2 -0.00246 -0.01332 -0.00043
Cs3 -0.00001 -0.00050 -0.00045
Cs4 -0.00001 0.00000 -0.00138
Cs5 -0.00001 0.00018 0.00146
Cs6 -0.00001 0.00000 0.00059
Cs7 0.00000 0.00000 -0.00017
Cs8 -0.00001 0.00200 -0.00039
Cs9 -0.00001 0.00045 -0.00045
Cs10 -0.00001 0.00000 -0.00138
Cs11 -0.00015 -0.00024 0.00147
Cs12 -0.00001 0.00000 0.00059
Eu1 0.00002 0.00450 -0.00045
Eu2 0.00100 -0.00214 -0.00038
Hg1 0.00000 -0.00001 -0.00222
Hg2 0.00000 0.00000 0.00266
Hg3 -0.00001 0.00001 -0.00222
Hg4 0.00000 0.00000 0.00266
Pb1 0.00000 0.00000 0.00019
Pb2 0.00000 0.00000 0.00019

Cs3 moved by 0.00339 0.00000 0.01461
Cl1 0.00077 -0.00077 -0.00027
Cl2 -0.00061 -0.00061 -0.00063
Cl3 0.00011 -0.00003 0.00179
Cl4 -0.00030 -0.00040 0.00017
Cl5 -0.00001 0.00000 -0.00321
Cl6 -0.00008 0.00000 -0.00065
Cl7 0.00133 -0.00132 0.00074
Cl8 0.00077 0.00077 -0.00027
Cl9 -0.00042 0.00038 -0.00152
Cl10 0.00046 -0.00031 0.00226
Cl11 -0.00018 0.00002 0.00679
Cl12 -0.00001 0.00000 -0.00102
Cl13 -0.00058 0.00058 -0.00059
Cl14 0.00265 0.00245 0.00606
Cl15 -0.00034 0.00036 0.00016
Cl16 -0.00042 -0.00038 -0.00151
Cl17 -0.00001 0.00000 0.00018
Cl18 -0.00004 0.00000 -0.00299
Cl19 -0.00077 0.00077 -0.00027
Cl20 0.00061 0.00061 -0.00064
Cl21 0.00020 0.00004 0.00186
Cl22 0.00030 0.00040 0.00017
Cl23 -0.00001 0.00000 -0.00321
Cl24 0.00008 0.00000 -0.00065
Cl25 -0.00154 0.00154 0.00037
Cl26 -0.00077 -0.00077 -0.00027
Cl27 0.00042 -0.00038 -0.00152
Cl28 -0.00004 0.00022 0.00208
Cl29 0.00040 -0.00006 0.00679
Cl30 -0.00001 0.00000 -0.00102
Cl31 0.00058 -0.00058 -0.00059
Cl32 -0.00197 -0.00216 0.00526
Cl33 0.00035 -0.00035 0.00015
Cl34 0.00042 0.00038 -0.00151
Cl35 -0.00001 0.00000 0.00018
Cl36 0.00003 -0.00003 -0.00299
Ca1 0.00130 -0.00001 -0.00194
Ca2 -0.00074 0.00000 -0.00194
Sr1 0.00105 0.00001 -0.00120
Sr2 -0.00049 0.00023 -0.00121
Cs1 0.00000 0.00000 0.00058
Cs2 -0.00012 -0.00001 0.00161
Cs3 -0.00300 -0.00058 -0.02455
Cs4 -0.00001 0.00000 -0.00062
Cs5 -0.00001 0.00000 0.00238
Cs6 -0.00006 -0.00004 0.00203
Cs7 0.00000 0.00000 0.00059
Cs8 0.00010 0.00000 0.00069
Cs9 0.00045 0.00000 -0.00497
Cs10 -0.00001 0.00000 -0.00062
Cs11 -0.00001 0.00000 0.00238
Cs12 0.00004 0.00000 0.00150
Eu1 -0.00001 -0.00001 0.00149
Eu2 -0.00001 0.00000 0.00149
Hg1 0.00000 0.00000 -0.00045
Hg2 0.00000 0.00000 0.00442
Hg3 0.00000 0.00000 -0.00045
Hg4 0.00000 0.00000 0.00442
Pb1 0.00000 0.00000 0.00218
Pb2 0.00000 0.00000 0.00218

Cs3 moved by -0.00339 0.00000 -0.01461
Cl1 0.00077 -0.00077 0.00062
Cl2 -0.00052 -0.00052 0.00099
Cl3 -0.00013 0.00004 -0.00183
Cl4 -0.00034 -0.00035 0.00127
Cl5 -0.00001 0.00000 0.00009
Cl6 0.00007 -0.00001 0.00166
Cl7 -0.00016 0.00016 -0.00055
Cl8 0.00078 0.00077 0.00062
Cl9 -0.00042 0.00038 -0.00045
Cl10 -0.00061 0.00042 -0.00236
Cl11 0.00017 -0.00003 -0.00688
Cl12 -0.00001 0.00000 0.00232
Cl13 -0.00055 0.00055 0.00094
Cl14 -0.00132 -0.00112 -0.00552
Cl15 -0.00030 0.00040 0.00129
Cl16 -0.00042 -0.00038 -0.00045
Cl17 -0.00001 0.00000 0.00309
Cl18 0.00003 -0.00001 -0.00044
Cl19 -0.00077 0.00077 0.00062
Cl20 0.00052 0.00052 0.00099
Cl21 -0.00022 -0.00008 -0.00194
Cl22 0.00034 0.00035 0.00127
Cl23 -0.00001 0.00000 0.00009
Cl24 -0.00009 -0.00001 0.00166
Cl25 0.00038 -0.00038 -0.00019
Cl26 -0.00077 -0.00077 0.00062
Cl27 0.00042 -0.00038 -0.00045
Cl28 0.00014 -0.00030 -0.00212
Cl29 -0.00041 0.00005 -0.00688
Cl30 -0.00001 0.00000 0.00232
Cl31 0.00055 -0.00056 0.00094
Cl32 0.00069 0.00090 -0.00486
Cl33 0.00029 -0.00040 0.00129
Cl34 0.00042 0.00038 -0.00045
Cl35 -0.00001 0.00000 0.00309
Cl36 -0.00004 0.00002 -0.00044
Ca1 -0.00135 0.00001 0.00207
Ca2 0.00076 0.00000 0.00207
Sr1 -0.00101 -0.00001 0.00134
Sr2 0.00048 -0.00022 0.00133
Cs1 0.00000 0.00000 -0.00094
Cs2 0.00011 0.00000 -0.00240
Cs3 0.00303 0.00049 0.02336
Cs4 -0.00001 0.00000 -0.00212
Cs5 -0.00001 0.00000 0.00053
Cs6 0.00005 0.00003 -0.00083
Cs7 0.00000 0.00000 -0.00095
Cs8 -0.00011 0.00000 -0.00146
Cs9 -0.00046 0.00000 0.00405
Cs10 -0.00001 0.00000 -0.00212
Cs11 -0.00001 0.00000 0.00052
Cs12 -0.00005 0.00000 -0.00030
Eu1 -0.00001 -0.00001 -0.00230
Eu2 -0.00001 0.00000 -0.00230
Hg1 0.00000 0.00000 -0.00399
Hg2 0.00000 0.00000 0.00088
Hg3 0.00000 0.00000 -0.00399
Hg4 0.00000 0.00000 0.00088
Pb1 0.00000 0.00000 -0.00179
Pb2 0.00000 0.00000 -0.00179

Cs3 moved by 0.00000 0.01500 0.00000
Cl1 0.00078 -0.00077 0.00018
Cl2 -0.00056 -0.00057 0.00018
Cl3 0.00004 0.00073 -0.00021
Cl4 -0.00032 -0.00038 0.00073
Cl5 -0.00001 0.00000 -0.00155
Cl6 0.00000 0.00038 0.00051
Cl7 0.00108 -0.00105 -0.00073
Cl8 0.00078 0.00077 0.00018
Cl9 -0.00042 0.00038 -0.00098
Cl10 -0.00028 0.00102 -0.00047
Cl11 -0.00026 0.00178 -0.00006
Cl12 -0.00001 0.00000 0.00065
Cl13 -0.00056 0.00057 0.00018
Cl14 0.00115 0.00204 0.00172
Cl15 -0.00032 0.00038 0.00073
Cl16 -0.00042 -0.00038 -0.00098
Cl17 -0.00001 0.00000 0.00164
Cl18 -0.00011 0.00014 -0.00171
Cl19 -0.00078 0.00077 0.00018
Cl20 0.00057 0.00057 0.00017
Cl21 0.00008 0.00071 0.00019
Cl22 0.00032 0.00037 0.00072
Cl23 -0.00001 -0.00001 -0.00155
Cl24 0.00000 -0.00035 0.00051
Cl25 -0.00010 0.00009 0.00089
Cl26 -0.00077 -0.00077 0.00018
Cl27 0.00042 -0.00038 -0.00098
Cl28 -0.00019 0.00094 0.00044
Cl29 0.00011 -0.00077 -0.00006
Cl30 -0.00001 0.00000 0.00065
Cl31 0.00057 -0.00057 0.00017
Cl32 -0.00003 0.00086 -0.00151
Cl33 0.00032 -0.00037 0.00072
Cl34 0.00042 0.00038 -0.00098
Cl35 -0.00001 0.00000 0.00164
Cl36 0.00001 -0.00016 -0.00172
Ca1 0.00001 -0.00331 0.00007
Ca2 -0.00006 0.00586 0.00000
Sr1 0.00099 -0.00215 0.00005
Sr2 0.00002 0.00456 0.00011
Cs1 0.00000 0.00000 -0.00018
Cs2 -0.00001 -0.00050 -0.00038
Cs3 -0.00238 -0.01332 -0.00042
Cs4 -0.00001 0.00000 -0.00137
Cs5 -0.00001 0.00000 0.00145
Cs6 -0.00016 -0.00026 0.00059
Cs7 0.00000 0.00000 -0.00018
Cs8 -0.00001 0.00045 -0.00038
Cs9 -0.00001 0.00201 -0.00046
Cs10 -0.00001 0.00000 -0.00137
Cs11 -0.00001 0.00000 0.00145
Cs12 -0.00001 0.00019 0.00059
Eu1 -0.00001 -0.00001 -0.00041
Eu2 -0.00001 0.00000 -0.00041
Hg1 0.00000 0.00000 -0.00222
Hg2 -0.00001 0.00001 0.00265
Hg3 0.00000 0.00000 -0.00222
Hg4 0.00000 -0.00001 0.00265
Pb1 0.00000 0.00000 0.00020
Pb2 0.00000 0.00000 0.00020

Cs4 moved by 0.00339 0.00000 0.01461
Cl1 0.00005 -0.00006 0.00011
Cl2 -0.00057 -0.00058 -0.00032
Cl3 -0.00003 -0.00001 -0.00049
Cl4 -0.00030 -0.00039 0.00032
Cl5 -0.00003 0.00000 -0.00172
Cl6 -0.00001 -0.00001 -0.00051
Cl7 0.00057 -0.00057 -0.00047
Cl8 -0.00047 -0.00060 0.00456
Cl9 0.00090 0.00171 0.00230
Cl10 -0.00003 0.00001 -0.00049
Cl11 -0.00001 -0.00001 -0.00106
Cl12 0.00016 0.00002 0.00777
Cl13 -0.00053 0.00053 -0.00039
Cl14 0.00057 0.00057 -0.00047
Cl15 -0.00034 0.00035 0.00031
Cl16 -0.00123 0.00043 0.00176
Cl17 -0.00008 0.00000 0.00063
Cl18 -0.00001 0.00000 -0.00272
Cl19 -0.00020 0.00019 0.00043
Cl20 0.00057 0.00058 -0.00033
Cl21 0.00003 0.00001 -0.00049
Cl22 0.00030 0.00039 0.00032
Cl23 0.00001 -0.00002 -0.00172
Cl24 -0.00001 -0.00001 -0.00051
Cl25 -0.00057 0.00057 -0.00047
Cl26 0.00092 0.00079 0.00525
Cl27 -0.00033 -0.00122 0.00172
Cl28 0.00003 -0.00002 -0.00049
Cl29 -0.00001 -0.00001 -0.00106
Cl30 0.00032 -0.00004 0.00777
Cl31 0.00053 -0.00053 -0.00039
Cl32 -0.00057 -0.00057 -0.00047
Cl33 0.00034 -0.00035 0.00031
Cl34 0.00183 -0.00093 0.00235
Cl35 0.00008 -0.00001 0.00062
Cl36 -0.00001 0.00000 -0.00272
Ca1 0.00000 0.00000 0.00136
Ca2 0.00000 0.00000 0.00136
Sr1 0.00000 0.00000 0.00141
Sr2 0.00000 0.00000 0.00141
Cs1 -0.00005 -0.00003 0.00103
Cs2 -0.00001 0.00000 0.00034
Cs3 -0.00001 0.00000 0.00029
Cs4 -0.00320 -0.00054 -0.02584
Cs5 -0.00013 0.00000 0.00343
Cs6 -0.00001 0.00000 0.00126
Cs7 0.00003 0.00000 0.00056
Cs8 -0.00001 0.00000 0.00035
Cs9 -0.00001 0.00000 0.00029
Cs10 0.00043 0.00000 -0.00500
Cs11 0.00009 0.00000 0.00198
Cs12 -0.00001 0.00000 0.00127
Eu1 -0.00001 0.00000 0.00082
Eu2 -0.00001 -0.00001 0.00082
Hg1 0.00109 -0.00001 -0.00525
Hg2 0.00000 0.00000 0.00375
Hg3 -0.00072 0.00001 -0.00525
Hg4 0.00000 0.00000 0.00375
Pb1 0.00096 0.00000 -0.00187
Pb2 -0.00053 0.00028 -0.00186

Cs4 moved by -0.00339 0.00000 -0.01461
Cl1 0.00150 -0.00149 0.00023
Cl2 -0.00056 -0.00055 0.00068
Cl3 -0.00003 -0.00001 0.00052
Cl4 -0.00034 -0.00036 0.00112
Cl5 0.00001 -0.00001 -0.00140
Cl6 -0.00001 0.00000 0.00152
Cl7 0.00058 -0.00058 0.00064
Cl8 0.00213 0.00224 -0.00442
Cl9 -0.00162 -0.00084 -0.00413
Cl10 -0.00003 0.00001 0.00052
Cl11 -0.00001 -0.00001 0.00097
Cl12 -0.00018 -0.00003 -0.00649
Cl13 -0.00060 0.00061 0.00075
Cl14 0.00059 0.00058 0.00064
Cl15 -0.00030 0.00040 0.00114
Cl16 0.00033 -0.00113 -0.00367
Cl17 0.00006 -0.00001 0.00264
Cl18 -0.00001 0.00000 -0.00071
Cl19 -0.00135 0.00136 -0.00009
Cl20 0.00056 0.00055 0.00068
Cl21 0.00003 0.00002 0.00052
Cl22 0.00034 0.00036 0.00112
Cl23 -0.00003 0.00001 -0.00140
Cl24 -0.00001 -0.00001 0.00153
Cl25 -0.00058 0.00058 0.00064
Cl26 -0.00262 -0.00249 -0.00524
Cl27 0.00111 0.00041 -0.00362
Cl28 0.00003 -0.00001 0.00052
Cl29 -0.00001 -0.00001 0.00097
Cl30 -0.00033 0.00004 -0.00649
Cl31 0.00060 -0.00061 0.00075
Cl32 -0.00058 -0.00058 0.00064
Cl33 0.00030 -0.00040 0.00114
Cl34 -0.00088 0.00157 -0.00418
Cl35 -0.00009 0.00000 0.00264
Cl36 -0.00001 0.00000 -0.00071
Ca1 0.00000 0.00000 -0.00126
Ca2 0.00000 0.00000 -0.00126
Sr1 0.00000 0.00000 -0.00127
Sr2 0.00000 0.00000 -0.00127
Cs1 0.00004 0.00002 -0.00140
Cs2 -0.00001 0.00000 -0.00112
Cs3 -0.00001 0.00000 -0.00121
Cs4 0.00312 0.00060 0.02327
Cs5 0.00011 0.00000 -0.00050
Cs6 -0.00001 0.00000 -0.00007
Cs7 -0.00004 0.00000 -0.00093
Cs8 -0.00001 0.00000 -0.00113
Cs9 -0.00001 0.00000 -0.00121
Cs10 -0.00044 0.00000 0.00227
Cs11 -0.00010 -0.00001 0.00093
Cs12 -0.00001 0.00000 -0.00008
Eu1 -0.00001 -0.00001 -0.00163
Eu2 -0.00001 0.00000 -0.00163
Hg1 -0.00106 0.00001 0.00078
Hg2 0.00000 0.00000 0.00155
Hg3 0.00070 -0.00001 0.00079
Hg4 0.00000 0.00000 0.00155
Pb1 -0.00100 0.00000 0.00228
Pb2 0.00054 -0.00029 0.00228

Cs4 moved by 0.00000 0.01500 0.00000
Cl1 0.00106 -0.00110 0.00088
Cl2 -0.00057 -0.00057 0.00018
Cl3 -0.00003 -0.00001 0.00001
Cl4 -0.00032 -0.00038 0.00073
Cl5 -0.00007 0.00009 -0.00156
Cl6 -0.00001 -0.00001 0.00051
Cl7 0.00058 -0.00058 0.00008
Cl8 0.00128 0.00182 -0.00151
Cl9 0.00061 0.00161 0.00025
Cl10 -0.00003 0.00001 0.00001
Cl11 -0.00001 -0.00001 -0.00006
Cl12 -0.00018 0.00142 0.00066
Cl13 -0.00057 0.00057 0.00018
Cl14 0.00058 0.00058 0.00008
Cl15 -0.00032 0.00038 0.00073
Cl16 -0.00149 0.00090 0.00026
Cl17 -0.00001 0.00037 0.00163
Cl18 -0.00001 0.00000 -0.00171
Cl19 -0.00049 0.00043 -0.00051
Cl20 0.00056 0.00057 0.00017
Cl21 0.00003 0.00001 0.00001
Cl22 0.00032 0.00037 0.00072
Cl23 0.00000 -0.00009 -0.00155
Cl24 -0.00001 0.00000 0.00051
Cl25 -0.00058 0.00058 0.00008
Cl26 -0.00029 0.00025 0.00182
Cl27 0.00141 0.00080 -0.00215
Cl28 0.00003 -0.00002 0.00001
Cl29 -0.00001 -0.00001 -0.00006
Cl30 0.00009 0.00078 0.00064
Cl31 0.00056 -0.00057 0.00017
Cl32 -0.00058 -0.00058 0.00008
Cl33 0.00032 -0.00037 0.00072
Cl34 -0.00061 0.00161 -0.00216
Cl35 0.00000 -0.00032 0.00164
Cl36 -0.00001 -0.00001 -0.00171
Ca1 0.00000 0.00000 0.00005
Ca2 0.00000 0.00000 0.00005
Sr1 0.00000 0.00000 0.00007
Sr2 0.00000 0.00000 0.00007
Cs1 -0.00011 -0.00019 -0.00018
Cs2 -0.00001 0.00000 -0.00039
Cs3 -0.00001 0.00000 -0.00046
Cs4 -0.00252 -0.01398 -0.00145
Cs5 -0.00001 -0.00054 0.00145
Cs6 -0.00001 0.00000 0.00060
Cs7 0.00000 0.00014 -0.00018
Cs8 -0.00001 0.00000 -0.00039
Cs9 -0.00001 0.00000 -0.00046
Cs10 -0.00001 0.00192 -0.00137
Cs11 0.00001 0.00043 0.00145
Cs12 -0.00001 0.00000 0.00060
Eu1 -0.00001 0.00000 -0.00041
Eu2 -0.00001 -0.00001 -0.00041
Hg1 0.00006 -0.00314 -0.00223
Hg2 0.00000 -0.00001 0.00265
Hg3 -0.00002 0.00474 -0.00218
Hg4 0.00000 0.00000 0.00265
Pb1 0.00124 -0.00235 0.00021
Pb2 -0.00001 0.00433 0.00016

Cs5 moved by 0.00339 0.00000 0.01461
Cl1 0.00077 -0.00077 -0.00018
Cl2 -0.00144 -0.00145 0.00040
Cl3 -0.00001 0.00001 -0.00061
Cl4 -0.00032 -0.00038 0.00028
Cl5 -0.00001 0.00000 -0.00288
Cl6 0.00003 0.00002 -0.00030
Cl7 0.00057 -0.00057 -0.00060
Cl8 0.00082 0.00081 -0.00025
Cl9 -0.00113 -0.00043 0.00169
Cl10 -0.00005 0.00003 -0.00062
Cl11 -0.00001 -0.00001 -0.00129
Cl12 -0.00007 0.00000 -0.00076
Cl13 -0.00173 0.00192 0.00475
Cl14 0.00057 0.00057 -0.00060
Cl15 -0.00032 0.00038 0.00028
Cl16 0.00088 -0.00158 0.00220
Cl17 0.00009 -0.00003 0.00869
Cl18 -0.00001 0.00000 -0.00296
Cl19 -0.00077 0.00077 -0.00019
Cl20 0.00125 0.00125 0.00075
Cl21 0.00001 0.00000 -0.00061
Cl22 0.00032 0.00038 0.00028
Cl23 -0.00001 0.00000 -0.00288
Cl24 -0.00004 -0.00001 -0.00030
Cl25 -0.00057 0.00057 -0.00060
Cl26 -0.00082 -0.00081 -0.00025
Cl27 0.00168 0.00088 0.00221
Cl28 0.00005 -0.00003 -0.00063
Cl29 -0.00001 -0.00001 -0.00129
Cl30 0.00007 0.00000 -0.00076
Cl31 0.00234 -0.00216 0.00544
Cl32 -0.00057 -0.00057 -0.00060
Cl33 0.00032 -0.00038 0.00028
Cl34 -0.00035 0.00114 0.00168
Cl35 0.00034 0.00005 0.00869
Cl36 -0.00001 0.00000 -0.00296
Ca1 0.00000 0.00000 0.00162
Ca2 0.00000 0.00000 0.00162
Sr1 0.00000 0.00000 0.00173
Sr2 0.00000 0.00000 0.00173
Cs1 0.00000 0.00000 0.00045
Cs2 0.00004 0.00000 0.00048
Cs3 -0.00001 0.00000 0.00048
Cs4 -0.00012 0.00000 0.00058
Cs5 -0.00322 0.00058 -0.02345
Cs6 -0.00001 0.00000 0.00140
Cs7 0.00000 0.00000 0.00044
Cs8 -0.00006 0.00003 0.00101
Cs9 -0.00001 0.00000 0.00049
Cs10 0.00009 -0.00001 -0.00084
Cs11 0.00043 0.00000 -0.00249
Cs12 -0.00001 0.00000 0.00140
Eu1 0.00096 -0.00001 -0.00197
Eu2 -0.00047 -0.00022 -0.00198
Hg1 0.00107 0.00001 -0.00507
Hg2 0.00000 0.00000 0.00411
Hg3 -0.00071 -0.00002 -0.00507
Hg4 0.00000 0.00000 0.00411
Pb1 0.00000 0.00000 0.00173
Pb2 0.00000 0.00000 0.00173

Cs5 moved by -0.00339 0.00000 -0.01461
Cl1 0.00078 -0.00078 0.00054
Cl2 0.00030 0.00031 -0.00004
Cl3 -0.00005 -0.00003 0.00062
Cl4 -0.00032 -0.00038 0.00117
Cl5 -0.00001 0.00000 -0.00024
Cl6 -0.00004 -0.00003 0.00131
Cl7 0.00059 -0.00058 0.00076
Cl8 0.00073 0.00073 0.00061
Cl9 0.00035 0.00125 -0.00372
Cl10 -0.00001 -0.00001 0.00064
Cl11 -0.00001 -0.00001 0.00118
Cl12 0.00006 0.00000 0.00206
Cl13 0.00050 -0.00068 -0.00419
Cl14 0.00059 0.00059 0.00077
Cl15 -0.00032 0.00038 0.00117
Cl16 -0.00183 0.00095 -0.00430
Cl17 -0.00009 0.00002 -0.00542
Cl18 -0.00001 0.00000 -0.00047
Cl19 -0.00078 0.00077 0.00055
Cl20 -0.00011 -0.00011 -0.00039
Cl21 0.00005 0.00004 0.00062
Cl22 0.00032 0.00038 0.00117
Cl23 -0.00001 0.00000 -0.00024
Cl24 0.00003 0.00000 0.00131
Cl25 -0.00059 0.00058 0.00076
Cl26 -0.00073 -0.00073 0.00061
Cl27 -0.00095 -0.00175 -0.00431
Cl28 0.00001 0.00000 0.00064
Cl29 -0.00001 -0.00001 0.00118
Cl30 -0.00009 -0.00001 0.00206
Cl31 -0.00106 0.00086 -0.00475
Cl32 -0.00059 -0.00058 0.00076
Cl33 0.00032 -0.00038 0.00117
Cl34 0.00125 -0.00044 -0.00370
Cl35 -0.00035 -0.00005 -0.00542
Cl36 -0.00001 0.00000 -0.00047
Ca1 0.00000 0.00000 -0.00151
Ca2 0.00000 0.00000 -0.00151
Sr1 0.00000 0.00000 -0.00158
Sr2 0.00000 0.00000 -0.00158
Cs1 0.00000 0.00000 -0.00082
Cs2 -0.00005 0.00000 -0.00125
Cs3 -0.00001 0.00000 -0.00138
Cs4 0.00012 0.00000 -0.00334
Cs5 0.00327 -0.00053 0.02620
Cs6 -0.00001 0.00000 -0.00020
Cs7 0.00000 0.00000 -0.00081
Cs8 0.00005 -0.00004 -0.00177
Cs9 -0.00001 0.00000 -0.00139
Cs10 -0.00010 0.00000 -0.00189
Cs11 -0.00045 0.00000 0.00539
Cs12 -0.00001 0.00000 -0.00020
Eu1 -0.00094 0.00000 0.00116
Eu2 0.00045 0.00021 0.00116
Hg1 -0.00110 0.00000 0.00065
Hg2 0.00000 0.00000 0.00119
Hg3 0.00072 0.00002 0.00065
Hg4 0.00000 0.00000 0.00119
Pb1 0.00000 0.00000 -0.00136
Pb2 0.00000 0.00000 -0.00136

Cs5 moved by 0.00000 0.01500 0.00000
Cl1 0.00078 -0.00077 0.00017
Cl2 -0.00101 -0.00098 -0.00060
Cl3 -0.00003 -0.00002 0.00001
Cl4 -0.00032 -0.00038 0.00073
Cl5 -0.00001 0.00000 -0.00155
Cl6 -0.00002 -0.00016 0.00050
Cl7 0.00058 -0.00058 0.00008
Cl8 0.00078 0.00077 0.00017
Cl9 0.00064 0.00169 -0.00223
Cl10 -0.00003 0.00002 0.00000
Cl11 -0.00001 -0.00001 -0.00006
Cl12 0.00000 0.00035 0.00065
Cl13 -0.00104 0.00187 0.00159
Cl14 0.00058 0.00058 0.00008
Cl15 -0.00032 0.00038 0.00073
Cl16 -0.00149 0.00087 -0.00225
Cl17 0.00022 0.00152 0.00163
Cl18 -0.00001 0.00000 -0.00171
Cl19 -0.00077 0.00077 0.00019
Cl20 0.00013 0.00014 0.00095
Cl21 0.00003 0.00001 0.00001
Cl22 0.00032 0.00038 0.00073
Cl23 -0.00001 -0.00001 -0.00156
Cl24 0.00010 0.00015 0.00050
Cl25 -0.00058 0.00058 0.00008
Cl26 -0.00077 -0.00077 0.00019
Cl27 0.00144 0.00087 0.00021
Cl28 0.00003 -0.00001 0.00001
Cl29 -0.00001 -0.00001 -0.00006
Cl30 -0.00001 -0.00031 0.00064
Cl31 0.00011 0.00071 -0.00118
Cl32 -0.00058 -0.00058 0.00008
Cl33 0.00032 -0.00038 0.00073
Cl34 -0.00061 0.00158 0.00022
Cl35 -0.00011 0.00041 0.00166
Cl36 -0.00001 0.00000 -0.00171
Ca1 0.00000 -0.00001 0.00005
Ca2 0.00000 0.00000 0.00005
Sr1 0.00000 0.00000 0.00006
Sr2 0.00000 0.00000 0.00006
Cs1 0.00000 0.00000 -0.00018
Cs2 -0.00001 0.00018 -0.00039
Cs3 -0.00001 0.00000 -0.00046
Cs4 -0.00001 -0.00054 -0.00137
Cs5 0.00245 -0.01434 0.00153
Cs6 -0.00001 0.00000 0.00060
Cs7 0.00000 0.00000 -0.00018
Cs8 0.00014 -0.00024 -0.00039
Cs9 -0.00001 0.00000 -0.00046
Cs10 -0.00002 0.00043 -0.00137
Cs11 -0.00001 0.00194 0.00146
Cs12 -0.00001 0.00000 0.00060
Eu1 -0.00095 -0.00203 -0.00044
Eu2 -0.00004 0.00418 -0.00039
Hg1 -0.00005 -0.00316 -0.00220
Hg2 0.00000 0.00000 0.00265
Hg3 0.00006 0.00479 -0.00226
Hg4 0.00000 0.00000 0.00265
Pb1 0.00000 0.00002 0.00019
Pb2 0.00000 -0.00001 0.00019

Cs6 moved by 0.00339 0.00000 0.01461
Cl1 0.00073 -0.00073 -0.00027
Cl2 -0.00058 -0.00058 -0.00049
Cl3 -0.00001 0.00001 -0.00066
Cl4 -0.00113 0.00044 0.00347
Cl5 0.00008 -0.00001 -0.00311
Cl6 -0.00001 -0.00001 -0.00086
Cl7 -0.00032 0.00032 0.00035
Cl8 0.00078 0.00077 -0.00021
Cl9 -0.00042 0.00038 -0.00145
Cl10 -0.00005 0.00003 -0.00065
Cl11 -0.00005 0.00000 -0.00103
Cl12 0.00000 -0.00001 -0.00077
Cl13 -0.00058 0.00058 -0.00049
Cl14 -0.00040 -0.00060 0.00439
Cl15 0.00104 0.00175 0.00405
Cl16 -0.00042 -0.00037 -0.00145
Cl17 -0.00001 -0.00001 0.00037
Cl18 0.00007 0.00002 0.00558
Cl19 -0.00073 0.00072 -0.00028
Cl20 0.00058 0.00058 -0.00049
Cl21 0.00001 0.00000 -0.00066
Cl22 0.00174 -0.00094 0.00406
Cl23 -0.00008 0.00000 -0.00311
Cl24 -0.00001 0.00000 -0.00085
Cl25 0.00012 -0.00012 0.00070
Cl26 -0.00078 -0.00077 -0.00021
Cl27 0.00042 -0.00038 -0.00145
Cl28 0.00005 -0.00004 -0.00065
Cl29 0.00003 -0.00003 -0.00103
Cl30 -0.00001 0.00000 -0.00077
Cl31 0.00058 -0.00058 -0.00049
Cl32 0.00097 0.00077 0.00491
Cl33 -0.00046 -0.00124 0.00346
Cl34 0.00042 0.00037 -0.00145
Cl35 -0.00001 0.00000 0.00037
Cl36 0.00035 -0.00005 0.00558
Ca1 0.00000 0.00000 0.00175
Ca2 0.00000 0.00000 0.00175
Sr1 0.00095 0.00001 -0.00151
Sr2 -0.00045 0.00021 -0.00150
Cs1 0.00009 0.00000 0.00037
Cs2 -0.00001 0.00000 0.00058
Cs3 -0.00006 -0.00004 0.00096
Cs4 0.00000 0.00000 -0.00071
Cs5 -0.00001 0.00000 0.00225
Cs6 -0.00328 -0.00051 -0.02408
Cs7 -0.00013 0.00000 0.00182
Cs8 -0.00001 -0.00001 0.00057
Cs9 0.00004 0.00000 0.00044
Cs10 -0.00001 0.00000 -0.00071
Cs11 -0.00001 0.00000 0.00225
Cs12 0.00044 0.00000 -0.00344
Eu1 -0.00001 0.00000 0.00129
Eu2 -0.00001 0.00000 0.00129
Hg1 0.00000 0.00000 -0.00068
Hg2 0.00110 -0.00001 -0.00023
Hg3 0.00000 0.00000 -0.00068
Hg4 -0.00072 0.00001 -0.00024
Pb1 0.00000 0.00000 0.00186
Pb2 0.00000 0.00000 0.00186

Cs6 moved by -0.00339 0.00000 -0.01461
Cl1 0.00082 -0.00081 0.00063
Cl2 -0.00055 -0.00055 0.00084
Cl3 -0.00005 -0.00003 0.00069
Cl4 0.00043 -0.00114 -0.00196
Cl5 -0.00009 0.00000 0.00000
Cl6 -0.00001 -0.00001 0.00187
Cl7 0.00148 -0.00148 -0.00019
Cl8 0.00077 0.00077 0.00057
Cl9 -0.00042 0.00038 -0.00052
Cl10 -0.00001 -0.00001 0.00067
Cl11 0.00003 -0.00001 0.00093
Cl12 -0.00001 0.00000 0.00208
Cl13 -0.00055 0.00055 0.00084
Cl14 0.00166 0.00185 -0.00444
Cl15 -0.00157 -0.00087 -0.00246
Cl16 -0.00042 -0.00038 -0.00052
Cl17 -0.00001 0.00000 0.00290
Cl18 -0.00009 -0.00003 -0.00902
Cl19 -0.00082 0.00081 0.00063
Cl20 0.00055 0.00055 0.00084
Cl21 0.00005 0.00003 0.00068
Cl22 -0.00098 0.00158 -0.00247
Cl23 0.00006 -0.00001 0.00000
Cl24 -0.00001 -0.00001 0.00187
Cl25 -0.00128 0.00127 -0.00055
Cl26 -0.00077 -0.00077 0.00056
Cl27 0.00042 -0.00038 -0.00052
Cl28 0.00001 0.00001 0.00067
Cl29 -0.00004 0.00002 0.00093
Cl30 -0.00001 0.00000 0.00208
Cl31 0.00055 -0.00055 0.00084
Cl32 -0.00227 -0.00207 -0.00508
Cl33 0.00104 0.00043 -0.00194
Cl34 0.00042 0.00038 -0.00052
Cl35 -0.00001 0.00000 0.00290
Cl36 -0.00036 0.00005 -0.00901
Ca1 0.00000 0.00000 -0.00165
Ca2 0.00000 0.00000 -0.00165
Sr1 -0.00098 -0.00001 0.00166
Sr2 0.00047 -0.00022 0.00166
Cs1 -0.00010 -0.00001 -0.00074
Cs2 -0.00001 0.00000 -0.00136
Cs3 0.00005 0.00003 -0.00189
Cs4 -0.00001 0.00000 -0.00203
Cs5 -0.00001 0.00000 0.00065
Cs6 0.00321 0.00057 0.02543
Cs7 0.00011 0.00000 -0.00216
Cs8 -0.00001 0.00000 -0.00135
Cs9 -0.00005 0.00000 -0.00136
Cs10 -0.00001 0.00000 -0.00204
Cs11 -0.00001 0.00000 0.00065
Cs12 -0.00045 0.00000 0.00465
Eu1 -0.00001 -0.00001 -0.00211
Eu2 -0.00001 0.00000 -0.00211
Hg1 0.00000 0.00000 -0.00376
Hg2 -0.00107 0.00001 0.00551
Hg3 0.00000 0.00000 -0.00376
Hg4 0.00071 -0.00001 0.00550
Pb1 0.00000 0.00000 -0.00147
Pb2 0.00000 0.00000 -0.00147

Cs6 moved by 0.00000 0.01500 0.00000
Cl1 0.00077 -0.00077 0.00017
Cl2 -0.00057 -0.00057 0.00017
Cl3 -0.00003 -0.00001 0.00000
Cl4 -0.00138 0.00092 0.00197
Cl5 0.00000 -0.00031 -0.00155
Cl6 -0.00001 -0.00001 0.00051
Cl7 0.00104 -0.00102 0.00088
Cl8 0.00077 0.00077 0.00017
Cl9 -0.00042 0.00038 -0.00098
Cl10 -0.00003 0.00001 0.00001
Cl11 -0.00012 0.00016 -0.00006
Cl12 -0.00001 -0.00001 0.00066
Cl13 -0.00057 0.00057 0.00017
Cl14 0.00101 0.00189 -0.00122
Cl15 0.00073 0.00164 0.00199
Cl16 -0.00042 -0.00038 -0.00098
Cl17 -0.00001 0.00000 0.00162
Cl18 -0.00023 0.00155 -0.00170
Cl19 -0.00078 0.00077 0.00019
Cl20 0.00057 0.00057 0.00017
Cl21 0.00003 0.00002 0.00001
Cl22 -0.00070 0.00162 -0.00046
Cl23 -0.00001 0.00036 -0.00156
Cl24 -0.00001 -0.00001 0.00051
Cl25 -0.00013 0.00012 -0.00070
Cl26 -0.00078 -0.00077 0.00019
Cl27 0.00042 -0.00038 -0.00098
Cl28 0.00003 -0.00002 0.00001
Cl29 0.00001 -0.00018 -0.00005
Cl30 -0.00001 0.00000 0.00065
Cl31 0.00057 -0.00057 0.00017
Cl32 -0.00016 0.00071 0.00135
Cl33 0.00134 0.00083 -0.00047
Cl34 0.00042 0.00038 -0.00098
Cl35 -0.00001 0.00000 0.00162
Cl36 0.00010 0.00036 -0.00173
Ca1 -0.00001 0.00000 0.00005
Ca2 0.00000 -0.00001 0.00005
Sr1 0.00094 -0.00204 0.00008
Sr2 0.00003 0.00425 0.00003
Cs1 0.00001 0.00043 -0.00018
Cs2 -0.00001 0.00000 -0.00039
Cs3 -0.00016 -0.00026 -0.00045
Cs4 -0.00001 0.00000 -0.00137
Cs5 -0.00001 0.00000 0.00145
Cs6 -0.00239 -0.01434 0.00052
Cs7 0.00000 -0.00054 -0.00018
Cs8 -0.00001 0.00000 -0.00039
Cs9 -0.00001 0.00019 -0.00046
Cs10 -0.00001 0.00000 -0.00137
Cs11 -0.00001 0.00000 0.00145
Cs12 -0.00001 0.00196 0.00059
Eu1 -0.00001 0.00000 -0.00040
Eu2 -0.00001 0.00000 -0.00041
Hg1 0.00000 0.00000 -0.00222
Hg2 0.00007 -0.00316 0.00264
Hg3 0.00000 0.00000 -0.00222
Hg4 -0.00002 0.00480 0.00270
Pb1 0.00000 -0.00001 0.00019
Pb2 0.00000 0.00002 0.00019

Eu1 moved by 0.00339 0.00000 0.01461
Cl1 0.00073 -0.00080 -0.00057
Cl2 0.00167 -0.00473 0.00529
Cl3 -0.00114 0.00109 -0.00129
Cl4 -0.00031 -0.00036 -0.00021
Cl5 -0.00001 0.00000 -0.00430
Cl6 -0.00035 -0.00016 0.00448
Cl7 0.00058 -0.00054 -0.00136
Cl8 0.00081 0.00073 -0.00057
Cl9 -0.00212 0.00209 -0.00184
Cl10 0.00109 0.00115 -0.00131
Cl11 -0.00001 -0.00001 -0.00241
Cl12 -0.00001 -0.00001 -0.00098
Cl13 0.00535 0.00331 0.00519
Cl14 0.00055 0.00058 -0.00136
Cl15 -0.00034 0.00039 -0.00021
Cl16 0.00133 0.00136 -0.00185
Cl17 0.00029 0.00000 0.02713
Cl18 -0.00001 0.00000 -0.00435
Cl19 -0.00073 0.00080 -0.00057
Cl20 0.00208 -0.00269 0.00522
Cl21 0.00116 -0.00111 -0.00131
Cl22 0.00031 0.00036 -0.00021
Cl23 -0.00001 0.00000 -0.00450
Cl24 0.00046 0.00000 0.03584
Cl25 -0.00058 0.00054 -0.00136
Cl26 -0.00081 -0.00073 -0.00057
Cl27 0.00216 -0.00214 -0.00186
Cl28 -0.00109 -0.00113 -0.00128
Cl29 -0.00001 -0.00001 -0.00318
Cl30 0.00000 0.00000 -0.00321
Cl31 0.00732 0.00283 0.00532
Cl32 -0.00055 -0.00057 -0.00136
Cl33 0.00034 -0.00039 -0.00021
Cl34 -0.00131 -0.00132 -0.00182
Cl35 -0.00028 -0.00013 0.00699
Cl36 -0.00001 0.00000 -0.00439
Ca1 -0.00002 -0.00001 -0.00003
Ca2 0.00005 0.00000 0.00955
Sr1 0.00000 0.00000 0.00353
Sr2 0.00000 0.00000 0.00366
Cs1 0.00000 0.00000 0.00111
Cs2 -0.00049 0.00000 -0.00182
Cs3 0.00000 0.00000 0.00145
Cs4 -0.00001 0.00000 -0.00015
Cs5 0.00093 -0.00022 -0.00010
Cs6 -0.00001 0.00000 0.00229
Cs7 0.00000 0.00000 0.00111
Cs8 0.00102 -0.00023 -0.00182
Cs9 -0.00001 0.00000 0.00145
Cs10 0.00000 0.00000 -0.00015
Cs11 -0.00046 0.00000 -0.00010
Cs12 -0.00001 0.00000 0.00229
Eu1 -0.02144 0.00000 -0.08475
Eu2 0.00363 0.00200 -0.00802
Hg1 0.00009 0.00000 0.00771
Hg2 0.00000 0.00000 0.00577
Hg3 -0.00004 -0.00001 -0.00312
Hg4 0.00000 0.00000 0.00572
Pb1 0.00000 0.00000 0.00342
Pb2 0.00000 0.00000 0.00376

Eu1 moved by -0.00339 0.00000 -0.01461
Cl1 0.00082 -0.00074 0.00094
Cl2 -0.00265 0.00334 -0.00490
Cl3 0.00108 -0.00112 0.00130
Cl4 -0.00033 -0.00039 0.00166
Cl5 -0.00001 -0.00001 0.00117
Cl6 0.00033 0.00015 -0.00343
Cl7 0.00058 -0.00061 0.00153
Cl8 0.00075 0.00081 0.00094
Cl9 0.00128 -0.00133 -0.00012
Cl10 -0.00114 -0.00111 0.00132
Cl11 -0.00001 -0.00001 0.00231
Cl12 0.00000 0.00000 0.00228
Cl13 -0.00667 -0.00226 -0.00492
Cl14 0.00061 0.00058 0.00153
Cl15 -0.00030 0.00036 0.00166
Cl16 -0.00216 -0.00212 -0.00011
Cl17 -0.00025 0.00000 -0.02626
Cl18 -0.00001 0.00000 0.00090
Cl19 -0.00082 0.00074 0.00094
Cl20 -0.00110 0.00409 -0.00491
Cl21 -0.00110 0.00114 0.00132
Cl22 0.00033 0.00039 0.00166
Cl23 -0.00001 0.00000 0.00137
Cl24 -0.00055 -0.00001 -0.03218
Cl25 -0.00058 0.00061 0.00153
Cl26 -0.00075 -0.00081 0.00094
Cl27 -0.00132 0.00138 -0.00010
Cl28 0.00114 0.00109 0.00130
Cl29 -0.00001 0.00000 0.00308
Cl30 -0.00001 -0.00001 0.00450
Cl31 -0.00600 -0.00387 -0.00489
Cl32 -0.00061 -0.00058 0.00153
Cl33 0.00030 -0.00036 0.00166
Cl34 0.00214 0.00207 -0.00014
Cl35 0.00027 0.00012 -0.00374
Cl36 -0.00001 0.00000 0.00095
Ca1 0.00001 0.00000 0.00012
Ca2 -0.00006 0.00000 -0.00939
Sr1 0.00000 0.00000 -0.00338
Sr2 0.00000 0.00000 -0.00351
Cs1 -0.00001 0.00000 -0.00147
Cs2 0.00047 -0.00001 0.00102
Cs3 -0.00001 0.00000 -0.00236
Cs4 0.00000 0.00000 -0.00260
Cs5 -0.00096 0.00021 0.00303
Cs6 -0.00001 0.00000 -0.00109
Cs7 -0.00001 -0.00001 -0.00147
Cs8 -0.00101 0.00022 0.00102
Cs9 0.00000 0.00000 -0.00236
Cs10 -0.00001 0.00000 -0.00260
Cs11 0.00045 -0.00001 0.00303
Cs12 -0.00001 0.00000 -0.00109
Eu1 0.02144 -0.00001 0.08379
Eu2 -0.00365 -0.00201 0.00719
Hg1 -0.00009 0.00000 -0.01216
Hg2 0.00000 0.00000 -0.00047
Hg3 0.00004 0.00001 -0.00131
Hg4 0.00000 0.00000 -0.00042
Pb1 0.00000 0.00000 -0.00303
Pb2 0.00000 0.00000 -0.00336

Eu1 moved by 0.00000 0.01500 0.00000
Cl1 0.00078 -0.00077 0.00018
Cl2 -0.01476 0.02845 0.00006
Cl3 -0.00008 -0.00002 -0.00005
Cl4 -0.00032 -0.00038 0.00072
Cl5 -0.00001 0.00000 -0.00156
Cl6 0.00068 -0.00151 0.00049
Cl7 0.00058 -0.00058 0.00009
Cl8 0.00078 0.00077 0.00018
Cl9 -0.00052 0.00042 -0.00104
Cl10 0.00001 0.00005 -0.00004
Cl11 -0.00001 0.00000 -0.00005
Cl12 0.00000 -0.00002 0.00066
Cl13 0.01611 0.00892 0.00011
Cl14 0.00058 0.00058 0.00009
Cl15 -0.00032 0.00038 0.00072
Cl16 -0.00031 -0.00027 -0.00102
Cl17 -0.00002 0.00120 0.00173
Cl18 -0.00001 0.00000 -0.00171
Cl19 -0.00077 0.00077 0.00018
Cl20 -0.01240 0.02761 0.00028
Cl21 -0.00002 0.00002 0.00006
Cl22 0.00032 0.00038 0.00072
Cl23 -0.00001 0.00000 -0.00156
Cl24 -0.00002 0.00224 0.00039
Cl25 -0.00058 0.00058 0.00009
Cl26 -0.00077 -0.00077 0.00018
Cl27 0.00032 -0.00035 -0.00092
Cl28 0.00007 0.00003 0.00005
Cl29 -0.00001 0.00000 -0.00005
Cl30 -0.00001 0.00002 0.00065
Cl31 0.01674 0.00768 0.00024
Cl32 -0.00058 -0.00058 0.00009
Cl33 0.00032 -0.00038 0.00072
Cl34 0.00052 0.00047 -0.00093
Cl35 0.00054 -0.00123 0.00164
Cl36 -0.00001 0.00000 -0.00171
Ca1 0.00002 -0.00006 0.00006
Ca2 0.00000 0.00024 0.00003
Sr1 0.00000 0.00000 0.00008
Sr2 0.00000 0.00000 0.00007
Cs1 0.00000 0.00000 -0.00018
Cs2 0.00100 0.00450 -0.00035
Cs3 -0.00001 -0.00001 -0.00045
Cs4 0.00000 0.00000 -0.00137
Cs5 -0.00004 -0.00203 0.00146
Cs6 -0.00001 0.00000 0.00060
Cs7 0.00000 0.00000 -0.00018
Cs8 -0.00003 -0.00214 -0.00039
Cs9 -0.00001 0.00000 -0.00045
Cs10 -0.00001 -0.00001 -0.00137
Cs11 0.00094 0.00418 0.00142
Cs12 -0.00001 0.00000 0.00060
Eu1 0.00002 -0.09480 -0.00039
Eu2 -0.00886 0.01610 -0.00041
Hg1 0.00000 0.00039 -0.00220
Hg2 0.00000 0.00000 0.00265
Hg3 0.00005 -0.00016 -0.00223
Hg4 0.00000 0.00000 0.00265
Pb1 0.00000 0.00000 0.00020
Pb2 0.00000 0.00000 0.00020

Hg1 moved by 0.00339 0.00000 0.01461
Cl1 0.00184 0.00066 -0.00019
Cl2 0.00043 -0.00198 -0.00086
Cl3 -0.00009 0.00004 -0.00117
Cl4 -0.00072 -0.00077 -0.00013
Cl5 -0.00001 0.00000 -0.00718
Cl6 -0.00001 0.00000 -0.00122
Cl7 0.00057 -0.00055 -0.00123
Cl8 -0.00067 0.00184 -0.00015
Cl9 0.00177 -0.00220 0.00223
Cl10 0.00003 0.00007 -0.00117
Cl11 -0.00001 -0.00001 -0.00243
Cl12 0.00007 0.00000 0.04220
Cl13 -0.00196 -0.00041 -0.00082
Cl14 0.00056 0.00057 -0.00123
Cl15 0.00007 -0.00002 -0.00013
Cl16 0.00093 0.00138 0.00218
Cl17 -0.00015 0.00000 0.05087
Cl18 -0.00001 0.00000 -0.00433
Cl19 -0.00184 -0.00067 -0.00015
Cl20 -0.00043 0.00198 -0.00082
Cl21 0.00009 -0.00004 -0.00117
Cl22 0.00072 0.00077 -0.00013
Cl23 -0.00001 0.00000 -0.00185
Cl24 0.00000 -0.00001 -0.00297
Cl25 -0.00057 0.00055 -0.00123
Cl26 0.00066 -0.00184 -0.00019
Cl27 0.00189 -0.00222 0.00215
Cl28 -0.00003 -0.00007 -0.00117
Cl29 -0.00001 -0.00001 -0.00248
Cl30 -0.00068 0.00000 0.00698
Cl31 0.00198 0.00045 -0.00087
Cl32 -0.00055 -0.00057 -0.00123
Cl33 -0.00007 0.00002 -0.00012
Cl34 0.00252 0.00284 0.00225
Cl35 -0.00069 0.00000 0.00683
Cl36 -0.00001 0.00000 -0.00387
Ca1 0.00000 0.00000 0.00295
Ca2 0.00000 0.00000 0.00339
Sr1 0.00000 0.00000 0.00327
Sr2 0.00000 0.00000 0.00322
Cs1 -0.00001 0.00000 0.00091
Cs2 0.00000 0.00000 0.00130
Cs3 -0.00001 0.00000 0.00131
Cs4 0.00106 0.00001 -0.00437
Cs5 0.00109 -0.00002 -0.00142
Cs6 -0.00001 0.00000 0.00213
Cs7 0.00000 0.00000 0.00091
Cs8 -0.00001 0.00000 0.00130
Cs9 -0.00001 0.00000 0.00131
Cs10 -0.00071 0.00000 -0.00436
Cs11 -0.00072 -0.00002 -0.00143
Cs12 -0.00001 0.00000 0.00213
Eu1 0.00008 -0.00001 0.00957
Eu2 -0.00004 -0.00002 -0.00133
Hg1 -0.01270 0.00019 -0.10887
Hg2 0.00000 0.00000 0.00472
Hg3 0.00617 0.00000 -0.00912
Hg4 0.00000 0.00000 0.00629
Pb1 0.00010 0.00000 0.01244
Pb2 -0.00003 -0.00001 -0.00180

Hg1 moved by -0.00339 0.00000 -0.01461
Cl1 -0.00030 -0.00221 0.00054
Cl2 -0.00155 0.00083 0.00121
Cl3 0.00003 -0.00007 0.00119
Cl4 0.00008 0.00002 0.00158
Cl5 -0.00001 -0.00001 0.00409
Cl6 -0.00001 -0.00001 0.00224
Cl7 0.00059 -0.00060 0.00139
Cl8 0.00223 -0.00030 0.00050
Cl9 -0.00261 0.00298 -0.00412
Cl10 -0.00009 -0.00004 0.00119
Cl11 -0.00001 0.00000 0.00233
Cl12 0.00008 -0.00001 -0.04435
Cl13 0.00082 0.00154 0.00116
Cl14 0.00061 0.00059 0.00139
Cl15 -0.00071 0.00077 0.00158
Cl16 -0.00176 -0.00212 -0.00421
Cl17 -0.00003 -0.00001 -0.04409
Cl18 -0.00001 0.00000 0.00090
Cl19 0.00030 0.00223 0.00051
Cl20 0.00155 -0.00083 0.00117
Cl21 -0.00003 0.00007 0.00119
Cl22 -0.00008 -0.00002 0.00158
Cl23 -0.00001 0.00000 -0.00129
Cl24 -0.00001 -0.00001 0.00398
Cl25 -0.00059 0.00060 0.00139
Cl26 -0.00221 0.00031 0.00055
Cl27 -0.00104 0.00144 -0.00419
Cl28 0.00008 0.00004 0.00119
Cl29 -0.00001 -0.00001 0.00237
Cl30 0.00067 -0.00001 -0.00580
Cl31 -0.00084 -0.00157 0.00122
Cl32 -0.00061 -0.00058 0.00139
Cl33 0.00071 -0.00077 0.00157
Cl34 -0.00169 -0.00210 -0.00414
Cl35 0.00068 0.00000 -0.00346
Cl36 -0.00001 -0.00001 0.00043
Ca1 0.00000 0.00000 -0.00285
Ca2 0.00000 0.00000 -0.00328
Sr1 0.00000 0.00000 -0.00313
Sr2 0.00000 0.00000 -0.00308
Cs1 0.00000 0.00000 -0.00127
Cs2 -0.00001 0.00000 -0.00207
Cs3 -0.00001 0.00000 -0.00223
Cs4 -0.00109 -0.00002 0.00167
Cs5 -0.00108 0.00001 0.00429
Cs6 -0.00001 0.00000 -0.00094
Cs7 -0.00001 0.00000 -0.00127
Cs8 0.00000 -0.00001 -0.00207
Cs9 -0.00001 0.00000 -0.00223
Cs10 0.00071 -0.00001 0.00167
Cs11 0.00071 0.00001 0.00429
Cs12 -0.00001 0.00000 -0.00094
Eu1 -0.00010 0.00000 -0.01031
Eu2 0.00003 0.00001 0.00047
Hg1 0.01271 -0.00019 0.10438
Hg2 0.00000 0.00000 0.00060
Hg3 -0.00618 0.00000 0.00468
Hg4 0.00000 0.00000 -0.00099
Pb1 -0.00010 0.00000 -0.01214
Pb2 0.00003 0.00001 0.00225

Hg1 moved by 0.00000 0.01500 0.00000
Cl1 0.00079 -0.00079 0.00008
Cl2 -0.00064 -0.00052 0.00029
Cl3 -0.00003 -0.00001 0.00001
Cl4 -0.00032 -0.00038 0.00073
Cl5 -0.00001 0.00000 -0.00158
Cl6 -0.00001 0.00000 0.00050
Cl7 0.00058 -0.00058 0.00008
Cl8 0.00080 0.00077 0.00011
Cl9 -0.01064 0.00880 -0.00099
Cl10 -0.00003 0.00001 0.00001
Cl11 -0.00001 -0.00001 -0.00005
Cl12 0.00001 -0.00003 0.00066
Cl13 -0.00056 0.00058 0.00026
Cl14 0.00058 0.00058 0.00008
Cl15 -0.00032 0.00037 0.00072
Cl16 0.00937 0.00754 -0.00098
Cl17 0.00001 -0.00026 0.00160
Cl18 -0.00001 0.00000 -0.00172
Cl19 -0.00077 0.00073 0.00028
Cl20 0.00049 0.00061 0.00004
Cl21 0.00003 0.00001 0.00001
Cl22 0.00032 0.00038 0.00072
Cl23 0.00000 0.00000 -0.00154
Cl24 -0.00001 0.00001 0.00051
Cl25 -0.00058 0.00058 0.00008
Cl26 -0.00074 -0.00078 0.00025
Cl27 -0.00891 0.00740 -0.00096
Cl28 0.00003 -0.00002 0.00001
Cl29 -0.00001 -0.00001 -0.00005
Cl30 -0.00002 -0.00300 0.00067
Cl31 0.00057 -0.00057 0.00008
Cl32 -0.00058 -0.00058 0.00008
Cl33 0.00032 -0.00037 0.00071
Cl34 0.00934 0.00768 -0.00096
Cl35 -0.00002 -0.00305 0.00161
Cl36 0.00000 -0.00001 -0.00171
Ca1 0.00000 0.00000 0.00005
Ca2 0.00000 0.00000 0.00005
Sr1 0.00000 0.00000 0.00007
Sr2 0.00000 0.00000 0.00007
Cs1 0.00000 0.00000 -0.00018
Cs2 -0.00001 -0.00001 -0.00039
Cs3 -0.00001 0.00000 -0.00046
Cs4 -0.00005 -0.00315 -0.00138
Cs5 0.00002 -0.00316 0.00147
Cs6 -0.00001 0.00000 0.00060
Cs7 0.00000 -0.00001 -0.00018
Cs8 -0.00001 0.00000 -0.00039
Cs9 -0.00001 0.00000 -0.00046
Cs10 -0.00005 0.00474 -0.00140
Cs11 0.00007 0.00479 0.00149
Cs12 0.00000 0.00000 0.00060
Eu1 0.00000 0.00039 -0.00044
Eu2 0.00004 -0.00016 -0.00039
Hg1 0.00083 -0.05624 -0.00220
Hg2 0.00000 0.00000 0.00264
Hg3 -0.00002 0.02731 -0.00222
Hg4 0.00000 0.00000 0.00265
Pb1 0.00002 0.00045 0.00023
Pb2 0.00002 -0.00015 0.00017

Hg2 moved by 0.00339 0.00000 0.01461
Cl1 0.00221 0.00031 -0.00020
Cl2 -0.00058 -0.00060 -0.00104
Cl3 -0.00007 0.00002 -0.00119
Cl4 0.00183 0.00219 0.00390
Cl5 -0.00069 -0.00001 0.00483
Cl6 -0.00001 -0.00001 -0.00200
Cl7 0.00154 0.00081 -0.00107
Cl8 -0.00030 0.00222 -0.00016
Cl9 -0.00081 0.00077 -0.00182
Cl10 0.00001 0.00005 -0.00119
Cl11 -0.00001 -0.00001 -0.00328
Cl12 -0.00001 0.00000 0.00031
Cl13 -0.00060 0.00058 -0.00104
Cl14 -0.00080 0.00152 -0.00102
Cl15 0.00106 -0.00139 0.00395
Cl16 -0.00002 0.00002 -0.00183
Cl17 -0.00001 0.00000 -0.00090
Cl18 0.00002 0.00000 0.04462
Cl19 -0.00223 -0.00030 -0.00016
Cl20 0.00058 0.00060 -0.00104
Cl21 0.00007 -0.00002 -0.00119
Cl22 0.00161 0.00204 0.00396
Cl23 -0.00009 0.00000 0.04355
Cl24 -0.00001 -0.00001 -0.00198
Cl25 -0.00154 -0.00081 -0.00103
Cl26 0.00030 -0.00221 -0.00019
Cl27 0.00081 -0.00077 -0.00182
Cl28 -0.00001 -0.00005 -0.00119
Cl29 -0.00001 -0.00001 -0.00199
Cl30 -0.00001 0.00000 -0.00507
Cl31 0.00060 -0.00058 -0.00104
Cl32 0.00082 -0.00155 -0.00107
Cl33 0.00259 -0.00301 0.00388
Cl34 0.00002 -0.00002 -0.00183
Cl35 -0.00001 0.00000 -0.00044
Cl36 -0.00070 -0.00001 0.00346
Ca1 0.00000 0.00000 0.00336
Ca2 0.00000 0.00000 0.00308
Sr1 0.00010 0.00000 0.00975
Sr2 -0.00004 0.00001 -0.00067
Cs1 -0.00072 -0.00001 -0.00321
Cs2 -0.00001 0.00000 0.00136
Cs3 -0.00001 -0.00001 0.00130
Cs4 0.00000 0.00000 -0.00027
Cs5 -0.00001 0.00000 0.00291
Cs6 0.00107 0.00001 -0.00224
Cs7 0.00107 -0.00001 -0.00320
Cs8 -0.00001 0.00000 0.00136
Cs9 0.00000 0.00000 0.00130
Cs10 -0.00001 0.00000 -0.00027
Cs11 -0.00001 0.00000 0.00291
Cs12 -0.00072 0.00000 -0.00224
Eu1 -0.00001 -0.00001 0.00270
Eu2 -0.00001 0.00000 0.00264
Hg1 0.00000 0.00000 -0.00016
Hg2 -0.01271 0.00017 -0.10446
Hg3 0.00000 0.00000 0.00142
Hg4 0.00619 -0.00001 -0.00420
Pb1 -0.00003 0.00001 -0.00180
Pb2 0.00010 0.00001 0.01258

Hg2 moved by -0.00339 0.00000 -0.01461
Cl1 -0.00065 -0.00184 0.00056
Cl2 -0.00055 -0.00053 0.00139
Cl3 0.00001 -0.00005 0.00121
Cl4 -0.00246 -0.00292 -0.00253
Cl5 0.00068 0.00000 -0.00782
Cl6 -0.00001 -0.00001 0.00302
Cl7 -0.00039 -0.00198 0.00124
Cl8 0.00184 -0.00067 0.00052
Cl9 -0.00003 -0.00001 -0.00014
Cl10 -0.00007 -0.00002 0.00121
Cl11 -0.00001 0.00000 0.00319
Cl12 -0.00001 0.00000 0.00100
Cl13 -0.00053 0.00055 0.00139
Cl14 0.00197 -0.00038 0.00119
Cl15 -0.00170 0.00216 -0.00242
Cl16 -0.00081 -0.00078 -0.00014
Cl17 -0.00001 0.00000 0.00416
Cl18 0.00014 -0.00001 -0.05158
Cl19 0.00067 0.00184 0.00051
Cl20 0.00055 0.00053 0.00139
Cl21 -0.00001 0.00005 0.00121
Cl22 -0.00097 -0.00130 -0.00245
Cl23 -0.00008 -0.00001 -0.04319
Cl24 -0.00001 -0.00001 0.00300
Cl25 0.00039 0.00198 0.00120
Cl26 -0.00184 0.00066 0.00055
Cl27 0.00003 0.00001 -0.00014
Cl28 0.00007 0.00002 0.00121
Cl29 -0.00001 0.00000 0.00188
Cl30 -0.00001 0.00000 0.00634
Cl31 0.00053 -0.00055 0.00139
Cl32 -0.00199 0.00041 0.00124
Cl33 -0.00194 0.00223 -0.00251
Cl34 0.00081 0.00078 -0.00014
Cl35 -0.00001 0.00000 0.00370
Cl36 0.00068 0.00000 -0.00700
Ca1 0.00000 0.00000 -0.00326
Ca2 0.00000 0.00000 -0.00298
Sr1 -0.00010 0.00000 -0.00967
Sr2 0.00004 -0.00001 0.00086
Cs1 0.00070 0.00001 0.00280
Cs2 -0.00001 0.00000 -0.00214
Cs3 0.00000 0.00000 -0.00223
Cs4 -0.00001 0.00000 -0.00247
Cs5 -0.00001 0.00000 0.00000
Cs6 -0.00110 -0.00002 0.00349
Cs7 -0.00107 0.00001 0.00280
Cs8 -0.00001 0.00000 -0.00214
Cs9 -0.00001 0.00000 -0.00223
Cs10 0.00000 0.00000 -0.00247
Cs11 -0.00001 0.00000 0.00000
Cs12 0.00071 -0.00001 0.00349
Eu1 -0.00001 -0.00001 -0.00353
Eu2 -0.00001 0.00000 -0.00348
Hg1 0.00000 0.00000 -0.00429
Hg2 0.01269 -0.00017 0.10981
Hg3 0.00000 0.00000 -0.00587
Hg4 -0.00619 0.00001 0.00951
Pb1 0.00003 -0.00001 0.00214
Pb2 -0.00010 -0.00001 -0.01210

Hg2 moved by 0.00000 0.01500 0.00000
Cl1 0.00073 -0.00078 0.00010
Cl2 -0.00057 -0.00057 0.00018
Cl3 -0.00003 -0.00001 0.00001
Cl4 0.00945 0.00756 0.00075
Cl5 0.00001 -0.00301 -0.00159
Cl6 -0.00001 -0.00001 0.00051
Cl7 0.00066 -0.00052 -0.00004
Cl8 0.00077 0.00073 0.00007
Cl9 -0.00041 0.00038 -0.00098
Cl10 -0.00003 0.00001 0.00001
Cl11 -0.00001 -0.00001 -0.00006
Cl12 -0.00001 0.00000 0.00064
Cl13 -0.00057 0.00057 0.00018
Cl14 0.00057 0.00059 0.00000
Cl15 -0.01051 0.00874 0.00075
Cl16 -0.00042 -0.00038 -0.00098
Cl17 -0.00001 0.00000 0.00165
Cl18 0.00002 -0.00024 -0.00170
Cl19 -0.00079 0.00077 0.00025
Cl20 0.00057 0.00057 0.00018
Cl21 0.00003 0.00001 0.00001
Cl22 0.00923 0.00769 0.00070
Cl23 0.00002 -0.00002 -0.00157
Cl24 -0.00001 -0.00001 0.00051
Cl25 -0.00051 0.00061 0.00020
Cl26 -0.00079 -0.00079 0.00027
Cl27 0.00042 -0.00038 -0.00098
Cl28 0.00003 -0.00002 0.00001
Cl29 0.00000 0.00000 -0.00005
Cl30 -0.00001 0.00000 0.00067
Cl31 0.00057 -0.00057 0.00018
Cl32 -0.00057 -0.00057 0.00017
Cl33 -0.00898 0.00734 0.00070
Cl34 0.00042 0.00038 -0.00098
Cl35 -0.00001 -0.00001 0.00164
Cl36 0.00000 -0.00306 -0.00170
Ca1 0.00000 0.00000 0.00005
Ca2 0.00000 0.00000 0.00005
Sr1 -0.00001 0.00043 0.00011
Sr2 -0.00005 -0.00017 0.00006
Cs1 0.00006 0.00473 -0.00014
Cs2 -0.00001 0.00000 -0.00038
Cs3 -0.00001 0.00001 -0.00045
Cs4 -0.00001 -0.00001 -0.00137
Cs5 -0.00001 0.00000 0.00146
Cs6 -0.00006 -0.00317 0.00056
Cs7 0.00001 -0.00314 -0.00016
Cs8 -0.00001 0.00000 -0.00038
Cs9 0.00000 -0.00002 -0.00045
Cs10 -0.00001 0.00000 -0.00137
Cs11 -0.00001 0.00000 0.00146
Cs12 -0.00006 0.00479 0.00054
Eu1 0.00000 0.00000 -0.00042
Eu2 -0.00001 0.00000 -0.00042
Hg1 0.00000 0.00000 -0.00222
Hg2 0.00076 -0.05621 0.00264
Hg3 0.00000 0.00000 -0.00223
Hg4 0.00002 0.02736 0.00265
Pb1 -0.00003 -0.00015 0.00022
Pb2 -0.00002 0.00045 0.00015

Pb1 moved by 0.00339 0.00000 0.01461
Cl1 0.00128 0.00074 0.00594
Cl2 -0.00064 -0.00055 -0.00115
Cl3 -0.00003 -0.00002 -0.00131
Cl4 -0.00253 -0.00261 -0.00017
Cl5 0.00050 -0.00002 0.01521
Cl6 -0.00001 -0.00001 -0.00228
Cl7 0.00060 -0.00051 -0.00138
Cl8 0.00354 0.00106 0.00596
Cl9 0.00186 -0.00189 -0.00190
Cl10 -0.00003 0.00001 -0.00131
Cl11 -0.00001 -0.00001 -0.00276
Cl12 0.00048 -0.00002 0.01964
Cl13 -0.00055 0.00064 -0.00115
Cl14 0.00052 0.00060 -0.00138
Cl15 0.00197 -0.00190 -0.00019
Cl16 -0.00260 -0.00259 -0.00184
Cl17 -0.00001 -0.00001 0.00074
Cl18 0.00000 0.00000 -0.00568
Cl19 -0.00018 0.00244 0.00595
Cl20 0.00064 0.00055 -0.00115
Cl21 0.00003 0.00002 -0.00131
Cl22 0.00260 0.00268 -0.00020
Cl23 -0.00029 0.00014 0.00739
Cl24 -0.00001 -0.00001 -0.00219
Cl25 -0.00060 0.00051 -0.00138
Cl26 0.00190 -0.00043 0.00593
Cl27 -0.00181 0.00180 -0.00185
Cl28 0.00003 -0.00001 -0.00131
Cl29 -0.00001 -0.00001 -0.00270
Cl30 -0.00029 0.00014 0.00961
Cl31 0.00055 -0.00064 -0.00115
Cl32 -0.00052 -0.00060 -0.00138
Cl33 -0.00191 0.00182 -0.00014
Cl34 0.00267 0.00266 -0.00188
Cl35 0.00000 0.00000 -0.00217
Cl36 -0.00001 -0.00001 -0.00276
Ca1 0.00000 0.00000 0.00353
Ca2 0.00000 0.00000 0.00350
Sr1 0.00000 0.00000 0.00378
Sr2 0.00000 0.00000 0.00346
Cs1 0.00097 0.00028 -0.00224
Cs2 -0.00001 0.00000 0.00154
Cs3 -0.00001 0.00000 0.00152
Cs4 0.00098 0.00028 -0.00345
Cs5 -0.00001 0.00000 0.00301
Cs6 0.00000 0.00000 0.00226
Cs7 -0.00054 0.00000 -0.00224
Cs8 -0.00001 0.00000 0.00154
Cs9 -0.00001 0.00000 0.00152
Cs10 -0.00054 0.00000 -0.00345
Cs11 0.00000 0.00000 0.00301
Cs12 -0.00001 0.00000 0.00226
Eu1 -0.00001 -0.00001 0.00282
Eu2 -0.00001 0.00000 0.00315
Hg1 0.00010 0.00001 0.01011
Hg2 -0.00003 -0.00001 0.00069
Hg3 -0.00003 -0.00001 -0.00425
Hg4 0.00010 0.00000 0.01496
Pb1 -0.01514 0.00000 -0.06765
Pb2 0.00690 -0.00460 -0.01199

Pb1 moved by -0.00339 0.00000 -0.01461
Cl1 0.00017 -0.00246 -0.00560
Cl2 -0.00049 -0.00058 0.00150
Cl3 -0.00003 -0.00001 0.00132
Cl4 0.00188 0.00185 0.00162
Cl5 -0.00049 0.00001 -0.02036
Cl6 -0.00001 -0.00001 0.00328
Cl7 0.00056 -0.00064 0.00155
Cl8 -0.00187 0.00041 -0.00557
Cl9 -0.00271 0.00266 -0.00007
Cl10 -0.00003 0.00001 0.00132
Cl11 -0.00001 -0.00001 0.00266
Cl12 -0.00051 0.00001 -0.01630
Cl13 -0.00058 0.00049 0.00150
Cl14 0.00064 0.00056 0.00155
Cl15 -0.00260 0.00264 0.00165
Cl16 0.00177 0.00184 -0.00013
Cl17 0.00000 0.00000 0.00253
Cl18 -0.00001 -0.00001 0.00224
Cl19 -0.00126 -0.00071 -0.00558
Cl20 0.00049 0.00058 0.00150
Cl21 0.00003 0.00001 0.00132
Cl22 -0.00195 -0.00192 0.00166
Cl23 0.00028 -0.00014 -0.01053
Cl24 -0.00001 -0.00001 0.00320
Cl25 -0.00056 0.00064 0.00155
Cl26 -0.00356 -0.00104 -0.00561
Cl27 0.00266 -0.00257 -0.00012
Cl28 0.00003 -0.00002 0.00132
Cl29 -0.00001 -0.00001 0.00260
Cl30 0.00028 -0.00015 -0.00829
Cl31 0.00058 -0.00049 0.00150
Cl32 -0.00064 -0.00055 0.00155
Cl33 0.00255 -0.00256 0.00160
Cl34 -0.00184 -0.00191 -0.00010
Cl35 -0.00001 -0.00001 0.00544
Cl36 0.00000 0.00000 -0.00068
Ca1 0.00000 0.00000 -0.00343
Ca2 0.00000 0.00000 -0.00339
Sr1 0.00000 0.00000 -0.00362
Sr2 0.00000 0.00000 -0.00330
Cs1 -0.00100 -0.00029 0.00190
Cs2 -0.00001 0.00000 -0.00232
Cs3 -0.00001 0.00000 -0.00243
Cs4 -0.00098 -0.00028 0.00069
Cs5 0.00000 0.00000 -0.00010
Cs6 -0.00001 0.00000 -0.00107
Cs7 0.00053 -0.00001 0.00190
Cs8 -0.00001 0.00000 -0.00232
Cs9 -0.00001 0.00000 -0.00243
Cs10 0.00052 -0.00001 0.00069
Cs11 -0.00001 0.00000 -0.00010
Cs12 0.00000 0.00000 -0.00107
Eu1 -0.00001 0.00000 -0.00366
Eu2 -0.00001 0.00000 -0.00398
Hg1 -0.00010 -0.00001 -0.01447
Hg2 0.00003 0.00001 0.00462
Hg3 0.00003 0.00001 -0.00019
Hg4 -0.00010 -0.00001 -0.00973
Pb1 0.01514 0.00000 0.06802
Pb2 -0.00690 0.00460 0.01238

Pb1 moved by 0.00000 0.01500 0.00000
Cl1 -0.00016 0.01209 0.00019
Cl2 -0.00056 -0.00056 0.00017
Cl3 -0.00003 -0.00001 0.00001
Cl4 -0.00014 -0.00028 0.00085
Cl5 0.00005 0.00218 -0.00156
Cl6 -0.00001 -0.00001 0.00051
Cl7 0.00058 -0.00058 0.00008
Cl8 -0.00647 0.00329 0.00018
Cl9 -0.00059 0.00056 -0.00091
Cl10 -0.00003 0.00001 0.00001
Cl11 -0.00001 0.00000 -0.00005
Cl12 0.00006 0.00219 0.00065
Cl13 -0.00056 0.00057 0.00017
Cl14 0.00058 0.00058 0.00008
Cl15 -0.00047 0.00052 0.00082
Cl16 -0.00022 -0.00025 -0.00088
Cl17 0.00000 -0.00002 0.00163
Cl18 -0.00001 0.00002 -0.00172
Cl19 -0.00259 0.01199 0.00017
Cl20 0.00057 0.00056 0.00017
Cl21 0.00003 0.00002 0.00001
Cl22 0.00052 0.00051 0.00061
Cl23 -0.00063 -0.00127 -0.00154
Cl24 -0.00001 -0.00001 0.00051
Cl25 -0.00058 0.00058 0.00009
Cl26 -0.00759 0.00154 0.00017
Cl27 0.00027 -0.00023 -0.00108
Cl28 0.00003 -0.00002 0.00001
Cl29 0.00000 -0.00001 -0.00005
Cl30 -0.00063 -0.00128 0.00063
Cl31 0.00056 -0.00057 0.00017
Cl32 -0.00058 -0.00057 0.00009
Cl33 0.00015 -0.00020 0.00065
Cl34 0.00060 0.00048 -0.00111
Cl35 -0.00001 0.00002 0.00164
Cl36 -0.00001 -0.00002 -0.00171
Ca1 0.00000 0.00000 0.00005
Ca2 0.00000 0.00000 0.00005
Sr1 0.00000 0.00000 0.00007
Sr2 0.00000 0.00000 0.00006
Cs1 -0.00002 -0.00236 -0.00019
Cs2 -0.00001 0.00000 -0.00039
Cs3 -0.00001 0.00000 -0.00046
Cs4 -0.00002 -0.00235 -0.00136
Cs5 -0.00001 0.00001 0.00146
Cs6 -0.00001 -0.00002 0.00060
Cs7 -0.00125 0.00434 -0.00023
Cs8 -0.00001 0.00000 -0.00039
Cs9 -0.00001 0.00000 -0.00046
Cs10 -0.00125 0.00433 -0.00132
Cs11 -0.00001 -0.00002 0.00146
Cs12 -0.00001 0.00001 0.00060
Eu1 -0.00001 -0.00001 -0.00040
Eu2 -0.00001 0.00000 -0.00040
Hg1 -0.00002 0.00045 -0.00227
Hg2 0.00003 -0.00015 0.00264
Hg3 0.00003 -0.00015 -0.00222
Hg4 -0.00003 0.00045 0.00270
Pb1 -0.00001 -0.06699 0.00021
Pb2 0.02036 0.03053 0.00020
```

### The modes' shifts

Each relaxed mode's eigenvector was applied to the two cells' dynamical matrices, which gives its frequency in each to first order and keeps the modes paired. The bulk modulus from the two cells is 0.6754/0.02400 = 28.1 GPa. For the highest mode the slope is (298.58 − 288.98)/0.6754 = 14.21 cm⁻¹ per GPa, and its Grüneisen parameter, the modulus times the slope over the frequency, is 28.1 × 14.21/293.8 = 1.36. An error bar is half the difference between the slopes from squeezing and from stretching, so it holds both the noise and the curvature.

| cm⁻¹ | Symmetry | Squeezed | Stretched | Slope (cm⁻¹ per GPa) | Grüneisen parameter | Kinetic energy and motion |
| --- | --- | --- | --- | --- | --- | --- |
| 12.42 | B1 | 12.19 | 12.62 | -0.64 ± 0.01 | -1.44 | Cs 39%, Hg 30%, Cl 24% |
| 12.49 | B2 | 12.28 | 12.69 | -0.60 ± 0.01 | -1.36 | Cs 39%, Hg 30%, Cl 24% |
| 14.64 | B1 | 14.53 | 14.72 | -0.28 ± 0.03 | -0.53 | Cs 43%, Cl 27% |
| 14.70 | B2 | 14.61 | 14.78 | -0.26 ± 0.01 | -0.49 | Cs 43%, Cl 27% |
| 25.52 | B1 | 25.61 | 25.41 | 0.29 ± 0.04 | 0.32 | Pb 36%, Cs 26%, Cl 22% |
| 25.52 | B2 | 25.61 | 25.42 | 0.27 ± 0.02 | 0.30 | Pb 37%, Cs 26%, Cl 22% |
| 26.55 | B1 | 27.12 | 26.03 | 1.61 ± 0.02 | 1.70 | Cl 43%, Cs 36% |
| 26.59 | B2 | 27.14 | 26.08 | 1.58 ± 0.02 | 1.67 | Cl 42%, Cs 36% |
| 28.21 | B1 | 28.93 | 27.57 | 2.01 ± 0.04 | 2.01 | Cl 52%, Cs 25% |
| 28.25 | B2 | 28.97 | 27.60 | 2.03 ± 0.03 | 2.02 | Cl 53%, Cs 25% |
| 30.79 | B1 | 31.47 | 30.15 | 1.97 ± 0.02 | 1.80 | Cs 55%, Cl 31% |
| 30.81 | B2 | 31.49 | 30.17 | 1.95 ± 0.02 | 1.78 | Cs 55%, Cl 31% |
| 33.41 | B1 | 34.37 | 32.48 | 2.80 ± 0.03 | 2.36 | Cs 64%, Cl 35% |
| 33.45 | B2 | 34.42 | 32.53 | 2.80 ± 0.03 | 2.36 | Cs 64%, Cl 35% |
| 34.81 | B2 | 35.34 | 34.30 | 1.54 ± 0.01 | 1.25 | Cs 54%, Cl 17%, Hg 16% |
| 34.81 | B1 | 35.35 | 34.30 | 1.56 ± 0.01 | 1.26 | Cs 54%, Cl 17%, Hg 16% |
| 34.95 | A1 | 35.71 | 34.15 | 2.31 ± 0.15 | 1.86 | Cs 57%, Cl 25% |
| 35.68 | B1 | 36.70 | 34.69 | 2.98 ± 0.06 | 2.35 | Cs 84% |
| 35.69 | B2 | 36.70 | 34.70 | 2.96 ± 0.06 | 2.33 | Cs 83% |
| 35.73 | A1 | 36.49 | 35.02 | 2.18 ± 0.01 | 1.72 | Cs 59%, Cl 26% |
| 36.20 | A2 | 36.32 | 36.09 | 0.34 ± 0.01 | 0.26 | Cs 75%, Cl 25% |
| 36.60 | A2 | 37.11 | 36.11 | 1.48 ± 0.02 | 1.14 | Cs 78%, Cl 22% |
| 36.62 | B2 | 37.36 | 35.90 | 2.15 ± 0.04 | 1.65 | Cs 67%, Hg 23% |
| 36.63 | B1 | 37.35 | 35.92 | 2.12 ± 0.04 | 1.63 | Cs 67%, Hg 24% |
| 37.00 | B2 | 37.73 | 36.30 | 2.12 ± 0.03 | 1.62 | Cs 58%, Hg 36% |
| 37.01 | B1 | 37.73 | 36.31 | 2.10 ± 0.03 | 1.60 | Cs 58%, Hg 36% |
| 37.43 | A2 | 37.74 | 37.13 | 0.90 ± 0.01 | 0.68 | Cs 76%, Cl 24% |
| 38.53 | B1 | 39.53 | 37.57 | 2.91 ± 0.03 | 2.13 | Cl 49%, Cs 44% |
| 38.56 | B2 | 39.56 | 37.60 | 2.91 ± 0.02 | 2.12 | Cl 49%, Cs 44% |
| 39.46 | B1 | 40.35 | 38.61 | 2.57 ± 0.02 | 1.84 | Cs 55%, Cl 40% |
| 39.47 | B2 | 40.37 | 38.62 | 2.58 ± 0.03 | 1.84 | Cs 55%, Cl 40% |
| 41.03 | A1 | 41.89 | 40.23 | 2.47 ± 0.01 | 1.69 | Cl 98% |
| 41.39 | B1 | 41.56 | 41.22 | 0.51 ± 0.01 | 0.34 | Cs 59%, Pb 23% |
| 41.39 | B2 | 41.58 | 41.22 | 0.52 ± 0.01 | 0.35 | Cs 59%, Pb 23% |
| 43.65 | A2 | 43.34 | 43.94 | -0.89 ± 0.01 | -0.57 | Hg 42%, Pb 37% |
| 46.29 | B1 | 46.91 | 45.69 | 1.82 ± 0.02 | 1.10 | Cs 55%, Eu 32% |
| 46.30 | B2 | 46.92 | 45.71 | 1.79 ± 0.02 | 1.09 | Cs 55%, Eu 32% |
| 48.01 | B2 | 49.25 | 46.81 | 3.63 ± 0.07 | 2.12 | Cs 72%, Cl 25% |
| 48.02 | B1 | 49.26 | 46.81 | 3.63 ± 0.07 | 2.13 | Cs 72%, Cl 25% |
| 49.20 | B2 | 50.30 | 48.13 | 3.20 ± 0.07 | 1.83 | Cs 54%, Cl 38% |
| 49.20 | B1 | 50.30 | 48.13 | 3.21 ± 0.07 | 1.84 | Cs 54%, Cl 38% |
| 51.46 | B2 | 52.50 | 50.44 | 3.04 ± 0.06 | 1.66 | Cs 56%, Sr 22%, Cl 21% |
| 51.47 | B1 | 52.51 | 50.45 | 3.06 ± 0.06 | 1.67 | Cs 56%, Sr 22%, Cl 21% |
| 51.61 | A1 | 52.08 | 51.16 | 1.36 ± 0.03 | 0.74 | Cs 46%, Hg 25%, Pb 16% |
| 51.69 | B2 | 52.53 | 50.87 | 2.46 ± 0.06 | 1.34 | Cs 58%, Cl 36% |
| 51.72 | B1 | 52.57 | 50.90 | 2.47 ± 0.05 | 1.34 | Cs 58%, Cl 36% |
| 51.89 | A1 | 63.54 | 37.60 | 38.41 ± 5.11 | 20.83 | Cl 98%; stretches Hg–Cl |
| 52.57 | A1 | 64.34 | 38.13 | 38.81 ± 5.15 | 20.78 | Cl 99%; stretches Hg–Cl |
| 54.30 | A2 | 56.09 | 52.56 | 5.21 ± 0.10 | 2.70 | Cs 99% |
| 54.72 | A2 | 56.55 | 52.93 | 5.36 ± 0.11 | 2.76 | Cs 99% |
| 54.73 | A1 | 56.26 | 53.22 | 4.50 ± 0.13 | 2.31 | Cs 83% |
| 55.19 | A1 | 56.58 | 53.85 | 4.04 ± 0.06 | 2.06 | Cs 79%, Cl 17% |
| 55.52 | A2 | 57.08 | 54.01 | 4.54 ± 0.07 | 2.30 | Cs 98% |
| 55.88 | B2 | 57.70 | 54.12 | 5.30 ± 0.09 | 2.67 | Cl 64%, Cs 21% |
| 55.89 | B1 | 57.71 | 54.13 | 5.31 ± 0.09 | 2.67 | Cl 64%, Cs 21% |
| 61.51 | B2 | 63.10 | 60.00 | 4.59 ± 0.04 | 2.10 | Cl 79% |
| 61.55 | B1 | 63.13 | 60.03 | 4.59 ± 0.04 | 2.10 | Cl 79% |
| 62.41 | A1 | 64.13 | 60.73 | 5.04 ± 0.11 | 2.27 | Cs 89% |
| 63.53 | B2 | 65.35 | 61.78 | 5.28 ± 0.06 | 2.34 | Cl 90% |
| 63.57 | B1 | 65.38 | 61.84 | 5.23 ± 0.05 | 2.32 | Cl 89% |
| 63.83 | A1 | 64.61 | 63.07 | 2.27 ± 0.03 | 1.00 | Hg 51%, Cs 31% |
| 64.02 | A2 | 64.38 | 63.67 | 1.05 ± 0.02 | 0.46 | Hg 49%, Eu 31% |
| 64.29 | B2 | 65.02 | 63.59 | 2.13 ± 0.02 | 0.93 | Cl 53%, Cs 29% |
| 64.29 | B1 | 65.03 | 63.58 | 2.15 ± 0.02 | 0.94 | Cl 53%, Cs 29% |
| 64.95 | A1 | 65.73 | 64.13 | 2.37 ± 0.14 | 1.03 | Cl 100% |
| 65.17 | A1 | 65.97 | 64.33 | 2.42 ± 0.14 | 1.05 | Cl 99% |
| 65.77 | B2 | 67.41 | 64.20 | 4.76 ± 0.04 | 2.04 | Cl 79% |
| 65.81 | B1 | 67.46 | 64.23 | 4.78 ± 0.04 | 2.04 | Cl 79% |
| 67.28 | B2 | 68.60 | 66.02 | 3.82 ± 0.03 | 1.60 | Cl 88% |
| 67.28 | B1 | 68.60 | 66.03 | 3.80 ± 0.02 | 1.59 | Cl 88% |
| 69.94 | A2 | 71.94 | 68.00 | 5.83 ± 0.09 | 2.34 | Cl 39%, Hg 23%, Sr 15% |
| 71.77 | A1 | 73.82 | 69.78 | 5.99 ± 0.09 | 2.35 | Cs 34%, Pb 28% |
| 72.85 | B1 | 73.82 | 71.92 | 2.80 ± 0.03 | 1.08 | Cl 79% |
| 72.85 | B2 | 73.81 | 71.93 | 2.79 ± 0.03 | 1.08 | Cl 79% |
| 73.96 | B2 | 75.02 | 72.95 | 3.06 ± 0.02 | 1.16 | Cl 95% |
| 73.98 | B1 | 75.04 | 72.97 | 3.07 ± 0.02 | 1.17 | Cl 95% |
| 74.02 | B2 | 75.19 | 72.92 | 3.36 ± 0.02 | 1.28 | Cl 92% |
| 74.06 | B1 | 75.21 | 72.95 | 3.34 ± 0.03 | 1.27 | Cl 92% |
| 75.68 | B2 | 76.72 | 74.69 | 3.01 ± 0.02 | 1.12 | Cl 96% |
| 75.71 | B1 | 76.75 | 74.72 | 3.00 ± 0.02 | 1.12 | Cl 96% |
| 76.07 | B2 | 77.22 | 74.97 | 3.34 ± 0.03 | 1.24 | Cl 92% |
| 76.09 | B1 | 77.24 | 74.99 | 3.34 ± 0.03 | 1.23 | Cl 92% |
| 78.52 | B2 | 79.11 | 77.97 | 1.68 ± 0.01 | 0.60 | Cl 69% |
| 78.52 | B1 | 79.11 | 77.98 | 1.67 ± 0.01 | 0.60 | Cl 69% |
| 82.31 | A1 | 84.74 | 79.92 | 7.13 ± 0.16 | 2.44 | Cl 42%, Hg 23% |
| 83.93 | A2 | 91.42 | 76.08 | 22.71 ± 1.24 | 7.61 | Cl 48%, Pb 37% |
| 83.96 | A2 | 85.14 | 82.82 | 3.43 ± 0.06 | 1.15 | Cl 99% |
| 84.53 | B1 | 85.01 | 84.08 | 1.37 ± 0.01 | 0.46 | Cl 65%, Sr 15% |
| 84.54 | B2 | 85.01 | 84.10 | 1.34 ± 0.01 | 0.45 | Cl 66%, Sr 16% |
| 89.43 | B2 | 91.39 | 87.54 | 5.70 ± 0.08 | 1.79 | Cl 93% |
| 89.43 | B1 | 91.39 | 87.54 | 5.69 ± 0.08 | 1.79 | Cl 93% |
| 89.52 | A2 | 92.45 | 86.69 | 8.52 ± 0.11 | 2.68 | Cl 78%, Cs 22% |
| 89.86 | A2 | 92.86 | 86.97 | 8.73 ± 0.11 | 2.73 | Cl 77%, Cs 23% |
| 90.24 | A2 | 93.07 | 87.51 | 8.22 ± 0.11 | 2.56 | Cl 79%, Cs 21% |
| 90.45 | B2 | 92.20 | 88.70 | 5.18 ± 0.15 | 1.61 | Cl 88% |
| 90.47 | B1 | 92.17 | 88.77 | 5.03 ± 0.16 | 1.57 | Cl 91% |
| 90.58 | B1 | 92.37 | 88.81 | 5.27 ± 0.15 | 1.64 | Cl 85% |
| 90.62 | B2 | 92.33 | 88.90 | 5.08 ± 0.16 | 1.58 | Cl 92% |
| 90.88 | B1 | 92.89 | 88.91 | 5.89 ± 0.12 | 1.83 | Hg 61%, Cl 33% |
| 90.88 | B2 | 92.92 | 88.90 | 5.96 ± 0.12 | 1.85 | Hg 65%, Cl 29% |
| 91.04 | A1 | 93.37 | 88.77 | 6.82 ± 0.12 | 2.11 | Cl 48%, Eu 29% |
| 92.31 | B1 | 93.75 | 90.92 | 4.19 ± 0.06 | 1.28 | Hg 75%, Cl 18% |
| 92.34 | B2 | 93.78 | 90.95 | 4.18 ± 0.06 | 1.27 | Hg 75%, Cl 19% |
| 93.48 | A2 | 94.45 | 92.50 | 2.89 ± 0.10 | 0.87 | Cl 99% |
| 93.56 | A2 | 94.65 | 92.48 | 3.21 ± 0.10 | 0.97 | Cl 98% |
| 95.41 | B1 | 96.72 | 94.15 | 3.81 ± 0.04 | 1.12 | Cl 82%, Hg 16% |
| 95.42 | B2 | 96.74 | 94.17 | 3.80 ± 0.04 | 1.12 | Cl 81%, Hg 16% |
| 95.94 | A2 | 97.92 | 94.00 | 5.81 ± 0.13 | 1.70 | Hg 41%, Eu 31%, Cl 18% |
| 97.49 | B1 | 99.15 | 95.90 | 4.81 ± 0.06 | 1.39 | Cl 96% |
| 97.50 | B2 | 99.16 | 95.91 | 4.81 ± 0.06 | 1.39 | Cl 96% |
| 99.07 | A1 | 101.37 | 96.90 | 6.62 ± 0.02 | 1.88 | Cl 60%, Sr 21% |
| 102.86 | A1 | 105.70 | 100.14 | 8.24 ± 0.09 | 2.25 | Cl 85% |
| 105.85 | A1 | 110.74 | 101.29 | 13.99 ± 0.08 | 3.72 | Cl 93% |
| 106.02 | A1 | 110.42 | 101.90 | 12.63 ± 0.02 | 3.35 | Cl 89% |
| 107.40 | A1 | 111.89 | 103.19 | 12.88 ± 0.03 | 3.38 | Cl 90% |
| 108.21 | A2 | 109.78 | 106.70 | 4.56 ± 0.07 | 1.19 | Sr 50%, Hg 19%, Cl 18% |
| 109.55 | B1 | 110.80 | 108.33 | 3.67 ± 0.06 | 0.94 | Cl 99% |
| 109.55 | B2 | 110.81 | 108.33 | 3.67 ± 0.06 | 0.94 | Cl 99% |
| 109.83 | B2 | 109.58 | 110.05 | -0.69 ± 0.01 | -0.18 | Cl 64%, Ca 35% |
| 109.84 | B1 | 109.60 | 110.07 | -0.69 ± 0.02 | -0.18 | Cl 64%, Ca 35% |
| 110.24 | B1 | 111.99 | 108.52 | 5.13 ± 0.13 | 1.31 | Cl 75%, Pb 24% |
| 110.25 | B2 | 111.99 | 108.54 | 5.10 ± 0.13 | 1.30 | Cl 75%, Pb 23% |
| 110.55 | A1 | 112.04 | 109.17 | 4.25 ± 0.02 | 1.08 | Cl 64%, Pb 18% |
| 111.27 | B1 | 112.82 | 109.75 | 4.56 ± 0.11 | 1.15 | Cl 84% |
| 111.27 | B2 | 112.80 | 109.78 | 4.47 ± 0.11 | 1.13 | Cl 86% |
| 111.33 | B1 | 113.02 | 109.67 | 4.96 ± 0.12 | 1.25 | Cl 76%, Pb 24% |
| 111.35 | B2 | 113.07 | 109.65 | 5.07 ± 0.13 | 1.28 | Cl 73%, Pb 26% |
| 122.42 | A2 | 124.43 | 120.49 | 5.84 ± 0.07 | 1.34 | Cl 99% |
| 123.27 | A2 | 125.24 | 121.35 | 5.77 ± 0.10 | 1.32 | Cl 98% |
| 123.51 | B2 | 128.98 | 117.81 | 16.53 ± 0.87 | 3.77 | Cl 82%, Pb 18% |
| 123.53 | B1 | 128.99 | 117.83 | 16.53 ± 0.87 | 3.77 | Cl 82%, Pb 18% |
| 123.60 | A2 | 125.48 | 121.74 | 5.53 ± 0.12 | 1.26 | Cl 98% |
| 125.61 | A1 | 126.63 | 124.62 | 2.97 ± 0.04 | 0.67 | Cl 80% |
| 126.43 | A1 | 127.62 | 125.14 | 3.67 ± 0.25 | 0.82 | Cl 83% |
| 131.27 | A2 | 135.12 | 127.74 | 10.93 ± 0.12 | 2.34 | Cl 100% |
| 133.11 | B1 | 135.56 | 130.69 | 7.22 ± 0.18 | 1.53 | Eu 73%, Cl 27% |
| 133.11 | B2 | 135.57 | 130.68 | 7.24 ± 0.18 | 1.53 | Eu 73%, Cl 27% |
| 133.81 | A1 | 134.97 | 132.69 | 3.38 ± 0.06 | 0.71 | Cl 67%, Sr 20% |
| 134.38 | A2 | 137.96 | 131.07 | 10.20 ± 0.10 | 2.14 | Cl 100% |
| 135.25 | A2 | 138.80 | 131.97 | 10.11 ± 0.08 | 2.10 | Cl 100% |
| 142.77 | A2 | 150.19 | 135.31 | 22.03 ± 0.76 | 4.34 | Cl 94%; stretches Hg–Cl |
| 166.13 | A2 | 168.45 | 163.85 | 6.81 ± 0.16 | 1.15 | Ca 41%, Cl 31%, Sr 21% |
| 166.48 | B1 | 169.25 | 163.73 | 8.17 ± 0.22 | 1.38 | Sr 85% |
| 166.50 | B2 | 169.27 | 163.75 | 8.17 ± 0.22 | 1.38 | Sr 85% |
| 175.97 | A1 | 177.67 | 174.29 | 5.01 ± 0.11 | 0.80 | Cl 46%, Ca 32%, Sr 16% |
| 207.31 | B2 | 214.61 | 200.11 | 21.48 ± 0.52 | 2.92 | Cl 96%; stretches Hg–Cl |
| 207.31 | B1 | 214.62 | 200.11 | 21.48 ± 0.52 | 2.92 | Cl 96%; stretches Hg–Cl |
| 207.33 | B2 | 214.63 | 200.13 | 21.47 ± 0.52 | 2.91 | Cl 96%; stretches Hg–Cl |
| 207.33 | B1 | 214.63 | 200.13 | 21.47 ± 0.52 | 2.91 | Cl 96%; stretches Hg–Cl |
| 214.63 | A1 | 218.53 | 210.64 | 11.69 ± 0.50 | 1.53 | Cl 100% |
| 216.75 | A1 | 223.70 | 209.87 | 20.48 ± 0.54 | 2.66 | Cl 100%; stretches Ca–Cl |
| 217.52 | A1 | 221.56 | 213.44 | 12.01 ± 0.45 | 1.55 | Cl 100% |
| 217.98 | A2 | 223.13 | 212.87 | 15.20 ± 0.42 | 1.96 | Cl 96% |
| 221.67 | A2 | 226.17 | 217.21 | 13.26 ± 0.35 | 1.68 | Cl 92%; stretches Hg–Cl |
| 222.13 | A1 | 226.04 | 218.16 | 11.66 ± 0.45 | 1.48 | Cl 100% |
| 224.60 | A1 | 228.45 | 220.78 | 11.35 ± 0.32 | 1.42 | Cl 87%; stretches Hg–Cl |
| 225.60 | B2 | 229.91 | 221.24 | 12.84 ± 0.48 | 1.60 | Cl 85%, Eu 15% |
| 225.61 | B1 | 229.92 | 221.24 | 12.85 ± 0.48 | 1.60 | Cl 85%, Eu 15% |
| 228.66 | A2 | 232.84 | 224.49 | 12.36 ± 0.37 | 1.52 | Cl 94%; stretches Hg–Cl |
| 231.97 | B1 | 236.73 | 227.32 | 13.93 ± 0.28 | 1.69 | Ca 99%; stretches Ca–Cl |
| 232.02 | B2 | 236.77 | 227.36 | 13.93 ± 0.28 | 1.69 | Ca 99%; stretches Ca–Cl |
| 239.80 | A1 | 243.74 | 235.94 | 11.55 ± 0.26 | 1.36 | Cl 98%; stretches Hg–Cl |
| 241.29 | B2 | 246.09 | 236.46 | 14.26 ± 0.50 | 1.66 | Cl 75%, Sr 25% |
| 241.30 | B1 | 246.10 | 236.47 | 14.26 ± 0.50 | 1.66 | Cl 75%, Sr 25% |
| 242.76 | A1 | 247.06 | 238.52 | 12.64 ± 0.29 | 1.47 | Cl 92%; stretches Hg–Cl |
| 245.99 | A2 | 250.07 | 241.90 | 12.11 ± 0.39 | 1.39 | Cl 89% |
| 252.52 | A2 | 256.25 | 248.78 | 11.06 ± 0.36 | 1.23 | Cl 99% |
| 253.99 | A1 | 258.36 | 249.69 | 12.83 ± 0.31 | 1.42 | Cl 93% |
| 259.41 | A2 | 262.71 | 256.10 | 9.80 ± 0.33 | 1.06 | Cl 97% |
| 263.45 | A2 | 268.80 | 258.21 | 15.68 ± 0.34 | 1.68 | Cl 95%; stretches Hg–Cl |
| 263.96 | A1 | 267.81 | 260.17 | 11.30 ± 0.27 | 1.20 | Cl 86%; stretches Hg–Cl |
| 265.86 | A2 | 270.82 | 261.00 | 14.54 ± 0.31 | 1.54 | Cl 99%; stretches Hg–Cl |
| 271.77 | A2 | 277.35 | 266.30 | 16.36 ± 0.37 | 1.69 | Cl 99%; stretches Ca–Cl |
| 272.88 | B2 | 282.12 | 263.71 | 27.25 ± 0.73 | 2.81 | Cl 61%, Ca 39%; stretches Ca–Cl |
| 272.91 | B1 | 282.15 | 263.74 | 27.25 ± 0.73 | 2.81 | Cl 61%, Ca 39%; stretches Ca–Cl |
| 274.19 | A2 | 279.02 | 269.40 | 14.24 ± 0.40 | 1.46 | Cl 68%, Ca 31%; stretches Ca–Cl |
| 293.77 | A1 | 298.58 | 288.98 | 14.21 ± 0.39 | 1.36 | Cl 56%, Ca 43%; stretches Ca–Cl |

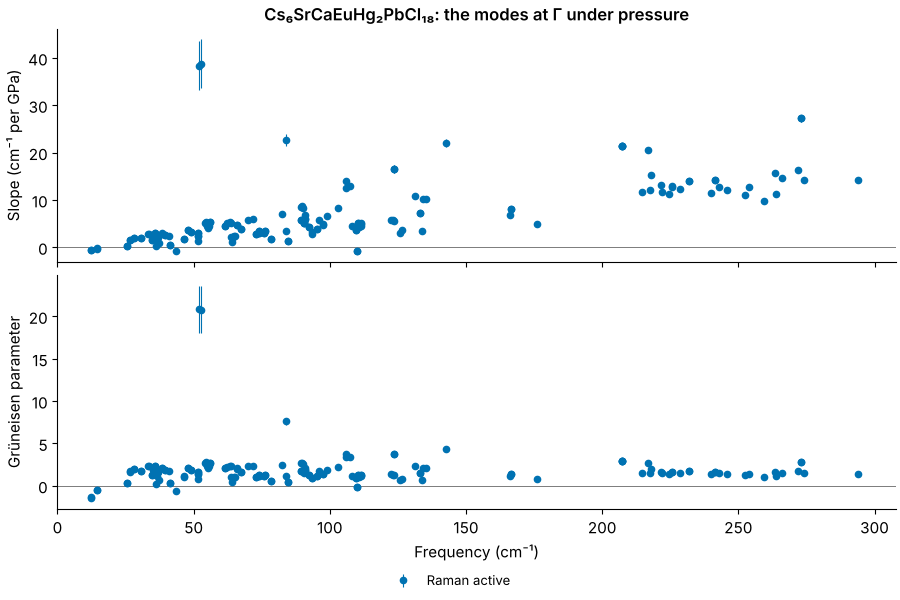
The slope with pressure (top) and the Grüneisen parameter (bottom) of each mode at Γ of ordering F1-1 (Pba2). An error bar is half the difference between the slopes from squeezing and from stretching.

The error bars are numerical, and rounded up. They leave out the functional's own error, which is usually the larger, and all effects of temperature.

```
Our DFT code, r²SCAN+rVV10+U with spin, the stress and forces of a strained cell: 60 atoms (Pba2 at rest), 5×5×1 k-points, 500 eV, 78 s (median of 12 runs) on one NVIDIA GB200 GPU
Our DFT code, r²SCAN+rVV10+U with spin, the forces in the squeezed cell: 60 atoms (Pba2 at rest), 4×4×1 k-points, 500 eV, 38 s (median of 91 runs) on one NVIDIA GB200 GPU
Our DFT code, r²SCAN+rVV10+U with spin, the forces in the stretched cell: 60 atoms (Pba2 at rest), 4×4×1 k-points, 500 eV, 65 s (median of 94 runs) on one NVIDIA GB200 GPU
```
